# Simulated properties of Zr2Ti2Mn3Fe2Sn3F44, polymorph F1 (part 2 of 5)

The nominal charges in Zr2Ti2Mn3Fe2Sn3F44 are Zr +4, Ti +4, Mn +4, Fe +2, Sn +4 and F -1. A structure search gave the polymorphs and their orderings their names. “The learned potential” is the interatomic potential of that search. PET-MAD and PET-OMat are open learned potentials, and are named wherever they're used. Our DFT code, like VASP, is a plane-wave DFT code. These logs supplement a report on the compound, whose other calculations supply the inputs that aren't derived here.

F1-6, an ordering of polymorph F1, as relaxed in r²SCAN+rVV10 with no U, in fractional coordinates:
P1; a 7.638, b 8.603, c 12.118, α 77.9, β 81.6, γ 64.8
Zr 0.889 0.758 0.415
Zr 0.425 0.796 0.087
Ti 0.069 0.138 0.729
Ti 0.819 0.640 0.734
Mn 0.658 0.307 0.074
Mn 0.570 0.148 0.711
Mn 0.321 0.641 0.718
Fe 0.109 0.245 0.402
Fe 0.611 0.249 0.392
Sn 0.162 0.308 0.067
Sn 0.357 0.745 0.386
Sn 0.877 0.817 0.071
F 0.669 0.309 0.932
F 0.296 0.606 0.863
F 0.093 0.224 0.564
F 0.830 0.148 0.697
F 0.870 0.770 0.238
F 0.943 0.383 0.738
F 0.875 0.210 0.408
F 0.081 0.553 0.083
F 0.840 0.623 0.574
F 0.569 0.176 0.553
F 0.144 0.809 0.081
F 0.437 0.839 0.926
F 0.045 0.094 0.876
F 0.258 0.993 0.427
F 0.575 0.638 0.729
F 0.082 0.876 0.323
F 0.698 0.880 0.714
F 0.423 0.890 0.241
F 0.819 0.068 0.100
F 0.692 0.016 0.363
F 0.615 0.747 0.413
F 0.886 0.347 0.061
F 0.198 0.341 0.908
F 0.813 0.596 0.881
F 0.966 0.492 0.386
F 0.316 0.138 0.722
F 0.723 0.656 0.111
F 0.447 0.398 0.702
F 0.651 0.310 0.229
F 0.498 0.540 0.053
F 0.548 0.481 0.419
F 0.348 0.281 0.377
F 0.588 0.956 0.055
F 0.918 0.839 0.912
F 0.569 0.110 0.855
F 0.915 0.883 0.523
F 0.067 0.639 0.710
F 0.114 0.261 0.235
F 0.186 0.905 0.710
F 0.383 0.634 0.243
F 0.220 0.061 0.073
F 0.354 0.703 0.561
F 0.184 0.607 0.447
F 0.427 0.264 0.106
Zr has 8 F at 1.90–2.20 Å; Ti has 6 F at 1.74–1.99 Å; Mn has 5 or 6 F at 1.70–2.04 Å (uncounted ones from 2.07); Fe has 6 F at 1.91–2.00 Å; Sn has 6 to 8 F at 1.89–2.13 Å.
By those neighbours, no two Zr share an anion; the Ti polyhedra share corners with one another and form isolated groups; the Mn polyhedra share corners with one another and form isolated groups; the Fe polyhedra share corners with one another and form chains; the Sn polyhedra share corners with one another and form isolated groups. All the bonds between cations and anions together form sheets.

F1-1, one ordering of polymorph F1, as relaxed in r²SCAN+rVV10 with no U, in fractional coordinates:
P1; a 7.639, b 8.632, c 12.123, α 77.9, β 81.5, γ 64.5
Zr 0.888 0.757 0.415
Zr 0.354 0.745 0.388
Ti 0.069 0.138 0.730
Ti 0.817 0.639 0.737
Mn 0.658 0.307 0.074
Mn 0.571 0.146 0.711
Mn 0.320 0.639 0.722
Fe 0.108 0.249 0.403
Fe 0.612 0.247 0.393
Sn 0.163 0.305 0.066
Sn 0.877 0.817 0.071
Sn 0.425 0.796 0.091
F 0.670 0.310 0.932
F 0.294 0.603 0.867
F 0.095 0.226 0.563
F 0.833 0.149 0.693
F 0.872 0.769 0.237
F 0.941 0.385 0.738
F 0.877 0.209 0.406
F 0.078 0.552 0.079
F 0.837 0.627 0.574
F 0.569 0.176 0.552
F 0.148 0.805 0.083
F 0.437 0.837 0.931
F 0.040 0.096 0.876
F 0.258 0.997 0.423
F 0.576 0.637 0.731
F 0.081 0.875 0.321
F 0.698 0.879 0.713
F 0.420 0.891 0.237
F 0.819 0.070 0.099
F 0.690 0.015 0.363
F 0.616 0.749 0.411
F 0.882 0.347 0.061
F 0.198 0.335 0.907
F 0.814 0.597 0.883
F 0.961 0.493 0.385
F 0.314 0.137 0.723
F 0.718 0.657 0.114
F 0.448 0.396 0.703
F 0.650 0.308 0.228
F 0.502 0.537 0.052
F 0.548 0.479 0.417
F 0.347 0.283 0.375
F 0.590 0.958 0.056
F 0.918 0.840 0.912
F 0.573 0.108 0.854
F 0.923 0.881 0.520
F 0.064 0.639 0.711
F 0.117 0.264 0.233
F 0.187 0.905 0.711
F 0.387 0.636 0.238
F 0.217 0.059 0.075
F 0.350 0.700 0.564
F 0.183 0.602 0.444
F 0.430 0.266 0.103
Zr has 8 F at 1.94–2.20 Å; Ti has 6 F at 1.73–2.02 Å; Mn has 5 or 6 F at 1.70–1.99 Å (uncounted ones from 2.06); Fe has 6 F at 1.90–2.03 Å; Sn has 6 to 8 F at 1.88–2.19 Å.
By those neighbours, the Zr polyhedra share corners and edges with one another and form chains; the Ti polyhedra share corners with one another and form isolated groups; the Mn polyhedra share corners with one another and form isolated groups; the Fe polyhedra share corners with one another and form chains; the Sn polyhedra share corners and edges with one another and form sheets. All the bonds between cations and anions together form sheets.

A calculation below may use another cell or other axes, or relax the structure again.

## Vibrations at the zone centre, in DFT: polymorph F1 of Zr2Ti2Mn3Fe2Sn3F44

Polymorph F1 of Zr2Ti2Mn3Fe2Sn3F44 has several orderings, and each that is calculated stands for those nearest to it. At 300 K, ordering F1-6 (P1) stands for 79% and ordering F1-1 (P1) stands for 21% of the polymorph.

### Ordering F1-6 (P1)

#### The relaxed cell

A calculation with spin can converge on a state that isn't the lowest. With a U, here 3.79 eV on Fe and 5.39 eV on Mn, several fillings of a partly filled shell can each be self-consistent too. So a single point in r²SCAN+rVV10+U came before the relaxation, on a coarse k-mesh and with scf.lower_state_search set to standard. At that setting our DFT code can try other magnetic orders of the same cell and keep a lower one. It doesn't always try any, and no setting proves that a state is the lowest.

That run ended at an energy of -87831.3002 eV, with a net moment of 11.00 μB in its cell. It left the order that it started from, going from parallel moments on 3 Mn and 2 Fe to opposed moments (3 Mn and 1 Fe up, 1 Fe down). The relaxed cell has a net moment of 11.00 μB, with opposed moments (3 Mn and 1 Fe up, 1 Fe down). The sizes of its atoms' moments differ from the single point's by up to 0.15 μB. The table has each atom that was given a starting moment or ended either run with at least 0.3 μB. These moments needn't add up to the cell's.

| Atom | Start (μB) | After the single point (μB) | Relaxed (μB) |
|---|---:|---:|---:|
| Mn1 | 3.28 | 2.74 | 2.58 |
| Mn2 | 3.51 | 3.17 | 3.25 |
| Mn3 | 3.28 | 3.17 | 3.26 |
| Fe1 | 4.30 | -4.11 | -4.11 |
| Fe2 | 4.30 | 4.13 | 4.12 |

Frequencies are curvatures of the energy at its minimum, and a low one moves a lot with a small error in the structure. So the cell and the atoms were relaxed again with the settings that give the forces: r²SCAN+rVV10 with a Hubbard U of 3.79 eV on Fe and 5.39 eV on Mn in our DFT code, with projector-augmented waves up to 500 eV and a mesh of 5×5×3 k-points through Γ. All the runs here are without spin–orbit coupling. Our DFT code's steps follow, between which the energy can also shift slightly as the basis follows the cell. The aim was forces under 0.004 eV/Å and stresses under 0.01 GPa.

| Step | Energy above the lowest (meV/atom) | Largest force component (eV/Å) | Pressure (GPa) |
| --- | --- | --- | --- |
| 1 | 4.952 | 0.9021 | 0.727 |
| 2 | 2.497 | 0.8726 | 0.254 |
| 3 | 0.458 | 0.2261 | -0.375 |
| 4 | 0.286 | 0.1483 | -0.150 |
| 5 | 0.107 | 0.0541 | 0.057 |
| 6 | 0.075 | 0.0254 | 0.021 |
| 7 | 0.061 | 0.0287 | 0.005 |
| 8 | 0.046 | 0.0306 | 0.015 |
| 9 | 0.048 | 0.0102 | -0.002 |
| 10 | 0.046 | 0.0057 | 0.011 |
| 11 | 0.049 | 0.0048 | -0.006 |
| 12 | 0.048 | 0.0020 | -0.001 |
| 13 | 0.000 | 0.0020 | -0.004 |
| 14 | 0.000 | 0.0010 | 0.002 |
| 15 | 0.000 | 0.0010 | 0.002 |

The volume went from 12.550 to 12.601 Å³ per atom. The total energy at rest is -1568.4212 eV per atom, which compares only with runs of the same build and settings and the same U. The space group is P1 and the point group 1. The gap on this mesh is 1.23 eV. The primitive cell that it returned, averaged over that symmetry, has these vectors, as rows in Å. They fix the Cartesian axes x, y and z of every tensor below:

```
 7.6680   0.0056   0.0038
 3.6896   7.8082  -0.0005
 1.7900   1.9662  11.7907
```

| Atom | Fractional coordinates in the primitive cell | Moment (μB) |
| --- | --- | --- |
| F1 | 0.67425 0.31382 0.92841 | -0.01 |
| F2 | 0.29172 0.60197 0.86826 | -0.05 |
| F3 | 0.09303 0.22559 0.56400 | -0.09 |
| F4 | 0.83521 0.14765 0.69545 | 0.01 |
| F5 | 0.87111 0.77284 0.23581 | 0.00 |
| F6 | 0.94103 0.38326 0.73971 | 0.00 |
| F7 | 0.87571 0.21478 0.40244 | 0.00 |
| F8 | 0.08183 0.55241 0.07993 | 0.00 |
| F9 | 0.83470 0.62632 0.57377 | 0.00 |
| F10 | 0.57136 0.17010 0.55283 | 0.07 |
| F11 | 0.14317 0.80949 0.08094 | 0.00 |
| F12 | 0.44063 0.83584 0.92846 | 0.00 |
| F13 | 0.04203 0.09383 0.87916 | 0.00 |
| F14 | 0.25666 0.99427 0.42551 | -0.07 |
| F15 | 0.57988 0.63347 0.73433 | 0.01 |
| F16 | 0.08445 0.87272 0.32298 | 0.00 |
| F17 | 0.69777 0.87692 0.71751 | 0.01 |
| F18 | 0.41835 0.89089 0.24136 | 0.00 |
| F19 | 0.81727 0.07282 0.09693 | -0.01 |
| F20 | 0.69360 0.01544 0.36129 | 0.08 |
| F21 | 0.61571 0.74596 0.40968 | 0.00 |
| F22 | 0.88098 0.34523 0.06218 | -0.01 |
| F23 | 0.19059 0.33949 0.90519 | 0.00 |
| F24 | 0.81765 0.59480 0.88565 | 0.00 |
| F25 | 0.96906 0.49345 0.38370 | -0.09 |
| F26 | 0.31046 0.13557 0.72385 | 0.01 |
| F27 | 0.72333 0.65578 0.11121 | 0.00 |
| F28 | 0.44703 0.39839 0.69799 | 0.03 |
| F29 | 0.64795 0.30894 0.22767 | 0.05 |
| F30 | 0.50361 0.53631 0.05238 | -0.02 |
| F31 | 0.54609 0.48032 0.42000 | 0.07 |
| F32 | 0.34970 0.27930 0.37636 | 0.00 |
| F33 | 0.58964 0.95514 0.05905 | 0.00 |
| F34 | 0.91485 0.84249 0.91100 | 0.00 |
| F35 | 0.56515 0.11361 0.85966 | -0.05 |
| F36 | 0.91356 0.88430 0.52217 | 0.00 |
| F37 | 0.06070 0.63875 0.70789 | 0.01 |
| F38 | 0.12257 0.26359 0.23040 | -0.04 |
| F39 | 0.18347 0.90603 0.71270 | 0.01 |
| F40 | 0.38444 0.63388 0.24273 | 0.00 |
| F41 | 0.22129 0.06238 0.07232 | 0.00 |
| F42 | 0.35489 0.70758 0.56078 | 0.00 |
| F43 | 0.18280 0.60727 0.44907 | 0.00 |
| F44 | 0.43490 0.26768 0.09691 | -0.02 |
| Ti1 | 0.06740 0.13765 0.73166 | 0.01 |
| Ti2 | 0.81779 0.63724 0.73759 | 0.01 |
| Mn1 | 0.65987 0.30718 0.07264 | 2.58 |
| Mn2 | 0.56973 0.14548 0.71320 | 3.25 |
| Mn3 | 0.31891 0.64095 0.72065 | 3.26 |
| Fe1 | 0.11044 0.24590 0.40327 | -4.11 |
| Fe2 | 0.61183 0.24716 0.39437 | 4.12 |
| Zr1 | 0.88876 0.75738 0.41610 | 0.00 |
| Zr2 | 0.42478 0.79695 0.08942 | 0.00 |
| Sn1 | 0.16282 0.30851 0.06392 | 0.00 |
| Sn2 | 0.35597 0.74374 0.38778 | 0.00 |
| Sn3 | 0.87774 0.81559 0.06999 | 0.00 |

The spins are collinear and not all parallel, with 11.0 μB in the cell: opposed moments (3 Mn and 1 Fe up, 1 Fe down), reached from a parallel start; the magnetic calculations found this polymorph's lowest order in another arrangement of its atoms, so it isn't used here.

The U is the same as in the magnetic calculations, where it is calculated by linear response. A U belongs to its program's projectors, so this one is our DFT code's alone.

The tensors are averaged over the crystal's symmetry without its spins, which this order may break slightly.

#### Displaced cells and force constants

Each atom that symmetry doesn't relate to an earlier one was moved by 0.015 Å, in as many directions as its site's symmetry needs, and in both senses unless symmetry turns one into the other. That takes 336 cells, where there would be 336 without symmetry. Our DFT code returned these energies in eV (at zero smearing) and forces along x, y and z in eV/Å, with the shifts in Å:

```
at rest; energy -87831.589300
F1 -0.00007 -0.00019 0.00002
F2 0.00008 -0.00007 -0.00030
F3 -0.00031 0.00027 -0.00013
F4 -0.00003 -0.00020 -0.00013
F5 0.00007 0.00010 -0.00039
F6 -0.00007 -0.00032 0.00020
F7 -0.00017 0.00002 -0.00018
F8 0.00010 0.00022 0.00009
F9 -0.00005 -0.00022 -0.00016
F10 0.00011 0.00032 -0.00053
F11 0.00011 0.00005 0.00028
F12 0.00001 -0.00012 -0.00006
F13 0.00006 -0.00015 -0.00017
F14 0.00005 0.00020 -0.00010
F15 0.00026 -0.00020 -0.00011
F16 0.00006 -0.00050 0.00026
F17 -0.00005 0.00034 -0.00005
F18 0.00014 0.00051 0.00016
F19 0.00019 -0.00038 0.00000
F20 0.00012 0.00048 -0.00003
F21 0.00046 0.00019 0.00015
F22 -0.00015 0.00010 -0.00028
F23 0.00000 0.00006 0.00004
F24 0.00008 -0.00011 -0.00037
F25 0.00009 0.00024 -0.00004
F26 0.00002 0.00010 -0.00067
F27 0.00036 0.00016 0.00004
F28 0.00002 -0.00013 0.00005
F29 0.00003 -0.00011 -0.00015
F30 -0.00031 -0.00003 -0.00007
F31 -0.00026 0.00053 -0.00008
F32 -0.00034 0.00013 -0.00001
F33 -0.00034 0.00011 0.00011
F34 -0.00008 0.00020 0.00007
F35 0.00007 0.00011 -0.00030
F36 -0.00003 0.00033 0.00003
F37 0.00024 -0.00010 -0.00022
F38 -0.00020 0.00000 -0.00016
F39 -0.00011 -0.00051 0.00001
F40 -0.00067 -0.00015 0.00036
F41 -0.00009 -0.00038 0.00024
F42 -0.00002 -0.00006 0.00034
F43 0.00021 0.00007 -0.00040
F44 -0.00040 -0.00004 0.00000
Ti1 0.00009 0.00083 0.00096
Ti2 -0.00034 -0.00009 0.00098
Mn1 0.00031 0.00039 0.00032
Mn2 0.00007 -0.00029 0.00085
Mn3 -0.00016 0.00058 0.00024
Fe1 0.00041 -0.00030 0.00023
Fe2 0.00002 -0.00089 0.00033
Zr1 -0.00093 -0.00039 -0.00007
Zr2 -0.00014 0.00018 -0.00049
Sn1 0.00034 -0.00004 -0.00035
Sn2 0.00084 -0.00047 -0.00011
Sn3 0.00026 -0.00036 -0.00026

F1 moved by 0.01500 0.00001 0.00001; energy -87831.588905
F1 -0.05248 -0.00246 -0.02746
F2 0.00147 -0.00215 0.00156
F3 -0.00024 0.00025 -0.00083
F4 -0.00090 -0.00018 -0.00023
F5 0.00003 0.00004 -0.00050
F6 0.00060 -0.00023 -0.00105
F7 -0.00023 0.00003 -0.00025
F8 0.00070 0.00000 0.00006
F9 -0.00004 -0.00016 -0.00067
F10 0.00008 0.00030 0.00015
F11 0.00027 -0.00012 0.00031
F12 0.00002 -0.00016 0.00022
F13 0.00447 -0.00516 -0.00453
F14 0.00007 0.00005 -0.00015
F15 -0.00063 -0.00021 -0.00015
F16 0.00016 -0.00054 0.00024
F17 -0.00010 0.00096 -0.00014
F18 0.00021 0.00056 0.00003
F19 -0.00188 -0.00175 0.00384
F20 0.00007 0.00041 -0.00004
F21 0.00033 0.00020 0.00010
F22 0.01089 0.00390 0.01583
F23 0.00113 0.00011 0.00014
F24 0.00146 0.00172 -0.00233
F25 0.00011 0.00028 -0.00010
F26 0.00098 0.00011 -0.00079
F27 0.00017 0.00061 0.00002
F28 0.00004 0.00002 0.00021
F29 -0.00484 -0.00002 -0.00056
F30 -0.00349 -0.00412 -0.00295
F31 -0.00027 0.00070 -0.00007
F32 -0.00042 0.00011 -0.00012
F33 -0.00041 0.00068 0.00004
F34 -0.00009 0.00020 0.00025
F35 0.00600 0.00759 0.00583
F36 -0.00002 0.00032 -0.00003
F37 0.00101 -0.00010 -0.00030
F38 0.00076 -0.00012 -0.00001
F39 -0.00012 -0.00156 -0.00017
F40 -0.00067 -0.00025 0.00010
F41 0.00051 -0.00073 0.00029
F42 -0.00006 -0.00014 0.00086
F43 0.00031 0.00006 -0.00043
F44 0.00624 -0.00080 -0.01434
Ti1 0.00015 0.00163 0.00448
Ti2 -0.00015 -0.00127 0.00372
Mn1 0.03674 0.00138 0.02160
Mn2 0.00049 -0.00017 -0.00044
Mn3 -0.00016 0.00130 -0.00181
Fe1 0.00026 -0.00021 0.00066
Fe2 0.00020 -0.00089 0.00037
Zr1 -0.00100 -0.00044 0.00030
Zr2 -0.00025 0.00084 -0.00070
Sn1 -0.00914 0.00042 0.00010
Sn2 0.00080 -0.00044 0.00005
Sn3 0.00078 -0.00042 -0.00023

F1 moved by -0.01500 -0.00001 -0.00001; energy -87831.588907
F1 0.05254 0.00252 0.02921
F2 -0.00134 0.00206 -0.00221
F3 -0.00038 0.00028 0.00056
F4 0.00083 -0.00023 -0.00004
F5 0.00011 0.00016 -0.00026
F6 -0.00073 -0.00042 0.00141
F7 -0.00013 0.00002 -0.00012
F8 -0.00051 0.00047 0.00011
F9 -0.00005 -0.00029 0.00034
F10 0.00015 0.00034 -0.00121
F11 -0.00004 0.00022 0.00024
F12 0.00001 -0.00007 -0.00036
F13 -0.00422 0.00468 0.00409
F14 0.00003 0.00035 -0.00005
F15 0.00115 -0.00018 -0.00008
F16 -0.00004 -0.00045 0.00029
F17 0.00000 -0.00024 0.00005
F18 0.00007 0.00046 0.00031
F19 0.00223 0.00091 -0.00389
F20 0.00017 0.00058 -0.00001
F21 0.00059 0.00018 0.00020
F22 -0.01058 -0.00351 -0.01581
F23 -0.00114 0.00000 -0.00007
F24 -0.00127 -0.00187 0.00154
F25 0.00007 0.00021 0.00002
F26 -0.00092 0.00008 -0.00055
F27 0.00055 -0.00029 0.00006
F28 0.00000 -0.00030 -0.00010
F29 0.00491 -0.00018 0.00043
F30 0.00290 0.00408 0.00268
F31 -0.00025 0.00033 -0.00009
F32 -0.00023 0.00014 0.00012
F33 -0.00028 -0.00047 0.00018
F34 -0.00006 0.00021 -0.00012
F35 -0.00597 -0.00758 -0.00654
F36 -0.00003 0.00034 0.00010
F37 -0.00053 -0.00010 -0.00015
F38 -0.00117 0.00012 -0.00025
F39 -0.00010 0.00054 0.00018
F40 -0.00066 -0.00006 0.00063
F41 -0.00069 -0.00006 0.00020
F42 0.00002 0.00001 -0.00019
F43 0.00011 0.00007 -0.00037
F44 -0.00739 0.00069 0.01479
Ti1 0.00001 0.00001 -0.00255
Ti2 -0.00054 0.00107 -0.00174
Mn1 -0.03662 -0.00088 -0.02339
Mn2 -0.00035 -0.00043 0.00205
Mn3 -0.00015 -0.00013 0.00232
Fe1 0.00055 -0.00040 -0.00022
Fe2 -0.00017 -0.00089 0.00030
Zr1 -0.00087 -0.00035 -0.00045
Zr2 -0.00003 -0.00047 -0.00029
Sn1 0.00982 -0.00048 -0.00078
Sn2 0.00087 -0.00048 -0.00029
Sn3 -0.00026 -0.00032 -0.00027

F1 moved by 0.00641 0.01356 0.00000; energy -87831.588817
F1 -0.02445 -0.05926 -0.06099
F2 -0.00075 0.00039 -0.00091
F3 -0.00036 0.00018 0.00045
F4 -0.00001 -0.00014 0.00004
F5 0.00008 0.00043 -0.00084
F6 0.00015 -0.00147 -0.00029
F7 0.00019 0.00000 -0.00003
F8 0.00032 0.00030 0.00005
F9 0.00000 -0.00027 -0.00062
F10 0.00003 0.00024 0.00097
F11 -0.00064 0.00041 0.00018
F12 -0.00001 0.00036 -0.00017
F13 -0.00298 0.00140 0.00218
F14 0.00005 0.00021 -0.00008
F15 -0.00021 0.00009 -0.00080
F16 -0.00007 -0.00039 0.00018
F17 -0.00005 0.00145 -0.00015
F18 0.00031 0.00075 0.00007
F19 -0.00380 0.00329 -0.01335
F20 0.00009 -0.00001 -0.00006
F21 0.00052 0.00022 0.00012
F22 0.00698 0.00017 0.00918
F23 0.00050 -0.00017 -0.00003
F24 0.00228 0.00199 -0.00304
F25 0.00011 0.00026 -0.00005
F26 -0.00018 0.00009 -0.00047
F27 0.00104 0.00091 -0.00002
F28 0.00013 -0.00109 0.00014
F29 -0.00190 -0.00451 0.00111
F30 -0.00318 0.01356 0.01754
F31 -0.00023 0.00069 0.00008
F32 -0.00067 0.00009 0.00007
F33 0.00063 0.00109 -0.00012
F34 0.00000 0.00089 0.00009
F35 0.00960 0.00876 0.00798
F36 0.00000 0.00038 0.00006
F37 0.00093 -0.00013 -0.00039
F38 0.00036 -0.00011 -0.00002
F39 -0.00016 0.00022 0.00012
F40 -0.00068 0.00039 0.00114
F41 0.00003 -0.00030 0.00014
F42 -0.00003 -0.00004 0.00035
F43 0.00014 0.00010 -0.00037
F44 0.00378 -0.00214 -0.00744
Ti1 0.00075 0.00119 -0.00154
Ti2 -0.00088 -0.00034 0.00450
Mn1 0.01658 0.03867 0.04597
Mn2 0.00049 0.00022 -0.00145
Mn3 0.00002 0.00088 0.00075
Fe1 0.00028 -0.00027 -0.00012
Fe2 0.00028 -0.00050 -0.00082
Zr1 -0.00099 -0.00048 0.00040
Zr2 -0.00094 -0.00405 -0.00049
Sn1 -0.00452 0.00130 0.00013
Sn2 0.00085 -0.00097 -0.00034
Sn3 0.00017 -0.00494 0.00097

F1 moved by -0.00641 -0.01356 0.00000; energy -87831.588820
F1 0.02477 0.05941 0.06181
F2 0.00091 -0.00054 0.00029
F3 -0.00026 0.00035 -0.00071
F4 -0.00008 -0.00027 -0.00031
F5 0.00006 -0.00024 0.00009
F6 -0.00029 0.00082 0.00068
F7 -0.00054 0.00005 -0.00033
F8 -0.00013 0.00016 0.00011
F9 -0.00010 -0.00018 0.00030
F10 0.00020 0.00041 -0.00201
F11 0.00086 -0.00030 0.00036
F12 0.00004 -0.00058 0.00000
F13 0.00314 -0.00170 -0.00255
F14 0.00004 0.00019 -0.00012
F15 0.00072 -0.00048 0.00056
F16 0.00019 -0.00060 0.00035
F17 -0.00005 -0.00073 0.00006
F18 -0.00002 0.00027 0.00027
F19 0.00435 -0.00423 0.01358
F20 0.00015 0.00099 0.00001
F21 0.00041 0.00016 0.00018
F22 -0.00693 -0.00003 -0.00956
F23 -0.00050 0.00028 0.00008
F24 -0.00203 -0.00212 0.00222
F25 0.00008 0.00022 -0.00003
F26 0.00026 0.00010 -0.00086
F27 -0.00030 -0.00059 0.00010
F28 -0.00009 0.00082 -0.00003
F29 0.00198 0.00430 -0.00108
F30 0.00233 -0.01298 -0.01715
F31 -0.00028 0.00034 -0.00023
F32 0.00001 0.00017 -0.00008
F33 -0.00133 -0.00088 0.00033
F34 -0.00016 -0.00048 0.00002
F35 -0.00981 -0.00883 -0.00880
F36 -0.00005 0.00028 0.00002
F37 -0.00045 -0.00006 -0.00006
F38 -0.00077 0.00011 -0.00025
F39 -0.00006 -0.00123 -0.00010
F40 -0.00065 -0.00069 -0.00039
F41 -0.00021 -0.00047 0.00034
F42 -0.00001 -0.00009 0.00033
F43 0.00028 0.00003 -0.00043
F44 -0.00481 0.00211 0.00744
Ti1 -0.00060 0.00047 0.00348
Ti2 0.00021 0.00015 -0.00252
Mn1 -0.01622 -0.03870 -0.04699
Mn2 -0.00039 -0.00083 0.00295
Mn3 -0.00034 0.00028 -0.00027
Fe1 0.00054 -0.00034 0.00055
Fe2 -0.00024 -0.00127 0.00143
Zr1 -0.00088 -0.00031 -0.00057
Zr2 0.00065 0.00434 -0.00046
Sn1 0.00517 -0.00138 -0.00074
Sn2 0.00083 0.00004 0.00009
Sn3 0.00036 0.00427 -0.00143

F1 moved by 0.00222 0.00244 0.01463; energy -87831.586285
F1 -0.03700 -0.06703 -0.40192
F2 0.00214 -0.00242 0.00038
F3 -0.00063 0.00022 0.00502
F4 -0.00015 0.00088 0.00157
F5 0.00011 -0.00037 0.00018
F6 -0.00298 -0.00061 0.00330
F7 0.00288 -0.00011 0.00163
F8 0.00009 0.00093 -0.00093
F9 -0.00057 -0.00071 0.00403
F10 -0.00018 0.00005 0.00725
F11 -0.00021 -0.00005 -0.00060
F12 0.00014 0.00047 -0.00342
F13 -0.00432 0.00355 0.00241
F14 0.00010 -0.00040 0.00071
F15 -0.00100 -0.00226 0.00194
F16 -0.00004 -0.00078 0.00099
F17 -0.00016 -0.00039 0.00054
F18 0.00020 0.00055 0.00006
F19 0.00048 -0.00756 0.00494
F20 0.00020 -0.00317 0.00162
F21 0.00067 0.00024 0.00095
F22 0.01057 0.00152 0.00515
F23 0.00043 -0.00005 -0.00277
F24 -0.00132 -0.00159 -0.00072
F25 0.00015 0.00087 0.00075
F26 -0.00092 0.00029 0.00008
F27 0.00113 0.00096 -0.00083
F28 0.00123 -0.00015 0.00182
F29 -0.00045 0.00037 0.01213
F30 -0.00093 0.01228 0.00817
F31 -0.00024 0.00366 0.00161
F32 -0.00315 0.00008 0.00144
F33 -0.00021 0.00019 -0.00099
F34 -0.00001 0.00047 -0.00240
F35 0.00899 0.00876 0.00540
F36 0.00039 0.00052 0.00170
F37 -0.00026 -0.00035 0.00041
F38 -0.00001 0.00000 0.00062
F39 -0.00019 0.00062 0.00071
F40 -0.00064 0.00139 0.00074
F41 -0.00002 -0.00058 -0.00067
F42 -0.00002 -0.00013 0.00439
F43 -0.00005 0.00019 0.00056
F44 -0.00636 0.00009 0.00196
Ti1 0.00508 -0.00404 -0.00850
Ti2 0.00469 0.00525 -0.00458
Mn1 0.02781 0.05149 0.36769
Mn2 -0.00235 -0.00259 -0.00776
Mn3 -0.00257 0.00326 -0.00531
Fe1 -0.00008 -0.00049 -0.00494
Fe2 0.00161 0.00035 -0.01422
Zr1 -0.00131 0.00166 -0.00621
Zr2 -0.00145 -0.00461 0.00442
Sn1 -0.00160 0.00032 0.00758
Sn2 0.00097 -0.00251 -0.00458
Sn3 0.00128 0.00145 0.00650

F1 moved by -0.00222 -0.00244 -0.01463; energy -87831.586478
F1 0.03421 0.06144 0.36411
F2 -0.00192 0.00221 -0.00096
F3 -0.00001 0.00031 -0.00505
F4 0.00002 -0.00127 -0.00180
F5 0.00003 0.00054 -0.00089
F6 0.00284 -0.00005 -0.00290
F7 -0.00310 0.00015 -0.00188
F8 0.00010 -0.00043 0.00104
F9 0.00046 0.00025 -0.00416
F10 0.00039 0.00059 -0.00793
F11 0.00044 0.00014 0.00110
F12 -0.00009 -0.00065 0.00306
F13 0.00438 -0.00378 -0.00261
F14 0.00000 0.00077 -0.00087
F15 0.00149 0.00185 -0.00214
F16 0.00015 -0.00023 -0.00042
F17 0.00007 0.00114 -0.00060
F18 0.00010 0.00047 0.00027
F19 -0.00004 0.00573 -0.00514
F20 0.00003 0.00401 -0.00157
F21 0.00026 0.00014 -0.00061
F22 -0.00962 -0.00124 -0.00591
F23 -0.00040 0.00014 0.00265
F24 0.00140 0.00130 0.00001
F25 0.00004 -0.00036 -0.00078
F26 0.00101 -0.00010 -0.00138
F27 -0.00036 -0.00059 0.00085
F28 -0.00115 -0.00020 -0.00166
F29 0.00066 -0.00023 -0.00901
F30 0.00014 -0.01116 -0.00856
F31 -0.00027 -0.00252 -0.00166
F32 0.00236 0.00017 -0.00135
F33 -0.00048 0.00005 0.00112
F34 -0.00015 -0.00004 0.00239
F35 -0.00878 -0.00848 -0.00570
F36 -0.00042 0.00016 -0.00154
F37 0.00073 0.00015 -0.00083
F38 -0.00039 -0.00001 -0.00086
F39 -0.00003 -0.00158 -0.00067
F40 -0.00068 -0.00160 0.00001
F41 -0.00016 -0.00022 0.00111
F42 -0.00002 0.00000 -0.00353
F43 0.00046 -0.00005 -0.00131
F44 0.00444 -0.00029 -0.00226
Ti1 -0.00478 0.00557 0.01006
Ti2 -0.00527 -0.00535 0.00626
Mn1 -0.02484 -0.04600 -0.33119
Mn2 0.00238 0.00192 0.00879
Mn3 0.00221 -0.00199 0.00559
Fe1 0.00087 -0.00012 0.00512
Fe2 -0.00144 -0.00203 0.01373
Zr1 -0.00057 -0.00237 0.00575
Zr2 0.00104 0.00462 -0.00511
Sn1 0.00219 -0.00037 -0.00776
Sn2 0.00069 0.00150 0.00410
Sn3 -0.00063 -0.00204 -0.00657

F2 moved by 0.01500 0.00001 0.00001; energy -87831.588948
F1 0.00135 -0.00180 0.00215
F2 -0.04703 -0.00406 0.01885
F3 -0.00030 0.00028 -0.00006
F4 0.00020 -0.00034 -0.00006
F5 0.00006 -0.00004 -0.00077
F6 0.00064 -0.00049 0.00028
F7 -0.00005 0.00001 -0.00021
F8 0.00088 0.00003 -0.00248
F9 0.00117 -0.00025 -0.00054
F10 0.00011 0.00028 -0.00048
F11 -0.00107 0.00001 0.00004
F12 0.00218 0.00233 0.00312
F13 0.00007 -0.00014 0.00023
F14 0.00006 0.00057 -0.00021
F15 0.01716 -0.00017 -0.01229
F16 -0.00008 -0.00046 0.00019
F17 0.00082 0.00063 0.00001
F18 0.00023 0.00069 0.00019
F19 0.00022 -0.00148 -0.00001
F20 0.00014 0.00038 -0.00003
F21 0.00057 0.00019 0.00016
F22 0.00133 0.00010 -0.00040
F23 0.00582 0.00904 -0.00412
F24 0.00137 -0.00015 0.00063
F25 0.00008 0.00023 -0.00015
F26 -0.00020 0.00027 -0.00059
F27 0.00133 0.00016 -0.00012
F28 -0.00133 -0.00107 -0.00033
F29 0.00008 -0.00013 0.00043
F30 0.00157 -0.00066 0.00321
F31 -0.00024 0.00038 -0.00012
F32 -0.00046 0.00013 -0.00004
F33 0.00064 0.00000 -0.00007
F34 0.00370 -0.00474 -0.00307
F35 0.00003 0.00007 0.00001
F36 0.00010 0.00034 0.00030
F37 0.01042 -0.00006 0.00903
F38 -0.00019 0.00011 -0.00070
F39 -0.00154 -0.00003 0.00018
F40 -0.00079 -0.00016 0.00062
F41 -0.00005 0.00100 -0.00018
F42 -0.00454 0.00013 -0.00291
F43 -0.00021 -0.00005 -0.00039
F44 -0.00158 -0.00003 -0.00017
Ti1 0.00013 0.00059 0.00020
Ti2 -0.01688 0.00006 0.00052
Mn1 -0.00039 0.00200 -0.00252
Mn2 0.00018 0.00007 0.00039
Mn3 0.02515 0.00022 -0.01344
Fe1 0.00044 -0.00047 0.00061
Fe2 0.00006 -0.00069 0.00022
Zr1 -0.00111 -0.00050 0.00017
Zr2 -0.00038 -0.00144 -0.00370
Sn1 -0.00015 -0.00206 0.00433
Sn2 0.00073 -0.00052 0.00062
Sn3 -0.00049 0.00170 0.00338

F2 moved by -0.01500 -0.00001 -0.00001; energy -87831.588944
F1 -0.00147 0.00136 -0.00211
F2 0.04752 0.00406 -0.02168
F3 -0.00032 0.00025 -0.00019
F4 -0.00027 -0.00006 -0.00021
F5 0.00008 0.00024 0.00000
F6 -0.00078 -0.00021 0.00010
F7 -0.00029 0.00004 -0.00016
F8 -0.00070 0.00042 0.00270
F9 -0.00126 -0.00021 0.00016
F10 0.00011 0.00037 -0.00057
F11 0.00130 0.00010 0.00051
F12 -0.00210 -0.00249 -0.00320
F13 0.00006 -0.00017 -0.00060
F14 0.00004 -0.00018 0.00002
F15 -0.01605 -0.00024 0.01162
F16 0.00021 -0.00054 0.00034
F17 -0.00092 0.00013 -0.00011
F18 0.00006 0.00033 0.00014
F19 0.00017 0.00071 0.00002
F20 0.00010 0.00059 -0.00002
F21 0.00035 0.00019 0.00014
F22 -0.00162 0.00009 -0.00015
F23 -0.00594 -0.00920 0.00429
F24 -0.00122 -0.00007 -0.00136
F25 0.00010 0.00025 0.00006
F26 0.00026 -0.00008 -0.00076
F27 -0.00061 0.00016 0.00020
F28 0.00136 0.00100 0.00049
F29 -0.00002 -0.00009 -0.00071
F30 -0.00217 0.00061 -0.00327
F31 -0.00027 0.00068 -0.00003
F32 -0.00021 0.00012 0.00003
F33 -0.00133 0.00021 0.00029
F34 -0.00394 0.00531 0.00328
F35 0.00011 0.00016 -0.00064
F36 -0.00015 0.00032 -0.00024
F37 -0.01030 -0.00014 -0.00980
F38 -0.00022 -0.00011 0.00040
F39 0.00132 -0.00118 -0.00013
F40 -0.00054 -0.00014 0.00010
F41 -0.00014 -0.00178 0.00068
F42 0.00451 -0.00024 0.00360
F43 0.00064 0.00018 -0.00041
F44 0.00076 -0.00006 0.00017
Ti1 0.00004 0.00119 0.00175
Ti2 0.01617 -0.00025 0.00145
Mn1 0.00103 -0.00122 0.00316
Mn2 -0.00004 -0.00075 0.00134
Mn3 -0.02589 0.00089 0.01653
Fe1 0.00037 -0.00013 -0.00016
Fe2 -0.00003 -0.00109 0.00040
Zr1 -0.00076 -0.00028 -0.00029
Zr2 0.00011 0.00179 0.00269
Sn1 0.00081 0.00199 -0.00505
Sn2 0.00094 -0.00041 -0.00093
Sn3 0.00100 -0.00243 -0.00392

F2 moved by 0.00641 0.01356 0.00000; energy -87831.588967
F1 -0.00137 0.00050 -0.00117
F2 -0.02347 -0.03796 0.01089
F3 -0.00023 0.00068 -0.00095
F4 -0.00103 0.00032 -0.00024
F5 0.00005 0.00005 -0.00036
F6 0.00028 0.00078 0.00034
F7 -0.00029 0.00003 -0.00030
F8 0.00060 -0.00185 -0.00121
F9 0.00045 -0.00024 -0.00026
F10 0.00014 0.00061 -0.00026
F11 -0.00014 0.00030 0.00107
F12 0.00345 0.00241 0.00421
F13 0.00016 0.00059 0.00039
F14 0.00006 0.00026 -0.00016
F15 0.00650 -0.00256 -0.00514
F16 -0.00003 -0.00046 0.00026
F17 0.00029 0.00025 -0.00012
F18 0.00020 0.00078 0.00043
F19 0.00019 0.00035 0.00002
F20 0.00011 0.00068 -0.00008
F21 0.00064 0.00020 0.00015
F22 0.00081 0.00004 -0.00058
F23 0.01067 0.01147 -0.00609
F24 0.00065 -0.00053 0.00011
F25 0.00008 0.00018 -0.00014
F26 0.00109 0.00079 -0.00065
F27 0.00074 -0.00017 0.00020
F28 -0.00093 0.00081 0.00827
F29 0.00000 -0.00024 -0.00082
F30 0.00020 -0.00169 0.00088
F31 -0.00024 0.00007 -0.00005
F32 -0.00023 0.00013 -0.00011
F33 -0.00022 0.00061 0.00040
F34 -0.00291 0.00151 0.00172
F35 -0.00009 0.00086 0.00012
F36 -0.00008 0.00026 0.00005
F37 0.00545 -0.00187 0.00385
F38 -0.00018 0.00001 -0.00083
F39 -0.00060 0.00707 -0.00764
F40 -0.00076 -0.00042 0.00083
F41 0.00001 0.00199 -0.00035
F42 -0.00182 -0.00397 -0.00296
F43 -0.00007 -0.00009 -0.00035
F44 -0.00113 0.00012 -0.00057
Ti1 -0.00014 -0.00659 0.00080
Ti2 -0.00731 0.00105 0.00069
Mn1 0.00099 0.00105 0.00205
Mn2 0.00022 -0.00346 0.00001
Mn3 0.01033 0.02878 -0.00751
Fe1 0.00041 -0.00042 0.00129
Fe2 0.00008 -0.00091 0.00051
Zr1 -0.00096 -0.00043 -0.00003
Zr2 -0.00088 -0.00047 -0.00516
Sn1 -0.00141 -0.00112 0.00654
Sn2 0.00082 -0.00046 0.00006
Sn3 0.00080 0.00033 -0.00215

F2 moved by -0.00641 -0.01356 0.00000; energy -87831.588964
F1 0.00123 -0.00088 0.00118
F2 0.02422 0.03841 -0.01406
F3 -0.00039 -0.00015 0.00067
F4 0.00097 -0.00072 -0.00004
F5 0.00009 0.00015 -0.00040
F6 -0.00042 -0.00138 0.00004
F7 -0.00005 0.00001 -0.00007
F8 -0.00041 0.00232 0.00139
F9 -0.00055 -0.00021 -0.00006
F10 0.00008 0.00003 -0.00081
F11 0.00036 -0.00018 -0.00051
F12 -0.00330 -0.00256 -0.00425
F13 -0.00003 -0.00090 -0.00075
F14 0.00004 0.00012 -0.00003
F15 -0.00600 0.00208 0.00488
F16 0.00015 -0.00054 0.00028
F17 -0.00039 0.00044 0.00002
F18 0.00009 0.00025 -0.00009
F19 0.00020 -0.00112 -0.00001
F20 0.00013 0.00028 0.00003
F21 0.00028 0.00018 0.00016
F22 -0.00111 0.00016 0.00004
F23 -0.01118 -0.01187 0.00639
F24 -0.00050 0.00031 -0.00088
F25 0.00010 0.00031 0.00006
F26 -0.00104 -0.00060 -0.00070
F27 -0.00001 0.00049 -0.00012
F28 0.00104 -0.00117 -0.00836
F29 0.00007 0.00002 0.00054
F30 -0.00083 0.00164 -0.00103
F31 -0.00028 0.00100 -0.00010
F32 -0.00044 0.00012 0.00010
F33 -0.00045 -0.00040 -0.00018
F34 0.00273 -0.00111 -0.00158
F35 0.00023 -0.00063 -0.00074
F36 0.00003 0.00040 0.00002
F37 -0.00495 0.00173 -0.00432
F38 -0.00022 -0.00002 0.00053
F39 0.00034 -0.00792 0.00742
F40 -0.00057 0.00011 -0.00009
F41 -0.00020 -0.00278 0.00086
F42 0.00179 0.00384 0.00367
F43 0.00050 0.00022 -0.00045
F44 0.00031 -0.00022 0.00057
Ti1 0.00032 0.00819 0.00114
Ti2 0.00662 -0.00125 0.00129
Mn1 -0.00036 -0.00026 -0.00140
Mn2 -0.00008 0.00289 0.00171
Mn3 -0.01083 -0.02779 0.01074
Fe1 0.00040 -0.00018 -0.00083
Fe2 -0.00004 -0.00088 0.00012
Zr1 -0.00091 -0.00034 -0.00014
Zr2 0.00061 0.00084 0.00412
Sn1 0.00206 0.00101 -0.00728
Sn2 0.00084 -0.00047 -0.00039
Sn3 -0.00029 -0.00104 0.00163

F2 moved by 0.00222 0.00244 0.01463; energy -87831.586773
F1 0.00161 -0.00168 0.00056
F2 0.01112 -0.00377 -0.34122
F3 -0.00030 0.00000 0.00078
F4 -0.00265 0.00000 -0.00049
F5 0.00020 0.00050 0.00349
F6 -0.00003 -0.00086 -0.00062
F7 -0.00010 0.00003 0.00065
F8 -0.00380 0.00011 0.00569
F9 -0.00011 -0.00039 0.00031
F10 0.00003 0.00081 0.00091
F11 0.00032 0.00163 0.00243
F12 0.00318 0.00256 0.00155
F13 0.00026 -0.00012 -0.00467
F14 0.00011 -0.00244 0.00168
F15 -0.00545 -0.00055 0.00036
F16 0.00021 -0.00072 0.00186
F17 -0.00002 -0.00053 -0.00066
F18 0.00023 0.00087 0.00322
F19 0.00032 -0.00146 0.00037
F20 0.00015 -0.00005 0.00104
F21 -0.00155 0.00021 0.00193
F22 0.00009 -0.00006 -0.00016
F23 -0.00297 -0.00332 -0.00264
F24 -0.00038 -0.00012 -0.00551
F25 0.00020 0.00063 0.00092
F26 0.00251 0.00025 -0.00134
F27 0.00025 0.00048 0.00063
F28 -0.00070 0.01525 0.00354
F29 0.00020 -0.00009 0.00352
F30 0.00502 -0.00202 0.00582
F31 -0.00021 0.00240 0.00164
F32 -0.00043 0.00008 0.00096
F33 -0.00046 0.00056 0.00030
F34 -0.00365 0.00357 -0.00059
F35 -0.00012 -0.00003 -0.00407
F36 0.00084 0.00057 0.00113
F37 0.00927 -0.00038 0.00326
F38 -0.00036 -0.00034 0.00349
F39 -0.00009 -0.01255 0.00000
F40 -0.00069 0.00009 0.00398
F41 -0.00015 -0.00026 0.00065
F42 -0.00095 -0.00169 0.02259
F43 0.00192 0.00026 0.00120
F44 -0.00017 -0.00100 0.00109
Ti1 0.00021 0.00581 0.00814
Ti2 -0.00262 0.00069 0.00971
Mn1 -0.00363 0.00575 -0.00433
Mn2 0.00019 -0.00609 0.00596
Mn3 -0.01228 0.00123 0.31401
Fe1 0.00020 0.00091 -0.00425
Fe2 0.00004 -0.00175 -0.00492
Zr1 -0.00162 -0.00023 -0.00611
Zr2 -0.00416 -0.00392 -0.00892
Sn1 0.00624 0.00774 -0.00682
Sn2 -0.00044 -0.00130 -0.01676
Sn3 0.00511 -0.00530 -0.00533

F2 moved by -0.00222 -0.00244 -0.01463; energy -87831.586632
F1 -0.00180 0.00132 -0.00062
F2 -0.01354 0.00245 0.37185
F3 -0.00032 0.00053 -0.00101
F4 0.00261 -0.00040 0.00024
F5 -0.00007 -0.00031 -0.00438
F6 -0.00011 0.00019 0.00105
F7 -0.00024 0.00001 -0.00103
F8 0.00392 0.00034 -0.00543
F9 0.00002 -0.00006 -0.00060
F10 0.00019 -0.00017 -0.00196
F11 -0.00011 -0.00151 -0.00189
F12 -0.00318 -0.00280 -0.00176
F13 -0.00013 -0.00020 0.00444
F14 -0.00002 0.00298 -0.00194
F15 0.00642 0.00014 -0.00028
F16 -0.00010 -0.00026 -0.00138
F17 -0.00007 0.00128 0.00059
F18 0.00006 0.00014 -0.00300
F19 0.00006 0.00070 -0.00038
F20 0.00009 0.00105 -0.00112
F21 0.00259 0.00017 -0.00170
F22 -0.00036 0.00025 -0.00041
F23 0.00311 0.00361 0.00258
F24 0.00056 -0.00010 0.00493
F25 -0.00003 -0.00017 -0.00103
F26 -0.00247 -0.00006 0.00003
F27 0.00048 -0.00017 -0.00058
F28 0.00077 -0.01618 -0.00336
F29 -0.00014 -0.00015 -0.00394
F30 -0.00551 0.00195 -0.00583
F31 -0.00031 -0.00147 -0.00185
F32 -0.00024 0.00017 -0.00099
F33 -0.00021 -0.00036 -0.00010
F34 0.00357 -0.00324 0.00063
F35 0.00026 0.00027 0.00356
F36 -0.00092 0.00009 -0.00108
F37 -0.00951 0.00019 -0.00367
F38 -0.00004 0.00034 -0.00390
F39 -0.00014 0.01187 0.00022
F40 -0.00063 -0.00039 -0.00338
F41 -0.00003 -0.00047 -0.00020
F42 0.00110 0.00175 -0.02375
F43 -0.00161 -0.00015 -0.00205
F44 -0.00066 0.00092 -0.00111
Ti1 -0.00004 -0.00420 -0.00646
Ti2 0.00196 -0.00089 -0.00811
Mn1 0.00431 -0.00501 0.00517
Mn2 -0.00005 0.00561 -0.00447
Mn3 0.01429 0.00103 -0.34408
Fe1 0.00062 -0.00157 0.00480
Fe2 0.00000 0.00002 0.00567
Zr1 -0.00021 -0.00056 0.00613
Zr2 0.00393 0.00432 0.00822
Sn1 -0.00563 -0.00789 0.00640
Sn2 0.00215 0.00040 0.01722
Sn3 -0.00466 0.00466 0.00504

F3 moved by 0.01500 0.00001 0.00001; energy -87831.588936
F1 0.00000 -0.00028 -0.00030
F2 0.00010 0.00001 -0.00031
F3 -0.04823 -0.00098 -0.00347
F4 0.01508 0.00284 -0.01535
F5 0.00007 0.00006 -0.00045
F6 -0.00292 -0.00264 -0.00152
F7 0.00794 0.00128 0.00786
F8 0.00006 0.00040 0.00002
F9 -0.00039 -0.00050 0.00019
F10 0.00238 0.00030 -0.00028
F11 -0.00006 0.00011 0.00015
F12 0.00000 -0.00021 0.00001
F13 0.00184 -0.00035 -0.00312
F14 -0.00287 -0.00193 -0.00114
F15 0.00025 -0.00036 -0.00010
F16 -0.00041 -0.00024 0.00005
F17 0.00045 0.00035 0.00006
F18 0.00019 0.00042 -0.00014
F19 0.00027 -0.00042 -0.00012
F20 0.00079 0.00022 -0.00007
F21 0.00064 0.00000 0.00016
F22 -0.00025 0.00007 -0.00033
F23 -0.00008 0.00014 0.00016
F24 0.00008 -0.00024 -0.00049
F25 -0.00229 -0.00050 0.00093
F26 0.00870 -0.00342 0.01840
F27 0.00045 0.00013 -0.00002
F28 0.00099 -0.00045 0.00024
F29 0.00058 -0.00020 -0.00041
F30 -0.00028 -0.00017 -0.00013
F31 0.00046 0.00028 0.00000
F32 0.00544 0.00006 -0.00678
F33 -0.00018 0.00007 0.00004
F34 0.00003 0.00034 -0.00026
F35 0.00118 0.00012 -0.00022
F36 0.00046 0.00106 0.00062
F37 0.00008 0.00009 -0.00007
F38 -0.00037 -0.00001 -0.00059
F39 -0.00216 0.00102 -0.00043
F40 -0.00055 -0.00011 0.00015
F41 -0.00017 -0.00042 0.00019
F42 0.00002 -0.00013 0.00091
F43 0.00025 0.00090 -0.00081
F44 -0.00023 -0.00005 -0.00011
Ti1 0.01881 0.00271 -0.00508
Ti2 0.00013 0.00097 0.00072
Mn1 0.00002 0.00066 0.00101
Mn2 -0.00942 -0.00004 -0.00051
Mn3 -0.00030 -0.00003 -0.00023
Fe1 0.01208 0.00068 0.01024
Fe2 -0.00918 -0.00028 0.00091
Zr1 -0.00049 -0.00111 -0.00062
Zr2 -0.00011 0.00025 -0.00005
Sn1 0.00066 -0.00008 -0.00007
Sn2 0.00033 0.00014 0.00008
Sn3 0.00009 -0.00056 0.00042

F3 moved by -0.01500 -0.00001 -0.00001; energy -87831.588946
F1 -0.00014 -0.00011 0.00033
F2 0.00007 -0.00015 -0.00029
F3 0.04747 0.00148 0.00181
F4 -0.01559 -0.00336 0.01561
F5 0.00007 0.00014 -0.00033
F6 0.00281 0.00190 0.00184
F7 -0.00840 -0.00127 -0.00845
F8 0.00013 0.00004 0.00015
F9 0.00030 0.00005 -0.00050
F10 -0.00212 0.00033 -0.00078
F11 0.00028 0.00000 0.00040
F12 0.00002 -0.00003 -0.00014
F13 -0.00173 0.00003 0.00263
F14 0.00295 0.00245 0.00100
F15 0.00027 -0.00004 -0.00013
F16 0.00054 -0.00075 0.00048
F17 -0.00055 0.00031 -0.00015
F18 0.00009 0.00061 0.00047
F19 0.00013 -0.00033 0.00012
F20 -0.00055 0.00073 0.00000
F21 0.00028 0.00038 0.00014
F22 -0.00004 0.00012 -0.00023
F23 0.00007 -0.00002 -0.00007
F24 0.00007 0.00002 -0.00026
F25 0.00248 0.00091 -0.00096
F26 -0.00851 0.00352 -0.01926
F27 0.00027 0.00018 0.00010
F28 -0.00094 0.00023 -0.00013
F29 -0.00052 -0.00003 0.00008
F30 -0.00034 0.00011 -0.00002
F31 -0.00097 0.00079 -0.00015
F32 -0.00608 0.00020 0.00661
F33 -0.00051 0.00013 0.00018
F34 -0.00017 0.00007 0.00040
F35 -0.00104 0.00011 -0.00037
F36 -0.00051 -0.00041 -0.00056
F37 0.00038 -0.00028 -0.00038
F38 -0.00004 0.00000 0.00031
F39 0.00195 -0.00198 0.00042
F40 -0.00078 -0.00020 0.00056
F41 -0.00002 -0.00035 0.00029
F42 -0.00006 0.00001 -0.00023
F43 0.00017 -0.00076 0.00000
F44 -0.00059 -0.00004 0.00010
Ti1 -0.01840 -0.00092 0.00655
Ti2 -0.00082 -0.00110 0.00120
Mn1 0.00060 0.00013 -0.00035
Mn2 0.00959 -0.00054 0.00217
Mn3 -0.00001 0.00115 0.00069
Fe1 -0.01104 -0.00115 -0.00846
Fe2 0.00921 -0.00150 -0.00021
Zr1 -0.00137 0.00036 0.00050
Zr2 -0.00016 0.00009 -0.00093
Sn1 0.00003 0.00000 -0.00063
Sn2 0.00133 -0.00113 -0.00031
Sn3 0.00041 -0.00015 -0.00093

F3 moved by 0.00641 0.01356 0.00000; energy -87831.588947
F1 -0.00006 -0.00031 -0.00014
F2 0.00010 0.00037 -0.00062
F3 -0.02188 -0.04185 -0.00435
F4 0.01031 -0.00187 -0.00833
F5 0.00000 0.00051 -0.00135
F6 -0.00279 0.00421 0.01096
F7 0.00449 -0.00120 0.00423
F8 0.00010 0.00039 -0.00011
F9 -0.00031 0.00261 0.00045
F10 0.00102 -0.00003 0.00015
F11 0.00016 0.00017 0.00000
F12 -0.00021 -0.00003 -0.00035
F13 0.00097 0.00145 -0.00604
F14 -0.00157 0.01166 0.00966
F15 -0.00150 0.00032 0.00000
F16 0.00112 0.00031 0.00013
F17 0.00006 0.00209 -0.00002
F18 -0.00004 0.00103 0.00101
F19 0.00028 -0.00046 -0.00019
F20 0.00024 0.00067 -0.00009
F21 -0.00116 0.00085 0.00003
F22 -0.00022 0.00000 -0.00032
F23 0.00005 -0.00006 0.00015
F24 0.00015 0.00037 0.00050
F25 -0.00152 0.00572 -0.00821
F26 -0.00052 -0.00496 0.00415
F27 0.00023 0.00030 -0.00010
F28 0.00055 -0.00100 0.00038
F29 0.00031 -0.00020 -0.00053
F30 -0.00033 0.00002 -0.00013
F31 -0.00005 0.00054 -0.00020
F32 0.00293 -0.00159 -0.00340
F33 -0.00039 0.00013 0.00003
F34 0.00022 0.00046 -0.00038
F35 0.00051 0.00010 -0.00025
F36 0.00130 0.00184 0.00100
F37 0.00178 0.00064 0.00006
F38 -0.00027 -0.00025 -0.00082
F39 -0.00025 0.00652 -0.00693
F40 -0.00047 0.00015 -0.00006
F41 -0.00021 -0.00063 0.00014
F42 0.00006 0.00077 0.00074
F43 0.00155 0.00157 -0.00108
F44 -0.00030 -0.00008 -0.00009
Ti1 0.00954 0.01769 -0.01182
Ti2 0.00012 -0.00569 -0.00198
Mn1 0.00022 0.00074 0.00093
Mn2 -0.00388 0.00051 -0.00057
Mn3 -0.00032 -0.00338 0.00027
Fe1 0.00613 0.01291 0.02085
Fe2 -0.00449 0.00034 0.00055
Zr1 -0.00190 -0.00753 0.00124
Zr2 0.00010 -0.00043 0.00009
Sn1 0.00046 0.00055 0.00017
Sn2 -0.00038 -0.00605 -0.00071
Sn3 -0.00008 -0.00095 0.00129

F3 moved by -0.00641 -0.01356 0.00000; energy -87831.588947
F1 -0.00009 -0.00008 0.00018
F2 0.00007 -0.00052 0.00002
F3 0.02115 0.04187 0.00331
F4 -0.01047 0.00155 0.00818
F5 0.00014 -0.00032 0.00056
F6 0.00258 -0.00484 -0.01041
F7 -0.00481 0.00128 -0.00463
F8 0.00009 0.00006 0.00028
F9 0.00021 -0.00300 -0.00076
F10 -0.00079 0.00067 -0.00122
F11 0.00007 -0.00006 0.00055
F12 0.00023 -0.00020 0.00023
F13 -0.00086 -0.00180 0.00560
F14 0.00174 -0.01146 -0.01014
F15 0.00202 -0.00072 -0.00022
F16 -0.00100 -0.00130 0.00039
F17 -0.00015 -0.00138 -0.00007
F18 0.00033 -0.00001 -0.00069
F19 0.00011 -0.00029 0.00019
F20 -0.00001 0.00031 0.00003
F21 0.00209 -0.00047 0.00026
F22 -0.00007 0.00019 -0.00023
F23 -0.00006 0.00017 -0.00007
F24 0.00000 -0.00059 -0.00124
F25 0.00166 -0.00526 0.00799
F26 0.00044 0.00512 -0.00559
F27 0.00049 0.00001 0.00018
F28 -0.00050 0.00074 -0.00027
F29 -0.00025 -0.00003 0.00023
F30 -0.00029 -0.00008 -0.00001
F31 -0.00047 0.00050 0.00004
F32 -0.00365 0.00182 0.00339
F33 -0.00030 0.00008 0.00019
F34 -0.00037 -0.00005 0.00052
F35 -0.00037 0.00012 -0.00035
F36 -0.00136 -0.00118 -0.00094
F37 -0.00132 -0.00084 -0.00051
F38 -0.00014 0.00024 0.00056
F39 0.00004 -0.00771 0.00716
F40 -0.00086 -0.00045 0.00077
F41 0.00002 -0.00013 0.00035
F42 -0.00010 -0.00089 -0.00006
F43 -0.00112 -0.00143 0.00026
F44 -0.00051 0.00000 0.00008
Ti1 -0.00918 -0.01569 0.01352
Ti2 -0.00080 0.00549 0.00388
Mn1 0.00040 0.00005 -0.00030
Mn2 0.00404 -0.00108 0.00226
Mn3 0.00000 0.00457 0.00020
Fe1 -0.00511 -0.01309 -0.01928
Fe2 0.00452 -0.00211 0.00012
Zr1 0.00005 0.00671 -0.00132
Zr2 -0.00037 0.00077 -0.00107
Sn1 0.00022 -0.00063 -0.00089
Sn2 0.00204 0.00511 0.00050
Sn3 0.00059 0.00023 -0.00180

F3 moved by 0.00222 0.00244 0.01463; energy -87831.587391
F1 -0.00075 0.00074 0.00500
F2 0.00015 -0.00089 0.00066
F3 -0.00955 -0.00904 -0.25656
F4 -0.02613 -0.00294 0.00331
F5 0.00050 -0.00083 0.00460
F6 -0.00357 0.02925 0.01672
F7 0.02586 0.00212 0.00749
F8 0.00019 -0.00159 0.00268
F9 0.00070 0.00098 -0.01172
F10 0.00065 0.00075 -0.01320
F11 0.00053 -0.00050 0.00258
F12 0.00067 -0.00087 0.00617
F13 -0.00042 0.00304 0.03575
F14 -0.00127 0.03417 0.00775
F15 0.00065 0.00023 -0.00102
F16 0.00219 0.00088 0.00113
F17 0.00013 -0.00153 -0.00124
F18 -0.00009 0.00239 0.00622
F19 -0.00024 -0.00002 0.00187
F20 -0.00005 0.00317 -0.00020
F21 -0.00044 0.00033 -0.00086
F22 0.00082 0.00038 0.00182
F23 0.00096 0.00099 0.00398
F24 0.00021 0.00150 0.00190
F25 0.00065 -0.02700 0.00878
F26 0.03323 -0.00590 0.01895
F27 0.00046 -0.00031 0.00203
F28 0.00016 0.00524 -0.00124
F29 0.00022 0.00052 0.00843
F30 -0.00034 0.00000 0.00107
F31 0.00019 -0.00280 -0.00098
F32 -0.02155 -0.00069 0.00679
F33 -0.00095 0.00000 0.00206
F34 -0.00104 -0.00078 0.00370
F35 0.00061 0.00038 0.00034
F36 -0.00058 -0.00039 -0.00456
F37 -0.00014 0.00046 -0.00161
F38 -0.00005 0.00100 0.01978
F39 -0.00085 -0.02042 0.00095
F40 -0.00113 -0.00053 0.00421
F41 0.00072 0.00120 0.00345
F42 0.00006 0.00083 -0.01080
F43 -0.00105 -0.00094 -0.00215
F44 -0.00216 0.00003 0.00184
Ti1 -0.00001 -0.00693 0.02125
Ti2 0.00011 -0.01416 0.00817
Mn1 0.00143 -0.00190 -0.01271
Mn2 -0.00262 -0.00137 0.01055
Mn3 -0.00091 0.00594 0.00623
Fe1 0.00496 0.00846 0.11114
Fe2 -0.00153 -0.00079 0.00563
Zr1 0.00049 0.00811 0.01147
Zr2 -0.00142 0.00056 -0.01635
Sn1 -0.00040 -0.00175 -0.01976
Sn2 0.00002 -0.01097 0.00125
Sn3 0.00169 0.00215 -0.01273

F3 moved by -0.00222 -0.00244 -0.01463; energy -87831.587354
F1 0.00060 -0.00111 -0.00492
F2 0.00002 0.00075 -0.00129
F3 0.00989 0.01217 0.26407
F4 0.02572 0.00250 -0.00382
F5 -0.00036 0.00103 -0.00531
F6 0.00329 -0.02913 -0.01589
F7 -0.02659 -0.00211 -0.00789
F8 0.00001 0.00207 -0.00251
F9 -0.00079 -0.00151 0.01132
F10 -0.00047 -0.00011 0.01210
F11 -0.00030 0.00060 -0.00201
F12 -0.00064 0.00062 -0.00628
F13 0.00061 -0.00319 -0.03520
F14 0.00143 -0.03423 -0.00794
F15 -0.00013 -0.00063 0.00077
F16 -0.00208 -0.00188 -0.00058
F17 -0.00022 0.00219 0.00112
F18 0.00038 -0.00136 -0.00585
F19 0.00062 -0.00071 -0.00185
F20 0.00028 -0.00222 0.00016
F21 0.00139 0.00004 0.00118
F22 -0.00115 -0.00018 -0.00236
F23 -0.00095 -0.00086 -0.00391
F24 -0.00006 -0.00169 -0.00269
F25 -0.00049 0.02787 -0.00886
F26 -0.03213 0.00585 -0.01980
F27 0.00026 0.00062 -0.00194
F28 -0.00011 -0.00543 0.00131
F29 -0.00016 -0.00074 -0.00869
F30 -0.00028 -0.00006 -0.00121
F31 -0.00070 0.00386 0.00086
F32 0.02113 0.00098 -0.00677
F33 0.00027 0.00021 -0.00183
F34 0.00088 0.00117 -0.00357
F35 -0.00045 -0.00016 -0.00097
F36 0.00056 0.00107 0.00467
F37 0.00062 -0.00066 0.00113
F38 -0.00036 -0.00101 -0.02016
F39 0.00063 0.01914 -0.00111
F40 -0.00021 0.00023 -0.00344
F41 -0.00089 -0.00200 -0.00295
F42 -0.00010 -0.00095 0.01145
F43 0.00144 0.00103 0.00138
F44 0.00138 -0.00011 -0.00184
Ti1 -0.00086 0.00689 -0.01263
Ti2 -0.00081 0.01388 -0.00597
Mn1 -0.00080 0.00265 0.01326
Mn2 0.00270 0.00074 -0.00863
Mn3 0.00059 -0.00475 -0.00566
Fe1 -0.00454 -0.01014 -0.12649
Fe2 0.00161 -0.00100 -0.00513
Zr1 -0.00240 -0.00884 -0.01180
Zr2 0.00111 -0.00017 0.01527
Sn1 0.00104 0.00163 0.01908
Sn2 0.00168 0.01004 -0.00158
Sn3 -0.00114 -0.00284 0.01218

F4 moved by 0.01500 0.00001 0.00001; energy -87831.587055
F1 -0.00094 0.00026 -0.00004
F2 0.00032 -0.00130 -0.00277
F3 0.01510 0.00454 -0.02995
F4 -0.30136 0.00403 -0.03602
F5 -0.00004 0.00031 0.00012
F6 0.00637 0.03478 0.00289
F7 -0.00410 -0.00012 0.00023
F8 0.00010 0.00063 0.00001
F9 -0.00016 0.00180 -0.00033
F10 0.00982 0.00059 0.01080
F11 -0.00015 -0.00043 0.00087
F12 0.00155 -0.00074 0.00104
F13 0.00138 -0.00028 0.02379
F14 -0.00008 -0.00238 -0.00100
F15 -0.00267 -0.00019 -0.00046
F16 -0.00058 -0.00060 0.00062
F17 0.00583 0.03515 -0.00218
F18 0.00039 0.00029 0.00025
F19 -0.00048 0.00007 0.00047
F20 0.00019 0.00130 0.00077
F21 0.00073 0.00004 0.00030
F22 -0.00102 0.00048 0.00002
F23 0.00174 0.00075 0.00063
F24 -0.00011 0.00170 -0.00191
F25 -0.00003 0.00275 -0.00079
F26 0.04676 -0.00066 -0.00887
F27 0.00059 0.00034 0.00001
F28 0.01106 -0.04064 0.00070
F29 0.00001 -0.00008 0.00053
F30 -0.00038 -0.00035 -0.00009
F31 -0.00019 -0.00074 0.00097
F32 0.00344 0.00008 -0.00023
F33 -0.00001 0.00096 -0.00107
F34 -0.00192 -0.00014 -0.00054
F35 0.00906 0.00067 -0.00757
F36 0.00028 0.00266 0.00234
F37 0.00357 0.00041 -0.00029
F38 -0.00020 0.00006 -0.00097
F39 0.01076 -0.03540 -0.00011
F40 -0.00058 -0.00039 0.00107
F41 0.00082 -0.00054 0.00097
F42 -0.00001 -0.00250 0.00129
F43 0.00048 0.00029 -0.00015
F44 0.00025 -0.00013 -0.00011
Ti1 0.15267 -0.00063 0.04750
Ti2 0.00087 -0.03125 0.00476
Mn1 0.00194 -0.00059 0.00006
Mn2 0.03024 0.00253 -0.00810
Mn3 -0.00061 0.02473 0.00437
Fe1 0.00249 0.00031 0.01260
Fe2 -0.00049 -0.00032 -0.00873
Zr1 -0.00191 -0.00448 -0.00267
Zr2 -0.00282 0.00149 -0.00235
Sn1 -0.00217 -0.00162 -0.00097
Sn2 0.00075 0.00266 -0.00128
Sn3 0.00339 -0.00021 -0.00046

F4 moved by -0.01500 -0.00001 -0.00001; energy -87831.587111
F1 0.00079 -0.00064 0.00005
F2 -0.00016 0.00114 0.00228
F3 -0.01559 -0.00393 0.02926
F4 0.29011 -0.00450 0.03013
F5 0.00018 -0.00012 -0.00085
F6 -0.00664 -0.03523 -0.00250
F7 0.00379 0.00016 -0.00053
F8 0.00009 -0.00015 0.00017
F9 0.00007 -0.00227 -0.00007
F10 -0.00966 0.00003 -0.01229
F11 0.00035 0.00054 -0.00031
F12 -0.00153 0.00049 -0.00112
F13 -0.00147 -0.00004 -0.02364
F14 0.00016 0.00282 0.00082
F15 0.00331 -0.00023 0.00023
F16 0.00069 -0.00038 -0.00008
F17 -0.00593 -0.03533 0.00210
F18 -0.00010 0.00074 0.00012
F19 0.00086 -0.00081 -0.00046
F20 0.00005 -0.00035 -0.00083
F21 0.00021 0.00033 0.00000
F22 0.00070 -0.00029 -0.00056
F23 -0.00176 -0.00063 -0.00052
F24 0.00027 -0.00193 0.00120
F25 0.00020 -0.00229 0.00072
F26 -0.04521 0.00086 0.00732
F27 0.00015 -0.00003 0.00008
F28 -0.01106 0.04158 -0.00065
F29 0.00006 -0.00015 -0.00083
F30 -0.00024 0.00027 -0.00005
F31 -0.00031 0.00177 -0.00111
F32 -0.00414 0.00017 0.00022
F33 -0.00066 -0.00078 0.00132
F34 0.00178 0.00056 0.00060
F35 -0.00875 -0.00048 0.00741
F36 -0.00026 -0.00191 -0.00220
F37 -0.00322 -0.00059 -0.00018
F38 -0.00021 -0.00006 0.00071
F39 -0.01104 0.03383 0.00008
F40 -0.00076 0.00008 -0.00032
F41 -0.00101 -0.00023 -0.00047
F42 -0.00003 0.00239 -0.00072
F43 -0.00008 -0.00015 -0.00066
F44 -0.00104 0.00005 0.00011
Ti1 -0.13410 0.00237 -0.04039
Ti2 -0.00155 0.03136 -0.00274
Mn1 -0.00132 0.00138 0.00057
Mn2 -0.03863 -0.00327 0.01054
Mn3 0.00030 -0.02375 -0.00401
Fe1 -0.00154 -0.00091 -0.01231
Fe2 0.00039 -0.00146 0.00941
Zr1 0.00000 0.00366 0.00248
Zr2 0.00255 -0.00111 0.00126
Sn1 0.00286 0.00150 0.00020
Sn2 0.00093 -0.00362 0.00106
Sn3 -0.00290 -0.00049 -0.00003

F4 moved by 0.00641 0.01356 0.00000; energy -87831.588701
F1 -0.00042 0.00006 0.00099
F2 0.00006 -0.00001 -0.00128
F3 0.00908 -0.00101 -0.01526
F4 -0.12319 -0.02994 -0.01437
F5 0.00003 0.00019 -0.00015
F6 0.01461 0.02598 0.00432
F7 -0.00191 -0.00030 -0.00006
F8 0.00004 0.00095 -0.00002
F9 0.00023 0.00157 -0.00089
F10 0.00452 -0.00089 0.00469
F11 -0.00033 -0.00015 0.00035
F12 0.00062 -0.00034 0.00005
F13 0.00043 -0.00244 0.00961
F14 -0.00009 -0.00123 -0.00036
F15 -0.00096 0.00108 -0.00028
F16 -0.00034 -0.00047 0.00054
F17 0.00564 0.02229 -0.00177
F18 0.00024 0.00041 0.00013
F19 -0.00010 -0.00074 0.00017
F20 0.00025 0.00050 0.00047
F21 0.00070 0.00025 0.00017
F22 -0.00034 0.00027 -0.00011
F23 0.00082 0.00033 0.00063
F24 0.00009 0.00138 -0.00086
F25 0.00014 0.00168 -0.00051
F26 0.01946 0.00145 -0.00415
F27 0.00065 0.00037 -0.00009
F28 -0.00030 -0.01186 0.00064
F29 0.00005 -0.00007 0.00060
F30 -0.00035 0.00018 -0.00003
F31 -0.00038 0.00015 0.00014
F32 0.00137 0.00006 -0.00016
F33 0.00005 0.00031 -0.00052
F34 -0.00069 0.00035 -0.00184
F35 0.00362 -0.00135 -0.00331
F36 0.00115 0.00303 0.00274
F37 0.00228 0.00151 -0.00039
F38 -0.00019 0.00001 -0.00059
F39 -0.01073 -0.00473 -0.00198
F40 -0.00065 -0.00013 0.00052
F41 0.00029 -0.00074 0.00057
F42 -0.00016 -0.00046 0.00093
F43 0.00019 0.00046 -0.00031
F44 -0.00030 -0.00010 0.00000
Ti1 0.06218 0.01237 0.02028
Ti2 -0.00128 -0.02494 0.00324
Mn1 0.00088 0.00000 -0.00103
Mn2 0.01298 0.00460 -0.00278
Mn3 0.00056 0.00340 0.00160
Fe1 0.00132 0.00078 0.00638
Fe2 -0.00003 0.00022 -0.00357
Zr1 -0.00242 -0.00396 -0.00179
Zr2 -0.00133 0.00052 -0.00083
Sn1 -0.00078 -0.00080 -0.00092
Sn2 0.00115 0.00009 -0.00070
Sn3 0.00152 -0.00014 0.00109

F4 moved by -0.00641 -0.01356 0.00000; energy -87831.588708
F1 0.00028 -0.00043 -0.00092
F2 0.00011 -0.00013 0.00066
F3 -0.00965 0.00144 0.01491
F4 0.12146 0.03000 0.01349
F5 0.00010 0.00001 -0.00063
F6 -0.01419 -0.02606 -0.00375
F7 0.00158 0.00035 -0.00030
F8 0.00015 -0.00050 0.00019
F9 -0.00032 -0.00203 0.00054
F10 -0.00430 0.00157 -0.00583
F11 0.00056 0.00026 0.00019
F12 -0.00060 0.00010 -0.00018
F13 -0.00037 0.00210 -0.00995
F14 0.00018 0.00164 0.00016
F15 0.00140 -0.00149 0.00005
F16 0.00046 -0.00052 -0.00001
F17 -0.00594 -0.02193 0.00171
F18 0.00004 0.00061 0.00020
F19 0.00049 0.00001 -0.00017
F20 -0.00002 0.00048 -0.00053
F21 0.00022 0.00013 0.00013
F22 0.00002 -0.00008 -0.00044
F23 -0.00082 -0.00022 -0.00055
F24 0.00006 -0.00159 0.00015
F25 0.00004 -0.00122 0.00044
F26 -0.01951 -0.00113 0.00282
F27 0.00007 -0.00006 0.00017
F28 0.00034 0.01156 -0.00054
F29 0.00001 -0.00015 -0.00092
F30 -0.00027 -0.00026 -0.00011
F31 -0.00013 0.00089 -0.00029
F32 -0.00205 0.00020 0.00015
F33 -0.00074 -0.00010 0.00075
F34 0.00054 0.00006 0.00199
F35 -0.00342 0.00161 0.00279
F36 -0.00121 -0.00240 -0.00271
F37 -0.00173 -0.00170 -0.00006
F38 -0.00021 -0.00002 0.00030
F39 0.01050 0.00384 0.00197
F40 -0.00068 -0.00017 0.00020
F41 -0.00048 -0.00003 -0.00009
F42 0.00012 0.00033 -0.00025
F43 0.00023 -0.00033 -0.00049
F44 -0.00050 0.00002 -0.00001
Ti1 -0.06005 -0.01189 -0.01784
Ti2 0.00062 0.02478 -0.00130
Mn1 -0.00026 0.00078 0.00165
Mn2 -0.01340 -0.00485 0.00446
Mn3 -0.00088 -0.00226 -0.00112
Fe1 -0.00049 -0.00138 -0.00596
Fe2 0.00005 -0.00201 0.00423
Zr1 0.00056 0.00320 0.00169
Zr2 0.00106 -0.00016 -0.00016
Sn1 0.00145 0.00072 0.00024
Sn2 0.00052 -0.00103 0.00048
Sn3 -0.00102 -0.00058 -0.00157

F4 moved by 0.00222 0.00244 0.01463; energy -87831.588809
F1 -0.00029 0.00012 0.00185
F2 0.00017 -0.00029 -0.00101
F3 -0.01257 -0.00140 0.00122
F4 -0.07628 -0.00504 -0.05445
F5 0.00019 0.00013 0.00126
F6 0.00529 0.01254 -0.00136
F7 -0.00049 -0.00006 0.00151
F8 0.00014 0.00008 0.00049
F9 0.00007 0.00028 -0.00226
F10 0.00872 0.00023 0.00282
F11 0.00030 -0.00016 0.00089
F12 0.00041 -0.00049 0.00103
F13 0.01093 -0.00073 0.00795
F14 -0.00016 0.00101 0.00017
F15 -0.00008 -0.00001 -0.00054
F16 -0.00023 -0.00034 0.00086
F17 0.00157 0.00562 -0.00165
F18 0.00016 0.00063 0.00135
F19 0.00001 -0.00033 0.00054
F20 0.00027 0.00092 0.00066
F21 0.00077 0.00014 0.00026
F22 -0.00011 0.00027 0.00010
F23 0.00044 0.00052 0.00067
F24 -0.00001 0.00042 -0.00112
F25 -0.00004 -0.00016 0.00027
F26 0.02046 0.00008 -0.00273
F27 0.00032 0.00009 0.00045
F28 0.00162 -0.00359 -0.00168
F29 0.00014 0.00007 0.00254
F30 -0.00035 0.00020 0.00017
F31 -0.00002 -0.00059 0.00053
F32 -0.00009 0.00004 0.00078
F33 -0.00051 0.00024 0.00025
F34 -0.00063 -0.00049 0.00141
F35 -0.00776 0.00007 0.00057
F36 0.00122 0.00312 0.00203
F37 0.00085 0.00041 -0.00077
F38 -0.00027 0.00009 0.00166
F39 -0.00052 -0.00761 -0.00457
F40 -0.00073 -0.00027 0.00164
F41 0.00022 -0.00038 0.00094
F42 -0.00004 -0.00031 -0.00111
F43 -0.00006 0.00011 -0.00031
F44 -0.00058 -0.00003 0.00030
Ti1 0.05987 0.00299 0.03985
Ti2 -0.00023 -0.00882 0.00508
Mn1 0.00063 -0.00060 -0.00349
Mn2 -0.01230 0.00020 0.01562
Mn3 -0.00023 0.00408 0.00284
Fe1 0.00238 -0.00028 -0.00349
Fe2 -0.00159 -0.00024 -0.00583
Zr1 -0.00210 -0.00251 -0.00207
Zr2 -0.00083 0.00073 -0.00393
Sn1 -0.00027 -0.00081 -0.00318
Sn2 0.00099 -0.00027 -0.00145
Sn3 0.00118 0.00037 -0.00354

F4 moved by -0.00222 -0.00244 -0.01463; energy -87831.588811
F1 0.00015 -0.00049 -0.00177
F2 0.00000 0.00015 0.00039
F3 0.01207 0.00198 -0.00144
F4 0.07416 0.00479 0.05503
F5 -0.00005 0.00006 -0.00204
F6 -0.00541 -0.01312 0.00170
F7 0.00016 0.00011 -0.00191
F8 0.00006 0.00037 -0.00033
F9 -0.00017 -0.00073 0.00197
F10 -0.00875 0.00041 -0.00400
F11 -0.00008 0.00026 -0.00035
F12 -0.00038 0.00025 -0.00117
F13 -0.01037 0.00039 -0.00804
F14 0.00025 -0.00062 -0.00037
F15 0.00058 -0.00038 0.00032
F16 0.00036 -0.00065 -0.00034
F17 -0.00165 -0.00484 0.00158
F18 0.00013 0.00040 -0.00103
F19 0.00038 -0.00040 -0.00054
F20 -0.00003 0.00004 -0.00072
F21 0.00016 0.00023 0.00003
F22 -0.00020 -0.00008 -0.00066
F23 -0.00044 -0.00040 -0.00060
F24 0.00016 -0.00064 0.00036
F25 0.00023 0.00064 -0.00035
F26 -0.02043 0.00013 0.00146
F27 0.00040 0.00022 -0.00038
F28 -0.00153 0.00321 0.00181
F29 -0.00008 -0.00030 -0.00289
F30 -0.00027 -0.00028 -0.00032
F31 -0.00050 0.00165 -0.00069
F32 -0.00059 0.00022 -0.00079
F33 -0.00018 -0.00002 -0.00003
F34 0.00048 0.00089 -0.00129
F35 0.00778 0.00014 -0.00105
F36 -0.00129 -0.00252 -0.00199
F37 -0.00035 -0.00060 0.00033
F38 -0.00013 -0.00010 -0.00198
F39 0.00017 0.00669 0.00455
F40 -0.00061 -0.00004 -0.00093
F41 -0.00040 -0.00038 -0.00045
F42 0.00000 0.00018 0.00182
F43 0.00049 0.00001 -0.00049
F44 -0.00021 -0.00005 -0.00031
Ti1 -0.05842 -0.00155 -0.03873
Ti2 -0.00045 0.00860 -0.00315
Mn1 -0.00001 0.00139 0.00413
Mn2 0.01311 -0.00080 -0.01428
Mn3 -0.00009 -0.00291 -0.00237
Fe1 -0.00160 -0.00033 0.00395
Fe2 0.00165 -0.00155 0.00656
Zr1 0.00024 0.00176 0.00194
Zr2 0.00054 -0.00037 0.00297
Sn1 0.00094 0.00071 0.00254
Sn2 0.00068 -0.00067 0.00122
Sn3 -0.00065 -0.00108 0.00309

F5 moved by 0.01500 0.00001 0.00001; energy -87831.588895
F1 -0.00011 -0.00017 0.00006
F2 0.00007 -0.00009 -0.00015
F3 -0.00031 0.00019 0.00032
F4 -0.00014 -0.00019 0.00001
F5 -0.05403 -0.01291 -0.02125
F6 -0.00007 -0.00042 0.00046
F7 -0.00056 0.00029 -0.00028
F8 -0.00145 -0.00069 -0.00136
F9 -0.00106 -0.00121 0.00325
F10 0.00011 0.00039 -0.00016
F11 0.01299 -0.00014 -0.01130
F12 0.00121 -0.00012 0.00060
F13 0.00003 -0.00014 0.00005
F14 0.00138 0.00092 0.00009
F15 0.00014 -0.00015 0.00012
F16 0.01968 0.00621 0.01141
F17 -0.00011 0.00054 0.00022
F18 0.00401 0.00046 -0.00164
F19 -0.00170 0.00094 -0.00120
F20 -0.00233 -0.00022 -0.00170
F21 0.00473 -0.00045 -0.00822
F22 -0.00030 0.00049 -0.00019
F23 0.00002 -0.00005 0.00013
F24 0.00009 -0.00002 0.00096
F25 -0.00298 -0.00149 0.00026
F26 0.00020 0.00007 -0.00056
F27 0.01651 0.00742 0.01271
F28 0.00006 -0.00035 0.00017
F29 0.00011 -0.00004 -0.00073
F30 0.00073 0.00076 0.00003
F31 0.00024 0.00060 -0.00022
F32 0.00000 -0.00006 -0.00009
F33 0.00496 -0.00163 0.00448
F34 -0.00115 0.00025 0.00034
F35 0.00008 0.00008 0.00036
F36 0.00107 0.00148 0.00111
F37 0.00020 -0.00010 0.00009
F38 -0.00021 -0.00003 -0.00087
F39 -0.00009 -0.00046 0.00014
F40 0.00151 -0.00013 -0.00097
F41 0.00085 -0.00074 0.00018
F42 0.00060 -0.00012 0.00071
F43 0.00089 -0.00083 0.00070
F44 -0.00024 -0.00040 -0.00004
Ti1 0.00002 0.00092 0.00008
Ti2 -0.00020 -0.00045 -0.00213
Mn1 0.00024 -0.00029 0.00035
Mn2 0.00006 -0.00034 -0.00023
Mn3 -0.00026 0.00066 -0.00042
Fe1 0.00026 0.00009 0.00061
Fe2 0.00008 -0.00108 0.00089
Zr1 0.00997 0.00064 0.00744
Zr2 -0.01725 0.00153 -0.00110
Sn1 0.00040 0.00055 -0.00013
Sn2 -0.00970 0.00137 0.00038
Sn3 0.01072 -0.00138 0.00618

F5 moved by -0.01500 -0.00001 -0.00001; energy -87831.588894
F1 -0.00004 -0.00022 -0.00002
F2 0.00010 -0.00006 -0.00045
F3 -0.00031 0.00034 -0.00059
F4 0.00008 -0.00022 -0.00028
F5 0.05398 0.01310 0.01940
F6 -0.00008 -0.00022 -0.00007
F7 0.00021 -0.00024 -0.00009
F8 0.00164 0.00120 0.00155
F9 0.00098 0.00076 -0.00358
F10 0.00012 0.00025 -0.00091
F11 -0.01256 0.00024 0.01150
F12 -0.00119 -0.00011 -0.00074
F13 0.00010 -0.00017 -0.00039
F14 -0.00127 -0.00050 -0.00029
F15 0.00038 -0.00025 -0.00034
F16 -0.01898 -0.00689 -0.01050
F17 0.00002 0.00015 -0.00032
F18 -0.00380 0.00058 0.00197
F19 0.00208 -0.00181 0.00126
F20 0.00259 0.00110 0.00158
F21 -0.00386 0.00084 0.00870
F22 0.00001 -0.00030 -0.00036
F23 -0.00002 0.00017 -0.00004
F24 0.00006 -0.00020 -0.00171
F25 0.00316 0.00207 -0.00042
F26 -0.00017 0.00012 -0.00078
F27 -0.01607 -0.00739 -0.01301
F28 -0.00001 0.00010 -0.00006
F29 -0.00005 -0.00019 0.00042
F30 -0.00135 -0.00084 -0.00018
F31 -0.00076 0.00044 0.00006
F32 -0.00066 0.00031 0.00008
F33 -0.00568 0.00188 -0.00436
F34 0.00100 0.00016 -0.00021
F35 0.00006 0.00015 -0.00096
F36 -0.00114 -0.00086 -0.00106
F37 0.00027 -0.00010 -0.00053
F38 -0.00020 0.00003 0.00055
F39 -0.00013 -0.00056 -0.00013
F40 -0.00284 -0.00018 0.00169
F41 -0.00103 -0.00002 0.00030
F42 -0.00064 -0.00001 -0.00002
F43 -0.00049 0.00096 -0.00148
F44 -0.00057 0.00032 0.00003
Ti1 0.00015 0.00073 0.00183
Ti2 -0.00049 0.00027 0.00409
Mn1 0.00036 0.00113 0.00028
Mn2 0.00008 -0.00024 0.00194
Mn3 -0.00005 0.00050 0.00089
Fe1 0.00056 -0.00073 -0.00014
Fe2 -0.00004 -0.00066 -0.00023
Zr1 -0.01206 -0.00144 -0.00790
Zr2 0.01702 -0.00118 0.00017
Sn1 0.00027 -0.00067 -0.00057
Sn2 0.01134 -0.00227 -0.00066
Sn3 -0.01008 0.00064 -0.00497

F5 moved by 0.00641 0.01356 0.00000; energy -87831.588838
F1 -0.00015 0.00018 -0.00044
F2 -0.00005 -0.00007 0.00015
F3 -0.00035 0.00067 -0.00086
F4 0.00012 -0.00020 -0.00007
F5 -0.03470 -0.05177 -0.01826
F6 0.00000 -0.00044 0.00035
F7 0.00138 0.00078 -0.00020
F8 -0.00165 0.00872 0.00594
F9 -0.00115 -0.00124 0.00312
F10 0.00009 0.00067 0.00055
F11 0.00449 -0.00244 -0.00406
F12 0.00048 -0.00022 0.00047
F13 0.00013 -0.00021 -0.00028
F14 0.00077 0.00187 0.00010
F15 0.00020 -0.00015 0.00010
F16 0.01610 0.00146 0.00886
F17 -0.00005 0.00025 0.00021
F18 0.00116 -0.00014 -0.00112
F19 0.00048 0.01318 -0.00886
F20 -0.00148 0.01380 0.00988
F21 0.00139 -0.00168 -0.00319
F22 0.00157 0.00099 -0.00024
F23 0.00007 0.00058 0.00070
F24 0.00021 -0.00004 0.00091
F25 -0.00121 0.01050 -0.01217
F26 -0.00006 0.00012 -0.00061
F27 0.01838 0.00405 0.01276
F28 -0.00001 -0.00002 0.00016
F29 0.00019 0.00063 -0.00056
F30 0.00022 0.00282 0.00018
F31 0.00013 0.00123 -0.00021
F32 -0.00196 0.00077 -0.00013
F33 -0.00076 -0.00202 -0.00006
F34 -0.00045 -0.00053 0.00046
F35 0.00002 0.00006 -0.00003
F36 0.00000 0.00045 0.00061
F37 0.00028 -0.00012 0.00003
F38 -0.00018 0.00092 -0.00080
F39 -0.00011 -0.00050 0.00009
F40 0.00001 -0.00074 -0.00086
F41 0.00021 -0.00041 0.00016
F42 0.00019 -0.00012 0.00091
F43 0.00033 -0.00128 0.00000
F44 -0.00198 0.00038 -0.00015
Ti1 -0.00011 0.00084 0.00112
Ti2 -0.00060 -0.00014 -0.00179
Mn1 0.00164 -0.00713 0.00103
Mn2 0.00008 -0.00037 -0.00015
Mn3 -0.00007 0.00054 -0.00068
Fe1 0.00089 -0.00547 0.00174
Fe2 -0.00069 -0.00611 -0.00032
Zr1 0.00610 0.01010 0.00745
Zr2 -0.00872 0.00408 -0.00111
Sn1 -0.00012 -0.00587 -0.00106
Sn2 -0.00428 0.00206 0.00003
Sn3 0.00357 0.00675 0.00013

F5 moved by -0.00641 -0.01356 0.00000; energy -87831.588834
F1 0.00000 -0.00056 0.00047
F2 0.00022 -0.00008 -0.00076
F3 -0.00027 -0.00014 0.00060
F4 -0.00018 -0.00020 -0.00020
F5 0.03486 0.05204 0.01599
F6 -0.00015 -0.00019 0.00004
F7 -0.00172 -0.00073 -0.00017
F8 0.00190 -0.00837 -0.00591
F9 0.00106 0.00079 -0.00346
F10 0.00013 -0.00002 -0.00160
F11 -0.00434 0.00250 0.00462
F12 -0.00046 -0.00001 -0.00060
F13 0.00000 -0.00010 -0.00006
F14 -0.00066 -0.00148 -0.00030
F15 0.00032 -0.00025 -0.00033
F16 -0.01559 -0.00242 -0.00811
F17 -0.00004 0.00044 -0.00031
F18 -0.00086 0.00117 0.00144
F19 -0.00007 -0.01362 0.00858
F20 0.00163 -0.01255 -0.00965
F21 -0.00041 0.00208 0.00347
F22 -0.00186 -0.00080 -0.00032
F23 -0.00007 -0.00047 -0.00062
F24 -0.00006 -0.00017 -0.00166
F25 0.00145 -0.01021 0.01240
F26 0.00010 0.00007 -0.00073
F27 -0.01808 -0.00385 -0.01306
F28 0.00005 -0.00023 -0.00006
F29 -0.00012 -0.00085 0.00026
F30 -0.00085 -0.00284 -0.00032
F31 -0.00064 -0.00016 0.00006
F32 0.00129 -0.00052 0.00012
F33 0.00012 0.00223 0.00030
F34 0.00030 0.00095 -0.00033
F35 0.00012 0.00017 -0.00058
F36 -0.00008 0.00016 -0.00056
F37 0.00020 -0.00007 -0.00048
F38 -0.00022 -0.00093 0.00049
F39 -0.00011 -0.00053 -0.00008
F40 -0.00135 0.00044 0.00157
F41 -0.00040 -0.00037 0.00033
F42 -0.00023 -0.00001 -0.00024
F43 0.00007 0.00142 -0.00081
F44 0.00116 -0.00047 0.00015
Ti1 0.00028 0.00082 0.00080
Ti2 -0.00009 -0.00005 0.00376
Mn1 -0.00100 0.00787 -0.00041
Mn2 0.00006 -0.00021 0.00185
Mn3 -0.00024 0.00062 0.00116
Fe1 -0.00008 0.00487 -0.00128
Fe2 0.00072 0.00432 0.00096
Zr1 -0.00807 -0.01104 -0.00786
Zr2 0.00850 -0.00379 0.00013
Sn1 0.00079 0.00582 0.00037
Sn2 0.00593 -0.00299 -0.00026
Sn3 -0.00301 -0.00752 0.00113

F5 moved by 0.00222 0.00244 0.01463; energy -87831.586886
F1 -0.00021 -0.00058 0.00058
F2 -0.00032 0.00013 0.00378
F3 -0.00038 -0.00068 0.00490
F4 0.00048 -0.00016 0.00147
F5 -0.02986 -0.01987 -0.31962
F6 0.00008 -0.00186 0.00225
F7 -0.00013 0.00063 -0.00135
F8 -0.00248 0.02167 0.00585
F9 -0.00484 -0.00475 0.01926
F10 -0.00014 0.00143 0.00450
F11 -0.02786 0.00029 0.00651
F12 0.00019 0.00019 0.00337
F13 -0.00030 -0.00063 0.00521
F14 0.00096 0.00174 -0.00063
F15 -0.00090 0.00001 0.00188
F16 0.02283 0.00492 0.00213
F17 -0.00020 0.00117 0.00222
F18 0.00161 -0.00045 -0.01022
F19 -0.00100 -0.02170 0.00345
F20 -0.00255 0.02548 0.00560
F21 -0.01888 0.00001 0.00667
F22 -0.00003 0.00043 -0.00033
F23 0.00025 0.00072 0.00287
F24 0.00067 0.00003 0.00722
F25 -0.00130 -0.02282 0.00728
F26 0.00004 0.00006 0.00063
F27 0.02911 0.01042 0.00940
F28 0.00002 -0.00080 0.00137
F29 0.00024 -0.00001 -0.00856
F30 0.00124 0.00095 -0.00012
F31 -0.00039 -0.00046 -0.00136
F32 -0.00011 0.00031 -0.00125
F33 0.01421 -0.00505 0.00491
F34 0.00006 0.00015 0.00296
F35 0.00036 0.00006 0.00372
F36 0.00975 0.01543 0.00961
F37 0.00090 -0.00017 0.00214
F38 0.00004 0.00023 -0.00934
F39 -0.00007 0.00011 0.00158
F40 0.00087 -0.00064 -0.00938
F41 0.00043 -0.00414 -0.00068
F42 -0.00007 -0.00041 0.00708
F43 0.00823 -0.00292 0.00000
F44 -0.00060 -0.00008 -0.00081
Ti1 -0.00016 0.00219 -0.01128
Ti2 -0.00079 -0.00096 -0.02062
Mn1 -0.00193 0.00763 0.00433
Mn2 0.00000 -0.00100 -0.00885
Mn3 0.00006 0.00082 -0.00987
Fe1 -0.00075 0.00636 0.00448
Fe2 -0.00065 -0.01003 0.00510
Zr1 0.00441 -0.00342 0.04415
Zr2 -0.00763 0.00305 0.01086
Sn1 -0.00137 -0.00762 0.00298
Sn2 -0.00302 0.00274 0.00986
Sn3 0.01183 0.00182 0.19211

F5 moved by -0.00222 -0.00244 -0.01463; energy -87831.586831
F1 0.00006 0.00019 -0.00052
F2 0.00049 -0.00027 -0.00433
F3 -0.00024 0.00120 -0.00516
F4 -0.00051 -0.00024 -0.00172
F5 0.02973 0.01905 0.33257
F6 -0.00022 0.00117 -0.00183
F7 -0.00020 -0.00057 0.00095
F8 0.00275 -0.02145 -0.00570
F9 0.00458 0.00414 -0.01912
F10 0.00035 -0.00077 -0.00556
F11 0.02831 -0.00017 -0.00586
F12 -0.00017 -0.00043 -0.00344
F13 0.00043 0.00032 -0.00549
F14 -0.00086 -0.00134 0.00040
F15 0.00138 -0.00040 -0.00208
F16 -0.02236 -0.00578 -0.00178
F17 0.00010 -0.00046 -0.00228
F18 -0.00124 0.00147 0.01046
F19 0.00142 0.02090 -0.00332
F20 0.00268 -0.02396 -0.00567
F21 0.01934 0.00034 -0.00632
F22 -0.00027 -0.00024 -0.00021
F23 -0.00025 -0.00060 -0.00276
F24 -0.00051 -0.00025 -0.00785
F25 0.00142 0.02289 -0.00742
F26 0.00000 0.00013 -0.00195
F27 -0.02887 -0.01041 -0.00935
F28 0.00003 0.00053 -0.00126
F29 -0.00017 -0.00022 0.00819
F30 -0.00186 -0.00102 -0.00002
F31 -0.00012 0.00149 0.00117
F32 -0.00057 -0.00005 0.00121
F33 -0.01510 0.00539 -0.00470
F34 -0.00023 0.00029 -0.00257
F35 -0.00021 0.00017 -0.00428
F36 -0.00948 -0.01427 -0.00926
F37 -0.00040 -0.00003 -0.00256
F38 -0.00045 -0.00023 0.00897
F39 -0.00015 -0.00112 -0.00155
F40 -0.00222 0.00033 0.01002
F41 -0.00063 0.00335 0.00118
F42 0.00004 0.00028 -0.00636
F43 -0.00759 0.00297 -0.00085
F44 -0.00019 -0.00001 0.00081
Ti1 0.00032 -0.00052 0.01309
Ti2 0.00010 0.00077 0.02222
Mn1 0.00253 -0.00670 -0.00371
Mn2 0.00015 0.00040 0.01046
Mn3 -0.00038 0.00035 0.01025
Fe1 0.00155 -0.00697 -0.00389
Fe2 0.00068 0.00816 -0.00432
Zr1 -0.00506 0.00302 -0.03722
Zr2 0.00737 -0.00269 -0.01193
Sn1 0.00205 0.00749 -0.00374
Sn2 0.00460 -0.00367 -0.00979
Sn3 -0.01195 -0.00198 -0.21444

F6 moved by 0.01500 0.00001 0.00001; energy -87831.588972
F1 0.00058 -0.00027 -0.00302
F2 0.00079 -0.00002 -0.00038
F3 -0.00319 -0.00131 -0.00286
F4 0.00642 0.01249 0.00218
F5 0.00008 0.00018 -0.00025
F6 -0.04361 0.00079 -0.00214
F7 -0.00048 0.00006 -0.00015
F8 0.00007 0.00096 0.00034
F9 -0.00385 -0.00201 0.00278
F10 0.00064 0.00032 -0.00061
F11 0.00011 0.00006 0.00028
F12 0.00001 -0.00033 -0.00011
F13 -0.00382 0.00056 -0.00012
F14 0.00005 -0.00006 -0.00017
F15 0.00726 -0.01178 0.00049
F16 -0.00007 -0.00046 0.00023
F17 0.00147 0.00013 -0.00002
F18 0.00017 0.00045 0.00022
F19 0.00019 -0.00001 -0.00006
F20 0.00014 0.00048 -0.00006
F21 0.00053 0.00014 0.00021
F22 -0.00127 0.00011 -0.00020
F23 0.00260 0.00020 0.00509
F24 -0.00337 0.00050 -0.00027
F25 -0.00003 0.00051 -0.00002
F26 0.00612 -0.01048 -0.00154
F27 0.00028 0.00014 0.00005
F28 0.00178 -0.00008 0.00006
F29 -0.00003 -0.00023 -0.00101
F30 -0.00028 -0.00041 -0.00017
F31 -0.00012 0.00047 -0.00001
F32 -0.00008 0.00010 -0.00010
F33 -0.00024 0.00010 0.00011
F34 -0.00017 0.00027 0.00006
F35 0.00079 0.00012 -0.00040
F36 -0.00031 0.00032 -0.00010
F37 0.00662 0.01203 -0.00157
F38 -0.00024 0.00000 -0.00008
F39 0.00168 -0.00164 -0.00009
F40 -0.00064 -0.00021 0.00033
F41 -0.00019 -0.00114 0.00055
F42 0.00042 -0.00015 0.00039
F43 0.00022 0.00028 -0.00064
F44 0.00072 -0.00006 0.00017
Ti1 0.01733 -0.00047 0.00088
Ti2 0.01704 0.00044 0.00056
Mn1 0.00072 0.00075 0.00276
Mn2 -0.00717 -0.00036 0.00124
Mn3 -0.00717 0.00088 -0.00002
Fe1 0.00087 -0.00038 0.00098
Fe2 -0.00043 -0.00097 0.00054
Zr1 -0.00013 -0.00051 -0.00057
Zr2 -0.00024 0.00092 -0.00045
Sn1 0.00064 -0.00020 -0.00290
Sn2 0.00041 -0.00026 -0.00014
Sn3 0.00035 -0.00099 -0.00031

F6 moved by -0.01500 -0.00001 -0.00001; energy -87831.588974
F1 -0.00075 -0.00011 0.00312
F2 -0.00062 -0.00012 -0.00023
F3 0.00254 0.00190 0.00270
F4 -0.00662 -0.01325 -0.00253
F5 0.00006 0.00002 -0.00052
F6 0.04348 -0.00170 0.00243
F7 0.00014 -0.00001 -0.00022
F8 0.00013 -0.00050 -0.00017
F9 0.00379 0.00146 -0.00296
F10 -0.00042 0.00032 -0.00045
F11 0.00012 0.00004 0.00026
F12 0.00002 0.00010 -0.00001
F13 0.00396 -0.00077 -0.00031
F14 0.00005 0.00046 -0.00003
F15 -0.00693 0.01174 -0.00073
F16 0.00019 -0.00054 0.00030
F17 -0.00156 0.00037 -0.00004
F18 0.00011 0.00057 0.00011
F19 0.00020 -0.00075 0.00006
F20 0.00010 0.00048 0.00000
F21 0.00041 0.00023 0.00009
F22 0.00098 0.00009 -0.00035
F23 -0.00252 -0.00009 -0.00487
F24 0.00351 -0.00081 -0.00055
F25 0.00021 -0.00003 -0.00006
F26 -0.00593 0.01035 0.00018
F27 0.00045 0.00017 0.00002
F28 -0.00173 -0.00017 0.00004
F29 0.00010 0.00000 0.00072
F30 -0.00034 0.00037 0.00003
F31 -0.00040 0.00058 -0.00014
F32 -0.00059 0.00015 0.00009
F33 -0.00044 0.00011 0.00011
F34 0.00002 0.00014 0.00008
F35 -0.00065 0.00010 -0.00021
F36 0.00025 0.00034 0.00017
F37 -0.00596 -0.01188 0.00107
F38 -0.00017 -0.00001 -0.00022
F39 -0.00190 0.00084 0.00012
F40 -0.00070 -0.00009 0.00038
F41 0.00001 0.00036 -0.00007
F42 -0.00047 0.00004 0.00029
F43 0.00020 -0.00015 -0.00016
F44 -0.00153 -0.00002 -0.00017
Ti1 -0.01723 0.00333 0.00105
Ti2 -0.01775 -0.00161 0.00136
Mn1 -0.00012 0.00002 -0.00215
Mn2 0.00731 -0.00015 0.00046
Mn3 0.00687 0.00020 0.00050
Fe1 -0.00007 -0.00022 -0.00055
Fe2 0.00047 -0.00080 0.00011
Zr1 -0.00173 -0.00026 0.00040
Zr2 -0.00004 -0.00057 -0.00053
Sn1 0.00004 0.00012 0.00219
Sn2 0.00125 -0.00068 -0.00008
Sn3 0.00016 0.00027 -0.00019

F6 moved by 0.00641 0.01356 0.00000; energy -87831.587697
F1 0.00031 -0.00140 -0.00143
F2 0.00026 0.00108 -0.00096
F3 -0.00356 0.00516 0.02505
F4 0.03403 0.01616 0.00600
F5 -0.00001 0.00005 -0.00170
F6 -0.01754 -0.22755 0.00023
F7 0.00165 0.00017 0.00075
F8 0.00046 0.00014 0.00058
F9 -0.00164 0.01118 -0.03067
F10 0.00015 0.00116 -0.00014
F11 0.00015 0.00064 -0.00036
F12 -0.00195 0.00175 0.00029
F13 -0.00084 0.01692 -0.02345
F14 0.00005 0.00350 0.00096
F15 -0.02807 0.00567 -0.00184
F16 0.00161 0.00007 -0.00038
F17 -0.00142 0.04739 -0.00686
F18 -0.00005 0.00094 0.00004
F19 0.00066 -0.00058 -0.00055
F20 -0.00024 0.00277 -0.00044
F21 -0.00205 0.00032 -0.00124
F22 -0.00081 -0.00102 0.00033
F23 0.00124 -0.00226 0.00224
F24 0.00023 0.01566 0.02228
F25 0.00008 -0.00417 -0.00020
F26 -0.02789 0.00450 0.00156
F27 0.00005 0.00089 0.00084
F28 0.00103 -0.01353 -0.00049
F29 -0.00003 -0.00021 -0.00020
F30 -0.00061 -0.00083 0.00026
F31 -0.00016 -0.00081 -0.00004
F32 -0.00191 -0.00007 0.00082
F33 -0.00037 0.00061 0.00002
F34 0.00244 0.00301 0.00004
F35 0.00043 0.00115 0.00007
F36 0.00170 0.00241 -0.00144
F37 0.03479 0.01667 -0.00462
F38 -0.00017 -0.00016 0.00136
F39 0.00033 0.04886 0.00453
F40 -0.00069 -0.00023 0.00017
F41 -0.00087 -0.00061 -0.00023
F42 -0.00019 0.00132 0.00029
F43 0.00177 -0.00033 -0.00134
F44 -0.00015 -0.00019 0.00015
Ti1 0.00729 0.04410 -0.00655
Ti2 0.00916 0.02351 0.01182
Mn1 0.00102 0.00361 0.00102
Mn2 -0.00326 -0.00854 -0.00002
Mn3 -0.00250 -0.01005 0.00392
Fe1 0.00004 0.00095 -0.01119
Fe2 -0.00031 -0.00142 -0.00081
Zr1 -0.00408 -0.00301 0.01379
Zr2 0.00285 -0.00268 -0.00062
Sn1 0.00016 0.00386 -0.00263
Sn2 0.00050 -0.00219 0.00050
Sn3 -0.00311 -0.00437 0.00044

F6 moved by -0.00641 -0.01356 0.00000; energy -87831.587698
F1 -0.00043 0.00102 0.00138
F2 -0.00009 -0.00125 0.00042
F3 0.00302 -0.00446 -0.02545
F4 -0.03484 -0.01695 -0.00649
F5 0.00015 0.00015 0.00094
F6 0.01701 0.22897 0.00053
F7 -0.00197 -0.00012 -0.00112
F8 -0.00026 0.00024 -0.00041
F9 0.00142 -0.01175 0.02999
F10 0.00007 -0.00050 -0.00100
F11 0.00008 -0.00053 0.00093
F12 0.00196 -0.00199 -0.00036
F13 0.00106 -0.01746 0.02387
F14 0.00004 -0.00307 -0.00117
F15 0.02830 -0.00632 0.00160
F16 -0.00148 -0.00106 0.00090
F17 0.00134 -0.04584 0.00664
F18 0.00034 0.00009 0.00030
F19 -0.00028 -0.00011 0.00056
F20 0.00047 -0.00178 0.00037
F21 0.00299 0.00005 0.00153
F22 0.00050 0.00120 -0.00088
F23 -0.00132 0.00235 -0.00231
F24 -0.00014 -0.01564 -0.02226
F25 0.00010 0.00463 0.00013
F26 0.02813 -0.00404 -0.00292
F27 0.00067 -0.00058 -0.00075
F28 -0.00098 0.01324 0.00059
F29 0.00009 -0.00002 -0.00017
F30 -0.00001 0.00071 -0.00040
F31 -0.00035 0.00185 -0.00011
F32 0.00122 0.00033 -0.00083
F33 -0.00033 -0.00039 0.00022
F34 -0.00258 -0.00259 0.00014
F35 -0.00030 -0.00089 -0.00062
F36 -0.00177 -0.00179 0.00146
F37 -0.03345 -0.01643 0.00399
F38 -0.00024 0.00015 -0.00166
F39 -0.00062 -0.05065 -0.00459
F40 -0.00065 -0.00009 0.00057
F41 0.00069 -0.00010 0.00071
F42 0.00016 -0.00146 0.00031
F43 -0.00136 0.00044 0.00054
F44 -0.00065 0.00011 -0.00018
Ti1 -0.00629 -0.05301 0.00791
Ti2 -0.01016 -0.01536 -0.00984
Mn1 -0.00038 -0.00281 -0.00028
Mn2 0.00352 0.00766 0.00169
Mn3 0.00204 0.01150 -0.00347
Fe1 0.00078 -0.00162 0.01157
Fe2 0.00034 -0.00038 0.00152
Zr1 0.00223 0.00232 -0.01393
Zr2 -0.00311 0.00303 -0.00045
Sn1 0.00052 -0.00392 0.00208
Sn2 0.00118 0.00128 -0.00069
Sn3 0.00362 0.00365 -0.00103

F6 moved by 0.00222 0.00244 0.01463; energy -87831.588761
F1 -0.00118 -0.00037 0.00285
F2 0.00026 0.00026 -0.00131
F3 -0.00270 0.01308 0.01842
F4 0.00923 0.00677 -0.00126
F5 0.00031 0.00014 0.00138
F6 -0.00853 -0.04044 -0.06577
F7 0.00119 0.00013 0.00059
F8 0.00022 0.00082 0.00072
F9 0.00039 -0.01574 0.01126
F10 0.00010 0.00047 -0.00130
F11 0.00015 0.00007 0.00057
F12 -0.00041 0.00031 0.00058
F13 -0.00032 -0.01334 -0.00197
F14 0.00003 0.00212 0.00072
F15 -0.00506 0.00004 -0.00296
F16 -0.00018 -0.00053 0.00080
F17 -0.00023 0.01128 -0.00126
F18 0.00012 0.00070 0.00148
F19 0.00020 -0.00092 0.00025
F20 0.00016 0.00025 0.00034
F21 0.00104 0.00019 0.00061
F22 -0.00036 -0.00012 0.00034
F23 0.00380 -0.00030 0.00492
F24 0.00039 0.01857 0.00733
F25 0.00006 -0.00075 0.00085
F26 -0.00541 0.00104 -0.00257
F27 0.00032 0.00047 0.00069
F28 0.00033 -0.00288 -0.00059
F29 0.00008 0.00005 0.00216
F30 -0.00047 0.00029 0.00028
F31 -0.00013 0.00036 0.00024
F32 -0.00158 0.00010 0.00074
F33 -0.00041 0.00018 0.00032
F34 0.00043 0.00083 0.00029
F35 0.00018 0.00022 -0.00109
F36 -0.00038 0.00001 -0.00031
F37 0.00606 0.00169 -0.00365
F38 -0.00018 0.00008 0.00232
F39 0.00007 0.00813 0.00134
F40 -0.00080 -0.00012 0.00153
F41 -0.00016 -0.00110 0.00078
F42 0.00000 0.00029 -0.00088
F43 -0.00037 -0.00014 -0.00020
F44 -0.00032 -0.00011 0.00052
Ti1 0.00221 0.01543 0.01947
Ti2 0.00245 -0.00205 0.02332
Mn1 0.00082 0.00059 -0.00357
Mn2 -0.00142 -0.00220 0.00345
Mn3 -0.00073 -0.00130 0.00373
Fe1 0.00022 -0.00093 -0.00831
Fe2 -0.00009 -0.00083 -0.00143
Zr1 0.00016 0.00146 -0.00364
Zr2 0.00033 -0.00046 -0.00348
Sn1 -0.00049 0.00062 -0.00543
Sn2 0.00081 -0.00126 -0.00170
Sn3 -0.00024 -0.00119 -0.00253

F6 moved by -0.00222 -0.00244 -0.01463; energy -87831.588757
F1 0.00099 -0.00001 -0.00273
F2 -0.00009 -0.00040 0.00069
F3 0.00220 -0.01305 -0.01927
F4 -0.00936 -0.00725 0.00106
F5 -0.00017 0.00006 -0.00215
F6 0.00829 0.03963 0.06614
F7 -0.00155 -0.00008 -0.00096
F8 -0.00003 -0.00037 -0.00055
F9 -0.00051 0.01571 -0.01186
F10 0.00012 0.00017 0.00025
F11 0.00008 0.00004 -0.00003
F12 0.00042 -0.00054 -0.00073
F13 0.00042 0.01286 0.00162
F14 0.00006 -0.00175 -0.00093
F15 0.00562 -0.00050 0.00273
F16 0.00030 -0.00046 -0.00028
F17 0.00015 -0.01070 0.00121
F18 0.00017 0.00033 -0.00115
F19 0.00019 0.00018 -0.00025
F20 0.00007 0.00072 -0.00040
F21 -0.00012 0.00019 -0.00031
F22 0.00005 0.00031 -0.00090
F23 -0.00366 0.00041 -0.00472
F24 -0.00024 -0.01815 -0.00782
F25 0.00012 0.00125 -0.00093
F26 0.00542 -0.00080 0.00126
F27 0.00041 -0.00016 -0.00062
F28 -0.00029 0.00265 0.00070
F29 -0.00001 -0.00027 -0.00248
F30 -0.00015 -0.00036 -0.00042
F31 -0.00039 0.00069 -0.00039
F32 0.00092 0.00015 -0.00075
F33 -0.00028 0.00003 -0.00010
F34 -0.00058 -0.00042 -0.00016
F35 -0.00004 -0.00001 0.00047
F36 0.00034 0.00065 0.00040
F37 -0.00563 -0.00195 0.00319
F38 -0.00022 -0.00009 -0.00263
F39 -0.00030 -0.00903 -0.00134
F40 -0.00053 -0.00019 -0.00081
F41 -0.00003 0.00032 -0.00030
F42 -0.00004 -0.00042 0.00159
F43 0.00079 0.00027 -0.00060
F44 -0.00047 0.00002 -0.00053
Ti1 -0.00202 -0.01323 -0.01721
Ti2 -0.00315 0.00124 -0.02135
Mn1 -0.00021 0.00020 0.00417
Mn2 0.00158 0.00164 -0.00175
Mn3 0.00042 0.00241 -0.00326
Fe1 0.00060 0.00032 0.00886
Fe2 0.00013 -0.00095 0.00207
Zr1 -0.00204 -0.00225 0.00348
Zr2 -0.00060 0.00081 0.00252
Sn1 0.00116 -0.00070 0.00476
Sn2 0.00086 0.00034 0.00146
Sn3 0.00075 0.00047 0.00206

F7 moved by 0.01500 0.00001 0.00001; energy -87831.587348
F1 -0.00013 0.00023 0.00299
F2 0.00021 -0.00026 -0.00022
F3 0.00785 0.00158 0.02555
F4 -0.00400 -0.00026 0.00012
F5 -0.00031 0.00199 -0.00061
F6 -0.00039 0.00184 0.00129
F7 -0.26023 0.00159 -0.00703
F8 0.00013 0.00253 -0.00085
F9 0.00019 0.00123 0.00029
F10 0.00949 0.00138 -0.02114
F11 0.00026 0.00006 0.00040
F12 0.00022 -0.00031 0.00001
F13 -0.00011 0.00007 0.00246
F14 0.01220 -0.02602 0.00135
F15 0.00004 -0.00022 -0.00002
F16 -0.00304 -0.00142 -0.00013
F17 -0.00010 0.00188 -0.00053
F18 0.00047 -0.00127 -0.00150
F19 0.00009 0.00122 0.00046
F20 0.00972 0.02331 0.00176
F21 0.00077 -0.00033 -0.00016
F22 -0.00395 0.00014 -0.00034
F23 0.00016 0.00005 -0.00019
F24 -0.00002 0.00005 -0.00010
F25 0.00803 0.02830 -0.00111
F26 0.00392 -0.00022 0.00009
F27 -0.00022 0.00014 0.00004
F28 0.00019 -0.00147 -0.00061
F29 0.00670 -0.00061 0.02347
F30 -0.00022 -0.00149 0.00038
F31 0.00738 -0.03074 -0.00110
F32 0.03935 0.00056 -0.00151
F33 0.00006 0.00034 -0.00016
F34 -0.00026 0.00044 0.00008
F35 0.00003 0.00018 -0.00215
F36 -0.00069 0.00481 -0.00028
F37 0.00036 0.00003 -0.00026
F38 0.00723 -0.00022 -0.02457
F39 -0.00019 -0.00199 0.00073
F40 -0.00004 -0.00169 0.00252
F41 -0.00014 -0.00271 -0.00056
F42 0.00019 -0.00243 0.00084
F43 0.00343 0.00017 -0.00034
F44 0.00407 -0.00001 -0.00019
Ti1 0.00187 0.00203 -0.01311
Ti2 -0.00008 -0.00316 0.00034
Mn1 -0.00016 -0.00170 -0.01060
Mn2 0.00077 -0.00010 0.01086
Mn3 -0.00027 0.00281 -0.00004
Fe1 0.08320 0.00865 0.00388
Fe2 0.06683 -0.00837 0.00162
Zr1 -0.00013 -0.02297 -0.00103
Zr2 -0.00017 0.00370 -0.00069
Sn1 -0.00039 -0.00001 0.00896
Sn2 -0.00091 0.02192 0.00079
Sn3 0.00074 -0.00331 -0.00021

F7 moved by -0.01500 -0.00001 -0.00001; energy -87831.587355
F1 -0.00002 -0.00062 -0.00302
F2 -0.00004 0.00011 -0.00039
F3 -0.00847 -0.00101 -0.02531
F4 0.00390 -0.00014 -0.00044
F5 0.00046 -0.00180 -0.00016
F6 0.00024 -0.00246 -0.00089
F7 0.25952 -0.00499 0.00732
F8 0.00006 -0.00206 0.00103
F9 -0.00027 -0.00167 -0.00063
F10 -0.00935 -0.00076 0.02052
F11 -0.00003 0.00005 0.00016
F12 -0.00020 0.00008 -0.00013
F13 0.00024 -0.00038 -0.00279
F14 -0.01195 0.02583 -0.00150
F15 0.00049 -0.00018 -0.00021
F16 0.00312 0.00057 0.00065
F17 0.00002 -0.00121 0.00043
F18 -0.00020 0.00229 0.00181
F19 0.00030 -0.00199 -0.00044
F20 -0.00962 -0.02289 -0.00190
F21 0.00020 0.00069 0.00046
F22 0.00368 0.00005 -0.00020
F23 -0.00017 0.00006 0.00027
F24 0.00017 -0.00026 -0.00066
F25 -0.00794 -0.02739 0.00099
F26 -0.00389 0.00041 -0.00141
F27 0.00095 0.00016 0.00005
F28 -0.00013 0.00123 0.00071
F29 -0.00658 0.00040 -0.02406
F30 -0.00040 0.00145 -0.00052
F31 -0.00776 0.03221 0.00099
F32 -0.04001 -0.00029 0.00147
F33 -0.00074 -0.00014 0.00038
F34 0.00011 -0.00004 0.00007
F35 0.00012 0.00004 0.00157
F36 0.00078 -0.00396 0.00038
F37 0.00011 -0.00022 -0.00020
F38 -0.00767 0.00020 0.02392
F39 -0.00005 0.00095 -0.00072
F40 -0.00130 0.00139 -0.00180
F41 -0.00006 0.00193 0.00105
F42 -0.00024 0.00229 -0.00013
F43 -0.00302 0.00000 -0.00048
F44 -0.00488 -0.00007 0.00019
Ti1 -0.00156 -0.00036 0.01497
Ti2 -0.00061 0.00297 0.00165
Mn1 0.00074 0.00251 0.01123
Mn2 -0.00072 -0.00050 -0.00923
Mn3 -0.00003 -0.00165 0.00052
Fe1 -0.06910 -0.00750 -0.00338
Fe2 -0.07977 0.00826 -0.00170
Zr1 -0.00197 0.02207 0.00076
Zr2 -0.00011 -0.00335 -0.00032
Sn1 0.00112 -0.00007 -0.00971
Sn2 0.00270 -0.02284 -0.00097
Sn3 -0.00022 0.00261 -0.00032

F7 moved by 0.00641 0.01356 0.00000; energy -87831.588630
F1 -0.00009 -0.00004 0.00118
F2 0.00012 -0.00013 -0.00026
F3 0.00434 -0.00099 0.01287
F4 -0.00184 -0.00050 -0.00004
F5 0.00014 0.00155 -0.00009
F6 -0.00018 0.00073 0.00073
F7 -0.10933 -0.04718 -0.00108
F8 0.00013 0.00115 -0.00036
F9 0.00058 0.00143 -0.00021
F10 0.00443 -0.00072 -0.00945
F11 0.00010 0.00018 0.00039
F12 0.00007 -0.00021 -0.00004
F13 -0.00001 -0.00008 0.00112
F14 -0.00239 -0.00626 -0.00016
F15 0.00030 -0.00012 -0.00006
F16 -0.00185 0.00382 0.00038
F17 0.00002 0.00113 -0.00044
F18 0.00006 0.00038 0.00004
F19 0.00024 0.00011 0.00037
F20 0.01003 0.01385 0.00132
F21 0.00138 0.00149 0.00011
F22 -0.00170 0.00002 -0.00030
F23 0.00007 0.00004 -0.00003
F24 0.00005 -0.00001 -0.00032
F25 0.01211 0.02319 -0.00105
F26 0.00181 -0.00012 -0.00024
F27 0.00013 0.00041 -0.00016
F28 0.00000 -0.00067 -0.00005
F29 0.00191 -0.00202 0.00783
F30 -0.00027 -0.00072 0.00009
F31 -0.00845 0.00294 0.00013
F32 0.01705 0.00037 -0.00080
F33 -0.00016 0.00032 0.00006
F34 -0.00014 0.00033 0.00006
F35 0.00004 0.00011 -0.00110
F36 0.00294 0.00931 -0.00130
F37 0.00029 0.00012 -0.00038
F38 0.00280 -0.00204 -0.01070
F39 -0.00022 -0.00136 0.00020
F40 -0.00085 0.00005 0.00034
F41 -0.00021 -0.00146 0.00001
F42 -0.00011 -0.00022 0.00083
F43 0.00057 0.00196 -0.00040
F44 0.00140 -0.00009 -0.00011
Ti1 0.00107 0.00218 -0.00578
Ti2 -0.00066 -0.00216 0.00101
Mn1 -0.00004 0.00018 -0.00392
Mn2 0.00033 0.00042 0.00526
Mn3 0.00003 0.00108 0.00008
Fe1 0.04993 0.01488 0.00192
Fe2 0.01524 0.00740 0.00079
Zr1 -0.00483 -0.02210 -0.00216
Zr2 0.00013 0.00071 -0.00057
Sn1 0.00011 0.00050 0.00354
Sn2 0.00319 -0.00093 0.00121
Sn3 0.00017 -0.00222 -0.00037

F7 moved by -0.00641 -0.01356 0.00000; energy -87831.588637
F1 -0.00006 -0.00035 -0.00115
F2 0.00005 -0.00001 -0.00035
F3 -0.00494 0.00147 -0.01302
F4 0.00178 0.00009 -0.00024
F5 -0.00001 -0.00136 -0.00073
F6 0.00003 -0.00137 -0.00034
F7 0.10644 0.04734 0.00062
F8 0.00007 -0.00071 0.00053
F9 -0.00068 -0.00189 -0.00008
F10 -0.00419 0.00140 0.00840
F11 0.00014 -0.00007 0.00016
F12 -0.00005 -0.00003 -0.00008
F13 0.00014 -0.00023 -0.00146
F14 0.00242 0.00671 -0.00005
F15 0.00021 -0.00028 -0.00017
F16 0.00201 -0.00491 0.00011
F17 -0.00011 -0.00043 0.00035
F18 0.00023 0.00064 0.00029
F19 0.00015 -0.00085 -0.00036
F20 -0.01014 -0.01311 -0.00145
F21 -0.00051 -0.00112 0.00018
F22 0.00141 0.00017 -0.00024
F23 -0.00007 0.00008 0.00012
F24 0.00010 -0.00021 -0.00042
F25 -0.01151 -0.02215 0.00091
F26 -0.00177 0.00031 -0.00110
F27 0.00058 -0.00010 0.00023
F28 0.00005 0.00042 0.00015
F29 -0.00177 0.00182 -0.00804
F30 -0.00036 0.00066 -0.00023
F31 0.00786 -0.00196 -0.00027
F32 -0.01765 -0.00012 0.00079
F33 -0.00053 -0.00011 0.00016
F34 -0.00001 0.00008 0.00008
F35 0.00010 0.00011 0.00049
F36 -0.00303 -0.00885 0.00151
F37 0.00019 -0.00031 -0.00006
F38 -0.00324 0.00199 0.01039
F39 -0.00001 0.00033 -0.00019
F40 -0.00047 -0.00036 0.00039
F41 0.00002 0.00069 0.00048
F42 0.00007 0.00009 -0.00016
F43 -0.00010 -0.00183 -0.00040
F44 -0.00221 0.00000 0.00010
Ti1 -0.00087 -0.00052 0.00769
Ti2 -0.00002 0.00197 0.00091
Mn1 0.00066 0.00059 0.00451
Mn2 -0.00020 -0.00101 -0.00355
Mn3 -0.00035 0.00008 0.00040
Fe1 -0.04607 -0.01589 -0.00145
Fe2 -0.01569 -0.00884 -0.00019
Zr1 0.00294 0.02130 0.00199
Zr2 -0.00041 -0.00035 -0.00041
Sn1 0.00057 -0.00058 -0.00426
Sn2 -0.00155 0.00002 -0.00145
Sn3 0.00035 0.00150 -0.00011

F7 moved by 0.00222 0.00244 0.01463; energy -87831.588968
F1 -0.00015 0.00006 0.00217
F2 0.00008 -0.00021 0.00057
F3 0.00921 0.00118 0.01040
F4 -0.00026 -0.00031 0.00159
F5 -0.00004 0.00052 -0.00148
F6 -0.00008 0.00103 0.00097
F7 -0.04504 -0.00576 -0.03725
F8 0.00011 -0.00073 0.00054
F9 0.00003 0.00024 -0.00038
F10 -0.00456 0.00006 -0.00018
F11 0.00020 0.00011 0.00049
F12 0.00003 -0.00023 0.00097
F13 0.00003 -0.00005 0.00244
F14 0.00173 -0.00468 -0.00245
F15 0.00038 -0.00017 0.00014
F16 -0.00054 0.00218 -0.00093
F17 -0.00007 -0.00020 0.00021
F18 0.00010 0.00055 -0.00072
F19 0.00033 0.00075 0.00046
F20 0.00448 0.00696 -0.00177
F21 0.00071 0.00047 -0.00037
F22 -0.00075 0.00004 0.00039
F23 0.00004 0.00011 0.00100
F24 0.00012 -0.00013 0.00102
F25 0.00201 0.00516 -0.00314
F26 0.00138 -0.00006 0.00031
F27 0.00025 -0.00025 0.00030
F28 -0.00012 0.00067 0.00041
F29 0.00937 -0.00147 0.01388
F30 -0.00022 -0.00111 0.00029
F31 -0.00229 0.00055 -0.00367
F32 0.00677 0.00026 -0.00066
F33 -0.00029 0.00020 0.00038
F34 -0.00013 0.00018 0.00093
F35 0.00017 0.00029 0.00070
F36 -0.00190 -0.00321 -0.00118
F37 0.00006 -0.00008 -0.00003
F38 -0.00788 -0.00055 0.00634
F39 0.00002 -0.00172 0.00051
F40 -0.00071 -0.00049 -0.00034
F41 -0.00019 0.00041 0.00070
F42 -0.00001 -0.00036 0.00020
F43 0.00058 0.00054 -0.00112
F44 -0.00011 0.00005 0.00060
Ti1 -0.00130 0.00151 -0.00867
Ti2 -0.00031 -0.00076 -0.00141
Mn1 -0.00022 -0.00065 -0.00764
Mn2 0.00099 -0.00031 -0.00219
Mn3 -0.00015 0.00095 -0.00116
Fe1 0.01242 0.00291 0.01361
Fe2 0.01347 -0.00033 0.01325
Zr1 -0.00060 -0.00518 0.00546
Zr2 0.00000 0.00075 -0.00156
Sn1 0.00101 0.00004 -0.00509
Sn2 0.00170 0.00104 0.00370
Sn3 0.00013 -0.00080 -0.00156

F7 moved by -0.00222 -0.00244 -0.01463; energy -87831.588973
F1 0.00000 -0.00045 -0.00215
F2 0.00009 0.00007 -0.00118
F3 -0.00953 -0.00061 -0.01050
F4 0.00021 -0.00010 -0.00182
F5 0.00018 -0.00033 0.00072
F6 -0.00006 -0.00165 -0.00058
F7 0.04467 0.00603 0.03712
F8 0.00008 0.00119 -0.00037
F9 -0.00012 -0.00068 0.00003
F10 0.00471 0.00057 -0.00094
F11 0.00002 0.00000 0.00006
F12 -0.00001 -0.00001 -0.00109
F13 0.00011 -0.00026 -0.00278
F14 -0.00168 0.00515 0.00222
F15 0.00015 -0.00022 -0.00037
F16 0.00067 -0.00321 0.00147
F17 -0.00002 0.00089 -0.00031
F18 0.00019 0.00047 0.00106
F19 0.00006 -0.00151 -0.00045
F20 -0.00428 -0.00599 0.00175
F21 0.00021 -0.00009 0.00066
F22 0.00047 0.00015 -0.00094
F23 -0.00004 0.00001 -0.00091
F24 0.00003 -0.00009 -0.00178
F25 -0.00187 -0.00478 0.00303
F26 -0.00132 0.00025 -0.00165
F27 0.00048 0.00056 -0.00022
F28 0.00016 -0.00092 -0.00031
F29 -0.00962 0.00133 -0.01450
F30 -0.00040 0.00107 -0.00044
F31 0.00184 0.00035 0.00349
F32 -0.00744 -0.00001 0.00067
F33 -0.00040 0.00001 -0.00015
F34 -0.00002 0.00023 -0.00078
F35 -0.00003 -0.00006 -0.00131
F36 0.00184 0.00386 0.00122
F37 0.00041 -0.00011 -0.00042
F38 0.00768 0.00057 -0.00674
F39 -0.00023 0.00068 -0.00051
F40 -0.00062 0.00019 0.00108
F41 0.00000 -0.00119 -0.00021
F42 -0.00003 0.00023 0.00044
F43 -0.00015 -0.00041 0.00032
F44 -0.00071 -0.00014 -0.00061
Ti1 0.00144 0.00016 0.01053
Ti2 -0.00038 0.00056 0.00338
Mn1 0.00084 0.00144 0.00833
Mn2 -0.00083 -0.00026 0.00392
Mn3 -0.00016 0.00021 0.00166
Fe1 -0.01226 -0.00365 -0.01338
Fe2 -0.01281 -0.00150 -0.01229
Zr1 -0.00126 0.00442 -0.00559
Zr2 -0.00028 -0.00041 0.00054
Sn1 -0.00034 -0.00012 0.00438
Sn2 -0.00004 -0.00197 -0.00395
Sn3 0.00038 0.00009 0.00103

F8 moved by 0.01500 0.00001 0.00001; energy -87831.588770
F1 0.00053 -0.00023 -0.00008
F2 0.00087 0.00011 -0.00443
F3 -0.00035 0.00029 -0.00004
F4 -0.00002 -0.00027 -0.00008
F5 -0.00147 -0.00115 -0.00263
F6 -0.00010 0.00010 0.00026
F7 -0.00013 0.00004 -0.00018
F8 -0.07078 -0.01743 -0.00012
F9 -0.00002 -0.00013 0.00018
F10 0.00014 0.00027 -0.00038
F11 0.01142 0.01820 0.00046
F12 0.00076 -0.00012 0.00048
F13 -0.00005 -0.00019 -0.00013
F14 0.00005 0.00021 -0.00022
F15 0.00124 -0.00017 -0.00003
F16 -0.00008 -0.00045 0.00038
F17 0.00003 0.00009 0.00012
F18 0.00065 0.00026 -0.00049
F19 0.00027 -0.00148 -0.00021
F20 0.00016 0.00016 -0.00004
F21 0.00063 0.00015 -0.00002
F22 0.00948 0.00436 -0.00013
F23 -0.00263 0.00026 -0.00054
F24 0.00093 0.00001 0.00231
F25 -0.00017 0.00044 -0.00002
F26 -0.00003 0.00007 -0.00064
F27 0.03290 -0.01539 -0.00408
F28 0.00003 -0.00075 -0.00001
F29 0.00074 -0.00002 0.00003
F30 0.00288 0.00028 -0.00005
F31 -0.00012 0.00051 -0.00008
F32 -0.00039 -0.00003 0.00031
F33 0.00006 -0.00183 0.00033
F34 -0.00164 -0.00202 0.00190
F35 0.00011 -0.00007 -0.00019
F36 -0.00013 0.00025 0.00005
F37 -0.00066 -0.00002 -0.00008
F38 -0.00311 0.00159 -0.00118
F39 -0.00019 0.00002 0.00004
F40 0.00066 0.00035 0.00024
F41 0.00047 -0.00043 0.00018
F42 0.00005 0.00004 -0.00076
F43 0.00003 0.00015 -0.00035
F44 0.00923 -0.00827 0.00034
Ti1 0.00031 0.00048 0.00069
Ti2 -0.00072 -0.00051 -0.00163
Mn1 -0.01142 0.00122 0.00125
Mn2 -0.00004 0.00031 0.00052
Mn3 0.00002 0.00047 0.00230
Fe1 0.00106 -0.00011 0.00016
Fe2 -0.00059 -0.00071 -0.00004
Zr1 -0.00012 -0.00040 0.00049
Zr2 -0.01318 0.00254 -0.00178
Sn1 0.01366 0.04041 0.00437
Sn2 0.00008 -0.00078 0.00043
Sn3 0.01861 -0.02069 0.00275

F8 moved by -0.01500 -0.00001 -0.00001; energy -87831.588769
F1 -0.00068 -0.00016 0.00010
F2 -0.00071 -0.00025 0.00378
F3 -0.00027 0.00024 -0.00023
F4 -0.00003 -0.00014 -0.00019
F5 0.00162 0.00130 0.00181
F6 -0.00004 -0.00074 0.00013
F7 -0.00020 0.00001 -0.00019
F8 0.07063 0.01575 0.00002
F9 -0.00007 -0.00032 -0.00051
F10 0.00008 0.00037 -0.00069
F11 -0.01110 -0.01767 0.00010
F12 -0.00074 -0.00011 -0.00063
F13 0.00018 -0.00012 -0.00021
F14 0.00004 0.00019 0.00001
F15 -0.00072 -0.00023 -0.00019
F16 0.00019 -0.00054 0.00014
F17 -0.00012 0.00060 -0.00021
F18 -0.00036 0.00078 0.00083
F19 0.00012 0.00069 0.00022
F20 0.00007 0.00080 -0.00001
F21 0.00031 0.00023 0.00032
F22 -0.00993 -0.00430 -0.00044
F23 0.00262 -0.00010 0.00065
F24 -0.00079 -0.00023 -0.00309
F25 0.00035 0.00004 -0.00007
F26 0.00006 0.00012 -0.00070
F27 -0.03339 0.01629 0.00439
F28 0.00001 0.00050 0.00011
F29 -0.00067 -0.00020 -0.00031
F30 -0.00342 -0.00034 -0.00011
F31 -0.00039 0.00054 -0.00007
F32 -0.00029 0.00028 -0.00032
F33 -0.00072 0.00205 -0.00012
F34 0.00151 0.00238 -0.00174
F35 0.00003 0.00029 -0.00042
F36 0.00008 0.00040 0.00002
F37 0.00113 -0.00017 -0.00037
F38 0.00272 -0.00154 0.00080
F39 -0.00003 -0.00104 -0.00003
F40 -0.00199 -0.00065 0.00050
F41 -0.00066 -0.00029 0.00030
F42 -0.00009 -0.00016 0.00143
F43 0.00039 -0.00001 -0.00045
F44 -0.00991 0.00796 -0.00033
Ti1 -0.00014 0.00117 0.00122
Ti2 0.00002 0.00032 0.00359
Mn1 0.01200 -0.00039 -0.00062
Mn2 0.00018 -0.00089 0.00117
Mn3 -0.00032 0.00069 -0.00182
Fe1 -0.00023 -0.00049 0.00034
Fe2 0.00062 -0.00106 0.00067
Zr1 -0.00174 -0.00037 -0.00060
Zr2 0.01297 -0.00227 0.00082
Sn1 -0.01206 -0.03940 -0.00493
Sn2 0.00160 -0.00017 -0.00068
Sn3 -0.01775 0.02035 -0.00326

F8 moved by 0.00641 0.01356 0.00000; energy -87831.587207
F1 -0.00003 -0.00004 0.00061
F2 0.00024 -0.00200 -0.00176
F3 -0.00016 0.00036 -0.00182
F4 0.00033 0.00033 -0.00039
F5 -0.00149 0.00857 0.01743
F6 0.00057 -0.00050 0.00073
F7 0.00191 -0.00002 -0.00137
F8 -0.04373 -0.28600 -0.01091
F9 -0.00028 -0.00074 0.00114
F10 0.00005 0.00049 -0.00087
F11 0.03765 0.03242 0.00165
F12 0.00050 0.00008 -0.00204
F13 0.00114 0.00134 -0.00097
F14 0.00001 0.00310 -0.00076
F15 0.00033 -0.00050 -0.00005
F16 0.00131 0.00033 0.00138
F17 -0.00042 -0.00003 -0.00035
F18 -0.00018 0.00237 0.00137
F19 0.00025 0.00858 0.00022
F20 -0.00007 0.00319 0.00046
F21 -0.00059 0.00027 0.00094
F22 0.01923 0.00402 -0.00037
F23 0.00092 0.00943 0.01489
F24 0.00044 -0.00184 0.00039
F25 -0.00011 -0.00393 0.00011
F26 0.00057 0.00093 -0.00029
F27 -0.01018 -0.00415 0.00143
F28 -0.00044 -0.00067 0.00054
F29 0.00005 -0.00040 -0.00155
F30 -0.00009 -0.00464 -0.00063
F31 -0.00013 -0.00100 0.00025
F32 -0.00219 -0.00023 -0.00088
F33 -0.00416 0.00330 0.00037
F34 -0.00326 0.00872 -0.01300
F35 -0.00113 0.00171 -0.00012
F36 0.00048 0.00136 0.00069
F37 0.00027 -0.00094 -0.00008
F38 0.00200 0.01143 -0.02802
F39 0.00029 0.00052 -0.00036
F40 0.00017 -0.00055 0.00265
F41 0.00128 0.01209 -0.00097
F42 0.00000 0.00004 0.00025
F43 0.00041 -0.00037 0.00009
F44 -0.01627 0.00496 -0.00076
Ti1 -0.00305 -0.00319 0.00222
Ti2 -0.00064 0.00369 -0.00024
Mn1 -0.00044 0.00033 0.00060
Mn2 0.00162 -0.00229 0.00061
Mn3 0.00008 0.00259 0.00066
Fe1 0.00128 0.00244 0.01181
Fe2 -0.00030 -0.00130 0.00158
Zr1 -0.00205 -0.00118 -0.00978
Zr2 -0.00760 -0.00481 0.00000
Sn1 0.02615 0.17319 0.02200
Sn2 0.00010 -0.00223 -0.00325
Sn3 -0.00070 0.02133 -0.00553

F8 moved by -0.00641 -0.01356 0.00000; energy -87831.587138
F1 -0.00013 -0.00034 -0.00059
F2 -0.00009 0.00185 0.00125
F3 -0.00046 0.00017 0.00156
F4 -0.00038 -0.00073 0.00012
F5 0.00157 -0.00829 -0.01789
F6 -0.00072 -0.00012 -0.00034
F7 -0.00227 0.00007 0.00101
F8 0.04627 0.29917 0.01313
F9 0.00018 0.00029 -0.00145
F10 0.00017 0.00016 -0.00020
F11 -0.03600 -0.03092 -0.00107
F12 -0.00046 -0.00033 0.00191
F13 -0.00101 -0.00165 0.00060
F14 0.00009 -0.00273 0.00056
F15 0.00019 0.00010 -0.00018
F16 -0.00119 -0.00133 -0.00085
F17 0.00032 0.00071 0.00026
F18 0.00047 -0.00136 -0.00104
F19 0.00013 -0.00933 -0.00022
F20 0.00030 -0.00222 -0.00051
F21 0.00151 0.00010 -0.00064
F22 -0.01998 -0.00392 -0.00019
F23 -0.00090 -0.00938 -0.01524
F24 -0.00027 0.00163 -0.00109
F25 0.00029 0.00443 -0.00020
F26 -0.00052 -0.00075 -0.00105
F27 0.01131 0.00418 -0.00138
F28 0.00049 0.00044 -0.00043
F29 0.00001 0.00018 0.00126
F30 -0.00057 0.00464 0.00049
F31 -0.00039 0.00206 -0.00041
F32 0.00153 0.00050 0.00086
F33 0.00347 -0.00311 -0.00014
F34 0.00305 -0.00830 0.01287
F35 0.00127 -0.00149 -0.00049
F36 -0.00053 -0.00070 -0.00061
F37 0.00020 0.00075 -0.00036
F38 -0.00243 -0.01160 0.02838
F39 -0.00051 -0.00157 0.00037
F40 -0.00150 0.00022 -0.00194
F41 -0.00144 -0.01278 0.00144
F42 -0.00004 -0.00017 0.00046
F43 0.00001 0.00049 -0.00089
F44 0.01565 -0.00502 0.00077
Ti1 0.00322 0.00486 -0.00028
Ti2 -0.00005 -0.00388 0.00214
Mn1 0.00120 0.00035 0.00003
Mn2 -0.00148 0.00170 0.00111
Mn3 -0.00040 -0.00144 -0.00025
Fe1 -0.00049 -0.00310 -0.01140
Fe2 0.00034 -0.00050 -0.00093
Zr1 0.00017 0.00042 0.00960
Zr2 0.00707 0.00535 -0.00103
Sn1 -0.02747 -0.19166 -0.02473
Sn2 0.00157 0.00132 0.00301
Sn3 -0.00043 -0.01743 0.00476

F8 moved by 0.00222 0.00244 0.01463; energy -87831.588922
F1 -0.00004 -0.00019 -0.00086
F2 -0.00232 -0.00061 0.00506
F3 -0.00035 0.00011 0.00221
F4 -0.00004 -0.00019 0.00026
F5 -0.00178 0.00872 0.00753
F6 0.00029 0.00009 0.00083
F7 -0.00071 -0.00003 0.00020
F8 -0.01330 -0.06608 -0.03879
F9 -0.00027 -0.00035 0.00275
F10 0.00008 0.00034 0.00129
F11 0.00805 0.00804 -0.00383
F12 0.00017 -0.00014 -0.00202
F13 0.00026 0.00014 0.00016
F14 0.00013 -0.00019 0.00047
F15 0.00033 -0.00025 0.00030
F16 0.00055 -0.00036 0.00087
F17 0.00004 -0.00028 0.00036
F18 0.00008 0.00069 -0.00024
F19 0.00017 0.00125 -0.00054
F20 0.00011 0.00146 0.00048
F21 -0.00021 0.00028 0.00084
F22 0.00555 0.00144 -0.00172
F23 0.00079 0.00957 0.00664
F24 0.00166 -0.00057 0.00260
F25 0.00002 -0.00014 0.00149
F26 0.00038 0.00046 -0.00011
F27 -0.00496 0.00079 -0.00408
F28 -0.00028 0.00066 0.00066
F29 0.00005 -0.00038 -0.00160
F30 -0.00017 -0.00122 -0.00071
F31 -0.00026 0.00038 0.00035
F32 0.00030 -0.00011 0.00055
F33 -0.00045 0.00078 -0.00075
F34 0.00078 -0.00606 0.00063
F35 -0.00025 0.00044 0.00015
F36 0.00040 0.00098 0.00122
F37 0.00052 -0.00029 0.00043
F38 -0.00230 -0.00964 0.00276
F39 -0.00013 -0.00102 0.00033
F40 0.00013 0.00023 0.00043
F41 0.00048 0.00295 -0.00128
F42 -0.00004 -0.00025 0.00336
F43 0.00064 0.00010 0.00028
F44 -0.00153 -0.00064 -0.00223
Ti1 -0.00074 0.00020 -0.00183
Ti2 -0.00186 0.00069 -0.00434
Mn1 -0.00176 0.00066 0.00322
Mn2 0.00044 -0.00103 -0.00147
Mn3 0.00034 0.00115 -0.00439
Fe1 0.00050 0.00133 -0.00422
Fe2 -0.00027 -0.00102 -0.00085
Zr1 -0.00160 -0.00232 -0.00795
Zr2 -0.00215 -0.00156 0.00381
Sn1 0.00984 0.05681 0.02030
Sn2 0.00031 -0.00065 -0.00310
Sn3 0.00435 -0.00518 0.01408

F8 moved by -0.00222 -0.00244 -0.01463; energy -87831.588922
F1 -0.00010 -0.00019 0.00090
F2 0.00257 0.00047 -0.00578
F3 -0.00027 0.00042 -0.00247
F4 -0.00001 -0.00022 -0.00052
F5 0.00184 -0.00828 -0.00814
F6 -0.00044 -0.00073 -0.00043
F7 0.00037 0.00008 -0.00057
F8 0.01304 0.06725 0.03823
F9 0.00017 -0.00010 -0.00307
F10 0.00015 0.00030 -0.00235
F11 -0.00783 -0.00797 0.00428
F12 -0.00014 -0.00009 0.00191
F13 -0.00013 -0.00046 -0.00050
F14 -0.00003 0.00059 -0.00067
F15 0.00019 -0.00015 -0.00052
F16 -0.00042 -0.00063 -0.00035
F17 -0.00013 0.00098 -0.00045
F18 0.00020 0.00033 0.00056
F19 0.00021 -0.00201 0.00055
F20 0.00013 -0.00048 -0.00053
F21 0.00113 0.00010 -0.00054
F22 -0.00584 -0.00124 0.00118
F23 -0.00081 -0.00970 -0.00671
F24 -0.00154 0.00035 -0.00339
F25 0.00016 0.00062 -0.00156
F26 -0.00034 -0.00027 -0.00123
F27 0.00589 -0.00059 0.00410
F28 0.00033 -0.00092 -0.00056
F29 0.00001 0.00015 0.00129
F30 -0.00045 0.00117 0.00056
F31 -0.00025 0.00067 -0.00051
F32 -0.00097 0.00036 -0.00056
F33 -0.00023 -0.00057 0.00098
F34 -0.00094 0.00656 -0.00052
F35 0.00039 -0.00022 -0.00075
F36 -0.00045 -0.00032 -0.00115
F37 -0.00005 0.00010 -0.00088
F38 0.00184 0.00947 -0.00306
F39 -0.00009 0.00000 -0.00032
F40 -0.00145 -0.00053 0.00027
F41 -0.00066 -0.00371 0.00177
F42 0.00000 0.00012 -0.00269
F43 -0.00022 0.00003 -0.00108
F44 0.00069 0.00058 0.00222
Ti1 0.00092 0.00146 0.00374
Ti2 0.00118 -0.00089 0.00630
Mn1 0.00238 0.00013 -0.00258
Mn2 -0.00030 0.00046 0.00316
Mn3 -0.00064 0.00001 0.00487
Fe1 0.00032 -0.00191 0.00470
Fe2 0.00030 -0.00076 0.00151
Zr1 -0.00028 0.00152 0.00777
Zr2 0.00184 0.00194 -0.00479
Sn1 -0.00901 -0.05690 -0.02011
Sn2 0.00136 -0.00029 0.00288
Sn3 -0.00360 0.00390 -0.01443

F9 moved by 0.01500 0.00001 0.00001; energy -87831.588720
F1 -0.00006 -0.00014 -0.00052
F2 0.00130 -0.00009 -0.00054
F3 -0.00065 0.00014 0.00070
F4 -0.00014 0.00016 -0.00005
F5 -0.00094 -0.00065 -0.00493
F6 -0.00391 -0.00014 0.00116
F7 0.00006 0.00062 -0.00024
F8 0.00012 -0.00004 -0.00010
F9 -0.07722 -0.03035 0.01497
F10 -0.00009 0.00056 0.00035
F11 0.00053 0.00003 0.00002
F12 0.00002 -0.00033 -0.00090
F13 0.00012 -0.00011 -0.00038
F14 0.00080 -0.00042 0.00004
F15 0.01081 -0.00347 -0.01891
F16 0.00102 -0.00024 -0.00047
F17 -0.00222 -0.00126 -0.00068
F18 0.00086 0.00022 0.00105
F19 0.00017 0.00004 -0.00019
F20 -0.00156 0.00381 -0.00025
F21 0.00884 -0.00351 0.01538
F22 -0.00026 0.00012 -0.00039
F23 0.00000 -0.00001 -0.00004
F24 0.00257 0.00001 -0.00097
F25 -0.00238 -0.00204 -0.00053
F26 0.00016 -0.00004 -0.00060
F27 -0.00006 0.00007 -0.00013
F28 0.00103 0.00026 0.00005
F29 0.00005 -0.00003 -0.00072
F30 -0.00031 0.00004 -0.00025
F31 0.00092 0.00106 0.00025
F32 -0.00043 -0.00001 0.00001
F33 -0.00064 0.00017 -0.00003
F34 -0.00012 0.00024 -0.00005
F35 0.00007 0.00004 -0.00042
F36 0.00920 0.01995 -0.00784
F37 0.01252 0.00352 0.01427
F38 -0.00018 -0.00008 -0.00042
F39 0.00045 -0.00055 0.00008
F40 0.00000 -0.00014 -0.00040
F41 -0.00004 -0.00048 0.00019
F42 0.00208 -0.00015 0.00142
F43 0.01005 0.00003 -0.00600
F44 -0.00029 -0.00004 -0.00009
Ti1 0.00037 -0.00007 0.00071
Ti2 0.01882 0.00305 0.02070
Mn1 0.00039 0.00005 0.00153
Mn2 -0.00001 -0.00013 0.00026
Mn3 -0.00987 0.00085 0.00054
Fe1 0.00057 0.00046 -0.00046
Fe2 -0.00021 -0.00315 -0.00009
Zr1 0.02665 0.01379 -0.02784
Zr2 -0.00049 0.00009 0.00070
Sn1 0.00036 0.00019 0.00021
Sn2 -0.00943 -0.00145 -0.00085
Sn3 0.00056 -0.00047 0.00165

F9 moved by -0.01500 -0.00001 -0.00001; energy -87831.588718
F1 -0.00008 -0.00024 0.00056
F2 -0.00113 -0.00005 -0.00005
F3 0.00003 0.00039 -0.00096
F4 0.00009 -0.00057 -0.00021
F5 0.00109 0.00084 0.00415
F6 0.00374 -0.00036 -0.00087
F7 -0.00040 -0.00057 -0.00013
F8 0.00007 0.00049 0.00027
F9 0.07765 0.02926 -0.01449
F10 0.00031 0.00008 -0.00141
F11 -0.00030 0.00008 0.00053
F12 0.00000 0.00009 0.00078
F13 0.00001 -0.00019 0.00004
F14 -0.00071 0.00083 -0.00024
F15 -0.01049 0.00316 0.01921
F16 -0.00098 -0.00076 0.00100
F17 0.00212 0.00187 0.00055
F18 -0.00058 0.00081 -0.00074
F19 0.00022 -0.00080 0.00019
F20 0.00181 -0.00285 0.00020
F21 -0.00803 0.00400 -0.01546
F22 -0.00004 0.00008 -0.00017
F23 -0.00001 0.00013 0.00013
F24 -0.00243 -0.00020 0.00002
F25 0.00255 0.00258 0.00051
F26 -0.00012 0.00023 -0.00074
F27 0.00079 0.00023 0.00020
F28 -0.00099 -0.00054 0.00005
F29 0.00002 -0.00019 0.00040
F30 -0.00031 -0.00010 0.00011
F31 -0.00143 -0.00003 -0.00041
F32 -0.00024 0.00026 -0.00002
F33 -0.00004 0.00004 0.00025
F34 -0.00003 0.00016 0.00019
F35 0.00007 0.00017 -0.00018
F36 -0.00917 -0.01883 0.00776
F37 -0.01162 -0.00360 -0.01423
F38 -0.00023 0.00008 0.00010
F39 -0.00068 -0.00045 -0.00007
F40 -0.00134 -0.00016 0.00110
F41 -0.00014 -0.00029 0.00030
F42 -0.00215 0.00004 -0.00074
F43 -0.00939 0.00011 0.00498
F44 -0.00052 -0.00005 0.00008
Ti1 -0.00021 0.00166 0.00118
Ti2 -0.01994 -0.00350 -0.01938
Mn1 0.00022 0.00073 -0.00089
Mn2 0.00015 -0.00041 0.00142
Mn3 0.00958 0.00030 -0.00008
Fe1 0.00024 -0.00109 0.00094
Fe2 0.00025 0.00140 0.00075
Zr1 -0.02894 -0.01454 0.02748
Zr2 0.00020 0.00027 -0.00166
Sn1 0.00032 -0.00028 -0.00090
Sn2 0.01113 0.00047 0.00068
Sn3 -0.00004 -0.00023 -0.00215

F9 moved by 0.00641 0.01356 0.00000; energy -87831.588531
F1 -0.00001 -0.00024 -0.00065
F2 0.00059 -0.00009 -0.00055
F3 -0.00069 0.00310 0.00093
F4 0.00176 0.00088 -0.00007
F5 -0.00126 -0.00081 -0.00624
F6 -0.00322 0.01188 -0.01558
F7 0.00123 0.00132 -0.00016
F8 0.00019 -0.00044 -0.00003
F9 -0.06061 -0.08465 0.02275
F10 -0.00013 0.00132 0.00006
F11 0.00051 0.00004 -0.00005
F12 -0.00017 -0.00010 -0.00058
F13 0.00016 0.00081 -0.00167
F14 0.00062 0.00167 0.00010
F15 0.00271 -0.00516 -0.00630
F16 0.00371 -0.00023 -0.00084
F17 0.00004 0.00404 0.00595
F18 0.00037 0.00047 -0.00002
F19 0.00023 0.00022 -0.00027
F20 -0.00091 0.00403 -0.00118
F21 -0.00189 -0.00386 0.00228
F22 -0.00008 0.00003 -0.00037
F23 -0.00016 -0.00008 -0.00046
F24 0.00156 0.00193 0.00362
F25 -0.00222 0.00229 0.00959
F26 -0.00177 0.00074 -0.00068
F27 -0.00005 0.00002 -0.00003
F28 0.00056 -0.00028 -0.00015
F29 0.00004 0.00005 -0.00069
F30 -0.00037 -0.00019 -0.00019
F31 0.00044 0.00055 0.00044
F32 -0.00156 0.00053 0.00021
F33 -0.00060 0.00023 -0.00010
F34 0.00013 0.00037 -0.00006
F35 0.00007 0.00045 -0.00027
F36 0.02294 0.02654 -0.01391
F37 0.00693 -0.00166 0.00658
F38 -0.00018 0.00031 0.00045
F39 0.00016 0.00151 0.00018
F40 -0.00037 -0.00047 0.00006
F41 -0.00012 0.00002 0.00005
F42 0.00101 -0.00052 0.00144
F43 0.00322 -0.00284 -0.00069
F44 -0.00049 -0.00001 -0.00010
Ti1 0.00031 -0.00915 0.00296
Ti2 0.00976 0.02095 0.03710
Mn1 0.00040 0.00024 0.00161
Mn2 0.00006 -0.00358 0.00017
Mn3 -0.00438 0.00144 0.00038
Fe1 0.00057 -0.00593 -0.00315
Fe2 -0.00001 -0.00506 0.00029
Zr1 0.02395 0.03611 -0.04374
Zr2 0.00011 0.00012 0.00077
Sn1 0.00041 0.00019 0.00014
Sn2 -0.00350 0.00139 -0.00141
Sn3 0.00000 -0.00043 0.00204

F9 moved by -0.00641 -0.01356 0.00000; energy -87831.588541
F1 -0.00014 -0.00014 0.00069
F2 -0.00041 -0.00006 -0.00005
F3 0.00010 -0.00264 -0.00120
F4 -0.00182 -0.00129 -0.00020
F5 0.00139 0.00101 0.00542
F6 0.00319 -0.01264 0.01630
F7 -0.00158 -0.00127 -0.00022
F8 0.00000 0.00089 0.00020
F9 0.05936 0.08395 -0.02132
F10 0.00034 -0.00068 -0.00112
F11 -0.00028 0.00007 0.00060
F12 0.00020 -0.00014 0.00045
F13 -0.00003 -0.00112 0.00135
F14 -0.00051 -0.00130 -0.00031
F15 -0.00206 0.00482 0.00600
F16 -0.00362 -0.00077 0.00138
F17 -0.00015 -0.00322 -0.00588
F18 -0.00008 0.00055 0.00036
F19 0.00016 -0.00097 0.00027
F20 0.00115 -0.00310 0.00112
F21 0.00293 0.00423 -0.00187
F22 -0.00021 0.00017 -0.00019
F23 0.00016 0.00020 0.00055
F24 -0.00140 -0.00208 -0.00454
F25 0.00246 -0.00180 -0.00979
F26 0.00183 -0.00055 -0.00065
F27 0.00078 0.00029 0.00010
F28 -0.00052 0.00006 0.00026
F29 0.00003 -0.00028 0.00038
F30 -0.00025 0.00014 0.00005
F31 -0.00097 0.00052 -0.00061
F32 0.00090 -0.00028 -0.00023
F33 -0.00008 -0.00003 0.00032
F34 -0.00028 0.00004 0.00019
F35 0.00007 -0.00023 -0.00033
F36 -0.02203 -0.02481 0.01346
F37 -0.00643 0.00138 -0.00697
F38 -0.00023 -0.00032 -0.00078
F39 -0.00038 -0.00258 -0.00016
F40 -0.00096 0.00017 0.00066
F41 -0.00007 -0.00079 0.00044
F42 -0.00106 0.00040 -0.00076
F43 -0.00286 0.00296 -0.00008
F44 -0.00032 -0.00008 0.00009
Ti1 -0.00017 0.01088 -0.00111
Ti2 -0.01082 -0.02186 -0.03504
Mn1 0.00021 0.00053 -0.00097
Mn2 0.00010 0.00300 0.00152
Mn3 0.00408 -0.00029 0.00008
Fe1 0.00022 0.00535 0.00368
Fe2 0.00008 0.00329 0.00038
Zr1 -0.02561 -0.03698 0.04190
Zr2 -0.00039 0.00024 -0.00175
Sn1 0.00027 -0.00028 -0.00082
Sn2 0.00517 -0.00231 0.00120
Sn3 0.00052 -0.00027 -0.00253

F9 moved by 0.00222 0.00244 0.01463; energy -87831.587647
F1 -0.00056 -0.00047 0.00408
F2 -0.00008 -0.00002 0.00013
F3 -0.00007 0.00130 -0.01156
F4 0.00018 -0.00069 -0.00212
F5 0.00308 0.00186 0.01662
F6 0.00191 -0.03249 0.01430
F7 0.00055 0.00001 -0.00039
F8 0.00046 0.00132 0.00272
F9 -0.00312 -0.00275 -0.22583
F10 0.00056 0.00025 -0.00916
F11 -0.00028 0.00015 0.00274
F12 -0.00079 0.00095 0.00668
F13 -0.00005 -0.00170 0.00117
F14 -0.00019 -0.00168 -0.00131
F15 -0.03050 0.00306 0.01328
F16 -0.01352 -0.00278 0.00421
F17 0.00060 0.02309 0.00090
F18 0.00064 0.00054 0.00726
F19 0.00020 -0.00224 0.00164
F20 0.00279 -0.01317 0.00130
F21 0.02918 -0.00507 0.01806
F22 -0.00071 -0.00089 0.00200
F23 0.00116 -0.00102 0.00329
F24 0.00241 -0.00625 0.03929
F25 -0.00167 0.02218 0.01588
F26 -0.00087 -0.00009 -0.00193
F27 0.00094 0.00122 0.00344
F28 0.00011 -0.00587 -0.00193
F29 0.00004 -0.00003 0.00624
F30 -0.00061 0.00018 0.00155
F31 0.00002 0.00350 -0.00050
F32 -0.00137 0.00048 -0.00022
F33 -0.00043 0.00015 0.00231
F34 0.00086 0.00169 0.00384
F35 0.00020 0.00106 0.00021
F36 -0.00972 -0.01217 -0.01582
F37 0.03167 0.00312 0.00680
F38 -0.00025 0.00061 0.00520
F39 -0.00028 0.00159 -0.00169
F40 -0.00172 0.00055 0.00610
F41 -0.00002 -0.00148 0.00234
F42 -0.00009 0.00026 -0.01274
F43 -0.01420 0.00299 -0.00042
F44 -0.00096 -0.00023 0.00129
Ti1 0.00018 0.01374 0.01110
Ti2 0.00492 0.02427 0.05632
Mn1 0.00196 0.00224 -0.01090
Mn2 -0.00001 -0.00568 0.00821
Mn3 0.00032 0.00073 0.01229
Fe1 0.00194 -0.01025 0.00474
Fe2 -0.00011 0.00355 0.00286
Zr1 -0.00354 -0.00620 0.05371
Zr2 0.00112 -0.00195 -0.01901
Sn1 -0.00152 0.00208 -0.01291
Sn2 0.00039 -0.00118 0.00231
Sn3 -0.00118 -0.00240 -0.01800

F9 moved by -0.00222 -0.00244 -0.01463; energy -87831.587680
F1 0.00041 0.00008 -0.00399
F2 0.00025 -0.00012 -0.00075
F3 -0.00056 -0.00069 0.01125
F4 -0.00022 0.00030 0.00181
F5 -0.00294 -0.00168 -0.01733
F6 -0.00203 0.03118 -0.01373
F7 -0.00089 0.00003 0.00006
F8 -0.00025 -0.00088 -0.00253
F9 0.00054 -0.00198 0.22100
F10 -0.00034 0.00039 0.00803
F11 0.00051 -0.00005 -0.00218
F12 0.00080 -0.00117 -0.00678
F13 0.00018 0.00139 -0.00157
F14 0.00028 0.00209 0.00114
F15 0.03018 -0.00341 -0.01338
F16 0.01387 0.00181 -0.00370
F17 -0.00073 -0.02187 -0.00104
F18 -0.00034 0.00049 -0.00690
F19 0.00019 0.00150 -0.00162
F20 -0.00260 0.01424 -0.00131
F21 -0.02883 0.00567 -0.01811
F22 0.00039 0.00106 -0.00252
F23 -0.00115 0.00111 -0.00321
F24 -0.00220 0.00584 -0.03891
F25 0.00192 -0.02219 -0.01641
F26 0.00088 0.00029 0.00057
F27 -0.00023 -0.00090 -0.00333
F28 -0.00005 0.00556 0.00199
F29 0.00002 -0.00019 -0.00649
F30 -0.00002 -0.00026 -0.00168
F31 -0.00052 -0.00243 0.00038
F32 0.00069 -0.00022 0.00023
F33 -0.00026 0.00007 -0.00208
F34 -0.00099 -0.00125 -0.00369
F35 -0.00006 -0.00082 -0.00084
F36 0.00939 0.01251 0.01637
F37 -0.03036 -0.00330 -0.00718
F38 -0.00016 -0.00062 -0.00544
F39 0.00006 -0.00256 0.00166
F40 0.00038 -0.00087 -0.00532
F41 -0.00017 0.00071 -0.00184
F42 0.00009 -0.00039 0.01334
F43 0.01460 -0.00293 -0.00021
F44 0.00016 0.00014 -0.00129
Ti1 0.00001 -0.01211 -0.00893
Ti2 -0.00460 -0.02192 -0.04449
Mn1 -0.00130 -0.00144 0.01142
Mn2 0.00015 0.00499 -0.00638
Mn3 -0.00068 0.00046 -0.01156
Fe1 -0.00111 0.00961 -0.00446
Fe2 0.00011 -0.00536 -0.00230
Zr1 0.00377 0.00793 -0.06049
Zr2 -0.00137 0.00228 0.01789
Sn1 0.00215 -0.00212 0.01215
Sn2 0.00126 0.00031 -0.00275
Sn3 0.00166 0.00164 0.01742

F10 moved by 0.01500 0.00001 0.00001; energy -87831.588978
F1 -0.00011 -0.00027 -0.00025
F2 0.00009 -0.00004 -0.00039
F3 0.00192 0.00020 0.00010
F4 0.00984 0.00008 0.00742
F5 0.00006 0.00008 -0.00064
F6 0.00046 -0.00050 0.00014
F7 0.00931 0.00034 -0.00651
F8 0.00013 0.00015 0.00006
F9 -0.00024 -0.00039 0.00036
F10 -0.04284 -0.00152 0.00433
F11 0.00013 0.00005 0.00021
F12 -0.00006 -0.00010 -0.00040
F13 0.00072 -0.00018 -0.00060
F14 0.00095 0.00059 0.00025
F15 0.00021 -0.00005 -0.00014
F16 0.00037 -0.00072 0.00023
F17 -0.00136 0.00052 -0.00026
F18 0.00018 0.00063 0.00020
F19 0.00019 -0.00046 -0.00004
F20 -0.00209 0.00023 0.00047
F21 0.00052 0.00060 0.00037
F22 0.00005 0.00009 -0.00036
F23 -0.00008 0.00005 -0.00018
F24 0.00007 -0.00010 -0.00055
F25 0.00073 -0.00010 0.00003
F26 0.00903 -0.00038 -0.00924
F27 0.00035 0.00017 -0.00003
F28 -0.00223 0.00016 0.00014
F29 -0.00014 -0.00023 -0.00155
F30 -0.00034 0.00010 -0.00013
F31 -0.00159 0.00523 -0.00221
F32 0.00563 -0.00186 0.01011
F33 -0.00032 0.00003 0.00021
F34 -0.00006 0.00018 0.00004
F35 -0.00576 0.00020 -0.00004
F36 0.00073 -0.00609 -0.00206
F37 0.00021 -0.00022 -0.00016
F38 0.00042 0.00005 -0.00014
F39 0.00065 -0.00034 -0.00006
F40 -0.00087 -0.00006 -0.00010
F41 -0.00010 -0.00034 0.00020
F42 0.00002 0.00015 0.00066
F43 0.00024 -0.00073 -0.00015
F44 -0.00058 -0.00003 0.00005
Ti1 -0.01203 0.00105 0.00174
Ti2 -0.00012 -0.00045 0.00098
Mn1 0.00062 0.00051 0.00112
Mn2 0.02138 0.00157 0.01832
Mn3 -0.00026 0.00039 0.00033
Fe1 -0.00952 -0.00055 -0.00135
Fe2 0.01330 0.00348 -0.02083
Zr1 0.00085 0.00137 0.00108
Zr2 -0.00005 0.00002 -0.00002
Sn1 0.00022 -0.00010 -0.00019
Sn2 0.00096 -0.00225 -0.00055
Sn3 0.00015 -0.00022 -0.00004

F10 moved by -0.01500 -0.00001 -0.00001; energy -87831.588971
F1 -0.00004 -0.00011 0.00029
F2 0.00008 -0.00011 -0.00021
F3 -0.00258 0.00033 -0.00037
F4 -0.00965 -0.00047 -0.00745
F5 0.00007 0.00012 -0.00015
F6 -0.00060 -0.00010 0.00026
F7 -0.00952 -0.00029 0.00595
F8 0.00007 0.00030 0.00011
F9 0.00015 -0.00006 -0.00067
F10 0.04388 0.00242 -0.00514
F11 0.00009 0.00006 0.00034
F12 0.00008 -0.00013 0.00028
F13 -0.00059 -0.00013 0.00029
F14 -0.00086 -0.00022 -0.00046
F15 0.00031 -0.00035 -0.00008
F16 -0.00026 -0.00027 0.00029
F17 0.00126 0.00023 0.00015
F18 0.00011 0.00038 0.00012
F19 0.00020 -0.00029 0.00005
F20 0.00233 0.00081 -0.00048
F21 0.00040 -0.00023 -0.00008
F22 -0.00035 0.00010 -0.00019
F23 0.00008 0.00006 0.00027
F24 0.00008 -0.00011 -0.00019
F25 -0.00054 0.00061 -0.00011
F26 -0.00916 0.00058 0.00814
F27 0.00037 0.00014 0.00010
F28 0.00227 -0.00051 -0.00007
F29 0.00020 0.00001 0.00127
F30 -0.00028 -0.00016 -0.00002
F31 0.00104 -0.00423 0.00207
F32 -0.00635 0.00217 -0.01035
F33 -0.00037 0.00019 0.00000
F34 -0.00010 0.00023 0.00010
F35 0.00588 0.00002 -0.00056
F36 -0.00077 0.00665 0.00211
F37 0.00027 0.00002 -0.00028
F38 -0.00083 -0.00006 -0.00019
F39 -0.00087 -0.00072 0.00007
F40 -0.00046 -0.00024 0.00082
F41 -0.00008 -0.00043 0.00029
F42 -0.00007 -0.00028 0.00003
F43 0.00019 0.00087 -0.00065
F44 -0.00023 -0.00006 -0.00006
Ti1 0.01223 0.00060 0.00010
Ti2 -0.00057 0.00021 0.00096
Mn1 0.00001 0.00028 -0.00050
Mn2 -0.02163 -0.00224 -0.01768
Mn3 -0.00005 0.00081 0.00014
Fe1 0.01033 -0.00006 0.00187
Fe2 -0.01379 -0.00539 0.02221
Zr1 -0.00271 -0.00219 -0.00120
Zr2 -0.00024 0.00034 -0.00096
Sn1 0.00044 0.00003 -0.00049
Sn2 0.00071 0.00136 0.00033
Sn3 0.00038 -0.00051 -0.00047

F10 moved by 0.00641 0.01356 0.00000; energy -87831.588942
F1 -0.00011 -0.00031 -0.00034
F2 0.00005 0.00025 0.00007
F3 0.00063 -0.00010 0.00043
F4 0.00439 -0.00145 0.00316
F5 0.00013 0.00040 0.00046
F6 0.00015 0.00042 0.00017
F7 0.00481 -0.00137 -0.00298
F8 0.00006 0.00038 0.00006
F9 0.00009 0.00060 -0.00018
F10 -0.02000 -0.04361 0.00854
F11 -0.00011 0.00011 0.00021
F12 0.00002 -0.00015 -0.00060
F13 0.00038 -0.00016 -0.00054
F14 0.00061 0.00017 0.00030
F15 0.00215 0.00043 -0.00017
F16 -0.00076 -0.00017 0.00065
F17 -0.00148 0.00739 -0.00627
F18 0.00023 0.00079 0.00021
F19 0.00020 -0.00071 0.00007
F20 -0.00155 0.00271 0.00665
F21 0.00252 0.00139 0.00058
F22 0.00005 0.00010 -0.00039
F23 -0.00012 0.00005 -0.00001
F24 0.00002 0.00017 -0.00124
F25 0.00045 0.00111 0.00006
F26 0.00422 -0.00170 -0.00469
F27 0.00054 0.00023 -0.00008
F28 -0.00030 0.00839 0.00956
F29 -0.00006 -0.00044 -0.00206
F30 -0.00028 0.00007 -0.00019
F31 0.00147 0.01283 -0.00837
F32 -0.00098 -0.00261 0.00201
F33 -0.00021 -0.00001 0.00033
F34 -0.00010 0.00012 -0.00016
F35 -0.00238 -0.00499 -0.00034
F36 -0.00326 0.00633 0.00263
F37 -0.00159 0.00041 -0.00027
F38 -0.00001 -0.00002 -0.00031
F39 0.00027 -0.00052 -0.00013
F40 -0.00110 0.00041 -0.00096
F41 -0.00012 -0.00044 0.00021
F42 -0.00003 0.00077 0.00052
F43 -0.00158 0.00116 -0.00023
F44 -0.00055 -0.00008 -0.00001
Ti1 -0.00563 0.00155 0.00131
Ti2 -0.00010 -0.00572 0.00275
Mn1 0.00038 0.00096 0.00137
Mn2 0.01088 0.01984 0.01866
Mn3 -0.00016 -0.00339 -0.00015
Fe1 -0.00340 0.00061 -0.00100
Fe2 0.00948 0.01258 -0.02582
Zr1 -0.00058 -0.00738 -0.00372
Zr2 -0.00023 -0.00027 0.00055
Sn1 0.00040 -0.00005 -0.00011
Sn2 0.00202 -0.00675 0.00018
Sn3 0.00017 -0.00033 -0.00044

F10 moved by -0.00641 -0.01356 0.00000; energy -87831.588928
F1 -0.00005 -0.00008 0.00037
F2 0.00012 -0.00039 -0.00067
F3 -0.00126 0.00064 -0.00069
F4 -0.00444 0.00102 -0.00340
F5 0.00001 -0.00021 -0.00125
F6 -0.00030 -0.00107 0.00022
F7 -0.00518 0.00140 0.00260
F8 0.00013 0.00007 0.00011
F9 -0.00018 -0.00105 -0.00013
F10 0.02055 0.04490 -0.00920
F11 0.00033 -0.00001 0.00034
F12 0.00001 -0.00008 0.00047
F13 -0.00025 -0.00015 0.00020
F14 -0.00052 0.00023 -0.00052
F15 -0.00163 -0.00083 -0.00005
F16 0.00088 -0.00082 -0.00013
F17 0.00144 -0.00682 0.00633
F18 0.00006 0.00024 0.00010
F19 0.00018 -0.00003 -0.00007
F20 0.00182 -0.00174 -0.00682
F21 -0.00159 -0.00101 -0.00029
F22 -0.00034 0.00009 -0.00016
F23 0.00013 0.00006 0.00010
F24 0.00013 -0.00039 0.00051
F25 -0.00027 -0.00064 -0.00015
F26 -0.00418 0.00193 0.00337
F27 0.00019 0.00009 0.00016
F28 0.00032 -0.00843 -0.00919
F29 0.00013 0.00021 0.00178
F30 -0.00034 -0.00013 0.00004
F31 -0.00193 -0.01153 0.00796
F32 0.00039 0.00288 -0.00197
F33 -0.00047 0.00023 -0.00012
F34 -0.00005 0.00029 0.00030
F35 0.00251 0.00519 -0.00027
F36 0.00330 -0.00574 -0.00259
F37 0.00207 -0.00060 -0.00018
F38 -0.00040 0.00002 0.00000
F39 -0.00049 -0.00050 0.00015
F40 -0.00024 -0.00071 0.00165
F41 -0.00006 -0.00032 0.00027
F42 -0.00002 -0.00090 0.00016
F43 0.00200 -0.00103 -0.00057
F44 -0.00026 -0.00001 0.00000
Ti1 0.00582 0.00009 0.00058
Ti2 -0.00060 0.00559 -0.00084
Mn1 0.00024 -0.00017 -0.00073
Mn2 -0.01099 -0.02079 -0.01796
Mn3 -0.00015 0.00454 0.00061
Fe1 0.00422 -0.00122 0.00149
Fe2 -0.00976 -0.01491 0.02693
Zr1 -0.00131 0.00664 0.00363
Zr2 -0.00006 0.00061 -0.00151
Sn1 0.00026 -0.00002 -0.00058
Sn2 -0.00033 0.00579 -0.00039
Sn3 0.00036 -0.00040 -0.00006

F10 moved by 0.00222 0.00244 0.01463; energy -87831.587100
F1 0.00056 0.00107 0.00719
F2 0.00012 0.00027 0.00113
F3 0.00029 0.00082 -0.01284
F4 0.01280 -0.00005 0.00258
F5 0.00045 0.00114 0.00461
F6 -0.00007 0.00030 -0.00067
F7 -0.01888 -0.00023 0.00240
F8 0.00024 -0.00018 0.00195
F9 0.00083 0.00015 -0.00893
F10 -0.00345 -0.00193 -0.30027
F11 0.00041 -0.00004 0.00199
F12 -0.00078 -0.00118 0.00535
F13 -0.00016 -0.00017 0.00134
F14 0.00036 0.00376 -0.00106
F15 0.00244 -0.00026 -0.00073
F16 -0.00086 0.00033 0.00062
F17 0.00065 -0.01541 0.00274
F18 0.00005 0.00088 0.00435
F19 0.00055 0.00100 0.00178
F20 -0.00203 0.02457 0.01171
F21 0.00052 0.00014 -0.00070
F22 -0.00145 0.00013 0.00134
F23 -0.00111 0.00122 0.00323
F24 0.00006 -0.00048 0.00122
F25 0.00042 -0.00264 -0.00061
F26 -0.01320 0.00030 0.00329
F27 0.00000 -0.00099 0.00195
F28 0.00011 0.02143 0.00444
F29 0.00006 0.00118 0.02191
F30 -0.00020 -0.00104 0.00121
F31 -0.00305 -0.02084 0.00199
F32 0.02487 -0.00377 0.01314
F33 -0.00057 -0.00221 0.00488
F34 0.00094 -0.00097 0.00314
F35 0.00200 0.00105 0.02169
F36 -0.00234 0.00233 -0.00457
F37 -0.00173 0.00001 -0.00150
F38 0.00004 0.00032 0.00606
F39 -0.00007 -0.00328 -0.00108
F40 -0.00082 -0.00162 0.00538
F41 -0.00047 -0.00018 0.00227
F42 0.00021 0.00035 -0.00901
F43 0.00038 -0.00075 -0.00180
F44 0.00042 0.00038 0.00197
Ti1 0.00035 0.00068 0.00813
Ti2 -0.00067 0.00868 0.00601
Mn1 -0.00157 -0.00284 -0.01970
Mn2 0.01314 0.01014 0.13363
Mn3 -0.00035 -0.00719 0.00454
Fe1 -0.00327 -0.00033 0.00719
Fe2 -0.00942 -0.01124 0.08564
Zr1 0.00223 -0.01175 0.00890
Zr2 0.00249 0.00353 -0.01537
Sn1 0.00216 -0.00189 -0.01332
Sn2 -0.00102 0.00597 0.00164
Sn3 -0.00265 0.00130 -0.01237

F10 moved by -0.00222 -0.00244 -0.01463; energy -87831.587136
F1 -0.00074 -0.00148 -0.00725
F2 0.00005 -0.00041 -0.00176
F3 -0.00087 -0.00028 0.01252
F4 -0.01267 -0.00036 -0.00293
F5 -0.00030 -0.00095 -0.00529
F6 -0.00007 -0.00094 0.00104
F7 0.01862 0.00028 -0.00265
F8 -0.00005 0.00064 -0.00177
F9 -0.00092 -0.00058 0.00854
F10 0.00046 -0.00039 0.29565
F11 -0.00018 0.00014 -0.00143
F12 0.00079 0.00094 -0.00547
F13 0.00030 -0.00014 -0.00175
F14 -0.00025 -0.00335 0.00089
F15 -0.00190 -0.00014 0.00049
F16 0.00097 -0.00132 -0.00005
F17 -0.00076 0.01594 -0.00291
F18 0.00024 0.00015 -0.00396
F19 -0.00015 -0.00179 -0.00176
F20 0.00228 -0.02408 -0.01203
F21 0.00042 0.00023 0.00102
F22 0.00122 0.00007 -0.00188
F23 0.00109 -0.00108 -0.00316
F24 0.00009 0.00026 -0.00203
F25 -0.00024 0.00314 0.00055
F26 0.01306 -0.00012 -0.00470
F27 0.00072 0.00129 -0.00186
F28 -0.00008 -0.02132 -0.00438
F29 0.00000 -0.00141 -0.02214
F30 -0.00042 0.00104 -0.00134
F31 0.00256 0.02190 -0.00196
F32 -0.02602 0.00416 -0.01337
F33 -0.00013 0.00239 -0.00462
F34 -0.00107 0.00135 -0.00301
F35 -0.00176 -0.00082 -0.02089
F36 0.00226 -0.00143 0.00478
F37 0.00219 -0.00021 0.00102
F38 -0.00046 -0.00033 -0.00629
F39 -0.00015 0.00224 0.00106
F40 -0.00052 0.00131 -0.00457
F41 0.00027 -0.00060 -0.00176
F42 -0.00024 -0.00048 0.00962
F43 0.00004 0.00086 0.00104
F44 -0.00128 -0.00046 -0.00196
Ti1 -0.00023 0.00098 -0.00596
Ti2 -0.00003 -0.00887 -0.00386
Mn1 0.00218 0.00361 0.02031
Mn2 -0.01174 -0.00999 -0.11759
Mn3 0.00004 0.00831 -0.00395
Fe1 0.00410 -0.00026 -0.00689
Fe2 0.01180 0.01168 -0.09667
Zr1 -0.00420 0.01085 -0.00931
Zr2 -0.00275 -0.00317 0.01424
Sn1 -0.00144 0.00177 0.01257
Sn2 0.00270 -0.00685 -0.00199
Sn3 0.00314 -0.00194 0.01179

F11 moved by 0.01500 0.00001 0.00001; energy -87831.587454
F1 0.00008 -0.00110 -0.00019
F2 -0.00110 0.00022 0.00009
F3 -0.00048 0.00040 0.00031
F4 -0.00026 -0.00057 0.00017
F5 0.01282 -0.00106 -0.03060
F6 -0.00008 -0.00030 0.00023
F7 -0.00003 -0.00007 -0.00010
F8 0.01140 0.03544 0.00061
F9 0.00037 0.00001 -0.00067
F10 0.00013 0.00007 -0.00019
F11 -0.24532 -0.01140 -0.00769
F12 0.01070 -0.00126 -0.01886
F13 -0.00133 -0.00062 0.00050
F14 -0.00018 0.00156 0.00078
F15 0.00095 -0.00051 -0.00042
F16 -0.00449 -0.00004 0.00161
F17 0.00099 0.00033 0.00014
F18 0.00247 0.00373 0.00877
F19 0.00908 -0.03226 0.00021
F20 0.00027 -0.00143 -0.00074
F21 0.00432 0.00015 0.00030
F22 -0.00001 0.00023 -0.00038
F23 0.00016 0.00255 -0.00029
F24 0.00159 0.00023 -0.00042
F25 0.00007 0.00224 -0.00097
F26 -0.00062 0.00037 -0.00088
F27 0.02589 -0.00804 0.00096
F28 0.00001 -0.00005 0.00016
F29 0.00020 -0.00168 -0.00073
F30 0.00327 -0.02173 -0.00116
F31 0.00032 -0.00156 0.00166
F32 -0.00061 -0.00003 0.00018
F33 0.01984 0.00509 -0.00260
F34 0.01352 0.00147 0.01848
F35 0.00128 -0.00015 -0.00050
F36 -0.00088 -0.00055 -0.00025
F37 0.00049 0.00037 0.00010
F38 0.00000 0.00252 -0.00038
F39 -0.00090 -0.00054 0.00021
F40 0.00516 -0.00666 0.02004
F41 0.01012 0.03142 -0.00190
F42 -0.00006 -0.00004 0.00138
F43 -0.00186 0.00037 0.00047
F44 0.00003 0.00071 -0.00001
Ti1 0.00311 0.00134 -0.00002
Ti2 -0.00382 -0.00078 0.00087
Mn1 -0.00348 0.02226 -0.00244
Mn2 -0.00141 0.00017 0.00051
Mn3 0.00146 0.00024 -0.00079
Fe1 0.00085 -0.00263 -0.00010
Fe2 0.00008 0.00245 -0.00018
Zr1 0.00330 0.00155 0.01069
Zr2 0.04384 0.00325 0.00307
Sn1 -0.00241 -0.02190 -0.00002
Sn2 0.00073 -0.00326 -0.01275
Sn3 0.08033 -0.00052 0.01370

F11 moved by -0.01500 -0.00001 -0.00001; energy -87831.587421
F1 -0.00023 0.00071 0.00022
F2 0.00126 -0.00035 -0.00062
F3 -0.00014 0.00013 -0.00056
F4 0.00024 0.00017 -0.00043
F5 -0.01274 0.00126 0.03048
F6 -0.00007 -0.00038 0.00017
F7 -0.00031 0.00011 -0.00027
F8 -0.01110 -0.03541 -0.00044
F9 -0.00046 -0.00046 0.00034
F10 0.00009 0.00058 -0.00088
F11 0.25150 0.01161 0.00878
F12 -0.01056 0.00101 0.01807
F13 0.00145 0.00027 -0.00070
F14 0.00026 -0.00116 -0.00097
F15 -0.00045 0.00010 0.00019
F16 0.00457 -0.00094 -0.00121
F17 -0.00108 0.00036 -0.00025
F18 -0.00221 -0.00263 -0.00819
F19 -0.00862 0.03174 -0.00016
F20 -0.00003 0.00239 0.00069
F21 -0.00337 0.00023 0.00002
F22 -0.00028 -0.00005 -0.00018
F23 -0.00017 -0.00242 0.00036
F24 -0.00143 -0.00046 -0.00037
F25 0.00012 -0.00175 0.00089
F26 0.00062 -0.00017 -0.00046
F27 -0.02463 0.00806 -0.00083
F28 0.00004 -0.00018 -0.00005
F29 -0.00014 0.00145 0.00043
F30 -0.00394 0.02141 0.00098
F31 -0.00084 0.00260 -0.00181
F32 -0.00006 0.00029 -0.00019
F33 -0.02017 -0.00471 0.00276
F34 -0.01365 -0.00109 -0.01881
F35 -0.00114 0.00038 -0.00013
F36 0.00084 0.00121 0.00031
F37 0.00001 -0.00057 -0.00055
F38 -0.00041 -0.00251 0.00009
F39 0.00068 -0.00048 -0.00019
F40 -0.00662 0.00619 -0.01898
F41 -0.01033 -0.03158 0.00235
F42 0.00001 -0.00009 -0.00067
F43 0.00228 -0.00022 -0.00128
F44 -0.00085 -0.00078 0.00001
Ti1 -0.00291 0.00034 0.00180
Ti2 0.00311 0.00065 0.00114
Mn1 0.00408 -0.02134 0.00306
Mn2 0.00155 -0.00077 0.00123
Mn3 -0.00175 0.00091 0.00120
Fe1 -0.00004 0.00201 0.00056
Fe2 -0.00004 -0.00421 0.00083
Zr1 -0.00529 -0.00236 -0.01080
Zr2 -0.03538 -0.00314 -0.00347
Sn1 0.00307 0.02169 -0.00068
Sn2 0.00108 0.00231 0.01242
Sn3 -0.09546 0.00005 -0.01529

F11 moved by 0.00641 0.01356 0.00000; energy -87831.588456
F1 -0.00016 -0.00015 -0.00020
F2 -0.00046 0.00031 0.00127
F3 -0.00033 0.00042 -0.00048
F4 -0.00057 -0.00036 -0.00013
F5 0.00538 -0.00275 -0.01278
F6 -0.00007 0.00028 0.00012
F7 -0.00011 0.00011 -0.00012
F8 0.02061 0.03860 0.00125
F9 0.00011 -0.00013 -0.00028
F10 0.00012 0.00027 -0.00048
F11 -0.11572 -0.06974 -0.00013
F12 0.00403 -0.00222 -0.00723
F13 -0.00044 0.00053 -0.00300
F14 0.00005 0.00080 0.00030
F15 0.00036 -0.00030 -0.00020
F16 -0.00148 -0.00093 0.00270
F17 0.00038 0.00014 0.00007
F18 0.00129 0.00087 0.00404
F19 -0.00651 0.00532 0.00024
F20 0.00011 -0.00028 -0.00016
F21 0.00181 0.00007 0.00021
F22 0.00099 0.00110 -0.00036
F23 0.00023 0.00248 -0.00011
F24 0.00075 0.00005 -0.00012
F25 0.00014 0.00106 -0.00056
F26 0.00025 0.00021 -0.00086
F27 0.01272 -0.00434 0.00071
F28 0.00000 0.00045 0.00013
F29 -0.00005 -0.00017 0.00003
F30 -0.00342 0.00080 -0.00018
F31 -0.00015 0.00026 0.00022
F32 -0.00045 0.00021 -0.00005
F33 0.00601 0.00058 -0.00069
F34 0.00581 -0.00161 0.00798
F35 0.00055 -0.00006 -0.00051
F36 -0.00043 -0.00007 0.00004
F37 0.00050 0.00010 -0.00006
F38 0.00008 0.00236 -0.00047
F39 -0.00041 -0.00141 0.00000
F40 -0.00327 -0.00320 0.00208
F41 0.01970 0.03196 -0.00207
F42 -0.00005 -0.00017 0.00125
F43 -0.00041 -0.00013 -0.00007
F44 -0.00037 0.00120 -0.00004
Ti1 0.00117 0.00115 0.00316
Ti2 -0.00176 -0.00067 0.00058
Mn1 -0.00001 -0.00177 0.00095
Mn2 -0.00052 -0.00024 0.00092
Mn3 0.00057 0.00068 -0.00149
Fe1 0.00035 -0.00168 0.00050
Fe2 0.00027 -0.00037 -0.00006
Zr1 0.00130 0.00135 0.00399
Zr2 0.01645 0.01138 -0.00068
Sn1 -0.00291 -0.02132 -0.00055
Sn2 0.00038 0.00051 -0.00452
Sn3 0.03761 0.00846 0.00585

F11 moved by -0.00641 -0.01356 0.00000; energy -87831.588452
F1 0.00001 -0.00023 0.00024
F2 0.00063 -0.00045 -0.00188
F3 -0.00029 0.00011 0.00022
F4 0.00052 -0.00004 -0.00014
F5 -0.00521 0.00302 0.01204
F6 -0.00008 -0.00092 0.00027
F7 -0.00024 -0.00006 -0.00025
F8 -0.02140 -0.03969 -0.00112
F9 -0.00020 -0.00032 -0.00005
F10 0.00011 0.00037 -0.00058
F11 0.11703 0.06965 0.00097
F12 -0.00404 0.00194 0.00706
F13 0.00056 -0.00084 0.00265
F14 0.00004 -0.00043 -0.00050
F15 0.00016 -0.00010 -0.00003
F16 0.00159 -0.00007 -0.00218
F17 -0.00047 0.00055 -0.00016
F18 -0.00100 0.00013 -0.00369
F19 0.00680 -0.00609 -0.00022
F20 0.00013 0.00124 0.00010
F21 -0.00088 0.00031 0.00009
F22 -0.00138 -0.00092 -0.00019
F23 -0.00023 -0.00236 0.00011
F24 -0.00060 -0.00026 -0.00064
F25 0.00004 -0.00056 0.00048
F26 -0.00021 -0.00002 -0.00048
F27 -0.01190 0.00463 -0.00062
F28 0.00005 -0.00070 -0.00003
F29 0.00011 -0.00005 -0.00033
F30 0.00281 -0.00083 0.00003
F31 -0.00036 0.00080 -0.00038
F32 -0.00021 0.00004 0.00004
F33 -0.00672 -0.00039 0.00091
F34 -0.00592 0.00209 -0.00789
F35 -0.00041 0.00028 -0.00011
F36 0.00038 0.00073 0.00002
F37 -0.00002 -0.00029 -0.00039
F38 -0.00049 -0.00237 0.00028
F39 0.00019 0.00038 0.00001
F40 0.00184 0.00293 -0.00147
F41 -0.01896 -0.03154 0.00247
F42 0.00001 0.00004 -0.00057
F43 0.00084 0.00027 -0.00074
F44 -0.00035 -0.00128 0.00004
Ti1 -0.00099 0.00053 -0.00126
Ti2 0.00107 0.00047 0.00138
Mn1 0.00062 0.00258 -0.00032
Mn2 0.00066 -0.00033 0.00078
Mn3 -0.00088 0.00046 0.00197
Fe1 0.00046 0.00107 -0.00009
Fe2 -0.00023 -0.00141 0.00071
Zr1 -0.00318 -0.00213 -0.00409
Zr2 -0.01591 -0.01125 -0.00025
Sn1 0.00359 0.02127 -0.00015
Sn2 0.00131 -0.00141 0.00431
Sn3 -0.03887 -0.00853 -0.00647

F11 moved by 0.00222 0.00244 0.01463; energy -87831.588905
F1 -0.00005 -0.00036 -0.00087
F2 -0.00032 0.00096 0.00203
F3 -0.00045 0.00007 0.00218
F4 0.00043 -0.00044 0.00045
F5 -0.00929 0.00006 0.00300
F6 -0.00006 -0.00091 0.00060
F7 -0.00003 0.00010 0.00002
F8 0.00488 0.01122 -0.00393
F9 -0.00024 -0.00043 0.00232
F10 0.00005 0.00026 0.00123
F11 -0.04644 -0.01004 -0.04561
F12 -0.00773 -0.00029 -0.00339
F13 -0.00036 -0.00199 0.00371
F14 0.00032 0.00124 0.00053
F15 0.00008 -0.00011 0.00022
F16 -0.00037 0.00007 0.00584
F17 0.00025 0.00045 0.00059
F18 0.00141 0.00125 0.00010
F19 -0.00090 -0.00070 -0.00261
F20 -0.00004 0.00125 0.00027
F21 0.00063 0.00027 0.00095
F22 0.00014 0.00030 -0.00061
F23 0.00005 0.00077 -0.00062
F24 0.00057 0.00038 0.00040
F25 -0.00003 -0.00050 0.00034
F26 -0.00060 0.00000 -0.00029
F27 0.00532 -0.00128 -0.00066
F28 0.00001 0.00015 0.00045
F29 0.00005 -0.00066 -0.00152
F30 -0.00122 -0.00039 -0.00122
F31 0.00008 -0.00088 0.00117
F32 -0.00049 -0.00004 0.00023
F33 0.00388 0.00068 -0.00153
F34 0.01213 0.00050 0.00844
F35 0.00043 -0.00037 0.00011
F36 -0.00002 0.00096 0.00148
F37 0.00053 0.00017 0.00036
F38 -0.00007 0.00072 -0.00135
F39 -0.00032 -0.00055 0.00071
F40 0.01047 -0.00589 0.01172
F41 0.00367 0.00750 -0.00398
F42 -0.00003 -0.00014 0.00336
F43 -0.00031 -0.00038 0.00083
F44 -0.00037 0.00026 -0.00033
Ti1 0.00099 0.00260 -0.00454
Ti2 -0.00127 -0.00102 -0.00251
Mn1 -0.00021 0.00136 0.00268
Mn2 -0.00037 0.00017 -0.00145
Mn3 0.00048 -0.00010 -0.00411
Fe1 0.00043 -0.00053 -0.00107
Fe2 0.00010 -0.00012 -0.00084
Zr1 0.00160 -0.00019 -0.00614
Zr2 0.00686 0.00168 0.01803
Sn1 -0.00062 -0.00640 0.00205
Sn2 -0.00220 -0.00195 -0.00823
Sn3 0.01856 0.00125 0.02098

F11 moved by -0.00222 -0.00244 -0.01463; energy -87831.588898
F1 -0.00010 -0.00002 0.00091
F2 0.00050 -0.00113 -0.00266
F3 -0.00017 0.00047 -0.00246
F4 -0.00048 0.00004 -0.00072
F5 0.00923 0.00012 -0.00374
F6 -0.00008 0.00028 -0.00021
F7 -0.00031 -0.00006 -0.00039
F8 -0.00462 -0.01068 0.00419
F9 0.00015 -0.00002 -0.00264
F10 0.00017 0.00038 -0.00230
F11 0.04675 0.01030 0.04579
F12 0.00782 0.00006 0.00327
F13 0.00049 0.00173 -0.00411
F14 -0.00022 -0.00084 -0.00073
F15 0.00045 -0.00029 -0.00044
F16 0.00049 -0.00102 -0.00515
F17 -0.00034 0.00023 -0.00068
F18 -0.00110 -0.00023 0.00020
F19 0.00135 -0.00015 0.00261
F20 0.00027 -0.00028 -0.00033
F21 0.00031 0.00011 -0.00065
F22 -0.00043 -0.00011 0.00006
F23 -0.00005 -0.00065 0.00072
F24 -0.00042 -0.00061 -0.00114
F25 0.00021 0.00099 -0.00043
F26 0.00065 0.00019 -0.00104
F27 -0.00463 0.00161 0.00075
F28 0.00003 -0.00040 -0.00034
F29 0.00002 0.00043 0.00120
F30 0.00057 0.00039 0.00108
F31 -0.00060 0.00192 -0.00132
F32 -0.00018 0.00029 -0.00024
F33 -0.00459 -0.00048 0.00176
F34 -0.01263 -0.00009 -0.00852
F35 -0.00029 0.00060 -0.00072
F36 -0.00004 -0.00030 -0.00141
F37 -0.00007 -0.00036 -0.00081
F38 -0.00033 -0.00072 0.00101
F39 0.00011 -0.00047 -0.00070
F40 -0.01150 0.00536 -0.01075
F41 -0.00393 -0.00837 0.00441
F42 -0.00001 0.00002 -0.00268
F43 0.00072 0.00050 -0.00163
F44 -0.00044 -0.00035 0.00033
Ti1 -0.00083 -0.00096 0.00647
Ti2 0.00059 0.00083 0.00445
Mn1 0.00083 -0.00057 -0.00205
Mn2 0.00052 -0.00075 0.00314
Mn3 -0.00079 0.00126 0.00459
Fe1 0.00038 -0.00008 0.00156
Fe2 -0.00006 -0.00165 0.00151
Zr1 -0.00343 -0.00057 0.00602
Zr2 -0.00745 -0.00133 -0.01914
Sn1 0.00129 0.00630 -0.00276
Sn2 0.00384 0.00101 0.00798
Sn3 -0.01762 -0.00188 -0.02119

F12 moved by 0.01500 0.00001 0.00001; energy -87831.589050
F1 -0.00007 -0.00022 0.00015
F2 0.00219 0.00261 0.00216
F3 -0.00032 0.00003 0.00056
F4 0.00151 -0.00025 0.00004
F5 0.00126 0.00005 -0.00036
F6 -0.00008 -0.00248 0.00013
F7 0.00004 -0.00001 -0.00019
F8 0.00085 0.00040 0.00011
F9 -0.00004 -0.00043 -0.00096
F10 0.00004 0.00036 -0.00135
F11 0.01064 -0.00051 -0.00906
F12 -0.03335 -0.00675 -0.00164
F13 0.00211 -0.00251 0.00300
F14 0.00008 0.00007 -0.00020
F15 -0.00182 -0.00023 -0.00025
F16 0.00010 -0.00033 0.00004
F17 0.00073 0.00009 -0.00167
F18 0.00090 -0.00157 -0.00290
F19 0.00117 0.00059 0.00002
F20 0.00014 0.00050 -0.00005
F21 0.00025 0.00026 0.00014
F22 -0.00008 -0.00027 -0.00025
F23 0.00004 -0.00007 0.00023
F24 0.00350 -0.00481 -0.00500
F25 0.00013 0.00002 -0.00003
F26 -0.00149 -0.00020 -0.00024
F27 0.00181 -0.00086 0.00496
F28 -0.00004 0.00060 0.00008
F29 0.00001 -0.00019 -0.00044
F30 -0.00253 0.00351 -0.00141
F31 -0.00017 0.00047 0.00015
F32 -0.00056 0.00009 -0.00001
F33 0.01011 0.00648 0.01114
F34 0.00210 0.00020 0.00007
F35 0.00215 0.00325 -0.00278
F36 0.00012 0.00032 -0.00012
F37 0.00190 -0.00017 -0.00044
F38 -0.00020 -0.00026 -0.00062
F39 0.00042 -0.00081 0.00083
F40 -0.00079 -0.00257 0.00400
F41 -0.00167 -0.00401 -0.00194
F42 -0.00010 -0.00002 0.00130
F43 0.00025 0.00014 -0.00035
F44 -0.00049 0.00034 -0.00002
Ti1 -0.00084 0.00402 -0.00385
Ti2 -0.00020 0.00317 0.00671
Mn1 0.00051 -0.00083 0.00009
Mn2 0.00046 -0.00174 0.00374
Mn3 -0.00031 -0.00094 -0.00310
Fe1 0.00039 0.00003 0.00006
Fe2 -0.00006 -0.00075 0.00061
Zr1 -0.00121 -0.00043 0.00043
Zr2 0.01326 0.00653 0.00180
Sn1 0.00079 0.00118 -0.00041
Sn2 0.00061 -0.00179 -0.00077
Sn3 -0.01420 0.00068 -0.00219

F12 moved by -0.01500 -0.00001 -0.00001; energy -87831.589049
F1 -0.00008 -0.00016 -0.00010
F2 -0.00209 -0.00284 -0.00281
F3 -0.00029 0.00050 -0.00087
F4 -0.00157 -0.00015 -0.00032
F5 -0.00113 0.00014 -0.00039
F6 -0.00007 0.00184 0.00026
F7 -0.00038 0.00006 -0.00018
F8 -0.00065 0.00004 0.00007
F9 -0.00006 -0.00002 0.00060
F10 0.00018 0.00028 0.00025
F11 -0.01061 0.00063 0.00993
F12 0.03336 0.00631 0.00385
F13 -0.00204 0.00229 -0.00340
F14 0.00002 0.00030 -0.00003
F15 0.00234 -0.00017 0.00002
F16 0.00005 -0.00066 0.00047
F17 -0.00081 0.00059 0.00153
F18 -0.00069 0.00247 0.00302
F19 -0.00078 -0.00132 -0.00001
F20 0.00010 0.00047 -0.00001
F21 0.00065 0.00012 0.00014
F22 -0.00021 0.00045 -0.00029
F23 -0.00005 0.00018 -0.00012
F24 -0.00325 0.00444 0.00418
F25 0.00006 0.00047 -0.00005
F26 0.00154 0.00039 -0.00110
F27 -0.00113 0.00116 -0.00477
F28 0.00008 -0.00086 0.00002
F29 0.00005 -0.00003 0.00014
F30 0.00194 -0.00336 0.00122
F31 -0.00035 0.00061 -0.00032
F32 -0.00011 0.00017 -0.00001
F33 -0.01066 -0.00606 -0.01058
F34 -0.00224 0.00021 0.00009
F35 -0.00196 -0.00293 0.00213
F36 -0.00017 0.00033 0.00017
F37 -0.00143 -0.00003 -0.00001
F38 -0.00021 0.00024 0.00030
F39 -0.00066 -0.00021 -0.00084
F40 -0.00044 0.00236 -0.00348
F41 0.00153 0.00312 0.00241
F42 0.00006 -0.00010 -0.00066
F43 0.00019 -0.00001 -0.00047
F44 -0.00033 -0.00042 0.00002
Ti1 0.00100 -0.00241 0.00584
Ti2 -0.00049 -0.00332 -0.00468
Mn1 0.00014 0.00152 0.00052
Mn2 -0.00031 0.00114 -0.00199
Mn3 0.00000 0.00212 0.00364
Fe1 0.00042 -0.00062 0.00044
Fe2 0.00010 -0.00104 0.00007
Zr1 -0.00067 -0.00035 -0.00053
Zr2 -0.01361 -0.00617 -0.00533
Sn1 -0.00011 -0.00119 -0.00034
Sn2 0.00104 0.00087 0.00072
Sn3 0.01473 -0.00140 0.00160

F12 moved by 0.00641 0.01356 0.00000; energy -87831.588950
F1 -0.00011 0.00029 0.00051
F2 0.00311 0.00250 0.00263
F3 -0.00040 0.00029 -0.00054
F4 0.00008 -0.00018 -0.00033
F5 0.00057 -0.00003 -0.00008
F6 -0.00027 0.00072 0.00027
F7 -0.00025 0.00000 -0.00026
F8 0.00041 0.00053 0.00004
F9 -0.00023 -0.00020 0.00048
F10 0.00010 0.00029 -0.00187
F11 0.00370 -0.00177 -0.00351
F12 -0.02020 -0.04192 -0.00243
F13 -0.00105 0.00028 -0.00125
F14 0.00016 -0.00028 -0.00028
F15 -0.00058 0.00082 0.00155
F16 0.00002 -0.00036 0.00033
F17 0.00020 -0.00188 -0.00042
F18 -0.00137 -0.00248 -0.00610
F19 0.00057 0.00366 0.00000
F20 0.00012 0.00048 -0.00012
F21 0.00022 0.00031 0.00009
F22 -0.00231 0.00045 -0.00037
F23 -0.00001 0.00117 -0.00016
F24 -0.00242 0.00121 0.00164
F25 0.00007 0.00037 0.00002
F26 -0.00096 0.00072 -0.00173
F27 -0.00054 -0.00150 -0.00007
F28 0.00011 0.00211 0.00010
F29 -0.00008 0.00003 -0.00148
F30 0.00032 0.01841 -0.00997
F31 -0.00007 0.00039 0.00018
F32 -0.00028 0.00007 -0.00008
F33 0.01211 0.00341 0.01065
F34 0.00089 -0.00035 -0.00019
F35 0.00410 0.00394 -0.00407
F36 -0.00001 0.00025 0.00005
F37 0.00001 -0.00010 0.00002
F38 -0.00012 0.00052 0.00061
F39 0.00004 -0.00232 0.00018
F40 -0.00317 -0.00283 0.00734
F41 -0.00274 0.00832 0.00804
F42 -0.00002 -0.00012 0.00153
F43 0.00007 0.00019 -0.00014
F44 0.00159 0.00083 -0.00001
Ti1 0.00189 0.00130 0.00277
Ti2 0.00197 0.00100 -0.00191
Mn1 0.00250 -0.00828 0.00051
Mn2 -0.00059 -0.00107 0.00537
Mn3 -0.00115 -0.00012 -0.00392
Fe1 0.00041 -0.00006 0.00011
Fe2 -0.00017 -0.00072 0.00152
Zr1 -0.00053 -0.00041 -0.00054
Zr2 0.01166 0.01866 -0.00129
Sn1 -0.00015 -0.00656 -0.00101
Sn2 -0.00036 -0.00232 -0.00100
Sn3 -0.00688 0.00231 -0.00147

F12 moved by -0.00641 -0.01356 0.00000; energy -87831.588953
F1 -0.00004 -0.00067 -0.00049
F2 -0.00307 -0.00274 -0.00331
F3 -0.00022 0.00024 0.00025
F4 -0.00012 -0.00022 0.00006
F5 -0.00044 0.00021 -0.00070
F6 0.00012 -0.00136 0.00012
F7 -0.00008 0.00004 -0.00011
F8 -0.00022 -0.00005 0.00014
F9 0.00014 -0.00025 -0.00084
F10 0.00013 0.00035 0.00077
F11 -0.00334 0.00191 0.00409
F12 0.02004 0.04186 0.00423
F13 0.00117 -0.00060 0.00090
F14 -0.00006 0.00064 0.00006
F15 0.00113 -0.00125 -0.00182
F16 0.00013 -0.00064 0.00018
F17 -0.00030 0.00255 0.00032
F18 0.00160 0.00338 0.00627
F19 -0.00017 -0.00452 0.00001
F20 0.00012 0.00047 0.00006
F21 0.00068 0.00007 0.00019
F22 0.00206 -0.00025 -0.00018
F23 0.00000 -0.00105 0.00026
F24 0.00260 -0.00142 -0.00238
F25 0.00012 0.00012 -0.00010
F26 0.00098 -0.00051 0.00037
F27 0.00113 0.00184 0.00014
F28 -0.00006 -0.00236 0.00000
F29 0.00014 -0.00025 0.00122
F30 -0.00096 -0.01890 0.01018
F31 -0.00045 0.00068 -0.00035
F32 -0.00039 0.00018 0.00006
F33 -0.01257 -0.00317 -0.01012
F34 -0.00103 0.00075 0.00036
F35 -0.00380 -0.00356 0.00335
F36 -0.00004 0.00040 0.00001
F37 0.00046 -0.00009 -0.00048
F38 -0.00028 -0.00052 -0.00091
F39 -0.00027 0.00129 -0.00017
F40 0.00191 0.00263 -0.00677
F41 0.00248 -0.00905 -0.00734
F42 -0.00002 0.00000 -0.00089
F43 0.00036 -0.00006 -0.00068
F44 -0.00244 -0.00092 0.00001
Ti1 -0.00170 0.00035 -0.00083
Ti2 -0.00269 -0.00118 0.00387
Mn1 -0.00192 0.00910 0.00013
Mn2 0.00074 0.00050 -0.00361
Mn3 0.00085 0.00127 0.00446
Fe1 0.00040 -0.00053 0.00038
Fe2 0.00021 -0.00108 -0.00086
Zr1 -0.00135 -0.00036 0.00045
Zr2 -0.01194 -0.01826 -0.00217
Sn1 0.00083 0.00647 0.00027
Sn2 0.00202 0.00140 0.00094
Sn3 0.00740 -0.00295 0.00092

F12 moved by 0.00222 0.00244 0.01463; energy -87831.586660
F1 0.00020 -0.00033 -0.00315
F2 0.00386 0.00369 0.00111
F3 -0.00026 -0.00009 0.00615
F4 0.00114 -0.00057 0.00085
F5 0.00090 0.00034 0.00290
F6 -0.00015 0.00008 0.00081
F7 -0.00011 0.00001 0.00082
F8 0.00076 -0.00210 -0.00158
F9 -0.00090 -0.00040 0.00681
F10 -0.00023 -0.00010 0.00475
F11 -0.01656 0.00048 -0.00191
F12 -0.00840 -0.01033 -0.36208
F13 0.00264 -0.00253 -0.00001
F14 -0.00023 0.00261 0.00261
F15 -0.00138 0.00380 0.00401
F16 -0.00303 0.00019 0.00280
F17 -0.00340 0.00152 0.00361
F18 0.00493 0.01065 0.01968
F19 0.00088 0.00234 -0.00062
F20 0.00038 0.00103 0.00121
F21 0.00316 0.00008 0.00306
F22 -0.00100 0.00022 -0.00138
F23 0.00004 0.00041 -0.00395
F24 -0.00397 0.00342 -0.00014
F25 0.00009 -0.00014 0.00131
F26 0.00175 -0.00290 0.00224
F27 0.01378 -0.00451 -0.00074
F28 0.00011 0.00052 0.00088
F29 0.00003 -0.00108 -0.00121
F30 -0.00174 -0.01597 -0.00059
F31 0.00035 -0.00202 0.00268
F32 -0.00045 -0.00013 0.00123
F33 0.01799 0.00726 0.00217
F34 0.00006 -0.00038 -0.00571
F35 -0.00286 -0.00309 0.00002
F36 0.00032 0.00158 0.00314
F37 -0.00148 0.00032 0.00089
F38 -0.00023 0.00094 0.00147
F39 0.00209 -0.00209 0.00229
F40 -0.00830 -0.01031 0.02250
F41 -0.00328 0.01838 0.00066
F42 0.00006 -0.00014 0.00719
F43 -0.00122 0.00004 0.00218
F44 0.00062 0.00040 -0.00082
Ti1 -0.00751 0.00790 -0.00709
Ti2 0.00964 -0.00892 -0.00928
Mn1 -0.00107 0.00298 0.00642
Mn2 0.00385 0.00442 -0.00654
Mn3 -0.00463 -0.00386 -0.00919
Fe1 0.00070 -0.00166 -0.00664
Fe2 0.00011 0.00134 -0.00557
Zr1 -0.00012 -0.00078 -0.01187
Zr2 0.00604 0.00473 0.32568
Sn1 -0.00056 -0.00573 0.00833
Sn2 0.00178 -0.00199 -0.02310
Sn3 -0.00523 0.00046 0.01067

F12 moved by -0.00222 -0.00244 -0.01463; energy -87831.586788
F1 -0.00035 -0.00006 0.00314
F2 -0.00372 -0.00386 -0.00165
F3 -0.00036 0.00062 -0.00636
F4 -0.00120 0.00017 -0.00111
F5 -0.00076 -0.00014 -0.00372
F6 0.00001 -0.00072 -0.00040
F7 -0.00023 0.00004 -0.00119
F8 -0.00055 0.00255 0.00173
F9 0.00081 -0.00005 -0.00707
F10 0.00045 0.00075 -0.00574
F11 0.01668 -0.00037 0.00227
F12 0.00858 0.01050 0.33627
F13 -0.00250 0.00220 -0.00023
F14 0.00032 -0.00218 -0.00279
F15 0.00194 -0.00432 -0.00432
F16 0.00309 -0.00117 -0.00226
F17 0.00338 -0.00084 -0.00376
F18 -0.00451 -0.00936 -0.01901
F19 -0.00048 -0.00314 0.00063
F20 -0.00014 -0.00005 -0.00126
F21 -0.00219 0.00029 -0.00273
F22 0.00074 -0.00003 0.00082
F23 -0.00004 -0.00032 0.00401
F24 0.00411 -0.00360 -0.00044
F25 0.00009 0.00062 -0.00139
F26 -0.00172 0.00315 -0.00361
F27 -0.01284 0.00475 0.00072
F28 -0.00006 -0.00079 -0.00076
F29 0.00004 0.00084 0.00087
F30 0.00111 0.01607 0.00021
F31 -0.00085 0.00301 -0.00280
F32 -0.00023 0.00038 -0.00124
F33 -0.01841 -0.00690 -0.00201
F34 -0.00023 0.00078 0.00581
F35 0.00296 0.00327 -0.00051
F36 -0.00037 -0.00092 -0.00305
F37 0.00195 -0.00052 -0.00132
F38 -0.00018 -0.00095 -0.00182
F39 -0.00236 0.00110 -0.00231
F40 0.00675 0.00970 -0.02124
F41 0.00303 -0.01895 -0.00027
F42 -0.00010 0.00001 -0.00645
F43 0.00161 0.00010 -0.00295
F44 -0.00146 -0.00049 0.00081
Ti1 0.00771 -0.00630 0.00883
Ti2 -0.01043 0.00877 0.01102
Mn1 0.00170 -0.00229 -0.00569
Mn2 -0.00374 -0.00503 0.00808
Mn3 0.00438 0.00507 0.00959
Fe1 0.00013 0.00103 0.00709
Fe2 -0.00007 -0.00307 0.00618
Zr1 -0.00173 0.00000 0.01168
Zr2 -0.00666 -0.00493 -0.30104
Sn1 0.00122 0.00571 -0.00890
Sn2 -0.00010 0.00100 0.02256
Sn3 0.00576 -0.00119 -0.01098

F13 moved by 0.01500 0.00001 0.00001; energy -87831.589006
F1 0.00420 -0.00552 -0.00413
F2 0.00009 0.00003 -0.00014
F3 0.00146 0.00040 -0.00070
F4 0.00139 -0.00043 0.01046
F5 0.00004 0.00018 -0.00075
F6 -0.00396 0.00035 0.00030
F7 -0.00033 0.00003 -0.00019
F8 -0.00002 0.00147 0.00010
F9 0.00001 -0.00015 -0.00030
F10 0.00077 0.00036 -0.00089
F11 -0.00127 0.00016 0.00003
F12 0.00212 -0.00237 0.00264
F13 -0.03921 -0.00223 0.02167
F14 -0.00001 0.00015 -0.00017
F15 0.00048 -0.00035 -0.00006
F16 -0.00006 -0.00048 0.00021
F17 0.00041 0.00007 0.00004
F18 0.00033 0.00047 0.00047
F19 0.00104 -0.00098 -0.00185
F20 0.00015 0.00055 -0.00017
F21 0.00056 0.00016 0.00011
F22 -0.00148 0.00012 -0.00017
F23 0.00285 0.00350 0.00205
F24 0.00018 0.00009 0.00002
F25 0.00005 0.00035 -0.00011
F26 0.00975 0.00048 -0.01532
F27 0.00105 0.00016 -0.00012
F28 0.00061 0.00022 0.00005
F29 -0.00003 -0.00030 -0.00137
F30 -0.00029 -0.00127 -0.00025
F31 -0.00022 0.00041 -0.00014
F32 -0.00011 0.00013 -0.00018
F33 0.00094 0.00001 -0.00005
F34 0.00564 0.00750 -0.00345
F35 0.00117 0.00005 0.00013
F36 0.00000 0.00040 0.00005
F37 0.00003 0.00002 -0.00020
F38 -0.00021 0.00016 -0.00005
F39 -0.00353 -0.00183 -0.00053
F40 -0.00077 -0.00036 0.00043
F41 0.00193 -0.00052 0.00396
F42 -0.00001 -0.00011 0.00022
F43 0.00018 0.00012 -0.00047
F44 0.00079 -0.00005 0.00006
Ti1 0.02168 0.00071 -0.01587
Ti2 -0.00050 -0.00037 0.00049
Mn1 0.00048 0.00254 0.00411
Mn2 -0.00731 -0.00032 0.00032
Mn3 -0.00002 0.00087 0.00006
Fe1 0.00088 -0.00039 0.00079
Fe2 -0.00034 -0.00087 0.00117
Zr1 -0.00091 -0.00057 0.00040
Zr2 -0.00078 0.00218 -0.00341
Sn1 -0.00015 -0.00236 -0.00343
Sn2 0.00089 -0.00026 0.00002
Sn3 -0.00065 -0.00232 0.00404

F13 moved by -0.01500 -0.00001 -0.00001; energy -87831.589001
F1 -0.00449 0.00535 0.00428
F2 0.00008 -0.00017 -0.00050
F3 -0.00211 0.00006 0.00092
F4 -0.00148 0.00003 -0.01103
F5 0.00010 0.00002 0.00001
F6 0.00382 -0.00122 0.00016
F7 0.00002 0.00002 -0.00016
F8 0.00022 -0.00102 0.00008
F9 -0.00010 -0.00032 -0.00001
F10 -0.00054 0.00028 -0.00020
F11 0.00150 -0.00005 0.00052
F12 -0.00203 0.00206 -0.00273
F13 0.03984 0.00202 -0.02522
F14 0.00010 0.00028 -0.00001
F15 0.00004 -0.00005 -0.00017
F16 0.00018 -0.00051 0.00033
F17 -0.00051 0.00060 -0.00013
F18 -0.00004 0.00056 -0.00011
F19 -0.00067 0.00025 0.00191
F20 0.00009 0.00042 0.00012
F21 0.00037 0.00021 0.00019
F22 0.00120 0.00007 -0.00038
F23 -0.00277 -0.00327 -0.00194
F24 -0.00003 -0.00032 -0.00081
F25 0.00013 0.00010 0.00005
F26 -0.00948 -0.00028 0.01351
F27 -0.00032 0.00015 0.00021
F28 -0.00056 -0.00047 0.00004
F29 0.00010 0.00008 0.00112
F30 -0.00033 0.00123 0.00011
F31 -0.00029 0.00064 0.00000
F32 -0.00059 0.00012 0.00018
F33 -0.00163 0.00020 0.00028
F34 -0.00596 -0.00736 0.00365
F35 -0.00104 0.00017 -0.00077
F36 -0.00004 0.00026 0.00003
F37 0.00045 -0.00022 -0.00026
F38 -0.00020 -0.00016 -0.00021
F39 0.00330 0.00100 0.00062
F40 -0.00056 0.00005 0.00031
F41 -0.00206 -0.00024 -0.00335
F42 -0.00003 -0.00001 0.00046
F43 0.00023 0.00001 -0.00033
F44 -0.00160 -0.00003 -0.00007
Ti1 -0.02201 0.00094 0.02093
Ti2 -0.00019 0.00029 0.00151
Mn1 0.00013 -0.00179 -0.00355
Mn2 0.00745 -0.00026 0.00144
Mn3 -0.00029 0.00022 0.00046
Fe1 -0.00008 -0.00024 -0.00051
Fe2 0.00038 -0.00091 -0.00055
Zr1 -0.00096 -0.00018 -0.00059
Zr2 0.00049 -0.00180 0.00236
Sn1 0.00081 0.00224 0.00268
Sn2 0.00078 -0.00070 -0.00030
Sn3 0.00118 0.00165 -0.00463

F13 moved by 0.00641 0.01356 0.00000; energy -87831.588950
F1 -0.00268 0.00113 0.00169
F2 0.00010 0.00071 -0.00032
F3 0.00025 0.00201 0.00239
F4 0.00054 -0.00249 0.00432
F5 0.00007 0.00007 -0.00097
F6 -0.00118 0.01711 -0.01507
F7 -0.00003 0.00000 -0.00011
F8 0.00001 0.00226 0.00013
F9 0.00001 0.00076 -0.00183
F10 0.00037 0.00034 -0.00069
F11 -0.00088 0.00096 -0.00161
F12 -0.00126 0.00040 -0.00102
F13 -0.01845 -0.04259 0.02080
F14 0.00003 0.00016 0.00001
F15 -0.00138 0.00046 -0.00016
F16 0.00016 -0.00048 0.00014
F17 0.00012 0.00171 -0.00015
F18 0.00019 0.00035 0.00002
F19 0.00042 -0.00199 -0.00075
F20 0.00012 0.00042 -0.00008
F21 0.00023 0.00021 0.00003
F22 -0.00085 0.00069 0.00067
F23 0.00440 0.00384 0.00261
F24 0.00027 0.00098 0.00049
F25 0.00009 0.00017 -0.00018
F26 0.00394 -0.00255 -0.00668
F27 0.00076 0.00055 -0.00027
F28 0.00025 -0.00001 -0.00005
F29 0.00003 -0.00010 0.00030
F30 -0.00036 0.00052 0.00002
F31 -0.00027 0.00068 -0.00012
F32 -0.00044 0.00010 0.00000
F33 0.00045 -0.00037 -0.00024
F34 0.00872 0.00862 -0.00454
F35 0.00061 -0.00024 -0.00006
F36 0.00022 0.00051 0.00006
F37 0.00190 0.00073 -0.00028
F38 -0.00016 0.00007 0.00022
F39 -0.00217 0.00481 0.01356
F40 -0.00072 -0.00002 0.00000
F41 0.00105 -0.00215 0.00232
F42 -0.00008 0.00032 0.00084
F43 0.00041 0.00016 -0.00051
F44 -0.00010 -0.00010 0.00028
Ti1 0.00959 0.01684 -0.01836
Ti2 -0.00037 -0.00904 0.00116
Mn1 0.00110 0.00109 -0.00147
Mn2 -0.00301 0.00019 0.00054
Mn3 0.00005 -0.00332 -0.00021
Fe1 0.00048 0.00013 -0.00006
Fe2 -0.00008 -0.00088 0.00032
Zr1 -0.00127 -0.00081 0.00128
Zr2 0.00071 0.00067 0.00102
Sn1 -0.00121 -0.00162 -0.00470
Sn2 0.00085 -0.00068 -0.00009
Sn3 -0.00160 -0.00130 0.00532

F13 moved by -0.00641 -0.01356 0.00000; energy -87831.588950
F1 0.00250 -0.00152 -0.00164
F2 0.00007 -0.00086 -0.00031
F3 -0.00092 -0.00155 -0.00216
F4 -0.00045 0.00214 -0.00460
F5 0.00007 0.00012 0.00023
F6 0.00095 -0.01739 0.01497
F7 -0.00029 0.00005 -0.00024
F8 0.00018 -0.00182 0.00006
F9 -0.00010 -0.00121 0.00148
F10 -0.00015 0.00030 -0.00037
F11 0.00112 -0.00088 0.00222
F12 0.00130 -0.00064 0.00090
F13 0.01913 0.04274 -0.02401
F14 0.00006 0.00027 -0.00020
F15 0.00188 -0.00086 -0.00007
F16 -0.00004 -0.00051 0.00040
F17 -0.00022 -0.00098 0.00005
F18 0.00010 0.00068 0.00033
F19 -0.00003 0.00126 0.00076
F20 0.00012 0.00055 0.00003
F21 0.00070 0.00017 0.00027
F22 0.00054 -0.00047 -0.00119
F23 -0.00421 -0.00357 -0.00248
F24 -0.00012 -0.00120 -0.00126
F25 0.00009 0.00028 0.00012
F26 -0.00404 0.00267 0.00530
F27 -0.00004 -0.00024 0.00036
F28 -0.00020 -0.00028 0.00014
F29 0.00003 -0.00012 -0.00057
F30 -0.00026 -0.00058 -0.00016
F31 -0.00025 0.00036 -0.00003
F32 -0.00026 0.00015 0.00000
F33 -0.00115 0.00058 0.00047
F34 -0.00930 -0.00860 0.00481
F35 -0.00047 0.00046 -0.00058
F36 -0.00026 0.00015 0.00001
F37 -0.00141 -0.00093 -0.00017
F38 -0.00025 -0.00007 -0.00048
F39 0.00205 -0.00592 -0.01390
F40 -0.00061 -0.00029 0.00074
F41 -0.00123 0.00137 -0.00181
F42 0.00004 -0.00045 -0.00017
F43 0.00001 -0.00003 -0.00029
F44 -0.00071 0.00001 -0.00029
Ti1 -0.00968 -0.01552 0.02348
Ti2 -0.00031 0.00880 0.00085
Mn1 -0.00046 -0.00033 0.00207
Mn2 0.00316 -0.00077 0.00120
Mn3 -0.00037 0.00449 0.00074
Fe1 0.00032 -0.00076 0.00034
Fe2 0.00012 -0.00089 0.00029
Zr1 -0.00061 0.00004 -0.00144
Zr2 -0.00102 -0.00030 -0.00206
Sn1 0.00186 0.00152 0.00392
Sn2 0.00082 -0.00027 -0.00018
Sn3 0.00215 0.00060 -0.00593

F13 moved by 0.00222 0.00244 0.01463; energy -87831.586390
F1 -0.00443 0.00418 0.00234
F2 0.00049 0.00050 -0.00495
F3 -0.00286 -0.00428 0.03644
F4 0.02303 -0.00100 0.00595
F5 0.00028 -0.00012 0.00481
F6 -0.00043 -0.02267 0.00009
F7 0.00237 0.00020 0.00201
F8 0.00011 -0.00017 0.00054
F9 -0.00024 -0.00158 0.00121
F10 -0.00023 0.00013 0.00108
F11 0.00042 -0.00314 0.00431
F12 0.00304 -0.00281 -0.00003
F13 0.01546 0.00435 -0.39560
F14 0.00008 0.00344 0.00215
F15 -0.00140 -0.00019 -0.00104
F16 -0.00021 -0.00062 0.00241
F17 -0.00017 0.00278 -0.00091
F18 0.00040 0.00056 0.00454
F19 -0.00332 0.00147 0.00486
F20 0.00019 0.00053 0.00156
F21 0.00089 0.00021 0.00147
F22 -0.00057 0.00252 0.00183
F23 0.00448 0.00447 -0.00101
F24 -0.00049 -0.00058 -0.00675
F25 0.00016 -0.00237 0.00223
F26 -0.02420 -0.00043 0.00006
F27 0.00081 -0.00016 0.00073
F28 0.00026 -0.00461 -0.00076
F29 -0.00007 0.00049 0.00572
F30 -0.00057 0.00123 0.00025
F31 -0.00007 0.00001 0.00132
F32 -0.00270 0.00005 0.00219
F33 -0.00043 -0.00011 0.00016
F34 -0.00385 -0.00384 -0.00200
F35 -0.00048 -0.00012 -0.00503
F36 0.00083 0.00155 0.00184
F37 0.00209 -0.00012 -0.00092
F38 -0.00002 0.00075 0.00685
F39 -0.00141 0.02668 0.00803
F40 -0.00075 -0.00043 0.00417
F41 0.00676 0.00013 0.00821
F42 -0.00005 0.00096 0.00155
F43 -0.00028 -0.00042 0.00087
F44 -0.00105 0.00023 0.00058
Ti1 -0.01133 -0.00153 0.35138
Ti2 -0.00010 0.00627 0.01021
Mn1 0.00570 -0.00773 -0.00835
Mn2 -0.00050 0.00066 0.00732
Mn3 -0.00020 -0.00641 0.00714
Fe1 -0.00037 -0.00177 -0.01912
Fe2 0.00024 -0.00066 -0.00756
Zr1 -0.00115 0.00079 -0.00855
Zr2 -0.00691 0.00647 -0.00943
Sn1 -0.00657 -0.00921 -0.00854
Sn2 0.00072 -0.00194 -0.00923
Sn3 0.00858 0.00739 -0.00870

F13 moved by -0.00222 -0.00244 -0.01463; energy -87831.586247
F1 0.00430 -0.00461 -0.00245
F2 -0.00033 -0.00063 0.00440
F3 0.00231 0.00495 -0.03773
F4 -0.02362 0.00062 -0.00627
F5 -0.00014 0.00031 -0.00563
F6 0.00029 0.02217 0.00058
F7 -0.00277 -0.00016 -0.00240
F8 0.00008 0.00065 -0.00040
F9 0.00014 0.00113 -0.00148
F10 0.00046 0.00051 -0.00211
F11 -0.00020 0.00317 -0.00372
F12 -0.00305 0.00260 -0.00021
F13 -0.01838 -0.00660 0.42664
F14 0.00002 -0.00312 -0.00238
F15 0.00196 -0.00021 0.00083
F16 0.00032 -0.00038 -0.00189
F17 0.00007 -0.00213 0.00083
F18 -0.00011 0.00045 -0.00425
F19 0.00361 -0.00220 -0.00473
F20 0.00005 0.00043 -0.00162
F21 0.00004 0.00017 -0.00118
F22 0.00025 -0.00227 -0.00234
F23 -0.00448 -0.00435 0.00101
F24 0.00065 0.00036 0.00604
F25 0.00002 0.00292 -0.00234
F26 0.02465 0.00062 -0.00117
F27 -0.00007 0.00049 -0.00067
F28 -0.00021 0.00441 0.00088
F29 0.00013 -0.00072 -0.00609
F30 -0.00006 -0.00128 -0.00040
F31 -0.00045 0.00105 -0.00148
F32 0.00208 0.00020 -0.00223
F33 -0.00023 0.00031 0.00004
F34 0.00383 0.00437 0.00198
F35 0.00064 0.00034 0.00449
F36 -0.00089 -0.00090 -0.00177
F37 -0.00165 -0.00008 0.00049
F38 -0.00038 -0.00075 -0.00723
F39 0.00124 -0.02838 -0.00809
F40 -0.00058 0.00013 -0.00349
F41 -0.00671 -0.00091 -0.00747
F42 0.00001 -0.00110 -0.00084
F43 0.00070 0.00056 -0.00168
F44 0.00024 -0.00032 -0.00060
Ti1 0.01429 0.00529 -0.38068
Ti2 -0.00060 -0.00641 -0.00839
Mn1 -0.00502 0.00848 0.00914
Mn2 0.00065 -0.00124 -0.00577
Mn3 -0.00011 0.00763 -0.00680
Fe1 0.00120 0.00119 0.01987
Fe2 -0.00020 -0.00112 0.00825
Zr1 -0.00071 -0.00159 0.00842
Zr2 0.00662 -0.00607 0.00863
Sn1 0.00718 0.00905 0.00794
Sn2 0.00095 0.00104 0.00905
Sn3 -0.00805 -0.00807 0.00840

F14 moved by 0.01500 0.00001 0.00001; energy -87831.588907
F1 -0.00005 -0.00019 0.00007
F2 0.00010 -0.00007 -0.00024
F3 -0.00322 -0.00021 -0.00102
F4 -0.00015 -0.00029 -0.00031
F5 0.00139 0.00026 0.00031
F6 -0.00007 -0.00032 0.00018
F7 0.01178 -0.00821 0.00110
F8 0.00010 0.00018 0.00017
F9 0.00071 0.00004 -0.00056
F10 0.00102 0.00052 -0.00038
F11 -0.00010 0.00016 0.00056
F12 0.00004 0.00000 -0.00036
F13 0.00001 -0.00015 -0.00013
F14 -0.05243 0.00668 -0.00769
F15 0.00039 -0.00029 -0.00008
F16 0.01763 0.01234 0.00963
F17 0.00018 0.00018 -0.00004
F18 -0.00269 -0.00384 -0.00743
F19 0.00036 -0.00053 0.00009
F20 0.00285 -0.00006 -0.00009
F21 0.01106 -0.01044 -0.00109
F22 -0.00003 0.00007 -0.00022
F23 -0.00002 0.00008 0.00008
F24 0.00012 -0.00013 -0.00036
F25 0.00063 -0.00036 -0.00006
F26 -0.00031 0.00025 -0.00053
F27 0.00061 0.00005 0.00001
F28 0.00004 -0.00001 0.00006
F29 0.00057 -0.00010 -0.00010
F30 -0.00030 -0.00019 -0.00003
F31 -0.00016 -0.00022 -0.00016
F32 0.00566 0.00820 -0.00171
F33 -0.00005 0.00004 -0.00003
F34 -0.00002 0.00019 0.00009
F35 0.00011 0.00013 -0.00022
F36 0.00369 0.00187 0.00008
F37 0.00037 -0.00004 -0.00037
F38 -0.00139 -0.00052 0.00128
F39 -0.00041 -0.00052 -0.00001
F40 -0.00157 0.00002 0.00100
F41 -0.00033 -0.00008 0.00021
F42 -0.00357 0.00046 -0.00032
F43 0.00058 0.00130 -0.00111
F44 -0.00045 0.00003 -0.00011
Ti1 0.00124 0.00071 0.00106
Ti2 -0.00108 0.00011 0.00109
Mn1 -0.00021 0.00058 0.00027
Mn2 -0.00056 -0.00042 0.00039
Mn3 0.00009 0.00059 0.00036
Fe1 0.01277 -0.01498 0.00269
Fe2 -0.00972 -0.00128 0.00027
Zr1 -0.01445 -0.00271 0.00134
Zr2 0.00115 0.00069 0.00053
Sn1 0.00085 -0.00025 -0.00076
Sn2 0.01785 0.01097 0.00339
Sn3 -0.00062 -0.00029 -0.00081

F14 moved by -0.01500 -0.00001 -0.00001; energy -87831.588906
F1 -0.00010 -0.00019 -0.00003
F2 0.00007 -0.00007 -0.00037
F3 0.00260 0.00067 0.00066
F4 0.00010 -0.00011 0.00004
F5 -0.00126 -0.00007 -0.00111
F6 -0.00007 -0.00033 0.00021
F7 -0.01234 0.00851 -0.00151
F8 0.00009 0.00027 0.00000
F9 -0.00080 -0.00050 0.00025
F10 -0.00079 0.00013 -0.00067
F11 0.00034 -0.00006 -0.00002
F12 -0.00001 -0.00023 0.00024
F13 0.00012 -0.00016 -0.00022
F14 0.05240 -0.00586 0.00767
F15 0.00013 -0.00011 -0.00014
F16 -0.01794 -0.01369 -0.00948
F17 -0.00028 0.00050 -0.00005
F18 0.00290 0.00494 0.00787
F19 0.00003 -0.00022 -0.00009
F20 -0.00257 0.00103 0.00003
F21 -0.00996 0.01051 0.00135
F22 -0.00026 0.00012 -0.00033
F23 0.00002 0.00003 0.00001
F24 0.00004 -0.00009 -0.00038
F25 -0.00045 0.00078 -0.00002
F26 0.00034 -0.00005 -0.00081
F27 0.00011 0.00026 0.00007
F28 0.00000 -0.00023 0.00005
F29 -0.00050 -0.00012 -0.00022
F30 -0.00032 0.00014 -0.00011
F31 -0.00036 0.00129 0.00000
F32 -0.00632 -0.00779 0.00166
F33 -0.00065 0.00017 0.00026
F34 -0.00013 0.00022 0.00005
F35 0.00003 0.00010 -0.00038
F36 -0.00381 -0.00124 0.00001
F37 0.00010 -0.00016 -0.00008
F38 0.00099 0.00049 -0.00153
F39 0.00019 -0.00051 0.00002
F40 0.00025 -0.00032 -0.00029
F41 0.00015 -0.00068 0.00028
F42 0.00354 -0.00048 0.00090
F43 -0.00015 -0.00118 0.00031
F44 -0.00037 -0.00011 0.00010
Ti1 -0.00107 0.00093 0.00088
Ti2 0.00039 -0.00028 0.00084
Mn1 0.00083 0.00020 0.00038
Mn2 0.00070 -0.00017 0.00129
Mn3 -0.00040 0.00057 0.00014
Fe1 -0.01157 0.01367 -0.00207
Fe2 0.00975 -0.00054 0.00040
Zr1 0.01258 0.00203 -0.00148
Zr2 -0.00144 -0.00036 -0.00156
Sn1 -0.00017 0.00018 0.00004
Sn2 -0.01587 -0.01142 -0.00343
Sn3 0.00114 -0.00042 0.00031

F14 moved by 0.00641 0.01356 0.00000; energy -87831.587901
F1 -0.00020 -0.00013 -0.00050
F2 0.00043 -0.00016 -0.00280
F3 -0.00361 0.01266 0.02967
F4 -0.00243 -0.00057 0.00096
F5 0.00127 0.00154 0.00101
F6 -0.00031 0.00309 0.00146
F7 -0.01843 0.00095 -0.00138
F8 0.00010 0.00312 -0.00073
F9 -0.00029 0.00165 -0.00227
F10 0.00086 0.00020 0.00281
F11 0.00125 0.00013 0.00117
F12 -0.00008 -0.00048 0.00212
F13 -0.00002 -0.00018 0.00290
F14 -0.01541 -0.19904 -0.01499
F15 -0.00120 0.00001 -0.00081
F16 0.03017 0.00980 0.01239
F17 0.00005 -0.00110 -0.00004
F18 -0.00473 0.00548 0.02315
F19 0.00016 -0.00170 0.00017
F20 0.00173 -0.00656 -0.00022
F21 -0.01869 0.00640 0.00065
F22 -0.00129 0.00013 -0.00084
F23 0.00018 0.00021 -0.00006
F24 0.00000 0.00029 -0.00062
F25 0.00040 0.02362 -0.00051
F26 0.00224 -0.00024 0.00078
F27 -0.00073 0.00116 0.00057
F28 0.00008 0.00403 -0.00040
F29 0.00031 -0.00012 -0.00343
F30 -0.00042 0.00199 0.00012
F31 -0.00039 0.01063 0.00010
F32 0.02490 0.01356 -0.00466
F33 -0.00187 -0.00019 0.00169
F34 -0.00015 0.00010 0.00045
F35 0.00008 0.00005 0.00033
F36 0.00351 -0.00084 -0.00095
F37 0.00149 0.00012 -0.00084
F38 -0.00156 0.00134 -0.01690
F39 -0.00013 -0.00569 -0.00004
F40 -0.00054 0.00287 0.00307
F41 0.00027 -0.00436 0.00083
F42 -0.00016 0.01851 -0.03193
F43 0.00595 0.00471 -0.00140
F44 0.00082 -0.00022 -0.00065
Ti1 0.00194 0.00523 -0.01503
Ti2 -0.00004 -0.00226 0.00254
Mn1 0.00050 0.00033 0.00271
Mn2 -0.00051 -0.00138 -0.00199
Mn3 -0.00214 0.00077 0.01321
Fe1 -0.00036 0.06083 -0.00608
Fe2 -0.00589 -0.00207 0.00028
Zr1 -0.01010 -0.00981 0.00322
Zr2 -0.00130 -0.00277 -0.01229
Sn1 -0.00025 0.00143 0.00720
Sn2 0.01350 0.04448 0.00920
Sn3 0.00103 -0.00156 -0.00244

F14 moved by -0.00641 -0.01356 0.00000; energy -87831.587887
F1 0.00005 -0.00026 0.00054
F2 -0.00026 0.00002 0.00223
F3 0.00288 -0.01197 -0.02941
F4 0.00237 0.00015 -0.00123
F5 -0.00114 -0.00134 -0.00180
F6 0.00017 -0.00372 -0.00106
F7 0.01813 -0.00109 0.00103
F8 0.00009 -0.00267 0.00090
F9 0.00019 -0.00208 0.00196
F10 -0.00064 0.00043 -0.00385
F11 -0.00102 -0.00002 -0.00062
F12 0.00010 0.00024 -0.00223
F13 0.00015 -0.00013 -0.00323
F14 0.01769 0.20024 0.01763
F15 0.00173 -0.00040 0.00059
F16 -0.03070 -0.01082 -0.01229
F17 -0.00015 0.00180 -0.00006
F18 0.00512 -0.00418 -0.02282
F19 0.00022 0.00095 -0.00016
F20 -0.00153 0.00752 0.00016
F21 0.01978 -0.00591 -0.00033
F22 0.00099 0.00006 0.00029
F23 -0.00018 -0.00009 0.00015
F24 0.00015 -0.00051 -0.00012
F25 -0.00022 -0.02292 0.00042
F26 -0.00219 0.00042 -0.00212
F27 0.00145 -0.00085 -0.00049
F28 -0.00004 -0.00430 0.00051
F29 -0.00023 -0.00011 0.00310
F30 -0.00020 -0.00204 -0.00026
F31 -0.00011 -0.00957 -0.00026
F32 -0.02500 -0.01295 0.00450
F33 0.00118 0.00040 -0.00146
F34 -0.00001 0.00031 -0.00030
F35 0.00006 0.00017 -0.00093
F36 -0.00353 0.00155 0.00106
F37 -0.00102 -0.00031 0.00039
F38 0.00112 -0.00140 0.01650
F39 -0.00008 0.00464 0.00002
F40 -0.00077 -0.00315 -0.00237
F41 -0.00045 0.00357 -0.00033
F42 0.00021 -0.01901 0.03339
F43 -0.00561 -0.00460 0.00060
F44 -0.00163 0.00013 0.00065
Ti1 -0.00177 -0.00348 0.01690
Ti2 -0.00065 0.00204 -0.00059
Mn1 0.00012 0.00046 -0.00207
Mn2 0.00065 0.00082 0.00369
Mn3 0.00185 0.00035 -0.01280
Fe1 -0.00030 -0.05334 0.00532
Fe2 0.00577 0.00040 0.00035
Zr1 0.00835 0.00886 -0.00343
Zr2 0.00100 0.00307 0.01125
Sn1 0.00093 -0.00148 -0.00793
Sn2 -0.01261 -0.05476 -0.01154
Sn3 -0.00049 0.00083 0.00193

F14 moved by 0.00222 0.00244 0.01463; energy -87831.588707
F1 -0.00014 -0.00013 0.00073
F2 0.00003 -0.00011 0.00108
F3 -0.00219 0.01383 0.01134
F4 -0.00136 -0.00013 0.00043
F5 0.00056 0.00050 -0.00064
F6 -0.00019 0.00149 0.00106
F7 -0.00114 -0.00113 -0.00273
F8 -0.00001 0.00008 0.00064
F9 0.00010 0.00028 -0.00185
F10 0.00066 0.00060 -0.00101
F11 0.00115 0.00011 0.00096
F12 -0.00008 -0.00032 0.00304
F13 -0.00003 -0.00001 0.00264
F14 -0.01408 -0.04807 -0.07075
F15 0.00097 -0.00029 0.00020
F16 0.01875 0.00961 0.00373
F17 0.00010 -0.00002 0.00021
F18 -0.00509 0.01729 0.02701
F19 0.00015 -0.00082 0.00028
F20 0.00057 -0.00086 -0.00105
F21 -0.00283 0.00054 -0.00261
F22 0.00029 0.00005 0.00005
F23 0.00003 -0.00002 0.00108
F24 0.00014 0.00004 0.00096
F25 0.00013 0.00415 -0.00063
F26 0.00117 0.00024 0.00016
F27 -0.00047 0.00072 0.00070
F28 0.00000 -0.00012 0.00038
F29 0.00013 -0.00006 -0.00096
F30 -0.00028 0.00095 0.00025
F31 -0.00049 0.00206 -0.00110
F32 0.00218 0.00114 -0.00304
F33 -0.00177 0.00005 0.00160
F34 -0.00026 0.00023 0.00127
F35 0.00011 0.00012 0.00068
F36 -0.00146 -0.00137 -0.00212
F37 -0.00041 -0.00013 -0.00007
F38 0.00018 -0.00404 0.00361
F39 -0.00032 -0.00074 0.00151
F40 -0.00016 0.00170 0.00051
F41 0.00018 -0.00150 0.00147
F42 -0.00095 -0.01264 0.00621
F43 0.00068 0.00123 -0.00228
F44 -0.00101 -0.00020 0.00028
Ti1 0.00122 -0.00109 -0.00940
Ti2 -0.00061 -0.00085 -0.00050
Mn1 0.00059 0.00040 -0.00071
Mn2 -0.00031 -0.00035 -0.00086
Mn3 0.00022 0.00194 -0.00382
Fe1 0.00365 -0.00780 0.01398
Fe2 -0.00146 -0.00120 0.00341
Zr1 -0.00474 -0.00189 0.00813
Zr2 -0.00174 -0.00357 -0.01110
Sn1 0.00053 0.00143 -0.00453
Sn2 0.00787 0.02928 0.02513
Sn3 0.00117 -0.00062 -0.00297

F14 moved by -0.00222 -0.00244 -0.01463; energy -87831.588705
F1 -0.00001 -0.00025 -0.00068
F2 0.00013 -0.00004 -0.00169
F3 0.00151 -0.01290 -0.01145
F4 0.00129 -0.00027 -0.00070
F5 -0.00043 -0.00031 -0.00012
F6 0.00004 -0.00211 -0.00066
F7 0.00093 0.00113 0.00237
F8 0.00021 0.00036 -0.00047
F9 -0.00019 -0.00073 0.00151
F10 -0.00043 0.00005 -0.00008
F11 -0.00093 0.00000 -0.00040
F12 0.00011 0.00008 -0.00318
F13 0.00016 -0.00030 -0.00297
F14 0.01423 0.05093 0.07076
F15 -0.00045 -0.00011 -0.00043
F16 -0.01904 -0.01081 -0.00327
F17 -0.00019 0.00071 -0.00030
F18 0.00568 -0.01688 -0.02765
F19 0.00024 0.00007 -0.00027
F20 -0.00034 0.00184 0.00099
F21 0.00370 -0.00010 0.00292
F22 -0.00059 0.00014 -0.00060
F23 -0.00003 0.00014 -0.00100
F24 0.00001 -0.00026 -0.00171
F25 0.00005 -0.00372 0.00055
F26 -0.00112 -0.00005 -0.00150
F27 0.00121 -0.00042 -0.00062
F28 0.00005 -0.00012 -0.00028
F29 -0.00006 -0.00016 0.00068
F30 -0.00034 -0.00102 -0.00039
F31 -0.00003 -0.00102 0.00095
F32 -0.00294 -0.00094 0.00303
F33 0.00110 0.00017 -0.00139
F34 0.00011 0.00017 -0.00113
F35 0.00003 0.00010 -0.00129
F36 0.00141 0.00203 0.00218
F37 0.00088 -0.00006 -0.00038
F38 -0.00060 0.00413 -0.00395
F39 0.00010 -0.00029 -0.00147
F40 -0.00118 -0.00202 0.00023
F41 -0.00037 0.00075 -0.00098
F42 0.00089 0.01231 -0.00553
F43 -0.00027 -0.00111 0.00148
F44 0.00020 0.00012 -0.00028
Ti1 -0.00104 0.00271 0.01126
Ti2 -0.00009 0.00066 0.00247
Mn1 0.00003 0.00038 0.00131
Mn2 0.00045 -0.00024 0.00257
Mn3 -0.00053 -0.00076 0.00433
Fe1 -0.00268 0.00637 -0.01320
Fe2 0.00148 -0.00059 -0.00274
Zr1 0.00291 0.00114 -0.00827
Zr2 0.00149 0.00396 0.01018
Sn1 0.00014 -0.00152 0.00381
Sn2 -0.00624 -0.03127 -0.02506
Sn3 -0.00068 -0.00009 0.00244

F15 moved by 0.01500 0.00001 0.00001; energy -87831.586775
F1 -0.00097 -0.00028 -0.00118
F2 0.01661 -0.00099 -0.00841
F3 -0.00032 -0.00166 0.00055
F4 -0.00295 -0.00008 -0.00005
F5 -0.00005 0.00009 -0.00152
F6 0.00698 -0.03486 -0.00061
F7 -0.00040 0.00019 -0.00006
F8 0.00107 -0.00016 0.00008
F9 0.01052 -0.00267 -0.03258
F10 0.00006 0.00243 0.00129
F11 0.00083 -0.00016 0.00002
F12 -0.00206 -0.00012 -0.00154
F13 0.00028 -0.00205 -0.00158
F14 0.00018 -0.00148 0.00089
F15 -0.33939 -0.01124 -0.00628
F16 0.00189 -0.00039 -0.00012
F17 0.00913 0.03739 -0.00442
F18 0.00001 0.00058 0.00036
F19 0.00015 0.00031 -0.00007
F20 -0.00042 0.00240 -0.00035
F21 -0.00382 0.00029 -0.00010
F22 -0.00109 -0.00071 0.00060
F23 0.00219 -0.00056 0.00038
F24 0.01154 -0.00096 0.02720
F25 0.00014 -0.00193 -0.00094
F26 0.00360 -0.00028 -0.00089
F27 -0.00035 0.00088 0.00100
F28 0.01031 0.04430 0.00592
F29 -0.00011 -0.00007 -0.00042
F30 -0.00132 0.00002 -0.00034
F31 -0.00018 0.00142 0.00099
F32 -0.00004 0.00005 0.00018
F33 -0.00089 0.00061 0.00003
F34 0.00194 0.00150 0.00117
F35 -0.00007 0.00161 -0.00292
F36 0.00126 0.00149 -0.00247
F37 0.04970 -0.00250 -0.01234
F38 -0.00008 -0.00017 0.00009
F39 0.00721 -0.03762 0.00153
F40 -0.00056 -0.00024 0.00045
F41 -0.00008 -0.00070 0.00021
F42 0.00792 -0.00132 0.01650
F43 0.00436 0.00014 -0.00070
F44 -0.00016 0.00006 -0.00015
Ti1 -0.00084 0.03377 0.00437
Ti2 0.17613 0.00831 0.02000
Mn1 0.00329 0.00054 0.00150
Mn2 0.00076 -0.02569 0.00472
Mn3 0.03447 -0.00344 -0.01050
Fe1 -0.00003 0.00233 -0.00061
Fe2 0.00005 -0.00317 -0.00132
Zr1 -0.00274 -0.00335 0.01392
Zr2 0.00265 -0.00029 0.00034
Sn1 -0.00300 0.00126 -0.00121
Sn2 -0.00098 -0.00051 -0.00894
Sn3 -0.00238 -0.00232 -0.00174

F15 moved by -0.01500 -0.00001 -0.00001; energy -87831.586837
F1 0.00082 -0.00009 0.00107
F2 -0.01660 0.00090 0.00851
F3 -0.00030 0.00222 -0.00089
F4 0.00304 -0.00029 -0.00025
F5 0.00019 0.00011 0.00077
F6 -0.00724 0.03419 0.00099
F7 0.00006 -0.00013 -0.00031
F8 -0.00089 0.00062 0.00012
F9 -0.01079 0.00215 0.03204
F10 0.00016 -0.00181 -0.00247
F11 -0.00057 0.00028 0.00054
F12 0.00210 -0.00019 0.00123
F13 -0.00016 0.00176 0.00130
F14 -0.00008 0.00188 -0.00110
F15 0.32602 0.01025 0.00598
F16 -0.00178 -0.00060 0.00065
F17 -0.00938 -0.03613 0.00422
F18 0.00028 0.00043 -0.00004
F19 0.00024 -0.00105 0.00009
F20 0.00066 -0.00146 0.00030
F21 0.00479 0.00010 0.00043
F22 0.00077 0.00090 -0.00114
F23 -0.00221 0.00066 -0.00026
F24 -0.01137 0.00073 -0.02727
F25 0.00004 0.00245 0.00087
F26 -0.00371 0.00044 -0.00045
F27 0.00104 -0.00056 -0.00092
F28 -0.01023 -0.04599 -0.00601
F29 0.00017 -0.00016 0.00011
F30 0.00070 -0.00005 0.00019
F31 -0.00032 -0.00037 -0.00115
F32 -0.00063 0.00020 -0.00020
F33 0.00018 -0.00041 0.00021
F34 -0.00210 -0.00107 -0.00099
F35 0.00022 -0.00136 0.00248
F36 -0.00136 -0.00086 0.00253
F37 -0.04732 0.00228 0.01164
F38 -0.00033 0.00016 -0.00039
F39 -0.00746 0.03766 -0.00163
F40 -0.00076 -0.00005 0.00025
F41 -0.00010 -0.00011 0.00028
F42 -0.00784 0.00124 -0.01624
F43 -0.00398 0.00000 -0.00010
F44 -0.00063 -0.00015 0.00015
Ti1 0.00103 -0.03256 -0.00248
Ti2 -0.15537 -0.00814 -0.01725
Mn1 -0.00266 0.00023 -0.00073
Mn2 -0.00063 0.02535 -0.00317
Mn3 -0.04386 0.00482 0.01047
Fe1 0.00085 -0.00296 0.00110
Fe2 -0.00002 0.00139 0.00203
Zr1 0.00100 0.00263 -0.01423
Zr2 -0.00293 0.00067 -0.00119
Sn1 0.00370 -0.00129 0.00041
Sn2 0.00260 -0.00042 0.00876
Sn3 0.00292 0.00155 0.00112

F15 moved by 0.00641 0.01356 0.00000; energy -87831.588586
F1 -0.00047 0.00005 -0.00240
F2 0.00722 -0.00277 -0.00380
F3 -0.00045 0.00002 0.00049
F4 -0.00124 0.00113 -0.00014
F5 0.00006 0.00012 -0.00069
F6 -0.00766 -0.00399 -0.00012
F7 -0.00028 0.00018 -0.00012
F8 0.00054 -0.00025 0.00008
F9 0.00143 -0.00485 -0.00982
F10 0.00022 0.00179 0.00008
F11 0.00014 -0.00001 0.00029
F12 -0.00091 0.00095 0.00294
F13 0.00003 -0.00024 -0.00088
F14 0.00002 -0.00029 0.00021
F15 -0.15265 -0.03325 -0.00475
F16 0.00072 -0.00049 0.00009
F17 0.02056 0.02741 -0.00299
F18 0.00013 0.00066 0.00052
F19 0.00020 0.00032 -0.00008
F20 -0.00007 0.00139 -0.00027
F21 -0.00119 0.00006 0.00004
F22 -0.00084 -0.00027 0.00003
F23 0.00087 -0.00026 -0.00010
F24 0.00461 -0.00343 0.01152
F25 0.00006 -0.00072 -0.00033
F26 0.00088 0.00136 -0.00070
F27 0.00026 0.00032 0.00055
F28 0.01035 0.02470 0.00357
F29 -0.00006 -0.00019 -0.00091
F30 -0.00073 -0.00079 -0.00024
F31 -0.00013 0.00075 0.00052
F32 -0.00019 0.00015 0.00006
F33 -0.00032 0.00049 0.00018
F34 0.00084 0.00074 0.00086
F35 0.00016 0.00141 -0.00151
F36 0.00034 0.00022 -0.00167
F37 0.02258 0.00077 -0.00547
F38 -0.00016 -0.00004 -0.00006
F39 -0.00010 -0.00928 0.00064
F40 -0.00073 -0.00040 0.00076
F41 -0.00014 0.00003 0.00024
F42 0.00253 -0.00202 0.00627
F43 0.00176 -0.00008 -0.00049
F44 -0.00005 0.00003 -0.00013
Ti1 0.00159 0.00325 0.00169
Ti2 0.07597 0.01394 0.00793
Mn1 0.00166 0.00102 0.00270
Mn2 -0.00044 -0.01858 0.00301
Mn3 0.01516 0.00205 -0.00456
Fe1 0.00040 0.00027 -0.00033
Fe2 -0.00017 -0.00230 -0.00010
Zr1 -0.00151 -0.00043 0.00553
Zr2 0.00118 0.00023 -0.00273
Sn1 -0.00107 0.00039 -0.00039
Sn2 0.00014 0.00009 -0.00371
Sn3 -0.00107 -0.00137 -0.00135

F15 moved by -0.00641 -0.01356 0.00000; energy -87831.588591
F1 0.00032 -0.00045 0.00246
F2 -0.00704 0.00271 0.00329
F3 -0.00016 0.00051 -0.00077
F4 0.00128 -0.00152 -0.00013
F5 0.00008 0.00007 -0.00007
F6 0.00753 0.00346 0.00051
F7 -0.00005 -0.00013 -0.00025
F8 -0.00035 0.00071 0.00009
F9 -0.00170 0.00436 0.00970
F10 0.00000 -0.00115 -0.00119
F11 0.00009 0.00012 0.00027
F12 0.00093 -0.00118 -0.00306
F13 0.00010 -0.00007 0.00053
F14 0.00007 0.00067 -0.00041
F15 0.15070 0.03329 0.00445
F16 -0.00061 -0.00050 0.00044
F17 -0.01982 -0.02592 0.00278
F18 0.00016 0.00036 -0.00019
F19 0.00019 -0.00108 0.00009
F20 0.00030 -0.00044 0.00022
F21 0.00213 0.00032 0.00027
F22 0.00055 0.00046 -0.00059
F23 -0.00088 0.00038 0.00019
F24 -0.00454 0.00314 -0.01223
F25 0.00012 0.00122 0.00025
F26 -0.00091 -0.00117 -0.00063
F27 0.00046 -0.00001 -0.00048
F28 -0.01069 -0.02539 -0.00356
F29 0.00013 -0.00003 0.00062
F30 0.00011 0.00075 0.00009
F31 -0.00039 0.00032 -0.00068
F32 -0.00048 0.00010 -0.00007
F33 -0.00037 -0.00029 0.00004
F34 -0.00099 -0.00034 -0.00071
F35 -0.00002 -0.00118 0.00095
F36 -0.00040 0.00041 0.00172
F37 -0.02205 -0.00082 0.00502
F38 -0.00025 0.00003 -0.00025
F39 -0.00014 0.00823 -0.00064
F40 -0.00060 0.00010 -0.00004
F41 -0.00005 -0.00081 0.00024
F42 -0.00250 0.00193 -0.00560
F43 -0.00136 0.00021 -0.00031
F44 -0.00076 -0.00011 0.00013
Ti1 -0.00144 -0.00163 0.00022
Ti2 -0.07396 -0.01551 -0.00595
Mn1 -0.00105 -0.00025 -0.00208
Mn2 0.00060 0.01803 -0.00133
Mn3 -0.01604 -0.00054 0.00500
Fe1 0.00042 -0.00088 0.00080
Fe2 0.00021 0.00052 0.00077
Zr1 -0.00033 -0.00031 -0.00575
Zr2 -0.00145 0.00013 0.00177
Sn1 0.00175 -0.00047 -0.00032
Sn2 0.00152 -0.00103 0.00348
Sn3 0.00159 0.00066 0.00082

F15 moved by 0.00222 0.00244 0.01463; energy -87831.588881
F1 -0.00024 -0.00088 0.00167
F2 -0.00917 -0.00053 0.00058
F3 -0.00032 0.00020 -0.00087
F4 -0.00081 0.00003 -0.00050
F5 0.00028 0.00023 0.00139
F6 -0.00037 -0.00553 -0.00249
F7 -0.00011 0.00008 0.00007
F8 0.00033 0.00014 0.00047
F9 -0.01740 0.00090 0.01147
F10 0.00010 0.00069 -0.00087
F11 -0.00013 0.00008 0.00062
F12 -0.00044 0.00199 0.00429
F13 0.00013 -0.00038 -0.00134
F14 0.00008 -0.00077 0.00046
F15 -0.05637 -0.00905 -0.04702
F16 -0.00008 -0.00066 0.00086
F17 0.00223 0.00790 -0.00503
F18 0.00022 0.00072 0.00172
F19 0.00024 -0.00074 0.00026
F20 0.00014 -0.00018 0.00034
F21 0.00047 0.00019 0.00104
F22 -0.00009 -0.00017 0.00016
F23 0.00046 -0.00046 0.00018
F24 0.01674 -0.00045 0.00677
F25 0.00009 0.00086 0.00049
F26 0.00072 0.00024 -0.00104
F27 0.00056 0.00038 0.00074
F28 0.00430 0.00964 -0.00037
F29 0.00004 -0.00001 0.00152
F30 -0.00053 -0.00028 0.00024
F31 -0.00011 0.00143 0.00063
F32 -0.00042 0.00014 0.00026
F33 -0.00022 0.00036 0.00038
F34 0.00043 0.00087 0.00050
F35 0.00006 0.00045 -0.00148
F36 -0.00039 -0.00050 -0.00058
F37 0.01372 -0.00024 -0.00200
F38 -0.00018 0.00001 0.00109
F39 0.00103 -0.00592 -0.00079
F40 -0.00089 -0.00022 0.00199
F41 -0.00013 -0.00015 0.00056
F42 0.00885 -0.00114 0.00799
F43 0.00055 0.00031 0.00028
F44 -0.00069 -0.00009 0.00019
Ti1 0.00033 0.00518 0.00429
Ti2 0.02295 0.00201 0.02288
Mn1 0.00079 0.00122 -0.00262
Mn2 0.00005 -0.00615 0.00363
Mn3 0.01255 -0.00001 0.01104
Fe1 0.00042 -0.00028 -0.00084
Fe2 -0.00005 -0.00134 -0.00119
Zr1 0.00052 0.00159 -0.00484
Zr2 0.00054 -0.00084 -0.00610
Sn1 -0.00047 0.00068 -0.00224
Sn2 0.00013 -0.00043 -0.00619
Sn3 -0.00048 -0.00112 -0.00269

F15 moved by -0.00222 -0.00244 -0.01463; energy -87831.588882
F1 0.00009 0.00048 -0.00162
F2 0.00921 0.00037 -0.00109
F3 -0.00030 0.00033 0.00063
F4 0.00075 -0.00044 0.00024
F5 -0.00014 -0.00003 -0.00218
F6 0.00016 0.00500 0.00288
F7 -0.00023 -0.00003 -0.00044
F8 -0.00013 0.00031 -0.00030
F9 0.01773 -0.00141 -0.01202
F10 0.00013 -0.00004 -0.00017
F11 0.00035 0.00003 -0.00007
F12 0.00046 -0.00216 -0.00434
F13 0.00000 0.00007 0.00098
F14 0.00001 0.00118 -0.00067
F15 0.05741 0.00877 0.04716
F16 0.00019 -0.00033 -0.00034
F17 -0.00241 -0.00732 0.00490
F18 0.00007 0.00030 -0.00140
F19 0.00015 -0.00002 -0.00025
F20 0.00010 0.00116 -0.00039
F21 0.00047 0.00019 -0.00074
F22 -0.00020 0.00036 -0.00071
F23 -0.00047 0.00057 -0.00010
F24 -0.01603 0.00021 -0.00732
F25 0.00009 -0.00038 -0.00057
F26 -0.00068 -0.00005 -0.00029
F27 0.00017 -0.00007 -0.00066
F28 -0.00429 -0.00982 0.00053
F29 0.00002 -0.00021 -0.00183
F30 -0.00009 0.00023 -0.00038
F31 -0.00040 -0.00040 -0.00079
F32 -0.00025 0.00012 -0.00027
F33 -0.00047 -0.00015 -0.00016
F34 -0.00058 -0.00046 -0.00037
F35 0.00008 -0.00023 0.00086
F36 0.00034 0.00117 0.00066
F37 -0.01346 0.00006 0.00164
F38 -0.00022 -0.00002 -0.00140
F39 -0.00124 0.00481 0.00082
F40 -0.00045 -0.00008 -0.00128
F41 -0.00006 -0.00062 -0.00007
F42 -0.00924 0.00107 -0.00763
F43 -0.00015 -0.00019 -0.00109
F44 -0.00012 0.00000 -0.00020
Ti1 -0.00016 -0.00355 -0.00238
Ti2 -0.02479 -0.00234 -0.02142
Mn1 -0.00017 -0.00043 0.00326
Mn2 0.00010 0.00559 -0.00193
Mn3 -0.01232 0.00120 -0.01043
Fe1 0.00039 -0.00033 0.00129
Fe2 0.00009 -0.00043 0.00183
Zr1 -0.00239 -0.00238 0.00469
Zr2 -0.00082 0.00119 0.00512
Sn1 0.00114 -0.00076 0.00155
Sn2 0.00155 -0.00051 0.00603
Sn3 0.00099 0.00040 0.00219

F16 moved by 0.01500 0.00001 0.00001; energy -87831.588148
F1 0.00002 -0.00038 -0.00006
F2 -0.00006 -0.00010 -0.00011
F3 -0.00079 0.00167 0.00190
F4 -0.00066 -0.00035 -0.00032
F5 0.01910 0.00833 0.01818
F6 -0.00020 0.00144 -0.00032
F7 -0.00324 -0.00069 -0.00024
F8 -0.00004 0.00167 0.00036
F9 0.00095 0.00332 -0.01477
F10 0.00043 -0.00073 -0.00133
F11 -0.00440 0.00052 0.00048
F12 0.00004 -0.00019 -0.00319
F13 -0.00005 0.00001 -0.00045
F14 0.01799 0.02573 0.01255
F15 0.00208 -0.00033 -0.00050
F16 -0.15425 0.02269 -0.00465
F17 0.00035 -0.00030 -0.00099
F18 0.02124 -0.00223 -0.01578
F19 0.00067 -0.00238 0.00110
F20 0.01352 -0.01445 -0.00268
F21 0.01728 -0.00005 0.00305
F22 -0.00055 0.00013 -0.00037
F23 -0.00006 0.00034 -0.00039
F24 0.00007 0.00013 -0.00233
F25 0.00001 0.00880 0.00008
F26 0.00026 0.00013 -0.00065
F27 0.00417 0.00007 -0.00001
F28 0.00003 -0.00035 0.00015
F29 0.00025 -0.00160 0.00089
F30 0.00004 -0.00274 -0.00117
F31 0.00005 -0.00303 0.00099
F32 0.00237 0.00028 -0.00010
F33 0.00321 -0.00012 -0.00117
F34 -0.00002 0.00012 -0.00029
F35 0.00014 0.00003 -0.00086
F36 -0.00215 -0.00552 -0.01640
F37 -0.00122 0.00016 -0.00090
F38 -0.00034 0.00140 -0.00090
F39 -0.00037 -0.00032 0.00021
F40 0.00585 -0.01531 -0.01310
F41 -0.00046 0.00136 -0.00113
F42 0.00007 -0.00123 0.00533
F43 -0.02455 -0.00100 0.00183
F44 0.00025 0.00003 -0.00016
Ti1 0.00110 -0.00057 0.00021
Ti2 -0.00085 -0.00061 0.00927
Mn1 -0.00110 0.00415 -0.00032
Mn2 -0.00040 0.00103 0.00239
Mn3 0.00082 0.00085 -0.00219
Fe1 0.00371 -0.01582 0.00078
Fe2 -0.00046 0.01148 0.00065
Zr1 0.02155 -0.00398 0.00308
Zr2 -0.00060 0.00304 0.01840
Sn1 0.00044 -0.00312 0.00170
Sn2 0.06089 -0.02049 0.01401
Sn3 -0.00217 -0.00093 -0.00982

F16 moved by -0.01500 -0.00001 -0.00001; energy -87831.588163
F1 -0.00017 -0.00001 0.00010
F2 0.00023 -0.00004 -0.00048
F3 0.00016 -0.00113 -0.00216
F4 0.00061 -0.00006 0.00005
F5 -0.01955 -0.00848 -0.01950
F6 0.00006 -0.00210 0.00072
F7 0.00292 0.00066 -0.00016
F8 0.00024 -0.00123 -0.00019
F9 -0.00105 -0.00383 0.01481
F10 -0.00020 0.00138 0.00028
F11 0.00466 -0.00038 0.00014
F12 -0.00002 -0.00004 0.00307
F13 0.00018 -0.00032 0.00011
F14 -0.01755 -0.02482 -0.01239
F15 -0.00158 -0.00007 0.00028
F16 0.15099 -0.01936 0.00075
F17 -0.00045 0.00100 0.00090
F18 -0.02027 0.00323 0.01561
F19 -0.00027 0.00163 -0.00109
F20 -0.01375 0.01587 0.00273
F21 -0.01651 0.00042 -0.00277
F22 0.00026 0.00006 -0.00017
F23 0.00006 -0.00023 0.00049
F24 0.00008 -0.00035 0.00161
F25 0.00019 -0.00842 -0.00018
F26 -0.00023 0.00006 -0.00068
F27 -0.00349 0.00023 0.00007
F28 0.00002 0.00010 -0.00004
F29 -0.00017 0.00138 -0.00121
F30 -0.00066 0.00268 0.00103
F31 -0.00058 0.00410 -0.00115
F32 -0.00305 0.00001 0.00008
F33 -0.00390 0.00033 0.00137
F34 -0.00012 0.00029 0.00044
F35 0.00000 0.00019 0.00025
F36 0.00243 0.00632 0.01656
F37 0.00172 -0.00036 0.00045
F38 -0.00008 -0.00143 0.00059
F39 0.00015 -0.00071 -0.00020
F40 -0.00733 0.01482 0.01369
F41 0.00024 -0.00213 0.00163
F42 -0.00013 0.00109 -0.00462
F43 0.02513 0.00169 -0.00315
F44 -0.00107 -0.00012 0.00015
Ti1 -0.00093 0.00224 0.00169
Ti2 0.00014 0.00042 -0.00745
Mn1 0.00170 -0.00335 0.00093
Mn2 0.00055 -0.00162 -0.00069
Mn3 -0.00112 0.00032 0.00267
Fe1 -0.00281 0.01525 -0.00026
Fe2 0.00040 -0.01339 0.00001
Zr1 -0.02704 0.00184 -0.00141
Zr2 0.00053 -0.00268 -0.01941
Sn1 0.00026 0.00307 -0.00243
Sn2 -0.05242 0.01575 -0.01088
Sn3 0.00256 0.00019 0.00938

F16 moved by 0.00641 0.01356 0.00000; energy -87831.588484
F1 -0.00008 -0.00014 -0.00028
F2 0.00006 -0.00006 -0.00045
F3 -0.00028 0.00156 0.00187
F4 -0.00040 -0.00019 -0.00007
F5 0.01404 0.00281 0.01171
F6 -0.00009 0.00098 -0.00015
F7 -0.00241 0.00459 0.00166
F8 0.00008 0.00166 0.00018
F9 0.00062 0.00144 -0.00861
F10 0.00004 0.00029 -0.00015
F11 -0.00140 -0.00037 0.00090
F12 0.00017 -0.00008 -0.00079
F13 0.00003 -0.00008 -0.00040
F14 0.01965 0.01582 0.01230
F15 0.00114 -0.00030 -0.00044
F16 -0.04535 -0.09819 0.03750
F17 0.00006 -0.00042 -0.00029
F18 0.01097 -0.00417 -0.00687
F19 -0.00018 -0.00109 -0.00018
F20 -0.00053 -0.00549 0.00132
F21 0.01009 -0.00054 0.00194
F22 -0.00060 0.00037 -0.00058
F23 0.00001 0.00033 -0.00042
F24 0.00005 0.00007 -0.00158
F25 0.00143 0.00690 0.00022
F26 0.00036 0.00018 -0.00061
F27 0.00161 0.00010 0.00039
F28 -0.00013 0.00031 -0.00015
F29 -0.00036 0.00017 -0.00022
F30 -0.00031 0.00024 0.00015
F31 -0.00135 0.00234 0.00018
F32 0.00133 0.00172 0.00000
F33 0.00099 -0.00038 -0.00037
F34 -0.00008 0.00006 -0.00011
F35 0.00008 0.00005 -0.00057
F36 -0.00553 -0.00696 -0.00119
F37 -0.00025 -0.00026 -0.00082
F38 0.00054 0.00176 -0.00156
F39 -0.00018 -0.00082 0.00018
F40 -0.01053 0.00465 0.00635
F41 0.00043 -0.00031 -0.00108
F42 -0.00071 -0.00157 0.00132
F43 -0.00682 0.03004 -0.03393
F44 0.00014 0.00013 -0.00020
Ti1 0.00027 -0.00018 0.00005
Ti2 -0.00080 0.00034 0.00606
Mn1 0.00071 -0.00044 0.00120
Mn2 0.00003 -0.00024 0.00120
Mn3 0.00040 0.00112 0.00039
Fe1 -0.00213 -0.01562 -0.00105
Fe2 0.00358 -0.00252 -0.00086
Zr1 0.01888 0.02691 -0.01120
Zr2 -0.00010 0.00634 0.00348
Sn1 -0.00068 -0.00314 0.00292
Sn2 -0.00651 0.02929 -0.01316
Sn3 -0.00004 0.00097 -0.00519

F16 moved by -0.00641 -0.01356 0.00000; energy -87831.588490
F1 -0.00007 -0.00024 0.00032
F2 0.00011 -0.00008 -0.00016
F3 -0.00034 -0.00103 -0.00212
F4 0.00034 -0.00022 -0.00020
F5 -0.01430 -0.00265 -0.01279
F6 -0.00005 -0.00163 0.00055
F7 0.00203 -0.00441 -0.00198
F8 0.00012 -0.00120 -0.00002
F9 -0.00071 -0.00193 0.00840
F10 0.00018 0.00036 -0.00091
F11 0.00166 0.00048 -0.00033
F12 -0.00015 -0.00015 0.00069
F13 0.00010 -0.00023 0.00006
F14 -0.01904 -0.01527 -0.01212
F15 -0.00062 -0.00010 0.00021
F16 0.04693 0.09788 -0.03923
F17 -0.00016 0.00112 0.00019
F18 -0.01063 0.00511 0.00719
F19 0.00057 0.00034 0.00018
F20 0.00079 0.00651 -0.00139
F21 -0.00928 0.00090 -0.00168
F22 0.00030 -0.00017 0.00002
F23 -0.00001 -0.00021 0.00051
F24 0.00010 -0.00029 0.00084
F25 -0.00124 -0.00643 -0.00030
F26 -0.00032 0.00001 -0.00072
F27 -0.00091 0.00022 -0.00032
F28 0.00018 -0.00056 0.00026
F29 0.00042 -0.00038 -0.00010
F30 -0.00032 -0.00028 -0.00028
F31 0.00083 -0.00125 -0.00035
F32 -0.00199 -0.00146 -0.00002
F33 -0.00169 0.00059 0.00060
F34 -0.00007 0.00035 0.00026
F35 0.00006 0.00017 -0.00003
F36 0.00565 0.00764 0.00111
F37 0.00073 0.00006 0.00037
F38 -0.00093 -0.00175 0.00122
F39 -0.00004 -0.00022 -0.00017
F40 0.00930 -0.00494 -0.00563
F41 -0.00061 -0.00048 0.00156
F42 0.00067 0.00145 -0.00067
F43 0.00764 -0.03063 0.03423
F44 -0.00094 -0.00022 0.00019
Ti1 -0.00010 0.00184 0.00184
Ti2 0.00011 -0.00055 -0.00415
Mn1 -0.00008 0.00120 -0.00057
Mn2 0.00011 -0.00035 0.00050
Mn3 -0.00072 0.00004 0.00010
Fe1 0.00290 0.01498 0.00150
Fe2 -0.00352 0.00070 0.00152
Zr1 -0.02291 -0.02819 0.01233
Zr2 -0.00012 -0.00596 -0.00460
Sn1 0.00135 0.00306 -0.00359
Sn2 0.00814 -0.02988 0.01288
Sn3 0.00052 -0.00169 0.00471

F16 moved by 0.00222 0.00244 0.01463; energy -87831.588508
F1 -0.00009 -0.00027 0.00068
F2 -0.00001 -0.00005 0.00131
F3 -0.00055 0.00056 0.00126
F4 0.00021 -0.00008 0.00039
F5 0.01451 0.00523 0.00280
F6 -0.00012 -0.00063 0.00075
F7 -0.00117 0.00111 -0.00106
F8 0.00020 0.00172 0.00053
F9 -0.00057 -0.00051 0.00140
F10 0.00009 0.00068 -0.00026
F11 0.00088 0.00195 0.00525
F12 -0.00017 0.00006 0.00211
F13 -0.00001 -0.00024 0.00194
F14 0.01429 0.01384 0.00361
F15 0.00018 -0.00024 0.00046
F16 -0.02187 0.02669 -0.10956
F17 -0.00035 0.00043 0.00100
F18 -0.00682 0.00065 -0.00216
F19 0.00092 -0.00225 0.00093
F20 0.00066 0.00131 -0.00361
F21 -0.00269 0.00011 -0.00167
F22 -0.00018 -0.00012 -0.00006
F23 -0.00002 -0.00011 0.00115
F24 0.00017 -0.00013 0.00174
F25 -0.00062 -0.00051 -0.00159
F26 -0.00002 0.00010 -0.00022
F27 0.00047 0.00066 0.00065
F28 0.00012 -0.00068 0.00057
F29 0.00021 -0.00008 -0.00185
F30 -0.00026 0.00048 0.00030
F31 0.00015 -0.00026 -0.00151
F32 0.00082 0.00024 -0.00108
F33 -0.00021 -0.00017 0.00066
F34 0.00018 0.00037 0.00160
F35 0.00013 0.00016 0.00086
F36 -0.01496 0.00270 0.02050
F37 -0.00006 -0.00025 0.00075
F38 -0.00060 -0.00054 -0.00279
F39 -0.00005 0.00010 0.00070
F40 -0.01019 0.01047 0.00114
F41 -0.00104 -0.00214 0.00134
F42 0.00072 -0.00063 0.00401
F43 -0.00518 -0.02964 0.01204
F44 -0.00035 -0.00012 0.00003
Ti1 -0.00004 0.00051 -0.00360
Ti2 0.00063 0.00066 -0.00456
Mn1 -0.00032 0.00220 -0.00059
Mn2 0.00016 -0.00058 -0.00187
Mn3 -0.00027 0.00090 -0.00463
Fe1 0.00189 -0.00478 0.00482
Fe2 -0.00047 -0.00024 0.00461
Zr1 -0.00829 -0.00874 0.03857
Zr2 0.00612 -0.00170 -0.00771
Sn1 0.00105 0.00150 -0.00156
Sn2 0.03670 -0.01809 0.03857
Sn3 -0.00392 -0.00166 -0.00715

F16 moved by -0.00222 -0.00244 -0.01463; energy -87831.588505
F1 -0.00006 -0.00011 -0.00064
F2 0.00018 -0.00010 -0.00192
F3 -0.00007 -0.00002 -0.00154
F4 -0.00026 -0.00033 -0.00066
F5 -0.01471 -0.00516 -0.00359
F6 -0.00003 0.00000 -0.00036
F7 0.00082 -0.00106 0.00069
F8 -0.00001 -0.00129 -0.00036
F9 0.00049 0.00008 -0.00184
F10 0.00013 -0.00003 -0.00082
F11 -0.00067 -0.00193 -0.00491
F12 0.00020 -0.00030 -0.00224
F13 0.00014 -0.00007 -0.00230
F14 -0.01383 -0.01318 -0.00376
F15 0.00035 -0.00016 -0.00069
F16 0.02165 -0.02623 0.10951
F17 0.00025 0.00025 -0.00109
F18 0.00712 0.00039 0.00258
F19 -0.00055 0.00153 -0.00095
F20 -0.00035 -0.00041 0.00355
F21 0.00364 0.00027 0.00198
F22 -0.00012 0.00031 -0.00050
F23 0.00001 0.00023 -0.00108
F24 -0.00002 -0.00009 -0.00251
F25 0.00080 0.00103 0.00152
F26 0.00006 0.00009 -0.00112
F27 0.00025 -0.00035 -0.00057
F28 -0.00008 0.00043 -0.00047
F29 -0.00014 -0.00014 0.00157
F30 -0.00036 -0.00053 -0.00044
F31 -0.00067 0.00133 0.00136
F32 -0.00148 0.00002 0.00107
F33 -0.00048 0.00038 -0.00043
F34 -0.00034 0.00004 -0.00147
F35 0.00001 0.00006 -0.00148
F36 0.01439 -0.00194 -0.01969
F37 0.00053 0.00005 -0.00120
F38 0.00020 0.00054 0.00250
F39 -0.00017 -0.00113 -0.00070
F40 0.00895 -0.01091 -0.00030
F41 0.00088 0.00139 -0.00087
F42 -0.00076 0.00050 -0.00332
F43 0.00545 0.02924 -0.01290
F44 -0.00046 0.00004 -0.00004
Ti1 0.00021 0.00113 0.00555
Ti2 -0.00131 -0.00083 0.00657
Mn1 0.00095 -0.00146 0.00121
Mn2 -0.00002 0.00000 0.00359
Mn3 -0.00004 0.00026 0.00513
Fe1 -0.00105 0.00415 -0.00436
Fe2 0.00050 -0.00150 -0.00397
Zr1 0.00589 0.00770 -0.03870
Zr2 -0.00652 0.00211 0.00670
Sn1 -0.00039 -0.00160 0.00086
Sn2 -0.03366 0.01636 -0.03891
Sn3 0.00452 0.00096 0.00667

F17 moved by 0.01500 0.00001 0.00001; energy -87831.588972
F1 -0.00012 -0.00017 -0.00010
F2 0.00096 -0.00011 -0.00040
F3 0.00019 0.00015 -0.00001
F4 0.00590 0.00350 0.00002
F5 0.00000 0.00012 -0.00053
F6 0.00144 -0.00238 0.00016
F7 -0.00023 0.00013 -0.00022
F8 0.00017 -0.00023 0.00023
F9 -0.00222 0.00093 0.00073
F10 -0.00119 -0.00068 0.00055
F11 0.00116 0.00003 0.00043
F12 0.00078 -0.00021 -0.00361
F13 0.00052 -0.00018 -0.00036
F14 0.00028 0.00020 0.00001
F15 0.00944 0.01752 -0.00211
F16 0.00046 -0.00056 -0.00009
F17 -0.04360 0.00350 0.00465
F18 0.00011 0.00038 -0.00005
F19 0.00018 0.00012 0.00007
F20 -0.00021 0.00091 -0.00012
F21 0.00009 0.00030 0.00034
F22 -0.00026 0.00005 -0.00023
F23 0.00004 -0.00011 0.00013
F24 -0.00231 -0.00107 0.00071
F25 0.00006 -0.00017 0.00002
F26 0.00776 -0.00462 -0.00121
F27 -0.00021 0.00018 0.00014
F28 0.00018 -0.00034 0.00011
F29 0.00001 -0.00008 -0.00012
F30 -0.00034 0.00030 -0.00012
F31 -0.00023 0.00044 -0.00001
F32 -0.00025 0.00007 0.00009
F33 -0.00110 0.00021 0.00015
F34 0.00093 0.00057 0.00358
F35 -0.00158 0.00058 -0.00032
F36 0.00067 -0.00193 -0.00777
F37 0.00931 -0.01392 -0.00068
F38 -0.00019 -0.00006 -0.00008
F39 0.00137 -0.00050 -0.00003
F40 -0.00051 -0.00008 0.00010
F41 -0.00006 -0.00069 0.00019
F42 0.00068 0.00000 0.00057
F43 0.00054 -0.00013 -0.00056
F44 -0.00032 -0.00005 0.00000
Ti1 -0.00902 0.00185 0.00070
Ti2 0.02087 -0.00532 0.00278
Mn1 0.00054 -0.00004 0.00046
Mn2 0.00575 0.00126 0.00196
Mn3 -0.00934 0.00045 0.00004
Fe1 0.00002 -0.00007 -0.00002
Fe2 0.00046 -0.00107 -0.00040
Zr1 0.00180 0.00137 0.00106
Zr2 -0.00005 0.00023 0.00201
Sn1 0.00029 0.00054 -0.00049
Sn2 -0.00017 -0.00046 -0.00025
Sn3 0.00052 -0.00067 -0.00213

F17 moved by -0.01500 -0.00001 -0.00001; energy -87831.588973
F1 -0.00002 -0.00021 0.00013
F2 -0.00079 -0.00004 -0.00020
F3 -0.00081 0.00039 -0.00025
F4 -0.00592 -0.00376 -0.00029
F5 0.00014 0.00007 -0.00024
F6 -0.00159 0.00204 0.00025
F7 -0.00011 -0.00008 -0.00015
F8 0.00002 0.00067 -0.00006
F9 0.00213 -0.00135 -0.00095
F10 0.00142 0.00131 -0.00160
F11 -0.00092 0.00008 0.00013
F12 -0.00077 -0.00003 0.00354
F13 -0.00039 -0.00012 0.00001
F14 -0.00018 0.00020 -0.00021
F15 -0.00909 -0.01840 0.00194
F16 -0.00034 -0.00043 0.00062
F17 0.04369 -0.00341 -0.00450
F18 0.00018 0.00064 0.00038
F19 0.00021 -0.00086 -0.00006
F20 0.00044 0.00005 0.00006
F21 0.00084 0.00007 -0.00004
F22 -0.00003 0.00014 -0.00033
F23 -0.00005 0.00023 -0.00005
F24 0.00244 0.00090 -0.00157
F25 0.00013 0.00066 -0.00010
F26 -0.00778 0.00498 -0.00011
F27 0.00094 0.00012 -0.00006
F28 -0.00013 0.00016 -0.00001
F29 0.00006 -0.00014 -0.00020
F30 -0.00028 -0.00035 -0.00003
F31 -0.00029 0.00061 -0.00015
F32 -0.00042 0.00018 -0.00010
F33 0.00041 0.00000 0.00007
F34 -0.00106 -0.00016 -0.00337
F35 0.00171 -0.00040 -0.00030
F36 -0.00072 0.00255 0.00772
F37 -0.00867 0.01332 0.00021
F38 -0.00022 0.00005 -0.00024
F39 -0.00160 -0.00050 0.00004
F40 -0.00083 -0.00022 0.00062
F41 -0.00012 -0.00007 0.00030
F42 -0.00072 -0.00012 0.00010
F43 -0.00013 0.00026 -0.00024
F44 -0.00049 -0.00004 -0.00001
Ti1 0.00922 -0.00036 0.00119
Ti2 -0.02171 0.00679 -0.00108
Mn1 0.00007 0.00082 0.00018
Mn2 -0.00563 -0.00258 -0.00024
Mn3 0.00903 0.00071 0.00042
Fe1 0.00080 -0.00055 0.00049
Fe2 -0.00043 -0.00071 0.00107
Zr1 -0.00365 -0.00212 -0.00123
Zr2 -0.00024 0.00013 -0.00300
Sn1 0.00039 -0.00063 -0.00019
Sn2 0.00184 -0.00047 0.00003
Sn3 0.00000 -0.00004 0.00162

F17 moved by 0.00641 0.01356 0.00000; energy -87831.587620
F1 0.00045 0.00066 -0.00095
F2 0.00068 -0.00029 -0.00118
F3 -0.00007 0.00194 -0.00213
F4 0.03471 0.00848 -0.00129
F5 0.00022 -0.00007 0.00032
F6 0.00040 0.04517 0.00257
F7 0.00120 0.00018 -0.00093
F8 -0.00010 -0.00021 -0.00035
F9 -0.00239 0.00456 0.02040
F10 -0.00034 0.00693 -0.01597
F11 0.00054 -0.00016 0.00047
F12 0.00014 -0.00227 -0.00018
F13 0.00002 0.00128 0.00185
F14 0.00000 -0.00120 -0.00014
F15 0.03696 0.01817 -0.00077
F16 -0.00037 -0.00102 0.00038
F17 -0.01585 -0.23886 0.02336
F18 0.00011 0.00028 0.00061
F19 0.00038 0.00030 0.00014
F20 0.00041 -0.00211 -0.00064
F21 0.00155 -0.00006 0.00140
F22 0.00060 0.00094 -0.00125
F23 -0.00159 0.00216 -0.00058
F24 -0.00285 0.00374 -0.02354
F25 -0.00001 0.00222 0.00081
F26 -0.03067 0.00535 -0.00030
F27 0.00034 -0.00107 -0.00063
F28 0.00007 0.00559 0.00131
F29 0.00012 -0.00008 -0.00169
F30 -0.00009 0.00052 -0.00064
F31 -0.00003 0.00339 -0.00038
F32 -0.00180 0.00042 -0.00092
F33 -0.00060 -0.00124 0.00175
F34 0.00048 -0.00227 0.00266
F35 0.00016 0.01095 0.01140
F36 -0.00056 -0.00548 -0.00388
F37 -0.02523 0.00171 0.00261
F38 -0.00030 0.00014 -0.00088
F39 0.00060 -0.00835 0.00044
F40 -0.00071 -0.00011 0.00027
F41 -0.00022 0.00003 0.00036
F42 0.00042 -0.00041 0.00318
F43 -0.00051 0.00004 0.00045
F44 -0.00049 0.00031 -0.00005
Ti1 -0.00278 -0.01679 -0.00313
Ti2 0.00412 0.13736 -0.01673
Mn1 -0.00148 -0.00223 0.00261
Mn2 0.00310 0.01409 0.00333
Mn3 -0.00475 0.00090 -0.00268
Fe1 0.00064 -0.00162 0.00204
Fe2 -0.00127 -0.00265 0.00967
Zr1 0.00327 0.00776 -0.00931
Zr2 -0.00009 0.00319 -0.00040
Sn1 0.00277 -0.00349 0.00167
Sn2 0.00061 -0.00043 -0.00260
Sn3 0.00005 0.00368 -0.00202

F17 moved by -0.00641 -0.01356 0.00000; energy -87831.587558
F1 -0.00060 -0.00104 0.00104
F2 -0.00052 0.00016 0.00058
F3 -0.00053 -0.00142 0.00176
F4 -0.03401 -0.00873 0.00093
F5 -0.00007 0.00027 -0.00106
F6 -0.00061 -0.04624 -0.00221
F7 -0.00154 -0.00014 0.00056
F8 0.00029 0.00069 0.00053
F9 0.00232 -0.00501 -0.02094
F10 0.00051 -0.00630 0.01454
F11 -0.00032 0.00026 0.00007
F12 -0.00007 0.00202 -0.00010
F13 0.00011 -0.00161 -0.00212
F14 0.00009 0.00157 -0.00006
F15 -0.03742 -0.01910 0.00059
F16 0.00046 0.00003 0.00017
F17 0.01477 0.25146 -0.02582
F18 0.00018 0.00073 -0.00027
F19 0.00001 -0.00106 -0.00013
F20 -0.00017 0.00302 0.00061
F21 -0.00059 0.00045 -0.00109
F22 -0.00090 -0.00075 0.00071
F23 0.00158 -0.00203 0.00068
F24 0.00306 -0.00380 0.02321
F25 0.00019 -0.00169 -0.00089
F26 0.03032 -0.00523 -0.00107
F27 0.00038 0.00138 0.00071
F28 -0.00006 -0.00613 -0.00119
F29 -0.00006 -0.00015 0.00140
F30 -0.00053 -0.00056 0.00050
F31 -0.00048 -0.00231 0.00022
F32 0.00112 -0.00017 0.00091
F33 -0.00009 0.00142 -0.00151
F34 -0.00066 0.00265 -0.00260
F35 -0.00003 -0.01061 -0.01144
F36 0.00044 0.00622 0.00423
F37 0.02583 -0.00161 -0.00311
F38 -0.00010 -0.00014 0.00059
F39 -0.00080 0.00717 -0.00044
F40 -0.00062 -0.00018 0.00045
F41 0.00004 -0.00083 0.00014
F42 -0.00045 0.00029 -0.00253
F43 0.00090 0.00012 -0.00125
F44 -0.00032 -0.00039 0.00005
Ti1 0.00274 0.01870 0.00506
Ti2 -0.00294 -0.15347 0.02091
Mn1 0.00210 0.00299 -0.00206
Mn2 -0.00305 -0.01000 -0.00187
Mn3 0.00454 0.00018 0.00321
Fe1 0.00018 0.00103 -0.00153
Fe2 0.00130 0.00091 -0.00896
Zr1 -0.00520 -0.00873 0.00893
Zr2 -0.00018 -0.00282 -0.00049
Sn1 -0.00210 0.00339 -0.00240
Sn2 0.00108 -0.00054 0.00236
Sn3 0.00046 -0.00436 0.00155

F17 moved by 0.00222 0.00244 0.01463; energy -87831.588952
F1 -0.00008 -0.00011 0.00043
F2 0.00031 -0.00021 -0.00109
F3 -0.00014 0.00054 -0.00165
F4 0.00445 0.00071 -0.00147
F5 0.00035 0.00022 0.00190
F6 0.00014 0.00058 0.00061
F7 -0.00040 -0.00014 0.00004
F8 0.00023 -0.00030 0.00047
F9 -0.00122 0.00726 0.00354
F10 -0.00025 -0.00520 0.00073
F11 0.00046 0.00005 0.00092
F12 -0.00150 -0.00017 0.00356
F13 0.00017 -0.00004 -0.00070
F14 0.00006 -0.00004 0.00015
F15 0.00346 0.00335 -0.00449
F16 -0.00090 -0.00042 0.00141
F17 -0.00156 -0.01984 -0.04407
F18 0.00014 0.00070 0.00167
F19 0.00027 -0.00007 0.00035
F20 0.00036 -0.00055 0.00079
F21 0.00178 0.00033 0.00086
F22 -0.00017 0.00004 -0.00003
F23 -0.00003 0.00017 0.00018
F24 0.00016 -0.01124 -0.00051
F25 0.00011 0.00151 0.00052
F26 -0.00355 0.00013 -0.00185
F27 0.00035 -0.00002 0.00065
F28 0.00002 -0.00005 -0.00060
F29 0.00003 -0.00009 0.00135
F30 -0.00038 -0.00027 0.00009
F31 -0.00026 0.00053 0.00023
F32 -0.00018 0.00008 0.00025
F33 -0.00055 0.00022 0.00076
F34 0.00182 0.00029 0.00417
F35 0.00013 0.01078 0.00267
F36 -0.00472 0.00330 0.01083
F37 -0.00157 -0.00016 -0.00306
F38 -0.00022 0.00004 0.00100
F39 0.00016 -0.00180 -0.00052
F40 -0.00089 -0.00021 0.00173
F41 -0.00016 -0.00005 0.00058
F42 0.00015 0.00009 -0.00061
F43 -0.00076 0.00053 -0.00003
F44 -0.00048 0.00000 0.00021
Ti1 -0.00110 0.00052 0.00380
Ti2 0.00420 0.00927 0.02333
Mn1 0.00037 0.00023 -0.00134
Mn2 0.00204 0.00364 0.01530
Mn3 -0.00156 0.00055 0.00258
Fe1 0.00047 -0.00056 -0.00016
Fe2 0.00024 0.00029 -0.00190
Zr1 -0.00150 -0.00345 -0.00912
Zr2 0.00053 0.00027 -0.00544
Sn1 0.00036 -0.00009 -0.00199
Sn2 0.00117 -0.00081 -0.00220
Sn3 -0.00038 -0.00033 -0.00486

F17 moved by -0.00222 -0.00244 -0.01463; energy -87831.588952
F1 -0.00007 -0.00027 -0.00036
F2 -0.00014 0.00007 0.00048
F3 -0.00049 0.00000 0.00142
F4 -0.00459 -0.00113 0.00121
F5 -0.00022 -0.00003 -0.00268
F6 -0.00029 -0.00098 -0.00020
F7 0.00006 0.00019 -0.00041
F8 -0.00003 0.00074 -0.00030
F9 0.00115 -0.00796 -0.00393
F10 0.00048 0.00597 -0.00189
F11 -0.00022 0.00006 -0.00037
F12 0.00148 -0.00006 -0.00365
F13 -0.00004 -0.00026 0.00032
F14 0.00004 0.00045 -0.00035
F15 -0.00281 -0.00367 0.00432
F16 0.00103 -0.00058 -0.00089
F17 0.00125 0.01899 0.04422
F18 0.00015 0.00032 -0.00134
F19 0.00011 -0.00066 -0.00035
F20 -0.00013 0.00152 -0.00086
F21 -0.00087 0.00004 -0.00057
F22 -0.00014 0.00014 -0.00052
F23 0.00002 -0.00005 -0.00011
F24 0.00000 0.01077 -0.00018
F25 0.00008 -0.00104 -0.00061
F26 0.00368 0.00004 0.00052
F27 0.00038 0.00033 -0.00058
F28 0.00003 -0.00009 0.00070
F29 0.00003 -0.00014 -0.00169
F30 -0.00024 0.00019 -0.00023
F31 -0.00025 0.00052 -0.00038
F32 -0.00049 0.00017 -0.00026
F33 -0.00014 0.00000 -0.00054
F34 -0.00189 0.00012 -0.00393
F35 0.00002 -0.01022 -0.00314
F36 0.00490 -0.00271 -0.01107
F37 0.00191 0.00005 0.00263
F38 -0.00019 -0.00004 -0.00130
F39 -0.00038 0.00080 0.00054
F40 -0.00044 -0.00010 -0.00101
F41 -0.00002 -0.00071 -0.00010
F42 -0.00019 -0.00022 0.00131
F43 0.00119 -0.00040 -0.00077
F44 -0.00031 -0.00009 -0.00023
Ti1 0.00128 0.00103 -0.00189
Ti2 -0.00497 -0.00770 -0.02158
Mn1 0.00025 0.00055 0.00197
Mn2 -0.00191 -0.00475 -0.01359
Mn3 0.00126 0.00059 -0.00213
Fe1 0.00034 -0.00004 0.00061
Fe2 -0.00021 -0.00208 0.00258
Zr1 -0.00037 0.00271 0.00904
Zr2 -0.00080 0.00009 0.00447
Sn1 0.00032 0.00000 0.00135
Sn2 0.00051 -0.00013 0.00197
Sn3 0.00089 -0.00038 0.00438

F18 moved by 0.01500 0.00001 0.00001; energy -87831.588591
F1 0.00000 -0.00004 0.00003
F2 0.00017 -0.00005 -0.00023
F3 -0.00026 0.00003 -0.00034
F4 0.00022 -0.00021 -0.00015
F5 0.00403 -0.00065 0.00059
F6 -0.00004 -0.00055 0.00021
F7 0.00017 -0.00023 -0.00024
F8 0.00060 -0.00038 0.00005
F9 0.00067 -0.00032 0.00026
F10 0.00015 0.00040 -0.00065
F11 0.00248 0.00021 0.00118
F12 0.00077 -0.00215 0.00506
F13 0.00025 -0.00020 0.00007
F14 -0.00271 -0.00395 -0.00452
F15 0.00013 -0.00015 -0.00002
F16 0.02046 0.00162 -0.01021
F17 -0.00008 0.00033 -0.00004
F18 -0.09463 -0.05503 0.01026
F19 0.00094 0.00083 -0.00006
F20 0.00218 0.00101 0.00081
F21 0.01099 -0.00608 0.01901
F22 0.00031 -0.00025 -0.00031
F23 -0.00017 -0.00033 0.00031
F24 -0.00001 -0.00018 -0.00057
F25 0.00068 -0.00051 0.00016
F26 -0.00014 0.00005 -0.00060
F27 0.00028 -0.00360 -0.00433
F28 -0.00002 0.00001 0.00003
F29 -0.00003 0.00065 0.00000
F30 -0.00054 0.00174 0.00041
F31 -0.00122 0.00077 -0.00072
F32 -0.00047 0.00060 0.00013
F33 0.00605 -0.00042 -0.01799
F34 0.00071 -0.00007 -0.00061
F35 -0.00008 0.00014 -0.00072
F36 0.00093 0.00036 -0.00042
F37 0.00041 -0.00011 -0.00027
F38 -0.00062 -0.00075 -0.00022
F39 -0.00005 -0.00047 0.00001
F40 0.00794 0.03266 0.00271
F41 0.00103 -0.00787 0.01062
F42 -0.00073 -0.00013 0.00038
F43 0.00130 0.00069 -0.00162
F44 -0.00032 0.00060 -0.00037
Ti1 -0.00026 0.00105 0.00081
Ti2 -0.00038 -0.00001 0.00074
Mn1 -0.00049 -0.00222 0.00029
Mn2 0.00026 -0.00028 0.00112
Mn3 -0.00016 0.00046 0.00015
Fe1 0.00099 0.00140 -0.00037
Fe2 -0.00077 -0.00295 0.00038
Zr1 -0.01510 -0.00178 0.00006
Zr2 0.02551 0.02317 0.01772
Sn1 0.00240 0.00226 0.00040
Sn2 0.03545 0.01900 -0.03152
Sn3 -0.00921 0.00187 0.00309

F18 moved by -0.01500 -0.00001 -0.00001; energy -87831.588589
F1 -0.00015 -0.00034 0.00000
F2 0.00000 -0.00009 -0.00038
F3 -0.00036 0.00049 0.00007
F4 -0.00027 -0.00020 -0.00012
F5 -0.00379 0.00081 -0.00137
F6 -0.00010 -0.00009 0.00019
F7 -0.00050 0.00028 -0.00013
F8 -0.00041 0.00082 0.00012
F9 -0.00077 -0.00013 -0.00056
F10 0.00008 0.00024 -0.00041
F11 -0.00221 -0.00010 -0.00063
F12 -0.00081 0.00189 -0.00508
F13 -0.00012 -0.00011 -0.00042
F14 0.00288 0.00427 0.00424
F15 0.00039 -0.00025 -0.00020
F16 -0.02104 -0.00264 0.01110
F17 -0.00001 0.00036 -0.00005
F18 0.09448 0.05735 -0.01091
F19 -0.00055 -0.00156 0.00007
F20 -0.00193 -0.00001 -0.00084
F21 -0.01007 0.00633 -0.01839
F22 -0.00060 0.00044 -0.00024
F23 0.00016 0.00044 -0.00022
F24 0.00017 -0.00004 -0.00018
F25 -0.00050 0.00097 -0.00024
F26 0.00018 0.00014 -0.00073
F27 0.00041 0.00386 0.00436
F28 0.00007 -0.00026 0.00008
F29 0.00010 -0.00087 -0.00031
F30 -0.00009 -0.00174 -0.00056
F31 0.00071 0.00030 0.00057
F32 -0.00021 -0.00034 -0.00013
F33 -0.00671 0.00064 0.01783
F34 -0.00086 0.00047 0.00075
F35 0.00022 0.00008 0.00012
F36 -0.00097 0.00031 0.00051
F37 0.00006 -0.00008 -0.00017
F38 0.00021 0.00074 -0.00010
F39 -0.00017 -0.00055 0.00000
F40 -0.00916 -0.03362 -0.00201
F41 -0.00117 0.00714 -0.01025
F42 0.00069 0.00001 0.00030
F43 -0.00086 -0.00057 0.00082
F44 -0.00049 -0.00068 0.00035
Ti1 0.00042 0.00061 0.00110
Ti2 -0.00030 -0.00018 0.00119
Mn1 0.00110 0.00296 0.00036
Mn2 -0.00011 -0.00030 0.00057
Mn3 -0.00016 0.00069 0.00032
Fe1 -0.00018 -0.00195 0.00083
Fe2 0.00080 0.00112 0.00026
Zr1 0.01327 0.00106 -0.00031
Zr2 -0.02519 -0.02285 -0.01896
Sn1 -0.00171 -0.00231 -0.00110
Sn2 -0.03359 -0.02041 0.03238
Sn3 0.00967 -0.00255 -0.00351

F18 moved by 0.00641 0.01356 0.00000; energy -87831.588021
F1 0.00000 0.00009 0.00001
F2 0.00028 0.00013 0.00001
F3 -0.00038 0.00073 0.00144
F4 -0.00012 -0.00021 -0.00001
F5 0.00169 -0.00085 -0.00073
F6 -0.00012 0.00004 0.00031
F7 -0.00163 0.00054 -0.00003
F8 0.00007 0.00196 -0.00006
F9 -0.00001 -0.00018 0.00005
F10 0.00024 0.00058 -0.00029
F11 0.00400 -0.00087 0.00108
F12 -0.00148 -0.00304 0.01194
F13 0.00011 -0.00032 0.00001
F14 -0.00517 0.00507 0.01338
F15 0.00027 -0.00006 0.00008
F16 0.00650 -0.00303 -0.00323
F17 -0.00018 0.00017 0.00018
F18 -0.08931 -0.14606 0.00566
F19 0.00054 0.00044 -0.00025
F20 0.00196 0.00052 0.00107
F21 -0.00225 -0.00466 0.00040
F22 -0.00103 0.00055 -0.00045
F23 -0.00005 0.00038 -0.00051
F24 -0.00013 0.00014 0.00009
F25 0.00028 0.00165 0.00007
F26 0.00024 -0.00006 -0.00043
F27 -0.00492 0.00105 0.00275
F28 0.00004 0.00018 0.00003
F29 -0.00009 0.00141 -0.00016
F30 -0.00045 0.00381 0.00104
F31 -0.00091 0.00324 -0.00169
F32 0.00127 0.00151 0.00020
F33 0.00439 -0.00490 -0.01212
F34 0.00039 -0.00017 -0.00015
F35 -0.00008 -0.00010 -0.00043
F36 0.00016 -0.00014 -0.00007
F37 0.00008 -0.00008 -0.00019
F38 -0.00181 0.00427 -0.00121
F39 -0.00002 -0.00082 0.00027
F40 0.03397 0.05345 0.00431
F41 -0.00526 -0.00201 -0.00771
F42 -0.00034 -0.00083 0.00083
F43 0.00166 -0.00025 -0.00150
F44 0.00161 0.00112 -0.00090
Ti1 -0.00016 0.00113 -0.00060
Ti2 0.00017 -0.00069 0.00000
Mn1 -0.00092 -0.00477 0.00047
Mn2 0.00024 -0.00008 0.00046
Mn3 -0.00034 0.00051 -0.00054
Fe1 0.00185 -0.00709 -0.00309
Fe2 -0.00114 -0.00600 0.00051
Zr1 -0.00574 0.00143 -0.00071
Zr2 0.02970 0.05673 0.03091
Sn1 0.00194 -0.00644 0.00567
Sn2 0.03426 0.04703 -0.04733
Sn3 -0.00393 0.00384 0.00111

F18 moved by -0.00641 -0.01356 0.00000; energy -87831.587979
F1 -0.00015 -0.00048 0.00002
F2 -0.00011 -0.00027 -0.00062
F3 -0.00024 -0.00020 -0.00170
F4 0.00007 -0.00020 -0.00026
F5 -0.00155 0.00104 -0.00003
F6 -0.00003 -0.00068 0.00008
F7 0.00129 -0.00050 -0.00033
F8 0.00011 -0.00149 0.00022
F9 -0.00009 -0.00027 -0.00040
F10 -0.00001 0.00006 -0.00076
F11 -0.00375 0.00098 -0.00053
F12 0.00150 0.00280 -0.01217
F13 0.00002 0.00001 -0.00036
F14 0.00518 -0.00482 -0.01349
F15 0.00025 -0.00034 -0.00031
F16 -0.00630 0.00210 0.00372
F17 0.00009 0.00052 -0.00027
F18 0.09293 0.15132 -0.00554
F19 -0.00015 -0.00121 0.00026
F20 -0.00168 0.00042 -0.00110
F21 0.00299 0.00509 -0.00031
F22 0.00074 -0.00035 -0.00010
F23 0.00004 -0.00027 0.00059
F24 0.00029 -0.00036 -0.00085
F25 -0.00010 -0.00114 -0.00015
F26 -0.00020 0.00025 -0.00091
F27 0.00564 -0.00073 -0.00267
F28 0.00001 -0.00042 0.00007
F29 0.00017 -0.00164 -0.00014
F30 -0.00016 -0.00381 -0.00121
F31 0.00041 -0.00216 0.00155
F32 -0.00194 -0.00126 -0.00019
F33 -0.00508 0.00499 0.01231
F34 -0.00054 0.00058 0.00029
F35 0.00022 0.00032 -0.00018
F36 -0.00021 0.00078 0.00013
F37 0.00039 -0.00012 -0.00026
F38 0.00134 -0.00416 0.00089
F39 -0.00020 -0.00021 -0.00026
F40 -0.03704 -0.05643 -0.00374
F41 0.00504 0.00108 0.00828
F42 0.00030 0.00071 -0.00019
F43 -0.00123 0.00041 0.00069
F44 -0.00240 -0.00119 0.00085
Ti1 0.00033 0.00052 0.00253
Ti2 -0.00086 0.00050 0.00199
Mn1 0.00149 0.00555 0.00020
Mn2 -0.00010 -0.00051 0.00124
Mn3 0.00003 0.00064 0.00105
Fe1 -0.00100 0.00648 0.00347
Fe2 0.00113 0.00421 0.00009
Zr1 0.00389 -0.00219 0.00057
Zr2 -0.03053 -0.05727 -0.03443
Sn1 -0.00120 0.00635 -0.00626
Sn2 -0.03351 -0.04857 0.05020
Sn3 0.00446 -0.00453 -0.00163

F18 moved by 0.00222 0.00244 0.01463; energy -87831.587827
F1 -0.00019 -0.00017 -0.00005
F2 0.00015 0.00023 0.00281
F3 -0.00062 0.00140 0.00602
F4 0.00004 -0.00027 0.00108
F5 -0.00113 -0.00066 -0.01032
F6 -0.00003 -0.00044 0.00155
F7 -0.00203 0.00072 -0.00092
F8 -0.00051 0.00208 -0.00050
F9 0.00089 -0.00084 0.00693
F10 0.00017 0.00042 0.00361
F11 0.00916 0.00016 -0.00084
F12 -0.00306 -0.00601 0.02287
F13 0.00037 -0.00049 0.00426
F14 -0.00875 0.02953 0.02618
F15 0.00045 0.00011 0.00141
F16 -0.01252 -0.00113 -0.00121
F17 -0.00028 0.00089 0.00143
F18 -0.01084 -0.02643 -0.19514
F19 -0.00067 -0.00123 -0.00107
F20 0.00103 0.00322 -0.00085
F21 0.03329 -0.01078 0.02593
F22 0.00039 -0.00018 -0.00063
F23 -0.00017 -0.00107 0.00193
F24 0.00003 0.00030 0.00409
F25 0.00052 -0.00023 -0.00111
F26 0.00054 -0.00017 0.00073
F27 -0.00884 0.00606 0.00092
F28 -0.00003 -0.00101 0.00121
F29 0.00003 -0.00009 -0.00588
F30 0.00022 0.00928 -0.00100
F31 -0.00143 -0.00403 -0.00102
F32 0.00145 0.00116 -0.00094
F33 -0.02218 -0.00129 0.02106
F34 -0.00105 0.00088 0.00260
F35 -0.00023 -0.00037 0.00298
F36 -0.00026 0.00110 0.00208
F37 -0.00027 -0.00002 0.00115
F38 -0.00043 0.00004 -0.00835
F39 0.00000 0.00021 0.00164
F40 0.00430 0.00776 -0.02655
F41 0.01021 -0.02082 0.01737
F42 -0.00092 -0.00129 0.00885
F43 0.00003 -0.00127 -0.00015
F44 -0.00078 -0.00061 -0.00069
Ti1 -0.00072 0.00127 -0.01055
Ti2 0.00005 -0.00175 -0.01108
Mn1 0.00153 -0.00221 0.00481
Mn2 0.00030 0.00035 -0.00701
Mn3 0.00015 0.00079 -0.00978
Fe1 0.00220 -0.01357 0.00446
Fe2 -0.00005 -0.00135 0.00337
Zr1 -0.00925 0.00145 0.00031
Zr2 0.01872 0.03359 0.04713
Sn1 0.00159 0.00950 0.00418
Sn2 -0.00913 -0.00994 0.05477
Sn3 0.00853 -0.00280 0.00586

F18 moved by -0.00222 -0.00244 -0.01463; energy -87831.587807
F1 0.00004 -0.00021 0.00010
F2 0.00002 -0.00038 -0.00343
F3 0.00000 -0.00086 -0.00632
F4 -0.00009 -0.00014 -0.00136
F5 0.00124 0.00088 0.00963
F6 -0.00012 -0.00020 -0.00117
F7 0.00167 -0.00068 0.00054
F8 0.00071 -0.00166 0.00069
F9 -0.00097 0.00039 -0.00731
F10 0.00005 0.00023 -0.00474
F11 -0.00912 -0.00005 0.00144
F12 0.00316 0.00594 -0.02354
F13 -0.00024 0.00018 -0.00464
F14 0.00851 -0.02837 -0.02551
F15 0.00008 -0.00052 -0.00165
F16 0.01282 0.00020 0.00154
F17 0.00019 -0.00020 -0.00154
F18 0.01457 0.03289 0.19645
F19 0.00107 0.00047 0.00110
F20 -0.00081 -0.00228 0.00077
F21 -0.03162 0.01072 -0.02500
F22 -0.00069 0.00038 0.00009
F23 0.00017 0.00120 -0.00185
F24 0.00013 -0.00053 -0.00487
F25 -0.00033 0.00074 0.00102
F26 -0.00051 0.00037 -0.00208
F27 0.00976 -0.00585 -0.00078
F28 0.00008 0.00077 -0.00112
F29 0.00003 -0.00012 0.00564
F30 -0.00085 -0.00960 0.00089
F31 0.00092 0.00509 0.00085
F32 -0.00211 -0.00091 0.00091
F33 0.02226 0.00162 -0.02150
F34 0.00091 -0.00048 -0.00247
F35 0.00038 0.00060 -0.00361
F36 0.00021 -0.00046 -0.00205
F37 0.00075 -0.00017 -0.00161
F38 0.00005 -0.00012 0.00811
F39 -0.00022 -0.00124 -0.00164
F40 -0.00528 -0.00754 0.02775
F41 -0.01079 0.02066 -0.01736
F42 0.00087 0.00116 -0.00824
F43 0.00042 0.00142 -0.00069
F44 -0.00006 0.00052 0.00071
Ti1 0.00091 0.00036 0.01255
Ti2 -0.00076 0.00159 0.01313
Mn1 -0.00089 0.00308 -0.00430
Mn2 -0.00016 -0.00095 0.00879
Mn3 -0.00045 0.00038 0.01032
Fe1 -0.00141 0.01294 -0.00387
Fe2 0.00011 -0.00042 -0.00268
Zr1 0.00727 -0.00230 -0.00029
Zr2 -0.02116 -0.03713 -0.05407
Sn1 -0.00099 -0.00960 -0.00508
Sn2 0.00827 0.00609 -0.05011
Sn3 -0.00802 0.00210 -0.00660

F19 moved by 0.01500 0.00001 0.00001; energy -87831.588671
F1 -0.00209 -0.00378 0.00117
F2 0.00011 -0.00009 -0.00017
F3 -0.00024 0.00033 -0.00059
F4 -0.00070 -0.00021 -0.00022
F5 -0.00182 0.00132 -0.00158
F6 -0.00008 0.00020 0.00011
F7 -0.00028 0.00012 -0.00005
F8 0.00017 0.00029 0.00005
F9 -0.00007 -0.00018 -0.00017
F10 0.00011 0.00033 -0.00017
F11 0.00900 -0.01160 -0.00031
F12 0.00098 -0.00017 0.00049
F13 0.00092 -0.00032 -0.00384
F14 0.00021 0.00008 -0.00015
F15 0.00021 -0.00017 -0.00007
F16 0.00053 -0.00113 0.00106
F17 -0.00006 0.00056 0.00000
F18 0.00089 0.00054 -0.00084
F19 -0.08411 0.01130 -0.01495
F20 -0.00024 0.00050 -0.00034
F21 0.00031 0.00021 0.00002
F22 0.00504 0.01536 -0.00306
F23 0.00062 0.00015 -0.00001
F24 0.00003 0.00013 -0.00047
F25 0.00010 0.00042 -0.00011
F26 0.00075 0.00007 -0.00074
F27 0.00030 0.00181 -0.00039
F28 0.00004 -0.00022 0.00010
F29 -0.00222 -0.00039 -0.00006
F30 -0.00448 -0.00139 -0.00089
F31 -0.00027 0.00058 -0.00011
F32 -0.00021 0.00009 -0.00009
F33 0.02811 0.01642 0.00417
F34 -0.00124 0.00060 0.00053
F35 0.00006 0.00006 0.00035
F36 -0.00016 0.00031 0.00008
F37 0.00025 -0.00006 -0.00019
F38 0.00050 0.00017 -0.00009
F39 -0.00010 -0.00105 -0.00008
F40 -0.00023 -0.00011 -0.00013
F41 0.00433 -0.00164 -0.00018
F42 0.00001 -0.00010 0.00042
F43 0.00018 -0.00012 -0.00029
F44 0.00718 -0.00831 0.00118
Ti1 -0.00010 0.00088 0.00346
Ti2 -0.00024 -0.00077 0.00088
Mn1 0.03838 -0.03617 0.01026
Mn2 0.00001 -0.00028 -0.00008
Mn3 -0.00019 0.00082 -0.00002
Fe1 -0.00007 -0.00042 0.00020
Fe2 0.00069 -0.00088 0.00000
Zr1 0.00011 -0.00014 -0.00004
Zr2 -0.01011 -0.00007 0.00164
Sn1 -0.00775 -0.00122 -0.00021
Sn2 -0.00023 -0.00021 0.00031
Sn3 0.01712 0.01753 0.00417

F19 moved by -0.01500 -0.00001 -0.00001; energy -87831.588667
F1 0.00201 0.00331 -0.00116
F2 0.00006 -0.00006 -0.00044
F3 -0.00038 0.00020 0.00033
F4 0.00065 -0.00019 -0.00005
F5 0.00196 -0.00108 0.00076
F6 -0.00007 -0.00084 0.00028
F7 -0.00007 -0.00008 -0.00032
F8 0.00001 0.00021 0.00012
F9 -0.00002 -0.00027 -0.00016
F10 0.00012 0.00031 -0.00089
F11 -0.00867 0.01146 0.00084
F12 -0.00096 -0.00008 -0.00063
F13 -0.00078 0.00000 0.00345
F14 -0.00011 0.00031 -0.00005
F15 0.00031 -0.00023 -0.00016
F16 -0.00041 0.00013 -0.00052
F17 -0.00003 0.00013 -0.00009
F18 -0.00060 0.00048 0.00118
F19 0.08406 -0.01135 0.01519
F20 0.00048 0.00046 0.00028
F21 0.00062 0.00017 0.00028
F22 -0.00520 -0.01482 0.00244
F23 -0.00063 -0.00003 0.00008
F24 0.00012 -0.00034 -0.00028
F25 0.00008 0.00007 0.00002
F26 -0.00072 0.00012 -0.00060
F27 0.00044 -0.00150 0.00047
F28 0.00001 -0.00003 0.00001
F29 0.00229 0.00009 -0.00025
F30 0.00383 0.00142 0.00070
F31 -0.00025 0.00047 -0.00004
F32 -0.00046 0.00017 0.00008
F33 -0.02979 -0.01680 -0.00418
F34 0.00110 -0.00017 -0.00037
F35 0.00008 0.00016 -0.00095
F36 0.00011 0.00034 -0.00001
F37 0.00023 -0.00013 -0.00025
F38 -0.00091 -0.00017 -0.00020
F39 -0.00012 0.00001 0.00009
F40 -0.00111 -0.00020 0.00085
F41 -0.00438 0.00084 0.00065
F42 -0.00005 -0.00002 0.00026
F43 0.00024 0.00025 -0.00052
F44 -0.00840 0.00851 -0.00119
Ti1 0.00027 0.00078 -0.00155
Ti2 -0.00046 0.00057 0.00107
Mn1 -0.03682 0.03662 -0.00943
Mn2 0.00013 -0.00029 0.00178
Mn3 -0.00012 0.00034 0.00049
Fe1 0.00088 -0.00020 0.00025
Fe2 -0.00065 -0.00089 0.00064
Zr1 -0.00197 -0.00064 -0.00008
Zr2 0.00988 0.00051 -0.00261
Sn1 0.00844 0.00110 -0.00047
Sn2 0.00190 -0.00072 -0.00055
Sn3 -0.01621 -0.01847 -0.00465

F19 moved by 0.00641 0.01356 0.00000; energy -87831.587646
F1 -0.00218 0.00250 -0.00626
F2 -0.00090 0.00113 -0.00130
F3 -0.00032 0.00022 0.00001
F4 0.00009 -0.00077 -0.00010
F5 0.00051 0.01325 -0.02260
F6 0.00026 -0.00050 -0.00032
F7 0.00124 -0.00015 0.00074
F8 -0.00085 0.00964 0.00016
F9 0.00032 0.00021 -0.00201
F10 0.00003 0.00002 0.00097
F11 -0.02483 0.01446 0.00093
F12 0.00128 0.00353 0.00191
F13 -0.00014 -0.00158 0.00033
F14 -0.00002 -0.00110 -0.00031
F15 0.00085 0.00022 -0.00059
F16 -0.00156 -0.00061 -0.00091
F17 0.00039 0.00091 0.00011
F18 0.00154 0.00085 -0.00126
F19 -0.02303 -0.23309 0.01609
F20 0.00012 -0.00386 -0.00046
F21 0.00189 0.00025 -0.00078
F22 0.01961 0.01996 -0.00417
F23 0.00046 0.00000 -0.00054
F24 0.00111 0.00139 -0.00164
F25 0.00016 0.00328 -0.00105
F26 -0.00022 -0.00012 -0.00067
F27 0.00628 0.00573 -0.00064
F28 -0.00020 -0.00031 -0.00029
F29 -0.00230 0.01013 0.01427
F30 -0.00547 0.03486 0.00185
F31 -0.00023 0.00261 0.00044
F32 -0.00180 0.00005 0.00078
F33 0.04077 0.01323 0.00448
F34 0.00091 0.00681 0.00898
F35 -0.00028 -0.00144 -0.00001
F36 -0.00067 -0.00087 -0.00087
F37 0.00042 0.00040 -0.00026
F38 0.00018 0.00021 0.00165
F39 -0.00045 -0.00070 0.00020
F40 -0.00122 0.00267 0.00090
F41 0.00189 -0.00548 0.00040
F42 -0.00003 0.00014 -0.00060
F43 -0.00066 0.00067 -0.00073
F44 -0.01028 -0.00333 0.00042
Ti1 0.00043 0.00357 0.00049
Ti2 -0.00277 -0.00299 0.00333
Mn1 -0.00158 0.11464 -0.01756
Mn2 -0.00016 0.00118 0.00031
Mn3 0.00087 -0.00100 0.00166
Fe1 0.00021 -0.00133 -0.00139
Fe2 0.00115 0.00150 -0.00811
Zr1 0.00096 0.00170 0.01189
Zr2 -0.00687 -0.02285 -0.00462
Sn1 -0.00506 -0.00013 -0.00045
Sn2 0.00111 -0.00280 0.00181
Sn3 0.00900 0.01306 0.00542

F19 moved by -0.00641 -0.01356 0.00000; energy -87831.587665
F1 0.00198 -0.00312 0.00614
F2 0.00107 -0.00127 0.00069
F3 -0.00030 0.00030 -0.00025
F4 -0.00014 0.00036 -0.00017
F5 -0.00037 -0.01338 0.02252
F6 -0.00040 -0.00017 0.00072
F7 -0.00158 0.00018 -0.00110
F8 0.00107 -0.00924 0.00002
F9 -0.00042 -0.00066 0.00169
F10 0.00019 0.00062 -0.00203
F11 0.02550 -0.01445 -0.00040
F12 -0.00127 -0.00378 -0.00214
F13 0.00024 0.00128 -0.00057
F14 0.00011 0.00150 0.00010
F15 -0.00033 -0.00062 0.00036
F16 0.00167 -0.00035 0.00141
F17 -0.00049 -0.00022 -0.00021
F18 -0.00126 0.00019 0.00161
F19 0.02795 0.22793 -0.01324
F20 0.00011 0.00485 0.00035
F21 -0.00097 0.00013 0.00108
F22 -0.01918 -0.01889 0.00339
F23 -0.00045 0.00009 0.00059
F24 -0.00096 -0.00161 0.00085
F25 0.00002 -0.00283 0.00099
F26 0.00025 0.00031 -0.00066
F27 -0.00557 -0.00541 0.00072
F28 0.00024 0.00005 0.00039
F29 0.00227 -0.01020 -0.01423
F30 0.00459 -0.03421 -0.00211
F31 -0.00029 -0.00158 -0.00059
F32 0.00113 0.00020 -0.00079
F33 -0.04252 -0.01308 -0.00447
F34 -0.00106 -0.00647 -0.00910
F35 0.00042 0.00166 -0.00058
F36 0.00063 0.00155 0.00095
F37 0.00006 -0.00060 -0.00019
F38 -0.00059 -0.00023 -0.00193
F39 0.00023 -0.00029 -0.00018
F40 -0.00011 -0.00296 -0.00015
F41 -0.00214 0.00472 0.00009
F42 -0.00001 -0.00026 0.00127
F43 0.00108 -0.00053 -0.00007
F44 0.00949 0.00300 -0.00038
Ti1 -0.00026 -0.00192 0.00133
Ti2 0.00209 0.00282 -0.00134
Mn1 -0.00037 -0.10313 0.01642
Mn2 0.00031 -0.00177 0.00137
Mn3 -0.00118 0.00215 -0.00117
Fe1 0.00061 0.00075 0.00185
Fe2 -0.00111 -0.00320 0.00874
Zr1 -0.00288 -0.00258 -0.01211
Zr2 0.00668 0.02307 0.00372
Sn1 0.00566 0.00021 -0.00022
Sn2 0.00059 0.00183 -0.00204
Sn3 -0.01010 -0.02077 -0.00700

F19 moved by 0.00222 0.00244 0.01463; energy -87831.588859
F1 0.00314 -0.01605 0.00598
F2 -0.00010 0.00017 -0.00009
F3 -0.00042 0.00011 0.00176
F4 0.00040 -0.00033 0.00034
F5 -0.00120 -0.00631 0.00053
F6 -0.00007 -0.00088 0.00045
F7 0.00052 0.00019 0.00035
F8 -0.00028 0.00226 -0.00047
F9 -0.00017 -0.00035 0.00120
F10 0.00006 0.00036 0.00152
F11 -0.00359 0.00201 -0.00230
F12 0.00033 0.00052 -0.00028
F13 -0.00171 -0.00037 0.00466
F14 0.00014 0.00008 0.00009
F15 0.00028 -0.00018 0.00008
F16 0.00088 -0.00127 0.00101
F17 0.00009 0.00057 0.00031
F18 0.00039 0.00033 -0.00121
F19 -0.02517 -0.01776 -0.05350
F20 -0.00004 0.00002 0.00246
F21 0.00008 0.00007 0.00026
F22 0.00177 0.00204 -0.00334
F23 0.00002 0.00000 -0.00044
F24 0.00034 0.00022 -0.00004
F25 0.00008 0.00014 0.00018
F26 -0.00055 0.00004 -0.00033
F27 0.00120 0.00144 -0.00095
F28 0.00004 -0.00038 0.00027
F29 -0.00204 0.01369 0.00471
F30 -0.00184 0.00356 -0.00449
F31 -0.00026 0.00128 0.00027
F32 -0.00105 0.00024 0.00043
F33 0.01498 0.00668 -0.00257
F34 0.00067 0.00477 0.00263
F35 0.00018 -0.00025 0.00052
F36 0.00025 0.00038 0.00081
F37 0.00028 0.00005 0.00010
F38 0.00004 0.00014 -0.00062
F39 -0.00025 -0.00002 0.00042
F40 -0.00063 0.00046 -0.00075
F41 0.00079 -0.00164 -0.00038
F42 -0.00002 -0.00006 0.00152
F43 0.00030 -0.00015 -0.00005
F44 -0.00212 -0.00049 -0.00145
Ti1 0.00088 0.00159 -0.00381
Ti2 -0.00082 -0.00052 -0.00097
Mn1 0.01067 -0.00626 0.03725
Mn2 -0.00027 0.00001 -0.00164
Mn3 0.00010 0.00015 -0.00113
Fe1 0.00015 -0.00047 -0.00124
Fe2 0.00047 -0.00258 -0.00510
Zr1 -0.00095 0.00196 -0.00315
Zr2 -0.00270 -0.00305 0.00242
Sn1 -0.00078 -0.00037 0.00220
Sn2 0.00016 -0.00045 -0.00056
Sn3 0.00736 0.01463 0.01612

F19 moved by -0.00222 -0.00244 -0.01463; energy -87831.588864
F1 -0.00338 0.01607 -0.00633
F2 0.00027 -0.00031 -0.00051
F3 -0.00020 0.00042 -0.00203
F4 -0.00046 -0.00007 -0.00061
F5 0.00131 0.00641 -0.00127
F6 -0.00008 0.00025 -0.00005
F7 -0.00085 -0.00014 -0.00072
F8 0.00048 -0.00182 0.00064
F9 0.00007 -0.00010 -0.00151
F10 0.00017 0.00028 -0.00258
F11 0.00384 -0.00187 0.00287
F12 -0.00030 -0.00077 0.00016
F13 0.00191 0.00006 -0.00512
F14 -0.00004 0.00031 -0.00030
F15 0.00024 -0.00022 -0.00031
F16 -0.00075 0.00027 -0.00047
F17 -0.00019 0.00011 -0.00040
F18 -0.00010 0.00069 0.00152
F19 0.02537 0.01796 0.05266
F20 0.00027 0.00095 -0.00245
F21 0.00085 0.00031 0.00003
F22 -0.00210 -0.00194 0.00277
F23 -0.00003 0.00011 0.00053
F24 -0.00019 -0.00044 -0.00070
F25 0.00011 0.00034 -0.00026
F26 0.00059 0.00015 -0.00101
F27 -0.00049 -0.00114 0.00103
F28 0.00001 0.00013 -0.00016
F29 0.00205 -0.01347 -0.00480
F30 0.00118 -0.00363 0.00429
F31 -0.00025 -0.00022 -0.00042
F32 0.00038 0.00002 -0.00044
F33 -0.01577 -0.00646 0.00290
F34 -0.00084 -0.00448 -0.00256
F35 -0.00004 0.00048 -0.00112
F36 -0.00030 0.00027 -0.00074
F37 0.00019 -0.00025 -0.00055
F38 -0.00044 -0.00015 0.00030
F39 0.00003 -0.00101 -0.00041
F40 -0.00070 -0.00077 0.00145
F41 -0.00097 0.00087 0.00087
F42 -0.00002 -0.00006 -0.00083
F43 0.00012 0.00028 -0.00075
F44 0.00134 0.00035 0.00146
Ti1 -0.00072 0.00005 0.00575
Ti2 0.00014 0.00033 0.00290
Mn1 -0.00964 0.00583 -0.03592
Mn2 0.00041 -0.00059 0.00333
Mn3 -0.00041 0.00101 0.00160
Fe1 0.00066 -0.00014 0.00172
Fe2 -0.00043 0.00079 0.00571
Zr1 -0.00092 -0.00271 0.00301
Zr2 0.00242 0.00346 -0.00335
Sn1 0.00145 0.00029 -0.00289
Sn2 0.00150 -0.00048 0.00035
Sn3 -0.00680 -0.01564 -0.01632

F20 moved by 0.01500 0.00001 0.00001; energy -87831.588780
F1 -0.00012 -0.00020 0.00011
F2 0.00011 -0.00009 -0.00027
F3 0.00036 0.00009 -0.00037
F4 0.00004 -0.00009 -0.00001
F5 -0.00240 -0.00040 -0.00255
F6 -0.00005 -0.00071 0.00030
F7 0.00960 0.00672 0.00177
F8 0.00014 0.00000 0.00011
F9 -0.00172 -0.00056 0.00290
F10 -0.00209 -0.00051 -0.00230
F11 0.00026 -0.00003 0.00011
F12 0.00003 -0.00013 0.00020
F13 0.00010 -0.00017 -0.00010
F14 0.00274 0.00071 -0.00013
F15 -0.00028 -0.00015 -0.00002
F16 0.01389 -0.00781 -0.00010
F17 -0.00037 0.00082 0.00017
F18 0.00219 0.00154 0.00061
F19 -0.00017 -0.00021 -0.00013
F20 -0.06931 0.00889 -0.02614
F21 0.00709 0.01377 -0.00272
F22 -0.00027 0.00010 -0.00025
F23 0.00007 0.00001 0.00016
F24 0.00005 -0.00015 0.00012
F25 0.00001 -0.00413 -0.00111
F26 0.00030 0.00005 -0.00078
F27 0.00017 0.00026 0.00007
F28 0.00004 -0.00050 -0.00002
F29 -0.00236 0.00215 -0.00246
F30 -0.00036 -0.00003 -0.00016
F31 0.00035 0.00092 -0.00011
F32 0.00892 -0.01159 -0.00150
F33 -0.00049 0.00039 0.00031
F34 -0.00013 0.00025 0.00020
F35 0.00006 0.00015 -0.00045
F36 0.00823 -0.00819 0.01670
F37 0.00039 -0.00037 0.00032
F38 0.00056 -0.00015 -0.00019
F39 0.00008 -0.00035 0.00003
F40 0.00014 -0.00058 -0.00034
F41 0.00012 -0.00040 0.00031
F42 0.00075 -0.00003 -0.00015
F43 0.00094 -0.00115 -0.00018
F44 -0.00048 -0.00023 0.00035
Ti1 -0.00070 0.00094 0.00096
Ti2 0.00065 0.00001 -0.00117
Mn1 0.00158 0.00079 0.00002
Mn2 0.00054 -0.00060 0.00183
Mn3 -0.00069 0.00078 0.00028
Fe1 -0.01014 0.00178 0.00112
Fe2 0.01507 0.02371 0.00560
Zr1 0.02682 -0.02375 0.01217
Zr2 -0.00129 -0.00045 -0.00118
Sn1 -0.00061 0.00025 -0.00089
Sn2 -0.00962 -0.00063 -0.00096
Sn3 0.00126 -0.00080 -0.00016

F20 moved by -0.01500 -0.00001 -0.00001; energy -87831.588774
F1 -0.00003 -0.00018 -0.00007
F2 0.00006 -0.00005 -0.00034
F3 -0.00098 0.00044 0.00012
F4 -0.00010 -0.00032 -0.00026
F5 0.00252 0.00068 0.00184
F6 -0.00009 0.00008 0.00009
F7 -0.00977 -0.00646 -0.00208
F8 0.00005 0.00045 0.00007
F9 0.00164 0.00012 -0.00323
F10 0.00233 0.00111 0.00113
F11 -0.00004 0.00014 0.00044
F12 -0.00001 -0.00011 -0.00033
F13 0.00003 -0.00014 -0.00024
F14 -0.00268 -0.00032 -0.00007
F15 0.00080 -0.00025 -0.00020
F16 -0.01338 0.00654 0.00060
F17 0.00028 -0.00013 -0.00027
F18 -0.00192 -0.00055 -0.00031
F19 0.00055 -0.00055 0.00014
F20 0.07008 -0.00665 0.02567
F21 -0.00624 -0.01371 0.00310
F22 -0.00003 0.00009 -0.00030
F23 -0.00007 0.00010 -0.00008
F24 0.00010 -0.00006 -0.00087
F25 0.00018 0.00465 0.00103
F26 -0.00025 0.00014 -0.00056
F27 0.00056 0.00005 0.00001
F28 0.00001 0.00024 0.00012
F29 0.00239 -0.00243 0.00225
F30 -0.00026 -0.00003 0.00001
F31 -0.00087 0.00006 -0.00004
F32 -0.00967 0.01214 0.00152
F33 -0.00019 -0.00018 -0.00009
F34 -0.00002 0.00015 -0.00006
F35 0.00008 0.00007 -0.00017
F36 -0.00821 0.00868 -0.01624
F37 0.00008 0.00017 -0.00077
F38 -0.00097 0.00014 -0.00014
F39 -0.00030 -0.00067 -0.00002
F40 -0.00147 0.00025 0.00105
F41 -0.00031 -0.00036 0.00017
F42 -0.00079 -0.00010 0.00084
F43 -0.00061 0.00128 -0.00061
F44 -0.00032 0.00015 -0.00037
Ti1 0.00087 0.00070 0.00094
Ti2 -0.00134 -0.00020 0.00313
Mn1 -0.00098 -0.00002 0.00058
Mn2 -0.00039 0.00001 -0.00010
Mn3 0.00038 0.00039 0.00020
Fe1 0.01099 -0.00244 -0.00066
Fe2 -0.01560 -0.02615 -0.00513
Zr1 -0.02900 0.02261 -0.01224
Zr2 0.00102 0.00082 0.00023
Sn1 0.00129 -0.00034 0.00021
Sn2 0.01130 -0.00021 0.00067
Sn3 -0.00075 0.00009 -0.00037

F20 moved by 0.00641 0.01356 0.00000; energy -87831.587820
F1 -0.00017 -0.00067 -0.00322
F2 0.00000 0.00016 -0.00082
F3 -0.00026 0.00047 0.00226
F4 0.00075 -0.00050 0.00027
F5 -0.00155 0.01320 0.01924
F6 -0.00006 0.00179 -0.00035
F7 0.02512 0.00651 0.00290
F8 -0.00018 0.00297 0.00056
F9 0.00224 0.00177 -0.01232
F10 -0.00114 0.00229 0.02102
F11 -0.00155 0.00007 0.00117
F12 0.00003 -0.00012 0.00055
F13 0.00014 -0.00026 -0.00009
F14 0.00073 -0.00641 -0.00016
F15 0.00178 -0.00009 -0.00097
F16 -0.00791 -0.00299 0.00288
F17 0.00021 -0.00220 -0.00052
F18 0.00149 0.00081 0.00287
F19 0.00006 -0.00470 0.00027
F20 -0.02350 -0.20905 -0.00852
F21 0.02860 0.02181 -0.00379
F22 0.00181 0.00016 -0.00101
F23 -0.00010 0.00028 -0.00008
F24 0.00009 0.00031 -0.00227
F25 0.00200 0.01650 0.00176
F26 -0.00081 -0.00003 -0.00016
F27 0.00207 0.00114 0.00074
F28 -0.00011 0.00276 0.00044
F29 0.00246 0.01247 -0.02778
F30 -0.00039 0.00240 -0.00057
F31 0.00109 0.02331 0.00050
F32 -0.02213 0.00782 0.00096
F33 0.00024 -0.00054 0.00113
F34 -0.00007 -0.00008 0.00037
F35 0.00011 -0.00022 0.00145
F36 -0.00870 -0.01076 -0.00798
F37 -0.00089 0.00012 -0.00121
F38 -0.00011 0.00001 -0.00204
F39 -0.00019 -0.00202 -0.00019
F40 -0.00130 0.00237 0.00079
F41 0.00005 -0.00194 0.00056
F42 -0.00001 0.00056 -0.00213
F43 -0.01547 0.00471 -0.00040
F44 -0.00217 -0.00024 -0.00043
Ti1 0.00024 0.00122 -0.00030
Ti2 -0.00055 -0.00009 0.01022
Mn1 0.00149 0.00448 0.01292
Mn2 -0.00098 0.00082 -0.00714
Mn3 0.00013 -0.00104 0.00254
Fe1 -0.00081 -0.00282 -0.00102
Fe2 0.01471 0.09019 0.01648
Zr1 0.00488 0.03375 -0.00548
Zr2 -0.00126 -0.00226 -0.00398
Sn1 0.00018 -0.00063 0.00121
Sn2 -0.00079 -0.00851 -0.00060
Sn3 0.00042 0.00092 -0.01058

F20 moved by -0.00641 -0.01356 0.00000; energy -87831.587839
F1 0.00002 0.00027 0.00319
F2 0.00017 -0.00031 0.00022
F3 -0.00036 0.00005 -0.00250
F4 -0.00080 0.00009 -0.00054
F5 0.00178 -0.01326 -0.02039
F6 -0.00008 -0.00243 0.00075
F7 -0.02491 -0.00634 -0.00320
F8 0.00037 -0.00253 -0.00039
F9 -0.00235 -0.00221 0.01209
F10 0.00130 -0.00173 -0.02187
F11 0.00178 0.00004 -0.00061
F12 -0.00001 -0.00011 -0.00067
F13 -0.00001 -0.00005 -0.00025
F14 -0.00061 0.00676 -0.00005
F15 -0.00125 -0.00031 0.00075
F16 0.00785 0.00219 -0.00242
F17 -0.00030 0.00289 0.00041
F18 -0.00119 0.00025 -0.00254
F19 0.00032 0.00389 -0.00020
F20 0.02168 0.20344 0.00514
F21 -0.02843 -0.02216 0.00433
F22 -0.00209 0.00003 0.00046
F23 0.00009 -0.00017 0.00017
F24 0.00007 -0.00052 0.00153
F25 -0.00182 -0.01598 -0.00185
F26 0.00085 0.00022 -0.00118
F27 -0.00135 -0.00082 -0.00066
F28 0.00016 -0.00301 -0.00033
F29 -0.00236 -0.01242 0.02688
F30 -0.00024 -0.00244 0.00042
F31 -0.00158 -0.02210 -0.00066
F32 0.02120 -0.00764 -0.00099
F33 -0.00092 0.00077 -0.00089
F34 -0.00008 0.00049 -0.00022
F35 0.00003 0.00044 -0.00203
F36 0.00847 0.01180 0.00783
F37 0.00137 -0.00031 0.00075
F38 -0.00029 -0.00003 0.00171
F39 -0.00003 0.00099 0.00020
F40 -0.00004 -0.00265 -0.00010
F41 -0.00024 0.00117 -0.00006
F42 -0.00004 -0.00066 0.00285
F43 0.01614 -0.00461 -0.00041
F44 0.00134 0.00014 0.00044
Ti1 -0.00008 0.00045 0.00220
Ti2 -0.00016 -0.00014 -0.00829
Mn1 -0.00083 -0.00353 -0.01226
Mn2 0.00112 -0.00138 0.00882
Mn3 -0.00043 0.00218 -0.00208
Fe1 0.00149 0.00232 0.00150
Fe2 -0.01348 -0.08082 -0.01330
Zr1 -0.00537 -0.03897 0.00670
Zr2 0.00097 0.00256 0.00297
Sn1 0.00048 0.00058 -0.00192
Sn2 0.00256 0.00731 0.00049
Sn3 0.00010 -0.00172 0.01002

F20 moved by 0.00222 0.00244 0.01463; energy -87831.588688
F1 -0.00011 -0.00030 0.00105
F2 0.00007 -0.00009 0.00069
F3 -0.00029 0.00024 0.00010
F4 0.00090 -0.00008 0.00049
F5 -0.00198 0.01354 0.00695
F6 -0.00010 -0.00039 0.00055
F7 0.00681 0.00229 -0.00166
F8 0.00004 0.00123 0.00059
F9 0.00003 -0.00103 -0.00065
F10 0.00018 0.00782 0.01402
F11 -0.00087 0.00024 0.00080
F12 0.00000 -0.00020 0.00132
F13 -0.00006 -0.00016 0.00145
F14 0.00030 -0.00113 -0.00110
F15 0.00018 -0.00029 0.00017
F16 -0.00308 0.00125 -0.00290
F17 -0.00011 -0.00072 0.00082
F18 0.00132 0.00142 -0.00037
F19 -0.00014 -0.00143 0.00255
F20 -0.03447 -0.03187 -0.07315
F21 0.00079 0.00119 -0.00395
F22 -0.00096 -0.00003 0.00006
F23 0.00001 0.00010 0.00097
F24 0.00014 -0.00018 0.00125
F25 -0.00031 -0.00082 -0.00098
F26 -0.00074 0.00016 -0.00015
F27 0.00107 0.00045 0.00050
F28 0.00005 0.00093 0.00067
F29 -0.00223 -0.00984 0.00315
F30 -0.00015 -0.00089 0.00025
F31 0.00004 0.00488 -0.00045
F32 -0.00380 0.00064 -0.00331
F33 0.00043 0.00033 0.00101
F34 -0.00006 0.00033 0.00127
F35 0.00030 0.00021 0.00188
F36 0.01705 -0.01453 0.01543
F37 0.00001 -0.00040 0.00049
F38 -0.00008 -0.00027 -0.00202
F39 -0.00003 -0.00053 0.00037
F40 -0.00064 0.00023 -0.00087
F41 -0.00011 -0.00082 0.00054
F42 0.00031 0.00000 0.00032
F43 0.00118 0.00022 -0.00106
F44 0.00029 -0.00033 0.00050
Ti1 -0.00003 0.00058 -0.00206
Ti2 0.00041 0.00160 -0.00264
Mn1 0.00052 0.00387 -0.00522
Mn2 -0.00043 -0.00073 -0.00673
Mn3 -0.00049 0.00033 -0.00171
Fe1 -0.00140 0.00062 0.00303
Fe2 0.00825 0.04752 0.02307
Zr1 0.01265 -0.01876 0.03031
Zr2 -0.00087 -0.00012 -0.00227
Sn1 -0.00018 0.00011 -0.00156
Sn2 0.00010 -0.00332 0.00595
Sn3 0.00026 -0.00309 -0.00782

F20 moved by -0.00222 -0.00244 -0.01463; energy -87831.588684
F1 -0.00004 -0.00008 -0.00102
F2 0.00010 -0.00006 -0.00130
F3 -0.00033 0.00029 -0.00039
F4 -0.00094 -0.00033 -0.00076
F5 0.00219 -0.01374 -0.00786
F6 -0.00005 -0.00024 -0.00016
F7 -0.00714 -0.00225 0.00126
F8 0.00016 -0.00079 -0.00042
F9 -0.00011 0.00058 0.00025
F10 0.00004 -0.00690 -0.01471
F11 0.00111 -0.00014 -0.00025
F12 0.00003 -0.00003 -0.00145
F13 0.00020 -0.00015 -0.00181
F14 -0.00021 0.00152 0.00089
F15 0.00035 -0.00011 -0.00040
F16 0.00309 -0.00221 0.00346
F17 0.00002 0.00140 -0.00092
F18 -0.00106 -0.00041 0.00072
F19 0.00055 0.00069 -0.00262
F20 0.03407 0.03201 0.07360
F21 0.00027 -0.00070 0.00425
F22 0.00068 0.00022 -0.00061
F23 -0.00002 0.00002 -0.00089
F24 0.00002 -0.00004 -0.00202
F25 0.00051 0.00138 0.00092
F26 0.00077 0.00003 -0.00119
F27 -0.00036 -0.00015 -0.00043
F28 0.00000 -0.00116 -0.00057
F29 0.00235 0.00976 -0.00341
F30 -0.00047 0.00086 -0.00039
F31 -0.00056 -0.00383 0.00031
F32 0.00319 -0.00044 0.00329
F33 -0.00113 -0.00013 -0.00079
F34 -0.00009 0.00007 -0.00114
F35 -0.00016 0.00001 -0.00248
F36 -0.01651 0.01478 -0.01490
F37 0.00045 0.00021 -0.00094
F38 -0.00033 0.00027 0.00174
F39 -0.00019 -0.00051 -0.00037
F40 -0.00070 -0.00053 0.00161
F41 -0.00007 0.00005 -0.00005
F42 -0.00034 -0.00012 0.00033
F43 -0.00084 -0.00007 0.00026
F44 -0.00111 0.00025 -0.00052
Ti1 0.00020 0.00106 0.00401
Ti2 -0.00110 -0.00177 0.00466
Mn1 0.00009 -0.00316 0.00587
Mn2 0.00057 0.00016 0.00839
Mn3 0.00017 0.00082 0.00222
Fe1 0.00222 -0.00125 -0.00257
Fe2 -0.00823 -0.04826 -0.02307
Zr1 -0.01462 0.01798 -0.03095
Zr2 0.00061 0.00048 0.00125
Sn1 0.00087 -0.00020 0.00085
Sn2 0.00159 0.00240 -0.00621
Sn3 0.00024 0.00243 0.00735

F21 moved by 0.01500 0.00001 0.00001; energy -87831.587689
F1 -0.00021 -0.00007 0.00023
F2 0.00019 0.00008 -0.00245
F3 -0.00013 -0.00161 -0.00079
F4 0.00023 -0.00006 0.00012
F5 0.00435 -0.00095 -0.02063
F6 -0.00001 -0.00315 0.00126
F7 0.00011 0.00095 -0.00013
F8 0.00025 -0.00101 -0.00041
F9 0.00834 -0.00696 0.02968
F10 0.00016 0.00257 -0.00086
F11 0.00397 -0.00028 -0.00009
F12 -0.00019 -0.00028 0.00275
F13 0.00016 -0.00046 0.00030
F14 0.01057 -0.02586 -0.00065
F15 -0.00406 0.00000 0.00050
F16 0.01713 0.00227 -0.00610
F17 -0.00043 0.00171 0.00115
F18 0.01081 -0.00729 0.03301
F19 0.00003 0.00128 -0.00064
F20 0.00671 0.02912 -0.00557
F21 -0.21449 -0.00147 -0.01477
F22 -0.00008 0.00000 -0.00018
F23 0.00021 -0.00016 0.00036
F24 0.00021 -0.00051 0.00282
F25 0.00639 -0.02310 -0.00203
F26 0.00008 0.00001 -0.00059
F27 -0.00274 0.00046 0.00032
F28 0.00016 0.00125 -0.00043
F29 0.00012 0.00143 -0.00039
F30 -0.00064 0.00195 0.00037
F31 0.01217 0.03567 -0.00119
F32 0.00008 -0.00010 0.00003
F33 -0.00357 0.00045 0.00124
F34 -0.00006 0.00032 0.00039
F35 0.00000 0.00029 0.00007
F36 0.00669 0.01088 0.01053
F37 0.00415 -0.00010 0.00080
F38 0.00005 -0.00139 -0.00049
F39 0.00024 -0.00241 -0.00061
F40 0.00289 0.00125 0.00483
F41 0.00085 -0.00244 0.00186
F42 0.01602 0.00124 -0.03093
F43 0.02087 -0.00808 0.00106
F44 -0.00071 -0.00016 0.00005
Ti1 -0.00073 0.00448 0.00054
Ti2 0.00027 -0.00041 -0.01475
Mn1 0.00140 -0.00201 0.00051
Mn2 0.00051 -0.00307 -0.00014
Mn3 -0.00135 -0.00074 0.01150
Fe1 -0.00144 0.01925 -0.00108
Fe2 -0.00291 -0.02378 -0.00223
Zr1 0.03584 0.00107 -0.00089
Zr2 -0.00210 -0.00410 -0.01553
Sn1 -0.00004 0.00285 -0.00097
Sn2 0.06121 0.00183 0.01152
Sn3 0.00240 -0.00070 0.00769

F21 moved by -0.01500 -0.00001 -0.00001; energy -87831.587650
F1 0.00006 -0.00031 -0.00019
F2 -0.00003 -0.00022 0.00187
F3 -0.00049 0.00214 0.00052
F4 -0.00028 -0.00034 -0.00038
F5 -0.00425 0.00112 0.01950
F6 -0.00014 0.00249 -0.00085
F7 -0.00045 -0.00088 -0.00025
F8 -0.00006 0.00145 0.00059
F9 -0.00852 0.00634 -0.02944
F10 0.00005 -0.00192 -0.00020
F11 -0.00372 0.00038 0.00063
F12 0.00021 0.00004 -0.00285
F13 -0.00003 0.00014 -0.00064
F14 -0.01046 0.02662 0.00049
F15 0.00455 -0.00040 -0.00074
F16 -0.01667 -0.00318 0.00644
F17 0.00032 -0.00101 -0.00123
F18 -0.01025 0.00846 -0.03296
F19 0.00035 -0.00203 0.00065
F20 -0.00660 -0.02769 0.00540
F21 0.22040 0.00193 0.01629
F22 -0.00022 0.00020 -0.00037
F23 -0.00021 0.00027 -0.00027
F24 -0.00007 0.00029 -0.00354
F25 -0.00625 0.02322 0.00188
F26 -0.00004 0.00018 -0.00075
F27 0.00345 -0.00016 -0.00022
F28 -0.00010 -0.00151 0.00053
F29 -0.00005 -0.00165 0.00008
F30 0.00002 -0.00200 -0.00051
F31 -0.01257 -0.03502 0.00107
F32 -0.00075 0.00034 -0.00004
F33 0.00288 -0.00024 -0.00101
F34 -0.00010 0.00009 -0.00024
F35 0.00014 -0.00007 -0.00067
F36 -0.00665 -0.00990 -0.01013
F37 -0.00368 -0.00010 -0.00123
F38 -0.00046 0.00138 0.00017
F39 -0.00045 0.00138 0.00062
F40 -0.00419 -0.00159 -0.00422
F41 -0.00103 0.00165 -0.00136
F42 -0.01620 -0.00137 0.03225
F43 -0.02005 0.00797 -0.00181
F44 -0.00010 0.00006 -0.00005
Ti1 0.00088 -0.00282 0.00138
Ti2 -0.00086 0.00022 0.01661
Mn1 -0.00077 0.00279 0.00011
Mn2 -0.00035 0.00247 0.00184
Mn3 0.00098 0.00191 -0.01104
Fe1 0.00224 -0.01981 0.00155
Fe2 0.00295 0.02189 0.00288
Zr1 -0.02957 -0.00153 0.00089
Zr2 0.00173 0.00443 0.01446
Sn1 0.00071 -0.00292 0.00026
Sn2 -0.07348 -0.00323 -0.01360
Sn3 -0.00182 -0.00001 -0.00822

F21 moved by 0.00641 0.01356 0.00000; energy -87831.588618
F1 -0.00012 -0.00011 0.00015
F2 0.00013 0.00000 -0.00121
F3 -0.00041 0.00020 -0.00038
F4 -0.00004 -0.00002 -0.00007
F5 0.00129 -0.00196 -0.00875
F6 -0.00009 -0.00137 0.00063
F7 -0.00046 0.00194 -0.00008
F8 0.00013 -0.00020 -0.00006
F9 0.00008 -0.00552 0.00834
F10 0.00051 0.00230 -0.00091
F11 0.00172 -0.00019 0.00021
F12 -0.00001 -0.00010 0.00102
F13 0.00008 -0.00025 0.00004
F14 -0.00493 -0.00044 -0.00038
F15 -0.00149 -0.00028 0.00016
F16 0.00709 0.00006 -0.00236
F17 -0.00011 0.00061 0.00063
F18 -0.00086 -0.00509 0.00565
F19 0.00015 0.00037 -0.00039
F20 0.01570 0.02916 -0.00621
F21 -0.09341 -0.05680 0.00737
F22 -0.00011 0.00013 -0.00023
F23 0.00008 0.00002 0.00016
F24 0.00009 -0.00025 0.00083
F25 -0.00603 0.00015 -0.00020
F26 0.00002 0.00017 -0.00058
F27 -0.00089 -0.00009 0.00055
F28 0.00017 0.00053 -0.00033
F29 0.00024 0.00133 -0.00017
F30 -0.00045 0.00090 0.00022
F31 0.01956 0.03660 -0.00124
F32 0.00001 0.00145 0.00001
F33 -0.00155 0.00004 0.00044
F34 -0.00007 0.00020 0.00024
F35 0.00005 0.00021 -0.00016
F36 0.00352 0.00402 0.00412
F37 0.00174 -0.00019 0.00015
F38 -0.00021 -0.00009 -0.00032
F39 -0.00003 -0.00129 -0.00015
F40 0.00132 -0.00048 0.00378
F41 0.00024 -0.00105 0.00071
F42 0.00705 -0.00202 -0.01345
F43 0.01175 -0.00526 0.00058
F44 -0.00048 0.00000 -0.00004
Ti1 0.00012 0.00174 0.00060
Ti2 -0.00020 0.00055 -0.00518
Mn1 0.00057 -0.00119 0.00045
Mn2 0.00002 -0.00204 0.00037
Mn3 -0.00065 0.00041 0.00505
Fe1 0.00125 -0.00122 0.00081
Fe2 -0.00371 -0.02337 -0.00271
Zr1 0.01293 0.01349 0.00045
Zr2 -0.00089 0.00023 -0.00679
Sn1 0.00032 0.00053 -0.00057
Sn2 0.02796 0.01323 0.00626
Sn3 0.00126 0.00028 0.00289

F21 moved by -0.00641 -0.01356 0.00000; energy -87831.588604
F1 -0.00003 -0.00027 -0.00012
F2 0.00004 -0.00014 0.00061
F3 -0.00021 0.00032 0.00011
F4 0.00000 -0.00038 -0.00019
F5 -0.00122 0.00212 0.00799
F6 -0.00006 0.00074 -0.00024
F7 0.00022 -0.00189 -0.00028
F8 0.00006 0.00065 0.00023
F9 -0.00034 0.00504 -0.00880
F10 -0.00029 -0.00167 -0.00009
F11 -0.00149 0.00030 0.00034
F12 0.00004 -0.00014 -0.00113
F13 0.00005 -0.00006 -0.00039
F14 0.00503 0.00073 0.00018
F15 0.00202 -0.00012 -0.00039
F16 -0.00692 -0.00103 0.00287
F17 0.00001 0.00006 -0.00072
F18 0.00136 0.00608 -0.00506
F19 0.00024 -0.00114 0.00040
F20 -0.01482 -0.02734 0.00587
F21 0.09519 0.05725 -0.00679
F22 -0.00017 0.00006 -0.00033
F23 -0.00009 0.00010 -0.00007
F24 0.00006 0.00004 -0.00158
F25 0.00619 0.00040 0.00011
F26 0.00002 0.00002 -0.00076
F27 0.00161 0.00040 -0.00047
F28 -0.00012 -0.00076 0.00044
F29 -0.00018 -0.00155 -0.00021
F30 -0.00017 -0.00094 -0.00037
F31 -0.02087 -0.03676 0.00117
F32 -0.00077 -0.00120 -0.00003
F33 0.00086 0.00017 -0.00021
F34 -0.00008 0.00020 -0.00010
F35 0.00008 0.00001 -0.00044
F36 -0.00352 -0.00335 -0.00403
F37 -0.00128 0.00000 -0.00060
F38 -0.00020 0.00008 0.00001
F39 -0.00019 0.00025 0.00016
F40 -0.00266 0.00019 -0.00313
F41 -0.00042 0.00027 -0.00020
F42 -0.00703 0.00197 0.01416
F43 -0.01122 0.00534 -0.00136
F44 -0.00034 -0.00009 0.00004
Ti1 0.00005 -0.00009 0.00132
Ti2 -0.00047 -0.00072 0.00717
Mn1 0.00006 0.00198 0.00024
Mn2 0.00012 0.00146 0.00127
Mn3 0.00034 0.00074 -0.00455
Fe1 -0.00045 0.00064 -0.00034
Fe2 0.00376 0.02162 0.00337
Zr1 -0.01344 -0.01430 -0.00054
Zr2 0.00057 0.00006 0.00574
Sn1 0.00036 -0.00060 -0.00013
Sn2 -0.02854 -0.01377 -0.00676
Sn3 -0.00073 -0.00098 -0.00343

F21 moved by 0.00222 0.00244 0.01463; energy -87831.588777
F1 -0.00014 -0.00017 0.00085
F2 0.00011 -0.00006 0.00119
F3 -0.00031 -0.00001 -0.00124
F4 0.00013 -0.00021 -0.00001
F5 -0.00756 -0.00004 0.00433
F6 -0.00001 -0.00224 0.00105
F7 -0.00051 0.00054 -0.00065
F8 -0.00005 0.00100 0.00059
F9 0.01590 -0.00665 0.02037
F10 0.00041 0.00121 -0.00159
F11 0.00081 -0.00002 0.00102
F12 -0.00001 -0.00018 0.00323
F13 0.00004 -0.00031 0.00125
F14 -0.00125 -0.00073 -0.00296
F15 -0.00063 -0.00020 0.00091
F16 0.00536 0.00041 -0.00301
F17 0.00010 0.00176 0.00063
F18 0.01862 -0.00906 0.02715
F19 0.00005 -0.00106 0.00018
F20 0.00045 0.00448 -0.00466
F21 -0.04675 0.00448 -0.06534
F22 -0.00013 0.00005 0.00001
F23 0.00005 -0.00017 0.00109
F24 0.00037 -0.00032 0.00302
F25 -0.00192 -0.00055 -0.00270
F26 -0.00013 0.00016 -0.00046
F27 -0.00045 0.00052 0.00132
F28 -0.00002 -0.00134 0.00022
F29 0.00012 0.00047 -0.00039
F30 -0.00026 0.00122 0.00040
F31 0.00429 0.01023 -0.00452
F32 -0.00011 0.00043 -0.00054
F33 -0.00154 -0.00005 0.00147
F34 -0.00017 0.00040 0.00139
F35 0.00010 0.00018 0.00063
F36 0.00186 0.00132 0.00006
F37 0.00165 0.00006 0.00074
F38 -0.00013 -0.00041 -0.00102
F39 -0.00019 0.00045 0.00039
F40 0.00136 0.00089 0.00131
F41 0.00059 -0.00242 0.00182
F42 -0.01142 -0.00089 0.00722
F43 0.00439 -0.00180 -0.00107
F44 -0.00061 -0.00020 0.00022
Ti1 0.00006 0.00143 -0.00085
Ti2 -0.00184 -0.00076 -0.01105
Mn1 0.00068 0.00007 -0.00108
Mn2 0.00002 -0.00089 -0.00039
Mn3 0.00006 0.00105 -0.00402
Fe1 0.00048 0.00052 0.00319
Fe2 -0.00123 -0.00734 0.00207
Zr1 -0.00038 0.00322 0.01714
Zr2 -0.00307 -0.00309 -0.01292
Sn1 0.00022 0.00148 -0.00251
Sn2 0.02059 0.00360 0.02141
Sn3 0.00190 -0.00048 -0.00492

F21 moved by -0.00222 -0.00244 -0.01463; energy -87831.588770
F1 -0.00001 -0.00021 -0.00081
F2 0.00006 -0.00009 -0.00180
F3 -0.00031 0.00054 0.00094
F4 -0.00019 -0.00020 -0.00027
F5 0.00788 0.00024 -0.00519
F6 -0.00013 0.00158 -0.00065
F7 0.00017 -0.00049 0.00028
F8 0.00025 -0.00055 -0.00041
F9 -0.01545 0.00594 -0.02016
F10 -0.00018 -0.00056 0.00050
F11 -0.00059 0.00012 -0.00047
F12 0.00003 -0.00005 -0.00337
F13 0.00009 0.00000 -0.00160
F14 0.00142 0.00104 0.00276
F15 0.00113 -0.00019 -0.00114
F16 -0.00525 -0.00140 0.00354
F17 -0.00019 -0.00105 -0.00073
F18 -0.01896 0.01055 -0.02763
F19 0.00034 0.00031 -0.00017
F20 -0.00032 -0.00365 0.00461
F21 0.04831 -0.00431 0.06557
F22 -0.00017 0.00014 -0.00055
F23 -0.00006 0.00029 -0.00100
F24 -0.00022 0.00010 -0.00375
F25 0.00205 0.00112 0.00263
F26 0.00017 0.00003 -0.00088
F27 0.00118 -0.00021 -0.00125
F28 0.00007 0.00109 -0.00012
F29 -0.00005 -0.00069 0.00012
F30 -0.00036 -0.00129 -0.00055
F31 -0.00473 -0.00910 0.00444
F32 -0.00056 -0.00017 0.00053
F33 0.00086 0.00026 -0.00126
F34 0.00002 0.00001 -0.00125
F35 0.00004 0.00004 -0.00124
F36 -0.00190 -0.00070 -0.00003
F37 -0.00115 -0.00025 -0.00119
F38 -0.00028 0.00041 0.00074
F39 -0.00003 -0.00148 -0.00039
F40 -0.00272 -0.00122 -0.00060
F41 -0.00078 0.00168 -0.00135
F42 0.01114 0.00075 -0.00647
F43 -0.00400 0.00195 0.00027
F44 -0.00020 0.00012 -0.00023
Ti1 0.00012 0.00024 0.00280
Ti2 0.00114 0.00057 0.01292
Mn1 -0.00006 0.00072 0.00168
Mn2 0.00012 0.00029 0.00211
Mn3 -0.00037 0.00011 0.00453
Fe1 0.00034 -0.00112 -0.00272
Fe2 0.00126 0.00556 -0.00142
Zr1 -0.00170 -0.00400 -0.01727
Zr2 0.00282 0.00349 0.01202
Sn1 0.00045 -0.00158 0.00180
Sn2 -0.01915 -0.00448 -0.02134
Sn3 -0.00140 -0.00024 0.00439

F22 moved by 0.01500 0.00001 0.00001; energy -87831.586932
F1 0.01059 0.00238 0.00806
F2 0.00155 0.00030 -0.00038
F3 -0.00042 0.00023 0.00093
F4 -0.00089 0.00000 0.00000
F5 -0.00010 0.00206 -0.00056
F6 -0.00119 -0.00051 0.00019
F7 -0.00398 0.00010 -0.00024
F8 0.00988 0.01757 0.00162
F9 -0.00016 -0.00010 -0.00071
F10 0.00031 0.00044 -0.00193
F11 0.00026 0.00132 0.00034
F12 0.00009 -0.00256 -0.00059
F13 -0.00127 -0.00028 -0.00033
F14 0.00016 -0.00112 0.00055
F15 -0.00064 -0.00052 0.00014
F16 -0.00035 -0.00080 0.00035
F17 -0.00016 0.00120 -0.00020
F18 0.00060 -0.00069 0.00085
F19 0.00542 0.01849 -0.00195
F20 0.00000 0.00268 -0.00121
F21 0.00054 0.00019 0.00016
F22 -0.31495 -0.00845 0.01139
F23 0.01528 -0.00311 -0.01595
F24 -0.00265 0.00111 -0.00336
F25 0.00020 0.00196 0.00078
F26 0.00001 -0.00042 -0.00108
F27 -0.00447 0.00240 0.00019
F28 0.00094 -0.00070 -0.00022
F29 0.00799 -0.00048 -0.01962
F30 0.00796 -0.01543 -0.00223
F31 -0.00038 -0.00097 -0.00076
F32 0.00398 0.00029 -0.00020
F33 0.00240 0.00198 0.00025
F34 -0.00022 0.00202 -0.00010
F35 0.00188 0.00047 0.00059
F36 -0.00022 0.00050 -0.00014
F37 0.00010 0.00027 -0.00058
F38 0.01256 -0.00214 0.02454
F39 -0.00016 -0.00059 0.00000
F40 -0.00078 -0.00185 -0.00055
F41 0.00995 -0.02600 0.00239
F42 0.00003 -0.00027 0.00011
F43 0.00058 0.00003 -0.00053
F44 0.04930 0.00125 0.00034
Ti1 0.00323 0.00128 0.00093
Ti2 0.00311 -0.00079 0.00329
Mn1 0.11986 0.01824 0.00125
Mn2 -0.00148 0.00004 0.00064
Mn3 -0.00173 0.00046 0.00075
Fe1 -0.00012 -0.00116 -0.00937
Fe2 -0.00006 -0.00125 0.00943
Zr1 -0.00056 -0.00315 0.00062
Zr2 -0.00107 0.01972 0.00207
Sn1 0.06677 -0.00668 -0.00905
Sn2 0.00085 0.00251 0.00023
Sn3 0.00161 -0.02153 -0.00120

F22 moved by -0.01500 -0.00001 -0.00001; energy -87831.586910
F1 -0.01089 -0.00289 -0.00853
F2 -0.00139 -0.00043 -0.00026
F3 -0.00021 0.00030 -0.00116
F4 0.00084 -0.00041 -0.00027
F5 0.00022 -0.00188 -0.00019
F6 0.00105 -0.00012 0.00022
F7 0.00365 -0.00006 -0.00013
F8 -0.00951 -0.01663 -0.00142
F9 0.00006 -0.00035 0.00045
F10 -0.00009 0.00020 0.00088
F11 -0.00001 -0.00119 0.00021
F12 -0.00005 0.00233 0.00039
F13 0.00141 -0.00001 0.00005
F14 -0.00007 0.00151 -0.00075
F15 0.00122 0.00013 -0.00036
F16 0.00047 -0.00019 0.00018
F17 0.00007 -0.00057 0.00012
F18 -0.00031 0.00170 -0.00052
F19 -0.00481 -0.01959 0.00198
F20 0.00024 -0.00174 0.00117
F21 0.00040 0.00018 0.00014
F22 0.31978 0.01379 -0.01338
F23 -0.01516 0.00314 0.01547
F24 0.00279 -0.00145 0.00290
F25 -0.00003 -0.00147 -0.00086
F26 0.00002 0.00061 -0.00025
F27 0.00521 -0.00241 -0.00015
F28 -0.00089 0.00046 0.00032
F29 -0.00784 0.00029 0.01977
F30 -0.00881 0.01595 0.00207
F31 -0.00013 0.00203 0.00061
F32 -0.00467 -0.00003 0.00021
F33 -0.00309 -0.00183 -0.00002
F34 0.00005 -0.00162 0.00021
F35 -0.00177 -0.00028 -0.00122
F36 0.00017 0.00016 0.00022
F37 0.00033 -0.00046 0.00014
F38 -0.01296 0.00209 -0.02431
F39 -0.00006 -0.00041 0.00002
F40 -0.00054 0.00156 0.00129
F41 -0.01022 0.02489 -0.00190
F42 -0.00007 0.00015 0.00056
F43 -0.00016 0.00010 -0.00027
F44 -0.05121 -0.00143 -0.00022
Ti1 -0.00308 0.00034 0.00089
Ti2 -0.00383 0.00063 -0.00157
Mn1 -0.13726 -0.02027 0.00049
Mn2 0.00163 -0.00059 0.00107
Mn3 0.00143 0.00067 -0.00024
Fe1 0.00097 0.00054 0.00979
Fe2 0.00007 -0.00051 -0.00887
Zr1 -0.00131 0.00238 -0.00080
Zr2 0.00059 -0.01947 -0.00302
Sn1 -0.05219 0.00469 0.00858
Sn2 0.00083 -0.00346 -0.00046
Sn3 -0.00092 0.02090 0.00075

F22 moved by 0.00641 0.01356 0.00000; energy -87831.588381
F1 0.00781 -0.00052 0.00447
F2 0.00072 0.00002 -0.00047
F3 -0.00038 0.00016 0.00059
F4 -0.00005 -0.00011 0.00003
F5 0.00036 0.00166 -0.00031
F6 -0.00054 -0.00152 0.00017
F7 -0.00175 -0.00004 -0.00025
F8 0.00829 0.00977 0.00104
F9 -0.00007 -0.00025 -0.00131
F10 0.00019 0.00038 -0.00111
F11 0.00032 0.00154 0.00032
F12 -0.00029 -0.00065 -0.00020
F13 -0.00048 0.00036 0.00186
F14 0.00007 -0.00031 0.00013
F15 -0.00087 -0.00036 -0.00014
F16 -0.00008 -0.00037 0.00005
F17 -0.00014 0.00158 -0.00030
F18 0.00002 0.00060 0.00014
F19 0.01566 0.02025 -0.00313
F20 0.00007 0.00150 -0.00066
F21 0.00040 0.00027 0.00011
F22 -0.14305 -0.06766 0.00998
F23 0.00579 -0.00317 -0.00620
F24 -0.00100 0.00446 -0.01074
F25 0.00021 0.00076 0.00037
F26 -0.00035 -0.00012 -0.00075
F27 -0.00262 0.01874 0.00299
F28 0.00042 -0.00080 -0.00004
F29 0.00260 -0.00269 -0.00772
F30 -0.00515 -0.00624 -0.00103
F31 -0.00035 -0.00025 -0.00032
F32 0.00142 0.00015 -0.00012
F33 0.00106 0.00290 -0.00012
F34 0.00014 0.00167 -0.00001
F35 0.00088 0.00039 0.00032
F36 -0.00006 0.00047 -0.00014
F37 0.00089 0.00001 -0.00054
F38 0.00465 -0.00285 0.00945
F39 -0.00014 0.00002 0.00010
F40 -0.00084 -0.00058 0.00017
F41 -0.00446 -0.00106 0.00048
F42 -0.00001 -0.00012 0.00010
F43 0.00040 0.00012 -0.00052
F44 0.02195 -0.00229 0.00027
Ti1 0.00150 0.00125 -0.00122
Ti2 0.00137 -0.00002 0.00571
Mn1 0.07802 0.03540 -0.00055
Mn2 -0.00059 -0.00043 0.00042
Mn3 -0.00082 0.00051 0.00065
Fe1 0.00014 -0.00027 -0.00364
Fe2 0.00001 -0.00069 0.00415
Zr1 -0.00112 -0.00211 0.00067
Zr2 0.00403 0.00103 0.00154
Sn1 0.00686 0.00621 -0.00451
Sn2 0.00108 0.00024 0.00015
Sn3 -0.00216 -0.01698 -0.00049

F22 moved by -0.00641 -0.01356 0.00000; energy -87831.588370
F1 -0.00805 0.00019 -0.00463
F2 -0.00055 -0.00017 -0.00015
F3 -0.00024 0.00036 -0.00086
F4 -0.00001 -0.00030 -0.00029
F5 -0.00022 -0.00148 -0.00042
F6 0.00040 0.00087 0.00023
F7 0.00143 0.00008 -0.00012
F8 -0.00782 -0.00909 -0.00084
F9 -0.00002 -0.00020 0.00099
F10 0.00003 0.00026 0.00004
F11 -0.00005 -0.00143 0.00023
F12 0.00031 0.00042 0.00005
F13 0.00062 -0.00067 -0.00221
F14 0.00002 0.00072 -0.00034
F15 0.00139 -0.00004 -0.00008
F16 0.00021 -0.00062 0.00047
F17 0.00005 -0.00091 0.00021
F18 0.00026 0.00043 0.00018
F19 -0.01597 -0.02197 0.00333
F20 0.00017 -0.00052 0.00061
F21 0.00052 0.00011 0.00018
F22 0.14779 0.06764 -0.01088
F23 -0.00586 0.00321 0.00624
F24 0.00112 -0.00461 0.00982
F25 -0.00003 -0.00030 -0.00045
F26 0.00039 0.00031 -0.00059
F27 0.00324 -0.01774 -0.00274
F28 -0.00038 0.00056 0.00015
F29 -0.00240 0.00253 0.00743
F30 0.00467 0.00630 0.00086
F31 -0.00016 0.00130 0.00017
F32 -0.00211 0.00011 0.00011
F33 -0.00181 -0.00269 0.00033
F34 -0.00029 -0.00127 0.00013
F35 -0.00075 -0.00018 -0.00095
F36 0.00001 0.00019 0.00021
F37 -0.00042 -0.00020 0.00009
F38 -0.00514 0.00279 -0.00976
F39 -0.00008 -0.00103 -0.00008
F40 -0.00049 0.00028 0.00055
F41 0.00425 0.00041 -0.00001
F42 -0.00003 -0.00001 0.00057
F43 0.00002 0.00001 -0.00029
F44 -0.02317 0.00224 -0.00024
Ti1 -0.00135 0.00039 0.00312
Ti2 -0.00207 -0.00015 -0.00378
Mn1 -0.08219 -0.03449 0.00146
Mn2 0.00074 -0.00015 0.00129
Mn3 0.00052 0.00064 -0.00017
Fe1 0.00068 -0.00032 0.00414
Fe2 0.00002 -0.00108 -0.00351
Zr1 -0.00076 0.00133 -0.00083
Zr2 -0.00425 -0.00077 -0.00249
Sn1 -0.00550 -0.00648 0.00387
Sn2 0.00060 -0.00119 -0.00037
Sn3 0.00268 0.01634 0.00004

F22 moved by 0.00222 0.00244 0.01463; energy -87831.588897
F1 0.01725 0.00270 0.00397
F2 0.00018 -0.00031 -0.00014
F3 -0.00038 0.00022 0.00218
F4 0.00019 -0.00012 0.00023
F5 0.00019 0.00053 -0.00047
F6 -0.00016 0.00007 0.00070
F7 -0.00080 0.00002 0.00047
F8 0.00241 0.00299 -0.00109
F9 -0.00017 -0.00027 0.00188
F10 0.00005 0.00025 0.00090
F11 0.00006 0.00037 -0.00003
F12 -0.00001 -0.00050 -0.00120
F13 -0.00003 0.00086 0.00207
F14 0.00011 -0.00063 0.00041
F15 0.00084 -0.00032 0.00022
F16 -0.00009 -0.00077 0.00051
F17 -0.00002 -0.00045 0.00031
F18 0.00012 0.00027 -0.00012
F19 0.00078 0.00200 -0.00290
F20 0.00012 0.00002 0.00024
F21 0.00055 0.00022 0.00041
F22 -0.03672 -0.00764 -0.04788
F23 -0.00533 0.00019 0.00059
F24 -0.00045 -0.00638 0.00863
F25 0.00021 0.00126 0.00059
F26 -0.00021 0.00014 -0.00038
F27 -0.00051 0.00818 -0.00078
F28 0.00007 -0.00004 0.00036
F29 -0.01469 -0.00115 0.00832
F30 0.00043 -0.00285 -0.00167
F31 -0.00033 0.00085 0.00018
F32 0.00026 0.00020 0.00072
F33 -0.00010 0.00105 -0.00031
F34 -0.00006 0.00044 -0.00069
F35 0.00029 0.00044 0.00020
F36 0.00002 0.00039 0.00059
F37 -0.00043 -0.00014 0.00012
F38 0.01039 -0.00172 0.01007
F39 -0.00012 -0.00016 0.00030
F40 -0.00074 -0.00005 -0.00008
F41 0.00024 -0.00243 -0.00177
F42 -0.00002 -0.00015 0.00152
F43 0.00024 0.00011 -0.00010
F44 0.00597 -0.00032 -0.00367
Ti1 0.00044 -0.00023 -0.00308
Ti2 -0.00030 0.00089 -0.00424
Mn1 0.01138 0.00610 0.02661
Mn2 -0.00006 -0.00030 -0.00082
Mn3 -0.00022 0.00077 -0.00102
Fe1 -0.00009 -0.00066 -0.00565
Fe2 0.00042 -0.00070 -0.00275
Zr1 -0.00086 -0.00061 -0.00212
Zr2 0.00141 0.00166 0.00281
Sn1 0.00814 0.00023 0.00623
Sn2 0.00084 -0.00008 -0.00128
Sn3 -0.00073 -0.00447 0.00185

F22 moved by -0.00222 -0.00244 -0.01463; energy -87831.588905
F1 -0.01799 -0.00321 -0.00428
F2 -0.00002 0.00016 -0.00046
F3 -0.00024 0.00031 -0.00244
F4 -0.00024 -0.00028 -0.00050
F5 -0.00005 -0.00033 -0.00032
F6 0.00002 -0.00070 -0.00030
F7 0.00046 0.00003 -0.00084
F8 -0.00218 -0.00249 0.00125
F9 0.00008 -0.00018 -0.00220
F10 0.00017 0.00039 -0.00196
F11 0.00017 -0.00025 0.00058
F12 0.00004 0.00027 0.00108
F13 0.00016 -0.00121 -0.00245
F14 -0.00001 0.00101 -0.00061
F15 -0.00032 -0.00008 -0.00044
F16 0.00021 -0.00022 0.00001
F17 -0.00007 0.00114 -0.00041
F18 0.00016 0.00075 0.00044
F19 -0.00029 -0.00270 0.00291
F20 0.00011 0.00094 -0.00029
F21 0.00038 0.00016 -0.00011
F22 0.03656 0.00721 0.04756
F23 0.00540 -0.00008 -0.00056
F24 0.00064 0.00637 -0.00956
F25 -0.00003 -0.00077 -0.00067
F26 0.00025 0.00005 -0.00096
F27 0.00122 -0.00780 0.00081
F28 -0.00003 -0.00021 -0.00025
F29 0.01437 0.00093 -0.00829
F30 -0.00100 0.00283 0.00153
F31 -0.00019 0.00020 -0.00034
F32 -0.00093 0.00005 -0.00073
F33 -0.00059 -0.00083 0.00054
F34 -0.00009 -0.00003 0.00083
F35 -0.00015 -0.00022 -0.00080
F36 -0.00007 0.00027 -0.00052
F37 0.00090 -0.00005 -0.00057
F38 -0.01048 0.00165 -0.01010
F39 -0.00010 -0.00087 -0.00029
F40 -0.00059 -0.00025 0.00079
F41 -0.00048 0.00170 0.00225
F42 -0.00002 0.00002 -0.00084
F43 0.00018 0.00003 -0.00070
F44 -0.00687 0.00021 0.00370
Ti1 -0.00027 0.00188 0.00499
Ti2 -0.00039 -0.00108 0.00619
Mn1 -0.00953 -0.00504 -0.02596
Mn2 0.00021 -0.00028 0.00251
Mn3 -0.00009 0.00039 0.00149
Fe1 0.00090 0.00005 0.00608
Fe2 -0.00038 -0.00108 0.00338
Zr1 -0.00101 -0.00017 0.00198
Zr2 -0.00170 -0.00133 -0.00378
Sn1 -0.00829 -0.00015 -0.00710
Sn2 0.00083 -0.00085 0.00105
Sn3 0.00126 0.00374 -0.00236

F23 moved by 0.01500 0.00001 0.00001; energy -87831.589038
F1 0.00107 -0.00017 0.00027
F2 0.00602 0.00936 -0.00591
F3 -0.00038 0.00036 0.00084
F4 0.00172 -0.00012 0.00003
F5 0.00009 0.00016 -0.00016
F6 0.00245 -0.00012 0.00355
F7 -0.00001 0.00002 -0.00017
F8 -0.00253 0.00243 0.00091
F9 -0.00004 -0.00040 0.00104
F10 0.00004 0.00022 -0.00163
F11 0.00028 0.00023 0.00027
F12 0.00006 -0.00014 -0.00002
F13 0.00283 0.00323 0.00340
F14 0.00003 0.00040 -0.00010
F15 0.00245 -0.00026 0.00004
F16 0.00000 -0.00046 0.00025
F17 0.00000 -0.00143 0.00022
F18 -0.00002 0.00054 0.00001
F19 0.00082 -0.00018 -0.00010
F20 0.00019 0.00034 0.00000
F21 0.00067 0.00018 0.00017
F22 0.01499 -0.00064 -0.00785
F23 -0.03487 -0.00286 0.01606
F24 0.00462 -0.00548 0.00424
F25 0.00006 0.00023 0.00006
F26 -0.00189 0.00035 -0.00027
F27 0.00006 -0.00039 -0.00001
F28 0.00061 -0.00021 -0.00123
F29 0.00094 0.00003 -0.00034
F30 0.00043 0.00007 -0.00008
F31 -0.00023 0.00053 -0.00015
F32 -0.00053 0.00013 0.00007
F33 -0.00031 -0.00056 0.00028
F34 -0.00006 0.00015 -0.00010
F35 0.00486 -0.00574 -0.00485
F36 -0.00006 0.00027 0.00013
F37 -0.00168 -0.00031 0.00015
F38 -0.00096 -0.00010 -0.00025
F39 -0.00017 0.00124 0.00017
F40 -0.00061 -0.00009 0.00032
F41 -0.00331 0.00301 -0.00213
F42 0.00004 0.00012 -0.00100
F43 0.00001 0.00008 -0.00040
F44 0.01025 -0.00019 0.00597
Ti1 -0.00015 -0.00261 -0.00452
Ti2 -0.00136 0.00311 -0.00527
Mn1 -0.01409 -0.00137 0.00049
Mn2 0.00046 0.00131 0.00474
Mn3 -0.00017 -0.00078 0.00470
Fe1 0.00058 -0.00043 -0.00029
Fe2 -0.00026 -0.00087 0.00069
Zr1 -0.00082 -0.00014 -0.00083
Zr2 0.00029 -0.00047 -0.00058
Sn1 0.00649 -0.00037 -0.01119
Sn2 0.00091 -0.00061 0.00037
Sn3 0.00017 -0.00063 -0.00006

F23 moved by -0.01500 -0.00001 -0.00001; energy -87831.589039
F1 -0.00121 -0.00021 -0.00022
F2 -0.00574 -0.00925 0.00522
F3 -0.00024 0.00017 -0.00112
F4 -0.00178 -0.00028 -0.00031
F5 0.00005 0.00003 -0.00064
F6 -0.00267 -0.00052 -0.00326
F7 -0.00033 0.00003 -0.00020
F8 0.00272 -0.00210 -0.00079
F9 -0.00005 -0.00004 -0.00138
F10 0.00019 0.00042 0.00056
F11 -0.00005 -0.00012 0.00028
F12 -0.00003 -0.00009 -0.00009
F13 -0.00278 -0.00364 -0.00379
F14 0.00007 -0.00001 -0.00011
F15 -0.00194 -0.00013 -0.00027
F16 0.00012 -0.00053 0.00027
F17 -0.00009 0.00212 -0.00032
F18 0.00030 0.00048 0.00031
F19 -0.00043 -0.00059 0.00011
F20 0.00005 0.00062 -0.00006
F21 0.00026 0.00020 0.00012
F22 -0.01543 0.00087 0.00752
F23 0.03474 0.00290 -0.01286
F24 -0.00457 0.00543 -0.00504
F25 0.00012 0.00026 -0.00015
F26 0.00193 -0.00016 -0.00105
F27 0.00068 0.00070 0.00008
F28 -0.00055 -0.00004 0.00132
F29 -0.00088 -0.00026 0.00005
F30 -0.00106 -0.00010 -0.00006
F31 -0.00029 0.00053 -0.00001
F32 -0.00014 0.00012 -0.00009
F33 -0.00038 0.00077 -0.00005
F34 -0.00009 0.00025 0.00026
F35 -0.00460 0.00578 0.00416
F36 0.00001 0.00038 -0.00007
F37 0.00216 0.00011 -0.00059
F38 0.00056 0.00009 -0.00006
F39 -0.00004 -0.00227 -0.00016
F40 -0.00072 -0.00021 0.00039
F41 0.00315 -0.00364 0.00255
F42 -0.00008 -0.00025 0.00167
F43 0.00041 0.00006 -0.00041
F44 -0.01107 0.00009 -0.00584
Ti1 0.00030 0.00427 0.00645
Ti2 0.00065 -0.00330 0.00724
Mn1 0.01472 0.00216 0.00012
Mn2 -0.00030 -0.00191 -0.00303
Mn3 -0.00013 0.00196 -0.00422
Fe1 0.00024 -0.00018 0.00078
Fe2 0.00030 -0.00090 -0.00003
Zr1 -0.00105 -0.00064 0.00072
Zr2 -0.00053 0.00073 -0.00041
Sn1 -0.00556 0.00016 0.00749
Sn2 0.00077 -0.00033 -0.00058
Sn3 0.00031 0.00000 -0.00046

F23 moved by 0.00641 0.01356 0.00000; energy -87831.588989
F1 0.00046 -0.00043 0.00007
F2 0.01109 0.01192 -0.00855
F3 -0.00027 0.00016 0.00115
F4 0.00134 -0.00018 0.00027
F5 -0.00002 0.00070 0.00024
F6 0.00115 -0.00259 0.00169
F7 -0.00011 0.00000 -0.00013
F8 -0.00088 0.01053 0.00788
F9 -0.00010 -0.00041 -0.00061
F10 0.00007 0.00028 0.00006
F11 0.00243 0.00149 0.00037
F12 -0.00008 0.00103 0.00012
F13 0.00423 0.00350 0.00457
F14 0.00006 0.00042 -0.00020
F15 0.00065 -0.00028 -0.00043
F16 0.00029 -0.00033 0.00003
F17 -0.00019 0.00175 -0.00017
F18 -0.00027 0.00101 -0.00098
F19 0.00054 -0.00036 -0.00009
F20 0.00011 0.00067 -0.00001
F21 0.00036 0.00024 -0.00003
F22 0.00359 -0.00207 -0.00271
F23 -0.01760 -0.03766 -0.00196
F24 -0.00329 0.00152 -0.00274
F25 0.00007 -0.00006 0.00010
F26 -0.00053 0.00157 0.00167
F27 -0.00145 0.00079 0.00013
F28 0.00027 -0.00283 -0.00051
F29 0.00033 -0.00010 -0.00018
F30 0.00019 0.00033 0.00009
F31 -0.00026 0.00032 -0.00015
F32 -0.00039 0.00007 0.00012
F33 -0.00172 0.00065 0.00005
F34 -0.00020 0.00142 -0.00007
F35 -0.00308 0.00154 0.00179
F36 -0.00002 0.00047 -0.00004
F37 -0.00057 0.00036 -0.00116
F38 -0.00063 -0.00124 -0.00033
F39 -0.00005 0.00256 0.00016
F40 -0.00043 0.00019 0.00010
F41 0.00051 0.01208 -0.01183
F42 0.00006 0.00012 -0.00177
F43 0.00014 0.00007 -0.00053
F44 0.00293 -0.00176 0.00212
Ti1 -0.00227 -0.00104 -0.00627
Ti2 0.00107 0.00118 0.00375
Mn1 -0.00454 0.00075 0.00036
Mn2 0.00095 0.00043 -0.00136
Mn3 -0.00085 0.00033 0.00708
Fe1 0.00046 -0.00006 -0.00045
Fe2 -0.00004 -0.00077 0.00002
Zr1 -0.00108 -0.00076 -0.00011
Zr2 0.00158 -0.00773 0.00085
Sn1 0.00320 0.00860 0.00754
Sn2 0.00075 -0.00090 0.00147
Sn3 0.00203 -0.00751 -0.00054

F23 moved by -0.00641 -0.01356 0.00000; energy -87831.588988
F1 -0.00061 0.00005 -0.00003
F2 -0.01044 -0.01157 0.00772
F3 -0.00035 0.00038 -0.00143
F4 -0.00141 -0.00022 -0.00054
F5 0.00016 -0.00050 -0.00102
F6 -0.00130 0.00197 -0.00130
F7 -0.00024 0.00005 -0.00025
F8 0.00106 -0.01006 -0.00754
F9 0.00001 -0.00003 0.00028
F10 0.00015 0.00037 -0.00113
F11 -0.00220 -0.00138 0.00018
F12 0.00011 -0.00127 -0.00023
F13 -0.00428 -0.00395 -0.00500
F14 0.00003 -0.00003 0.00000
F15 -0.00012 -0.00012 0.00021
F16 -0.00017 -0.00066 0.00049
F17 0.00009 -0.00107 0.00008
F18 0.00056 0.00001 0.00131
F19 -0.00015 -0.00038 0.00010
F20 0.00013 0.00030 -0.00005
F21 0.00057 0.00014 0.00033
F22 -0.00377 0.00229 0.00213
F23 0.01731 0.03772 0.00500
F24 0.00342 -0.00176 0.00201
F25 0.00011 0.00055 -0.00018
F26 0.00058 -0.00142 -0.00307
F27 0.00217 -0.00049 -0.00006
F28 -0.00022 0.00257 0.00062
F29 -0.00026 -0.00012 -0.00014
F30 -0.00081 -0.00039 -0.00024
F31 -0.00026 0.00073 -0.00001
F32 -0.00028 0.00018 -0.00013
F33 0.00104 -0.00043 0.00018
F34 0.00005 -0.00101 0.00022
F35 0.00324 -0.00130 -0.00238
F36 -0.00003 0.00019 0.00011
F37 0.00103 -0.00054 0.00069
F38 0.00022 0.00123 0.00003
F39 -0.00017 -0.00360 -0.00016
F40 -0.00090 -0.00050 0.00062
F41 -0.00071 -0.01295 0.01262
F42 -0.00010 -0.00025 0.00243
F43 0.00027 0.00007 -0.00027
F44 -0.00383 0.00165 -0.00213
Ti1 0.00244 0.00267 0.00825
Ti2 -0.00177 -0.00137 -0.00183
Mn1 0.00516 0.00003 0.00025
Mn2 -0.00081 -0.00101 0.00305
Mn3 0.00057 0.00088 -0.00658
Fe1 0.00035 -0.00054 0.00094
Fe2 0.00008 -0.00101 0.00066
Zr1 -0.00079 -0.00002 -0.00001
Zr2 -0.00186 0.00810 -0.00186
Sn1 -0.00254 -0.00894 -0.01127
Sn2 0.00092 -0.00004 -0.00168
Sn3 -0.00152 0.00680 0.00001

F23 moved by 0.00222 0.00244 0.01463; energy -87831.586270
F1 0.00020 -0.00034 -0.00268
F2 -0.00171 -0.00214 -0.00329
F3 -0.00020 0.00032 0.00409
F4 0.00089 0.00017 0.00044
F5 0.00013 0.00089 0.00244
F6 0.00509 -0.00055 0.00469
F7 -0.00037 0.00005 0.00082
F8 -0.00085 0.01906 0.00559
F9 -0.00014 -0.00078 0.00320
F10 -0.00012 0.00035 0.00274
F11 0.00023 0.00036 -0.00034
F12 0.00017 -0.00022 -0.00400
F13 0.00297 0.00258 -0.00063
F14 0.00008 0.00012 0.00094
F15 0.00080 -0.00053 -0.00001
F16 -0.00033 -0.00077 0.00145
F17 0.00001 -0.00025 0.00020
F18 0.00032 -0.00011 0.00191
F19 0.00026 -0.00095 -0.00041
F20 0.00024 0.00031 0.00092
F21 0.00077 0.00017 0.00112
F22 -0.01384 0.00018 0.00153
F23 0.00966 -0.01762 -0.41803
F24 0.00207 -0.00258 -0.00216
F25 0.00013 0.00061 0.00114
F26 0.00142 0.00391 0.00322
F27 -0.00059 0.00080 -0.00022
F28 -0.00237 -0.00056 0.00265
F29 0.00020 -0.00004 0.00135
F30 -0.00024 0.00040 -0.00050
F31 -0.00024 0.00057 0.00084
F32 -0.00008 0.00013 0.00116
F33 0.00036 -0.00022 -0.00075
F34 -0.00016 0.00066 -0.00303
F35 -0.00371 0.00302 -0.00059
F36 0.00032 0.00078 0.00155
F37 0.00147 -0.00248 0.00178
F38 -0.00027 0.00000 0.00251
F39 0.00010 0.00089 0.00033
F40 -0.00062 -0.00006 0.00168
F41 -0.00177 -0.01861 0.00533
F42 -0.00012 -0.00030 0.00291
F43 0.00013 -0.00010 0.00062
F44 0.01377 -0.00058 0.00359
Ti1 -0.00657 -0.00557 -0.00450
Ti2 -0.00586 0.00615 -0.00199
Mn1 -0.00171 0.00059 0.00548
Mn2 0.00351 -0.00389 -0.00348
Mn3 0.00320 0.00462 -0.00249
Fe1 0.00031 -0.00057 -0.00675
Fe2 0.00015 -0.00085 -0.00474
Zr1 -0.00113 -0.00045 -0.00689
Zr2 -0.00293 0.00572 0.00308
Sn1 -0.00713 0.01541 0.39806
Sn2 0.00089 -0.00003 -0.00584
Sn3 0.00317 -0.00770 0.00406

F23 moved by -0.00222 -0.00244 -0.01463; energy -87831.586421
F1 -0.00036 -0.00005 0.00268
F2 0.00178 0.00189 0.00281
F3 -0.00043 0.00021 -0.00435
F4 -0.00096 -0.00058 -0.00070
F5 0.00000 -0.00068 -0.00320
F6 -0.00543 -0.00007 -0.00444
F7 0.00003 0.00000 -0.00118
F8 0.00106 -0.01804 -0.00531
F9 0.00005 0.00033 -0.00350
F10 0.00035 0.00029 -0.00378
F11 0.00001 -0.00024 0.00088
F12 -0.00015 -0.00001 0.00385
F13 -0.00285 -0.00290 0.00036
F14 0.00001 0.00027 -0.00114
F15 -0.00028 0.00013 -0.00021
F16 0.00045 -0.00023 -0.00092
F17 -0.00011 0.00094 -0.00029
F18 -0.00003 0.00113 -0.00159
F19 0.00014 0.00018 0.00041
F20 -0.00001 0.00066 -0.00097
F21 0.00016 0.00021 -0.00082
F22 0.01333 0.00001 -0.00213
F23 -0.00779 0.01743 0.38666
F24 -0.00185 0.00231 0.00152
F25 0.00005 -0.00013 -0.00122
F26 -0.00140 -0.00387 -0.00470
F27 0.00130 -0.00048 0.00030
F28 0.00249 0.00032 -0.00260
F29 -0.00013 -0.00019 -0.00165
F30 -0.00038 -0.00043 0.00035
F31 -0.00027 0.00048 -0.00099
F32 -0.00059 0.00013 -0.00116
F33 -0.00105 0.00044 0.00096
F34 0.00001 -0.00025 0.00314
F35 0.00383 -0.00277 0.00008
F36 -0.00037 -0.00012 -0.00148
F37 -0.00102 0.00236 -0.00228
F38 -0.00013 -0.00001 -0.00298
F39 -0.00032 -0.00194 -0.00031
F40 -0.00071 -0.00025 -0.00096
F41 0.00149 0.01744 -0.00487
F42 0.00008 0.00017 -0.00220
F43 0.00030 0.00023 -0.00142
F44 -0.01419 0.00046 -0.00351
Ti1 0.00682 0.00729 0.00636
Ti2 0.00521 -0.00640 0.00382
Mn1 0.00226 0.00019 -0.00475
Mn2 -0.00341 0.00335 0.00513
Mn3 -0.00354 -0.00351 0.00287
Fe1 0.00051 -0.00003 0.00721
Fe2 -0.00011 -0.00092 0.00537
Zr1 -0.00074 -0.00034 0.00672
Zr2 0.00262 -0.00538 -0.00401
Sn1 0.00609 -0.01504 -0.36700
Sn2 0.00078 -0.00090 0.00559
Sn3 -0.00262 0.00691 -0.00452

F24 moved by 0.01500 0.00001 0.00001; energy -87831.589000
F1 0.00126 0.00151 -0.00185
F2 0.00138 -0.00005 -0.00100
F3 -0.00031 0.00036 -0.00001
F4 -0.00022 -0.00009 -0.00021
F5 0.00009 0.00024 0.00022
F6 -0.00351 0.00165 0.00079
F7 -0.00027 0.00004 -0.00012
F8 0.00097 0.00022 0.00162
F9 0.00244 0.00027 0.00202
F10 0.00011 0.00026 -0.00054
F11 0.00163 0.00008 0.00055
F12 0.00334 -0.00442 -0.00396
F13 0.00017 0.00001 -0.00082
F14 0.00009 0.00009 -0.00002
F15 0.01158 -0.00055 0.01476
F16 0.00005 -0.00052 0.00038
F17 -0.00241 -0.00191 0.00078
F18 0.00005 0.00032 0.00017
F19 0.00015 0.00079 0.00009
F20 0.00009 0.00050 0.00004
F21 0.00062 0.00014 0.00045
F22 -0.00287 0.00023 -0.00046
F23 0.00466 -0.00593 0.00235
F24 -0.04014 -0.00043 -0.02564
F25 0.00003 0.00037 0.00017
F26 0.00021 -0.00009 -0.00078
F27 -0.00132 0.00028 0.00028
F28 0.00072 0.00034 0.00000
F29 -0.00004 -0.00010 -0.00051
F30 0.00071 0.00050 -0.00144
F31 -0.00022 0.00058 -0.00002
F32 -0.00024 0.00012 0.00007
F33 -0.00134 0.00024 0.00030
F34 0.00587 0.00973 0.00385
F35 0.00008 0.00001 -0.00074
F36 -0.00034 0.00032 -0.00010
F37 0.00343 0.00001 -0.01322
F38 -0.00024 -0.00013 0.00047
F39 0.00037 -0.00069 -0.00007
F40 -0.00053 -0.00012 0.00016
F41 -0.00016 -0.00166 0.00051
F42 0.00063 -0.00008 0.00047
F43 0.00024 0.00011 -0.00048
F44 0.00075 -0.00005 0.00016
Ti1 0.00008 0.00004 0.00189
Ti2 0.01893 -0.00166 0.02293
Mn1 0.00076 -0.00163 0.00338
Mn2 0.00015 0.00036 0.00149
Mn3 -0.00844 0.00048 0.00115
Fe1 0.00042 -0.00032 -0.00039
Fe2 -0.00002 -0.00097 0.00021
Zr1 -0.00004 -0.00010 -0.00154
Zr2 0.00010 0.00169 0.00330
Sn1 -0.00035 0.00324 -0.00541
Sn2 0.00046 -0.00039 -0.00049
Sn3 0.00035 -0.00328 -0.00521

F24 moved by -0.01500 -0.00001 -0.00001; energy -87831.589001
F1 -0.00146 -0.00196 0.00192
F2 -0.00120 -0.00010 0.00037
F3 -0.00031 0.00019 -0.00025
F4 0.00016 -0.00031 -0.00006
F5 0.00006 -0.00004 -0.00095
F6 0.00338 -0.00207 -0.00032
F7 -0.00007 0.00001 -0.00024
F8 -0.00074 0.00024 -0.00140
F9 -0.00256 -0.00064 -0.00182
F10 0.00012 0.00037 -0.00052
F11 -0.00140 0.00003 0.00000
F12 -0.00341 0.00433 0.00389
F13 -0.00004 -0.00031 0.00043
F14 0.00001 0.00030 -0.00018
F15 -0.01134 0.00015 -0.01549
F16 0.00005 -0.00047 0.00017
F17 0.00233 0.00241 -0.00081
F18 0.00023 0.00070 0.00018
F19 0.00024 -0.00154 -0.00007
F20 0.00015 0.00045 -0.00008
F21 0.00034 0.00023 -0.00013
F22 0.00258 0.00000 -0.00014
F23 -0.00453 0.00584 -0.00223
F24 0.03973 0.00009 0.02212
F25 0.00015 0.00015 -0.00022
F26 -0.00016 0.00027 -0.00056
F27 0.00204 0.00003 -0.00022
F28 -0.00067 -0.00060 0.00010
F29 0.00011 -0.00012 0.00024
F30 -0.00139 -0.00057 0.00136
F31 -0.00030 0.00047 -0.00012
F32 -0.00043 0.00013 -0.00007
F33 0.00065 -0.00002 -0.00007
F34 -0.00588 -0.00903 -0.00366
F35 0.00006 0.00021 0.00010
F36 0.00027 0.00032 0.00018
F37 -0.00288 -0.00021 0.01240
F38 -0.00016 0.00013 -0.00075
F39 -0.00059 -0.00031 0.00008
F40 -0.00080 -0.00018 0.00059
F41 -0.00003 0.00088 -0.00001
F42 -0.00067 -0.00005 0.00018
F43 0.00015 0.00003 -0.00032
F44 -0.00156 -0.00004 -0.00016
Ti1 0.00009 0.00151 0.00008
Ti2 -0.01903 0.00125 -0.01792
Mn1 -0.00013 0.00244 -0.00281
Mn2 -0.00001 -0.00086 0.00025
Mn3 0.00814 0.00067 -0.00062
Fe1 0.00040 -0.00031 0.00082
Fe2 0.00006 -0.00080 0.00040
Zr1 -0.00177 -0.00062 0.00119
Zr2 -0.00037 -0.00136 -0.00435
Sn1 0.00101 -0.00326 0.00462
Sn2 0.00121 -0.00055 0.00023
Sn3 0.00016 0.00252 0.00463

F24 moved by 0.00641 0.01356 0.00000; energy -87831.588950
F1 0.00208 0.00179 -0.00255
F2 0.00060 -0.00047 -0.00054
F3 -0.00042 0.00084 0.00131
F4 0.00153 0.00055 -0.00005
F5 0.00016 0.00019 0.00000
F6 -0.00094 0.01569 0.01456
F7 -0.00007 0.00007 -0.00020
F8 0.00058 -0.00157 0.00059
F9 0.00112 0.00197 -0.00504
F10 0.00011 0.00058 -0.00093
F11 0.00108 0.00008 0.00081
F12 -0.00275 0.00131 0.00160
F13 0.00030 0.00091 -0.00108
F14 0.00005 0.00055 0.00001
F15 0.00445 -0.00324 0.00662
F16 0.00027 -0.00043 0.00025
F17 -0.00199 0.00364 -0.01060
F18 0.00004 0.00071 0.00052
F19 0.00038 0.00152 0.00008
F20 0.00007 0.00092 -0.00013
F21 0.00018 0.00019 0.00014
F22 -0.00014 0.00409 -0.00699
F23 -0.00295 0.00152 -0.00116
F24 -0.01747 -0.04326 -0.00363
F25 0.00007 -0.00027 0.00003
F26 -0.00149 0.00068 -0.00059
F27 -0.00069 0.00047 0.00273
F28 0.00028 -0.00021 0.00015
F29 0.00010 -0.00022 -0.00131
F30 0.00021 -0.00102 -0.00091
F31 -0.00022 0.00031 -0.00004
F32 -0.00042 0.00012 -0.00001
F33 -0.00104 0.00068 0.00054
F34 0.01056 0.01228 0.00541
F35 -0.00004 0.00075 -0.00037
F36 0.00009 0.00034 -0.00034
F37 0.00233 -0.00261 -0.00563
F38 -0.00033 -0.00008 -0.00029
F39 0.00013 0.00105 0.00010
F40 -0.00075 -0.00039 0.00061
F41 -0.00028 0.00082 0.00008
F42 0.00023 -0.00005 0.00061
F43 0.00041 -0.00004 -0.00042
F44 0.00023 0.00002 -0.00022
Ti1 0.00009 -0.00827 0.00046
Ti2 0.00728 0.01360 0.00615
Mn1 -0.00179 -0.00063 0.00468
Mn2 0.00023 -0.00322 0.00146
Mn3 -0.00365 0.00106 0.00052
Fe1 0.00041 -0.00028 -0.00049
Fe2 -0.00011 -0.00113 0.00099
Zr1 -0.00111 -0.00039 0.00050
Zr2 0.00151 0.00045 -0.00226
Sn1 0.00215 0.00097 0.00151
Sn2 0.00075 -0.00047 -0.00070
Sn3 -0.00143 -0.00251 -0.00658

F24 moved by -0.00641 -0.01356 0.00000; energy -87831.588954
F1 -0.00233 -0.00227 0.00266
F2 -0.00043 0.00032 -0.00009
F3 -0.00019 -0.00030 -0.00161
F4 -0.00160 -0.00096 -0.00023
F5 -0.00001 0.00001 -0.00072
F6 0.00086 -0.01664 -0.01463
F7 -0.00027 -0.00002 -0.00016
F8 -0.00037 0.00201 -0.00041
F9 -0.00121 -0.00234 0.00521
F10 0.00011 0.00006 -0.00014
F11 -0.00084 0.00003 -0.00025
F12 0.00273 -0.00153 -0.00172
F13 -0.00016 -0.00122 0.00071
F14 0.00005 -0.00017 -0.00021
F15 -0.00380 0.00292 -0.00689
F16 -0.00016 -0.00057 0.00029
F17 0.00182 -0.00291 0.01024
F18 0.00024 0.00032 -0.00017
F19 0.00000 -0.00228 -0.00006
F20 0.00017 0.00002 0.00008
F21 0.00078 0.00018 0.00018
F22 -0.00013 -0.00398 0.00665
F23 0.00299 -0.00140 0.00124
F24 0.01705 0.04301 -0.00026
F25 0.00011 0.00078 -0.00008
F26 0.00155 -0.00049 -0.00075
F27 0.00140 -0.00016 -0.00262
F28 -0.00024 0.00000 -0.00004
F29 -0.00003 0.00000 0.00104
F30 -0.00084 0.00097 0.00078
F31 -0.00029 0.00075 -0.00011
F32 -0.00026 0.00013 0.00001
F33 0.00035 -0.00047 -0.00031
F34 -0.01020 -0.01134 -0.00514
F35 0.00017 -0.00054 -0.00026
F36 -0.00015 0.00029 0.00042
F37 -0.00199 0.00235 0.00518
F38 -0.00007 0.00008 0.00001
F39 -0.00035 -0.00213 -0.00010
F40 -0.00058 0.00009 0.00014
F41 0.00010 -0.00159 0.00041
F42 -0.00027 -0.00008 0.00007
F43 -0.00002 0.00018 -0.00037
F44 -0.00105 -0.00011 0.00022
Ti1 0.00007 0.00998 0.00152
Ti2 -0.00782 -0.01401 -0.00099
Mn1 0.00244 0.00142 -0.00412
Mn2 -0.00009 0.00263 0.00028
Mn3 0.00334 0.00011 -0.00002
Fe1 0.00041 -0.00035 0.00094
Fe2 0.00014 -0.00064 -0.00037
Zr1 -0.00070 -0.00032 -0.00084
Zr2 -0.00176 -0.00013 0.00122
Sn1 -0.00151 -0.00104 -0.00223
Sn2 0.00092 -0.00046 0.00041
Sn3 0.00192 0.00178 0.00597

F24 moved by 0.00222 0.00244 0.01463; energy -87831.586351
F1 -0.00144 -0.00163 -0.00040
F2 0.00124 -0.00007 -0.00574
F3 -0.00044 0.00136 0.00230
F4 -0.00126 0.00012 -0.00066
F5 0.00138 0.00090 0.00690
F6 -0.00035 0.02648 0.00643
F7 0.00011 -0.00004 0.00119
F8 0.00291 -0.00055 0.00298
F9 -0.00018 0.00472 0.03696
F10 -0.00006 -0.00050 0.00120
F11 0.00037 0.00036 0.00110
F12 -0.00470 0.00408 -0.00001
F13 0.00052 0.00080 -0.00693
F14 0.00006 -0.00002 0.00130
F15 0.02809 -0.00051 0.00518
F16 -0.00181 -0.00087 0.00274
F17 0.00057 -0.02472 0.00217
F18 -0.00008 0.00113 0.00461
F19 0.00013 -0.00124 0.00058
F20 0.00059 -0.00169 0.00189
F21 0.00349 0.00002 0.00309
F22 -0.00344 -0.00895 0.00976
F23 0.00428 -0.00477 -0.00182
F24 -0.02819 0.00038 -0.39326
F25 0.00004 0.00282 0.00286
F26 0.00116 0.00005 -0.00148
F27 -0.00140 0.00593 0.01060
F28 0.00014 0.00477 -0.00036
F29 -0.00042 -0.00017 0.00477
F30 -0.00288 -0.00115 0.00203
F31 -0.00012 0.00118 0.00149
F32 -0.00067 0.00015 0.00136
F33 -0.00094 0.00192 0.00041
F34 0.00835 0.01021 -0.00060
F35 -0.00015 -0.00064 -0.00474
F36 -0.00088 -0.00047 0.00307
F37 -0.02410 -0.00011 0.00381
F38 0.00011 -0.00016 0.00527
F39 0.00008 -0.00279 -0.00066
F40 -0.00142 0.00010 0.00486
F41 -0.00005 -0.00070 0.00080
F42 0.00038 -0.00009 0.00173
F43 -0.00186 0.00018 0.00171
F44 -0.00128 -0.00038 0.00048
Ti1 0.00046 -0.00841 0.00971
Ti2 0.02096 -0.01203 0.34443
Mn1 0.00869 0.00649 -0.00551
Mn2 0.00005 0.00540 0.00644
Mn3 -0.00208 0.00026 0.00648
Fe1 0.00044 -0.00198 -0.00727
Fe2 0.00034 0.00022 -0.00697
Zr1 0.00259 0.00394 -0.02391
Zr2 0.00804 -0.00703 -0.01077
Sn1 -0.00844 0.00990 -0.00909
Sn2 0.00117 -0.00077 -0.01049
Sn3 -0.00810 -0.01144 -0.01206

F24 moved by -0.00222 -0.00244 -0.01463; energy -87831.586208
F1 0.00134 0.00128 0.00032
F2 -0.00108 -0.00008 0.00520
F3 -0.00018 -0.00084 -0.00253
F4 0.00125 -0.00051 0.00040
F5 -0.00124 -0.00070 -0.00773
F6 0.00022 -0.02754 -0.00602
F7 -0.00046 0.00009 -0.00156
F8 -0.00264 0.00098 -0.00276
F9 0.00004 -0.00540 -0.03826
F10 0.00029 0.00115 -0.00225
F11 -0.00014 -0.00024 -0.00057
F12 0.00476 -0.00437 -0.00028
F13 -0.00039 -0.00111 0.00665
F14 0.00004 0.00042 -0.00151
F15 -0.02816 0.00012 -0.00534
F16 0.00196 -0.00011 -0.00223
F17 -0.00067 0.02592 -0.00210
F18 0.00036 -0.00011 -0.00433
F19 0.00026 0.00050 -0.00059
F20 -0.00036 0.00270 -0.00196
F21 -0.00262 0.00036 -0.00283
F22 0.00305 0.00887 -0.01010
F23 -0.00436 0.00495 0.00178
F24 0.02994 -0.00232 0.42423
F25 0.00014 -0.00239 -0.00297
F26 -0.00116 0.00015 0.00016
F27 0.00206 -0.00545 -0.01013
F28 -0.00010 -0.00507 0.00047
F29 0.00048 -0.00006 -0.00514
F30 0.00222 0.00108 -0.00218
F31 -0.00040 -0.00015 -0.00165
F32 0.00000 0.00010 -0.00138
F33 0.00025 -0.00170 -0.00021
F34 -0.00847 -0.00978 0.00057
F35 0.00029 0.00087 0.00418
F36 0.00086 0.00117 -0.00301
F37 0.02505 -0.00008 -0.00414
F38 -0.00051 0.00015 -0.00562
F39 -0.00030 0.00180 0.00069
F40 0.00009 -0.00040 -0.00419
F41 -0.00013 -0.00005 -0.00034
F42 -0.00042 -0.00003 -0.00102
F43 0.00232 -0.00005 -0.00253
F44 0.00047 0.00029 -0.00050
Ti1 -0.00030 0.01000 -0.00795
Ti2 -0.02292 0.01398 -0.37419
Mn1 -0.00805 -0.00572 0.00636
Mn2 0.00009 -0.00605 -0.00483
Mn3 0.00180 0.00091 -0.00614
Fe1 0.00037 0.00141 0.00775
Fe2 -0.00030 -0.00201 0.00766
Zr1 -0.00456 -0.00483 0.02409
Zr2 -0.00823 0.00736 0.01001
Sn1 0.00910 -0.00989 0.00855
Sn2 0.00050 -0.00016 0.01032
Sn3 0.00851 0.01060 0.01164

F25 moved by 0.01500 0.00001 0.00001; energy -87831.588853
F1 -0.00005 -0.00019 0.00007
F2 0.00008 -0.00008 -0.00018
F3 -0.00270 -0.00034 0.00084
F4 -0.00013 -0.00009 -0.00027
F5 -0.00300 0.00004 -0.00128
F6 -0.00019 -0.00027 0.00017
F7 0.00781 0.00921 -0.00095
F8 -0.00016 0.00012 0.00007
F9 -0.00250 -0.00167 -0.00141
F10 0.00075 0.00042 -0.00030
F11 0.00009 0.00012 0.00015
F12 0.00005 -0.00016 -0.00006
F13 0.00003 -0.00013 -0.00011
F14 0.00058 0.00035 -0.00016
F15 0.00032 -0.00026 -0.00011
F16 -0.00004 0.00103 -0.00071
F17 -0.00008 0.00025 -0.00001
F18 0.00073 0.00045 0.00052
F19 0.00021 -0.00031 -0.00003
F20 0.00004 0.00262 -0.00080
F21 0.00672 -0.00943 -0.00120
F22 -0.00003 0.00017 -0.00018
F23 -0.00003 0.00005 0.00009
F24 0.00002 -0.00010 -0.00042
F25 -0.05975 0.00664 -0.00964
F26 -0.00015 0.00008 -0.00067
F27 0.00050 -0.00031 0.00054
F28 0.00024 -0.00026 0.00010
F29 0.00078 0.00008 -0.00011
F30 -0.00018 -0.00010 -0.00012
F31 0.00325 -0.00019 -0.00025
F32 0.01267 -0.00954 -0.00001
F33 -0.00036 -0.00004 0.00013
F34 -0.00013 0.00020 0.00012
F35 0.00009 0.00011 -0.00023
F36 0.00104 0.00128 0.00066
F37 -0.00020 -0.00006 0.00000
F38 -0.00213 0.00034 0.00031
F39 -0.00011 -0.00034 0.00007
F40 0.00048 -0.00005 -0.00039
F41 -0.00005 -0.00025 0.00030
F42 0.00157 0.00025 0.00158
F43 0.02478 0.01465 0.00634
F44 -0.00045 -0.00008 -0.00008
Ti1 0.00064 0.00048 0.00097
Ti2 0.00042 0.00009 0.00127
Mn1 -0.00028 0.00029 0.00017
Mn2 -0.00024 -0.00027 0.00067
Mn3 -0.00047 0.00063 -0.00049
Fe1 0.01450 -0.01885 0.00253
Fe2 -0.01105 -0.00245 -0.00035
Zr1 0.01560 0.00715 0.00224
Zr2 -0.00141 0.00021 -0.00024
Sn1 0.00103 -0.00007 -0.00089
Sn2 -0.01032 -0.00149 0.00192
Sn3 0.00118 0.00003 -0.00024

F25 moved by -0.01500 -0.00001 -0.00001; energy -87831.588851
F1 -0.00010 -0.00020 -0.00004
F2 0.00009 -0.00006 -0.00042
F3 0.00207 0.00092 -0.00123
F4 0.00009 -0.00031 0.00000
F5 0.00314 0.00008 0.00060
F6 0.00005 -0.00037 0.00021
F7 -0.00819 -0.00938 0.00060
F8 0.00036 0.00032 0.00010
F9 0.00243 0.00117 0.00099
F10 -0.00052 0.00022 -0.00074
F11 0.00013 -0.00001 0.00040
F12 -0.00002 -0.00007 -0.00007
F13 0.00010 -0.00018 -0.00025
F14 -0.00049 0.00013 -0.00004
F15 0.00022 -0.00014 -0.00012
F16 0.00013 -0.00201 0.00123
F17 -0.00001 0.00043 -0.00008
F18 -0.00045 0.00058 -0.00020
F19 0.00018 -0.00045 0.00003
F20 0.00022 -0.00171 0.00075
F21 -0.00590 0.01006 0.00154
F22 -0.00026 0.00002 -0.00037
F23 0.00003 0.00007 -0.00001
F24 0.00013 -0.00012 -0.00034
F25 0.05978 -0.00713 0.00935
F26 0.00018 0.00011 -0.00068
F27 0.00023 0.00062 -0.00047
F28 -0.00019 0.00001 0.00000
F29 -0.00072 -0.00031 -0.00022
F30 -0.00044 0.00004 -0.00002
F31 -0.00383 0.00122 0.00011
F32 -0.01310 0.00949 -0.00001
F33 -0.00032 0.00025 0.00009
F34 -0.00002 0.00021 0.00002
F35 0.00005 0.00011 -0.00038
F36 -0.00113 -0.00065 -0.00065
F37 0.00066 -0.00013 -0.00045
F38 0.00173 -0.00030 -0.00054
F39 -0.00011 -0.00068 -0.00006
F40 -0.00181 -0.00025 0.00109
F41 -0.00013 -0.00051 0.00019
F42 -0.00160 -0.00036 -0.00086
F43 -0.02356 -0.01399 -0.00680
F44 -0.00037 0.00000 0.00007
Ti1 -0.00048 0.00116 0.00100
Ti2 -0.00111 -0.00027 0.00072
Mn1 0.00090 0.00051 0.00048
Mn2 0.00039 -0.00031 0.00102
Mn3 0.00017 0.00052 0.00095
Fe1 -0.01416 0.01916 -0.00221
Fe2 0.01111 0.00074 0.00100
Zr1 -0.01767 -0.00807 -0.00239
Zr2 0.00114 0.00013 -0.00071
Sn1 -0.00036 -0.00001 0.00018
Sn2 0.01199 0.00045 -0.00213
Sn3 -0.00068 -0.00075 -0.00029

F25 moved by 0.00641 0.01356 0.00000; energy -87831.587951
F1 -0.00004 -0.00018 0.00061
F2 0.00007 -0.00014 0.00014
F3 -0.00194 0.00585 -0.02591
F4 0.00221 0.00023 -0.00097
F5 -0.00291 0.01127 -0.02385
F6 0.00012 -0.00483 -0.00003
F7 0.02814 0.01459 -0.00150
F8 0.00017 -0.00408 0.00043
F9 -0.00325 0.00212 0.01977
F10 0.00005 0.00140 -0.00322
F11 0.00192 0.00003 -0.00074
F12 -0.00018 0.00009 -0.00041
F13 0.00016 -0.00025 -0.00259
F14 -0.00025 0.02373 -0.00032
F15 -0.00170 -0.00026 0.00077
F16 0.00787 0.00313 -0.00258
F17 -0.00044 0.00243 0.00086
F18 -0.00027 0.00218 -0.00033
F19 0.00035 0.00265 -0.00063
F20 -0.00397 0.01970 -0.00386
F21 -0.01789 0.00574 0.00033
F22 0.00146 -0.00007 0.00051
F23 -0.00003 -0.00025 0.00046
F24 0.00015 -0.00068 0.00211
F25 -0.02043 -0.18908 0.00303
F26 -0.00214 0.00034 -0.00185
F27 -0.00086 -0.00078 -0.00039
F28 0.00018 -0.00226 0.00009
F29 0.00053 0.00048 0.00242
F30 -0.00039 -0.00086 -0.00014
F31 0.00184 -0.00690 -0.00042
F32 -0.02039 0.00165 0.00113
F33 -0.00162 0.00072 -0.00052
F34 0.00005 0.00032 -0.00011
F35 0.00002 0.00033 -0.00051
F36 0.01135 0.01104 0.01571
F37 0.00159 -0.00042 0.00112
F38 -0.00142 0.00773 0.02117
F39 0.00012 0.00251 -0.00042
F40 0.00054 -0.00092 -0.00135
F41 -0.00013 0.00316 0.00095
F42 0.00135 0.00132 0.00238
F43 0.03183 0.00828 0.00633
F44 -0.00236 0.00002 0.00066
Ti1 -0.00145 -0.00016 0.01396
Ti2 0.00025 0.00190 -0.01072
Mn1 0.00037 -0.00092 -0.00182
Mn2 0.00056 -0.00136 0.00204
Mn3 -0.00073 0.00046 -0.00176
Fe1 -0.00079 0.07474 -0.00537
Fe2 -0.00628 -0.00603 0.00044
Zr1 0.00314 0.01921 -0.00748
Zr2 0.00008 -0.00130 0.00174
Sn1 0.00152 0.00124 -0.01070
Sn2 -0.00670 -0.00953 0.00173
Sn3 0.00052 0.00064 0.00956

F25 moved by -0.00641 -0.01356 0.00000; energy -87831.587930
F1 -0.00011 -0.00021 -0.00057
F2 0.00010 -0.00001 -0.00073
F3 0.00137 -0.00520 0.02577
F4 -0.00225 -0.00062 0.00070
F5 0.00293 -0.01093 0.02253
F6 -0.00027 0.00418 0.00042
F7 -0.02902 -0.01490 0.00118
F8 0.00003 0.00453 -0.00022
F9 0.00305 -0.00275 -0.01991
F10 0.00015 -0.00073 0.00218
F11 -0.00168 0.00006 0.00129
F12 0.00020 -0.00032 0.00030
F13 -0.00003 -0.00005 0.00224
F14 0.00035 -0.02340 0.00012
F15 0.00222 -0.00015 -0.00099
F16 -0.00762 -0.00413 0.00304
F17 0.00034 -0.00175 -0.00093
F18 0.00057 -0.00117 0.00063
F19 0.00003 -0.00338 0.00063
F20 0.00407 -0.01839 0.00368
F21 0.01860 -0.00547 -0.00005
F22 -0.00174 0.00027 -0.00105
F23 0.00002 0.00037 -0.00037
F24 0.00000 0.00046 -0.00284
F25 0.01785 0.19389 -0.00535
F26 0.00218 -0.00014 0.00051
F27 0.00159 0.00106 0.00049
F28 -0.00013 0.00201 0.00002
F29 -0.00047 -0.00068 -0.00275
F30 -0.00024 0.00081 0.00000
F31 -0.00230 0.00795 0.00026
F32 0.01956 -0.00116 -0.00117
F33 0.00093 -0.00052 0.00074
F34 -0.00020 0.00008 0.00026
F35 0.00012 -0.00011 -0.00009
F36 -0.01109 -0.01016 -0.01521
F37 -0.00112 0.00022 -0.00156
F38 0.00106 -0.00775 -0.02170
F39 -0.00034 -0.00352 0.00043
F40 -0.00187 0.00058 0.00205
F41 -0.00006 -0.00393 -0.00046
F42 -0.00137 -0.00145 -0.00165
F43 -0.03067 -0.00813 -0.00686
F44 0.00154 -0.00010 -0.00066
Ti1 0.00160 0.00176 -0.01200
Ti2 -0.00091 -0.00202 0.01263
Mn1 0.00025 0.00167 0.00245
Mn2 -0.00041 0.00075 -0.00036
Mn3 0.00041 0.00072 0.00220
Fe1 0.00343 -0.08580 0.00721
Fe2 0.00647 0.00398 0.00024
Zr1 -0.00414 -0.01410 0.00808
Zr2 -0.00038 0.00170 -0.00274
Sn1 -0.00085 -0.00141 0.00991
Sn2 0.00820 0.00874 -0.00189
Sn3 0.00000 -0.00125 -0.01008

F25 moved by 0.00222 0.00244 0.01463; energy -87831.588872
F1 -0.00013 -0.00017 0.00090
F2 -0.00002 -0.00014 0.00078
F3 0.00015 -0.00806 0.00552
F4 -0.00037 -0.00028 0.00015
F5 -0.00033 -0.01120 0.00488
F6 -0.00003 -0.00132 0.00107
F7 0.00457 0.00279 -0.00330
F8 0.00012 -0.00040 0.00163
F9 -0.00134 0.01104 0.01805
F10 0.00022 0.00060 -0.00162
F11 -0.00047 -0.00008 0.00063
F12 -0.00001 -0.00003 0.00121
F13 0.00000 -0.00030 0.00171
F14 0.00002 0.00399 -0.00065
F15 -0.00098 -0.00011 0.00069
F16 0.00158 0.00049 -0.00192
F17 -0.00006 0.00162 0.00052
F18 0.00030 0.00084 -0.00099
F19 0.00016 -0.00090 0.00030
F20 -0.00166 0.00653 -0.00196
F21 -0.00425 0.00121 -0.00242
F22 0.00094 0.00013 0.00037
F23 0.00010 0.00011 0.00126
F24 0.00028 -0.00024 0.00297
F25 -0.01690 -0.02568 -0.05172
F26 0.00044 0.00005 -0.00029
F27 0.00127 -0.00051 0.00092
F28 0.00005 -0.00063 0.00029
F29 0.00035 0.00021 -0.00039
F30 -0.00026 -0.00023 0.00009
F31 0.00044 -0.00130 -0.00109
F32 -0.00419 0.00076 -0.00299
F33 -0.00004 -0.00013 0.00053
F34 -0.00006 0.00015 0.00122
F35 0.00012 0.00025 0.00046
F36 0.00149 0.00227 0.00227
F37 0.00132 0.00000 0.00052
F38 -0.00098 0.00930 0.00994
F39 -0.00012 -0.00065 0.00037
F40 -0.00062 -0.00073 -0.00111
F41 -0.00005 0.00107 0.00098
F42 0.00046 0.00022 0.00109
F43 0.01630 0.00676 -0.00158
F44 -0.00173 0.00006 0.00046
Ti1 0.00023 0.00231 -0.00384
Ti2 -0.00081 -0.00127 -0.00952
Mn1 0.00021 0.00043 -0.00133
Mn2 0.00010 -0.00066 -0.00006
Mn3 -0.00011 0.00078 -0.00172
Fe1 0.00296 -0.00466 0.01573
Fe2 -0.00148 -0.00274 0.00308
Zr1 0.00493 0.00998 0.01837
Zr2 -0.00079 0.00021 -0.00158
Sn1 0.00074 -0.00186 -0.00878
Sn2 -0.00222 -0.00194 0.00523
Sn3 0.00016 0.00204 -0.00540

F25 moved by -0.00222 -0.00244 -0.01463; energy -87831.588873
F1 -0.00002 -0.00022 -0.00086
F2 0.00019 0.00000 -0.00139
F3 -0.00076 0.00841 -0.00575
F4 0.00032 -0.00012 -0.00042
F5 0.00049 0.01163 -0.00571
F6 -0.00012 0.00066 -0.00068
F7 -0.00480 -0.00269 0.00296
F8 0.00008 0.00085 -0.00148
F9 0.00118 -0.01105 -0.01779
F10 0.00001 0.00004 0.00052
F11 0.00070 0.00019 -0.00008
F12 0.00003 -0.00021 -0.00134
F13 0.00013 -0.00001 -0.00206
F14 0.00008 -0.00351 0.00045
F15 0.00148 -0.00029 -0.00091
F16 -0.00145 -0.00147 0.00246
F17 -0.00003 -0.00091 -0.00062
F18 -0.00002 0.00019 0.00134
F19 0.00022 0.00015 -0.00029
F20 0.00188 -0.00551 0.00191
F21 0.00522 -0.00089 0.00270
F22 -0.00125 0.00005 -0.00092
F23 -0.00010 0.00001 -0.00118
F24 -0.00012 0.00002 -0.00370
F25 0.01700 0.02439 0.05169
F26 -0.00040 0.00014 -0.00105
F27 -0.00055 0.00083 -0.00085
F28 0.00000 0.00037 -0.00019
F29 -0.00029 -0.00043 0.00011
F30 -0.00036 0.00017 -0.00024
F31 -0.00095 0.00233 0.00094
F32 0.00336 -0.00044 0.00300
F33 -0.00065 0.00035 -0.00030
F34 -0.00009 0.00026 -0.00108
F35 0.00002 -0.00002 -0.00108
F36 -0.00158 -0.00163 -0.00225
F37 -0.00082 -0.00020 -0.00097
F38 0.00060 -0.00960 -0.01040
F39 -0.00010 -0.00037 -0.00036
F40 -0.00072 0.00043 0.00184
F41 -0.00014 -0.00185 -0.00050
F42 -0.00050 -0.00034 -0.00044
F43 -0.01568 -0.00655 0.00070
F44 0.00093 -0.00015 -0.00047
Ti1 -0.00006 -0.00065 0.00579
Ti2 0.00011 0.00108 0.01139
Mn1 0.00041 0.00036 0.00194
Mn2 0.00005 0.00008 0.00179
Mn3 -0.00020 0.00038 0.00222
Fe1 -0.00229 0.00506 -0.01549
Fe2 0.00153 0.00096 -0.00244
Zr1 -0.00670 -0.01040 -0.01860
Zr2 0.00053 0.00014 0.00057
Sn1 -0.00007 0.00181 0.00814
Sn2 0.00387 0.00097 -0.00549
Sn3 0.00035 -0.00279 0.00489

F26 moved by 0.01500 0.00001 0.00001; energy -87831.586870
F1 0.00088 -0.00088 -0.00095
F2 -0.00015 0.00122 0.00214
F3 0.00837 -0.00431 0.03271
F4 0.04512 -0.00036 0.01375
F5 0.00026 -0.00008 -0.00035
F6 0.00602 -0.03406 -0.00063
F7 0.00376 0.00015 0.00059
F8 0.00005 0.00082 0.00036
F9 0.00010 -0.00229 -0.00075
F10 0.00916 0.00065 -0.01563
F11 -0.00049 0.00060 -0.00036
F12 -0.00152 -0.00045 0.00192
F13 0.00969 -0.00030 -0.02631
F14 -0.00027 0.00282 0.00070
F15 0.00396 -0.00092 0.00018
F16 0.00031 -0.00024 0.00014
F17 0.00775 -0.03755 0.00130
F18 -0.00002 0.00084 0.00068
F19 0.00093 -0.00097 -0.00059
F20 0.00039 -0.00056 -0.00068
F21 0.00052 0.00016 -0.00001
F22 -0.00014 -0.00031 -0.00044
F23 -0.00193 0.00031 0.00165
F24 0.00026 -0.00188 0.00111
F25 -0.00007 -0.00209 0.00081
F26 -0.32193 -0.00570 0.00911
F27 0.00060 -0.00008 0.00012
F28 0.00894 0.04261 -0.00244
F29 0.00016 -0.00022 -0.00103
F30 -0.00022 -0.00041 -0.00004
F31 0.00010 0.00149 -0.00082
F32 -0.00381 0.00014 -0.00009
F33 0.00024 -0.00088 0.00142
F34 0.00204 0.00104 -0.00086
F35 0.01399 0.00014 0.00703
F36 0.00099 0.00027 -0.00028
F37 -0.00243 0.00003 -0.00036
F38 -0.00031 0.00001 0.00121
F39 0.01056 0.03533 0.00284
F40 -0.00086 -0.00009 0.00022
F41 -0.00117 -0.00046 -0.00001
F42 -0.00018 0.00237 -0.00105
F43 -0.00031 0.00028 -0.00080
F44 -0.00034 0.00005 0.00028
Ti1 0.15771 0.00043 -0.02324
Ti2 -0.00201 0.03255 -0.00170
Mn1 -0.00140 0.00218 0.00179
Mn2 0.04385 -0.00275 0.00577
Mn3 0.00101 -0.02418 -0.00357
Fe1 0.00195 -0.00116 -0.01186
Fe2 -0.00254 -0.00146 0.00864
Zr1 -0.00106 0.00208 0.00109
Zr2 0.00254 -0.00033 -0.00219
Sn1 0.00313 0.00069 -0.00244
Sn2 0.00111 -0.00322 0.00067
Sn3 -0.00332 -0.00106 0.00124

F26 moved by -0.01500 -0.00001 -0.00001; energy -87831.586801
F1 -0.00103 0.00051 0.00104
F2 0.00031 -0.00137 -0.00261
F3 -0.00882 0.00489 -0.03320
F4 -0.04682 -0.00003 -0.01430
F5 -0.00012 0.00028 -0.00041
F6 -0.00605 0.03358 0.00101
F7 -0.00405 -0.00010 -0.00095
F8 0.00014 -0.00042 -0.00019
F9 -0.00019 0.00182 0.00037
F10 -0.00903 -0.00003 0.01419
F11 0.00075 -0.00049 0.00092
F12 0.00151 0.00026 -0.00220
F13 -0.00954 -0.00003 0.02665
F14 0.00038 -0.00238 -0.00088
F15 -0.00333 0.00054 -0.00040
F16 -0.00018 -0.00075 0.00039
F17 -0.00783 0.03729 -0.00141
F18 0.00030 0.00019 -0.00035
F19 -0.00054 0.00024 0.00061
F20 -0.00016 0.00153 0.00062
F21 0.00040 0.00022 0.00030
F22 -0.00012 0.00050 -0.00011
F23 0.00190 -0.00027 -0.00173
F24 -0.00010 0.00165 -0.00179
F25 0.00026 0.00253 -0.00088
F26 0.33571 0.00531 -0.01126
F27 0.00011 0.00039 -0.00004
F28 -0.00893 -0.04161 0.00246
F29 -0.00009 0.00000 0.00075
F30 -0.00040 0.00038 -0.00010
F31 -0.00062 -0.00044 0.00066
F32 0.00309 0.00011 0.00010
F33 -0.00096 0.00107 -0.00116
F34 -0.00218 -0.00066 0.00103
F35 -0.01374 0.00007 -0.00705
F36 -0.00104 0.00037 0.00032
F37 0.00280 -0.00025 -0.00011
F38 -0.00010 -0.00001 -0.00149
F39 -0.01068 -0.03693 -0.00291
F40 -0.00047 -0.00021 0.00050
F41 0.00099 -0.00029 0.00049
F42 0.00014 -0.00246 0.00163
F43 0.00072 -0.00017 0.00000
F44 -0.00050 -0.00013 -0.00029
Ti1 -0.17896 0.00184 0.02669
Ti2 0.00131 -0.03244 0.00365
Mn1 0.00202 -0.00143 -0.00125
Mn2 -0.03472 0.00221 -0.00470
Mn3 -0.00133 0.02513 0.00389
Fe1 -0.00121 0.00057 0.01211
Fe2 0.00262 -0.00032 -0.00796
Zr1 -0.00081 -0.00281 -0.00119
Zr2 -0.00278 0.00066 0.00130
Sn1 -0.00244 -0.00075 0.00185
Sn2 0.00057 0.00224 -0.00086
Sn3 0.00382 0.00041 -0.00183

F26 moved by 0.00641 0.01356 0.00000; energy -87831.588628
F1 0.00035 -0.00050 -0.00019
F2 0.00014 0.00110 0.00075
F3 0.00031 -0.00525 0.00967
F4 0.01894 0.00128 0.00568
F5 0.00013 0.00006 -0.00041
F6 -0.00691 -0.00609 0.00068
F7 0.00122 0.00000 0.00007
F8 0.00006 0.00134 0.00040
F9 -0.00011 -0.00040 -0.00068
F10 0.00355 -0.00116 -0.00639
F11 0.00010 0.00029 -0.00012
F12 -0.00090 0.00047 -0.00208
F13 0.00455 -0.00296 -0.01155
F14 0.00004 0.00093 0.00042
F15 0.00153 0.00091 -0.00004
F16 0.00020 -0.00032 0.00020
F17 -0.00105 -0.00831 0.00001
F18 0.00003 0.00052 0.00016
F19 0.00048 -0.00082 -0.00026
F20 0.00019 -0.00006 -0.00022
F21 0.00041 0.00029 0.00013
F22 -0.00063 -0.00007 -0.00024
F23 -0.00060 0.00158 0.00413
F24 -0.00001 -0.00020 0.00012
F25 0.00000 -0.00051 0.00024
F26 -0.14453 -0.03077 0.00456
F27 0.00024 0.00020 0.00000
F28 0.00883 0.02446 -0.00139
F29 0.00009 -0.00014 -0.00041
F30 -0.00026 0.00026 -0.00007
F31 -0.00010 0.00102 -0.00049
F32 -0.00163 0.00001 -0.00009
F33 -0.00025 -0.00046 0.00056
F34 0.00085 0.00056 -0.00066
F35 0.00631 -0.00177 0.00283
F36 0.00054 0.00065 0.00032
F37 -0.00119 0.00118 -0.00021
F38 -0.00026 -0.00005 0.00044
F39 0.02004 0.02448 0.00169
F40 -0.00066 0.00003 0.00000
F41 -0.00057 -0.00139 0.00029
F42 0.00002 0.00161 -0.00007
F43 0.00005 0.00045 -0.00074
F44 0.00003 -0.00005 0.00027
Ti1 0.06725 0.01351 -0.00889
Ti2 0.00087 0.00292 0.00055
Mn1 -0.00037 0.00099 0.00068
Mn2 0.02191 0.00131 0.00317
Mn3 -0.00048 -0.01759 -0.00169
Fe1 0.00093 0.00008 -0.00407
Fe2 -0.00102 -0.00069 0.00364
Zr1 -0.00083 -0.00036 0.00029
Zr2 0.00100 0.00007 0.00109
Sn1 0.00162 0.00047 -0.00306
Sn2 0.00065 -0.00221 0.00014
Sn3 -0.00111 -0.00093 0.00085

F26 moved by -0.00641 -0.01356 0.00000; energy -87831.588625
F1 -0.00049 0.00012 0.00027
F2 0.00003 -0.00125 -0.00131
F3 -0.00077 0.00580 -0.00972
F4 -0.01897 -0.00181 -0.00592
F5 0.00001 0.00014 -0.00036
F6 0.00676 0.00536 -0.00028
F7 -0.00154 0.00005 -0.00043
F8 0.00014 -0.00089 -0.00023
F9 0.00002 -0.00005 0.00035
F10 -0.00337 0.00176 0.00529
F11 0.00013 -0.00018 0.00067
F12 0.00092 -0.00070 0.00194
F13 -0.00437 0.00271 0.01123
F14 0.00005 -0.00050 -0.00062
F15 -0.00093 -0.00130 -0.00018
F16 -0.00007 -0.00067 0.00032
F17 0.00098 0.00899 -0.00011
F18 0.00025 0.00051 0.00017
F19 -0.00009 0.00008 0.00027
F20 0.00004 0.00104 0.00016
F21 0.00052 0.00008 0.00016
F22 0.00032 0.00026 -0.00032
F23 0.00058 -0.00144 -0.00398
F24 0.00016 -0.00002 -0.00087
F25 0.00018 0.00097 -0.00032
F26 0.14603 0.03051 -0.00613
F27 0.00048 0.00011 0.00008
F28 -0.00847 -0.02429 0.00146
F29 -0.00002 -0.00008 0.00009
F30 -0.00036 -0.00033 -0.00008
F31 -0.00041 0.00001 0.00033
F32 0.00094 0.00024 0.00008
F33 -0.00044 0.00067 -0.00033
F34 -0.00099 -0.00015 0.00080
F35 -0.00616 0.00193 -0.00333
F36 -0.00059 0.00002 -0.00025
F37 0.00157 -0.00139 -0.00023
F38 -0.00015 0.00004 -0.00073
F39 -0.02110 -0.02621 -0.00175
F40 -0.00067 -0.00033 0.00071
F41 0.00038 0.00061 0.00020
F42 -0.00006 -0.00173 0.00070
F43 0.00036 -0.00032 -0.00007
F44 -0.00082 -0.00004 -0.00028
Ti1 -0.06910 -0.01053 0.01087
Ti2 -0.00153 -0.00307 0.00140
Mn1 0.00098 -0.00020 -0.00008
Mn2 -0.02088 -0.00229 -0.00154
Mn3 0.00015 0.01872 0.00212
Fe1 -0.00011 -0.00069 0.00444
Fe2 0.00106 -0.00108 -0.00298
Zr1 -0.00103 -0.00042 -0.00042
Zr2 -0.00128 0.00028 -0.00205
Sn1 -0.00093 -0.00054 0.00238
Sn2 0.00103 0.00126 -0.00033
Sn3 0.00162 0.00021 -0.00134

F26 moved by 0.00222 0.00244 0.01463; energy -87831.588908
F1 -0.00005 -0.00002 0.00063
F2 0.00016 0.00022 -0.00066
F3 0.01843 -0.00437 0.02082
F4 -0.00106 0.00004 0.00105
F5 0.00020 0.00010 0.00088
F6 -0.00169 -0.00099 -0.00204
F7 0.00108 0.00014 0.00076
F8 0.00011 0.00087 0.00065
F9 0.00002 -0.00046 -0.00152
F10 -0.00700 -0.00025 0.00261
F11 -0.00014 0.00002 0.00058
F12 0.00016 -0.00139 0.00282
F13 -0.01263 -0.00051 -0.00138
F14 0.00016 0.00201 0.00061
F15 0.00052 0.00001 -0.00043
F16 0.00011 -0.00039 0.00068
F17 -0.00022 -0.00316 -0.00115
F18 0.00018 0.00077 0.00156
F19 0.00023 -0.00046 0.00026
F20 0.00004 0.00091 0.00033
F21 0.00053 0.00027 0.00032
F22 -0.00066 0.00014 0.00005
F23 0.00013 0.00278 0.00445
F24 -0.00003 -0.00012 -0.00102
F25 0.00007 -0.00133 0.00066
F26 -0.03992 -0.00484 -0.04601
F27 0.00052 0.00003 0.00037
F28 0.00101 0.00615 -0.00186
F29 0.00005 -0.00001 0.00172
F30 -0.00031 -0.00021 0.00011
F31 -0.00023 -0.00015 0.00014
F32 -0.00135 0.00003 0.00084
F33 -0.00010 -0.00003 0.00050
F34 0.00003 -0.00006 0.00013
F35 0.01239 0.00024 0.00203
F36 0.00009 0.00068 -0.00006
F37 0.00005 0.00015 -0.00062
F38 -0.00018 0.00011 0.00217
F39 0.00561 0.00575 -0.00363
F40 -0.00081 -0.00029 0.00149
F41 -0.00016 -0.00064 0.00094
F42 0.00004 0.00050 -0.00095
F43 0.00000 -0.00018 -0.00029
F44 -0.00008 -0.00003 0.00043
Ti1 0.02157 0.00325 0.01861
Ti2 -0.00018 0.00113 0.00371
Mn1 0.00022 0.00020 -0.00171
Mn2 0.00246 -0.00029 0.01353
Mn3 -0.00024 -0.00360 0.00189
Fe1 0.00008 -0.00070 -0.00843
Fe2 0.00038 -0.00044 -0.00257
Zr1 -0.00091 -0.00012 -0.00061
Zr2 -0.00022 0.00095 -0.00490
Sn1 0.00058 -0.00085 -0.00500
Sn2 0.00080 -0.00139 -0.00156
Sn3 0.00010 -0.00017 -0.00192

F26 moved by -0.00222 -0.00244 -0.01463; energy -87831.588928
F1 -0.00010 -0.00035 -0.00057
F2 0.00001 -0.00036 0.00003
F3 -0.01972 0.00511 -0.02168
F4 0.00136 -0.00044 -0.00126
F5 -0.00006 0.00010 -0.00166
F6 0.00159 0.00026 0.00242
F7 -0.00144 -0.00010 -0.00114
F8 0.00008 -0.00041 -0.00048
F9 -0.00012 0.00000 0.00123
F10 0.00742 0.00091 -0.00384
F11 0.00036 0.00008 -0.00003
F12 -0.00014 0.00112 -0.00291
F13 0.01251 0.00018 0.00106
F14 -0.00006 -0.00163 -0.00081
F15 -0.00002 -0.00041 0.00021
F16 0.00000 -0.00060 -0.00015
F17 0.00011 0.00395 0.00106
F18 0.00011 0.00026 -0.00123
F19 0.00016 -0.00027 -0.00025
F20 0.00019 0.00005 -0.00039
F21 0.00039 0.00011 -0.00002
F22 0.00034 0.00005 -0.00061
F23 -0.00013 -0.00255 -0.00425
F24 0.00018 -0.00010 0.00025
F25 0.00011 0.00183 -0.00074
F26 0.03928 0.00482 0.04465
F27 0.00021 0.00028 -0.00030
F28 -0.00098 -0.00654 0.00196
F29 0.00002 -0.00022 -0.00206
F30 -0.00030 0.00013 -0.00026
F31 -0.00029 0.00120 -0.00030
F32 0.00069 0.00022 -0.00085
F33 -0.00059 0.00024 -0.00028
F34 -0.00018 0.00046 -0.00001
F35 -0.01185 -0.00002 -0.00247
F36 -0.00013 -0.00002 0.00014
F37 0.00043 -0.00035 0.00018
F38 -0.00023 -0.00011 -0.00248
F39 -0.00581 -0.00670 0.00373
F40 -0.00052 -0.00001 -0.00077
F41 -0.00003 -0.00013 -0.00046
F42 -0.00009 -0.00063 0.00165
F43 0.00042 0.00031 -0.00051
F44 -0.00071 -0.00006 -0.00044
Ti1 -0.01978 -0.00160 -0.01653
Ti2 -0.00051 -0.00129 -0.00176
Mn1 0.00040 0.00058 0.00234
Mn2 -0.00331 -0.00031 -0.01174
Mn3 -0.00007 0.00476 -0.00141
Fe1 0.00073 0.00010 0.00896
Fe2 -0.00035 -0.00135 0.00326
Zr1 -0.00097 -0.00066 0.00044
Zr2 -0.00006 -0.00059 0.00392
Sn1 0.00010 0.00076 0.00433
Sn2 0.00088 0.00046 0.00132
Sn3 0.00042 -0.00054 0.00145

F27 moved by 0.01500 0.00001 0.00001; energy -87831.588050
F1 -0.00026 0.00063 0.00067
F2 0.00105 -0.00012 -0.00057
F3 -0.00022 0.00008 -0.00002
F4 0.00019 0.00001 -0.00024
F5 0.01644 0.01271 0.02506
F6 -0.00016 -0.00060 0.00021
F7 -0.00076 0.00006 -0.00022
F8 0.03386 -0.02776 -0.00604
F9 -0.00047 -0.00048 0.00056
F10 0.00011 0.00052 -0.00093
F11 0.02523 0.00172 0.00125
F12 0.00150 -0.00174 0.01345
F13 0.00075 -0.00003 0.00014
F14 0.00030 -0.00112 -0.00078
F15 -0.00042 0.00002 0.00016
F16 0.00388 -0.00091 -0.00013
F17 -0.00062 0.00058 -0.00001
F18 0.00014 -0.00528 -0.00833
F19 0.00011 0.00620 -0.00022
F20 -0.00008 0.00248 0.00040
F21 -0.00263 0.00026 -0.00023
F22 -0.00498 -0.00072 -0.00024
F23 -0.00032 -0.00180 -0.00059
F24 -0.00160 -0.00045 -0.00174
F25 0.00022 -0.00118 0.00110
F26 0.00027 -0.00015 -0.00051
F27 -0.16696 0.00851 -0.00597
F28 0.00010 -0.00017 -0.00002
F29 0.00018 0.00126 -0.00105
F30 0.01909 0.02183 0.00632
F31 -0.00063 0.00186 -0.00127
F32 0.00037 0.00023 -0.00011
F33 -0.02628 0.00483 -0.00048
F34 0.00394 0.00401 -0.00711
F35 -0.00043 0.00019 -0.00037
F36 0.00074 0.00115 0.00044
F37 0.00019 -0.00029 -0.00039
F38 -0.00032 -0.00221 0.00102
F39 0.00039 -0.00044 -0.00007
F40 0.00748 -0.00046 -0.01096
F41 -0.00075 -0.01416 0.00132
F42 0.00002 -0.00009 -0.00034
F43 0.00203 -0.00021 -0.00108
F44 0.00285 -0.00033 0.00007
Ti1 -0.00147 0.00081 0.00069
Ti2 0.00216 -0.00007 0.00126
Mn1 0.00272 -0.01582 0.00091
Mn2 0.00087 -0.00043 0.00106
Mn3 -0.00126 0.00066 0.00079
Fe1 -0.00014 0.00214 -0.00097
Fe2 -0.00015 -0.00363 0.00199
Zr1 -0.00364 -0.00238 -0.00975
Zr2 0.05495 -0.02004 -0.00015
Sn1 0.00300 0.02155 0.00066
Sn2 0.00001 0.00201 0.01040
Sn3 0.02934 0.00671 -0.00909

F27 moved by -0.01500 -0.00001 -0.00001; energy -87831.588038
F1 0.00012 -0.00103 -0.00064
F2 -0.00088 -0.00003 -0.00006
F3 -0.00040 0.00045 -0.00026
F4 -0.00025 -0.00042 -0.00003
F5 -0.01612 -0.01224 -0.02530
F6 0.00001 -0.00001 0.00018
F7 0.00042 0.00000 -0.00015
F8 -0.03245 0.02736 0.00596
F9 0.00038 0.00003 -0.00086
F10 0.00012 0.00012 -0.00013
F11 -0.02528 -0.00163 -0.00071
F12 -0.00142 0.00150 -0.01392
F13 -0.00062 -0.00027 -0.00051
F14 -0.00020 0.00152 0.00058
F15 0.00097 -0.00042 -0.00038
F16 -0.00378 -0.00007 0.00067
F17 0.00053 0.00009 -0.00008
F18 0.00026 0.00634 0.00877
F19 0.00026 -0.00698 0.00023
F20 0.00031 -0.00150 -0.00046
F21 0.00357 0.00010 0.00052
F22 0.00470 0.00116 -0.00025
F23 0.00030 0.00192 0.00064
F24 0.00175 0.00027 0.00116
F25 -0.00005 0.00166 -0.00119
F26 -0.00022 0.00034 -0.00084
F27 0.16806 -0.01427 0.00830
F28 -0.00005 -0.00009 0.00012
F29 -0.00009 -0.00148 0.00076
F30 -0.02044 -0.02256 -0.00678
F31 0.00014 -0.00083 0.00112
F32 -0.00104 0.00002 0.00010
F33 0.02575 -0.00546 0.00090
F34 -0.00411 -0.00358 0.00711
F35 0.00058 0.00003 -0.00023
F36 -0.00079 -0.00049 -0.00036
F37 0.00025 0.00010 -0.00006
F38 -0.00011 0.00222 -0.00129
F39 -0.00061 -0.00059 0.00008
F40 -0.00900 0.00014 0.01198
F41 0.00057 0.01377 -0.00085
F42 -0.00006 -0.00003 0.00101
F43 -0.00162 0.00034 0.00029
F44 -0.00362 0.00019 -0.00007
Ti1 0.00165 0.00081 0.00126
Ti2 -0.00287 -0.00012 0.00057
Mn1 -0.00234 0.01668 -0.00033
Mn2 -0.00073 -0.00014 0.00064
Mn3 0.00095 0.00051 -0.00029
Fe1 0.00098 -0.00277 0.00145
Fe2 0.00016 0.00184 -0.00132
Zr1 0.00183 0.00162 0.00958
Zr2 -0.06140 0.02407 -0.00158
Sn1 -0.00217 -0.02167 -0.00139
Sn2 0.00158 -0.00295 -0.01070
Sn3 -0.02348 -0.00360 0.00696

F27 moved by 0.00641 0.01356 0.00000; energy -87831.587973
F1 0.00025 0.00072 0.00086
F2 0.00050 -0.00042 -0.00005
F3 -0.00029 0.00034 -0.00054
F4 0.00024 0.00002 -0.00029
F5 0.01389 0.00628 0.01912
F6 -0.00012 0.00030 0.00037
F7 -0.00043 0.00030 -0.00061
F8 -0.00013 -0.00892 -0.00009
F9 -0.00030 -0.00044 0.00116
F10 0.00012 0.00047 -0.00177
F11 0.00375 -0.00027 0.00064
F12 -0.00025 -0.00206 0.00191
F13 0.00037 0.00029 -0.00041
F14 0.00006 0.00067 -0.00003
F15 0.00062 -0.00025 0.00014
F16 0.00164 -0.00070 0.00058
F17 -0.00027 -0.00079 0.00001
F18 -0.00326 0.00049 0.00209
F19 0.00165 0.00729 0.00007
F20 0.00013 0.00226 0.00027
F21 -0.00059 -0.00015 0.00034
F22 -0.00002 0.01653 0.00383
F23 -0.00063 0.00014 0.00030
F24 -0.00053 0.00001 0.00423
F25 -0.00027 -0.00109 0.00001
F26 -0.00009 0.00013 -0.00070
F27 -0.06315 -0.16728 0.02164
F28 0.00004 0.00054 0.00003
F29 0.00119 0.00167 -0.00137
F30 0.01887 0.01229 0.00543
F31 -0.00013 0.00059 -0.00082
F32 -0.00003 0.00031 -0.00029
F33 -0.01442 0.06352 -0.01907
F34 0.00271 0.00050 -0.00503
F35 -0.00012 0.00046 -0.00160
F36 0.00041 0.00091 0.00041
F37 -0.00042 -0.00030 -0.00013
F38 -0.00097 0.00023 -0.00049
F39 0.00014 -0.00061 -0.00015
F40 0.00390 -0.00294 -0.00359
F41 -0.00186 -0.00258 0.00060
F42 0.00000 -0.00016 0.00030
F43 0.00104 -0.00034 -0.00058
F44 0.00221 0.00204 0.00013
Ti1 -0.00058 -0.00037 0.00163
Ti2 0.00054 0.00091 -0.00248
Mn1 -0.00646 -0.01659 -0.00011
Mn2 0.00055 -0.00055 0.00256
Mn3 -0.00065 0.00091 0.00014
Fe1 0.00092 -0.00051 0.00143
Fe2 -0.00094 -0.00328 0.00318
Zr1 -0.00202 -0.00042 -0.00721
Zr2 -0.01174 0.04091 -0.00916
Sn1 0.00820 -0.00225 -0.00162
Sn2 0.00079 0.00317 0.00204
Sn3 0.04592 0.04804 -0.01731

F27 moved by -0.00641 -0.01356 0.00000; energy -87831.587993
F1 -0.00040 -0.00111 -0.00083
F2 -0.00033 0.00028 -0.00055
F3 -0.00033 0.00019 0.00027
F4 -0.00028 -0.00043 0.00002
F5 -0.01339 -0.00596 -0.01940
F6 -0.00002 -0.00093 0.00002
F7 0.00009 -0.00025 0.00025
F8 0.00017 0.00943 0.00028
F9 0.00021 -0.00001 -0.00147
F10 0.00010 0.00017 0.00071
F11 -0.00327 0.00038 -0.00008
F12 0.00032 0.00180 -0.00190
F13 -0.00023 -0.00061 0.00006
F14 0.00004 -0.00030 -0.00019
F15 -0.00009 -0.00014 -0.00036
F16 -0.00149 -0.00029 -0.00005
F17 0.00017 0.00147 -0.00010
F18 0.00354 0.00049 -0.00184
F19 -0.00126 -0.00807 -0.00006
F20 0.00011 -0.00130 -0.00032
F21 0.00149 0.00053 -0.00006
F22 -0.00021 -0.01709 -0.00459
F23 0.00063 -0.00002 -0.00022
F24 0.00069 -0.00021 -0.00494
F25 0.00045 0.00157 -0.00009
F26 0.00013 0.00005 -0.00063
F27 0.05920 0.16335 -0.01903
F28 0.00000 -0.00078 0.00007
F29 -0.00115 -0.00192 0.00109
F30 -0.02016 -0.01251 -0.00581
F31 -0.00039 0.00048 0.00066
F32 -0.00064 -0.00006 0.00028
F33 0.01308 -0.06084 0.01839
F34 -0.00283 -0.00010 0.00508
F35 0.00026 -0.00024 0.00099
F36 -0.00045 -0.00024 -0.00033
F37 0.00088 0.00010 -0.00031
F38 0.00057 -0.00024 0.00019
F39 -0.00036 -0.00043 0.00016
F40 -0.00523 0.00270 0.00427
F41 0.00166 0.00170 -0.00010
F42 -0.00004 0.00004 0.00037
F43 -0.00062 0.00047 -0.00022
F44 -0.00305 -0.00212 -0.00013
Ti1 0.00073 0.00203 0.00028
Ti2 -0.00122 -0.00111 0.00439
Mn1 0.00715 0.01742 0.00076
Mn2 -0.00040 -0.00003 -0.00086
Mn3 0.00033 0.00024 0.00033
Fe1 -0.00011 -0.00008 -0.00098
Fe2 0.00099 0.00149 -0.00256
Zr1 0.00015 -0.00037 0.00701
Zr2 0.01152 -0.04108 0.00816
Sn1 -0.00757 0.00215 0.00092
Sn2 0.00085 -0.00411 -0.00218
Sn3 -0.03999 -0.04558 0.01512

F27 moved by 0.00222 0.00244 0.01463; energy -87831.588938
F1 -0.00005 -0.00003 -0.00061
F2 0.00007 0.00010 0.00032
F3 -0.00036 0.00014 0.00182
F4 0.00000 -0.00027 0.00027
F5 0.01647 0.01024 0.01112
F6 -0.00008 0.00061 0.00074
F7 -0.00026 -0.00014 0.00003
F8 -0.00177 0.00013 -0.00440
F9 -0.00028 -0.00028 0.00353
F10 0.00005 0.00026 0.00116
F11 0.00347 0.00043 -0.00049
F12 0.00475 -0.00290 0.00019
F13 0.00001 -0.00033 0.00058
F14 0.00004 0.00077 0.00043
F15 0.00120 -0.00008 0.00049
F16 0.00058 -0.00016 0.00084
F17 -0.00003 -0.00060 0.00069
F18 -0.00476 0.00509 0.00058
F19 0.00003 0.00093 -0.00084
F20 0.00013 0.00170 0.00039
F21 0.00032 0.00056 0.00133
F22 -0.00031 0.00603 -0.00082
F23 -0.00018 0.00006 -0.00022
F24 0.00009 0.00260 0.01005
F25 0.00053 -0.00081 0.00098
F26 0.00010 0.00000 -0.00032
F27 -0.02959 -0.00315 -0.04463
F28 0.00002 0.00011 0.00041
F29 -0.00047 -0.00076 -0.00216
F30 0.00874 0.00674 -0.00030
F31 -0.00063 -0.00014 0.00044
F32 -0.00020 0.00005 0.00009
F33 -0.00281 -0.00989 -0.00993
F34 -0.00253 -0.00143 0.00107
F35 0.00010 -0.00014 0.00023
F36 0.00043 0.00109 0.00130
F37 -0.00076 0.00000 0.00045
F38 0.00005 -0.00036 -0.00169
F39 -0.00013 -0.00064 0.00044
F40 -0.00445 0.00065 -0.00070
F41 -0.00019 -0.00235 -0.00018
F42 -0.00010 -0.00012 0.00253
F43 0.00041 -0.00004 0.00018
F44 0.00014 -0.00005 -0.00045
Ti1 0.00011 0.00089 -0.00191
Ti2 -0.00060 -0.00099 -0.00767
Mn1 0.00050 -0.00308 0.00457
Mn2 0.00002 0.00034 -0.00145
Mn3 -0.00008 0.00034 -0.00235
Fe1 -0.00011 0.00080 -0.00119
Fe2 0.00055 -0.00041 -0.00056
Zr1 -0.00283 -0.00180 -0.00880
Zr2 0.01314 -0.00627 0.02329
Sn1 0.00071 0.00081 0.00352
Sn2 0.00317 -0.00113 -0.00503
Sn3 -0.00239 -0.00316 0.02256

F27 moved by -0.00222 -0.00244 -0.01463; energy -87831.588938
F1 -0.00010 -0.00036 0.00065
F2 0.00010 -0.00025 -0.00092
F3 -0.00026 0.00039 -0.00208
F4 -0.00005 -0.00013 -0.00054
F5 -0.01583 -0.00975 -0.01167
F6 -0.00007 -0.00127 -0.00035
F7 -0.00008 0.00018 -0.00040
F8 0.00182 0.00043 0.00461
F9 0.00019 -0.00018 -0.00385
F10 0.00018 0.00038 -0.00221
F11 -0.00314 -0.00031 0.00102
F12 -0.00485 0.00275 -0.00033
F13 0.00012 0.00002 -0.00092
F14 0.00006 -0.00038 -0.00063
F15 -0.00070 -0.00032 -0.00072
F16 -0.00044 -0.00083 -0.00032
F17 -0.00007 0.00131 -0.00079
F18 0.00496 -0.00395 -0.00025
F19 0.00035 -0.00170 0.00084
F20 0.00010 -0.00072 -0.00045
F21 0.00061 -0.00018 -0.00103
F22 0.00002 -0.00590 0.00031
F23 0.00018 0.00005 0.00032
F24 0.00007 -0.00294 -0.01113
F25 -0.00034 0.00128 -0.00106
F26 -0.00006 0.00019 -0.00101
F27 0.03017 0.00429 0.04392
F28 0.00003 -0.00037 -0.00030
F29 0.00053 0.00053 0.00184
F30 -0.00950 -0.00684 0.00020
F31 0.00011 0.00119 -0.00059
F32 -0.00046 0.00020 -0.00011
F33 0.00215 0.00966 0.01037
F34 0.00242 0.00187 -0.00093
F35 0.00005 0.00037 -0.00082
F36 -0.00048 -0.00043 -0.00122
F37 0.00125 -0.00019 -0.00090
F38 -0.00045 0.00035 0.00135
F39 -0.00009 -0.00039 -0.00043
F40 0.00308 -0.00095 0.00137
F41 0.00001 0.00153 0.00067
F42 0.00006 -0.00001 -0.00184
F43 0.00001 0.00017 -0.00098
F44 -0.00096 -0.00005 0.00043
Ti1 0.00006 0.00078 0.00380
Ti2 -0.00009 0.00081 0.00966
Mn1 0.00013 0.00387 -0.00392
Mn2 0.00013 -0.00093 0.00313
Mn3 -0.00023 0.00083 0.00280
Fe1 0.00092 -0.00139 0.00166
Fe2 -0.00050 -0.00136 0.00122
Zr1 0.00094 0.00100 0.00863
Zr2 -0.01301 0.00628 -0.02393
Sn1 -0.00007 -0.00089 -0.00420
Sn2 -0.00147 0.00019 0.00479
Sn3 0.00248 0.00205 -0.02284

F28 moved by 0.01500 0.00001 0.00001; energy -87831.589122
F1 -0.00005 -0.00008 0.00122
F2 -0.00126 -0.00053 -0.00079
F3 0.00066 0.00039 -0.00016
F4 0.01101 -0.00587 0.00074
F5 0.00010 0.00005 -0.00039
F6 0.00168 -0.00005 0.00020
F7 -0.00001 -0.00007 -0.00034
F8 0.00011 -0.00030 -0.00014
F9 0.00097 -0.00010 -0.00027
F10 -0.00213 0.00108 -0.00016
F11 0.00010 0.00003 0.00027
F12 -0.00005 0.00000 0.00001
F13 0.00065 -0.00018 -0.00002
F14 0.00007 0.00025 -0.00014
F15 0.01055 0.00671 0.00162
F16 0.00007 -0.00067 0.00039
F17 0.00011 0.00032 -0.00008
F18 0.00010 0.00055 0.00011
F19 0.00021 -0.00063 0.00006
F20 0.00013 0.00033 0.00003
F21 0.00059 0.00029 0.00007
F22 0.00077 0.00010 -0.00037
F23 0.00058 0.00005 -0.00251
F24 0.00077 -0.00015 -0.00034
F25 0.00030 0.00031 -0.00006
F26 0.00900 0.00536 -0.00188
F27 0.00044 0.00014 0.00002
F28 -0.02377 0.00175 0.00092
F29 0.00003 -0.00004 0.00041
F30 -0.00033 0.00026 -0.00002
F31 -0.00072 0.00066 -0.00051
F32 -0.00046 0.00022 0.00011
F33 -0.00041 0.00007 0.00016
F34 -0.00004 0.00003 0.00008
F35 -0.00192 -0.00088 0.00040
F36 0.00011 0.00016 0.00017
F37 0.01240 -0.00614 -0.00149
F38 -0.00018 0.00000 -0.00032
F39 -0.00001 -0.00071 0.00005
F40 -0.00076 -0.00008 0.00037
F41 -0.00005 0.00023 0.00000
F42 -0.00213 0.00080 -0.00003
F43 0.00021 -0.00049 0.00027
F44 -0.00112 -0.00002 -0.00011
Ti1 -0.01358 0.00101 -0.00007
Ti2 -0.01493 -0.00018 0.00165
Mn1 0.00022 0.00007 -0.00124
Mn2 0.00549 -0.00062 0.00207
Mn3 0.00564 -0.00176 -0.00081
Fe1 -0.00037 -0.00039 0.00027
Fe2 0.00102 -0.00047 0.00024
Zr1 -0.00223 -0.00009 -0.00029
Zr2 0.00001 -0.00029 -0.00056
Sn1 0.00029 -0.00010 0.00150
Sn2 0.00199 -0.00056 -0.00008
Sn3 0.00011 0.00024 -0.00028

F28 moved by -0.01500 -0.00001 -0.00001; energy -87831.589121
F1 -0.00010 -0.00030 -0.00118
F2 0.00144 0.00036 0.00013
F3 -0.00128 0.00014 -0.00011
F4 -0.01107 0.00529 -0.00099
F5 0.00003 0.00015 -0.00039
F6 -0.00183 -0.00059 0.00019
F7 -0.00033 0.00012 -0.00003
F8 0.00009 0.00075 0.00031
F9 -0.00106 -0.00034 -0.00006
F10 0.00237 -0.00039 -0.00084
F11 0.00013 0.00008 0.00028
F12 0.00007 -0.00024 -0.00014
F13 -0.00052 -0.00013 -0.00032
F14 0.00003 0.00013 -0.00007
F15 -0.01005 -0.00688 -0.00181
F16 0.00006 -0.00032 0.00013
F17 -0.00020 0.00030 -0.00002
F18 0.00019 0.00047 0.00022
F19 0.00018 -0.00013 -0.00005
F20 0.00010 0.00064 -0.00008
F21 0.00033 0.00009 0.00023
F22 -0.00106 0.00009 -0.00018
F23 -0.00059 0.00007 0.00264
F24 -0.00062 -0.00007 -0.00040
F25 -0.00012 0.00018 -0.00002
F26 -0.00892 -0.00535 0.00057
F27 0.00028 0.00017 0.00005
F28 0.02381 -0.00213 -0.00066
F29 0.00003 -0.00018 -0.00071
F30 -0.00030 -0.00031 -0.00013
F31 0.00020 0.00039 0.00036
F32 -0.00021 0.00003 -0.00012
F33 -0.00028 0.00015 0.00006
F34 -0.00011 0.00038 0.00006
F35 0.00205 0.00115 -0.00106
F36 -0.00016 0.00050 -0.00010
F37 -0.01194 0.00616 0.00108
F38 -0.00023 0.00000 0.00001
F39 -0.00021 -0.00024 -0.00004
F40 -0.00057 -0.00022 0.00035
F41 -0.00014 -0.00101 0.00049
F42 0.00207 -0.00098 0.00077
F43 0.00022 0.00063 -0.00108
F44 0.00031 -0.00006 0.00010
Ti1 0.01374 0.00069 0.00197
Ti2 0.01424 -0.00005 0.00028
Mn1 0.00041 0.00071 0.00187
Mn2 -0.00539 0.00119 -0.00051
Mn3 -0.00589 0.00180 0.00114
Fe1 0.00118 -0.00020 0.00022
Fe2 -0.00098 -0.00130 0.00039
Zr1 0.00036 -0.00070 0.00017
Zr2 -0.00029 0.00064 -0.00042
Sn1 0.00037 0.00001 -0.00219
Sn2 -0.00032 -0.00038 -0.00017
Sn3 0.00040 -0.00095 -0.00022

F28 moved by 0.00641 0.01356 0.00000; energy -87831.587847
F1 0.00008 -0.00119 0.00064
F2 -0.00145 0.00103 0.01439
F3 -0.00020 -0.00039 0.00493
F4 -0.03232 0.00334 0.00170
F5 -0.00011 0.00027 -0.00099
F6 0.00073 -0.01359 -0.00014
F7 -0.00133 0.00002 0.00067
F8 -0.00047 -0.00030 0.00087
F9 0.00075 -0.00053 -0.00551
F10 -0.00055 0.00887 0.01773
F11 0.00017 0.00059 0.00043
F12 0.00065 0.00186 0.00018
F13 0.00062 -0.00017 -0.00432
F14 0.00016 0.00435 -0.00082
F15 0.04594 0.00854 0.00250
F16 -0.00014 -0.00004 -0.00024
F17 -0.00019 0.00651 -0.00100
F18 0.00024 0.00077 -0.00073
F19 0.00012 -0.00064 -0.00017
F20 -0.00021 0.00346 0.00050
F21 0.00177 0.00028 -0.00121
F22 -0.00025 -0.00033 -0.00009
F23 0.00018 -0.00262 -0.00105
F24 0.00080 -0.00043 0.00419
F25 0.00006 -0.00180 -0.00014
F26 0.04149 0.00869 -0.00216
F27 0.00036 0.00083 0.00016
F28 -0.00825 -0.21024 -0.00078
F29 0.00000 -0.00019 0.00116
F30 0.00031 -0.00106 0.00068
F31 -0.00049 -0.00412 -0.00034
F32 0.00099 -0.00008 0.00117
F33 -0.00038 0.00170 -0.00151
F34 -0.00090 0.00261 0.00020
F35 -0.00145 0.00341 -0.01383
F36 -0.00049 0.00233 -0.00048
F37 -0.03339 0.00226 -0.00169
F38 -0.00018 -0.00010 0.00055
F39 0.00004 0.00432 0.00140
F40 -0.00055 -0.00026 0.00013
F41 -0.00007 -0.00007 -0.00020
F42 -0.00015 0.01028 -0.01859
F43 -0.00118 -0.00073 -0.00148
F44 -0.00036 -0.00058 0.00002
Ti1 -0.00566 0.00110 0.00342
Ti2 -0.00725 -0.00022 0.00001
Mn1 0.00001 0.00343 -0.00103
Mn2 0.00032 0.07757 -0.00295
Mn3 -0.00130 0.08725 0.00250
Fe1 -0.00006 -0.00112 -0.00356
Fe2 0.00198 0.00139 -0.01023
Zr1 -0.00108 -0.00337 0.00483
Zr2 -0.00176 -0.00302 -0.00012
Sn1 0.00062 0.00444 -0.00080
Sn2 0.00145 0.00010 0.01089
Sn3 0.00230 -0.00434 0.00025

F28 moved by -0.00641 -0.01356 0.00000; energy -87831.587849
F1 -0.00023 0.00079 -0.00071
F2 0.00158 -0.00144 -0.01418
F3 -0.00041 0.00095 -0.00525
F4 0.03261 -0.00361 -0.00210
F5 0.00026 -0.00008 0.00024
F6 -0.00087 0.01297 0.00052
F7 0.00098 0.00004 -0.00103
F8 0.00065 0.00073 -0.00068
F9 -0.00084 0.00005 0.00514
F10 0.00079 -0.00828 -0.01931
F11 0.00006 -0.00048 0.00013
F12 -0.00062 -0.00209 -0.00026
F13 -0.00050 -0.00013 0.00399
F14 -0.00006 -0.00393 0.00061
F15 -0.04447 -0.00879 -0.00269
F16 0.00026 -0.00096 0.00078
F17 0.00014 -0.00539 0.00089
F18 0.00004 0.00025 0.00108
F19 0.00027 -0.00013 0.00019
F20 0.00045 -0.00249 -0.00056
F21 -0.00083 0.00008 0.00151
F22 0.00000 0.00052 -0.00046
F23 -0.00017 0.00273 0.00106
F24 -0.00064 0.00021 -0.00493
F25 0.00012 0.00229 0.00007
F26 -0.04231 -0.00865 0.00082
F27 0.00037 -0.00052 -0.00007
F28 0.00821 0.21038 -0.00057
F29 0.00007 -0.00003 -0.00142
F30 -0.00093 0.00102 -0.00082
F31 -0.00002 0.00517 0.00025
F32 -0.00166 0.00035 -0.00118
F33 -0.00031 -0.00151 0.00177
F34 0.00075 -0.00221 -0.00004
F35 0.00166 -0.00293 0.01400
F36 0.00043 -0.00168 0.00054
F37 0.03353 -0.00262 0.00112
F38 -0.00023 0.00010 -0.00084
F39 -0.00029 -0.00582 -0.00135
F40 -0.00078 -0.00005 0.00062
F41 -0.00012 -0.00067 0.00069
F42 0.00010 -0.01028 0.01874
F43 0.00161 0.00082 0.00072
F44 -0.00048 0.00049 -0.00002
Ti1 0.00602 0.00051 -0.00139
Ti2 0.00637 0.00007 0.00206
Mn1 0.00060 -0.00262 0.00171
Mn2 0.00055 -0.08735 0.00506
Mn3 0.00016 -0.07721 -0.00152
Fe1 0.00088 0.00049 0.00401
Fe2 -0.00196 -0.00329 0.01083
Zr1 -0.00081 0.00264 -0.00500
Zr2 0.00150 0.00338 -0.00097
Sn1 0.00007 -0.00450 0.00010
Sn2 0.00024 -0.00092 -0.01116
Sn3 -0.00179 0.00363 -0.00084

F28 moved by 0.00222 0.00244 0.01463; energy -87831.588948
F1 0.00011 -0.00035 0.00195
F2 -0.00071 0.00945 0.00431
F3 -0.00004 0.00042 -0.00054
F4 -0.00452 0.00037 -0.00162
F5 0.00015 0.00019 0.00078
F6 0.00021 -0.00328 -0.00041
F7 -0.00101 0.00021 0.00039
F8 -0.00006 0.00065 0.00073
F9 0.00017 -0.00049 -0.00304
F10 -0.00007 0.01179 0.00545
F11 0.00023 0.00019 0.00068
F12 0.00015 0.00029 0.00079
F13 0.00021 -0.00026 -0.00172
F14 0.00007 0.00046 0.00018
F15 0.01492 0.00294 -0.00105
F16 0.00012 -0.00069 0.00073
F17 -0.00001 0.00269 -0.00109
F18 0.00013 0.00056 0.00117
F19 0.00023 -0.00083 0.00025
F20 -0.00001 0.00145 0.00062
F21 0.00024 0.00003 0.00017
F22 -0.00036 0.00004 0.00009
F23 -0.00119 -0.00045 0.00250
F24 0.00020 -0.00004 0.00001
F25 0.00015 -0.00011 0.00017
F26 0.00590 0.00165 -0.00249
F27 0.00030 0.00029 0.00042
F28 -0.00232 -0.03855 -0.04134
F29 0.00008 0.00016 0.00274
F30 -0.00012 0.00016 0.00040
F31 -0.00033 -0.00037 0.00210
F32 0.00047 0.00026 0.00075
F33 -0.00044 0.00030 0.00015
F34 -0.00023 0.00069 0.00041
F35 0.00002 -0.01133 -0.00047
F36 -0.00003 0.00081 -0.00030
F37 -0.00850 -0.00007 -0.00259
F38 -0.00021 0.00001 0.00141
F39 -0.00007 -0.00119 -0.00047
F40 -0.00067 -0.00032 0.00191
F41 -0.00014 -0.00097 0.00067
F42 -0.00049 -0.00728 -0.00212
F43 0.00084 -0.00093 0.00028
F44 -0.00044 -0.00019 0.00044
Ti1 -0.00132 0.00117 0.00467
Ti2 -0.00338 -0.00009 0.00416
Mn1 -0.00010 0.00067 -0.00367
Mn2 0.00188 0.00538 0.02171
Mn3 -0.00137 0.02695 0.02070
Fe1 0.00011 -0.00060 -0.00140
Fe2 0.00078 -0.00267 -0.00726
Zr1 -0.00192 -0.00066 0.00016
Zr2 -0.00049 -0.00036 -0.00357
Sn1 0.00102 0.00092 -0.00416
Sn2 0.00110 0.00209 -0.00270
Sn3 0.00074 -0.00116 -0.00211

F28 moved by -0.00222 -0.00244 -0.01463; energy -87831.588945
F1 -0.00025 -0.00004 -0.00190
F2 0.00084 -0.00927 -0.00473
F3 -0.00058 0.00011 0.00032
F4 0.00425 -0.00073 0.00137
F5 -0.00001 0.00000 -0.00157
F6 -0.00035 0.00262 0.00081
F7 0.00068 -0.00016 -0.00075
F8 0.00026 -0.00020 -0.00056
F9 -0.00026 0.00004 0.00274
F10 0.00030 -0.01153 -0.00669
F11 0.00000 -0.00008 -0.00013
F12 -0.00013 -0.00052 -0.00092
F13 -0.00008 -0.00004 0.00135
F14 0.00002 -0.00006 -0.00038
F15 -0.01443 -0.00333 0.00079
F16 0.00000 -0.00030 -0.00021
F17 -0.00008 -0.00209 0.00101
F18 0.00016 0.00047 -0.00085
F19 0.00016 0.00007 -0.00024
F20 0.00025 -0.00050 -0.00069
F21 0.00069 0.00035 0.00012
F22 0.00007 0.00015 -0.00064
F23 0.00115 0.00056 -0.00239
F24 -0.00005 -0.00017 -0.00077
F25 0.00003 0.00059 -0.00025
F26 -0.00566 -0.00142 0.00117
F27 0.00043 0.00003 -0.00035
F28 0.00246 0.03775 0.04190
F29 -0.00001 -0.00038 -0.00305
F30 -0.00050 -0.00021 -0.00055
F31 -0.00017 0.00142 -0.00231
F32 -0.00115 -0.00001 -0.00077
F33 -0.00025 -0.00008 0.00006
F34 0.00008 -0.00028 -0.00027
F35 0.00011 0.01141 -0.00004
F36 -0.00002 -0.00015 0.00037
F37 0.00908 -0.00016 0.00213
F38 -0.00020 -0.00001 -0.00172
F39 -0.00016 0.00022 0.00047
F40 -0.00066 0.00002 -0.00121
F41 -0.00005 0.00020 -0.00019
F42 0.00048 0.00723 0.00274
F43 -0.00043 0.00108 -0.00109
F44 -0.00037 0.00010 -0.00044
Ti1 0.00150 0.00047 -0.00275
Ti2 0.00267 -0.00007 -0.00222
Mn1 0.00072 0.00011 0.00432
Mn2 -0.00177 -0.00523 -0.02032
Mn3 0.00098 -0.02587 -0.02048
Fe1 0.00071 -0.00001 0.00185
Fe2 -0.00075 0.00093 0.00797
Zr1 0.00007 -0.00012 -0.00032
Zr2 0.00021 0.00070 0.00261
Sn1 -0.00034 -0.00100 0.00347
Sn2 0.00056 -0.00307 0.00248
Sn3 -0.00022 0.00044 0.00162

F29 moved by 0.01500 0.00001 0.00001; energy -87831.588919
F1 -0.00494 -0.00005 0.00012
F2 0.00014 -0.00013 -0.00012
F3 0.00024 0.00031 -0.00001
F4 -0.00005 -0.00017 -0.00002
F5 0.00015 0.00024 -0.00021
F6 -0.00014 -0.00036 0.00026
F7 0.00652 -0.00109 0.00883
F8 0.00080 -0.00008 0.00005
F9 -0.00003 -0.00022 -0.00015
F10 -0.00006 0.00029 -0.00046
F11 0.00028 -0.00011 0.00029
F12 -0.00001 -0.00023 -0.00005
F13 0.00000 -0.00012 -0.00026
F14 0.00058 0.00023 -0.00009
F15 0.00012 -0.00024 -0.00007
F16 0.00027 -0.00103 0.00050
F17 -0.00007 0.00046 -0.00006
F18 0.00008 0.00040 0.00018
F19 -0.00207 -0.00179 -0.00147
F20 -0.00224 0.00430 -0.00267
F21 0.00055 0.00038 0.00019
F22 0.00787 -0.00088 -0.01644
F23 0.00091 -0.00005 0.00008
F24 0.00000 0.00000 -0.00084
F25 0.00084 0.00045 0.00014
F26 0.00014 0.00010 -0.00067
F27 0.00050 0.00139 -0.00071
F28 0.00003 -0.00016 0.00011
F29 -0.05083 -0.00255 -0.00492
F30 -0.00208 -0.00225 0.00380
F31 -0.00162 0.00148 0.00081
F32 0.00897 0.00026 -0.00785
F33 -0.00065 0.00080 0.00008
F34 -0.00004 0.00022 -0.00006
F35 0.00010 0.00015 -0.00015
F36 -0.00030 0.00016 -0.00008
F37 0.00032 -0.00012 -0.00023
F38 0.00175 -0.00009 -0.00039
F39 -0.00009 -0.00054 0.00003
F40 -0.00139 -0.00400 -0.00003
F41 0.00057 -0.00070 0.00011
F42 -0.00005 -0.00002 0.00057
F43 0.00009 -0.00020 -0.00036
F44 0.01102 0.00294 0.01153
Ti1 -0.00001 0.00073 0.00079
Ti2 -0.00016 -0.00003 0.00126
Mn1 0.02959 0.00290 0.01894
Mn2 0.00013 -0.00039 0.00065
Mn3 -0.00020 0.00069 -0.00010
Fe1 -0.00792 -0.00088 -0.00038
Fe2 0.00996 0.00072 -0.01086
Zr1 -0.00058 -0.00102 -0.00025
Zr2 0.00114 0.00045 -0.00050
Sn1 -0.00904 0.00075 0.00071
Sn2 0.00117 -0.00059 0.00039
Sn3 -0.00027 -0.00075 -0.00001

F29 moved by -0.01500 -0.00001 -0.00001; energy -87831.588921
F1 0.00480 -0.00036 -0.00018
F2 0.00004 -0.00001 -0.00048
F3 -0.00086 0.00022 -0.00023
F4 0.00000 -0.00024 -0.00024
F5 -0.00001 -0.00003 -0.00056
F6 -0.00001 -0.00028 0.00013
F7 -0.00678 0.00111 -0.00900
F8 -0.00061 0.00055 0.00012
F9 -0.00006 -0.00023 -0.00017
F10 0.00028 0.00035 -0.00060
F11 -0.00006 0.00022 0.00026
F12 0.00004 -0.00001 -0.00008
F13 0.00013 -0.00018 -0.00008
F14 -0.00049 0.00014 -0.00011
F15 0.00040 -0.00016 -0.00015
F16 -0.00015 0.00003 0.00003
F17 -0.00002 0.00024 -0.00003
F18 0.00021 0.00062 0.00014
F19 0.00244 0.00110 0.00153
F20 0.00251 -0.00326 0.00257
F21 0.00038 0.00000 0.00011
F22 -0.00796 0.00107 0.01543
F23 -0.00091 0.00016 -0.00001
F24 0.00015 -0.00021 0.00008
F25 -0.00066 0.00005 -0.00022
F26 -0.00010 0.00009 -0.00066
F27 0.00023 -0.00107 0.00077
F28 0.00002 -0.00009 0.00000
F29 0.05038 0.00212 0.00463
F30 0.00151 0.00218 -0.00391
F31 0.00110 -0.00045 -0.00097
F32 -0.00981 0.00000 0.00808
F33 -0.00003 -0.00059 0.00014
F34 -0.00011 0.00019 0.00019
F35 0.00005 0.00008 -0.00045
F36 0.00025 0.00050 0.00015
F37 0.00015 -0.00008 -0.00022
F38 -0.00213 0.00008 0.00008
F39 -0.00013 -0.00049 -0.00002
F40 0.00008 0.00370 0.00075
F41 -0.00076 -0.00009 0.00037
F42 0.00001 -0.00010 0.00012
F43 0.00033 0.00033 -0.00044
F44 -0.01223 -0.00317 -0.01196
Ti1 0.00019 0.00092 0.00110
Ti2 -0.00052 -0.00016 0.00068
Mn1 -0.02856 -0.00191 -0.01714
Mn2 0.00000 -0.00020 0.00104
Mn3 -0.00012 0.00047 0.00057
Fe1 0.00874 0.00027 0.00081
Fe2 -0.00966 -0.00242 0.01086
Zr1 -0.00128 0.00021 0.00010
Zr2 -0.00140 -0.00007 -0.00047
Sn1 0.00972 -0.00084 -0.00137
Sn2 0.00050 -0.00034 -0.00063
Sn3 0.00077 -0.00001 -0.00049

F29 moved by 0.00641 0.01356 0.00000; energy -87831.588831
F1 -0.00208 -0.00455 0.00102
F2 0.00009 -0.00022 -0.00018
F3 -0.00015 0.00024 0.00051
F4 -0.00001 -0.00016 0.00007
F5 0.00017 0.00086 -0.00034
F6 -0.00021 -0.00038 0.00039
F7 0.00219 -0.00216 0.00266
F8 0.00048 -0.00024 -0.00013
F9 0.00003 -0.00009 -0.00011
F10 -0.00007 0.00004 0.00074
F11 -0.00123 0.00059 -0.00011
F12 -0.00007 0.00001 -0.00097
F13 -0.00014 -0.00004 0.00035
F14 0.00029 0.00021 -0.00005
F15 0.00024 -0.00032 0.00001
F16 -0.00120 0.00020 0.00045
F17 -0.00003 0.00042 -0.00004
F18 0.00080 0.00167 -0.00012
F19 -0.00095 0.00912 0.01010
F20 0.00115 0.01341 -0.01227
F21 0.00189 0.00106 0.00036
F22 0.00289 -0.00280 -0.00758
F23 0.00052 -0.00004 0.00012
F24 0.00005 -0.00018 -0.00061
F25 0.00058 0.00082 0.00022
F26 -0.00003 0.00011 -0.00056
F27 0.00167 0.00191 -0.00128
F28 0.00009 -0.00026 0.00034
F29 -0.02372 -0.05793 -0.01284
F30 -0.00359 0.00060 -0.01027
F31 -0.00083 0.00417 0.00496
F32 0.00218 -0.00148 -0.00276
F33 0.00067 0.00135 -0.00001
F34 0.00004 0.00062 0.00011
F35 0.00027 0.00032 0.00021
F36 -0.00065 0.00048 -0.00033
F37 0.00019 -0.00009 -0.00017
F38 0.00069 -0.00033 -0.00087
F39 -0.00014 -0.00034 0.00011
F40 -0.00378 0.01041 0.00061
F41 0.00005 0.00011 0.00008
F42 -0.00008 0.00020 0.00117
F43 -0.00109 0.00052 -0.00010
F44 0.00806 0.00007 0.00718
Ti1 0.00039 0.00050 -0.00031
Ti2 -0.00016 0.00016 0.00086
Mn1 0.01494 0.03137 0.03303
Mn2 -0.00013 -0.00033 -0.00039
Mn3 -0.00019 0.00072 -0.00063
Fe1 -0.00281 0.00007 -0.00027
Fe2 0.00629 0.00871 -0.01564
Zr1 0.00073 -0.00541 0.00078
Zr2 0.00041 -0.00442 0.00415
Sn1 -0.00453 0.00130 0.00078
Sn2 0.00118 -0.00527 -0.00262
Sn3 -0.00140 -0.00531 0.00011

F29 moved by -0.00641 -0.01356 0.00000; energy -87831.588837
F1 0.00194 0.00420 -0.00108
F2 0.00008 0.00007 -0.00043
F3 -0.00047 0.00029 -0.00078
F4 -0.00006 -0.00024 -0.00034
F5 -0.00003 -0.00067 -0.00042
F6 0.00006 -0.00027 0.00000
F7 -0.00258 0.00218 -0.00306
F8 -0.00028 0.00068 0.00030
F9 -0.00012 -0.00036 -0.00020
F10 0.00029 0.00061 -0.00183
F11 0.00145 -0.00049 0.00066
F12 0.00009 -0.00025 0.00082
F13 0.00027 -0.00026 -0.00071
F14 -0.00019 0.00020 -0.00015
F15 0.00028 -0.00008 -0.00023
F16 0.00131 -0.00118 0.00008
F17 -0.00006 0.00026 -0.00005
F18 -0.00051 -0.00063 0.00045
F19 0.00143 -0.01017 -0.01042
F20 -0.00096 -0.01275 0.01260
F21 -0.00096 -0.00068 -0.00007
F22 -0.00321 0.00293 0.00704
F23 -0.00052 0.00016 -0.00005
F24 0.00010 -0.00004 -0.00015
F25 -0.00040 -0.00036 -0.00030
F26 0.00008 0.00008 -0.00077
F27 -0.00092 -0.00156 0.00132
F28 -0.00004 0.00002 -0.00023
F29 0.02364 0.05710 0.01271
F30 0.00288 -0.00065 0.01001
F31 0.00030 -0.00310 -0.00501
F32 -0.00280 0.00176 0.00274
F33 -0.00136 -0.00112 0.00023
F34 -0.00019 -0.00022 0.00001
F35 -0.00012 -0.00009 -0.00082
F36 0.00061 0.00018 0.00041
F37 0.00028 -0.00010 -0.00027
F38 -0.00109 0.00032 0.00057
F39 -0.00009 -0.00068 -0.00009
F40 0.00230 -0.01041 0.00015
F41 -0.00024 -0.00087 0.00041
F42 0.00004 -0.00032 -0.00049
F43 0.00151 -0.00039 -0.00070
F44 -0.00904 -0.00012 -0.00734
Ti1 -0.00021 0.00114 0.00222
Ti2 -0.00052 -0.00033 0.00108
Mn1 -0.01403 -0.03009 -0.03178
Mn2 0.00027 -0.00026 0.00209
Mn3 -0.00012 0.00044 0.00109
Fe1 0.00360 -0.00067 0.00072
Fe2 -0.00605 -0.01017 0.01572
Zr1 -0.00261 0.00463 -0.00094
Zr2 -0.00067 0.00476 -0.00508
Sn1 0.00521 -0.00138 -0.00143
Sn2 0.00050 0.00431 0.00236
Sn3 0.00190 0.00461 -0.00058

F29 moved by 0.00222 0.00244 0.01463; energy -87831.587254
F1 -0.00136 0.00030 0.00972
F2 0.00064 -0.00109 0.00353
F3 -0.00048 -0.00003 0.00860
F4 0.00062 0.00030 0.00242
F5 -0.00046 0.00006 -0.00860
F6 -0.00094 0.00004 0.00260
F7 0.02412 -0.00289 0.01214
F8 0.00038 -0.00146 -0.00115
F9 -0.00058 -0.00051 0.00629
F10 -0.00132 -0.00116 0.02220
F11 -0.00066 0.00059 -0.00113
F12 -0.00028 -0.00141 -0.00098
F13 -0.00118 0.00090 0.00580
F14 0.00019 -0.00335 -0.00033
F15 -0.00001 -0.00092 0.00173
F16 0.00088 -0.00095 -0.00147
F17 -0.00001 -0.00133 0.00173
F18 0.00041 0.00062 -0.00563
F19 -0.00007 0.01636 0.00399
F20 -0.00217 -0.02530 0.00580
F21 0.00051 0.00049 -0.00006
F22 -0.01795 0.00044 0.00836
F23 -0.00003 0.00010 0.00158
F24 -0.00029 -0.00120 0.00472
F25 0.00028 0.00313 -0.00071
F26 -0.00082 0.00025 0.00135
F27 -0.00029 -0.00038 -0.00193
F28 0.00058 0.00098 0.00272
F29 -0.01118 -0.02049 -0.27291
F30 0.00187 -0.01500 0.00771
F31 0.00009 0.02158 0.00892
F32 -0.02105 -0.00028 0.00468
F33 0.00118 0.00158 -0.00057
F34 -0.00001 0.00096 0.00095
F35 0.00253 0.00255 0.00672
F36 0.00065 -0.00102 0.00201
F37 -0.00048 -0.00026 0.00132
F38 0.00032 -0.00047 -0.01135
F39 -0.00016 -0.00024 0.00151
F40 -0.00140 0.00425 -0.00888
F41 -0.00038 0.00111 -0.00114
F42 -0.00030 0.00039 0.00764
F43 -0.00040 0.00129 -0.00008
F44 0.01642 0.00193 0.00453
Ti1 0.00243 -0.00141 -0.01527
Ti2 0.00159 0.00297 -0.01262
Mn1 0.01547 0.02204 0.14380
Mn2 -0.00227 -0.00217 -0.01981
Mn3 -0.00067 0.00159 -0.01051
Fe1 -0.00240 0.00001 0.00192
Fe2 -0.00090 -0.00028 0.04594
Zr1 -0.00308 0.00813 -0.00082
Zr2 0.00111 0.00666 0.01467
Sn1 -0.00005 0.00012 0.00801
Sn2 0.00295 -0.00961 0.00452
Sn3 -0.00164 -0.00849 0.00578

F29 moved by -0.00222 -0.00244 -0.01463; energy -87831.587208
F1 0.00103 -0.00100 -0.01154
F2 -0.00048 0.00096 -0.00416
F3 -0.00013 0.00056 -0.00895
F4 -0.00069 -0.00072 -0.00271
F5 0.00060 0.00013 0.00790
F6 0.00081 -0.00069 -0.00223
F7 -0.02404 0.00283 -0.01229
F8 -0.00019 0.00194 0.00135
F9 0.00049 0.00007 -0.00670
F10 0.00154 0.00179 -0.02324
F11 0.00092 -0.00049 0.00171
F12 0.00032 0.00121 0.00089
F13 0.00134 -0.00123 -0.00621
F14 -0.00009 0.00375 0.00011
F15 0.00054 0.00054 -0.00198
F16 -0.00076 -0.00003 0.00197
F17 -0.00009 0.00202 -0.00184
F18 -0.00013 0.00039 0.00601
F19 0.00051 -0.01757 -0.00384
F20 0.00235 0.02626 -0.00609
F21 0.00044 -0.00011 0.00034
F22 0.01827 -0.00020 -0.00888
F23 0.00003 0.00001 -0.00151
F24 0.00046 0.00100 -0.00551
F25 -0.00010 -0.00265 0.00061
F26 0.00089 -0.00006 -0.00269
F27 0.00099 0.00064 0.00207
F28 -0.00054 -0.00122 -0.00264
F29 0.01361 0.02395 0.28192
F30 -0.00256 0.01557 -0.00789
F31 -0.00058 -0.02020 -0.00888
F32 0.02030 0.00052 -0.00482
F33 -0.00188 -0.00140 0.00081
F34 -0.00015 -0.00056 -0.00080
F35 -0.00237 -0.00232 -0.00727
F36 -0.00071 0.00167 -0.00199
F37 0.00096 0.00008 -0.00178
F38 -0.00077 0.00047 0.01115
F39 -0.00006 -0.00079 -0.00152
F40 0.00009 -0.00481 0.00961
F41 0.00019 -0.00191 0.00166
F42 0.00026 -0.00051 -0.00704
F43 0.00081 -0.00116 -0.00075
F44 -0.01777 -0.00206 -0.00445
Ti1 -0.00232 0.00312 0.01735
Ti2 -0.00234 -0.00322 0.01472
Mn1 -0.01642 -0.02400 -0.15973
Mn2 0.00244 0.00162 0.02150
Mn3 0.00038 -0.00047 0.01109
Fe1 0.00315 -0.00063 -0.00133
Fe2 -0.00008 -0.00220 -0.03644
Zr1 0.00122 -0.00903 0.00081
Zr2 -0.00147 -0.00633 -0.01603
Sn1 0.00076 -0.00022 -0.00891
Sn2 -0.00124 0.00873 -0.00456
Sn3 0.00224 0.00793 -0.00639

F30 moved by 0.01500 0.00001 0.00001; energy -87831.588762
F1 -0.00330 -0.00163 0.00021
F2 0.00193 -0.00038 0.00481
F3 -0.00028 0.00023 -0.00017
F4 -0.00009 -0.00021 -0.00016
F5 0.00112 0.00020 0.00104
F6 -0.00004 -0.00066 0.00008
F7 -0.00009 0.00003 -0.00010
F8 0.00320 -0.00099 -0.00004
F9 -0.00005 -0.00029 -0.00045
F10 0.00008 0.00037 -0.00043
F11 0.00370 -0.00504 -0.00032
F12 -0.00223 0.00162 -0.00147
F13 0.00009 -0.00022 -0.00043
F14 0.00006 0.00007 -0.00005
F15 -0.00075 -0.00019 -0.00019
F16 0.00041 -0.00066 0.00028
F17 -0.00008 0.00061 -0.00016
F18 -0.00009 0.00045 0.00075
F19 -0.00395 -0.00398 -0.00031
F20 0.00006 0.00043 0.00015
F21 0.00013 0.00019 0.00025
F22 0.00847 -0.00948 0.00077
F23 0.00074 0.00026 -0.00004
F24 0.00114 -0.00002 -0.00318
F25 0.00022 0.00010 0.00002
F26 0.00011 0.00010 -0.00069
F27 0.02047 0.01263 0.00446
F28 0.00001 0.00057 0.00013
F29 -0.00179 -0.00282 0.00284
F30 -0.07129 0.02278 -0.01557
F31 -0.00042 0.00103 -0.00017
F32 -0.00040 0.00022 -0.00018
F33 -0.00209 0.00152 0.00003
F34 0.00050 0.00012 -0.00028
F35 -0.00001 0.00016 -0.00039
F36 0.00009 0.00037 0.00007
F37 0.00113 -0.00011 -0.00032
F38 0.00046 0.00009 0.00002
F39 -0.00008 -0.00116 0.00001
F40 -0.00379 -0.00233 -0.00305
F41 0.00018 0.00111 0.00008
F42 -0.00015 -0.00015 0.00144
F43 0.00053 0.00002 -0.00047
F44 0.00547 0.01675 -0.00346
Ti1 -0.00001 0.00150 0.00135
Ti2 -0.00021 -0.00006 0.00348
Mn1 0.04100 -0.04350 0.00671
Mn2 0.00011 -0.00080 0.00096
Mn3 0.00040 0.00053 -0.00192
Fe1 -0.00006 -0.00019 0.00026
Fe2 0.00054 -0.00134 -0.00030
Zr1 -0.00150 -0.00030 -0.00067
Zr2 0.01371 0.01420 0.00372
Sn1 -0.00851 -0.00211 -0.00051
Sn2 0.00127 0.00010 -0.00002
Sn3 -0.00613 0.00026 0.00151

F30 moved by -0.01500 -0.00001 -0.00001; energy -87831.588769
F1 0.00310 0.00139 -0.00019
F2 -0.00181 0.00024 -0.00553
F3 -0.00034 0.00030 -0.00010
F4 0.00005 -0.00020 -0.00011
F5 -0.00097 0.00001 -0.00180
F6 -0.00011 0.00003 0.00031
F7 -0.00026 0.00002 -0.00026
F8 -0.00310 0.00146 0.00022
F9 -0.00005 -0.00016 0.00012
F10 0.00014 0.00027 -0.00064
F11 -0.00349 0.00526 0.00089
F12 0.00224 -0.00192 0.00140
F13 0.00004 -0.00009 0.00008
F14 0.00004 0.00031 -0.00015
F15 0.00128 -0.00021 -0.00004
F16 -0.00028 -0.00034 0.00024
F17 -0.00002 0.00009 0.00006
F18 0.00036 0.00056 -0.00045
F19 0.00435 0.00317 0.00034
F20 0.00017 0.00054 -0.00021
F21 0.00079 0.00019 0.00004
F22 -0.00829 0.00932 -0.00129
F23 -0.00075 -0.00015 0.00011
F24 -0.00095 -0.00019 0.00239
F25 -0.00004 0.00039 -0.00010
F26 -0.00007 0.00009 -0.00065
F27 -0.01908 -0.01188 -0.00416
F28 0.00004 -0.00083 -0.00003
F29 0.00180 0.00264 -0.00315
F30 0.07121 -0.02290 0.01539
F31 -0.00010 0.00003 0.00001
F32 -0.00027 0.00003 0.00017
F33 0.00138 -0.00130 0.00019
F34 -0.00064 0.00029 0.00042
F35 0.00015 0.00006 -0.00021
F36 -0.00014 0.00029 0.00000
F37 -0.00066 -0.00008 -0.00013
F38 -0.00086 -0.00010 -0.00031
F39 -0.00014 0.00014 0.00000
F40 0.00249 0.00194 0.00361
F41 -0.00034 -0.00196 0.00041
F42 0.00011 0.00003 -0.00079
F43 -0.00011 0.00011 -0.00034
F44 -0.00643 -0.01724 0.00356
Ti1 0.00018 0.00016 0.00057
Ti2 -0.00047 -0.00014 -0.00153
Mn1 -0.04132 0.04471 -0.00614
Mn2 0.00003 0.00022 0.00074
Mn3 -0.00073 0.00064 0.00242
Fe1 0.00087 -0.00041 0.00019
Fe2 -0.00051 -0.00044 0.00096
Zr1 -0.00037 -0.00049 0.00054
Zr2 -0.01437 -0.01391 -0.00478
Sn1 0.00919 0.00209 -0.00019
Sn2 0.00041 -0.00101 -0.00016
Sn3 0.00660 -0.00108 -0.00202

F30 moved by 0.00641 0.01356 0.00000; energy -87831.587462
F1 -0.00508 0.01406 0.00876
F2 0.00033 -0.00160 0.00046
F3 -0.00043 0.00036 -0.00011
F4 -0.00035 0.00014 0.00006
F5 0.00124 0.00263 0.00064
F6 -0.00041 -0.00106 0.00059
F7 -0.00147 -0.00003 -0.00095
F8 0.00176 -0.00509 -0.00033
F9 0.00001 -0.00044 -0.00005
F10 0.00021 0.00039 -0.00146
F11 -0.01798 0.00788 0.00095
F12 0.00216 0.01805 -0.01931
F13 -0.00106 0.00090 0.00085
F14 -0.00010 0.00224 0.00052
F15 -0.00015 -0.00098 -0.00025
F16 -0.00225 0.00085 0.00088
F17 0.00023 0.00083 -0.00043
F18 0.00162 0.00356 0.00855
F19 -0.00275 0.03292 -0.00241
F20 0.00010 0.00288 -0.00116
F21 0.00212 0.00026 0.00108
F22 -0.01074 -0.00336 -0.00041
F23 0.00040 0.00048 0.00031
F24 0.00100 -0.00130 -0.00244
F25 0.00009 -0.00062 -0.00006
F26 -0.00028 0.00057 -0.00085
F27 0.02921 0.00834 0.00474
F28 0.00028 -0.00096 0.00042
F29 -0.00272 0.00038 -0.01297
F30 -0.01222 -0.26426 0.00035
F31 0.00014 -0.00332 0.00074
F32 0.00088 -0.00012 -0.00064
F33 0.01045 0.00598 -0.00086
F34 0.00048 0.00142 -0.00081
F35 0.00138 0.00169 0.00052
F36 -0.00019 0.00082 0.00017
F37 0.00077 -0.00029 -0.00027
F38 0.00023 0.00031 -0.00128
F39 -0.00039 0.00051 -0.00011
F40 -0.00330 0.00378 0.02053
F41 -0.00370 0.01756 -0.00142
F42 -0.00003 -0.00013 0.00105
F43 -0.00091 0.00001 0.00052
F44 0.01953 0.01946 -0.00463
Ti1 0.00225 -0.00161 -0.00028
Ti2 -0.00088 0.00261 0.00297
Mn1 -0.00546 0.14039 -0.00369
Mn2 -0.00095 -0.00179 0.00012
Mn3 0.00014 0.00206 0.00013
Fe1 0.00066 -0.00072 0.00148
Fe2 -0.00047 0.00105 0.00707
Zr1 0.00011 -0.00236 -0.00038
Zr2 0.01070 0.02073 0.00477
Sn1 -0.00547 -0.00355 -0.00065
Sn2 0.00077 -0.00230 -0.01028
Sn3 -0.00958 -0.02022 -0.00076

F30 moved by -0.00641 -0.01356 0.00000; energy -87831.587439
F1 0.00510 -0.01471 -0.00925
F2 -0.00012 0.00145 -0.00092
F3 -0.00019 0.00017 -0.00016
F4 0.00028 -0.00054 -0.00032
F5 -0.00108 -0.00244 -0.00134
F6 0.00027 0.00045 -0.00020
F7 0.00112 0.00008 0.00058
F8 -0.00150 0.00551 0.00049
F9 -0.00011 -0.00001 -0.00023
F10 0.00001 0.00026 0.00040
F11 0.01795 -0.00777 -0.00040
F12 -0.00212 -0.01784 0.01828
F13 0.00119 -0.00121 -0.00124
F14 0.00019 -0.00182 -0.00070
F15 0.00065 0.00058 0.00004
F16 0.00236 -0.00185 -0.00035
F17 -0.00033 -0.00019 0.00034
F18 -0.00131 -0.00253 -0.00795
F19 0.00338 -0.03429 0.00253
F20 0.00014 -0.00190 0.00111
F21 -0.00118 0.00011 -0.00077
F22 0.01046 0.00382 -0.00020
F23 -0.00040 -0.00034 -0.00027
F24 -0.00087 0.00107 0.00175
F25 0.00010 0.00110 -0.00002
F26 0.00034 -0.00038 -0.00049
F27 -0.02779 -0.00797 -0.00447
F28 -0.00023 0.00078 -0.00031
F29 0.00280 -0.00040 0.01272
F30 0.00686 0.27237 -0.00344
F31 -0.00065 0.00436 -0.00089
F32 -0.00154 0.00038 0.00063
F33 -0.01097 -0.00573 0.00103
F34 -0.00062 -0.00104 0.00090
F35 -0.00125 -0.00147 -0.00115
F36 0.00014 -0.00016 -0.00008
F37 -0.00030 0.00010 -0.00016
F38 -0.00065 -0.00029 0.00101
F39 0.00017 -0.00157 0.00012
F40 0.00186 -0.00429 -0.01974
F41 0.00340 -0.01795 0.00183
F42 -0.00001 -0.00001 -0.00030
F43 0.00134 0.00011 -0.00131
F44 -0.02109 -0.02040 0.00490
Ti1 -0.00208 0.00327 0.00225
Ti2 0.00021 -0.00278 -0.00112
Mn1 0.00963 -0.15276 0.00623
Mn2 0.00109 0.00118 0.00160
Mn3 -0.00044 -0.00089 0.00021
Fe1 0.00015 0.00009 -0.00103
Fe2 0.00051 -0.00285 -0.00640
Zr1 -0.00199 0.00159 0.00018
Zr2 -0.00996 -0.01478 -0.00426
Sn1 0.00615 0.00318 0.00005
Sn2 0.00095 0.00144 0.00996
Sn3 0.00996 0.01968 0.00033

F30 moved by 0.00222 0.00244 0.01463; energy -87831.588676
F1 -0.00392 0.02194 0.00690
F2 0.00334 -0.00082 0.00552
F3 -0.00038 0.00024 0.00103
F4 -0.00011 -0.00009 0.00014
F5 0.00045 0.00078 -0.00022
F6 -0.00023 -0.00008 0.00056
F7 0.00005 -0.00002 -0.00001
F8 0.00065 -0.00143 -0.00053
F9 -0.00021 -0.00031 0.00149
F10 0.00007 0.00024 0.00061
F11 -0.00391 0.00147 -0.00071
F12 -0.00104 -0.00703 -0.00206
F13 -0.00031 0.00020 0.00032
F14 0.00006 0.00074 0.00029
F15 -0.00014 -0.00040 0.00022
F16 -0.00141 0.00048 0.00079
F17 -0.00004 -0.00014 0.00015
F18 0.00087 0.00205 0.00050
F19 -0.00141 0.00787 -0.00513
F20 0.00003 0.00041 0.00019
F21 0.00117 0.00032 0.00071
F22 -0.00355 -0.00122 -0.00151
F23 0.00012 0.00033 -0.00036
F24 -0.00104 -0.00058 0.00140
F25 0.00005 0.00002 0.00014
F26 0.00000 0.00017 -0.00052
F27 0.01336 0.00557 -0.00059
F28 0.00012 0.00055 0.00046
F29 0.00323 -0.01314 0.00735
F30 -0.02204 -0.03832 -0.07548
F31 0.00007 -0.00105 0.00093
F32 -0.00054 -0.00007 0.00018
F33 0.00208 0.00160 -0.00053
F34 0.00015 0.00035 -0.00084
F35 0.00044 0.00053 0.00011
F36 0.00001 0.00059 0.00066
F37 0.00023 -0.00014 0.00015
F38 -0.00012 0.00008 -0.00093
F39 -0.00012 -0.00088 0.00019
F40 -0.00191 0.01437 0.02531
F41 -0.00123 0.00498 -0.00052
F42 -0.00010 -0.00013 0.00281
F43 -0.00075 0.00013 0.00063
F44 0.00281 0.00085 -0.00319
Ti1 0.00064 0.00033 -0.00076
Ti2 0.00047 0.00071 -0.00225
Mn1 0.01080 -0.00797 0.03397
Mn2 -0.00020 -0.00081 -0.00057
Mn3 0.00017 0.00088 -0.00340
Fe1 0.00052 -0.00034 -0.00036
Fe2 0.00025 0.00027 -0.00177
Zr1 -0.00002 -0.00064 -0.00207
Zr2 0.00682 0.01669 0.01414
Sn1 -0.00084 -0.00161 0.00195
Sn2 -0.00052 -0.00365 -0.00724
Sn3 -0.00300 -0.00490 0.00171

F30 moved by -0.00222 -0.00244 -0.01463; energy -87831.588680
F1 0.00389 -0.02307 -0.00726
F2 -0.00333 0.00070 -0.00630
F3 -0.00024 0.00029 -0.00129
F4 0.00006 -0.00032 -0.00041
F5 -0.00032 -0.00059 -0.00058
F6 0.00009 -0.00056 -0.00017
F7 -0.00038 0.00007 -0.00035
F8 -0.00045 0.00188 0.00070
F9 0.00012 -0.00014 -0.00180
F10 0.00015 0.00040 -0.00167
F11 0.00413 -0.00136 0.00125
F12 0.00106 0.00679 0.00190
F13 0.00044 -0.00052 -0.00066
F14 0.00003 -0.00035 -0.00049
F15 0.00066 0.00000 -0.00044
F16 0.00151 -0.00146 -0.00026
F17 -0.00005 0.00083 -0.00024
F18 -0.00057 -0.00101 -0.00020
F19 0.00184 -0.00871 0.00519
F20 0.00021 0.00055 -0.00025
F21 -0.00023 0.00006 -0.00041
F22 0.00326 0.00147 0.00093
F23 -0.00012 -0.00021 0.00045
F24 0.00122 0.00036 -0.00216
F25 0.00013 0.00046 -0.00023
F26 0.00004 0.00002 -0.00081
F27 -0.01249 -0.00520 0.00059
F28 -0.00008 -0.00081 -0.00035
F29 -0.00305 0.01255 -0.00716
F30 0.02170 0.03659 0.07549
F31 -0.00058 0.00208 -0.00108
F32 -0.00014 0.00032 -0.00020
F33 -0.00276 -0.00139 0.00075
F34 -0.00030 0.00006 0.00099
F35 -0.00031 -0.00031 -0.00071
F36 -0.00006 0.00006 -0.00058
F37 0.00024 -0.00006 -0.00060
F38 -0.00028 -0.00008 0.00060
F39 -0.00010 -0.00015 -0.00018
F40 0.00045 -0.01409 -0.02366
F41 0.00104 -0.00572 0.00101
F42 0.00006 0.00001 -0.00213
F43 0.00115 0.00001 -0.00141
F44 -0.00360 -0.00081 0.00317
Ti1 -0.00048 0.00133 0.00266
Ti2 -0.00116 -0.00090 0.00419
Mn1 -0.01064 0.01034 -0.03394
Mn2 0.00034 0.00023 0.00226
Mn3 -0.00050 0.00029 0.00386
Fe1 0.00029 -0.00027 0.00083
Fe2 -0.00020 -0.00204 0.00239
Zr1 -0.00183 -0.00014 0.00194
Zr2 -0.00707 -0.01585 -0.01531
Sn1 0.00150 0.00152 -0.00264
Sn2 0.00217 0.00268 0.00697
Sn3 0.00350 0.00416 -0.00223

F31 moved by 0.01500 0.00001 0.00001; energy -87831.588719
F1 -0.00008 -0.00016 0.00004
F2 0.00010 -0.00006 -0.00025
F3 0.00040 0.00016 0.00024
F4 0.00003 -0.00037 0.00014
F5 0.00057 0.00029 -0.00065
F6 0.00007 -0.00029 0.00031
F7 0.00742 -0.01271 -0.00136
F8 0.00023 0.00030 0.00005
F9 0.00113 0.00000 -0.00009
F10 -0.00119 0.00284 -0.00366
F11 0.00070 -0.00011 0.00056
F12 0.00010 0.00005 0.00051
F13 0.00010 -0.00018 0.00003
F14 0.00014 -0.00001 -0.00032
F15 0.00033 -0.00009 0.00001
F16 0.00039 -0.00185 0.00085
F17 -0.00002 0.00058 -0.00009
F18 -0.00082 0.00024 -0.00085
F19 0.00019 -0.00033 -0.00001
F20 0.00072 0.00173 -0.00001
F21 0.01291 0.01690 0.00014
F22 -0.00028 0.00005 -0.00032
F23 0.00003 0.00004 0.00006
F24 0.00012 -0.00009 -0.00024
F25 0.00366 0.00085 0.00003
F26 0.00038 0.00010 -0.00069
F27 -0.00003 0.00049 -0.00034
F28 -0.00044 -0.00017 0.00005
F29 -0.00132 -0.00007 0.00045
F30 -0.00047 0.00048 0.00021
F31 -0.07724 0.00761 -0.01770
F32 0.00879 0.00515 0.00087
F33 -0.00062 0.00014 0.00002
F34 -0.00004 0.00023 0.00011
F35 0.00003 0.00008 -0.00044
F36 0.00035 -0.00049 -0.00020
F37 0.00057 -0.00014 -0.00038
F38 0.00039 -0.00012 -0.00059
F39 -0.00007 -0.00072 0.00002
F40 -0.00076 -0.00732 0.01598
F41 -0.00010 -0.00071 0.00018
F42 -0.00203 -0.00107 -0.00089
F43 0.02800 -0.01594 -0.00296
F44 -0.00036 -0.00002 0.00003
Ti1 -0.00078 0.00121 0.00016
Ti2 -0.00128 -0.00056 0.00037
Mn1 0.00068 0.00001 0.00040
Mn2 0.00079 0.00003 0.00163
Mn3 0.00036 0.00046 0.00042
Fe1 -0.00943 0.00070 0.00090
Fe2 0.01670 0.02607 0.00496
Zr1 -0.01413 0.00083 -0.00139
Zr2 0.00185 0.00124 -0.00256
Sn1 -0.00008 0.00014 0.00004
Sn2 0.02373 -0.02479 0.00606
Sn3 -0.00042 -0.00067 0.00017

F31 moved by -0.01500 -0.00001 -0.00001; energy -87831.588729
F1 -0.00007 -0.00022 0.00001
F2 0.00007 -0.00009 -0.00035
F3 -0.00102 0.00037 -0.00049
F4 -0.00009 -0.00003 -0.00040
F5 -0.00043 -0.00009 -0.00015
F6 -0.00021 -0.00035 0.00009
F7 -0.00771 0.01247 0.00097
F8 -0.00004 0.00015 0.00012
F9 -0.00122 -0.00045 -0.00021
F10 0.00144 -0.00217 0.00255
F11 -0.00046 0.00021 -0.00001
F12 -0.00008 -0.00028 -0.00063
F13 0.00003 -0.00013 -0.00037
F14 -0.00005 0.00037 0.00012
F15 0.00018 -0.00031 -0.00023
F16 -0.00024 0.00086 -0.00034
F17 -0.00008 0.00011 0.00000
F18 0.00110 0.00078 0.00118
F19 0.00020 -0.00041 0.00002
F20 -0.00049 -0.00069 -0.00005
F21 -0.01186 -0.01616 0.00015
F22 -0.00002 0.00014 -0.00023
F23 -0.00003 0.00007 0.00003
F24 0.00004 -0.00013 -0.00051
F25 -0.00341 -0.00037 -0.00012
F26 -0.00034 0.00009 -0.00064
F27 0.00074 -0.00017 0.00042
F28 0.00048 -0.00008 0.00005
F29 0.00139 -0.00012 -0.00068
F30 -0.00015 -0.00053 -0.00035
F31 0.07634 -0.00774 0.01752
F32 -0.00959 -0.00504 -0.00092
F33 -0.00007 0.00007 0.00020
F34 -0.00011 0.00018 0.00003
F35 0.00011 0.00014 -0.00017
F36 -0.00040 0.00116 0.00028
F37 -0.00009 -0.00006 -0.00006
F38 -0.00079 0.00011 0.00026
F39 -0.00015 -0.00032 -0.00001
F40 -0.00047 0.00703 -0.01534
F41 -0.00009 -0.00007 0.00030
F42 0.00201 0.00088 0.00151
F43 -0.02857 0.01666 0.00233
F44 -0.00044 -0.00007 -0.00003
Ti1 0.00094 0.00046 0.00174
Ti2 0.00059 0.00036 0.00155
Mn1 -0.00006 0.00076 0.00021
Mn2 -0.00064 -0.00062 0.00009
Mn3 -0.00067 0.00070 0.00009
Fe1 0.01022 -0.00125 -0.00044
Fe2 -0.01602 -0.02752 -0.00423
Zr1 0.01229 -0.00171 0.00128
Zr2 -0.00210 -0.00086 0.00153
Sn1 0.00074 -0.00022 -0.00072
Sn2 -0.02163 0.02413 -0.00631
Sn3 0.00093 -0.00005 -0.00067

F31 moved by 0.00641 0.01356 0.00000; energy -87831.587883
F1 0.00008 -0.00008 0.00282
F2 -0.00005 -0.00047 0.00160
F3 -0.00024 0.00036 -0.00303
F4 -0.00114 -0.00011 -0.00092
F5 0.00036 0.00083 -0.00153
F6 -0.00006 -0.00161 0.00031
F7 -0.02520 0.01055 0.00108
F8 0.00014 -0.00126 0.00019
F9 0.00094 -0.00035 0.00257
F10 0.00379 0.01144 -0.02374
F11 -0.00150 0.00060 -0.00071
F12 -0.00001 -0.00016 -0.00210
F13 -0.00003 0.00005 -0.00059
F14 -0.00061 0.01051 -0.00040
F15 0.00109 -0.00032 0.00069
F16 -0.00301 0.00222 -0.00028
F17 -0.00011 0.00332 -0.00053
F18 -0.00007 0.00299 -0.00499
F19 0.00024 0.00170 0.00034
F20 0.00075 0.02337 0.00019
F21 0.03827 0.02934 0.00065
F22 -0.00155 -0.00006 0.00024
F23 0.00001 -0.00015 0.00012
F24 0.00014 -0.00034 0.00033
F25 0.00096 -0.00660 -0.00041
F26 0.00104 0.00019 -0.00145
F27 0.00140 -0.00022 -0.00083
F28 -0.00005 -0.00483 -0.00004
F29 0.00033 0.00313 0.01867
F30 0.00007 -0.00384 -0.00078
F31 -0.02470 -0.19676 -0.00681
F32 0.02101 0.00459 0.00189
F33 0.00093 0.00090 -0.00076
F34 -0.00017 0.00051 -0.00023
F35 0.00002 0.00014 -0.00246
F36 -0.00060 0.00422 0.00100
F37 -0.00033 -0.00009 0.00040
F38 -0.00019 0.00029 0.00261
F39 -0.00031 0.00286 0.00069
F40 -0.00868 -0.00160 -0.01986
F41 -0.00042 0.00189 -0.00028
F42 -0.00445 0.01025 0.02271
F43 -0.01316 -0.00219 0.00149
F44 0.00083 -0.00001 0.00042
Ti1 0.00016 -0.00118 0.00329
Ti2 -0.00104 -0.00126 -0.00228
Mn1 -0.00093 0.00101 -0.00907
Mn2 0.00111 0.00125 0.01212
Mn3 0.00126 0.00347 -0.01034
Fe1 0.00099 -0.00002 0.00167
Fe2 0.01913 0.07773 0.00885
Zr1 -0.00754 -0.01324 0.00185
Zr2 -0.00133 -0.00129 0.01198
Sn1 0.00038 -0.00024 -0.00230
Sn2 0.00220 0.03063 -0.00548
Sn3 -0.00021 -0.00208 0.00138

F31 moved by -0.00641 -0.01356 0.00000; energy -87831.587842
F1 -0.00024 -0.00031 -0.00285
F2 0.00021 0.00032 -0.00220
F3 -0.00039 0.00019 0.00280
F4 0.00108 -0.00029 0.00064
F5 -0.00022 -0.00065 0.00073
F6 -0.00008 0.00098 0.00008
F7 0.02525 -0.01047 -0.00145
F8 0.00005 0.00173 -0.00002
F9 -0.00104 -0.00012 -0.00289
F10 -0.00364 -0.01102 0.02321
F11 0.00176 -0.00051 0.00128
F12 0.00004 -0.00007 0.00201
F13 0.00016 -0.00036 0.00024
F14 0.00069 -0.01017 0.00019
F15 -0.00058 -0.00008 -0.00092
F16 0.00317 -0.00326 0.00081
F17 0.00002 -0.00266 0.00045
F18 0.00033 -0.00198 0.00525
F19 0.00015 -0.00248 -0.00034
F20 -0.00051 -0.02270 -0.00027
F21 -0.03619 -0.02793 -0.00037
F22 0.00128 0.00025 -0.00079
F23 -0.00002 0.00027 -0.00004
F24 0.00001 0.00013 -0.00108
F25 -0.00081 0.00713 0.00033
F26 -0.00101 0.00000 0.00012
F27 -0.00070 0.00053 0.00093
F28 0.00010 0.00461 0.00009
F29 -0.00023 -0.00334 -0.01917
F30 -0.00070 0.00384 0.00066
F31 0.02675 0.20312 0.00913
F32 -0.02215 -0.00440 -0.00196
F33 -0.00163 -0.00070 0.00098
F34 0.00002 -0.00010 0.00038
F35 0.00012 0.00009 0.00190
F36 0.00057 -0.00360 -0.00093
F37 0.00082 -0.00011 -0.00086
F38 -0.00023 -0.00029 -0.00295
F39 0.00008 -0.00390 -0.00068
F40 0.00741 0.00092 0.02098
F41 0.00024 -0.00268 0.00077
F42 0.00430 -0.01026 -0.02167
F43 0.01403 0.00198 -0.00230
F44 -0.00167 -0.00007 -0.00043
Ti1 0.00003 0.00282 -0.00138
Ti2 0.00035 0.00110 0.00425
Mn1 0.00156 -0.00025 0.00976
Mn2 -0.00100 -0.00193 -0.01052
Mn3 -0.00157 -0.00224 0.01084
Fe1 -0.00005 -0.00070 -0.00123
Fe2 -0.02109 -0.09081 -0.01018
Zr1 0.00535 0.01276 -0.00207
Zr2 0.00110 0.00174 -0.01312
Sn1 0.00030 0.00015 0.00162
Sn2 -0.00237 -0.02562 0.00410
Sn3 0.00072 0.00140 -0.00190

F31 moved by 0.00222 0.00244 0.01463; energy -87831.588758
F1 -0.00004 -0.00001 0.00213
F2 0.00002 -0.00010 0.00180
F3 -0.00017 0.00011 -0.00155
F4 0.00080 -0.00044 0.00024
F5 0.00002 0.00016 -0.00183
F6 0.00000 -0.00054 0.00053
F7 -0.00522 0.00175 -0.00357
F8 0.00011 0.00032 0.00048
F9 0.00055 0.00019 -0.00024
F10 -0.00141 -0.00533 -0.00140
F11 0.00155 -0.00033 0.00118
F12 0.00024 0.00006 0.00229
F13 -0.00002 -0.00014 0.00118
F14 -0.00014 0.00227 -0.00123
F15 0.00146 -0.00006 0.00056
F16 0.00057 -0.00031 -0.00135
F17 0.00001 0.00055 0.00021
F18 -0.00059 -0.00051 -0.00141
F19 0.00017 0.00057 0.00032
F20 0.00024 0.00535 -0.00046
F21 0.00690 0.00570 -0.00398
F22 -0.00107 0.00011 0.00017
F23 -0.00007 -0.00002 0.00099
F24 0.00014 -0.00014 0.00132
F25 0.00033 -0.00123 -0.00104
F26 -0.00050 0.00001 -0.00047
F27 -0.00065 -0.00013 0.00059
F28 -0.00046 -0.00110 0.00236
F29 0.00084 0.00535 0.01111
F30 -0.00035 0.00024 0.00069
F31 -0.02734 -0.03516 -0.06407
F32 0.00632 0.00221 -0.00142
F33 -0.00087 -0.00014 0.00041
F34 -0.00011 0.00032 0.00106
F35 0.00019 0.00009 0.00083
F36 -0.00039 0.00066 -0.00071
F37 -0.00078 0.00004 0.00021
F38 -0.00018 0.00002 -0.00051
F39 -0.00018 0.00078 0.00064
F40 0.01095 -0.01657 0.02790
F41 -0.00008 -0.00098 0.00050
F42 -0.00328 0.01203 0.01168
F43 -0.00572 0.00153 -0.00418
F44 0.00043 0.00002 0.00037
Ti1 -0.00042 0.00028 -0.00088
Ti2 -0.00092 -0.00047 -0.00222
Mn1 -0.00004 -0.00112 -0.00648
Mn2 0.00043 0.00236 -0.00225
Mn3 0.00082 -0.00061 -0.00770
Fe1 -0.00078 0.00007 0.00371
Fe2 0.00961 0.03690 0.01822
Zr1 -0.00201 -0.00375 0.00507
Zr2 0.00182 0.00399 -0.00789
Sn1 0.00046 0.00009 -0.00239
Sn2 0.00858 -0.01431 0.02197
Sn3 0.00019 -0.00069 -0.00153

F31 moved by -0.00222 -0.00244 -0.01463; energy -87831.588758
F1 -0.00011 -0.00037 -0.00211
F2 0.00015 -0.00005 -0.00239
F3 -0.00045 0.00042 0.00126
F4 -0.00084 0.00003 -0.00051
F5 0.00012 0.00003 0.00108
F6 -0.00015 -0.00010 -0.00014
F7 0.00482 -0.00164 0.00323
F8 0.00009 0.00013 -0.00030
F9 -0.00063 -0.00063 -0.00012
F10 0.00161 0.00592 0.00029
F11 -0.00133 0.00044 -0.00063
F12 -0.00022 -0.00030 -0.00241
F13 0.00015 -0.00017 -0.00153
F14 0.00023 -0.00189 0.00101
F15 -0.00093 -0.00034 -0.00079
F16 -0.00045 -0.00069 0.00189
F17 -0.00010 0.00014 -0.00031
F18 0.00088 0.00153 0.00177
F19 0.00022 -0.00133 -0.00031
F20 -0.00001 -0.00440 0.00041
F21 -0.00606 -0.00540 0.00420
F22 0.00079 0.00008 -0.00072
F23 0.00006 0.00014 -0.00091
F24 0.00001 -0.00008 -0.00207
F25 -0.00014 0.00173 0.00096
F26 0.00053 0.00018 -0.00087
F27 0.00137 0.00045 -0.00051
F28 0.00049 0.00084 -0.00220
F29 -0.00079 -0.00575 -0.01166
F30 -0.00028 -0.00029 -0.00083
F31 0.02716 0.03654 0.06386
F32 -0.00700 -0.00196 0.00143
F33 0.00019 0.00035 -0.00018
F34 -0.00004 0.00008 -0.00091
F35 -0.00005 0.00013 -0.00143
F36 0.00034 -0.00002 0.00076
F37 0.00125 -0.00023 -0.00067
F38 -0.00022 -0.00003 0.00022
F39 -0.00004 -0.00181 -0.00063
F40 -0.01278 0.01682 -0.02805
F41 -0.00010 0.00021 -0.00001
F42 0.00314 -0.01178 -0.01081
F43 0.00637 -0.00153 0.00332
F44 -0.00125 -0.00011 -0.00038
Ti1 0.00058 0.00138 0.00281
Ti2 0.00022 0.00028 0.00420
Mn1 0.00067 0.00190 0.00715
Mn2 -0.00028 -0.00291 0.00395
Mn3 -0.00112 0.00175 0.00815
Fe1 0.00159 -0.00068 -0.00322
Fe2 -0.00953 -0.03923 -0.01692
Zr1 0.00011 0.00300 -0.00520
Zr2 -0.00212 -0.00366 0.00687
Sn1 0.00021 -0.00017 0.00167
Sn2 -0.00670 0.01304 -0.02181
Sn3 0.00032 -0.00002 0.00099

F32 moved by 0.01500 0.00001 0.00001; energy -87831.587504
F1 -0.00017 -0.00053 -0.00277
F2 -0.00004 0.00011 -0.00041
F3 0.00549 0.00117 -0.02286
F4 0.00376 -0.00010 -0.00047
F5 0.00040 -0.00186 0.00012
F6 0.00019 -0.00216 -0.00081
F7 0.03950 0.00045 0.00100
F8 0.00005 -0.00180 0.00109
F9 -0.00014 -0.00154 -0.00098
F10 0.00604 -0.00329 0.02541
F11 -0.00016 0.00004 0.00017
F12 -0.00021 0.00005 -0.00016
F13 0.00031 -0.00037 -0.00261
F14 0.00607 0.02481 -0.00250
F15 0.00056 -0.00018 -0.00024
F16 0.00277 0.00005 0.00094
F17 0.00004 -0.00132 0.00037
F18 0.00002 0.00236 0.00169
F19 0.00032 -0.00207 -0.00046
F20 0.00938 -0.02808 -0.00032
F21 0.00089 0.00044 0.00028
F22 0.00418 0.00000 -0.00031
F23 -0.00020 0.00009 0.00033
F24 0.00017 -0.00024 -0.00071
F25 0.01290 -0.02763 -0.00117
F26 -0.00342 0.00030 -0.00122
F27 0.00107 0.00016 0.00006
F28 -0.00011 0.00140 0.00065
F29 0.00948 -0.00181 -0.02271
F30 -0.00039 0.00136 -0.00049
F31 0.00898 0.02029 0.00213
F32 -0.23928 0.01070 0.00003
F33 -0.00068 -0.00014 0.00042
F34 0.00011 -0.00006 0.00010
F35 -0.00001 0.00011 0.00180
F36 0.00103 -0.00106 -0.00008
F37 0.00006 -0.00018 -0.00028
F38 0.00987 0.00263 0.02258
F39 -0.00004 0.00072 -0.00064
F40 -0.00076 0.00224 -0.00164
F41 -0.00014 0.00197 0.00113
F42 -0.00029 0.00207 -0.00073
F43 -0.00297 0.00042 -0.00027
F44 -0.00446 -0.00004 0.00015
Ti1 -0.00138 -0.00026 0.01331
Ti2 -0.00070 0.00274 0.00206
Mn1 0.00167 0.00233 0.01177
Mn2 -0.00012 -0.00078 -0.00912
Mn3 -0.00004 -0.00157 0.00069
Fe1 0.05811 0.00432 -0.00957
Fe2 0.07070 -0.00570 0.00850
Zr1 -0.00190 0.02135 -0.00010
Zr2 -0.00024 -0.00350 -0.00003
Sn1 0.00160 -0.00027 -0.01075
Sn2 0.00235 -0.02088 -0.00171
Sn3 -0.00027 0.00271 -0.00070

F32 moved by -0.01500 -0.00001 -0.00001; energy -87831.587514
F1 0.00001 0.00014 0.00274
F2 0.00021 -0.00025 -0.00019
F3 -0.00605 -0.00064 0.02294
F4 -0.00381 -0.00031 0.00020
F5 -0.00026 0.00205 -0.00091
F6 -0.00033 0.00154 0.00121
F7 -0.03985 -0.00042 -0.00138
F8 0.00016 0.00226 -0.00091
F9 0.00005 0.00109 0.00067
F10 -0.00593 0.00388 -0.02613
F11 0.00039 0.00006 0.00039
F12 0.00023 -0.00028 0.00005
F13 -0.00017 0.00006 0.00228
F14 -0.00589 -0.02474 0.00233
F15 -0.00004 -0.00022 0.00002
F16 -0.00264 -0.00107 -0.00040
F17 -0.00014 0.00200 -0.00047
F18 0.00028 -0.00132 -0.00137
F19 0.00007 0.00130 0.00048
F20 -0.00923 0.02863 0.00021
F21 0.00006 -0.00003 0.00002
F22 -0.00447 0.00019 -0.00025
F23 0.00020 0.00002 -0.00024
F24 -0.00002 0.00003 -0.00004
F25 -0.01290 0.02875 0.00108
F26 0.00348 -0.00011 -0.00012
F27 -0.00035 0.00016 0.00001
F28 0.00015 -0.00164 -0.00055
F29 -0.00932 0.00156 0.02197
F30 -0.00025 -0.00138 0.00036
F31 -0.00938 -0.01878 -0.00222
F32 0.23856 -0.00766 -0.00330
F33 -0.00001 0.00036 -0.00019
F34 -0.00026 0.00046 0.00005
F35 0.00015 0.00012 -0.00238
F36 -0.00107 0.00169 0.00015
F37 0.00042 -0.00001 -0.00017
F38 -0.01038 -0.00269 -0.02334
F39 -0.00017 -0.00177 0.00065
F40 -0.00063 -0.00259 0.00237
F41 -0.00004 -0.00277 -0.00065
F42 0.00024 -0.00220 0.00142
F43 0.00339 -0.00049 -0.00054
F44 0.00362 -0.00004 -0.00010
Ti1 0.00151 0.00193 -0.01146
Ti2 0.00000 -0.00294 -0.00010
Mn1 -0.00090 -0.00154 -0.01110
Mn2 0.00028 0.00018 0.01081
Mn3 -0.00027 0.00273 -0.00021
Fe1 -0.06922 -0.00631 0.01210
Fe2 -0.05856 0.00256 -0.00646
Zr1 -0.00014 -0.02212 -0.00007
Zr2 -0.00002 0.00386 -0.00103
Sn1 -0.00104 0.00017 0.01000
Sn2 -0.00054 0.01995 0.00155
Sn3 0.00078 -0.00341 0.00017

F32 moved by 0.00641 0.01356 0.00000; energy -87831.588729
F1 -0.00013 -0.00037 -0.00120
F2 0.00003 0.00001 -0.00039
F3 0.00211 -0.00100 -0.01040
F4 0.00155 -0.00021 -0.00035
F5 0.00004 -0.00001 -0.00009
F6 0.00001 -0.00130 -0.00022
F7 0.01714 0.00027 0.00038
F8 -0.00007 -0.00094 0.00037
F9 -0.00021 -0.00033 -0.00025
F10 0.00080 -0.00310 0.00733
F11 -0.00015 0.00021 0.00007
F12 -0.00012 -0.00009 -0.00033
F13 0.00017 -0.00027 -0.00129
F14 0.00965 0.02038 -0.00284
F15 0.00032 -0.00013 -0.00016
F16 0.00132 0.00128 0.00037
F17 -0.00006 -0.00004 0.00004
F18 0.00051 0.00248 0.00151
F19 0.00021 -0.00116 -0.00008
F20 -0.00661 0.00121 -0.00015
F21 0.00047 0.00171 0.00027
F22 0.00184 0.00001 -0.00023
F23 -0.00008 0.00002 0.00017
F24 0.00011 -0.00017 -0.00049
F25 -0.00296 -0.00637 0.00042
F26 -0.00144 0.00006 -0.00098
F27 0.00076 0.00030 -0.00006
F28 0.00006 0.00026 0.00047
F29 0.00416 -0.00254 -0.00980
F30 -0.00025 0.00026 -0.00040
F31 0.00839 0.01127 0.00173
F32 -0.09289 -0.04011 0.00377
F33 -0.00046 0.00020 0.00031
F34 -0.00003 0.00015 0.00002
F35 0.00004 0.00010 0.00039
F36 0.00012 0.00087 -0.00005
F37 0.00011 -0.00003 -0.00014
F38 0.00553 -0.00051 0.01188
F39 -0.00005 0.00007 -0.00038
F40 0.00054 0.00283 -0.00195
F41 -0.00009 0.00086 0.00073
F42 0.00019 0.00170 -0.00016
F43 -0.00167 0.00851 0.00095
F44 -0.00228 -0.00029 0.00022
Ti1 -0.00059 0.00083 0.00662
Ti2 -0.00025 0.00067 0.00113
Mn1 0.00098 0.00209 0.00529
Mn2 -0.00006 -0.00005 -0.00253
Mn3 -0.00027 -0.00070 0.00035
Fe1 0.03755 0.01452 -0.00651
Fe2 0.01458 0.00944 0.00187
Zr1 0.00269 -0.00193 0.00093
Zr2 -0.00090 -0.00281 0.00072
Sn1 0.00102 0.00075 -0.00545
Sn2 -0.00180 -0.01909 -0.00119
Sn3 0.00039 0.00020 -0.00029

F32 moved by -0.00641 -0.01356 0.00000; energy -87831.588725
F1 -0.00002 -0.00001 0.00123
F2 0.00013 -0.00015 -0.00021
F3 -0.00270 0.00157 0.01015
F4 -0.00161 -0.00020 0.00007
F5 0.00010 0.00021 -0.00068
F6 -0.00016 0.00066 0.00062
F7 -0.01754 -0.00022 -0.00075
F8 0.00026 0.00139 -0.00020
F9 0.00012 -0.00013 -0.00008
F10 -0.00067 0.00373 -0.00852
F11 0.00037 -0.00010 0.00048
F12 0.00014 -0.00015 0.00020
F13 -0.00004 -0.00004 0.00093
F14 -0.00990 -0.02047 0.00276
F15 0.00020 -0.00027 -0.00007
F16 -0.00124 -0.00227 0.00014
F17 -0.00003 0.00074 -0.00014
F18 -0.00022 -0.00146 -0.00120
F19 0.00017 0.00040 0.00009
F20 0.00689 -0.00016 0.00008
F21 0.00051 -0.00133 0.00002
F22 -0.00214 0.00018 -0.00032
F23 0.00008 0.00010 -0.00009
F24 0.00004 -0.00005 -0.00025
F25 0.00322 0.00678 -0.00051
F26 0.00149 0.00013 -0.00037
F27 -0.00003 0.00001 0.00013
F28 -0.00001 -0.00053 -0.00036
F29 -0.00412 0.00227 0.00950
F30 -0.00037 -0.00032 0.00025
F31 -0.00866 -0.01006 -0.00182
F32 0.09435 0.04032 -0.00432
F33 -0.00022 0.00001 -0.00010
F34 -0.00013 0.00026 0.00012
F35 0.00010 0.00012 -0.00101
F36 -0.00018 -0.00021 0.00012
F37 0.00036 -0.00017 -0.00030
F38 -0.00598 0.00055 -0.01229
F39 -0.00017 -0.00109 0.00039
F40 -0.00185 -0.00310 0.00263
F41 -0.00009 -0.00162 -0.00024
F42 -0.00023 -0.00184 0.00088
F43 0.00203 -0.00815 -0.00167
F44 0.00147 0.00020 -0.00022
Ti1 0.00076 0.00081 -0.00470
Ti2 -0.00044 -0.00086 0.00082
Mn1 -0.00034 -0.00130 -0.00468
Mn2 0.00021 -0.00052 0.00428
Mn3 -0.00004 0.00187 0.00010
Fe1 -0.03926 -0.01475 0.00741
Fe2 -0.01399 -0.01153 -0.00118
Zr1 -0.00450 0.00113 -0.00105
Zr2 0.00061 0.00316 -0.00166
Sn1 -0.00037 -0.00084 0.00474
Sn2 0.00346 0.01819 0.00099
Sn3 0.00012 -0.00091 -0.00023

F32 moved by 0.00222 0.00244 0.01463; energy -87831.588953
F1 -0.00021 -0.00011 0.00100
F2 0.00003 -0.00015 0.00067
F3 -0.00606 -0.00049 0.00427
F4 0.00031 -0.00026 0.00063
F5 0.00000 -0.00015 -0.00149
F6 -0.00013 0.00030 0.00065
F7 0.00433 -0.00007 -0.00041
F8 0.00037 -0.00121 0.00090
F9 -0.00007 -0.00011 -0.00052
F10 0.01083 -0.00318 0.01507
F11 0.00022 -0.00005 0.00046
F12 -0.00003 -0.00018 0.00113
F13 -0.00008 -0.00011 0.00167
F14 0.00061 0.00153 -0.00287
F15 0.00048 -0.00021 0.00011
F16 0.00040 -0.00008 -0.00073
F17 0.00005 -0.00088 0.00041
F18 0.00032 0.00114 -0.00044
F19 0.00012 0.00025 0.00026
F20 -0.00193 0.00039 -0.00343
F21 0.00053 0.00049 -0.00036
F22 0.00031 0.00004 0.00049
F23 0.00005 0.00015 0.00122
F24 0.00015 -0.00017 0.00094
F25 0.00049 -0.00176 -0.00323
F26 -0.00059 0.00006 0.00010
F27 0.00038 -0.00007 0.00018
F28 0.00013 0.00127 0.00071
F29 -0.00627 0.00004 0.00235
F30 -0.00047 -0.00048 0.00016
F31 0.00281 0.00549 -0.00145
F32 -0.03293 -0.00288 -0.04178
F33 -0.00048 0.00027 0.00055
F34 -0.00006 0.00009 0.00095
F35 0.00016 0.00032 0.00181
F36 -0.00027 -0.00030 -0.00083
F37 -0.00008 -0.00003 0.00000
F38 0.00999 0.00157 0.00920
F39 -0.00016 -0.00121 0.00029
F40 -0.00133 -0.00100 -0.00073
F41 -0.00005 0.00093 0.00088
F42 0.00003 0.00032 0.00033
F43 -0.00027 0.00408 -0.00123
F44 -0.00148 0.00011 0.00170
Ti1 0.00088 0.00121 -0.00412
Ti2 -0.00028 0.00032 -0.00109
Mn1 0.00236 -0.00006 -0.00389
Mn2 -0.00041 -0.00061 -0.00693
Mn3 -0.00017 0.00000 -0.00139
Fe1 -0.00470 0.00054 0.01503
Fe2 0.02222 -0.00127 0.01659
Zr1 0.00048 0.00037 0.00391
Zr2 0.00012 0.00001 -0.00212
Sn1 -0.00100 -0.00045 -0.00843
Sn2 0.00034 -0.00417 0.00435
Sn3 -0.00004 0.00035 -0.00155

F32 moved by -0.00222 -0.00244 -0.01463; energy -87831.588952
F1 0.00006 -0.00027 -0.00096
F2 0.00014 0.00000 -0.00128
F3 0.00532 0.00100 -0.00452
F4 -0.00036 -0.00014 -0.00090
F5 0.00014 0.00035 0.00074
F6 -0.00001 -0.00094 -0.00026
F7 -0.00465 0.00013 0.00005
F8 -0.00018 0.00167 -0.00073
F9 -0.00002 -0.00034 0.00017
F10 -0.01024 0.00369 -0.01579
F11 0.00000 0.00016 0.00009
F12 0.00005 -0.00006 -0.00125
F13 0.00021 -0.00020 -0.00203
F14 -0.00047 -0.00102 0.00266
F15 0.00004 -0.00019 -0.00033
F16 -0.00028 -0.00090 0.00127
F17 -0.00014 0.00156 -0.00051
F18 -0.00004 -0.00012 0.00079
F19 0.00027 -0.00101 -0.00025
F20 0.00211 0.00070 0.00339
F21 0.00041 -0.00011 0.00066
F22 -0.00062 0.00015 -0.00105
F23 -0.00005 -0.00004 -0.00114
F24 0.00000 -0.00004 -0.00170
F25 -0.00024 0.00214 0.00316
F26 0.00061 0.00013 -0.00144
F27 0.00035 0.00039 -0.00010
F28 -0.00009 -0.00151 -0.00061
F29 0.00645 -0.00026 -0.00263
F30 -0.00015 0.00043 -0.00030
F31 -0.00331 -0.00446 0.00127
F32 0.03148 0.00311 0.04228
F33 -0.00020 -0.00007 -0.00033
F34 -0.00009 0.00032 -0.00081
F35 -0.00002 -0.00009 -0.00240
F36 0.00022 0.00096 0.00088
F37 0.00055 -0.00017 -0.00045
F38 -0.01073 -0.00163 -0.00969
F39 -0.00006 0.00018 -0.00028
F40 0.00000 0.00070 0.00147
F41 -0.00013 -0.00171 -0.00039
F42 -0.00007 -0.00044 0.00032
F43 0.00068 -0.00390 0.00041
F44 0.00068 -0.00020 -0.00175
Ti1 -0.00071 0.00044 0.00606
Ti2 -0.00041 -0.00050 0.00307
Mn1 -0.00178 0.00084 0.00451
Mn2 0.00056 0.00002 0.00859
Mn3 -0.00014 0.00115 0.00189
Fe1 0.00641 -0.00106 -0.01483
Fe2 -0.02241 -0.00054 -0.01639
Zr1 -0.00233 -0.00116 -0.00403
Zr2 -0.00040 0.00035 0.00112
Sn1 0.00170 0.00037 0.00779
Sn2 0.00132 0.00321 -0.00461
Sn3 0.00055 -0.00107 0.00102

F33 moved by 0.01500 0.00001 0.00001; energy -87831.587793
F1 -0.00014 0.00092 -0.00003
F2 0.00107 -0.00041 -0.00053
F3 -0.00015 0.00014 -0.00076
F4 0.00028 0.00008 -0.00040
F5 0.00538 -0.00291 0.01443
F6 0.00003 -0.00038 0.00013
F7 0.00023 0.00004 -0.00019
F8 0.00048 -0.00418 0.00065
F9 -0.00034 -0.00037 -0.00017
F10 0.00014 0.00045 -0.00075
F11 0.02002 -0.00235 0.00197
F12 0.01032 0.00852 0.01533
F13 0.00135 0.00013 -0.00053
F14 0.00035 -0.00163 -0.00131
F15 -0.00027 0.00007 0.00005
F16 0.00361 -0.00069 -0.00010
F17 -0.00080 0.00044 -0.00016
F18 0.00658 0.00274 -0.02379
F19 0.02965 0.03246 0.00612
F20 -0.00003 0.00120 0.00067
F21 -0.00275 0.00038 -0.00062
F22 0.00259 0.00041 -0.00049
F23 0.00004 -0.00148 0.00101
F24 -0.00092 -0.00041 -0.00078
F25 0.00007 -0.00116 0.00051
F26 0.00063 -0.00008 -0.00048
F27 -0.02555 -0.00229 0.00179
F28 -0.00004 -0.00015 -0.00003
F29 -0.00028 0.00116 0.00126
F30 -0.00204 0.01256 0.00055
F31 -0.00053 0.00206 -0.00083
F32 -0.00067 0.00015 -0.00010
F33 -0.20152 0.03581 0.00556
F34 0.00986 -0.00862 -0.01448
F35 -0.00257 0.00048 -0.00066
F36 0.00053 0.00074 0.00011
F37 0.00005 -0.00053 -0.00055
F38 -0.00016 -0.00151 -0.00128
F39 0.00061 -0.00040 -0.00028
F40 0.00063 0.00252 -0.00703
F41 0.02267 -0.01670 -0.00144
F42 0.00007 0.00001 -0.00069
F43 0.00139 -0.00005 -0.00091
F44 -0.00577 -0.00103 -0.00014
Ti1 -0.00281 0.00022 0.00202
Ti2 0.00223 0.00039 0.00174
Mn1 0.00618 -0.02079 0.00193
Mn2 0.00089 -0.00054 0.00123
Mn3 -0.00147 0.00096 0.00133
Fe1 -0.00003 0.00187 0.00128
Fe2 0.00017 -0.00285 -0.00052
Zr1 -0.00273 -0.00116 -0.00606
Zr2 0.02740 0.00367 -0.00094
Sn1 -0.00014 0.01631 -0.00057
Sn2 -0.00102 -0.00188 0.00927
Sn3 0.09721 -0.05234 -0.00140

F33 moved by -0.01500 -0.00001 -0.00001; energy -87831.587829
F1 -0.00002 -0.00132 0.00005
F2 -0.00090 0.00026 -0.00009
F3 -0.00047 0.00039 0.00049
F4 -0.00037 -0.00048 0.00013
F5 -0.00525 0.00308 -0.01499
F6 -0.00017 -0.00025 0.00027
F7 -0.00057 0.00001 -0.00017
F8 -0.00031 0.00463 -0.00048
F9 0.00025 -0.00008 -0.00014
F10 0.00009 0.00019 -0.00024
F11 -0.01999 0.00248 -0.00144
F12 -0.01044 -0.00898 -0.01593
F13 -0.00122 -0.00043 0.00015
F14 -0.00025 0.00203 0.00111
F15 0.00080 -0.00048 -0.00028
F16 -0.00350 -0.00030 0.00064
F17 0.00070 0.00028 0.00006
F18 -0.00618 -0.00169 0.02441
F19 -0.02822 -0.03235 -0.00582
F20 0.00026 -0.00023 -0.00073
F21 0.00369 0.00000 0.00092
F22 -0.00290 -0.00017 -0.00006
F23 -0.00003 0.00161 -0.00094
F24 0.00107 0.00019 0.00004
F25 0.00011 0.00164 -0.00059
F26 -0.00056 0.00028 -0.00086
F27 0.02647 0.00345 -0.00195
F28 0.00009 -0.00014 0.00014
F29 0.00034 -0.00138 -0.00155
F30 0.00144 -0.01278 -0.00072
F31 0.00002 -0.00103 0.00069
F32 0.00000 0.00010 0.00009
F33 0.19567 -0.02772 -0.00708
F34 -0.01000 0.00890 0.01430
F35 0.00272 -0.00031 0.00028
F36 -0.00058 -0.00007 -0.00003
F37 0.00042 0.00033 0.00010
F38 -0.00024 0.00152 0.00099
F39 -0.00083 -0.00062 0.00029
F40 -0.00195 -0.00285 0.00795
F41 -0.02387 0.01653 0.00202
F42 -0.00011 -0.00014 0.00137
F43 -0.00098 0.00018 0.00012
F44 0.00494 0.00069 0.00010
Ti1 0.00299 0.00142 -0.00006
Ti2 -0.00293 -0.00060 0.00021
Mn1 -0.00537 0.02158 -0.00128
Mn2 -0.00076 -0.00006 0.00037
Mn3 0.00116 0.00023 -0.00083
Fe1 0.00084 -0.00248 -0.00082
Fe2 -0.00012 0.00110 0.00114
Zr1 0.00089 0.00036 0.00590
Zr2 -0.03193 -0.00587 0.00075
Sn1 0.00064 -0.01652 -0.00013
Sn2 0.00266 0.00091 -0.00955
Sn3 -0.08727 0.04492 0.00166

F33 moved by 0.00641 0.01356 0.00000; energy -87831.588030
F1 0.00042 0.00103 -0.00014
F2 0.00040 0.00033 -0.00004
F3 -0.00027 0.00025 -0.00050
F4 0.00090 -0.00025 -0.00022
F5 0.00071 -0.00254 0.00145
F6 -0.00003 0.00016 0.00015
F7 0.00022 0.00014 -0.00015
F8 -0.00149 0.00241 0.00054
F9 -0.00012 -0.00018 -0.00016
F10 0.00005 0.00029 -0.00275
F11 0.01292 -0.00257 0.00112
F12 0.00999 0.00419 0.01203
F13 0.00053 -0.00047 -0.00043
F14 0.00012 -0.00086 -0.00062
F15 0.00050 0.00009 0.00009
F16 0.00137 -0.00097 -0.00005
F17 -0.00027 -0.00099 0.00023
F18 0.00247 -0.00320 -0.01065
F19 0.02799 0.01961 0.00546
F20 0.00031 0.00000 0.00058
F21 -0.00059 0.00006 -0.00034
F22 0.00277 0.00219 -0.00009
F23 -0.00059 0.00023 0.00010
F24 -0.00022 0.00029 0.00102
F25 -0.00005 0.00034 -0.00012
F26 -0.00061 -0.00013 -0.00056
F27 -0.00590 0.05777 -0.01849
F28 -0.00004 0.00150 -0.00007
F29 0.00053 0.00137 0.00159
F30 0.00022 0.01062 0.00051
F31 -0.00034 0.00197 -0.00076
F32 -0.00071 0.00034 0.00012
F33 -0.05456 -0.16069 0.02938
F34 -0.00030 -0.00396 -0.00152
F35 -0.00110 0.00039 -0.00903
F36 0.00012 0.00009 -0.00008
F37 -0.00026 -0.00008 -0.00022
F38 -0.00073 0.00010 0.00018
F39 0.00011 -0.00113 0.00007
F40 0.00041 0.00111 -0.00594
F41 -0.00073 -0.00846 0.00065
F42 0.00001 -0.00001 -0.00015
F43 0.00075 0.00002 -0.00081
F44 -0.00108 0.01986 0.00297
Ti1 -0.00094 0.00156 0.00132
Ti2 0.00046 -0.00045 -0.00072
Mn1 -0.00494 -0.01971 0.00084
Mn2 0.00069 0.00043 0.00369
Mn3 -0.00059 -0.00040 0.00002
Fe1 0.00064 -0.00016 0.00021
Fe2 -0.00049 -0.00272 -0.00008
Zr1 -0.00150 0.00085 -0.00064
Zr2 0.03012 0.04452 -0.00797
Sn1 0.00736 -0.00318 -0.00089
Sn2 0.00020 0.00021 0.00546
Sn3 -0.02484 0.03880 -0.00565

F33 moved by -0.00641 -0.01356 0.00000; energy -87831.588009
F1 -0.00056 -0.00140 0.00017
F2 -0.00024 -0.00047 -0.00056
F3 -0.00035 0.00028 0.00023
F4 -0.00095 -0.00016 -0.00005
F5 -0.00066 0.00277 -0.00239
F6 -0.00011 -0.00079 0.00024
F7 -0.00056 -0.00009 -0.00022
F8 0.00168 -0.00189 -0.00038
F9 0.00003 -0.00026 -0.00017
F10 0.00017 0.00035 0.00168
F11 -0.01304 0.00271 -0.00061
F12 -0.01020 -0.00450 -0.01252
F13 -0.00040 0.00016 0.00008
F14 -0.00002 0.00124 0.00041
F15 0.00003 -0.00049 -0.00032
F16 -0.00126 -0.00002 0.00058
F17 0.00018 0.00168 -0.00032
F18 -0.00204 0.00434 0.01093
F19 -0.02675 -0.02018 -0.00524
F20 -0.00007 0.00094 -0.00064
F21 0.00153 0.00032 0.00063
F22 -0.00303 -0.00201 -0.00047
F23 0.00059 -0.00011 -0.00003
F24 0.00039 -0.00049 -0.00177
F25 0.00023 0.00017 0.00004
F26 0.00064 0.00032 -0.00078
F27 0.00711 -0.05973 0.01943
F28 0.00009 -0.00174 0.00018
F29 -0.00046 -0.00159 -0.00187
F30 -0.00083 -0.01072 -0.00067
F31 -0.00017 -0.00092 0.00062
F32 0.00003 -0.00009 -0.00012
F33 0.05756 0.16404 -0.03113
F34 -0.00002 0.00446 0.00181
F35 0.00123 -0.00023 0.00847
F36 -0.00018 0.00055 0.00014
F37 0.00073 -0.00011 -0.00023
F38 0.00033 -0.00010 -0.00047
F39 -0.00033 0.00010 -0.00006
F40 -0.00174 -0.00144 0.00679
F41 0.00059 0.00780 -0.00017
F42 -0.00005 -0.00011 0.00082
F43 -0.00034 0.00011 0.00001
F44 0.00019 -0.01910 -0.00281
Ti1 0.00114 0.00011 0.00060
Ti2 -0.00119 0.00024 0.00267
Mn1 0.00552 0.02054 -0.00021
Mn2 -0.00057 -0.00101 -0.00204
Mn3 0.00029 0.00155 0.00046
Fe1 0.00017 -0.00045 0.00024
Fe2 0.00053 0.00097 0.00070
Zr1 -0.00034 -0.00162 0.00059
Zr2 -0.03483 -0.04683 0.00796
Sn1 -0.00669 0.00307 0.00021
Sn2 0.00145 -0.00119 -0.00572
Sn3 0.02553 -0.03900 0.00520

F33 moved by 0.00222 0.00244 0.01463; energy -87831.588802
F1 -0.00006 -0.00011 -0.00102
F2 0.00004 0.00037 -0.00010
F3 -0.00036 0.00020 0.00172
F4 -0.00099 -0.00033 0.00017
F5 0.00495 -0.00287 0.00557
F6 -0.00006 -0.00035 0.00041
F7 -0.00033 0.00012 0.00011
F8 0.00005 0.00048 -0.00072
F9 -0.00022 -0.00039 0.00208
F10 0.00020 0.00052 0.00372
F11 0.00129 -0.00023 -0.00076
F12 0.01296 0.00739 0.00265
F13 0.00008 -0.00050 -0.00010
F14 -0.00006 0.00165 0.00094
F15 0.00018 -0.00001 0.00020
F16 -0.00070 -0.00053 0.00090
F17 -0.00010 0.00184 0.00035
F18 -0.01676 -0.00499 0.02158
F19 0.01130 0.00844 -0.00249
F20 0.00033 0.00145 0.00083
F21 0.00114 0.00001 0.00123
F22 0.00070 0.00020 -0.00065
F23 0.00006 -0.00017 -0.00073
F24 0.00013 0.00032 0.00008
F25 0.00009 -0.00053 0.00051
F26 0.00120 -0.00007 -0.00041
F27 -0.00332 -0.00918 -0.01008
F28 0.00005 -0.00161 0.00036
F29 0.00007 0.00013 -0.00042
F30 -0.00041 0.00183 -0.00038
F31 -0.00038 0.00000 0.00020
F32 -0.00013 0.00025 0.00039
F33 -0.01788 0.00222 -0.06566
F34 -0.00827 0.00426 0.00272
F35 0.00001 -0.00548 0.01714
F36 0.00036 0.00102 0.00120
F37 0.00026 0.00004 0.00017
F38 -0.00034 0.00011 -0.00058
F39 -0.00014 -0.00038 0.00041
F40 -0.00121 -0.00065 -0.00292
F41 0.00128 -0.00212 -0.00251
F42 -0.00009 -0.00023 0.00228
F43 0.00042 -0.00022 0.00008
F44 -0.00065 0.00645 -0.00131
Ti1 -0.00003 0.00168 -0.00095
Ti2 -0.00036 -0.00204 -0.00185
Mn1 0.00027 -0.00450 0.00354
Mn2 -0.00049 -0.00077 -0.00431
Mn3 -0.00006 0.00069 -0.00160
Fe1 0.00055 -0.00086 -0.00138
Fe2 0.00003 -0.00161 -0.00230
Zr1 -0.00222 -0.00047 -0.00652
Zr2 0.00176 0.00031 0.02334
Sn1 0.00100 0.00089 0.00309
Sn2 0.00253 0.00263 -0.00531
Sn3 0.01233 -0.00432 0.01702

F33 moved by -0.00222 -0.00244 -0.01463; energy -87831.588795
F1 -0.00009 -0.00028 0.00106
F2 0.00013 -0.00052 -0.00049
F3 -0.00026 0.00033 -0.00199
F4 0.00096 -0.00008 -0.00044
F5 -0.00468 0.00296 -0.00626
F6 -0.00009 -0.00029 -0.00001
F7 0.00000 -0.00007 -0.00049
F8 0.00013 -0.00001 0.00089
F9 0.00013 -0.00006 -0.00240
F10 0.00002 0.00012 -0.00485
F11 -0.00100 0.00032 0.00131
F12 -0.01333 -0.00783 -0.00290
F13 0.00005 0.00019 -0.00023
F14 0.00016 -0.00124 -0.00114
F15 0.00035 -0.00039 -0.00042
F16 0.00080 -0.00046 -0.00038
F17 0.00001 -0.00118 -0.00043
F18 0.01648 0.00589 -0.02061
F19 -0.01080 -0.00914 0.00240
F20 -0.00010 -0.00048 -0.00089
F21 -0.00020 0.00036 -0.00093
F22 -0.00099 0.00000 0.00010
F23 -0.00006 0.00028 0.00082
F24 0.00003 -0.00053 -0.00081
F25 0.00010 0.00101 -0.00059
F26 -0.00118 0.00026 -0.00092
F27 0.00404 0.00988 0.00994
F28 -0.00001 0.00139 -0.00026
F29 0.00000 -0.00035 0.00010
F30 -0.00020 -0.00184 0.00024
F31 -0.00014 0.00105 -0.00036
F32 -0.00055 0.00001 -0.00040
F33 0.01817 -0.00331 0.06686
F34 0.00829 -0.00393 -0.00261
F35 0.00016 0.00600 -0.01843
F36 -0.00041 -0.00036 -0.00113
F37 0.00021 -0.00024 -0.00061
F38 -0.00007 -0.00011 0.00025
F39 -0.00008 -0.00065 -0.00040
F40 -0.00012 0.00033 0.00358
F41 -0.00139 0.00130 0.00301
F42 0.00005 0.00010 -0.00159
F43 0.00000 0.00035 -0.00089
F44 -0.00017 -0.00650 0.00124
Ti1 0.00020 -0.00002 0.00284
Ti2 -0.00034 0.00186 0.00377
Mn1 0.00034 0.00526 -0.00290
Mn2 0.00064 0.00023 0.00599
Mn3 -0.00024 0.00046 0.00206
Fe1 0.00027 0.00025 0.00186
Fe2 0.00000 -0.00019 0.00299
Zr1 0.00035 -0.00030 0.00637
Zr2 -0.00173 0.00041 -0.02444
Sn1 -0.00031 -0.00097 -0.00379
Sn2 -0.00085 -0.00353 0.00508
Sn3 -0.01272 0.00423 -0.01779

F34 moved by 0.01500 0.00001 0.00001; energy -87831.588977
F1 -0.00009 -0.00010 0.00008
F2 0.00395 -0.00507 -0.00378
F3 -0.00021 0.00054 -0.00119
F4 -0.00188 -0.00001 -0.00045
F5 -0.00101 0.00019 -0.00009
F6 -0.00017 0.00251 0.00026
F7 -0.00036 0.00003 -0.00022
F8 -0.00149 -0.00247 0.00164
F9 -0.00009 0.00003 0.00075
F10 0.00013 0.00029 0.00050
F11 0.01376 0.00012 0.01103
F12 0.00218 -0.00008 -0.00024
F13 0.00594 0.00719 -0.00624
F14 0.00011 0.00009 -0.00029
F15 0.00228 -0.00015 0.00009
F16 0.00011 -0.00053 0.00053
F17 0.00094 0.00051 0.00166
F18 0.00093 0.00065 -0.00098
F19 -0.00098 0.00124 0.00067
F20 0.00006 0.00051 -0.00001
F21 0.00048 0.00019 0.00005
F22 -0.00028 0.00040 -0.00029
F23 0.00001 -0.00009 -0.00002
F24 0.00589 0.00848 0.00587
F25 0.00004 0.00041 -0.00005
F26 0.00214 0.00011 -0.00089
F27 0.00440 0.00131 -0.00328
F28 0.00006 -0.00105 0.00004
F29 0.00007 -0.00001 -0.00010
F30 0.00026 0.00031 0.00002
F31 -0.00022 0.00040 -0.00009
F32 -0.00015 0.00010 -0.00002
F33 0.00956 -0.00468 -0.00897
F34 -0.04305 0.00130 0.01887
F35 0.00355 -0.00503 0.00340
F36 -0.00019 0.00033 0.00014
F37 -0.00180 -0.00007 -0.00004
F38 -0.00023 -0.00016 0.00007
F39 0.00072 -0.00034 -0.00131
F40 0.00027 -0.00021 0.00061
F41 0.00117 -0.00043 0.00023
F42 0.00006 -0.00007 -0.00086
F43 0.00006 0.00004 -0.00039
F44 -0.00036 -0.00059 -0.00001
Ti1 -0.00066 -0.00247 0.00757
Ti2 -0.00032 -0.00299 -0.00561
Mn1 0.00066 -0.00053 0.00041
Mn2 0.00000 0.00093 -0.00269
Mn3 -0.00067 0.00208 0.00399
Fe1 0.00042 -0.00034 0.00074
Fe2 0.00009 -0.00077 0.00007
Zr1 -0.00043 -0.00046 -0.00068
Zr2 -0.01604 -0.00086 0.00093
Sn1 0.00034 0.00147 -0.00042
Sn2 0.00022 -0.00052 0.00078
Sn3 0.00982 -0.00170 -0.02186

F34 moved by -0.01500 -0.00001 -0.00001; energy -87831.588982
F1 -0.00006 -0.00029 -0.00003
F2 -0.00369 0.00478 0.00313
F3 -0.00041 -0.00001 0.00090
F4 0.00182 -0.00040 0.00018
F5 0.00115 0.00000 -0.00068
F6 0.00002 -0.00314 0.00013
F7 0.00001 0.00001 -0.00016
F8 0.00166 0.00302 -0.00150
F9 0.00000 -0.00048 -0.00108
F10 0.00009 0.00036 -0.00157
F11 -0.01343 -0.00001 -0.01022
F12 -0.00217 -0.00015 0.00014
F13 -0.00567 -0.00727 0.00581
F14 -0.00001 0.00030 0.00008
F15 -0.00176 -0.00025 -0.00031
F16 0.00001 -0.00046 0.00000
F17 -0.00106 0.00019 -0.00179
F18 -0.00064 0.00037 0.00131
F19 0.00136 -0.00206 -0.00068
F20 0.00017 0.00045 -0.00005
F21 0.00045 0.00019 0.00024
F22 -0.00001 -0.00021 -0.00026
F23 -0.00002 0.00021 0.00011
F24 -0.00586 -0.00895 -0.00669
F25 0.00015 0.00008 -0.00004
F26 -0.00209 0.00008 -0.00045
F27 -0.00365 -0.00101 0.00340
F28 -0.00001 0.00080 0.00006
F29 0.00000 -0.00022 -0.00021
F30 -0.00088 -0.00038 -0.00016
F31 -0.00030 0.00065 -0.00006
F32 -0.00052 0.00016 0.00000
F33 -0.01030 0.00502 0.00939
F34 0.04242 -0.00085 -0.01607
F35 -0.00348 0.00540 -0.00406
F36 0.00014 0.00032 -0.00008
F37 0.00227 -0.00012 -0.00040
F38 -0.00017 0.00016 -0.00040
F39 -0.00092 -0.00069 0.00129
F40 -0.00160 -0.00010 0.00011
F41 -0.00136 -0.00033 0.00026
F42 -0.00010 -0.00006 0.00153
F43 0.00036 0.00009 -0.00042
F44 -0.00045 0.00050 0.00000
Ti1 0.00084 0.00412 -0.00563
Ti2 -0.00038 0.00279 0.00757
Mn1 -0.00004 0.00136 0.00021
Mn2 0.00013 -0.00150 0.00438
Mn3 0.00037 -0.00092 -0.00351
Fe1 0.00040 -0.00026 -0.00025
Fe2 -0.00006 -0.00100 0.00060
Zr1 -0.00144 -0.00032 0.00057
Zr2 0.01575 0.00122 -0.00197
Sn1 0.00032 -0.00162 -0.00029
Sn2 0.00145 -0.00042 -0.00099
Sn3 -0.00886 0.00083 0.01856

F34 moved by 0.00641 0.01356 0.00000; energy -87831.589007
F1 -0.00009 0.00054 0.00017
F2 -0.00282 0.00129 0.00150
F3 -0.00015 0.00059 -0.00155
F4 -0.00114 0.00018 -0.00092
F5 -0.00035 -0.00062 -0.00021
F6 -0.00006 0.00366 0.00033
F7 -0.00003 0.00005 -0.00026
F8 -0.00254 0.00850 -0.00631
F9 -0.00003 0.00003 0.00154
F10 0.00010 0.00023 -0.00115
F11 0.00702 -0.00234 0.00530
F12 0.00093 -0.00065 -0.00058
F13 0.00947 0.00854 -0.00857
F14 0.00006 0.00005 -0.00014
F15 0.00227 -0.00018 0.00041
F16 0.00000 -0.00061 0.00055
F17 0.00070 -0.00219 0.00115
F18 0.00024 0.00032 0.00037
F19 0.00003 0.00682 0.00349
F20 0.00014 0.00019 0.00014
F21 0.00057 0.00014 0.00028
F22 0.00144 0.00091 -0.00043
F23 -0.00004 0.00123 0.00024
F24 0.01081 0.01116 0.00887
F25 0.00006 0.00044 -0.00011
F26 0.00170 0.00009 -0.00112
F27 0.00551 -0.00066 -0.00320
F28 -0.00013 0.00197 0.00011
F29 0.00006 0.00035 0.00051
F30 -0.00014 0.00140 -0.00010
F31 -0.00022 0.00077 -0.00003
F32 -0.00049 0.00017 -0.00009
F33 -0.00395 -0.00246 0.00123
F34 -0.01736 -0.03504 -0.00834
F35 -0.00362 0.00220 -0.00286
F36 -0.00009 0.00017 0.00027
F37 -0.00119 0.00053 0.00088
F38 -0.00008 0.00062 -0.00106
F39 0.00031 -0.00282 -0.00071
F40 -0.00019 -0.00033 0.00065
F41 0.00021 0.00036 0.00028
F42 -0.00002 -0.00019 0.00103
F43 0.00012 0.00005 -0.00025
F44 -0.00180 0.00048 -0.00004
Ti1 -0.00173 -0.00110 0.00988
Ti2 -0.00258 -0.00184 -0.00933
Mn1 0.00091 -0.00612 0.00016
Mn2 0.00073 0.00045 0.00322
Mn3 0.00055 0.00119 -0.00202
Fe1 0.00045 -0.00050 0.00141
Fe2 0.00003 -0.00108 0.00017
Zr1 -0.00063 0.00020 -0.00137
Zr2 -0.00664 0.00328 -0.00044
Sn1 -0.00016 -0.00735 0.00029
Sn2 0.00061 -0.00034 -0.00069
Sn3 0.00324 0.00726 0.00737

F34 moved by -0.00641 -0.01356 0.00000; energy -87831.589000
F1 -0.00007 -0.00092 -0.00012
F2 0.00301 -0.00142 -0.00209
F3 -0.00047 -0.00005 0.00125
F4 0.00107 -0.00057 0.00064
F5 0.00048 0.00082 -0.00057
F6 -0.00008 -0.00430 0.00006
F7 -0.00031 0.00000 -0.00011
F8 0.00279 -0.00805 0.00660
F9 -0.00006 -0.00048 -0.00190
F10 0.00013 0.00041 0.00008
F11 -0.00690 0.00240 -0.00476
F12 -0.00091 0.00042 0.00048
F13 -0.00893 -0.00849 0.00803
F14 0.00004 0.00033 -0.00007
F15 -0.00178 -0.00021 -0.00065
F16 0.00012 -0.00038 -0.00003
F17 -0.00081 0.00291 -0.00125
F18 0.00006 0.00071 -0.00007
F19 0.00035 -0.00754 -0.00339
F20 0.00009 0.00078 -0.00020
F21 0.00035 0.00024 0.00001
F22 -0.00174 -0.00072 -0.00012
F23 0.00004 -0.00112 -0.00015
F24 -0.01116 -0.01189 -0.00984
F25 0.00012 0.00005 0.00003
F26 -0.00164 0.00009 -0.00022
F27 -0.00479 0.00099 0.00331
F28 0.00017 -0.00222 0.00000
F29 0.00001 -0.00057 -0.00081
F30 -0.00048 -0.00143 -0.00004
F31 -0.00030 0.00029 -0.00013
F32 -0.00018 0.00008 0.00008
F33 0.00339 0.00262 -0.00108
F34 0.01716 0.03599 0.01153
F35 0.00372 -0.00198 0.00225
F36 0.00004 0.00048 -0.00021
F37 0.00169 -0.00074 -0.00135
F38 -0.00032 -0.00063 0.00074
F39 -0.00053 0.00178 0.00071
F40 -0.00114 0.00003 0.00005
F41 -0.00039 -0.00116 0.00022
F42 -0.00002 0.00007 -0.00036
F43 0.00031 0.00008 -0.00056
F44 0.00098 -0.00057 0.00004
Ti1 0.00192 0.00280 -0.00789
Ti2 0.00187 0.00160 0.01137
Mn1 -0.00027 0.00688 0.00044
Mn2 -0.00059 -0.00104 -0.00154
Mn3 -0.00085 -0.00003 0.00249
Fe1 0.00037 -0.00010 -0.00091
Fe2 0.00000 -0.00069 0.00049
Zr1 -0.00124 -0.00098 0.00128
Zr2 0.00635 -0.00298 -0.00055
Sn1 0.00082 0.00728 -0.00101
Sn2 0.00106 -0.00060 0.00050
Sn3 -0.00263 -0.00826 -0.01075

F34 moved by 0.00222 0.00244 0.01463; energy -87831.586412
F1 0.00010 -0.00010 -0.00237
F2 -0.00327 0.00307 -0.00087
F3 -0.00059 0.00001 0.00329
F4 -0.00091 -0.00191 0.00142
F5 0.00017 0.00027 0.00226
F6 -0.00009 0.00054 0.00046
F7 -0.00016 0.00002 0.00066
F8 0.00131 -0.01340 0.00180
F9 -0.00017 -0.00024 0.00401
F10 0.00008 0.00007 0.00256
F11 0.02080 -0.00041 0.00774
F12 0.00033 -0.00051 -0.00590
F13 -0.00137 -0.00155 -0.00293
F14 0.00007 0.00056 0.00101
F15 0.00181 0.00015 0.00022
F16 -0.00030 -0.00055 0.00193
F17 0.00347 0.00112 0.00355
F18 -0.00045 0.00056 0.00274
F19 0.00052 0.01071 0.00162
F20 0.00025 0.00069 0.00115
F21 0.00079 0.00022 0.00143
F22 -0.00002 0.00026 -0.00104
F23 -0.00018 0.00018 -0.00298
F24 0.00611 0.00653 0.00004
F25 0.00013 0.00006 0.00112
F26 -0.00045 -0.00025 -0.00049
F27 -0.00543 -0.00212 0.00164
F28 0.00001 0.00031 0.00038
F29 -0.00008 0.00009 0.00083
F30 -0.00059 -0.00051 -0.00081
F31 -0.00021 0.00021 0.00097
F32 -0.00033 0.00007 0.00086
F33 -0.01448 0.00421 0.00363
F34 0.01243 -0.02545 -0.39766
F35 0.00324 -0.00401 -0.00066
F36 0.00055 0.00127 0.00229
F37 0.00037 0.00230 0.00213
F38 -0.00035 -0.00033 0.00238
F39 -0.00258 -0.00212 0.00220
F40 -0.00036 -0.00040 0.00295
F41 -0.00063 0.00236 -0.00052
F42 -0.00014 -0.00004 0.00361
F43 0.00001 -0.00006 0.00080
F44 0.00007 0.00024 -0.00036
Ti1 0.00548 0.00646 -0.00163
Ti2 -0.00730 -0.00769 -0.00634
Mn1 0.00078 -0.00479 0.00491
Mn2 -0.00304 0.00357 -0.00340
Mn3 0.00339 -0.00275 -0.00405
Fe1 0.00038 -0.00027 -0.00483
Fe2 0.00014 -0.00071 -0.00428
Zr1 -0.00136 -0.00088 -0.00961
Zr2 -0.00049 0.00235 0.00451
Sn1 0.00176 0.00248 0.00503
Sn2 0.00082 -0.00062 -0.00761
Sn3 -0.02012 0.02070 0.38014

F34 moved by -0.00222 -0.00244 -0.01463; energy -87831.586556
F1 -0.00025 -0.00029 0.00239
F2 0.00343 -0.00320 0.00035
F3 -0.00003 0.00052 -0.00355
F4 0.00088 0.00155 -0.00172
F5 -0.00006 -0.00008 -0.00320
F6 -0.00006 -0.00119 -0.00006
F7 -0.00019 0.00003 -0.00103
F8 -0.00108 0.01362 -0.00165
F9 0.00007 -0.00021 -0.00432
F10 0.00014 0.00057 -0.00361
F11 -0.02002 0.00049 -0.00704
F12 -0.00030 0.00027 0.00574
F13 0.00142 0.00117 0.00271
F14 0.00002 -0.00017 -0.00121
F15 -0.00131 -0.00056 -0.00044
F16 0.00042 -0.00044 -0.00140
F17 -0.00371 -0.00045 -0.00378
F18 0.00074 0.00046 -0.00242
F19 -0.00011 -0.01122 -0.00158
F20 -0.00001 0.00028 -0.00120
F21 0.00013 0.00016 -0.00114
F22 -0.00027 -0.00006 0.00049
F23 0.00018 -0.00007 0.00305
F24 -0.00599 -0.00678 -0.00062
F25 0.00005 0.00042 -0.00121
F26 0.00048 0.00045 -0.00084
F27 0.00602 0.00236 -0.00154
F28 0.00004 -0.00056 -0.00027
F29 0.00015 -0.00031 -0.00114
F30 -0.00004 0.00047 0.00066
F31 -0.00031 0.00084 -0.00112
F32 -0.00034 0.00018 -0.00087
F33 0.01351 -0.00386 -0.00345
F34 -0.00987 0.02496 0.36749
F35 -0.00308 0.00422 0.00015
F36 -0.00060 -0.00061 -0.00222
F37 0.00009 -0.00259 -0.00265
F38 -0.00006 0.00033 -0.00269
F39 0.00244 0.00112 -0.00224
F40 -0.00097 0.00010 -0.00222
F41 0.00044 -0.00311 0.00100
F42 0.00010 -0.00009 -0.00291
F43 0.00041 0.00019 -0.00160
F44 -0.00088 -0.00033 0.00035
Ti1 -0.00537 -0.00487 0.00341
Ti2 0.00672 0.00763 0.00823
Mn1 -0.00014 0.00554 -0.00422
Mn2 0.00323 -0.00421 0.00505
Mn3 -0.00375 0.00395 0.00449
Fe1 0.00043 -0.00034 0.00529
Fe2 -0.00010 -0.00107 0.00493
Zr1 -0.00051 0.00011 0.00948
Zr2 0.00016 -0.00200 -0.00541
Sn1 -0.00109 -0.00260 -0.00569
Sn2 0.00085 -0.00032 0.00737
Sn3 0.01792 -0.02042 -0.35041

F35 moved by 0.01500 0.00001 0.00001; energy -87831.588966
F1 0.00597 0.00785 0.00697
F2 0.00004 -0.00023 -0.00048
F3 0.00080 0.00023 0.00022
F4 0.00904 -0.00052 -0.00956
F5 0.00008 0.00003 -0.00008
F6 0.00065 -0.00022 0.00019
F7 -0.00023 0.00002 -0.00007
F8 0.00014 -0.00112 -0.00002
F9 -0.00005 -0.00022 -0.00002
F10 -0.00571 0.00036 0.00231
F11 0.00133 0.00001 0.00047
F12 0.00204 0.00323 -0.00390
F13 0.00117 -0.00008 -0.00092
F14 0.00009 0.00018 -0.00007
F15 0.00010 -0.00003 -0.00013
F16 0.00013 -0.00052 0.00032
F17 -0.00169 0.00135 0.00013
F18 -0.00001 0.00041 -0.00010
F19 0.00019 -0.00078 0.00019
F20 0.00011 0.00054 0.00021
F21 0.00040 0.00021 0.00019
F22 0.00169 0.00014 -0.00033
F23 0.00467 -0.00558 -0.00355
F24 0.00009 -0.00023 -0.00061
F25 0.00011 0.00019 0.00002
F26 0.01363 0.00043 0.00940
F27 -0.00014 0.00018 0.00014
F28 -0.00196 -0.00103 0.00046
F29 0.00006 0.00009 0.00237
F30 -0.00039 0.00148 0.00008
F31 -0.00030 0.00048 0.00006
F32 -0.00040 0.00013 0.00010
F33 -0.00299 0.00007 0.00041
F34 0.00347 -0.00560 0.00376
F35 -0.04470 -0.00148 -0.02972
F36 -0.00010 0.00030 0.00005
F37 0.00041 -0.00026 -0.00024
F38 -0.00022 -0.00008 -0.00016
F39 0.00077 -0.00042 -0.00001
F40 -0.00056 0.00007 0.00027
F41 0.00004 -0.00001 -0.00035
F42 -0.00001 -0.00010 0.00048
F43 0.00024 0.00002 -0.00033
F44 -0.00213 -0.00010 -0.00028
Ti1 -0.01530 0.00081 0.00106
Ti2 -0.00028 -0.00053 0.00124
Mn1 0.00124 0.00005 -0.00364
Mn2 0.02752 -0.00035 0.02242
Mn3 -0.00005 0.00103 0.00040
Fe1 0.00025 -0.00025 0.00001
Fe2 0.00025 -0.00077 -0.00129
Zr1 -0.00094 -0.00036 -0.00051
Zr2 0.00017 -0.00132 0.00297
Sn1 0.00005 0.00158 0.00368
Sn2 0.00077 -0.00053 -0.00029
Sn3 0.00041 0.00121 -0.00395

F35 moved by -0.01500 -0.00001 -0.00001; energy -87831.588966
F1 -0.00600 -0.00799 -0.00682
F2 0.00013 0.00008 -0.00016
F3 -0.00142 0.00031 -0.00054
F4 -0.00877 0.00011 0.00897
F5 0.00006 0.00016 -0.00068
F6 -0.00079 -0.00035 0.00020
F7 -0.00013 0.00003 -0.00029
F8 0.00006 0.00157 0.00020
F9 -0.00005 -0.00023 -0.00028
F10 0.00593 0.00027 -0.00333
F11 -0.00110 0.00010 0.00008
F12 -0.00206 -0.00356 0.00382
F13 -0.00104 -0.00023 0.00058
F14 0.00001 0.00020 -0.00013
F15 0.00039 -0.00036 -0.00010
F16 -0.00001 -0.00048 0.00021
F17 0.00160 -0.00045 -0.00020
F18 0.00029 0.00061 0.00044
F19 0.00021 -0.00001 -0.00018
F20 0.00013 0.00044 -0.00025
F21 0.00053 0.00017 0.00012
F22 -0.00196 0.00006 -0.00022
F23 -0.00479 0.00588 0.00370
F24 0.00006 0.00002 -0.00018
F25 0.00008 0.00030 -0.00010
F26 -0.01410 -0.00026 -0.01113
F27 0.00087 0.00013 -0.00006
F28 0.00202 0.00054 -0.00030
F29 0.00001 -0.00031 -0.00258
F30 -0.00024 -0.00150 -0.00022
F31 -0.00022 0.00056 -0.00020
F32 -0.00025 0.00013 -0.00010
F33 0.00230 0.00015 -0.00025
F34 -0.00355 0.00584 -0.00356
F35 0.04440 0.00148 0.02665
F36 0.00004 0.00036 0.00003
F37 0.00009 0.00007 -0.00021
F38 -0.00018 0.00008 -0.00013
F39 -0.00099 -0.00066 0.00002
F40 -0.00077 -0.00038 0.00046
F41 -0.00023 -0.00076 0.00084
F42 -0.00003 -0.00004 0.00022
F43 0.00018 0.00011 -0.00046
F44 0.00127 0.00001 0.00027
Ti1 0.01548 0.00083 0.00087
Ti2 -0.00040 0.00022 0.00075
Mn1 -0.00058 0.00076 0.00428
Mn2 -0.02684 -0.00016 -0.01793
Mn3 -0.00027 0.00024 0.00012
Fe1 0.00056 -0.00036 0.00046
Fe2 -0.00019 -0.00100 0.00183
Zr1 -0.00093 -0.00044 0.00034
Zr2 -0.00045 0.00167 -0.00397
Sn1 0.00061 -0.00166 -0.00438
Sn2 0.00090 -0.00039 0.00002
Sn3 0.00011 -0.00190 0.00341

F35 moved by 0.00641 0.01356 0.00000; energy -87831.588946
F1 0.00953 0.00891 0.00912
F2 0.00002 0.00063 -0.00064
F3 0.00017 0.00024 0.00029
F4 0.00429 -0.00209 -0.00393
F5 0.00004 0.00003 -0.00029
F6 0.00024 0.00071 0.00013
F7 -0.00013 -0.00001 0.00002
F8 -0.00005 0.00133 0.00009
F9 -0.00011 0.00014 0.00071
F10 -0.00229 -0.00479 0.00239
F11 0.00039 -0.00002 -0.00005
F12 0.00361 0.00369 -0.00543
F13 0.00049 -0.00045 -0.00065
F14 0.00008 0.00012 -0.00007
F15 0.00153 0.00053 -0.00012
F16 0.00002 -0.00053 0.00035
F17 -0.00030 0.01116 0.00779
F18 0.00011 0.00025 -0.00036
F19 0.00015 -0.00209 0.00000
F20 0.00015 0.00016 0.00022
F21 0.00060 0.00022 0.00020
F22 0.00099 0.00024 -0.00006
F23 -0.00320 0.00148 0.00131
F24 -0.00001 0.00053 -0.00127
F25 0.00010 0.00044 0.00007
F26 0.00597 -0.00159 0.00412
F27 0.00022 0.00049 -0.00022
F28 -0.00179 0.00323 -0.01091
F29 0.00008 0.00017 0.00319
F30 -0.00030 0.00219 0.00011
F31 -0.00030 0.00054 -0.00004
F32 -0.00037 0.00012 0.00024
F33 -0.00111 0.00024 -0.00513
F34 -0.00327 0.00208 -0.00219
F35 -0.02052 -0.04284 -0.01882
F36 -0.00011 0.00046 0.00053
F37 -0.00097 0.00043 -0.00010
F38 -0.00022 -0.00002 0.00028
F39 0.00023 -0.00053 0.00009
F40 -0.00053 0.00023 0.00005
F41 -0.00004 -0.00159 0.00022
F42 0.00003 0.00028 0.00004
F43 0.00004 0.00015 -0.00038
F44 -0.00176 -0.00007 0.00023
Ti1 -0.00657 0.00182 0.00102
Ti2 -0.00018 -0.00786 0.00152
Mn1 0.00118 0.00054 -0.00475
Mn2 0.01170 0.02600 0.01883
Mn3 -0.00006 -0.00305 0.00078
Fe1 0.00031 -0.00032 -0.00040
Fe2 0.00025 -0.00061 -0.00150
Zr1 -0.00087 -0.00051 -0.00124
Zr2 -0.00087 -0.00084 0.00439
Sn1 0.00136 0.00014 -0.00186
Sn2 0.00078 -0.00073 0.00017
Sn3 0.00123 0.00060 0.00185

F35 moved by -0.00641 -0.01356 0.00000; energy -87831.588945
F1 -0.00928 -0.00896 -0.00883
F2 0.00015 -0.00077 0.00002
F3 -0.00079 0.00029 -0.00055
F4 -0.00437 0.00163 0.00364
F5 0.00009 0.00016 -0.00047
F6 -0.00039 -0.00137 0.00026
F7 -0.00022 0.00006 -0.00038
F8 0.00024 -0.00088 0.00008
F9 0.00001 -0.00059 -0.00104
F10 0.00251 0.00544 -0.00343
F11 -0.00017 0.00013 0.00060
F12 -0.00373 -0.00407 0.00542
F13 -0.00036 0.00014 0.00029
F14 0.00002 0.00027 -0.00013
F15 -0.00103 -0.00093 -0.00011
F16 0.00010 -0.00046 0.00018
F17 0.00024 -0.01075 -0.00815
F18 0.00018 0.00077 0.00070
F19 0.00024 0.00129 0.00000
F20 0.00009 0.00081 -0.00026
F21 0.00033 0.00016 0.00010
F22 -0.00124 -0.00004 -0.00049
F23 0.00317 -0.00139 -0.00124
F24 0.00016 -0.00074 0.00052
F25 0.00008 0.00004 -0.00015
F26 -0.00594 0.00184 -0.00551
F27 0.00051 -0.00017 0.00030
F28 0.00174 -0.00332 0.01076
F29 -0.00001 -0.00038 -0.00336
F30 -0.00032 -0.00220 -0.00026
F31 -0.00021 0.00050 -0.00011
F32 -0.00029 0.00013 -0.00024
F33 0.00043 -0.00001 0.00538
F34 0.00316 -0.00167 0.00233
F35 0.02014 0.04262 0.01552
F36 0.00006 0.00020 -0.00046
F37 0.00147 -0.00063 -0.00035
F38 -0.00018 0.00001 -0.00058
F39 -0.00045 -0.00048 -0.00008
F40 -0.00080 -0.00053 0.00068
F41 -0.00014 0.00082 0.00026
F42 -0.00007 -0.00041 0.00064
F43 0.00038 -0.00002 -0.00042
F44 0.00089 -0.00002 -0.00025
Ti1 0.00675 -0.00016 0.00092
Ti2 -0.00052 0.00772 0.00043
Mn1 -0.00047 0.00030 0.00541
Mn2 -0.01131 -0.02633 -0.01433
Mn3 -0.00025 0.00419 -0.00029
Fe1 0.00050 -0.00029 0.00084
Fe2 -0.00020 -0.00115 0.00203
Zr1 -0.00100 -0.00028 0.00109
Zr2 0.00057 0.00115 -0.00541
Sn1 -0.00069 -0.00022 0.00118
Sn2 0.00089 -0.00020 -0.00043
Sn3 -0.00071 -0.00130 -0.00234

F35 moved by 0.00222 0.00244 0.01463; energy -87831.586410
F1 0.00812 0.00824 0.00564
F2 0.00039 0.00035 -0.00423
F3 -0.00008 0.00028 0.00062
F4 -0.00560 -0.00039 0.00052
F5 0.00070 0.00007 0.00348
F6 -0.00006 0.00030 -0.00064
F7 -0.00194 0.00002 0.00111
F8 0.00018 0.00049 0.00047
F9 -0.00017 -0.00007 0.00055
F10 -0.00053 -0.00076 0.02032
F11 0.00007 -0.00009 0.00068
F12 -0.00153 -0.00200 -0.00027
F13 0.00065 -0.00013 -0.00506
F14 0.00013 0.00081 0.00076
F15 -0.00215 -0.00014 -0.00086
F16 -0.00047 -0.00054 0.00152
F17 -0.00022 0.01443 0.00231
F18 -0.00028 0.00051 0.00333
F19 0.00081 -0.00073 0.00072
F20 -0.00001 0.00233 0.00187
F21 0.00084 0.00018 0.00103
F22 0.00108 0.00039 0.00008
F23 -0.00460 0.00419 -0.00043
F24 -0.00034 0.00014 -0.00490
F25 0.00016 0.00002 0.00077
F26 0.00858 -0.00010 0.00220
F27 0.00024 -0.00112 0.00074
F28 0.00029 -0.01455 0.00051
F29 0.00018 0.00043 0.00743
F30 -0.00040 0.00143 0.00023
F31 -0.00040 -0.00170 0.00144
F32 0.00164 -0.00008 0.00183
F33 -0.00116 -0.00920 0.01884
F34 0.00319 -0.00430 -0.00034
F35 -0.03325 -0.01322 -0.38184
F36 0.00007 0.00172 0.00143
F37 0.00267 -0.00016 -0.00068
F38 -0.00030 0.00023 0.00337
F39 0.00001 0.00040 -0.00066
F40 -0.00091 -0.00038 0.00312
F41 -0.00088 -0.00049 0.00128
F42 0.00001 -0.00058 0.00110
F43 0.00016 -0.00025 0.00045
F44 -0.00110 0.00086 0.00148
Ti1 -0.00164 0.00061 0.00944
Ti2 0.00025 -0.00636 0.00806
Mn1 -0.00206 -0.00271 -0.00872
Mn2 0.02431 0.01437 0.34323
Mn3 -0.00046 0.00464 0.00632
Fe1 -0.00007 -0.00050 -0.00396
Fe2 0.00204 0.00057 -0.01445
Zr1 -0.00125 -0.00239 -0.00583
Zr2 0.00388 0.00361 -0.00643
Sn1 0.00485 -0.00461 -0.00659
Sn2 0.00083 0.00071 -0.00613
Sn3 -0.00449 0.00522 -0.00632

F35 moved by -0.00222 -0.00244 -0.01463; energy -87831.586248
F1 -0.00817 -0.00852 -0.00576
F2 -0.00023 -0.00050 0.00374
F3 -0.00055 0.00025 -0.00088
F4 0.00616 0.00001 -0.00057
F5 -0.00058 0.00012 -0.00439
F6 -0.00009 -0.00091 0.00107
F7 0.00169 0.00003 -0.00153
F8 0.00000 -0.00002 -0.00033
F9 0.00008 -0.00038 -0.00083
F10 0.00068 0.00138 -0.02367
F11 0.00016 0.00020 -0.00016
F12 0.00165 0.00186 0.00000
F13 -0.00054 -0.00019 0.00490
F14 -0.00004 -0.00045 -0.00099
F15 0.00267 -0.00026 0.00067
F16 0.00061 -0.00046 -0.00103
F17 0.00015 -0.01429 -0.00227
F18 0.00058 0.00051 -0.00313
F19 -0.00045 -0.00007 -0.00075
F20 0.00025 -0.00145 -0.00200
F21 0.00008 0.00020 -0.00076
F22 -0.00135 -0.00020 -0.00064
F23 0.00466 -0.00416 0.00040
F24 0.00050 -0.00035 0.00428
F25 0.00002 0.00048 -0.00088
F26 -0.00925 0.00030 -0.00338
F27 0.00049 0.00149 -0.00071
F28 -0.00023 0.01506 -0.00011
F29 -0.00012 -0.00066 -0.00790
F30 -0.00021 -0.00147 -0.00039
F31 -0.00011 0.00287 -0.00165
F32 -0.00241 0.00034 -0.00192
F33 0.00042 0.00921 -0.01810
F34 -0.00344 0.00479 0.00037
F35 0.03503 0.01364 0.41571
F36 -0.00011 -0.00113 -0.00140
F37 -0.00220 -0.00003 0.00026
F38 -0.00010 -0.00025 -0.00379
F39 -0.00024 -0.00151 0.00071
F40 -0.00041 0.00009 -0.00251
F41 0.00071 -0.00030 -0.00083
F42 -0.00005 0.00046 -0.00039
F43 0.00026 0.00039 -0.00127
F44 0.00027 -0.00094 -0.00148
Ti1 0.00187 0.00106 -0.00789
Ti2 -0.00096 0.00625 -0.00639
Mn1 0.00277 0.00360 0.00963
Mn2 -0.02581 -0.01516 -0.37537
Mn3 0.00016 -0.00357 -0.00608
Fe1 0.00090 -0.00010 0.00456
Fe2 -0.00213 -0.00246 0.01584
Zr1 -0.00061 0.00172 0.00585
Zr2 -0.00433 -0.00340 0.00583
Sn1 -0.00422 0.00459 0.00614
Sn2 0.00084 -0.00170 0.00608
Sn3 0.00522 -0.00605 0.00613

F36 moved by 0.01500 0.00001 0.00001; energy -87831.588615
F1 -0.00007 -0.00017 0.00043
F2 0.00021 -0.00019 0.00061
F3 0.00017 0.00152 -0.00100
F4 0.00024 0.00098 0.00092
F5 0.00116 -0.00037 0.00942
F6 -0.00035 0.00175 -0.00047
F7 -0.00093 0.00368 -0.00261
F8 -0.00001 0.00084 0.00044
F9 0.00913 0.02010 -0.01473
F10 0.00086 -0.00363 -0.00234
F11 -0.00075 0.00001 0.00043
F12 0.00015 -0.00017 0.00028
F13 0.00008 0.00010 0.00067
F14 0.00386 0.00234 -0.00254
F15 0.00158 -0.00041 -0.00065
F16 -0.00232 -0.00560 -0.01361
F17 0.00064 -0.00053 -0.00489
F18 0.00109 0.00027 -0.00018
F19 0.00006 -0.00104 0.00041
F20 0.00832 -0.01284 0.01797
F21 0.00719 0.00092 0.00093
F22 -0.00034 0.00015 -0.00020
F23 -0.00004 0.00008 0.00040
F24 -0.00023 0.00017 -0.00127
F25 0.00116 0.01218 -0.00061
F26 0.00104 0.00024 -0.00073
F27 0.00113 0.00027 0.00037
F28 0.00016 -0.00070 0.00013
F29 -0.00024 -0.00068 0.00069
F30 -0.00020 -0.00026 -0.00001
F31 0.00011 -0.00030 -0.00038
F32 0.00072 -0.00020 -0.00036
F33 0.00021 0.00001 0.00044
F34 -0.00024 0.00021 0.00069
F35 0.00000 0.00005 -0.00019
F36 -0.09120 -0.06803 -0.06544
F37 -0.00376 -0.00274 0.00350
F38 -0.00006 0.00042 -0.00041
F39 0.00106 0.00107 0.00138
F40 -0.00020 -0.00058 -0.00037
F41 0.00000 -0.00046 0.00028
F42 0.00415 -0.00257 0.00070
F43 -0.00416 -0.01027 -0.00705
F44 -0.00023 -0.00009 0.00013
Ti1 -0.00261 -0.00419 -0.00143
Ti2 0.00651 0.00061 0.00869
Mn1 0.00023 0.00094 -0.00097
Mn2 0.00183 0.00014 0.00130
Mn3 -0.00343 0.00320 -0.00458
Fe1 -0.00220 -0.00912 0.00336
Fe2 0.00465 0.00561 0.00237
Zr1 0.06879 0.06080 0.06735
Zr2 -0.00119 0.00052 -0.00035
Sn1 0.00022 -0.00054 -0.00095
Sn2 -0.01278 0.00700 0.00866
Sn3 0.00081 -0.00052 -0.00468

F36 moved by -0.01500 -0.00001 -0.00001; energy -87831.588614
F1 -0.00008 -0.00021 -0.00039
F2 -0.00004 0.00005 -0.00120
F3 -0.00079 -0.00097 0.00074
F4 -0.00031 -0.00138 -0.00119
F5 -0.00104 0.00058 -0.01015
F6 0.00021 -0.00237 0.00087
F7 0.00053 -0.00363 0.00223
F8 0.00020 -0.00038 -0.00026
F9 -0.00925 -0.02097 0.01453
F10 -0.00064 0.00433 0.00128
F11 0.00097 0.00010 0.00013
F12 -0.00013 -0.00006 -0.00040
F13 0.00005 -0.00041 -0.00101
F14 -0.00365 -0.00189 0.00226
F15 -0.00103 0.00001 0.00042
F16 0.00227 0.00460 0.01405
F17 -0.00074 0.00124 0.00486
F18 -0.00081 0.00075 0.00050
F19 0.00033 0.00028 -0.00040
F20 -0.00812 0.01394 -0.01840
F21 -0.00617 -0.00056 -0.00065
F22 0.00004 0.00004 -0.00035
F23 0.00003 0.00004 -0.00032
F24 0.00038 -0.00038 0.00051
F25 -0.00100 -0.01164 0.00054
F26 -0.00099 -0.00005 -0.00060
F27 -0.00040 0.00004 -0.00029
F28 -0.00011 0.00044 -0.00002
F29 0.00031 0.00046 -0.00099
F30 -0.00043 0.00021 -0.00013
F31 -0.00063 0.00134 0.00022
F32 -0.00137 0.00046 0.00035
F33 -0.00090 0.00020 -0.00022
F34 0.00009 0.00020 -0.00055
F35 0.00014 0.00017 -0.00042
F36 0.09137 0.07120 0.06807
F37 0.00417 0.00255 -0.00397
F38 -0.00035 -0.00043 0.00009
F39 -0.00126 -0.00208 -0.00134
F40 -0.00113 0.00028 0.00109
F41 -0.00019 -0.00031 0.00021
F42 -0.00405 0.00235 0.00000
F43 0.00444 0.01034 0.00625
F44 -0.00058 0.00000 -0.00014
Ti1 0.00277 0.00579 0.00330
Ti2 -0.00723 -0.00089 -0.00665
Mn1 0.00039 -0.00015 0.00160
Mn2 -0.00168 -0.00068 0.00044
Mn3 0.00311 -0.00200 0.00497
Fe1 0.00301 0.00841 -0.00285
Fe2 -0.00464 -0.00731 -0.00177
Zr1 -0.07057 -0.06397 -0.06997
Zr2 0.00092 -0.00017 -0.00064
Sn1 0.00046 0.00045 0.00025
Sn2 0.01438 -0.00778 -0.00870
Sn3 -0.00030 -0.00020 0.00414

F36 moved by 0.00641 0.01356 0.00000; energy -87831.587803
F1 -0.00008 -0.00013 0.00035
F2 0.00014 -0.00020 0.00031
F3 0.00057 0.00199 -0.00147
F4 0.00216 0.00206 0.00236
F5 0.00158 -0.00046 0.01725
F6 -0.00020 0.00268 -0.00073
F7 0.00352 0.00892 -0.00641
F8 -0.00001 0.00153 0.00067
F9 0.02097 0.02545 -0.02310
F10 -0.00541 0.00742 -0.00013
F11 -0.00104 0.00001 0.00104
F12 0.00007 -0.00022 0.00125
F13 0.00014 0.00011 0.00129
F14 0.00308 -0.00078 -0.00262
F15 0.00189 -0.00088 -0.00117
F16 -0.00630 -0.00740 -0.00177
F17 -0.00175 -0.00493 0.00171
F18 0.00057 -0.00006 0.00082
F19 0.00013 -0.00186 0.00043
F20 -0.00391 -0.01297 -0.00327
F21 0.01266 -0.00024 0.00014
F22 -0.00007 0.00019 -0.00023
F23 -0.00007 0.00023 0.00058
F24 -0.00005 0.00004 -0.00153
F25 0.00142 0.01551 -0.00030
F26 0.00042 0.00049 -0.00042
F27 0.00142 0.00043 0.00073
F28 -0.00008 0.00173 0.00020
F29 -0.00024 -0.00014 -0.00105
F30 -0.00023 0.00035 0.00011
F31 -0.00085 0.00445 -0.00048
F32 -0.00112 0.00111 -0.00074
F33 0.00025 -0.00034 0.00090
F34 -0.00014 0.00005 0.00123
F35 0.00001 0.00023 0.00105
F36 -0.09901 -0.17261 -0.10916
F37 -0.00297 -0.00067 -0.00212
F38 0.00007 0.00045 -0.00090
F39 0.00123 -0.00031 0.00137
F40 -0.00107 -0.00016 0.00129
F41 -0.00002 -0.00095 0.00053
F42 0.00162 -0.00194 -0.00210
F43 -0.01494 0.01071 0.00490
F44 -0.00048 -0.00004 0.00008
Ti1 -0.00468 -0.00493 -0.00277
Ti2 0.00396 0.00809 0.01216
Mn1 0.00022 0.00077 -0.00004
Mn2 0.00318 -0.00396 -0.00578
Mn3 -0.00218 0.00295 -0.00148
Fe1 -0.00547 -0.01127 0.00463
Fe2 0.00798 -0.00781 0.01022
Zr1 0.08499 0.12952 0.11031
Zr2 -0.00057 0.00061 -0.00341
Sn1 0.00027 -0.00085 -0.00119
Sn2 -0.00186 0.00779 0.00442
Sn3 0.00024 0.00022 -0.00799

F36 moved by -0.00641 -0.01356 0.00000; energy -87831.587749
F1 -0.00007 -0.00025 -0.00032
F2 0.00002 0.00005 -0.00093
F3 -0.00117 -0.00146 0.00122
F4 -0.00220 -0.00243 -0.00257
F5 -0.00147 0.00066 -0.01841
F6 0.00007 -0.00329 0.00113
F7 -0.00378 -0.00861 0.00583
F8 0.00021 -0.00110 -0.00051
F9 -0.02193 -0.02687 0.02338
F10 0.00549 -0.00670 -0.00089
F11 0.00129 0.00010 -0.00050
F12 -0.00004 -0.00002 -0.00139
F13 0.00000 -0.00042 -0.00163
F14 -0.00294 0.00113 0.00239
F15 -0.00135 0.00049 0.00096
F16 0.00635 0.00650 0.00255
F17 0.00171 0.00560 -0.00193
F18 -0.00029 0.00109 -0.00049
F19 0.00026 0.00112 -0.00043
F20 0.00430 0.01383 0.00348
F21 -0.01182 0.00063 0.00019
F22 -0.00022 0.00000 -0.00033
F23 0.00006 -0.00011 -0.00051
F24 0.00021 -0.00025 0.00076
F25 -0.00123 -0.01503 0.00024
F26 -0.00035 -0.00031 -0.00091
F27 -0.00072 -0.00012 -0.00066
F28 0.00012 -0.00194 -0.00010
F29 0.00030 -0.00010 0.00075
F30 -0.00040 -0.00040 -0.00026
F31 0.00032 -0.00338 0.00033
F32 0.00047 -0.00086 0.00073
F33 -0.00095 0.00055 -0.00068
F34 -0.00001 0.00035 -0.00110
F35 0.00012 -0.00001 -0.00166
F36 0.10459 0.18058 0.11772
F37 0.00347 0.00053 0.00161
F38 -0.00047 -0.00046 0.00057
F39 -0.00144 -0.00075 -0.00134
F40 -0.00027 -0.00013 -0.00056
F41 -0.00017 0.00019 -0.00004
F42 -0.00170 0.00182 0.00279
F43 0.01559 -0.01069 -0.00576
F44 -0.00033 -0.00005 -0.00009
Ti1 0.00479 0.00658 0.00463
Ti2 -0.00487 -0.00852 -0.01008
Mn1 0.00041 0.00000 0.00068
Mn2 -0.00300 0.00342 0.00745
Mn3 0.00194 -0.00179 0.00200
Fe1 0.00617 0.01066 -0.00413
Fe2 -0.00782 0.00609 -0.00951
Zr1 -0.09197 -0.13677 -0.11954
Zr2 0.00031 -0.00025 0.00243
Sn1 0.00040 0.00078 0.00052
Sn2 0.00372 -0.00876 -0.00472
Sn3 0.00027 -0.00094 0.00757

F36 moved by 0.00222 0.00244 0.01463; energy -87831.587600
F1 -0.00014 -0.00013 0.00173
F2 0.00037 -0.00022 0.00095
F3 0.00046 0.00144 -0.00528
F4 0.00261 0.00220 0.00176
F5 0.00148 0.00010 0.01274
F6 -0.00025 -0.00114 -0.00011
F7 0.00009 0.00045 -0.00236
F8 0.00009 0.00119 0.00128
F9 -0.00304 -0.00510 -0.01852
F10 -0.00284 0.00506 -0.00564
F11 -0.00043 0.00019 0.00189
F12 -0.00011 -0.00005 0.00330
F13 0.00009 -0.00007 0.00195
F14 0.00087 -0.00093 -0.00269
F15 -0.00180 -0.00102 -0.00049
F16 -0.01710 0.00419 0.02005
F17 -0.00803 -0.00146 0.01235
F18 -0.00017 0.00050 0.00238
F19 0.00022 -0.00169 0.00105
F20 0.01580 -0.01880 0.01589
F21 0.01313 -0.00019 -0.00121
F22 -0.00032 0.00001 0.00034
F23 0.00008 -0.00004 0.00169
F24 -0.00011 -0.00041 0.00247
F25 0.00103 0.02001 -0.00070
F26 -0.00013 0.00062 -0.00076
F27 0.00099 0.00043 0.00135
F28 0.00015 -0.00046 -0.00017
F29 -0.00014 -0.00050 0.00183
F30 -0.00026 0.00014 0.00056
F31 -0.00057 0.00231 -0.00106
F32 -0.00051 0.00024 -0.00099
F33 -0.00013 -0.00013 0.00146
F34 0.00001 0.00038 0.00253
F35 0.00006 0.00066 0.00127
F36 -0.08644 -0.12344 -0.19697
F37 0.00021 -0.00746 0.00835
F38 -0.00018 0.00029 0.00095
F39 0.00152 0.00119 0.00121
F40 -0.00170 0.00070 0.00252
F41 -0.00013 -0.00110 0.00125
F42 0.00212 -0.00167 -0.00542
F43 -0.01097 0.00788 -0.00312
F44 -0.00047 -0.00012 0.00057
Ti1 -0.00475 -0.00356 -0.00089
Ti2 0.01067 0.01367 -0.00405
Mn1 0.00033 0.00121 -0.00427
Mn2 0.00348 -0.00697 -0.00284
Mn3 -0.00514 0.00348 -0.00102
Fe1 -0.00140 -0.00839 0.00684
Fe2 0.00358 0.00313 0.01089
Zr1 0.08406 0.11304 0.15057
Zr2 0.00039 -0.00016 -0.00896
Sn1 0.00025 0.00008 -0.00522
Sn2 0.00343 0.00116 0.00983
Sn3 -0.00034 -0.00079 -0.01113

F36 moved by -0.00222 -0.00244 -0.01463; energy -87831.587544
F1 -0.00001 -0.00026 -0.00169
F2 -0.00020 0.00007 -0.00156
F3 -0.00107 -0.00091 0.00500
F4 -0.00264 -0.00256 -0.00200
F5 -0.00134 0.00011 -0.01357
F6 0.00010 0.00051 0.00049
F7 -0.00049 -0.00049 0.00204
F8 0.00011 -0.00076 -0.00111
F9 0.00313 0.00491 0.01809
F10 0.00308 -0.00447 0.00448
F11 0.00067 -0.00008 -0.00134
F12 0.00014 -0.00019 -0.00342
F13 0.00004 -0.00024 -0.00230
F14 -0.00082 0.00131 0.00251
F15 0.00231 0.00061 0.00025
F16 0.01769 -0.00531 -0.02015
F17 0.00762 0.00217 -0.01207
F18 0.00046 0.00053 -0.00204
F19 0.00017 0.00095 -0.00104
F20 -0.01603 0.02017 -0.01631
F21 -0.01239 0.00060 0.00153
F22 0.00002 0.00018 -0.00089
F23 -0.00009 0.00015 -0.00160
F24 0.00026 0.00019 -0.00322
F25 -0.00085 -0.01996 0.00061
F26 0.00018 -0.00043 -0.00058
F27 -0.00028 -0.00012 -0.00127
F28 -0.00010 0.00020 0.00027
F29 0.00022 0.00027 -0.00211
F30 -0.00037 -0.00020 -0.00070
F31 0.00005 -0.00129 0.00091
F32 -0.00014 0.00001 0.00099
F33 -0.00056 0.00034 -0.00124
F34 -0.00016 0.00003 -0.00238
F35 0.00008 -0.00043 -0.00189
F36 0.09322 0.13342 0.20534
F37 0.00032 0.00703 -0.00859
F38 -0.00023 -0.00030 -0.00125
F39 -0.00171 -0.00221 -0.00119
F40 0.00036 -0.00101 -0.00178
F41 -0.00005 0.00033 -0.00076
F42 -0.00217 0.00155 0.00607
F43 0.01148 -0.00769 0.00248
F44 -0.00034 0.00003 -0.00058
Ti1 0.00486 0.00516 0.00282
Ti2 -0.01124 -0.01372 0.00611
Mn1 0.00029 -0.00043 0.00487
Mn2 -0.00329 0.00633 0.00462
Mn3 0.00478 -0.00229 0.00154
Fe1 0.00228 0.00796 -0.00641
Fe2 -0.00367 -0.00473 -0.01037
Zr1 -0.09276 -0.12333 -0.15855
Zr2 -0.00066 0.00051 0.00795
Sn1 0.00042 -0.00015 0.00451
Sn2 -0.00153 -0.00218 -0.01021
Sn3 0.00085 0.00007 0.01064

F37 moved by 0.01500 0.00001 0.00001; energy -87831.587023
F1 0.00070 0.00020 -0.00067
F2 0.01037 0.00082 0.00788
F3 -0.00045 0.00207 -0.00083
F4 0.00345 0.00040 -0.00016
F5 0.00004 0.00016 0.00030
F6 0.00625 0.03444 -0.00057
F7 -0.00004 0.00001 -0.00038
F8 -0.00081 0.00069 0.00044
F9 0.01196 0.00143 0.02929
F10 0.00008 -0.00170 -0.00227
F11 0.00034 0.00023 0.00052
F12 0.00168 -0.00115 -0.00187
F13 -0.00015 0.00179 0.00148
F14 0.00018 0.00153 -0.00101
F15 0.04786 0.00155 0.00605
F16 -0.00143 -0.00034 0.00018
F17 0.00898 -0.03189 0.00219
F18 0.00032 0.00025 -0.00034
F19 0.00021 -0.00020 0.00002
F20 0.00028 -0.00087 -0.00004
F21 0.00442 0.00001 0.00102
F22 -0.00024 0.00087 -0.00107
F23 -0.00194 0.00010 0.00155
F24 0.00335 0.00077 -0.02594
F25 -0.00033 0.00197 0.00084
F26 -0.00268 -0.00019 -0.00043
F27 0.00034 -0.00054 -0.00087
F28 0.01225 -0.04359 -0.00378
F29 0.00012 -0.00021 -0.00086
F30 0.00059 0.00015 -0.00024
F31 0.00007 -0.00027 -0.00104
F32 -0.00052 0.00007 -0.00029
F33 -0.00052 -0.00036 0.00024
F34 -0.00211 -0.00045 0.00059
F35 0.00023 -0.00130 0.00248
F36 -0.00392 -0.00139 0.00101
F37 -0.30192 0.00489 0.02468
F38 -0.00033 0.00009 -0.00046
F39 0.00608 0.03936 -0.00054
F40 -0.00045 -0.00002 -0.00050
F41 -0.00012 -0.00103 0.00042
F42 0.00758 0.00095 -0.01113
F43 -0.00283 0.00063 -0.00210
F44 0.00022 -0.00012 0.00019
Ti1 0.00082 -0.03273 -0.00309
Ti2 0.14348 -0.00734 -0.03633
Mn1 -0.00205 -0.00050 0.00191
Mn2 -0.00025 0.02439 -0.00331
Mn3 0.04023 0.00368 0.01545
Fe1 0.00094 -0.00253 0.00124
Fe2 -0.00021 0.00087 0.00243
Zr1 0.00655 0.00345 -0.01194
Zr2 -0.00270 0.00163 0.00237
Sn1 0.00362 -0.00063 -0.00135
Sn2 -0.00072 -0.00080 0.00880
Sn3 0.00307 0.00067 -0.00029

F37 moved by -0.01500 -0.00001 -0.00001; energy -87831.586952
F1 -0.00084 -0.00059 0.00071
F2 -0.01033 -0.00091 -0.00796
F3 -0.00015 -0.00150 0.00049
F4 -0.00335 -0.00082 -0.00014
F5 0.00011 0.00004 -0.00103
F6 -0.00629 -0.03511 0.00095
F7 -0.00030 0.00003 0.00001
F8 0.00099 -0.00024 -0.00026
F9 -0.01216 -0.00197 -0.03007
F10 0.00014 0.00232 0.00107
F11 -0.00015 -0.00012 0.00004
F12 -0.00165 0.00092 0.00181
F13 0.00028 -0.00208 -0.00177
F14 -0.00009 -0.00112 0.00079
F15 -0.04914 -0.00196 -0.00649
F16 0.00152 -0.00066 0.00038
F17 -0.00901 0.03307 -0.00234
F18 -0.00004 0.00077 0.00068
F19 0.00019 -0.00060 -0.00001
F20 -0.00002 0.00177 0.00001
F21 -0.00341 0.00038 -0.00072
F22 -0.00002 -0.00068 0.00052
F23 0.00191 0.00005 -0.00157
F24 -0.00298 -0.00100 0.02570
F25 0.00053 -0.00143 -0.00092
F26 0.00257 0.00040 -0.00092
F27 0.00040 0.00086 0.00095
F28 -0.01214 0.04194 0.00371
F29 -0.00005 -0.00002 0.00061
F30 -0.00120 -0.00019 0.00011
F31 -0.00060 0.00132 0.00087
F32 -0.00016 0.00019 0.00028
F33 -0.00015 0.00056 -0.00001
F34 0.00196 0.00082 -0.00054
F35 -0.00009 0.00155 -0.00294
F36 0.00401 0.00199 -0.00063
F37 0.31511 -0.00568 -0.03013
F38 -0.00008 -0.00010 0.00016
F39 -0.00632 -0.03931 0.00045
F40 -0.00090 -0.00028 0.00125
F41 -0.00006 0.00029 0.00007
F42 -0.00758 -0.00103 0.01135
F43 0.00317 -0.00051 0.00139
F44 -0.00107 0.00003 -0.00019
Ti1 -0.00066 0.03395 0.00502
Ti2 -0.16399 0.00765 0.04285
Mn1 0.00266 0.00132 -0.00134
Mn2 0.00039 -0.02474 0.00490
Mn3 -0.03185 -0.00228 -0.01413
Fe1 -0.00012 0.00188 -0.00076
Fe2 0.00024 -0.00260 -0.00175
Zr1 -0.00867 -0.00432 0.01142
Zr2 0.00242 -0.00131 -0.00348
Sn1 -0.00293 0.00055 0.00068
Sn2 0.00252 -0.00012 -0.00898
Sn3 -0.00256 -0.00137 -0.00022

F37 moved by 0.00641 0.01356 0.00000; energy -87831.588699
F1 0.00026 -0.00005 -0.00050
F2 0.00452 -0.00154 0.00317
F3 -0.00021 0.00169 -0.00005
F4 0.00185 0.00145 0.00003
F5 0.00006 0.00010 -0.00016
F6 0.01314 0.02572 -0.00193
F7 -0.00001 0.00018 -0.00030
F8 -0.00022 -0.00046 0.00019
F9 0.00829 -0.00249 0.01547
F10 -0.00001 0.00002 -0.00122
F11 0.00064 0.00013 0.00056
F12 0.00066 -0.00053 -0.00045
F13 0.00008 0.00145 0.00037
F14 0.00016 0.00095 -0.00056
F15 0.01888 0.00230 0.00245
F16 -0.00034 -0.00070 0.00010
F17 -0.00851 -0.00610 0.00144
F18 0.00020 0.00043 0.00001
F19 0.00023 0.00019 0.00007
F20 -0.00006 0.00025 -0.00034
F21 0.00214 0.00002 0.00068
F22 0.00014 0.00038 -0.00070
F23 -0.00102 0.00061 -0.00159
F24 0.00157 -0.00223 -0.01102
F25 -0.00006 0.00064 0.00048
F26 -0.00094 0.00120 -0.00056
F27 0.00018 -0.00026 -0.00022
F28 -0.00032 -0.01331 -0.00151
F29 0.00005 -0.00014 -0.00062
F30 0.00006 -0.00014 -0.00015
F31 -0.00015 0.00021 -0.00036
F32 -0.00049 0.00021 -0.00007
F33 -0.00081 0.00011 0.00032
F34 -0.00093 0.00056 0.00248
F35 -0.00001 0.00010 0.00072
F36 -0.00413 0.00013 -0.00607
F37 -0.12602 -0.02906 0.01320
F38 -0.00025 0.00003 -0.00036
F39 0.00660 0.02506 0.00013
F40 -0.00060 -0.00018 0.00017
F41 -0.00007 0.00006 0.00009
F42 0.00369 -0.00055 -0.00491
F43 -0.00103 -0.00035 -0.00030
F44 -0.00044 -0.00006 -0.00006
Ti1 -0.00100 -0.02560 -0.00148
Ti2 0.05982 0.00781 -0.01442
Mn1 -0.00064 -0.00008 0.00135
Mn2 0.00081 0.00358 -0.00048
Mn3 0.01784 0.00502 0.00702
Fe1 0.00038 -0.00179 0.00027
Fe2 0.00013 -0.00093 0.00120
Zr1 0.00351 0.00499 -0.00452
Zr2 -0.00103 0.00064 0.00025
Sn1 0.00170 0.00002 0.00089
Sn2 0.00027 0.00018 0.00363
Sn3 0.00140 0.00013 -0.00186

F37 moved by -0.00641 -0.01356 0.00000; energy -87831.588699
F1 -0.00040 -0.00033 0.00054
F2 -0.00439 0.00135 -0.00366
F3 -0.00041 -0.00115 -0.00026
F4 -0.00197 -0.00186 -0.00031
F5 0.00008 0.00010 -0.00061
F6 -0.01382 -0.02688 0.00244
F7 -0.00034 -0.00014 -0.00007
F8 0.00041 0.00090 -0.00002
F9 -0.00845 0.00213 -0.01587
F10 0.00023 0.00062 0.00015
F11 -0.00041 -0.00002 -0.00001
F12 -0.00063 0.00029 0.00033
F13 0.00005 -0.00176 -0.00069
F14 -0.00006 -0.00056 0.00035
F15 -0.01826 -0.00283 -0.00267
F16 0.00045 -0.00029 0.00044
F17 0.00843 0.00670 -0.00155
F18 0.00008 0.00060 0.00032
F19 0.00016 -0.00095 -0.00005
F20 0.00030 0.00071 0.00029
F21 -0.00120 0.00036 -0.00038
F22 -0.00043 -0.00018 0.00015
F23 0.00101 -0.00049 0.00168
F24 -0.00134 0.00206 0.01026
F25 0.00024 -0.00014 -0.00056
F26 0.00106 -0.00100 -0.00079
F27 0.00055 0.00057 0.00029
F28 0.00038 0.01308 0.00161
F29 0.00001 -0.00009 0.00032
F30 -0.00068 0.00009 0.00000
F31 -0.00036 0.00084 0.00020
F32 -0.00018 0.00005 0.00006
F33 0.00012 0.00010 -0.00010
F34 0.00077 -0.00015 -0.00231
F35 0.00015 0.00012 -0.00132
F36 0.00404 0.00052 0.00611
F37 0.12774 0.02827 -0.01405
F38 -0.00016 -0.00004 0.00004
F39 -0.00656 -0.02568 -0.00011
F40 -0.00074 -0.00013 0.00055
F41 -0.00011 -0.00082 0.00040
F42 -0.00371 0.00040 0.00550
F43 0.00144 0.00048 -0.00049
F44 -0.00038 -0.00003 0.00005
Ti1 0.00113 0.02719 0.00340
Ti2 -0.06226 -0.00677 0.01675
Mn1 0.00126 0.00085 -0.00072
Mn2 -0.00065 -0.00414 0.00217
Mn3 -0.01742 -0.00423 -0.00652
Fe1 0.00044 0.00117 0.00022
Fe2 -0.00009 -0.00084 -0.00055
Zr1 -0.00540 -0.00576 0.00431
Zr2 0.00074 -0.00028 -0.00124
Sn1 -0.00102 -0.00011 -0.00157
Sn2 0.00142 -0.00110 -0.00384
Sn3 -0.00087 -0.00083 0.00134

F37 moved by 0.00222 0.00244 0.01463; energy -87831.588924
F1 -0.00004 -0.00028 0.00053
F2 0.01101 -0.00022 0.00305
F3 -0.00015 0.00088 -0.00158
F4 0.00050 -0.00001 -0.00061
F5 0.00036 0.00024 0.00197
F6 0.00155 0.00290 -0.00280
F7 -0.00016 -0.00010 0.00001
F8 0.00012 0.00022 0.00074
F9 0.01595 0.00020 0.00941
F10 0.00015 0.00005 -0.00202
F11 0.00054 0.00011 0.00088
F12 0.00004 0.00010 0.00080
F13 0.00008 0.00020 -0.00067
F14 -0.00006 -0.00017 0.00002
F15 -0.00443 0.00026 0.00079
F16 -0.00077 -0.00085 0.00135
F17 -0.00133 0.00011 -0.00294
F18 0.00012 0.00054 0.00147
F19 0.00023 -0.00031 0.00034
F20 0.00063 -0.00095 0.00076
F21 0.00203 0.00009 0.00113
F22 -0.00045 0.00003 0.00002
F23 0.00004 -0.00103 0.00204
F24 -0.01210 -0.00037 0.00180
F25 0.00025 0.00177 0.00060
F26 -0.00046 0.00034 -0.00102
F27 0.00017 0.00020 0.00060
F28 -0.00043 -0.00640 -0.00250
F29 0.00004 -0.00007 0.00125
F30 -0.00028 -0.00005 0.00029
F31 -0.00037 0.00116 0.00014
F32 -0.00043 0.00025 0.00018
F33 -0.00076 0.00023 0.00057
F34 -0.00020 0.00136 0.00274
F35 0.00006 0.00015 -0.00042
F36 0.00256 -0.00348 0.00744
F37 -0.01844 -0.00277 -0.04782
F38 -0.00023 0.00002 0.00115
F39 0.00105 0.00751 -0.00143
F40 -0.00092 -0.00010 0.00180
F41 -0.00015 -0.00080 0.00072
F42 -0.00393 -0.00036 -0.00119
F43 -0.00105 -0.00008 0.00210
F44 -0.00023 -0.00010 0.00032
Ti1 -0.00016 -0.00474 0.00346
Ti2 -0.01063 0.00236 0.02232
Mn1 0.00033 0.00064 -0.00158
Mn2 0.00026 0.00090 0.00261
Mn3 0.01947 0.00226 0.01694
Fe1 0.00048 -0.00117 -0.00037
Fe2 -0.00005 -0.00037 -0.00025
Zr1 -0.00316 -0.00002 -0.01039
Zr2 -0.00005 -0.00003 -0.00384
Sn1 0.00050 0.00082 -0.00366
Sn2 0.00251 0.00001 -0.00282
Sn3 0.00038 -0.00112 -0.00448

F37 moved by -0.00222 -0.00244 -0.01463; energy -87831.588926
F1 -0.00011 -0.00011 -0.00050
F2 -0.01044 0.00005 -0.00342
F3 -0.00047 -0.00035 0.00134
F4 -0.00057 -0.00039 0.00035
F5 -0.00023 -0.00004 -0.00277
F6 -0.00163 -0.00343 0.00320
F7 -0.00018 0.00015 -0.00038
F8 0.00008 0.00023 -0.00058
F9 -0.01658 -0.00070 -0.00997
F10 0.00008 0.00059 0.00098
F11 -0.00031 0.00000 -0.00033
F12 -0.00001 -0.00034 -0.00094
F13 0.00005 -0.00051 0.00031
F14 0.00016 0.00057 -0.00023
F15 0.00536 -0.00065 -0.00098
F16 0.00090 -0.00014 -0.00083
F17 0.00131 0.00045 0.00285
F18 0.00017 0.00048 -0.00116
F19 0.00016 -0.00044 -0.00034
F20 -0.00040 0.00193 -0.00083
F21 -0.00111 0.00029 -0.00084
F22 0.00016 0.00017 -0.00057
F23 -0.00004 0.00111 -0.00193
F24 0.01193 0.00013 -0.00241
F25 -0.00007 -0.00130 -0.00069
F26 0.00051 -0.00015 -0.00032
F27 0.00056 0.00011 -0.00052
F28 0.00046 0.00628 0.00262
F29 0.00003 -0.00016 -0.00156
F30 -0.00034 -0.00001 -0.00044
F31 -0.00014 -0.00012 -0.00030
F32 -0.00024 0.00000 -0.00019
F33 0.00007 -0.00002 -0.00035
F34 0.00005 -0.00092 -0.00255
F35 0.00008 0.00007 -0.00020
F36 -0.00269 0.00430 -0.00756
F37 0.01774 0.00263 0.04833
F38 -0.00018 -0.00003 -0.00147
F39 -0.00127 -0.00860 0.00144
F40 -0.00041 -0.00021 -0.00110
F41 -0.00004 0.00004 -0.00023
F42 0.00396 0.00025 0.00182
F43 0.00148 0.00021 -0.00299
F44 -0.00057 0.00001 -0.00033
Ti1 0.00034 0.00637 -0.00156
Ti2 0.01165 -0.00266 -0.02105
Mn1 0.00029 0.00014 0.00223
Mn2 -0.00012 -0.00147 -0.00092
Mn3 -0.02038 -0.00119 -0.01671
Fe1 0.00033 0.00057 0.00082
Fe2 0.00009 -0.00141 0.00089
Zr1 0.00133 -0.00076 0.01032
Zr2 -0.00023 0.00038 0.00289
Sn1 0.00018 -0.00090 0.00298
Sn2 -0.00087 -0.00095 0.00262
Sn3 0.00014 0.00040 0.00398

F38 moved by 0.01500 0.00001 0.00001; energy -87831.588983
F1 0.00089 -0.00002 0.00003
F2 0.00010 -0.00006 -0.00047
F3 -0.00048 0.00027 0.00004
F4 -0.00002 -0.00020 -0.00021
F5 0.00007 0.00012 -0.00015
F6 -0.00011 -0.00027 0.00021
F7 0.00723 -0.00016 -0.00915
F8 -0.00283 0.00400 -0.00221
F9 -0.00002 -0.00021 -0.00022
F10 0.00074 0.00024 -0.00035
F11 0.00032 0.00027 0.00034
F12 0.00001 -0.00002 -0.00010
F13 0.00006 -0.00011 0.00000
F14 -0.00115 -0.00071 0.00062
F15 0.00039 -0.00021 -0.00011
F16 -0.00007 0.00038 -0.00027
F17 -0.00003 0.00023 -0.00005
F18 -0.00027 -0.00103 0.00023
F19 0.00090 -0.00030 0.00013
F20 0.00088 0.00022 0.00003
F21 0.00072 0.00006 0.00021
F22 0.01256 -0.00050 0.00846
F23 -0.00076 -0.00005 0.00010
F24 0.00004 -0.00023 -0.00003
F25 -0.00183 -0.00024 -0.00050
F26 -0.00009 0.00009 -0.00063
F27 0.00026 -0.00064 0.00044
F28 0.00005 -0.00011 0.00004
F29 0.00196 -0.00005 0.00010
F30 0.00035 0.00016 -0.00012
F31 0.00033 0.00028 -0.00010
F32 0.00988 0.00174 0.00894
F33 -0.00031 -0.00050 0.00007
F34 -0.00010 0.00035 -0.00010
F35 0.00005 0.00010 -0.00040
F36 0.00012 0.00056 0.00000
F37 0.00011 -0.00009 -0.00023
F38 -0.04201 -0.00300 0.01310
F39 -0.00013 -0.00044 0.00001
F40 -0.00053 -0.00011 0.00038
F41 -0.00331 0.00180 0.00216
F42 -0.00002 -0.00012 0.00032
F43 0.00012 0.00047 -0.00052
F44 0.01764 -0.00037 -0.00945
Ti1 0.00036 0.00072 0.00071
Ti2 -0.00033 0.00000 0.00073
Mn1 -0.01475 -0.00151 0.00023
Mn2 -0.00004 -0.00025 0.00094
Mn3 -0.00017 0.00054 0.00041
Fe1 0.00968 0.00015 0.00578
Fe2 -0.00904 -0.00015 0.00064
Zr1 -0.00151 -0.00059 -0.00002
Zr2 -0.00021 0.00005 0.00018
Sn1 0.01198 0.00092 -0.01920
Sn2 0.00155 -0.00028 -0.00035
Sn3 0.00073 -0.00120 -0.00074

F38 moved by -0.01500 -0.00001 -0.00001; energy -87831.588987
F1 -0.00104 -0.00036 -0.00001
F2 0.00007 -0.00009 -0.00013
F3 -0.00014 0.00026 -0.00034
F4 -0.00003 -0.00021 -0.00006
F5 0.00007 0.00007 -0.00063
F6 -0.00004 -0.00037 0.00018
F7 -0.00765 0.00020 0.00900
F8 0.00300 -0.00363 0.00243
F9 -0.00007 -0.00024 -0.00011
F10 -0.00051 0.00040 -0.00071
F11 -0.00010 -0.00016 0.00021
F12 0.00001 -0.00020 -0.00002
F13 0.00007 -0.00021 -0.00036
F14 0.00123 0.00114 -0.00085
F15 0.00014 -0.00019 -0.00012
F16 0.00019 -0.00138 0.00081
F17 -0.00006 0.00046 -0.00005
F18 0.00055 0.00206 0.00010
F19 -0.00051 -0.00048 -0.00012
F20 -0.00064 0.00074 -0.00008
F21 0.00021 0.00031 0.00009
F22 -0.01298 0.00073 -0.00926
F23 0.00076 0.00017 -0.00002
F24 0.00012 0.00002 -0.00072
F25 0.00202 0.00065 0.00037
F26 0.00012 0.00010 -0.00071
F27 0.00047 0.00096 -0.00037
F28 0.00000 -0.00014 0.00006
F29 -0.00192 -0.00017 -0.00039
F30 -0.00097 -0.00019 -0.00002
F31 -0.00085 0.00078 -0.00005
F32 -0.01038 -0.00144 -0.00870
F33 -0.00039 0.00071 0.00015
F34 -0.00004 0.00006 0.00024
F35 0.00009 0.00012 -0.00021
F36 -0.00017 0.00010 0.00007
F37 0.00036 -0.00011 -0.00022
F38 0.04198 0.00306 -0.01429
F39 -0.00009 -0.00059 0.00000
F40 -0.00080 -0.00019 0.00033
F41 0.00314 -0.00247 -0.00162
F42 -0.00002 0.00000 0.00036
F43 0.00030 -0.00034 -0.00028
F44 -0.01809 0.00024 0.00913
Ti1 -0.00020 0.00093 0.00123
Ti2 -0.00036 -0.00018 0.00123
Mn1 0.01535 0.00228 0.00040
Mn2 0.00018 -0.00033 0.00076
Mn3 -0.00014 0.00062 0.00007
Fe1 -0.00904 -0.00081 -0.00575
Fe2 0.00907 -0.00162 -0.00002
Zr1 -0.00035 -0.00015 -0.00012
Zr2 -0.00004 0.00023 -0.00116
Sn1 -0.01179 -0.00103 0.01991
Sn2 0.00011 -0.00069 0.00012
Sn3 -0.00024 0.00055 0.00023

F38 moved by 0.00641 0.01356 0.00000; energy -87831.588969
F1 0.00023 -0.00018 0.00006
F2 0.00019 -0.00010 -0.00070
F3 -0.00039 0.00003 0.00091
F4 0.00003 -0.00021 -0.00009
F5 0.00004 0.00105 -0.00022
F6 -0.00008 -0.00046 0.00031
F7 0.00284 -0.00196 -0.00423
F8 0.00028 0.01282 -0.01196
F9 -0.00011 0.00013 0.00035
F10 0.00043 0.00024 -0.00015
F11 0.00248 0.00144 0.00041
F12 -0.00021 0.00055 0.00072
F13 0.00021 -0.00013 0.00057
F14 -0.00091 0.00140 -0.00375
F15 0.00017 -0.00017 -0.00008
F16 0.00128 0.00102 -0.00084
F17 -0.00009 0.00046 -0.00003
F18 -0.00069 0.00435 -0.00038
F19 0.00064 -0.00018 0.00014
F20 0.00031 0.00046 -0.00025
F21 -0.00068 0.00064 -0.00010
F22 0.00343 -0.00207 0.00257
F23 -0.00041 -0.00118 0.00028
F24 -0.00006 -0.00019 -0.00035
F25 -0.00047 0.00770 0.00730
F26 -0.00002 0.00004 -0.00054
F27 -0.00168 0.00099 -0.00001
F28 0.00003 -0.00022 0.00007
F29 0.00078 -0.00037 -0.00043
F30 0.00005 0.00030 -0.00008
F31 -0.00011 0.00075 -0.00011
F32 0.00641 -0.00088 0.00519
F33 -0.00169 0.00059 0.00028
F34 -0.00024 0.00097 -0.00040
F35 -0.00001 0.00013 -0.00012
F36 0.00042 0.00071 0.00019
F37 0.00027 -0.00010 -0.00022
F38 -0.02073 -0.03877 -0.00128
F39 -0.00008 -0.00042 0.00000
F40 0.00000 0.00092 0.00023
F41 -0.00106 0.01213 0.01210
F42 0.00003 0.00023 -0.00018
F43 0.00096 0.00087 -0.00064
F44 0.00465 -0.00222 -0.00304
Ti1 0.00005 0.00110 -0.00034
Ti2 -0.00017 -0.00016 0.00061
Mn1 -0.00465 0.00045 0.00025
Mn2 0.00010 -0.00028 0.00046
Mn3 -0.00026 0.00049 0.00078
Fe1 0.00459 0.00864 0.00703
Fe2 -0.00441 0.00014 0.00056
Zr1 -0.00261 -0.00519 -0.00065
Zr2 0.00153 -0.00789 -0.00142
Sn1 0.00659 0.01387 -0.01135
Sn2 0.00082 -0.00462 0.00238
Sn3 0.00194 -0.00765 0.00015

F38 moved by -0.00641 -0.01356 0.00000; energy -87831.588970
F1 -0.00038 -0.00020 -0.00002
F2 -0.00002 -0.00005 0.00009
F3 -0.00023 0.00050 -0.00119
F4 -0.00009 -0.00019 -0.00018
F5 0.00010 -0.00085 -0.00056
F6 -0.00006 -0.00019 0.00008
F7 -0.00315 0.00204 0.00386
F8 -0.00006 -0.01214 0.01178
F9 0.00002 -0.00058 -0.00066
F10 -0.00020 0.00040 -0.00091
F11 -0.00225 -0.00133 0.00014
F12 0.00024 -0.00079 -0.00085
F13 -0.00008 -0.00018 -0.00093
F14 0.00102 -0.00099 0.00359
F15 0.00035 -0.00023 -0.00014
F16 -0.00117 -0.00203 0.00139
F17 0.00000 0.00023 -0.00006
F18 0.00101 -0.00340 0.00071
F19 -0.00026 -0.00056 -0.00014
F20 -0.00008 0.00052 0.00019
F21 0.00161 -0.00027 0.00039
F22 -0.00365 0.00229 -0.00310
F23 0.00041 0.00130 -0.00020
F24 0.00021 -0.00003 -0.00040
F25 0.00062 -0.00712 -0.00722
F26 0.00005 0.00015 -0.00080
F27 0.00241 -0.00068 0.00008
F28 0.00001 -0.00003 0.00003
F29 -0.00072 0.00015 0.00012
F30 -0.00068 -0.00037 -0.00007
F31 -0.00041 0.00029 -0.00005
F32 -0.00705 0.00109 -0.00514
F33 0.00101 -0.00038 -0.00006
F34 0.00009 -0.00055 0.00054
F35 0.00015 0.00010 -0.00049
F36 -0.00047 -0.00005 -0.00012
F37 0.00020 -0.00009 -0.00023
F38 0.02057 0.03916 0.00025
F39 -0.00014 -0.00060 0.00001
F40 -0.00133 -0.00122 0.00048
F41 0.00089 -0.01310 -0.01195
F42 -0.00007 -0.00035 0.00086
F43 -0.00054 -0.00074 -0.00016
F44 -0.00553 0.00209 0.00305
Ti1 0.00012 0.00055 0.00228
Ti2 -0.00052 -0.00003 0.00133
Mn1 0.00527 0.00033 0.00039
Mn2 0.00005 -0.00031 0.00125
Mn3 -0.00005 0.00067 -0.00030
Fe1 -0.00390 -0.00944 -0.00698
Fe2 0.00444 -0.00192 0.00010
Zr1 0.00075 0.00440 0.00050
Zr2 -0.00181 0.00827 0.00045
Sn1 -0.00616 -0.01416 0.01220
Sn2 0.00084 0.00369 -0.00264
Sn3 -0.00142 0.00691 -0.00065

F38 moved by 0.00222 0.00244 0.01463; energy -87831.587219
F1 0.00016 -0.00011 0.00074
F2 -0.00043 -0.00056 0.00349
F3 -0.00079 -0.00031 0.02037
F4 -0.00084 -0.00030 0.00184
F5 -0.00063 -0.00010 -0.00936
F6 -0.00001 0.00128 0.00243
F7 -0.02301 -0.00057 0.00865
F8 -0.00100 -0.02712 0.00592
F9 -0.00032 0.00063 0.00517
F10 0.00023 0.00013 0.00577
F11 0.00032 0.00002 -0.00079
F12 -0.00048 0.00104 0.00163
F13 0.00016 0.00020 0.00698
F14 0.00118 -0.01853 0.00602
F15 0.00049 -0.00020 0.00111
F16 -0.00045 -0.00131 -0.00234
F17 0.00002 -0.00047 0.00124
F18 -0.00009 0.00004 -0.00799
F19 0.00038 0.00157 -0.00074
F20 0.00018 -0.00156 -0.00162
F21 -0.00005 0.00024 -0.00073
F22 0.02500 -0.00120 0.00742
F23 -0.00022 -0.00031 0.00297
F24 0.00065 -0.00058 0.00511
F25 0.00024 0.02477 0.00757
F26 0.00133 0.00009 0.00149
F27 0.00113 -0.00067 -0.00148
F28 -0.00013 0.00069 0.00151
F29 0.00009 -0.00082 -0.01132
F30 -0.00004 -0.00127 -0.00064
F31 -0.00060 0.00377 -0.00093
F32 0.02428 0.00255 0.00723
F33 -0.00169 0.00103 -0.00025
F34 0.00012 -0.00073 0.00267
F35 0.00004 0.00059 0.00325
F36 -0.00018 -0.00027 0.00131
F37 -0.00007 -0.00017 0.00115
F38 0.00543 -0.01499 -0.28083
F39 -0.00016 -0.00151 0.00166
F40 -0.00005 0.00016 -0.00568
F41 0.00001 0.03376 0.01165
F42 -0.00009 -0.00126 0.00626
F43 0.00173 0.00132 -0.00058
F44 -0.02178 -0.00008 0.00285
Ti1 0.00041 0.00134 -0.01977
Ti2 -0.00103 -0.00052 -0.01112
Mn1 -0.00226 0.00077 0.00810
Mn2 -0.00006 -0.00079 -0.00872
Mn3 0.00049 0.00151 -0.00864
Fe1 0.00366 0.00281 0.02534
Fe2 -0.00029 -0.00111 0.00598
Zr1 -0.00182 -0.00751 0.00187
Zr2 0.00497 -0.01161 0.00979
Sn1 -0.01151 0.00140 0.17408
Sn2 0.00105 0.00638 0.00846
Sn3 -0.00374 0.00843 0.00444

F38 moved by -0.00222 -0.00244 -0.01463; energy -87831.587168
F1 -0.00032 -0.00027 -0.00069
F2 0.00060 0.00041 -0.00405
F3 0.00016 0.00084 -0.02028
F4 0.00076 -0.00011 -0.00209
F5 0.00076 0.00029 0.00852
F6 -0.00014 -0.00188 -0.00201
F7 0.02217 0.00058 -0.00892
F8 0.00126 0.02779 -0.00559
F9 0.00022 -0.00107 -0.00546
F10 -0.00001 0.00051 -0.00680
F11 -0.00010 0.00008 0.00134
F12 0.00051 -0.00128 -0.00173
F13 -0.00003 -0.00051 -0.00725
F14 -0.00106 0.01852 -0.00613
F15 0.00004 -0.00020 -0.00132
F16 0.00058 0.00034 0.00281
F17 -0.00012 0.00115 -0.00132
F18 0.00038 0.00108 0.00826
F19 0.00001 -0.00232 0.00076
F20 0.00005 0.00250 0.00153
F21 0.00097 0.00014 0.00100
F22 -0.02575 0.00145 -0.00810
F23 0.00023 0.00045 -0.00269
F24 -0.00049 0.00036 -0.00581
F25 -0.00008 -0.02372 -0.00756
F26 -0.00127 0.00009 -0.00281
F27 -0.00038 0.00095 0.00157
F28 0.00018 -0.00093 -0.00140
F29 0.00000 0.00059 0.01095
F30 -0.00059 0.00121 0.00051
F31 0.00009 -0.00267 0.00075
F32 -0.02437 -0.00224 -0.00715
F33 0.00100 -0.00081 0.00048
F34 -0.00028 0.00113 -0.00250
F35 0.00010 -0.00036 -0.00382
F36 0.00013 0.00092 -0.00125
F37 0.00054 -0.00002 -0.00159
F38 -0.00824 0.01390 0.29256
F39 -0.00006 0.00046 -0.00164
F40 -0.00128 -0.00047 0.00637
F41 -0.00026 -0.03522 -0.01136
F42 0.00005 0.00112 -0.00555
F43 -0.00129 -0.00117 -0.00024
F44 0.02102 -0.00001 -0.00274
Ti1 -0.00023 0.00033 0.02144
Ti2 0.00034 0.00031 0.01298
Mn1 0.00298 0.00005 -0.00753
Mn2 0.00019 0.00020 0.01035
Mn3 -0.00080 -0.00034 0.00905
Fe1 -0.00247 -0.00290 -0.01861
Fe2 0.00030 -0.00066 -0.00520
Zr1 -0.00009 0.00663 -0.00192
Zr2 -0.00530 0.01197 -0.01085
Sn1 0.01446 -0.00089 -0.19389
Sn2 0.00063 -0.00729 -0.00849
Sn3 0.00426 -0.00906 -0.00498

F39 moved by 0.01500 0.00001 0.00001; energy -87831.588994
F1 -0.00008 -0.00024 -0.00005
F2 -0.00135 0.00010 -0.00010
F3 -0.00237 0.00105 -0.00068
F4 0.01077 -0.01687 0.00064
F5 0.00009 0.00009 -0.00035
F6 0.00172 -0.00076 0.00016
F7 -0.00024 -0.00006 -0.00003
F8 0.00002 0.00070 0.00000
F9 0.00052 -0.00020 -0.00042
F10 0.00087 0.00039 -0.00063
F11 -0.00067 0.00009 0.00017
F12 0.00055 -0.00020 0.00216
F13 -0.00334 -0.00090 -0.00093
F14 -0.00025 0.00031 -0.00029
F15 0.00759 -0.00370 0.00052
F16 -0.00020 -0.00045 0.00036
F17 0.00144 0.00040 0.00000
F18 0.00020 0.00059 0.00026
F19 0.00020 -0.00075 -0.00008
F20 0.00031 0.00030 0.00006
F21 0.00081 0.00011 0.00003
F22 -0.00019 0.00009 -0.00028
F23 -0.00007 0.00016 0.00025
F24 0.00055 -0.00007 -0.00027
F25 0.00009 0.00050 -0.00009
F26 0.01077 0.01809 0.00064
F27 0.00086 0.00019 -0.00007
F28 0.00012 -0.00002 0.00005
F29 0.00005 -0.00015 -0.00020
F30 -0.00028 -0.00036 -0.00003
F31 -0.00022 0.00029 -0.00012
F32 -0.00027 0.00016 -0.00008
F33 0.00038 0.00001 -0.00001
F34 0.00074 0.00028 -0.00262
F35 0.00095 0.00007 -0.00030
F36 0.00112 0.00125 0.00135
F37 0.00645 0.00418 -0.00070
F38 -0.00022 0.00004 -0.00021
F39 -0.04070 0.00011 0.00030
F40 -0.00076 -0.00024 0.00053
F41 -0.00013 -0.00022 0.00030
F42 -0.00227 -0.00194 -0.00187
F43 -0.00020 0.00016 -0.00040
F44 -0.00036 -0.00005 0.00001
Ti1 0.02067 0.00153 0.00119
Ti2 -0.00965 0.00021 0.00158
Mn1 0.00018 0.00090 0.00039
Mn2 -0.00954 -0.00034 0.00123
Mn3 0.00513 -0.00128 -0.00052
Fe1 0.00112 -0.00055 0.00054
Fe2 -0.00052 -0.00066 0.00034
Zr1 -0.00204 -0.00140 -0.00089
Zr2 -0.00035 0.00019 -0.00243
Sn1 0.00037 -0.00040 -0.00052
Sn2 0.00146 -0.00038 0.00054
Sn3 0.00014 -0.00035 0.00150

F39 moved by -0.01500 -0.00001 -0.00001; energy -87831.588996
F1 -0.00007 -0.00015 0.00009
F2 0.00152 -0.00022 -0.00051
F3 0.00174 -0.00056 0.00050
F4 -0.01101 0.01694 -0.00096
F5 0.00005 0.00011 -0.00043
F6 -0.00186 -0.00021 0.00023
F7 -0.00010 0.00011 -0.00034
F8 0.00017 -0.00025 0.00017
F9 -0.00061 -0.00027 0.00011
F10 -0.00064 0.00026 -0.00045
F11 0.00090 0.00002 0.00038
F12 -0.00052 -0.00003 -0.00226
F13 0.00348 0.00052 0.00046
F14 0.00034 0.00009 0.00008
F15 -0.00704 0.00318 -0.00073
F16 0.00032 -0.00054 0.00016
F17 -0.00153 0.00026 -0.00008
F18 0.00009 0.00044 0.00007
F19 0.00019 0.00001 0.00008
F20 -0.00007 0.00067 -0.00012
F21 0.00012 0.00027 0.00027
F22 -0.00010 0.00010 -0.00028
F23 0.00006 -0.00004 -0.00017
F24 -0.00040 -0.00016 -0.00048
F25 0.00010 -0.00002 0.00001
F26 -0.01051 -0.01739 -0.00194
F27 -0.00014 0.00012 0.00014
F28 -0.00007 -0.00031 0.00004
F29 0.00001 -0.00007 -0.00011
F30 -0.00034 0.00030 -0.00012
F31 -0.00030 0.00076 -0.00004
F32 -0.00041 0.00009 0.00007
F33 -0.00107 0.00021 0.00024
F34 -0.00090 0.00013 0.00281
F35 -0.00081 0.00015 -0.00030
F36 -0.00120 -0.00061 -0.00131
F37 -0.00601 -0.00453 0.00026
F38 -0.00018 -0.00005 -0.00010
F39 0.04061 -0.00078 -0.00007
F40 -0.00057 -0.00007 0.00019
F41 -0.00006 -0.00054 0.00018
F42 0.00219 0.00187 0.00259
F43 0.00062 -0.00003 -0.00041
F44 -0.00045 -0.00003 -0.00002
Ti1 -0.02053 -0.00144 0.00051
Ti2 0.00895 -0.00022 0.00034
Mn1 0.00044 -0.00011 0.00025
Mn2 0.00968 -0.00023 0.00046
Mn3 -0.00550 0.00328 0.00098
Fe1 -0.00031 -0.00007 -0.00011
Fe2 0.00056 -0.00112 0.00032
Zr1 0.00018 0.00064 0.00076
Zr2 0.00009 0.00016 0.00144
Sn1 0.00031 0.00032 -0.00017
Sn2 0.00021 -0.00055 -0.00076
Sn3 0.00036 -0.00037 -0.00201

F39 moved by 0.00641 0.01356 0.00000; energy -87831.587502
F1 -0.00103 0.00095 0.00095
F2 0.00000 0.00727 -0.01252
F3 0.00016 0.00707 -0.02009
F4 -0.02671 0.00291 -0.00345
F5 0.00012 0.00008 0.00019
F6 -0.00044 0.05015 -0.00008
F7 -0.00152 -0.00023 -0.00099
F8 0.00054 0.00126 -0.00062
F9 0.00015 0.00186 0.00126
F10 0.00061 0.00025 -0.00315
F11 -0.00025 -0.00081 0.00034
F12 -0.00004 -0.00182 -0.00032
F13 -0.00273 0.00543 0.02446
F14 -0.00008 -0.00490 0.00050
F15 -0.03045 0.00567 -0.00089
F16 0.00013 -0.00085 0.00092
F17 0.00058 -0.00729 0.00005
F18 0.00020 0.00023 0.00092
F19 -0.00028 -0.00054 0.00050
F20 0.00034 -0.00117 0.00024
F21 -0.00110 0.00020 0.00124
F22 -0.00024 0.00066 -0.00003
F23 0.00155 0.00242 0.00082
F24 0.00011 0.00159 -0.00267
F25 0.00024 0.00329 -0.00071
F26 0.03771 0.01782 -0.00096
F27 0.00064 0.00006 -0.00011
F28 -0.00013 0.00529 -0.00141
F29 0.00002 0.00006 0.00008
F30 -0.00089 0.00117 -0.00052
F31 -0.00042 0.00388 0.00055
F32 0.00081 0.00019 -0.00085
F33 0.00006 -0.00060 0.00028
F34 0.00045 -0.00213 -0.00225
F35 0.00056 0.00001 0.00059
F36 0.00191 0.00030 0.00205
F37 0.03804 0.01023 0.00018
F38 -0.00014 0.00007 -0.00110
F39 -0.01680 -0.25856 -0.02872
F40 -0.00072 -0.00004 0.00087
F41 0.00061 -0.00097 0.00106
F42 -0.00276 0.01013 0.02105
F43 0.00206 0.00101 0.00071
F44 -0.00047 0.00025 -0.00006
Ti1 0.00870 0.14217 0.01779
Ti2 -0.00497 -0.01848 0.00421
Mn1 0.00196 -0.00274 -0.00097
Mn2 -0.00422 -0.00076 0.00191
Mn3 0.00168 0.01820 0.00213
Fe1 0.00079 0.00212 0.01057
Fe2 -0.00035 -0.00174 0.00245
Zr1 -0.00265 -0.00182 -0.00386
Zr2 -0.00046 0.00293 -0.00117
Sn1 -0.00212 -0.00437 -0.00060
Sn2 0.00063 -0.00047 -0.01132
Sn3 0.00054 0.00313 0.00047

F39 moved by -0.00641 -0.01356 0.00000; energy -87831.587568
F1 0.00088 -0.00134 -0.00091
F2 0.00018 -0.00735 0.01253
F3 -0.00080 -0.00656 0.01965
F4 0.02655 -0.00366 0.00311
F5 0.00001 0.00011 -0.00096
F6 0.00034 -0.05018 0.00046
F7 0.00119 0.00027 0.00063
F8 -0.00035 -0.00079 0.00081
F9 -0.00025 -0.00229 -0.00169
F10 -0.00039 0.00038 0.00207
F11 0.00048 0.00092 0.00021
F12 0.00003 0.00160 0.00011
F13 0.00277 -0.00590 -0.02434
F14 0.00018 0.00532 -0.00065
F15 0.03133 -0.00603 0.00063
F16 0.00000 -0.00013 -0.00039
F17 -0.00069 0.00816 -0.00018
F18 0.00008 0.00080 -0.00059
F19 0.00067 -0.00024 -0.00048
F20 -0.00011 0.00214 -0.00029
F21 0.00203 0.00019 -0.00095
F22 -0.00005 -0.00047 -0.00051
F23 -0.00156 -0.00232 -0.00071
F24 0.00004 -0.00179 0.00199
F25 -0.00006 -0.00282 0.00062
F26 -0.03669 -0.01715 -0.00037
F27 0.00008 0.00027 0.00019
F28 0.00022 -0.00522 0.00156
F29 0.00005 -0.00028 -0.00034
F30 0.00027 -0.00120 0.00038
F31 -0.00009 -0.00285 -0.00071
F32 -0.00150 0.00006 0.00085
F33 -0.00075 0.00080 -0.00006
F34 -0.00058 0.00255 0.00233
F35 -0.00041 0.00020 -0.00118
F36 -0.00192 0.00041 -0.00195
F37 -0.03835 -0.01064 -0.00069
F38 -0.00026 -0.00008 0.00082
F39 0.01666 0.24633 0.02652
F40 -0.00061 -0.00026 -0.00015
F41 -0.00079 0.00018 -0.00056
F42 0.00284 -0.01026 -0.02084
F43 -0.00165 -0.00087 -0.00153
F44 -0.00035 -0.00034 0.00006
Ti1 -0.00961 -0.12472 -0.01382
Ti2 0.00450 0.01798 -0.00220
Mn1 -0.00134 0.00354 0.00155
Mn2 0.00423 0.00023 -0.00016
Mn3 -0.00167 -0.02237 -0.00182
Fe1 0.00003 -0.00263 -0.01020
Fe2 0.00039 -0.00001 -0.00183
Zr1 0.00076 0.00097 0.00374
Zr2 0.00018 -0.00260 0.00023
Sn1 0.00280 0.00432 -0.00020
Sn2 0.00104 -0.00056 0.01111
Sn3 -0.00002 -0.00386 -0.00096

F39 moved by 0.00222 0.00244 0.01463; energy -87831.588831
F1 -0.00042 0.00021 0.00086
F2 0.00012 -0.00698 -0.00127
F3 -0.00077 -0.00581 -0.00141
F4 -0.00407 -0.00296 -0.00485
F5 0.00021 0.00013 0.00126
F6 -0.00012 0.01361 0.00069
F7 0.00029 -0.00015 0.00010
F8 0.00020 0.00003 0.00033
F9 0.00010 0.00029 -0.00160
F10 0.00020 0.00019 -0.00204
F11 0.00018 -0.00020 0.00096
F12 0.00087 -0.00063 0.00227
F13 -0.00127 0.01620 0.00996
F14 -0.00001 -0.00074 0.00147
F15 -0.00330 0.00058 -0.00124
F16 0.00025 -0.00047 0.00104
F17 0.00014 -0.00055 -0.00062
F18 0.00016 0.00075 0.00189
F19 0.00003 -0.00019 0.00047
F20 0.00020 -0.00005 0.00043
F21 -0.00038 0.00030 0.00080
F22 -0.00018 0.00030 0.00005
F23 0.00044 0.00059 0.00047
F24 0.00004 0.00034 -0.00148
F25 0.00018 0.00032 0.00028
F26 0.01025 0.00501 -0.00486
F27 0.00037 0.00001 0.00047
F28 0.00005 0.00223 -0.00093
F29 0.00005 0.00002 0.00137
F30 -0.00041 0.00004 0.00006
F31 -0.00027 0.00184 0.00054
F32 -0.00075 0.00002 0.00023
F33 -0.00049 0.00017 0.00055
F34 -0.00121 -0.00038 0.00191
F35 0.00021 0.00019 -0.00084
F36 0.00171 0.00121 0.00134
F37 0.00712 0.00245 -0.00159
F38 -0.00019 0.00001 0.00131
F39 -0.00576 -0.07583 -0.05028
F40 -0.00079 -0.00020 0.00182
F41 0.00019 -0.00024 0.00089
F42 -0.00209 0.01317 0.01132
F43 0.00106 0.00044 0.00020
F44 -0.00051 0.00000 0.00023
Ti1 0.00315 0.04322 0.02908
Ti2 -0.00211 -0.00551 0.00529
Mn1 0.00081 -0.00056 -0.00195
Mn2 -0.00186 -0.00060 0.00363
Mn3 -0.00017 0.00063 0.01538
Fe1 0.00040 0.00186 -0.00235
Fe2 -0.00023 -0.00103 -0.00030
Zr1 -0.00217 -0.00148 -0.00233
Zr2 -0.00083 0.00090 -0.00526
Sn1 -0.00036 -0.00108 -0.00263
Sn2 0.00071 -0.00214 -0.00761
Sn3 0.00103 0.00051 -0.00355

F39 moved by -0.00222 -0.00244 -0.01463; energy -87831.588831
F1 0.00027 -0.00059 -0.00083
F2 0.00004 0.00675 0.00073
F3 0.00017 0.00642 0.00117
F4 0.00413 0.00244 0.00461
F5 -0.00007 0.00007 -0.00204
F6 -0.00002 -0.01434 -0.00027
F7 -0.00063 0.00020 -0.00047
F8 -0.00001 0.00042 -0.00017
F9 -0.00020 -0.00075 0.00132
F10 0.00003 0.00045 0.00099
F11 0.00004 0.00030 -0.00042
F12 -0.00083 0.00039 -0.00239
F13 0.00135 -0.01592 -0.00998
F14 0.00011 0.00114 -0.00170
F15 0.00369 -0.00095 0.00102
F16 -0.00014 -0.00053 -0.00052
F17 -0.00023 0.00123 0.00054
F18 0.00013 0.00027 -0.00158
F19 0.00036 -0.00056 -0.00046
F20 0.00004 0.00102 -0.00049
F21 0.00133 0.00008 -0.00050
F22 -0.00012 -0.00011 -0.00060
F23 -0.00044 -0.00047 -0.00039
F24 0.00011 -0.00056 0.00072
F25 0.00000 0.00016 -0.00036
F26 -0.01025 -0.00487 0.00345
F27 0.00035 0.00030 -0.00040
F28 0.00001 -0.00259 0.00104
F29 0.00001 -0.00024 -0.00169
F30 -0.00022 -0.00009 -0.00020
F31 -0.00024 -0.00081 -0.00070
F32 0.00008 0.00023 -0.00025
F33 -0.00019 0.00004 -0.00033
F34 0.00103 0.00078 -0.00176
F35 -0.00007 0.00003 0.00023
F36 -0.00180 -0.00057 -0.00129
F37 -0.00655 -0.00263 0.00117
F38 -0.00022 -0.00001 -0.00163
F39 0.00560 0.07458 0.05105
F40 -0.00054 -0.00011 -0.00111
F41 -0.00038 -0.00052 -0.00041
F42 0.00216 -0.01379 -0.01099
F43 -0.00065 -0.00031 -0.00101
F44 -0.00030 -0.00009 -0.00024
Ti1 -0.00312 -0.04164 -0.02789
Ti2 0.00144 0.00537 -0.00335
Mn1 -0.00019 0.00134 0.00259
Mn2 0.00200 0.00004 -0.00195
Mn3 -0.00015 0.00104 -0.01501
Fe1 0.00041 -0.00250 0.00281
Fe2 0.00027 -0.00074 0.00095
Zr1 0.00032 0.00072 0.00218
Zr2 0.00055 -0.00054 0.00431
Sn1 0.00103 0.00099 0.00195
Sn2 0.00096 0.00123 0.00745
Sn3 -0.00052 -0.00121 0.00306

F40 moved by 0.01500 0.00001 0.00001; energy -87831.588748
F1 -0.00008 -0.00021 0.00005
F2 -0.00004 -0.00012 -0.00031
F3 -0.00020 0.00043 -0.00065
F4 0.00006 -0.00023 -0.00021
F5 0.00223 -0.00017 0.00091
F6 -0.00004 -0.00036 0.00006
F7 0.00045 -0.00048 -0.00024
F8 0.00142 0.00051 0.00064
F9 0.00062 -0.00022 -0.00134
F10 -0.00009 -0.00006 -0.00059
F11 0.00599 -0.00550 0.01147
F12 -0.00012 -0.00285 -0.00726
F13 -0.00004 -0.00017 -0.00024
F14 -0.00086 0.00075 0.00047
F15 0.00036 -0.00032 -0.00033
F16 0.00667 -0.01445 -0.00814
F17 0.00011 0.00022 -0.00028
F18 0.00864 0.03611 -0.00213
F19 0.00063 -0.00119 0.00011
F20 0.00093 -0.00060 0.00006
F21 0.00401 0.00073 0.00162
F22 -0.00027 -0.00005 -0.00031
F23 0.00005 0.00029 0.00004
F24 0.00021 -0.00027 -0.00114
F25 0.00123 0.00103 -0.00029
F26 -0.00017 0.00019 -0.00080
F27 0.00868 0.00133 -0.00535
F28 -0.00007 0.00005 0.00003
F29 -0.00071 -0.00312 -0.00030
F30 -0.00345 -0.00135 -0.00051
F31 -0.00045 -0.00834 0.01365
F32 -0.00040 0.00147 -0.00089
F33 0.00092 0.00068 -0.00075
F34 0.00086 0.00029 0.00022
F35 0.00018 0.00021 -0.00060
F36 0.00044 -0.00033 -0.00098
F37 0.00046 -0.00013 -0.00052
F38 -0.00007 0.00066 0.00034
F39 -0.00020 -0.00053 -0.00011
F40 -0.07273 -0.04072 0.00350
F41 -0.00109 0.00183 -0.00003
F42 -0.00066 -0.00008 -0.00005
F43 0.00375 -0.00157 -0.00834
F44 -0.00040 0.00038 0.00014
Ti1 0.00033 0.00064 0.00166
Ti2 -0.00111 0.00035 0.00288
Mn1 0.00122 0.00087 0.00017
Mn2 -0.00003 -0.00037 0.00140
Mn3 0.00023 0.00061 0.00080
Fe1 -0.00106 -0.00210 0.00050
Fe2 0.00289 0.00181 0.00163
Zr1 -0.01217 0.00141 0.00331
Zr2 0.02736 0.02241 -0.01564
Sn1 -0.00074 -0.00281 -0.00079
Sn2 0.02641 0.01419 0.01515
Sn3 -0.01012 -0.00081 -0.00176

F40 moved by -0.01500 -0.00001 -0.00001; energy -87831.588764
F1 -0.00007 -0.00017 -0.00001
F2 0.00021 -0.00003 -0.00030
F3 -0.00042 0.00010 0.00039
F4 -0.00012 -0.00018 -0.00006
F5 -0.00211 0.00039 -0.00168
F6 -0.00010 -0.00028 0.00033
F7 -0.00081 0.00053 -0.00012
F8 -0.00123 -0.00008 -0.00048
F9 -0.00072 -0.00023 0.00102
F10 0.00031 0.00070 -0.00047
F11 -0.00580 0.00573 -0.01114
F12 0.00021 0.00261 0.00719
F13 0.00017 -0.00014 -0.00010
F14 0.00096 -0.00038 -0.00067
F15 0.00016 -0.00008 0.00011
F16 -0.00650 0.01370 0.00877
F17 -0.00021 0.00047 0.00018
F18 -0.00846 -0.03440 0.00242
F19 -0.00025 0.00045 -0.00011
F20 -0.00069 0.00156 -0.00011
F21 -0.00308 -0.00034 -0.00132
F22 -0.00003 0.00024 -0.00024
F23 -0.00006 -0.00018 0.00004
F24 -0.00006 0.00005 0.00039
F25 -0.00106 -0.00055 0.00022
F26 0.00021 0.00000 -0.00053
F27 -0.00779 -0.00097 0.00525
F28 0.00012 -0.00030 0.00007
F29 0.00076 0.00288 0.00000
F30 0.00282 0.00137 0.00046
F31 -0.00017 0.00935 -0.01367
F32 -0.00027 -0.00123 0.00090
F33 -0.00166 -0.00047 0.00096
F34 -0.00101 0.00012 -0.00009
F35 -0.00004 0.00001 -0.00001
F36 -0.00049 0.00099 0.00105
F37 0.00001 -0.00007 0.00007
F38 -0.00034 -0.00068 -0.00065
F39 -0.00002 -0.00050 0.00012
F40 0.07222 0.03928 -0.00256
F41 0.00091 -0.00262 0.00052
F42 0.00062 -0.00005 0.00072
F43 -0.00331 0.00172 0.00767
F44 -0.00040 -0.00047 -0.00016
Ti1 -0.00016 0.00101 0.00025
Ti2 0.00043 -0.00054 -0.00093
Mn1 -0.00060 -0.00012 0.00047
Mn2 0.00017 -0.00021 0.00030
Mn3 -0.00055 0.00055 -0.00032
Fe1 0.00189 0.00153 -0.00005
Fe2 -0.00289 -0.00361 -0.00099
Zr1 0.01030 -0.00224 -0.00350
Zr2 -0.02804 -0.02191 0.01428
Sn1 0.00143 0.00277 0.00011
Sn2 -0.02510 -0.01517 -0.01529
Sn3 0.01065 0.00004 0.00128

F40 moved by 0.00641 0.01356 0.00000; energy -87831.587956
F1 -0.00016 0.00038 0.00132
F2 0.00002 -0.00035 -0.00004
F3 -0.00022 0.00062 -0.00075
F4 -0.00020 -0.00009 -0.00026
F5 0.00102 -0.00062 -0.00019
F6 -0.00012 -0.00038 0.00019
F7 -0.00130 0.00067 -0.00045
F8 0.00110 -0.00023 0.00070
F9 0.00025 -0.00054 0.00004
F10 0.00011 0.00068 -0.00201
F11 -0.00311 -0.00269 0.00089
F12 -0.00229 -0.00296 -0.01185
F13 -0.00017 0.00006 -0.00047
F14 -0.00020 0.00336 0.00136
F15 0.00022 -0.00046 -0.00023
F16 -0.01081 0.00473 0.00676
F17 0.00008 0.00029 -0.00021
F18 0.03460 0.05769 -0.00517
F19 0.00042 0.00205 0.00015
F20 0.00009 0.00270 -0.00003
F21 0.00326 -0.00054 0.00172
F22 -0.00173 0.00033 -0.00001
F23 0.00008 0.00048 0.00007
F24 0.00016 -0.00043 -0.00043
F25 0.00067 -0.00020 -0.00057
F26 -0.00001 0.00029 -0.00089
F27 0.00358 -0.00205 -0.00098
F28 0.00005 -0.00019 -0.00011
F29 -0.00368 0.01049 0.00247
F30 -0.00355 0.00434 0.01229
F31 -0.00680 -0.00132 -0.00911
F32 0.00181 0.00261 -0.00180
F33 0.00262 0.00046 -0.00111
F34 0.00028 0.00008 -0.00006
F35 0.00032 0.00044 -0.00073
F36 -0.00021 0.00021 0.00042
F37 0.00045 -0.00019 -0.00030
F38 -0.00012 0.00134 0.00017
F39 -0.00023 -0.00037 -0.00010
F40 -0.06915 -0.16602 0.00107
F41 -0.00088 0.00326 -0.00098
F42 -0.00031 -0.00076 0.00064
F43 0.00223 -0.00337 -0.00440
F44 0.00113 0.00089 0.00030
Ti1 0.00064 0.00001 0.00191
Ti2 -0.00082 0.00076 0.00134
Mn1 0.00163 -0.00701 -0.00528
Mn2 -0.00012 -0.00087 0.00225
Mn3 0.00010 0.00123 0.00029
Fe1 -0.00139 -0.00452 0.00102
Fe2 0.00246 -0.00837 0.00651
Zr1 -0.00299 0.00399 -0.00081
Zr2 0.03312 0.05287 -0.03275
Sn1 -0.00087 -0.00529 -0.00072
Sn2 0.02360 0.05137 0.03984
Sn3 -0.00472 0.00111 -0.00095

F40 moved by -0.00641 -0.01356 0.00000; energy -87831.587995
F1 0.00001 -0.00076 -0.00131
F2 0.00015 0.00021 -0.00057
F3 -0.00040 -0.00009 0.00050
F4 0.00015 -0.00031 -0.00001
F5 -0.00088 0.00081 -0.00059
F6 -0.00003 -0.00026 0.00021
F7 0.00095 -0.00062 0.00009
F8 -0.00093 0.00071 -0.00055
F9 -0.00034 0.00009 -0.00037
F10 0.00012 -0.00003 0.00095
F11 0.00347 0.00275 -0.00022
F12 0.00230 0.00274 0.01164
F13 0.00030 -0.00037 0.00012
F14 0.00028 -0.00300 -0.00155
F15 0.00030 0.00006 0.00000
F16 0.01082 -0.00571 -0.00621
F17 -0.00018 0.00039 0.00011
F18 -0.03259 -0.05399 0.00527
F19 -0.00003 -0.00284 -0.00014
F20 0.00015 -0.00175 -0.00002
F21 -0.00233 0.00090 -0.00142
F22 0.00145 -0.00014 -0.00054
F23 -0.00008 -0.00036 0.00001
F24 -0.00001 0.00022 -0.00032
F25 -0.00049 0.00071 0.00049
F26 0.00005 -0.00010 -0.00045
F27 -0.00292 0.00235 0.00109
F28 0.00000 -0.00006 0.00021
F29 0.00393 -0.01106 -0.00284
F30 0.00301 -0.00439 -0.01258
F31 0.00629 0.00262 0.00880
F32 -0.00251 -0.00241 0.00185
F33 -0.00334 -0.00028 0.00131
F34 -0.00042 0.00033 0.00021
F35 -0.00018 -0.00022 0.00012
F36 0.00017 0.00044 -0.00036
F37 0.00002 0.00000 -0.00015
F38 -0.00030 -0.00134 -0.00048
F39 0.00001 -0.00066 0.00011
F40 0.06491 0.16122 -0.00063
F41 0.00069 -0.00407 0.00146
F42 0.00027 0.00063 0.00001
F43 -0.00176 0.00352 0.00357
F44 -0.00194 -0.00099 -0.00032
Ti1 -0.00047 0.00165 0.00000
Ti2 0.00013 -0.00095 0.00063
Mn1 -0.00105 0.00782 0.00599
Mn2 0.00026 0.00029 -0.00054
Mn3 -0.00041 -0.00007 0.00021
Fe1 0.00227 0.00392 -0.00059
Fe2 -0.00253 0.00657 -0.00599
Zr1 0.00105 -0.00478 0.00066
Zr2 -0.03273 -0.05177 0.02942
Sn1 0.00159 0.00522 0.00007
Sn2 -0.02148 -0.05098 -0.03689
Sn3 0.00521 -0.00181 0.00045

F40 moved by 0.00222 0.00244 0.01463; energy -87831.588050
F1 -0.00035 0.00085 0.00051
F2 0.00031 0.00025 0.00333
F3 -0.00049 -0.00001 0.00362
F4 0.00063 -0.00033 0.00104
F5 -0.00089 -0.00076 -0.00963
F6 -0.00010 -0.00053 0.00139
F7 0.00179 -0.00092 -0.00111
F8 0.00025 0.00269 -0.00007
F9 -0.00068 -0.00026 0.00560
F10 -0.00036 -0.00084 0.00443
F11 0.01878 -0.00780 0.01061
F12 0.00321 0.00505 0.01758
F13 0.00008 -0.00054 0.00365
F14 0.00056 0.00344 -0.00021
F15 0.00036 0.00013 0.00140
F16 -0.01455 0.01210 0.00132
F17 -0.00026 0.00035 0.00131
F18 0.00898 0.01608 -0.02904
F19 -0.00020 0.00078 -0.00111
F20 -0.00051 0.00161 -0.00130
F21 0.00567 0.00175 0.00054
F22 -0.00133 0.00035 -0.00056
F23 -0.00002 -0.00012 0.00142
F24 -0.00011 0.00018 0.00406
F25 -0.00044 -0.00128 -0.00128
F26 -0.00014 -0.00018 0.00048
F27 -0.00962 0.00086 0.00001
F28 0.00003 -0.00039 0.00162
F29 -0.00109 0.00212 -0.00889
F30 -0.00431 0.02354 0.02274
F31 0.01411 -0.03016 0.03027
F32 -0.00191 -0.00086 -0.00096
F33 -0.00693 -0.00318 -0.00173
F34 0.00030 0.00039 0.00257
F35 0.00003 -0.00011 0.00248
F36 -0.00074 0.00159 0.00206
F37 -0.00057 0.00009 0.00129
F38 -0.00015 0.00014 -0.00605
F39 0.00003 -0.00002 0.00134
F40 -0.01632 -0.03567 -0.16347
F41 0.00036 -0.00795 -0.00137
F42 0.00021 0.00043 0.00844
F43 -0.01400 0.00271 0.01109
F44 0.00098 0.00046 -0.00057
Ti1 -0.00053 0.00165 -0.00826
Ti2 0.00083 -0.00123 -0.01053
Mn1 0.00341 -0.01240 0.00597
Mn2 0.00016 0.00078 -0.00719
Mn3 -0.00018 -0.00013 -0.01023
Fe1 0.00019 -0.00121 0.00273
Fe2 0.00256 0.01267 0.00777
Zr1 0.00937 -0.00204 0.00185
Zr2 -0.00496 -0.00933 0.03427
Sn1 0.00020 0.00023 0.00282
Sn2 0.01093 0.02449 0.05767
Sn3 -0.00258 0.00047 0.00424

F40 moved by -0.00222 -0.00244 -0.01463; energy -87831.588067
F1 0.00020 -0.00125 -0.00047
F2 -0.00015 -0.00040 -0.00393
F3 -0.00013 0.00054 -0.00392
F4 -0.00068 -0.00008 -0.00131
F5 0.00104 0.00094 0.00889
F6 -0.00004 -0.00011 -0.00100
F7 -0.00211 0.00096 0.00072
F8 -0.00005 -0.00225 0.00026
F9 0.00058 -0.00019 -0.00594
F10 0.00057 0.00147 -0.00551
F11 -0.01895 0.00814 -0.01026
F12 -0.00321 -0.00532 -0.01782
F13 0.00005 0.00024 -0.00401
F14 -0.00047 -0.00307 -0.00002
F15 0.00017 -0.00053 -0.00163
F16 0.01456 -0.01304 -0.00100
F17 0.00017 0.00034 -0.00141
F18 -0.00894 -0.01550 0.02924
F19 0.00060 -0.00155 0.00115
F20 0.00074 -0.00064 0.00123
F21 -0.00466 -0.00136 -0.00025
F22 0.00105 -0.00016 0.00002
F23 0.00001 0.00024 -0.00133
F24 0.00026 -0.00040 -0.00481
F25 0.00063 0.00176 0.00117
F26 0.00018 0.00037 -0.00182
F27 0.01041 -0.00061 0.00016
F28 0.00002 0.00014 -0.00152
F29 0.00113 -0.00218 0.00870
F30 0.00387 -0.02440 -0.02386
F31 -0.01408 0.03033 -0.02952
F32 0.00124 0.00114 0.00091
F33 0.00642 0.00344 0.00198
F34 -0.00045 0.00001 -0.00243
F35 0.00011 0.00034 -0.00309
F36 0.00069 -0.00093 -0.00201
F37 0.00104 -0.00028 -0.00174
F38 -0.00025 -0.00014 0.00577
F39 -0.00025 -0.00101 -0.00133
F40 0.01207 0.03001 0.16066
F41 -0.00058 0.00728 0.00188
F42 -0.00025 -0.00055 -0.00780
F43 0.01407 -0.00257 -0.01161
F44 -0.00181 -0.00055 0.00058
Ti1 0.00070 -0.00001 0.01021
Ti2 -0.00153 0.00105 0.01250
Mn1 -0.00281 0.01327 -0.00560
Mn2 -0.00001 -0.00136 0.00891
Mn3 -0.00013 0.00129 0.01071
Fe1 0.00059 0.00060 -0.00221
Fe2 -0.00244 -0.01444 -0.00693
Zr1 -0.01126 0.00124 -0.00186
Zr2 0.00583 0.01157 -0.03848
Sn1 0.00046 -0.00036 -0.00360
Sn2 -0.00738 -0.02038 -0.05081
Sn3 0.00310 -0.00111 -0.00486

F41 moved by 0.01500 0.00001 0.00001; energy -87831.588737
F1 0.00052 -0.00034 0.00002
F2 0.00013 0.00002 -0.00038
F3 -0.00038 0.00018 0.00071
F4 0.00089 -0.00021 0.00004
F5 0.00101 -0.00001 0.00004
F6 -0.00017 -0.00113 0.00028
F7 -0.00021 -0.00008 -0.00026
F8 0.00066 0.00145 0.00037
F9 0.00000 -0.00028 -0.00008
F10 0.00010 0.00029 -0.00091
F11 0.01028 0.01639 -0.00013
F12 -0.00161 -0.00220 -0.00266
F13 0.00204 0.00016 0.00631
F14 -0.00019 0.00070 0.00013
F15 0.00027 -0.00026 -0.00014
F16 -0.00029 0.00025 -0.00079
F17 -0.00002 0.00019 -0.00010
F18 0.00122 -0.00574 0.01184
F19 0.00448 -0.00019 0.00022
F20 0.00033 0.00055 -0.00009
F21 0.00140 0.00011 0.00072
F22 0.00987 -0.00936 0.00015
F23 -0.00325 0.00224 -0.00150
F24 0.00001 -0.00029 -0.00029
F25 0.00013 0.00018 0.00001
F26 -0.00106 0.00008 -0.00056
F27 -0.00034 -0.00149 0.00031
F28 0.00007 -0.00012 0.00000
F29 0.00070 -0.00027 -0.00051
F30 -0.00005 -0.00403 -0.00060
F31 -0.00027 0.00017 0.00000
F32 -0.00039 0.00015 0.00004
F33 0.02336 -0.01187 -0.00012
F34 0.00120 -0.00007 -0.00063
F35 0.00020 0.00010 -0.00114
F36 0.00007 0.00037 -0.00003
F37 0.00021 -0.00006 -0.00028
F38 -0.00344 0.00042 0.00039
F39 -0.00015 0.00027 0.00017
F40 -0.00166 -0.00054 0.00104
F41 -0.07477 -0.02412 -0.00873
F42 -0.00008 -0.00003 0.00046
F43 0.00013 0.00026 -0.00048
F44 0.00798 0.00332 -0.00010
Ti1 0.00052 0.00100 -0.00311
Ti2 -0.00026 0.00059 0.00105
Mn1 -0.01169 0.00285 0.00110
Mn2 0.00006 -0.00023 0.00190
Mn3 -0.00020 0.00016 0.00039
Fe1 0.00073 -0.00039 -0.00009
Fe2 -0.00042 -0.00061 0.00078
Zr1 -0.00210 -0.00074 0.00019
Zr2 0.02190 -0.02561 0.00333
Sn1 0.01966 0.05707 -0.00509
Sn2 0.00309 -0.00030 -0.00202
Sn3 -0.01026 0.00099 -0.00123

F41 moved by -0.01500 -0.00001 -0.00001; energy -87831.588734
F1 -0.00067 -0.00004 0.00001
F2 0.00004 -0.00017 -0.00022
F3 -0.00024 0.00036 -0.00100
F4 -0.00095 -0.00020 -0.00032
F5 -0.00087 0.00020 -0.00079
F6 0.00003 0.00050 0.00012
F7 -0.00012 0.00013 -0.00011
F8 -0.00047 -0.00104 -0.00021
F9 -0.00010 -0.00017 -0.00024
F10 0.00012 0.00035 -0.00016
F11 -0.01019 -0.01672 0.00070
F12 0.00160 0.00203 0.00258
F13 -0.00194 -0.00048 -0.00679
F14 0.00029 -0.00031 -0.00034
F15 0.00025 -0.00014 -0.00008
F16 0.00042 -0.00124 0.00132
F17 -0.00008 0.00050 0.00000
F18 -0.00098 0.00670 -0.01141
F19 -0.00423 -0.00053 -0.00020
F20 -0.00010 0.00042 0.00004
F21 -0.00048 0.00027 -0.00042
F22 -0.01028 0.00980 -0.00072
F23 0.00321 -0.00217 0.00161
F24 0.00014 0.00007 -0.00046
F25 0.00005 0.00029 -0.00009
F26 0.00111 0.00011 -0.00077
F27 0.00099 0.00178 -0.00022
F28 -0.00002 -0.00013 0.00011
F29 -0.00063 0.00005 0.00023
F30 -0.00057 0.00404 0.00045
F31 -0.00025 0.00089 -0.00015
F32 -0.00029 0.00010 -0.00005
F33 -0.02317 0.01160 0.00030
F34 -0.00134 0.00046 0.00075
F35 -0.00007 0.00012 0.00053
F36 -0.00012 0.00029 0.00010
F37 0.00026 -0.00014 -0.00017
F38 0.00301 -0.00050 -0.00077
F39 -0.00007 -0.00131 -0.00016
F40 0.00034 0.00024 -0.00034
F41 0.07567 0.02476 0.00915
F42 0.00004 -0.00009 0.00022
F43 0.00029 -0.00013 -0.00032
F44 -0.00864 -0.00330 0.00010
Ti1 -0.00037 0.00065 0.00506
Ti2 -0.00043 -0.00078 0.00090
Mn1 0.01233 -0.00215 -0.00046
Mn2 0.00010 -0.00036 -0.00020
Mn3 -0.00010 0.00100 0.00008
Fe1 0.00008 -0.00021 0.00060
Fe2 0.00046 -0.00117 -0.00015
Zr1 0.00024 -0.00003 -0.00034
Zr2 -0.02254 0.02567 -0.00428
Sn1 -0.02010 -0.05762 0.00444
Sn2 -0.00144 -0.00065 0.00182
Sn3 0.01074 -0.00162 0.00069

F41 moved by 0.00641 0.01356 0.00000; energy -87831.586947
F1 -0.00012 -0.00003 -0.00014
F2 0.00136 0.00176 -0.00074
F3 -0.00037 -0.00001 0.00177
F4 0.00024 -0.00049 0.00001
F5 0.00014 0.00019 -0.00363
F6 -0.00080 -0.00062 -0.00033
F7 -0.00229 -0.00011 0.00086
F8 0.00026 0.01314 0.00122
F9 -0.00011 0.00020 -0.00121
F10 0.00015 0.00023 -0.00049
F11 0.03233 0.02486 0.00010
F12 -0.00386 0.00915 0.01471
F13 0.00081 -0.00171 0.00347
F14 0.00022 -0.00369 -0.00040
F15 0.00000 0.00032 0.00004
F16 0.00150 -0.00083 -0.00196
F17 -0.00031 0.00085 0.00018
F18 -0.00617 -0.00035 -0.01340
F19 0.00096 -0.00490 -0.00014
F20 0.00019 -0.00104 -0.00020
F21 -0.00099 0.00037 -0.00127
F22 -0.01894 0.00612 -0.00020
F23 0.00162 0.01212 -0.01989
F24 -0.00110 0.00156 -0.00077
F25 0.00023 0.00371 0.00074
F26 -0.00053 -0.00087 -0.00069
F27 -0.01239 0.00327 -0.00036
F28 0.00060 -0.00010 -0.00061
F29 0.00005 0.00044 0.00103
F30 0.00116 0.01528 0.00158
F31 -0.00055 0.00280 -0.00095
F32 0.00178 0.00036 0.00088
F33 -0.00553 -0.00582 0.00088
F34 0.00041 0.00088 0.00218
F35 0.00047 -0.00126 -0.00056
F36 -0.00005 -0.00019 -0.00056
F37 -0.00037 0.00064 -0.00067
F38 0.00030 0.01195 0.03010
F39 0.00002 -0.00081 0.00029
F40 0.00091 0.00239 -0.00709
F41 -0.05626 -0.32300 0.01572
F42 0.00005 -0.00002 -0.00086
F43 0.00101 0.00060 -0.00133
F44 0.01750 0.00321 0.00045
Ti1 0.00117 0.00455 -0.00178
Ti2 0.00260 -0.00363 0.00211
Mn1 0.00134 -0.00150 0.00110
Mn2 -0.00041 0.00175 0.00138
Mn3 -0.00170 -0.00176 0.00179
Fe1 -0.00049 0.00004 -0.01157
Fe2 0.00007 -0.00158 -0.00037
Zr1 -0.00186 -0.00145 0.00368
Zr2 0.00008 0.03125 -0.00422
Sn1 0.04937 0.20541 -0.01898
Sn2 0.00045 -0.00026 0.01062
Sn3 -0.00415 -0.00344 -0.00161

F41 moved by -0.00641 -0.01356 0.00000; energy -87831.587036
F1 -0.00002 -0.00036 0.00017
F2 -0.00119 -0.00190 0.00012
F3 -0.00025 0.00054 -0.00201
F4 -0.00027 0.00009 -0.00028
F5 -0.00001 0.00002 0.00290
F6 0.00065 -0.00006 0.00073
F7 0.00194 0.00015 -0.00123
F8 -0.00007 -0.01286 -0.00107
F9 0.00002 -0.00065 0.00088
F10 0.00008 0.00041 -0.00057
F11 -0.03335 -0.02587 0.00049
F12 0.00399 -0.00946 -0.01521
F13 -0.00064 0.00142 -0.00369
F14 -0.00012 0.00406 0.00019
F15 0.00052 -0.00072 -0.00027
F16 -0.00137 -0.00014 0.00247
F17 0.00022 -0.00015 -0.00028
F18 0.00644 0.00165 0.01360
F19 -0.00053 0.00411 0.00015
F20 0.00005 0.00200 0.00014
F21 0.00190 0.00001 0.00156
F22 0.01846 -0.00597 -0.00036
F23 -0.00163 -0.01195 0.01946
F24 0.00125 -0.00179 0.00000
F25 -0.00004 -0.00322 -0.00081
F26 0.00055 0.00106 -0.00065
F27 0.01343 -0.00298 0.00045
F28 -0.00056 -0.00017 0.00071
F29 0.00003 -0.00067 -0.00133
F30 -0.00181 -0.01546 -0.00176
F31 0.00004 -0.00175 0.00080
F32 -0.00245 -0.00011 -0.00088
F33 0.00461 0.00627 -0.00068
F34 -0.00058 -0.00045 -0.00206
F35 -0.00033 0.00148 -0.00003
F36 0.00000 0.00085 0.00062
F37 0.00084 -0.00084 0.00022
F38 -0.00076 -0.01186 -0.02982
F39 -0.00024 -0.00019 -0.00028
F40 -0.00226 -0.00269 0.00794
F41 0.05183 0.30712 -0.01428
F42 -0.00009 -0.00010 0.00153
F43 -0.00059 -0.00046 0.00053
F44 -0.01798 -0.00325 -0.00043
Ti1 -0.00100 -0.00290 0.00357
Ti2 -0.00329 0.00346 -0.00012
Mn1 -0.00088 0.00244 -0.00045
Mn2 0.00055 -0.00233 0.00030
Mn3 0.00139 0.00292 -0.00128
Fe1 0.00130 -0.00062 0.01199
Fe2 -0.00003 -0.00018 0.00101
Zr1 -0.00002 0.00064 -0.00383
Zr2 0.00099 -0.03533 0.00376
Sn1 -0.04472 -0.18506 0.01704
Sn2 0.00120 -0.00076 -0.01084
Sn3 0.00477 0.00252 0.00113

F41 moved by 0.00222 0.00244 0.01463; energy -87831.588867
F1 0.00001 -0.00030 -0.00088
F2 -0.00010 -0.00019 0.00018
F3 -0.00037 0.00012 0.00349
F4 0.00078 -0.00023 0.00049
F5 0.00009 0.00004 -0.00187
F6 0.00009 -0.00107 0.00071
F7 -0.00135 0.00011 0.00055
F8 0.00011 0.00138 -0.00100
F9 -0.00011 -0.00034 0.00179
F10 0.00007 0.00029 0.00147
F11 0.00471 0.00436 -0.00340
F12 -0.00289 0.01057 0.00165
F13 0.00381 0.00012 0.00802
F14 0.00003 0.00018 0.00098
F15 0.00018 -0.00009 0.00023
F16 -0.00106 -0.00130 0.00124
F17 -0.00015 0.00056 0.00032
F18 0.00945 -0.01376 0.01688
F19 0.00023 -0.00081 -0.00063
F20 0.00021 0.00052 0.00017
F21 0.00185 -0.00004 0.00133
F22 -0.00068 -0.00024 -0.00244
F23 -0.00218 -0.00964 0.00383
F24 0.00011 -0.00012 0.00015
F25 0.00017 0.00160 0.00072
F26 -0.00039 0.00008 0.00004
F27 -0.00096 0.00049 -0.00059
F28 -0.00011 -0.00049 0.00046
F29 -0.00004 -0.00014 -0.00134
F30 -0.00018 0.00080 -0.00027
F31 -0.00037 0.00037 0.00012
F32 0.00092 0.00028 0.00064
F33 -0.00136 -0.00055 -0.00247
F34 0.00009 0.00034 -0.00036
F35 -0.00043 0.00012 0.00069
F36 0.00001 0.00053 0.00087
F37 0.00030 -0.00021 0.00019
F38 0.00152 0.01453 0.01467
F39 -0.00003 0.00032 0.00057
F40 -0.00072 -0.00091 -0.00235
F41 -0.02368 -0.03811 -0.04935
F42 -0.00009 -0.00023 0.00238
F43 0.00024 -0.00013 0.00005
F44 0.00345 0.00102 -0.00149
Ti1 -0.00087 0.00111 -0.00669
Ti2 -0.00045 0.00014 -0.00171
Mn1 -0.00117 0.00033 0.00315
Mn2 0.00047 -0.00029 -0.00211
Mn3 0.00005 0.00052 -0.00205
Fe1 -0.00003 -0.00153 -0.00779
Fe2 0.00020 -0.00105 -0.00088
Zr1 -0.00086 -0.00042 -0.00212
Zr2 0.00255 -0.00096 0.01636
Sn1 0.00703 0.03026 0.00970
Sn2 0.00263 0.00285 -0.00497
Sn3 -0.00078 -0.00082 0.00261

F41 moved by -0.00222 -0.00244 -0.01463; energy -87831.588861
F1 -0.00016 -0.00008 0.00093
F2 0.00027 0.00004 -0.00078
F3 -0.00025 0.00041 -0.00376
F4 -0.00085 -0.00017 -0.00076
F5 0.00004 0.00016 0.00107
F6 -0.00024 0.00045 -0.00031
F7 0.00100 -0.00006 -0.00092
F8 0.00008 -0.00093 0.00116
F9 0.00002 -0.00011 -0.00211
F10 0.00015 0.00035 -0.00254
F11 -0.00442 -0.00419 0.00400
F12 0.00300 -0.01108 -0.00184
F13 -0.00386 -0.00044 -0.00862
F14 0.00007 0.00021 -0.00119
F15 0.00034 -0.00031 -0.00046
F16 0.00117 0.00030 -0.00070
F17 0.00005 0.00012 -0.00041
F18 -0.00881 0.01436 -0.01605
F19 0.00016 0.00005 0.00064
F20 0.00002 0.00045 -0.00022
F21 -0.00090 0.00041 -0.00102
F22 0.00042 0.00040 0.00189
F23 0.00224 0.00995 -0.00381
F24 0.00004 -0.00010 -0.00089
F25 0.00001 -0.00110 -0.00079
F26 0.00045 0.00011 -0.00138
F27 0.00166 -0.00017 0.00066
F28 0.00015 0.00024 -0.00035
F29 0.00011 -0.00008 0.00102
F30 -0.00044 -0.00079 0.00013
F31 -0.00015 0.00068 -0.00028
F32 -0.00157 -0.00003 -0.00065
F33 0.00052 0.00082 0.00270
F34 -0.00025 0.00007 0.00051
F35 0.00057 0.00011 -0.00130
F36 -0.00006 0.00013 -0.00080
F37 0.00017 0.00002 -0.00063
F38 -0.00187 -0.01404 -0.01461
F39 -0.00019 -0.00137 -0.00056
F40 -0.00061 0.00060 0.00303
F41 0.02388 0.03803 0.04989
F42 0.00004 0.00010 -0.00169
F43 0.00018 0.00027 -0.00085
F44 -0.00426 -0.00111 0.00147
Ti1 0.00104 0.00053 0.00865
Ti2 -0.00025 -0.00033 0.00364
Mn1 0.00179 0.00043 -0.00251
Mn2 -0.00033 -0.00029 0.00381
Mn3 -0.00036 0.00065 0.00251
Fe1 0.00084 0.00092 0.00821
Fe2 -0.00017 -0.00073 0.00154
Zr1 -0.00101 -0.00036 0.00199
Zr2 -0.00310 0.00198 -0.01751
Sn1 -0.00682 -0.03181 -0.01079
Sn2 -0.00094 -0.00377 0.00475
Sn3 0.00131 0.00009 -0.00312

F42 moved by 0.01500 0.00001 0.00001; energy -87831.588903
F1 -0.00012 -0.00019 0.00003
F2 -0.00444 0.00006 -0.00065
F3 -0.00027 0.00034 -0.00008
F4 -0.00002 -0.00036 -0.00013
F5 0.00069 0.00003 -0.00054
F6 0.00037 -0.00074 0.00022
F7 0.00005 -0.00017 -0.00017
F8 0.00017 0.00021 0.00005
F9 0.00208 -0.00008 -0.00061
F10 0.00016 0.00030 -0.00031
F11 0.00008 0.00003 0.00028
F12 -0.00007 -0.00008 0.00003
F13 0.00008 -0.00023 -0.00019
F14 -0.00352 0.00161 -0.00071
F15 0.00822 -0.00115 0.00822
F16 0.00017 -0.00130 0.00114
F17 0.00065 0.00051 -0.00001
F18 -0.00057 0.00049 -0.00064
F19 0.00022 -0.00040 0.00000
F20 0.00089 0.00015 0.00024
F21 0.01673 0.00036 -0.01411
F22 -0.00009 0.00008 -0.00028
F23 0.00006 0.00012 -0.00008
F24 0.00072 -0.00014 -0.00004
F25 0.00167 0.00099 0.00008
F26 -0.00014 0.00021 -0.00060
F27 0.00040 0.00016 -0.00005
F28 -0.00207 0.00076 -0.00030
F29 0.00000 -0.00016 -0.00042
F30 -0.00044 0.00002 -0.00015
F31 -0.00229 -0.00330 -0.00237
F32 -0.00060 0.00048 0.00003
F33 -0.00026 0.00010 0.00003
F34 0.00001 0.00016 -0.00006
F35 0.00008 0.00016 -0.00028
F36 0.00403 0.00024 0.00161
F37 0.00772 0.00040 -0.00543
F38 -0.00020 0.00005 -0.00023
F39 -0.00233 -0.00257 -0.00151
F40 -0.00130 -0.00017 0.00070
F41 -0.00015 -0.00028 0.00017
F42 -0.05300 -0.00944 0.00650
F43 0.02022 0.00818 0.01602
F44 -0.00046 -0.00001 -0.00004
Ti1 0.00035 0.00171 0.00087
Ti2 -0.01119 0.00008 0.00039
Mn1 0.00042 0.00029 0.00045
Mn2 -0.00008 -0.00072 0.00062
Mn3 0.01842 0.00245 -0.01859
Fe1 0.00010 -0.00131 0.00032
Fe2 0.00056 0.00025 0.00049
Zr1 -0.01660 0.00116 -0.00262
Zr2 0.00048 0.00046 -0.00023
Sn1 0.00020 -0.00022 -0.00010
Sn2 0.01434 0.00064 0.01293
Sn3 -0.00017 -0.00026 0.00004

F42 moved by -0.01500 -0.00001 -0.00001; energy -87831.588907
F1 -0.00003 -0.00020 0.00001
F2 0.00461 -0.00021 0.00010
F3 -0.00035 0.00019 -0.00020
F4 -0.00003 -0.00005 -0.00014
F5 -0.00055 0.00016 -0.00026
F6 -0.00052 0.00007 0.00018
F7 -0.00039 0.00022 -0.00019
F8 0.00003 0.00024 0.00012
F9 -0.00215 -0.00038 0.00028
F10 0.00007 0.00035 -0.00076
F11 0.00015 0.00007 0.00027
F12 0.00009 -0.00016 -0.00015
F13 0.00005 -0.00009 -0.00015
F14 0.00360 -0.00134 0.00060
F15 -0.00756 0.00073 -0.00824
F16 -0.00003 0.00032 -0.00062
F17 -0.00075 0.00020 -0.00009
F18 0.00085 0.00053 0.00096
F19 0.00016 -0.00035 0.00001
F20 -0.00065 0.00085 -0.00031
F21 -0.01547 0.00002 0.01396
F22 -0.00020 0.00011 -0.00027
F23 -0.00006 0.00000 0.00017
F24 -0.00057 -0.00008 -0.00068
F25 -0.00150 -0.00053 -0.00016
F26 0.00018 -0.00002 -0.00074
F27 0.00032 0.00016 0.00013
F28 0.00213 -0.00094 0.00036
F29 0.00007 -0.00006 0.00012
F30 -0.00018 -0.00008 0.00000
F31 0.00175 0.00443 0.00228
F32 -0.00007 -0.00023 -0.00004
F33 -0.00043 0.00011 0.00019
F34 -0.00016 0.00025 0.00020
F35 0.00006 0.00007 -0.00033
F36 -0.00416 0.00044 -0.00157
F37 -0.00744 -0.00062 0.00514
F38 -0.00021 -0.00006 -0.00008
F39 0.00213 0.00147 0.00147
F40 -0.00003 -0.00013 0.00003
F41 -0.00004 -0.00049 0.00032
F42 0.05235 0.00951 -0.00515
F43 -0.02027 -0.00841 -0.01733
F44 -0.00035 -0.00008 0.00003
Ti1 -0.00018 -0.00002 0.00105
Ti2 0.01050 -0.00026 0.00152
Mn1 0.00021 0.00048 0.00018
Mn2 0.00022 0.00009 0.00108
Mn3 -0.01819 -0.00111 0.01812
Fe1 0.00071 0.00075 0.00015
Fe2 -0.00054 -0.00208 0.00016
Zr1 0.01471 -0.00194 0.00254
Zr2 -0.00074 -0.00010 -0.00076
Sn1 0.00047 0.00014 -0.00060
Sn2 -0.01234 -0.00151 -0.01240
Sn3 0.00067 -0.00046 -0.00055

F42 moved by 0.00641 0.01356 0.00000; energy -87831.588809
F1 -0.00016 -0.00013 -0.00004
F2 -0.00168 -0.00399 -0.00139
F3 -0.00036 0.00115 0.00058
F4 -0.00223 0.00038 -0.00013
F5 0.00029 0.00004 -0.00076
F6 0.00003 0.00094 0.00031
F7 -0.00222 0.00079 -0.00027
F8 0.00022 0.00029 -0.00013
F9 0.00077 -0.00058 0.00004
F10 0.00033 0.00106 -0.00021
F11 0.00013 -0.00007 0.00022
F12 0.00001 -0.00018 -0.00008
F13 0.00002 0.00022 0.00072
F14 -0.00109 0.01963 -0.01533
F15 0.00246 -0.00204 0.00279
F16 -0.00094 -0.00186 0.00044
F17 0.00030 0.00003 0.00017
F18 -0.00022 -0.00024 -0.00118
F19 0.00017 -0.00017 -0.00003
F20 0.00048 0.00093 0.00004
F21 0.00854 -0.00233 -0.00638
F22 -0.00032 0.00013 -0.00033
F23 0.00019 0.00020 -0.00027
F24 0.00034 -0.00010 -0.00027
F25 0.00104 0.00183 0.00002
F26 0.00213 0.00078 -0.00055
F27 0.00035 0.00007 -0.00003
F28 -0.00006 0.01000 -0.00846
F29 0.00005 0.00011 0.00010
F30 -0.00045 -0.00003 -0.00015
F31 -0.00198 0.00948 0.00822
F32 0.00149 0.00113 -0.00007
F33 -0.00024 0.00012 -0.00009
F34 -0.00004 0.00006 0.00006
F35 0.00005 0.00049 -0.00083
F36 -0.00049 -0.00054 -0.00030
F37 0.00436 -0.00077 -0.00274
F38 -0.00025 0.00034 -0.00134
F39 -0.00284 0.00971 0.01040
F40 -0.00095 -0.00085 0.00107
F41 -0.00009 -0.00032 0.00005
F42 -0.03109 -0.05772 0.00828
F43 0.01912 0.00307 0.01400
F44 -0.00021 0.00002 -0.00013
Ti1 0.00054 -0.00528 -0.00104
Ti2 -0.00484 0.00046 0.00050
Mn1 0.00047 -0.00002 0.00046
Mn2 -0.00011 -0.00476 0.00089
Mn3 0.00909 0.01707 -0.01922
Fe1 0.00122 -0.00785 0.00146
Fe2 -0.00064 -0.00555 -0.00064
Zr1 -0.00874 0.00362 -0.00101
Zr2 0.00035 0.00117 0.00018
Sn1 -0.00002 -0.00056 0.00096
Sn2 0.00769 0.01072 0.01117
Sn3 0.00000 -0.00012 0.00024

F42 moved by -0.00641 -0.01356 0.00000; energy -87831.588815
F1 0.00001 -0.00025 0.00008
F2 0.00184 0.00385 0.00086
F3 -0.00026 -0.00062 -0.00085
F4 0.00218 -0.00079 -0.00014
F5 -0.00015 0.00016 -0.00002
F6 -0.00018 -0.00157 0.00008
F7 0.00187 -0.00074 -0.00010
F8 -0.00002 0.00017 0.00029
F9 -0.00086 0.00013 -0.00036
F10 -0.00010 -0.00041 -0.00087
F11 0.00010 0.00018 0.00033
F12 0.00001 -0.00006 -0.00004
F13 0.00011 -0.00053 -0.00106
F14 0.00112 -0.01878 0.01467
F15 -0.00196 0.00162 -0.00303
F16 0.00107 0.00087 0.00008
F17 -0.00040 0.00065 -0.00026
F18 0.00051 0.00126 0.00151
F19 0.00022 -0.00059 0.00004
F20 -0.00024 0.00003 -0.00010
F21 -0.00760 0.00263 0.00664
F22 0.00002 0.00006 -0.00022
F23 -0.00019 -0.00008 0.00036
F24 -0.00019 -0.00011 -0.00048
F25 -0.00086 -0.00133 -0.00010
F26 -0.00210 -0.00059 -0.00078
F27 0.00037 0.00024 0.00011
F28 0.00013 -0.01053 0.00882
F29 0.00001 -0.00033 -0.00041
F30 -0.00017 -0.00002 0.00001
F31 0.00154 -0.00856 -0.00856
F32 -0.00215 -0.00088 0.00006
F33 -0.00045 0.00009 0.00031
F34 -0.00010 0.00035 0.00008
F35 0.00009 -0.00027 0.00023
F36 0.00046 0.00119 0.00038
F37 -0.00392 0.00060 0.00231
F38 -0.00015 -0.00034 0.00102
F39 0.00253 -0.01058 -0.01015
F40 -0.00038 0.00055 -0.00034
F41 -0.00010 -0.00045 0.00044
F42 0.03097 0.05683 -0.00710
F43 -0.01913 -0.00301 -0.01517
F44 -0.00060 -0.00011 0.00012
Ti1 -0.00037 0.00690 0.00295
Ti2 0.00415 -0.00064 0.00145
Mn1 0.00016 0.00079 0.00018
Mn2 0.00025 0.00421 0.00081
Mn3 -0.00903 -0.01544 0.01889
Fe1 -0.00040 0.00720 -0.00099
Fe2 0.00067 0.00377 0.00130
Zr1 0.00686 -0.00442 0.00086
Zr2 -0.00062 -0.00081 -0.00118
Sn1 0.00069 0.00047 -0.00165
Sn2 -0.00580 -0.01142 -0.01061
Sn3 0.00051 -0.00059 -0.00075

F42 moved by 0.00222 0.00244 0.01463; energy -87831.587211
F1 0.00042 -0.00041 0.00393
F2 -0.00381 -0.00287 0.02404
F3 0.00025 0.00059 -0.01125
F4 0.00056 0.00007 -0.00179
F5 0.00050 0.00054 0.00615
F6 0.00003 -0.00015 -0.00103
F7 -0.00004 0.00045 -0.00043
F8 -0.00095 0.00062 0.00318
F9 0.00129 0.00041 -0.01350
F10 0.00046 0.00050 -0.00983
F11 0.00111 0.00054 0.00305
F12 0.00097 0.00074 0.00648
F13 -0.00006 0.00051 0.00108
F14 -0.00095 -0.03104 0.00901
F15 0.01735 -0.00176 0.00664
F16 0.00469 -0.00201 0.00348
F17 0.00029 0.00329 -0.00151
F18 0.00006 0.00091 0.00834
F19 0.00027 -0.00139 0.00134
F20 -0.00025 -0.00192 0.00049
F21 -0.02752 -0.00056 0.00957
F22 -0.00039 -0.00005 0.00096
F23 -0.00128 -0.00157 0.00300
F24 0.00031 0.00012 0.00097
F25 0.00156 0.00220 0.00030
F26 -0.00091 0.00042 -0.00179
F27 -0.00029 0.00041 0.00226
F28 -0.00052 -0.01818 -0.00069
F29 0.00025 0.00072 0.00707
F30 0.00075 0.00018 0.00218
F31 -0.00186 0.02614 0.00858
F32 -0.00108 0.00027 0.00017
F33 -0.00133 0.00006 0.00217
F34 -0.00124 0.00149 0.00328
F35 0.00019 -0.00020 0.00039
F36 0.00057 -0.00262 -0.00521
F37 -0.00945 -0.00062 -0.00091
F38 -0.00023 -0.00049 0.00565
F39 -0.00300 0.02503 0.00939
F40 -0.00114 0.00025 0.00862
F41 0.00002 -0.00171 0.00245
F42 -0.00215 -0.00460 -0.28461
F43 0.03412 0.01023 0.01066
F44 -0.00053 -0.00052 0.00157
Ti1 0.00017 -0.01228 0.00809
Ti2 -0.00474 -0.00075 0.01005
Mn1 -0.00114 0.00185 -0.01085
Mn2 0.00012 0.00623 0.00719
Mn3 -0.00697 -0.00458 0.11185
Fe1 -0.00104 0.00810 0.00312
Fe2 -0.00174 -0.00966 0.00147
Zr1 -0.00591 0.00595 0.00770
Zr2 -0.00152 -0.00176 -0.02146
Sn1 0.00283 0.00401 -0.01339
Sn2 0.01045 0.00162 0.08534
Sn3 0.00242 -0.00273 -0.01307

F42 moved by -0.00222 -0.00244 -0.01463; energy -87831.587194
F1 -0.00056 0.00002 -0.00390
F2 0.00383 0.00265 -0.02351
F3 -0.00086 -0.00007 0.01096
F4 -0.00063 -0.00047 0.00150
F5 -0.00037 -0.00034 -0.00687
F6 -0.00017 -0.00047 0.00140
F7 -0.00029 -0.00041 0.00008
F8 0.00113 -0.00017 -0.00298
F9 -0.00141 -0.00086 0.01313
F10 -0.00024 0.00014 0.00876
F11 -0.00088 -0.00043 -0.00249
F12 -0.00093 -0.00096 -0.00659
F13 0.00019 -0.00082 -0.00146
F14 0.00110 0.03176 -0.00908
F15 -0.01649 0.00131 -0.00673
F16 -0.00466 0.00104 -0.00297
F17 -0.00039 -0.00258 0.00139
F18 0.00022 0.00012 -0.00797
F19 0.00012 0.00063 -0.00132
F20 0.00048 0.00288 -0.00053
F21 0.02892 0.00098 -0.00925
F22 0.00010 0.00024 -0.00150
F23 0.00126 0.00167 -0.00292
F24 -0.00016 -0.00034 -0.00175
F25 -0.00138 -0.00171 -0.00037
F26 0.00097 -0.00023 0.00043
F27 0.00102 -0.00010 -0.00218
F28 0.00057 0.01790 0.00056
F29 -0.00018 -0.00094 -0.00732
F30 -0.00136 -0.00024 -0.00232
F31 0.00145 -0.02556 -0.00879
F32 0.00040 -0.00002 -0.00017
F33 0.00064 0.00015 -0.00194
F34 0.00108 -0.00107 -0.00313
F35 -0.00005 0.00043 -0.00101
F36 -0.00053 0.00330 0.00535
F37 0.00990 0.00042 0.00030
F38 -0.00017 0.00048 -0.00591
F39 0.00268 -0.02560 -0.00919
F40 -0.00019 -0.00054 -0.00786
F41 -0.00021 0.00094 -0.00195
F42 0.00484 0.00624 0.28619
F43 -0.03440 -0.01042 -0.01147
F44 -0.00028 0.00043 -0.00157
Ti1 -0.00001 0.01390 -0.00605
Ti2 0.00399 0.00054 -0.00792
Mn1 0.00173 -0.00104 0.01143
Mn2 0.00003 -0.00685 -0.00543
Mn3 0.00501 0.00424 -0.09966
Fe1 0.00185 -0.00866 -0.00271
Fe2 0.00179 0.00791 -0.00088
Zr1 0.00405 -0.00679 -0.00802
Zr2 0.00121 0.00209 0.02042
Sn1 -0.00212 -0.00404 0.01261
Sn2 -0.00979 -0.00268 -0.09932
Sn3 -0.00188 0.00198 0.01249

F43 moved by 0.01500 0.00001 0.00001; energy -87831.587941
F1 0.00003 -0.00032 -0.00024
F2 -0.00034 -0.00019 0.00160
F3 -0.00026 0.00172 -0.00165
F4 0.00025 -0.00036 -0.00043
F5 0.00076 -0.00009 0.00758
F6 -0.00006 0.00140 -0.00068
F7 0.00307 -0.00115 -0.00011
F8 -0.00008 0.00053 0.00050
F9 0.00955 -0.00145 -0.01598
F10 0.00013 -0.00166 -0.00002
F11 -0.00195 0.00034 0.00002
F12 0.00004 -0.00029 -0.00148
F13 0.00004 0.00008 -0.00071
F14 0.00040 0.00643 -0.00071
F15 0.00442 -0.00044 -0.00033
F16 -0.02473 0.00294 -0.00183
F17 0.00029 -0.00059 -0.00094
F18 0.00121 0.00159 -0.00038
F19 0.00016 -0.00132 0.00025
F20 0.00089 -0.01716 0.00382
F21 0.02082 0.00321 0.00083
F22 0.00022 0.00013 -0.00031
F23 -0.00020 0.00008 -0.00002
F24 0.00013 0.00010 -0.00255
F25 0.02385 0.02304 0.00863
F26 -0.00049 0.00018 -0.00082
F27 0.00218 0.00021 -0.00004
F28 0.00001 -0.00166 0.00095
F29 -0.00009 -0.00148 -0.00054
F30 0.00001 -0.00142 -0.00086
F31 0.02852 -0.02830 -0.00593
F32 -0.00352 -0.00034 0.00010
F33 0.00084 0.00015 0.00014
F34 -0.00022 0.00017 -0.00010
F35 0.00010 -0.00009 -0.00033
F36 -0.00416 -0.01446 -0.00825
F37 -0.00273 -0.00005 -0.00109
F38 -0.00029 0.00087 0.00125
F39 -0.00052 0.00174 0.00057
F40 0.00281 0.00034 -0.01468
F41 -0.00018 0.00054 0.00013
F42 0.02041 0.01172 0.03083
F43 -0.18166 0.00902 0.00342
F44 -0.00073 -0.00011 0.00007
Ti1 0.00047 -0.00251 0.00297
Ti2 -0.00167 0.00057 0.01301
Mn1 -0.00023 0.00229 0.00074
Mn2 -0.00032 0.00259 0.00091
Mn3 0.00294 0.00127 -0.01145
Fe1 0.00144 -0.01488 0.00061
Fe2 0.00293 0.02016 0.00266
Zr1 0.05066 -0.01413 0.00308
Zr2 -0.00238 -0.00253 0.00689
Sn1 0.00064 -0.00086 -0.00128
Sn2 0.04614 0.01445 -0.01384
Sn3 0.00038 -0.00004 -0.00402

F43 moved by -0.01500 -0.00001 -0.00001; energy -87831.587941
F1 -0.00017 -0.00007 0.00027
F2 0.00051 0.00004 -0.00219
F3 -0.00034 -0.00118 0.00140
F4 -0.00030 -0.00005 0.00016
F5 -0.00061 0.00027 -0.00848
F6 -0.00008 -0.00206 0.00108
F7 -0.00339 0.00116 -0.00026
F8 0.00028 -0.00008 -0.00033
F9 -0.00990 0.00103 0.01608
F10 0.00008 0.00232 -0.00102
F11 0.00219 -0.00023 0.00055
F12 -0.00002 0.00006 0.00137
F13 0.00009 -0.00039 0.00036
F14 -0.00032 -0.00602 0.00050
F15 -0.00392 0.00005 0.00013
F16 0.02496 -0.00456 0.00281
F17 -0.00038 0.00129 0.00085
F18 -0.00096 -0.00058 0.00071
F19 0.00023 0.00057 -0.00025
F20 -0.00068 0.01855 -0.00397
F21 -0.02008 -0.00286 -0.00055
F22 -0.00052 0.00006 -0.00024
F23 0.00020 0.00003 0.00010
F24 0.00003 -0.00032 0.00182
F25 -0.02448 -0.02328 -0.00912
F26 0.00054 0.00002 -0.00052
F27 -0.00147 0.00010 0.00012
F28 0.00002 0.00141 -0.00086
F29 0.00015 0.00127 0.00020
F30 -0.00064 0.00137 0.00072
F31 -0.02807 0.02852 0.00559
F32 0.00284 0.00073 -0.00007
F33 -0.00154 0.00007 0.00008
F34 0.00007 0.00024 0.00025
F35 0.00004 0.00031 -0.00028
F36 0.00444 0.01522 0.00850
F37 0.00327 -0.00016 0.00060
F38 -0.00011 -0.00088 -0.00158
F39 0.00030 -0.00276 -0.00056
F40 -0.00425 -0.00071 0.01532
F41 -0.00001 -0.00131 0.00036
F42 -0.02005 -0.01149 -0.02943
F43 0.18082 -0.01475 -0.00083
F44 -0.00008 0.00003 -0.00007
Ti1 -0.00033 0.00416 -0.00105
Ti2 0.00086 -0.00075 -0.01119
Mn1 0.00085 -0.00151 -0.00009
Mn2 0.00048 -0.00321 0.00079
Mn3 -0.00315 -0.00005 0.01193
Fe1 -0.00080 0.01434 -0.00018
Fe2 -0.00273 -0.02202 -0.00203
Zr1 -0.05806 0.01665 -0.00450
Zr2 0.00214 0.00288 -0.00793
Sn1 0.00003 0.00079 0.00059
Sn2 -0.03812 -0.01158 0.01076
Sn3 0.00010 -0.00067 0.00354

F43 moved by 0.00641 0.01356 0.00000; energy -87831.588180
F1 -0.00003 -0.00021 0.00002
F2 -0.00020 -0.00023 0.00074
F3 0.00045 0.00202 -0.00199
F4 0.00029 0.00003 -0.00030
F5 -0.00044 -0.00095 0.00063
F6 0.00013 -0.00005 -0.00032
F7 0.00127 0.00139 -0.00003
F8 0.00009 -0.00010 0.00037
F9 0.00408 -0.00361 -0.00382
F10 -0.00060 0.00090 -0.00119
F11 -0.00051 -0.00015 -0.00023
F12 0.00009 -0.00010 -0.00072
F13 0.00010 0.00001 -0.00087
F14 0.00132 0.00700 -0.00014
F15 0.00212 -0.00048 0.00004
F16 -0.01204 0.03241 -0.03354
F17 -0.00008 -0.00002 0.00002
F18 0.00118 0.00037 -0.00130
F19 0.00001 -0.00010 -0.00017
F20 -0.00065 -0.00203 0.00109
F21 0.00204 -0.00037 0.00012
F22 -0.00002 0.00018 -0.00026
F23 -0.00008 0.00007 -0.00013
F24 0.00013 -0.00014 -0.00119
F25 0.02300 0.01215 0.00746
F26 0.00000 0.00042 -0.00104
F27 0.00090 -0.00011 -0.00001
F28 -0.00048 -0.00132 -0.00032
F29 -0.00026 -0.00013 0.00077
F30 -0.00021 -0.00065 -0.00034
F31 -0.00297 -0.00670 0.00032
F32 -0.00127 0.00789 0.00226
F33 0.00006 0.00012 -0.00013
F34 -0.00016 0.00018 -0.00011
F35 0.00005 0.00013 -0.00062
F36 -0.01131 0.00914 0.00260
F37 -0.00053 -0.00074 -0.00070
F38 0.00012 0.00100 0.00143
F39 -0.00021 0.00135 0.00043
F40 -0.00068 -0.00268 -0.00291
F41 0.00005 0.00045 -0.00009
F42 0.01634 0.00443 0.02201
F43 -0.06843 -0.13366 0.04311
F44 -0.00057 0.00002 0.00013
Ti1 -0.00080 -0.00213 0.00365
Ti2 -0.00167 0.00189 0.00517
Mn1 0.00043 0.00023 -0.00009
Mn2 0.00067 -0.00068 0.00201
Mn3 0.00248 0.00296 -0.00635
Fe1 -0.00406 -0.01552 -0.00009
Fe2 0.00595 -0.00222 -0.00029
Zr1 -0.01109 0.04267 -0.01165
Zr2 -0.00148 0.00061 0.00325
Sn1 0.00012 -0.00110 -0.00113
Sn2 0.05655 0.04563 -0.02528
Sn3 0.00078 0.00051 -0.00031

F43 moved by -0.00641 -0.01356 0.00000; energy -87831.588194
F1 -0.00012 -0.00018 0.00002
F2 0.00037 0.00008 -0.00133
F3 -0.00109 -0.00151 0.00175
F4 -0.00035 -0.00044 0.00003
F5 0.00058 0.00115 -0.00134
F6 -0.00027 -0.00057 0.00071
F7 -0.00165 -0.00135 -0.00033
F8 0.00010 0.00056 -0.00019
F9 -0.00415 0.00322 0.00342
F10 0.00083 -0.00027 0.00013
F11 0.00073 0.00025 0.00078
F12 -0.00007 -0.00014 0.00061
F13 0.00002 -0.00032 0.00053
F14 -0.00122 -0.00658 -0.00007
F15 -0.00157 0.00008 -0.00026
F16 0.01165 -0.03262 0.03294
F17 -0.00002 0.00070 -0.00012
F18 -0.00089 0.00064 0.00163
F19 0.00038 -0.00066 0.00018
F20 0.00088 0.00285 -0.00111
F21 -0.00094 0.00078 0.00018
F22 -0.00028 0.00001 -0.00029
F23 0.00007 0.00005 0.00022
F24 0.00002 -0.00007 0.00043
F25 -0.02353 -0.01182 -0.00784
F26 0.00004 -0.00023 -0.00030
F27 -0.00017 0.00042 0.00009
F28 0.00053 0.00107 0.00043
F29 0.00033 -0.00009 -0.00107
F30 -0.00041 0.00060 0.00020
F31 0.00232 0.00782 -0.00045
F32 0.00064 -0.00792 -0.00238
F33 -0.00075 0.00008 0.00035
F34 0.00001 0.00022 0.00026
F35 0.00009 0.00010 0.00001
F36 0.01101 -0.00837 -0.00248
F37 0.00100 0.00054 0.00023
F38 -0.00053 -0.00101 -0.00176
F39 -0.00002 -0.00237 -0.00042
F40 -0.00072 0.00234 0.00366
F41 -0.00024 -0.00122 0.00058
F42 -0.01591 -0.00449 -0.02075
F43 0.06479 0.13161 -0.04082
F44 -0.00024 -0.00011 -0.00014
Ti1 0.00098 0.00378 -0.00177
Ti2 0.00095 -0.00209 -0.00315
Mn1 0.00019 0.00055 0.00072
Mn2 -0.00053 0.00012 -0.00031
Mn3 -0.00274 -0.00179 0.00676
Fe1 0.00494 0.01496 0.00057
Fe2 -0.00598 0.00048 0.00095
Zr1 0.00919 -0.04392 0.01150
Zr2 0.00120 -0.00024 -0.00426
Sn1 0.00055 0.00101 0.00044
Sn2 -0.04982 -0.04451 0.02279
Sn3 -0.00027 -0.00122 -0.00023

F43 moved by 0.00222 0.00244 0.01463; energy -87831.588748
F1 -0.00009 -0.00015 0.00093
F2 0.00002 -0.00006 0.00164
F3 -0.00056 0.00014 -0.00220
F4 0.00030 -0.00019 -0.00013
F5 0.00109 -0.00016 0.00065
F6 -0.00027 -0.00106 0.00043
F7 0.00038 0.00016 -0.00088
F8 0.00013 0.00069 0.00076
F9 -0.00400 0.00129 -0.00163
F10 0.00023 0.00035 -0.00210
F11 0.00071 0.00000 0.00127
F12 0.00009 0.00014 0.00223
F13 0.00000 -0.00020 0.00096
F14 -0.00039 0.00110 -0.00180
F15 0.00059 -0.00023 0.00062
F16 -0.00135 -0.03200 0.01256
F17 -0.00018 0.00121 0.00013
F18 -0.00079 -0.00005 0.00043
F19 0.00027 -0.00081 0.00039
F20 0.00025 -0.00135 -0.00022
F21 0.00363 0.00069 -0.00076
F22 -0.00022 0.00005 0.00005
F23 -0.00003 -0.00008 0.00105
F24 0.00001 -0.00009 0.00146
F25 0.01230 0.00809 -0.00080
F26 -0.00041 -0.00002 -0.00055
F27 -0.00008 0.00024 0.00069
F28 0.00060 -0.00196 0.00089
F29 0.00001 0.00009 0.00027
F30 -0.00033 0.00078 0.00068
F31 -0.00137 0.00052 -0.00431
F32 -0.00060 0.00283 -0.00064
F33 -0.00069 -0.00009 0.00067
F34 -0.00009 0.00036 0.00120
F35 0.00013 0.00009 0.00049
F36 -0.00886 0.00971 -0.00343
F37 -0.00184 0.00071 0.00233
F38 -0.00026 0.00003 0.00012
F39 -0.00015 0.00120 0.00052
F40 -0.00811 -0.00117 0.01118
F41 -0.00015 -0.00114 0.00080
F42 0.02089 0.00977 0.01369
F43 -0.02285 0.02101 -0.07528
F44 -0.00045 -0.00004 0.00030
Ti1 0.00039 0.00036 -0.00004
Ti2 0.00275 -0.00071 -0.00319
Mn1 0.00040 0.00010 -0.00187
Mn2 -0.00018 0.00098 -0.00001
Mn3 -0.00121 0.00011 -0.00828
Fe1 0.00085 -0.00344 0.00426
Fe2 0.00013 -0.00019 0.00420
Zr1 0.01773 -0.00995 0.02712
Zr2 0.00145 0.00143 -0.00791
Sn1 0.00044 0.00028 -0.00318
Sn2 -0.00998 -0.00898 0.02840
Sn3 -0.00031 -0.00039 -0.00419

F43 moved by -0.00222 -0.00244 -0.01463; energy -87831.588763
F1 -0.00006 -0.00023 -0.00089
F2 0.00015 -0.00008 -0.00223
F3 -0.00006 0.00038 0.00192
F4 -0.00035 -0.00021 -0.00014
F5 -0.00095 0.00037 -0.00140
F6 0.00012 0.00041 -0.00004
F7 -0.00074 -0.00011 0.00051
F8 0.00006 -0.00024 -0.00058
F9 0.00385 -0.00171 0.00127
F10 0.00000 0.00029 0.00101
F11 -0.00048 0.00011 -0.00072
F12 -0.00006 -0.00037 -0.00235
F13 0.00013 -0.00011 -0.00131
F14 0.00049 -0.00073 0.00159
F15 -0.00007 -0.00017 -0.00085
F16 0.00156 0.03160 -0.01200
F17 0.00009 -0.00051 -0.00023
F18 0.00107 0.00108 -0.00007
F19 0.00012 0.00005 -0.00038
F20 -0.00001 0.00226 0.00017
F21 -0.00262 -0.00031 0.00104
F22 -0.00007 0.00014 -0.00060
F23 0.00002 0.00020 -0.00096
F24 0.00014 -0.00013 -0.00220
F25 -0.01232 -0.00769 0.00078
F26 0.00045 0.00021 -0.00079
F27 0.00081 0.00008 -0.00061
F28 -0.00054 0.00169 -0.00077
F29 0.00005 -0.00031 -0.00056
F30 -0.00029 -0.00084 -0.00083
F31 0.00072 0.00065 0.00419
F32 -0.00006 -0.00263 0.00063
F33 0.00000 0.00030 -0.00044
F34 -0.00006 0.00005 -0.00105
F35 0.00001 0.00013 -0.00109
F36 0.00875 -0.00896 0.00342
F37 0.00227 -0.00088 -0.00269
F38 -0.00014 -0.00004 -0.00043
F39 -0.00007 -0.00221 -0.00051
F40 0.00701 0.00088 -0.01077
F41 -0.00004 0.00037 -0.00031
F42 -0.02031 -0.00960 -0.01280
F43 0.02277 -0.02150 0.07361
F44 -0.00035 -0.00005 -0.00030
Ti1 -0.00021 0.00130 0.00196
Ti2 -0.00339 0.00051 0.00514
Mn1 0.00021 0.00069 0.00248
Mn2 0.00032 -0.00154 0.00173
Mn3 0.00087 0.00103 0.00871
Fe1 -0.00003 0.00285 -0.00377
Fe2 -0.00012 -0.00161 -0.00354
Zr1 -0.01943 0.00902 -0.02678
Zr2 -0.00173 -0.00109 0.00692
Sn1 0.00024 -0.00035 0.00246
Sn2 0.01145 0.00790 -0.02824
Sn3 0.00082 -0.00034 0.00366

F44 moved by 0.01500 0.00001 0.00001; energy -87831.587134
F1 0.00663 0.00128 -0.00701
F2 -0.00109 -0.00032 0.00018
F3 -0.00013 0.00030 -0.00199
F4 0.00060 -0.00040 -0.00038
F5 0.00023 -0.00172 -0.00030
F6 0.00106 -0.00057 0.00015
F7 0.00431 -0.00010 -0.00052
F8 0.00971 -0.02179 0.00119
F9 0.00007 -0.00037 -0.00071
F10 -0.00006 0.00024 0.00040
F11 0.00056 -0.00018 0.00028
F12 -0.00006 0.00216 0.00061
F13 0.00127 -0.00038 -0.00101
F14 0.00001 0.00157 -0.00094
F15 0.00049 0.00008 -0.00049
F16 0.00072 -0.00022 0.00017
F17 0.00004 0.00022 -0.00011
F18 0.00024 0.00270 -0.00058
F19 0.00808 -0.01525 -0.00051
F20 0.00003 -0.00143 0.00102
F21 0.00016 0.00025 -0.00003
F22 0.05073 0.00136 -0.00156
F23 0.01067 -0.00124 0.01277
F24 0.00123 0.00006 -0.00150
F25 0.00006 -0.00190 -0.00103
F26 0.00012 0.00052 -0.00043
F27 0.00360 0.00157 -0.00013
F28 -0.00070 0.00029 0.00006
F29 0.01175 0.00393 0.01524
F30 0.00553 0.01984 -0.00097
F31 -0.00022 0.00189 0.00056
F32 -0.00438 -0.00004 -0.00049
F33 -0.00571 0.00213 0.00039
F34 -0.00004 -0.00136 0.00080
F35 -0.00163 -0.00053 -0.00059
F36 0.00015 0.00017 -0.00002
F37 0.00090 -0.00043 -0.00009
F38 0.01752 -0.00280 -0.02397
F39 -0.00007 -0.00060 -0.00010
F40 -0.00067 0.00155 0.00151
F41 0.00813 0.01511 0.00031
F42 -0.00008 0.00018 0.00019
F43 -0.00011 0.00003 -0.00039
F44 -0.28893 -0.01301 0.00708
Ti1 -0.00275 0.00074 0.00263
Ti2 -0.00315 0.00038 0.00248
Mn1 0.10708 0.01423 -0.01881
Mn2 0.00131 -0.00048 0.00130
Mn3 0.00119 0.00046 -0.00005
Fe1 0.00081 0.00082 0.01197
Fe2 0.00117 -0.00044 -0.00847
Zr1 -0.00130 0.00222 0.00004
Zr2 0.00080 -0.02044 -0.00376
Sn1 0.05385 -0.00453 0.01462
Sn2 0.00057 -0.00389 0.00050
Sn3 -0.00033 0.01813 0.00052

F44 moved by -0.01500 -0.00001 -0.00001; energy -87831.587162
F1 -0.00699 -0.00174 0.00665
F2 0.00125 0.00016 -0.00075
F3 -0.00049 0.00023 0.00173
F4 -0.00070 -0.00001 0.00011
F5 -0.00010 0.00191 -0.00045
F6 -0.00119 -0.00008 0.00024
F7 -0.00464 0.00014 0.00018
F8 -0.00946 0.02256 -0.00102
F9 -0.00016 -0.00007 0.00039
F10 0.00028 0.00040 -0.00140
F11 -0.00031 0.00026 0.00027
F12 0.00010 -0.00237 -0.00078
F13 -0.00113 0.00006 0.00061
F14 0.00009 -0.00119 0.00074
F15 0.00002 -0.00048 0.00026
F16 -0.00060 -0.00078 0.00036
F17 -0.00013 0.00049 0.00002
F18 0.00008 -0.00166 0.00091
F19 -0.00749 0.01399 0.00052
F20 0.00018 0.00238 -0.00108
F21 0.00076 0.00013 0.00033
F22 -0.04977 -0.00106 0.00095
F23 -0.01064 0.00136 -0.01308
F24 -0.00108 -0.00027 0.00071
F25 0.00013 0.00239 0.00096
F26 -0.00003 -0.00033 -0.00090
F27 -0.00286 -0.00120 0.00019
F28 0.00074 -0.00055 0.00005
F29 -0.01149 -0.00403 -0.01497
F30 -0.00636 -0.01949 0.00082
F31 -0.00030 -0.00083 -0.00070
F32 0.00370 0.00029 0.00044
F33 0.00500 -0.00157 -0.00014
F34 -0.00013 0.00177 -0.00068
F35 0.00177 0.00079 0.00007
F36 -0.00020 0.00050 0.00010
F37 -0.00040 0.00024 -0.00036
F38 -0.01823 0.00286 0.02438
F39 -0.00015 -0.00043 0.00011
F40 -0.00067 -0.00185 -0.00078
F41 -0.00846 -0.01628 0.00015
F42 0.00003 -0.00031 0.00051
F43 0.00053 0.00010 -0.00040
F44 0.28521 0.00856 -0.00242
Ti1 0.00289 0.00094 -0.00065
Ti2 0.00244 -0.00060 -0.00048
Mn1 -0.09113 -0.01126 0.01704
Mn2 -0.00116 -0.00010 0.00028
Mn3 -0.00149 0.00071 0.00048
Fe1 -0.00009 -0.00143 -0.01158
Fe2 -0.00102 -0.00130 0.00898
Zr1 -0.00056 -0.00301 -0.00019
Zr2 -0.00126 0.02069 0.00276
Sn1 -0.06651 0.00617 -0.01787
Sn2 0.00110 0.00294 -0.00071
Sn3 0.00104 -0.01876 -0.00095

F44 moved by 0.00641 0.01356 0.00000; energy -87831.588421
F1 0.00209 -0.00139 -0.00234
F2 -0.00040 -0.00001 -0.00102
F3 -0.00024 0.00024 -0.00086
F4 0.00016 -0.00030 -0.00021
F5 -0.00019 -0.00010 -0.00043
F6 0.00039 -0.00057 0.00015
F7 0.00178 -0.00008 -0.00024
F8 -0.00313 -0.00084 -0.00031
F9 0.00001 -0.00026 -0.00057
F10 0.00005 0.00025 0.00025
F11 0.00095 0.00087 0.00030
F12 0.00032 0.00157 0.00045
F13 0.00057 -0.00030 -0.00026
F14 0.00009 0.00059 -0.00058
F15 0.00046 -0.00005 -0.00033
F16 0.00041 -0.00024 0.00012
F17 -0.00001 0.00063 -0.00009
F18 0.00076 0.00232 -0.00090
F19 -0.00414 -0.00623 0.00049
F20 -0.00009 -0.00044 0.00019
F21 0.00024 0.00031 -0.00008
F22 0.02274 -0.00225 -0.00078
F23 0.00445 -0.00212 0.00535
F24 0.00057 0.00003 -0.00117
F25 0.00004 -0.00061 -0.00037
F26 0.00014 0.00024 -0.00056
F27 0.00153 0.00293 -0.00035
F28 -0.00027 -0.00048 0.00001
F29 0.00781 0.00036 0.00802
F30 0.01798 0.02152 -0.00427
F31 -0.00022 0.00112 0.00025
F32 -0.00207 -0.00019 -0.00002
F33 -0.00337 0.02034 0.00295
F34 -0.00054 0.00029 0.00059
F35 -0.00071 -0.00017 0.00040
F36 0.00001 0.00029 -0.00006
F37 0.00045 -0.00022 -0.00021
F38 0.00717 -0.00320 -0.01010
F39 -0.00010 -0.00024 -0.00004
F40 -0.00029 0.00133 0.00114
F41 0.00634 0.00805 0.00049
F42 -0.00001 0.00009 -0.00018
F43 0.00001 0.00015 -0.00040
F44 -0.13475 -0.06601 0.00988
Ti1 -0.00107 0.00083 0.00139
Ti2 -0.00155 -0.00015 0.00210
Mn1 0.06378 0.03291 -0.01217
Mn2 0.00050 -0.00014 0.00021
Mn3 0.00037 0.00056 0.00116
Fe1 0.00060 0.00065 0.00504
Fe2 0.00061 0.00002 -0.00398
Zr1 -0.00085 0.00012 0.00029
Zr2 -0.00318 -0.01630 -0.00191
Sn1 0.00916 0.00701 0.00229
Sn2 0.00026 -0.00278 0.00082
Sn3 0.00435 0.00005 0.00047

F44 moved by -0.00641 -0.01356 0.00000; energy -87831.588437
F1 -0.00239 0.00093 0.00232
F2 0.00056 -0.00014 0.00042
F3 -0.00038 0.00029 0.00059
F4 -0.00023 -0.00010 -0.00005
F5 0.00033 0.00029 -0.00033
F6 -0.00053 -0.00008 0.00025
F7 -0.00210 0.00013 -0.00013
F8 0.00336 0.00119 0.00048
F9 -0.00010 -0.00020 0.00025
F10 0.00017 0.00039 -0.00130
F11 -0.00077 -0.00078 0.00025
F12 -0.00030 -0.00180 -0.00062
F13 -0.00044 -0.00001 -0.00010
F14 0.00000 -0.00019 0.00038
F15 0.00006 -0.00034 0.00010
F16 -0.00029 -0.00076 0.00041
F17 -0.00008 0.00005 0.00000
F18 -0.00047 -0.00131 0.00125
F19 0.00440 0.00540 -0.00046
F20 0.00032 0.00140 -0.00025
F21 0.00070 0.00007 0.00037
F22 -0.02262 0.00239 0.00020
F23 -0.00440 0.00228 -0.00531
F24 -0.00041 -0.00025 0.00041
F25 0.00014 0.00108 0.00029
F26 -0.00008 -0.00004 -0.00077
F27 -0.00076 -0.00263 0.00044
F28 0.00031 0.00025 0.00010
F29 -0.00763 -0.00062 -0.00813
F30 -0.01782 -0.02061 0.00384
F31 -0.00030 -0.00008 -0.00040
F32 0.00138 0.00044 0.00000
F33 0.00279 -0.02093 -0.00289
F34 0.00040 0.00011 -0.00046
F35 0.00085 0.00040 -0.00100
F36 -0.00006 0.00037 0.00013
F37 0.00003 0.00003 -0.00023
F38 -0.00756 0.00327 0.00986
F39 -0.00012 -0.00078 0.00006
F40 -0.00106 -0.00164 -0.00040
F41 -0.00674 -0.00899 -0.00003
F42 -0.00003 -0.00022 0.00087
F43 0.00041 -0.00002 -0.00040
F44 0.12966 0.06595 -0.00897
Ti1 0.00123 0.00082 0.00054
Ti2 0.00084 -0.00003 -0.00014
Mn1 -0.05923 -0.03218 0.01225
Mn2 -0.00035 -0.00045 0.00146
Mn3 -0.00067 0.00060 -0.00071
Fe1 0.00020 -0.00126 -0.00456
Fe2 -0.00055 -0.00178 0.00459
Zr1 -0.00102 -0.00089 -0.00043
Zr2 0.00291 0.01660 0.00089
Sn1 -0.00914 -0.00685 -0.00297
Sn2 0.00142 0.00184 -0.00107
Sn3 -0.00388 -0.00068 -0.00095

F44 moved by 0.00222 0.00244 0.01463; energy -87831.588888
F1 -0.01326 -0.00161 0.00346
F2 -0.00025 -0.00061 0.00081
F3 -0.00039 0.00022 0.00147
F4 -0.00005 -0.00018 0.00014
F5 0.00000 -0.00021 -0.00117
F6 0.00025 -0.00028 0.00067
F7 0.00032 -0.00003 0.00042
F8 0.00054 -0.00253 -0.00201
F9 -0.00011 -0.00030 0.00104
F10 0.00014 0.00027 0.00163
F11 0.00029 0.00014 -0.00004
F12 0.00004 0.00034 -0.00072
F13 0.00030 0.00008 0.00029
F14 -0.00005 -0.00029 0.00016
F15 0.00017 -0.00022 0.00005
F16 0.00002 -0.00057 0.00031
F17 -0.00003 0.00033 0.00017
F18 -0.00009 0.00021 -0.00060
F19 0.00112 -0.00258 -0.00156
F20 0.00043 -0.00045 0.00065
F21 0.00045 0.00015 0.00032
F22 0.00781 -0.00009 -0.00422
F23 0.00723 -0.00085 0.00460
F24 0.00040 -0.00038 -0.00007
F25 0.00001 0.00069 0.00018
F26 0.00033 0.00032 -0.00027
F27 0.00087 0.00086 -0.00052
F28 -0.00018 -0.00010 0.00049
F29 0.01393 0.00274 0.00484
F30 -0.00015 0.00161 -0.00294
F31 -0.00022 0.00118 0.00032
F32 -0.00081 0.00024 0.00165
F33 -0.00139 0.00712 -0.00110
F34 -0.00016 0.00007 -0.00013
F35 -0.00046 0.00039 0.00124
F36 0.00013 0.00034 0.00056
F37 0.00050 -0.00029 0.00011
F38 -0.00672 0.00021 0.00035
F39 -0.00009 -0.00055 0.00023
F40 -0.00045 0.00051 -0.00007
F41 0.00156 0.00277 -0.00125
F42 -0.00006 -0.00014 0.00183
F43 0.00022 0.00020 -0.00013
F44 -0.03948 -0.00466 -0.04963
Ti1 -0.00066 0.00025 -0.00126
Ti2 -0.00109 0.00055 -0.00079
Mn1 -0.00394 0.00210 0.03162
Mn2 0.00027 -0.00070 -0.00202
Mn3 0.00033 0.00108 -0.00209
Fe1 0.00166 -0.00036 -0.00209
Fe2 -0.00113 -0.00097 -0.00510
Zr1 -0.00112 0.00032 -0.00149
Zr2 -0.00071 -0.00384 0.00260
Sn1 0.03183 -0.00364 0.01836
Sn2 0.00086 -0.00081 -0.00128
Sn3 0.00104 0.00194 0.00194

F44 moved by -0.00222 -0.00244 -0.01463; energy -87831.588895
F1 0.01338 0.00122 -0.00370
F2 0.00042 0.00047 -0.00142
F3 -0.00023 0.00031 -0.00173
F4 0.00000 -0.00022 -0.00041
F5 0.00014 0.00040 0.00039
F6 -0.00040 -0.00036 -0.00027
F7 -0.00065 0.00008 -0.00078
F8 -0.00031 0.00296 0.00219
F9 0.00002 -0.00015 -0.00136
F10 0.00008 0.00037 -0.00270
F11 -0.00006 -0.00004 0.00059
F12 -0.00002 -0.00058 0.00060
F13 -0.00017 -0.00039 -0.00064
F14 0.00015 0.00068 -0.00036
F15 0.00036 -0.00017 -0.00027
F16 0.00010 -0.00042 0.00021
F17 -0.00007 0.00036 -0.00026
F18 0.00038 0.00081 0.00093
F19 -0.00077 0.00182 0.00156
F20 -0.00019 0.00141 -0.00070
F21 0.00048 0.00023 -0.00003
F22 -0.00806 0.00029 0.00364
F23 -0.00740 0.00099 -0.00465
F24 -0.00025 0.00017 -0.00067
F25 0.00018 -0.00020 -0.00026
F26 -0.00029 -0.00013 -0.00107
F27 -0.00014 -0.00055 0.00059
F28 0.00023 -0.00015 -0.00038
F29 -0.01341 -0.00286 -0.00491
F30 -0.00060 -0.00173 0.00280
F31 -0.00030 -0.00012 -0.00047
F32 0.00013 0.00002 -0.00163
F33 0.00071 -0.00692 0.00138
F34 0.00001 0.00034 0.00027
F35 0.00061 -0.00018 -0.00188
F36 -0.00018 0.00031 -0.00049
F37 -0.00003 0.00010 -0.00055
F38 0.00621 -0.00022 -0.00062
F39 -0.00013 -0.00048 -0.00022
F40 -0.00088 -0.00081 0.00078
F41 -0.00178 -0.00358 0.00175
F42 0.00002 0.00001 -0.00115
F43 0.00020 -0.00006 -0.00067
F44 0.03962 0.00468 0.04853
Ti1 0.00084 0.00140 0.00317
Ti2 0.00040 -0.00074 0.00273
Mn1 0.00347 -0.00152 -0.03037
Mn2 -0.00013 0.00012 0.00372
Mn3 -0.00064 0.00007 0.00257
Fe1 -0.00084 -0.00024 0.00257
Fe2 0.00115 -0.00080 0.00571
Zr1 -0.00075 -0.00109 0.00136
Zr2 0.00042 0.00421 -0.00356
Sn1 -0.03138 0.00364 -0.01848
Sn2 0.00081 -0.00013 0.00105
Sn3 -0.00052 -0.00264 -0.00245

Ti1 moved by 0.01500 0.00001 0.00001; energy -87831.585627
F1 -0.00002 0.00053 0.00492
F2 0.00013 -0.00038 -0.00011
F3 0.01817 0.00168 -0.00201
F4 0.13372 -0.00020 0.03638
F5 0.00000 -0.00009 -0.00058
F6 0.01725 -0.00155 -0.00025
F7 0.00152 0.00028 -0.00188
F8 0.00033 -0.00336 -0.00020
F9 0.00024 -0.00008 -0.00017
F10 -0.01204 -0.00029 0.00177
F11 0.00313 -0.00018 0.00080
F12 -0.00089 0.00231 -0.00816
F13 0.02212 0.00021 -0.01799
F14 0.00121 0.00171 0.00062
F15 -0.00065 0.00192 -0.00008
F16 0.00107 -0.00077 0.00003
F17 -0.00918 0.00164 -0.00010
F18 -0.00020 0.00040 -0.00060
F19 0.00000 0.00010 0.00078
F20 -0.00067 0.00105 -0.00011
F21 -0.00033 0.00061 0.00017
F22 0.00301 0.00019 -0.00040
F23 -0.00020 -0.00246 -0.00643
F24 0.00007 -0.00008 0.00002
F25 0.00065 -0.00171 0.00035
F26 0.17940 -0.00414 -0.00490
F27 -0.00120 0.00017 0.00030
F28 -0.01364 -0.00011 0.00068
F29 -0.00007 0.00027 0.00226
F30 -0.00041 0.00242 0.00011
F31 -0.00112 0.00098 -0.00053
F32 -0.00176 0.00006 0.00105
F33 -0.00325 0.00033 0.00039
F34 -0.00086 -0.00146 0.00600
F35 -0.01532 0.00001 0.00026
F36 -0.00271 -0.00361 -0.00380
F37 0.00096 -0.00163 -0.00035
F38 0.00008 -0.00017 0.00017
F39 0.02055 0.00103 0.00007
F40 -0.00042 0.00034 -0.00038
F41 0.00037 0.00061 -0.00096
F42 0.00025 0.00029 0.00028
F43 0.00061 -0.00111 0.00004
F44 -0.00323 0.00001 -0.00036
Ti1 -0.49055 0.00706 0.00177
Ti2 -0.00073 -0.00402 0.00036
Mn1 0.00046 -0.00283 -0.00683
Mn2 0.15218 0.00088 -0.00682
Mn3 -0.00077 0.00040 0.00004
Fe1 -0.00684 -0.00022 -0.00605
Fe2 0.00648 -0.00087 -0.00014
Zr1 0.00084 0.00336 0.00300
Zr2 0.00051 -0.00251 0.00788
Sn1 -0.00019 0.00270 0.00706
Sn2 0.00044 -0.00194 0.00019
Sn3 0.00148 0.00223 -0.00761

Ti1 moved by -0.01500 -0.00001 -0.00001; energy -87831.585640
F1 -0.00017 -0.00089 -0.00492
F2 0.00004 0.00019 -0.00046
F3 -0.01905 -0.00144 0.00324
F4 -0.15309 -0.00014 -0.04163
F5 0.00013 0.00029 -0.00016
F6 -0.01731 -0.00039 0.00042
F7 -0.00190 -0.00024 0.00155
F8 -0.00013 0.00380 0.00037
F9 -0.00033 -0.00032 -0.00025
F10 0.01221 0.00092 -0.00272
F11 -0.00289 0.00027 -0.00022
F12 0.00095 -0.00252 0.00797
F13 -0.02158 -0.00046 0.01454
F14 -0.00111 -0.00130 -0.00083
F15 0.00117 -0.00230 -0.00016
F16 -0.00095 -0.00022 0.00051
F17 0.00906 -0.00084 -0.00002
F18 0.00049 0.00062 0.00094
F19 0.00037 -0.00084 -0.00075
F20 0.00090 -0.00005 0.00007
F21 0.00127 -0.00023 0.00013
F22 -0.00330 0.00002 -0.00013
F23 0.00024 0.00254 0.00641
F24 0.00008 -0.00009 -0.00075
F25 -0.00047 0.00218 -0.00042
F26 -0.15727 0.00386 0.00240
F27 0.00192 0.00015 -0.00022
F28 0.01367 -0.00011 -0.00059
F29 0.00013 -0.00049 -0.00251
F30 -0.00021 -0.00246 -0.00025
F31 0.00060 0.00003 0.00040
F32 0.00111 0.00019 -0.00103
F33 0.00256 -0.00012 -0.00018
F34 0.00065 0.00186 -0.00592
F35 0.01547 0.00020 -0.00086
F36 0.00268 0.00433 0.00391
F37 -0.00048 0.00145 -0.00012
F38 -0.00048 0.00017 -0.00044
F39 -0.02066 -0.00007 0.00000
F40 -0.00091 -0.00065 0.00113
F41 -0.00052 -0.00137 0.00147
F42 -0.00028 -0.00045 0.00031
F43 -0.00020 0.00124 -0.00084
F44 0.00241 -0.00010 0.00035
Ti1 0.48760 -0.00536 0.00845
Ti2 0.00006 0.00322 0.00169
Mn1 0.00023 0.00356 0.00740
Mn2 -0.15193 -0.00154 0.00834
Mn3 0.00044 0.00118 0.00047
Fe1 0.00764 -0.00041 0.00647
Fe2 -0.00643 -0.00089 0.00060
Zr1 -0.00273 -0.00420 -0.00315
Zr2 -0.00086 0.00290 -0.00888
Sn1 0.00078 -0.00282 -0.00776
Sn2 0.00123 0.00104 -0.00041
Sn3 -0.00087 -0.00290 0.00703

Ti1 moved by 0.00641 0.01356 0.00000; energy -87831.586375
F1 0.00069 0.00014 -0.00245
F2 -0.00018 -0.00742 0.00573
F3 0.00916 0.01664 -0.01011
F4 0.05886 0.01307 0.01642
F5 0.00013 -0.00001 0.00079
F6 0.00513 0.05420 0.00565
F7 0.00164 0.00097 -0.00059
F8 -0.00012 -0.00518 0.00007
F9 -0.00070 -0.00987 0.01359
F10 -0.00486 0.00070 0.00012
F11 0.00184 0.00004 0.00208
F12 0.00253 -0.00001 0.00279
F13 0.00940 0.01625 -0.01464
F14 0.00044 0.00522 -0.00226
F15 0.02987 -0.01104 0.00135
F16 -0.00079 -0.00103 0.00015
F17 -0.00291 -0.01737 0.00257
F18 0.00020 0.00068 0.00021
F19 0.00015 0.00255 0.00059
F20 -0.00011 0.00103 -0.00035
F21 0.00344 -0.00028 0.00033
F22 0.00164 0.00037 -0.00141
F23 -0.00322 -0.00139 -0.00820
F24 -0.00057 -0.00896 -0.00715
F25 0.00002 -0.00138 0.00169
F26 0.07206 0.01010 -0.00201
F27 -0.00029 -0.00104 0.00040
F28 -0.00570 0.00018 0.00059
F29 -0.00009 -0.00023 -0.00115
F30 0.00025 -0.00170 -0.00010
F31 -0.00029 -0.00142 -0.00047
F32 -0.00194 0.00058 0.00087
F33 -0.00212 0.00117 0.00094
F34 -0.00338 -0.00108 0.00833
F35 -0.00652 0.00107 -0.00043
F36 -0.00566 -0.00498 -0.00433
F37 -0.02956 -0.01292 0.00116
F38 -0.00018 0.00025 0.00041
F39 0.01039 0.12433 0.01601
F40 -0.00073 -0.00068 0.00097
F41 0.00027 0.00371 -0.00063
F42 0.00088 -0.00634 -0.01085
F43 -0.00264 -0.00197 0.00008
F44 -0.00172 0.00003 -0.00068
Ti1 -0.20280 -0.33557 0.00149
Ti2 -0.00181 0.10612 -0.00548
Mn1 -0.00110 -0.00048 0.00354
Mn2 0.06352 -0.00382 -0.00164
Mn3 -0.00258 0.07151 -0.00207
Fe1 -0.00251 -0.00852 -0.00969
Fe2 0.00274 -0.00147 0.00107
Zr1 0.00447 0.00960 -0.00597
Zr2 -0.00217 0.00004 -0.00414
Sn1 0.00270 0.00124 0.00903
Sn2 0.00130 0.00314 0.00862
Sn3 0.00346 0.00120 -0.01084

Ti1 moved by -0.00641 -0.01356 0.00000; energy -87831.586324
F1 -0.00084 -0.00049 0.00248
F2 0.00032 0.00734 -0.00621
F3 -0.01001 -0.01654 0.01067
F4 -0.06071 -0.01245 -0.01719
F5 0.00001 0.00021 -0.00153
F6 -0.00606 -0.04406 -0.00474
F7 -0.00199 -0.00093 0.00022
F8 0.00031 0.00563 0.00009
F9 0.00061 0.00931 -0.01385
F10 0.00509 -0.00005 -0.00124
F11 -0.00164 0.00004 -0.00150
F12 -0.00249 -0.00027 -0.00289
F13 -0.00905 -0.01650 0.01108
F14 -0.00035 -0.00488 0.00207
F15 -0.02932 0.01060 -0.00158
F16 0.00089 0.00003 0.00040
F17 0.00286 0.01800 -0.00268
F18 0.00009 0.00035 0.00015
F19 0.00023 -0.00331 -0.00057
F20 0.00035 -0.00010 0.00031
F21 -0.00249 0.00066 -0.00001
F22 -0.00190 -0.00016 0.00086
F23 0.00318 0.00153 0.00812
F24 0.00074 0.00867 0.00645
F25 0.00016 0.00191 -0.00175
F26 -0.07027 -0.01113 0.00052
F27 0.00104 0.00135 -0.00033
F28 0.00568 -0.00025 -0.00049
F29 0.00016 0.00001 0.00088
F30 -0.00088 0.00166 -0.00005
F31 -0.00023 0.00249 0.00032
F32 0.00127 -0.00032 -0.00088
F33 0.00145 -0.00098 -0.00071
F34 0.00323 0.00143 -0.00835
F35 0.00666 -0.00084 -0.00016
F36 0.00565 0.00566 0.00446
F37 0.03007 0.01269 -0.00164
F38 -0.00023 -0.00025 -0.00071
F39 -0.00961 -0.14179 -0.01811
F40 -0.00060 0.00037 -0.00023
F41 -0.00043 -0.00444 0.00113
F42 -0.00093 0.00627 0.01151
F43 0.00304 0.00210 -0.00085
F44 0.00087 -0.00012 0.00067
Ti1 0.20278 0.34324 0.00522
Ti2 0.00091 -0.10560 0.00749
Mn1 0.00174 0.00120 -0.00297
Mn2 -0.06336 0.00320 0.00340
Mn3 0.00241 -0.07073 0.00242
Fe1 0.00330 0.00786 0.01020
Fe2 -0.00270 -0.00031 -0.00041
Zr1 -0.00637 -0.01035 0.00565
Zr2 0.00183 0.00036 0.00305
Sn1 -0.00207 -0.00142 -0.00964
Sn2 0.00039 -0.00409 -0.00895
Sn3 -0.00289 -0.00181 0.01034

Ti1 moved by 0.00222 0.00244 0.01463; energy -87831.585170
F1 0.00355 -0.00447 -0.00920
F2 -0.00072 -0.00126 0.00825
F3 -0.00249 -0.00688 0.01380
F4 0.06291 0.00255 0.03890
F5 -0.00077 0.00063 -0.01236
F6 0.00205 0.00043 0.02071
F7 -0.01338 -0.00058 -0.00774
F8 -0.00018 0.00046 -0.00292
F9 -0.00037 0.00037 0.01187
F10 -0.00083 0.00037 0.00657
F11 -0.00024 0.00286 -0.00522
F12 -0.00437 0.00428 -0.00805
F13 -0.01630 -0.01227 0.38343
F14 0.00030 -0.01602 -0.00786
F15 0.00888 -0.00278 0.00311
F16 -0.00073 -0.00123 -0.00415
F17 -0.00145 -0.00711 0.00401
F18 -0.00001 -0.00108 -0.01115
F19 0.00264 -0.00144 -0.00473
F20 0.00004 -0.00073 -0.00292
F21 0.00053 -0.00006 -0.00157
F22 0.00043 -0.00222 -0.00414
F23 -0.00600 -0.00575 -0.00565
F24 0.00085 -0.00267 0.00739
F25 0.00010 0.01380 -0.00684
F26 -0.00009 0.00258 0.02010
F27 -0.00015 0.00080 -0.00283
F28 -0.00297 0.00311 0.00353
F29 -0.00013 -0.00141 -0.01623
F30 0.00017 -0.00171 -0.00157
F31 -0.00109 0.00308 -0.00240
F32 0.01134 0.00059 -0.00676
F33 0.00014 0.00022 -0.00174
F34 0.00576 0.00645 -0.00258
F35 -0.00210 0.00029 0.00844
F36 -0.00352 -0.00381 -0.00207
F37 -0.00905 -0.00326 0.00324
F38 -0.00043 -0.00127 -0.02038
F39 0.00349 0.04026 0.02911
F40 0.00003 0.00049 -0.00906
F41 -0.00401 -0.00059 -0.00692
F42 0.00007 -0.00327 0.00568
F43 0.00168 0.00161 -0.00193
F44 0.00076 -0.00033 -0.00256
Ti1 -0.07171 -0.05983 -0.54909
Ti2 -0.00140 0.02841 -0.02770
Mn1 -0.00608 0.01073 0.02484
Mn2 0.03229 -0.00019 -0.02400
Mn3 0.00001 0.01850 -0.01950
Fe1 0.00139 0.00226 0.08114
Fe2 0.00163 -0.00147 0.01321
Zr1 0.00123 -0.00444 0.00849
Zr2 0.00826 -0.00743 0.02843
Sn1 0.00902 0.01144 0.02833
Sn2 0.00079 0.00880 0.01670
Sn3 -0.00978 -0.00983 0.02244

Ti1 moved by -0.00222 -0.00244 -0.01463; energy -87831.585263
F1 -0.00360 0.00399 0.00915
F2 0.00088 0.00108 -0.00870
F3 0.00280 0.00897 -0.02137
F4 -0.06452 -0.00274 -0.03815
F5 0.00091 -0.00044 0.01156
F6 -0.00226 -0.00158 -0.02041
F7 0.01311 0.00063 0.00744
F8 0.00038 -0.00002 0.00311
F9 0.00029 -0.00081 -0.01240
F10 0.00109 0.00028 -0.00783
F11 0.00048 -0.00271 0.00574
F12 0.00432 -0.00445 0.00796
F13 0.01363 0.00986 -0.35185
F14 -0.00022 0.01651 0.00774
F15 -0.00832 0.00239 -0.00334
F16 0.00087 0.00025 0.00465
F17 0.00138 0.00768 -0.00413
F18 0.00029 0.00212 0.01147
F19 -0.00221 0.00066 0.00472
F20 0.00020 0.00171 0.00284
F21 0.00039 0.00044 0.00183
F22 -0.00070 0.00238 0.00358
F23 0.00588 0.00575 0.00568
F24 -0.00068 0.00248 -0.00795
F25 0.00008 -0.01335 0.00678
F26 -0.00097 -0.00236 -0.02117
F27 0.00087 -0.00049 0.00292
F28 0.00303 -0.00311 -0.00345
F29 0.00021 0.00118 0.01594
F30 -0.00079 0.00164 0.00143
F31 0.00058 -0.00205 0.00223
F32 -0.01205 -0.00034 0.00676
F33 -0.00084 -0.00001 0.00198
F34 -0.00582 -0.00596 0.00275
F35 0.00228 -0.00006 -0.00889
F36 0.00350 0.00449 0.00211
F37 0.00949 0.00308 -0.00371
F38 0.00002 0.00126 0.02006
F39 -0.00366 -0.04134 -0.02827
F40 -0.00136 -0.00079 0.00975
F41 0.00377 -0.00018 0.00736
F42 -0.00011 0.00316 -0.00517
F43 -0.00127 -0.00149 0.00111
F44 -0.00158 0.00024 0.00256
Ti1 0.07657 0.06229 0.52460
Ti2 0.00070 -0.02891 0.02960
Mn1 0.00661 -0.00982 -0.02413
Mn2 -0.03247 -0.00044 0.02587
Mn3 -0.00032 -0.01714 0.02000
Fe1 -0.00050 -0.00279 -0.08143
Fe2 -0.00165 -0.00030 -0.01244
Zr1 -0.00313 0.00368 -0.00845
Zr2 -0.00843 0.00767 -0.02939
Sn1 -0.00823 -0.01136 -0.02896
Sn2 0.00089 -0.00983 -0.01679
Sn3 0.01017 0.00903 -0.02294

Ti2 moved by 0.01500 0.00001 0.00001; energy -87831.585577
F1 0.00011 -0.00088 0.00519
F2 -0.01644 0.00003 -0.00015
F3 0.00017 0.00053 0.00017
F4 0.00117 -0.00184 0.00006
F5 0.00022 -0.00025 -0.00080
F6 0.01733 0.00274 -0.00006
F7 0.00009 -0.00045 -0.00011
F8 -0.00026 0.00007 -0.00139
F9 0.01947 0.00222 0.00226
F10 0.00034 0.00050 -0.00095
F11 -0.00335 0.00012 -0.00017
F12 0.00013 0.00238 0.00974
F13 -0.00009 -0.00014 0.00012
F14 -0.00069 0.00086 -0.00036
F15 0.15494 0.00431 -0.00176
F16 -0.00043 -0.00076 0.00138
F17 0.02129 -0.00657 0.00249
F18 0.00010 0.00110 0.00049
F19 0.00030 -0.00312 -0.00005
F20 0.00111 -0.00020 0.00071
F21 0.00101 0.00007 -0.00144
F22 0.00331 0.00035 -0.00079
F23 -0.00098 0.00211 -0.00586
F24 0.01879 -0.00067 0.01791
F25 0.00085 0.00053 -0.00067
F26 -0.00163 0.00219 -0.00061
F27 0.00287 -0.00005 -0.00056
F28 -0.01455 -0.00081 -0.00074
F29 0.00021 0.00000 0.00182
F30 -0.00020 -0.00069 0.00086
F31 -0.00119 0.00022 -0.00046
F32 -0.00068 0.00039 0.00007
F33 0.00223 -0.00020 -0.00023
F34 -0.00002 -0.00228 -0.00676
F35 0.00013 0.00030 0.00030
F36 0.00689 0.00195 0.01001
F37 0.16436 -0.00542 -0.03636
F38 -0.00019 0.00018 -0.00089
F39 -0.00941 -0.00139 -0.00028
F40 -0.00144 -0.00031 0.00172
F41 -0.00001 0.00283 -0.00041
F42 -0.01084 0.00008 -0.00246
F43 -0.00103 -0.00079 0.00310
F44 -0.00321 -0.00005 -0.00035
Ti1 -0.00032 -0.00016 0.00020
Ti2 -0.49602 0.00986 0.00235
Mn1 -0.00152 0.00244 -0.00712
Mn2 -0.00010 -0.00248 0.00068
Mn3 0.15611 0.00114 0.00689
Fe1 0.00019 -0.00061 0.00049
Fe2 0.00024 0.00033 -0.00001
Zr1 -0.01748 -0.00713 -0.00303
Zr2 -0.00058 -0.00254 -0.01069
Sn1 0.00067 -0.00323 0.00799
Sn2 0.00836 -0.00019 0.00047
Sn3 -0.00038 0.00334 0.00798

Ti2 moved by -0.01500 -0.00001 -0.00001; energy -87831.585579
F1 -0.00028 0.00051 -0.00521
F2 0.01661 -0.00017 -0.00045
F3 -0.00078 -0.00002 -0.00053
F4 -0.00120 0.00143 -0.00035
F5 -0.00008 0.00045 0.00006
F6 -0.01746 -0.00227 0.00031
F7 -0.00043 0.00050 -0.00026
F8 0.00048 0.00037 0.00157
F9 -0.01932 -0.00228 -0.00091
F10 -0.00012 0.00017 -0.00019
F11 0.00358 -0.00002 0.00072
F12 -0.00016 -0.00264 -0.00994
F13 0.00022 -0.00021 -0.00044
F14 0.00078 -0.00051 0.00017
F15 -0.17661 -0.00517 0.00107
F16 0.00056 -0.00024 -0.00084
F17 -0.02129 0.00542 -0.00248
F18 0.00018 -0.00008 -0.00014
F19 0.00008 0.00236 0.00006
F20 -0.00087 0.00115 -0.00076
F21 -0.00010 0.00030 0.00176
F22 -0.00362 -0.00018 0.00026
F23 0.00103 -0.00198 0.00586
F24 -0.01919 0.00054 -0.02183
F25 -0.00067 -0.00002 0.00061
F26 0.00164 -0.00201 -0.00074
F27 -0.00215 0.00039 0.00067
F28 0.01462 0.00047 0.00081
F29 -0.00015 -0.00023 -0.00210
F30 -0.00045 0.00064 -0.00100
F31 0.00068 0.00087 0.00032
F32 0.00001 -0.00014 -0.00008
F33 -0.00292 0.00042 0.00047
F34 -0.00007 0.00269 0.00681
F35 0.00002 -0.00002 -0.00087
F36 -0.00685 -0.00134 -0.00983
F37 -0.14313 0.00462 0.03154
F38 -0.00022 -0.00019 0.00060
F39 0.00918 0.00032 0.00025
F40 0.00010 0.00001 -0.00098
F41 -0.00017 -0.00360 0.00090
F42 0.01085 -0.00022 0.00324
F43 0.00148 0.00092 -0.00385
F44 0.00238 -0.00004 0.00034
Ti1 0.00048 0.00231 0.00180
Ti2 0.49701 -0.00867 0.00624
Mn1 0.00222 -0.00163 0.00773
Mn2 0.00025 0.00145 0.00106
Mn3 -0.15653 0.00010 -0.00653
Fe1 0.00062 0.00001 0.00000
Fe2 -0.00021 -0.00214 0.00068
Zr1 0.01554 0.00637 0.00286
Zr2 0.00039 0.00286 0.00965
Sn1 -0.00009 0.00319 -0.00871
Sn2 -0.00668 -0.00073 -0.00089
Sn3 0.00081 -0.00411 -0.00856

Ti2 moved by 0.00641 0.01356 0.00000; energy -87831.586472
F1 -0.00104 -0.00024 0.00724
F2 -0.00683 0.00106 0.00029
F3 0.00082 -0.00560 -0.01206
F4 -0.02780 -0.01235 -0.00191
F5 -0.00019 0.00006 -0.00132
F6 0.00843 0.01551 -0.00465
F7 -0.00282 -0.00094 -0.00020
F8 -0.00043 0.00413 -0.00041
F9 0.01131 0.02110 0.01840
F10 -0.00009 -0.00514 0.00839
F11 -0.00203 -0.00018 -0.00063
F12 0.00300 0.00069 -0.00445
F13 -0.00031 -0.00887 0.00734
F14 -0.00009 -0.00172 -0.00056
F15 0.07719 0.01370 -0.00176
F16 -0.00062 0.00006 0.00140
F17 0.00251 0.15413 -0.01610
F18 0.00020 0.00014 -0.00114
F19 -0.00037 -0.00416 0.00011
F20 0.00064 0.00018 0.00184
F21 0.00042 0.00091 -0.00124
F22 0.00066 0.00056 0.00046
F23 0.00247 0.00080 0.00291
F24 0.00678 0.01433 -0.00773
F25 0.00058 0.00223 -0.00172
F26 0.02866 -0.00987 -0.00216
F27 0.00146 0.00108 -0.00121
F28 -0.00622 -0.00061 -0.00027
F29 0.00017 0.00015 0.00350
F30 -0.00023 0.00234 0.00063
F31 -0.00107 -0.00061 -0.00036
F32 0.00208 -0.00020 0.00010
F33 0.00122 -0.00058 -0.00182
F34 -0.00267 -0.00132 -0.00957
F35 -0.00022 -0.00748 -0.00454
F36 0.00357 0.00906 0.01566
F37 0.05994 0.00775 -0.01330
F38 -0.00011 -0.00003 -0.00082
F39 -0.00390 -0.01912 -0.00213
F40 -0.00059 0.00044 -0.00028
F41 0.00056 -0.00284 0.00073
F42 -0.00449 0.00048 -0.00162
F43 0.00027 0.00141 0.00014
F44 -0.00114 -0.00032 0.00042
Ti1 -0.00333 0.10718 0.00977
Ti2 -0.20243 -0.32251 0.01261
Mn1 0.00089 0.00025 -0.01028
Mn2 -0.00028 0.06532 -0.00348
Mn3 0.06532 -0.00284 0.00280
Fe1 0.00026 0.00284 0.00849
Fe2 0.00147 0.00349 -0.00732
Zr1 -0.01372 -0.02142 -0.00219
Zr2 -0.00361 -0.00087 0.00467
Sn1 -0.00201 -0.00173 -0.00358
Sn2 0.00415 -0.00117 0.00171
Sn3 0.00361 0.00133 0.01122

Ti2 moved by -0.00641 -0.01356 0.00000; energy -87831.586516
F1 0.00090 -0.00016 -0.00730
F2 0.00701 -0.00119 -0.00088
F3 -0.00147 0.00623 0.01191
F4 0.02776 0.01201 0.00163
F5 0.00033 0.00014 0.00057
F6 -0.00823 -0.02466 0.00512
F7 0.00249 0.00098 -0.00014
F8 0.00064 -0.00367 0.00059
F9 -0.01112 -0.02084 -0.01808
F10 0.00032 0.00575 -0.00948
F11 0.00222 0.00029 0.00118
F12 -0.00300 -0.00086 0.00434
F13 0.00042 0.00865 -0.00766
F14 0.00018 0.00216 0.00037
F15 -0.07905 -0.01278 0.00143
F16 0.00074 -0.00104 -0.00086
F17 -0.00444 -0.13676 0.01373
F18 0.00008 0.00089 0.00149
F19 0.00075 0.00341 -0.00011
F20 -0.00040 0.00080 -0.00188
F21 0.00051 -0.00054 0.00153
F22 -0.00100 -0.00040 -0.00099
F23 -0.00247 -0.00075 -0.00285
F24 -0.00679 -0.01400 0.00388
F25 -0.00040 -0.00177 0.00167
F26 -0.02871 0.01011 0.00083
F27 -0.00073 -0.00073 0.00133
F28 0.00635 0.00017 0.00035
F29 -0.00010 -0.00038 -0.00381
F30 -0.00041 -0.00245 -0.00076
F31 0.00056 0.00163 0.00021
F32 -0.00276 0.00046 -0.00009
F33 -0.00188 0.00080 0.00204
F34 0.00252 0.00177 0.00948
F35 0.00039 0.00765 0.00402
F36 -0.00363 -0.00832 -0.01533
F37 -0.05768 -0.00897 0.01246
F38 -0.00029 0.00002 0.00056
F39 0.00363 0.01825 0.00213
F40 -0.00074 -0.00075 0.00102
F41 -0.00075 0.00208 -0.00024
F42 0.00446 -0.00060 0.00222
F43 0.00015 -0.00128 -0.00096
F44 0.00035 0.00023 -0.00043
Ti1 0.00372 -0.10658 -0.00788
Ti2 0.20399 0.31321 -0.00542
Mn1 -0.00022 0.00064 0.01094
Mn2 0.00029 -0.06563 0.00507
Mn3 -0.06582 0.00403 -0.00224
Fe1 0.00057 -0.00348 -0.00816
Fe2 -0.00145 -0.00525 0.00792
Zr1 0.01177 0.02052 0.00203
Zr2 0.00341 0.00115 -0.00577
Sn1 0.00263 0.00175 0.00282
Sn2 -0.00247 0.00022 -0.00193
Sn3 -0.00318 -0.00218 -0.01167

Ti2 moved by 0.00222 0.00244 0.01463; energy -87831.585136
F1 0.00245 0.00230 -0.00454
F2 -0.00281 0.00003 0.00889
F3 -0.00031 -0.00380 0.00525
F4 -0.00124 -0.00178 0.00298
F5 -0.00299 -0.00150 -0.02125
F6 0.00227 0.01573 0.01984
F7 -0.00127 0.00017 -0.00255
F8 -0.00258 0.00085 -0.00503
F9 0.02228 0.03215 0.04037
F10 0.00010 0.00130 0.00556
F11 -0.00065 -0.00035 -0.00332
F12 0.00618 -0.00560 -0.01019
F13 -0.00052 -0.00134 0.01058
F14 0.00009 0.00152 -0.00199
F15 0.04485 0.00148 0.01955
F16 0.00805 0.00123 -0.00653
F17 0.00398 0.00431 0.02330
F18 -0.00005 -0.00049 -0.01196
F19 0.00000 0.00130 -0.00232
F20 -0.00182 0.01132 -0.00480
F21 -0.01473 0.00086 -0.00993
F22 0.00263 0.00422 -0.00644
F23 -0.00577 0.00628 -0.00281
F24 0.02314 -0.00405 0.37354
F25 0.00050 -0.01206 -0.00875
F26 0.00240 -0.00077 0.00206
F27 0.00109 -0.00358 -0.00832
F28 -0.00147 -0.00176 0.00325
F29 0.00037 -0.00031 -0.01302
F30 0.00217 0.00143 -0.00365
F31 -0.00104 -0.00293 -0.00275
F32 0.00112 -0.00024 -0.00218
F33 0.00088 -0.00224 -0.00281
F34 -0.00703 -0.00847 -0.00713
F35 0.00026 -0.00073 0.00615
F36 0.00852 0.01038 -0.00410
F37 -0.01752 0.00246 0.02281
F38 -0.00042 -0.00027 -0.01230
F39 -0.00085 -0.00070 0.00329
F40 0.00115 -0.00056 -0.01138
F41 0.00010 0.00057 -0.00259
F42 -0.00214 -0.00020 0.00879
F43 0.01188 -0.00085 -0.00582
F44 0.00071 0.00043 -0.00201
Ti1 -0.00119 0.01334 -0.02492
Ti2 -0.07397 -0.04362 -0.55555
Mn1 -0.00908 -0.00787 0.02014
Mn2 0.00020 0.00461 -0.01744
Mn3 0.01368 -0.00026 -0.02388
Fe1 -0.00094 0.00867 0.01140
Fe2 0.00034 -0.00485 0.01011
Zr1 -0.02269 -0.02486 0.09661
Zr2 -0.00975 0.00939 0.03399
Sn1 0.01068 -0.01208 0.02370
Sn2 0.00076 -0.00067 0.01796
Sn3 0.00998 0.01246 0.03210

Ti2 moved by -0.00222 -0.00244 -0.01463; energy -87831.585222
F1 -0.00256 -0.00264 0.00460
F2 0.00294 -0.00017 -0.00934
F3 -0.00031 0.00439 -0.00572
F4 0.00127 0.00139 -0.00329
F5 0.00313 0.00169 0.02054
F6 -0.00239 -0.01556 -0.01920
F7 0.00093 -0.00012 0.00216
F8 0.00275 -0.00036 0.00520
F9 -0.02356 -0.03521 -0.05141
F10 0.00013 -0.00063 -0.00683
F11 0.00087 0.00046 0.00388
F12 -0.00605 0.00527 0.01006
F13 0.00064 0.00100 -0.01078
F14 0.00001 -0.00114 0.00176
F15 -0.04309 -0.00179 -0.01883
F16 -0.00795 -0.00223 0.00706
F17 -0.00409 -0.00477 -0.02309
F18 0.00035 0.00151 0.01229
F19 0.00038 -0.00208 0.00234
F20 0.00206 -0.01043 0.00474
F21 0.01579 -0.00050 0.01031
F22 -0.00291 -0.00399 0.00586
F23 0.00570 -0.00608 0.00291
F24 -0.02155 0.00195 -0.34163
F25 -0.00034 0.01264 0.00871
F26 -0.00246 0.00098 -0.00341
F27 -0.00035 0.00385 0.00836
F28 0.00154 0.00132 -0.00319
F29 -0.00029 0.00009 0.01274
F30 -0.00277 -0.00144 0.00350
F31 0.00054 0.00402 0.00257
F32 -0.00181 0.00050 0.00215
F33 -0.00155 0.00242 0.00305
F34 0.00674 0.00871 0.00717
F35 -0.00011 0.00101 -0.00662
F36 -0.00871 -0.00990 0.00417
F37 0.01654 -0.00264 -0.02234
F38 0.00001 0.00027 0.01199
F39 0.00063 -0.00021 -0.00330
F40 -0.00249 0.00025 0.01209
F41 -0.00029 -0.00135 0.00310
F42 0.00213 0.00007 -0.00833
F43 -0.01158 0.00097 0.00505
F44 -0.00152 -0.00051 0.00202
Ti1 0.00139 -0.01152 0.02689
Ti2 0.07328 0.04836 0.53363
Mn1 0.00961 0.00857 -0.01954
Mn2 -0.00006 -0.00562 0.01919
Mn3 -0.01410 0.00144 0.02457
Fe1 0.00178 -0.00938 -0.01083
Fe2 -0.00032 0.00308 -0.00931
Zr1 0.02110 0.02439 -0.09776
Zr2 0.00936 -0.00895 -0.03496
Sn1 -0.00991 0.01188 -0.02441
Sn2 0.00087 -0.00024 -0.01806
Sn3 -0.00937 -0.01304 -0.03253

Mn1 moved by 0.01500 0.00001 0.00001; energy -87831.585690
F1 0.03692 0.00085 0.02282
F2 -0.00063 0.00100 -0.00443
F3 -0.00060 0.00030 0.00106
F4 0.00160 -0.00035 -0.00004
F5 0.00000 0.00156 -0.00288
F6 0.00035 0.00026 0.00057
F7 -0.00060 -0.00016 -0.00063
F8 -0.01157 0.00489 -0.00103
F9 0.00003 -0.00016 0.00150
F10 0.00042 0.00025 -0.00247
F11 -0.00362 0.00147 0.00007
F12 0.00021 0.00226 -0.00192
F13 0.00024 0.00064 0.00518
F14 -0.00047 0.00065 0.00019
F15 0.00324 -0.00010 -0.00009
F16 -0.00133 0.00060 -0.00035
F17 0.00019 -0.00175 0.00033
F18 -0.00065 -0.00043 0.00169
F19 0.03750 -0.01859 0.00774
F20 0.00139 0.00115 -0.00011
F21 0.00155 -0.00004 0.00041
F22 0.13832 0.02968 -0.01435
F23 -0.01439 0.00150 -0.00011
F24 0.00052 -0.00268 0.00862
F25 -0.00050 0.00058 -0.00012
F26 -0.00169 0.00016 -0.00051
F27 0.00290 -0.00863 0.00129
F28 -0.00007 -0.00041 -0.00031
F29 0.02897 0.00211 0.01094
F30 0.04117 -0.02772 0.00936
F31 0.00011 -0.00101 -0.00023
F32 0.00094 0.00025 0.00189
F33 0.00542 -0.00836 0.00061
F34 0.00026 0.00067 0.00039
F35 0.00098 0.00061 -0.00297
F36 -0.00011 0.00026 0.00008
F37 -0.00212 -0.00004 0.00015
F38 -0.01529 0.00163 -0.00074
F39 -0.00024 0.00137 0.00023
F40 0.00024 0.00091 0.00325
F41 -0.01216 0.00650 -0.00060
F42 0.00008 0.00006 -0.00116
F43 -0.00033 0.00045 -0.00028
F44 0.09026 0.02010 -0.02104
Ti1 0.00019 -0.00081 -0.00531
Ti2 -0.00223 0.00141 -0.00861
Mn1 -0.48242 0.02378 -0.02274
Mn2 0.00046 0.00104 0.00422
Mn3 0.00009 -0.00042 0.00485
Fe1 0.00483 -0.00101 -0.00101
Fe2 -0.00542 -0.00121 0.00448
Zr1 -0.00085 -0.00047 0.00061
Zr2 -0.00284 -0.01051 -0.00427
Sn1 0.16282 -0.01577 0.01160
Sn2 0.00156 -0.00039 -0.00268
Sn3 -0.00366 -0.00795 -0.00320

Mn1 moved by -0.01500 -0.00001 -0.00001; energy -87831.585697
F1 -0.03646 -0.00088 -0.02006
F2 0.00079 -0.00116 0.00386
F3 -0.00002 0.00023 -0.00129
F4 -0.00166 -0.00006 -0.00023
F5 0.00012 -0.00140 0.00216
F6 -0.00049 -0.00090 -0.00016
F7 0.00031 0.00020 0.00027
F8 0.01185 -0.00436 0.00121
F9 -0.00013 -0.00030 -0.00178
F10 -0.00019 0.00038 0.00147
F11 0.00391 -0.00139 0.00047
F12 -0.00015 -0.00244 0.00174
F13 -0.00011 -0.00092 -0.00548
F14 0.00056 -0.00025 -0.00039
F15 -0.00271 -0.00029 -0.00013
F16 0.00146 -0.00158 0.00088
F17 -0.00028 0.00241 -0.00041
F18 0.00095 0.00148 -0.00135
F19 -0.03767 0.01800 -0.00780
F20 -0.00116 -0.00022 0.00007
F21 -0.00062 0.00042 -0.00011
F22 -0.11882 -0.02636 0.01249
F23 0.01442 -0.00140 0.00006
F24 -0.00037 0.00241 -0.00927
F25 0.00068 -0.00011 0.00003
F26 0.00174 0.00004 -0.00082
F27 -0.00216 0.00884 -0.00123
F28 0.00011 0.00017 0.00042
F29 -0.02919 -0.00253 -0.01228
F30 -0.04112 0.02745 -0.00934
F31 -0.00062 0.00210 0.00010
F32 -0.00165 0.00001 -0.00192
F33 -0.00611 0.00868 -0.00039
F34 -0.00043 -0.00030 -0.00029
F35 -0.00084 -0.00035 0.00244
F36 0.00006 0.00040 0.00000
F37 0.00259 -0.00016 -0.00059
F38 0.01482 -0.00163 0.00061
F39 0.00002 -0.00238 -0.00021
F40 -0.00158 -0.00119 -0.00248
F41 0.01186 -0.00730 0.00108
F42 -0.00013 -0.00018 0.00187
F43 0.00075 -0.00032 -0.00051
F44 -0.10793 -0.02258 0.02376
Ti1 -0.00004 0.00244 0.00715
Ti2 0.00151 -0.00157 0.01046
Mn1 0.47967 -0.02388 0.02005
Mn2 -0.00030 -0.00161 -0.00260
Mn3 -0.00039 0.00157 -0.00442
Fe1 -0.00404 0.00040 0.00149
Fe2 0.00550 -0.00056 -0.00398
Zr1 -0.00103 -0.00028 -0.00080
Zr2 0.00233 0.01057 0.00324
Sn1 -0.16217 0.01570 -0.01225
Sn2 0.00012 -0.00059 0.00244
Sn3 0.00440 0.00752 0.00277

Mn1 moved by 0.00641 0.01356 0.00000; energy -87831.585444
F1 0.01680 0.03890 0.04858
F2 0.00125 0.00036 0.00271
F3 -0.00019 0.00051 -0.00179
F4 -0.00023 -0.00024 -0.00088
F5 -0.00062 -0.00647 0.00649
F6 0.00044 0.00300 -0.00003
F7 -0.00224 0.00064 -0.00115
F8 -0.00418 0.00195 -0.00020
F9 -0.00032 -0.00020 0.00231
F10 0.00035 0.00081 -0.00441
F11 0.01827 -0.01084 0.00000
F12 -0.00094 -0.00730 0.00310
F13 0.00209 -0.00004 -0.00566
F14 0.00000 0.00022 0.00003
F15 0.00168 0.00041 0.00055
F16 0.00286 -0.00246 0.00158
F17 -0.00033 -0.00297 0.00043
F18 -0.00252 -0.00396 -0.00062
F19 -0.01521 0.11039 -0.01705
F20 0.00102 0.00458 0.00248
F21 -0.00124 -0.00047 0.00037
F22 0.07497 0.03877 -0.00812
F23 -0.00774 0.00178 0.00018
F24 -0.00160 -0.00135 0.00948
F25 -0.00026 -0.00084 0.00018
F26 0.00093 -0.00006 -0.00099
F27 -0.01330 -0.01373 0.00126
F28 -0.00031 0.00291 -0.00033
F29 0.01450 0.03039 0.02068
F30 -0.02485 0.16050 -0.02709
F31 -0.00044 0.00069 -0.00162
F32 0.00195 0.00104 0.00000
F33 -0.01697 -0.01453 0.00055
F34 -0.00079 -0.00568 -0.00344
F35 0.00016 0.00060 -0.00432
F36 0.00043 0.00045 0.00072
F37 -0.00160 -0.00015 0.00031
F38 -0.00836 0.00157 0.00009
F39 0.00029 -0.00307 -0.00029
F40 0.00020 -0.00736 -0.00915
F41 -0.00297 -0.00055 0.00000
F42 -0.00006 -0.00037 0.00111
F43 0.00170 -0.00073 -0.00072
F44 0.05091 0.03618 -0.01378
Ti1 -0.00276 0.00067 0.00815
Ti2 0.00070 -0.00055 -0.01090
Mn1 -0.18311 -0.48316 -0.02610
Mn2 0.00151 0.00040 0.00692
Mn3 -0.00030 -0.00015 -0.00239
Fe1 0.00203 -0.00112 0.00032
Fe2 -0.00353 -0.00836 0.01049
Zr1 -0.00210 0.00294 -0.00814
Zr2 0.00767 0.07253 0.00674
Sn1 0.08168 -0.01569 0.00674
Sn2 0.00079 0.00663 0.00424
Sn3 0.01391 0.07258 0.00231

Mn1 moved by -0.00641 -0.01356 0.00000; energy -87831.585443
F1 -0.01648 -0.03824 -0.04669
F2 -0.00106 -0.00049 -0.00330
F3 -0.00043 0.00002 0.00156
F4 0.00015 -0.00018 0.00062
F5 0.00071 0.00665 -0.00723
F6 -0.00058 -0.00362 0.00042
F7 0.00195 -0.00060 0.00082
F8 0.00437 -0.00129 0.00037
F9 0.00023 -0.00025 -0.00260
F10 -0.00012 -0.00017 0.00344
F11 -0.01794 0.01092 0.00054
F12 0.00101 0.00707 -0.00326
F13 -0.00198 -0.00028 0.00533
F14 0.00009 0.00015 -0.00023
F15 -0.00113 -0.00081 -0.00076
F16 -0.00273 0.00146 -0.00106
F17 0.00024 0.00365 -0.00051
F18 0.00284 0.00497 0.00092
F19 0.01876 -0.12284 0.01904
F20 -0.00080 -0.00366 -0.00257
F21 0.00217 0.00085 -0.00009
F22 -0.06941 -0.03860 0.00722
F23 0.00776 -0.00168 -0.00023
F24 0.00171 0.00113 -0.01009
F25 0.00044 0.00135 -0.00026
F26 -0.00086 0.00024 -0.00033
F27 0.01391 0.01386 -0.00120
F28 0.00035 -0.00315 0.00043
F29 -0.01463 -0.03098 -0.02118
F30 0.02010 -0.14678 0.02495
F31 -0.00008 0.00043 0.00148
F32 -0.00265 -0.00079 0.00002
F33 0.01639 0.01491 -0.00034
F34 0.00061 0.00610 0.00354
F35 0.00002 -0.00036 0.00382
F36 -0.00048 0.00020 -0.00064
F37 0.00205 -0.00004 -0.00074
F38 0.00792 -0.00156 -0.00022
F39 -0.00052 0.00205 0.00031
F40 -0.00150 0.00700 0.00980
F41 0.00277 -0.00038 0.00048
F42 0.00002 0.00025 -0.00042
F43 -0.00128 0.00087 -0.00008
F44 -0.05657 -0.03623 0.01453
Ti1 0.00293 0.00101 -0.00625
Ti2 -0.00139 0.00032 0.01270
Mn1 0.18332 0.48119 0.02463
Mn2 -0.00136 -0.00095 -0.00535
Mn3 -0.00001 0.00129 0.00284
Fe1 -0.00122 0.00051 0.00007
Fe2 0.00359 0.00662 -0.01005
Zr1 0.00024 -0.00373 0.00801
Zr2 -0.00836 -0.07184 -0.00772
Sn1 -0.08099 0.01561 -0.00736
Sn2 0.00089 -0.00755 -0.00438
Sn3 -0.01301 -0.07363 -0.00272

Mn1 moved by 0.00222 0.00244 0.01463; energy -87831.584306
F1 0.02618 0.04442 0.33152
F2 -0.00249 0.00321 -0.00490
F3 0.00035 0.00066 -0.01339
F4 -0.00022 -0.00153 -0.00379
F5 -0.00002 -0.00023 0.00463
F6 0.00241 -0.00013 -0.00395
F7 -0.01117 0.00060 -0.00683
F8 -0.00060 0.00080 0.00272
F9 0.00108 0.00061 -0.01102
F10 0.00097 0.00115 -0.02147
F11 0.00044 0.00014 0.00264
F12 -0.00036 -0.00092 0.00632
F13 0.00413 -0.00371 -0.00944
F14 -0.00005 0.00283 -0.00148
F15 0.00179 0.00195 -0.00342
F16 -0.00015 0.00047 -0.00054
F17 0.00005 0.00204 -0.00203
F18 -0.00043 -0.00020 0.00469
F19 0.00926 -0.00327 0.03592
F20 0.00009 0.01495 -0.00738
F21 0.00043 0.00008 -0.00119
F22 0.02211 0.00766 0.02364
F23 -0.00222 0.00044 0.00505
F24 0.00280 0.00277 -0.00494
F25 -0.00017 -0.00215 -0.00123
F26 0.00155 -0.00021 -0.00290
F27 -0.00129 -0.00370 0.00464
F28 -0.00153 -0.00038 -0.00365
F29 0.02323 0.03404 0.15927
F30 0.00502 0.01673 0.03029
F31 -0.00016 -0.00970 -0.00547
F32 0.01130 0.00041 -0.00578
F33 -0.00138 -0.00333 0.00320
F34 -0.00009 -0.00101 0.00397
F35 -0.00362 -0.00335 -0.00910
F36 -0.00120 0.00056 -0.00422
F37 0.00132 0.00026 -0.00230
F38 -0.00286 0.00037 0.00778
F39 0.00002 -0.00221 -0.00207
F40 -0.00059 -0.00742 0.00567
F41 -0.00071 0.00052 0.00276
F42 0.00012 -0.00003 -0.01074
F43 0.00084 -0.00068 -0.00256
F44 -0.00094 0.00313 0.03006
Ti1 -0.00728 0.00740 0.02606
Ti2 -0.00744 -0.00799 0.02037
Mn1 -0.08749 -0.10151 -0.65034
Mn2 0.00421 0.00340 0.02399
Mn3 0.00270 -0.00302 0.01595
Fe1 0.00170 -0.00061 0.00895
Fe2 -0.00668 -0.00475 0.07381
Zr1 0.00023 -0.00927 0.01134
Zr2 -0.00054 0.00525 -0.02309
Sn1 0.01599 -0.00146 -0.01789
Sn2 0.00075 0.00780 0.00791
Sn3 0.00055 0.00814 -0.01612

Mn1 moved by -0.00222 -0.00244 -0.01463; energy -87831.584207
F1 -0.02859 -0.04954 -0.36768
F2 0.00274 -0.00344 0.00433
F3 -0.00099 -0.00013 0.01330
F4 0.00013 0.00117 0.00358
F5 0.00016 0.00039 -0.00524
F6 -0.00263 -0.00053 0.00442
F7 0.01094 -0.00056 0.00649
F8 0.00079 -0.00020 -0.00258
F9 -0.00119 -0.00107 0.01084
F10 -0.00075 -0.00052 0.02070
F11 -0.00017 -0.00006 -0.00212
F12 0.00039 0.00071 -0.00665
F13 -0.00411 0.00349 0.00917
F14 0.00015 -0.00245 0.00131
F15 -0.00132 -0.00241 0.00325
F16 0.00027 -0.00147 0.00110
F17 -0.00015 -0.00136 0.00195
F18 0.00072 0.00121 -0.00430
F19 -0.00921 0.00310 -0.03657
F20 0.00014 -0.01405 0.00730
F21 0.00051 0.00030 0.00152
F22 -0.02289 -0.00771 -0.02457
F23 0.00227 -0.00034 -0.00521
F24 -0.00271 -0.00305 0.00416
F25 0.00035 0.00264 0.00118
F26 -0.00151 0.00040 0.00158
F27 0.00204 0.00402 -0.00454
F28 0.00163 0.00012 0.00382
F29 -0.02123 -0.03082 -0.13927
F30 -0.00529 -0.01800 -0.03047
F31 -0.00035 0.01088 0.00537
F32 -0.01203 -0.00015 0.00578
F33 0.00066 0.00353 -0.00306
F34 -0.00007 0.00143 -0.00399
F35 0.00394 0.00374 0.00872
F36 0.00116 0.00012 0.00435
F37 -0.00086 -0.00046 0.00187
F38 0.00239 -0.00037 -0.00784
F39 -0.00025 0.00123 0.00210
F40 -0.00074 0.00704 -0.00493
F41 0.00052 -0.00139 -0.00230
F42 -0.00016 -0.00011 0.01156
F43 -0.00043 0.00081 0.00180
F44 0.00055 -0.00310 -0.03059
Ti1 0.00765 -0.00591 -0.02445
Ti2 0.00693 0.00798 -0.01858
Mn1 0.08827 0.10419 0.66808
Mn2 -0.00419 -0.00410 -0.02271
Mn3 -0.00309 0.00429 -0.01566
Fe1 -0.00090 -0.00001 -0.00872
Fe2 0.00678 0.00307 -0.07318
Zr1 -0.00213 0.00849 -0.01175
Zr2 0.00013 -0.00509 0.02211
Sn1 -0.01535 0.00140 0.01757
Sn2 0.00095 -0.00873 -0.00829
Sn3 0.00012 -0.00863 0.01598

Mn2 moved by 0.01500 0.00001 0.00001; energy -87831.587410
F1 0.00035 0.00008 -0.00255
F2 0.00019 0.00006 -0.00017
F3 -0.00981 0.00036 -0.00129
F4 0.03858 -0.00191 -0.01853
F5 0.00006 0.00011 -0.00048
F6 -0.00732 -0.00088 -0.00020
F7 0.00062 -0.00003 0.00066
F8 -0.00001 0.00199 0.00019
F9 -0.00012 -0.00024 -0.00028
F10 0.02174 0.00229 0.00895
F11 -0.00137 0.00011 0.00003
F12 0.00038 -0.00102 0.00390
F13 -0.00731 -0.00008 0.00032
F14 -0.00058 -0.00012 -0.00033
F15 0.00098 -0.00111 -0.00009
F16 -0.00041 -0.00031 0.00039
F17 0.00565 0.00066 0.00100
F18 0.00033 0.00061 0.00035
F19 0.00014 -0.00061 -0.00030
F20 0.00059 -0.00093 -0.00040
F21 0.00089 -0.00007 0.00007
F22 -0.00170 0.00009 -0.00018
F23 0.00036 0.00082 0.00337
F24 0.00016 0.00001 -0.00037
F25 -0.00023 0.00090 -0.00008
F26 0.03493 0.00507 -0.00414
F27 0.00116 0.00030 -0.00016
F28 0.00547 -0.00259 0.00154
F29 0.00010 -0.00037 -0.00256
F30 -0.00027 -0.00117 -0.00016
F31 0.00047 0.00138 0.00002
F32 -0.00059 0.00007 -0.00047
F33 0.00048 0.00040 -0.00062
F34 -0.00012 0.00099 -0.00328
F35 0.02697 -0.00005 0.02005
F36 0.00175 0.00293 0.00280
F37 -0.00011 0.00085 -0.00015
F38 -0.00031 0.00008 -0.00027
F39 -0.00972 -0.00052 -0.00050
F40 -0.00077 -0.00031 0.00048
F41 -0.00012 -0.00090 0.00074
F42 -0.00017 -0.00016 0.00039
F43 -0.00020 0.00091 -0.00074
F44 0.00082 -0.00016 0.00003
Ti1 0.15211 -0.00078 0.01143
Ti2 -0.00054 0.00018 0.00112
Mn1 0.00068 0.00182 0.00436
Mn2 -0.25199 -0.00304 -0.02333
Mn3 -0.00028 0.00012 -0.00007
Fe1 0.00413 -0.00058 0.00089
Fe2 -0.00410 -0.00160 0.00415
Zr1 -0.00242 -0.00186 -0.00194
Zr2 -0.00103 0.00091 -0.00384
Sn1 -0.00007 -0.00080 -0.00342
Sn2 0.00109 -0.00043 0.00004
Sn3 0.00049 -0.00146 0.00355

Mn2 moved by -0.01500 -0.00001 -0.00001; energy -87831.587404
F1 -0.00049 -0.00049 0.00253
F2 -0.00003 -0.00018 -0.00033
F3 0.00920 0.00014 0.00130
F4 -0.03033 0.00137 0.01741
F5 0.00008 0.00008 -0.00031
F6 0.00717 -0.00022 0.00056
F7 -0.00087 0.00008 -0.00099
F8 0.00020 -0.00155 -0.00002
F9 0.00004 -0.00026 -0.00013
F10 -0.02128 -0.00162 -0.00947
F11 0.00159 0.00001 0.00051
F12 -0.00039 0.00082 -0.00407
F13 0.00745 -0.00024 -0.00073
F14 0.00068 0.00058 0.00014
F15 -0.00037 0.00071 -0.00013
F16 0.00054 -0.00067 0.00013
F17 -0.00573 -0.00080 -0.00109
F18 -0.00005 0.00042 -0.00002
F19 0.00026 -0.00015 0.00030
F20 -0.00035 0.00185 0.00031
F21 0.00004 0.00045 0.00021
F22 0.00142 0.00009 -0.00038
F23 -0.00040 -0.00076 -0.00334
F24 0.00000 -0.00027 -0.00027
F25 0.00040 -0.00047 0.00001
F26 -0.04366 -0.00524 0.00356
F27 -0.00044 0.00001 0.00024
F28 -0.00540 0.00262 -0.00145
F29 -0.00003 0.00014 0.00222
F30 -0.00035 0.00112 0.00002
F31 -0.00097 -0.00030 -0.00020
F32 -0.00019 0.00019 0.00046
F33 -0.00117 -0.00022 0.00089
F34 0.00000 -0.00054 0.00338
F35 -0.02741 0.00012 -0.02345
F36 -0.00176 -0.00224 -0.00273
F37 0.00050 -0.00105 -0.00032
F38 -0.00009 -0.00008 -0.00001
F39 0.00950 -0.00027 0.00050
F40 -0.00057 0.00001 0.00022
F41 -0.00008 0.00014 -0.00026
F42 0.00013 0.00011 0.00019
F43 0.00060 -0.00078 -0.00007
F44 -0.00165 0.00007 -0.00003
Ti1 -0.15198 0.00257 -0.00934
Ti2 -0.00019 0.00054 0.00075
Mn1 -0.00008 -0.00101 -0.00369
Mn2 0.25303 0.00353 0.02728
Mn3 -0.00001 0.00039 0.00041
Fe1 -0.00329 -0.00002 -0.00069
Fe2 0.00405 -0.00019 -0.00329
Zr1 0.00053 0.00113 0.00186
Zr2 0.00081 -0.00058 0.00289
Sn1 0.00079 0.00075 0.00273
Sn2 0.00059 -0.00058 -0.00021
Sn3 -0.00004 0.00074 -0.00404

Mn2 moved by 0.00641 0.01356 0.00000; energy -87831.587425
F1 0.00021 0.00040 -0.00331
F2 0.00051 -0.00341 -0.00516
F3 -0.00414 0.00101 -0.00188
F4 0.01822 0.00225 -0.00842
F5 0.00002 0.00005 -0.00105
F6 -0.00327 -0.00838 -0.00039
F7 0.00034 0.00063 0.00001
F8 0.00060 -0.00127 -0.00027
F9 0.00004 -0.00356 -0.00456
F10 0.01107 0.02078 0.00937
F11 -0.00009 -0.00009 0.00056
F12 -0.00111 -0.00069 0.00620
F13 -0.00312 0.00037 0.00092
F14 -0.00033 -0.00102 -0.00006
F15 -0.02253 -0.00799 -0.00082
F16 0.00105 -0.00094 -0.00004
F17 0.00427 0.00947 0.00224
F18 0.00023 0.00076 0.00081
F19 0.00017 0.00101 -0.00009
F20 0.00005 0.00108 -0.00076
F21 -0.00186 -0.00049 0.00006
F22 -0.00053 -0.00018 -0.00024
F23 0.00162 0.00045 -0.00211
F24 0.00065 -0.00321 0.00533
F25 -0.00002 -0.00050 -0.00022
F26 0.01345 0.00544 -0.00241
F27 0.00057 0.00002 0.00059
F28 0.00093 0.08639 -0.00845
F29 -0.00002 -0.00021 -0.00294
F30 -0.00075 -0.00178 -0.00032
F31 0.00034 0.00237 0.00215
F32 -0.00088 0.00055 -0.00052
F33 -0.00022 0.00103 -0.00075
F34 0.00099 0.00073 0.00204
F35 0.01138 0.02618 0.01701
F36 0.00109 -0.00244 -0.00433
F37 0.02229 -0.00632 -0.00136
F38 -0.00021 0.00003 -0.00068
F39 -0.00424 -0.00118 -0.00043
F40 -0.00078 -0.00077 0.00151
F41 -0.00004 0.00140 0.00012
F42 -0.00044 -0.00446 0.00723
F43 0.00267 -0.00121 0.00051
F44 -0.00004 0.00015 -0.00038
Ti1 0.06611 -0.00394 0.00599
Ti2 -0.00215 0.06574 -0.00492
Mn1 0.00166 0.00107 0.00535
Mn2 -0.10980 -0.22507 -0.01495
Mn3 -0.00051 0.05005 0.00613
Fe1 0.00190 -0.00080 0.00097
Fe2 -0.00244 -0.00652 0.00250
Zr1 -0.00186 0.00500 0.00689
Zr2 0.00076 0.00059 -0.00690
Sn1 -0.00157 -0.00067 0.00261
Sn2 0.00064 0.00320 -0.00638
Sn3 -0.00090 -0.00103 -0.00207

Mn2 moved by -0.00641 -0.01356 0.00000; energy -87831.587448
F1 -0.00038 -0.00079 0.00324
F2 -0.00033 0.00320 0.00461
F3 0.00353 -0.00046 0.00147
F4 -0.01638 -0.00330 0.00797
F5 0.00012 0.00014 0.00029
F6 0.00309 0.00803 0.00079
F7 -0.00065 -0.00058 -0.00039
F8 -0.00040 0.00173 0.00044
F9 -0.00016 0.00314 0.00432
F10 -0.01071 -0.01989 -0.01004
F11 0.00033 0.00019 -0.00001
F12 0.00116 0.00043 -0.00642
F13 0.00324 -0.00068 -0.00112
F14 0.00043 0.00135 -0.00014
F15 0.02300 0.00760 0.00057
F16 -0.00094 -0.00007 0.00058
F17 -0.00402 -0.01363 -0.00217
F18 0.00005 0.00025 -0.00048
F19 0.00022 -0.00175 0.00010
F20 0.00020 -0.00020 0.00069
F21 0.00279 0.00086 0.00026
F22 0.00023 0.00038 -0.00031
F23 -0.00162 -0.00029 0.00218
F24 -0.00052 0.00304 -0.00613
F25 0.00021 0.00104 0.00015
F26 -0.01553 -0.00468 0.00113
F27 0.00015 0.00028 -0.00052
F28 -0.00192 -0.07712 0.00781
F29 0.00009 -0.00001 0.00258
F30 0.00013 0.00174 0.00016
F31 -0.00085 -0.00124 -0.00226
F32 0.00015 -0.00028 0.00047
F33 -0.00048 -0.00088 0.00103
F34 -0.00115 -0.00037 -0.00191
F35 -0.01162 -0.02617 -0.02005
F36 -0.00117 0.00308 0.00446
F37 -0.02185 0.00613 0.00090
F38 -0.00020 -0.00003 0.00035
F39 0.00406 -0.00012 0.00042
F40 -0.00055 0.00046 -0.00079
F41 -0.00014 -0.00218 0.00038
F42 0.00042 0.00428 -0.00651
F43 -0.00224 0.00135 -0.00129
F44 -0.00076 -0.00023 0.00038
Ti1 -0.06599 0.00555 -0.00413
Ti2 0.00164 -0.06675 0.00699
Mn1 -0.00105 -0.00034 -0.00462
Mn2 0.11127 0.22029 0.01923
Mn3 0.00008 -0.04825 -0.00568
Fe1 -0.00107 0.00020 -0.00044
Fe2 0.00241 0.00464 -0.00160
Zr1 0.00000 -0.00576 -0.00719
Zr2 -0.00101 -0.00017 0.00598
Sn1 0.00225 0.00053 -0.00331
Sn2 0.00102 -0.00410 0.00604
Sn3 0.00139 0.00038 0.00152

Mn2 moved by 0.00222 0.00244 0.01463; energy -87831.584920
F1 -0.00131 -0.00198 -0.00873
F2 -0.00030 -0.00137 0.00430
F3 -0.00297 -0.00050 0.00935
F4 -0.00383 0.00058 0.01351
F5 -0.00100 -0.00049 -0.00994
F6 -0.00078 -0.00292 0.00280
F7 0.00977 0.00025 -0.00464
F8 -0.00014 -0.00003 -0.00222
F9 -0.00060 -0.00128 0.00644
F10 0.02038 0.01522 0.11463
F11 -0.00038 0.00028 -0.00198
F12 0.00267 0.00328 -0.00700
F13 -0.00159 -0.00016 0.00679
F14 -0.00050 -0.00289 -0.00129
F15 0.00011 -0.00114 0.00189
F16 0.00171 -0.00089 -0.00269
F17 0.00218 0.00474 0.01439
F18 0.00046 0.00001 -0.00758
F19 -0.00073 -0.00031 -0.00237
F20 0.00108 -0.00857 -0.00638
F21 -0.00089 0.00002 -0.00099
F22 -0.00051 -0.00033 -0.00184
F23 0.00417 -0.00404 -0.00433
F24 0.00080 -0.00031 0.00622
F25 -0.00012 0.00153 -0.00122
F26 0.01085 0.00153 0.01067
F27 0.00067 0.00191 -0.00250
F28 0.00191 0.00937 0.02039
F29 -0.00015 -0.00141 -0.02123
F30 -0.00028 -0.00127 -0.00141
F31 0.00064 0.01276 -0.00485
F32 -0.01018 0.00112 -0.00656
F33 0.00016 0.00324 -0.00586
F34 -0.00338 0.00461 -0.00424
F35 0.02442 0.01352 0.37637
F36 0.00072 -0.00728 -0.00312
F37 0.00013 -0.00068 0.00188
F38 -0.00012 -0.00047 -0.00974
F39 -0.00117 0.00027 0.00248
F40 -0.00015 0.00097 -0.00778
F41 0.00095 0.00000 -0.00289
F42 -0.00033 -0.00069 0.00785
F43 0.00068 0.00112 -0.00136
F44 0.00021 -0.00094 -0.00288
Ti1 0.01542 0.00064 -0.02145
Ti2 -0.00088 0.00740 -0.01770
Mn1 0.00397 0.00575 0.02365
Mn2 -0.06233 -0.04697 -0.58528
Mn3 0.00030 0.00653 -0.01309
Fe1 0.00256 -0.00053 0.00535
Fe2 -0.00986 -0.00969 0.06957
Zr1 0.00029 0.01255 0.00905
Zr2 -0.00493 -0.00517 0.02204
Sn1 -0.00514 0.00553 0.01852
Sn2 0.00128 -0.00573 0.00841
Sn3 0.00608 -0.00669 0.01868

Mn2 moved by -0.00222 -0.00244 -0.01463; energy -87831.584980
F1 0.00094 0.00138 0.00840
F2 0.00046 0.00119 -0.00475
F3 0.00239 0.00103 -0.00974
F4 0.00325 -0.00097 -0.01352
F5 0.00112 0.00068 0.00911
F6 0.00064 0.00228 -0.00238
F7 -0.01011 -0.00021 0.00429
F8 0.00033 0.00049 0.00239
F9 0.00052 0.00085 -0.00687
F10 -0.02163 -0.01539 -0.13226
F11 0.00061 -0.00017 0.00252
F12 -0.00257 -0.00343 0.00682
F13 0.00170 -0.00016 -0.00693
F14 0.00060 0.00329 0.00107
F15 0.00051 0.00075 -0.00209
F16 -0.00159 -0.00009 0.00320
F17 -0.00225 -0.00410 -0.01435
F18 -0.00016 0.00101 0.00785
F19 0.00110 -0.00050 0.00236
F20 -0.00086 0.00951 0.00632
F21 0.00182 0.00036 0.00126
F22 0.00028 0.00052 0.00128
F23 -0.00406 0.00405 0.00435
F24 -0.00063 0.00010 -0.00680
F25 0.00031 -0.00104 0.00111
F26 -0.01017 -0.00128 -0.01182
F27 0.00007 -0.00156 0.00256
F28 -0.00189 -0.00982 -0.02019
F29 0.00021 0.00118 0.02096
F30 -0.00034 0.00125 0.00127
F31 -0.00116 -0.01173 0.00472
F32 0.00948 -0.00086 0.00656
F33 -0.00085 -0.00294 0.00596
F34 0.00314 -0.00409 0.00433
F35 -0.02263 -0.01324 -0.34317
F36 -0.00080 0.00802 0.00320
F37 0.00024 0.00049 -0.00232
F38 -0.00029 0.00045 0.00940
F39 0.00095 -0.00140 -0.00246
F40 -0.00118 -0.00127 0.00846
F41 -0.00111 -0.00078 0.00335
F42 0.00029 0.00059 -0.00728
F43 -0.00027 -0.00099 0.00053
F44 -0.00111 0.00083 0.00284
Ti1 -0.01524 0.00105 0.02313
Ti2 0.00017 -0.00735 0.01948
Mn1 -0.00319 -0.00481 -0.02271
Mn2 0.06231 0.04743 0.56967
Mn3 -0.00060 -0.00560 0.01332
Fe1 -0.00176 -0.00006 -0.00479
Fe2 0.00992 0.00795 -0.06927
Zr1 -0.00218 -0.01342 -0.00908
Zr2 0.00452 0.00538 -0.02285
Sn1 0.00570 -0.00550 -0.01902
Sn2 0.00039 0.00479 -0.00846
Sn3 -0.00540 0.00586 -0.01898

Mn3 moved by 0.01500 0.00001 0.00001; energy -87831.587384
F1 -0.00007 0.00002 -0.00249
F2 0.02586 -0.00035 -0.01890
F3 -0.00045 0.00019 -0.00090
F4 -0.00042 0.00081 -0.00031
F5 -0.00003 0.00023 -0.00017
F6 -0.00710 0.00075 0.00054
F7 -0.00029 0.00029 -0.00021
F8 0.00026 0.00042 0.00053
F9 -0.00980 -0.00031 0.00198
F10 0.00001 0.00032 -0.00078
F11 0.00172 0.00010 0.00068
F12 -0.00013 -0.00118 -0.00453
F13 0.00020 0.00004 -0.00022
F14 0.00029 -0.00208 0.00061
F15 0.04382 -0.00146 0.00741
F16 0.00101 -0.00034 -0.00003
F17 -0.00924 -0.00058 0.00004
F18 0.00015 0.00030 0.00049
F19 0.00016 0.00077 0.00008
F20 -0.00041 0.00102 -0.00038
F21 -0.00062 0.00019 0.00055
F22 -0.00172 0.00011 -0.00011
F23 -0.00004 -0.00070 0.00361
F24 -0.00822 -0.00005 -0.00116
F25 -0.00023 -0.00020 0.00014
F26 0.00112 -0.00082 -0.00078
F27 -0.00074 0.00013 0.00028
F28 0.00576 -0.00379 -0.00147
F29 0.00000 -0.00013 -0.00070
F30 0.00026 0.00004 0.00017
F31 0.00026 0.00182 0.00060
F32 -0.00022 -0.00005 -0.00002
F33 -0.00165 0.00023 0.00038
F34 -0.00061 0.00120 0.00361
F35 0.00018 0.00014 -0.00058
F36 -0.00329 -0.00042 -0.00437
F37 0.03207 0.00234 0.01404
F38 -0.00022 -0.00011 0.00051
F39 0.00520 -0.00072 -0.00074
F40 -0.00027 -0.00005 0.00024
F41 -0.00014 -0.00207 0.00074
F42 0.01812 0.00128 -0.00856
F43 0.00320 0.00152 -0.00215
F44 0.00093 -0.00011 0.00030
Ti1 -0.00051 -0.00210 0.00156
Ti2 0.15599 -0.00149 -0.00824
Mn1 0.00053 0.00010 0.00333
Mn2 -0.00007 -0.00017 0.00130
Mn3 -0.25546 0.00484 0.02238
Fe1 0.00036 0.00089 0.00016
Fe2 -0.00031 -0.00228 0.00037
Zr1 0.00575 0.00210 0.00303
Zr2 -0.00048 0.00114 0.00302
Sn1 0.00091 0.00107 -0.00504
Sn2 -0.00254 -0.00117 -0.00558
Sn3 0.00113 -0.00170 -0.00433

Mn3 moved by -0.01500 -0.00001 -0.00001; energy -87831.587392
F1 -0.00007 -0.00038 0.00248
F2 -0.02520 0.00032 0.01553
F3 -0.00016 0.00041 0.00054
F4 0.00046 -0.00121 0.00002
F5 0.00017 -0.00004 -0.00059
F6 0.00695 -0.00085 -0.00015
F7 -0.00005 -0.00025 -0.00016
F8 -0.00009 0.00004 -0.00036
F9 0.00966 -0.00014 -0.00204
F10 0.00021 0.00025 -0.00040
F11 -0.00150 0.00001 -0.00012
F12 0.00018 0.00089 0.00433
F13 -0.00008 -0.00029 -0.00001
F14 -0.00020 0.00255 -0.00085
F15 -0.03453 0.00093 -0.00668
F16 -0.00094 -0.00066 0.00057
F17 0.00913 0.00102 -0.00013
F18 0.00014 0.00071 -0.00019
F19 0.00023 -0.00153 -0.00007
F20 0.00066 -0.00011 0.00033
F21 0.00171 0.00018 -0.00024
F22 0.00144 0.00009 -0.00045
F23 0.00000 0.00086 -0.00357
F24 0.00837 -0.00016 0.00032
F25 0.00041 0.00076 -0.00020
F26 -0.00118 0.00101 -0.00056
F27 0.00147 0.00017 -0.00022
F28 -0.00575 0.00310 0.00147
F29 0.00007 -0.00010 0.00037
F30 -0.00087 -0.00008 -0.00032
F31 -0.00077 -0.00081 -0.00079
F32 -0.00045 0.00031 -0.00001
F33 0.00097 -0.00004 -0.00015
F34 0.00043 -0.00084 -0.00352
F35 -0.00004 0.00005 0.00010
F36 0.00326 0.00104 0.00456
F37 -0.04005 -0.00272 -0.01510
F38 -0.00019 0.00011 -0.00084
F39 -0.00542 0.00055 0.00068
F40 -0.00106 -0.00025 0.00046
F41 -0.00004 0.00130 -0.00025
F42 -0.01848 -0.00147 0.00956
F43 -0.00288 -0.00139 0.00140
F44 -0.00175 0.00002 -0.00030
Ti1 0.00069 0.00273 0.00023
Ti2 -0.15666 0.00119 0.01033
Mn1 0.00005 0.00066 -0.00265
Mn2 0.00020 0.00027 0.00027
Mn3 0.25461 -0.00374 -0.01978
Fe1 0.00046 -0.00157 0.00037
Fe2 0.00034 0.00056 0.00038
Zr1 -0.00763 -0.00286 -0.00354
Zr2 0.00016 -0.00075 -0.00392
Sn1 -0.00018 -0.00118 0.00437
Sn2 0.00430 0.00026 0.00558
Sn3 -0.00058 0.00102 0.00384

Mn3 moved by 0.00641 0.01356 0.00000; energy -87831.587411
F1 0.00057 -0.00012 0.00129
F2 0.01080 0.02831 -0.01344
F3 -0.00090 -0.00352 0.00526
F4 0.02171 -0.00731 0.00095
F5 0.00009 0.00008 -0.00008
F6 -0.00274 -0.01104 0.00039
F7 0.00179 -0.00031 -0.00008
F8 0.00006 0.00235 0.00049
F9 -0.00395 0.00048 0.00058
F10 -0.00012 -0.00351 -0.00709
F11 0.00050 0.00033 -0.00018
F12 -0.00145 -0.00059 -0.00592
F13 0.00043 -0.00416 -0.00612
F14 0.00016 -0.00052 0.00143
F15 0.01411 0.00201 0.00241
F16 0.00071 0.00000 0.00032
F17 -0.00411 0.00056 -0.00010
F18 0.00004 0.00041 0.00051
F19 0.00040 -0.00157 -0.00012
F20 0.00006 -0.00095 -0.00015
F21 -0.00119 0.00059 0.00085
F22 -0.00091 0.00008 -0.00001
F23 -0.00123 0.00003 0.00542
F24 -0.00354 0.00042 -0.00099
F25 0.00001 -0.00014 0.00024
F26 -0.02174 -0.00792 0.00005
F27 -0.00005 0.00045 -0.00014
F28 0.00133 0.07681 0.00976
F29 0.00012 -0.00003 0.00056
F30 -0.00011 0.00149 0.00008
F31 -0.00015 0.00395 -0.00133
F32 -0.00223 -0.00032 -0.00017
F33 -0.00058 -0.00096 0.00047
F34 0.00106 0.00063 -0.00171
F35 0.00047 -0.00361 0.00396
F36 0.00092 0.00129 0.00023
F37 0.01721 0.00463 0.00654
F38 -0.00025 -0.00013 0.00101
F39 -0.00028 0.02316 -0.00382
F40 -0.00047 0.00053 -0.00045
F41 -0.00049 -0.00326 0.00081
F42 0.00930 0.01587 -0.01034
F43 0.00209 0.00276 -0.00201
F44 0.00005 -0.00004 0.00060
Ti1 -0.00066 0.07150 0.00597
Ti2 0.06690 -0.00432 -0.00324
Mn1 -0.00050 0.00001 -0.00162
Mn2 -0.00010 0.04850 -0.00152
Mn3 -0.10502 -0.22896 0.01618
Fe1 0.00046 0.00277 -0.00442
Fe2 -0.00095 0.00099 0.00572
Zr1 0.00171 -0.00156 0.00006
Zr2 0.00055 0.00011 0.00476
Sn1 0.00202 0.00027 -0.00688
Sn2 -0.00140 -0.00584 -0.00626
Sn3 -0.00055 -0.00072 0.00126

Mn3 moved by -0.00641 -0.01356 0.00000; energy -87831.587381
F1 -0.00072 -0.00028 -0.00127
F2 -0.01037 -0.02828 0.01060
F3 0.00029 0.00401 -0.00543
F4 -0.02174 0.00689 -0.00123
F5 0.00004 0.00011 -0.00070
F6 0.00263 0.01013 -0.00001
F7 -0.00214 0.00036 -0.00028
F8 0.00012 -0.00194 -0.00029
F9 0.00387 -0.00095 -0.00104
F10 0.00033 0.00421 0.00608
F11 -0.00026 -0.00021 0.00073
F12 0.00144 0.00037 0.00570
F13 -0.00029 0.00379 0.00573
F14 -0.00006 0.00105 -0.00163
F15 -0.01179 -0.00308 -0.00259
F16 -0.00060 -0.00099 0.00019
F17 0.00397 0.00041 -0.00002
F18 0.00024 0.00062 -0.00021
F19 -0.00001 0.00081 0.00012
F20 0.00017 0.00196 0.00010
F21 0.00221 -0.00021 -0.00059
F22 0.00064 0.00011 -0.00055
F23 0.00127 0.00007 -0.00546
F24 0.00372 -0.00065 0.00039
F25 0.00018 0.00058 -0.00032
F26 0.02182 0.00809 -0.00141
F27 0.00076 -0.00013 0.00022
F28 -0.00020 -0.08626 -0.01082
F29 -0.00005 -0.00019 -0.00084
F30 -0.00049 -0.00155 -0.00020
F31 -0.00037 -0.00298 0.00120
F32 0.00156 0.00057 0.00018
F33 -0.00012 0.00118 -0.00026
F34 -0.00121 -0.00018 0.00185
F35 -0.00034 0.00392 -0.00451
F36 -0.00098 -0.00060 -0.00017
F37 -0.01888 -0.00423 -0.00716
F38 -0.00016 0.00012 -0.00131
F39 -0.00064 -0.01883 0.00362
F40 -0.00086 -0.00084 0.00116
F41 0.00031 0.00251 -0.00034
F42 -0.00955 -0.01629 0.01123
F43 -0.00170 -0.00268 0.00123
F44 -0.00088 -0.00006 -0.00061
Ti1 0.00067 -0.06901 -0.00398
Ti2 -0.06762 0.00414 0.00518
Mn1 0.00110 0.00084 0.00224
Mn2 0.00034 -0.04973 0.00316
Mn3 0.10451 0.23381 -0.01229
Fe1 0.00034 -0.00339 0.00478
Fe2 0.00100 -0.00278 -0.00518
Zr1 -0.00361 0.00076 -0.00012
Zr2 -0.00083 0.00017 -0.00566
Sn1 -0.00133 -0.00025 0.00626
Sn2 0.00312 0.00497 0.00625
Sn3 0.00108 -0.00006 -0.00179

Mn3 moved by 0.00222 0.00244 0.01463; energy -87831.585317
F1 -0.00200 0.00137 -0.00536
F2 -0.01223 0.00162 0.34334
F3 -0.00088 -0.00017 0.00671
F4 0.00794 -0.00187 0.00211
F5 -0.00057 -0.00059 -0.01020
F6 -0.00131 0.00192 0.00311
F7 -0.00010 -0.00006 -0.00154
F8 0.00214 0.00018 -0.00469
F9 -0.00115 -0.00008 0.01193
F10 0.00015 -0.00082 0.00253
F11 -0.00066 -0.00132 -0.00377
F12 -0.00359 -0.00329 -0.00987
F13 -0.00006 -0.00129 0.00591
F14 0.00019 0.01392 -0.00620
F15 -0.00497 -0.00017 0.01324
F16 -0.00213 0.00088 -0.00450
F17 -0.00162 -0.00272 0.00284
F18 0.00004 -0.00035 -0.00968
F19 -0.00002 0.00114 -0.00162
F20 0.00011 0.00274 -0.00247
F21 0.01112 0.00024 -0.00565
F22 0.00009 0.00031 -0.00157
F23 0.00417 0.00536 -0.00295
F24 -0.00030 -0.00012 0.00577
F25 -0.00065 -0.00166 -0.00156
F26 -0.00745 -0.00175 0.00172
F27 0.00074 -0.00015 -0.00258
F28 -0.00033 0.01671 0.02216
F29 -0.00028 -0.00087 -0.01071
F30 -0.00239 0.00124 -0.00354
F31 -0.00003 -0.01028 -0.00628
F32 -0.00022 -0.00004 -0.00174
F33 0.00058 -0.00083 -0.00168
F34 0.00380 -0.00386 -0.00414
F35 0.00029 -0.00004 0.00659
F36 -0.00473 0.00076 -0.00089
F37 0.02032 0.00142 0.01685
F38 -0.00004 0.00047 -0.00889
F39 -0.00045 0.00561 0.01416
F40 -0.00005 -0.00024 -0.01035
F41 -0.00002 0.00056 -0.00219
F42 -0.01400 -0.00829 0.10134
F43 -0.01064 -0.00105 -0.00727
F44 -0.00050 0.00109 -0.00236
Ti1 -0.00029 0.01086 -0.01755
Ti2 0.02950 -0.00135 -0.02572
Mn1 0.00476 -0.00472 0.01619
Mn2 -0.00021 0.01509 -0.01386
Mn3 -0.01594 -0.03530 -0.53953
Fe1 0.00137 -0.00627 0.00538
Fe2 0.00054 0.00529 0.00968
Zr1 0.00600 -0.00113 0.00844
Zr2 0.00449 0.00504 0.02737
Sn1 -0.00606 -0.00907 0.01832
Sn2 0.00307 0.00014 0.06805
Sn3 -0.00556 0.00578 0.01706

Mn3 moved by -0.00222 -0.00244 -0.01463; energy -87831.585391
F1 0.00180 -0.00170 0.00533
F2 0.00999 -0.00277 -0.31341
F3 0.00026 0.00071 -0.00707
F4 -0.00798 0.00147 -0.00238
F5 0.00071 0.00078 0.00935
F6 0.00117 -0.00258 -0.00271
F7 -0.00025 0.00011 0.00114
F8 -0.00190 0.00030 0.00482
F9 0.00105 -0.00037 -0.01238
F10 0.00007 0.00146 -0.00370
F11 0.00090 0.00139 0.00428
F12 0.00352 0.00298 0.00965
F13 0.00019 0.00096 -0.00608
F14 -0.00009 -0.01344 0.00599
F15 0.00527 -0.00028 -0.01334
F16 0.00224 -0.00187 0.00499
F17 0.00152 0.00354 -0.00294
F18 0.00024 0.00136 0.00994
F19 0.00041 -0.00189 0.00162
F20 0.00013 -0.00177 0.00239
F21 -0.01009 0.00013 0.00592
F22 -0.00037 -0.00012 0.00102
F23 -0.00408 -0.00515 0.00303
F24 0.00047 -0.00009 -0.00628
F25 0.00083 0.00215 0.00145
F26 0.00748 0.00194 -0.00304
F27 -0.00002 0.00046 0.00265
F28 0.00049 -0.01737 -0.02191
F29 0.00034 0.00066 0.01036
F30 0.00170 -0.00123 0.00332
F31 -0.00049 0.01130 0.00614
F32 -0.00044 0.00030 0.00170
F33 -0.00127 0.00102 0.00190
F34 -0.00386 0.00418 0.00426
F35 -0.00014 0.00029 -0.00707
F36 0.00471 -0.00013 0.00093
F37 -0.02008 -0.00153 -0.01679
F38 -0.00036 -0.00047 0.00851
F39 0.00020 -0.00677 -0.01418
F40 -0.00128 -0.00007 0.01100
F41 -0.00016 -0.00134 0.00267
F42 0.01599 0.00995 -0.11450
F43 0.01105 0.00114 0.00654
F44 -0.00034 -0.00116 0.00233
Ti1 0.00044 -0.00943 0.01923
Ti2 -0.03008 0.00112 0.02744
Mn1 -0.00402 0.00538 -0.01543
Mn2 0.00035 -0.01551 0.01540
Mn3 0.01617 0.03614 0.52285
Fe1 -0.00055 0.00566 -0.00478
Fe2 -0.00051 -0.00710 -0.00890
Zr1 -0.00794 0.00036 -0.00843
Zr2 -0.00465 -0.00458 -0.02813
Sn1 0.00662 0.00885 -0.01889
Sn2 -0.00132 -0.00098 -0.06843
Sn3 0.00596 -0.00639 -0.01745

Fe1 moved by 0.01500 0.00001 0.00001; energy -87831.587230
F1 -0.00022 -0.00027 -0.00044
F2 0.00012 -0.00008 -0.00052
F3 0.01116 0.00097 0.00241
F4 0.00194 -0.00015 0.00158
F5 -0.00008 0.00072 -0.00165
F6 0.00039 -0.00093 0.00005
F7 0.06940 0.01632 -0.00195
F8 0.00075 0.00093 -0.00004
F9 0.00012 -0.00010 0.00136
F10 -0.00984 0.00080 -0.00292
F11 0.00056 -0.00022 0.00028
F12 0.00000 -0.00010 0.00023
F13 0.00054 -0.00029 -0.00100
F14 0.01207 -0.00519 0.00218
F15 -0.00018 0.00000 -0.00006
F16 0.00328 -0.00481 0.00199
F17 -0.00044 0.00079 0.00000
F18 0.00074 0.00179 0.00168
F19 -0.00028 -0.00037 -0.00018
F20 -0.01049 0.00424 -0.00090
F21 -0.00135 0.00199 0.00020
F22 -0.00073 0.00006 -0.00069
F23 0.00017 0.00003 -0.00008
F24 0.00008 -0.00011 -0.00034
F25 0.01458 -0.00916 0.00203
F26 0.00164 -0.00008 -0.00121
F27 -0.00020 0.00099 -0.00054
F28 -0.00075 -0.00029 -0.00012
F29 -0.00828 0.00028 -0.00175
F30 -0.00078 0.00047 0.00004
F31 -0.01005 0.00571 -0.00066
F32 0.06921 0.01333 -0.01850
F33 -0.00078 0.00057 0.00024
F34 -0.00007 0.00024 0.00003
F35 -0.00009 0.00008 -0.00078
F36 -0.00261 -0.00483 -0.00058
F37 0.00077 -0.00038 -0.00018
F38 0.00921 0.00031 0.00175
F39 0.00061 -0.00045 -0.00012
F40 -0.00215 -0.00150 0.00062
F41 0.00023 -0.00156 -0.00007
F42 -0.00033 0.00095 -0.00125
F43 0.00135 -0.00549 0.00080
F44 0.00008 -0.00003 0.00122
Ti1 -0.00712 0.00105 0.00283
Ti2 -0.00056 -0.00020 -0.00037
Mn1 0.00476 0.00009 0.00095
Mn2 0.00378 -0.00040 0.00259
Mn3 -0.00021 0.00070 0.00121
Fe1 -0.27626 0.00117 0.00407
Fe2 0.12985 -0.01086 0.00690
Zr1 -0.00094 0.00002 0.00114
Zr2 0.00023 0.00020 -0.00281
Sn1 -0.00431 -0.00021 0.00194
Sn2 0.00127 -0.00594 -0.00132
Sn3 0.00015 -0.00083 0.00063

Fe1 moved by -0.01500 -0.00001 -0.00001; energy -87831.587211
F1 0.00007 -0.00012 0.00048
F2 0.00005 -0.00007 -0.00008
F3 -0.01195 -0.00058 -0.00368
F4 -0.00211 -0.00026 -0.00187
F5 0.00022 -0.00049 0.00086
F6 -0.00055 0.00035 0.00038
F7 -0.08289 -0.01812 0.00152
F8 -0.00055 -0.00043 0.00020
F9 -0.00021 -0.00031 -0.00167
F10 0.01001 -0.00015 0.00177
F11 -0.00033 0.00032 0.00028
F12 0.00003 -0.00014 -0.00034
F13 -0.00042 -0.00002 0.00073
F14 -0.01226 0.00621 -0.00252
F15 0.00070 -0.00040 -0.00016
F16 -0.00323 0.00386 -0.00148
F17 0.00034 -0.00008 -0.00011
F18 -0.00044 -0.00080 -0.00139
F19 0.00067 -0.00037 0.00020
F20 0.01065 -0.00321 0.00083
F21 0.00230 -0.00161 0.00010
F22 0.00038 0.00014 0.00014
F23 -0.00017 0.00008 0.00017
F24 0.00007 -0.00010 -0.00040
F25 -0.01406 0.00882 -0.00201
F26 -0.00151 0.00026 -0.00011
F27 0.00091 -0.00068 0.00063
F28 0.00080 0.00003 0.00021
F29 0.00838 -0.00050 0.00154
F30 0.00015 -0.00053 -0.00017
F31 0.00961 -0.00473 0.00052
F32 -0.05812 -0.01165 0.01638
F33 0.00009 -0.00036 -0.00002
F34 -0.00009 0.00017 0.00011
F35 0.00023 0.00014 0.00016
F36 0.00261 0.00560 0.00067
F37 -0.00029 0.00019 -0.00027
F38 -0.00951 -0.00025 -0.00160
F39 -0.00083 -0.00063 0.00015
F40 0.00080 0.00115 0.00014
F41 -0.00042 0.00074 0.00054
F42 0.00029 -0.00112 0.00195
F43 -0.00088 0.00554 -0.00161
F44 -0.00083 -0.00005 -0.00120
Ti1 0.00737 0.00065 -0.00132
Ti2 -0.00013 -0.00007 0.00232
Mn1 -0.00411 0.00068 -0.00048
Mn2 -0.00365 -0.00019 -0.00075
Mn3 -0.00010 0.00051 -0.00073
Fe1 0.27850 -0.00110 -0.00063
Fe2 -0.12985 0.00908 -0.00631
Zr1 -0.00110 -0.00125 -0.00135
Zr2 -0.00050 0.00021 0.00177
Sn1 0.00494 0.00013 -0.00251
Sn2 0.00049 0.00539 0.00116
Sn3 0.00037 0.00008 -0.00116

Fe1 moved by 0.00641 0.01356 0.00000; energy -87831.587129
F1 -0.00005 -0.00023 -0.00037
F2 -0.00006 -0.00012 0.00078
F3 0.00536 0.01304 0.00707
F4 0.00135 0.00063 0.00041
F5 0.00039 -0.00501 0.00612
F6 0.00006 0.00077 -0.00065
F7 0.03795 0.01948 -0.00099
F8 0.00055 0.00325 0.00106
F9 0.00074 -0.00617 -0.00789
F10 -0.00435 0.00154 -0.00168
F11 -0.00179 -0.00044 0.00046
F12 0.00030 -0.00002 -0.00123
F13 0.00020 0.00026 -0.00194
F14 -0.00701 0.05689 -0.01363
F15 0.00247 -0.00067 -0.00035
F16 -0.01256 -0.01095 0.00045
F17 0.00001 -0.00091 -0.00006
F18 0.00191 -0.00641 -0.01040
F19 -0.00011 -0.00138 -0.00004
F20 -0.00248 -0.00147 0.00075
F21 0.01737 -0.00832 -0.00020
F22 -0.00117 0.00047 -0.00073
F23 -0.00004 0.00034 -0.00029
F24 0.00008 -0.00007 -0.00194
F25 -0.01197 0.08984 -0.01647
F26 -0.00005 0.00077 -0.00126
F27 0.00234 -0.00075 0.00069
F28 -0.00040 -0.00093 -0.00016
F29 -0.00404 0.00067 -0.00061
F30 -0.00041 -0.00025 0.00001
F31 -0.00358 0.00275 -0.00011
F32 0.03294 0.01767 -0.00973
F33 0.00143 -0.00049 -0.00050
F34 -0.00011 0.00004 0.00013
F35 0.00005 0.00006 -0.00068
F36 -0.00900 -0.00910 -0.00540
F37 -0.00153 -0.00076 -0.00063
F38 0.00426 0.00903 0.00182
F39 -0.00003 0.00196 0.00159
F40 -0.00295 -0.00416 0.00047
F41 -0.00004 -0.00055 -0.00107
F42 -0.00109 -0.00669 0.00873
F43 -0.01257 -0.01136 0.00070
F44 0.00083 0.00043 0.00022
Ti1 -0.00289 -0.00727 0.00532
Ti2 -0.00073 0.00315 0.00832
Mn1 0.00157 -0.00025 0.00052
Mn2 0.00140 -0.00072 0.00145
Mn3 0.00094 0.00317 -0.00543
Fe1 -0.11621 -0.26532 0.01438
Fe2 0.06493 -0.01298 0.00397
Zr1 0.01276 0.07000 0.00890
Zr2 0.00000 0.00634 0.00561
Sn1 -0.00210 -0.00566 0.00455
Sn2 0.00742 0.06394 0.00593
Sn3 -0.00031 0.00287 -0.00602

Fe1 moved by -0.00641 -0.01356 0.00000; energy -87831.587138
F1 -0.00010 -0.00015 0.00039
F2 0.00023 -0.00002 -0.00139
F3 -0.00614 -0.01283 -0.00823
F4 -0.00148 -0.00105 -0.00067
F5 -0.00023 0.00517 -0.00683
F6 -0.00021 -0.00132 0.00106
F7 -0.04151 -0.01910 0.00061
F8 -0.00035 -0.00271 -0.00089
F9 -0.00082 0.00568 0.00745
F10 0.00458 -0.00091 0.00067
F11 0.00202 0.00055 0.00012
F12 -0.00027 -0.00022 0.00114
F13 -0.00007 -0.00057 0.00167
F14 0.00863 -0.06464 0.01464
F15 -0.00194 0.00028 0.00011
F16 0.01273 0.01008 0.00009
F17 -0.00010 0.00157 -0.00004
F18 -0.00164 0.00749 0.01081
F19 0.00049 0.00060 0.00006
F20 0.00273 0.00229 -0.00081
F21 -0.01638 0.00869 0.00050
F22 0.00084 -0.00027 0.00017
F23 0.00004 -0.00022 0.00038
F24 0.00008 -0.00014 0.00117
F25 0.01033 -0.07926 0.01506
F26 0.00016 -0.00059 -0.00004
F27 -0.00162 0.00107 -0.00059
F28 0.00044 0.00073 0.00025
F29 0.00412 -0.00090 0.00026
F30 -0.00022 0.00023 -0.00014
F31 0.00306 -0.00156 -0.00005
F32 -0.03090 -0.01773 0.00926
F33 -0.00212 0.00069 0.00074
F34 -0.00004 0.00036 0.00002
F35 0.00009 0.00016 0.00008
F36 0.00906 0.00980 0.00548
F37 0.00200 0.00057 0.00016
F38 -0.00459 -0.00889 -0.00181
F39 -0.00020 -0.00308 -0.00158
F40 0.00158 0.00386 0.00030
F41 -0.00015 -0.00031 0.00156
F42 0.00103 0.00659 -0.00807
F43 0.01288 0.01135 -0.00151
F44 -0.00159 -0.00052 -0.00024
Ti1 0.00311 0.00901 -0.00380
Ti2 0.00003 -0.00338 -0.00624
Mn1 -0.00095 0.00103 0.00011
Mn2 -0.00127 0.00014 0.00024
Mn3 -0.00124 -0.00201 0.00599
Fe1 0.11789 0.26300 -0.01260
Fe2 -0.06494 0.01121 -0.00334
Zr1 -0.01489 -0.07041 -0.00908
Zr2 -0.00027 -0.00598 -0.00676
Sn1 0.00275 0.00556 -0.00506
Sn2 -0.00553 -0.06540 -0.00618
Sn3 0.00083 -0.00358 0.00540

Fe1 moved by 0.00222 0.00244 0.01463; energy -87831.587261
F1 0.00035 -0.00078 -0.00512
F2 0.00044 0.00088 -0.00484
F3 0.01079 0.02057 0.12384
F4 0.01254 0.00088 -0.00566
F5 0.00047 0.00068 0.00451
F6 0.00075 -0.01283 -0.00658
F7 0.01618 0.00494 0.01265
F8 0.00013 0.01334 -0.00626
F9 -0.00058 -0.00466 0.00389
F10 -0.00299 -0.00003 0.00655
F11 -0.00051 0.00042 -0.00105
F12 -0.00012 -0.00015 -0.00709
F13 0.00077 -0.00060 -0.02001
F14 0.00177 0.00389 0.01193
F15 -0.00020 -0.00049 -0.00105
F16 -0.00148 -0.00431 0.00517
F17 -0.00032 0.00220 -0.00072
F18 -0.00008 -0.00388 0.00310
F19 0.00009 -0.00229 -0.00121
F20 -0.00023 -0.00139 0.00300
F21 0.00209 0.00001 0.00303
F22 -0.00966 0.00038 -0.00485
F23 -0.00051 -0.00040 -0.00684
F24 -0.00050 -0.00060 -0.00797
F25 0.00149 0.00643 0.01389
F26 -0.01157 0.00114 -0.00793
F27 -0.00049 0.00190 -0.00145
F28 -0.00008 -0.00439 -0.00094
F29 -0.00186 -0.00020 0.00133
F30 -0.00033 0.00131 -0.00088
F31 -0.00091 0.00258 0.00303
F32 -0.00100 0.00162 0.01410
F33 0.00096 -0.00046 -0.00169
F34 0.00041 0.00119 -0.00523
F35 -0.00016 -0.00047 -0.00452
F36 0.00119 0.00156 0.00466
F37 0.00093 -0.00067 -0.00095
F38 0.00665 0.00624 0.01732
F39 0.00027 0.01101 -0.00421
F40 -0.00091 -0.00022 0.00266
F41 -0.00039 -0.01301 -0.00585
F42 -0.00015 0.00009 0.00450
F43 -0.00160 -0.00290 0.00395
F44 0.01127 -0.00021 -0.00388
Ti1 -0.00715 -0.00849 0.08564
Ti2 -0.00021 0.00940 0.01175
Mn1 -0.00037 0.00098 0.00935
Mn2 0.00135 0.00001 0.00591
Mn3 -0.00006 -0.00387 0.00514
Fe1 -0.03783 -0.03449 -0.26910
Fe2 0.01380 -0.00254 -0.01742
Zr1 -0.00066 0.00650 -0.02102
Zr2 -0.00064 0.00634 0.00921
Sn1 -0.00362 0.00046 0.06417
Sn2 0.00153 0.00483 -0.01805
Sn3 0.00095 -0.00747 0.00798

Fe1 moved by -0.00222 -0.00244 -0.01463; energy -87831.587300
F1 -0.00050 0.00039 0.00515
F2 -0.00027 -0.00103 0.00427
F3 -0.01104 -0.01898 -0.10842
F4 -0.01257 -0.00127 0.00533
F5 -0.00034 -0.00048 -0.00541
F6 -0.00088 0.01216 0.00694
F7 -0.01599 -0.00475 -0.01269
F8 0.00007 -0.01296 0.00648
F9 0.00048 0.00416 -0.00408
F10 0.00318 0.00067 -0.00745
F11 0.00075 -0.00031 0.00158
F12 0.00014 -0.00007 0.00694
F13 -0.00063 0.00031 0.01977
F14 -0.00181 -0.00266 -0.01221
F15 0.00073 0.00009 0.00084
F16 0.00158 0.00333 -0.00472
F17 0.00022 -0.00153 0.00065
F18 0.00037 0.00496 -0.00290
F19 0.00030 0.00156 0.00121
F20 0.00047 0.00230 -0.00309
F21 -0.00116 0.00036 -0.00274
F22 0.00945 -0.00019 0.00433
F23 0.00051 0.00051 0.00693
F24 0.00066 0.00038 0.00726
F25 -0.00117 -0.00695 -0.01388
F26 0.01163 -0.00094 0.00653
F27 0.00123 -0.00161 0.00151
F28 0.00012 0.00414 0.00106
F29 0.00196 -0.00003 -0.00181
F30 -0.00029 -0.00138 0.00073
F31 0.00039 -0.00145 -0.00318
F32 -0.00045 -0.00148 -0.01390
F33 -0.00166 0.00069 0.00190
F34 -0.00056 -0.00079 0.00536
F35 0.00030 0.00069 0.00394
F36 -0.00123 -0.00089 -0.00452
F37 -0.00046 0.00047 0.00052
F38 -0.00750 -0.00685 -0.02418
F39 -0.00048 -0.01200 0.00419
F40 -0.00041 -0.00007 -0.00202
F41 0.00019 0.01230 0.00638
F42 0.00011 -0.00024 -0.00367
F43 0.00205 0.00304 -0.00471
F44 -0.01219 0.00012 0.00392
Ti1 0.00725 0.01005 -0.08333
Ti2 -0.00050 -0.00950 -0.00988
Mn1 0.00098 -0.00018 -0.00865
Mn2 -0.00119 -0.00061 -0.00431
Mn3 -0.00024 0.00502 -0.00478
Fe1 0.03901 0.03359 0.26020
Fe2 -0.01381 0.00077 0.01808
Zr1 -0.00128 -0.00748 0.02074
Zr2 0.00036 -0.00608 -0.01008
Sn1 0.00435 -0.00055 -0.06576
Sn2 0.00018 -0.00559 0.01800
Sn3 -0.00044 0.00683 -0.00837

Fe2 moved by 0.01500 0.00001 0.00001; energy -87831.587195
F1 0.00011 0.00001 0.00150
F2 0.00013 -0.00003 -0.00030
F3 -0.00950 -0.00037 -0.00026
F4 -0.00045 -0.00004 -0.00177
F5 0.00014 -0.00073 -0.00095
F6 -0.00052 -0.00048 0.00017
F7 0.07958 -0.01829 0.00546
F8 -0.00051 0.00015 -0.00009
F9 -0.00027 -0.00018 -0.00025
F10 0.01385 0.00462 -0.01437
F11 0.00018 0.00030 0.00031
F12 -0.00007 -0.00029 0.00007
F13 -0.00029 -0.00010 0.00008
F14 -0.00967 -0.00162 0.00018
F15 0.00030 -0.00043 -0.00015
F16 -0.00035 0.00366 -0.00085
F17 0.00040 -0.00131 0.00039
F18 -0.00064 -0.00036 0.00036
F19 0.00086 0.00054 0.00020
F20 0.01564 0.00918 0.00483
F21 -0.00247 -0.00256 -0.00023
F22 -0.00018 0.00012 0.00014
F23 -0.00029 0.00012 0.00021
F24 0.00003 -0.00023 -0.00002
F25 -0.01101 -0.00161 0.00039
F26 -0.00258 0.00017 0.00008
F27 0.00021 -0.00084 0.00077
F28 0.00102 0.00160 0.00040
F29 0.00976 0.00204 -0.00212
F30 0.00021 -0.00079 0.00020
F31 0.01591 0.01492 0.00481
F32 0.05828 -0.01385 0.01486
F33 -0.00020 -0.00053 0.00021
F34 0.00000 0.00018 0.00019
F35 0.00029 0.00026 0.00180
F36 0.00467 0.00690 0.00197
F37 0.00001 0.00013 -0.00030
F38 -0.00927 -0.00061 0.00107
F39 -0.00065 -0.00066 -0.00015
F40 0.00220 0.00124 0.00225
F41 -0.00053 -0.00011 0.00046
F42 0.00052 -0.00104 -0.00139
F43 0.00303 0.00527 -0.00158
F44 0.00066 0.00008 -0.00135
Ti1 0.00655 0.00079 0.00174
Ti2 -0.00013 0.00144 0.00104
Mn1 -0.00512 -0.00096 -0.00537
Mn2 -0.00401 -0.00106 -0.00865
Mn3 -0.00048 -0.00036 0.00099
Fe1 0.13027 0.01016 -0.00706
Fe2 -0.28100 -0.02365 0.00812
Zr1 -0.00667 0.00093 -0.00528
Zr2 -0.00043 0.00124 -0.00026
Sn1 0.00538 0.00026 -0.00060
Sn2 -0.00325 0.00716 -0.00190
Sn3 0.00031 -0.00039 -0.00005

Fe2 moved by -0.01500 -0.00001 -0.00001; energy -87831.587199
F1 -0.00026 -0.00039 -0.00150
F2 0.00004 -0.00011 -0.00031
F3 0.00888 0.00091 -0.00006
F4 0.00044 -0.00036 0.00147
F5 0.00001 0.00089 0.00017
F6 0.00038 -0.00018 0.00021
F7 -0.06704 0.01665 -0.00515
F8 0.00070 0.00028 0.00028
F9 0.00019 -0.00029 -0.00008
F10 -0.01323 -0.00385 0.01274
F11 0.00005 -0.00019 0.00024
F12 0.00009 0.00006 -0.00019
F13 0.00043 -0.00022 -0.00045
F14 0.00980 0.00207 -0.00038
F15 0.00024 0.00003 -0.00007
F16 0.00050 -0.00459 0.00138
F17 -0.00049 0.00195 -0.00047
F18 0.00093 0.00142 -0.00002
F19 -0.00047 -0.00132 -0.00020
F20 -0.01506 -0.00762 -0.00469
F21 0.00342 0.00295 0.00053
F22 -0.00005 0.00007 -0.00069
F23 0.00028 -0.00001 -0.00012
F24 0.00012 0.00001 -0.00073
F25 0.01115 0.00204 -0.00049
F26 0.00256 0.00003 -0.00143
F27 0.00053 0.00115 -0.00069
F28 -0.00097 -0.00180 -0.00028
F29 -0.00984 -0.00234 0.00234
F30 -0.00084 0.00077 -0.00036
F31 -0.01682 -0.01418 -0.00506
F32 -0.07099 0.01550 -0.01629
F33 -0.00049 0.00074 0.00002
F34 -0.00015 0.00022 -0.00004
F35 -0.00015 -0.00004 -0.00235
F36 -0.00462 -0.00618 -0.00189
F37 0.00046 -0.00033 -0.00015
F38 0.00884 0.00061 -0.00128
F39 0.00043 -0.00035 0.00015
F40 -0.00358 -0.00153 -0.00157
F41 0.00034 -0.00063 0.00004
F42 -0.00058 0.00095 0.00208
F43 -0.00266 -0.00522 0.00077
F44 -0.00153 -0.00016 0.00137
Ti1 -0.00636 0.00086 0.00032
Ti2 -0.00058 -0.00157 0.00093
Mn1 0.00579 0.00177 0.00625
Mn2 0.00413 0.00047 0.01007
Mn3 0.00017 0.00148 -0.00051
Fe1 -0.12941 -0.01077 0.00756
Fe2 0.28000 0.02174 -0.00674
Zr1 0.00457 -0.00135 0.00506
Zr2 0.00016 -0.00094 -0.00075
Sn1 -0.00472 -0.00036 -0.00028
Sn2 0.00507 -0.00844 0.00171
Sn3 0.00020 -0.00026 -0.00048

Fe2 moved by 0.00641 0.01356 0.00000; energy -87831.587003
F1 0.00000 0.00028 0.00168
F2 0.00029 -0.00015 -0.00113
F3 -0.00369 0.00096 -0.00029
F4 0.00031 0.00074 -0.00043
F5 -0.00009 -0.00536 -0.00814
F6 -0.00034 -0.00085 0.00033
F7 0.02379 0.00404 0.00182
F8 0.00000 -0.00026 -0.00005
F9 -0.00221 -0.00340 0.00474
F10 0.01004 0.01421 -0.01963
F11 0.00315 -0.00074 0.00070
F12 0.00011 -0.00007 0.00202
F13 -0.00007 -0.00014 0.00016
F14 -0.00441 -0.00176 -0.00003
F15 -0.00179 -0.00073 -0.00017
F16 0.01109 -0.00565 -0.00019
F17 -0.00002 -0.00209 0.00154
F18 -0.00201 -0.00410 0.00082
F19 0.00048 0.00233 -0.00185
F20 0.02852 0.07326 0.02924
F21 -0.02139 -0.01371 -0.00073
F22 -0.00049 0.00046 0.00006
F23 -0.00011 0.00020 0.00013
F24 -0.00002 -0.00036 0.00085
F25 -0.00612 -0.00477 -0.00063
F26 -0.00161 0.00056 0.00009
F27 -0.00218 -0.00148 0.00138
F28 0.00083 0.00281 -0.00190
F29 0.00558 0.00949 -0.00167
F30 -0.00050 0.00181 0.00082
F31 0.03198 0.08540 0.02259
F32 0.02319 0.00631 0.00480
F33 -0.00207 -0.00118 -0.00005
F34 0.00006 -0.00005 0.00032
F35 0.00027 0.00039 0.00198
F36 0.00776 -0.00656 0.00519
F37 0.00171 -0.00078 0.00011
F38 -0.00341 0.00045 -0.00011
F39 -0.00013 -0.00157 -0.00006
F40 0.00304 -0.00824 0.01488
F41 -0.00002 -0.00111 0.00029
F42 0.00128 -0.00566 -0.00786
F43 0.02054 -0.00809 -0.00141
F44 0.00043 0.00072 -0.00084
Ti1 0.00285 0.00023 0.00080
Ti2 0.00087 0.00439 -0.00344
Mn1 -0.00229 -0.00751 -0.00439
Mn2 -0.00231 -0.00590 -0.01051
Mn3 -0.00159 0.00267 0.00613
Fe1 0.04688 -0.00368 -0.00176
Fe2 -0.14053 -0.27177 -0.00940
Zr1 -0.01841 0.07594 -0.01378
Zr2 0.00188 0.00747 -0.01095
Sn1 0.00278 -0.00102 -0.00011
Sn2 -0.01265 0.07001 -0.00741
Sn3 0.00071 0.00362 0.00542

Fe2 moved by -0.00641 -0.01356 0.00000; energy -87831.587032
F1 -0.00015 -0.00067 -0.00170
F2 -0.00012 0.00001 0.00052
F3 0.00306 -0.00042 0.00009
F4 -0.00034 -0.00114 0.00018
F5 0.00022 0.00558 0.00743
F6 0.00019 0.00024 0.00005
F7 -0.02368 -0.00439 -0.00217
F8 0.00019 0.00075 0.00023
F9 0.00210 0.00296 -0.00513
F10 -0.00956 -0.01311 0.01833
F11 -0.00291 0.00085 -0.00013
F12 -0.00008 -0.00016 -0.00210
F13 0.00020 -0.00018 -0.00050
F14 0.00457 0.00198 -0.00017
F15 0.00231 0.00034 -0.00007
F16 -0.01103 0.00467 0.00071
F17 -0.00008 0.00271 -0.00164
F18 0.00233 0.00513 -0.00045
F19 -0.00010 -0.00316 0.00188
F20 -0.02955 -0.08365 -0.03192
F21 0.02239 0.01412 0.00103
F22 0.00024 -0.00027 -0.00063
F23 0.00010 -0.00008 -0.00004
F24 0.00017 0.00015 -0.00161
F25 0.00623 0.00543 0.00055
F26 0.00162 -0.00037 -0.00141
F27 0.00290 0.00180 -0.00127
F28 -0.00078 -0.00297 0.00198
F29 -0.00563 -0.00992 0.00181
F30 -0.00012 -0.00180 -0.00097
F31 -0.03037 -0.07268 -0.02066
F32 -0.02444 -0.00566 -0.00485
F33 0.00137 0.00138 0.00030
F34 -0.00021 0.00045 -0.00017
F35 -0.00013 -0.00017 -0.00251
F36 -0.00790 0.00727 -0.00521
F37 -0.00124 0.00059 -0.00058
F38 0.00300 -0.00046 -0.00026
F39 -0.00009 0.00050 0.00007
F40 -0.00433 0.00783 -0.01400
F41 -0.00016 0.00030 0.00021
F42 -0.00131 0.00551 0.00850
F43 -0.02003 0.00816 0.00061
F44 -0.00128 -0.00082 0.00083
Ti1 -0.00268 0.00144 0.00108
Ti2 -0.00156 -0.00457 0.00549
Mn1 0.00294 0.00837 0.00531
Mn2 0.00243 0.00531 0.01191
Mn3 0.00127 -0.00152 -0.00555
Fe1 -0.04605 0.00306 0.00219
Fe2 0.13963 0.26928 0.01039
Zr1 0.01671 -0.07734 0.01369
Zr2 -0.00217 -0.00711 0.00974
Sn1 -0.00211 0.00094 -0.00057
Sn2 0.01414 -0.07019 0.00716
Sn3 -0.00018 -0.00433 -0.00605

Fe2 moved by 0.00222 0.00244 0.01463; energy -87831.587121
F1 -0.00004 -0.00136 -0.01347
F2 0.00003 0.00017 -0.00576
F3 -0.00103 0.00032 0.00521
F4 -0.00890 -0.00005 -0.00518
F5 0.00059 -0.00190 0.00292
F6 0.00006 -0.00180 -0.00132
F7 0.01068 -0.00066 0.01298
F8 -0.00031 0.00165 -0.00135
F9 -0.00087 -0.00065 0.00339
F10 -0.01942 -0.01660 0.09830
F11 0.00018 -0.00026 -0.00073
F12 0.00029 0.00103 -0.00581
F13 0.00086 -0.00052 -0.00806
F14 -0.00152 -0.00032 0.00302
F15 -0.00174 -0.00001 -0.00143
F16 0.00233 -0.00256 0.00456
F17 -0.00073 0.01020 -0.00360
F18 -0.00024 -0.00018 0.00324
F19 -0.00001 -0.00874 -0.00415
F20 0.01162 0.02821 0.02602
F21 -0.00616 -0.00460 0.00244
F22 0.00870 0.00008 -0.00457
F23 0.00032 -0.00043 -0.00497
F24 -0.00004 0.00062 -0.00755
F25 -0.00247 -0.00035 0.00267
F26 0.00767 -0.00007 -0.00459
F27 0.00150 0.00212 -0.00120
F28 0.00018 -0.01082 -0.00603
F29 -0.00834 -0.00971 0.03984
F30 -0.00092 0.00779 -0.00312
F31 0.01100 0.02424 0.01949
F32 0.01589 -0.00163 0.01785
F33 -0.00144 -0.00020 -0.00244
F34 -0.00030 0.00011 -0.00445
F35 -0.00137 -0.00100 -0.01438
F36 0.00373 0.00930 0.00987
F37 0.00252 -0.00022 -0.00103
F38 -0.00110 0.00013 0.00540
F39 -0.00015 0.00161 -0.00101
F40 0.00147 0.00460 0.00916
F41 0.00034 -0.00145 -0.00086
F42 0.00041 -0.00227 0.00015
F43 0.00633 -0.00276 0.00316
F44 -0.00866 -0.00050 -0.00423
Ti1 0.00071 0.00168 0.01365
Ti2 -0.00044 -0.00725 0.01123
Mn1 0.00358 0.00804 0.07006
Mn2 0.00289 -0.00092 0.06709
Mn3 -0.00045 0.00681 0.00960
Fe1 0.02443 0.00073 -0.01955
Fe2 -0.03678 -0.06429 -0.28209
Zr1 -0.01140 0.01654 -0.02954
Zr2 -0.00101 -0.00769 0.00528
Sn1 0.00054 0.00067 0.00946
Sn2 -0.00470 0.01958 -0.02212
Sn3 0.00165 0.00553 0.00857

Fe2 moved by -0.00222 -0.00244 -0.01463; energy -87831.587126
F1 -0.00017 0.00091 0.01327
F2 0.00013 -0.00032 0.00518
F3 0.00041 0.00021 -0.00530
F4 0.00874 -0.00035 0.00485
F5 -0.00046 0.00209 -0.00378
F6 -0.00021 0.00114 0.00173
F7 -0.01148 0.00076 -0.01363
F8 0.00051 -0.00120 0.00150
F9 0.00076 0.00019 -0.00361
F10 0.01727 0.01499 -0.08782
F11 0.00005 0.00036 0.00126
F12 -0.00026 -0.00127 0.00565
F13 -0.00073 0.00022 0.00772
F14 0.00162 0.00063 -0.00322
F15 0.00225 -0.00039 0.00122
F16 -0.00221 0.00156 -0.00407
F17 0.00064 -0.00949 0.00349
F18 0.00053 0.00120 -0.00299
F19 0.00040 0.00802 0.00423
F20 -0.01143 -0.02828 -0.02568
F21 0.00712 0.00500 -0.00213
F22 -0.00900 0.00011 0.00406
F23 -0.00031 0.00054 0.00503
F24 0.00019 -0.00084 0.00682
F25 0.00265 0.00091 -0.00276
F26 -0.00759 0.00027 0.00324
F27 -0.00079 -0.00182 0.00126
F28 -0.00013 0.01054 0.00606
F29 0.00951 0.01033 -0.04879
F30 0.00030 -0.00784 0.00301
F31 -0.01148 -0.02243 -0.02005
F32 -0.01639 0.00187 -0.01747
F33 0.00077 0.00042 0.00265
F34 0.00015 0.00031 0.00457
F35 0.00155 0.00125 0.01397
F36 -0.00377 -0.00854 -0.00969
F37 -0.00205 0.00002 0.00060
F38 0.00070 -0.00014 -0.00585
F39 -0.00008 -0.00261 0.00104
F40 -0.00281 -0.00499 -0.00857
F41 -0.00053 0.00068 0.00133
F42 -0.00046 0.00214 0.00066
F43 -0.00594 0.00291 -0.00394
F44 0.00788 0.00041 0.00430
Ti1 -0.00048 -0.00003 -0.01183
Ti2 -0.00025 0.00704 -0.00937
Mn1 -0.00288 -0.00721 -0.07005
Mn2 -0.00286 0.00018 -0.06510
Mn3 0.00014 -0.00559 -0.00922
Fe1 -0.02368 -0.00134 0.01996
Fe2 0.03850 0.06426 0.28007
Zr1 0.00946 -0.01724 0.02931
Zr2 0.00071 0.00809 -0.00616
Sn1 0.00010 -0.00075 -0.01005
Sn2 0.00644 -0.02066 0.02199
Sn3 -0.00111 -0.00629 -0.00898

Zr1 moved by 0.01500 0.00001 0.00001; energy -87831.586483
F1 -0.00014 -0.00022 -0.00035
F2 -0.00009 -0.00002 -0.00103
F3 0.00013 -0.00104 0.00151
F4 -0.00098 -0.00140 -0.00099
F5 0.01111 0.00273 0.00236
F6 0.00073 -0.00424 0.00186
F7 0.00075 -0.00473 0.00080
F8 0.00092 -0.00141 -0.00046
F9 0.02776 0.01395 -0.00998
F10 0.00188 -0.00009 0.00258
F11 0.00447 0.00050 0.00213
F12 -0.00026 0.00046 0.00073
F13 0.00009 -0.00054 -0.00034
F14 -0.01344 -0.00377 -0.00132
F15 -0.00168 0.00004 0.00163
F16 0.02635 0.01197 -0.01386
F17 0.00266 0.00377 -0.00159
F18 -0.01397 0.00189 -0.00628
F19 0.00123 0.00129 -0.00045
F20 0.02799 -0.00646 0.01085
F21 0.02899 -0.00079 -0.00408
F22 0.00023 -0.00029 -0.00019
F23 0.00011 -0.00016 -0.00013
F24 0.00094 -0.00075 0.00331
F25 0.01672 -0.00365 0.00403
F26 -0.00010 0.00026 -0.00065
F27 -0.00243 0.00024 -0.00148
F28 -0.00127 0.00036 -0.00086
F29 0.00038 0.00160 -0.00271
F30 -0.00088 0.00143 0.00071
F31 -0.01341 -0.00023 0.00100
F32 -0.00122 0.00453 0.00084
F33 -0.00220 0.00033 -0.00097
F34 0.00043 0.00030 -0.00046
F35 0.00006 0.00019 -0.00065
F36 0.06966 0.06662 0.07058
F37 0.00792 0.00123 -0.00391
F38 -0.00078 -0.00162 -0.00070
F39 -0.00121 -0.00190 -0.00089
F40 -0.01194 0.00294 0.01221
F41 -0.00126 -0.00087 0.00059
F42 -0.01565 -0.00129 -0.00228
F43 0.05760 -0.03889 0.01731
F44 -0.00078 0.00023 -0.00018
Ti1 0.00185 0.00604 0.00207
Ti2 -0.01685 -0.00642 -0.01815
Mn1 0.00041 -0.00098 0.00173
Mn2 -0.00139 -0.00066 0.00240
Mn3 0.00652 0.00035 0.00655
Fe1 0.00044 0.01527 -0.00204
Fe2 -0.00561 -0.01793 -0.00676
Zr1 -0.37491 -0.04141 -0.06528
Zr2 0.01196 0.00125 -0.00777
Sn1 0.00102 0.00226 -0.00064
Sn2 0.17732 0.00046 -0.00151
Sn3 -0.00622 -0.00079 0.01107

Zr1 moved by -0.01500 -0.00001 -0.00001; energy -87831.586522
F1 -0.00001 -0.00016 0.00038
F2 0.00026 -0.00012 0.00039
F3 -0.00074 0.00153 -0.00178
F4 0.00094 0.00100 0.00073
F5 -0.01093 -0.00255 -0.00312
F6 -0.00087 0.00349 -0.00143
F7 -0.00105 0.00476 -0.00118
F8 -0.00072 0.00182 0.00061
F9 -0.02781 -0.01461 0.01061
F10 -0.00168 0.00079 -0.00361
F11 -0.00413 -0.00040 -0.00156
F12 0.00028 -0.00070 -0.00079
F13 0.00004 0.00022 0.00000
F14 0.01358 0.00389 0.00114
F15 0.00205 -0.00042 -0.00185
F16 -0.02223 -0.01136 0.01197
F17 -0.00278 -0.00302 0.00154
F18 0.01440 -0.00087 0.00680
F19 -0.00084 -0.00199 0.00044
F20 -0.02780 0.00847 -0.01113
F21 -0.03643 0.00083 0.00417
F22 -0.00051 0.00047 -0.00036
F23 -0.00011 0.00027 0.00023
F24 -0.00078 0.00052 -0.00394
F25 -0.01657 0.00403 -0.00415
F26 0.00014 -0.00008 -0.00069
F27 0.00305 0.00006 0.00159
F28 0.00132 -0.00057 0.00094
F29 -0.00031 -0.00177 0.00236
F30 0.00025 -0.00143 -0.00084
F31 0.01301 0.00156 -0.00114
F32 0.00052 -0.00424 -0.00084
F33 0.00143 -0.00011 0.00120
F34 -0.00058 0.00011 0.00061
F35 0.00007 0.00004 0.00005
F36 -0.06969 -0.06351 -0.06801
F37 -0.00731 -0.00144 0.00345
F38 0.00038 0.00157 0.00037
F39 0.00100 0.00082 0.00088
F40 0.01053 -0.00322 -0.01132
F41 0.00108 0.00006 -0.00007
F42 0.01566 0.00117 0.00275
F43 -0.05114 0.03493 -0.01664
F44 -0.00004 -0.00032 0.00018
Ti1 -0.00172 -0.00427 -0.00014
Ti2 0.01616 0.00621 0.01956
Mn1 0.00024 0.00170 -0.00110
Mn2 0.00156 -0.00001 -0.00072
Mn3 -0.00686 0.00080 -0.00579
Fe1 0.00029 -0.01536 0.00246
Fe2 0.00560 0.01551 0.00734
Zr1 0.37103 0.04049 0.06349
Zr2 -0.01222 -0.00093 0.00640
Sn1 -0.00035 -0.00227 -0.00009
Sn2 -0.17545 -0.00148 0.00097
Sn3 0.00677 0.00007 -0.01137

Zr1 moved by 0.00641 0.01356 0.00000; energy -87831.586167
F1 -0.00014 -0.00027 0.00175
F2 -0.00009 -0.00005 -0.00043
F3 -0.00080 -0.00704 0.00958
F4 -0.00411 -0.00256 -0.00164
F5 0.00566 0.01132 -0.00440
F6 0.00016 -0.00464 0.00307
F7 -0.02010 -0.01412 0.00091
F8 0.00044 -0.00132 -0.00179
F9 0.02442 0.03627 -0.01726
F10 0.00250 -0.00768 -0.00867
F11 0.00377 0.00115 0.00081
F12 -0.00014 0.00012 -0.00010
F13 -0.00010 -0.00066 0.00092
F14 -0.00790 -0.00968 -0.00031
F15 -0.00328 0.00112 0.00269
F16 0.00885 0.03374 -0.01801
F17 0.00269 0.00934 -0.00507
F18 -0.00719 0.00354 -0.00112
F19 0.00087 0.00241 0.00161
F20 -0.00987 0.04590 -0.01768
F21 0.01463 0.01321 -0.00071
F22 -0.00248 -0.00061 0.00004
F23 0.00027 -0.00051 -0.00004
F24 0.00068 -0.00053 0.00527
F25 0.01355 0.00910 0.00738
F26 0.00217 -0.00085 -0.00059
F27 -0.00266 0.00099 -0.00178
F28 -0.00025 -0.00310 -0.00010
F29 -0.00036 -0.00416 0.00763
F30 -0.00047 -0.00144 0.00035
F31 -0.00465 -0.01351 -0.00067
F32 0.01887 -0.00879 -0.00011
F33 -0.00184 0.00177 -0.00060
F34 0.00008 0.00087 -0.00072
F35 0.00011 0.00001 -0.00235
F36 0.08873 0.13801 0.11747
F37 0.00702 0.00420 -0.00260
F38 -0.00065 -0.00536 -0.00606
F39 -0.00151 -0.00203 -0.00110
F40 -0.00382 0.00476 0.00298
F41 -0.00092 -0.00145 0.00056
F42 -0.00529 0.00279 0.00446
F43 0.00972 0.03421 -0.00819
F44 0.00180 -0.00054 0.00032
Ti1 0.00428 0.01139 -0.00414
Ti2 -0.01348 -0.02089 -0.02610
Mn1 0.00026 0.00318 -0.00790
Mn2 -0.00193 0.00560 0.01281
Mn3 0.00494 -0.00173 0.00220
Fe1 0.00109 0.07571 -0.00599
Fe2 -0.00157 0.06833 0.00007
Zr1 -0.19824 -0.36867 -0.05889
Zr2 0.00600 -0.00260 -0.00374
Sn1 0.00016 0.00581 0.00318
Sn2 0.07242 -0.03147 0.01128
Sn3 -0.00235 -0.00860 0.01146

Zr1 moved by -0.00641 -0.01356 0.00000; energy -87831.586220
F1 -0.00001 -0.00011 -0.00171
F2 0.00025 -0.00010 -0.00016
F3 0.00015 0.00767 -0.01000
F4 0.00407 0.00215 0.00133
F5 -0.00563 -0.01117 0.00293
F6 -0.00030 0.00391 -0.00268
F7 0.01982 0.01409 -0.00125
F8 -0.00024 0.00165 0.00196
F9 -0.02491 -0.03694 0.01869
F10 -0.00225 0.00824 0.00752
F11 -0.00344 -0.00104 -0.00028
F12 0.00016 -0.00035 -0.00004
F13 0.00023 0.00035 -0.00131
F14 0.00792 0.01024 0.00012
F15 0.00373 -0.00151 -0.00290
F16 -0.00660 -0.03381 0.01707
F17 -0.00278 -0.00856 0.00495
F18 0.00750 -0.00247 0.00140
F19 -0.00047 -0.00306 -0.00160
F20 0.00831 -0.04025 0.01608
F21 -0.01556 -0.01277 0.00093
F22 0.00220 0.00080 -0.00057
F23 -0.00028 0.00062 0.00012
F24 -0.00053 0.00030 -0.00595
F25 -0.01443 -0.01444 -0.00850
F26 -0.00215 0.00104 -0.00077
F27 0.00329 -0.00074 0.00185
F28 0.00030 0.00279 0.00020
F29 0.00046 0.00392 -0.00786
F30 -0.00016 0.00137 -0.00050
F31 0.00432 0.01434 0.00051
F32 -0.01969 0.00910 0.00011
F33 0.00109 -0.00154 0.00079
F34 -0.00023 -0.00046 0.00084
F35 0.00003 0.00022 0.00172
F36 -0.08339 -0.13058 -0.10809
F37 -0.00651 -0.00438 0.00215
F38 0.00022 0.00540 0.00588
F39 0.00128 0.00105 0.00109
F40 0.00250 -0.00509 -0.00233
F41 0.00072 0.00073 -0.00006
F42 0.00530 -0.00288 -0.00365
F43 -0.00889 -0.03400 0.00732
F44 -0.00262 0.00045 -0.00032
Ti1 -0.00408 -0.00974 0.00627
Ti2 0.01278 0.02069 0.02781
Mn1 0.00036 -0.00242 0.00844
Mn2 0.00205 -0.00616 -0.01098
Mn3 -0.00526 0.00289 -0.00175
Fe1 -0.00003 -0.07725 0.00645
Fe2 0.00128 -0.06969 0.00046
Zr1 0.19387 0.36241 0.05237
Zr2 -0.00626 0.00294 0.00277
Sn1 0.00053 -0.00588 -0.00402
Sn2 -0.07097 0.03010 -0.01134
Sn3 0.00286 0.00789 -0.01159

Zr1 moved by 0.00222 0.00244 0.01463; energy -87831.585820
F1 0.00028 0.00014 -0.00579
F2 0.00026 -0.00011 -0.00650
F3 -0.00092 0.00049 0.01329
F4 -0.00337 -0.00141 -0.00196
F5 0.00867 0.00672 0.03424
F6 -0.00045 0.01385 -0.00518
F7 -0.00458 -0.00468 0.00605
F8 0.00076 -0.01081 -0.00643
F9 -0.02187 -0.02747 0.06593
F10 0.00178 -0.00566 0.00800
F11 0.01149 -0.00032 -0.00704
F12 0.00045 -0.00079 -0.01177
F13 0.00052 0.00097 -0.00873
F14 -0.00097 0.00112 0.00729
F15 0.01325 -0.00034 -0.00627
F16 0.00569 -0.00719 0.03659
F17 0.00178 -0.00819 -0.00863
F18 -0.00196 0.00038 -0.00025
F19 0.00039 0.01310 -0.00495
F20 0.01239 -0.00443 0.02872
F21 0.00451 0.00344 0.01690
F22 0.00014 0.00042 -0.00246
F23 -0.00070 0.00025 -0.00675
F24 -0.00107 0.00112 -0.02312
F25 0.00596 -0.00791 0.02130
F26 0.00153 -0.00020 -0.00130
F27 -0.00974 -0.00290 -0.00711
F28 -0.00035 0.00481 -0.00065
F29 -0.00018 0.00029 0.00000
F30 -0.00096 -0.00021 -0.00186
F31 -0.00330 0.00064 0.00477
F32 0.00306 -0.00008 0.00382
F33 -0.00654 0.00251 -0.00600
F34 -0.00062 -0.00081 -0.00938
F35 -0.00033 -0.00098 -0.00628
F36 0.09086 0.12656 0.15833
F37 -0.00940 0.00140 -0.00970
F38 -0.00027 -0.00173 0.00064
F39 -0.00125 -0.00461 -0.00175
F40 0.00129 -0.00143 0.00331
F41 -0.00007 0.00331 -0.00245
F42 -0.00461 0.00055 0.00926
F43 0.00936 -0.01059 0.02808
F44 0.00009 0.00022 -0.00147
Ti1 0.00398 -0.00460 0.00932
Ti2 -0.00694 -0.00531 0.09278
Mn1 0.00099 -0.00817 0.01195
Mn2 -0.00227 0.00927 0.01098
Mn3 0.00449 -0.00128 0.00913
Fe1 0.00173 0.02377 -0.02366
Fe2 -0.00570 -0.00224 -0.02684
Zr1 -0.12687 -0.10246 -0.44040
Zr2 0.00218 0.00076 0.02025
Sn1 0.00180 0.00412 0.01515
Sn2 0.02122 0.00690 -0.04787
Sn3 0.00435 -0.00019 0.07646

Zr1 moved by -0.00222 -0.00244 -0.01463; energy -87831.585865
F1 -0.00043 -0.00053 0.00580
F2 -0.00011 -0.00003 0.00595
F3 0.00029 0.00004 -0.01335
F4 0.00328 0.00099 0.00171
F5 -0.00989 -0.00720 -0.04237
F6 0.00032 -0.01444 0.00559
F7 0.00423 0.00470 -0.00639
F8 -0.00057 0.01139 0.00664
F9 0.01935 0.02428 -0.05970
F10 -0.00155 0.00625 -0.00889
F11 -0.01139 0.00042 0.00765
F12 -0.00042 0.00055 0.01159
F13 -0.00040 -0.00128 0.00843
F14 0.00106 -0.00065 -0.00746
F15 -0.01269 -0.00004 0.00605
F16 -0.00494 0.00645 -0.03644
F17 -0.00185 0.00887 0.00843
F18 0.00234 0.00064 0.00034
F19 -0.00001 -0.01401 0.00502
F20 -0.01213 0.00549 -0.02848
F21 -0.00380 -0.00302 -0.01658
F22 -0.00043 -0.00023 0.00189
F23 0.00069 -0.00012 0.00680
F24 0.00123 -0.00133 0.02240
F25 -0.00595 0.00738 -0.02157
F26 -0.00147 0.00039 -0.00001
F27 0.01057 0.00321 0.00725
F28 0.00039 -0.00503 0.00078
F29 0.00026 -0.00051 -0.00050
F30 0.00035 0.00016 0.00169
F31 0.00281 0.00032 -0.00492
F32 -0.00373 0.00035 -0.00384
F33 0.00591 -0.00230 0.00622
F34 0.00046 0.00121 0.00951
F35 0.00048 0.00118 0.00572
F36 -0.08384 -0.11586 -0.15011
F37 0.00986 -0.00156 0.00913
F38 -0.00013 0.00173 -0.00112
F39 0.00101 0.00357 0.00178
F40 -0.00262 0.00108 -0.00281
F41 -0.00012 -0.00410 0.00290
F42 0.00456 -0.00067 -0.00827
F43 -0.00908 0.01085 -0.02908
F44 -0.00089 -0.00031 0.00144
Ti1 -0.00378 0.00624 -0.00757
Ti2 0.00597 0.00484 -0.09038
Mn1 -0.00038 0.00908 -0.01118
Mn2 0.00238 -0.00975 -0.00939
Mn3 -0.00470 0.00242 -0.00882
Fe1 -0.00092 -0.02418 0.02407
Fe2 0.00565 0.00021 0.02740
Zr1 0.12204 0.09577 0.43409
Zr2 -0.00252 -0.00036 -0.02097
Sn1 -0.00114 -0.00433 -0.01567
Sn2 -0.01973 -0.00779 0.04774
Sn3 -0.00394 -0.00050 -0.07816

Zr2 moved by 0.01500 0.00001 0.00001; energy -87831.586790
F1 -0.00018 -0.00104 -0.00113
F2 -0.00018 -0.00078 -0.00427
F3 -0.00028 0.00051 -0.00148
F4 -0.00271 -0.00026 -0.00042
F5 -0.01708 -0.00135 -0.00532
F6 -0.00017 0.00302 0.00013
F7 -0.00020 0.00033 -0.00009
F8 -0.01291 -0.00159 0.00036
F9 -0.00038 0.00022 0.00107
F10 0.00020 0.00018 0.00216
F11 0.03519 -0.00052 0.00152
F12 0.01346 0.00657 0.00461
F13 -0.00059 0.00108 -0.00718
F14 0.00134 -0.00168 -0.00163
F15 0.00306 -0.00007 0.00012
F16 -0.00056 -0.00020 0.00671
F17 0.00006 0.00034 0.00061
F18 0.02527 0.02194 0.01325
F19 -0.00974 -0.00336 -0.00062
F20 -0.00104 -0.00023 -0.00051
F21 -0.00140 0.00029 -0.00260
F22 -0.00096 0.00510 0.00062
F23 0.00042 0.00179 -0.00317
F24 0.00033 0.00159 0.00767
F25 -0.00118 0.00112 -0.00068
F26 0.00267 0.00011 -0.00116
F27 0.06202 -0.04233 0.01187
F28 0.00017 -0.00199 -0.00002
F29 0.00131 -0.00013 0.00101
F30 0.01385 0.00460 0.00415
F31 0.00173 -0.00177 0.00204
F32 -0.00045 -0.00066 0.00041
F33 0.03167 0.02355 -0.00670
F34 -0.01597 0.00052 0.00213
F35 0.00040 -0.00084 0.00405
F36 -0.00109 0.00033 0.00072
F37 -0.00231 0.00014 0.00022
F38 -0.00029 0.00192 0.00484
F39 -0.00034 -0.00076 -0.00063
F40 0.02719 0.02308 -0.01302
F41 0.02218 -0.01091 0.00158
F42 0.00059 0.00019 -0.00120
F43 -0.00208 -0.00034 0.00164
F44 0.00060 -0.00393 -0.00009
Ti1 0.00082 -0.00171 0.00981
Ti2 -0.00089 -0.00373 -0.00811
Mn1 -0.00238 0.01085 -0.00139
Mn2 -0.00087 0.00111 -0.00408
Mn3 -0.00045 0.00150 0.00482
Fe1 0.00078 -0.00036 -0.00033
Fe2 -0.00028 0.00154 -0.00092
Zr1 0.01115 0.00069 0.00049
Zr2 -0.33514 -0.01213 -0.01306
Sn1 -0.00291 -0.01506 -0.00214
Sn2 -0.02014 -0.01118 -0.00239
Sn3 0.17867 0.00464 -0.00435

Zr2 moved by -0.01500 -0.00001 -0.00001; energy -87831.586809
F1 0.00004 0.00061 0.00112
F2 0.00031 0.00065 0.00373
F3 -0.00034 0.00002 0.00122
F4 0.00266 -0.00015 0.00016
F5 0.01719 0.00151 0.00436
F6 0.00003 -0.00367 0.00027
F7 -0.00014 -0.00029 -0.00028
F8 0.01323 0.00230 -0.00017
F9 0.00030 -0.00066 -0.00142
F10 0.00002 0.00046 -0.00323
F11 -0.04405 0.00101 -0.00145
F12 -0.01340 -0.00685 -0.00245
F13 0.00068 -0.00142 0.00691
F14 -0.00126 0.00211 0.00146
F15 -0.00252 -0.00034 -0.00037
F16 0.00055 -0.00077 -0.00631
F17 -0.00013 0.00033 -0.00071
F18 -0.02543 -0.02084 -0.01283
F19 0.01024 0.00221 0.00067
F20 0.00128 0.00114 0.00043
F21 0.00245 0.00009 0.00290
F22 0.00068 -0.00483 -0.00116
F23 -0.00041 -0.00161 0.00320
F24 -0.00013 -0.00180 -0.00835
F25 0.00136 -0.00058 0.00057
F26 -0.00266 0.00010 -0.00019
F27 -0.05436 0.03839 -0.01078
F28 -0.00013 0.00175 0.00012
F29 -0.00123 -0.00012 -0.00127
F30 -0.01424 -0.00498 -0.00426
F31 -0.00222 0.00277 -0.00215
F32 -0.00023 0.00091 -0.00042
F33 -0.02765 -0.02033 0.00603
F34 0.01583 -0.00013 -0.00193
F35 -0.00022 0.00105 -0.00458
F36 0.00103 0.00031 -0.00067
F37 0.00280 -0.00032 -0.00067
F38 -0.00011 -0.00185 -0.00508
F39 0.00010 -0.00027 0.00064
F40 -0.02821 -0.02361 0.01418
F41 -0.02223 0.01098 -0.00113
F42 -0.00063 -0.00032 0.00190
F43 0.00244 0.00049 -0.00244
F44 -0.00144 0.00380 0.00009
Ti1 -0.00055 0.00337 -0.00795
Ti2 0.00008 0.00357 0.01007
Mn1 0.00283 -0.00947 0.00192
Mn2 0.00097 -0.00171 0.00578
Mn3 0.00019 -0.00034 -0.00438
Fe1 0.00005 -0.00033 0.00078
Fe2 0.00032 -0.00323 0.00155
Zr1 -0.01302 -0.00144 -0.00033
Zr2 0.33188 0.01291 0.00999
Sn1 0.00346 0.01435 0.00141
Sn2 0.02191 0.01019 0.00182
Sn3 -0.17799 -0.00514 0.00364

Zr2 moved by 0.00641 0.01356 0.00000; energy -87831.586723
F1 0.00045 -0.00500 -0.00410
F2 -0.00148 -0.00037 -0.00555
F3 -0.00022 -0.00026 -0.00029
F4 -0.00001 -0.00044 0.00011
F5 -0.00603 0.00287 -0.00048
F6 0.00056 -0.00207 0.00001
F7 0.00300 -0.00082 0.00006
F8 -0.00322 -0.00683 -0.00074
F9 -0.00027 -0.00006 -0.00158
F10 0.00001 -0.00011 0.00380
F11 0.01911 0.00987 0.00018
F12 0.01144 0.01848 0.00290
F13 0.00158 0.00004 0.00241
F14 0.00108 -0.00372 -0.00379
F15 0.00101 0.00009 -0.00093
F16 0.00239 0.00456 0.00007
F17 0.00005 0.00333 -0.00020
F18 0.03204 0.05734 0.02879
F19 -0.00433 -0.02434 0.00058
F20 -0.00096 -0.00193 -0.00008
F21 -0.00419 0.00214 -0.00380
F22 0.01717 -0.00524 0.00004
F23 -0.00035 -0.00689 0.00518
F24 0.00156 0.00022 -0.00378
F25 -0.00041 -0.00092 -0.00004
F26 0.00071 0.00022 -0.00012
F27 0.00549 0.03354 -0.00634
F28 -0.00033 -0.00393 0.00010
F29 0.00078 -0.00477 0.00705
F30 0.01788 0.01104 0.01235
F31 0.00154 -0.00245 0.00456
F32 -0.00370 -0.00162 0.00074
F33 0.01884 0.05471 -0.01109
F34 -0.00783 0.00393 0.00247
F35 -0.00114 -0.00063 0.00512
F36 -0.00017 0.00062 -0.00007
F37 0.00049 -0.00017 -0.00040
F38 -0.00030 -0.00727 -0.00762
F39 -0.00020 0.00214 -0.00007
F40 0.03079 0.05222 -0.02408
F41 -0.01470 0.04174 -0.00463
F42 0.00049 0.00091 -0.00227
F43 -0.00322 0.00147 0.00176
F44 -0.01858 -0.00938 0.00034
Ti1 -0.00203 0.00069 -0.00201
Ti2 -0.00303 -0.00145 0.00596
Mn1 -0.01022 0.08081 -0.00693
Mn2 0.00033 0.00033 -0.00629
Mn3 0.00058 0.00058 0.00656
Fe1 0.00054 0.00586 0.00478
Fe2 0.00089 0.00696 -0.00873
Zr1 0.00522 -0.00319 0.00101
Zr2 -0.15404 -0.30788 0.00184
Sn1 0.00588 0.07027 -0.00230
Sn2 -0.01767 -0.03493 0.00328
Sn3 0.07667 -0.03036 0.00618

Zr2 moved by -0.00641 -0.01356 0.00000; energy -87831.586733
F1 -0.00064 0.00467 0.00411
F2 0.00165 0.00018 0.00506
F3 -0.00040 0.00080 -0.00001
F4 -0.00007 0.00004 -0.00038
F5 0.00617 -0.00262 -0.00017
F6 -0.00071 0.00143 0.00038
F7 -0.00335 0.00087 -0.00045
F8 0.00359 0.00705 0.00090
F9 0.00018 -0.00040 0.00124
F10 0.00022 0.00076 -0.00488
F11 -0.02040 -0.00937 0.00034
F12 -0.01148 -0.01872 -0.00193
F13 -0.00147 -0.00031 -0.00276
F14 -0.00099 0.00418 0.00360
F15 -0.00051 -0.00053 0.00069
F16 -0.00229 -0.00554 0.00046
F17 -0.00011 -0.00264 0.00007
F18 -0.03112 -0.05527 -0.02576
F19 0.00470 0.02371 -0.00053
F20 0.00118 0.00294 -0.00001
F21 0.00516 -0.00176 0.00411
F22 -0.01757 0.00546 -0.00060
F23 0.00038 0.00697 -0.00510
F24 -0.00140 -0.00050 0.00301
F25 0.00060 0.00138 -0.00005
F26 -0.00067 0.00000 -0.00123
F27 -0.00434 -0.03281 0.00639
F28 0.00038 0.00368 0.00001
F29 -0.00076 0.00463 -0.00745
F30 -0.01953 -0.01658 -0.01367
F31 -0.00204 0.00342 -0.00470
F32 0.00304 0.00188 -0.00078
F33 -0.01507 -0.05131 0.01031
F34 0.00764 -0.00350 -0.00239
F35 0.00130 0.00089 -0.00560
F36 0.00011 0.00005 0.00014
F37 0.00002 -0.00003 -0.00005
F38 -0.00008 0.00721 0.00729
F39 -0.00004 -0.00317 0.00006
F40 -0.03290 -0.05344 0.02729
F41 0.01279 -0.03739 0.00465
F42 -0.00054 -0.00104 0.00298
F43 0.00361 -0.00135 -0.00254
F44 0.01772 0.00926 -0.00033
Ti1 0.00227 0.00087 0.00400
Ti2 0.00227 0.00138 -0.00393
Mn1 0.01116 -0.08124 0.00755
Mn2 -0.00023 -0.00100 0.00794
Mn3 -0.00085 0.00066 -0.00615
Fe1 0.00025 -0.00645 -0.00420
Fe2 -0.00083 -0.00872 0.00953
Zr1 -0.00709 0.00237 -0.00114
Zr2 0.15306 0.30561 -0.00670
Sn1 -0.00551 -0.06964 0.00151
Sn2 0.01934 0.03399 -0.00353
Sn3 -0.07585 0.02898 -0.00664

Zr2 moved by 0.00222 0.00244 0.01463; energy -87831.585248
F1 -0.00019 -0.00104 0.00386
F2 -0.00327 -0.00366 -0.00902
F3 0.00015 0.00060 -0.01617
F4 -0.00196 0.00021 -0.00337
F5 -0.00287 0.00012 0.01097
F6 0.00008 -0.00050 -0.00283
F7 0.00023 -0.00011 -0.00113
F8 -0.00270 -0.00006 0.00424
F9 0.00104 0.00065 -0.01906
F10 0.00056 0.00112 -0.01456
F11 0.00976 0.00001 0.01879
F12 0.00647 0.00282 0.30067
F13 -0.00248 0.00292 -0.00933
F14 0.00136 -0.01388 -0.00948
F15 0.00133 -0.00289 -0.00548
F16 0.01898 -0.00392 -0.00863
F17 0.00239 -0.00022 -0.00515
F18 0.02668 0.04114 0.05267
F19 0.00079 -0.01055 0.00357
F20 -0.00085 -0.00345 -0.00113
F21 -0.01519 0.00070 -0.01107
F22 0.00551 0.00051 0.00258
F23 -0.00012 0.00045 0.00396
F24 0.00404 -0.00352 -0.01075
F25 0.00014 0.00242 -0.00156
F26 -0.00136 0.00259 -0.00516
F27 0.00592 -0.00630 0.02469
F28 -0.00010 -0.00044 -0.00311
F29 0.00024 0.00406 0.01589
F30 0.00818 0.00556 0.01602
F31 -0.00178 0.01435 -0.00857
F32 -0.00047 0.00080 -0.00169
F33 0.00393 0.00289 0.02312
F34 -0.00118 0.00027 0.00537
F35 0.00321 0.00355 -0.00629
F36 0.00003 -0.00283 -0.00786
F37 0.00294 -0.00063 -0.00394
F38 0.00043 -0.00249 0.00942
F39 -0.00200 0.00005 -0.00456
F40 -0.00827 -0.01668 0.03983
F41 0.00284 -0.00031 0.01690
F42 0.00039 0.00074 -0.02131
F43 0.00666 0.00093 -0.00847
F44 -0.00688 -0.00200 0.00363
Ti1 0.00783 -0.00702 0.02999
Ti2 -0.01070 0.00963 0.03542
Mn1 -0.00551 0.02519 -0.02468
Mn2 -0.00319 -0.00542 0.02303
Mn3 0.00327 0.00462 0.02822
Fe1 -0.00179 0.00859 0.00961
Fe2 0.00040 -0.01059 0.00603
Zr1 -0.00589 -0.00108 0.02175
Zr2 -0.06283 -0.04674 -0.53376
Sn1 0.00007 0.00389 -0.02595
Sn2 -0.01059 -0.00113 0.11091
Sn3 0.02628 0.00602 -0.03714

Zr2 moved by -0.00222 -0.00244 -0.01463; energy -87831.585192
F1 0.00004 0.00066 -0.00406
F2 0.00354 0.00362 0.00848
F3 -0.00076 -0.00008 0.01597
F4 0.00193 -0.00063 0.00310
F5 0.00301 0.00009 -0.01139
F6 -0.00022 -0.00012 0.00321
F7 -0.00055 0.00015 0.00080
F8 0.00293 0.00040 -0.00410
F9 -0.00115 -0.00109 0.01879
F10 -0.00034 -0.00049 0.01355
F11 -0.00932 0.00011 -0.01818
F12 -0.00619 -0.00264 -0.32675
F13 0.00269 -0.00330 0.00895
F14 -0.00126 0.01419 0.00927
F15 -0.00084 0.00255 0.00530
F16 -0.01868 0.00294 0.00907
F17 -0.00254 0.00092 0.00509
F18 -0.02406 -0.03587 -0.04585
F19 -0.00031 0.00947 -0.00350
F20 0.00107 0.00437 0.00112
F21 0.01601 -0.00032 0.01130
F22 -0.00559 -0.00027 -0.00316
F23 0.00013 -0.00031 -0.00405
F24 -0.00400 0.00340 0.01003
F25 0.00004 -0.00191 0.00152
F26 0.00143 -0.00245 0.00385
F27 -0.00548 0.00684 -0.02486
F28 0.00015 0.00022 0.00320
F29 -0.00018 -0.00423 -0.01594
F30 -0.00882 -0.00588 -0.01647
F31 0.00130 -0.01324 0.00845
F32 -0.00022 -0.00056 0.00172
F33 -0.00473 -0.00291 -0.02289
F34 0.00105 0.00010 -0.00548
F35 -0.00316 -0.00342 0.00568
F36 -0.00006 0.00350 0.00796
F37 -0.00249 0.00045 0.00349
F38 -0.00082 0.00247 -0.00948
F39 0.00183 -0.00114 0.00459
F40 0.00555 0.01429 -0.03505
F41 -0.00280 -0.00086 -0.01638
F42 -0.00042 -0.00086 0.02201
F43 -0.00625 -0.00078 0.00770
F44 0.00588 0.00193 -0.00361
Ti1 -0.00782 0.00884 -0.02812
Ti2 0.01021 -0.01000 -0.03359
Mn1 0.00602 -0.02445 0.02541
Mn2 0.00341 0.00492 -0.02139
Mn3 -0.00368 -0.00355 -0.02785
Fe1 0.00259 -0.00910 -0.00933
Fe2 -0.00035 0.00881 -0.00562
Zr1 0.00402 0.00025 -0.02210
Zr2 0.06184 0.04586 0.54744
Sn1 0.00052 -0.00421 0.02532
Sn2 0.01192 -0.00009 -0.10995
Sn3 -0.02601 -0.00659 0.03673

Sn1 moved by 0.01500 0.00001 0.00001; energy -87831.587110
F1 -0.00957 -0.00108 -0.00041
F2 -0.00038 -0.00177 0.00617
F3 0.00000 0.00025 -0.00090
F4 -0.00255 -0.00025 -0.00037
F5 0.00013 -0.00042 -0.00205
F6 0.00022 -0.00065 -0.00064
F7 -0.00095 0.00013 0.00061
F8 0.01263 0.02344 0.00385
F9 -0.00003 -0.00015 -0.00204
F10 0.00000 0.00045 0.00131
F11 -0.00263 -0.00225 0.00010
F12 0.00047 -0.00089 -0.00093
F13 -0.00042 -0.00162 -0.00688
F14 0.00056 -0.00071 0.00018
F15 -0.00308 -0.00018 -0.00043
F16 0.00015 -0.00166 0.00118
F17 -0.00010 0.00305 -0.00047
F18 0.00222 0.00126 0.00107
F19 -0.00785 -0.00248 0.00044
F20 -0.00083 0.00077 -0.00048
F21 0.00009 0.00035 0.00007
F22 0.05280 -0.02017 0.00263
F23 0.00588 0.00046 -0.00596
F24 -0.00061 0.00222 -0.00957
F25 0.00079 0.00125 0.00011
F26 0.00280 0.00018 -0.00087
F27 0.00294 0.00759 -0.00121
F28 -0.00001 0.00020 0.00070
F29 -0.00932 -0.00106 0.00102
F30 -0.00922 -0.00226 0.00045
F31 -0.00067 0.00076 0.00007
F32 0.00102 0.00027 -0.00163
F33 -0.00072 0.00812 -0.00048
F34 -0.00008 -0.00033 0.00161
F35 -0.00020 0.00138 0.00420
F36 -0.00015 0.00031 -0.00003
F37 0.00350 -0.00013 -0.00055
F38 0.01189 0.00145 -0.01598
F39 -0.00008 -0.00325 -0.00025
F40 -0.00176 -0.00102 0.00053
F41 0.02024 0.04250 -0.00276
F42 -0.00016 -0.00039 0.00296
F43 0.00051 -0.00031 -0.00028
F44 0.06605 -0.01913 0.02773
Ti1 -0.00037 0.00370 0.00938
Ti2 0.00006 -0.00285 0.01187
Mn1 0.16273 0.01357 -0.01037
Mn2 -0.00037 -0.00219 -0.00432
Mn3 0.00038 0.00216 -0.00662
Fe1 -0.00423 -0.00082 -0.00318
Fe2 0.00508 -0.00057 -0.00021
Zr1 -0.00024 -0.00094 0.00142
Zr2 -0.00346 0.00824 -0.00157
Sn1 -0.29244 -0.05900 0.00181
Sn2 0.00001 0.00050 -0.00062
Sn3 -0.00069 0.00394 0.00057

Sn1 moved by -0.01500 -0.00001 -0.00001; energy -87831.587098
F1 0.00939 0.00068 0.00030
F2 0.00058 0.00161 -0.00671
F3 -0.00063 0.00028 0.00068
F4 0.00249 -0.00016 0.00010
F5 -0.00001 0.00065 0.00130
F6 -0.00038 0.00003 0.00104
F7 0.00054 -0.00008 -0.00097
F8 -0.01312 -0.02397 -0.00378
F9 -0.00007 -0.00029 0.00176
F10 0.00022 0.00019 -0.00236
F11 0.00288 0.00238 0.00046
F12 -0.00043 0.00062 0.00078
F13 0.00054 0.00134 0.00661
F14 -0.00046 0.00106 -0.00037
F15 0.00361 -0.00022 0.00021
F16 -0.00004 0.00067 -0.00066
F17 0.00000 -0.00238 0.00038
F18 -0.00189 -0.00027 -0.00072
F19 0.00833 0.00172 -0.00043
F20 0.00106 0.00021 0.00040
F21 0.00084 0.00003 0.00023
F22 -0.06618 0.02225 -0.00329
F23 -0.00617 -0.00022 0.00905
F24 0.00075 -0.00249 0.00898
F25 -0.00060 -0.00071 -0.00017
F26 -0.00277 0.00000 -0.00048
F27 -0.00225 -0.00740 0.00128
F28 0.00007 -0.00045 -0.00060
F29 0.00944 0.00084 -0.00133
F30 0.00848 0.00223 -0.00060
F31 0.00015 0.00029 -0.00023
F32 -0.00161 -0.00002 0.00159
F33 0.00005 -0.00777 0.00071
F34 -0.00009 0.00078 -0.00150
F35 0.00035 -0.00115 -0.00475
F36 0.00010 0.00035 0.00011
F37 -0.00305 -0.00005 0.00010
F38 -0.01189 -0.00143 0.01445
F39 -0.00014 0.00222 0.00027
F40 0.00042 0.00068 0.00018
F41 -0.01954 -0.04294 0.00327
F42 0.00012 0.00026 -0.00226
F43 -0.00009 0.00044 -0.00052
F44 -0.05433 0.01737 -0.02503
Ti1 0.00060 -0.00205 -0.00754
Ti2 -0.00071 0.00265 -0.01004
Mn1 -0.16219 -0.01278 0.01124
Mn2 0.00049 0.00163 0.00600
Mn3 -0.00071 -0.00102 0.00707
Fe1 0.00501 0.00019 0.00336
Fe2 -0.00502 -0.00120 0.00096
Zr1 -0.00162 0.00011 -0.00158
Zr2 0.00293 -0.00749 0.00056
Sn1 0.29339 0.05919 -0.00689
Sn2 0.00166 -0.00138 0.00039
Sn3 0.00145 -0.00506 -0.00108

Sn1 moved by 0.00641 0.01356 0.00000; energy -87831.585496
F1 -0.00372 0.00058 -0.00010
F2 -0.00198 -0.00099 0.01012
F3 -0.00021 0.00086 -0.00208
F4 -0.00250 -0.00032 -0.00070
F5 0.00066 -0.00625 -0.00716
F6 -0.00009 0.00348 -0.00019
F7 -0.00049 0.00059 0.00015
F8 0.04253 0.18500 0.02249
F9 0.00018 -0.00006 0.00092
F10 0.00001 0.00039 -0.00143
F11 -0.02072 -0.01292 -0.00071
F12 0.00127 -0.00744 -0.00474
F13 -0.00220 -0.00137 -0.01099
F14 0.00007 0.00132 0.00116
F15 -0.00003 -0.00030 0.00026
F16 -0.00269 -0.00277 0.00279
F17 0.00047 -0.00218 0.00026
F18 0.00307 -0.00650 0.01026
F19 -0.00427 -0.00102 -0.00001
F20 -0.00002 -0.00015 0.00001
F21 0.00291 -0.00041 0.00124
F22 0.01987 -0.00002 0.00048
F23 0.00230 0.00918 0.01088
F24 0.00272 0.00053 0.00445
F25 0.00037 0.00204 -0.00190
F26 0.00185 0.00033 -0.00162
F27 0.02105 -0.00811 -0.00077
F28 -0.00004 0.00453 0.00048
F29 -0.00326 0.00048 0.00027
F30 -0.00604 -0.00339 -0.00060
F31 -0.00028 0.00038 0.00013
F32 0.00005 0.00108 -0.00118
F33 0.01427 -0.00661 0.00015
F34 0.00134 -0.00802 0.00418
F35 0.00142 0.00012 -0.00280
F36 -0.00052 -0.00029 0.00028
F37 0.00111 0.00021 0.00046
F38 0.00585 0.01429 -0.00867
F39 -0.00042 -0.00588 -0.00031
F40 -0.00366 -0.00458 0.00176
F41 0.05823 0.17841 -0.00794
F42 -0.00024 -0.00064 0.00531
F43 -0.00040 -0.00079 0.00017
F44 0.02064 0.00119 0.00711
Ti1 0.00238 0.00225 0.01462
Ti2 -0.00307 -0.00166 -0.00493
Mn1 0.05550 -0.00291 -0.00195
Mn2 -0.00082 -0.00137 0.00391
Mn3 0.00109 0.00101 -0.01118
Fe1 -0.00173 -0.00607 0.00007
Fe2 0.00246 -0.00187 0.00085
Zr1 0.00139 0.00427 0.00339
Zr2 -0.01481 0.07955 -0.00784
Sn1 -0.17693 -0.47730 -0.01953
Sn2 0.00204 0.00567 -0.00970
Sn3 -0.01595 0.07442 0.00037

Sn1 moved by -0.00641 -0.01356 0.00000; energy -87831.585483
F1 0.00357 -0.00097 0.00007
F2 0.00211 0.00085 -0.01050
F3 -0.00041 -0.00034 0.00190
F4 0.00248 -0.00009 0.00044
F5 -0.00051 0.00643 0.00641
F6 -0.00006 -0.00415 0.00057
F7 0.00010 -0.00055 -0.00049
F8 -0.04039 -0.16599 -0.02021
F9 -0.00027 -0.00039 -0.00125
F10 0.00022 0.00025 0.00038
F11 0.02101 0.01303 0.00125
F12 -0.00127 0.00726 0.00458
F13 0.00237 0.00107 0.01085
F14 0.00003 -0.00101 -0.00136
F15 0.00052 -0.00009 -0.00049
F16 0.00283 0.00178 -0.00231
F17 -0.00056 0.00288 -0.00036
F18 -0.00281 0.00758 -0.01003
F19 0.00474 0.00012 0.00002
F20 0.00026 0.00108 -0.00006
F21 -0.00199 0.00079 -0.00096
F22 -0.02057 0.00056 -0.00102
F23 -0.00234 -0.00888 -0.00784
F24 -0.00256 -0.00071 -0.00520
F25 -0.00018 -0.00148 0.00182
F26 -0.00184 -0.00016 0.00029
F27 -0.02024 0.00836 0.00084
F28 0.00010 -0.00474 -0.00038
F29 0.00333 -0.00070 -0.00050
F30 0.00532 0.00347 0.00046
F31 -0.00024 0.00072 -0.00029
F32 -0.00068 -0.00081 0.00119
F33 -0.01509 0.00687 0.00006
F34 -0.00147 0.00840 -0.00408
F35 -0.00128 0.00007 0.00218
F36 0.00048 0.00093 -0.00021
F37 -0.00062 -0.00039 -0.00091
F38 -0.00606 -0.01414 0.00707
F39 0.00020 0.00484 0.00033
F40 0.00231 0.00428 -0.00106
F41 -0.06229 -0.19956 0.00971
F42 0.00020 0.00051 -0.00458
F43 0.00083 0.00093 -0.00098
F44 -0.02100 -0.00165 -0.00703
Ti1 -0.00219 -0.00050 -0.01291
Ti2 0.00240 0.00143 0.00692
Mn1 -0.05489 0.00369 0.00263
Mn2 0.00095 0.00080 -0.00219
Mn3 -0.00141 0.00009 0.01152
Fe1 0.00252 0.00543 0.00008
Fe2 -0.00242 0.00009 -0.00026
Zr1 -0.00329 -0.00504 -0.00347
Zr2 0.01461 -0.07963 0.00693
Sn1 0.17943 0.47865 0.01363
Sn2 -0.00035 -0.00661 0.00957
Sn3 0.01635 -0.07470 -0.00083

Sn1 moved by 0.00222 0.00244 0.01463; energy -87831.584356
F1 -0.00098 0.00013 0.00743
F2 0.00422 0.00489 -0.00617
F3 0.00002 0.00081 -0.02006
F4 -0.00119 -0.00057 -0.00296
F5 0.00040 -0.00196 0.00183
F6 -0.00251 -0.00102 -0.00439
F7 0.00884 0.00004 -0.00617
F8 0.01291 0.05666 0.01947
F9 0.00054 0.00006 -0.01272
F10 0.00024 0.00053 -0.01356
F11 -0.00351 -0.00281 0.00251
F12 0.00024 -0.00216 0.00770
F13 -0.00331 -0.00368 -0.00983
F14 -0.00030 0.00871 -0.00535
F15 -0.00081 0.00011 -0.00190
F16 0.00159 0.00158 -0.00114
F17 -0.00011 0.00237 -0.00203
F18 0.00155 0.00542 0.00561
F19 -0.00106 -0.00091 0.00260
F20 -0.00052 0.00234 -0.00148
F21 0.00028 0.00014 -0.00172
F22 -0.00051 -0.00197 0.00815
F23 -0.00767 0.01606 0.36688
F24 -0.00434 0.00445 -0.00896
F25 -0.00032 -0.01027 -0.00696
F26 -0.00155 -0.00180 -0.00488
F27 0.00525 -0.00263 0.00384
F28 0.00180 -0.00062 -0.00368
F29 -0.00021 0.00067 0.00832
F30 -0.00213 -0.00101 0.00224
F31 0.00008 -0.00178 -0.00172
F32 -0.01033 -0.00041 -0.00682
F33 0.00207 -0.00105 0.00362
F34 0.00011 -0.00057 0.00611
F35 0.00418 -0.00326 -0.00677
F36 -0.00070 -0.00043 -0.00458
F37 -0.00036 0.00173 -0.00359
F38 -0.01862 -0.00134 0.19422
F39 -0.00033 -0.00179 -0.00231
F40 -0.00173 -0.00123 0.00399
F41 0.00770 0.01989 0.01245
F42 0.00018 0.00110 -0.01182
F43 -0.00080 -0.00054 -0.00289
F44 0.02359 -0.00579 0.01977
Ti1 0.00761 0.00789 0.03040
Ti2 0.00728 -0.00783 0.02469
Mn1 0.03351 0.00285 -0.02066
Mn2 -0.00310 0.00398 0.01942
Mn3 -0.00447 -0.00412 0.01781
Fe1 0.00179 0.00278 0.06408
Fe2 0.00068 -0.00072 0.01001
Zr1 -0.00075 0.00446 0.01534
Zr2 -0.00478 0.01390 -0.02708
Sn1 -0.04820 -0.11024 -0.64788
Sn2 0.00097 -0.00665 0.00936
Sn3 -0.00245 0.01558 -0.01762

Sn1 moved by -0.00222 -0.00244 -0.01463; energy -87831.584298
F1 0.00083 -0.00053 -0.00756
F2 -0.00413 -0.00512 0.00558
F3 -0.00063 -0.00028 0.01987
F4 0.00116 0.00017 0.00269
F5 -0.00025 0.00215 -0.00243
F6 0.00240 0.00035 0.00482
F7 -0.00916 0.00000 0.00580
F8 -0.01285 -0.05583 -0.02009
F9 -0.00063 -0.00052 0.01244
F10 -0.00002 0.00012 0.01253
F11 0.00375 0.00292 -0.00196
F12 -0.00021 0.00193 -0.00798
F13 0.00353 0.00345 0.00955
F14 0.00041 -0.00828 0.00515
F15 0.00135 -0.00051 0.00167
F16 -0.00146 -0.00256 0.00170
F17 0.00001 -0.00171 0.00194
F18 -0.00125 -0.00434 -0.00517
F19 0.00146 0.00001 -0.00259
F20 0.00074 -0.00137 0.00146
F21 0.00066 0.00024 0.00204
F22 0.00093 0.00204 -0.00862
F23 0.00933 -0.01638 -0.39839
F24 0.00459 -0.00477 0.00824
F25 0.00050 0.01071 0.00683
F26 0.00161 0.00201 0.00357
F27 -0.00454 0.00295 -0.00373
F28 -0.00178 0.00037 0.00380
F29 0.00029 -0.00087 -0.00841
F30 0.00149 0.00109 -0.00238
F31 -0.00060 0.00282 0.00159
F32 0.00959 0.00066 0.00675
F33 -0.00273 0.00123 -0.00342
F34 -0.00026 0.00099 -0.00611
F35 -0.00414 0.00354 0.00621
F36 0.00066 0.00110 0.00468
F37 0.00084 -0.00195 0.00316
F38 0.01595 0.00065 -0.17577
F39 0.00011 0.00081 0.00233
F40 0.00038 0.00092 -0.00317
F41 -0.00751 -0.01965 -0.01159
F42 -0.00022 -0.00122 0.01253
F43 0.00120 0.00066 0.00211
F44 -0.02399 0.00557 -0.02011
Ti1 -0.00756 -0.00635 -0.02863
Ti2 -0.00807 0.00776 -0.02282
Mn1 -0.03282 -0.00207 0.02135
Mn2 0.00330 -0.00461 -0.01781
Mn3 0.00421 0.00532 -0.01738
Fe1 -0.00105 -0.00344 -0.06337
Fe2 -0.00059 -0.00106 -0.00952
Zr1 -0.00113 -0.00518 -0.01563
Zr2 0.00440 -0.01336 0.02607
Sn1 0.04813 0.11008 0.66079
Sn2 0.00071 0.00567 -0.00972
Sn3 0.00304 -0.01642 0.01715

Sn2 moved by 0.01500 0.00001 0.00001; energy -87831.586444
F1 -0.00011 -0.00017 0.00015
F2 -0.00002 -0.00003 -0.00160
F3 -0.00081 -0.00082 -0.00073
F4 -0.00011 0.00019 -0.00003
F5 -0.01046 -0.00059 -0.00251
F6 -0.00049 -0.00048 0.00026
F7 -0.00196 0.00348 0.00040
F8 -0.00066 -0.00022 -0.00025
F9 -0.01035 -0.00016 0.00090
F10 0.00023 0.00154 -0.00266
F11 -0.00011 -0.00037 -0.00272
F12 -0.00021 -0.00133 0.00110
F13 0.00012 -0.00017 -0.00031
F14 0.01681 0.00649 0.00342
F15 -0.00150 -0.00012 -0.00059
F16 0.05345 -0.03360 0.03202
F17 -0.00105 0.00056 0.00040
F18 0.03466 0.02190 -0.01793
F19 -0.00087 0.00039 -0.00064
F20 -0.01038 0.00350 0.00028
F21 0.07444 -0.00006 0.01135
F22 -0.00013 0.00036 -0.00032
F23 0.00007 -0.00006 0.00011
F24 -0.00030 -0.00002 -0.00001
F25 -0.01109 -0.00265 -0.00099
F26 0.00028 -0.00024 -0.00070
F27 -0.00039 0.00049 0.00249
F28 0.00118 -0.00002 0.00014
F29 0.00037 0.00009 0.00191
F30 0.00013 -0.00036 -0.00149
F31 0.02230 -0.00771 0.00567
F32 0.00109 -0.00346 -0.00013
F33 -0.00215 0.00028 0.00209
F34 -0.00069 0.00024 0.00014
F35 0.00000 0.00008 -0.00030
F36 -0.01351 0.00365 0.00406
F37 -0.00141 0.00003 0.00171
F38 0.00051 -0.00034 0.00001
F39 0.00052 -0.00102 -0.00013
F40 0.02519 0.01274 0.00373
F41 0.00216 -0.00184 0.00197
F42 0.01322 0.00107 0.00813
F43 0.03935 0.03729 -0.02297
F44 -0.00068 -0.00056 0.00014
Ti1 -0.00030 0.00149 0.00087
Ti2 0.00717 0.00001 -0.00015
Mn1 0.00102 0.00004 0.00018
Mn2 0.00032 -0.00059 0.00133
Mn3 -0.00355 -0.00029 0.00308
Fe1 0.00081 0.00655 -0.00029
Fe2 -0.00410 -0.01353 -0.00261
Zr1 0.17504 -0.00447 -0.00516
Zr2 -0.02119 -0.01039 -0.00685
Sn1 -0.00048 0.00165 -0.00038
Sn2 -0.38169 -0.01859 -0.01648
Sn3 0.01026 0.00015 0.00079

Sn2 moved by -0.01500 -0.00001 -0.00001; energy -87831.586417
F1 -0.00004 -0.00022 -0.00012
F2 0.00018 -0.00012 0.00106
F3 0.00019 0.00139 0.00048
F4 0.00005 -0.00060 -0.00024
F5 0.01057 0.00077 0.00187
F6 0.00035 -0.00013 0.00012
F7 0.00162 -0.00346 -0.00078
F8 0.00085 0.00070 0.00044
F9 0.01021 -0.00028 -0.00132
F10 -0.00001 -0.00094 0.00160
F11 0.00026 0.00049 0.00329
F12 0.00023 0.00110 -0.00128
F13 0.00001 -0.00014 -0.00004
F14 -0.01691 -0.00652 -0.00381
F15 0.00209 -0.00028 0.00035
F16 -0.05987 0.03614 -0.03463
F17 0.00096 0.00012 -0.00052
F18 -0.03436 -0.02045 0.01735
F19 0.00126 -0.00118 0.00067
F20 0.01055 -0.00268 -0.00033
F21 -0.06027 0.00090 -0.00924
F22 -0.00016 -0.00016 -0.00023
F23 -0.00007 0.00018 -0.00002
F24 0.00045 -0.00019 -0.00077
F25 0.01122 0.00331 0.00088
F26 -0.00024 0.00043 -0.00064
F27 0.00118 -0.00019 -0.00238
F28 -0.00113 -0.00027 -0.00002
F29 -0.00030 -0.00034 -0.00221
F30 -0.00074 0.00025 0.00132
F31 -0.02304 0.00856 -0.00581
F32 -0.00176 0.00374 0.00011
F33 0.00153 -0.00007 -0.00188
F34 0.00054 0.00017 0.00000
F35 0.00014 0.00014 -0.00032
F36 0.01365 -0.00303 -0.00404
F37 0.00183 -0.00023 -0.00219
F38 -0.00093 0.00036 -0.00033
F39 -0.00074 0.00004 0.00015
F40 -0.02634 -0.01289 -0.00298
F41 -0.00236 0.00111 -0.00149
F42 -0.01347 -0.00127 -0.00824
F43 -0.04489 -0.04064 0.02481
F44 -0.00014 0.00047 -0.00015
Ti1 0.00049 0.00010 0.00105
Ti2 -0.00787 -0.00021 0.00227
Mn1 -0.00042 0.00081 0.00044
Mn2 -0.00018 0.00006 0.00039
Mn3 0.00329 0.00148 -0.00283
Fe1 0.00005 -0.00753 0.00080
Fe2 0.00419 0.01208 0.00328
Zr1 -0.17772 0.00366 0.00510
Zr2 0.02085 0.01073 0.00621
Sn1 0.00116 -0.00177 -0.00033
Sn2 0.38377 0.01733 0.01658
Sn3 -0.00975 -0.00086 -0.00149

Sn2 moved by 0.00641 0.01356 0.00000; energy -87831.586640
F1 -0.00007 -0.00069 -0.00170
F2 -0.00001 -0.00003 -0.00162
F3 0.00007 -0.00607 -0.00924
F4 0.00278 -0.00081 -0.00021
F5 -0.00279 0.00155 0.00109
F6 -0.00006 -0.00223 -0.00024
F7 0.01933 -0.00855 0.00006
F8 -0.00050 -0.00163 0.00009
F9 -0.00531 0.00205 -0.00060
F10 -0.00148 -0.00464 0.00564
F11 -0.00250 0.00201 -0.00235
F12 -0.00128 -0.00193 -0.00055
F13 0.00029 -0.00046 -0.00160
F14 0.01771 0.05247 0.02157
F15 -0.00053 0.00042 -0.00036
F16 0.00818 0.02172 -0.00504
F17 -0.00047 0.00050 -0.00018
F18 0.03314 0.04933 -0.02541
F19 -0.00003 -0.00246 0.00011
F20 -0.00459 -0.00598 -0.00123
F21 0.03250 0.01218 0.00600
F22 0.00256 -0.00035 -0.00025
F23 -0.00010 -0.00037 0.00056
F24 -0.00001 -0.00011 -0.00049
F25 -0.00553 -0.00976 -0.00021
F26 -0.00234 -0.00062 -0.00108
F27 0.00228 0.00287 -0.00030
F28 0.00043 0.00044 0.00239
F29 0.00007 -0.00474 -0.00693
F30 0.00038 -0.00229 -0.00333
F31 -0.01188 0.03290 -0.01285
F32 -0.01815 -0.01130 0.00097
F33 -0.00238 0.00148 0.00378
F34 -0.00038 0.00037 -0.00006
F35 -0.00002 -0.00013 0.00086
F36 0.00084 0.00689 0.00147
F37 -0.00077 0.00074 0.00097
F38 0.00030 -0.00442 0.00697
F39 0.00024 -0.00070 -0.00163
F40 0.02333 0.04950 0.01163
F41 0.00103 -0.00081 0.00400
F42 0.00657 0.01099 0.00351
F43 0.02733 0.05501 -0.02564
F44 -0.00362 -0.00112 0.00037
Ti1 -0.00145 0.00538 0.00909
Ti2 0.00310 -0.00086 0.00035
Mn1 0.00070 0.00728 0.00668
Mn2 0.00025 0.00319 -0.00440
Mn3 -0.00224 -0.00487 0.00284
Fe1 -0.00467 0.07000 -0.00555
Fe2 0.00536 0.06025 0.00553
Zr1 0.07530 -0.03328 0.00960
Zr2 -0.01876 -0.03422 0.00277
Sn1 0.00083 0.00642 -0.00721
Sn2 -0.17875 -0.30776 0.01301
Sn3 0.00575 -0.00277 -0.00169

Sn2 moved by -0.00641 -0.01356 0.00000; energy -87831.586643
F1 -0.00008 0.00031 0.00174
F2 0.00017 -0.00012 0.00108
F3 -0.00067 0.00658 0.00896
F4 -0.00283 0.00041 -0.00007
F5 0.00291 -0.00136 -0.00189
F6 -0.00008 0.00157 0.00063
F7 -0.01962 0.00857 -0.00043
F8 0.00070 0.00205 0.00009
F9 0.00521 -0.00252 0.00032
F10 0.00168 0.00530 -0.00674
F11 0.00269 -0.00191 0.00290
F12 0.00131 0.00170 0.00039
F13 -0.00016 0.00015 0.00123
F14 -0.01686 -0.04277 -0.01970
F15 0.00108 -0.00081 0.00014
F16 -0.00747 -0.02315 0.00593
F17 0.00037 0.00021 0.00008
F18 -0.03195 -0.04753 0.02307
F19 0.00042 0.00172 -0.00010
F20 0.00472 0.00702 0.00115
F21 -0.02944 -0.01224 -0.00542
F22 -0.00285 0.00054 -0.00030
F23 0.00009 0.00048 -0.00047
F24 0.00016 -0.00011 -0.00025
F25 0.00574 0.01021 0.00011
F26 0.00238 0.00081 -0.00027
F27 -0.00153 -0.00258 0.00037
F28 -0.00039 -0.00076 -0.00231
F29 -0.00001 0.00455 0.00670
F30 -0.00100 0.00219 0.00318
F31 0.01306 -0.03730 0.01374
F32 0.01751 0.01161 -0.00099
F33 0.00173 -0.00126 -0.00358
F34 0.00023 0.00004 0.00020
F35 0.00016 0.00036 -0.00148
F36 -0.00090 -0.00620 -0.00135
F37 0.00123 -0.00094 -0.00142
F38 -0.00069 0.00437 -0.00720
F39 -0.00045 -0.00027 0.00163
F40 -0.02514 -0.05124 -0.01371
F41 -0.00122 0.00010 -0.00351
F42 -0.00675 -0.01123 -0.00360
F43 -0.03212 -0.05731 0.02719
F44 0.00279 0.00103 -0.00036
Ti1 0.00160 -0.00373 -0.00708
Ti2 -0.00381 0.00067 0.00159
Mn1 -0.00007 -0.00649 -0.00614
Mn2 -0.00010 -0.00377 0.00618
Mn3 0.00197 0.00609 -0.00258
Fe1 0.00533 -0.07018 0.00605
Fe2 -0.00510 -0.06235 -0.00485
Zr1 -0.07719 0.03259 -0.00978
Zr2 0.01847 0.03459 -0.00353
Sn1 -0.00017 -0.00651 0.00640
Sn2 0.18013 0.30675 -0.01318
Sn3 -0.00524 0.00206 0.00118

Sn2 moved by 0.00222 0.00244 0.01463; energy -87831.586157
F1 0.00009 -0.00059 -0.00459
F2 0.00081 -0.00018 -0.01761
F3 -0.00009 -0.00170 -0.00024
F4 -0.00067 -0.00038 -0.00127
F5 -0.00070 0.00022 0.00942
F6 -0.00013 -0.00002 -0.00155
F7 0.00407 -0.00024 0.00342
F8 0.00048 -0.00376 -0.00241
F9 -0.00249 -0.00087 0.00275
F10 -0.00060 0.00002 0.00227
F11 -0.01259 0.00141 -0.00680
F12 -0.00095 -0.00124 -0.02266
F13 0.00027 -0.00024 -0.00959
F14 0.00770 0.01938 0.02679
F15 -0.00866 0.00012 -0.00504
F16 0.01696 -0.01837 0.04175
F17 -0.00033 -0.00225 -0.00165
F18 -0.02163 -0.02592 0.05584
F19 0.00049 0.00119 -0.00086
F20 -0.00227 -0.00065 0.00601
F21 0.02317 0.00359 0.02107
F22 0.00067 0.00016 -0.00152
F23 0.00045 0.00145 -0.00591
F24 -0.00031 -0.00054 -0.01063
F25 0.00025 -0.00076 0.00474
F26 0.00037 -0.00016 -0.00227
F27 0.01091 -0.00192 -0.00587
F28 0.00022 0.01191 -0.00412
F29 0.00056 -0.00383 0.00366
F30 -0.00007 -0.01139 -0.00605
F31 0.00503 -0.00152 0.02012
F32 -0.00503 -0.00261 0.00494
F33 0.00833 0.00205 -0.00597
F34 0.00070 -0.00082 -0.00741
F35 -0.00010 0.00045 -0.00623
F36 0.00769 0.00272 0.00924
F37 0.00863 0.00000 -0.00390
F38 -0.00030 0.00199 0.00913
F39 0.00065 -0.01302 -0.00589
F40 0.01944 0.04183 0.04561
F41 -0.00162 0.01186 -0.00561
F42 0.01492 0.00802 0.09784
F43 -0.00327 -0.00720 0.02654
F44 -0.00040 0.00046 -0.00131
Ti1 0.00005 0.01110 0.01750
Ti2 0.00148 0.00142 0.01836
Mn1 -0.00207 0.00742 0.00898
Mn2 0.00024 -0.00646 0.00941
Mn3 -0.00624 -0.00463 0.07084
Fe1 -0.00167 0.01986 -0.01988
Fe2 -0.00106 0.00228 -0.01953
Zr1 0.02425 0.00611 -0.04854
Zr2 -0.00701 -0.00206 0.10905
Sn1 -0.00012 -0.00891 0.00981
Sn2 -0.07508 -0.03556 -0.41238
Sn3 -0.00344 0.00076 0.01216

Sn2 moved by -0.00222 -0.00244 -0.01463; energy -87831.586162
F1 -0.00024 0.00021 0.00462
F2 -0.00066 0.00003 0.01724
F3 -0.00053 0.00222 0.00011
F4 0.00062 -0.00003 0.00102
F5 0.00083 -0.00005 -0.01033
F6 -0.00002 -0.00063 0.00196
F7 -0.00440 0.00027 -0.00379
F8 -0.00028 0.00424 0.00257
F9 0.00236 0.00041 -0.00290
F10 0.00081 0.00061 -0.00323
F11 0.01291 -0.00131 0.00740
F12 0.00097 0.00100 0.02256
F13 -0.00014 -0.00008 0.00926
F14 -0.00753 -0.01784 -0.02712
F15 0.00914 -0.00051 0.00478
F16 -0.01811 0.01806 -0.04141
F17 0.00023 0.00291 0.00157
F18 0.02413 0.02942 -0.05992
F19 -0.00011 -0.00194 0.00086
F20 0.00249 0.00167 -0.00608
F21 -0.02196 -0.00324 -0.02107
F22 -0.00097 0.00004 0.00095
F23 -0.00045 -0.00134 0.00597
F24 0.00046 0.00032 0.00991
F25 -0.00008 0.00122 -0.00485
F26 -0.00032 0.00034 0.00095
F27 -0.01026 0.00223 0.00599
F28 -0.00016 -0.01210 0.00417
F29 -0.00050 0.00364 -0.00407
F30 -0.00054 0.01138 0.00590
F31 -0.00579 0.00303 -0.02054
F32 0.00436 0.00287 -0.00498
F33 -0.00903 -0.00185 0.00616
F34 -0.00084 0.00122 0.00753
F35 0.00024 -0.00024 0.00565
F36 -0.00762 -0.00198 -0.00901
F37 -0.00812 -0.00019 0.00343
F38 -0.00011 -0.00201 -0.00952
F39 -0.00086 0.01193 0.00584
F40 -0.02261 -0.04700 -0.05194
F41 0.00142 -0.01270 0.00610
F42 -0.01401 -0.00802 -0.08356
F43 0.00399 0.00754 -0.02759
F44 -0.00040 -0.00055 0.00129
Ti1 0.00011 -0.00933 -0.01568
Ti2 -0.00214 -0.00162 -0.01651
Mn1 0.00270 -0.00669 -0.00830
Mn2 -0.00010 0.00585 -0.00782
Mn3 0.00595 0.00578 -0.07007
Fe1 0.00248 -0.02056 0.02033
Fe2 0.00115 -0.00387 0.02026
Zr1 -0.02593 -0.00699 0.04822
Zr2 0.00690 0.00247 -0.11109
Sn1 0.00080 0.00885 -0.01040
Sn2 0.07579 0.03430 0.41171
Sn3 0.00394 -0.00143 -0.01257

Sn3 moved by 0.01500 0.00001 0.00001; energy -87831.586396
F1 0.00044 -0.00054 0.00096
F2 -0.00065 0.00089 0.00468
F3 -0.00047 -0.00003 0.00139
F4 0.00313 -0.00028 0.00034
F5 0.01039 -0.00118 0.00978
F6 0.00002 -0.00410 0.00030
F7 0.00031 -0.00030 -0.00033
F8 0.01819 -0.00862 0.00287
F9 0.00025 -0.00066 -0.00158
F10 0.00000 0.00027 -0.00348
F11 0.09545 0.00079 0.00594
F12 -0.01443 -0.00118 -0.00334
F13 -0.00084 -0.00181 0.00882
F14 -0.00083 0.00143 0.00076
F15 -0.00240 -0.00042 -0.00042
F16 -0.00228 0.00031 -0.00388
F17 0.00021 0.00000 -0.00068
F18 -0.00926 0.00033 0.01005
F19 0.01678 0.00237 0.00430
F20 0.00112 0.00020 -0.00011
F21 0.00254 0.00029 0.00150
F22 0.00112 -0.00317 -0.00094
F23 -0.00007 0.00203 0.00267
F24 0.00016 -0.00200 -0.00857
F25 0.00102 0.00007 -0.00024
F26 -0.00356 0.00026 -0.00032
F27 0.02431 0.03353 -0.01155
F28 -0.00013 0.00221 0.00018
F29 -0.00049 -0.00168 -0.00178
F30 -0.00670 -0.00772 -0.00114
F31 -0.00094 0.00034 -0.00002
F32 -0.00086 0.00053 -0.00030
F33 0.08734 -0.06818 0.01051
F34 0.00905 -0.00087 -0.01900
F35 0.00021 0.00110 -0.00542
F36 0.00054 0.00007 -0.00061
F37 0.00305 -0.00018 -0.00052
F38 0.00028 0.00159 -0.00457
F39 -0.00021 -0.00014 0.00076
F40 -0.01107 -0.00073 -0.00091
F41 -0.01065 -0.00042 0.00077
F42 -0.00044 -0.00015 0.00262
F43 0.00037 0.00058 -0.00110
F44 -0.00109 0.00479 0.00009
Ti1 0.00124 0.00378 -0.00998
Ti2 -0.00091 0.00396 0.01031
Mn1 -0.00368 0.01708 -0.00164
Mn2 0.00035 -0.00168 0.00691
Mn3 0.00069 -0.00073 -0.00558
Fe1 0.00029 -0.00085 0.00104
Fe2 0.00007 -0.00045 0.00165
Zr1 -0.00749 -0.00023 0.00503
Zr2 0.17784 0.00019 -0.00066
Sn1 -0.00068 -0.01718 -0.00011
Sn2 0.01085 0.00087 -0.00555
Sn3 -0.38754 0.04556 0.00006

Sn3 moved by -0.01500 -0.00001 -0.00001; energy -87831.586384
F1 -0.00059 0.00017 -0.00096
F2 0.00084 -0.00102 -0.00523
F3 -0.00015 0.00056 -0.00163
F4 -0.00316 -0.00012 -0.00061
F5 -0.01041 0.00137 -0.01207
F6 -0.00017 0.00344 0.00010
F7 -0.00065 0.00035 -0.00003
F8 -0.01816 0.00876 -0.00267
F9 -0.00035 0.00020 0.00130
F10 0.00022 0.00038 0.00242
F11 -0.08035 -0.00092 -0.00430
F12 0.01449 0.00095 0.00317
F13 0.00099 0.00146 -0.00905
F14 0.00093 -0.00107 -0.00098
F15 0.00290 0.00002 0.00020
F16 0.00246 -0.00130 0.00433
F17 -0.00032 0.00069 0.00059
F18 0.00963 0.00068 -0.00984
F19 -0.01657 -0.00297 -0.00430
F20 -0.00089 0.00081 0.00008
F21 -0.00169 0.00008 -0.00120
F22 -0.00138 0.00339 0.00039
F23 0.00007 -0.00195 -0.00262
F24 -0.00004 0.00181 0.00789
F25 -0.00084 0.00036 0.00019
F26 0.00359 -0.00008 -0.00101
F27 -0.02847 -0.03659 0.01314
F28 0.00017 -0.00245 -0.00007
F29 0.00056 0.00148 0.00151
F30 0.00601 0.00791 0.00099
F31 0.00042 0.00074 -0.00015
F32 0.00019 -0.00027 0.00029
F33 -0.09716 0.07475 -0.01102
F34 -0.00963 0.00145 0.02193
F35 -0.00009 -0.00090 0.00491
F36 -0.00056 0.00062 0.00070
F37 -0.00258 -0.00003 0.00007
F38 -0.00069 -0.00164 0.00430
F39 0.00001 -0.00088 -0.00074
F40 0.00969 0.00044 0.00156
F41 0.01036 -0.00047 -0.00027
F42 0.00040 0.00002 -0.00193
F43 0.00009 -0.00045 0.00029
F44 0.00027 -0.00494 -0.00009
Ti1 -0.00112 -0.00211 0.01180
Ti2 0.00028 -0.00413 -0.00841
Mn1 0.00441 -0.01664 0.00231
Mn2 -0.00018 0.00109 -0.00525
Mn3 -0.00103 0.00189 0.00602
Fe1 0.00051 0.00030 -0.00060
Fe2 -0.00004 -0.00138 -0.00102
Zr1 0.00549 -0.00060 -0.00545
Zr2 -0.17880 0.00006 -0.00007
Sn1 0.00141 0.01742 -0.00058
Sn2 -0.00917 -0.00182 0.00550
Sn3 0.38883 -0.04894 -0.00386

Sn3 moved by 0.00641 0.01356 0.00000; energy -87831.587515
F1 0.00012 -0.00497 0.00280
F2 0.00164 0.00012 -0.00305
F3 -0.00057 -0.00037 0.00295
F4 0.00146 -0.00007 0.00070
F5 0.00355 0.00711 0.00413
F6 -0.00060 -0.00567 0.00019
F7 -0.00264 -0.00071 -0.00016
F8 -0.00992 0.02238 -0.00467
F9 -0.00003 -0.00044 -0.00258
F10 0.00020 0.00028 -0.00032
F11 0.03824 0.00871 0.00259
F12 -0.00522 0.00159 -0.00124
F13 -0.00214 -0.00095 0.01120
F14 -0.00027 -0.00047 0.00022
F15 -0.00260 -0.00049 -0.00065
F16 -0.00145 0.00144 -0.00290
F17 -0.00023 0.00433 -0.00095
F18 -0.00191 0.00368 0.00133
F19 0.02445 0.01345 0.01247
F20 0.00014 0.00191 -0.00283
F21 0.00103 0.00101 0.00055
F22 -0.01874 -0.00888 -0.00018
F23 -0.00032 -0.00610 -0.00440
F24 -0.00248 -0.00182 -0.01342
F25 0.00083 0.00092 0.00193
F26 -0.00219 -0.00009 -0.00020
F27 0.01348 0.05797 -0.01491
F28 0.00050 -0.00337 -0.00001
F29 -0.00051 -0.00561 -0.00763
F30 -0.00242 -0.02360 -0.00147
F31 -0.00082 -0.00118 -0.00005
F32 0.00221 -0.00046 0.00023
F33 -0.00457 0.02883 -0.00246
F34 0.00274 0.00815 0.01049
F35 0.00153 0.00084 0.00245
F36 0.00008 0.00088 -0.00072
F37 0.00234 -0.00009 -0.00119
F38 -0.00080 -0.00620 0.00732
F39 -0.00014 0.00315 0.00054
F40 -0.00548 0.00123 0.00037
F41 -0.00345 -0.00384 0.00045
F42 -0.00011 0.00009 -0.00091
F43 0.00056 0.00102 -0.00088
F44 0.01600 -0.00549 0.00088
Ti1 0.00290 0.00245 -0.01294
Ti2 0.00277 0.00184 0.01612
Mn1 -0.00853 0.08440 -0.00438
Mn2 -0.00079 -0.00113 -0.00216
Mn3 -0.00103 0.00028 0.00354
Fe1 -0.00005 0.00288 -0.00652
Fe2 -0.00003 0.00332 0.00576
Zr1 -0.00414 -0.00842 0.00351
Zr2 0.08041 -0.03144 0.00988
Sn1 0.00402 0.06496 0.00185
Sn2 0.00558 -0.00252 -0.00112
Sn3 -0.12264 -0.20482 -0.00961

Sn3 moved by -0.00641 -0.01356 0.00000; energy -87831.587512
F1 -0.00024 0.00450 -0.00276
F2 -0.00147 -0.00030 0.00245
F3 -0.00006 0.00090 -0.00319
F4 -0.00149 -0.00032 -0.00096
F5 -0.00349 -0.00694 -0.00640
F6 0.00045 0.00503 0.00023
F7 0.00230 0.00076 -0.00022
F8 0.01173 -0.02649 0.00513
F9 -0.00007 -0.00002 0.00234
F10 0.00003 0.00037 -0.00077
F11 -0.03617 -0.00926 -0.00187
F12 0.00525 -0.00187 0.00102
F13 0.00224 0.00065 -0.01136
F14 0.00036 0.00091 -0.00042
F15 0.00316 0.00008 0.00044
F16 0.00159 -0.00239 0.00340
F17 0.00013 -0.00371 0.00085
F18 0.00217 -0.00265 -0.00094
F19 -0.02236 -0.00728 -0.01130
F20 0.00009 -0.00085 0.00275
F21 -0.00014 -0.00064 -0.00022
F22 0.01852 0.00910 -0.00037
F23 0.00029 0.00623 0.00445
F24 0.00267 0.00161 0.01293
F25 -0.00066 -0.00052 -0.00200
F26 0.00221 0.00028 -0.00112
F27 -0.01835 -0.06122 0.01676
F28 -0.00045 0.00314 0.00011
F29 0.00060 0.00534 0.00727
F30 0.00178 0.02353 0.00128
F31 0.00031 0.00219 -0.00011
F32 -0.00288 0.00071 -0.00025
F33 0.00450 -0.02945 0.00283
F34 -0.00294 -0.00746 -0.00751
F35 -0.00140 -0.00059 -0.00308
F36 -0.00010 -0.00018 0.00081
F37 -0.00191 -0.00012 0.00076
F38 0.00037 0.00622 -0.00762
F39 -0.00006 -0.00413 -0.00053
F40 0.00416 -0.00156 0.00039
F41 0.00316 0.00321 0.00003
F42 0.00007 -0.00022 0.00160
F43 -0.00013 -0.00089 0.00009
F44 -0.01675 0.00538 -0.00088
Ti1 -0.00275 -0.00088 0.01469
Ti2 -0.00344 -0.00193 -0.01441
Mn1 0.00901 -0.08281 0.00509
Mn2 0.00096 0.00053 0.00390
Mn3 0.00070 0.00090 -0.00306
Fe1 0.00087 -0.00347 0.00704
Fe2 0.00005 -0.00509 -0.00501
Zr1 0.00218 0.00755 -0.00401
Zr2 -0.08084 0.03202 -0.01081
Sn1 -0.00311 -0.06554 -0.00253
Sn2 -0.00388 0.00159 0.00085
Sn3 0.12324 0.20601 0.00425

Sn3 moved by 0.00222 0.00244 0.01463; energy -87831.584213
F1 0.00001 0.00019 0.00685
F2 0.00385 -0.00366 -0.00554
F3 0.00029 0.00148 -0.01225
F4 0.00026 0.00135 -0.00348
F5 0.00714 -0.00208 0.21481
F6 -0.00022 -0.00069 -0.00221
F7 -0.00052 -0.00030 -0.00145
F8 0.00230 -0.00280 0.01433
F9 0.00184 0.00129 -0.01893
F10 0.00033 0.00000 -0.01277
F11 0.02712 0.00167 0.01980
F12 -0.00379 -0.00030 0.01057
F13 0.00380 0.00362 -0.00739
F14 -0.00062 -0.00194 -0.00225
F15 -0.00182 -0.00078 -0.00237
F16 -0.00981 -0.00101 -0.00597
F17 -0.00188 -0.00001 -0.00440
F18 0.00234 0.00103 0.00690
F19 0.00991 0.00661 0.01720
F20 0.00031 -0.01050 -0.00631
F21 0.00852 0.00009 -0.00548
F22 -0.00434 -0.00158 0.00190
F23 0.00013 -0.00130 0.00370
F24 -0.00511 -0.00499 -0.01361
F25 0.00031 0.01099 -0.00664
F26 0.00085 0.00054 -0.00257
F27 -0.00257 -0.00027 0.02247
F28 0.00007 0.00006 -0.00191
F29 0.00013 -0.00093 0.00447
F30 0.00056 -0.00616 0.00153
F31 0.00000 0.00179 -0.00164
F32 -0.00033 0.00021 -0.00122
F33 0.00421 -0.00509 0.01900
F34 -0.01746 0.02023 0.35019
F35 -0.00321 0.00422 -0.00646
F36 -0.00426 -0.00595 -0.00931
F37 0.00078 -0.00181 -0.00435
F38 -0.00075 -0.00036 0.00564
F39 0.00158 0.00012 -0.00341
F40 -0.00378 0.00000 0.00513
F41 -0.00239 -0.00201 0.00350
F42 0.00023 0.00035 -0.01261
F43 -0.00342 0.00197 -0.00418
F44 0.00319 -0.00026 0.00218
Ti1 -0.00644 -0.00669 0.02280
Ti2 0.00817 0.00900 0.03395
Mn1 -0.00442 0.02065 -0.01692
Mn2 0.00361 -0.00420 0.01957
Mn3 -0.00423 0.00395 0.01767
Fe1 0.00119 -0.00637 0.00816
Fe2 0.00022 0.00605 0.00904
Zr1 0.00895 0.00544 0.07558
Zr2 0.02331 0.00321 -0.03646
Sn1 0.00175 0.01081 -0.01742
Sn2 0.00353 -0.00284 0.01178
Sn3 -0.04946 -0.04205 -0.67934

Sn3 moved by -0.00222 -0.00244 -0.01463; energy -87831.584180
F1 -0.00016 -0.00059 -0.00688
F2 -0.00374 0.00358 0.00496
F3 -0.00092 -0.00095 0.01202
F4 -0.00035 -0.00177 0.00322
F5 -0.00631 0.00171 -0.19455
F6 0.00007 0.00008 0.00260
F7 0.00018 0.00034 0.00111
F8 -0.00226 0.00353 -0.01423
F9 -0.00194 -0.00174 0.01865
F10 -0.00011 0.00064 0.01173
F11 -0.02698 -0.00164 -0.01961
F12 0.00386 0.00005 -0.01091
F13 -0.00374 -0.00399 0.00703
F14 0.00071 0.00233 0.00206
F15 0.00238 0.00039 0.00215
F16 0.00980 0.00002 0.00642
F17 0.00180 0.00067 0.00433
F18 -0.00202 0.00001 -0.00642
F19 -0.00946 -0.00673 -0.01727
F20 -0.00008 0.01138 0.00619
F21 -0.00753 0.00029 0.00576
F22 0.00405 0.00176 -0.00247
F23 -0.00014 0.00141 -0.00375
F24 0.00538 0.00491 0.01303
F25 -0.00013 -0.01043 0.00652
F26 -0.00080 -0.00035 0.00123
F27 0.00360 0.00087 -0.02245
F28 -0.00003 -0.00029 0.00201
F29 -0.00006 0.00070 -0.00466
F30 -0.00122 0.00617 -0.00170
F31 -0.00051 -0.00074 0.00152
F32 -0.00034 0.00004 0.00124
F33 -0.00427 0.00487 -0.01856
F34 0.02011 -0.02083 -0.38031
F35 0.00342 -0.00409 0.00591
F36 0.00422 0.00664 0.00940
F37 -0.00033 0.00163 0.00392
F38 0.00034 0.00033 -0.00576
F39 -0.00181 -0.00116 0.00343
F40 0.00240 -0.00030 -0.00426
F41 0.00217 0.00133 -0.00301
F42 -0.00027 -0.00048 0.01330
F43 0.00382 -0.00183 0.00339
F44 -0.00399 0.00016 -0.00218
Ti1 0.00668 0.00838 -0.02090
Ti2 -0.00896 -0.00929 -0.03222
Mn1 0.00509 -0.02002 0.01761
Mn2 -0.00351 0.00367 -0.01795
Mn3 0.00395 -0.00282 -0.01724
Fe1 -0.00038 0.00571 -0.00782
Fe2 -0.00017 -0.00773 -0.00851
Zr1 -0.01080 -0.00628 -0.07535
Zr2 -0.02334 -0.00288 0.03547
Sn1 -0.00101 -0.01072 0.01686
Sn2 -0.00181 0.00185 -0.01213
Sn3 0.04539 0.04218 0.68791
```

The force constants are Φ(iα, jβ) = −ΔF(jβ)/Δu(iα), with the forces at rest taken off. In the first cell the force on F1 changes by -0.05242 eV/Å along its shift, so its spring that way is 0.05242/0.015 = 3.495 eV/Å² from this one sense. The two senses are averaged, and symmetry supplies the other atoms.

An exact Φ is symmetric, and each row sums to zero over the atoms, since moving the whole crystal costs nothing. The raw one is asymmetric by 0.00079 eV/Å² in root mean square and 0.029 at most, and its sums miss zero by up to 0.0058. Both faults were taken out. That repair, weighted by the masses and applied to a mode's eigenvector, measures the mode's noise, which is taken as no less than the root-mean-square asymmetry divided by the mode's mean mass, weighted by the squared displacements. For the lowest mode its size is 7.68e-05 eV/Å²/amu, which is worth 521.47 × √7.68e-05 = 4.6 cm⁻¹. A mode whose frequency is under its own noise can't be told from zero.

Each site's own block of Φ gives the springs that hold it when all other atoms stand still, and the frequencies at which it would rattle alone:

| Site | Atoms | Principal springs (eV/Å²) | Lone frequencies (cm⁻¹) |
| --- | --- | --- | --- |
| F1 | 1 | 3.29 3.74 26.05 | 217 231 611 |
| F2 | 1 | 2.56 3.19 24.71 | 191 214 595 |
| F3 | 1 | 3.01 3.22 17.74 | 208 215 504 |
| F4 | 1 | 2.34 3.12 20.01 | 183 211 535 |
| F5 | 1 | 2.63 4.26 22.10 | 194 247 562 |
| F6 | 1 | 2.89 4.51 16.88 | 203 254 491 |
| F7 | 1 | 2.46 3.61 17.34 | 188 227 498 |
| F8 | 1 | 2.44 4.64 21.17 | 187 258 551 |
| F9 | 1 | 3.23 6.94 15.88 | 215 315 477 |
| F10 | 1 | 2.84 3.23 20.52 | 202 215 542 |
| F11 | 1 | 3.02 4.77 16.63 | 208 261 488 |
| F12 | 1 | 2.01 3.10 23.81 | 170 211 584 |
| F13 | 1 | 2.53 3.06 28.62 | 190 209 640 |
| F14 | 1 | 3.25 4.74 15.02 | 216 261 464 |
| F15 | 1 | 2.07 3.14 22.21 | 172 212 564 |
| F16 | 1 | 4.86 9.45 11.71 | 264 368 409 |
| F17 | 1 | 2.68 3.38 18.38 | 196 220 513 |
| F18 | 1 | 3.71 11.65 13.65 | 230 408 442 |
| F19 | 1 | 3.20 5.90 17.60 | 214 290 502 |
| F20 | 1 | 3.00 6.41 15.50 | 207 303 471 |
| F21 | 1 | 3.24 5.29 14.60 | 215 275 457 |
| F22 | 1 | 3.32 4.70 21.23 | 218 259 551 |
| F23 | 1 | 2.18 2.77 27.58 | 177 199 628 |
| F24 | 1 | 2.56 3.16 27.91 | 191 213 632 |
| F25 | 1 | 3.09 4.38 14.40 | 210 250 454 |
| F26 | 1 | 2.08 3.19 21.95 | 172 214 561 |
| F27 | 1 | 2.92 10.83 13.21 | 204 394 435 |
| F28 | 1 | 1.58 2.85 15.58 | 151 202 472 |
| F29 | 1 | 3.34 4.15 18.83 | 219 244 519 |
| F30 | 1 | 3.84 5.83 20.69 | 235 289 544 |
| F31 | 1 | 3.38 5.90 15.02 | 220 290 464 |
| F32 | 1 | 2.79 3.37 15.96 | 200 220 478 |
| F33 | 1 | 4.35 11.44 15.36 | 250 405 469 |
| F34 | 1 | 2.58 2.79 26.24 | 192 200 613 |
| F35 | 1 | 2.81 3.11 27.06 | 201 211 622 |
| F36 | 1 | 3.17 5.21 20.56 | 213 273 542 |
| F37 | 1 | 2.25 3.42 20.77 | 179 221 545 |
| F38 | 1 | 2.53 2.98 19.72 | 190 207 531 |
| F39 | 1 | 2.71 2.86 18.90 | 197 202 520 |
| F40 | 1 | 3.81 11.10 11.82 | 234 399 411 |
| F41 | 1 | 3.14 5.16 22.71 | 212 272 570 |
| F42 | 1 | 3.06 4.36 19.65 | 209 250 530 |
| F43 | 1 | 4.07 11.20 12.58 | 241 400 424 |
| F44 | 1 | 3.26 4.72 19.18 | 216 260 524 |
| Ti1 | 1 | 25.20 32.62 36.66 | 378 430 456 |
| Ti2 | 1 | 23.66 33.14 37.36 | 367 434 461 |
| Mn1 | 1 | 31.29 36.81 44.92 | 394 427 472 |
| Mn2 | 1 | 16.25 16.77 39.27 | 284 288 441 |
| Mn3 | 1 | 16.69 17.41 36.69 | 287 294 426 |
| Fe1 | 1 | 17.73 18.54 20.00 | 294 300 312 |
| Fe2 | 1 | 16.97 19.46 20.63 | 287 308 317 |
| Zr1 | 1 | 21.68 24.71 33.03 | 254 271 314 |
| Zr2 | 1 | 21.35 23.05 37.01 | 252 262 332 |
| Sn1 | 1 | 18.48 34.27 44.70 | 206 280 320 |
| Sn2 | 1 | 21.29 25.77 28.79 | 221 243 257 |
| Sn3 | 1 | 15.65 26.86 46.66 | 189 248 327 |

#### The modes

Dividing Φ by the square roots of the two masses gives the dynamical matrix, whose eigenvalues are the squared frequencies. Three are the crystal's rigid translations, which leaves 165 optical modes. The matrix was first split by the point group's representations, so that each mode has a label however close two frequencies lie. By symmetry the optical modes are 165A, allowed in both Raman and infrared spectra.

For the highest mode the eigenvalue is 2.1778 eV/Å²/amu, and 521.47 × √2.1778 = 769.6 cm⁻¹. These are transverse frequencies, without the field of a long polar wave. The number of atoms that take part is the inverse of the sum of the squares of their shares of the kinetic energy.

| Mode | cm⁻¹ | THz | Symmetry | Allowed in | Atoms taking part | Kinetic energy and motion |
| --- | --- | --- | --- | --- | --- | --- |
| 1 | 41.4 | 1.24 | A | Raman and infrared | 17.4 | F 89% |
| 2 | 51.6 | 1.55 | A | Raman and infrared | 20.0 | F 50%, Sn 21% |
| 3 | 54.0 | 1.62 | A | Raman and infrared | 21.3 | F 46%, Sn 25% |
| 4 | 58.4 | 1.75 | A | Raman and infrared | 17.2 | F 69% |
| 5 | 62.7 | 1.88 | A | Raman and infrared | 26.5 | F 83% |
| 6 | 64.5 | 1.93 | A | Raman and infrared | 22.4 | F 52%, Sn 17% |
| 7 | 66.4 | 1.99 | A | Raman and infrared | 26.5 | F 84% |
| 8 | 68.7 | 2.06 | A | Raman and infrared | 27.3 | F 74% |
| 9 | 75.9 | 2.28 | A | Raman and infrared | 22.5 | F 66% |
| 10 | 76.6 | 2.30 | A | Raman and infrared | 33.4 | F 66% |
| 11 | 78.1 | 2.34 | A | Raman and infrared | 29.8 | F 81% |
| 12 | 82.6 | 2.48 | A | Raman and infrared | 18.6 | F 77% |
| 13 | 90.1 | 2.70 | A | Raman and infrared | 26.5 | F 74%, Sn 16% |
| 14 | 90.9 | 2.73 | A | Raman and infrared | 26.9 | F 61%, Sn 15% |
| 15 | 93.1 | 2.79 | A | Raman and infrared | 30.3 | F 62% |
| 16 | 97.4 | 2.92 | A | Raman and infrared | 20.3 | F 57%, Sn 18% |
| 17 | 102.8 | 3.08 | A | Raman and infrared | 26.8 | F 72%, Fe 15% |
| 18 | 107.8 | 3.23 | A | Raman and infrared | 30.9 | F 74% |
| 19 | 108.7 | 3.26 | A | Raman and infrared | 29.1 | F 81% |
| 20 | 113.7 | 3.41 | A | Raman and infrared | 28.8 | F 80% |
| 21 | 116.5 | 3.49 | A | Raman and infrared | 27.2 | F 69% |
| 22 | 118.0 | 3.54 | A | Raman and infrared | 34.1 | F 83% |
| 23 | 122.0 | 3.66 | A | Raman and infrared | 27.8 | F 74% |
| 24 | 123.1 | 3.69 | A | Raman and infrared | 29.1 | F 77% |
| 25 | 125.7 | 3.77 | A | Raman and infrared | 26.2 | F 70%, Sn 16% |
| 26 | 131.9 | 3.95 | A | Raman and infrared | 31.2 | F 77% |
| 27 | 134.3 | 4.03 | A | Raman and infrared | 30.7 | F 76% |
| 28 | 136.6 | 4.09 | A | Raman and infrared | 32.6 | F 84% |
| 29 | 137.6 | 4.13 | A | Raman and infrared | 24.2 | F 82% |
| 30 | 138.5 | 4.15 | A | Raman and infrared | 24.3 | F 85% |
| 31 | 144.8 | 4.34 | A | Raman and infrared | 26.4 | F 84% |
| 32 | 148.7 | 4.46 | A | Raman and infrared | 30.5 | F 86% |
| 33 | 149.2 | 4.47 | A | Raman and infrared | 27.2 | F 85% |
| 34 | 152.3 | 4.57 | A | Raman and infrared | 26.4 | F 78% |
| 35 | 153.3 | 4.60 | A | Raman and infrared | 8.0 | F 88% |
| 36 | 154.5 | 4.63 | A | Raman and infrared | 21.3 | F 82% |
| 37 | 156.6 | 4.70 | A | Raman and infrared | 26.9 | F 77% |
| 38 | 158.9 | 4.76 | A | Raman and infrared | 17.0 | F 89% |
| 39 | 164.0 | 4.92 | A | Raman and infrared | 24.2 | F 81% |
| 40 | 165.2 | 4.95 | A | Raman and infrared | 25.0 | F 79% |
| 41 | 167.0 | 5.01 | A | Raman and infrared | 23.9 | F 84% |
| 42 | 170.1 | 5.10 | A | Raman and infrared | 30.0 | F 82% |
| 43 | 173.3 | 5.20 | A | Raman and infrared | 27.3 | F 64%, Zr 15% |
| 44 | 174.2 | 5.22 | A | Raman and infrared | 25.7 | F 89% |
| 45 | 178.3 | 5.34 | A | Raman and infrared | 24.5 | F 80% |
| 46 | 179.2 | 5.37 | A | Raman and infrared | 31.1 | F 83% |
| 47 | 180.0 | 5.40 | A | Raman and infrared | 15.1 | F 90% |
| 48 | 185.3 | 5.55 | A | Raman and infrared | 27.0 | F 76% |
| 49 | 187.2 | 5.61 | A | Raman and infrared | 29.9 | F 75% |
| 50 | 188.7 | 5.66 | A | Raman and infrared | 31.2 | F 80% |
| 51 | 191.0 | 5.73 | A | Raman and infrared | 29.4 | F 87% |
| 52 | 191.9 | 5.75 | A | Raman and infrared | 26.1 | F 80% |
| 53 | 192.6 | 5.77 | A | Raman and infrared | 22.6 | F 87% |
| 54 | 193.6 | 5.80 | A | Raman and infrared | 24.5 | F 83% |
| 55 | 195.8 | 5.87 | A | Raman and infrared | 24.3 | F 80% |
| 56 | 200.5 | 6.01 | A | Raman and infrared | 10.7 | F 76% |
| 57 | 203.0 | 6.08 | A | Raman and infrared | 31.8 | F 85% |
| 58 | 204.1 | 6.12 | A | Raman and infrared | 23.4 | F 82% |
| 59 | 205.7 | 6.17 | A | Raman and infrared | 23.7 | F 83% |
| 60 | 206.8 | 6.20 | A | Raman and infrared | 23.7 | F 82% |
| 61 | 208.3 | 6.24 | A | Raman and infrared | 25.5 | F 77% |
| 62 | 210.8 | 6.32 | A | Raman and infrared | 25.3 | F 83% |
| 63 | 214.2 | 6.42 | A | Raman and infrared | 27.0 | F 85% |
| 64 | 216.1 | 6.48 | A | Raman and infrared | 24.5 | F 77% |
| 65 | 218.6 | 6.55 | A | Raman and infrared | 21.1 | F 83% |
| 66 | 220.3 | 6.60 | A | Raman and infrared | 31.4 | F 81% |
| 67 | 222.4 | 6.67 | A | Raman and infrared | 28.9 | F 85% |
| 68 | 226.6 | 6.79 | A | Raman and infrared | 30.9 | F 82% |
| 69 | 228.9 | 6.86 | A | Raman and infrared | 27.8 | F 77% |
| 70 | 232.8 | 6.98 | A | Raman and infrared | 24.7 | F 83% |
| 71 | 235.5 | 7.06 | A | Raman and infrared | 29.6 | F 80% |
| 72 | 236.2 | 7.08 | A | Raman and infrared | 28.7 | F 85% |
| 73 | 237.6 | 7.12 | A | Raman and infrared | 33.9 | F 85% |
| 74 | 240.8 | 7.22 | A | Raman and infrared | 30.3 | F 79% |
| 75 | 243.8 | 7.31 | A | Raman and infrared | 28.8 | F 80% |
| 76 | 245.8 | 7.37 | A | Raman and infrared | 26.7 | F 89% |
| 77 | 247.5 | 7.42 | A | Raman and infrared | 19.4 | F 80% |
| 78 | 248.8 | 7.46 | A | Raman and infrared | 22.7 | F 83% |
| 79 | 251.8 | 7.55 | A | Raman and infrared | 25.6 | F 78% |
| 80 | 252.1 | 7.56 | A | Raman and infrared | 29.6 | F 77% |
| 81 | 253.5 | 7.60 | A | Raman and infrared | 9.7 | F 90% |
| 82 | 260.1 | 7.80 | A | Raman and infrared | 16.5 | F 85% |
| 83 | 261.1 | 7.83 | A | Raman and infrared | 21.1 | F 91% |
| 84 | 262.8 | 7.88 | A | Raman and infrared | 24.3 | F 93% |
| 85 | 264.1 | 7.92 | A | Raman and infrared | 30.1 | F 89% |
| 86 | 265.7 | 7.96 | A | Raman and infrared | 30.2 | F 77% |
| 87 | 268.1 | 8.04 | A | Raman and infrared | 21.7 | F 84% |
| 88 | 270.6 | 8.11 | A | Raman and infrared | 27.4 | F 68% |
| 89 | 273.1 | 8.19 | A | Raman and infrared | 29.3 | F 70% |
| 90 | 277.2 | 8.31 | A | Raman and infrared | 17.6 | F 85% |
| 91 | 278.8 | 8.36 | A | Raman and infrared | 32.5 | F 81% |
| 92 | 281.0 | 8.42 | A | Raman and infrared | 25.4 | F 87% |
| 93 | 283.9 | 8.51 | A | Raman and infrared | 25.5 | F 85% |
| 94 | 287.3 | 8.61 | A | Raman and infrared | 27.6 | F 82% |
| 95 | 290.1 | 8.70 | A | Raman and infrared | 27.7 | F 66% |
| 96 | 290.9 | 8.72 | A | Raman and infrared | 20.6 | F 79% |
| 97 | 299.7 | 8.98 | A | Raman and infrared | 23.2 | F 63% |
| 98 | 301.5 | 9.04 | A | Raman and infrared | 24.7 | F 74% |
| 99 | 303.2 | 9.09 | A | Raman and infrared | 24.1 | F 66%, Mn 19% |
| 100 | 307.8 | 9.23 | A | Raman and infrared | 27.3 | F 68% |
| 101 | 312.4 | 9.37 | A | Raman and infrared | 16.7 | F 78% |
| 102 | 314.1 | 9.42 | A | Raman and infrared | 28.0 | F 69% |
| 103 | 319.3 | 9.57 | A | Raman and infrared | 18.1 | F 82% |
| 104 | 324.7 | 9.73 | A | Raman and infrared | 19.2 | F 81% |
| 105 | 326.6 | 9.79 | A | Raman and infrared | 20.7 | F 79% |
| 106 | 334.7 | 10.03 | A | Raman and infrared | 17.3 | F 84% |
| 107 | 339.2 | 10.17 | A | Raman and infrared | 14.8 | F 61%, Fe 24% |
| 108 | 342.9 | 10.28 | A | Raman and infrared | 19.3 | F 73% |
| 109 | 345.6 | 10.36 | A | Raman and infrared | 18.0 | F 76% |
| 110 | 356.1 | 10.68 | A | Raman and infrared | 19.0 | F 67%, Mn 19% |
| 111 | 358.3 | 10.74 | A | Raman and infrared | 21.2 | F 65%, Mn 16% |
| 112 | 365.3 | 10.95 | A | Raman and infrared | 19.9 | F 58%, Mn 22% |
| 113 | 371.4 | 11.13 | A | Raman and infrared | 15.0 | F 83% |
| 114 | 375.1 | 11.25 | A | Raman and infrared | 13.7 | F 71%, Fe 23% |
| 115 | 379.5 | 11.38 | A | Raman and infrared | 16.3 | F 51%, Fe 25% |
| 116 | 389.9 | 11.69 | A | Raman and infrared | 18.3 | F 74% |
| 117 | 393.2 | 11.79 | A | Raman and infrared | 8.1 | F 48%, Mn 30%, Ti 18%; stretches Mn–F |
| 118 | 396.8 | 11.90 | A | Raman and infrared | 18.5 | F 58%, Mn 16% |
| 119 | 401.3 | 12.03 | A | Raman and infrared | 24.2 | F 53%, Mn 20% |
| 120 | 402.6 | 12.07 | A | Raman and infrared | 22.5 | F 74% |
| 121 | 405.2 | 12.15 | A | Raman and infrared | 15.5 | F 74% |
| 122 | 410.7 | 12.31 | A | Raman and infrared | 9.4 | F 85% |
| 123 | 414.9 | 12.44 | A | Raman and infrared | 20.8 | F 78% |
| 124 | 420.9 | 12.62 | A | Raman and infrared | 11.9 | F 87%; stretches Ti–F |
| 125 | 430.4 | 12.90 | A | Raman and infrared | 13.9 | F 88% |
| 126 | 440.0 | 13.19 | A | Raman and infrared | 9.0 | F 89% |
| 127 | 452.1 | 13.56 | A | Raman and infrared | 6.6 | F 92% |
| 128 | 462.2 | 13.86 | A | Raman and infrared | 14.0 | F 93% |
| 129 | 465.6 | 13.96 | A | Raman and infrared | 4.9 | F 92% |
| 130 | 470.9 | 14.12 | A | Raman and infrared | 12.1 | F 92% |
| 131 | 479.9 | 14.39 | A | Raman and infrared | 18.4 | F 93% |
| 132 | 482.6 | 14.47 | A | Raman and infrared | 11.8 | F 88% |
| 133 | 487.9 | 14.63 | A | Raman and infrared | 6.9 | F 91% |
| 134 | 491.6 | 14.74 | A | Raman and infrared | 5.4 | F 93% |
| 135 | 496.9 | 14.90 | A | Raman and infrared | 28.2 | F 89% |
| 136 | 502.0 | 15.05 | A | Raman and infrared | 14.7 | F 86% |
| 137 | 506.9 | 15.20 | A | Raman and infrared | 18.4 | F 89% |
| 138 | 509.9 | 15.29 | A | Raman and infrared | 11.7 | F 83%; stretches Ti–F and Mn–F |
| 139 | 517.9 | 15.53 | A | Raman and infrared | 10.5 | F 91% |
| 140 | 519.3 | 15.57 | A | Raman and infrared | 19.2 | F 81% |
| 141 | 529.5 | 15.88 | A | Raman and infrared | 3.2 | F 94% |
| 142 | 534.9 | 16.04 | A | Raman and infrared | 11.2 | F 89% |
| 143 | 550.9 | 16.51 | A | Raman and infrared | 7.1 | F 78%, Mn 19%; stretches Mn–F |
| 144 | 562.4 | 16.86 | A | Raman and infrared | 13.5 | F 84% |
| 145 | 580.5 | 17.40 | A | Raman and infrared | 16.1 | F 92% |
| 146 | 591.8 | 17.74 | A | Raman and infrared | 12.4 | F 81%; stretches Mn–F |
| 147 | 596.1 | 17.87 | A | Raman and infrared | 14.2 | F 95% |
| 148 | 599.0 | 17.96 | A | Raman and infrared | 8.3 | F 73%, Ti 23%; stretches Ti–F |
| 149 | 604.3 | 18.12 | A | Raman and infrared | 15.1 | F 76%, Ti 21%; stretches Ti–F |
| 150 | 609.5 | 18.27 | A | Raman and infrared | 8.0 | F 73%, Ti 23%; stretches Ti–F |
| 151 | 612.1 | 18.35 | A | Raman and infrared | 15.0 | F 95% |
| 152 | 616.1 | 18.47 | A | Raman and infrared | 14.9 | F 92% |
| 153 | 623.1 | 18.68 | A | Raman and infrared | 16.1 | F 82% |
| 154 | 637.9 | 19.12 | A | Raman and infrared | 14.2 | F 93% |
| 155 | 643.5 | 19.29 | A | Raman and infrared | 8.9 | F 95% |
| 156 | 662.2 | 19.85 | A | Raman and infrared | 10.2 | F 90%; stretches Ti–F and Mn–F |
| 157 | 666.2 | 19.97 | A | Raman and infrared | 6.9 | F 87% |
| 158 | 674.8 | 20.23 | A | Raman and infrared | 4.9 | F 83% |
| 159 | 677.5 | 20.31 | A | Raman and infrared | 13.4 | F 82%; stretches Ti–F and Mn–F |
| 160 | 685.0 | 20.54 | A | Raman and infrared | 2.2 | F 84% |
| 161 | 698.1 | 20.93 | A | Raman and infrared | 3.4 | F 75%, Mn 23%; stretches Mn–F |
| 162 | 714.4 | 21.42 | A | Raman and infrared | 3.7 | F 70%, Mn 29%; stretches Mn–F |
| 163 | 733.9 | 22.00 | A | Raman and infrared | 7.2 | F 71%, Mn 24%; stretches Mn–F |
| 164 | 745.1 | 22.34 | A | Raman and infrared | 3.8 | F 75%, Ti 24%; stretches Ti–F |
| 165 | 769.6 | 23.07 | A | Raman and infrared | 5.0 | F 67%, Ti 25%; stretches Ti–F |

The eigenvectors of the lowest and highest modes follow, weighted by mass and of unit length, with one partner of any degenerate set:

| Atom | 41 cm⁻¹ (A) | 52 cm⁻¹ (A) | 54 cm⁻¹ (A) | 745 cm⁻¹ (A) | 770 cm⁻¹ (A) |
| --- | --- | --- | --- | --- | --- |
| F1 | 0.184 -0.014 -0.073 | 0.029 -0.054 0.040 | 0.099 0.097 -0.005 | 0.004 -0.004 0.028 | -0.008 -0.034 -0.179 |
| F2 | -0.037 0.020 0.012 | 0.031 0.064 -0.010 | -0.010 -0.073 -0.001 | 0.003 0.001 -0.056 | -0.007 -0.003 0.126 |
| F3 | -0.305 -0.023 -0.008 | -0.068 0.020 0.006 | 0.025 -0.058 0.010 | 0.001 0.004 -0.090 | -0.001 -0.003 -0.042 |
| F4 | -0.049 -0.010 0.318 | -0.115 0.058 0.008 | 0.019 -0.161 -0.046 | -0.073 0.000 -0.004 | -0.023 0.001 0.016 |
| F5 | 0.018 -0.013 0.007 | 0.067 -0.013 0.007 | 0.018 0.003 -0.005 | 0.005 0.004 0.042 | -0.007 -0.003 -0.086 |
| F6 | -0.015 0.016 0.011 | -0.105 0.012 0.025 | -0.055 -0.091 -0.001 | -0.003 0.153 -0.004 | -0.002 0.031 0.018 |
| F7 | -0.012 -0.047 -0.241 | -0.046 -0.021 0.051 | -0.016 -0.073 -0.014 | -0.014 -0.001 -0.002 | -0.001 -0.001 -0.005 |
| F8 | 0.008 0.005 -0.084 | 0.149 -0.010 0.096 | 0.023 0.112 0.001 | 0.005 -0.005 0.005 | -0.003 0.000 -0.008 |
| F9 | -0.027 0.043 0.028 | -0.022 -0.037 -0.007 | -0.046 -0.076 -0.004 | -0.014 -0.011 0.070 | 0.007 0.010 0.002 |
| F10 | 0.231 0.017 0.051 | -0.101 0.000 0.020 | -0.014 -0.115 0.017 | 0.000 -0.003 -0.009 | 0.004 0.003 0.054 |
| F11 | 0.018 -0.007 0.012 | 0.123 0.017 -0.033 | 0.022 0.113 -0.014 | 0.002 0.007 -0.003 | -0.012 0.004 -0.012 |
| F12 | 0.021 -0.016 0.005 | 0.082 -0.007 -0.024 | 0.061 0.109 -0.005 | -0.010 0.011 0.015 | 0.000 0.001 -0.053 |
| F13 | 0.234 -0.013 0.037 | -0.070 -0.032 -0.001 | -0.038 -0.077 -0.005 | -0.028 -0.020 0.480 | -0.037 -0.020 0.608 |
| F14 | -0.007 -0.016 -0.001 | 0.001 0.007 -0.001 | -0.035 -0.061 0.060 | 0.000 -0.014 -0.002 | 0.000 -0.012 -0.008 |
| F15 | 0.005 0.030 0.060 | -0.100 0.037 -0.128 | -0.018 -0.059 0.010 | 0.102 0.002 -0.005 | -0.025 -0.002 0.010 |
| F16 | -0.002 -0.039 0.001 | -0.007 0.033 0.010 | -0.020 -0.039 0.022 | -0.009 -0.003 0.006 | 0.006 0.004 -0.012 |
| F17 | 0.006 0.030 0.056 | -0.082 0.024 0.005 | 0.011 -0.087 0.030 | 0.000 -0.067 -0.002 | 0.000 0.007 0.013 |
| F18 | -0.019 -0.006 0.007 | 0.008 0.029 -0.019 | -0.037 0.077 0.025 | 0.000 0.001 0.009 | 0.000 -0.002 -0.034 |
| F19 | 0.013 -0.011 -0.033 | 0.111 -0.015 0.046 | 0.031 0.102 0.003 | 0.007 -0.011 -0.002 | 0.003 -0.005 -0.014 |
| F20 | -0.029 -0.028 0.054 | -0.039 -0.008 0.018 | -0.012 -0.062 0.008 | 0.002 -0.015 0.004 | -0.002 -0.006 -0.007 |
| F21 | -0.001 -0.036 -0.016 | -0.045 -0.015 0.006 | -0.031 -0.075 -0.033 | 0.015 0.000 0.006 | -0.008 0.000 -0.008 |
| F22 | 0.008 0.016 0.155 | 0.078 -0.024 0.005 | 0.018 0.128 0.111 | -0.013 -0.019 0.015 | 0.011 0.005 -0.016 |
| F23 | -0.154 0.063 -0.083 | -0.008 0.145 0.006 | -0.057 0.017 -0.016 | 0.003 -0.012 0.011 | -0.006 -0.002 -0.037 |
| F24 | 0.038 0.031 0.040 | -0.179 0.000 -0.007 | -0.012 -0.061 -0.002 | -0.041 0.013 -0.648 | 0.024 -0.009 0.387 |
| F25 | 0.007 -0.013 0.016 | -0.085 -0.019 -0.018 | -0.037 -0.059 0.003 | 0.000 0.027 0.003 | -0.001 0.005 -0.010 |
| F26 | -0.008 0.056 -0.252 | -0.106 0.003 0.030 | 0.013 -0.051 0.050 | 0.092 0.000 0.000 | 0.042 0.001 0.012 |
| F27 | 0.014 -0.014 0.021 | 0.120 -0.030 -0.014 | 0.016 0.130 -0.051 | -0.007 0.013 0.014 | 0.009 -0.002 -0.015 |
| F28 | 0.009 0.058 0.022 | -0.138 0.028 0.006 | 0.039 -0.099 -0.025 | 0.000 -0.018 -0.004 | 0.000 0.007 0.012 |
| F29 | -0.225 -0.053 -0.028 | 0.068 -0.001 0.028 | -0.081 0.036 0.020 | 0.001 0.000 0.020 | -0.004 -0.010 -0.103 |
| F30 | 0.019 -0.016 -0.045 | 0.096 -0.020 0.002 | 0.033 0.109 -0.021 | -0.002 -0.014 0.007 | 0.002 -0.009 -0.007 |
| F31 | 0.009 -0.026 -0.004 | -0.055 -0.003 0.017 | -0.042 -0.070 -0.005 | 0.000 0.002 0.001 | 0.000 0.010 -0.003 |
| F32 | -0.010 -0.017 0.187 | -0.039 0.004 -0.019 | -0.020 -0.075 0.042 | 0.012 0.001 -0.001 | 0.000 0.001 -0.008 |
| F33 | 0.011 -0.024 0.036 | 0.142 -0.024 0.020 | 0.025 0.151 0.051 | -0.001 0.002 0.004 | 0.007 0.005 -0.013 |
| F34 | 0.005 0.137 -0.006 | -0.005 -0.090 -0.001 | -0.036 -0.009 0.001 | 0.016 0.021 0.016 | 0.005 0.002 -0.043 |
| F35 | -0.248 0.110 0.094 | -0.087 0.041 0.023 | 0.085 0.010 0.007 | -0.006 -0.003 -0.065 | 0.019 0.008 0.227 |
| F36 | 0.047 -0.022 -0.001 | -0.036 -0.031 0.018 | -0.021 -0.098 0.021 | -0.007 -0.007 0.007 | -0.001 -0.004 -0.009 |
| F37 | -0.014 0.016 -0.005 | -0.096 0.021 0.070 | -0.015 -0.134 -0.009 | -0.079 0.000 0.001 | 0.011 0.000 0.011 |
| F38 | 0.193 0.024 -0.053 | -0.015 -0.065 0.004 | 0.061 0.054 -0.006 | 0.000 -0.001 0.007 | 0.001 -0.003 -0.077 |
| F39 | 0.011 0.019 0.015 | -0.140 0.029 -0.052 | 0.053 -0.098 0.000 | 0.000 -0.078 -0.006 | 0.000 -0.049 0.010 |
| F40 | 0.017 -0.027 -0.004 | 0.055 0.012 -0.033 | 0.048 0.030 -0.033 | -0.001 0.001 0.011 | 0.002 0.004 -0.032 |
| F41 | 0.029 -0.001 -0.023 | 0.159 -0.014 -0.120 | 0.018 0.119 -0.006 | -0.009 -0.009 -0.005 | -0.008 0.011 -0.014 |
| F42 | 0.024 0.005 0.009 | -0.154 0.007 -0.030 | -0.027 -0.107 -0.003 | 0.002 0.001 -0.016 | -0.003 -0.003 0.041 |
| F43 | 0.013 -0.021 0.023 | -0.066 -0.039 -0.091 | -0.028 -0.080 -0.036 | -0.011 0.003 0.004 | 0.005 0.002 -0.006 |
| F44 | -0.003 -0.039 -0.252 | 0.078 -0.020 0.050 | 0.013 0.125 -0.084 | -0.002 -0.002 0.003 | 0.005 0.001 -0.009 |
| Ti1 | 0.002 0.041 0.047 | -0.177 0.038 -0.006 | 0.017 -0.156 -0.006 | 0.006 -0.007 -0.277 | 0.010 0.014 -0.410 |
| Ti2 | -0.001 0.054 0.060 | -0.166 0.036 -0.006 | -0.029 -0.154 0.001 | 0.015 -0.027 0.403 | -0.007 0.002 -0.279 |
| Mn1 | 0.006 -0.030 -0.091 | 0.145 -0.035 0.055 | 0.029 0.195 -0.001 | 0.006 0.023 -0.031 | -0.006 0.027 0.165 |
| Mn2 | -0.044 0.095 0.130 | -0.195 0.052 0.036 | 0.042 -0.155 0.019 | 0.002 0.019 0.044 | -0.010 -0.010 -0.170 |
| Mn3 | -0.008 0.067 0.015 | -0.165 0.060 -0.029 | -0.028 -0.174 -0.007 | -0.004 0.017 0.045 | 0.004 0.010 -0.105 |
| Fe1 | -0.051 -0.045 -0.040 | -0.078 -0.010 0.005 | -0.031 -0.111 0.012 | 0.002 -0.004 0.038 | 0.001 0.004 0.052 |
| Fe2 | -0.015 -0.037 0.012 | -0.077 -0.004 0.042 | -0.036 -0.119 0.036 | 0.001 0.003 -0.004 | 0.000 0.000 0.018 |
| Zr1 | 0.014 -0.043 0.044 | -0.087 -0.030 0.011 | -0.053 -0.165 0.006 | 0.009 0.008 -0.043 | -0.002 -0.003 0.035 |
| Zr2 | 0.033 -0.028 0.015 | 0.324 -0.041 -0.063 | 0.049 0.288 -0.009 | 0.011 -0.012 -0.015 | 0.001 -0.004 0.053 |
| Sn1 | -0.021 0.002 -0.196 | 0.234 0.002 0.038 | 0.025 0.322 -0.040 | -0.002 0.015 -0.013 | 0.005 0.001 0.047 |
| Sn2 | 0.007 -0.058 0.017 | -0.095 0.021 -0.074 | -0.059 -0.122 -0.008 | 0.000 0.003 -0.005 | 0.001 0.000 0.016 |
| Sn3 | 0.038 -0.034 0.017 | 0.369 -0.049 0.011 | 0.053 0.348 -0.012 | -0.011 -0.013 -0.020 | -0.002 -0.001 0.054 |

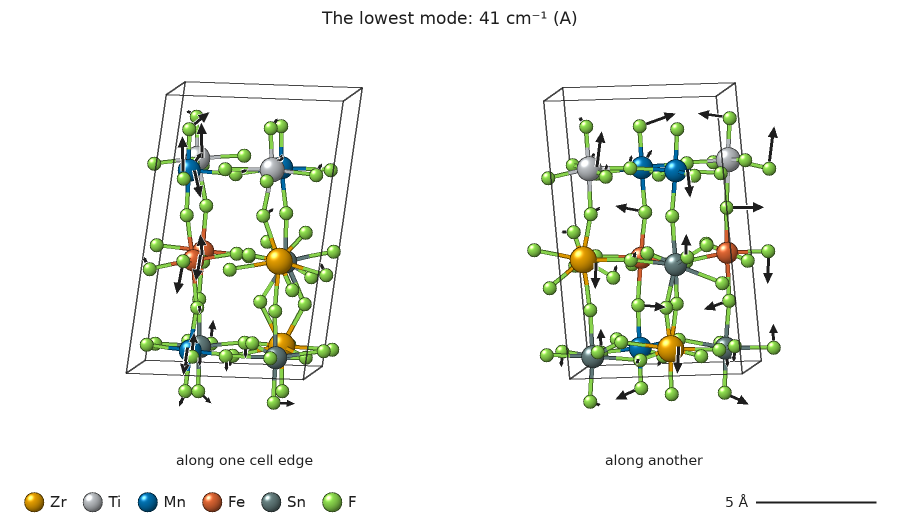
The lowest mode of ordering F1-6 (P1), at 41 cm⁻¹ (A). Its kinetic energy and motion: F 89%. The arrows give the atoms' displacements, much enlarged and seen along two edges of the cell. Those under 15% of the largest are left out.

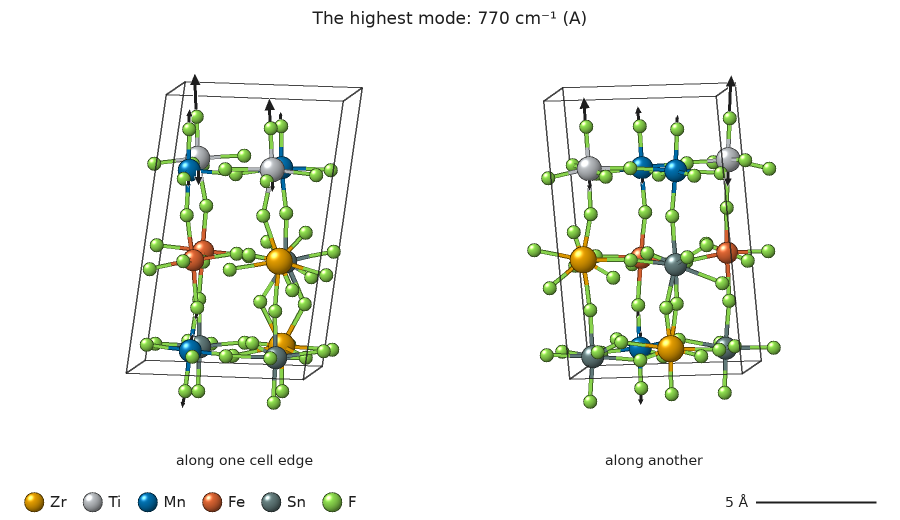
The highest mode of ordering F1-6 (P1), at 770 cm⁻¹ (A). Its kinetic energy and motion: F 67%, Ti 25%; stretches Ti–F. The arrows give the atoms' displacements, much enlarged and seen along two edges of the cell. Those under 15% of the largest are left out.

#### Convergence and error bars

To test the settings, a mode was frozen in, by 0.03 Å for the atom that moves most, in both senses. The table has its normal coordinate Q in Å √amu, and the returned forces projected on it, in eV/(Å √amu). The frequency is 521.47 times the root of (F₋ − F₊)/2Q.

| Mode | k-mesh | Cutoff (eV) | Q | F₊ | F₋ | cm⁻¹ |
| --- | --- | --- | --- | --- | --- | --- |
| 206 cm⁻¹ (A) | 5×5×3 | 500 | 0.42956 | -0.067018 | 0.066724 | 205.75 |
| 206 cm⁻¹ (A) | 6×6×4 | 500 | 0.42956 | -0.067017 | 0.066725 | 205.75 |
| 206 cm⁻¹ (A) | 5×5×3 | 650 | 0.42956 | -0.067124 | 0.066857 | 205.93 |
| 770 cm⁻¹ (A) | 5×5×3 | 500 | 0.21457 | -0.430255 | 0.507846 | 771.00 |
| 770 cm⁻¹ (A) | 6×6×4 | 500 | 0.21457 | -0.430259 | 0.507841 | 771.00 |
| 770 cm⁻¹ (A) | 5×5×3 | 650 | 0.21457 | -0.433899 | 0.502478 | 770.29 |

So the mode at 206 cm⁻¹ (A) moves by 0.00 for the finer mesh, 0.18 for the higher cutoff, 0.03 for freezing the mode in place of single atoms and 0.09 for the noise in the force constants, which add in quadrature to ±0.3 cm⁻¹.

So the mode at 770 cm⁻¹ (A) moves by 0.00 for the finer mesh, 0.71 for the higher cutoff, 1.45 for freezing the mode in place of single atoms and 0.04 for the noise in the force constants, which add in quadrature to ±1.7 cm⁻¹.

The error bars are numerical, and rounded up. They leave out the functional's own error, which is usually the larger, and all effects of temperature.

#### Against the learned potential

The search kept no frequencies for this cell, so they can't be compared.

### Ordering F1-1 (P1)

#### The relaxed cell

A calculation with spin can converge on a state that isn't the lowest. With a U, here 3.79 eV on Fe and 5.39 eV on Mn, several fillings of a partly filled shell can each be self-consistent too. So a single point in r²SCAN+rVV10+U came before the relaxation, on a coarse k-mesh and with scf.lower_state_search set to standard. At that setting our DFT code can try other magnetic orders of the same cell and keep a lower one. It doesn't always try any, and no setting proves that a state is the lowest.

That run ended at an energy of -87831.6145 eV, with a net moment of 11.00 μB in its cell. The magnetic atoms kept the relative signs that they started with. The relaxed cell has a net moment of 11.00 μB, with opposed moments (3 Mn and 1 Fe up, 1 Fe down). The table has each atom that was given a starting moment or ended either run with at least 0.3 μB. These moments needn't add up to the cell's.

| Atom | Start (μB) | After the single point (μB) | Relaxed (μB) |
|---|---:|---:|---:|
| Mn1 | 3.04 | 2.60 | 2.60 |
| Mn2 | 3.04 | 3.25 | 3.25 |
| Mn3 | 3.04 | 3.25 | 3.26 |
| Fe1 | -4.11 | -4.11 | -4.11 |
| Fe2 | 4.12 | 4.12 | 4.12 |

Frequencies are curvatures of the energy at its minimum, and a low one moves a lot with a small error in the structure. So the cell and the atoms were relaxed again with the settings that give the forces: r²SCAN+rVV10 with a Hubbard U of 3.79 eV on Fe and 5.39 eV on Mn in our DFT code, with projector-augmented waves up to 500 eV and a mesh of 4×4×3 k-points through Γ. All the runs here are without spin–orbit coupling. Our DFT code's steps follow, between which the energy can also shift slightly as the basis follows the cell. The aim was forces under 0.004 eV/Å and stresses under 0.01 GPa.

| Step | Energy above the lowest (meV/atom) | Largest force component (eV/Å) | Pressure (GPa) |
| --- | --- | --- | --- |
| 1 | 0.595 | 0.0721 | -0.491 |
| 2 | 0.133 | 0.0907 | -0.096 |
| 3 | 0.053 | 0.0512 | 0.033 |
| 4 | 0.020 | 0.0275 | 0.044 |
| 5 | 0.010 | 0.0179 | 0.012 |
| 6 | 0.007 | 0.0065 | -0.006 |
| 7 | 0.005 | 0.0064 | -0.010 |
| 8 | 0.002 | 0.0094 | -0.001 |
| 9 | 0.001 | 0.0037 | 0.003 |
| 10 | 0.000 | 0.0042 | 0.002 |
| 11 | 0.000 | 0.0057 | -0.001 |
| 12 | 0.000 | 0.0021 | 0.000 |
| 13 | 0.210 | 0.0022 | 0.012 |
| 14 | 0.213 | 0.0040 | -0.001 |
| 15 | 0.214 | 0.0014 | 0.000 |
| 16 | 0.209 | 0.0014 | -0.001 |

The volume went from 12.809 to 12.628 Å³ per atom. The total energy at rest is -1568.4221 eV per atom, which compares only with runs of the same build and settings and the same U. The space group is P1 and the point group 1. The gap on this mesh is 1.29 eV. The primitive cell that it returned, averaged over that symmetry, has these vectors, as rows in Å. They fix the Cartesian axes x, y and z of every tensor below:

```
 7.6662  -0.0008   0.0045
 3.7251   7.8142  -0.0050
 1.7940   1.9793  11.8033
```

| Atom | Fractional coordinates in the primitive cell | Moment (μB) |
| --- | --- | --- |
| F1 | 0.67584 0.31322 0.92785 | -0.02 |
| F2 | 0.29195 0.59829 0.87085 | -0.05 |
| F3 | 0.09340 0.22541 0.56315 | -0.09 |
| F4 | 0.83672 0.14745 0.69426 | 0.01 |
| F5 | 0.87147 0.77175 0.23564 | 0.00 |
| F6 | 0.94036 0.38449 0.73827 | 0.00 |
| F7 | 0.87708 0.21319 0.40140 | 0.00 |
| F8 | 0.07686 0.55226 0.07950 | 0.00 |
| F9 | 0.83115 0.63065 0.57360 | 0.00 |
| F10 | 0.57334 0.16920 0.55213 | 0.07 |
| F11 | 0.14763 0.80655 0.08319 | 0.00 |
| F12 | 0.43895 0.83426 0.93187 | -0.01 |
| F13 | 0.04118 0.09615 0.87840 | 0.00 |
| F14 | 0.25708 0.99754 0.42266 | -0.07 |
| F15 | 0.57869 0.63481 0.73604 | 0.01 |
| F16 | 0.08245 0.87229 0.32047 | 0.00 |
| F17 | 0.69933 0.87674 0.71670 | 0.01 |
| F18 | 0.41479 0.89358 0.23643 | 0.00 |
| F19 | 0.81890 0.07247 0.09688 | -0.01 |
| F20 | 0.69219 0.01415 0.36191 | 0.08 |
| F21 | 0.61730 0.74749 0.40780 | 0.00 |
| F22 | 0.88029 0.34638 0.06285 | -0.01 |
| F23 | 0.19018 0.33830 0.90472 | 0.00 |
| F24 | 0.81912 0.59576 0.88596 | 0.00 |
| F25 | 0.96417 0.49437 0.38348 | -0.09 |
| F26 | 0.31115 0.13606 0.72279 | 0.01 |
| F27 | 0.71725 0.65779 0.11433 | 0.00 |
| F28 | 0.44895 0.39762 0.69818 | 0.03 |
| F29 | 0.64631 0.30819 0.22752 | 0.05 |
| F30 | 0.50466 0.53609 0.05047 | -0.02 |
| F31 | 0.54567 0.47806 0.41765 | 0.07 |
| F32 | 0.34900 0.28066 0.37618 | 0.00 |
| F33 | 0.59113 0.95722 0.05734 | 0.00 |
| F34 | 0.91903 0.84215 0.91127 | 0.00 |
| F35 | 0.56714 0.11297 0.85865 | -0.05 |
| F36 | 0.92159 0.88198 0.51989 | 0.00 |
| F37 | 0.06158 0.63764 0.70825 | 0.01 |
| F38 | 0.12391 0.26363 0.23006 | -0.04 |
| F39 | 0.18482 0.90563 0.71420 | 0.01 |
| F40 | 0.38936 0.63644 0.23703 | 0.00 |
| F41 | 0.21914 0.06168 0.07146 | 0.00 |
| F42 | 0.35178 0.70522 0.56392 | -0.01 |
| F43 | 0.18169 0.60320 0.44663 | 0.00 |
| F44 | 0.43407 0.26897 0.09583 | -0.02 |
| Ti1 | 0.06822 0.13763 0.73141 | 0.01 |
| Ti2 | 0.81792 0.63693 0.73843 | 0.01 |
| Mn1 | 0.65950 0.30823 0.07189 | 2.60 |
| Mn2 | 0.57111 0.14509 0.71256 | 3.25 |
| Mn3 | 0.31899 0.63917 0.72376 | 3.26 |
| Fe1 | 0.10924 0.24855 0.40249 | -4.11 |
| Fe2 | 0.61327 0.24498 0.39354 | 4.12 |
| Zr1 | 0.88824 0.75691 0.41547 | 0.00 |
| Zr2 | 0.35329 0.74415 0.38874 | 0.00 |
| Sn1 | 0.16322 0.30713 0.06335 | 0.00 |
| Sn2 | 0.87797 0.81679 0.06991 | 0.00 |
| Sn3 | 0.42460 0.79830 0.09222 | 0.00 |

The spins are collinear and not all parallel, with 11.0 μB in the cell: opposed moments (3 Mn and 1 Fe up, 1 Fe down); started from the lowest order of the magnetic calculations.

The U is the same as in the magnetic calculations, where it is calculated by linear response. A U belongs to its program's projectors, so this one is our DFT code's alone.

The tensors are averaged over the crystal's symmetry without its spins, which this order may break slightly.

#### Displaced cells and force constants

Each atom that symmetry doesn't relate to an earlier one was moved by 0.015 Å, in as many directions as its site's symmetry needs, and in both senses unless symmetry turns one into the other. That takes 336 cells, where there would be 336 without symmetry. Our DFT code returned these energies in eV (at zero smearing) and forces along x, y and z in eV/Å, with the shifts in Å:

```
at rest; energy -87831.636203
F1 0.00019 -0.00022 0.00056
F2 -0.00013 -0.00009 -0.00053
F3 -0.00010 -0.00013 0.00021
F4 -0.00018 -0.00007 -0.00023
F5 -0.00007 -0.00009 -0.00010
F6 0.00016 -0.00032 -0.00011
F7 0.00024 0.00007 -0.00006
F8 0.00008 -0.00023 -0.00016
F9 0.00015 0.00036 -0.00030
F10 0.00010 0.00003 -0.00026
F11 0.00082 0.00002 -0.00004
F12 -0.00009 0.00033 0.00025
F13 -0.00017 -0.00007 -0.00006
F14 0.00013 -0.00020 0.00002
F15 0.00032 0.00007 -0.00037
F16 0.00007 -0.00035 0.00004
F17 0.00019 -0.00026 -0.00012
F18 0.00016 0.00014 -0.00023
F19 0.00017 0.00020 -0.00017
F20 0.00002 -0.00008 0.00001
F21 -0.00025 -0.00002 -0.00006
F22 0.00038 0.00025 -0.00045
F23 0.00028 0.00020 0.00014
F24 -0.00023 -0.00048 -0.00041
F25 -0.00007 0.00009 -0.00001
F26 -0.00016 -0.00005 -0.00018
F27 0.00051 -0.00062 0.00016
F28 0.00000 -0.00033 0.00011
F29 -0.00008 -0.00006 -0.00029
F30 0.00002 -0.00044 0.00015
F31 -0.00006 0.00014 -0.00017
F32 -0.00010 -0.00002 0.00004
F33 0.00035 0.00050 -0.00030
F34 0.00024 0.00026 0.00031
F35 -0.00011 -0.00026 -0.00020
F36 -0.00007 -0.00039 -0.00011
F37 -0.00019 0.00005 -0.00010
F38 0.00003 0.00019 -0.00001
F39 -0.00006 0.00054 -0.00013
F40 -0.00025 -0.00024 -0.00029
F41 -0.00005 0.00009 -0.00029
F42 -0.00008 -0.00006 -0.00015
F43 -0.00001 0.00015 -0.00006
F44 0.00034 0.00002 0.00001
Ti1 0.00027 0.00008 0.00035
Ti2 -0.00001 0.00057 0.00133
Mn1 -0.00073 0.00008 -0.00032
Mn2 0.00022 0.00041 0.00071
Mn3 0.00008 -0.00005 0.00052
Fe1 -0.00042 -0.00017 -0.00021
Fe2 0.00014 -0.00016 0.00049
Zr1 -0.00005 0.00029 0.00047
Zr2 0.00041 0.00030 -0.00014
Sn1 -0.00090 -0.00086 0.00023
Sn2 -0.00140 0.00048 0.00019
Sn3 -0.00006 0.00038 0.00024

F1 moved by 0.01500 0.00000 0.00001; energy -87831.635818
F1 -0.05152 -0.00151 -0.02474
F2 0.00136 -0.00232 0.00137
F3 -0.00002 -0.00014 -0.00053
F4 -0.00110 -0.00005 -0.00034
F5 -0.00011 -0.00016 -0.00023
F6 0.00084 -0.00022 -0.00136
F7 0.00015 0.00008 -0.00013
F8 0.00066 -0.00043 -0.00018
F9 0.00016 0.00043 -0.00081
F10 0.00007 0.00002 0.00040
F11 0.00095 -0.00014 -0.00001
F12 -0.00008 0.00027 0.00048
F13 0.00463 -0.00556 -0.00476
F14 0.00014 -0.00034 -0.00004
F15 -0.00061 0.00008 -0.00042
F16 0.00016 -0.00040 0.00002
F17 0.00015 0.00038 -0.00022
F18 0.00025 0.00017 -0.00034
F19 -0.00193 -0.00122 0.00360
F20 -0.00002 -0.00014 0.00000
F21 -0.00036 -0.00001 -0.00010
F22 0.01075 0.00408 0.01543
F23 0.00142 0.00025 0.00025
F24 0.00106 0.00124 -0.00230
F25 -0.00005 0.00012 -0.00007
F26 0.00086 -0.00004 -0.00031
F27 0.00024 -0.00019 0.00013
F28 0.00003 -0.00019 0.00029
F29 -0.00488 0.00003 -0.00072
F30 -0.00317 -0.00468 -0.00257
F31 -0.00007 0.00028 -0.00017
F32 -0.00016 -0.00003 -0.00008
F33 0.00034 0.00109 -0.00038
F34 0.00022 0.00025 0.00049
F35 0.00564 0.00700 0.00577
F36 -0.00005 -0.00039 -0.00017
F37 0.00061 0.00005 -0.00018
F38 0.00099 0.00007 0.00010
F39 -0.00008 -0.00055 -0.00031
F40 -0.00023 -0.00034 -0.00063
F41 0.00050 -0.00018 -0.00025
F42 -0.00012 -0.00015 0.00036
F43 0.00009 0.00015 -0.00009
F44 0.00685 -0.00088 -0.01406
Ti1 0.00034 0.00095 0.00403
Ti2 0.00012 -0.00072 0.00415
Mn1 0.03564 0.00133 0.01912
Mn2 0.00062 0.00050 -0.00061
Mn3 0.00009 0.00074 -0.00163
Fe1 -0.00056 -0.00008 0.00025
Fe2 0.00032 -0.00018 0.00055
Zr1 -0.00011 0.00023 0.00085
Zr2 0.00036 0.00036 0.00005
Sn1 -0.01035 -0.00044 0.00060
Sn2 -0.00083 0.00044 0.00023
Sn3 -0.00019 0.00103 0.00012

F1 moved by -0.01500 0.00000 -0.00001; energy -87831.635812
F1 0.05209 0.00156 0.02762
F2 -0.00166 0.00221 -0.00247
F3 -0.00017 -0.00011 0.00095
F4 0.00073 -0.00009 -0.00013
F5 -0.00002 -0.00003 0.00003
F6 -0.00050 -0.00043 0.00111
F7 0.00030 0.00007 0.00001
F8 -0.00051 -0.00001 -0.00014
F9 0.00014 0.00028 0.00021
F10 0.00013 0.00004 -0.00093
F11 0.00069 0.00019 -0.00008
F12 -0.00010 0.00039 0.00000
F13 -0.00484 0.00522 0.00453
F14 0.00011 -0.00006 0.00007
F15 0.00126 0.00007 -0.00032
F16 -0.00002 -0.00031 0.00006
F17 0.00023 -0.00087 -0.00001
F18 0.00008 0.00011 -0.00012
F19 0.00222 0.00155 -0.00399
F20 0.00007 -0.00001 0.00003
F21 -0.00014 -0.00003 -0.00001
F22 -0.00942 -0.00338 -0.01577
F23 -0.00087 0.00015 0.00002
F24 -0.00148 -0.00215 0.00145
F25 -0.00009 0.00006 0.00006
F26 -0.00115 -0.00006 -0.00006
F27 0.00077 -0.00104 0.00019
F28 -0.00003 -0.00051 -0.00007
F29 0.00473 -0.00013 0.00029
F30 0.00324 0.00380 0.00274
F31 -0.00005 -0.00002 -0.00018
F32 -0.00002 -0.00001 0.00015
F33 0.00035 -0.00009 -0.00023
F34 0.00026 0.00027 0.00012
F35 -0.00597 -0.00773 -0.00628
F36 -0.00008 -0.00038 -0.00004
F37 -0.00100 0.00005 -0.00003
F38 -0.00093 0.00031 -0.00008
F39 -0.00005 0.00164 0.00005
F40 -0.00028 -0.00015 0.00004
F41 -0.00060 0.00034 -0.00034
F42 -0.00003 0.00002 -0.00066
F43 -0.00011 0.00015 -0.00002
F44 -0.00650 0.00091 0.01452
Ti1 0.00019 -0.00080 -0.00331
Ti2 -0.00015 0.00183 -0.00145
Mn1 -0.03755 -0.00150 -0.02220
Mn2 -0.00018 0.00031 0.00194
Mn3 0.00007 -0.00084 0.00270
Fe1 -0.00028 -0.00026 -0.00069
Fe2 -0.00004 -0.00015 0.00045
Zr1 0.00002 0.00034 0.00008
Zr2 0.00046 0.00026 -0.00033
Sn1 0.00855 -0.00127 -0.00012
Sn2 -0.00196 0.00050 0.00017
Sn3 0.00008 -0.00026 0.00037

F1 moved by 0.00645 0.01354 -0.00001; energy -87831.635719
F1 -0.02320 -0.06023 -0.06209
F2 -0.00099 0.00040 -0.00109
F3 -0.00014 -0.00022 0.00081
F4 -0.00017 -0.00001 -0.00006
F5 -0.00007 0.00024 -0.00057
F6 0.00038 -0.00149 -0.00062
F7 0.00060 0.00005 0.00010
F8 0.00031 -0.00015 -0.00020
F9 0.00020 0.00032 -0.00075
F10 0.00001 -0.00005 0.00130
F11 -0.00004 0.00042 -0.00015
F12 -0.00008 0.00078 0.00022
F13 -0.00342 0.00158 0.00238
F14 0.00014 -0.00014 0.00004
F15 -0.00014 0.00042 -0.00111
F16 -0.00006 -0.00025 -0.00006
F17 0.00020 0.00091 -0.00023
F18 0.00035 0.00039 -0.00045
F19 -0.00373 0.00376 -0.01327
F20 -0.00001 -0.00060 0.00000
F21 -0.00020 0.00000 -0.00009
F22 0.00726 0.00043 0.00897
F23 0.00079 -0.00005 0.00008
F24 0.00179 0.00148 -0.00295
F25 -0.00005 0.00012 -0.00001
F26 -0.00034 -0.00006 0.00002
F27 0.00129 0.00024 0.00005
F28 0.00011 -0.00135 0.00020
F29 -0.00202 -0.00444 0.00117
F30 -0.00293 0.01355 0.01786
F31 -0.00004 0.00037 0.00000
F32 -0.00046 -0.00006 0.00013
F33 0.00121 0.00150 -0.00054
F34 0.00030 0.00095 0.00033
F35 0.00915 0.00817 0.00789
F36 -0.00004 -0.00034 -0.00008
F37 0.00050 0.00001 -0.00027
F38 0.00059 0.00007 0.00009
F39 -0.00011 0.00127 -0.00003
F40 -0.00029 0.00037 0.00072
F41 0.00014 -0.00008 -0.00036
F42 -0.00009 -0.00005 -0.00009
F43 -0.00006 0.00018 -0.00003
F44 0.00431 -0.00210 -0.00730
Ti1 0.00093 0.00046 -0.00216
Ti2 -0.00063 0.00023 0.00489
Mn1 0.01579 0.03894 0.04625
Mn2 0.00062 0.00089 -0.00169
Mn3 0.00030 0.00028 0.00103
Fe1 -0.00054 -0.00015 -0.00057
Fe2 0.00041 0.00023 -0.00081
Zr1 -0.00011 0.00021 0.00093
Zr2 0.00041 -0.00028 -0.00042
Sn1 -0.00577 0.00059 0.00070
Sn2 -0.00141 -0.00417 0.00146
Sn3 -0.00096 -0.00360 0.00028

F1 moved by -0.00645 -0.01354 0.00001; energy -87831.635720
F1 0.02406 0.06032 0.06388
F2 0.00073 -0.00057 0.00003
F3 -0.00005 -0.00004 -0.00038
F4 -0.00021 -0.00013 -0.00040
F5 -0.00007 -0.00043 0.00038
F6 -0.00007 0.00084 0.00039
F7 -0.00014 0.00009 -0.00022
F8 -0.00016 -0.00031 -0.00013
F9 0.00010 0.00040 0.00016
F10 0.00018 0.00011 -0.00179
F11 0.00167 -0.00037 0.00006
F12 -0.00009 -0.00012 0.00025
F13 0.00312 -0.00170 -0.00253
F14 0.00011 -0.00025 0.00000
F15 0.00078 -0.00026 0.00036
F16 0.00020 -0.00045 0.00014
F17 0.00018 -0.00137 0.00000
F18 -0.00002 -0.00010 -0.00001
F19 0.00422 -0.00354 0.01316
F20 0.00006 0.00044 0.00003
F21 -0.00030 -0.00004 -0.00002
F22 -0.00615 0.00003 -0.00969
F23 -0.00023 0.00043 0.00018
F24 -0.00216 -0.00237 0.00207
F25 -0.00009 0.00006 0.00000
F26 0.00007 -0.00004 -0.00038
F27 -0.00026 -0.00148 0.00026
F28 -0.00011 0.00064 0.00002
F29 0.00186 0.00433 -0.00143
F30 0.00273 -0.01376 -0.01702
F31 -0.00007 -0.00011 -0.00034
F32 0.00026 0.00001 -0.00005
F33 -0.00054 -0.00051 -0.00007
F34 0.00017 -0.00043 0.00026
F35 -0.00970 -0.00898 -0.00850
F36 -0.00009 -0.00043 -0.00013
F37 -0.00089 0.00008 0.00006
F38 -0.00053 0.00031 -0.00008
F39 -0.00002 -0.00018 -0.00023
F40 -0.00021 -0.00084 -0.00127
F41 -0.00024 0.00025 -0.00023
F42 -0.00006 -0.00007 -0.00019
F43 0.00004 0.00012 -0.00008
F44 -0.00386 0.00219 0.00733
Ti1 -0.00041 -0.00029 0.00289
Ti2 0.00063 0.00089 -0.00219
Mn1 -0.01750 -0.03963 -0.04845
Mn2 -0.00021 -0.00009 0.00291
Mn3 -0.00014 -0.00037 0.00001
Fe1 -0.00030 -0.00020 0.00012
Fe2 -0.00013 -0.00056 0.00175
Zr1 0.00002 0.00036 -0.00002
Zr2 0.00040 0.00089 0.00010
Sn1 0.00395 -0.00231 -0.00018
Sn2 -0.00138 0.00518 -0.00106
Sn3 0.00083 0.00429 0.00022

F1 moved by 0.00222 0.00245 0.01463; energy -87831.633216
F1 -0.03426 -0.07030 -0.39851
F2 0.00199 -0.00252 0.00003
F3 -0.00041 -0.00018 0.00537
F4 -0.00030 0.00101 0.00144
F5 -0.00003 -0.00051 0.00050
F6 -0.00276 -0.00070 0.00299
F7 0.00320 -0.00005 0.00171
F8 0.00010 0.00048 -0.00118
F9 -0.00037 -0.00014 0.00386
F10 -0.00018 -0.00020 0.00743
F11 0.00035 0.00000 -0.00086
F12 0.00018 0.00128 -0.00187
F13 -0.00482 0.00387 0.00267
F14 0.00019 -0.00051 0.00083
F15 -0.00095 -0.00206 0.00169
F16 -0.00001 -0.00069 0.00075
F17 0.00007 -0.00097 0.00047
F18 0.00024 0.00027 -0.00003
F19 0.00037 -0.00660 0.00487
F20 0.00008 -0.00364 0.00164
F21 0.00001 -0.00002 0.00072
F22 0.01091 0.00160 0.00488
F23 0.00067 0.00009 -0.00271
F24 -0.00155 -0.00191 -0.00090
F25 -0.00001 0.00071 0.00077
F26 -0.00111 0.00016 0.00055
F27 0.00146 0.00028 -0.00067
F28 0.00127 -0.00035 0.00194
F29 -0.00053 0.00031 0.01236
F30 -0.00064 0.01067 0.00892
F31 -0.00004 0.00328 0.00153
F32 -0.00286 -0.00004 0.00148
F33 0.00038 0.00064 -0.00139
F34 0.00031 0.00053 -0.00217
F35 0.00863 0.00822 0.00536
F36 0.00035 -0.00020 0.00151
F37 -0.00068 -0.00021 0.00052
F38 0.00020 0.00020 0.00077
F39 -0.00014 0.00173 0.00055
F40 -0.00025 0.00133 0.00072
F41 0.00008 -0.00028 -0.00115
F42 0.00000 -0.00018 0.00425
F43 -0.00031 0.00025 0.00085
F44 -0.00574 0.00008 0.00183
Ti1 0.00532 -0.00489 -0.00915
Ti2 0.00507 0.00606 -0.00397
Mn1 0.02495 0.05502 0.36411
Mn2 -0.00221 -0.00198 -0.00779
Mn3 -0.00249 0.00280 -0.00497
Fe1 -0.00083 -0.00048 -0.00536
Fe2 0.00163 0.00110 -0.01395
Zr1 -0.00039 0.00226 -0.00564
Zr2 0.00046 -0.00184 -0.00548
Sn1 -0.00277 -0.00035 0.00817
Sn2 -0.00035 0.00202 0.00690
Sn3 -0.00149 -0.00452 0.00278

F1 moved by -0.00222 -0.00245 -0.01463; energy -87831.633392
F1 0.03226 0.06434 0.36212
F2 -0.00220 0.00229 -0.00106
F3 0.00021 -0.00008 -0.00470
F4 -0.00013 -0.00114 -0.00186
F5 -0.00010 0.00030 -0.00065
F6 0.00309 0.00004 -0.00320
F7 -0.00260 0.00018 -0.00172
F8 0.00005 -0.00090 0.00080
F9 0.00065 0.00084 -0.00426
F10 0.00037 0.00025 -0.00758
F11 0.00128 0.00003 0.00073
F12 -0.00032 -0.00054 0.00220
F13 0.00440 -0.00393 -0.00264
F14 0.00006 0.00010 -0.00076
F15 0.00158 0.00220 -0.00240
F16 0.00014 -0.00003 -0.00063
F17 0.00030 0.00050 -0.00067
F18 0.00009 0.00003 -0.00043
F19 0.00000 0.00599 -0.00540
F20 -0.00004 0.00333 -0.00150
F21 -0.00050 -0.00002 -0.00079
F22 -0.00896 -0.00102 -0.00597
F23 -0.00008 0.00029 0.00280
F24 0.00103 0.00088 0.00011
F25 -0.00013 -0.00050 -0.00074
F26 0.00085 -0.00026 -0.00088
F27 -0.00039 -0.00146 0.00093
F28 -0.00124 -0.00040 -0.00167
F29 0.00051 -0.00011 -0.00964
F30 0.00050 -0.01038 -0.00886
F31 -0.00008 -0.00291 -0.00177
F32 0.00254 -0.00001 -0.00131
F33 0.00030 0.00039 0.00070
F34 0.00015 0.00002 0.00264
F35 -0.00877 -0.00870 -0.00547
F36 -0.00046 -0.00056 -0.00164
F37 0.00028 0.00030 -0.00070
F38 -0.00014 0.00018 -0.00073
F39 0.00001 -0.00058 -0.00078
F40 -0.00025 -0.00171 -0.00124
F41 -0.00019 0.00042 0.00051
F42 -0.00015 0.00004 -0.00434
F43 0.00027 0.00006 -0.00093
F44 0.00536 -0.00015 -0.00210
Ti1 -0.00464 0.00493 0.00948
Ti2 -0.00498 -0.00483 0.00637
Mn1 -0.02427 -0.04986 -0.32912
Mn2 0.00255 0.00271 0.00855
Mn3 0.00261 -0.00281 0.00582
Fe1 -0.00002 0.00012 0.00467
Fe2 -0.00123 -0.00132 0.01383
Zr1 0.00028 -0.00161 0.00627
Zr2 0.00034 0.00235 0.00491
Sn1 0.00089 -0.00131 -0.00720
Sn2 -0.00231 -0.00096 -0.00608
Sn3 0.00123 0.00492 -0.00211

F2 moved by 0.01500 0.00000 0.00001; energy -87831.635849
F1 0.00171 -0.00192 0.00277
F2 -0.04721 -0.00427 0.01983
F3 -0.00008 -0.00010 0.00022
F4 0.00006 -0.00020 -0.00017
F5 -0.00008 -0.00024 -0.00047
F6 0.00087 -0.00048 -0.00002
F7 0.00037 0.00006 -0.00009
F8 0.00098 -0.00047 -0.00288
F9 0.00131 0.00033 -0.00070
F10 0.00010 -0.00001 -0.00025
F11 -0.00043 0.00000 -0.00023
F12 0.00188 0.00257 0.00262
F13 -0.00015 -0.00005 0.00037
F14 0.00013 0.00004 -0.00009
F15 0.01637 0.00029 -0.01217
F16 -0.00005 -0.00032 -0.00004
F17 0.00104 0.00002 -0.00006
F18 0.00023 0.00028 -0.00055
F19 0.00020 -0.00096 -0.00017
F20 0.00004 -0.00019 0.00001
F21 -0.00017 -0.00002 -0.00008
F22 0.00192 0.00025 -0.00058
F23 0.00650 0.00963 -0.00406
F24 0.00106 -0.00053 0.00068
F25 -0.00006 0.00007 -0.00011
F26 -0.00037 0.00012 -0.00010
F27 0.00149 -0.00062 0.00007
F28 -0.00131 -0.00145 -0.00030
F29 -0.00004 -0.00008 0.00033
F30 0.00225 -0.00122 0.00386
F31 -0.00006 0.00006 -0.00023
F32 -0.00024 -0.00002 0.00000
F33 0.00136 0.00040 -0.00047
F34 0.00412 -0.00506 -0.00291
F35 -0.00016 -0.00031 0.00013
F36 0.00003 -0.00040 0.00011
F37 0.00900 -0.00001 0.00897
F38 0.00005 0.00030 -0.00055
F39 -0.00134 0.00124 -0.00003
F40 -0.00032 -0.00016 -0.00035
F41 0.00000 0.00149 -0.00070
F42 -0.00519 0.00020 -0.00352
F43 -0.00021 0.00011 -0.00004
F44 -0.00091 0.00004 -0.00017
Ti1 0.00027 -0.00031 -0.00043
Ti2 -0.01604 0.00079 0.00075
Mn1 -0.00139 0.00172 -0.00322
Mn2 0.00035 0.00086 0.00023
Mn3 0.02596 -0.00023 -0.01485
Fe1 -0.00040 -0.00030 0.00022
Fe2 0.00019 0.00000 0.00040
Zr1 -0.00027 0.00026 0.00079
Zr2 0.00042 0.00016 0.00089
Sn1 -0.00144 -0.00293 0.00506
Sn2 -0.00212 0.00261 0.00381
Sn3 -0.00023 -0.00108 -0.00165

F2 moved by -0.01500 0.00000 -0.00001; energy -87831.635851
F1 -0.00130 0.00142 -0.00164
F2 0.04732 0.00427 -0.02322
F3 -0.00011 -0.00016 0.00021
F4 -0.00043 0.00006 -0.00030
F5 -0.00006 0.00005 0.00026
F6 -0.00055 -0.00023 -0.00020
F7 0.00011 0.00009 -0.00003
F8 -0.00085 0.00000 0.00261
F9 -0.00101 0.00038 0.00005
F10 0.00010 0.00008 -0.00027
F11 0.00207 0.00005 0.00015
F12 -0.00202 -0.00185 -0.00209
F13 -0.00019 -0.00010 -0.00052
F14 0.00012 -0.00044 0.00013
F15 -0.01517 -0.00014 0.01101
F16 0.00020 -0.00039 0.00012
F17 -0.00067 -0.00047 -0.00018
F18 0.00009 0.00001 0.00009
F19 0.00014 0.00136 -0.00016
F20 0.00001 0.00003 0.00002
F21 -0.00035 -0.00001 -0.00003
F22 -0.00115 0.00025 -0.00031
F23 -0.00608 -0.00952 0.00443
F24 -0.00151 -0.00044 -0.00148
F25 -0.00008 0.00010 0.00010
F26 0.00008 -0.00023 -0.00028
F27 -0.00048 -0.00062 0.00025
F28 0.00130 0.00095 0.00058
F29 -0.00012 -0.00004 -0.00089
F30 -0.00217 0.00034 -0.00346
F31 -0.00006 0.00023 -0.00011
F32 0.00003 -0.00003 0.00008
F33 -0.00067 0.00061 -0.00013
F34 -0.00372 0.00574 0.00359
F35 -0.00006 -0.00021 -0.00056
F36 -0.00016 -0.00038 -0.00033
F37 -0.00972 0.00009 -0.00949
F38 0.00001 0.00008 0.00053
F39 0.00122 -0.00032 -0.00020
F40 -0.00018 -0.00031 -0.00022
F41 -0.00011 -0.00132 0.00012
F42 0.00504 -0.00031 0.00324
F43 0.00020 0.00019 -0.00007
F44 0.00158 0.00000 0.00019
Ti1 0.00027 0.00059 0.00117
Ti2 0.01600 0.00034 0.00193
Mn1 -0.00005 -0.00158 0.00259
Mn2 0.00009 -0.00013 0.00120
Mn3 -0.02626 0.00005 0.01856
Fe1 -0.00043 -0.00003 -0.00065
Fe2 0.00009 -0.00034 0.00055
Zr1 0.00018 0.00032 0.00016
Zr2 0.00039 0.00044 -0.00125
Sn1 -0.00037 0.00121 -0.00461
Sn2 -0.00068 -0.00165 -0.00345
Sn3 0.00013 0.00185 0.00212

F2 moved by 0.00645 0.01354 -0.00001; energy -87831.635870
F1 -0.00120 0.00052 -0.00067
F2 -0.02402 -0.03755 0.01352
F3 -0.00002 0.00027 -0.00059
F4 -0.00108 0.00043 -0.00034
F5 -0.00008 -0.00015 -0.00009
F6 0.00052 0.00066 0.00004
F7 0.00012 0.00009 -0.00018
F8 0.00063 -0.00239 -0.00151
F9 0.00064 0.00033 -0.00046
F10 0.00012 0.00029 -0.00005
F11 0.00052 0.00028 0.00075
F12 0.00306 0.00268 0.00338
F13 -0.00006 0.00066 0.00056
F14 0.00013 -0.00014 -0.00009
F15 0.00652 -0.00210 -0.00540
F16 -0.00002 -0.00031 0.00002
F17 0.00052 -0.00031 -0.00018
F18 0.00018 0.00030 -0.00037
F19 0.00019 0.00085 -0.00013
F20 0.00001 0.00011 -0.00004
F21 -0.00015 -0.00002 -0.00008
F22 0.00140 0.00020 -0.00078
F23 0.01156 0.01212 -0.00601
F24 0.00035 -0.00091 0.00016
F25 -0.00007 0.00002 -0.00011
F26 0.00084 0.00062 -0.00015
F27 0.00088 -0.00092 0.00037
F28 -0.00094 0.00000 0.00795
F29 -0.00012 -0.00016 -0.00093
F30 0.00069 -0.00216 0.00126
F31 -0.00005 -0.00018 -0.00015
F32 0.00000 -0.00001 -0.00008
F33 0.00049 0.00102 0.00002
F34 -0.00284 0.00182 0.00211
F35 -0.00028 0.00047 0.00026
F36 -0.00014 -0.00047 -0.00013
F37 0.00450 -0.00170 0.00389
F38 0.00005 0.00020 -0.00068
F39 -0.00040 0.00763 -0.00712
F40 -0.00024 -0.00037 -0.00020
F41 0.00005 0.00255 -0.00088
F42 -0.00207 -0.00453 -0.00378
F43 -0.00011 0.00004 -0.00002
F44 -0.00047 0.00022 -0.00061
Ti1 -0.00002 -0.00710 0.00014
Ti2 -0.00686 0.00176 0.00093
Mn1 -0.00001 0.00070 0.00145
Mn2 0.00039 -0.00257 -0.00021
Mn3 0.01108 0.02804 -0.01050
Fe1 -0.00042 -0.00029 0.00086
Fe2 0.00019 -0.00022 0.00074
Zr1 -0.00009 0.00030 0.00062
Zr2 0.00038 0.00037 0.00042
Sn1 -0.00277 -0.00201 0.00734
Sn2 -0.00086 0.00124 -0.00176
Sn3 -0.00060 -0.00030 -0.00264

F2 moved by -0.00645 -0.01354 0.00001; energy -87831.635870
F1 0.00159 -0.00096 0.00176
F2 0.02442 0.03807 -0.01721
F3 -0.00017 -0.00052 0.00100
F4 0.00072 -0.00057 -0.00013
F5 -0.00005 -0.00004 -0.00011
F6 -0.00020 -0.00128 -0.00027
F7 0.00036 0.00006 0.00006
F8 -0.00048 0.00194 0.00120
F9 -0.00035 0.00038 -0.00014
F10 0.00007 -0.00023 -0.00049
F11 0.00111 -0.00023 -0.00082
F12 -0.00313 -0.00194 -0.00281
F13 -0.00028 -0.00080 -0.00070
F14 0.00012 -0.00028 0.00013
F15 -0.00590 0.00217 0.00463
F16 0.00016 -0.00040 0.00006
F17 -0.00014 -0.00021 -0.00006
F18 0.00015 -0.00002 -0.00008
F19 0.00015 -0.00046 -0.00020
F20 0.00004 -0.00028 0.00008
F21 -0.00036 -0.00002 -0.00002
F22 -0.00063 0.00031 -0.00012
F23 -0.01154 -0.01226 0.00651
F24 -0.00081 -0.00006 -0.00100
F25 -0.00007 0.00016 0.00010
F26 -0.00114 -0.00072 -0.00022
F27 0.00014 -0.00032 -0.00005
F28 0.00100 -0.00078 -0.00792
F29 -0.00004 0.00004 0.00037
F30 -0.00066 0.00128 -0.00096
F31 -0.00007 0.00047 -0.00019
F32 -0.00021 -0.00003 0.00015
F33 0.00021 -0.00002 -0.00062
F34 0.00328 -0.00131 -0.00150
F35 0.00007 -0.00100 -0.00068
F36 0.00001 -0.00031 -0.00008
F37 -0.00484 0.00185 -0.00411
F38 0.00000 0.00018 0.00067
F39 0.00024 -0.00637 0.00665
F40 -0.00027 -0.00011 -0.00038
F41 -0.00016 -0.00239 0.00031
F42 0.00193 0.00441 0.00352
F43 0.00010 0.00027 -0.00010
F44 0.00114 -0.00019 0.00064
Ti1 0.00057 0.00720 0.00060
Ti2 0.00683 -0.00064 0.00176
Mn1 -0.00144 -0.00055 -0.00207
Mn2 0.00005 0.00340 0.00164
Mn3 -0.01113 -0.02837 0.01436
Fe1 -0.00042 -0.00005 -0.00129
Fe2 0.00009 -0.00011 0.00023
Zr1 0.00000 0.00029 0.00029
Zr2 0.00043 0.00023 -0.00079
Sn1 0.00095 0.00025 -0.00692
Sn2 -0.00193 -0.00027 0.00214
Sn3 0.00048 0.00107 0.00309

F2 moved by 0.00222 0.00245 0.01463; energy -87831.633623
F1 0.00189 -0.00168 0.00096
F2 0.01202 -0.00170 -0.34875
F3 -0.00010 -0.00039 0.00119
F4 -0.00265 0.00012 -0.00056
F5 0.00006 0.00031 0.00363
F6 0.00020 -0.00060 -0.00090
F7 0.00030 0.00006 0.00075
F8 -0.00399 -0.00011 0.00554
F9 0.00007 0.00021 0.00035
F10 0.00003 0.00048 0.00118
F11 0.00126 0.00151 0.00212
F12 0.00293 0.00284 0.00091
F13 0.00004 -0.00010 -0.00436
F14 0.00013 -0.00227 0.00147
F15 -0.00589 -0.00026 -0.00014
F16 0.00084 -0.00079 0.00153
F17 0.00022 -0.00125 -0.00068
F18 -0.00029 -0.00013 0.00312
F19 0.00029 -0.00106 0.00021
F20 0.00009 -0.00066 0.00103
F21 -0.00178 0.00000 0.00141
F22 0.00072 0.00009 -0.00033
F23 -0.00263 -0.00304 -0.00274
F24 -0.00074 -0.00049 -0.00553
F25 0.00001 0.00051 0.00091
F26 0.00216 0.00008 -0.00081
F27 0.00018 -0.00017 0.00085
F28 -0.00070 0.01398 0.00359
F29 0.00008 -0.00002 0.00334
F30 0.00581 -0.00246 0.00645
F31 -0.00006 0.00187 0.00129
F32 -0.00016 -0.00004 0.00096
F33 0.00003 0.00090 -0.00004
F34 -0.00338 0.00376 -0.00036
F35 -0.00029 -0.00041 -0.00376
F36 0.00090 -0.00015 0.00104
F37 0.00926 -0.00025 0.00324
F38 -0.00013 -0.00014 0.00351
F39 -0.00013 -0.01045 -0.00032
F40 0.00000 0.00077 0.00381
F41 -0.00004 -0.00010 0.00021
F42 -0.00118 -0.00197 0.02331
F43 0.00126 0.00030 0.00129
F44 0.00052 -0.00099 0.00120
Ti1 0.00042 0.00473 0.00717
Ti2 -0.00225 0.00127 0.00992
Mn1 -0.00469 0.00547 -0.00486
Mn2 0.00030 -0.00510 0.00551
Mn3 -0.01382 -0.00190 0.32153
Fe1 -0.00056 0.00080 -0.00457
Fe2 0.00017 -0.00090 -0.00459
Zr1 -0.00093 0.00023 -0.00552
Zr2 -0.00089 -0.00028 -0.01788
Sn1 0.00522 0.00710 -0.00631
Sn2 0.00344 -0.00444 -0.00479
Sn3 -0.00352 -0.00316 -0.00684

F2 moved by -0.00222 -0.00245 -0.01463; energy -87831.633489
F1 -0.00156 0.00127 0.00006
F2 -0.01510 0.00001 0.37932
F3 -0.00010 0.00014 -0.00074
F4 0.00231 -0.00026 0.00012
F5 -0.00020 -0.00050 -0.00395
F6 0.00012 -0.00007 0.00071
F7 0.00018 0.00009 -0.00088
F8 0.00405 -0.00036 -0.00577
F9 0.00023 0.00050 -0.00092
F10 0.00017 -0.00042 -0.00169
F11 0.00035 -0.00146 -0.00222
F12 -0.00312 -0.00219 -0.00047
F13 -0.00038 -0.00004 0.00435
F14 0.00013 0.00198 -0.00149
F15 0.00699 0.00040 -0.00030
F16 -0.00075 0.00010 -0.00151
F17 0.00016 0.00080 0.00047
F18 0.00064 0.00044 -0.00372
F19 0.00004 0.00148 -0.00057
F20 -0.00004 0.00052 -0.00103
F21 0.00137 -0.00003 -0.00157
F22 0.00007 0.00041 -0.00058
F23 0.00335 0.00362 0.00287
F24 0.00032 -0.00049 0.00489
F25 -0.00016 -0.00035 -0.00094
F26 -0.00247 -0.00018 0.00047
F27 0.00085 -0.00108 -0.00057
F28 0.00073 -0.01535 -0.00331
F29 -0.00024 -0.00011 -0.00404
F30 -0.00562 0.00155 -0.00601
F31 -0.00006 -0.00169 -0.00168
F32 -0.00005 0.00000 -0.00090
F33 0.00069 0.00009 -0.00059
F34 0.00392 -0.00333 0.00087
F35 0.00008 -0.00010 0.00346
F36 -0.00107 -0.00063 -0.00127
F37 -0.01034 0.00035 -0.00341
F38 0.00019 0.00052 -0.00363
F39 -0.00001 0.01190 0.00026
F40 -0.00051 -0.00129 -0.00454
F41 -0.00006 0.00032 -0.00083
F42 0.00122 0.00205 -0.02552
F43 -0.00136 -0.00001 -0.00146
F44 0.00015 0.00103 -0.00119
Ti1 0.00012 -0.00464 -0.00670
Ti2 0.00225 -0.00015 -0.00760
Mn1 0.00331 -0.00537 0.00444
Mn2 0.00015 0.00603 -0.00431
Mn3 0.01652 0.00323 -0.35139
Fe1 -0.00026 -0.00119 0.00423
Fe2 0.00012 0.00062 0.00567
Zr1 0.00089 0.00034 0.00661
Zr2 0.00176 0.00091 0.01837
Sn1 -0.00708 -0.00891 0.00707
Sn2 -0.00630 0.00548 0.00540
Sn3 0.00345 0.00397 0.00757

F3 moved by 0.01500 0.00000 0.00001; energy -87831.635839
F1 0.00026 -0.00031 0.00025
F2 -0.00011 -0.00001 -0.00054
F3 -0.04853 -0.00116 -0.00336
F4 0.01511 0.00302 -0.01572
F5 -0.00006 -0.00014 -0.00014
F6 -0.00265 -0.00257 -0.00177
F7 0.00832 0.00138 0.00794
F8 0.00004 -0.00006 -0.00023
F9 -0.00017 0.00011 0.00003
F10 0.00236 0.00000 -0.00003
F11 0.00063 0.00007 -0.00016
F12 -0.00011 0.00027 0.00034
F13 0.00153 -0.00031 -0.00282
F14 -0.00294 -0.00231 -0.00119
F15 0.00031 -0.00008 -0.00035
F16 -0.00025 -0.00008 -0.00011
F17 0.00069 -0.00025 -0.00001
F18 0.00018 0.00009 -0.00049
F19 0.00024 0.00016 -0.00028
F20 0.00070 -0.00037 -0.00003
F21 -0.00001 -0.00022 -0.00004
F22 0.00029 0.00023 -0.00050
F23 0.00021 0.00028 0.00027
F24 -0.00023 -0.00060 -0.00052
F25 -0.00243 -0.00082 0.00109
F26 0.00851 -0.00352 0.01882
F27 0.00061 -0.00065 0.00010
F28 0.00097 -0.00067 0.00029
F29 0.00049 -0.00015 -0.00055
F30 0.00005 -0.00058 0.00009
F31 0.00073 -0.00021 -0.00007
F32 0.00569 -0.00010 -0.00685
F33 0.00050 0.00047 -0.00037
F34 0.00033 0.00038 -0.00001
F35 0.00099 -0.00026 -0.00013
F36 0.00041 0.00036 0.00046
F37 -0.00034 0.00023 0.00005
F38 -0.00014 0.00018 -0.00041
F39 -0.00203 0.00195 -0.00055
F40 -0.00018 -0.00021 -0.00053
F41 -0.00012 0.00007 -0.00034
F42 -0.00006 -0.00010 0.00034
F43 0.00001 0.00109 -0.00050
F44 0.00051 0.00002 -0.00009
Ti1 0.01907 0.00187 -0.00523
Ti2 0.00047 0.00158 0.00109
Mn1 -0.00102 0.00033 0.00035
Mn2 -0.00923 0.00067 -0.00061
Mn3 -0.00008 -0.00062 0.00011
Fe1 0.01146 0.00062 0.00974
Fe2 -0.00908 0.00052 0.00107
Zr1 0.00038 -0.00040 0.00001
Zr2 -0.00011 0.00091 0.00005
Sn1 -0.00059 -0.00090 0.00048
Sn2 -0.00155 0.00029 0.00082
Sn3 -0.00003 0.00044 0.00064

F3 moved by -0.01500 0.00000 -0.00001; energy -87831.635842
F1 0.00012 -0.00013 0.00087
F2 -0.00014 -0.00016 -0.00051
F3 0.04821 0.00090 0.00235
F4 -0.01592 -0.00327 0.01580
F5 -0.00007 -0.00005 -0.00008
F6 0.00299 0.00182 0.00148
F7 -0.00796 -0.00128 -0.00829
F8 0.00011 -0.00041 -0.00010
F9 0.00047 0.00060 -0.00061
F10 -0.00214 0.00005 -0.00050
F11 0.00100 -0.00002 0.00007
F12 -0.00007 0.00039 0.00016
F13 -0.00188 0.00016 0.00255
F14 0.00317 0.00204 0.00128
F15 0.00034 0.00022 -0.00038
F16 0.00039 -0.00063 0.00018
F17 -0.00031 -0.00030 -0.00021
F18 0.00014 0.00020 0.00002
F19 0.00010 0.00025 -0.00006
F20 -0.00065 0.00018 0.00005
F21 -0.00049 0.00018 -0.00008
F22 0.00049 0.00027 -0.00040
F23 0.00034 0.00012 0.00002
F24 -0.00022 -0.00037 -0.00030
F25 0.00230 0.00092 -0.00106
F26 -0.00867 0.00332 -0.01871
F27 0.00041 -0.00059 0.00021
F28 -0.00097 0.00003 -0.00006
F29 -0.00065 0.00003 -0.00006
F30 -0.00001 -0.00031 0.00021
F31 -0.00085 0.00051 -0.00029
F32 -0.00587 0.00006 0.00677
F33 0.00019 0.00053 -0.00023
F34 0.00015 0.00014 0.00063
F35 -0.00121 -0.00027 -0.00026
F36 -0.00054 -0.00114 -0.00067
F37 -0.00005 -0.00013 -0.00026
F38 0.00020 0.00020 0.00042
F39 0.00192 -0.00080 0.00026
F40 -0.00032 -0.00026 -0.00006
F41 0.00001 0.00012 -0.00025
F42 -0.00010 -0.00001 -0.00063
F43 -0.00003 -0.00078 0.00038
F44 0.00016 0.00003 0.00011
Ti1 -0.01831 -0.00158 0.00552
Ti2 -0.00049 -0.00039 0.00155
Mn1 -0.00044 -0.00017 -0.00097
Mn2 0.00970 0.00016 0.00199
Mn3 0.00025 0.00047 0.00091
Fe1 -0.01206 -0.00085 -0.00885
Fe2 0.00935 -0.00085 -0.00005
Zr1 -0.00046 0.00101 0.00095
Zr2 0.00092 -0.00036 -0.00031
Sn1 -0.00121 -0.00082 -0.00002
Sn2 -0.00126 0.00068 -0.00043
Sn3 -0.00008 0.00031 -0.00014

F3 moved by 0.00645 0.01354 -0.00001; energy -87831.635855
F1 0.00021 -0.00034 0.00039
F2 -0.00010 0.00033 -0.00084
F3 -0.02188 -0.04094 -0.00375
F4 0.01039 -0.00175 -0.00867
F5 -0.00013 0.00032 -0.00110
F6 -0.00250 0.00439 0.01052
F7 0.00484 -0.00110 0.00441
F8 0.00008 -0.00007 -0.00036
F9 -0.00007 0.00297 0.00029
F10 0.00101 -0.00032 0.00042
F11 0.00088 0.00013 -0.00029
F12 -0.00027 0.00045 0.00003
F13 0.00076 0.00138 -0.00592
F14 -0.00154 0.01133 0.01030
F15 -0.00144 0.00059 -0.00025
F16 0.00095 0.00035 -0.00011
F17 0.00031 0.00152 -0.00011
F18 0.00008 0.00057 0.00025
F19 0.00026 0.00014 -0.00037
F20 0.00015 0.00015 -0.00004
F21 -0.00163 0.00058 -0.00015
F22 0.00029 0.00016 -0.00050
F23 0.00033 0.00008 0.00025
F24 -0.00014 -0.00002 0.00044
F25 -0.00173 0.00551 -0.00807
F26 -0.00069 -0.00509 0.00466
F27 0.00037 -0.00048 0.00001
F28 0.00053 -0.00125 0.00043
F29 0.00022 -0.00014 -0.00068
F30 -0.00001 -0.00043 0.00010
F31 0.00001 0.00062 -0.00038
F32 0.00335 -0.00177 -0.00347
F33 0.00029 0.00053 -0.00041
F34 0.00053 0.00051 -0.00015
F35 0.00033 -0.00027 -0.00016
F36 0.00133 0.00114 0.00088
F37 0.00134 0.00078 0.00020
F38 -0.00004 -0.00006 -0.00079
F39 -0.00019 0.00712 -0.00682
F40 -0.00009 0.00004 -0.00045
F41 -0.00017 -0.00018 -0.00041
F42 0.00000 0.00077 0.00027
F43 0.00156 0.00178 -0.00088
F44 0.00046 -0.00002 -0.00009
Ti1 0.00960 0.01676 -0.01107
Ti2 0.00042 -0.00505 -0.00153
Mn1 -0.00082 0.00041 0.00030
Mn2 -0.00374 0.00121 -0.00066
Mn3 -0.00013 -0.00390 0.00060
Fe1 0.00534 0.01294 0.01878
Fe2 -0.00447 0.00095 0.00063
Zr1 -0.00109 -0.00687 0.00172
Zr2 -0.00097 -0.00602 -0.00079
Sn1 -0.00077 -0.00028 0.00081
Sn2 -0.00174 -0.00011 0.00177
Sn3 0.00015 -0.00011 0.00069

F3 moved by -0.00645 -0.01354 0.00001; energy -87831.635862
F1 0.00017 -0.00010 0.00072
F2 -0.00016 -0.00050 -0.00021
F3 0.02160 0.04021 0.00336
F4 -0.01085 0.00170 0.00833
F5 0.00000 -0.00051 0.00089
F6 0.00275 -0.00502 -0.01059
F7 -0.00434 0.00128 -0.00457
F8 0.00007 -0.00041 0.00004
F9 0.00036 -0.00220 -0.00088
F10 -0.00081 0.00038 -0.00096
F11 0.00075 -0.00008 0.00021
F12 0.00009 0.00021 0.00046
F13 -0.00111 -0.00155 0.00571
F14 0.00187 -0.01190 -0.01054
F15 0.00209 -0.00045 -0.00048
F16 -0.00081 -0.00105 0.00018
F17 0.00007 -0.00202 -0.00012
F18 0.00024 -0.00028 -0.00073
F19 0.00008 0.00027 0.00003
F20 -0.00010 -0.00030 0.00007
F21 0.00113 -0.00062 0.00003
F22 0.00048 0.00034 -0.00040
F23 0.00022 0.00032 0.00004
F24 -0.00032 -0.00095 -0.00124
F25 0.00154 -0.00536 0.00793
F26 0.00026 0.00496 -0.00513
F27 0.00064 -0.00076 0.00030
F28 -0.00052 0.00057 -0.00020
F29 -0.00037 0.00002 0.00009
F30 0.00005 -0.00046 0.00020
F31 -0.00013 -0.00036 0.00003
F32 -0.00361 0.00169 0.00354
F33 0.00040 0.00048 -0.00019
F34 -0.00005 0.00001 0.00077
F35 -0.00056 -0.00026 -0.00024
F36 -0.00146 -0.00192 -0.00110
F37 -0.00174 -0.00068 -0.00040
F38 0.00010 0.00044 0.00082
F39 0.00008 -0.00618 0.00676
F40 -0.00041 -0.00052 -0.00015
F41 0.00006 0.00037 -0.00018
F42 -0.00014 -0.00089 -0.00056
F43 -0.00157 -0.00146 0.00075
F44 0.00021 0.00006 0.00010
Ti1 -0.00889 -0.01627 0.01156
Ti2 -0.00044 0.00616 0.00415
Mn1 -0.00064 -0.00025 -0.00095
Mn2 0.00421 -0.00038 0.00206
Mn3 0.00029 0.00381 0.00043
Fe1 -0.00597 -0.01290 -0.01807
Fe2 0.00474 -0.00128 0.00036
Zr1 0.00102 0.00742 -0.00073
Zr2 0.00177 0.00663 0.00054
Sn1 -0.00102 -0.00144 -0.00037
Sn2 -0.00106 0.00107 -0.00138
Sn3 -0.00026 0.00087 -0.00020

F3 moved by 0.00222 0.00245 0.01463; energy -87831.634319
F1 -0.00053 0.00075 0.00549
F2 -0.00011 -0.00087 0.00051
F3 -0.00960 -0.00910 -0.25357
F4 -0.02629 -0.00286 0.00338
F5 0.00032 -0.00107 0.00490
F6 -0.00317 0.02901 0.01605
F7 0.02597 0.00249 0.00753
F8 0.00015 -0.00206 0.00246
F9 0.00091 0.00151 -0.01181
F10 0.00064 0.00045 -0.01304
F11 0.00124 -0.00047 0.00226
F12 0.00048 -0.00031 0.00383
F13 -0.00097 0.00372 0.03521
F14 -0.00117 0.03412 0.00868
F15 0.00072 0.00048 -0.00124
F16 0.00154 0.00086 0.00072
F17 0.00037 -0.00205 -0.00135
F18 -0.00003 0.00127 0.00428
F19 -0.00024 0.00039 0.00176
F20 -0.00016 0.00267 -0.00017
F21 -0.00090 -0.00009 -0.00114
F22 0.00147 0.00054 0.00167
F23 0.00124 0.00112 0.00413
F24 -0.00004 0.00100 0.00186
F25 0.00064 -0.02722 0.00859
F26 0.03265 -0.00598 0.01936
F27 0.00042 -0.00105 0.00229
F28 0.00014 0.00483 -0.00115
F29 0.00008 0.00055 0.00851
F30 0.00002 -0.00038 0.00130
F31 0.00009 -0.00201 -0.00135
F32 -0.02142 -0.00070 0.00686
F33 -0.00019 0.00036 0.00171
F34 -0.00072 -0.00070 0.00399
F35 0.00042 0.00002 0.00037
F36 -0.00065 -0.00103 -0.00459
F37 -0.00046 0.00060 -0.00149
F38 0.00016 0.00147 0.02024
F39 -0.00088 -0.01873 0.00098
F40 -0.00037 -0.00022 0.00328
F41 0.00074 0.00165 0.00292
F42 -0.00013 0.00047 -0.01075
F43 -0.00086 -0.00108 -0.00204
F44 -0.00150 0.00010 0.00190
Ti1 0.00105 -0.00776 0.01751
Ti2 0.00027 -0.01339 0.00825
Mn1 0.00032 -0.00217 -0.01341
Mn2 -0.00242 -0.00062 0.01039
Mn3 -0.00038 0.00525 0.00593
Fe1 0.00421 0.00746 0.11128
Fe2 -0.00149 -0.00063 0.00571
Zr1 0.00160 0.00901 0.01178
Zr2 -0.00053 -0.01092 0.00250
Sn1 -0.00166 -0.00257 -0.01942
Sn2 -0.00001 0.00308 -0.01226
Sn3 -0.00100 0.00072 -0.01171

F3 moved by -0.00222 -0.00245 -0.01463; energy -87831.634271
F1 0.00090 -0.00118 -0.00437
F2 -0.00014 0.00069 -0.00159
F3 0.01032 0.01123 0.26206
F4 0.02559 0.00269 -0.00409
F5 -0.00044 0.00088 -0.00505
F6 0.00336 -0.02891 -0.01586
F7 -0.02587 -0.00239 -0.00768
F8 0.00000 0.00162 -0.00278
F9 -0.00061 -0.00087 0.01114
F10 -0.00049 -0.00039 0.01248
F11 0.00040 0.00050 -0.00233
F12 -0.00065 0.00095 -0.00333
F13 0.00068 -0.00368 -0.03444
F14 0.00149 -0.03499 -0.00865
F15 -0.00008 -0.00034 0.00049
F16 -0.00141 -0.00158 -0.00062
F17 0.00001 0.00152 0.00109
F18 0.00036 -0.00098 -0.00469
F19 0.00056 0.00002 -0.00207
F20 0.00020 -0.00286 0.00022
F21 0.00041 0.00005 0.00104
F22 -0.00072 -0.00003 -0.00256
F23 -0.00067 -0.00070 -0.00385
F24 -0.00042 -0.00195 -0.00271
F25 -0.00080 0.02778 -0.00860
F26 -0.03191 0.00564 -0.01924
F27 0.00059 -0.00019 -0.00197
F28 -0.00014 -0.00545 0.00134
F29 -0.00024 -0.00066 -0.00903
F30 0.00002 -0.00050 -0.00100
F31 -0.00020 0.00229 0.00103
F32 0.02146 0.00068 -0.00675
F33 0.00088 0.00064 -0.00231
F34 0.00118 0.00120 -0.00338
F35 -0.00061 -0.00055 -0.00080
F36 0.00054 0.00028 0.00441
F37 0.00008 -0.00051 0.00125
F38 -0.00010 -0.00109 -0.02034
F39 0.00075 0.01954 -0.00141
F40 -0.00013 -0.00026 -0.00382
F41 -0.00084 -0.00150 -0.00349
F42 -0.00002 -0.00058 0.01042
F43 0.00081 0.00134 0.00196
F44 0.00219 -0.00005 -0.00188
Ti1 -0.00147 0.00630 -0.01037
Ti2 -0.00030 0.01442 -0.00533
Mn1 -0.00175 0.00229 0.01270
Mn2 0.00279 0.00140 -0.00876
Mn3 0.00055 -0.00532 -0.00478
Fe1 -0.00547 -0.00871 -0.12755
Fe2 0.00181 0.00029 -0.00489
Zr1 -0.00173 -0.00839 -0.01103
Zr2 0.00137 0.01152 -0.00290
Sn1 -0.00017 0.00081 0.01987
Sn2 -0.00276 -0.00209 0.01257
Sn3 0.00086 0.00006 0.01210

F4 moved by 0.01500 0.00000 0.00001; energy -87831.633951
F1 -0.00073 0.00024 0.00050
F2 0.00011 -0.00121 -0.00286
F3 0.01549 0.00426 -0.02968
F4 -0.30221 0.00456 -0.03730
F5 -0.00017 0.00013 0.00038
F6 0.00639 0.03426 0.00252
F7 -0.00364 -0.00011 0.00036
F8 0.00007 0.00019 -0.00023
F9 0.00005 0.00235 -0.00044
F10 0.00997 0.00034 0.01108
F11 0.00049 -0.00041 0.00051
F12 0.00130 -0.00026 0.00099
F13 0.00084 0.00012 0.02391
F14 -0.00007 -0.00294 -0.00099
F15 -0.00242 -0.00002 -0.00069
F16 -0.00037 -0.00043 0.00046
F17 0.00623 0.03412 -0.00240
F18 0.00034 -0.00013 -0.00010
F19 -0.00050 0.00057 0.00032
F20 0.00012 0.00076 0.00081
F21 0.00003 -0.00011 0.00008
F22 -0.00044 0.00063 -0.00016
F23 0.00204 0.00091 0.00073
F24 -0.00040 0.00124 -0.00193
F25 -0.00021 0.00257 -0.00074
F26 0.04647 -0.00079 -0.00872
F27 0.00067 -0.00037 0.00015
F28 0.01097 -0.04070 0.00042
F29 -0.00009 -0.00003 0.00046
F30 -0.00003 -0.00071 0.00014
F31 0.00007 -0.00134 0.00094
F32 0.00365 -0.00011 -0.00020
F33 0.00063 0.00136 -0.00152
F34 -0.00160 -0.00011 -0.00023
F35 0.00876 0.00022 -0.00711
F36 0.00021 0.00181 0.00205
F37 0.00313 0.00054 -0.00014
F38 0.00004 0.00024 -0.00082
F39 0.01069 -0.03440 0.00020
F40 -0.00014 -0.00038 0.00024
F41 0.00085 -0.00003 0.00046
F42 -0.00008 -0.00260 0.00078
F43 0.00016 0.00044 0.00020
F44 0.00099 -0.00006 -0.00009
Ti1 0.15398 -0.00115 0.04830
Ti2 0.00079 -0.03026 0.00509
Mn1 0.00085 -0.00090 -0.00064
Mn2 0.03046 0.00333 -0.00822
Mn3 -0.00030 0.02383 0.00460
Fe1 0.00172 0.00041 0.01204
Fe2 -0.00040 0.00045 -0.00861
Zr1 -0.00109 -0.00376 -0.00199
Zr2 0.00038 0.00376 -0.00146
Sn1 -0.00343 -0.00247 -0.00041
Sn2 0.00180 0.00062 -0.00003
Sn3 -0.00242 0.00149 -0.00112

F4 moved by -0.01500 0.00000 -0.00001; energy -87831.634012
F1 0.00110 -0.00069 0.00055
F2 -0.00037 0.00102 0.00192
F3 -0.01555 -0.00443 0.02968
F4 0.29068 -0.00479 0.03108
F5 0.00005 -0.00032 -0.00055
F6 -0.00620 -0.03475 -0.00276
F7 0.00415 0.00025 -0.00042
F8 0.00007 -0.00063 -0.00008
F9 0.00025 -0.00166 -0.00025
F10 -0.00985 -0.00029 -0.01201
F11 0.00112 0.00046 -0.00059
F12 -0.00148 0.00090 -0.00047
F13 -0.00141 -0.00026 -0.02353
F14 0.00030 0.00259 0.00104
F15 0.00319 0.00014 -0.00005
F16 0.00049 -0.00026 -0.00038
F17 -0.00587 -0.03550 0.00217
F18 -0.00002 0.00042 -0.00034
F19 0.00084 -0.00017 -0.00065
F20 -0.00006 -0.00094 -0.00078
F21 -0.00051 0.00007 -0.00019
F22 0.00120 -0.00013 -0.00072
F23 -0.00150 -0.00050 -0.00041
F24 -0.00005 -0.00222 0.00116
F25 0.00006 -0.00241 0.00074
F26 -0.04527 0.00070 0.00813
F27 0.00036 -0.00087 0.00018
F28 -0.01101 0.04124 -0.00025
F29 -0.00006 -0.00009 -0.00103
F30 0.00007 -0.00018 0.00016
F31 -0.00017 0.00161 -0.00129
F32 -0.00389 0.00006 0.00027
F33 0.00008 -0.00039 0.00096
F34 0.00209 0.00064 0.00077
F35 -0.00879 -0.00078 0.00713
F36 -0.00028 -0.00250 -0.00220
F37 -0.00364 -0.00043 -0.00010
F38 0.00002 0.00014 0.00085
F39 -0.01088 0.03493 -0.00050
F40 -0.00036 -0.00010 -0.00081
F41 -0.00096 0.00021 -0.00103
F42 -0.00007 0.00250 -0.00118
F43 -0.00020 -0.00013 -0.00033
F44 -0.00030 0.00011 0.00012
Ti1 -0.13506 0.00145 -0.04226
Ti2 -0.00080 0.03170 -0.00236
Mn1 -0.00230 0.00106 0.00002
Mn2 -0.03852 -0.00267 0.01039
Mn3 0.00047 -0.02412 -0.00366
Fe1 -0.00242 -0.00075 -0.01264
Fe2 0.00055 -0.00078 0.00960
Zr1 0.00096 0.00431 0.00288
Zr2 0.00045 -0.00318 0.00119
Sn1 0.00164 0.00072 0.00077
Sn2 -0.00462 0.00037 0.00041
Sn3 0.00232 -0.00071 0.00152

F4 moved by 0.00645 0.01354 -0.00001; energy -87831.635603
F1 -0.00019 0.00003 0.00152
F2 -0.00014 -0.00001 -0.00146
F3 0.00946 -0.00139 -0.01509
F4 -0.12421 -0.02942 -0.01488
F5 -0.00010 0.00000 0.00012
F6 0.01449 0.02596 0.00397
F7 -0.00150 -0.00028 0.00007
F8 0.00003 0.00051 -0.00026
F9 0.00043 0.00214 -0.00102
F10 0.00464 -0.00119 0.00503
F11 0.00035 -0.00017 0.00003
F12 0.00048 0.00013 0.00034
F13 0.00018 -0.00220 0.00985
F14 -0.00003 -0.00167 -0.00029
F15 -0.00088 0.00132 -0.00052
F16 -0.00026 -0.00032 0.00035
F17 0.00595 0.02155 -0.00196
F18 0.00025 0.00003 -0.00022
F19 -0.00014 -0.00016 0.00001
F20 0.00016 -0.00004 0.00050
F21 -0.00002 0.00005 -0.00005
F22 0.00020 0.00042 -0.00028
F23 0.00111 0.00048 0.00073
F24 -0.00020 0.00095 -0.00089
F25 -0.00003 0.00152 -0.00048
F26 0.01940 0.00132 -0.00385
F27 0.00075 -0.00040 0.00005
F28 -0.00044 -0.01208 0.00063
F29 -0.00005 -0.00003 0.00048
F30 -0.00002 -0.00024 0.00020
F31 -0.00017 -0.00031 0.00007
F32 0.00163 -0.00011 -0.00013
F33 0.00070 0.00072 -0.00096
F34 -0.00038 0.00036 -0.00153
F35 0.00344 -0.00175 -0.00308
F36 0.00108 0.00220 0.00247
F37 0.00185 0.00165 -0.00026
F38 0.00004 0.00019 -0.00046
F39 -0.01080 -0.00382 -0.00221
F40 -0.00023 -0.00020 -0.00015
F41 0.00033 -0.00026 0.00005
F42 -0.00022 -0.00047 0.00043
F43 -0.00005 0.00058 0.00003
F44 0.00046 -0.00003 0.00001
Ti1 0.06347 0.01156 0.02051
Ti2 -0.00112 -0.02423 0.00359
Mn1 -0.00015 -0.00032 -0.00167
Mn2 0.01311 0.00536 -0.00294
Mn3 0.00080 0.00278 0.00188
Fe1 0.00053 0.00087 0.00596
Fe2 0.00006 0.00096 -0.00348
Zr1 -0.00160 -0.00323 -0.00116
Zr2 0.00081 0.00090 -0.00084
Sn1 -0.00203 -0.00163 -0.00034
Sn2 -0.00010 0.00068 0.00149
Sn3 -0.00112 0.00066 -0.00008

F4 moved by -0.00645 -0.01354 0.00001; energy -87831.635608
F1 0.00057 -0.00047 -0.00042
F2 -0.00011 -0.00016 0.00040
F3 -0.00960 0.00103 0.01543
F4 0.12214 0.02976 0.01378
F5 -0.00003 -0.00019 -0.00033
F6 -0.01363 -0.02604 -0.00403
F7 0.00199 0.00042 -0.00018
F8 0.00013 -0.00098 -0.00006
F9 -0.00013 -0.00143 0.00038
F10 -0.00445 0.00129 -0.00562
F11 0.00128 0.00021 -0.00012
F12 -0.00066 0.00053 0.00015
F13 -0.00058 0.00203 -0.00996
F14 0.00028 0.00128 0.00032
F15 0.00144 -0.00118 -0.00022
F16 0.00040 -0.00039 -0.00028
F17 -0.00579 -0.02237 0.00176
F18 0.00007 0.00026 -0.00025
F19 0.00047 0.00057 -0.00035
F20 -0.00011 -0.00012 -0.00048
F21 -0.00048 -0.00009 -0.00006
F22 0.00056 0.00008 -0.00061
F23 -0.00055 -0.00009 -0.00045
F24 -0.00026 -0.00192 0.00011
F25 -0.00012 -0.00136 0.00047
F26 -0.01980 -0.00130 0.00349
F27 0.00026 -0.00085 0.00027
F28 0.00044 0.01138 -0.00042
F29 -0.00010 -0.00009 -0.00107
F30 0.00005 -0.00064 0.00010
F31 0.00005 0.00059 -0.00042
F32 -0.00184 0.00006 0.00020
F33 -0.00001 0.00028 0.00037
F34 0.00086 0.00016 0.00216
F35 -0.00359 0.00126 0.00276
F36 -0.00122 -0.00301 -0.00273
F37 -0.00216 -0.00155 0.00004
F38 0.00002 0.00018 0.00045
F39 0.01066 0.00503 0.00192
F40 -0.00028 -0.00028 -0.00043
F41 -0.00044 0.00044 -0.00064
F42 0.00007 0.00035 -0.00071
F43 0.00004 -0.00029 -0.00015
F44 0.00022 0.00008 0.00001
Ti1 -0.06091 -0.01257 -0.01924
Ti2 0.00113 0.02538 -0.00092
Mn1 -0.00130 0.00047 0.00104
Mn2 -0.01325 -0.00421 0.00433
Mn3 -0.00065 -0.00291 -0.00084
Fe1 -0.00135 -0.00121 -0.00643
Fe2 0.00020 -0.00130 0.00446
Zr1 0.00152 0.00384 0.00213
Zr2 0.00000 -0.00030 0.00056
Sn1 0.00023 -0.00009 0.00080
Sn2 -0.00271 0.00028 -0.00111
Sn3 0.00101 0.00010 0.00055

F4 moved by 0.00222 0.00245 0.01463; energy -87831.635702
F1 -0.00004 0.00009 0.00236
F2 -0.00005 -0.00029 -0.00119
F3 -0.01259 -0.00187 0.00176
F4 -0.07764 -0.00469 -0.05566
F5 0.00005 -0.00006 0.00154
F6 0.00535 0.01244 -0.00164
F7 -0.00006 -0.00001 0.00161
F8 0.00011 -0.00037 0.00025
F9 0.00027 0.00085 -0.00242
F10 0.00884 -0.00005 0.00316
F11 0.00101 -0.00017 0.00058
F12 0.00027 -0.00002 0.00085
F13 0.01065 -0.00051 0.00809
F14 -0.00008 0.00058 0.00028
F15 0.00005 0.00024 -0.00079
F16 -0.00016 -0.00020 0.00066
F17 0.00185 0.00493 -0.00177
F18 0.00012 0.00013 0.00085
F19 -0.00002 0.00022 0.00039
F20 0.00018 0.00039 0.00069
F21 0.00003 -0.00005 0.00003
F22 0.00044 0.00042 -0.00006
F23 0.00073 0.00067 0.00079
F24 -0.00030 0.00002 -0.00113
F25 -0.00021 -0.00036 0.00031
F26 0.02067 -0.00009 -0.00246
F27 0.00042 -0.00066 0.00060
F28 0.00157 -0.00371 -0.00170
F29 0.00003 0.00011 0.00246
F30 -0.00001 -0.00020 0.00040
F31 0.00020 -0.00097 0.00045
F32 0.00013 -0.00012 0.00083
F33 0.00018 0.00063 -0.00016
F34 -0.00032 -0.00041 0.00164
F35 -0.00790 -0.00031 0.00072
F36 0.00114 0.00231 0.00178
F37 0.00041 0.00055 -0.00065
F38 -0.00004 0.00030 0.00185
F39 -0.00029 -0.00689 -0.00467
F40 -0.00025 -0.00023 0.00085
F41 0.00026 0.00008 0.00042
F42 -0.00011 -0.00033 -0.00155
F43 -0.00030 0.00020 0.00001
F44 0.00016 0.00003 0.00032
Ti1 0.06147 0.00240 0.04040
Ti2 -0.00001 -0.00812 0.00537
Mn1 -0.00041 -0.00091 -0.00415
Mn2 -0.01261 0.00095 0.01543
Mn3 0.00006 0.00349 0.00307
Fe1 0.00155 -0.00010 -0.00402
Fe2 -0.00149 0.00045 -0.00572
Zr1 -0.00127 -0.00176 -0.00141
Zr2 0.00062 0.00051 -0.00152
Sn1 -0.00152 -0.00164 -0.00268
Sn2 -0.00046 0.00122 -0.00311
Sn3 -0.00066 0.00085 -0.00252

F4 moved by -0.00222 -0.00245 -0.01463; energy -87831.635707
F1 0.00042 -0.00053 -0.00124
F2 -0.00021 0.00012 0.00013
F3 0.01252 0.00166 -0.00130
F4 0.07512 0.00470 0.05603
F5 -0.00018 -0.00013 -0.00176
F6 -0.00501 -0.01303 0.00136
F7 0.00055 0.00016 -0.00177
F8 0.00004 -0.00010 -0.00058
F9 0.00002 -0.00014 0.00185
F10 -0.00891 0.00011 -0.00380
F11 0.00062 0.00021 -0.00066
F12 -0.00045 0.00067 -0.00037
F13 -0.01055 0.00034 -0.00795
F14 0.00034 -0.00098 -0.00024
F15 0.00058 -0.00010 0.00006
F16 0.00030 -0.00051 -0.00059
F17 -0.00146 -0.00534 0.00155
F18 0.00021 0.00016 -0.00133
F19 0.00035 0.00019 -0.00073
F20 -0.00013 -0.00056 -0.00066
F21 -0.00053 0.00002 -0.00014
F22 0.00033 0.00008 -0.00084
F23 -0.00017 -0.00026 -0.00052
F24 -0.00015 -0.00098 0.00030
F25 0.00007 0.00054 -0.00032
F26 -0.02098 0.00001 0.00216
F27 0.00060 -0.00058 -0.00029
F28 -0.00152 0.00290 0.00194
F29 -0.00019 -0.00023 -0.00307
F30 0.00004 -0.00068 -0.00010
F31 -0.00032 0.00126 -0.00080
F32 -0.00035 0.00008 -0.00076
F33 0.00051 0.00037 -0.00045
F34 0.00079 0.00092 -0.00103
F35 0.00758 -0.00023 -0.00100
F36 -0.00130 -0.00314 -0.00203
F37 -0.00077 -0.00045 0.00044
F38 0.00010 0.00008 -0.00188
F39 0.00004 0.00807 0.00437
F40 -0.00025 -0.00025 -0.00144
F41 -0.00036 0.00010 -0.00101
F42 -0.00004 0.00021 0.00129
F43 0.00029 0.00010 -0.00013
F44 0.00052 0.00001 -0.00031
Ti1 -0.05955 -0.00245 -0.04046
Ti2 -0.00001 0.00922 -0.00272
Mn1 -0.00104 0.00106 0.00354
Mn2 0.01372 -0.00014 -0.01439
Mn3 0.00010 -0.00359 -0.00204
Fe1 -0.00242 -0.00025 0.00359
Fe2 0.00180 -0.00079 0.00678
Zr1 0.00119 0.00238 0.00234
Zr2 0.00019 0.00009 0.00124
Sn1 -0.00029 -0.00010 0.00316
Sn2 -0.00233 -0.00025 0.00353
Sn3 0.00053 -0.00009 0.00301

F5 moved by 0.01500 0.00000 0.00001; energy -87831.635780
F1 0.00015 -0.00020 0.00060
F2 -0.00014 -0.00010 -0.00038
F3 -0.00009 -0.00020 0.00062
F4 -0.00029 -0.00006 -0.00009
F5 -0.05647 -0.01448 -0.02056
F6 0.00017 -0.00044 0.00015
F7 -0.00008 0.00032 -0.00015
F8 -0.00152 -0.00101 -0.00152
F9 -0.00084 -0.00065 0.00319
F10 0.00009 0.00009 0.00014
F11 0.01316 -0.00018 -0.01106
F12 0.00162 0.00034 0.00071
F13 -0.00020 -0.00005 0.00014
F14 0.00123 0.00028 0.00015
F15 0.00020 0.00012 -0.00014
F16 0.02193 0.00717 0.01249
F17 0.00013 -0.00005 0.00014
F18 0.00384 0.00008 -0.00210
F19 -0.00175 0.00162 -0.00144
F20 -0.00233 -0.00078 -0.00170
F21 0.00550 -0.00051 -0.00900
F22 0.00020 0.00064 -0.00037
F23 0.00031 0.00011 0.00021
F24 -0.00020 -0.00041 0.00087
F25 -0.00315 -0.00133 0.00006
F26 0.00003 -0.00007 -0.00008
F27 0.01691 0.00707 0.01272
F28 0.00003 -0.00056 0.00022
F29 0.00000 0.00001 -0.00089
F30 0.00106 0.00028 0.00031
F31 0.00035 -0.00030 -0.00030
F32 0.00018 -0.00023 -0.00004
F33 0.00487 -0.00149 0.00404
F34 -0.00087 0.00033 0.00054
F35 -0.00009 -0.00029 0.00045
F36 0.00095 0.00058 0.00091
F37 -0.00021 0.00005 0.00019
F38 0.00003 0.00016 -0.00067
F39 -0.00004 0.00059 0.00000
F40 0.00190 -0.00021 -0.00154
F41 0.00097 0.00019 -0.00038
F42 0.00041 -0.00009 0.00016
F43 0.00122 -0.00038 0.00089
F44 0.00051 -0.00035 -0.00004
Ti1 0.00021 0.00018 -0.00046
Ti2 0.00008 0.00023 -0.00171
Mn1 -0.00071 -0.00056 -0.00028
Mn2 0.00020 0.00035 -0.00036
Mn3 -0.00003 0.00002 -0.00010
Fe1 -0.00059 0.00027 0.00012
Fe2 0.00026 -0.00020 0.00108
Zr1 0.01062 0.00158 0.00815
Zr2 -0.01195 0.00225 0.00000
Sn1 -0.00095 -0.00039 0.00043
Sn2 0.00903 -0.00091 0.00579
Sn3 -0.01586 0.00154 -0.00022

F5 moved by -0.01500 0.00000 -0.00001; energy -87831.635783
F1 0.00023 -0.00024 0.00052
F2 -0.00012 -0.00007 -0.00067
F3 -0.00010 -0.00005 -0.00020
F4 -0.00006 -0.00008 -0.00037
F5 0.05613 0.01426 0.01926
F6 0.00015 -0.00021 -0.00037
F7 0.00056 -0.00017 0.00003
F8 0.00167 0.00060 0.00122
F9 0.00114 0.00137 -0.00379
F10 0.00011 -0.00003 -0.00067
F11 -0.01131 0.00022 0.01062
F12 -0.00180 0.00032 -0.00023
F13 -0.00014 -0.00008 -0.00027
F14 -0.00097 -0.00065 -0.00011
F15 0.00045 0.00003 -0.00059
F16 -0.02115 -0.00753 -0.01199
F17 0.00025 -0.00046 -0.00037
F18 -0.00359 0.00022 0.00163
F19 0.00208 -0.00132 0.00116
F20 0.00239 0.00053 0.00167
F21 -0.00607 0.00049 0.00910
F22 0.00057 -0.00014 -0.00053
F23 0.00025 0.00029 0.00008
F24 -0.00025 -0.00056 -0.00169
F25 0.00300 0.00160 -0.00015
F26 -0.00034 -0.00003 -0.00028
F27 -0.01623 -0.00862 -0.01281
F28 -0.00003 -0.00010 0.00000
F29 -0.00016 -0.00014 0.00029
F30 -0.00103 -0.00119 -0.00001
F31 -0.00047 0.00055 -0.00005
F32 -0.00038 0.00019 0.00011
F33 -0.00420 0.00253 -0.00474
F34 0.00136 0.00018 0.00006
F35 -0.00012 -0.00024 -0.00085
F36 -0.00111 -0.00139 -0.00113
F37 -0.00018 0.00005 -0.00040
F38 0.00002 0.00022 0.00064
F39 -0.00008 0.00050 -0.00026
F40 -0.00241 -0.00028 0.00095
F41 -0.00107 0.00000 -0.00021
F42 -0.00056 -0.00003 -0.00043
F43 -0.00126 0.00068 -0.00099
F44 0.00017 0.00040 0.00005
Ti1 0.00033 -0.00003 0.00117
Ti2 -0.00010 0.00090 0.00438
Mn1 -0.00076 0.00078 -0.00036
Mn2 0.00024 0.00047 0.00178
Mn3 0.00020 -0.00013 0.00113
Fe1 -0.00025 -0.00065 -0.00054
Fe2 0.00002 -0.00010 -0.00010
Zr1 -0.01093 -0.00103 -0.00753
Zr2 0.01273 -0.00160 -0.00034
Sn1 -0.00086 -0.00138 0.00004
Sn2 -0.01173 0.00185 -0.00369
Sn3 0.01579 -0.00078 0.00074

F5 moved by 0.00645 0.01354 -0.00001; energy -87831.635728
F1 0.00011 0.00015 0.00014
F2 -0.00026 -0.00009 -0.00008
F3 -0.00013 0.00027 -0.00058
F4 -0.00002 -0.00007 -0.00018
F5 -0.03725 -0.05236 -0.01663
F6 0.00023 -0.00046 0.00003
F7 0.00182 0.00083 -0.00007
F8 -0.00156 0.00846 0.00589
F9 -0.00093 -0.00065 0.00303
F10 0.00008 0.00038 0.00080
F11 0.00472 -0.00243 -0.00416
F12 0.00064 0.00015 0.00074
F13 -0.00011 -0.00012 -0.00020
F14 0.00065 0.00112 0.00013
F15 0.00025 0.00012 -0.00016
F16 0.01804 0.00222 0.00974
F17 0.00019 -0.00035 0.00013
F18 0.00108 -0.00056 -0.00150
F19 0.00051 0.01358 -0.00899
F20 -0.00143 0.01270 0.00956
F21 0.00139 -0.00185 -0.00354
F22 0.00201 0.00112 -0.00041
F23 0.00035 0.00074 0.00078
F24 -0.00008 -0.00043 0.00082
F25 -0.00112 0.01063 -0.01253
F26 -0.00024 -0.00002 -0.00013
F27 0.01855 0.00318 0.01240
F28 -0.00003 -0.00023 0.00022
F29 0.00006 0.00068 -0.00074
F30 0.00055 0.00241 0.00049
F31 0.00029 0.00041 -0.00030
F32 -0.00175 0.00061 -0.00009
F33 -0.00041 -0.00165 -0.00050
F34 -0.00013 -0.00049 0.00065
F35 -0.00015 -0.00030 0.00005
F36 -0.00008 -0.00029 0.00049
F37 -0.00014 0.00002 0.00014
F38 0.00006 0.00111 -0.00058
F39 -0.00006 0.00055 -0.00005
F40 0.00059 -0.00076 -0.00149
F41 0.00027 0.00049 -0.00041
F42 0.00006 -0.00008 0.00042
F43 0.00041 -0.00102 0.00015
F44 -0.00115 0.00044 -0.00014
Ti1 0.00008 0.00009 0.00059
Ti2 -0.00029 0.00057 -0.00136
Mn1 0.00069 -0.00735 0.00045
Mn2 0.00023 0.00032 -0.00026
Mn3 0.00015 -0.00009 -0.00038
Fe1 0.00007 -0.00530 0.00127
Fe2 -0.00055 -0.00524 -0.00009
Zr1 0.00683 0.01107 0.00862
Zr2 -0.00549 0.00297 -0.00019
Sn1 -0.00141 -0.00678 -0.00048
Sn2 0.00158 0.00746 -0.00140
Sn3 -0.00776 0.00409 -0.00025

F5 moved by -0.00645 -0.01354 0.00001; energy -87831.635731
F1 0.00027 -0.00059 0.00097
F2 0.00001 -0.00008 -0.00098
F3 -0.00006 -0.00053 0.00101
F4 -0.00033 -0.00007 -0.00029
F5 0.03711 0.05231 0.01490
F6 0.00008 -0.00018 -0.00025
F7 -0.00134 -0.00069 -0.00005
F8 0.00177 -0.00904 -0.00636
F9 0.00124 0.00137 -0.00365
F10 0.00012 -0.00032 -0.00132
F11 -0.00316 0.00243 0.00407
F12 -0.00083 0.00052 -0.00025
F13 -0.00022 -0.00002 0.00007
F14 -0.00040 -0.00153 -0.00009
F15 0.00040 0.00003 -0.00058
F16 -0.01745 -0.00288 -0.00941
F17 0.00019 -0.00017 -0.00037
F18 -0.00075 0.00085 0.00103
F19 -0.00014 -0.01286 0.00838
F20 0.00140 -0.01259 -0.00926
F21 -0.00183 0.00184 0.00340
F22 -0.00124 -0.00062 -0.00049
F23 0.00021 -0.00034 -0.00050
F24 -0.00037 -0.00053 -0.00165
F25 0.00103 -0.01065 0.01285
F26 -0.00007 -0.00008 -0.00024
F27 -0.01797 -0.00452 -0.01245
F28 0.00003 -0.00043 0.00000
F29 -0.00022 -0.00080 0.00016
F30 -0.00052 -0.00327 -0.00019
F31 -0.00041 -0.00012 -0.00004
F32 0.00154 -0.00066 0.00016
F33 0.00114 0.00266 -0.00009
F34 0.00061 0.00102 -0.00004
F35 -0.00007 -0.00023 -0.00046
F36 -0.00009 -0.00054 -0.00072
F37 -0.00025 0.00008 -0.00036
F38 0.00000 -0.00074 0.00056
F39 -0.00006 0.00053 -0.00021
F40 -0.00110 0.00028 0.00090
F41 -0.00038 -0.00032 -0.00018
F42 -0.00021 -0.00004 -0.00072
F43 -0.00045 0.00132 -0.00027
F44 0.00182 -0.00040 0.00016
Ti1 0.00047 0.00007 0.00012
Ti2 0.00027 0.00056 0.00405
Mn1 -0.00212 0.00746 -0.00111
Mn2 0.00021 0.00051 0.00167
Mn3 0.00001 -0.00002 0.00142
Fe1 -0.00090 0.00496 -0.00170
Fe2 0.00082 0.00489 0.00106
Zr1 -0.00703 -0.01067 -0.00795
Zr2 0.00629 -0.00236 -0.00009
Sn1 -0.00040 0.00510 0.00095
Sn2 -0.00435 -0.00658 0.00355
Sn3 0.00769 -0.00339 0.00074

F5 moved by 0.00222 0.00245 0.01463; energy -87831.633806
F1 0.00005 -0.00061 0.00116
F2 -0.00051 0.00009 0.00340
F3 -0.00014 -0.00112 0.00525
F4 0.00030 -0.00003 0.00137
F5 -0.03018 -0.01926 -0.31783
F6 0.00031 -0.00188 0.00196
F7 0.00027 0.00066 -0.00121
F8 -0.00221 0.02168 0.00587
F9 -0.00482 -0.00423 0.01980
F10 -0.00012 0.00115 0.00490
F11 -0.02797 0.00018 0.00462
F12 0.00013 0.00056 0.00448
F13 -0.00052 -0.00048 0.00517
F14 0.00089 0.00093 -0.00053
F15 -0.00098 0.00031 0.00166
F16 0.02413 0.00588 0.00244
F17 0.00003 0.00062 0.00215
F18 0.00203 -0.00045 -0.01066
F19 -0.00120 -0.02055 0.00322
F20 -0.00258 0.02466 0.00541
F21 -0.02000 0.00009 0.00730
F22 0.00047 0.00049 -0.00054
F23 0.00054 0.00085 0.00294
F24 0.00039 -0.00033 0.00707
F25 -0.00175 -0.02345 0.00765
F26 -0.00008 -0.00012 0.00113
F27 0.02940 0.00841 0.00867
F28 -0.00001 -0.00095 0.00145
F29 0.00012 0.00009 -0.00882
F30 0.00142 0.00067 0.00006
F31 -0.00018 -0.00118 -0.00138
F32 0.00012 0.00012 -0.00121
F33 0.01456 -0.00443 0.00425
F34 0.00033 0.00014 0.00264
F35 0.00014 -0.00031 0.00373
F36 0.01054 0.01414 0.00908
F37 0.00054 -0.00001 0.00227
F38 0.00029 0.00033 -0.00924
F39 0.00001 0.00104 0.00144
F40 0.00109 -0.00113 -0.01046
F41 0.00034 -0.00312 -0.00134
F42 -0.00014 -0.00038 0.00559
F43 0.00855 -0.00275 0.00042
F44 0.00017 -0.00005 -0.00082
Ti1 -0.00007 0.00154 -0.01181
Ti2 -0.00045 -0.00036 -0.02035
Mn1 -0.00269 0.00713 0.00374
Mn2 0.00018 -0.00031 -0.00900
Mn3 0.00016 0.00010 -0.00940
Fe1 -0.00176 0.00697 0.00398
Fe2 -0.00057 -0.00937 0.00527
Zr1 0.00492 -0.00157 0.04523
Zr2 -0.00399 0.00367 0.01104
Sn1 -0.00271 -0.00843 0.00370
Sn2 0.00947 0.00088 0.19094
Sn3 -0.00625 0.00344 0.01202

F5 moved by -0.00222 -0.00245 -0.01463; energy -87831.633745
F1 0.00033 0.00016 -0.00002
F2 0.00025 -0.00027 -0.00441
F3 -0.00006 0.00086 -0.00482
F4 -0.00064 -0.00010 -0.00182
F5 0.02971 0.01784 0.33100
F6 0.00001 0.00119 -0.00215
F7 0.00022 -0.00050 0.00107
F8 0.00244 -0.02241 -0.00622
F9 0.00495 0.00479 -0.01993
F10 0.00031 -0.00107 -0.00542
F11 0.02980 -0.00012 -0.00459
F12 -0.00032 0.00010 -0.00396
F13 0.00018 0.00034 -0.00523
F14 -0.00063 -0.00132 0.00053
F15 0.00158 -0.00017 -0.00237
F16 -0.02362 -0.00645 -0.00256
F17 0.00035 -0.00112 -0.00235
F18 -0.00162 0.00074 0.01012
F19 0.00157 0.02092 -0.00342
F20 0.00252 -0.02427 -0.00540
F21 0.01900 -0.00014 -0.00734
F22 0.00028 0.00001 -0.00035
F23 0.00002 -0.00045 -0.00263
F24 -0.00084 -0.00064 -0.00778
F25 0.00154 0.02320 -0.00772
F26 -0.00023 0.00001 -0.00148
F27 -0.02885 -0.00992 -0.00837
F28 0.00001 0.00027 -0.00121
F29 -0.00027 -0.00021 0.00817
F30 -0.00138 -0.00158 0.00024
F31 0.00008 0.00145 0.00100
F32 -0.00034 -0.00016 0.00125
F33 -0.01408 0.00555 -0.00486
F34 0.00012 0.00042 -0.00178
F35 -0.00035 -0.00022 -0.00409
F36 -0.01033 -0.01443 -0.00904
F37 -0.00090 0.00010 -0.00245
F38 -0.00023 0.00006 0.00916
F39 -0.00013 0.00006 -0.00169
F40 -0.00161 0.00063 0.00980
F41 -0.00046 0.00329 0.00076
F42 0.00000 0.00026 -0.00586
F43 -0.00834 0.00298 -0.00058
F44 0.00052 0.00009 0.00085
Ti1 0.00060 -0.00136 0.01240
Ti2 0.00043 0.00149 0.02266
Mn1 0.00121 -0.00683 -0.00439
Mn2 0.00027 0.00111 0.01032
Mn3 0.00000 -0.00020 0.01034
Fe1 0.00091 -0.00731 -0.00429
Fe2 0.00084 0.00894 -0.00417
Zr1 -0.00379 0.00259 -0.03713
Zr2 0.00472 -0.00306 -0.01100
Sn1 0.00091 0.00666 -0.00330
Sn2 -0.01278 0.00082 -0.21214
Sn3 0.00613 -0.00267 -0.01159

F6 moved by 0.01500 0.00000 0.00001; energy -87831.635877
F1 0.00085 -0.00029 -0.00250
F2 0.00058 -0.00002 -0.00061
F3 -0.00293 -0.00166 -0.00239
F4 0.00605 0.01234 0.00198
F5 -0.00006 -0.00002 0.00004
F6 -0.04371 0.00018 -0.00233
F7 -0.00005 0.00010 -0.00002
F8 0.00004 0.00049 0.00009
F9 -0.00360 -0.00144 0.00258
F10 0.00062 0.00003 -0.00034
F11 0.00081 0.00002 -0.00004
F12 -0.00011 0.00013 0.00019
F13 -0.00401 0.00072 -0.00007
F14 0.00012 -0.00045 -0.00006
F15 0.00721 -0.01160 0.00004
F16 -0.00003 -0.00032 0.00002
F17 0.00172 -0.00033 -0.00012
F18 0.00019 0.00009 -0.00017
F19 0.00017 0.00055 -0.00023
F20 0.00004 -0.00008 -0.00001
F21 -0.00016 -0.00006 0.00001
F22 -0.00073 0.00026 -0.00037
F23 0.00281 0.00031 0.00516
F24 -0.00349 0.00027 -0.00020
F25 -0.00020 0.00034 0.00002
F26 0.00569 -0.01041 -0.00098
F27 0.00040 -0.00064 0.00017
F28 0.00178 -0.00034 0.00012
F29 -0.00014 -0.00016 -0.00115
F30 0.00006 -0.00077 0.00005
F31 0.00009 0.00006 -0.00011
F32 0.00014 -0.00005 -0.00006
F33 0.00045 0.00049 -0.00030
F34 0.00016 0.00033 0.00030
F35 0.00060 -0.00026 -0.00029
F36 -0.00036 -0.00040 -0.00026
F37 0.00666 0.01240 -0.00134
F38 -0.00001 0.00020 0.00006
F39 0.00168 -0.00048 -0.00020
F40 -0.00023 -0.00031 -0.00033
F41 -0.00016 -0.00065 0.00000
F42 0.00040 -0.00015 -0.00012
F43 -0.00001 0.00038 -0.00031
F44 0.00147 0.00001 0.00018
Ti1 0.01757 -0.00148 0.00022
Ti2 0.01755 0.00152 0.00100
Mn1 -0.00034 0.00043 0.00212
Mn2 -0.00687 0.00029 0.00108
Mn3 -0.00710 0.00025 0.00026
Fe1 0.00006 -0.00026 0.00049
Fe2 -0.00030 -0.00024 0.00070
Zr1 0.00077 0.00016 -0.00001
Zr2 -0.00008 0.00052 -0.00017
Sn1 -0.00060 -0.00102 -0.00231
Sn2 -0.00132 -0.00014 0.00012
Sn3 -0.00013 0.00109 0.00029

F6 moved by -0.01500 0.00000 -0.00001; energy -87831.635872
F1 -0.00049 -0.00015 0.00367
F2 -0.00084 -0.00014 -0.00045
F3 0.00270 0.00146 0.00291
F4 -0.00654 -0.01282 -0.00252
F5 -0.00007 -0.00017 -0.00024
F6 0.04405 -0.00104 0.00202
F7 0.00054 0.00004 -0.00009
F8 0.00011 -0.00095 -0.00041
F9 0.00393 0.00206 -0.00304
F10 -0.00043 0.00002 -0.00019
F11 0.00082 0.00002 -0.00005
F12 -0.00007 0.00052 0.00030
F13 0.00369 -0.00075 -0.00013
F14 0.00013 0.00006 0.00009
F15 -0.00674 0.01210 -0.00078
F16 0.00016 -0.00038 0.00006
F17 -0.00133 -0.00038 -0.00008
F18 0.00013 0.00020 -0.00030
F19 0.00017 -0.00015 -0.00011
F20 0.00001 -0.00010 0.00005
F21 -0.00033 0.00003 -0.00012
F22 0.00150 0.00024 -0.00053
F23 -0.00218 0.00009 -0.00475
F24 0.00302 -0.00132 -0.00069
F25 0.00005 -0.00017 -0.00003
F26 -0.00585 0.01000 0.00059
F27 0.00062 -0.00060 0.00014
F28 -0.00178 -0.00033 0.00010
F29 -0.00002 0.00004 0.00058
F30 -0.00003 -0.00011 0.00025
F31 -0.00021 0.00022 -0.00024
F32 -0.00035 0.00001 0.00013
F33 0.00025 0.00051 -0.00030
F34 0.00032 0.00019 0.00030
F35 -0.00081 -0.00028 -0.00011
F36 0.00022 -0.00038 0.00004
F37 -0.00686 -0.01194 0.00108
F38 0.00006 0.00018 -0.00008
F39 -0.00180 0.00178 -0.00004
F40 -0.00027 -0.00017 -0.00026
F41 0.00005 0.00082 -0.00059
F42 -0.00055 0.00003 -0.00018
F43 -0.00002 -0.00008 0.00019
F44 -0.00078 0.00004 -0.00016
Ti1 -0.01710 0.00279 0.00049
Ti2 -0.01762 -0.00138 0.00162
Mn1 -0.00113 -0.00028 -0.00278
Mn2 0.00732 0.00060 0.00033
Mn3 0.00727 -0.00044 0.00079
Fe1 -0.00089 -0.00009 -0.00094
Fe2 0.00058 -0.00008 0.00027
Zr1 -0.00084 0.00043 0.00092
Zr2 0.00090 0.00007 -0.00010
Sn1 -0.00119 -0.00070 0.00276
Sn2 -0.00147 0.00110 0.00027
Sn3 0.00001 -0.00033 0.00019

F6 moved by 0.00645 0.01354 -0.00001; energy -87831.634629
F1 0.00058 -0.00146 -0.00098
F2 0.00007 0.00095 -0.00093
F3 -0.00327 0.00495 0.02514
F4 0.03331 0.01629 0.00580
F5 -0.00016 -0.00015 -0.00143
F6 -0.01835 -0.22357 0.00029
F7 0.00204 0.00027 0.00088
F8 0.00045 -0.00036 0.00036
F9 -0.00145 0.01171 -0.03039
F10 0.00016 0.00094 0.00006
F11 0.00090 0.00056 -0.00060
F12 -0.00191 0.00206 0.00051
F13 -0.00096 0.01685 -0.02307
F14 0.00015 0.00320 0.00116
F15 -0.02819 0.00592 -0.00186
F16 0.00151 0.00019 -0.00065
F17 -0.00080 0.04674 -0.00764
F18 0.00001 0.00054 -0.00048
F19 0.00064 0.00003 -0.00072
F20 -0.00031 0.00224 -0.00040
F21 -0.00263 0.00009 -0.00152
F22 -0.00027 -0.00084 0.00015
F23 0.00143 -0.00218 0.00223
F24 0.00034 0.01407 0.02178
F25 -0.00009 -0.00435 -0.00013
F26 -0.02771 0.00451 0.00204
F27 0.00023 0.00003 0.00090
F28 0.00103 -0.01356 -0.00059
F29 -0.00015 -0.00015 -0.00034
F30 -0.00027 -0.00131 0.00046
F31 0.00001 -0.00103 -0.00016
F32 -0.00169 -0.00021 0.00086
F33 0.00036 0.00103 -0.00041
F34 0.00272 0.00303 0.00027
F35 0.00028 0.00079 0.00021
F36 0.00172 0.00163 -0.00157
F37 0.03476 0.01667 -0.00419
F38 0.00006 0.00006 0.00155
F39 0.00059 0.04913 0.00380
F40 -0.00031 -0.00031 -0.00042
F41 -0.00081 -0.00012 -0.00077
F42 -0.00019 0.00137 -0.00040
F43 0.00153 -0.00034 -0.00103
F44 0.00058 -0.00012 0.00017
Ti1 0.00762 0.03665 -0.00747
Ti2 0.00957 0.02835 0.01321
Mn1 -0.00003 0.00332 0.00045
Mn2 -0.00314 -0.00808 -0.00007
Mn3 -0.00251 -0.01018 0.00398
Fe1 -0.00079 0.00112 -0.01166
Fe2 -0.00024 -0.00084 -0.00064
Zr1 -0.00319 -0.00208 0.01436
Zr2 0.00006 -0.00159 0.00075
Sn1 -0.00105 0.00312 -0.00201
Sn2 -0.00472 -0.00351 0.00083
Sn3 0.00250 -0.00212 0.00023

F6 moved by -0.00645 -0.01354 0.00001; energy -87831.634630
F1 -0.00018 0.00102 0.00198
F2 -0.00032 -0.00115 -0.00006
F3 0.00315 -0.00504 -0.02486
F4 -0.03442 -0.01683 -0.00650
F5 0.00003 -0.00004 0.00123
F6 0.01828 0.22418 -0.00036
F7 -0.00155 -0.00011 -0.00100
F8 -0.00030 -0.00017 -0.00068
F9 0.00163 -0.01112 0.02946
F10 0.00003 -0.00085 -0.00066
F11 0.00074 -0.00052 0.00053
F12 0.00173 -0.00140 0.00002
F13 0.00071 -0.01721 0.02371
F14 0.00010 -0.00357 -0.00113
F15 0.02856 -0.00602 0.00111
F16 -0.00137 -0.00090 0.00072
F17 0.00120 -0.04640 0.00726
F18 0.00031 -0.00025 0.00002
F19 -0.00031 0.00041 0.00040
F20 0.00036 -0.00240 0.00042
F21 0.00213 -0.00013 0.00141
F22 0.00104 0.00134 -0.00106
F23 -0.00095 0.00255 -0.00209
F24 -0.00085 -0.01485 -0.02186
F25 -0.00005 0.00451 0.00014
F26 0.02760 -0.00434 -0.00243
F27 0.00079 -0.00127 -0.00056
F28 -0.00101 0.01287 0.00081
F29 -0.00002 0.00002 -0.00029
F30 0.00030 0.00038 -0.00016
F31 -0.00012 0.00130 -0.00019
F32 0.00147 0.00017 -0.00079
F33 0.00032 -0.00002 -0.00018
F34 -0.00224 -0.00250 0.00040
F35 -0.00050 -0.00128 -0.00055
F36 -0.00188 -0.00245 0.00131
F37 -0.03428 -0.01615 0.00380
F38 0.00000 0.00032 -0.00157
F39 -0.00078 -0.04883 -0.00413
F40 -0.00020 -0.00018 -0.00016
F41 0.00071 0.00037 0.00017
F42 0.00005 -0.00151 0.00003
F43 -0.00157 0.00062 0.00092
F44 0.00009 0.00017 -0.00016
Ti1 -0.00633 -0.04652 0.00773
Ti2 -0.00988 -0.01855 -0.01038
Mn1 -0.00141 -0.00314 -0.00097
Mn2 0.00370 0.00860 0.00146
Mn3 0.00252 0.01036 -0.00297
Fe1 -0.00004 -0.00152 0.01116
Fe2 0.00051 0.00049 0.00167
Zr1 0.00312 0.00276 -0.01344
Zr2 0.00076 0.00221 -0.00099
Sn1 -0.00075 -0.00482 0.00259
Sn2 0.00191 0.00447 -0.00057
Sn3 -0.00260 0.00288 0.00019

F6 moved by 0.00222 0.00245 0.01463; energy -87831.635671
F1 -0.00092 -0.00042 0.00337
F2 0.00005 0.00024 -0.00146
F3 -0.00241 0.01260 0.01843
F4 0.00895 0.00687 -0.00134
F5 0.00017 -0.00006 0.00167
F6 -0.00838 -0.03956 -0.06482
F7 0.00159 0.00020 0.00071
F8 0.00020 0.00036 0.00048
F9 0.00054 -0.01488 0.01048
F10 0.00009 0.00020 -0.00109
F11 0.00088 0.00003 0.00028
F12 -0.00048 0.00074 0.00055
F13 -0.00057 -0.01317 -0.00172
F14 0.00012 0.00175 0.00088
F15 -0.00529 0.00045 -0.00323
F16 -0.00016 -0.00041 0.00056
F17 0.00007 0.01124 -0.00156
F18 0.00009 0.00021 0.00096
F19 0.00018 -0.00033 0.00009
F20 0.00006 -0.00032 0.00038
F21 0.00032 -0.00003 0.00039
F22 0.00019 0.00003 0.00018
F23 0.00399 -0.00022 0.00499
F24 0.00033 0.01721 0.00688
F25 -0.00010 -0.00092 0.00089
F26 -0.00560 0.00097 -0.00205
F27 0.00040 -0.00033 0.00083
F28 0.00032 -0.00312 -0.00059
F29 -0.00004 0.00008 0.00203
F30 -0.00014 -0.00016 0.00051
F31 0.00005 0.00005 0.00012
F32 -0.00135 -0.00003 0.00078
F33 0.00030 0.00058 -0.00008
F34 0.00075 0.00087 0.00054
F35 0.00001 -0.00013 -0.00094
F36 -0.00045 -0.00068 -0.00046
F37 0.00585 0.00186 -0.00357
F38 0.00004 0.00030 0.00248
F39 0.00015 0.00914 0.00105
F40 -0.00032 -0.00010 0.00082
F41 -0.00013 -0.00064 0.00026
F42 -0.00004 0.00030 -0.00128
F43 -0.00058 -0.00010 0.00014
F44 0.00043 -0.00004 0.00054
Ti1 0.00245 0.01188 0.01877
Ti2 0.00280 0.00059 0.02407
Mn1 -0.00022 0.00029 -0.00417
Mn2 -0.00126 -0.00169 0.00332
Mn3 -0.00049 -0.00181 0.00397
Fe1 -0.00060 -0.00079 -0.00877
Fe2 0.00002 -0.00015 -0.00124
Zr1 0.00106 0.00219 -0.00313
Zr2 0.00037 -0.00054 -0.00180
Sn1 -0.00171 -0.00016 -0.00485
Sn2 -0.00190 -0.00034 -0.00213
Sn3 0.00034 -0.00018 -0.00226

F6 moved by -0.00222 -0.00245 -0.01463; energy -87831.635675
F1 0.00126 -0.00003 -0.00221
F2 -0.00030 -0.00041 0.00039
F3 0.00233 -0.01335 -0.01858
F4 -0.00936 -0.00708 0.00094
F5 -0.00030 -0.00012 -0.00188
F6 0.00861 0.03877 0.06463
F7 -0.00113 -0.00005 -0.00083
F8 -0.00005 -0.00082 -0.00081
F9 -0.00027 0.01599 -0.01134
F10 0.00010 -0.00014 0.00058
F11 0.00075 0.00001 -0.00037
F12 0.00030 -0.00008 -0.00006
F13 0.00021 0.01285 0.00160
F14 0.00013 -0.00218 -0.00086
F15 0.00598 -0.00037 0.00248
F16 0.00030 -0.00030 -0.00049
F17 0.00031 -0.01183 0.00136
F18 0.00023 0.00008 -0.00143
F19 0.00016 0.00073 -0.00042
F20 -0.00001 0.00015 -0.00035
F21 -0.00082 -0.00001 -0.00050
F22 0.00058 0.00047 -0.00108
F23 -0.00329 0.00061 -0.00459
F24 -0.00078 -0.01757 -0.00745
F25 -0.00004 0.00112 -0.00090
F26 0.00525 -0.00102 0.00170
F27 0.00061 -0.00091 -0.00051
F28 -0.00032 0.00246 0.00081
F29 -0.00012 -0.00020 -0.00262
F30 0.00018 -0.00072 -0.00021
F31 -0.00017 0.00023 -0.00046
F32 0.00116 -0.00001 -0.00071
F33 0.00039 0.00042 -0.00053
F34 -0.00026 -0.00035 0.00006
F35 -0.00023 -0.00040 0.00053
F36 0.00033 -0.00009 0.00026
F37 -0.00628 -0.00183 0.00334
F38 0.00001 0.00008 -0.00251
F39 -0.00028 -0.00794 -0.00133
F40 -0.00018 -0.00038 -0.00141
F41 0.00002 0.00081 -0.00085
F42 -0.00011 -0.00042 0.00101
F43 0.00056 0.00040 -0.00025
F44 0.00026 0.00008 -0.00052
Ti1 -0.00189 -0.01116 -0.01776
Ti2 -0.00284 -0.00007 -0.02141
Mn1 -0.00123 -0.00014 0.00353
Mn2 0.00173 0.00253 -0.00191
Mn3 0.00066 0.00166 -0.00293
Fe1 -0.00023 0.00044 0.00843
Fe2 0.00026 -0.00018 0.00220
Zr1 -0.00116 -0.00162 0.00404
Zr2 0.00045 0.00115 0.00150
Sn1 -0.00010 -0.00156 0.00531
Sn2 -0.00091 0.00130 0.00252
Sn3 -0.00045 0.00094 0.00275

F7 moved by 0.01500 0.00000 0.00001; energy -87831.634258
F1 0.00011 0.00022 0.00344
F2 0.00000 -0.00028 -0.00046
F3 0.00804 0.00112 0.02560
F4 -0.00409 -0.00015 0.00003
F5 -0.00038 0.00181 -0.00034
F6 -0.00014 0.00182 0.00097
F7 -0.25985 0.00081 -0.00676
F8 0.00007 0.00207 -0.00109
F9 0.00037 0.00180 0.00014
F10 0.00947 0.00092 -0.02097
F11 0.00097 0.00001 0.00006
F12 0.00003 -0.00004 0.00025
F13 -0.00036 0.00020 0.00251
F14 0.01274 -0.02904 0.00107
F15 0.00010 0.00005 -0.00027
F16 -0.00198 -0.00090 -0.00004
F17 0.00014 0.00130 -0.00062
F18 0.00022 -0.00127 -0.00120
F19 0.00009 0.00173 0.00033
F20 0.00955 0.02250 0.00154
F21 0.00046 0.00003 -0.00032
F22 -0.00335 0.00031 -0.00051
F23 0.00044 0.00020 -0.00008
F24 -0.00032 -0.00033 -0.00015
F25 0.00752 0.02801 -0.00104
F26 0.00369 -0.00038 0.00056
F27 -0.00011 -0.00066 0.00014
F28 0.00015 -0.00165 -0.00054
F29 0.00669 -0.00080 0.02349
F30 0.00015 -0.00169 0.00054
F31 0.00847 -0.03276 -0.00101
F32 0.03953 -0.00021 -0.00147
F33 0.00085 0.00076 -0.00056
F34 0.00006 0.00050 0.00030
F35 -0.00017 -0.00021 -0.00200
F36 -0.00079 0.00404 -0.00046
F37 -0.00006 0.00018 -0.00013
F38 0.00756 -0.00018 -0.02441
F39 -0.00014 -0.00088 0.00058
F40 0.00000 -0.00175 0.00048
F41 -0.00016 -0.00202 -0.00105
F42 0.00006 -0.00192 0.00019
F43 0.00218 0.00058 0.00036
F44 0.00480 0.00006 -0.00018
Ti1 0.00200 0.00124 -0.01344
Ti2 0.00022 -0.00251 0.00069
Mn1 -0.00116 -0.00197 -0.01127
Mn2 0.00094 0.00068 0.01067
Mn3 -0.00006 0.00216 0.00028
Fe1 0.08084 0.01099 0.00357
Fe2 0.06792 -0.00693 0.00174
Zr1 0.00029 -0.02265 -0.00007
Zr2 -0.00099 0.02477 0.00073
Sn1 -0.00156 -0.00084 0.00955
Sn2 -0.00095 -0.00244 0.00022
Sn3 -0.00009 0.00355 0.00030

F7 moved by -0.01500 0.00000 -0.00001; energy -87831.634251
F1 0.00027 -0.00067 -0.00238
F2 -0.00025 0.00011 -0.00060
F3 -0.00822 -0.00134 -0.02467
F4 0.00370 0.00001 -0.00055
F5 0.00026 -0.00200 0.00014
F6 0.00045 -0.00244 -0.00119
F7 0.26022 -0.00431 0.00726
F8 0.00007 -0.00252 0.00077
F9 -0.00006 -0.00107 -0.00075
F10 -0.00935 -0.00088 0.02089
F11 0.00066 0.00004 -0.00014
F12 -0.00021 0.00070 0.00025
F13 0.00002 -0.00033 -0.00262
F14 -0.01230 0.02803 -0.00098
F15 0.00055 0.00009 -0.00047
F16 0.00207 0.00034 0.00009
F17 0.00024 -0.00183 0.00038
F18 0.00009 0.00156 0.00072
F19 0.00025 -0.00134 -0.00065
F20 -0.00964 -0.02321 -0.00159
F21 -0.00095 -0.00009 0.00021
F22 0.00413 0.00019 -0.00038
F23 0.00011 0.00020 0.00037
F24 -0.00014 -0.00064 -0.00067
F25 -0.00776 -0.02742 0.00099
F26 -0.00401 0.00028 -0.00091
F27 0.00113 -0.00059 0.00018
F28 -0.00014 0.00100 0.00076
F29 -0.00679 0.00069 -0.02438
F30 -0.00011 0.00083 -0.00023
F31 -0.00844 0.03348 0.00071
F32 -0.03972 0.00018 0.00151
F33 -0.00016 0.00024 -0.00004
F34 0.00041 0.00002 0.00031
F35 -0.00004 -0.00032 0.00163
F36 0.00080 -0.00462 0.00028
F37 -0.00033 -0.00008 -0.00009
F38 -0.00754 0.00055 0.02404
F39 0.00001 0.00195 -0.00084
F40 -0.00051 0.00127 -0.00107
F41 0.00004 0.00219 0.00047
F42 -0.00022 0.00180 -0.00047
F43 -0.00221 -0.00024 -0.00048
F44 -0.00413 -0.00002 0.00020
Ti1 -0.00133 -0.00106 0.01409
Ti2 -0.00025 0.00363 0.00201
Mn1 -0.00034 0.00215 0.01063
Mn2 -0.00058 0.00014 -0.00932
Mn3 0.00023 -0.00227 0.00077
Fe1 -0.06860 -0.00937 -0.00393
Fe2 -0.08068 0.00825 -0.00148
Zr1 -0.00061 0.02311 0.00087
Zr2 0.00196 -0.02415 -0.00094
Sn1 -0.00019 -0.00089 -0.00913
Sn2 -0.00184 0.00342 0.00015
Sn3 -0.00002 -0.00280 0.00016

F7 moved by 0.00645 0.01354 -0.00001; energy -87831.635524
F1 0.00016 -0.00005 0.00171
F2 -0.00009 -0.00015 -0.00051
F3 0.00460 -0.00138 0.01345
F4 -0.00202 -0.00038 -0.00012
F5 0.00001 0.00138 0.00017
F6 0.00006 0.00077 0.00044
F7 -0.11058 -0.04803 -0.00073
F8 0.00010 0.00073 -0.00062
F9 0.00079 0.00199 -0.00039
F10 0.00449 -0.00110 -0.00937
F11 0.00080 0.00014 0.00007
F12 -0.00005 0.00021 0.00024
F13 -0.00025 0.00002 0.00124
F14 -0.00225 -0.00688 0.00001
F15 0.00036 0.00015 -0.00032
F16 -0.00191 0.00412 0.00019
F17 0.00026 0.00053 -0.00052
F18 0.00009 0.00005 -0.00030
F19 0.00023 0.00068 0.00022
F20 0.00974 0.01307 0.00117
F21 0.00041 0.00144 -0.00007
F22 -0.00118 0.00018 -0.00048
F23 0.00035 0.00018 0.00007
F24 -0.00025 -0.00038 -0.00037
F25 0.01181 0.02356 -0.00097
F26 0.00165 -0.00028 0.00026
F27 0.00026 -0.00039 -0.00004
F28 -0.00002 -0.00084 0.00001
F29 0.00188 -0.00207 0.00793
F30 0.00007 -0.00108 0.00030
F31 -0.00848 0.00218 0.00004
F32 0.01785 0.00000 -0.00080
F33 0.00056 0.00072 -0.00037
F34 0.00017 0.00038 0.00029
F35 -0.00014 -0.00027 -0.00099
F36 0.00293 0.00883 -0.00157
F37 -0.00013 0.00026 -0.00027
F38 0.00314 -0.00194 -0.01090
F39 -0.00017 -0.00033 0.00007
F40 -0.00046 -0.00014 -0.00038
F41 -0.00019 -0.00096 -0.00052
F42 -0.00019 -0.00016 -0.00001
F43 0.00041 0.00214 0.00005
F44 0.00219 -0.00001 -0.00010
Ti1 0.00126 0.00142 -0.00648
Ti2 -0.00033 -0.00152 0.00139
Mn1 -0.00108 -0.00015 -0.00465
Mn2 0.00050 0.00113 0.00517
Mn3 0.00025 0.00044 0.00047
Fe1 0.04999 0.01620 0.00169
Fe2 0.01560 0.00849 0.00093
Zr1 -0.00424 -0.02163 -0.00155
Zr2 0.00344 -0.00055 0.00119
Sn1 -0.00110 -0.00032 0.00427
Sn2 -0.00152 -0.00139 0.00008
Sn3 0.00022 0.00089 0.00020

F7 moved by -0.00645 -0.01354 0.00001; energy -87831.635525
F1 0.00022 -0.00039 -0.00059
F2 -0.00017 -0.00003 -0.00054
F3 -0.00478 0.00108 -0.01291
F4 0.00166 0.00024 -0.00035
F5 -0.00015 -0.00157 -0.00041
F6 0.00025 -0.00142 -0.00066
F7 0.10831 0.04819 0.00051
F8 0.00006 -0.00121 0.00030
F9 -0.00050 -0.00128 -0.00017
F10 -0.00427 0.00120 0.00886
F11 0.00083 -0.00009 -0.00016
F12 -0.00013 0.00044 0.00025
F13 -0.00009 -0.00016 -0.00136
F14 0.00243 0.00654 0.00002
F15 0.00028 -0.00001 -0.00041
F16 0.00209 -0.00493 -0.00016
F17 0.00012 -0.00104 0.00029
F18 0.00023 0.00024 -0.00017
F19 0.00011 -0.00026 -0.00055
F20 -0.01002 -0.01345 -0.00120
F21 -0.00095 -0.00148 -0.00004
F22 0.00194 0.00032 -0.00041
F23 0.00021 0.00022 0.00022
F24 -0.00020 -0.00059 -0.00044
F25 -0.01155 -0.02281 0.00091
F26 -0.00196 0.00017 -0.00062
F27 0.00075 -0.00086 0.00035
F28 0.00003 0.00018 0.00021
F29 -0.00197 0.00198 -0.00842
F30 -0.00003 0.00019 0.00000
F31 0.00829 -0.00199 -0.00038
F32 -0.01798 -0.00004 0.00088
F33 0.00013 0.00028 -0.00023
F34 0.00030 0.00013 0.00032
F35 -0.00007 -0.00026 0.00059
F36 -0.00309 -0.00981 0.00150
F37 -0.00026 -0.00016 0.00006
F38 -0.00312 0.00227 0.01087
F39 0.00004 0.00142 -0.00033
F40 -0.00004 -0.00035 -0.00020
F41 0.00008 0.00115 -0.00007
F42 0.00004 0.00003 -0.00029
F43 -0.00037 -0.00184 -0.00016
F44 -0.00150 0.00006 0.00012
Ti1 -0.00069 -0.00125 0.00717
Ti2 0.00031 0.00265 0.00124
Mn1 -0.00038 0.00029 0.00397
Mn2 -0.00007 -0.00032 -0.00374
Mn3 -0.00009 -0.00055 0.00057
Fe1 -0.04756 -0.01688 -0.00210
Fe2 -0.01587 -0.00847 -0.00001
Zr1 0.00413 0.02218 0.00245
Zr2 -0.00266 0.00118 -0.00148
Sn1 -0.00070 -0.00140 -0.00382
Sn2 -0.00128 0.00235 0.00033
Sn3 -0.00033 -0.00012 0.00029

F7 moved by 0.00222 0.00245 0.01463; energy -87831.635876
F1 0.00011 0.00005 0.00265
F2 -0.00014 -0.00023 0.00032
F3 0.00938 0.00084 0.01067
F4 -0.00040 -0.00017 0.00146
F5 -0.00016 0.00033 -0.00119
F6 0.00015 0.00103 0.00066
F7 -0.04466 -0.00580 -0.03700
F8 0.00009 -0.00119 0.00028
F9 0.00022 0.00082 -0.00053
F10 -0.00464 -0.00023 0.00012
F11 0.00086 0.00008 0.00016
F12 -0.00009 0.00019 0.00098
F13 -0.00022 0.00007 0.00251
F14 0.00185 -0.00524 -0.00247
F15 0.00042 0.00010 -0.00013
F16 -0.00060 0.00249 -0.00118
F17 0.00016 -0.00081 0.00014
F18 0.00013 0.00025 -0.00112
F19 0.00032 0.00126 0.00032
F20 0.00422 0.00617 -0.00177
F21 -0.00021 0.00030 -0.00054
F22 -0.00018 0.00021 0.00022
F23 0.00032 0.00025 0.00109
F24 -0.00017 -0.00050 0.00096
F25 0.00185 0.00518 -0.00310
F26 0.00118 -0.00021 0.00079
F27 0.00042 -0.00101 0.00040
F28 -0.00014 0.00048 0.00048
F29 0.00929 -0.00155 0.01352
F30 0.00013 -0.00143 0.00048
F31 -0.00215 -0.00016 -0.00390
F32 0.00714 0.00001 -0.00063
F33 0.00042 0.00059 -0.00002
F34 0.00018 0.00024 0.00115
F35 -0.00002 -0.00010 0.00075
F36 -0.00192 -0.00396 -0.00129
F37 -0.00035 0.00006 0.00009
F38 -0.00767 -0.00041 0.00635
F39 0.00006 -0.00067 0.00038
F40 -0.00028 -0.00065 -0.00108
F41 -0.00016 0.00091 0.00013
F42 -0.00008 -0.00031 -0.00063
F43 0.00036 0.00063 -0.00071
F44 0.00062 0.00012 0.00063
Ti1 -0.00110 0.00074 -0.00918
Ti2 0.00003 -0.00010 -0.00101
Mn1 -0.00127 -0.00093 -0.00823
Mn2 0.00114 0.00038 -0.00231
Mn3 0.00008 0.00029 -0.00082
Fe1 0.01181 0.00346 0.01330
Fe2 0.01350 0.00064 0.01353
Zr1 0.00030 -0.00460 0.00592
Zr2 0.00153 0.00187 0.00416
Sn1 -0.00024 -0.00081 -0.00449
Sn2 -0.00153 0.00004 -0.00108
Sn3 0.00012 0.00090 -0.00032

F7 moved by -0.00222 -0.00245 -0.01463; energy -87831.635875
F1 0.00027 -0.00049 -0.00156
F2 -0.00012 0.00006 -0.00138
F3 -0.00928 -0.00106 -0.01009
F4 0.00005 0.00003 -0.00189
F5 0.00003 -0.00053 0.00100
F6 0.00016 -0.00166 -0.00088
F7 0.04509 0.00617 0.03710
F8 0.00006 0.00073 -0.00060
F9 0.00009 -0.00010 -0.00009
F10 0.00477 0.00028 -0.00070
F11 0.00077 -0.00004 -0.00024
F12 -0.00009 0.00047 -0.00048
F13 -0.00011 -0.00020 -0.00263
F14 -0.00165 0.00493 0.00247
F15 0.00023 0.00005 -0.00061
F16 0.00075 -0.00323 0.00126
F17 0.00022 0.00029 -0.00038
F18 0.00019 0.00004 0.00067
F19 0.00002 -0.00087 -0.00065
F20 -0.00420 -0.00633 0.00184
F21 -0.00030 -0.00034 0.00043
F22 0.00096 0.00029 -0.00112
F23 0.00023 0.00015 -0.00081
F24 -0.00029 -0.00047 -0.00178
F25 -0.00203 -0.00510 0.00306
F26 -0.00147 0.00010 -0.00115
F27 0.00060 -0.00023 -0.00008
F28 0.00014 -0.00114 -0.00027
F29 -0.00977 0.00151 -0.01441
F30 -0.00009 0.00056 -0.00018
F31 0.00210 0.00028 0.00352
F32 -0.00734 -0.00006 0.00072
F33 0.00027 0.00041 -0.00058
F34 0.00030 0.00028 -0.00054
F35 -0.00020 -0.00043 -0.00117
F36 0.00178 0.00317 0.00105
F37 -0.00004 0.00003 -0.00030
F38 0.00793 0.00081 -0.00646
F39 -0.00018 0.00174 -0.00064
F40 -0.00022 0.00017 0.00052
F41 0.00005 -0.00073 -0.00072
F42 -0.00007 0.00019 0.00031
F43 -0.00038 -0.00034 0.00059
F44 0.00004 -0.00008 -0.00062
Ti1 0.00162 -0.00056 0.00983
Ti2 -0.00005 0.00122 0.00370
Mn1 -0.00019 0.00109 0.00765
Mn2 -0.00067 0.00044 0.00375
Mn3 0.00009 -0.00040 0.00188
Fe1 -0.01327 -0.00394 -0.01396
Fe2 -0.01260 -0.00102 -0.01225
Zr1 -0.00039 0.00520 -0.00497
Zr2 -0.00072 -0.00125 -0.00446
Sn1 -0.00156 -0.00092 0.00495
Sn2 -0.00126 0.00094 0.00145
Sn3 -0.00024 -0.00014 0.00078

F8 moved by 0.01500 0.00000 0.00001; energy -87831.635703
F1 0.00078 -0.00024 0.00049
F2 0.00079 0.00009 -0.00484
F3 -0.00013 -0.00011 0.00029
F4 -0.00018 -0.00013 -0.00019
F5 -0.00166 -0.00119 -0.00208
F6 0.00013 0.00011 -0.00005
F7 0.00024 0.00009 -0.00005
F8 -0.06684 -0.01438 0.00021
F9 0.00017 0.00044 0.00004
F10 0.00013 -0.00002 -0.00013
F11 0.01119 0.01623 0.00039
F12 0.00107 0.00015 0.00073
F13 -0.00029 -0.00010 -0.00004
F14 0.00014 -0.00024 -0.00011
F15 0.00134 0.00010 -0.00029
F16 -0.00001 -0.00035 0.00019
F17 0.00026 -0.00053 0.00004
F18 0.00086 -0.00042 -0.00122
F19 0.00019 -0.00067 -0.00038
F20 0.00006 -0.00038 0.00001
F21 -0.00012 -0.00006 -0.00023
F22 0.01059 0.00506 -0.00023
F23 -0.00223 0.00035 -0.00052
F24 0.00073 -0.00037 0.00246
F25 -0.00032 0.00030 0.00002
F26 -0.00019 -0.00008 -0.00016
F27 0.03064 -0.01511 -0.00395
F28 0.00002 -0.00096 0.00003
F29 0.00062 0.00004 -0.00014
F30 0.00296 0.00008 0.00025
F31 0.00006 0.00021 -0.00021
F32 -0.00013 -0.00017 0.00035
F33 0.00017 -0.00163 0.00008
F34 -0.00156 -0.00176 0.00193
F35 -0.00007 -0.00043 -0.00010
F36 -0.00018 -0.00046 -0.00010
F37 -0.00114 0.00012 0.00003
F38 -0.00288 0.00164 -0.00073
F39 -0.00013 0.00106 -0.00010
F40 0.00146 0.00014 -0.00085
F41 0.00058 0.00057 -0.00037
F42 -0.00002 0.00004 -0.00136
F43 -0.00008 0.00025 -0.00003
F44 0.00986 -0.00785 0.00030
Ti1 0.00049 -0.00027 0.00014
Ti2 -0.00037 0.00018 -0.00132
Mn1 -0.01224 0.00067 0.00060
Mn2 0.00012 0.00101 0.00043
Mn3 0.00026 -0.00020 0.00271
Fe1 0.00021 0.00001 -0.00040
Fe2 -0.00045 -0.00004 0.00017
Zr1 0.00072 0.00028 0.00093
Zr2 -0.00047 0.00006 0.00074
Sn1 0.01135 0.03455 0.00436
Sn2 0.01545 -0.01885 0.00310
Sn3 -0.01197 0.00312 -0.00095

F8 moved by -0.01500 0.00000 -0.00001; energy -87831.635703
F1 -0.00040 -0.00021 0.00062
F2 -0.00104 -0.00027 0.00374
F3 -0.00006 -0.00015 0.00013
F4 -0.00017 -0.00001 -0.00027
F5 0.00153 0.00096 0.00183
F6 0.00019 -0.00076 -0.00017
F7 0.00025 0.00005 -0.00007
F8 0.06667 0.01196 -0.00081
F9 0.00013 0.00027 -0.00064
F10 0.00007 0.00008 -0.00039
F11 -0.00943 -0.01578 -0.00046
F12 -0.00125 0.00051 -0.00026
F13 -0.00005 -0.00003 -0.00008
F14 0.00011 -0.00014 0.00014
F15 -0.00069 0.00004 -0.00044
F16 0.00014 -0.00036 -0.00012
F17 0.00012 0.00001 -0.00027
F18 -0.00054 0.00073 0.00077
F19 0.00014 0.00105 0.00005
F20 -0.00001 0.00020 0.00002
F21 -0.00037 0.00002 0.00011
F22 -0.01001 -0.00471 -0.00068
F23 0.00278 0.00009 0.00082
F24 -0.00120 -0.00059 -0.00331
F25 0.00018 -0.00012 -0.00004
F26 -0.00012 -0.00002 -0.00020
F27 -0.03073 0.01442 0.00449
F28 -0.00001 0.00028 0.00019
F29 -0.00077 -0.00016 -0.00043
F30 -0.00285 -0.00099 0.00004
F31 -0.00017 0.00007 -0.00013
F32 -0.00009 0.00013 -0.00027
F33 0.00056 0.00264 -0.00069
F34 0.00206 0.00223 -0.00130
F35 -0.00015 -0.00010 -0.00031
F36 0.00004 -0.00032 -0.00012
F37 0.00075 -0.00002 -0.00024
F38 0.00296 -0.00120 0.00064
F39 0.00001 0.00003 -0.00016
F40 -0.00198 -0.00062 0.00030
F41 -0.00068 -0.00035 -0.00022
F42 -0.00013 -0.00016 0.00106
F43 0.00005 0.00005 -0.00009
F44 -0.00906 0.00769 -0.00026
Ti1 0.00005 0.00043 0.00056
Ti2 0.00034 0.00096 0.00399
Mn1 0.01075 -0.00048 -0.00125
Mn2 0.00033 -0.00018 0.00098
Mn3 -0.00009 0.00009 -0.00167
Fe1 -0.00103 -0.00036 0.00001
Fe2 0.00073 -0.00028 0.00079
Zr1 -0.00080 0.00031 0.00003
Zr2 0.00129 0.00052 -0.00104
Sn1 -0.01232 -0.03514 -0.00376
Sn2 -0.01788 0.02005 -0.00270
Sn3 0.01191 -0.00244 0.00146

F8 moved by 0.00645 0.01354 -0.00001; energy -87831.634206
F1 0.00025 -0.00005 0.00117
F2 0.00004 -0.00208 -0.00184
F3 0.00005 -0.00002 -0.00149
F4 0.00019 0.00047 -0.00049
F5 -0.00151 0.00859 0.01821
F6 0.00079 -0.00054 0.00043
F7 0.00231 0.00007 -0.00125
F8 -0.03952 -0.27399 -0.00966
F9 -0.00010 -0.00017 0.00111
F10 0.00004 0.00020 -0.00062
F11 0.03701 0.02782 0.00201
F12 0.00066 0.00058 -0.00164
F13 0.00092 0.00139 -0.00072
F14 0.00010 0.00296 -0.00073
F15 0.00043 -0.00024 -0.00028
F16 0.00142 0.00050 0.00120
F17 -0.00019 -0.00067 -0.00040
F18 -0.00020 0.00200 0.00089
F19 0.00030 0.00888 0.00005
F20 -0.00015 0.00267 0.00049
F21 -0.00120 0.00008 0.00078
F22 0.02119 0.00488 -0.00046
F23 0.00111 0.00956 0.01486
F24 0.00018 -0.00223 0.00058
F25 -0.00027 -0.00415 0.00013
F26 0.00038 0.00079 0.00019
F27 -0.01063 -0.00375 0.00151
F28 -0.00046 -0.00083 0.00059
F29 -0.00005 -0.00032 -0.00176
F30 0.00028 -0.00515 -0.00045
F31 0.00005 -0.00138 0.00013
F32 -0.00197 -0.00038 -0.00085
F33 -0.00413 0.00355 0.00011
F34 -0.00265 0.00939 -0.01345
F35 -0.00130 0.00130 -0.00002
F36 0.00049 0.00064 0.00055
F37 -0.00021 -0.00082 0.00005
F38 0.00200 0.01167 -0.02810
F39 0.00037 0.00162 -0.00052
F40 0.00052 -0.00072 0.00265
F41 0.00150 0.01257 -0.00161
F42 -0.00005 0.00000 0.00016
F43 0.00019 -0.00031 0.00041
F44 -0.01542 0.00493 -0.00074
Ti1 -0.00291 -0.00400 0.00151
Ti2 -0.00030 0.00443 -0.00013
Mn1 -0.00220 -0.00003 -0.00016
Mn2 0.00178 -0.00158 0.00051
Mn3 0.00032 0.00203 0.00077
Fe1 0.00039 0.00268 0.01144
Fe2 -0.00020 -0.00063 0.00181
Zr1 -0.00118 -0.00048 -0.00943
Zr2 -0.00048 -0.00178 -0.00386
Sn1 0.02082 0.16069 0.02125
Sn2 -0.00224 0.02386 -0.00549
Sn3 -0.00655 -0.00457 0.00054

F8 moved by -0.00645 -0.01354 0.00001; energy -87831.634154
F1 0.00012 -0.00038 -0.00006
F2 -0.00032 0.00190 0.00088
F3 -0.00024 -0.00023 0.00192
F4 -0.00055 -0.00061 0.00003
F5 0.00133 -0.00869 -0.01807
F6 -0.00048 -0.00009 -0.00066
F7 -0.00184 0.00008 0.00114
F8 0.04175 0.28533 0.01126
F9 0.00039 0.00088 -0.00169
F10 0.00015 -0.00014 0.00009
F11 -0.03407 -0.02662 -0.00203
F12 -0.00081 0.00006 0.00211
F13 -0.00126 -0.00153 0.00057
F14 0.00015 -0.00337 0.00077
F15 0.00021 0.00038 -0.00045
F16 -0.00128 -0.00121 -0.00112
F17 0.00056 0.00014 0.00017
F18 0.00054 -0.00173 -0.00136
F19 0.00002 -0.00846 -0.00038
F20 0.00020 -0.00283 -0.00045
F21 0.00070 -0.00012 -0.00088
F22 -0.02091 -0.00449 -0.00045
F23 -0.00053 -0.00922 -0.01498
F24 -0.00062 0.00127 -0.00134
F25 0.00013 0.00433 -0.00016
F26 -0.00069 -0.00090 -0.00056
F27 0.01200 0.00225 -0.00122
F28 0.00047 0.00019 -0.00037
F29 -0.00011 0.00021 0.00119
F30 -0.00027 0.00432 0.00075
F31 -0.00017 0.00166 -0.00048
F32 0.00177 0.00035 0.00092
F33 0.00481 -0.00258 -0.00070
F34 0.00306 -0.00885 0.01377
F35 0.00109 -0.00183 -0.00039
F36 -0.00062 -0.00142 -0.00076
F37 -0.00017 0.00091 -0.00026
F38 -0.00196 -0.01145 0.02874
F39 -0.00049 -0.00056 0.00026
F40 -0.00101 0.00021 -0.00324
F41 -0.00158 -0.01228 0.00100
F42 -0.00010 -0.00012 -0.00042
F43 -0.00021 0.00061 -0.00053
F44 0.01628 -0.00485 0.00078
Ti1 0.00345 0.00417 -0.00077
Ti2 0.00028 -0.00330 0.00274
Mn1 0.00089 0.00008 -0.00047
Mn2 -0.00134 0.00240 0.00092
Mn3 -0.00016 -0.00215 0.00020
Fe1 -0.00124 -0.00307 -0.01191
Fe2 0.00049 0.00029 -0.00083
Zr1 0.00108 0.00108 0.01032
Zr2 0.00129 0.00241 0.00358
Sn1 -0.02424 -0.17997 -0.02272
Sn2 -0.00216 -0.01800 0.00559
Sn3 0.00620 0.00549 -0.00010

F8 moved by 0.00222 0.00245 0.01463; energy -87831.635819
F1 0.00023 -0.00022 -0.00032
F2 -0.00267 -0.00061 0.00496
F3 -0.00014 -0.00029 0.00257
F4 -0.00018 -0.00005 0.00017
F5 -0.00181 0.00879 0.00816
F6 0.00051 0.00011 0.00053
F7 -0.00029 0.00001 0.00031
F8 -0.01167 -0.06298 -0.04010
F9 -0.00008 0.00022 0.00271
F10 0.00006 0.00005 0.00157
F11 0.00892 0.00734 -0.00347
F12 0.00010 0.00037 -0.00117
F13 0.00002 0.00022 0.00031
F14 0.00019 -0.00049 0.00056
F15 0.00042 0.00002 0.00005
F16 0.00069 -0.00022 0.00067
F17 0.00027 -0.00094 0.00031
F18 0.00008 0.00043 -0.00043
F19 0.00016 0.00181 -0.00075
F20 0.00002 0.00091 0.00052
F21 -0.00082 0.00009 0.00065
F22 0.00644 0.00179 -0.00196
F23 0.00096 0.00946 0.00656
F24 0.00152 -0.00093 0.00293
F25 -0.00014 -0.00033 0.00149
F26 0.00019 0.00031 0.00038
F27 -0.00526 0.00039 -0.00345
F28 -0.00029 0.00047 0.00074
F29 -0.00005 -0.00031 -0.00178
F30 0.00012 -0.00178 -0.00049
F31 -0.00007 -0.00008 0.00023
F32 0.00052 -0.00027 0.00058
F33 0.00014 0.00122 -0.00116
F34 0.00093 -0.00626 0.00099
F35 -0.00041 0.00005 0.00024
F36 0.00039 0.00026 0.00107
F37 0.00007 -0.00014 0.00057
F38 -0.00194 -0.00950 0.00286
F39 -0.00008 0.00004 0.00020
F40 0.00034 0.00004 0.00011
F41 0.00056 0.00338 -0.00181
F42 -0.00007 -0.00026 0.00316
F43 0.00037 0.00019 0.00062
F44 -0.00091 -0.00050 -0.00217
Ti1 -0.00054 -0.00056 -0.00249
Ti2 -0.00157 0.00137 -0.00424
Mn1 -0.00291 0.00034 0.00252
Mn2 0.00058 -0.00030 -0.00161
Mn3 0.00056 0.00052 -0.00422
Fe1 -0.00032 0.00145 -0.00462
Fe2 -0.00014 -0.00028 -0.00066
Zr1 -0.00077 -0.00165 -0.00754
Zr2 -0.00019 0.00013 -0.00362
Sn1 0.00731 0.05244 0.02078
Sn2 0.00242 -0.00390 0.01444
Sn3 -0.00176 -0.00145 0.00340

F8 moved by -0.00222 -0.00245 -0.01463; energy -87831.635828
F1 0.00015 -0.00022 0.00144
F2 0.00250 0.00045 -0.00614
F3 -0.00006 0.00004 -0.00214
F4 -0.00017 -0.00009 -0.00063
F5 0.00161 -0.00872 -0.00820
F6 -0.00020 -0.00077 -0.00075
F7 0.00077 0.00013 -0.00044
F8 0.01140 0.06320 0.03909
F9 0.00037 0.00049 -0.00331
F10 0.00013 0.00001 -0.00209
F11 -0.00729 -0.00732 0.00329
F12 -0.00028 0.00028 0.00167
F13 -0.00036 -0.00036 -0.00043
F14 0.00007 0.00010 -0.00053
F15 0.00023 0.00013 -0.00079
F16 -0.00054 -0.00049 -0.00060
F17 0.00011 0.00043 -0.00055
F18 0.00025 -0.00014 -0.00005
F19 0.00017 -0.00140 0.00041
F20 0.00003 -0.00107 -0.00049
F21 0.00031 -0.00012 -0.00076
F22 -0.00567 -0.00128 0.00108
F23 -0.00042 -0.00931 -0.00643
F24 -0.00202 -0.00003 -0.00380
F25 0.00000 0.00050 -0.00148
F26 -0.00050 -0.00041 -0.00074
F27 0.00646 -0.00174 0.00370
F28 0.00030 -0.00114 -0.00051
F29 -0.00011 0.00019 0.00118
F30 -0.00009 0.00090 0.00079
F31 -0.00005 0.00036 -0.00058
F32 -0.00073 0.00022 -0.00051
F33 0.00056 -0.00023 0.00056
F34 -0.00046 0.00687 -0.00042
F35 0.00020 -0.00058 -0.00065
F36 -0.00052 -0.00103 -0.00128
F37 -0.00045 0.00024 -0.00078
F38 0.00195 0.00972 -0.00287
F39 -0.00004 0.00105 -0.00046
F40 -0.00083 -0.00052 -0.00071
F41 -0.00066 -0.00319 0.00122
F42 -0.00008 0.00014 -0.00346
F43 -0.00039 0.00011 -0.00074
F44 0.00157 0.00056 0.00220
Ti1 0.00109 0.00073 0.00318
Ti2 0.00155 -0.00025 0.00691
Mn1 0.00146 -0.00019 -0.00315
Mn2 -0.00014 0.00113 0.00301
Mn3 -0.00039 -0.00064 0.00526
Fe1 -0.00050 -0.00176 0.00421
Fe2 0.00041 -0.00005 0.00165
Zr1 0.00067 0.00222 0.00844
Zr2 0.00100 0.00047 0.00337
Sn1 -0.00897 -0.05419 -0.01949
Sn2 -0.00500 0.00431 -0.01390
Sn3 0.00161 0.00223 -0.00291

F9 moved by 0.01500 0.00000 0.00001; energy -87831.635625
F1 0.00020 -0.00017 0.00003
F2 0.00103 -0.00009 -0.00077
F3 -0.00042 -0.00021 0.00105
F4 -0.00027 0.00029 -0.00015
F5 -0.00104 -0.00083 -0.00482
F6 -0.00361 -0.00019 0.00082
F7 0.00046 0.00069 -0.00013
F8 0.00010 -0.00051 -0.00035
F9 -0.07724 -0.02905 0.01608
F10 -0.00010 0.00024 0.00061
F11 0.00126 0.00000 -0.00028
F12 -0.00006 0.00019 -0.00033
F13 -0.00011 -0.00003 -0.00027
F14 0.00081 -0.00058 0.00018
F15 0.01023 -0.00289 -0.01864
F16 0.00172 -0.00048 -0.00054
F17 -0.00213 -0.00162 -0.00065
F18 0.00074 0.00000 0.00030
F19 0.00015 0.00064 -0.00036
F20 -0.00159 0.00313 -0.00020
F21 0.00870 -0.00372 0.01629
F22 0.00027 0.00027 -0.00056
F23 0.00028 0.00013 0.00006
F24 0.00221 -0.00038 -0.00092
F25 -0.00247 -0.00202 -0.00023
F26 -0.00002 -0.00019 -0.00011
F27 0.00009 -0.00069 -0.00001
F28 0.00101 0.00001 0.00009
F29 -0.00007 0.00002 -0.00085
F30 0.00001 -0.00039 0.00000
F31 0.00099 0.00067 0.00019
F32 -0.00018 -0.00017 0.00005
F33 0.00003 0.00055 -0.00046
F34 0.00020 0.00030 0.00019
F35 -0.00011 -0.00033 -0.00032
F36 0.01043 0.01903 -0.00846
F37 0.01184 0.00318 0.01386
F38 0.00005 0.00012 -0.00027
F39 0.00050 0.00050 -0.00007
F40 0.00019 -0.00019 -0.00066
F41 -0.00001 -0.00003 -0.00037
F42 0.00220 -0.00023 0.00089
F43 0.00996 0.00002 -0.00614
F44 0.00046 0.00003 -0.00008
Ti1 0.00052 -0.00075 0.00013
Ti2 0.01909 0.00339 0.02099
Mn1 -0.00065 -0.00027 0.00086
Mn2 0.00016 0.00055 0.00016
Mn3 -0.00959 0.00019 0.00094
Fe1 -0.00025 0.00045 -0.00089
Fe2 -0.00006 -0.00235 0.00009
Zr1 0.02818 0.01429 -0.02862
Zr2 -0.01174 -0.00063 -0.00139
Sn1 -0.00087 -0.00064 0.00079
Sn2 -0.00113 0.00034 0.00212
Sn3 -0.00033 0.00034 0.00103

F9 moved by -0.01500 0.00000 -0.00001; energy -87831.635618
F1 0.00018 -0.00027 0.00109
F2 -0.00129 -0.00008 -0.00027
F3 0.00022 -0.00004 -0.00062
F4 -0.00007 -0.00043 -0.00031
F5 0.00092 0.00064 0.00461
F6 0.00391 -0.00032 -0.00114
F7 0.00003 -0.00054 0.00001
F8 0.00005 0.00005 0.00002
F9 0.07802 0.02909 -0.01583
F10 0.00030 -0.00019 -0.00113
F11 0.00036 0.00004 0.00020
F12 -0.00011 0.00046 0.00082
F13 -0.00022 -0.00010 0.00015
F14 -0.00056 0.00020 -0.00016
F15 -0.00976 0.00311 0.01841
F16 -0.00167 -0.00023 0.00062
F17 0.00251 0.00103 0.00038
F18 -0.00042 0.00029 -0.00078
F19 0.00019 -0.00023 0.00003
F20 0.00165 -0.00331 0.00023
F21 -0.00932 0.00378 -0.01678
F22 0.00050 0.00023 -0.00034
F23 0.00027 0.00027 0.00022
F24 -0.00267 -0.00056 -0.00009
F25 0.00232 0.00226 0.00028
F26 -0.00029 0.00009 -0.00025
F27 0.00093 -0.00055 0.00032
F28 -0.00101 -0.00070 0.00013
F29 -0.00009 -0.00015 0.00025
F30 0.00003 -0.00050 0.00030
F31 -0.00111 -0.00041 -0.00054
F32 -0.00003 0.00012 0.00002
F33 0.00067 0.00045 -0.00015
F34 0.00027 0.00021 0.00042
F35 -0.00011 -0.00021 -0.00009
F36 -0.01044 -0.01932 0.00807
F37 -0.01181 -0.00299 -0.01360
F38 0.00001 0.00026 0.00024
F39 -0.00063 0.00061 -0.00019
F40 -0.00069 -0.00030 0.00005
F41 -0.00010 0.00022 -0.00023
F42 -0.00238 0.00012 -0.00119
F43 -0.00977 0.00027 0.00582
F44 0.00022 0.00002 0.00010
Ti1 0.00002 0.00086 0.00055
Ti2 -0.01954 -0.00249 -0.01889
Mn1 -0.00081 0.00042 -0.00149
Mn2 0.00028 0.00032 0.00124
Mn3 0.00978 -0.00031 0.00007
Fe1 -0.00058 -0.00082 0.00048
Fe2 0.00035 0.00205 0.00090
Zr1 -0.02869 -0.01365 0.02930
Zr2 0.01260 0.00119 0.00119
Sn1 -0.00092 -0.00110 -0.00031
Sn2 -0.00166 0.00063 -0.00173
Sn3 0.00020 0.00043 -0.00053

F9 moved by 0.00645 0.01354 -0.00001; energy -87831.635472
F1 0.00026 -0.00027 -0.00012
F2 0.00035 -0.00011 -0.00077
F3 -0.00045 0.00249 0.00127
F4 0.00159 0.00101 -0.00016
F5 -0.00141 -0.00099 -0.00611
F6 -0.00297 0.01183 -0.01562
F7 0.00162 0.00136 -0.00004
F8 0.00016 -0.00092 -0.00029
F9 -0.06010 -0.07999 0.02461
F10 -0.00011 0.00102 0.00030
F11 0.00125 0.00000 -0.00035
F12 -0.00025 0.00035 -0.00008
F13 -0.00006 0.00086 -0.00149
F14 0.00068 0.00124 0.00015
F15 0.00275 -0.00468 -0.00652
F16 0.00373 -0.00018 -0.00111
F17 0.00032 0.00415 0.00673
F18 0.00033 0.00013 -0.00037
F19 0.00020 0.00081 -0.00045
F20 -0.00093 0.00339 -0.00115
F21 -0.00229 -0.00422 0.00235
F22 0.00045 0.00020 -0.00056
F23 0.00011 0.00008 -0.00037
F24 0.00123 0.00161 0.00297
F25 -0.00229 0.00215 0.00932
F26 -0.00193 0.00060 -0.00019
F27 0.00010 -0.00076 0.00006
F28 0.00055 -0.00043 -0.00009
F29 -0.00007 0.00011 -0.00086
F30 -0.00003 -0.00059 0.00003
F31 0.00066 0.00008 0.00036
F32 -0.00132 0.00038 0.00024
F33 0.00007 0.00062 -0.00051
F34 0.00044 0.00040 0.00019
F35 -0.00010 0.00010 -0.00015
F36 0.02349 0.02391 -0.01381
F37 0.00603 -0.00168 0.00628
F38 0.00005 0.00050 0.00058
F39 0.00021 0.00247 0.00003
F40 -0.00004 -0.00050 -0.00048
F41 -0.00008 0.00048 -0.00050
F42 0.00109 -0.00059 0.00117
F43 0.00273 -0.00279 -0.00030
F44 0.00026 0.00006 -0.00009
Ti1 0.00050 -0.00967 0.00221
Ti2 0.01004 0.02047 0.03465
Mn1 -0.00066 -0.00011 0.00099
Mn2 0.00018 -0.00302 0.00006
Mn3 -0.00409 0.00080 0.00064
Fe1 -0.00022 -0.00572 -0.00350
Fe2 0.00008 -0.00428 0.00051
Zr1 0.02501 0.03509 -0.04269
Zr2 -0.00480 0.00255 -0.00156
Sn1 -0.00081 -0.00065 0.00075
Sn2 -0.00165 0.00042 0.00254
Sn3 0.00013 0.00036 0.00119

F9 moved by -0.00645 -0.01354 0.00001; energy -87831.635463
F1 0.00012 -0.00017 0.00124
F2 -0.00060 -0.00007 -0.00029
F3 0.00027 -0.00281 -0.00084
F4 -0.00195 -0.00115 -0.00029
F5 0.00127 0.00080 0.00586
F6 0.00341 -0.01260 0.01573
F7 -0.00115 -0.00121 -0.00009
F8 -0.00001 0.00045 -0.00004
F9 0.05927 0.08055 -0.02355
F10 0.00030 -0.00096 -0.00083
F11 0.00039 0.00004 0.00027
F12 0.00007 0.00031 0.00057
F13 -0.00027 -0.00101 0.00138
F14 -0.00042 -0.00166 -0.00013
F15 -0.00198 0.00489 0.00572
F16 -0.00364 -0.00053 0.00119
F17 0.00004 -0.00452 -0.00677
F18 0.00000 0.00016 -0.00009
F19 0.00013 -0.00039 0.00011
F20 0.00098 -0.00359 0.00117
F21 0.00191 0.00418 -0.00233
F22 0.00032 0.00031 -0.00035
F23 0.00044 0.00033 0.00066
F24 -0.00168 -0.00252 -0.00396
F25 0.00220 -0.00197 -0.00945
F26 0.00164 -0.00071 -0.00018
F27 0.00091 -0.00049 0.00025
F28 -0.00055 -0.00020 0.00032
F29 -0.00009 -0.00023 0.00026
F30 0.00007 -0.00030 0.00027
F31 -0.00079 0.00021 -0.00071
F32 0.00112 -0.00042 -0.00017
F33 0.00062 0.00038 -0.00009
F34 0.00003 0.00011 0.00042
F35 -0.00011 -0.00063 -0.00026
F36 -0.02264 -0.02372 0.01309
F37 -0.00640 0.00170 -0.00644
F38 0.00001 -0.00013 -0.00062
F39 -0.00033 -0.00143 -0.00029
F40 -0.00046 0.00002 -0.00011
F41 -0.00003 -0.00029 -0.00009
F42 -0.00125 0.00047 -0.00146
F43 -0.00280 0.00308 0.00022
F44 0.00043 -0.00001 0.00010
Ti1 0.00002 0.00990 -0.00157
Ti2 -0.01041 -0.02000 -0.03196
Mn1 -0.00080 0.00025 -0.00162
Mn2 0.00028 0.00384 0.00134
Mn3 0.00428 -0.00091 0.00038
Fe1 -0.00065 0.00541 0.00314
Fe2 0.00023 0.00396 0.00049
Zr1 -0.02493 -0.03468 0.04207
Zr2 0.00561 -0.00194 0.00131
Sn1 -0.00099 -0.00108 -0.00027
Sn2 -0.00114 0.00055 -0.00214
Sn3 -0.00026 0.00040 -0.00071

F9 moved by 0.00222 0.00245 0.01463; energy -87831.634564
F1 -0.00030 -0.00048 0.00458
F2 -0.00033 -0.00009 0.00009
F3 0.00013 0.00086 -0.01116
F4 0.00006 -0.00055 -0.00223
F5 0.00301 0.00169 0.01752
F6 0.00205 -0.03206 0.01333
F7 0.00094 0.00002 -0.00028
F8 0.00043 0.00097 0.00255
F9 -0.00171 0.00012 -0.22457
F10 0.00052 -0.00007 -0.00899
F11 0.00038 0.00014 0.00249
F12 -0.00090 0.00132 0.00410
F13 -0.00031 -0.00158 0.00123
F14 -0.00007 -0.00218 -0.00115
F15 -0.02972 0.00307 0.01314
F16 -0.01387 -0.00270 0.00428
F17 0.00111 0.02302 0.00162
F18 0.00033 -0.00009 0.00565
F19 0.00020 -0.00183 0.00156
F20 0.00257 -0.01397 0.00140
F21 0.02835 -0.00549 0.01949
F22 -0.00008 -0.00071 0.00182
F23 0.00142 -0.00091 0.00344
F24 0.00255 -0.00596 0.03903
F25 -0.00149 0.02177 0.01498
F26 -0.00107 -0.00021 -0.00147
F27 0.00095 0.00034 0.00366
F28 0.00008 -0.00599 -0.00198
F29 -0.00008 -0.00003 0.00621
F30 -0.00024 -0.00031 0.00172
F31 0.00020 0.00318 -0.00058
F32 -0.00109 0.00036 -0.00017
F33 0.00044 0.00054 0.00199
F34 0.00116 0.00171 0.00410
F35 0.00004 0.00072 0.00028
F36 -0.01050 -0.01281 -0.01537
F37 0.03047 0.00273 0.00666
F38 -0.00003 0.00083 0.00537
F39 -0.00025 0.00263 -0.00185
F40 -0.00093 0.00078 0.00439
F41 0.00001 -0.00107 0.00192
F42 -0.00024 0.00025 -0.01338
F43 -0.01400 0.00342 0.00022
F44 -0.00024 -0.00017 0.00133
Ti1 0.00043 0.01277 0.01031
Ti2 0.00465 0.02233 0.05157
Mn1 0.00081 0.00206 -0.01154
Mn2 0.00011 -0.00513 0.00820
Mn3 0.00078 0.00026 0.01198
Fe1 0.00119 -0.01012 0.00434
Fe2 0.00012 0.00448 0.00304
Zr1 -0.00327 -0.00562 0.05635
Zr2 -0.00037 -0.00056 0.00298
Sn1 -0.00270 0.00132 -0.01242
Sn2 -0.00280 -0.00143 -0.01787
Sn3 0.00110 -0.00161 -0.01402

F9 moved by -0.00222 -0.00245 -0.01463; energy -87831.634594
F1 0.00067 0.00003 -0.00345
F2 0.00007 -0.00009 -0.00116
F3 -0.00033 -0.00103 0.01154
F4 -0.00039 0.00043 0.00173
F5 -0.00315 -0.00189 -0.01767
F6 -0.00171 0.03075 -0.01340
F7 -0.00046 0.00012 0.00019
F8 -0.00027 -0.00145 -0.00285
F9 -0.00059 -0.00346 0.22010
F10 -0.00032 0.00012 0.00841
F11 0.00126 -0.00009 -0.00256
F12 0.00070 -0.00065 -0.00359
F13 -0.00003 0.00144 -0.00140
F14 0.00032 0.00178 0.00121
F15 0.02954 -0.00288 -0.01373
F16 0.01426 0.00201 -0.00423
F17 -0.00076 -0.02297 -0.00190
F18 0.00000 0.00038 -0.00607
F19 0.00014 0.00224 -0.00188
F20 -0.00256 0.01390 -0.00133
F21 -0.02944 0.00570 -0.02001
F22 0.00084 0.00120 -0.00269
F23 -0.00085 0.00129 -0.00315
F24 -0.00294 0.00482 -0.03871
F25 0.00140 -0.02205 -0.01540
F26 0.00073 0.00012 0.00108
F27 0.00006 -0.00157 -0.00331
F28 -0.00006 0.00526 0.00216
F29 -0.00008 -0.00009 -0.00672
F30 0.00027 -0.00057 -0.00140
F31 -0.00030 -0.00289 0.00026
F32 0.00087 -0.00040 0.00026
F33 0.00025 0.00048 -0.00258
F34 -0.00066 -0.00117 -0.00346
F35 -0.00025 -0.00123 -0.00070
F36 0.01008 0.01173 0.01564
F37 -0.03006 -0.00262 -0.00682
F38 0.00009 -0.00045 -0.00533
F39 0.00013 -0.00149 0.00155
F40 0.00042 -0.00126 -0.00492
F41 -0.00011 0.00125 -0.00249
F42 0.00012 -0.00038 0.01302
F43 0.01396 -0.00318 -0.00017
F44 0.00091 0.00021 -0.00131
Ti1 0.00012 -0.01262 -0.00935
Ti2 -0.00363 -0.01898 -0.03940
Mn1 -0.00223 -0.00188 0.01081
Mn2 0.00033 0.00585 -0.00665
Mn3 -0.00066 -0.00034 -0.01069
Fe1 -0.00201 0.00974 -0.00494
Fe2 0.00013 -0.00483 -0.00216
Zr1 0.00539 0.00869 -0.06229
Zr2 0.00116 0.00124 -0.00350
Sn1 0.00085 -0.00300 0.01279
Sn2 -0.00003 0.00235 0.01814
Sn3 -0.00119 0.00234 0.01439

F10 moved by 0.01500 0.00000 0.00001; energy -87831.635884
F1 0.00016 -0.00030 0.00030
F2 -0.00013 -0.00006 -0.00060
F3 0.00214 -0.00019 0.00045
F4 0.00986 0.00025 0.00743
F5 -0.00008 -0.00011 -0.00032
F6 0.00068 -0.00048 -0.00016
F7 0.00971 0.00043 -0.00647
F8 0.00011 -0.00031 -0.00019
F9 -0.00005 0.00023 0.00018
F10 -0.04256 -0.00197 0.00447
F11 0.00085 0.00002 -0.00010
F12 -0.00014 0.00035 0.00003
F13 0.00047 -0.00010 -0.00047
F14 0.00112 0.00040 0.00041
F15 0.00030 0.00022 -0.00040
F16 0.00025 -0.00060 -0.00005
F17 -0.00115 -0.00009 -0.00033
F18 0.00022 0.00024 -0.00019
F19 0.00016 0.00013 -0.00021
F20 -0.00227 -0.00027 0.00064
F21 -0.00028 0.00035 0.00016
F22 0.00057 0.00025 -0.00054
F23 0.00020 0.00019 -0.00008
F24 -0.00023 -0.00048 -0.00058
F25 0.00056 -0.00020 0.00006
F26 0.00891 -0.00057 -0.00871
F27 0.00050 -0.00060 0.00009
F28 -0.00217 0.00001 0.00024
F29 -0.00025 -0.00016 -0.00171
F30 -0.00001 -0.00032 0.00011
F31 -0.00150 0.00485 -0.00247
F32 0.00590 -0.00207 0.01001
F33 0.00037 0.00042 -0.00020
F34 0.00025 0.00024 0.00028
F35 -0.00593 -0.00015 0.00007
F36 0.00055 -0.00626 -0.00209
F37 -0.00025 -0.00007 -0.00005
F38 0.00066 0.00025 0.00000
F39 0.00070 0.00069 -0.00019
F40 -0.00037 -0.00014 -0.00053
F41 -0.00006 0.00011 -0.00034
F42 -0.00001 0.00012 0.00019
F43 0.00009 -0.00072 0.00015
F44 0.00017 0.00004 0.00006
Ti1 -0.01188 0.00030 0.00109
Ti2 0.00021 0.00020 0.00139
Mn1 -0.00042 0.00018 0.00048
Mn2 0.02135 0.00220 0.01760
Mn3 -0.00001 -0.00025 0.00059
Fe1 -0.01036 -0.00052 -0.00175
Fe2 0.01335 0.00393 -0.02001
Zr1 0.00183 0.00196 0.00148
Zr2 0.00041 -0.00156 -0.00061
Sn1 -0.00102 -0.00092 0.00040
Sn2 -0.00151 0.00062 0.00039
Sn3 0.00001 0.00025 0.00051

F10 moved by -0.01500 0.00000 -0.00001; energy -87831.635877
F1 0.00022 -0.00014 0.00082
F2 -0.00013 -0.00012 -0.00045
F3 -0.00236 -0.00006 -0.00003
F4 -0.00997 -0.00038 -0.00766
F5 -0.00006 -0.00008 0.00010
F6 -0.00037 -0.00013 -0.00005
F7 -0.00910 -0.00028 0.00616
F8 0.00005 -0.00016 -0.00014
F9 0.00035 0.00049 -0.00077
F10 0.04354 0.00227 -0.00479
F11 0.00078 0.00003 0.00002
F12 -0.00003 0.00031 0.00046
F13 -0.00081 -0.00004 0.00038
F14 -0.00088 -0.00083 -0.00039
F15 0.00034 -0.00007 -0.00033
F16 -0.00011 -0.00010 0.00012
F17 0.00152 -0.00036 0.00008
F18 0.00011 0.00005 -0.00029
F19 0.00017 0.00028 -0.00012
F20 0.00233 0.00017 -0.00056
F21 -0.00022 -0.00038 -0.00027
F22 0.00019 0.00026 -0.00036
F23 0.00036 0.00021 0.00036
F24 -0.00022 -0.00049 -0.00023
F25 -0.00071 0.00039 -0.00008
F26 -0.00938 0.00048 0.00858
F27 0.00052 -0.00063 0.00022
F28 0.00217 -0.00077 -0.00005
F29 0.00009 0.00005 0.00115
F30 0.00005 -0.00057 0.00020
F31 0.00134 -0.00463 0.00214
F32 -0.00615 0.00208 -0.01016
F33 0.00033 0.00059 -0.00042
F34 0.00022 0.00028 0.00033
F35 0.00569 -0.00039 -0.00047
F36 -0.00067 0.00539 0.00185
F37 -0.00013 0.00017 -0.00015
F38 -0.00060 0.00013 -0.00004
F39 -0.00083 0.00036 -0.00007
F40 -0.00013 -0.00034 -0.00006
F41 -0.00005 0.00007 -0.00025
F42 -0.00015 -0.00025 -0.00047
F43 -0.00011 0.00103 -0.00027
F44 0.00051 0.00000 -0.00005
Ti1 0.01245 -0.00015 -0.00046
Ti2 -0.00024 0.00088 0.00126
Mn1 -0.00103 -0.00003 -0.00113
Mn2 -0.02128 -0.00146 -0.01724
Mn3 0.00018 0.00019 0.00044
Fe1 0.00953 0.00017 0.00139
Fe2 -0.01359 -0.00439 0.02173
Zr1 -0.00191 -0.00141 -0.00053
Zr2 0.00040 0.00221 0.00035
Sn1 -0.00080 -0.00080 0.00009
Sn2 -0.00127 0.00033 0.00001
Sn3 -0.00014 0.00051 -0.00001

F10 moved by 0.00645 0.01354 -0.00001; energy -87831.635848
F1 0.00017 -0.00033 0.00024
F2 -0.00017 0.00021 -0.00018
F3 0.00085 -0.00049 0.00078
F4 0.00437 -0.00133 0.00314
F5 -0.00002 0.00022 0.00075
F6 0.00038 0.00048 -0.00013
F7 0.00510 -0.00132 -0.00288
F8 0.00004 -0.00008 -0.00018
F9 0.00026 0.00120 -0.00035
F10 -0.02019 -0.04288 0.00849
F11 0.00058 0.00008 -0.00011
F12 -0.00007 0.00032 -0.00006
F13 0.00014 -0.00008 -0.00041
F14 0.00083 0.00032 0.00056
F15 0.00223 0.00070 -0.00044
F16 -0.00106 -0.00004 0.00036
F17 -0.00120 0.00684 -0.00651
F18 0.00033 0.00041 -0.00024
F19 0.00017 -0.00010 -0.00010
F20 -0.00164 0.00243 0.00705
F21 0.00156 0.00104 0.00037
F22 0.00056 0.00026 -0.00057
F23 0.00015 0.00020 0.00009
F24 -0.00029 -0.00020 -0.00128
F25 0.00031 0.00100 0.00010
F26 0.00400 -0.00186 -0.00415
F27 0.00069 -0.00056 0.00003
F28 -0.00029 0.00784 0.00937
F29 -0.00018 -0.00036 -0.00217
F30 0.00004 -0.00037 0.00005
F31 0.00160 0.01263 -0.00896
F32 -0.00068 -0.00272 0.00198
F33 0.00045 0.00037 -0.00006
F34 0.00022 0.00017 0.00009
F35 -0.00255 -0.00532 -0.00018
F36 -0.00305 0.00497 0.00227
F37 -0.00205 0.00056 -0.00016
F38 0.00022 0.00017 -0.00018
F39 0.00032 0.00049 -0.00027
F40 -0.00053 0.00025 -0.00118
F41 -0.00007 0.00001 -0.00033
F42 -0.00008 0.00076 0.00000
F43 -0.00163 0.00124 0.00007
F44 0.00021 -0.00001 0.00000
Ti1 -0.00545 0.00081 0.00068
Ti2 0.00022 -0.00512 0.00319
Mn1 -0.00066 0.00062 0.00067
Mn2 0.01094 0.02056 0.01818
Mn3 0.00009 -0.00396 0.00012
Fe1 -0.00419 0.00055 -0.00137
Fe2 0.00945 0.01318 -0.02475
Zr1 0.00049 -0.00672 -0.00309
Zr2 0.00156 -0.00672 0.00020
Sn1 -0.00083 -0.00088 0.00046
Sn2 -0.00150 0.00052 -0.00003
Sn3 -0.00013 0.00000 0.00092

F10 moved by -0.00645 -0.01354 0.00001; energy -87831.635842
F1 0.00021 -0.00011 0.00087
F2 -0.00009 -0.00038 -0.00087
F3 -0.00105 0.00024 -0.00036
F4 -0.00472 0.00116 -0.00358
F5 -0.00012 -0.00041 -0.00098
F6 -0.00007 -0.00115 -0.00009
F7 -0.00465 0.00144 0.00275
F8 0.00011 -0.00039 -0.00014
F9 0.00004 -0.00049 -0.00024
F10 0.02071 0.04359 -0.00866
F11 0.00105 -0.00003 0.00002
F12 -0.00010 0.00034 0.00055
F13 -0.00048 -0.00006 0.00029
F14 -0.00058 -0.00070 -0.00053
F15 -0.00159 -0.00056 -0.00028
F16 0.00120 -0.00066 -0.00030
F17 0.00163 -0.00747 0.00643
F18 0.00000 -0.00012 -0.00024
F19 0.00016 0.00052 -0.00024
F20 0.00173 -0.00260 -0.00716
F21 -0.00206 -0.00108 -0.00048
F22 0.00020 0.00024 -0.00033
F23 0.00041 0.00019 0.00019
F24 -0.00016 -0.00077 0.00049
F25 -0.00045 -0.00083 -0.00011
F26 -0.00431 0.00180 0.00380
F27 0.00032 -0.00068 0.00028
F28 0.00026 -0.00831 -0.00889
F29 0.00002 0.00024 0.00161
F30 0.00000 -0.00053 0.00025
F31 -0.00167 -0.01211 0.00834
F32 0.00055 0.00268 -0.00186
F33 0.00024 0.00065 -0.00056
F34 0.00026 0.00035 0.00053
F35 0.00233 0.00476 -0.00022
F36 0.00300 -0.00581 -0.00251
F37 0.00167 -0.00046 -0.00005
F38 -0.00017 0.00021 0.00016
F39 -0.00045 0.00061 0.00001
F40 0.00002 -0.00073 0.00057
F41 -0.00003 0.00018 -0.00026
F42 -0.00007 -0.00089 -0.00029
F43 0.00160 -0.00095 -0.00019
F44 0.00048 0.00005 0.00001
Ti1 0.00602 -0.00065 0.00001
Ti2 -0.00026 0.00630 -0.00057
Mn1 -0.00079 -0.00046 -0.00132
Mn2 -0.01074 -0.02009 -0.01775
Mn3 0.00009 0.00384 0.00090
Fe1 0.00335 -0.00091 0.00098
Fe2 -0.00948 -0.01405 0.02623
Zr1 -0.00060 0.00733 0.00408
Zr2 -0.00072 0.00729 -0.00044
Sn1 -0.00098 -0.00083 0.00001
Sn2 -0.00128 0.00043 0.00044
Sn3 0.00000 0.00075 -0.00041

F10 moved by 0.00222 0.00245 0.01463; energy -87831.634018
F1 0.00081 0.00111 0.00760
F2 -0.00013 0.00020 0.00091
F3 0.00049 0.00043 -0.01259
F4 0.01270 0.00011 0.00257
F5 0.00034 0.00092 0.00502
F6 0.00016 0.00024 -0.00102
F7 -0.01859 -0.00027 0.00258
F8 0.00020 -0.00065 0.00172
F9 0.00101 0.00071 -0.00917
F10 -0.00350 -0.00254 -0.29845
F11 0.00129 -0.00010 0.00176
F12 -0.00095 -0.00078 0.00326
F13 -0.00039 -0.00006 0.00140
F14 0.00034 0.00256 -0.00111
F15 0.00245 0.00002 -0.00100
F16 -0.00047 0.00057 0.00058
F17 0.00076 -0.01602 0.00280
F18 -0.00026 0.00015 0.00340
F19 0.00058 0.00142 0.00170
F20 -0.00181 0.02466 0.01201
F21 0.00013 0.00029 -0.00091
F22 -0.00080 0.00031 0.00120
F23 -0.00083 0.00134 0.00338
F24 -0.00022 -0.00087 0.00115
F25 0.00023 -0.00281 -0.00056
F26 -0.01322 0.00020 0.00372
F27 -0.00003 -0.00187 0.00226
F28 0.00016 0.02062 0.00431
F29 -0.00008 0.00106 0.02247
F30 0.00016 -0.00121 0.00143
F31 -0.00299 -0.02175 0.00221
F32 0.02480 -0.00422 0.01283
F33 0.00040 -0.00185 0.00472
F34 0.00125 -0.00088 0.00340
F35 0.00183 0.00084 0.02072
F36 -0.00233 0.00150 -0.00456
F37 -0.00209 0.00015 -0.00141
F38 0.00026 0.00056 0.00636
F39 -0.00004 -0.00214 -0.00118
F40 -0.00035 -0.00128 0.00352
F41 -0.00047 0.00038 0.00177
F42 0.00000 0.00046 -0.00939
F43 -0.00003 -0.00064 -0.00146
F44 0.00108 0.00045 0.00203
Ti1 0.00047 -0.00006 0.00755
Ti2 -0.00024 0.00939 0.00629
Mn1 -0.00257 -0.00318 -0.02052
Mn2 0.01298 0.01084 0.13185
Mn3 0.00005 -0.00763 0.00449
Fe1 -0.00399 0.00021 0.00665
Fe2 -0.00921 -0.00975 0.08570
Zr1 0.00306 -0.01140 0.00957
Zr2 -0.00134 0.00715 0.00239
Sn1 0.00091 -0.00273 -0.01291
Sn2 -0.00449 0.00232 -0.01209
Sn3 0.00253 0.00347 -0.01108

F10 moved by -0.00222 -0.00245 -0.01463; energy -87831.634046
F1 -0.00046 -0.00158 -0.00662
F2 -0.00013 -0.00037 -0.00199
F3 -0.00065 -0.00068 0.01297
F4 -0.01286 -0.00025 -0.00312
F5 -0.00046 -0.00112 -0.00515
F6 0.00016 -0.00088 0.00077
F7 0.01916 0.00041 -0.00258
F8 -0.00005 0.00019 -0.00204
F9 -0.00071 0.00002 0.00851
F10 0.00054 -0.00030 0.29463
F11 0.00035 0.00014 -0.00183
F12 0.00076 0.00142 -0.00277
F13 0.00006 -0.00008 -0.00159
F14 -0.00008 -0.00296 0.00117
F15 -0.00178 0.00012 0.00024
F16 0.00060 -0.00128 -0.00046
F17 -0.00040 0.01536 -0.00311
F18 0.00058 0.00013 -0.00380
F19 -0.00024 -0.00106 -0.00202
F20 0.00187 -0.02532 -0.01225
F21 -0.00062 -0.00033 0.00082
F22 0.00164 0.00020 -0.00209
F23 0.00136 -0.00092 -0.00310
F24 -0.00024 -0.00009 -0.00202
F25 -0.00037 0.00301 0.00057
F26 0.01273 -0.00031 -0.00416
F27 0.00105 0.00063 -0.00193
F28 -0.00017 -0.02095 -0.00413
F29 -0.00009 -0.00118 -0.02298
F30 -0.00013 0.00040 -0.00111
F31 0.00289 0.02206 -0.00236
F32 -0.02547 0.00432 -0.01297
F33 0.00028 0.00282 -0.00528
F34 -0.00076 0.00137 -0.00279
F35 -0.00194 -0.00136 -0.01972
F36 0.00217 -0.00206 0.00447
F37 0.00169 -0.00006 0.00117
F38 -0.00022 -0.00019 -0.00631
F39 -0.00008 0.00320 0.00090
F40 -0.00015 0.00080 -0.00404
F41 0.00035 -0.00021 -0.00234
F42 -0.00014 -0.00058 0.00904
F43 0.00001 0.00093 0.00137
F44 -0.00047 -0.00040 -0.00199
Ti1 0.00003 0.00024 -0.00660
Ti2 0.00021 -0.00827 -0.00344
Mn1 0.00111 0.00333 0.01989
Mn2 -0.01132 -0.00925 -0.11631
Mn3 0.00012 0.00749 -0.00334
Fe1 0.00317 -0.00054 -0.00724
Fe2 0.01180 0.01156 -0.09647
Zr1 -0.00325 0.01188 -0.00891
Zr2 0.00217 -0.00649 -0.00281
Sn1 -0.00267 0.00097 0.01329
Sn2 0.00167 -0.00128 0.01238
Sn3 -0.00262 -0.00271 0.01144

F11 moved by 0.01500 0.00000 0.00001; energy -87831.634565
F1 0.00032 -0.00123 0.00022
F2 -0.00138 0.00019 0.00011
F3 -0.00028 0.00003 0.00066
F4 -0.00048 -0.00043 0.00008
F5 0.01211 -0.00159 -0.03098
F6 0.00015 -0.00025 -0.00006
F7 0.00040 -0.00002 -0.00002
F8 0.01039 0.03396 0.00080
F9 0.00060 0.00062 -0.00086
F10 0.00013 -0.00024 0.00026
F11 -0.21890 -0.00857 -0.00813
F12 0.01692 -0.00120 -0.01835
F13 -0.00153 -0.00044 0.00058
F14 -0.00001 0.00191 0.00067
F15 0.00115 -0.00035 -0.00072
F16 -0.00466 0.00024 0.00107
F17 0.00133 -0.00034 -0.00002
F18 0.00390 0.00220 0.00565
F19 0.00827 -0.03233 0.00018
F20 0.00017 -0.00208 -0.00080
F21 0.00393 -0.00012 -0.00017
F22 0.00062 0.00092 -0.00044
F23 0.00054 0.00286 -0.00039
F24 0.00138 -0.00016 0.00014
F25 -0.00014 0.00219 -0.00110
F26 -0.00080 0.00027 -0.00041
F27 0.01232 -0.00095 -0.00051
F28 -0.00001 -0.00040 0.00027
F29 0.00021 -0.00174 -0.00108
F30 0.00507 -0.02035 -0.00047
F31 0.00081 -0.00227 0.00205
F32 -0.00044 -0.00025 0.00020
F33 0.01234 -0.00002 -0.00097
F34 0.01262 0.00144 0.01889
F35 0.00118 -0.00048 -0.00002
F36 -0.00110 -0.00126 -0.00043
F37 0.00002 0.00052 0.00025
F38 0.00021 0.00286 -0.00011
F39 -0.00092 0.00058 0.00012
F40 0.01106 -0.00929 0.02847
F41 0.01279 0.03531 -0.00304
F42 -0.00004 -0.00017 0.00248
F43 -0.00268 0.00040 0.00079
F44 0.00067 0.00055 -0.00005
Ti1 0.00349 0.00046 -0.00071
Ti2 -0.00386 0.00019 0.00086
Mn1 -0.00481 0.02189 -0.00325
Mn2 -0.00141 0.00076 0.00008
Mn3 0.00195 -0.00033 -0.00112
Fe1 0.00020 -0.00281 -0.00027
Fe2 0.00015 0.00383 0.00006
Zr1 0.00463 0.00216 0.01212
Zr2 -0.00040 -0.00493 -0.01590
Sn1 -0.00407 -0.02404 0.00010
Sn2 0.06707 0.00078 0.01304
Sn3 0.03884 0.00149 0.00003

F11 moved by -0.01500 0.00000 -0.00001; energy -87831.634524
F1 0.00006 0.00079 0.00088
F2 0.00112 -0.00035 -0.00111
F3 0.00009 -0.00029 -0.00022
F4 0.00015 0.00030 -0.00054
F5 -0.01238 0.00141 0.03147
F6 0.00016 -0.00042 -0.00016
F7 0.00009 0.00016 -0.00010
F8 -0.01023 -0.03493 -0.00113
F9 -0.00030 0.00009 0.00026
F10 0.00007 0.00030 -0.00079
F11 0.22376 0.00852 0.00852
F12 -0.01688 0.00183 0.01823
F13 0.00120 0.00027 -0.00061
F14 0.00025 -0.00230 -0.00063
F15 -0.00051 0.00049 -0.00002
F16 0.00477 -0.00094 -0.00111
F17 -0.00095 -0.00018 -0.00022
F18 -0.00354 -0.00186 -0.00597
F19 -0.00789 0.03303 -0.00048
F20 -0.00011 0.00192 0.00083
F21 -0.00443 0.00008 0.00007
F22 0.00015 -0.00042 -0.00046
F23 0.00002 -0.00246 0.00065
F24 -0.00183 -0.00081 -0.00097
F25 0.00000 -0.00202 0.00109
F26 0.00047 -0.00037 0.00004
F27 -0.01131 -0.00030 0.00083
F28 0.00001 -0.00025 -0.00005
F29 -0.00036 0.00162 0.00049
F30 -0.00504 0.01933 0.00073
F31 -0.00092 0.00254 -0.00239
F32 0.00022 0.00020 -0.00013
F33 -0.01162 0.00103 0.00037
F34 -0.01219 -0.00095 -0.01875
F35 -0.00140 -0.00005 -0.00039
F36 0.00098 0.00050 0.00021
F37 -0.00039 -0.00043 -0.00047
F38 -0.00015 -0.00248 0.00011
F39 0.00080 0.00051 -0.00037
F40 -0.01162 0.00855 -0.02852
F41 -0.01286 -0.03452 0.00240
F42 -0.00011 0.00005 -0.00274
F43 0.00266 -0.00009 -0.00092
F44 0.00001 -0.00050 0.00006
Ti1 -0.00295 -0.00028 0.00132
Ti2 0.00383 0.00098 0.00183
Mn1 0.00336 -0.02172 0.00262
Mn2 0.00185 0.00004 0.00135
Mn3 -0.00177 0.00022 0.00211
Fe1 -0.00103 0.00247 -0.00015
Fe2 0.00012 -0.00415 0.00092
Zr1 -0.00482 -0.00160 -0.01121
Zr2 0.00132 0.00549 0.01556
Sn1 0.00226 0.02228 0.00036
Sn2 -0.08309 0.00062 -0.01380
Sn3 -0.02907 -0.00098 0.00099

F11 moved by 0.00645 0.01354 -0.00001; energy -87831.635429
F1 0.00010 -0.00019 0.00035
F2 -0.00069 0.00030 0.00106
F3 -0.00013 0.00003 -0.00007
F4 -0.00070 -0.00023 -0.00021
F5 0.00504 -0.00305 -0.01295
F6 0.00015 0.00025 -0.00017
F7 0.00029 0.00015 -0.00001
F8 0.01852 0.03426 0.00141
F9 0.00032 0.00046 -0.00043
F10 0.00011 -0.00003 -0.00016
F11 -0.10184 -0.06627 0.00066
F12 0.00626 -0.00242 -0.00699
F13 -0.00069 0.00046 -0.00244
F14 0.00012 0.00051 0.00038
F15 0.00047 -0.00008 -0.00048
F16 -0.00145 -0.00075 0.00261
F17 0.00065 -0.00050 -0.00004
F18 0.00187 -0.00013 0.00304
F19 -0.00597 0.00419 -0.00008
F20 0.00002 -0.00088 -0.00017
F21 0.00135 -0.00015 -0.00007
F22 0.00114 0.00142 -0.00047
F23 0.00056 0.00271 -0.00037
F24 0.00048 -0.00031 0.00011
F25 -0.00005 0.00098 -0.00059
F26 0.00001 0.00007 -0.00037
F27 0.00573 -0.00173 0.00013
F28 -0.00001 0.00017 0.00020
F29 -0.00011 -0.00018 -0.00027
F30 -0.00251 0.00146 0.00025
F31 0.00019 -0.00046 0.00032
F32 -0.00022 0.00005 -0.00001
F33 0.00531 -0.00087 -0.00053
F34 0.00568 -0.00142 0.00836
F35 0.00041 -0.00042 -0.00029
F36 -0.00055 -0.00079 -0.00010
F37 0.00005 0.00026 0.00007
F38 0.00029 0.00262 0.00012
F39 -0.00040 -0.00027 -0.00010
F40 -0.00231 -0.00408 0.00321
F41 0.02136 0.03645 -0.00339
F42 -0.00009 -0.00016 0.00125
F43 -0.00092 -0.00006 0.00024
F44 0.00064 0.00114 -0.00002
Ti1 0.00148 0.00040 0.00230
Ti2 -0.00157 0.00012 0.00078
Mn1 -0.00113 -0.00174 0.00031
Mn2 -0.00044 0.00044 0.00070
Mn3 0.00090 0.00005 -0.00138
Fe1 -0.00042 -0.00169 0.00000
Fe2 0.00037 0.00062 0.00023
Zr1 0.00235 0.00204 0.00498
Zr2 -0.00024 0.00084 -0.00574
Sn1 -0.00432 -0.02281 -0.00023
Sn2 0.02873 0.00972 0.00557
Sn3 0.01578 0.00946 -0.00062

F11 moved by -0.00645 -0.01354 0.00001; energy -87831.635419
F1 0.00028 -0.00025 0.00077
F2 0.00044 -0.00047 -0.00213
F3 -0.00006 -0.00028 0.00050
F4 0.00035 0.00009 -0.00025
F5 -0.00515 0.00293 0.01281
F6 0.00016 -0.00090 -0.00005
F7 0.00018 -0.00001 -0.00011
F8 -0.01926 -0.03605 -0.00178
F9 -0.00003 0.00025 -0.00017
F10 0.00009 0.00009 -0.00037
F11 0.10387 0.06595 -0.00041
F12 -0.00648 0.00302 0.00742
F13 0.00034 -0.00059 0.00232
F14 0.00013 -0.00092 -0.00034
F15 0.00017 0.00023 -0.00026
F16 0.00157 0.00003 -0.00255
F17 -0.00028 -0.00002 -0.00020
F18 -0.00153 0.00041 -0.00346
F19 0.00624 -0.00383 -0.00024
F20 0.00003 0.00071 0.00020
F21 -0.00185 0.00011 -0.00004
F22 -0.00047 -0.00093 -0.00043
F23 0.00000 -0.00231 0.00057
F24 -0.00094 -0.00065 -0.00093
F25 -0.00009 -0.00079 0.00059
F26 -0.00032 -0.00018 0.00001
F27 -0.00474 0.00051 0.00018
F28 0.00002 -0.00084 0.00001
F29 -0.00005 0.00006 -0.00031
F30 0.00257 -0.00233 0.00004
F31 -0.00031 0.00075 -0.00068
F32 0.00002 -0.00009 0.00008
F33 -0.00459 0.00185 -0.00007
F34 -0.00517 0.00200 -0.00782
F35 -0.00063 -0.00011 -0.00012
F36 0.00042 0.00001 -0.00012
F37 -0.00044 -0.00016 -0.00028
F38 -0.00023 -0.00224 -0.00002
F39 0.00028 0.00136 -0.00016
F40 0.00167 0.00361 -0.00390
F41 -0.02050 -0.03487 0.00266
F42 -0.00007 0.00004 -0.00155
F43 0.00090 0.00036 -0.00037
F44 0.00012 -0.00110 0.00004
Ti1 -0.00093 -0.00022 -0.00161
Ti2 0.00156 0.00100 0.00189
Mn1 -0.00033 0.00193 -0.00095
Mn2 0.00088 0.00039 0.00072
Mn3 -0.00074 -0.00017 0.00242
Fe1 -0.00042 0.00134 -0.00047
Fe2 -0.00009 -0.00096 0.00075
Zr1 -0.00245 -0.00146 -0.00402
Zr2 0.00109 -0.00019 0.00549
Sn1 0.00252 0.02110 0.00070
Sn2 -0.03303 -0.00823 -0.00530
Sn3 -0.01473 -0.00904 0.00120

F11 moved by 0.00222 0.00245 0.01463; energy -87831.635800
F1 0.00022 -0.00042 -0.00028
F2 -0.00050 0.00093 0.00183
F3 -0.00023 -0.00030 0.00254
F4 0.00024 -0.00030 0.00036
F5 -0.00893 -0.00015 0.00150
F6 0.00016 -0.00083 0.00031
F7 0.00036 0.00015 0.00012
F8 0.00467 0.01056 -0.00354
F9 -0.00002 0.00017 0.00224
F10 0.00004 -0.00005 0.00160
F11 -0.04142 -0.00803 -0.04760
F12 -0.00744 0.00015 0.00042
F13 -0.00056 -0.00158 0.00339
F14 0.00038 0.00139 0.00061
F15 0.00017 0.00017 0.00001
F16 -0.00025 0.00038 0.00613
F17 0.00045 -0.00016 0.00053
F18 0.00190 0.00115 0.00032
F19 -0.00080 -0.00094 -0.00269
F20 -0.00011 0.00061 0.00023
F21 0.00063 0.00007 0.00073
F22 0.00054 0.00050 -0.00076
F23 0.00036 0.00097 -0.00054
F24 0.00023 0.00002 0.00056
F25 -0.00020 -0.00056 0.00028
F26 -0.00071 -0.00016 0.00021
F27 0.00306 -0.00057 -0.00160
F28 0.00000 -0.00013 0.00055
F29 -0.00003 -0.00070 -0.00190
F30 -0.00074 -0.00041 -0.00086
F31 0.00033 -0.00162 0.00124
F32 -0.00026 -0.00021 0.00026
F33 0.00279 -0.00012 -0.00179
F34 0.01143 0.00049 0.00841
F35 0.00022 -0.00074 0.00034
F36 -0.00016 0.00019 0.00133
F37 0.00003 0.00031 0.00051
F38 0.00013 0.00094 -0.00129
F39 -0.00027 0.00050 0.00061
F40 0.01411 -0.00814 0.01580
F41 0.00413 0.00873 -0.00479
F42 -0.00005 -0.00022 0.00386
F43 -0.00076 -0.00028 0.00113
F44 0.00048 0.00026 -0.00036
Ti1 0.00111 0.00175 -0.00508
Ti2 -0.00085 -0.00039 -0.00242
Mn1 -0.00126 0.00139 0.00211
Mn2 -0.00019 0.00091 -0.00181
Mn3 0.00070 -0.00073 -0.00420
Fe1 -0.00031 -0.00065 -0.00141
Fe2 0.00020 0.00093 -0.00060
Zr1 0.00267 0.00054 -0.00488
Zr2 -0.00326 -0.00178 -0.01079
Sn1 -0.00194 -0.00756 0.00263
Sn2 0.01469 0.00192 0.02015
Sn3 0.00482 0.00154 0.01621

F11 moved by -0.00222 -0.00245 -0.01463; energy -87831.635800
F1 0.00016 -0.00002 0.00140
F2 0.00025 -0.00113 -0.00291
F3 0.00003 0.00005 -0.00212
F4 -0.00059 0.00016 -0.00082
F5 0.00865 -0.00005 -0.00168
F6 0.00015 0.00018 -0.00053
F7 0.00012 -0.00001 -0.00024
F8 -0.00446 -0.01098 0.00330
F9 0.00032 0.00054 -0.00283
F10 0.00015 0.00011 -0.00213
F11 0.04304 0.00834 0.04710
F12 0.00734 0.00051 0.00004
F13 0.00022 0.00148 -0.00356
F14 -0.00012 -0.00177 -0.00058
F15 0.00048 -0.00003 -0.00074
F16 0.00038 -0.00105 -0.00586
F17 -0.00007 -0.00036 -0.00076
F18 -0.00155 -0.00085 -0.00078
F19 0.00120 0.00126 0.00236
F20 0.00016 -0.00078 -0.00021
F21 -0.00112 -0.00011 -0.00084
F22 0.00023 0.00000 -0.00014
F23 0.00019 -0.00057 0.00084
F24 -0.00068 -0.00099 -0.00136
F25 0.00006 0.00074 -0.00030
F26 0.00040 0.00005 -0.00058
F27 -0.00204 -0.00067 0.00191
F28 0.00001 -0.00054 -0.00033
F29 -0.00012 0.00057 0.00129
F30 0.00075 -0.00044 0.00116
F31 -0.00045 0.00188 -0.00158
F32 0.00005 0.00016 -0.00019
F33 -0.00211 0.00111 0.00119
F34 -0.01126 0.00003 -0.00803
F35 -0.00044 0.00021 -0.00074
F36 0.00002 -0.00096 -0.00154
F37 -0.00043 -0.00022 -0.00072
F38 -0.00007 -0.00057 0.00124
F39 0.00015 0.00058 -0.00087
F40 -0.01424 0.00734 -0.01601
F41 -0.00433 -0.00863 0.00414
F42 -0.00010 0.00010 -0.00414
F43 0.00073 0.00058 -0.00125
F44 0.00020 -0.00021 0.00037
Ti1 -0.00058 -0.00160 0.00580
Ti2 0.00084 0.00153 0.00507
Mn1 -0.00020 -0.00123 -0.00275
Mn2 0.00064 -0.00008 0.00321
Mn3 -0.00054 0.00062 0.00524
Fe1 -0.00052 0.00029 0.00100
Fe2 0.00008 -0.00125 0.00159
Zr1 -0.00271 0.00005 0.00584
Zr2 0.00404 0.00237 0.01047
Sn1 0.00014 0.00583 -0.00216
Sn2 -0.01730 -0.00088 -0.01954
Sn3 -0.00514 -0.00079 -0.01582

F12 moved by 0.01500 0.00000 0.00001; energy -87831.635911
F1 0.00020 -0.00022 0.00081
F2 0.00180 0.00238 0.00184
F3 -0.00012 -0.00031 0.00082
F4 0.00121 -0.00010 -0.00007
F5 0.00164 -0.00009 -0.00012
F6 0.00014 -0.00233 -0.00018
F7 0.00036 0.00006 -0.00008
F8 0.00123 0.00001 -0.00019
F9 0.00017 0.00017 -0.00109
F10 0.00005 0.00007 -0.00114
F11 0.01759 -0.00097 -0.00986
F12 -0.03885 -0.00384 -0.00501
F13 0.00169 -0.00228 0.00319
F14 0.00006 -0.00013 0.00015
F15 -0.00155 0.00005 -0.00046
F16 0.00009 -0.00033 -0.00035
F17 0.00058 -0.00030 -0.00118
F18 -0.00099 0.00025 0.00095
F19 0.00163 0.00157 -0.00009
F20 0.00009 -0.00002 0.00001
F21 -0.00037 -0.00001 0.00001
F22 0.00038 -0.00023 -0.00045
F23 0.00030 0.00005 0.00045
F24 0.00301 -0.00504 -0.00524
F25 0.00000 -0.00011 0.00001
F26 -0.00154 -0.00020 0.00011
F27 0.00515 -0.00280 0.00532
F28 -0.00004 0.00038 0.00014
F29 -0.00015 -0.00005 -0.00057
F30 -0.00263 0.00391 -0.00112
F31 -0.00014 0.00026 -0.00028
F32 -0.00022 0.00002 0.00000
F33 0.01477 0.00821 0.01022
F34 0.00275 0.00022 0.00031
F35 0.00171 0.00244 -0.00263
F36 0.00008 -0.00040 -0.00025
F37 0.00137 -0.00002 -0.00033
F38 0.00001 -0.00007 -0.00065
F39 0.00028 0.00036 0.00053
F40 -0.00129 -0.00014 -0.00141
F41 -0.00189 -0.00523 -0.00268
F42 -0.00015 -0.00005 0.00074
F43 0.00010 0.00014 -0.00014
F44 0.00033 0.00050 0.00001
Ti1 -0.00026 0.00267 -0.00421
Ti2 0.00031 0.00316 0.00698
Mn1 -0.00055 -0.00152 -0.00053
Mn2 0.00056 -0.00076 0.00343
Mn3 0.00000 -0.00128 -0.00260
Fe1 -0.00045 -0.00006 -0.00032
Fe2 0.00008 -0.00038 0.00091
Zr1 -0.00066 0.00029 0.00096
Zr2 0.00132 0.00070 -0.00052
Sn1 -0.00026 0.00068 0.00022
Sn2 -0.02005 0.00171 -0.00174
Sn3 0.01114 -0.00102 0.00726

F12 moved by -0.01500 0.00000 -0.00001; energy -87831.635914
F1 0.00018 -0.00022 0.00031
F2 -0.00210 -0.00262 -0.00293
F3 -0.00008 0.00006 -0.00042
F4 -0.00157 -0.00004 -0.00039
F5 -0.00178 -0.00010 -0.00007
F6 0.00018 0.00168 -0.00005
F7 0.00012 0.00009 -0.00004
F8 -0.00109 -0.00050 -0.00014
F9 0.00013 0.00054 0.00048
F10 0.00015 -0.00001 0.00060
F11 -0.01620 0.00104 0.01010
F12 0.03875 0.00433 0.00761
F13 -0.00208 0.00221 -0.00335
F14 0.00019 -0.00028 -0.00013
F15 0.00219 0.00009 -0.00027
F16 0.00006 -0.00038 0.00042
F17 -0.00020 -0.00021 0.00093
F18 0.00132 0.00005 -0.00143
F19 -0.00129 -0.00114 -0.00024
F20 -0.00004 -0.00014 0.00002
F21 -0.00013 -0.00002 -0.00012
F22 0.00040 0.00073 -0.00044
F23 0.00026 0.00034 -0.00015
F24 -0.00338 0.00394 0.00436
F25 -0.00014 0.00029 -0.00003
F26 0.00124 0.00010 -0.00048
F27 -0.00416 0.00153 -0.00490
F28 0.00005 -0.00105 0.00008
F29 -0.00001 -0.00006 -0.00002
F30 0.00270 -0.00456 0.00134
F31 0.00002 0.00002 -0.00007
F32 0.00001 -0.00006 0.00007
F33 -0.01389 -0.00696 -0.01053
F34 -0.00226 0.00030 0.00032
F35 -0.00189 -0.00290 0.00219
F36 -0.00021 -0.00038 0.00003
F37 -0.00175 0.00011 0.00011
F38 0.00004 0.00044 0.00061
F39 -0.00040 0.00073 -0.00080
F40 0.00079 -0.00035 0.00081
F41 0.00183 0.00529 0.00205
F42 0.00000 -0.00008 -0.00105
F43 -0.00012 0.00016 0.00002
F44 0.00035 -0.00045 0.00001
Ti1 0.00079 -0.00251 0.00494
Ti2 -0.00033 -0.00203 -0.00429
Mn1 -0.00088 0.00158 -0.00010
Mn2 -0.00010 0.00158 -0.00202
Mn3 0.00016 0.00117 0.00366
Fe1 -0.00039 -0.00028 -0.00008
Fe2 0.00020 0.00005 0.00009
Zr1 0.00057 0.00029 -0.00001
Zr2 -0.00051 -0.00009 0.00029
Sn1 -0.00152 -0.00232 0.00024
Sn2 0.01725 -0.00073 0.00208
Sn3 -0.01143 0.00169 -0.00931

F12 moved by 0.00645 0.01354 -0.00001; energy -87831.635841
F1 0.00014 0.00026 0.00142
F2 0.00265 0.00230 0.00227
F3 -0.00016 -0.00006 -0.00012
F4 -0.00010 -0.00003 -0.00041
F5 0.00068 -0.00029 0.00012
F6 -0.00003 0.00063 -0.00004
F7 -0.00004 0.00011 -0.00015
F8 0.00041 0.00023 -0.00016
F9 0.00004 0.00036 0.00027
F10 0.00009 0.00003 -0.00166
F11 0.00679 -0.00246 -0.00395
F12 -0.02052 -0.04408 -0.00763
F13 -0.00130 0.00041 -0.00120
F14 0.00005 -0.00031 0.00024
F15 -0.00037 0.00074 0.00098
F16 -0.00007 -0.00054 0.00004
F17 0.00033 -0.00216 -0.00034
F18 -0.00031 -0.00071 0.00219
F19 0.00082 0.00587 -0.00022
F20 0.00011 0.00007 -0.00007
F21 -0.00015 -0.00010 0.00017
F22 -0.00279 0.00072 -0.00053
F23 0.00029 0.00144 -0.00021
F24 -0.00250 0.00065 0.00151
F25 -0.00006 0.00026 0.00003
F26 -0.00089 0.00032 -0.00095
F27 -0.00116 -0.00272 0.00009
F28 0.00009 0.00170 0.00017
F29 -0.00020 0.00018 -0.00185
F30 0.00024 0.02357 -0.00977
F31 -0.00010 0.00015 -0.00038
F32 0.00018 0.00007 -0.00009
F33 0.01743 0.00436 0.00989
F34 0.00141 -0.00035 -0.00002
F35 0.00344 0.00304 -0.00383
F36 -0.00005 -0.00048 -0.00010
F37 -0.00036 0.00004 0.00010
F38 0.00012 0.00095 0.00100
F39 0.00002 -0.00104 0.00001
F40 -0.00057 -0.00102 -0.00219
F41 -0.00359 0.01297 0.00762
F42 -0.00009 -0.00015 0.00103
F43 0.00002 0.00008 -0.00007
F44 0.00310 0.00113 -0.00004
Ti1 0.00181 0.00039 0.00213
Ti2 0.00182 0.00164 -0.00126
Mn1 0.00246 -0.01023 0.00007
Mn2 -0.00026 -0.00022 0.00489
Mn3 -0.00069 -0.00053 -0.00338
Fe1 -0.00041 -0.00044 -0.00048
Fe2 -0.00004 -0.00061 0.00205
Zr1 -0.00022 0.00044 0.00010
Zr2 0.00125 0.00191 -0.00112
Sn1 -0.00174 -0.00894 -0.00033
Sn2 -0.01059 0.00393 -0.00148
Sn3 0.00358 0.00645 0.00551

F12 moved by -0.00645 -0.01354 0.00001; energy -87831.635832
F1 0.00024 -0.00069 -0.00034
F2 -0.00301 -0.00256 -0.00338
F3 -0.00003 -0.00020 0.00054
F4 -0.00025 -0.00011 -0.00005
F5 -0.00081 0.00009 -0.00034
F6 0.00034 -0.00127 -0.00018
F7 0.00052 0.00004 0.00003
F8 -0.00027 -0.00066 -0.00016
F9 0.00026 0.00036 -0.00087
F10 0.00010 0.00003 0.00113
F11 -0.00503 0.00254 0.00386
F12 0.02024 0.04507 0.00990
F13 0.00096 -0.00056 0.00108
F14 0.00020 -0.00009 -0.00021
F15 0.00103 -0.00061 -0.00174
F16 0.00021 -0.00018 0.00002
F17 0.00005 0.00164 0.00011
F18 0.00064 0.00099 -0.00267
F19 -0.00046 -0.00561 -0.00010
F20 -0.00006 -0.00025 0.00010
F21 -0.00035 0.00006 -0.00029
F22 0.00363 -0.00020 -0.00037
F23 0.00026 -0.00104 0.00049
F24 0.00206 -0.00160 -0.00230
F25 -0.00009 -0.00008 -0.00004
F26 0.00057 -0.00041 0.00057
F27 0.00208 0.00149 0.00018
F28 -0.00008 -0.00236 0.00005
F29 0.00005 -0.00029 0.00131
F30 -0.00022 -0.02496 0.01042
F31 -0.00002 0.00014 0.00003
F32 -0.00039 -0.00011 0.00016
F33 -0.01645 -0.00330 -0.01022
F34 -0.00093 0.00086 0.00064
F35 -0.00353 -0.00346 0.00333
F36 -0.00009 -0.00030 -0.00011
F37 -0.00004 0.00005 -0.00031
F38 -0.00006 -0.00057 -0.00102
F39 -0.00014 0.00212 -0.00027
F40 0.00007 0.00053 0.00158
F41 0.00337 -0.01270 -0.00801
F42 -0.00006 0.00003 -0.00134
F43 -0.00004 0.00022 -0.00005
F44 -0.00248 -0.00108 0.00006
Ti1 -0.00127 -0.00022 -0.00143
Ti2 -0.00184 -0.00052 0.00390
Mn1 -0.00397 0.01040 -0.00066
Mn2 0.00072 0.00107 -0.00346
Mn3 0.00084 0.00040 0.00444
Fe1 -0.00043 0.00009 0.00006
Fe2 0.00032 0.00027 -0.00110
Zr1 0.00012 0.00016 0.00085
Zr2 -0.00043 -0.00131 0.00090
Sn1 -0.00006 0.00720 0.00079
Sn2 0.00780 -0.00286 0.00186
Sn3 -0.00382 -0.00575 -0.00743

F12 moved by 0.00222 0.00245 0.01463; energy -87831.633483
F1 0.00042 -0.00027 -0.00132
F2 0.00280 0.00276 0.00013
F3 -0.00003 -0.00040 0.00381
F4 0.00064 -0.00030 0.00029
F5 0.00064 0.00019 0.00404
F6 0.00007 0.00000 0.00017
F7 0.00020 0.00007 0.00065
F8 0.00071 -0.00240 -0.00128
F9 -0.00043 0.00027 0.00370
F10 -0.00012 -0.00019 0.00252
F11 -0.01488 0.00022 0.00129
F12 -0.01255 -0.01492 -0.37275
F13 0.00168 -0.00178 -0.00047
F14 0.00013 0.00057 0.00116
F15 -0.00089 0.00303 0.00268
F16 -0.00049 -0.00038 0.00149
F17 -0.00199 0.00033 0.00221
F18 -0.00063 -0.00038 0.00325
F19 0.00109 0.00344 -0.00041
F20 0.00014 0.00020 0.00089
F21 0.00047 0.00002 0.00127
F22 -0.00089 0.00051 -0.00115
F23 0.00032 0.00062 -0.00286
F24 -0.00330 0.00208 -0.00091
F25 -0.00002 -0.00011 0.00099
F26 0.00086 -0.00201 0.00167
F27 0.00955 -0.00350 0.00272
F28 0.00007 0.00027 0.00053
F29 -0.00017 -0.00032 -0.00015
F30 -0.00097 -0.01592 0.00248
F31 0.00002 -0.00058 0.00087
F32 -0.00005 -0.00008 0.00080
F33 0.01845 0.00650 0.00471
F34 0.00059 -0.00031 -0.00407
F35 -0.00210 -0.00241 -0.00052
F36 0.00024 0.00033 0.00164
F37 -0.00131 0.00032 0.00048
F38 0.00013 0.00084 0.00236
F39 0.00149 -0.00072 0.00139
F40 -0.00026 0.00015 0.00250
F41 -0.00249 0.01829 0.00317
F42 0.00010 -0.00008 0.00430
F43 -0.00057 -0.00004 0.00102
F44 0.00133 0.00045 -0.00034
Ti1 -0.00475 0.00495 -0.00387
Ti2 0.00698 -0.00518 -0.00426
Mn1 -0.00193 0.00195 0.00238
Mn2 0.00277 0.00344 -0.00299
Mn3 -0.00324 -0.00323 -0.00504
Fe1 -0.00052 -0.00045 -0.00501
Fe2 0.00034 0.00032 -0.00330
Zr1 -0.00008 -0.00007 -0.00745
Zr2 0.00074 0.00026 -0.01035
Sn1 -0.00222 -0.00632 0.00527
Sn2 -0.00618 0.00213 0.00672
Sn3 0.01008 0.00778 0.35305

F12 moved by -0.00222 -0.00245 -0.01463; energy -87831.633614
F1 -0.00004 -0.00017 0.00242
F2 -0.00309 -0.00297 -0.00115
F3 -0.00017 0.00014 -0.00338
F4 -0.00100 0.00016 -0.00075
F5 -0.00077 -0.00038 -0.00424
F6 0.00025 -0.00065 -0.00038
F7 0.00028 0.00007 -0.00077
F8 -0.00055 0.00192 0.00095
F9 0.00073 0.00045 -0.00429
F10 0.00032 0.00025 -0.00303
F11 0.01628 -0.00017 -0.00145
F12 0.01216 0.01552 0.34462
F13 -0.00201 0.00164 0.00041
F14 0.00012 -0.00096 -0.00112
F15 0.00157 -0.00299 -0.00351
F16 0.00062 -0.00032 -0.00142
F17 0.00244 -0.00086 -0.00250
F18 0.00094 0.00065 -0.00371
F19 -0.00074 -0.00305 0.00008
F20 -0.00009 -0.00036 -0.00087
F21 -0.00096 -0.00006 -0.00138
F22 0.00167 -0.00001 0.00025
F23 0.00023 -0.00023 0.00314
F24 0.00285 -0.00303 0.00021
F25 -0.00013 0.00029 -0.00100
F26 -0.00118 0.00196 -0.00207
F27 -0.00827 0.00216 -0.00237
F28 -0.00007 -0.00095 -0.00030
F29 0.00001 0.00020 -0.00045
F30 0.00098 0.01509 -0.00231
F31 -0.00014 0.00085 -0.00122
F32 -0.00016 0.00004 -0.00073
F33 -0.01738 -0.00530 -0.00528
F34 -0.00012 0.00083 0.00466
F35 0.00186 0.00186 0.00018
F36 -0.00038 -0.00110 -0.00185
F37 0.00092 -0.00022 -0.00068
F38 -0.00008 -0.00046 -0.00239
F39 -0.00165 0.00183 -0.00169
F40 -0.00024 -0.00061 -0.00308
F41 0.00229 -0.01775 -0.00375
F42 -0.00025 -0.00005 -0.00458
F43 0.00055 0.00034 -0.00114
F44 -0.00067 -0.00040 0.00035
Ti1 0.00534 -0.00484 0.00450
Ti2 -0.00710 0.00637 0.00684
Mn1 0.00049 -0.00189 -0.00300
Mn2 -0.00236 -0.00265 0.00434
Mn3 0.00346 0.00317 0.00608
Fe1 -0.00031 0.00010 0.00460
Fe2 -0.00006 -0.00065 0.00427
Zr1 -0.00002 0.00065 0.00839
Zr2 0.00009 0.00034 0.01005
Sn1 0.00040 0.00462 -0.00476
Sn2 0.00337 -0.00117 -0.00625
Sn3 -0.01022 -0.00729 -0.32368

F13 moved by 0.01500 0.00000 0.00001; energy -87831.635906
F1 0.00485 -0.00598 -0.00385
F2 -0.00011 0.00003 -0.00035
F3 0.00160 0.00005 -0.00067
F4 0.00094 -0.00018 0.01033
F5 -0.00010 -0.00002 -0.00045
F6 -0.00369 0.00046 -0.00004
F7 0.00006 0.00008 -0.00008
F8 -0.00004 0.00103 -0.00016
F9 0.00020 0.00044 -0.00046
F10 0.00074 0.00007 -0.00061
F11 -0.00055 0.00010 -0.00024
F12 0.00182 -0.00186 0.00222
F13 -0.03946 -0.00160 0.02311
F14 0.00007 -0.00031 -0.00008
F15 0.00053 -0.00007 -0.00031
F16 -0.00003 -0.00034 -0.00004
F17 0.00063 -0.00052 -0.00004
F18 0.00029 -0.00002 -0.00013
F19 0.00100 -0.00040 -0.00196
F20 0.00005 -0.00002 -0.00013
F21 -0.00019 -0.00004 -0.00011
F22 -0.00089 0.00029 -0.00034
F23 0.00332 0.00377 0.00225
F24 -0.00013 -0.00029 -0.00001
F25 -0.00011 0.00021 -0.00008
F26 0.00921 0.00017 -0.01449
F27 0.00108 -0.00063 0.00007
F28 0.00058 0.00001 0.00012
F29 -0.00014 -0.00022 -0.00153
F30 0.00008 -0.00154 -0.00004
F31 -0.00003 0.00003 -0.00026
F32 0.00013 -0.00002 -0.00015
F33 0.00162 0.00040 -0.00044
F34 0.00575 0.00743 -0.00318
F35 0.00096 -0.00033 0.00024
F36 -0.00005 -0.00033 -0.00011
F37 -0.00040 0.00017 -0.00008
F38 0.00003 0.00035 0.00007
F39 -0.00349 -0.00094 -0.00067
F40 -0.00029 -0.00035 -0.00045
F41 0.00197 0.00007 0.00353
F42 -0.00007 -0.00011 -0.00031
F43 -0.00003 0.00021 -0.00014
F44 0.00150 0.00002 0.00008
Ti1 0.02204 -0.00017 -0.01794
Ti2 -0.00013 0.00023 0.00086
Mn1 -0.00053 0.00204 0.00348
Mn2 -0.00696 0.00039 0.00014
Mn3 0.00021 0.00027 0.00031
Fe1 0.00004 -0.00023 0.00046
Fe2 -0.00020 -0.00016 0.00135
Zr1 -0.00003 0.00010 0.00099
Zr2 0.00047 0.00055 0.00020
Sn1 -0.00135 -0.00306 -0.00282
Sn2 -0.00228 -0.00136 0.00432
Sn3 -0.00051 0.00209 -0.00150

F13 moved by -0.01500 0.00000 -0.00001; energy -87831.635908
F1 -0.00462 0.00577 0.00508
F2 -0.00014 -0.00020 -0.00073
F3 -0.00182 -0.00038 0.00157
F4 -0.00133 0.00004 -0.01110
F5 -0.00003 -0.00017 0.00028
F6 0.00401 -0.00133 -0.00011
F7 0.00045 0.00007 -0.00003
F8 0.00019 -0.00150 -0.00016
F9 0.00009 0.00026 -0.00013
F10 -0.00054 -0.00001 0.00006
F11 0.00218 -0.00006 0.00016
F12 -0.00194 0.00244 -0.00171
F13 0.03967 0.00149 -0.02653
F14 0.00018 -0.00005 0.00013
F15 0.00011 0.00021 -0.00043
F16 0.00016 -0.00037 0.00012
F17 -0.00025 -0.00002 -0.00020
F18 0.00003 0.00030 -0.00031
F19 -0.00068 0.00082 0.00168
F20 0.00000 -0.00015 0.00017
F21 -0.00031 0.00000 0.00000
F22 0.00166 0.00022 -0.00056
F23 -0.00267 -0.00325 -0.00195
F24 -0.00033 -0.00069 -0.00084
F25 -0.00003 -0.00007 0.00009
F26 -0.00930 -0.00027 0.01367
F27 -0.00006 -0.00062 0.00026
F28 -0.00057 -0.00066 0.00010
F29 -0.00002 0.00011 0.00099
F30 -0.00004 0.00067 0.00035
F31 -0.00009 0.00024 -0.00009
F32 -0.00037 -0.00003 0.00024
F33 -0.00094 0.00060 -0.00016
F34 -0.00543 -0.00718 0.00386
F35 -0.00118 -0.00021 -0.00067
F36 -0.00008 -0.00045 -0.00010
F37 0.00001 -0.00007 -0.00013
F38 0.00003 0.00004 -0.00004
F39 0.00336 0.00222 0.00048
F40 -0.00021 -0.00013 -0.00012
F41 -0.00202 0.00012 -0.00399
F42 -0.00008 0.00000 0.00002
F43 0.00000 0.00009 0.00003
F44 -0.00083 0.00003 -0.00006
Ti1 -0.02204 0.00036 0.02186
Ti2 0.00011 0.00101 0.00187
Mn1 -0.00093 -0.00191 -0.00419
Mn2 0.00741 0.00043 0.00132
Mn3 -0.00004 -0.00045 0.00077
Fe1 -0.00089 -0.00014 -0.00106
Fe2 0.00049 -0.00017 -0.00040
Zr1 -0.00006 0.00050 -0.00010
Zr2 0.00035 0.00003 -0.00053
Sn1 -0.00046 0.00130 0.00323
Sn2 -0.00049 0.00237 -0.00401
Sn3 0.00038 -0.00130 0.00194

F13 moved by 0.00645 0.01354 -0.00001; energy -87831.635856
F1 -0.00265 0.00121 0.00233
F2 -0.00009 0.00068 -0.00061
F3 0.00041 0.00150 0.00314
F4 0.00053 -0.00228 0.00432
F5 -0.00006 -0.00012 -0.00062
F6 -0.00087 0.01697 -0.01529
F7 0.00041 0.00005 0.00003
F8 0.00000 0.00178 -0.00013
F9 0.00020 0.00132 -0.00194
F10 0.00035 0.00005 -0.00040
F11 -0.00008 0.00072 -0.00159
F12 -0.00130 0.00085 -0.00043
F13 -0.01836 -0.04232 0.01770
F14 0.00011 -0.00017 0.00015
F15 -0.00134 0.00073 -0.00041
F16 0.00016 -0.00034 -0.00007
F17 0.00036 0.00114 -0.00026
F18 0.00025 0.00001 -0.00025
F19 0.00038 -0.00129 -0.00092
F20 0.00002 -0.00013 -0.00002
F21 -0.00046 0.00000 -0.00017
F22 -0.00030 0.00079 0.00045
F23 0.00495 0.00414 0.00283
F24 -0.00004 0.00055 0.00042
F25 -0.00007 -0.00003 -0.00013
F26 0.00336 -0.00265 -0.00603
F27 0.00087 -0.00030 -0.00013
F28 0.00023 -0.00030 0.00001
F29 -0.00008 -0.00005 0.00017
F30 -0.00004 0.00009 0.00025
F31 -0.00007 0.00029 -0.00021
F32 -0.00023 -0.00005 0.00006
F33 0.00115 0.00005 -0.00065
F34 0.00880 0.00864 -0.00433
F35 0.00041 -0.00060 0.00001
F36 0.00019 -0.00020 -0.00007
F37 0.00149 0.00086 -0.00016
F38 0.00007 0.00027 0.00040
F39 -0.00217 0.00627 0.01358
F40 -0.00033 -0.00015 -0.00055
F41 0.00105 -0.00165 0.00179
F42 -0.00012 0.00037 0.00033
F43 0.00017 0.00023 -0.00017
F44 0.00068 -0.00003 0.00030
Ti1 0.00987 0.01561 -0.01680
Ti2 -0.00005 -0.00836 0.00152
Mn1 0.00003 0.00073 -0.00210
Mn2 -0.00280 0.00090 0.00042
Mn3 0.00025 -0.00393 0.00020
Fe1 -0.00035 0.00023 -0.00068
Fe2 0.00004 -0.00016 0.00044
Zr1 -0.00038 -0.00011 0.00176
Zr2 0.00042 0.00005 -0.00022
Sn1 -0.00239 -0.00236 -0.00413
Sn2 -0.00311 -0.00039 0.00553
Sn3 0.00054 0.00085 0.00124

F13 moved by -0.00645 -0.01354 0.00001; energy -87831.635857
F1 0.00300 -0.00165 -0.00120
F2 -0.00015 -0.00085 -0.00047
F3 -0.00064 -0.00183 -0.00222
F4 -0.00075 0.00220 -0.00479
F5 -0.00007 -0.00007 0.00044
F6 0.00110 -0.01726 0.01458
F7 0.00010 0.00009 -0.00013
F8 0.00016 -0.00226 -0.00019
F9 0.00009 -0.00060 0.00132
F10 -0.00015 0.00001 -0.00013
F11 0.00173 -0.00070 0.00155
F12 0.00114 -0.00020 0.00092
F13 0.01855 0.04258 -0.02078
F14 0.00014 -0.00019 -0.00011
F15 0.00197 -0.00059 -0.00033
F16 -0.00002 -0.00036 0.00016
F17 0.00001 -0.00162 0.00001
F18 0.00007 0.00028 -0.00019
F19 -0.00005 0.00171 0.00060
F20 0.00003 -0.00003 0.00006
F21 -0.00004 -0.00004 0.00007
F22 0.00105 -0.00026 -0.00131
F23 -0.00419 -0.00358 -0.00250
F24 -0.00043 -0.00152 -0.00126
F25 -0.00007 0.00017 0.00013
F26 -0.00381 0.00249 0.00563
F27 0.00014 -0.00094 0.00045
F28 -0.00023 -0.00041 0.00021
F29 -0.00008 -0.00006 -0.00072
F30 0.00008 -0.00097 0.00006
F31 -0.00005 -0.00002 -0.00014
F32 -0.00001 0.00000 0.00003
F33 -0.00047 0.00096 0.00006
F34 -0.00875 -0.00852 0.00508
F35 -0.00064 0.00007 -0.00044
F36 -0.00031 -0.00057 -0.00014
F37 -0.00186 -0.00076 -0.00006
F38 -0.00001 0.00011 -0.00037
F39 0.00215 -0.00527 -0.01420
F40 -0.00017 -0.00033 -0.00001
F41 -0.00116 0.00182 -0.00236
F42 -0.00003 -0.00049 -0.00063
F43 -0.00020 0.00006 0.00005
F44 0.00000 0.00007 -0.00028
Ti1 -0.00960 -0.01570 0.02083
Ti2 0.00004 0.00944 0.00121
Mn1 -0.00145 -0.00060 0.00142
Mn2 0.00326 -0.00007 0.00103
Mn3 -0.00009 0.00383 0.00089
Fe1 -0.00050 -0.00059 0.00007
Fe2 0.00024 -0.00017 0.00049
Zr1 0.00028 0.00070 -0.00085
Zr2 0.00039 0.00054 -0.00010
Sn1 0.00056 0.00062 0.00451
Sn2 0.00035 0.00137 -0.00523
Sn3 -0.00068 -0.00008 -0.00080

F13 moved by 0.00222 0.00245 0.01463; energy -87831.633230
F1 -0.00451 0.00442 0.00303
F2 0.00032 0.00053 -0.00500
F3 -0.00249 -0.00474 0.03619
F4 0.02288 -0.00079 0.00588
F5 0.00013 -0.00033 0.00496
F6 -0.00027 -0.02238 -0.00011
F7 0.00272 0.00028 0.00210
F8 0.00007 -0.00047 0.00032
F9 -0.00004 -0.00092 0.00101
F10 -0.00023 -0.00014 0.00129
F11 0.00112 -0.00272 0.00354
F12 0.00299 -0.00247 -0.00024
F13 0.01660 0.00024 -0.40392
F14 0.00018 0.00312 0.00223
F15 -0.00130 0.00010 -0.00129
F16 0.00001 -0.00057 0.00213
F17 0.00009 0.00223 -0.00097
F18 0.00024 -0.00031 0.00414
F19 -0.00329 0.00183 0.00468
F20 0.00010 -0.00003 0.00155
F21 0.00021 0.00000 0.00114
F22 0.00004 0.00255 0.00160
F23 0.00497 0.00473 -0.00079
F24 -0.00082 -0.00090 -0.00666
F25 -0.00001 -0.00252 0.00220
F26 -0.02427 -0.00051 0.00037
F27 0.00049 -0.00079 0.00093
F28 0.00023 -0.00481 -0.00074
F29 -0.00018 0.00052 0.00567
F30 -0.00020 0.00111 0.00056
F31 0.00009 -0.00028 0.00111
F32 -0.00245 -0.00008 0.00221
F33 0.00012 0.00018 -0.00019
F34 -0.00353 -0.00384 -0.00158
F35 -0.00067 -0.00051 -0.00476
F36 0.00079 0.00080 0.00164
F37 0.00157 0.00003 -0.00078
F38 0.00020 0.00102 0.00699
F39 -0.00128 0.02797 0.00753
F40 -0.00008 -0.00011 0.00347
F41 0.00683 0.00060 0.00795
F42 0.00000 0.00101 0.00178
F43 -0.00065 -0.00041 0.00108
F44 -0.00027 0.00030 0.00062
Ti1 -0.01303 0.00103 0.35962
Ti2 0.00030 0.00668 0.01066
Mn1 0.00451 -0.00793 -0.00915
Mn2 -0.00034 0.00138 0.00716
Mn3 -0.00005 -0.00693 0.00745
Fe1 -0.00118 -0.00155 -0.01934
Fe2 0.00034 0.00001 -0.00733
Zr1 -0.00027 0.00145 -0.00777
Zr2 0.00022 -0.00119 -0.01013
Sn1 -0.00781 -0.01003 -0.00810
Sn2 0.00677 0.00818 -0.00825
Sn3 -0.00591 0.00593 -0.00778

F13 moved by -0.00222 -0.00245 -0.01463; energy -87831.633080
F1 0.00491 -0.00491 -0.00206
F2 -0.00058 -0.00069 0.00400
F3 0.00236 0.00463 -0.03677
F4 -0.02378 0.00067 -0.00639
F5 -0.00026 0.00014 -0.00521
F6 0.00058 0.02186 0.00015
F7 -0.00230 -0.00014 -0.00224
F8 0.00008 0.00003 -0.00067
F9 0.00034 0.00163 -0.00155
F10 0.00042 0.00020 -0.00179
F11 0.00049 0.00270 -0.00360
F12 -0.00320 0.00315 0.00066
F13 -0.02020 -0.00195 0.43584
F14 0.00007 -0.00359 -0.00222
F15 0.00198 0.00004 0.00057
F16 0.00012 -0.00014 -0.00207
F17 0.00029 -0.00278 0.00076
F18 0.00010 0.00059 -0.00464
F19 0.00353 -0.00139 -0.00490
F20 -0.00005 -0.00014 -0.00153
F21 -0.00071 -0.00004 -0.00126
F22 0.00070 -0.00199 -0.00246
F23 -0.00441 -0.00433 0.00099
F24 0.00038 -0.00007 0.00589
F25 -0.00014 0.00276 -0.00224
F26 0.02438 0.00041 -0.00050
F27 0.00054 -0.00044 -0.00064
F28 -0.00023 0.00420 0.00098
F29 0.00001 -0.00064 -0.00633
F30 0.00024 -0.00199 -0.00027
F31 -0.00021 0.00056 -0.00146
F32 0.00230 0.00003 -0.00216
F33 0.00059 0.00080 -0.00044
F34 0.00413 0.00448 0.00203
F35 0.00047 -0.00002 0.00442
F36 -0.00092 -0.00159 -0.00185
F37 -0.00199 0.00006 0.00059
F38 -0.00015 -0.00064 -0.00708
F39 0.00120 -0.02757 -0.00785
F40 -0.00042 -0.00037 -0.00409
F41 -0.00670 -0.00043 -0.00828
F42 -0.00015 -0.00115 -0.00205
F43 0.00063 0.00072 -0.00120
F44 0.00096 -0.00025 -0.00061
Ti1 0.01657 0.00088 -0.39078
Ti2 -0.00032 -0.00549 -0.00812
Mn1 -0.00591 0.00806 0.00867
Mn2 0.00079 -0.00056 -0.00590
Mn3 0.00022 0.00688 -0.00654
Fe1 0.00036 0.00123 0.01922
Fe2 -0.00005 -0.00034 0.00835
Zr1 0.00018 -0.00089 0.00871
Zr2 0.00060 0.00184 0.00991
Sn1 0.00595 0.00823 0.00866
Sn2 -0.00955 -0.00717 0.00884
Sn3 0.00577 -0.00512 0.00839

F14 moved by 0.01500 0.00000 0.00001; energy -87831.635817
F1 0.00021 -0.00021 0.00062
F2 -0.00012 -0.00008 -0.00053
F3 -0.00315 -0.00059 -0.00067
F4 -0.00036 -0.00015 -0.00040
F5 0.00103 -0.00004 0.00049
F6 0.00015 -0.00030 -0.00012
F7 0.01263 -0.00834 0.00125
F8 0.00009 -0.00028 -0.00010
F9 0.00083 0.00063 -0.00064
F10 0.00110 0.00034 -0.00025
F11 0.00069 0.00008 0.00023
F12 -0.00016 0.00028 0.00027
F13 -0.00022 -0.00006 0.00000
F14 -0.05167 0.00497 -0.00714
F15 0.00043 -0.00002 -0.00031
F16 0.01388 0.01129 0.00738
F17 0.00041 -0.00041 -0.00011
F18 -0.00266 -0.00339 -0.00555
F19 0.00032 0.00012 -0.00010
F20 0.00290 -0.00038 0.00001
F21 0.00769 -0.01104 -0.00125
F22 0.00045 0.00023 -0.00041
F23 0.00026 0.00023 0.00016
F24 -0.00020 -0.00050 -0.00039
F25 0.00038 -0.00062 -0.00006
F26 -0.00044 0.00010 -0.00003
F27 0.00079 -0.00079 0.00011
F28 0.00004 -0.00019 0.00008
F29 0.00050 0.00001 -0.00012
F30 0.00002 -0.00046 0.00018
F31 0.00022 0.00314 -0.00080
F32 0.00671 0.00874 -0.00180
F33 0.00071 0.00046 -0.00045
F34 0.00030 0.00024 0.00031
F35 -0.00008 -0.00025 -0.00014
F36 0.00429 0.00139 0.00004
F37 -0.00004 0.00011 -0.00024
F38 -0.00127 -0.00030 0.00137
F39 -0.00036 0.00049 -0.00012
F40 -0.00047 -0.00026 0.00084
F41 -0.00029 0.00050 -0.00036
F42 -0.00298 0.00056 -0.00143
F43 -0.00051 0.00127 -0.00010
F44 0.00032 0.00010 -0.00011
Ti1 0.00145 -0.00005 0.00029
Ti2 -0.00070 0.00073 0.00140
Mn1 -0.00121 0.00012 -0.00039
Mn2 -0.00042 0.00024 0.00033
Mn3 0.00041 -0.00003 0.00078
Fe1 0.01285 -0.01698 0.00212
Fe2 -0.01047 -0.00185 0.00009
Zr1 -0.01209 -0.00180 0.00105
Zr2 0.01923 0.01234 0.00421
Sn1 -0.00042 -0.00107 -0.00005
Sn2 -0.00221 0.00057 -0.00022
Sn3 0.00120 0.00111 0.00065

F14 moved by -0.01500 0.00000 -0.00001; energy -87831.635814
F1 0.00017 -0.00023 0.00050
F2 -0.00013 -0.00009 -0.00053
F3 0.00296 0.00027 0.00099
F4 0.00001 0.00001 -0.00006
F5 -0.00118 -0.00016 -0.00072
F6 0.00016 -0.00036 -0.00010
F7 -0.01242 0.00878 -0.00141
F8 0.00006 -0.00020 -0.00023
F9 -0.00054 0.00007 0.00006
F10 -0.00090 -0.00027 -0.00027
F11 0.00095 -0.00004 -0.00031
F12 -0.00002 0.00037 0.00022
F13 -0.00012 -0.00007 -0.00013
F14 0.05172 -0.00506 0.00733
F15 0.00021 0.00017 -0.00042
F16 -0.01410 -0.01235 -0.00762
F17 -0.00004 -0.00011 -0.00012
F18 0.00293 0.00373 0.00519
F19 0.00001 0.00029 -0.00024
F20 -0.00280 0.00021 0.00001
F21 -0.00807 0.01072 0.00111
F22 0.00032 0.00027 -0.00049
F23 0.00029 0.00017 0.00013
F24 -0.00026 -0.00047 -0.00042
F25 -0.00052 0.00073 0.00004
F26 0.00012 -0.00020 -0.00034
F27 0.00022 -0.00045 0.00021
F28 -0.00004 -0.00046 0.00014
F29 -0.00066 -0.00012 -0.00048
F30 0.00001 -0.00042 0.00012
F31 -0.00037 -0.00276 0.00044
F32 -0.00689 -0.00859 0.00183
F33 -0.00002 0.00053 -0.00014
F34 0.00018 0.00028 0.00030
F35 -0.00014 -0.00028 -0.00026
F36 -0.00451 -0.00220 -0.00024
F37 -0.00034 -0.00002 0.00003
F38 0.00134 0.00066 -0.00132
F39 0.00023 0.00060 -0.00014
F40 -0.00003 -0.00021 -0.00139
F41 0.00019 -0.00031 -0.00023
F42 0.00284 -0.00061 0.00103
F43 0.00054 -0.00097 -0.00003
F44 0.00035 -0.00005 0.00013
Ti1 -0.00091 0.00021 0.00044
Ti2 0.00067 0.00042 0.00124
Mn1 -0.00024 0.00002 -0.00024
Mn2 0.00086 0.00057 0.00106
Mn3 -0.00024 -0.00008 0.00028
Fe1 -0.01327 0.01587 -0.00241
Fe2 0.01074 0.00144 0.00089
Zr1 0.01199 0.00249 -0.00012
Zr2 -0.01806 -0.01119 -0.00432
Sn1 -0.00138 -0.00065 0.00049
Sn2 -0.00058 0.00040 0.00061
Sn3 -0.00133 -0.00036 -0.00021

F14 moved by 0.00645 0.01354 -0.00001; energy -87831.634756
F1 0.00007 -0.00010 0.00029
F2 0.00009 -0.00012 -0.00251
F3 -0.00344 0.01231 0.03026
F4 -0.00275 -0.00039 0.00084
F5 0.00082 0.00106 0.00094
F6 -0.00008 0.00318 0.00116
F7 -0.02005 0.00184 -0.00120
F8 0.00004 0.00292 -0.00093
F9 0.00009 0.00210 -0.00248
F10 0.00108 0.00039 0.00219
F11 0.00265 -0.00014 0.00127
F12 -0.00005 0.00017 0.00098
F13 -0.00031 0.00000 0.00307
F14 -0.01644 -0.20563 -0.01482
F15 -0.00083 0.00022 -0.00098
F16 0.02436 0.00594 0.00968
F17 0.00031 -0.00160 -0.00015
F18 -0.00423 0.00109 0.01737
F19 0.00012 -0.00087 -0.00004
F20 0.00165 -0.00642 0.00009
F21 -0.01980 0.00466 -0.00025
F22 -0.00100 0.00032 -0.00101
F23 0.00043 0.00033 0.00011
F24 -0.00028 -0.00012 -0.00060
F25 0.00009 0.02396 -0.00052
F26 0.00213 -0.00034 0.00127
F27 -0.00128 0.00023 0.00110
F28 0.00007 0.00331 -0.00049
F29 0.00026 0.00035 -0.00287
F30 -0.00017 0.00189 0.00081
F31 -0.00425 0.02722 -0.00348
F32 0.02714 0.01460 -0.00468
F33 -0.00098 0.00003 0.00095
F34 0.00019 0.00018 0.00080
F35 -0.00007 -0.00029 0.00029
F36 0.00430 -0.00153 -0.00090
F37 0.00096 0.00024 -0.00080
F38 -0.00147 0.00194 -0.01807
F39 -0.00015 -0.00431 -0.00010
F40 0.00090 0.00342 0.01148
F41 0.00026 -0.00414 0.00030
F42 -0.00057 0.01271 -0.02604
F43 0.01188 0.00475 -0.00321
F44 0.00187 -0.00009 -0.00066
Ti1 0.00231 0.00388 -0.01584
Ti2 0.00005 -0.00159 0.00302
Mn1 -0.00056 -0.00070 0.00144
Mn2 -0.00040 -0.00074 -0.00146
Mn3 -0.00096 0.00018 0.01153
Fe1 -0.00069 0.05722 -0.00572
Fe2 -0.00729 -0.00717 -0.00042
Zr1 -0.00971 -0.00754 0.00178
Zr2 0.01591 0.05078 0.01208
Sn1 -0.00139 0.00038 0.00822
Sn2 -0.00090 -0.00040 -0.00191
Sn3 0.00006 0.00034 -0.01129

F14 moved by -0.00645 -0.01354 0.00001; energy -87831.634755
F1 0.00031 -0.00034 0.00082
F2 -0.00035 -0.00005 0.00148
F3 0.00314 -0.01245 -0.02937
F4 0.00240 0.00024 -0.00131
F5 -0.00097 -0.00124 -0.00116
F6 0.00039 -0.00383 -0.00138
F7 0.02068 -0.00193 0.00110
F8 0.00011 -0.00341 0.00061
F9 0.00020 -0.00137 0.00191
F10 -0.00089 -0.00037 -0.00268
F11 -0.00104 0.00020 -0.00137
F12 -0.00013 0.00049 -0.00049
F13 -0.00003 -0.00014 -0.00320
F14 0.01896 0.20532 0.01751
F15 0.00148 -0.00007 0.00025
F16 -0.02477 -0.00663 -0.00994
F17 0.00006 0.00110 -0.00009
F18 0.00467 -0.00052 -0.01783
F19 0.00021 0.00128 -0.00029
F20 -0.00165 0.00624 -0.00006
F21 0.01952 -0.00453 0.00018
F22 0.00178 0.00018 0.00011
F23 0.00013 0.00007 0.00017
F24 -0.00018 -0.00085 -0.00022
F25 -0.00024 -0.02363 0.00051
F26 -0.00245 0.00022 -0.00164
F27 0.00230 -0.00146 -0.00080
F28 -0.00007 -0.00400 0.00072
F29 -0.00041 -0.00050 0.00226
F30 0.00021 -0.00280 -0.00053
F31 0.00426 -0.02746 0.00324
F32 -0.02683 -0.01431 0.00461
F33 0.00166 0.00097 -0.00155
F34 0.00029 0.00034 -0.00019
F35 -0.00015 -0.00024 -0.00070
F36 -0.00439 0.00084 0.00075
F37 -0.00136 -0.00013 0.00059
F38 0.00150 -0.00163 0.01801
F39 0.00003 0.00539 -0.00020
F40 -0.00143 -0.00394 -0.01241
F41 -0.00036 0.00432 -0.00088
F42 0.00049 -0.01303 0.02637
F43 -0.01212 -0.00446 0.00315
F44 -0.00121 0.00013 0.00068
Ti1 -0.00177 -0.00360 0.01659
Ti2 -0.00007 0.00269 -0.00035
Mn1 -0.00089 0.00089 -0.00206
Mn2 0.00085 0.00159 0.00287
Mn3 0.00114 -0.00036 -0.01055
Fe1 -0.00171 -0.04898 0.00410
Fe2 0.00744 0.00712 0.00137
Zr1 0.00976 0.00789 -0.00096
Zr2 -0.01602 -0.05889 -0.01420
Sn1 -0.00040 -0.00207 -0.00782
Sn2 -0.00188 0.00135 0.00232
Sn3 -0.00024 0.00030 0.01184

F14 moved by 0.00222 0.00245 0.01463; energy -87831.635652
F1 0.00012 -0.00015 0.00132
F2 -0.00019 -0.00016 0.00061
F3 -0.00215 0.01414 0.01250
F4 -0.00165 0.00001 0.00034
F5 0.00030 0.00017 -0.00042
F6 0.00004 0.00159 0.00079
F7 -0.00150 -0.00070 -0.00271
F8 -0.00005 -0.00041 0.00040
F9 0.00035 0.00076 -0.00195
F10 0.00074 0.00052 -0.00111
F11 0.00177 0.00008 0.00070
F12 0.00005 0.00047 0.00147
F13 -0.00030 0.00014 0.00273
F14 -0.01371 -0.05019 -0.06476
F15 0.00093 -0.00005 -0.00011
F16 0.01498 0.00772 0.00273
F17 0.00034 -0.00066 0.00011
F18 -0.00293 0.01404 0.02183
F19 0.00012 -0.00018 0.00010
F20 0.00042 -0.00107 -0.00088
F21 -0.00454 -0.00013 -0.00297
F22 0.00085 0.00021 -0.00011
F23 0.00032 0.00014 0.00117
F24 -0.00013 -0.00036 0.00083
F25 -0.00003 0.00411 -0.00052
F26 0.00109 0.00012 0.00065
F27 -0.00058 0.00002 0.00101
F28 -0.00001 -0.00022 0.00034
F29 0.00005 0.00011 -0.00072
F30 0.00005 0.00012 0.00049
F31 -0.00183 0.00891 -0.00168
F32 0.00298 0.00131 -0.00311
F33 -0.00111 0.00032 0.00100
F34 0.00006 0.00027 0.00148
F35 -0.00005 -0.00022 0.00063
F36 -0.00169 -0.00220 -0.00220
F37 -0.00070 0.00000 0.00000
F38 0.00046 -0.00406 0.00416
F39 -0.00030 0.00017 0.00133
F40 0.00046 0.00143 -0.00002
F41 0.00023 -0.00117 0.00090
F42 -0.00132 -0.01070 0.00178
F43 0.00341 0.00120 -0.00224
F44 -0.00023 -0.00011 0.00029
Ti1 0.00153 -0.00182 -0.01030
Ti2 -0.00034 -0.00016 0.00003
Mn1 -0.00056 0.00007 -0.00156
Mn2 -0.00018 0.00016 -0.00061
Mn3 0.00042 0.00143 -0.00275
Fe1 0.00294 -0.00899 0.01400
Fe2 -0.00200 -0.00305 0.00305
Zr1 -0.00376 -0.00011 0.00758
Zr2 0.00974 0.02900 0.02805
Sn1 -0.00066 0.00041 -0.00390
Sn2 -0.00055 0.00043 -0.00231
Sn3 -0.00168 -0.00281 -0.00756

F14 moved by -0.00222 -0.00245 -0.01463; energy -87831.635650
F1 0.00026 -0.00029 -0.00019
F2 -0.00006 -0.00002 -0.00167
F3 0.00189 -0.01397 -0.01191
F4 0.00129 -0.00015 -0.00080
F5 -0.00043 -0.00037 0.00023
F6 0.00027 -0.00222 -0.00100
F7 0.00212 0.00079 0.00260
F8 0.00021 -0.00006 -0.00072
F9 -0.00005 -0.00005 0.00133
F10 -0.00054 -0.00046 0.00055
F11 -0.00015 -0.00004 -0.00078
F12 -0.00023 0.00018 -0.00098
F13 -0.00004 -0.00027 -0.00284
F14 0.01402 0.05181 0.06487
F15 -0.00027 0.00019 -0.00063
F16 -0.01515 -0.00861 -0.00269
F17 0.00004 0.00014 -0.00035
F18 0.00346 -0.01432 -0.02312
F19 0.00022 0.00060 -0.00042
F20 -0.00038 0.00091 0.00091
F21 0.00397 0.00016 0.00287
F22 -0.00009 0.00029 -0.00079
F23 0.00024 0.00026 -0.00089
F24 -0.00032 -0.00061 -0.00165
F25 -0.00012 -0.00399 0.00051
F26 -0.00139 -0.00022 -0.00102
F27 0.00161 -0.00128 -0.00070
F28 0.00001 -0.00044 -0.00012
F29 -0.00021 -0.00023 0.00016
F30 -0.00001 -0.00102 -0.00019
F31 0.00173 -0.00868 0.00133
F32 -0.00329 -0.00141 0.00319
F33 0.00182 0.00068 -0.00161
F34 0.00041 0.00024 -0.00086
F35 -0.00016 -0.00031 -0.00104
F36 0.00157 0.00143 0.00197
F37 0.00031 0.00009 -0.00021
F38 -0.00042 0.00455 -0.00424
F39 0.00017 0.00092 -0.00157
F40 -0.00097 -0.00193 -0.00049
F41 -0.00034 0.00137 -0.00149
F42 0.00114 0.01042 -0.00208
F43 -0.00344 -0.00090 0.00212
F44 0.00091 0.00016 -0.00027
Ti1 -0.00097 0.00195 0.01095
Ti2 0.00031 0.00129 0.00265
Mn1 -0.00089 0.00008 0.00090
Mn2 0.00062 0.00066 0.00204
Mn3 -0.00025 -0.00152 0.00380
Fe1 -0.00363 0.00778 -0.01414
Fe2 0.00227 0.00272 -0.00205
Zr1 0.00370 0.00071 -0.00664
Zr2 -0.00897 -0.02909 -0.02801
Sn1 -0.00115 -0.00214 0.00435
Sn2 -0.00226 0.00054 0.00267
Sn3 0.00161 0.00361 0.00807

F15 moved by 0.01500 0.00000 0.00001; energy -87831.633697
F1 -0.00074 -0.00028 -0.00066
F2 0.01557 -0.00071 -0.00907
F3 -0.00011 -0.00206 0.00091
F4 -0.00292 0.00000 -0.00010
F5 -0.00019 -0.00011 -0.00138
F6 0.00707 -0.03511 -0.00113
F7 0.00001 0.00022 0.00004
F8 0.00109 -0.00059 -0.00014
F9 0.01006 -0.00184 -0.03192
F10 0.00007 0.00215 0.00150
F11 0.00167 -0.00020 -0.00028
F12 -0.00195 0.00042 -0.00082
F13 0.00004 -0.00199 -0.00142
F14 0.00024 -0.00153 0.00084
F15 -0.33696 -0.00937 -0.00538
F16 0.00222 -0.00037 -0.00046
F17 0.00976 0.03651 -0.00492
F18 -0.00020 -0.00002 0.00045
F19 0.00012 0.00091 -0.00026
F20 -0.00047 0.00181 -0.00034
F21 -0.00417 0.00010 -0.00053
F22 -0.00059 -0.00055 0.00042
F23 0.00252 -0.00043 0.00055
F24 0.01158 -0.00135 0.02709
F25 -0.00006 -0.00202 -0.00089
F26 0.00316 -0.00048 -0.00035
F27 -0.00028 0.00004 0.00101
F28 0.00990 0.04316 0.00663
F29 -0.00022 0.00000 -0.00066
F30 -0.00101 -0.00029 -0.00010
F31 0.00000 0.00090 0.00075
F32 0.00020 -0.00010 0.00018
F33 -0.00024 0.00099 -0.00039
F34 0.00228 0.00149 0.00139
F35 -0.00023 0.00125 -0.00268
F36 0.00139 0.00075 -0.00249
F37 0.04897 -0.00237 -0.01211
F38 0.00016 0.00002 0.00013
F39 0.00708 -0.03657 0.00192
F40 -0.00014 -0.00007 0.00036
F41 -0.00003 -0.00036 -0.00031
F42 0.00855 -0.00124 0.01670
F43 0.00362 0.00006 -0.00055
F44 0.00061 0.00014 -0.00016
Ti1 -0.00055 0.03315 0.00342
Ti2 0.17416 0.00730 0.01881
Mn1 0.00231 0.00009 0.00096
Mn2 0.00077 -0.02481 0.00436
Mn3 0.03633 -0.00354 -0.01019
Fe1 -0.00082 0.00231 -0.00093
Fe2 0.00014 -0.00236 -0.00095
Zr1 -0.00198 -0.00263 0.01442
Zr2 -0.00180 0.00047 -0.00995
Sn1 -0.00432 0.00045 -0.00060
Sn2 -0.00406 -0.00143 -0.00121
Sn3 0.00238 0.00004 0.00034

F15 moved by -0.01500 0.00000 -0.00001; energy -87831.633756
F1 0.00112 -0.00014 0.00163
F2 -0.01597 0.00058 0.00874
F3 -0.00008 0.00183 -0.00056
F4 0.00269 -0.00011 -0.00039
F5 0.00006 -0.00007 0.00119
F6 -0.00687 0.03440 0.00089
F7 0.00047 -0.00007 -0.00017
F8 -0.00094 0.00013 -0.00015
F9 -0.00995 0.00250 0.03113
F10 0.00012 -0.00211 -0.00214
F11 0.00001 0.00025 0.00021
F12 0.00178 0.00019 0.00118
F13 -0.00038 0.00188 0.00136
F14 0.00002 0.00113 -0.00081
F15 0.32402 0.00920 0.00471
F16 -0.00209 -0.00034 0.00054
F17 -0.00952 -0.03646 0.00458
F18 0.00053 0.00031 -0.00092
F19 0.00022 -0.00049 -0.00007
F20 0.00051 -0.00200 0.00037
F21 0.00371 -0.00013 0.00045
F22 0.00133 0.00105 -0.00131
F23 -0.00198 0.00080 -0.00023
F24 -0.01200 0.00036 -0.02721
F25 -0.00009 0.00223 0.00089
F26 -0.00360 0.00035 -0.00002
F27 0.00126 -0.00127 -0.00070
F28 -0.00985 -0.04518 -0.00663
F29 0.00006 -0.00012 0.00006
F30 0.00105 -0.00057 0.00040
F31 -0.00011 -0.00061 -0.00110
F32 -0.00041 0.00005 -0.00012
F33 0.00090 0.00000 -0.00020
F34 -0.00181 -0.00095 -0.00073
F35 0.00002 -0.00176 0.00242
F36 -0.00157 -0.00156 0.00226
F37 -0.04748 0.00244 0.01167
F38 -0.00010 0.00036 -0.00014
F39 -0.00722 0.03868 -0.00230
F40 -0.00037 -0.00042 -0.00096
F41 -0.00007 0.00050 -0.00027
F42 -0.00858 0.00118 -0.01745
F43 -0.00367 0.00025 0.00042
F44 0.00009 -0.00010 0.00018
Ti1 0.00110 -0.03340 -0.00274
Ti2 -0.15289 -0.00603 -0.01549
Mn1 -0.00375 0.00006 -0.00146
Mn2 -0.00033 0.02586 -0.00309
Mn3 -0.04539 0.00355 0.01072
Fe1 0.00000 -0.00268 0.00053
Fe2 0.00013 0.00204 0.00198
Zr1 0.00202 0.00326 -0.01366
Zr2 0.00255 0.00014 0.00972
Sn1 0.00254 -0.00212 0.00096
Sn2 0.00129 0.00235 0.00149
Sn3 -0.00250 0.00075 0.00022

F15 moved by 0.00645 0.01354 -0.00001; energy -87831.635499
F1 -0.00021 0.00009 -0.00195
F2 0.00686 -0.00255 -0.00426
F3 -0.00024 -0.00038 0.00083
F4 -0.00141 0.00124 -0.00022
F5 -0.00008 -0.00008 -0.00044
F6 -0.00753 -0.00415 -0.00039
F7 0.00013 0.00022 0.00000
F8 0.00054 -0.00071 -0.00016
F9 0.00167 -0.00409 -0.01003
F10 0.00022 0.00151 0.00033
F11 0.00080 -0.00005 0.00000
F12 -0.00091 0.00106 0.00249
F13 -0.00021 -0.00018 -0.00073
F14 0.00009 -0.00058 0.00024
F15 -0.15124 -0.03231 -0.00408
F16 0.00089 -0.00040 -0.00019
F17 0.02078 0.02626 -0.00351
F18 0.00000 0.00008 0.00016
F19 0.00019 0.00087 -0.00025
F20 -0.00014 0.00081 -0.00024
F21 -0.00179 -0.00013 -0.00027
F22 -0.00031 -0.00010 -0.00014
F23 0.00119 -0.00011 0.00000
F24 0.00451 -0.00379 0.01147
F25 -0.00012 -0.00085 -0.00029
F26 0.00068 0.00120 -0.00020
F27 0.00037 -0.00049 0.00066
F28 0.00992 0.02442 0.00398
F29 -0.00017 -0.00012 -0.00107
F30 -0.00039 -0.00110 -0.00003
F31 0.00006 0.00032 0.00037
F32 0.00004 0.00001 0.00008
F33 0.00043 0.00090 -0.00021
F34 0.00116 0.00077 0.00107
F35 -0.00002 0.00104 -0.00139
F36 0.00036 -0.00046 -0.00171
F37 0.02181 0.00081 -0.00529
F38 0.00008 0.00015 0.00007
F39 -0.00034 -0.00828 0.00064
F40 -0.00021 -0.00026 0.00012
F41 -0.00011 0.00058 -0.00026
F42 0.00278 -0.00206 0.00621
F43 0.00137 -0.00006 -0.00022
F44 0.00069 0.00010 -0.00013
Ti1 0.00178 0.00264 0.00103
Ti2 0.07389 0.01404 0.00764
Mn1 0.00063 0.00061 0.00212
Mn2 -0.00035 -0.01783 0.00281
Mn3 0.01747 0.00172 -0.00434
Fe1 -0.00043 0.00038 -0.00073
Fe2 -0.00005 -0.00155 0.00014
Zr1 -0.00069 0.00018 0.00611
Zr2 -0.00043 0.00103 -0.00406
Sn1 -0.00237 -0.00045 0.00020
Sn2 -0.00272 -0.00048 -0.00088
Sn3 0.00109 0.00049 -0.00122

F15 moved by -0.00645 -0.01354 0.00001; energy -87831.635496
F1 0.00059 -0.00053 0.00309
F2 -0.00711 0.00245 0.00332
F3 0.00005 0.00013 -0.00041
F4 0.00114 -0.00137 -0.00025
F5 -0.00005 -0.00011 0.00025
F6 0.00785 0.00361 0.00017
F7 0.00036 -0.00008 -0.00012
F8 -0.00039 0.00025 -0.00016
F9 -0.00155 0.00476 0.00962
F10 -0.00002 -0.00146 -0.00091
F11 0.00084 0.00009 -0.00008
F12 0.00073 -0.00041 -0.00199
F13 -0.00013 0.00004 0.00061
F14 0.00016 0.00018 -0.00021
F15 0.14963 0.03288 0.00331
F16 -0.00076 -0.00031 0.00027
F17 -0.01957 -0.02601 0.00314
F18 0.00033 0.00020 -0.00063
F19 0.00015 -0.00046 -0.00008
F20 0.00019 -0.00100 0.00027
F21 0.00131 0.00009 0.00017
F22 0.00108 0.00060 -0.00076
F23 -0.00064 0.00051 0.00029
F24 -0.00503 0.00275 -0.01224
F25 -0.00003 0.00104 0.00029
F26 -0.00107 -0.00130 -0.00016
F27 0.00065 -0.00076 -0.00035
F28 -0.01029 -0.02551 -0.00385
F29 0.00001 0.00000 0.00049
F30 0.00043 0.00023 0.00033
F31 -0.00018 -0.00003 -0.00072
F32 -0.00026 -0.00005 -0.00001
F33 0.00025 0.00010 -0.00039
F34 -0.00068 -0.00026 -0.00045
F35 -0.00020 -0.00156 0.00103
F36 -0.00051 -0.00034 0.00148
F37 -0.02215 -0.00057 0.00508
F38 -0.00002 0.00022 -0.00009
F39 0.00020 0.00934 -0.00091
F40 -0.00029 -0.00021 -0.00071
F41 0.00001 -0.00040 -0.00032
F42 -0.00287 0.00197 -0.00653
F43 -0.00141 0.00036 0.00010
F44 -0.00001 -0.00006 0.00015
Ti1 -0.00126 -0.00252 -0.00033
Ti2 -0.07134 -0.01428 -0.00497
Mn1 -0.00209 -0.00048 -0.00276
Mn2 0.00082 0.01868 -0.00142
Mn3 -0.01798 -0.00146 0.00533
Fe1 -0.00041 -0.00073 0.00031
Fe2 0.00033 0.00122 0.00086
Zr1 0.00063 0.00044 -0.00525
Zr2 0.00125 -0.00044 0.00378
Sn1 0.00058 -0.00127 0.00025
Sn2 -0.00008 0.00145 0.00124
Sn3 -0.00120 0.00027 0.00172

F15 moved by 0.00222 0.00245 0.01463; energy -87831.635790
F1 0.00000 -0.00095 0.00221
F2 -0.00912 -0.00063 0.00001
F3 -0.00011 -0.00019 -0.00050
F4 -0.00092 0.00016 -0.00059
F5 0.00014 0.00003 0.00170
F6 -0.00038 -0.00521 -0.00285
F7 0.00030 0.00011 0.00019
F8 0.00031 -0.00029 0.00024
F9 -0.01672 0.00139 0.01143
F10 0.00008 0.00038 -0.00062
F11 0.00052 0.00004 0.00036
F12 -0.00046 0.00201 0.00347
F13 -0.00010 -0.00030 -0.00122
F14 0.00018 -0.00104 0.00048
F15 -0.05472 -0.00814 -0.04650
F16 0.00013 -0.00059 0.00060
F17 0.00236 0.00691 -0.00513
F18 -0.00001 0.00001 0.00132
F19 0.00022 -0.00020 0.00011
F20 0.00005 -0.00079 0.00037
F21 -0.00025 -0.00002 0.00080
F22 0.00047 -0.00001 -0.00002
F23 0.00074 -0.00032 0.00028
F24 0.01631 -0.00089 0.00636
F25 -0.00008 0.00073 0.00050
F26 0.00049 0.00009 -0.00054
F27 0.00063 -0.00041 0.00090
F28 0.00413 0.00901 -0.00019
F29 -0.00008 0.00004 0.00139
F30 -0.00020 -0.00065 0.00043
F31 0.00008 0.00099 0.00045
F32 -0.00017 0.00000 0.00028
F33 0.00055 0.00076 0.00002
F34 0.00073 0.00089 0.00072
F35 -0.00011 0.00007 -0.00134
F36 -0.00041 -0.00121 -0.00066
F37 0.01292 -0.00011 -0.00183
F38 0.00005 0.00021 0.00123
F39 0.00098 -0.00457 -0.00090
F40 -0.00025 0.00006 0.00124
F41 -0.00010 0.00038 0.00009
F42 0.00932 -0.00101 0.00764
F43 0.00008 0.00034 0.00053
F44 0.00003 -0.00002 0.00020
Ti1 0.00053 0.00419 0.00359
Ti2 0.02155 0.00248 0.02293
Mn1 -0.00025 0.00089 -0.00327
Mn2 0.00016 -0.00527 0.00341
Mn3 0.01320 -0.00046 0.01174
Fe1 -0.00039 -0.00021 -0.00125
Fe2 0.00009 -0.00055 -0.00096
Zr1 0.00144 0.00213 -0.00436
Zr2 -0.00061 0.00050 -0.00683
Sn1 -0.00172 -0.00014 -0.00165
Sn2 -0.00208 -0.00020 -0.00224
Sn3 0.00047 -0.00050 -0.00394

F15 moved by -0.00222 -0.00245 -0.01463; energy -87831.635797
F1 0.00038 0.00049 -0.00107
F2 0.00874 0.00043 -0.00097
F3 -0.00008 -0.00007 0.00095
F4 0.00056 -0.00030 0.00013
F5 -0.00027 -0.00022 -0.00192
F6 0.00063 0.00467 0.00262
F7 0.00018 0.00003 -0.00030
F8 -0.00015 -0.00018 -0.00056
F9 0.01744 -0.00072 -0.01227
F10 0.00011 -0.00032 0.00011
F11 0.00110 0.00001 -0.00045
F12 0.00029 -0.00130 -0.00291
F13 -0.00023 0.00016 0.00107
F14 0.00007 0.00066 -0.00045
F15 0.05593 0.00838 0.04610
F16 0.00000 -0.00012 -0.00053
F17 -0.00207 -0.00754 0.00486
F18 0.00034 0.00028 -0.00180
F19 0.00011 0.00061 -0.00044
F20 0.00000 0.00062 -0.00034
F21 -0.00024 -0.00001 -0.00092
F22 0.00030 0.00051 -0.00088
F23 -0.00018 0.00071 0.00000
F24 -0.01622 -0.00010 -0.00699
F25 -0.00006 -0.00056 -0.00051
F26 -0.00079 -0.00019 0.00018
F27 0.00039 -0.00083 -0.00059
F28 -0.00416 -0.00960 0.00046
F29 -0.00008 -0.00016 -0.00198
F30 0.00023 -0.00024 -0.00013
F31 -0.00020 -0.00073 -0.00080
F32 -0.00003 -0.00004 -0.00021
F33 0.00014 0.00024 -0.00062
F34 -0.00025 -0.00037 -0.00012
F35 -0.00010 -0.00060 0.00092
F36 0.00028 0.00044 0.00046
F37 -0.01353 0.00022 0.00171
F38 0.00001 0.00017 -0.00125
F39 -0.00109 0.00557 0.00066
F40 -0.00025 -0.00054 -0.00184
F41 -0.00001 -0.00019 -0.00068
F42 -0.00983 0.00095 -0.00825
F43 -0.00011 -0.00004 -0.00066
F44 0.00065 0.00006 -0.00019
Ti1 0.00001 -0.00406 -0.00289
Ti2 -0.02277 -0.00148 -0.02072
Mn1 -0.00120 -0.00073 0.00263
Mn2 0.00028 0.00611 -0.00200
Mn3 -0.01247 0.00039 -0.01057
Fe1 -0.00045 -0.00014 0.00081
Fe2 0.00020 0.00023 0.00193
Zr1 -0.00153 -0.00156 0.00529
Zr2 0.00144 0.00010 0.00664
Sn1 -0.00009 -0.00158 0.00213
Sn2 -0.00072 0.00117 0.00264
Sn3 -0.00059 0.00126 0.00443

F16 moved by 0.01500 0.00000 0.00001; energy -87831.635056
F1 0.00028 -0.00041 0.00050
F2 -0.00026 -0.00013 0.00033
F3 -0.00042 0.00100 0.00159
F4 -0.00060 -0.00023 -0.00037
F5 0.02117 0.00913 0.01925
F6 0.00006 0.00131 -0.00060
F7 -0.00177 -0.00123 -0.00026
F8 0.00001 0.00130 0.00022
F9 0.00185 0.00359 -0.01535
F10 0.00028 -0.00131 -0.00060
F11 -0.00388 0.00062 0.00030
F12 -0.00008 0.00017 -0.00029
F13 -0.00026 0.00007 -0.00012
F14 0.01426 0.02058 0.01003
F15 0.00248 -0.00004 -0.00061
F16 -0.15347 0.02657 -0.01123
F17 0.00057 -0.00084 -0.00094
F18 0.01881 -0.00122 -0.01455
F19 0.00067 -0.00198 0.00110
F20 0.01427 -0.01554 -0.00338
F21 0.03298 0.00287 0.00249
F22 0.00003 0.00026 -0.00052
F23 0.00020 0.00044 -0.00014
F24 -0.00024 -0.00024 -0.00205
F25 0.00054 0.00818 0.00021
F26 -0.00004 -0.00002 -0.00013
F27 0.00455 -0.00066 -0.00019
F28 -0.00005 -0.00092 0.00041
F29 0.00005 -0.00166 0.00006
F30 0.00032 -0.00253 -0.00065
F31 -0.00019 -0.01568 0.00046
F32 0.00149 -0.00018 -0.00007
F33 0.00347 0.00031 -0.00119
F34 0.00025 0.00021 0.00012
F35 -0.00006 -0.00039 -0.00045
F36 -0.00343 -0.00630 -0.01742
F37 -0.00193 0.00030 -0.00069
F38 -0.00011 0.00143 -0.00070
F39 -0.00032 0.00126 0.00026
F40 0.00447 -0.01324 -0.01280
F41 -0.00052 0.00176 -0.00165
F42 -0.00105 -0.00023 0.01262
F43 -0.02275 0.00237 -0.00083
F44 0.00089 0.00007 -0.00010
Ti1 0.00108 -0.00157 -0.00039
Ti2 -0.00063 0.00004 0.00898
Mn1 -0.00194 0.00373 -0.00087
Mn2 -0.00019 0.00202 0.00152
Mn3 0.00112 0.00043 -0.00445
Fe1 0.00202 -0.01349 0.00012
Fe2 0.00072 0.01608 0.00200
Zr1 0.01072 -0.00348 0.00682
Zr2 0.05956 -0.02153 0.01759
Sn1 -0.00082 -0.00363 0.00179
Sn2 -0.00385 -0.00039 -0.01018
Sn3 -0.00029 0.00289 0.01494

F16 moved by -0.01500 0.00000 -0.00001; energy -87831.635067
F1 0.00010 -0.00003 0.00062
F2 0.00000 -0.00004 -0.00136
F3 0.00022 -0.00125 -0.00116
F4 0.00026 0.00009 -0.00009
F5 -0.02191 -0.00969 -0.02002
F6 0.00025 -0.00198 0.00039
F7 0.00228 0.00127 0.00009
F8 0.00016 -0.00177 -0.00054
F9 -0.00156 -0.00292 0.01510
F10 -0.00008 0.00137 0.00009
F11 0.00554 -0.00053 -0.00030
F12 -0.00011 0.00049 0.00080
F13 -0.00007 -0.00021 0.00002
F14 -0.01372 -0.02053 -0.00972
F15 -0.00184 0.00019 -0.00011
F16 0.15111 -0.02308 0.00689
F17 -0.00019 0.00034 0.00071
F18 -0.01787 0.00149 0.01363
F19 -0.00031 0.00238 -0.00142
F20 -0.01465 0.01580 0.00351
F21 -0.03341 -0.00286 -0.00264
F22 0.00075 0.00023 -0.00037
F23 0.00035 -0.00005 0.00044
F24 -0.00021 -0.00074 0.00128
F25 -0.00067 -0.00811 -0.00025
F26 -0.00027 -0.00008 -0.00023
F27 -0.00356 -0.00060 0.00049
F28 0.00005 0.00024 -0.00018
F29 -0.00020 0.00153 -0.00068
F30 -0.00028 0.00164 0.00095
F31 0.00006 0.01565 -0.00083
F32 -0.00172 0.00016 0.00014
F33 -0.00278 0.00070 0.00057
F34 0.00024 0.00031 0.00052
F35 -0.00016 -0.00014 0.00006
F36 0.00370 0.00566 0.01721
F37 0.00156 -0.00020 0.00049
F38 0.00015 -0.00108 0.00066
F39 0.00020 -0.00016 -0.00051
F40 -0.00512 0.01262 0.01206
F41 0.00037 -0.00158 0.00108
F42 0.00085 0.00013 -0.01270
F43 0.02270 -0.00160 0.00027
F44 -0.00022 -0.00003 0.00012
Ti1 -0.00054 0.00174 0.00106
Ti2 0.00057 0.00108 -0.00645
Mn1 0.00046 -0.00354 0.00021
Mn2 0.00063 -0.00119 -0.00013
Mn3 -0.00094 -0.00053 0.00540
Fe1 -0.00274 0.01319 -0.00045
Fe2 -0.00055 -0.01639 -0.00098
Zr1 -0.01460 0.00252 -0.00389
Zr2 -0.05264 0.01893 -0.01464
Sn1 -0.00095 0.00196 -0.00138
Sn2 0.00088 0.00133 0.01059
Sn3 0.00042 -0.00217 -0.01450

F16 moved by 0.00645 0.01354 -0.00001; energy -87831.635436
F1 0.00019 -0.00018 0.00021
F2 -0.00015 -0.00008 -0.00059
F3 0.00001 0.00094 0.00181
F4 -0.00044 -0.00006 -0.00015
F5 0.01558 0.00332 0.01298
F6 0.00014 0.00091 -0.00047
F7 -0.00121 0.00440 0.00182
F8 0.00005 0.00128 -0.00002
F9 0.00077 0.00197 -0.00900
F10 -0.00005 -0.00013 0.00041
F11 -0.00066 -0.00037 0.00078
F12 -0.00006 0.00007 0.00001
F13 -0.00020 -0.00001 -0.00029
F14 0.01704 0.00989 0.01016
F15 0.00123 -0.00001 -0.00068
F16 -0.04221 -0.09266 0.03678
F17 0.00028 -0.00103 -0.00032
F18 0.01000 -0.00433 -0.00531
F19 -0.00027 -0.00060 -0.00040
F20 -0.00092 -0.00610 0.00135
F21 0.00783 0.00007 0.00167
F22 -0.00001 0.00052 -0.00076
F23 0.00029 0.00047 -0.00030
F24 -0.00026 -0.00030 -0.00156
F25 0.00119 0.00635 0.00018
F26 0.00010 0.00002 -0.00013
F27 0.00177 -0.00069 0.00051
F28 -0.00015 0.00007 -0.00002
F29 -0.00050 0.00015 -0.00068
F30 0.00005 0.00010 0.00027
F31 -0.00098 -0.00318 0.00007
F32 0.00089 0.00136 0.00009
F33 0.00173 0.00003 -0.00061
F34 0.00023 0.00012 0.00015
F35 -0.00010 -0.00034 -0.00038
F36 -0.00621 -0.00800 -0.00108
F37 -0.00074 -0.00009 -0.00066
F38 0.00078 0.00183 -0.00124
F39 -0.00013 0.00034 0.00005
F40 -0.00908 0.00379 0.00411
F41 0.00042 0.00032 -0.00153
F42 -0.00065 -0.00083 0.00193
F43 -0.00928 0.02883 -0.03062
F44 0.00080 0.00018 -0.00018
Ti1 0.00038 -0.00089 -0.00032
Ti2 -0.00035 0.00098 0.00626
Mn1 -0.00024 -0.00073 0.00084
Mn2 0.00020 0.00055 0.00077
Mn3 0.00058 0.00044 0.00035
Fe1 -0.00346 -0.01362 -0.00183
Fe2 0.00427 -0.00033 -0.00046
Zr1 0.01999 0.02653 -0.00976
Zr2 -0.00470 0.03464 -0.01596
Sn1 -0.00196 -0.00395 0.00332
Sn2 -0.00160 0.00192 -0.00524
Sn3 -0.00020 0.00605 0.00355

F16 moved by -0.00645 -0.01354 0.00001; energy -87831.635439
F1 0.00019 -0.00026 0.00090
F2 -0.00010 -0.00010 -0.00047
F3 -0.00020 -0.00119 -0.00136
F4 0.00008 -0.00008 -0.00031
F5 -0.01619 -0.00355 -0.01352
F6 0.00017 -0.00156 0.00025
F7 0.00165 -0.00412 -0.00188
F8 0.00011 -0.00174 -0.00031
F9 -0.00047 -0.00130 0.00851
F10 0.00025 0.00019 -0.00093
F11 0.00233 0.00042 -0.00085
F12 -0.00012 0.00058 0.00048
F13 -0.00014 -0.00013 0.00017
F14 -0.01632 -0.01020 -0.00981
F15 -0.00059 0.00016 -0.00005
F16 0.04408 0.09245 -0.03871
F17 0.00010 0.00051 0.00009
F18 -0.00961 0.00452 0.00483
F19 0.00060 0.00101 0.00006
F20 0.00101 0.00595 -0.00134
F21 -0.00867 -0.00016 -0.00182
F22 0.00077 -0.00002 -0.00014
F23 0.00027 -0.00007 0.00058
F24 -0.00019 -0.00066 0.00075
F25 -0.00133 -0.00619 -0.00019
F26 -0.00041 -0.00012 -0.00023
F27 -0.00079 -0.00056 -0.00020
F28 0.00015 -0.00072 0.00025
F29 0.00034 -0.00026 0.00009
F30 -0.00001 -0.00097 0.00004
F31 0.00087 0.00356 -0.00043
F32 -0.00108 -0.00140 -0.00002
F33 -0.00105 0.00097 0.00000
F34 0.00025 0.00040 0.00046
F35 -0.00012 -0.00019 -0.00003
F36 0.00626 0.00725 0.00070
F37 0.00036 0.00019 0.00045
F38 -0.00070 -0.00143 0.00119
F39 0.00001 0.00074 -0.00031
F40 0.00865 -0.00423 -0.00468
F41 -0.00052 -0.00015 0.00094
F42 0.00050 0.00070 -0.00233
F43 0.00962 -0.02921 0.03149
F44 -0.00012 -0.00013 0.00020
Ti1 0.00017 0.00107 0.00101
Ti2 0.00033 0.00013 -0.00363
Mn1 -0.00121 0.00086 -0.00148
Mn2 0.00024 0.00027 0.00064
Mn3 -0.00042 -0.00055 0.00073
Fe1 0.00259 0.01324 0.00138
Fe2 -0.00396 -0.00004 0.00144
Zr1 -0.02217 -0.02647 0.01198
Zr2 0.00549 -0.03346 0.01561
Sn1 0.00014 0.00222 -0.00282
Sn2 -0.00124 -0.00096 0.00567
Sn3 0.00015 -0.00526 -0.00317

F16 moved by 0.00222 0.00245 0.01463; energy -87831.635375
F1 0.00017 -0.00032 0.00120
F2 -0.00022 -0.00007 0.00105
F3 -0.00024 0.00006 0.00129
F4 0.00015 0.00006 0.00031
F5 0.01609 0.00577 0.00359
F6 0.00013 -0.00071 0.00043
F7 -0.00023 0.00098 -0.00098
F8 0.00021 0.00132 0.00031
F9 -0.00018 -0.00008 0.00149
F10 0.00000 0.00030 0.00029
F11 0.00127 0.00223 0.00546
F12 -0.00045 0.00046 0.00164
F13 -0.00026 -0.00013 0.00201
F14 0.01159 0.01027 0.00294
F15 0.00016 0.00003 0.00020
F16 -0.02728 0.03026 -0.11418
F17 -0.00012 -0.00022 0.00097
F18 -0.00604 0.00111 -0.00438
F19 0.00105 -0.00187 0.00095
F20 0.00024 0.00093 -0.00360
F21 0.00448 0.00164 -0.00072
F22 0.00039 0.00001 -0.00023
F23 0.00026 0.00003 0.00127
F24 -0.00010 -0.00051 0.00173
F25 -0.00034 -0.00085 -0.00148
F26 -0.00026 -0.00003 0.00025
F27 0.00097 -0.00023 0.00075
F28 0.00006 -0.00078 0.00065
F29 0.00011 -0.00015 -0.00234
F30 0.00003 -0.00008 0.00043
F31 -0.00027 -0.00514 -0.00080
F32 0.00039 -0.00007 -0.00097
F33 0.00078 0.00034 0.00023
F34 0.00053 0.00043 0.00185
F35 -0.00004 -0.00020 0.00096
F36 -0.01647 0.00219 0.02242
F37 -0.00038 -0.00012 0.00087
F38 -0.00037 -0.00038 -0.00258
F39 0.00001 0.00112 0.00055
F40 -0.00965 0.00836 -0.00141
F41 -0.00109 -0.00139 0.00072
F42 0.00054 -0.00047 0.00312
F43 -0.00274 -0.02575 0.01018
F44 0.00037 -0.00006 0.00004
Ti1 0.00006 -0.00022 -0.00399
Ti2 0.00085 0.00147 -0.00439
Mn1 -0.00142 0.00221 -0.00102
Mn2 0.00035 0.00004 -0.00222
Mn3 -0.00013 0.00021 -0.00411
Fe1 0.00051 -0.00360 0.00404
Fe2 -0.00003 0.00169 0.00513
Zr1 -0.01287 -0.00680 0.04108
Zr2 0.03919 -0.02152 0.04235
Sn1 -0.00012 0.00066 -0.00104
Sn2 -0.00615 -0.00091 -0.00718
Sn3 0.00650 -0.00157 -0.00521

F16 moved by -0.00222 -0.00245 -0.01463; energy -87831.635377
F1 0.00020 -0.00012 -0.00009
F2 -0.00003 -0.00010 -0.00211
F3 0.00005 -0.00031 -0.00088
F4 -0.00051 -0.00020 -0.00078
F5 -0.01657 -0.00610 -0.00378
F6 0.00019 0.00007 -0.00066
F7 0.00070 -0.00083 0.00086
F8 -0.00007 -0.00180 -0.00063
F9 0.00049 0.00081 -0.00220
F10 0.00020 -0.00024 -0.00084
F11 0.00034 -0.00228 -0.00578
F12 0.00028 0.00019 -0.00116
F13 -0.00008 0.00000 -0.00215
F14 -0.01105 -0.01048 -0.00288
F15 0.00050 0.00011 -0.00094
F16 0.02723 -0.02941 0.11379
F17 0.00049 -0.00031 -0.00121
F18 0.00639 -0.00081 0.00398
F19 -0.00074 0.00231 -0.00130
F20 -0.00012 -0.00118 0.00362
F21 -0.00495 -0.00166 0.00066
F22 0.00037 0.00049 -0.00067
F23 0.00029 0.00037 -0.00100
F24 -0.00035 -0.00045 -0.00256
F25 0.00021 0.00106 0.00148
F26 -0.00005 -0.00007 -0.00062
F27 0.00004 -0.00102 -0.00044
F28 -0.00006 0.00012 -0.00043
F29 -0.00027 0.00002 0.00178
F30 0.00001 -0.00081 -0.00012
F31 0.00013 0.00540 0.00048
F32 -0.00059 0.00002 0.00104
F33 -0.00009 0.00066 -0.00083
F34 -0.00006 0.00009 -0.00125
F35 -0.00018 -0.00033 -0.00138
F36 0.01580 -0.00284 -0.02183
F37 -0.00001 0.00022 -0.00108
F38 0.00043 0.00076 0.00259
F39 -0.00014 -0.00004 -0.00081
F40 0.00924 -0.00896 0.00090
F41 0.00101 0.00160 -0.00133
F42 -0.00069 0.00034 -0.00344
F43 0.00261 0.02566 -0.01038
F44 0.00031 0.00010 -0.00002
Ti1 0.00048 0.00037 0.00474
Ti2 -0.00087 -0.00032 0.00712
Mn1 -0.00003 -0.00208 0.00037
Mn2 0.00010 0.00078 0.00365
Mn3 0.00030 -0.00032 0.00518
Fe1 -0.00131 0.00324 -0.00446
Fe2 0.00030 -0.00197 -0.00416
Zr1 0.01201 0.00704 -0.04005
Zr2 -0.03688 0.02125 -0.04288
Sn1 -0.00169 -0.00241 0.00150
Sn2 0.00345 0.00189 0.00759
Sn3 -0.00673 0.00238 0.00571

F17 moved by 0.01500 0.00000 0.00001; energy -87831.635883
F1 0.00015 -0.00019 0.00044
F2 0.00073 -0.00013 -0.00062
F3 0.00040 -0.00023 0.00034
F4 0.00589 0.00361 -0.00006
F5 -0.00012 -0.00007 -0.00026
F6 0.00168 -0.00202 -0.00015
F7 0.00019 0.00017 -0.00010
F8 0.00014 -0.00068 -0.00002
F9 -0.00217 0.00164 0.00085
F10 -0.00123 -0.00092 0.00071
F11 0.00196 -0.00001 0.00006
F12 0.00030 0.00029 -0.00206
F13 0.00027 -0.00008 -0.00023
F14 0.00035 -0.00017 0.00013
F15 0.00987 0.01757 -0.00251
F16 0.00045 -0.00044 -0.00032
F17 -0.04289 0.00148 0.00392
F18 0.00017 0.00015 -0.00024
F19 0.00015 0.00073 -0.00011
F20 -0.00028 0.00031 -0.00006
F21 -0.00051 0.00010 0.00017
F22 0.00025 0.00021 -0.00041
F23 0.00030 0.00004 0.00023
F24 -0.00261 -0.00146 0.00051
F25 -0.00011 -0.00027 0.00006
F26 0.00737 -0.00475 -0.00071
F27 -0.00002 -0.00059 0.00019
F28 0.00014 -0.00048 0.00018
F29 -0.00010 -0.00004 -0.00029
F30 -0.00002 -0.00012 0.00011
F31 -0.00003 0.00003 -0.00010
F32 -0.00003 -0.00008 0.00012
F33 -0.00040 0.00060 -0.00026
F34 0.00115 0.00060 0.00363
F35 -0.00177 0.00028 -0.00014
F36 0.00046 -0.00254 -0.00700
F37 0.00886 -0.01405 -0.00038
F38 0.00004 0.00014 0.00004
F39 0.00144 0.00052 -0.00016
F40 -0.00019 -0.00027 -0.00036
F41 -0.00002 -0.00027 -0.00037
F42 0.00067 0.00000 0.00010
F43 0.00028 -0.00004 -0.00022
F44 0.00045 0.00002 0.00001
Ti1 -0.00883 0.00095 0.00004
Ti2 0.02118 -0.00304 0.00282
Mn1 -0.00051 -0.00035 -0.00013
Mn2 0.00605 0.00170 0.00177
Mn3 -0.00919 -0.00018 0.00025
Fe1 -0.00079 0.00002 -0.00045
Fe2 0.00057 -0.00032 -0.00015
Zr1 0.00273 0.00196 0.00141
Zr2 -0.00074 0.00032 -0.00040
Sn1 -0.00091 -0.00031 0.00011
Sn2 -0.00118 0.00017 -0.00165
Sn3 0.00004 0.00043 0.00161

F17 moved by -0.01500 0.00000 -0.00001; energy -87831.635877
F1 0.00023 -0.00025 0.00068
F2 -0.00098 -0.00004 -0.00043
F3 -0.00060 -0.00002 0.00009
F4 -0.00621 -0.00362 -0.00040
F5 -0.00001 -0.00012 0.00005
F6 -0.00136 0.00168 -0.00006
F7 0.00029 -0.00003 -0.00002
F8 0.00001 0.00021 -0.00031
F9 0.00247 -0.00089 -0.00135
F10 0.00144 0.00095 -0.00122
F11 -0.00033 0.00005 -0.00014
F12 -0.00048 0.00036 0.00259
F13 -0.00061 -0.00005 0.00011
F14 -0.00010 -0.00023 -0.00010
F15 -0.00941 -0.01791 0.00184
F16 -0.00031 -0.00027 0.00039
F17 0.04342 -0.00260 -0.00390
F18 0.00015 0.00014 -0.00023
F19 0.00019 -0.00031 -0.00023
F20 0.00033 -0.00048 0.00009
F21 0.00001 -0.00014 -0.00028
F22 0.00052 0.00030 -0.00050
F23 0.00025 0.00036 0.00004
F24 0.00213 0.00054 -0.00143
F25 -0.00003 0.00045 -0.00007
F26 -0.00773 0.00482 0.00035
F27 0.00103 -0.00065 0.00012
F28 -0.00014 -0.00010 0.00004
F29 -0.00006 -0.00008 -0.00030
F30 0.00006 -0.00077 0.00019
F31 -0.00009 0.00024 -0.00025
F32 -0.00018 0.00004 -0.00005
F33 0.00109 0.00041 -0.00034
F34 -0.00065 -0.00009 -0.00295
F35 0.00155 -0.00085 -0.00028
F36 -0.00059 0.00173 0.00667
F37 -0.00909 0.01374 0.00016
F38 0.00002 0.00024 -0.00007
F39 -0.00156 0.00059 -0.00010
F40 -0.00031 -0.00021 -0.00023
F41 -0.00008 0.00046 -0.00022
F42 -0.00082 -0.00012 -0.00040
F43 -0.00031 0.00034 0.00010
F44 0.00023 0.00002 0.00001
Ti1 0.00940 -0.00096 0.00065
Ti2 -0.02132 0.00582 -0.00042
Mn1 -0.00096 0.00050 -0.00050
Mn2 -0.00563 -0.00161 -0.00035
Mn3 0.00936 0.00006 0.00077
Fe1 -0.00004 -0.00038 0.00003
Fe2 -0.00029 -0.00001 0.00113
Zr1 -0.00280 -0.00135 -0.00051
Zr2 0.00156 0.00029 0.00014
Sn1 -0.00088 -0.00142 0.00037
Sn2 -0.00161 0.00081 0.00203
Sn3 -0.00017 0.00034 -0.00113

F17 moved by 0.00645 0.01354 -0.00001; energy -87831.634526
F1 0.00073 0.00066 -0.00040
F2 0.00046 -0.00025 -0.00152
F3 0.00015 0.00159 -0.00174
F4 0.03421 0.00855 -0.00139
F5 0.00010 -0.00026 0.00065
F6 0.00081 0.04522 0.00271
F7 0.00163 0.00022 -0.00082
F8 -0.00014 -0.00070 -0.00064
F9 -0.00205 0.00582 0.02069
F10 -0.00038 0.00671 -0.01576
F11 0.00124 -0.00020 0.00014
F12 0.00005 -0.00157 0.00007
F13 -0.00021 0.00140 0.00201
F14 0.00009 -0.00148 -0.00006
F15 0.03695 0.01789 -0.00134
F16 -0.00031 -0.00090 0.00010
F17 -0.01696 -0.23772 0.02412
F18 0.00002 -0.00015 0.00031
F19 0.00036 0.00088 -0.00003
F20 0.00030 -0.00275 -0.00061
F21 0.00081 -0.00029 0.00123
F22 0.00112 0.00109 -0.00143
F23 -0.00132 0.00234 -0.00049
F24 -0.00332 0.00313 -0.02340
F25 -0.00016 0.00210 0.00083
F26 -0.03053 0.00528 0.00012
F27 0.00051 -0.00181 -0.00042
F28 -0.00001 0.00535 0.00145
F29 0.00001 -0.00001 -0.00193
F30 0.00024 0.00019 -0.00039
F31 0.00017 0.00294 -0.00055
F32 -0.00156 0.00030 -0.00089
F33 0.00011 -0.00087 0.00143
F34 0.00073 -0.00217 0.00277
F35 0.00006 0.01064 0.01135
F36 -0.00065 -0.00586 -0.00371
F37 -0.02570 0.00210 0.00258
F38 -0.00007 0.00032 -0.00078
F39 0.00064 -0.00720 0.00041
F40 -0.00024 -0.00015 -0.00028
F41 -0.00018 0.00054 -0.00021
F42 0.00042 -0.00040 0.00294
F43 -0.00080 0.00012 0.00076
F44 0.00025 0.00038 -0.00005
Ti1 -0.00263 -0.01751 -0.00381
Ti2 0.00568 0.13606 -0.01806
Mn1 -0.00250 -0.00260 0.00201
Mn2 0.00337 0.01438 0.00334
Mn3 -0.00447 0.00010 -0.00220
Fe1 -0.00019 -0.00158 0.00162
Fe2 -0.00107 -0.00181 0.00996
Zr1 0.00431 0.00826 -0.00896
Zr2 0.00002 0.00042 -0.00294
Sn1 0.00152 -0.00438 0.00232
Sn2 -0.00170 0.00457 -0.00154
Sn3 0.00010 0.00310 0.00033

F17 moved by -0.00645 -0.01354 0.00001; energy -87831.634479
F1 -0.00036 -0.00110 0.00153
F2 -0.00072 0.00010 0.00047
F3 -0.00032 -0.00184 0.00206
F4 -0.03383 -0.00853 0.00084
F5 -0.00022 0.00008 -0.00082
F6 -0.00056 -0.04630 -0.00298
F7 -0.00115 -0.00009 0.00070
F8 0.00029 0.00026 0.00032
F9 0.00236 -0.00511 -0.02152
F10 0.00051 -0.00666 0.01488
F11 0.00040 0.00024 -0.00023
F12 -0.00020 0.00222 0.00033
F13 -0.00013 -0.00156 -0.00206
F14 0.00016 0.00106 0.00010
F15 -0.03726 -0.01825 0.00066
F16 0.00043 0.00020 0.00000
F17 0.01649 0.24900 -0.02689
F18 0.00030 0.00044 -0.00076
F19 -0.00002 -0.00049 -0.00029
F20 -0.00024 0.00253 0.00066
F21 -0.00128 0.00027 -0.00132
F22 -0.00034 -0.00059 0.00054
F23 0.00187 -0.00193 0.00080
F24 0.00293 -0.00394 0.02300
F25 0.00002 -0.00188 -0.00084
F26 0.02986 -0.00545 -0.00052
F27 0.00050 0.00058 0.00073
F28 -0.00003 -0.00629 -0.00122
F29 -0.00016 -0.00011 0.00138
F30 -0.00020 -0.00103 0.00070
F31 -0.00029 -0.00263 0.00020
F32 0.00134 -0.00035 0.00095
F33 0.00057 0.00184 -0.00201
F34 -0.00027 0.00266 -0.00222
F35 -0.00029 -0.01105 -0.01119
F36 0.00046 0.00515 0.00374
F37 0.02543 -0.00171 -0.00284
F38 0.00013 0.00006 0.00077
F39 -0.00075 0.00814 -0.00069
F40 -0.00027 -0.00032 -0.00030
F41 0.00007 -0.00039 -0.00037
F42 -0.00057 0.00029 -0.00327
F43 0.00076 0.00020 -0.00087
F44 0.00041 -0.00033 0.00008
Ti1 0.00295 0.01794 0.00453
Ti2 -0.00402 -0.15075 0.02316
Mn1 0.00105 0.00274 -0.00271
Mn2 -0.00299 -0.00889 -0.00216
Mn3 0.00475 -0.00028 0.00330
Fe1 -0.00064 0.00125 -0.00200
Fe2 0.00135 0.00152 -0.00894
Zr1 -0.00446 -0.00786 0.00966
Zr2 0.00082 0.00015 0.00264
Sn1 -0.00332 0.00264 -0.00192
Sn2 -0.00111 -0.00357 0.00194
Sn3 -0.00020 -0.00233 0.00019

F17 moved by 0.00222 0.00245 0.01463; energy -87831.635858
F1 0.00019 -0.00013 0.00097
F2 0.00010 -0.00022 -0.00129
F3 0.00008 0.00014 -0.00133
F4 0.00415 0.00078 -0.00158
F5 0.00021 0.00003 0.00220
F6 0.00037 -0.00008 0.00030
F7 0.00000 -0.00009 0.00017
F8 0.00019 -0.00074 0.00023
F9 -0.00091 0.00883 0.00413
F10 -0.00028 -0.00565 0.00112
F11 0.00107 0.00002 0.00062
F12 -0.00109 0.00023 0.00255
F13 -0.00006 0.00002 -0.00057
F14 0.00014 -0.00046 0.00024
F15 0.00316 0.00324 -0.00474
F16 -0.00078 -0.00030 0.00120
F17 -0.00214 -0.01925 -0.04356
F18 0.00004 0.00012 0.00105
F19 0.00026 0.00043 0.00020
F20 0.00024 -0.00110 0.00082
F21 0.00100 0.00012 0.00066
F22 0.00038 0.00020 -0.00019
F23 0.00027 0.00030 0.00030
F24 -0.00023 -0.01158 -0.00044
F25 -0.00005 0.00135 0.00058
F26 -0.00360 -0.00002 -0.00139
F27 0.00043 -0.00077 0.00080
F28 -0.00002 -0.00033 -0.00056
F29 -0.00008 -0.00004 0.00128
F30 -0.00003 -0.00065 0.00031
F31 -0.00007 0.00014 0.00011
F32 0.00006 -0.00007 0.00030
F33 0.00015 0.00061 0.00035
F34 0.00195 0.00035 0.00413
F35 0.00001 0.01044 0.00276
F36 -0.00416 0.00229 0.00909
F37 -0.00185 -0.00001 -0.00306
F38 0.00001 0.00024 0.00117
F39 0.00020 -0.00070 -0.00065
F40 -0.00033 -0.00012 0.00090
F41 -0.00012 0.00044 0.00008
F42 0.00009 0.00011 -0.00102
F43 -0.00098 0.00062 0.00030
F44 0.00024 0.00007 0.00024
Ti1 -0.00089 -0.00001 0.00322
Ti2 0.00447 0.00841 0.02431
Mn1 -0.00068 -0.00008 -0.00204
Mn2 0.00218 0.00472 0.01531
Mn3 -0.00122 -0.00008 0.00287
Fe1 -0.00036 -0.00046 -0.00059
Fe2 0.00039 0.00101 -0.00185
Zr1 -0.00043 -0.00244 -0.00859
Zr2 0.00077 -0.00007 -0.00232
Sn1 -0.00090 -0.00089 -0.00148
Sn2 -0.00199 0.00053 -0.00439
Sn3 0.00047 0.00047 -0.00333

F17 moved by -0.00222 -0.00245 -0.01463; energy -87831.635862
F1 0.00020 -0.00031 0.00014
F2 -0.00035 0.00004 0.00023
F3 -0.00028 -0.00039 0.00179
F4 -0.00457 -0.00093 0.00112
F5 -0.00034 -0.00022 -0.00242
F6 -0.00006 -0.00032 -0.00051
F7 0.00048 0.00024 -0.00029
F8 -0.00004 0.00026 -0.00056
F9 0.00122 -0.00840 -0.00482
F10 0.00048 0.00584 -0.00174
F11 0.00056 0.00002 -0.00071
F12 0.00088 0.00043 -0.00202
F13 -0.00027 -0.00015 0.00042
F14 0.00011 0.00006 -0.00021
F15 -0.00238 -0.00302 0.00405
F16 0.00092 -0.00041 -0.00114
F17 0.00232 0.01725 0.04360
F18 0.00029 0.00017 -0.00153
F19 0.00008 -0.00002 -0.00053
F20 -0.00019 0.00093 -0.00080
F21 -0.00151 -0.00016 -0.00077
F22 0.00038 0.00030 -0.00071
F23 0.00029 0.00010 -0.00003
F24 -0.00023 0.01036 -0.00032
F25 -0.00009 -0.00118 -0.00059
F26 0.00338 -0.00009 0.00102
F27 0.00059 -0.00047 -0.00049
F28 0.00002 -0.00024 0.00078
F29 -0.00008 -0.00008 -0.00188
F30 0.00006 -0.00023 -0.00002
F31 -0.00004 0.00014 -0.00046
F32 -0.00028 0.00002 -0.00023
F33 0.00054 0.00040 -0.00096
F34 -0.00141 0.00017 -0.00343
F35 -0.00022 -0.01063 -0.00303
F36 0.00423 -0.00313 -0.00956
F37 0.00134 0.00018 0.00287
F38 0.00004 0.00014 -0.00119
F39 -0.00032 0.00180 0.00040
F40 -0.00017 -0.00036 -0.00149
F41 0.00001 -0.00024 -0.00067
F42 -0.00024 -0.00024 0.00075
F43 0.00097 -0.00032 -0.00042
F44 0.00044 -0.00003 -0.00022
Ti1 0.00144 0.00006 -0.00252
Ti2 -0.00456 -0.00555 -0.02189
Mn1 -0.00077 0.00023 0.00142
Mn2 -0.00175 -0.00442 -0.01389
Mn3 0.00139 -0.00005 -0.00185
Fe1 -0.00048 0.00011 0.00015
Fe2 -0.00012 -0.00136 0.00286
Zr1 0.00035 0.00306 0.00958
Zr2 0.00005 0.00068 0.00204
Sn1 -0.00090 -0.00084 0.00197
Sn2 -0.00081 0.00044 0.00478
Sn3 -0.00059 0.00029 0.00382

F18 moved by 0.01500 0.00000 0.00001; energy -87831.635500
F1 0.00027 -0.00005 0.00059
F2 -0.00006 -0.00010 -0.00101
F3 -0.00008 -0.00023 0.00003
F4 0.00001 -0.00006 -0.00031
F5 0.00369 -0.00087 0.00132
F6 0.00019 -0.00051 -0.00015
F7 0.00031 -0.00004 -0.00008
F8 0.00077 -0.00098 -0.00023
F9 0.00073 0.00027 -0.00019
F10 0.00015 0.00018 -0.00072
F11 0.00455 0.00013 0.00114
F12 -0.00125 0.00035 -0.00038
F13 -0.00004 -0.00003 -0.00001
F14 -0.00266 -0.00382 -0.00226
F15 -0.00004 0.00007 -0.00048
F16 0.01810 0.00172 -0.00930
F17 0.00020 -0.00042 -0.00022
F18 -0.09406 -0.05701 0.00539
F19 0.00116 0.00150 -0.00012
F20 0.00168 0.00044 0.00091
F21 0.00523 -0.00479 0.01527
F22 0.00106 -0.00023 -0.00050
F23 0.00007 -0.00026 0.00052
F24 -0.00027 -0.00063 -0.00099
F25 0.00042 -0.00043 0.00025
F26 -0.00035 -0.00002 -0.00022
F27 0.00205 -0.00612 -0.00457
F28 -0.00004 0.00016 -0.00004
F29 -0.00013 0.00075 0.00029
F30 -0.00045 0.00054 0.00069
F31 -0.00104 0.00273 -0.00059
F32 -0.00002 0.00049 0.00015
F33 0.01105 0.00075 -0.02059
F34 0.00132 -0.00013 -0.00055
F35 -0.00021 -0.00015 -0.00089
F36 0.00085 -0.00044 -0.00055
F37 0.00024 0.00001 -0.00027
F38 -0.00040 -0.00050 -0.00005
F39 -0.00003 0.00020 -0.00034
F40 0.00799 0.03519 -0.00238
F41 0.00194 -0.01049 0.01306
F42 -0.00067 -0.00075 -0.00624
F43 0.00166 0.00026 -0.00068
F44 0.00029 0.00070 -0.00033
Ti1 0.00016 0.00032 0.00067
Ti2 -0.00015 0.00093 0.00202
Mn1 -0.00177 -0.00222 -0.00058
Mn2 0.00033 0.00011 0.00166
Mn3 -0.00012 -0.00038 0.00268
Fe1 0.00017 0.00076 -0.00070
Fe2 -0.00075 -0.00310 0.00029
Zr1 -0.01194 -0.00047 -0.00046
Zr2 0.03322 0.02043 -0.02160
Sn1 0.00162 0.00211 0.00131
Sn2 -0.01311 0.00321 0.00292
Sn3 0.02816 0.02083 0.02736

F18 moved by -0.01500 0.00000 -0.00001; energy -87831.635498
F1 0.00011 -0.00039 0.00053
F2 -0.00019 -0.00007 -0.00004
F3 -0.00012 -0.00003 0.00039
F4 -0.00036 -0.00008 -0.00015
F5 -0.00373 0.00064 -0.00154
F6 0.00013 -0.00014 -0.00007
F7 0.00018 0.00018 -0.00004
F8 -0.00063 0.00050 -0.00009
F9 -0.00043 0.00044 -0.00039
F10 0.00004 -0.00012 0.00020
F11 -0.00291 -0.00009 -0.00123
F12 0.00106 0.00030 0.00088
F13 -0.00030 -0.00010 -0.00011
F14 0.00294 0.00335 0.00221
F15 0.00069 0.00008 -0.00025
F16 -0.01857 -0.00250 0.00974
F17 0.00018 -0.00010 -0.00002
F18 0.09382 0.05843 -0.00619
F19 -0.00082 -0.00108 -0.00021
F20 -0.00161 -0.00058 -0.00086
F21 -0.00572 0.00465 -0.01512
F22 -0.00028 0.00073 -0.00039
F23 0.00048 0.00066 -0.00024
F24 -0.00019 -0.00034 0.00018
F25 -0.00056 0.00059 -0.00025
F26 0.00003 -0.00008 -0.00014
F27 -0.00108 0.00480 0.00483
F28 0.00004 -0.00082 0.00026
F29 -0.00003 -0.00087 -0.00089
F30 0.00049 -0.00141 -0.00039
F31 0.00091 -0.00243 0.00023
F32 -0.00020 -0.00053 -0.00008
F33 -0.01034 0.00029 0.01957
F34 -0.00084 0.00064 0.00116
F35 -0.00001 -0.00038 0.00048
F36 -0.00097 -0.00033 0.00035
F37 -0.00062 0.00008 0.00006
F38 0.00046 0.00087 0.00003
F39 -0.00010 0.00088 0.00008
F40 -0.00832 -0.03628 0.00183
F41 -0.00200 0.01077 -0.01384
F42 0.00050 0.00063 0.00595
F43 -0.00160 0.00006 0.00057
F44 0.00039 -0.00065 0.00034
Ti1 0.00038 -0.00016 0.00004
Ti2 0.00013 0.00020 0.00063
Mn1 0.00031 0.00234 -0.00004
Mn2 0.00012 0.00071 -0.00025
Mn3 0.00028 0.00027 -0.00163
Fe1 -0.00100 -0.00108 0.00028
Fe2 0.00102 0.00272 0.00068
Zr1 0.01184 0.00111 0.00131
Zr2 -0.03218 -0.02016 0.02203
Sn1 -0.00340 -0.00381 -0.00086
Sn2 0.01029 -0.00221 -0.00245
Sn3 -0.02774 -0.02017 -0.02717

F18 moved by 0.00645 0.01354 -0.00001; energy -87831.634848
F1 0.00026 0.00008 0.00064
F2 0.00002 0.00001 -0.00104
F3 -0.00014 0.00027 0.00111
F4 -0.00035 -0.00006 -0.00024
F5 0.00147 -0.00110 0.00009
F6 0.00012 0.00002 -0.00013
F7 -0.00101 0.00054 0.00014
F8 -0.00015 0.00157 -0.00021
F9 0.00026 0.00037 -0.00047
F10 0.00021 0.00032 -0.00050
F11 0.00425 -0.00107 0.00131
F12 -0.00050 -0.00055 -0.00035
F13 -0.00026 -0.00012 -0.00042
F14 -0.00435 0.00058 0.01232
F15 0.00002 0.00008 -0.00052
F16 0.00678 -0.00327 -0.00235
F17 0.00020 -0.00062 -0.00014
F18 -0.09072 -0.15615 -0.00364
F19 0.00057 0.00107 -0.00034
F20 0.00158 -0.00007 0.00113
F21 -0.00338 -0.00420 0.00099
F22 -0.00047 0.00078 -0.00055
F23 0.00025 0.00065 -0.00047
F24 -0.00029 -0.00041 -0.00045
F25 0.00023 0.00141 0.00017
F26 -0.00005 -0.00006 -0.00019
F27 -0.00531 -0.00004 0.00406
F28 0.00002 0.00041 -0.00010
F29 -0.00019 0.00155 0.00024
F30 -0.00026 0.00270 0.00135
F31 -0.00076 0.00361 -0.00182
F32 0.00134 0.00133 0.00024
F33 0.00788 -0.00412 -0.01285
F34 0.00085 -0.00021 0.00002
F35 -0.00008 -0.00027 -0.00071
F36 0.00030 -0.00093 -0.00028
F37 0.00007 0.00005 -0.00027
F38 -0.00160 0.00482 -0.00029
F39 -0.00004 -0.00019 -0.00022
F40 0.03750 0.06075 -0.00518
F41 -0.00696 0.00008 -0.00907
F42 -0.00108 -0.00074 -0.00786
F43 0.00336 0.00052 -0.00068
F44 0.00235 0.00124 -0.00082
Ti1 0.00046 0.00036 0.00029
Ti2 0.00008 0.00056 0.00174
Mn1 -0.00207 -0.00467 -0.00055
Mn2 0.00019 0.00013 0.00141
Mn3 -0.00038 -0.00028 0.00303
Fe1 0.00061 -0.00584 -0.00368
Fe2 -0.00081 -0.00555 0.00067
Zr1 -0.00552 0.00266 -0.00057
Zr2 0.03220 0.04844 -0.03366
Sn1 0.00076 -0.00837 0.00595
Sn2 -0.00587 0.00554 0.00077
Sn3 0.02841 0.05632 0.05287

F18 moved by -0.00645 -0.01354 0.00001; energy -87831.634813
F1 0.00013 -0.00052 0.00047
F2 -0.00028 -0.00018 -0.00002
F3 -0.00006 -0.00053 -0.00067
F4 0.00000 -0.00008 -0.00022
F5 -0.00160 0.00090 -0.00030
F6 0.00020 -0.00067 -0.00009
F7 0.00149 -0.00040 -0.00025
F8 0.00029 -0.00202 -0.00012
F9 0.00003 0.00035 -0.00014
F10 -0.00001 -0.00026 -0.00001
F11 -0.00261 0.00112 -0.00139
F12 0.00032 0.00122 0.00088
F13 -0.00008 -0.00002 0.00030
F14 0.00450 -0.00100 -0.01215
F15 0.00063 0.00007 -0.00021
F16 -0.00657 0.00260 0.00239
F17 0.00018 0.00010 -0.00010
F18 0.09440 0.16121 0.00425
F19 -0.00024 -0.00068 0.00001
F20 -0.00150 -0.00012 -0.00107
F21 0.00275 0.00418 -0.00127
F22 0.00125 -0.00029 -0.00035
F23 0.00030 -0.00026 0.00076
F24 -0.00017 -0.00056 -0.00037
F25 -0.00038 -0.00120 -0.00017
F26 -0.00026 -0.00004 -0.00018
F27 0.00635 -0.00121 -0.00374
F28 -0.00001 -0.00107 0.00032
F29 0.00005 -0.00168 -0.00084
F30 0.00031 -0.00358 -0.00106
F31 0.00065 -0.00329 0.00150
F32 -0.00154 -0.00137 -0.00014
F33 -0.00727 0.00501 0.01224
F34 -0.00037 0.00073 0.00059
F35 -0.00013 -0.00026 0.00031
F36 -0.00043 0.00014 0.00006
F37 -0.00046 0.00005 0.00006
F38 0.00159 -0.00431 0.00024
F39 -0.00008 0.00128 -0.00004
F40 -0.03991 -0.06429 0.00477
F41 0.00683 -0.00014 0.00859
F42 0.00093 0.00060 0.00761
F43 -0.00332 -0.00019 0.00056
F44 -0.00165 -0.00117 0.00080
Ti1 0.00008 -0.00019 0.00040
Ti2 -0.00010 0.00057 0.00093
Mn1 0.00056 0.00484 -0.00004
Mn2 0.00026 0.00070 -0.00001
Mn3 0.00054 0.00017 -0.00200
Fe1 -0.00141 0.00545 0.00319
Fe2 0.00105 0.00521 0.00027
Zr1 0.00543 -0.00205 0.00151
Zr2 -0.03211 -0.04831 0.03558
Sn1 -0.00248 0.00666 -0.00535
Sn2 0.00313 -0.00457 -0.00038
Sn3 -0.02918 -0.05672 -0.05602

F18 moved by 0.00222 0.00245 0.01463; energy -87831.634646
F1 0.00010 -0.00033 0.00083
F2 -0.00041 -0.00007 0.00283
F3 -0.00036 0.00060 0.00478
F4 -0.00007 -0.00011 0.00084
F5 -0.00136 -0.00083 -0.01000
F6 0.00022 -0.00057 0.00112
F7 -0.00092 0.00052 -0.00085
F8 -0.00088 0.00171 -0.00049
F9 0.00074 -0.00004 0.00553
F10 0.00017 0.00007 0.00325
F11 0.00732 0.00064 -0.00016
F12 0.00091 0.00223 0.00307
F13 -0.00009 -0.00015 0.00427
F14 -0.00627 0.02159 0.02217
F15 0.00091 0.00018 0.00104
F16 -0.01114 0.00037 -0.00344
F17 0.00018 0.00025 0.00107
F18 -0.01564 -0.03671 -0.20308
F19 -0.00099 -0.00160 -0.00129
F20 0.00089 0.00253 -0.00093
F21 0.02246 -0.00827 0.01928
F22 0.00179 -0.00030 -0.00067
F23 -0.00004 -0.00121 0.00281
F24 0.00005 -0.00030 0.00392
F25 -0.00030 -0.00101 -0.00136
F26 0.00006 -0.00008 0.00093
F27 -0.00873 0.00600 0.00296
F28 -0.00005 -0.00166 0.00131
F29 -0.00012 0.00022 -0.00561
F30 0.00031 0.00214 0.00009
F31 0.00015 -0.00842 -0.00210
F32 0.00117 0.00075 -0.00104
F33 -0.02703 -0.00044 0.02274
F34 -0.00092 0.00111 0.00346
F35 -0.00007 -0.00038 0.00288
F36 -0.00067 0.00044 0.00136
F37 -0.00092 0.00010 0.00129
F38 -0.00030 0.00022 -0.00826
F39 -0.00014 0.00187 0.00145
F40 0.01013 0.01723 -0.03051
F41 0.01316 -0.02847 0.02209
F42 0.00114 0.00075 0.01580
F43 -0.01103 -0.00357 0.00007
F44 -0.00047 -0.00072 -0.00062
Ti1 0.00008 -0.00037 -0.00980
Ti2 -0.00030 -0.00028 -0.00950
Mn1 -0.00061 -0.00001 0.00266
Mn2 0.00013 0.00092 -0.00627
Mn3 0.00102 0.00078 -0.01079
Fe1 0.00111 -0.01022 0.00387
Fe2 0.00029 0.00014 0.00456
Zr1 -0.00319 0.00015 0.00334
Zr2 -0.00021 -0.00135 0.04824
Sn1 0.00164 0.01082 0.00424
Sn2 0.00893 -0.00247 0.00564
Sn3 0.01814 0.03560 0.08090

F18 moved by -0.00222 -0.00245 -0.01463; energy -87831.634618
F1 0.00028 -0.00011 0.00030
F2 0.00015 -0.00010 -0.00386
F3 0.00016 -0.00084 -0.00434
F4 -0.00028 -0.00003 -0.00130
F5 0.00119 0.00066 0.00979
F6 0.00010 -0.00007 -0.00134
F7 0.00139 -0.00038 0.00072
F8 0.00104 -0.00219 0.00018
F9 -0.00043 0.00076 -0.00612
F10 0.00003 -0.00001 -0.00379
F11 -0.00577 -0.00061 0.00008
F12 -0.00110 -0.00161 -0.00253
F13 -0.00025 0.00001 -0.00438
F14 0.00623 -0.02127 -0.02128
F15 -0.00026 -0.00004 -0.00177
F16 0.01134 -0.00100 0.00331
F17 0.00020 -0.00076 -0.00130
F18 0.01962 0.04326 0.20793
F19 0.00133 0.00202 0.00098
F20 -0.00085 -0.00269 0.00093
F21 -0.02233 0.00789 -0.01885
F22 -0.00105 0.00081 -0.00021
F23 0.00060 0.00161 -0.00253
F24 -0.00050 -0.00067 -0.00471
F25 0.00015 0.00118 0.00133
F26 -0.00037 -0.00002 -0.00129
F27 0.00989 -0.00734 -0.00259
F28 0.00005 0.00099 -0.00109
F29 -0.00005 -0.00033 0.00502
F30 -0.00028 -0.00301 0.00023
F31 -0.00025 0.00859 0.00172
F32 -0.00137 -0.00080 0.00109
F33 0.02848 0.00158 -0.02396
F34 0.00140 -0.00060 -0.00285
F35 -0.00014 -0.00015 -0.00327
F36 0.00053 -0.00122 -0.00159
F37 0.00052 0.00000 -0.00149
F38 0.00039 0.00009 0.00823
F39 0.00001 -0.00078 -0.00170
F40 -0.01031 -0.01723 0.03011
F41 -0.01375 0.02938 -0.02326
F42 -0.00128 -0.00086 -0.01604
F43 0.01075 0.00381 -0.00018
F44 0.00113 0.00076 0.00066
Ti1 0.00046 0.00052 0.01047
Ti2 0.00027 0.00142 0.01213
Mn1 -0.00080 0.00016 -0.00335
Mn2 0.00031 -0.00009 0.00767
Mn3 -0.00085 -0.00088 0.01178
Fe1 -0.00195 0.00979 -0.00415
Fe2 0.00001 -0.00043 -0.00352
Zr1 0.00307 0.00034 -0.00225
Zr2 -0.00036 0.00023 -0.04493
Sn1 -0.00351 -0.01253 -0.00393
Sn2 -0.01168 0.00344 -0.00539
Sn3 -0.02129 -0.04073 -0.08960

F19 moved by 0.01500 0.00000 0.00001; energy -87831.635572
F1 -0.00185 -0.00369 0.00163
F2 -0.00010 -0.00008 -0.00040
F3 -0.00003 -0.00006 -0.00022
F4 -0.00085 -0.00009 -0.00032
F5 -0.00198 0.00119 -0.00147
F6 0.00016 0.00021 -0.00019
F7 0.00016 0.00018 0.00009
F8 0.00010 -0.00007 -0.00020
F9 0.00013 0.00041 -0.00027
F10 0.00009 0.00004 0.00016
F11 0.00895 -0.01072 -0.00053
F12 0.00137 0.00033 0.00095
F13 0.00068 -0.00024 -0.00368
F14 0.00028 -0.00032 -0.00004
F15 0.00028 0.00012 -0.00031
F16 0.00056 -0.00107 0.00100
F17 0.00017 -0.00004 -0.00006
F18 0.00115 0.00012 -0.00156
F19 -0.08443 0.00796 -0.01547
F20 -0.00033 -0.00010 -0.00029
F21 -0.00023 0.00003 -0.00018
F22 0.00557 0.01488 -0.00306
F23 0.00090 0.00030 0.00006
F24 -0.00027 -0.00023 -0.00047
F25 -0.00006 0.00030 -0.00008
F26 0.00060 -0.00009 -0.00024
F27 0.00004 0.00149 -0.00058
F28 0.00001 -0.00043 0.00016
F29 -0.00231 -0.00045 -0.00019
F30 -0.00399 -0.00125 -0.00085
F31 -0.00007 0.00014 -0.00016
F32 0.00000 -0.00007 -0.00003
F33 0.02946 0.01683 0.00394
F34 -0.00103 0.00061 0.00075
F35 -0.00015 -0.00035 0.00043
F36 -0.00021 -0.00041 -0.00004
F37 -0.00019 0.00009 -0.00007
F38 0.00072 0.00037 0.00007
F39 -0.00005 -0.00001 -0.00020
F40 0.00031 -0.00034 -0.00034
F41 0.00495 -0.00127 -0.00087
F42 -0.00007 -0.00010 -0.00009
F43 0.00003 0.00001 0.00005
F44 0.00744 -0.00766 0.00119
Ti1 0.00004 0.00021 0.00284
Ti2 0.00011 -0.00017 0.00117
Mn1 0.03599 -0.03475 0.00927
Mn2 0.00018 0.00045 -0.00026
Mn3 0.00004 0.00015 0.00024
Fe1 -0.00089 -0.00030 -0.00028
Fe2 0.00083 -0.00011 0.00008
Zr1 0.00105 0.00059 0.00054
Zr2 -0.00097 0.00047 0.00020
Sn1 -0.00891 -0.00218 0.00042
Sn2 0.01662 0.01940 0.00474
Sn3 -0.00999 -0.00028 0.00289

F19 moved by -0.01500 0.00000 -0.00001; energy -87831.635569
F1 0.00229 0.00317 -0.00054
F2 -0.00015 -0.00009 -0.00065
F3 -0.00017 -0.00019 0.00064
F4 0.00050 -0.00005 -0.00014
F5 0.00185 -0.00134 0.00121
F6 0.00016 -0.00085 -0.00003
F7 0.00032 -0.00003 -0.00021
F8 0.00005 -0.00035 -0.00013
F9 0.00017 0.00031 -0.00032
F10 0.00011 0.00002 -0.00068
F11 -0.00722 0.01052 0.00042
F12 -0.00156 0.00030 -0.00048
F13 -0.00101 0.00009 0.00351
F14 -0.00003 -0.00008 0.00007
F15 0.00037 0.00003 -0.00042
F16 -0.00042 0.00036 -0.00092
F17 0.00021 -0.00047 -0.00017
F18 -0.00082 0.00016 0.00111
F19 0.08436 -0.00683 0.01539
F20 0.00038 -0.00008 0.00031
F21 -0.00026 -0.00006 0.00007
F22 -0.00467 -0.01405 0.00210
F23 -0.00035 0.00011 0.00021
F24 -0.00018 -0.00073 -0.00035
F25 -0.00009 -0.00011 0.00007
F26 -0.00091 -0.00001 -0.00012
F27 0.00100 -0.00274 0.00089
F28 -0.00001 -0.00024 0.00007
F29 0.00217 0.00026 -0.00041
F30 0.00400 0.00048 0.00110
F31 -0.00005 0.00013 -0.00018
F32 -0.00020 0.00002 0.00011
F33 -0.02980 -0.01643 -0.00479
F34 0.00151 -0.00006 -0.00012
F35 -0.00007 -0.00019 -0.00083
F36 0.00008 -0.00037 -0.00017
F37 -0.00020 0.00001 -0.00014
F38 -0.00067 0.00002 -0.00007
F39 -0.00007 0.00109 -0.00006
F40 -0.00082 -0.00015 -0.00025
F41 -0.00489 0.00143 0.00026
F42 -0.00009 -0.00002 -0.00019
F43 -0.00005 0.00029 -0.00017
F44 -0.00715 0.00798 -0.00118
Ti1 0.00051 -0.00004 -0.00212
Ti2 -0.00014 0.00129 0.00150
Mn1 -0.03656 0.03460 -0.00971
Mn2 0.00027 0.00038 0.00166
Mn3 0.00013 -0.00026 0.00079
Fe1 0.00005 -0.00005 -0.00016
Fe2 -0.00055 -0.00022 0.00089
Zr1 -0.00113 0.00000 0.00042
Zr2 0.00178 0.00014 -0.00048
Sn1 0.00711 0.00040 0.00006
Sn2 -0.01901 -0.01869 -0.00433
Sn3 0.00992 0.00112 -0.00240

F19 moved by 0.00645 0.01354 -0.00001; energy -87831.634628
F1 -0.00198 0.00244 -0.00543
F2 -0.00116 0.00107 -0.00169
F3 -0.00011 -0.00015 0.00022
F4 -0.00012 -0.00060 -0.00022
F5 0.00044 0.01287 -0.02185
F6 0.00048 -0.00045 -0.00063
F7 0.00159 -0.00008 0.00081
F8 -0.00068 0.00885 -0.00009
F9 0.00053 0.00079 -0.00230
F10 0.00002 -0.00025 0.00113
F11 -0.02498 0.01349 0.00018
F12 0.00175 0.00548 0.00244
F13 -0.00037 -0.00138 0.00022
F14 0.00011 -0.00129 -0.00018
F15 0.00093 0.00046 -0.00087
F16 -0.00169 -0.00051 -0.00122
F17 0.00065 0.00031 -0.00003
F18 0.00175 0.00047 -0.00270
F19 -0.02725 -0.22034 0.01367
F20 -0.00001 -0.00432 -0.00041
F21 0.00106 -0.00002 -0.00106
F22 0.01912 0.01934 -0.00416
F23 0.00070 0.00010 -0.00034
F24 0.00081 0.00090 -0.00169
F25 0.00003 0.00314 -0.00104
F26 -0.00039 -0.00021 -0.00025
F27 0.00695 0.00516 -0.00069
F28 -0.00021 -0.00060 -0.00025
F29 -0.00251 0.01002 0.01397
F30 -0.00537 0.03000 0.00271
F31 -0.00004 0.00243 0.00038
F32 -0.00153 -0.00008 0.00079
F33 0.04206 0.01361 0.00429
F34 0.00109 0.00687 0.00911
F35 -0.00033 -0.00160 0.00005
F36 -0.00077 -0.00156 -0.00103
F37 0.00001 0.00053 -0.00017
F38 0.00041 0.00037 0.00166
F39 -0.00043 0.00034 0.00002
F40 -0.00083 0.00295 0.00061
F41 0.00252 -0.00579 0.00007
F42 -0.00011 0.00009 -0.00138
F43 -0.00072 0.00076 -0.00041
F44 -0.00886 -0.00323 0.00043
Ti1 0.00075 0.00261 0.00023
Ti2 -0.00250 -0.00214 0.00393
Mn1 -0.00028 0.10436 -0.01694
Mn2 -0.00009 0.00174 0.00030
Mn3 0.00115 -0.00158 0.00223
Fe1 -0.00057 -0.00129 -0.00163
Fe2 0.00122 0.00221 -0.00774
Zr1 0.00192 0.00234 0.01248
Zr2 0.00057 -0.00241 0.00225
Sn1 -0.00621 -0.00037 0.00007
Sn2 0.00865 0.01625 0.00618
Sn3 -0.00716 -0.02218 -0.00414

F19 moved by -0.00645 -0.01354 0.00001; energy -87831.634627
F1 0.00231 -0.00311 0.00637
F2 0.00091 -0.00124 0.00063
F3 -0.00008 -0.00011 0.00022
F4 -0.00022 0.00046 -0.00024
F5 -0.00058 -0.01338 0.02232
F6 -0.00016 -0.00022 0.00040
F7 -0.00111 0.00022 -0.00093
F8 0.00085 -0.00936 -0.00024
F9 -0.00024 -0.00008 0.00171
F10 0.00017 0.00030 -0.00164
F11 0.02707 -0.01352 -0.00028
F12 -0.00195 -0.00486 -0.00208
F13 0.00001 0.00124 -0.00024
F14 0.00014 0.00089 0.00022
F15 -0.00029 -0.00031 0.00014
F16 0.00182 -0.00016 0.00126
F17 -0.00027 -0.00081 -0.00020
F18 -0.00143 -0.00016 0.00226
F19 0.03202 0.21728 -0.01123
F20 0.00006 0.00416 0.00039
F21 -0.00157 -0.00001 0.00096
F22 -0.01760 -0.01796 0.00305
F23 -0.00014 0.00028 0.00061
F24 -0.00127 -0.00187 0.00084
F25 -0.00017 -0.00299 0.00104
F26 0.00007 0.00010 -0.00011
F27 -0.00597 -0.00639 0.00100
F28 0.00022 -0.00009 0.00047
F29 0.00226 -0.00999 -0.01420
F30 0.00515 -0.03001 -0.00256
F31 -0.00008 -0.00216 -0.00071
F32 0.00132 0.00003 -0.00072
F33 -0.04245 -0.01267 -0.00511
F34 -0.00062 -0.00643 -0.00875
F35 0.00012 0.00107 -0.00042
F36 0.00065 0.00080 0.00082
F37 -0.00039 -0.00043 -0.00004
F38 -0.00035 -0.00001 -0.00166
F39 0.00032 0.00077 -0.00028
F40 0.00032 -0.00342 -0.00115
F41 -0.00269 0.00596 -0.00066
F42 -0.00005 -0.00021 0.00109
F43 0.00070 -0.00045 0.00029
F44 0.00952 0.00303 -0.00036
Ti1 -0.00023 -0.00244 0.00038
Ti2 0.00249 0.00327 -0.00123
Mn1 -0.00344 -0.09437 0.01469
Mn2 0.00055 -0.00091 0.00108
Mn3 -0.00098 0.00146 -0.00118
Fe1 -0.00027 0.00097 0.00119
Fe2 -0.00094 -0.00246 0.00869
Zr1 -0.00205 -0.00187 -0.01163
Zr2 0.00028 0.00298 -0.00254
Sn1 0.00433 -0.00118 0.00039
Sn2 -0.01317 -0.02253 -0.00694
Sn3 0.00711 0.02280 0.00473

F19 moved by 0.00222 0.00245 0.01463; energy -87831.635757
F1 0.00331 -0.01579 0.00664
F2 -0.00032 0.00016 -0.00034
F3 -0.00020 -0.00029 0.00214
F4 0.00026 -0.00020 0.00026
F5 -0.00139 -0.00645 0.00081
F6 0.00016 -0.00088 0.00015
F7 0.00096 0.00025 0.00048
F8 -0.00027 0.00175 -0.00075
F9 0.00003 0.00023 0.00113
F10 0.00004 0.00008 0.00187
F11 -0.00300 0.00166 -0.00259
F12 0.00042 0.00116 0.00047
F13 -0.00189 -0.00029 0.00472
F14 0.00020 -0.00030 0.00021
F15 0.00034 0.00010 -0.00016
F16 0.00102 -0.00128 0.00096
F17 0.00033 -0.00003 0.00024
F18 0.00056 -0.00001 -0.00189
F19 -0.02622 -0.01788 -0.05412
F20 -0.00013 -0.00056 0.00245
F21 -0.00053 -0.00013 0.00006
F22 0.00225 0.00223 -0.00345
F23 0.00030 0.00013 -0.00034
F24 0.00003 -0.00016 -0.00004
F25 -0.00009 -0.00004 0.00022
F26 -0.00072 -0.00011 0.00016
F27 0.00132 0.00089 -0.00096
F28 0.00001 -0.00059 0.00034
F29 -0.00220 0.01366 0.00469
F30 -0.00147 0.00234 -0.00425
F31 -0.00007 0.00089 0.00021
F32 -0.00085 0.00009 0.00048
F33 0.01634 0.00720 -0.00306
F34 0.00098 0.00486 0.00284
F35 0.00001 -0.00060 0.00060
F36 0.00022 -0.00033 0.00068
F37 -0.00014 0.00020 0.00023
F38 0.00027 0.00032 -0.00055
F39 -0.00020 0.00102 0.00029
F40 -0.00024 0.00031 -0.00129
F41 0.00096 -0.00129 -0.00099
F42 -0.00008 -0.00006 0.00107
F43 0.00017 -0.00003 0.00028
F44 -0.00120 -0.00040 -0.00140
Ti1 0.00107 0.00083 -0.00446
Ti2 -0.00048 0.00015 -0.00067
Mn1 0.00932 -0.00656 0.03624
Mn2 -0.00012 0.00070 -0.00185
Mn3 0.00032 -0.00051 -0.00088
Fe1 -0.00069 -0.00033 -0.00168
Fe2 0.00060 -0.00187 -0.00507
Zr1 -0.00006 0.00272 -0.00283
Zr2 -0.00052 0.00028 -0.00065
Sn1 -0.00203 -0.00108 0.00287
Sn2 0.00618 0.01651 0.01738
Sn3 -0.00283 -0.00272 0.00295

F19 moved by -0.00222 -0.00245 -0.01463; energy -87831.635763
F1 -0.00301 0.01575 -0.00590
F2 0.00007 -0.00034 -0.00071
F3 0.00001 0.00003 -0.00172
F4 -0.00061 0.00006 -0.00072
F5 0.00123 0.00617 -0.00098
F6 0.00016 0.00024 -0.00037
F7 -0.00048 -0.00010 -0.00060
F8 0.00042 -0.00223 0.00043
F9 0.00027 0.00049 -0.00172
F10 0.00015 -0.00002 -0.00239
F11 0.00465 -0.00159 0.00252
F12 -0.00060 -0.00052 0.00003
F13 0.00162 0.00015 -0.00496
F14 0.00005 -0.00010 -0.00018
F15 0.00031 0.00005 -0.00057
F16 -0.00086 0.00055 -0.00088
F17 0.00005 -0.00049 -0.00048
F18 -0.00024 0.00030 0.00141
F19 0.02641 0.01915 0.05294
F20 0.00017 0.00038 -0.00235
F21 0.00003 0.00009 -0.00018
F22 -0.00151 -0.00182 0.00254
F23 0.00026 0.00027 0.00063
F24 -0.00049 -0.00081 -0.00076
F25 -0.00006 0.00022 -0.00024
F26 0.00042 0.00000 -0.00053
F27 -0.00031 -0.00213 0.00127
F28 -0.00001 -0.00007 -0.00011
F29 0.00198 -0.01334 -0.00507
F30 0.00148 -0.00322 0.00448
F31 -0.00005 -0.00060 -0.00056
F32 0.00064 -0.00014 -0.00040
F33 -0.01575 -0.00620 0.00256
F34 -0.00052 -0.00446 -0.00230
F35 -0.00023 0.00007 -0.00101
F36 -0.00035 -0.00045 -0.00089
F37 -0.00025 -0.00010 -0.00044
F38 -0.00021 0.00006 0.00051
F39 0.00008 0.00005 -0.00055
F40 -0.00026 -0.00079 0.00068
F41 -0.00107 0.00147 0.00039
F42 -0.00007 -0.00007 -0.00136
F43 -0.00019 0.00033 -0.00040
F44 0.00191 0.00040 0.00142
Ti1 -0.00053 -0.00067 0.00519
Ti2 0.00046 0.00098 0.00332
Mn1 -0.01039 0.00563 -0.03619
Mn2 0.00057 0.00012 0.00325
Mn3 -0.00016 0.00040 0.00190
Fe1 -0.00015 -0.00002 0.00127
Fe2 -0.00031 0.00153 0.00601
Zr1 -0.00003 -0.00211 0.00376
Zr2 0.00133 0.00032 0.00039
Sn1 0.00023 -0.00064 -0.00239
Sn2 -0.00895 -0.01587 -0.01668
Sn3 0.00271 0.00355 -0.00240

F20 moved by 0.01500 0.00000 0.00001; energy -87831.635677
F1 0.00014 -0.00023 0.00064
F2 -0.00011 -0.00011 -0.00046
F3 0.00057 -0.00031 -0.00004
F4 -0.00009 0.00004 -0.00011
F5 -0.00243 -0.00050 -0.00225
F6 0.00017 -0.00070 -0.00001
F7 0.00992 0.00655 0.00176
F8 0.00011 -0.00044 -0.00014
F9 -0.00147 0.00008 0.00262
F10 -0.00220 -0.00076 -0.00172
F11 0.00095 -0.00005 -0.00019
F12 -0.00003 0.00039 0.00035
F13 -0.00014 -0.00008 0.00001
F14 0.00295 0.00027 -0.00008
F15 -0.00017 0.00012 -0.00028
F16 0.01472 -0.00845 -0.00067
F17 -0.00012 0.00019 0.00007
F18 0.00180 0.00106 0.00024
F19 -0.00019 0.00034 -0.00028
F20 -0.07018 0.00636 -0.02566
F21 0.00823 0.01541 -0.00314
F22 0.00029 0.00025 -0.00043
F23 0.00035 0.00015 0.00028
F24 -0.00024 -0.00052 0.00007
F25 -0.00018 -0.00422 -0.00104
F26 0.00010 -0.00010 -0.00029
F27 0.00030 -0.00048 0.00020
F28 0.00001 -0.00069 0.00004
F29 -0.00242 0.00214 -0.00268
F30 -0.00003 -0.00047 0.00010
F31 0.00045 0.00046 -0.00025
F32 0.00869 -0.01160 -0.00134
F33 0.00014 0.00076 -0.00008
F34 0.00018 0.00031 0.00046
F35 -0.00011 -0.00023 -0.00031
F36 0.00871 -0.00897 0.01575
F37 -0.00008 -0.00021 0.00043
F38 0.00079 0.00004 -0.00004
F39 0.00012 0.00072 -0.00010
F40 0.00042 -0.00034 -0.00077
F41 0.00017 -0.00001 -0.00020
F42 0.00061 -0.00003 -0.00044
F43 0.00147 -0.00079 -0.00032
F44 0.00026 -0.00017 0.00036
Ti1 -0.00051 0.00017 0.00037
Ti2 0.00093 0.00065 -0.00068
Mn1 0.00049 0.00050 -0.00057
Mn2 0.00067 0.00015 0.00158
Mn3 -0.00044 0.00015 0.00045
Fe1 -0.01088 0.00199 0.00066
Fe2 0.01530 0.02704 0.00611
Zr1 0.02744 -0.02483 0.01339
Zr2 -0.01207 -0.00020 -0.00102
Sn1 -0.00183 -0.00056 -0.00034
Sn2 -0.00036 0.00003 0.00025
Sn3 -0.00119 -0.00031 -0.00034

F20 moved by -0.01500 0.00000 -0.00001; energy -87831.635673
F1 0.00024 -0.00020 0.00049
F2 -0.00015 -0.00007 -0.00060
F3 -0.00077 0.00006 0.00048
F4 -0.00027 -0.00018 -0.00036
F5 0.00229 0.00039 0.00212
F6 0.00014 0.00006 -0.00021
F7 -0.00927 -0.00620 -0.00182
F8 0.00004 -0.00002 -0.00019
F9 0.00178 0.00065 -0.00323
F10 0.00240 0.00078 0.00108
F11 0.00067 0.00009 0.00011
F12 -0.00015 0.00027 0.00014
F13 -0.00020 -0.00005 -0.00014
F14 -0.00275 -0.00067 0.00012
F15 0.00082 0.00002 -0.00046
F16 -0.01419 0.00746 0.00069
F17 0.00049 -0.00070 -0.00031
F18 -0.00149 -0.00079 -0.00073
F19 0.00053 0.00007 -0.00005
F20 0.07082 -0.00519 0.02527
F21 -0.00881 -0.01579 0.00311
F22 0.00047 0.00025 -0.00047
F23 0.00021 0.00025 0.00001
F24 -0.00021 -0.00045 -0.00089
F25 0.00004 0.00443 0.00103
F26 -0.00041 0.00000 -0.00007
F27 0.00072 -0.00076 0.00011
F28 -0.00001 0.00002 0.00017
F29 0.00223 -0.00231 0.00218
F30 0.00007 -0.00042 0.00020
F31 -0.00058 -0.00027 -0.00009
F32 -0.00896 0.01184 0.00145
F33 0.00056 0.00024 -0.00053
F34 0.00030 0.00021 0.00016
F35 -0.00010 -0.00030 -0.00010
F36 -0.00874 0.00803 -0.01558
F37 -0.00031 0.00030 -0.00064
F38 -0.00073 0.00034 0.00000
F39 -0.00025 0.00037 -0.00016
F40 -0.00092 -0.00015 0.00018
F41 -0.00028 0.00020 -0.00039
F42 -0.00076 -0.00010 0.00016
F43 -0.00159 0.00111 0.00021
F44 0.00043 0.00021 -0.00035
Ti1 0.00105 -0.00002 0.00033
Ti2 -0.00095 0.00047 0.00336
Mn1 -0.00196 -0.00036 -0.00009
Mn2 -0.00022 0.00068 -0.00013
Mn3 0.00061 -0.00025 0.00059
Fe1 0.01008 -0.00238 -0.00109
Fe2 -0.01565 -0.02800 -0.00532
Zr1 -0.02788 0.02504 -0.01237
Zr2 0.01291 0.00091 0.00070
Sn1 0.00003 -0.00118 0.00083
Sn2 -0.00245 0.00094 0.00012
Sn3 0.00107 0.00109 0.00085

F20 moved by 0.00645 0.01354 -0.00001; energy -87831.634633
F1 0.00011 -0.00073 -0.00258
F2 -0.00022 0.00014 -0.00107
F3 -0.00005 0.00013 0.00265
F4 0.00063 -0.00035 0.00020
F5 -0.00164 0.01253 0.01934
F6 0.00017 0.00183 -0.00067
F7 0.02527 0.00630 0.00282
F8 -0.00017 0.00255 0.00032
F9 0.00235 0.00234 -0.01269
F10 -0.00113 0.00227 0.02195
F11 -0.00093 0.00006 0.00080
F12 -0.00001 0.00049 0.00052
F13 -0.00010 -0.00015 0.00002
F14 0.00110 -0.00621 0.00014
F15 0.00184 0.00018 -0.00126
F16 -0.00796 -0.00295 0.00272
F17 0.00041 -0.00287 -0.00056
F18 0.00134 0.00037 0.00235
F19 0.00000 -0.00399 0.00009
F20 -0.02622 -0.22078 -0.00851
F21 0.02926 0.02391 -0.00442
F22 0.00231 0.00029 -0.00118
F23 0.00017 0.00042 0.00003
F24 -0.00023 -0.00010 -0.00233
F25 0.00197 0.01647 0.00178
F26 -0.00100 -0.00017 0.00033
F27 0.00217 0.00029 0.00088
F28 -0.00013 0.00257 0.00053
F29 0.00233 0.01216 -0.02783
F30 -0.00009 0.00171 -0.00033
F31 0.00129 0.02351 0.00046
F32 -0.02181 0.00811 0.00093
F33 0.00085 -0.00016 0.00073
F34 0.00024 -0.00002 0.00060
F35 -0.00004 -0.00056 0.00155
F36 -0.00882 -0.01136 -0.00764
F37 -0.00132 0.00025 -0.00111
F38 0.00011 0.00018 -0.00199
F39 -0.00015 -0.00097 -0.00032
F40 -0.00059 0.00224 0.00029
F41 0.00012 -0.00160 0.00008
F42 -0.00011 0.00053 -0.00260
F43 -0.01579 0.00539 -0.00009
F44 -0.00139 -0.00019 -0.00044
Ti1 0.00042 0.00042 -0.00093
Ti2 -0.00013 0.00063 0.01069
Mn1 0.00038 0.00412 0.01229
Mn2 -0.00083 0.00144 -0.00748
Mn3 0.00039 -0.00166 0.00289
Fe1 -0.00144 -0.00334 -0.00136
Fe2 0.01714 0.09755 0.01753
Zr1 0.00578 0.03665 -0.00589
Zr2 -0.00251 -0.00828 -0.00116
Sn1 -0.00102 -0.00139 0.00182
Sn2 -0.00119 0.00178 -0.01015
Sn3 -0.00113 -0.00203 -0.00287

F20 moved by -0.00645 -0.01354 0.00001; energy -87831.634671
F1 0.00026 0.00027 0.00363
F2 -0.00004 -0.00032 0.00002
F3 -0.00013 -0.00040 -0.00220
F4 -0.00098 0.00021 -0.00066
F5 0.00160 -0.01296 -0.01991
F6 0.00014 -0.00247 0.00045
F7 -0.02425 -0.00604 -0.00288
F8 0.00033 -0.00302 -0.00065
F9 -0.00208 -0.00161 0.01218
F10 0.00126 -0.00230 -0.02226
F11 0.00256 -0.00001 -0.00089
F12 -0.00017 0.00017 -0.00002
F13 -0.00024 0.00001 -0.00014
F14 -0.00081 0.00579 -0.00010
F15 -0.00119 -0.00003 0.00052
F16 0.00788 0.00245 -0.00271
F17 -0.00003 0.00236 0.00032
F18 -0.00099 -0.00004 -0.00282
F19 0.00033 0.00435 -0.00036
F20 0.02404 0.21372 0.00508
F21 -0.03063 -0.02480 0.00459
F22 -0.00152 0.00021 0.00028
F23 0.00038 -0.00002 0.00025
F24 -0.00022 -0.00087 0.00152
F25 -0.00212 -0.01626 -0.00179
F26 0.00069 0.00006 -0.00070
F27 -0.00116 -0.00152 -0.00057
F28 0.00013 -0.00322 -0.00030
F29 -0.00245 -0.01202 0.02666
F30 0.00012 -0.00258 0.00062
F31 -0.00139 -0.02302 -0.00081
F32 0.02134 -0.00822 -0.00086
F33 -0.00015 0.00118 -0.00132
F34 0.00024 0.00054 0.00002
F35 -0.00017 0.00003 -0.00193
F36 0.00850 0.01096 0.00723
F37 0.00093 -0.00015 0.00089
F38 -0.00005 0.00018 0.00194
F39 0.00002 0.00205 0.00006
F40 0.00009 -0.00269 -0.00089
F41 -0.00023 0.00177 -0.00066
F42 -0.00005 -0.00063 0.00233
F43 0.01603 -0.00514 -0.00003
F44 0.00205 0.00022 0.00047
Ti1 0.00011 -0.00023 0.00162
Ti2 0.00009 0.00046 -0.00804
Mn1 -0.00179 -0.00381 -0.01289
Mn2 0.00127 -0.00060 0.00888
Mn3 -0.00022 0.00153 -0.00185
Fe1 0.00047 0.00310 0.00096
Fe2 -0.01545 -0.08621 -0.01402
Zr1 -0.00444 -0.04060 0.00821
Zr2 0.00347 0.00859 0.00101
Sn1 -0.00080 -0.00031 -0.00137
Sn2 -0.00160 -0.00090 0.01048
Sn3 0.00100 0.00273 0.00333

F20 moved by 0.00222 0.00245 0.01463; energy -87831.635610
F1 0.00016 -0.00031 0.00157
F2 -0.00015 -0.00011 0.00041
F3 -0.00008 -0.00013 0.00044
F4 0.00075 0.00005 0.00039
F5 -0.00213 0.01295 0.00706
F6 0.00013 -0.00039 0.00023
F7 0.00692 0.00219 -0.00157
F8 0.00003 0.00076 0.00034
F9 0.00023 -0.00046 -0.00079
F10 0.00029 0.00795 0.01464
F11 -0.00028 0.00020 0.00041
F12 -0.00008 0.00028 0.00120
F13 -0.00030 -0.00006 0.00151
F14 0.00050 -0.00118 -0.00088
F15 0.00022 -0.00001 -0.00010
F16 -0.00376 0.00166 -0.00311
F17 0.00013 -0.00136 0.00074
F18 0.00134 0.00101 -0.00092
F19 -0.00017 -0.00082 0.00232
F20 -0.03458 -0.03501 -0.06994
F21 0.00006 0.00112 -0.00454
F22 -0.00037 0.00014 -0.00012
F23 0.00030 0.00024 0.00106
F24 -0.00015 -0.00055 0.00116
F25 -0.00052 -0.00095 -0.00092
F26 -0.00093 0.00002 0.00033
F27 0.00121 -0.00035 0.00057
F28 0.00003 0.00075 0.00074
F29 -0.00233 -0.00953 0.00282
F30 0.00018 -0.00126 0.00043
F31 0.00024 0.00478 -0.00047
F32 -0.00346 0.00051 -0.00325
F33 0.00110 0.00071 0.00060
F34 0.00024 0.00039 0.00147
F35 0.00012 -0.00017 0.00191
F36 0.01644 -0.01446 0.01344
F37 -0.00039 -0.00022 0.00056
F38 0.00016 -0.00009 -0.00185
F39 0.00001 0.00048 0.00022
F40 -0.00017 -0.00001 -0.00167
F41 -0.00007 -0.00033 0.00000
F42 0.00029 -0.00010 -0.00064
F43 0.00102 0.00022 -0.00054
F44 0.00100 -0.00026 0.00051
Ti1 0.00017 -0.00014 -0.00260
Ti2 0.00068 0.00221 -0.00216
Mn1 -0.00051 0.00340 -0.00569
Mn2 -0.00029 -0.00003 -0.00688
Mn3 -0.00024 -0.00034 -0.00131
Fe1 -0.00217 0.00061 0.00259
Fe2 0.00935 0.05020 0.02277
Zr1 0.01394 -0.01880 0.02991
Zr2 -0.00063 -0.00259 0.00657
Sn1 -0.00142 -0.00071 -0.00098
Sn2 -0.00135 -0.00220 -0.00728
Sn3 -0.00074 0.00001 -0.00083

F20 moved by -0.00222 -0.00245 -0.01463; energy -87831.635608
F1 0.00022 -0.00012 -0.00046
F2 -0.00010 -0.00007 -0.00148
F3 -0.00011 -0.00012 -0.00004
F4 -0.00110 -0.00019 -0.00085
F5 0.00207 -0.01352 -0.00739
F6 0.00018 -0.00025 -0.00046
F7 -0.00645 -0.00205 0.00141
F8 0.00013 -0.00124 -0.00067
F9 0.00008 0.00118 0.00012
F10 -0.00010 -0.00760 -0.01478
F11 0.00192 -0.00016 -0.00050
F12 -0.00010 0.00038 -0.00071
F13 -0.00004 -0.00008 -0.00165
F14 -0.00025 0.00077 0.00091
F15 0.00043 0.00016 -0.00064
F16 0.00380 -0.00233 0.00323
F17 0.00024 0.00083 -0.00098
F18 -0.00104 -0.00074 0.00047
F19 0.00053 0.00125 -0.00273
F20 0.03404 0.03393 0.07060
F21 -0.00042 -0.00104 0.00443
F22 0.00115 0.00037 -0.00077
F23 0.00026 0.00016 -0.00078
F24 -0.00030 -0.00042 -0.00199
F25 0.00039 0.00119 0.00094
F26 0.00061 -0.00012 -0.00070
F27 -0.00021 -0.00090 -0.00026
F28 -0.00003 -0.00140 -0.00051
F29 0.00222 0.00955 -0.00337
F30 -0.00014 0.00039 -0.00013
F31 -0.00036 -0.00451 0.00014
F32 0.00331 -0.00061 0.00331
F33 -0.00042 0.00029 -0.00120
F34 0.00023 0.00013 -0.00087
F35 -0.00034 -0.00036 -0.00230
F36 -0.01602 0.01331 -0.01326
F37 -0.00001 0.00032 -0.00077
F38 -0.00011 0.00047 0.00185
F39 -0.00014 0.00060 -0.00049
F40 -0.00034 -0.00047 0.00111
F41 -0.00004 0.00051 -0.00059
F42 -0.00044 -0.00003 0.00032
F43 -0.00113 0.00010 0.00042
F44 -0.00033 0.00031 -0.00050
Ti1 0.00037 0.00029 0.00334
Ti2 -0.00070 -0.00107 0.00489
Mn1 -0.00095 -0.00332 0.00507
Mn2 0.00073 0.00087 0.00825
Mn3 0.00040 0.00022 0.00238
Fe1 0.00134 -0.00098 -0.00302
Fe2 -0.00907 -0.04954 -0.02250
Zr1 -0.01415 0.01945 -0.02950
Zr2 0.00146 0.00320 -0.00688
Sn1 -0.00036 -0.00102 0.00144
Sn2 -0.00146 0.00322 0.00772
Sn3 0.00064 0.00076 0.00129

F21 moved by 0.01500 0.00000 0.00001; energy -87831.634545
F1 0.00008 -0.00011 0.00082
F2 -0.00003 -0.00002 -0.00216
F3 0.00014 -0.00176 -0.00022
F4 0.00010 0.00006 0.00000
F5 0.00568 -0.00111 -0.02098
F6 0.00024 -0.00300 0.00091
F7 0.00095 0.00050 -0.00019
F8 0.00020 -0.00135 -0.00057
F9 0.00906 -0.00632 0.02933
F10 0.00006 0.00205 -0.00022
F11 0.00499 -0.00020 0.00025
F12 -0.00021 0.00050 0.00097
F13 -0.00011 -0.00032 0.00044
F14 0.00805 -0.02553 -0.00123
F15 -0.00363 0.00024 0.00019
F16 0.03317 -0.00687 0.00077
F17 -0.00008 0.00102 0.00100
F18 0.00577 -0.00578 0.02280
F19 0.00018 0.00166 -0.00070
F20 0.00845 0.02924 -0.00598
F21 -0.22061 -0.00184 -0.01205
F22 0.00047 0.00014 -0.00032
F23 0.00044 -0.00003 0.00055
F24 0.00000 -0.00087 0.00270
F25 0.00749 -0.02380 -0.00191
F26 -0.00014 -0.00009 -0.00013
F27 -0.00275 -0.00037 0.00078
F28 0.00006 0.00084 -0.00045
F29 0.00006 0.00150 -0.00078
F30 -0.00028 0.00121 0.00079
F31 0.00801 0.02864 -0.00167
F32 0.00017 0.00008 0.00008
F33 -0.00240 0.00067 0.00055
F34 0.00032 0.00037 0.00075
F35 -0.00014 -0.00005 0.00015
F36 0.00824 0.01018 0.01010
F37 0.00364 -0.00002 0.00069
F38 0.00017 -0.00119 -0.00040
F39 0.00022 -0.00102 -0.00068
F40 0.00164 0.00300 0.00795
F41 0.00056 -0.00211 0.00128
F42 0.01059 0.00073 -0.02578
F43 0.03409 -0.00174 -0.00531
F44 0.00010 -0.00005 0.00007
Ti1 -0.00044 0.00334 -0.00007
Ti2 -0.00006 0.00044 -0.01366
Mn1 0.00006 -0.00203 -0.00032
Mn2 0.00059 -0.00227 -0.00028
Mn3 -0.00084 -0.00075 0.01027
Fe1 -0.00238 0.01855 -0.00115
Fe2 -0.00245 -0.02134 -0.00116
Zr1 0.03455 0.00246 0.00150
Zr2 0.04946 0.00465 0.00781
Sn1 -0.00099 0.00180 -0.00062
Sn2 -0.00023 0.00021 0.00752
Sn3 -0.00028 -0.00218 -0.01213

F21 moved by -0.01500 0.00000 -0.00001; energy -87831.634542
F1 0.00030 -0.00033 0.00029
F2 -0.00022 -0.00016 0.00112
F3 -0.00034 0.00151 0.00065
F4 -0.00044 -0.00019 -0.00046
F5 -0.00590 0.00088 0.02043
F6 0.00007 0.00235 -0.00113
F7 -0.00047 -0.00033 0.00007
F8 -0.00005 0.00088 0.00025
F9 -0.00894 0.00688 -0.02941
F10 0.00012 -0.00199 -0.00031
F11 -0.00337 0.00024 -0.00035
F12 0.00003 0.00016 -0.00048
F13 -0.00023 0.00019 -0.00057
F14 -0.00770 0.02555 0.00133
F15 0.00425 -0.00009 -0.00094
F16 -0.03322 0.00650 -0.00105
F17 0.00044 -0.00154 -0.00123
F18 -0.00517 0.00620 -0.02349
F19 0.00015 -0.00125 0.00036
F20 -0.00859 -0.02896 0.00588
F21 0.22221 0.00182 0.01275
F22 0.00029 0.00037 -0.00058
F23 0.00011 0.00043 -0.00027
F24 -0.00045 -0.00010 -0.00350
F25 -0.00774 0.02364 0.00184
F26 -0.00017 -0.00001 -0.00024
F27 0.00377 -0.00088 -0.00043
F28 -0.00004 -0.00151 0.00067
F29 -0.00021 -0.00161 0.00019
F30 0.00032 -0.00211 -0.00050
F31 -0.00796 -0.02872 0.00135
F32 -0.00038 -0.00014 -0.00001
F33 0.00309 0.00033 -0.00114
F34 0.00015 0.00015 -0.00013
F35 -0.00008 -0.00048 -0.00055
F36 -0.00830 -0.01062 -0.00997
F37 -0.00406 0.00011 -0.00088
F38 -0.00011 0.00157 0.00038
F39 -0.00033 0.00212 0.00042
F40 -0.00206 -0.00354 -0.00876
F41 -0.00066 0.00229 -0.00186
F42 -0.01073 -0.00085 0.02604
F43 -0.03411 0.00164 0.00542
F44 0.00058 0.00009 -0.00005
Ti1 0.00097 -0.00318 0.00078
Ti2 0.00016 0.00069 0.01631
Mn1 -0.00151 0.00219 -0.00032
Mn2 -0.00013 0.00309 0.00169
Mn3 0.00093 0.00065 -0.00926
Fe1 0.00154 -0.01893 0.00073
Fe2 0.00275 0.02099 0.00213
Zr1 -0.02479 -0.00159 -0.00042
Zr2 -0.06052 -0.00456 -0.00943
Sn1 -0.00081 -0.00353 0.00107
Sn2 -0.00247 0.00077 -0.00718
Sn3 0.00002 0.00290 0.01262

F21 moved by 0.00645 0.01354 -0.00001; energy -87831.635506
F1 0.00015 -0.00016 0.00066
F2 -0.00009 -0.00006 -0.00122
F3 -0.00018 -0.00014 -0.00013
F4 -0.00014 0.00009 -0.00017
F5 0.00195 -0.00217 -0.00856
F6 0.00015 -0.00134 0.00030
F7 0.00064 0.00169 -0.00006
F8 0.00009 -0.00059 -0.00025
F9 0.00054 -0.00508 0.00803
F10 0.00041 0.00180 -0.00012
F11 0.00252 -0.00016 0.00019
F12 -0.00014 0.00032 0.00061
F13 -0.00016 -0.00015 0.00017
F14 -0.00629 -0.00194 -0.00072
F15 -0.00127 -0.00002 -0.00012
F16 0.01687 -0.00431 0.00171
F17 0.00019 -0.00005 0.00053
F18 -0.00167 -0.00460 0.00334
F19 0.00022 0.00080 -0.00050
F20 0.01816 0.03058 -0.00679
F21 -0.09699 -0.05666 0.00771
F22 0.00046 0.00028 -0.00038
F23 0.00034 0.00016 0.00030
F24 -0.00018 -0.00062 0.00077
F25 -0.00676 0.00118 -0.00002
F26 -0.00023 0.00004 -0.00009
F27 -0.00080 -0.00085 0.00086
F28 0.00012 0.00029 -0.00027
F29 0.00016 0.00137 -0.00070
F30 -0.00009 0.00048 0.00048
F31 0.01591 0.02857 -0.00139
F32 -0.00026 0.00142 0.00005
F33 -0.00060 0.00034 -0.00003
F34 0.00027 0.00026 0.00054
F35 -0.00011 -0.00016 -0.00001
F36 0.00420 0.00315 0.00351
F37 0.00127 -0.00005 0.00018
F38 -0.00004 0.00009 -0.00012
F39 -0.00002 -0.00009 -0.00026
F40 0.00093 0.00043 0.00430
F41 0.00009 -0.00046 0.00014
F42 0.00486 -0.00182 -0.01177
F43 0.01600 -0.00231 -0.00132
F44 0.00025 0.00008 -0.00003
Ti1 0.00034 0.00087 0.00007
Ti2 -0.00013 0.00125 -0.00456
Mn1 -0.00059 -0.00130 -0.00009
Mn2 0.00012 -0.00126 0.00000
Mn3 -0.00030 0.00003 0.00474
Fe1 0.00044 -0.00120 0.00046
Fe2 -0.00335 -0.02116 -0.00182
Zr1 0.01196 0.01528 0.00244
Zr2 0.02258 0.01601 0.00179
Sn1 -0.00078 -0.00036 -0.00017
Sn2 -0.00083 0.00115 0.00292
Sn3 -0.00019 0.00102 -0.00519

F21 moved by -0.00645 -0.01354 0.00001; energy -87831.635510
F1 0.00023 -0.00029 0.00044
F2 -0.00016 -0.00012 0.00016
F3 -0.00002 -0.00011 0.00055
F4 -0.00021 -0.00023 -0.00029
F5 -0.00215 0.00194 0.00837
F6 0.00016 0.00071 -0.00053
F7 -0.00008 -0.00154 -0.00005
F8 0.00006 0.00013 -0.00007
F9 -0.00042 0.00577 -0.00876
F10 -0.00022 -0.00175 -0.00034
F11 -0.00089 0.00020 -0.00028
F12 -0.00004 0.00034 -0.00011
F13 -0.00017 0.00002 -0.00030
F14 0.00656 0.00148 0.00077
F15 0.00192 0.00016 -0.00062
F16 -0.01687 0.00366 -0.00171
F17 0.00019 -0.00048 -0.00076
F18 0.00216 0.00487 -0.00362
F19 0.00012 -0.00040 0.00017
F20 -0.01737 -0.02975 0.00650
F21 0.09667 0.05643 -0.00753
F22 0.00032 0.00022 -0.00052
F23 0.00021 0.00024 -0.00001
F24 -0.00028 -0.00034 -0.00160
F25 0.00663 -0.00096 0.00000
F26 -0.00009 -0.00015 -0.00027
F27 0.00182 -0.00038 -0.00054
F28 -0.00012 -0.00094 0.00050
F29 -0.00032 -0.00149 0.00004
F30 0.00013 -0.00136 -0.00018
F31 -0.01668 -0.02919 0.00111
F32 -0.00003 -0.00146 0.00002
F33 0.00128 0.00066 -0.00056
F34 0.00020 0.00026 0.00007
F35 -0.00011 -0.00037 -0.00039
F36 -0.00429 -0.00394 -0.00371
F37 -0.00167 0.00014 -0.00039
F38 0.00009 0.00029 0.00010
F39 -0.00010 0.00117 0.00000
F40 -0.00143 -0.00089 -0.00494
F41 -0.00019 0.00062 -0.00072
F42 -0.00496 0.00176 0.01150
F43 -0.01584 0.00255 0.00119
F44 0.00042 -0.00004 0.00005
Ti1 0.00020 -0.00071 0.00064
Ti2 0.00013 -0.00010 0.00728
Mn1 -0.00086 0.00147 -0.00050
Mn2 0.00033 0.00208 0.00137
Mn3 0.00046 -0.00015 -0.00369
Fe1 -0.00127 0.00085 -0.00089
Fe2 0.00363 0.02081 0.00279
Zr1 -0.01059 -0.01474 -0.00149
Zr2 -0.02354 -0.01519 -0.00210
Sn1 -0.00102 -0.00136 0.00064
Sn2 -0.00195 -0.00017 -0.00256
Sn3 0.00004 -0.00031 0.00563

F21 moved by 0.00222 0.00245 0.01463; energy -87831.635723
F1 0.00013 -0.00021 0.00136
F2 -0.00014 -0.00009 0.00073
F3 -0.00008 -0.00035 -0.00097
F4 -0.00002 -0.00009 -0.00013
F5 -0.00801 -0.00007 0.00542
F6 0.00023 -0.00232 0.00075
F7 0.00010 0.00050 -0.00053
F8 -0.00008 0.00060 0.00036
F9 0.01729 -0.00638 0.02175
F10 0.00037 0.00085 -0.00121
F11 0.00130 0.00002 0.00082
F12 -0.00004 0.00055 0.00164
F13 -0.00022 -0.00020 0.00124
F14 -0.00160 -0.00203 -0.00302
F15 -0.00073 0.00006 0.00065
F16 0.00800 -0.00087 -0.00077
F17 0.00039 0.00116 0.00054
F18 0.01475 -0.00679 0.01952
F19 0.00006 -0.00061 0.00005
F20 0.00075 0.00394 -0.00506
F21 -0.04528 0.00352 -0.05939
F22 0.00046 0.00020 -0.00016
F23 0.00033 -0.00001 0.00117
F24 0.00015 -0.00071 0.00295
F25 -0.00187 -0.00032 -0.00276
F26 -0.00033 0.00003 -0.00001
F27 -0.00020 -0.00034 0.00159
F28 -0.00007 -0.00140 0.00022
F29 0.00003 0.00050 -0.00055
F30 0.00007 0.00033 0.00060
F31 0.00325 0.00818 -0.00424
F32 -0.00004 0.00040 -0.00043
F33 -0.00061 0.00024 0.00088
F34 0.00019 0.00044 0.00159
F35 -0.00006 -0.00016 0.00063
F36 0.00218 0.00024 -0.00036
F37 0.00145 0.00019 0.00082
F38 0.00007 -0.00016 -0.00077
F39 -0.00016 0.00136 0.00018
F40 0.00152 0.00104 0.00054
F41 0.00051 -0.00200 0.00123
F42 -0.01009 -0.00095 0.00279
F43 0.00918 0.00076 -0.00188
F44 0.00014 -0.00012 0.00022
Ti1 0.00029 0.00078 -0.00119
Ti2 -0.00180 0.00000 -0.01088
Mn1 -0.00052 0.00000 -0.00171
Mn2 0.00015 -0.00031 -0.00040
Mn3 0.00044 0.00034 -0.00282
Fe1 -0.00043 0.00050 0.00263
Fe2 -0.00098 -0.00628 0.00232
Zr1 -0.00188 0.00499 0.01900
Zr2 0.01477 0.00236 0.02029
Sn1 -0.00092 0.00041 -0.00188
Sn2 -0.00007 0.00054 -0.00475
Sn3 -0.00231 -0.00233 -0.00873

F21 moved by -0.00222 -0.00245 -0.01463; energy -87831.635726
F1 0.00025 -0.00023 -0.00024
F2 -0.00011 -0.00008 -0.00179
F3 -0.00012 0.00010 0.00136
F4 -0.00033 -0.00005 -0.00033
F5 0.00810 -0.00012 -0.00577
F6 0.00009 0.00164 -0.00096
F7 0.00038 -0.00036 0.00041
F8 0.00023 -0.00107 -0.00068
F9 -0.01638 0.00680 -0.02174
F10 -0.00017 -0.00079 0.00065
F11 0.00033 0.00003 -0.00090
F12 -0.00014 0.00010 -0.00115
F13 -0.00012 0.00007 -0.00137
F14 0.00192 0.00154 0.00304
F15 0.00136 0.00008 -0.00138
F16 -0.00779 0.00013 0.00086
F17 -0.00001 -0.00165 -0.00078
F18 -0.01495 0.00743 -0.02058
F19 0.00028 0.00103 -0.00038
F20 -0.00080 -0.00426 0.00509
F21 0.04495 -0.00359 0.05910
F22 0.00030 0.00030 -0.00073
F23 0.00022 0.00041 -0.00089
F24 -0.00060 -0.00026 -0.00375
F25 0.00167 0.00059 0.00277
F26 0.00001 -0.00013 -0.00036
F27 0.00123 -0.00091 -0.00128
F28 0.00008 0.00073 -0.00001
F29 -0.00019 -0.00062 -0.00001
F30 -0.00004 -0.00122 -0.00029
F31 -0.00331 -0.00782 0.00395
F32 -0.00017 -0.00044 0.00050
F33 0.00131 0.00076 -0.00149
F34 0.00029 0.00008 -0.00098
F35 -0.00016 -0.00037 -0.00104
F36 -0.00230 -0.00106 0.00008
F37 -0.00181 -0.00009 -0.00102
F38 -0.00002 0.00055 0.00077
F39 0.00003 -0.00027 -0.00044
F40 -0.00205 -0.00153 -0.00110
F41 -0.00062 0.00222 -0.00183
F42 0.00975 0.00081 -0.00303
F43 -0.00924 -0.00044 0.00175
F44 0.00054 0.00016 -0.00020
Ti1 0.00025 -0.00061 0.00193
Ti2 0.00175 0.00112 0.01344
Mn1 -0.00094 0.00015 0.00105
Mn2 0.00030 0.00112 0.00183
Mn3 -0.00027 -0.00045 0.00387
Fe1 -0.00040 -0.00085 -0.00304
Fe2 0.00126 0.00596 -0.00134
Zr1 0.00138 -0.00444 -0.01807
Zr2 -0.01383 -0.00163 -0.02030
Sn1 -0.00088 -0.00215 0.00232
Sn2 -0.00274 0.00042 0.00512
Sn3 0.00222 0.00312 0.00926

F22 moved by 0.01500 0.00000 0.00001; energy -87831.633835
F1 0.01022 0.00236 0.00854
F2 0.00141 0.00031 -0.00051
F3 -0.00020 -0.00018 0.00137
F4 -0.00099 0.00012 -0.00008
F5 -0.00026 0.00179 -0.00029
F6 -0.00095 -0.00051 -0.00011
F7 -0.00349 0.00012 -0.00009
F8 0.01047 0.01844 0.00141
F9 0.00003 0.00049 -0.00075
F10 0.00029 0.00014 -0.00155
F11 0.00106 0.00081 -0.00006
F12 -0.00009 -0.00323 -0.00050
F13 -0.00144 -0.00019 -0.00015
F14 0.00019 -0.00177 0.00076
F15 -0.00061 -0.00023 -0.00008
F16 -0.00029 -0.00061 0.00014
F17 0.00005 0.00059 -0.00024
F18 0.00084 -0.00113 0.00133
F19 0.00540 0.01790 -0.00200
F20 -0.00006 0.00206 -0.00111
F21 -0.00016 0.00002 0.00001
F22 -0.31555 -0.00626 0.01065
F23 0.01513 -0.00305 -0.01565
F24 -0.00287 0.00080 -0.00341
F25 0.00002 0.00178 0.00080
F26 -0.00016 -0.00060 -0.00055
F27 -0.00496 0.00099 0.00014
F28 0.00091 -0.00086 -0.00014
F29 0.00796 -0.00016 -0.01961
F30 0.00941 -0.01339 -0.00221
F31 -0.00014 -0.00156 -0.00084
F32 0.00417 0.00011 -0.00013
F33 0.00346 0.00211 -0.00034
F34 0.00011 0.00205 0.00005
F35 0.00155 -0.00002 0.00068
F36 -0.00024 -0.00022 -0.00023
F37 -0.00033 0.00042 -0.00044
F38 0.01276 -0.00185 0.02437
F39 -0.00008 0.00044 -0.00011
F40 -0.00038 -0.00222 -0.00175
F41 0.00930 -0.02526 0.00192
F42 -0.00002 -0.00021 -0.00034
F43 0.00023 0.00012 -0.00013
F44 0.04931 0.00169 0.00035
Ti1 0.00328 0.00062 0.00014
Ti2 0.00355 -0.00022 0.00346
Mn1 0.11863 0.01661 0.00146
Mn2 -0.00125 0.00079 0.00041
Mn3 -0.00156 -0.00021 0.00083
Fe1 -0.00091 -0.00107 -0.00984
Fe2 0.00011 -0.00055 0.00943
Zr1 0.00025 -0.00242 0.00104
Zr2 0.00060 0.00381 0.00003
Sn1 0.06739 -0.00931 -0.00884
Sn2 0.00013 -0.02008 -0.00070
Sn3 -0.00121 0.01984 0.00332

F22 moved by -0.01500 0.00000 -0.00001; energy -87831.633798
F1 -0.00996 -0.00292 -0.00793
F2 -0.00167 -0.00047 -0.00058
F3 0.00000 -0.00007 -0.00092
F4 0.00066 -0.00026 -0.00038
F5 0.00011 -0.00199 0.00010
F6 0.00127 -0.00011 -0.00010
F7 0.00399 0.00002 -0.00003
F8 -0.01013 -0.01838 -0.00170
F9 0.00027 0.00023 0.00020
F10 -0.00010 -0.00008 0.00104
F11 0.00059 -0.00075 -0.00003
F12 -0.00007 0.00388 0.00092
F13 0.00111 0.00008 0.00009
F14 0.00006 0.00136 -0.00072
F15 0.00131 0.00038 -0.00065
F16 0.00043 -0.00009 -0.00008
F17 0.00033 -0.00115 0.00002
F18 -0.00050 0.00142 -0.00181
F19 -0.00484 -0.01786 0.00170
F20 0.00012 -0.00226 0.00115
F21 -0.00034 -0.00006 -0.00011
F22 0.32137 0.01200 -0.01273
F23 -0.01446 0.00336 0.01540
F24 0.00240 -0.00189 0.00288
F25 -0.00017 -0.00159 -0.00081
F26 -0.00017 0.00049 0.00019
F27 0.00598 -0.00251 0.00014
F28 -0.00091 0.00019 0.00035
F29 -0.00804 0.00007 0.01950
F30 -0.00964 0.01317 0.00246
F31 0.00003 0.00185 0.00050
F32 -0.00439 -0.00015 0.00022
F33 -0.00280 -0.00117 -0.00026
F34 0.00036 -0.00154 0.00054
F35 -0.00179 -0.00054 -0.00110
F36 0.00011 -0.00056 0.00003
F37 -0.00011 -0.00032 0.00024
F38 -0.01270 0.00219 -0.02386
F39 -0.00004 0.00066 -0.00015
F40 -0.00010 0.00176 0.00119
F41 -0.00949 0.02510 -0.00250
F42 -0.00013 0.00009 0.00004
F43 -0.00025 0.00019 0.00001
F44 -0.04975 -0.00175 -0.00021
Ti1 -0.00276 -0.00048 0.00048
Ti2 -0.00360 0.00136 -0.00102
Mn1 -0.13806 -0.01929 -0.00115
Mn2 0.00171 0.00008 0.00101
Mn3 0.00173 0.00007 0.00024
Fe1 0.00012 0.00071 0.00938
Fe2 0.00014 0.00024 -0.00856
Zr1 -0.00034 0.00301 -0.00015
Zr2 0.00021 -0.00322 -0.00031
Sn1 -0.05524 0.00550 0.00939
Sn2 -0.00275 0.02112 0.00111
Sn3 0.00092 -0.01918 -0.00278

F22 moved by 0.00645 0.01354 -0.00001; energy -87831.635298
F1 0.00783 -0.00047 0.00492
F2 0.00053 0.00003 -0.00066
F3 -0.00016 -0.00023 0.00098
F4 -0.00018 0.00002 -0.00007
F5 0.00021 0.00142 -0.00012
F6 -0.00031 -0.00151 -0.00013
F7 -0.00131 0.00000 -0.00010
F8 0.00907 0.01040 0.00085
F9 0.00012 0.00035 -0.00138
F10 0.00018 0.00009 -0.00077
F11 0.00155 0.00125 -0.00006
F12 -0.00053 -0.00053 0.00012
F13 -0.00068 0.00038 0.00190
F14 0.00014 -0.00079 0.00029
F15 -0.00081 -0.00007 -0.00037
F16 -0.00007 -0.00020 -0.00019
F17 0.00009 0.00098 -0.00035
F18 0.00001 0.00034 -0.00014
F19 0.01511 0.01984 -0.00306
F20 -0.00001 0.00088 -0.00058
F21 -0.00032 0.00008 -0.00007
F22 -0.14219 -0.06608 0.00924
F23 0.00585 -0.00304 -0.00602
F24 -0.00124 0.00400 -0.01056
F25 0.00004 0.00062 0.00040
F26 -0.00051 -0.00028 -0.00024
F27 -0.00276 0.01569 0.00277
F28 0.00039 -0.00098 0.00002
F29 0.00265 -0.00245 -0.00784
F30 -0.00485 -0.00560 -0.00105
F31 -0.00015 -0.00066 -0.00041
F32 0.00163 -0.00002 -0.00006
F33 0.00187 0.00315 -0.00061
F34 0.00045 0.00171 0.00023
F35 0.00062 -0.00006 0.00042
F36 -0.00009 -0.00025 -0.00026
F37 0.00045 0.00016 -0.00040
F38 0.00486 -0.00261 0.00950
F39 -0.00007 0.00105 -0.00003
F40 -0.00056 -0.00077 -0.00056
F41 -0.00440 -0.00040 -0.00010
F42 -0.00007 -0.00010 -0.00038
F43 0.00014 0.00021 -0.00014
F44 0.02202 -0.00202 0.00028
Ti1 0.00160 0.00055 -0.00186
Ti2 0.00178 0.00054 0.00595
Mn1 0.07810 0.03447 -0.00072
Mn2 -0.00039 0.00031 0.00022
Mn3 -0.00062 -0.00015 0.00083
Fe1 -0.00068 -0.00016 -0.00412
Fe2 0.00016 0.00002 0.00418
Zr1 -0.00025 -0.00139 0.00117
Zr2 0.00073 0.00111 0.00012
Sn1 0.00519 0.00514 -0.00382
Sn2 -0.00357 -0.01573 -0.00001
Sn3 0.00342 0.00170 0.00274

F22 moved by -0.00645 -0.01354 0.00001; energy -87831.635276
F1 -0.00755 0.00008 -0.00404
F2 -0.00079 -0.00020 -0.00041
F3 -0.00004 -0.00002 -0.00056
F4 -0.00016 -0.00016 -0.00040
F5 -0.00033 -0.00162 -0.00005
F6 0.00063 0.00086 -0.00009
F7 0.00180 0.00014 -0.00002
F8 -0.00861 -0.01061 -0.00114
F9 0.00018 0.00036 0.00079
F10 0.00002 -0.00003 0.00024
F11 0.00014 -0.00120 -0.00003
F12 0.00034 0.00119 0.00035
F13 0.00036 -0.00052 -0.00202
F14 0.00011 0.00040 -0.00026
F15 0.00146 0.00021 -0.00036
F16 0.00021 -0.00050 0.00025
F17 0.00029 -0.00149 0.00012
F18 0.00030 -0.00004 -0.00034
F19 -0.01544 -0.02041 0.00292
F20 0.00006 -0.00105 0.00061
F21 -0.00019 -0.00011 -0.00004
F22 0.14806 0.06639 -0.01043
F23 -0.00536 0.00337 0.00627
F24 0.00076 -0.00490 0.00958
F25 -0.00019 -0.00046 -0.00041
F26 0.00019 0.00018 -0.00013
F27 0.00368 -0.01632 -0.00229
F28 -0.00039 0.00031 0.00020
F29 -0.00268 0.00240 0.00730
F30 0.00504 0.00487 0.00132
F31 0.00003 0.00094 0.00006
F32 -0.00185 -0.00003 0.00013
F33 -0.00124 -0.00215 0.00000
F34 0.00003 -0.00120 0.00037
F35 -0.00085 -0.00048 -0.00083
F36 -0.00004 -0.00053 0.00005
F37 -0.00084 -0.00006 0.00020
F38 -0.00489 0.00293 -0.00953
F39 -0.00005 0.00004 -0.00023
F40 0.00006 0.00029 -0.00002
F41 0.00426 0.00069 -0.00051
F42 -0.00009 -0.00002 0.00008
F43 -0.00016 0.00010 0.00002
F44 -0.02179 0.00211 -0.00022
Ti1 -0.00108 -0.00040 0.00255
Ti2 -0.00180 0.00061 -0.00330
Mn1 -0.08440 -0.03419 0.00033
Mn2 0.00085 0.00052 0.00120
Mn3 0.00079 0.00003 0.00021
Fe1 -0.00015 -0.00018 0.00374
Fe2 0.00012 -0.00035 -0.00322
Zr1 0.00015 0.00197 -0.00026
Zr2 0.00009 -0.00052 -0.00039
Sn1 -0.00634 -0.00703 0.00431
Sn2 0.00079 0.01677 0.00042
Sn3 -0.00349 -0.00105 -0.00222

F22 moved by 0.00222 0.00245 0.01463; energy -87831.635805
F1 0.01721 0.00268 0.00442
F2 -0.00003 -0.00033 -0.00035
F3 -0.00016 -0.00018 0.00256
F4 0.00004 0.00001 0.00015
F5 0.00005 0.00032 -0.00023
F6 0.00008 0.00007 0.00040
F7 -0.00037 0.00006 0.00061
F8 0.00264 0.00287 -0.00142
F9 0.00003 0.00030 0.00175
F10 0.00004 -0.00004 0.00123
F11 0.00097 0.00028 -0.00036
F12 -0.00017 -0.00016 -0.00051
F13 -0.00025 0.00089 0.00213
F14 0.00017 -0.00105 0.00056
F15 0.00090 -0.00004 -0.00003
F16 -0.00005 -0.00064 0.00028
F17 0.00020 -0.00106 0.00026
F18 0.00013 0.00001 -0.00032
F19 0.00083 0.00244 -0.00300
F20 0.00003 -0.00056 0.00029
F21 -0.00013 0.00002 0.00021
F22 -0.03674 -0.00755 -0.04729
F23 -0.00510 0.00039 0.00070
F24 -0.00079 -0.00655 0.00842
F25 0.00005 0.00111 0.00062
F26 -0.00037 -0.00001 0.00013
F27 -0.00051 0.00660 -0.00056
F28 0.00004 -0.00023 0.00043
F29 -0.01449 -0.00112 0.00782
F30 0.00105 -0.00292 -0.00151
F31 -0.00013 0.00042 0.00010
F32 0.00048 0.00005 0.00078
F33 0.00069 0.00143 -0.00079
F34 0.00025 0.00049 -0.00045
F35 0.00008 0.00005 0.00031
F36 -0.00001 -0.00034 0.00045
F37 -0.00086 0.00000 0.00025
F38 0.01061 -0.00154 0.01012
F39 -0.00006 0.00088 0.00017
F40 -0.00039 -0.00023 -0.00068
F41 0.00019 -0.00185 -0.00228
F42 -0.00006 -0.00013 0.00116
F43 -0.00002 0.00020 0.00024
F44 0.00650 -0.00021 -0.00364
Ti1 0.00058 -0.00097 -0.00371
Ti2 0.00002 0.00156 -0.00393
Mn1 0.01186 0.00582 0.02589
Mn2 0.00011 0.00040 -0.00103
Mn3 0.00001 0.00015 -0.00079
Fe1 -0.00091 -0.00057 -0.00611
Fe2 0.00057 0.00008 -0.00265
Zr1 0.00001 0.00007 -0.00159
Zr2 0.00042 0.00076 -0.00155
Sn1 0.00585 -0.00052 0.00701
Sn2 -0.00232 -0.00351 0.00230
Sn3 0.00124 0.00185 0.00292

F22 moved by -0.00222 -0.00245 -0.01463; energy -87831.635815
F1 -0.01742 -0.00325 -0.00364
F2 -0.00023 0.00016 -0.00070
F3 -0.00003 -0.00007 -0.00213
F4 -0.00039 -0.00015 -0.00061
F5 -0.00018 -0.00051 0.00002
F6 0.00024 -0.00071 -0.00062
F7 0.00085 0.00009 -0.00073
F8 -0.00246 -0.00329 0.00107
F9 0.00027 0.00041 -0.00235
F10 0.00016 0.00010 -0.00175
F11 0.00067 -0.00023 0.00027
F12 -0.00001 0.00082 0.00100
F13 -0.00009 -0.00106 -0.00229
F14 0.00008 0.00064 -0.00052
F15 -0.00025 0.00019 -0.00070
F16 0.00019 -0.00007 -0.00022
F17 0.00017 0.00055 -0.00050
F18 0.00020 0.00028 -0.00016
F19 -0.00039 -0.00198 0.00267
F20 0.00002 0.00039 -0.00026
F21 -0.00037 -0.00005 -0.00032
F22 0.03769 0.00742 0.04654
F23 0.00572 0.00000 -0.00047
F24 0.00037 0.00579 -0.00941
F25 -0.00019 -0.00093 -0.00063
F26 0.00006 -0.00010 -0.00049
F27 0.00152 -0.00778 0.00083
F28 -0.00004 -0.00043 -0.00021
F29 0.01397 0.00099 -0.00808
F30 -0.00096 0.00208 0.00181
F31 0.00001 -0.00014 -0.00044
F32 -0.00069 -0.00010 -0.00070
F33 0.00000 -0.00042 0.00019
F34 0.00022 0.00003 0.00107
F35 -0.00030 -0.00058 -0.00072
F36 -0.00012 -0.00044 -0.00066
F37 0.00048 0.00009 -0.00045
F38 -0.01024 0.00185 -0.00987
F39 -0.00006 0.00020 -0.00043
F40 -0.00011 -0.00024 0.00009
F41 -0.00035 0.00208 0.00167
F42 -0.00009 0.00001 -0.00144
F43 0.00000 0.00010 -0.00036
F44 -0.00591 0.00024 0.00369
Ti1 -0.00005 0.00113 0.00442
Ti2 -0.00005 -0.00043 0.00659
Mn1 -0.01212 -0.00540 -0.02646
Mn2 0.00034 0.00042 0.00243
Mn3 0.00016 -0.00026 0.00182
Fe1 0.00007 0.00023 0.00566
Fe2 -0.00029 -0.00040 0.00360
Zr1 -0.00010 0.00052 0.00252
Zr2 0.00039 -0.00016 0.00128
Sn1 -0.00851 -0.00103 -0.00667
Sn2 -0.00046 0.00447 -0.00192
Sn3 -0.00136 -0.00112 -0.00242

F23 moved by 0.01500 0.00000 0.00001; energy -87831.635944
F1 0.00134 -0.00020 0.00077
F2 0.00622 0.00984 -0.00623
F3 -0.00016 -0.00004 0.00118
F4 0.00159 0.00001 -0.00005
F5 -0.00004 -0.00003 0.00014
F6 0.00262 -0.00019 0.00317
F7 0.00040 0.00007 -0.00004
F8 -0.00243 0.00182 0.00055
F9 0.00016 0.00017 0.00089
F10 0.00002 -0.00008 -0.00136
F11 0.00108 0.00021 -0.00002
F12 -0.00007 0.00034 0.00029
F13 0.00278 0.00351 0.00366
F14 0.00011 -0.00003 0.00003
F15 0.00258 0.00001 -0.00023
F16 0.00000 -0.00031 0.00002
F17 0.00022 -0.00204 0.00017
F18 -0.00004 0.00022 -0.00055
F19 0.00080 0.00036 -0.00027
F20 0.00009 -0.00023 0.00005
F21 -0.00009 -0.00003 -0.00002
F22 0.01511 -0.00058 -0.00800
F23 -0.03492 -0.00326 0.01504
F24 0.00431 -0.00601 0.00423
F25 -0.00010 0.00008 0.00010
F26 -0.00209 0.00021 0.00020
F27 0.00028 -0.00114 0.00014
F28 0.00060 -0.00044 -0.00117
F29 0.00083 0.00009 -0.00045
F30 0.00074 -0.00042 0.00012
F31 -0.00003 0.00018 -0.00024
F32 -0.00030 -0.00001 0.00012
F33 0.00033 -0.00015 -0.00012
F34 0.00026 0.00023 0.00013
F35 0.00454 -0.00594 -0.00464
F36 -0.00011 -0.00044 -0.00001
F37 -0.00219 -0.00016 0.00025
F38 -0.00073 0.00010 -0.00007
F39 -0.00012 0.00232 0.00003
F40 -0.00021 -0.00019 -0.00035
F41 -0.00320 0.00365 -0.00270
F42 -0.00002 0.00013 -0.00158
F43 -0.00018 0.00017 -0.00005
F44 0.01098 -0.00007 0.00604
Ti1 0.00005 -0.00337 -0.00522
Ti2 -0.00104 0.00383 -0.00496
Mn1 -0.01501 -0.00163 -0.00012
Mn2 0.00059 0.00206 0.00458
Mn3 0.00004 -0.00149 0.00522
Fe1 -0.00025 -0.00028 -0.00076
Fe2 -0.00014 -0.00015 0.00082
Zr1 0.00008 0.00055 -0.00030
Zr2 0.00047 0.00011 0.00044
Sn1 0.00539 -0.00127 -0.00953
Sn2 -0.00158 0.00023 0.00035
Sn3 0.00045 -0.00034 0.00022

F23 moved by -0.01500 0.00000 -0.00001; energy -87831.635936
F1 -0.00095 -0.00024 0.00036
F2 -0.00636 -0.00973 0.00509
F3 -0.00003 -0.00022 -0.00077
F4 -0.00194 -0.00015 -0.00041
F5 -0.00009 -0.00016 -0.00037
F6 -0.00237 -0.00045 -0.00349
F7 0.00008 0.00007 -0.00008
F8 0.00258 -0.00241 -0.00093
F9 0.00014 0.00055 -0.00150
F10 0.00017 0.00014 0.00082
F11 0.00056 -0.00016 -0.00006
F12 -0.00011 0.00033 0.00021
F13 -0.00320 -0.00376 -0.00383
F14 0.00014 -0.00037 0.00000
F15 -0.00193 0.00014 -0.00051
F16 0.00014 -0.00040 0.00004
F17 0.00016 0.00153 -0.00040
F18 0.00037 0.00008 0.00006
F19 -0.00046 0.00003 -0.00006
F20 -0.00004 0.00006 -0.00002
F21 -0.00041 -0.00001 -0.00009
F22 -0.01448 0.00113 0.00731
F23 0.03536 0.00357 -0.01166
F24 -0.00487 0.00521 -0.00509
F25 -0.00004 0.00010 -0.00012
F26 0.00178 -0.00031 -0.00056
F27 0.00075 -0.00010 0.00017
F28 -0.00058 -0.00022 0.00137
F29 -0.00099 -0.00021 -0.00013
F30 -0.00071 -0.00045 0.00019
F31 -0.00009 0.00011 -0.00011
F32 0.00009 -0.00003 -0.00005
F33 0.00035 0.00115 -0.00048
F34 0.00022 0.00028 0.00050
F35 -0.00464 0.00523 0.00416
F36 -0.00002 -0.00034 -0.00020
F37 0.00180 0.00025 -0.00045
F38 0.00079 0.00027 0.00005
F39 -0.00001 -0.00124 -0.00029
F40 -0.00029 -0.00029 -0.00025
F41 0.00312 -0.00333 0.00204
F42 -0.00013 -0.00026 0.00127
F43 0.00016 0.00013 -0.00007
F44 -0.01031 0.00011 -0.00589
Ti1 0.00047 0.00353 0.00596
Ti2 0.00100 -0.00270 0.00765
Mn1 0.01356 0.00179 -0.00054
Mn2 -0.00013 -0.00125 -0.00315
Mn3 0.00014 0.00140 -0.00418
Fe1 -0.00058 -0.00006 0.00036
Fe2 0.00042 -0.00017 0.00016
Zr1 -0.00017 0.00004 0.00126
Zr2 0.00035 0.00048 -0.00069
Sn1 -0.00696 -0.00058 0.00700
Sn2 -0.00124 0.00082 0.00002
Sn3 -0.00053 0.00102 0.00027

F23 moved by 0.00645 0.01354 -0.00001; energy -87831.635888
F1 0.00073 -0.00047 0.00060
F2 0.01149 0.01245 -0.00883
F3 -0.00005 -0.00024 0.00148
F4 0.00122 -0.00006 0.00018
F5 -0.00013 0.00051 0.00052
F6 0.00132 -0.00267 0.00132
F7 0.00031 0.00005 0.00000
F8 -0.00090 0.01002 0.00733
F9 0.00009 0.00018 -0.00078
F10 0.00006 -0.00001 0.00031
F11 0.00333 0.00146 0.00009
F12 -0.00021 0.00163 0.00047
F13 0.00419 0.00377 0.00482
F14 0.00014 0.00000 -0.00006
F15 0.00075 -0.00001 -0.00069
F16 0.00026 -0.00017 -0.00019
F17 0.00006 0.00118 -0.00025
F18 -0.00034 0.00083 -0.00172
F19 0.00052 0.00015 -0.00026
F20 0.00001 0.00009 0.00003
F21 -0.00038 0.00003 -0.00022
F22 0.00393 -0.00193 -0.00283
F23 -0.01808 -0.03829 -0.00195
F24 -0.00371 0.00130 -0.00285
F25 -0.00009 -0.00022 0.00013
F26 -0.00074 0.00141 0.00214
F27 -0.00091 -0.00001 0.00026
F28 0.00025 -0.00305 -0.00049
F29 0.00022 -0.00006 -0.00028
F30 0.00043 -0.00051 0.00025
F31 -0.00007 0.00000 -0.00023
F32 -0.00017 -0.00008 0.00016
F33 -0.00108 0.00112 -0.00037
F34 0.00015 0.00148 0.00018
F35 -0.00311 0.00108 0.00180
F36 -0.00006 -0.00026 -0.00020
F37 -0.00104 0.00053 -0.00108
F38 -0.00039 -0.00103 -0.00017
F39 0.00002 0.00364 0.00001
F40 -0.00014 0.00004 -0.00044
F41 0.00068 0.01233 -0.01220
F42 -0.00001 0.00013 -0.00247
F43 0.00002 0.00018 -0.00017
F44 0.00372 -0.00170 0.00220
Ti1 -0.00206 -0.00179 -0.00697
Ti2 0.00146 0.00184 0.00422
Mn1 -0.00558 0.00063 -0.00029
Mn2 0.00111 0.00113 -0.00144
Mn3 -0.00068 -0.00038 0.00765
Fe1 -0.00037 0.00009 -0.00090
Fe2 0.00007 -0.00006 0.00016
Zr1 -0.00019 -0.00004 0.00046
Zr2 0.00028 -0.00027 0.00170
Sn1 0.00200 0.00772 0.00829
Sn2 0.00006 -0.00664 -0.00006
Sn3 0.00166 -0.00713 0.00154

F23 moved by -0.00645 -0.01354 0.00001; energy -87831.635880
F1 -0.00035 0.00003 0.00053
F2 -0.01123 -0.01210 0.00755
F3 -0.00014 -0.00001 -0.00107
F4 -0.00158 -0.00008 -0.00065
F5 0.00000 -0.00070 -0.00073
F6 -0.00101 0.00205 -0.00155
F7 0.00017 0.00009 -0.00012
F8 0.00104 -0.01046 -0.00750
F9 0.00021 0.00054 0.00018
F10 0.00014 0.00007 -0.00084
F11 -0.00170 -0.00142 -0.00017
F12 0.00004 -0.00098 0.00003
F13 -0.00472 -0.00406 -0.00504
F14 0.00011 -0.00039 0.00009
F15 -0.00008 0.00015 -0.00004
F16 -0.00012 -0.00054 0.00026
F17 0.00032 -0.00170 0.00002
F18 0.00067 -0.00054 0.00125
F19 -0.00019 0.00027 -0.00007
F20 0.00004 -0.00026 -0.00001
F21 -0.00011 -0.00007 0.00010
F22 -0.00305 0.00246 0.00191
F23 0.01835 0.03864 0.00518
F24 0.00323 -0.00228 0.00206
F25 -0.00005 0.00039 -0.00015
F26 0.00044 -0.00155 -0.00256
F27 0.00192 -0.00124 0.00006
F28 -0.00024 0.00237 0.00071
F29 -0.00038 -0.00006 -0.00032
F30 -0.00039 -0.00039 0.00005
F31 -0.00005 0.00027 -0.00012
F32 -0.00004 0.00003 -0.00009
F33 0.00178 -0.00011 -0.00024
F34 0.00033 -0.00096 0.00044
F35 0.00291 -0.00159 -0.00220
F36 -0.00007 -0.00052 -0.00002
F37 0.00064 -0.00042 0.00085
F38 0.00045 0.00140 0.00015
F39 -0.00014 -0.00256 -0.00027
F40 -0.00036 -0.00052 -0.00015
F41 -0.00081 -0.01225 0.01190
F42 -0.00014 -0.00025 0.00215
F43 -0.00004 0.00012 0.00005
F44 -0.00312 0.00172 -0.00219
Ti1 0.00260 0.00193 0.00774
Ti2 -0.00149 -0.00071 -0.00158
Mn1 0.00412 -0.00048 -0.00037
Mn2 -0.00067 -0.00030 0.00284
Mn3 0.00088 0.00032 -0.00658
Fe1 -0.00046 -0.00043 0.00050
Fe2 0.00021 -0.00027 0.00084
Zr1 0.00011 0.00062 0.00049
Zr2 0.00054 0.00088 -0.00195
Sn1 -0.00383 -0.00970 -0.01083
Sn2 -0.00286 0.00761 0.00043
Sn3 -0.00178 0.00789 -0.00106

F23 moved by 0.00222 0.00245 0.01463; energy -87831.633195
F1 0.00048 -0.00038 -0.00219
F2 -0.00182 -0.00203 -0.00372
F3 0.00002 -0.00009 0.00447
F4 0.00075 0.00031 0.00037
F5 -0.00001 0.00068 0.00270
F6 0.00528 -0.00070 0.00436
F7 0.00004 0.00009 0.00093
F8 -0.00093 0.01848 0.00512
F9 0.00005 -0.00020 0.00310
F10 -0.00013 0.00007 0.00304
F11 0.00079 0.00004 -0.00059
F12 0.00018 0.00004 -0.00268
F13 0.00289 0.00279 -0.00039
F14 0.00014 -0.00019 0.00104
F15 0.00093 -0.00028 -0.00027
F16 -0.00019 -0.00066 0.00123
F17 0.00026 -0.00087 0.00015
F18 0.00043 -0.00057 0.00223
F19 0.00021 -0.00028 -0.00059
F20 0.00016 -0.00024 0.00095
F21 0.00013 -0.00003 0.00089
F22 -0.01320 0.00037 0.00135
F23 0.00870 -0.01759 -0.41516
F24 0.00173 -0.00301 -0.00220
F25 -0.00004 0.00043 0.00115
F26 0.00125 0.00380 0.00375
F27 -0.00080 0.00003 -0.00012
F28 -0.00240 -0.00075 0.00268
F29 0.00010 0.00001 0.00122
F30 0.00009 0.00033 -0.00021
F31 -0.00003 0.00007 0.00072
F32 0.00014 -0.00002 0.00119
F33 0.00102 0.00011 -0.00118
F34 0.00018 0.00071 -0.00281
F35 -0.00382 0.00259 -0.00042
F36 0.00028 0.00005 0.00139
F37 0.00098 -0.00243 0.00196
F38 -0.00005 0.00023 0.00257
F39 0.00015 0.00201 0.00018
F40 -0.00022 -0.00014 0.00125
F41 -0.00171 -0.01788 0.00492
F42 -0.00012 -0.00030 0.00294
F43 -0.00028 -0.00005 0.00093
F44 0.01457 -0.00047 0.00364
Ti1 -0.00649 -0.00642 -0.00529
Ti2 -0.00566 0.00703 -0.00168
Mn1 -0.00267 0.00018 0.00503
Mn2 0.00368 -0.00320 -0.00369
Mn3 0.00359 0.00413 -0.00218
Fe1 -0.00049 -0.00050 -0.00717
Fe2 0.00027 -0.00007 -0.00458
Zr1 -0.00024 0.00021 -0.00633
Zr2 0.00052 0.00093 -0.00687
Sn1 -0.00722 0.01422 0.39643
Sn2 0.00146 -0.00673 0.00444
Sn3 -0.00292 0.00606 0.00190

F23 moved by -0.00222 -0.00245 -0.01463; energy -87831.633341
F1 -0.00011 -0.00007 0.00327
F2 0.00146 0.00173 0.00279
F3 -0.00022 -0.00017 -0.00405
F4 -0.00111 -0.00045 -0.00083
F5 -0.00012 -0.00086 -0.00289
F6 -0.00516 0.00007 -0.00473
F7 0.00044 0.00005 -0.00105
F8 0.00109 -0.01840 -0.00534
F9 0.00024 0.00092 -0.00368
F10 0.00033 -0.00001 -0.00354
F11 0.00085 0.00001 0.00050
F12 -0.00036 0.00062 0.00315
F13 -0.00324 -0.00294 0.00034
F14 0.00011 -0.00021 -0.00100
F15 -0.00029 0.00043 -0.00045
F16 0.00033 -0.00005 -0.00116
F17 0.00012 0.00035 -0.00038
F18 -0.00010 0.00086 -0.00270
F19 0.00013 0.00068 0.00025
F20 -0.00011 0.00007 -0.00092
F21 -0.00063 -0.00001 -0.00100
F22 0.01374 0.00014 -0.00229
F23 -0.00635 0.01768 0.38414
F24 -0.00212 0.00198 0.00149
F25 -0.00010 -0.00026 -0.00116
F26 -0.00158 -0.00406 -0.00426
F27 0.00180 -0.00127 0.00043
F28 0.00248 0.00010 -0.00252
F29 -0.00025 -0.00012 -0.00181
F30 -0.00005 -0.00119 0.00050
F31 -0.00008 0.00021 -0.00107
F32 -0.00035 -0.00002 -0.00111
F33 -0.00033 0.00090 0.00056
F34 0.00030 -0.00020 0.00340
F35 0.00358 -0.00309 0.00011
F36 -0.00041 -0.00082 -0.00160
F37 -0.00139 0.00260 -0.00221
F38 0.00011 0.00014 -0.00274
F39 -0.00028 -0.00095 -0.00044
F40 -0.00028 -0.00033 -0.00183
F41 0.00152 0.01767 -0.00553
F42 -0.00003 0.00018 -0.00320
F43 0.00026 0.00035 -0.00105
F44 -0.01350 0.00048 -0.00353
Ti1 0.00711 0.00666 0.00594
Ti2 0.00569 -0.00596 0.00422
Mn1 0.00114 -0.00004 -0.00557
Mn2 -0.00328 0.00407 0.00505
Mn3 -0.00346 -0.00428 0.00311
Fe1 -0.00034 0.00016 0.00674
Fe2 0.00001 -0.00025 0.00554
Zr1 0.00015 0.00037 0.00724
Zr2 0.00030 -0.00033 0.00658
Sn1 0.00381 -0.01549 -0.36431
Sn2 -0.00422 0.00762 -0.00400
Sn3 0.00278 -0.00530 -0.00138

F24 moved by 0.01500 0.00000 0.00001; energy -87831.635895
F1 0.00144 0.00133 -0.00121
F2 0.00117 -0.00006 -0.00129
F3 -0.00010 -0.00002 0.00040
F4 -0.00035 0.00004 -0.00030
F5 -0.00004 0.00006 0.00052
F6 -0.00309 0.00200 0.00062
F7 0.00015 0.00009 0.00002
F8 0.00106 -0.00025 0.00154
F9 0.00258 0.00084 0.00235
F10 0.00009 -0.00004 -0.00024
F11 0.00242 0.00004 0.00018
F12 0.00306 -0.00366 -0.00270
F13 -0.00007 0.00010 -0.00075
F14 0.00016 -0.00027 0.00012
F15 0.01198 -0.00025 0.01432
F16 0.00004 -0.00038 0.00018
F17 -0.00217 -0.00270 0.00067
F18 0.00012 0.00010 0.00008
F19 0.00013 0.00137 -0.00008
F20 0.00001 -0.00010 0.00010
F21 -0.00001 -0.00007 0.00032
F22 -0.00225 0.00041 -0.00068
F23 0.00494 -0.00595 0.00244
F24 -0.04106 -0.00064 -0.02855
F25 -0.00013 0.00024 0.00023
F26 0.00002 -0.00023 -0.00030
F27 -0.00099 -0.00052 0.00025
F28 0.00069 0.00014 0.00006
F29 -0.00015 -0.00006 -0.00063
F30 0.00105 0.00013 -0.00117
F31 -0.00001 0.00015 -0.00010
F32 -0.00002 -0.00003 0.00012
F33 -0.00062 0.00066 -0.00015
F34 0.00614 0.00945 0.00397
F35 -0.00009 -0.00038 -0.00065
F36 -0.00040 -0.00040 -0.00021
F37 0.00291 0.00003 -0.01336
F38 -0.00001 0.00007 0.00063
F39 0.00042 0.00038 -0.00021
F40 -0.00024 -0.00033 -0.00021
F41 -0.00013 -0.00118 -0.00006
F42 0.00063 -0.00006 0.00003
F43 -0.00004 0.00020 -0.00011
F44 0.00152 0.00002 0.00017
Ti1 0.00029 -0.00086 0.00130
Ti2 0.01947 -0.00077 0.02627
Mn1 -0.00029 -0.00181 0.00259
Mn2 0.00030 0.00112 0.00135
Mn3 -0.00828 -0.00019 0.00154
Fe1 -0.00040 -0.00023 -0.00091
Fe2 0.00010 -0.00020 0.00032
Zr1 0.00091 0.00062 -0.00126
Zr2 -0.00002 0.00039 -0.00084
Sn1 -0.00156 0.00240 -0.00474
Sn2 -0.00140 -0.00251 -0.00468
Sn3 0.00012 0.00172 0.00259

F24 moved by -0.01500 0.00000 -0.00001; energy -87831.635905
F1 -0.00110 -0.00183 0.00236
F2 -0.00141 -0.00012 0.00020
F3 -0.00010 -0.00022 0.00004
F4 -0.00001 -0.00018 -0.00016
F5 -0.00009 -0.00024 -0.00068
F6 0.00342 -0.00244 -0.00077
F7 0.00033 0.00006 -0.00013
F8 -0.00087 -0.00022 -0.00180
F9 -0.00230 -0.00006 -0.00243
F10 0.00010 0.00010 -0.00029
F11 -0.00079 0.00000 -0.00026
F12 -0.00333 0.00445 0.00323
F13 -0.00027 -0.00023 0.00058
F14 0.00009 -0.00013 -0.00009
F15 -0.01163 0.00040 -0.01556
F16 0.00008 -0.00033 -0.00010
F17 0.00257 0.00200 -0.00084
F18 0.00020 0.00019 -0.00052
F19 0.00021 -0.00097 -0.00024
F20 0.00004 -0.00010 -0.00006
F21 -0.00046 0.00003 -0.00040
F22 0.00302 0.00012 -0.00026
F23 -0.00425 0.00613 -0.00213
F24 0.03995 -0.00046 0.02494
F25 -0.00002 -0.00003 -0.00022
F26 -0.00032 0.00012 -0.00008
F27 0.00200 -0.00072 0.00006
F28 -0.00069 -0.00082 0.00015
F29 -0.00001 -0.00006 0.00008
F30 -0.00107 -0.00103 0.00154
F31 -0.00010 0.00013 -0.00025
F32 -0.00020 -0.00001 -0.00004
F33 0.00131 0.00035 -0.00045
F34 -0.00552 -0.00864 -0.00330
F35 -0.00012 -0.00016 0.00022
F36 0.00024 -0.00039 0.00001
F37 -0.00322 0.00006 0.01277
F38 0.00007 0.00031 -0.00062
F39 -0.00054 0.00073 -0.00006
F40 -0.00026 -0.00015 -0.00035
F41 0.00002 0.00135 -0.00052
F42 -0.00078 -0.00006 -0.00034
F43 -0.00001 0.00011 0.00000
F44 -0.00084 0.00002 -0.00015
Ti1 0.00026 0.00092 -0.00054
Ti2 -0.01882 0.00172 -0.02053
Mn1 -0.00116 0.00200 -0.00328
Mn2 0.00014 -0.00022 0.00009
Mn3 0.00845 0.00008 -0.00044
Fe1 -0.00043 -0.00014 0.00044
Fe2 0.00018 -0.00012 0.00062
Zr1 -0.00094 0.00002 0.00199
Zr2 0.00084 0.00021 0.00053
Sn1 -0.00026 -0.00406 0.00511
Sn2 -0.00140 0.00342 0.00498
Sn3 -0.00023 -0.00098 -0.00216

F24 moved by 0.00645 0.01354 -0.00001; energy -87831.635860
F1 0.00222 0.00161 -0.00191
F2 0.00039 -0.00048 -0.00078
F3 -0.00020 0.00043 0.00157
F4 0.00131 0.00067 -0.00015
F5 0.00002 -0.00001 0.00031
F6 -0.00050 0.01460 0.01358
F7 0.00034 0.00012 -0.00007
F8 0.00059 -0.00204 0.00043
F9 0.00129 0.00261 -0.00439
F10 0.00010 0.00028 -0.00067
F11 0.00181 0.00006 0.00047
F12 -0.00278 0.00164 0.00144
F13 0.00006 0.00095 -0.00093
F14 0.00013 0.00014 0.00012
F15 0.00467 -0.00293 0.00628
F16 0.00028 -0.00030 0.00003
F17 -0.00177 0.00273 -0.01060
F18 0.00001 0.00026 0.00007
F19 0.00037 0.00199 -0.00008
F20 -0.00001 0.00030 -0.00007
F21 -0.00048 -0.00002 -0.00005
F22 0.00048 0.00414 -0.00699
F23 -0.00279 0.00181 -0.00112
F24 -0.01804 -0.04158 -0.00646
F25 -0.00009 -0.00036 0.00010
F26 -0.00159 0.00052 -0.00011
F27 -0.00044 -0.00039 0.00255
F28 0.00026 -0.00037 0.00020
F29 -0.00002 -0.00014 -0.00137
F30 0.00059 -0.00129 -0.00068
F31 -0.00003 -0.00006 -0.00014
F32 -0.00019 -0.00003 0.00003
F33 -0.00031 0.00109 0.00013
F34 0.01058 0.01179 0.00547
F35 -0.00022 0.00035 -0.00028
F36 0.00003 -0.00040 -0.00044
F37 0.00177 -0.00259 -0.00560
F38 -0.00009 0.00011 -0.00010
F39 0.00019 0.00202 -0.00007
F40 -0.00030 -0.00041 -0.00007
F41 -0.00024 0.00131 -0.00045
F42 0.00021 -0.00005 0.00014
F43 0.00013 0.00003 -0.00008
F44 0.00092 0.00009 -0.00020
Ti1 0.00026 -0.00868 -0.00006
Ti2 0.00797 0.01420 0.00966
Mn1 -0.00279 -0.00094 0.00382
Mn2 0.00038 -0.00246 0.00136
Mn3 -0.00346 0.00045 0.00086
Fe1 -0.00042 -0.00016 -0.00094
Fe2 0.00002 -0.00040 0.00111
Zr1 -0.00015 0.00040 0.00082
Zr2 0.00030 0.00031 -0.00076
Sn1 0.00086 0.00016 0.00209
Sn2 -0.00306 -0.00165 -0.00608
Sn3 0.00146 0.00052 -0.00106

F24 moved by -0.00645 -0.01354 0.00001; energy -87831.635878
F1 -0.00194 -0.00214 0.00308
F2 -0.00064 0.00031 -0.00030
F3 0.00001 -0.00068 -0.00117
F4 -0.00168 -0.00081 -0.00031
F5 -0.00014 -0.00017 -0.00047
F6 0.00087 -0.01554 -0.01424
F7 0.00014 0.00003 -0.00004
F8 -0.00043 0.00157 -0.00074
F9 -0.00098 -0.00182 0.00429
F10 0.00010 -0.00022 0.00013
F11 -0.00016 -0.00001 -0.00055
F12 0.00256 -0.00098 -0.00095
F13 -0.00039 -0.00109 0.00077
F14 0.00012 -0.00054 -0.00008
F15 -0.00390 0.00315 -0.00705
F16 -0.00016 -0.00042 0.00006
F17 0.00207 -0.00321 0.01011
F18 0.00031 0.00003 -0.00051
F19 -0.00004 -0.00158 -0.00025
F20 0.00007 -0.00050 0.00011
F21 0.00002 -0.00002 -0.00004
F22 0.00031 -0.00373 0.00630
F23 0.00339 -0.00142 0.00140
F24 0.01697 0.04050 0.00242
F25 -0.00005 0.00057 -0.00009
F26 0.00130 -0.00062 -0.00026
F27 0.00144 -0.00085 -0.00220
F28 -0.00026 -0.00025 0.00002
F29 -0.00015 0.00003 0.00082
F30 -0.00057 0.00041 0.00100
F31 -0.00009 0.00034 -0.00020
F32 -0.00002 -0.00002 0.00005
F33 0.00099 -0.00009 -0.00073
F34 -0.00961 -0.01077 -0.00473
F35 0.00000 -0.00088 -0.00015
F36 -0.00017 -0.00040 0.00023
F37 -0.00230 0.00262 0.00538
F38 0.00015 0.00027 0.00010
F39 -0.00032 -0.00098 -0.00020
F40 -0.00021 -0.00006 -0.00049
F41 0.00013 -0.00112 -0.00013
F42 -0.00036 -0.00008 -0.00043
F43 -0.00018 0.00027 -0.00003
F44 -0.00025 -0.00005 0.00023
Ti1 0.00028 0.00890 0.00083
Ti2 -0.00777 -0.01320 -0.00374
Mn1 0.00137 0.00109 -0.00453
Mn2 0.00007 0.00327 0.00010
Mn3 0.00362 -0.00055 0.00021
Fe1 -0.00042 -0.00020 0.00050
Fe2 0.00026 0.00008 -0.00017
Zr1 0.00012 0.00025 -0.00009
Zr2 0.00052 0.00030 0.00042
Sn1 -0.00269 -0.00186 -0.00165
Sn2 0.00024 0.00260 0.00636
Sn3 -0.00155 0.00022 0.00149

F24 moved by 0.00222 0.00245 0.01463; energy -87831.633204
F1 -0.00115 -0.00159 0.00001
F2 0.00111 -0.00004 -0.00599
F3 -0.00022 0.00093 0.00263
F4 -0.00141 0.00025 -0.00073
F5 0.00120 0.00067 0.00709
F6 0.00005 0.02582 0.00566
F7 0.00050 0.00000 0.00128
F8 0.00309 -0.00088 0.00308
F9 0.00008 0.00466 0.03686
F10 -0.00008 -0.00080 0.00143
F11 0.00166 0.00033 0.00088
F12 -0.00502 0.00454 -0.00038
F13 0.00029 0.00084 -0.00669
F14 0.00014 -0.00035 0.00132
F15 0.02812 -0.00031 0.00455
F16 -0.00151 -0.00081 0.00250
F17 0.00062 -0.02515 0.00221
F18 -0.00044 0.00040 0.00419
F19 0.00014 -0.00072 0.00044
F20 0.00048 -0.00229 0.00188
F21 0.00272 -0.00018 0.00287
F22 -0.00290 -0.00856 0.00940
F23 0.00454 -0.00472 -0.00172
F24 -0.03115 -0.00139 -0.39930
F25 -0.00010 0.00263 0.00278
F26 0.00098 -0.00010 -0.00097
F27 -0.00133 0.00433 0.00964
F28 0.00012 0.00444 -0.00023
F29 -0.00052 -0.00013 0.00462
F30 -0.00249 -0.00158 0.00218
F31 0.00006 0.00073 0.00129
F32 -0.00041 0.00001 0.00138
F33 -0.00017 0.00236 0.00001
F34 0.00854 0.00991 -0.00022
F35 -0.00033 -0.00103 -0.00448
F36 -0.00100 -0.00119 0.00280
F37 -0.02466 0.00012 0.00400
F38 0.00032 0.00004 0.00536
F39 0.00012 -0.00162 -0.00078
F40 -0.00086 0.00047 0.00417
F41 0.00000 -0.00068 0.00037
F42 0.00042 -0.00008 0.00205
F43 -0.00223 0.00028 0.00195
F44 -0.00053 -0.00031 0.00050
Ti1 0.00065 -0.00911 0.00902
Ti2 0.02434 -0.00828 0.35208
Mn1 0.00748 0.00609 -0.00593
Mn2 0.00022 0.00612 0.00617
Mn3 -0.00184 -0.00044 0.00707
Fe1 -0.00036 -0.00186 -0.00760
Fe2 0.00047 0.00101 -0.00670
Zr1 0.00356 0.00437 -0.02314
Zr2 0.00069 0.00006 -0.01163
Sn1 -0.00957 0.00936 -0.00857
Sn2 -0.00964 -0.01045 -0.01175
Sn3 0.00722 -0.00622 -0.00899

F24 moved by -0.00222 -0.00245 -0.01463; energy -87831.633061
F1 0.00157 0.00119 0.00100
F2 -0.00138 -0.00014 0.00500
F3 0.00003 -0.00120 -0.00217
F4 0.00109 -0.00038 0.00028
F5 -0.00133 -0.00086 -0.00736
F6 0.00027 -0.02688 -0.00586
F7 -0.00003 0.00015 -0.00141
F8 -0.00285 0.00038 -0.00334
F9 0.00017 -0.00415 -0.03845
F10 0.00027 0.00086 -0.00195
F11 -0.00001 -0.00029 -0.00099
F12 0.00486 -0.00394 0.00075
F13 -0.00063 -0.00097 0.00663
F14 0.00011 -0.00004 -0.00129
F15 -0.02806 0.00046 -0.00520
F16 0.00167 0.00011 -0.00246
F17 -0.00024 0.02514 -0.00229
F18 0.00076 -0.00010 -0.00469
F19 0.00019 0.00115 -0.00079
F20 -0.00044 0.00216 -0.00187
F21 -0.00327 0.00015 -0.00301
F22 0.00358 0.00880 -0.01009
F23 -0.00407 0.00518 0.00187
F24 0.03261 -0.00111 0.43087
F25 -0.00004 -0.00251 -0.00283
F26 -0.00132 0.00000 0.00062
F27 0.00229 -0.00544 -0.00900
F28 -0.00011 -0.00515 0.00046
F29 0.00036 0.00000 -0.00528
F30 0.00249 0.00068 -0.00188
F31 -0.00018 -0.00047 -0.00164
F32 0.00021 -0.00005 -0.00131
F33 0.00085 -0.00135 -0.00064
F34 -0.00803 -0.00937 0.00066
F35 0.00011 0.00051 0.00413
F36 0.00090 0.00045 -0.00302
F37 0.02476 -0.00003 -0.00409
F38 -0.00027 0.00033 -0.00542
F39 -0.00025 0.00274 0.00053
F40 0.00035 -0.00096 -0.00479
F41 -0.00010 0.00087 -0.00098
F42 -0.00057 -0.00005 -0.00231
F43 0.00225 0.00002 -0.00209
F44 0.00121 0.00036 -0.00050
Ti1 -0.00011 0.00922 -0.00846
Ti2 -0.02597 0.01134 -0.38174
Mn1 -0.00891 -0.00596 0.00551
Mn2 0.00023 -0.00536 -0.00485
Mn3 0.00203 0.00034 -0.00617
Fe1 -0.00048 0.00155 0.00720
Fe2 -0.00019 -0.00136 0.00772
Zr1 -0.00376 -0.00390 0.02439
Zr2 0.00013 0.00054 0.01142
Sn1 0.00775 -0.01099 0.00920
Sn2 0.00674 0.01129 0.01222
Sn3 -0.00726 0.00695 0.00963

F25 moved by 0.01500 0.00000 0.00001; energy -87831.635738
F1 0.00021 -0.00021 0.00061
F2 -0.00012 -0.00009 -0.00044
F3 -0.00247 -0.00078 0.00137
F4 -0.00030 0.00004 -0.00037
F5 -0.00314 0.00013 -0.00131
F6 0.00003 -0.00029 -0.00013
F7 0.00787 0.00926 -0.00078
F8 -0.00017 -0.00034 -0.00018
F9 -0.00223 -0.00101 -0.00123
F10 0.00073 0.00014 -0.00006
F11 0.00074 0.00008 -0.00017
F12 -0.00002 0.00031 0.00029
F13 -0.00021 -0.00005 0.00000
F14 0.00057 -0.00019 0.00000
F15 0.00034 0.00002 -0.00037
F16 0.00066 0.00076 -0.00052
F17 0.00015 -0.00034 -0.00008
F18 0.00065 0.00026 -0.00056
F19 0.00018 0.00030 -0.00020
F20 -0.00008 0.00221 -0.00082
F21 0.00732 -0.01093 -0.00116
F22 0.00048 0.00033 -0.00035
F23 0.00025 0.00019 0.00018
F24 -0.00028 -0.00048 -0.00044
F25 -0.06202 0.00781 -0.01088
F26 -0.00031 -0.00007 -0.00018
F27 0.00065 -0.00108 0.00063
F28 0.00022 -0.00045 0.00015
F29 0.00068 0.00014 -0.00022
F30 0.00014 -0.00052 0.00011
F31 0.00359 -0.00033 -0.00029
F32 0.01241 -0.00914 0.00007
F33 0.00030 0.00032 -0.00030
F34 0.00019 0.00025 0.00034
F35 -0.00009 -0.00026 -0.00015
F36 0.00106 0.00061 0.00056
F37 -0.00057 0.00009 0.00011
F38 -0.00187 0.00043 0.00027
F39 -0.00006 0.00068 -0.00007
F40 0.00061 -0.00021 -0.00089
F41 -0.00003 0.00024 -0.00028
F42 0.00122 0.00016 0.00059
F43 0.02720 0.01599 0.00734
F44 0.00032 -0.00001 -0.00006
Ti1 0.00083 -0.00023 0.00033
Ti2 0.00074 0.00075 0.00154
Mn1 -0.00131 -0.00006 -0.00050
Mn2 -0.00009 0.00040 0.00056
Mn3 -0.00031 -0.00002 -0.00007
Fe1 0.01378 -0.02171 0.00236
Fe2 -0.01080 -0.00191 -0.00017
Zr1 0.01675 0.00905 0.00315
Zr2 -0.01253 -0.00076 0.00196
Sn1 -0.00023 -0.00094 -0.00024
Sn2 -0.00048 0.00086 0.00032
Sn3 -0.00115 0.00054 0.00052

F25 moved by -0.01500 0.00000 -0.00001; energy -87831.635741
F1 0.00017 -0.00023 0.00050
F2 -0.00014 -0.00008 -0.00062
F3 0.00226 0.00059 -0.00107
F4 -0.00004 -0.00018 -0.00009
F5 0.00301 -0.00040 0.00120
F6 0.00028 -0.00036 -0.00010
F7 -0.00742 -0.00932 0.00068
F8 0.00032 -0.00013 -0.00014
F9 0.00255 0.00167 0.00054
F10 -0.00054 -0.00009 -0.00044
F11 0.00088 -0.00003 0.00009
F12 -0.00016 0.00035 0.00020
F13 -0.00013 -0.00009 -0.00014
F14 -0.00033 -0.00011 0.00003
F15 0.00032 0.00013 -0.00036
F16 -0.00055 -0.00146 0.00059
F17 0.00023 -0.00018 -0.00016
F18 -0.00033 0.00004 0.00008
F19 0.00015 0.00010 -0.00013
F20 0.00014 -0.00243 0.00085
F21 -0.00792 0.01117 0.00109
F22 0.00029 0.00017 -0.00054
F23 0.00031 0.00020 0.00010
F24 -0.00017 -0.00049 -0.00039
F25 0.06173 -0.00874 0.01061
F26 -0.00001 -0.00003 -0.00019
F27 0.00037 -0.00016 -0.00032
F28 -0.00021 -0.00022 0.00008
F29 -0.00084 -0.00027 -0.00039
F30 -0.00010 -0.00038 0.00019
F31 -0.00379 0.00060 -0.00005
F32 -0.01239 0.00881 0.00000
F33 0.00040 0.00069 -0.00030
F34 0.00029 0.00027 0.00027
F35 -0.00012 -0.00027 -0.00026
F36 -0.00123 -0.00141 -0.00083
F37 0.00017 0.00001 -0.00032
F38 0.00193 -0.00001 -0.00021
F39 -0.00006 0.00041 -0.00019
F40 -0.00112 -0.00027 0.00029
F41 -0.00008 -0.00005 -0.00031
F42 -0.00137 -0.00027 -0.00086
F43 -0.02631 -0.01512 -0.00707
F44 0.00035 0.00006 0.00008
Ti1 -0.00030 0.00039 0.00043
Ti2 -0.00076 0.00039 0.00116
Mn1 -0.00015 0.00022 -0.00012
Mn2 0.00054 0.00043 0.00084
Mn3 0.00048 -0.00010 0.00109
Fe1 -0.01516 0.02228 -0.00293
Fe2 0.01110 0.00165 0.00114
Zr1 -0.01706 -0.00856 -0.00222
Zr2 0.01334 0.00123 -0.00221
Sn1 -0.00157 -0.00078 0.00068
Sn2 -0.00232 0.00011 0.00005
Sn3 0.00104 0.00020 0.00000

F25 moved by 0.00645 0.01354 -0.00001; energy -87831.634797
F1 0.00023 -0.00020 0.00114
F2 -0.00013 -0.00015 -0.00008
F3 -0.00186 0.00543 -0.02552
F4 0.00203 0.00036 -0.00111
F5 -0.00275 0.01136 -0.02421
F6 0.00033 -0.00485 -0.00034
F7 0.02829 0.01515 -0.00128
F8 0.00016 -0.00461 0.00016
F9 -0.00288 0.00268 0.01948
F10 0.00010 0.00113 -0.00300
F11 0.00269 0.00002 -0.00098
F12 -0.00024 0.00057 0.00007
F13 -0.00005 -0.00022 -0.00247
F14 -0.00029 0.02384 -0.00019
F15 -0.00160 0.00002 0.00053
F16 0.00776 0.00288 -0.00270
F17 -0.00016 0.00186 0.00077
F18 -0.00008 0.00171 -0.00159
F19 0.00036 0.00324 -0.00083
F20 -0.00399 0.01932 -0.00386
F21 -0.01851 0.00646 0.00040
F22 0.00195 0.00010 0.00034
F23 0.00026 -0.00010 0.00053
F24 -0.00013 -0.00101 0.00204
F25 -0.02078 -0.19744 0.00351
F26 -0.00230 0.00019 -0.00138
F27 -0.00065 -0.00148 -0.00030
F28 0.00015 -0.00246 0.00012
F29 0.00042 0.00055 0.00241
F30 -0.00005 -0.00130 0.00011
F31 0.00180 -0.00637 -0.00064
F32 -0.01963 0.00131 0.00117
F33 -0.00096 0.00110 -0.00099
F34 0.00036 0.00037 0.00013
F35 -0.00015 -0.00005 -0.00043
F36 0.01205 0.00998 0.01497
F37 0.00113 -0.00027 0.00124
F38 -0.00131 0.00786 0.02115
F39 0.00018 0.00353 -0.00057
F40 0.00064 -0.00099 -0.00138
F41 -0.00007 0.00355 0.00028
F42 0.00110 0.00093 0.00175
F43 0.03350 0.00868 0.00717
F44 -0.00161 0.00009 0.00070
Ti1 -0.00122 -0.00083 0.01332
Ti2 0.00047 0.00254 -0.01029
Mn1 -0.00069 -0.00127 -0.00254
Mn2 0.00067 -0.00062 0.00199
Mn3 -0.00053 -0.00020 -0.00154
Fe1 -0.00334 0.08048 -0.00655
Fe2 -0.00660 -0.00595 0.00046
Zr1 0.00428 0.02165 -0.00586
Zr2 -0.00757 -0.00958 0.00221
Sn1 0.00021 0.00033 -0.01008
Sn2 -0.00121 0.00146 0.01018
Sn3 0.00025 -0.00081 0.00228

F25 moved by -0.00645 -0.01354 0.00001; energy -87831.634783
F1 0.00015 -0.00024 -0.00002
F2 -0.00012 -0.00002 -0.00097
F3 0.00171 -0.00556 0.02606
F4 -0.00236 -0.00048 0.00065
F5 0.00251 -0.01139 0.02344
F6 -0.00002 0.00419 0.00011
F7 -0.02833 -0.01537 0.00121
F8 -0.00001 0.00414 -0.00045
F9 0.00307 -0.00214 -0.01987
F10 0.00008 -0.00104 0.00249
F11 -0.00105 0.00002 0.00090
F12 0.00006 0.00008 0.00043
F13 -0.00028 0.00009 0.00235
F14 0.00054 -0.02430 0.00022
F15 0.00223 0.00013 -0.00125
F16 -0.00748 -0.00360 0.00271
F17 0.00053 -0.00238 -0.00098
F18 0.00042 -0.00143 0.00109
F19 -0.00002 -0.00281 0.00049
F20 0.00390 -0.01913 0.00377
F21 0.01776 -0.00658 -0.00052
F22 -0.00117 0.00041 -0.00123
F23 0.00030 0.00050 -0.00024
F24 -0.00032 0.00003 -0.00283
F25 0.01750 0.20200 -0.00579
F26 0.00198 -0.00029 0.00101
F27 0.00167 0.00021 0.00063
F28 -0.00015 0.00179 0.00010
F29 -0.00058 -0.00065 -0.00302
F30 0.00008 0.00042 0.00020
F31 -0.00185 0.00665 0.00029
F32 0.01926 -0.00113 -0.00113
F33 0.00164 -0.00011 0.00038
F34 0.00012 0.00014 0.00049
F35 -0.00006 -0.00047 0.00003
F36 -0.01184 -0.01055 -0.01476
F37 -0.00152 0.00036 -0.00143
F38 0.00141 -0.00750 -0.02137
F39 -0.00030 -0.00242 0.00031
F40 -0.00115 0.00048 0.00077
F41 -0.00004 -0.00336 -0.00087
F42 -0.00122 -0.00106 -0.00201
F43 -0.03274 -0.00838 -0.00701
F44 0.00229 -0.00004 -0.00067
Ti1 0.00175 0.00095 -0.01256
Ti2 -0.00047 -0.00135 0.01290
Mn1 -0.00076 0.00140 0.00190
Mn2 -0.00022 0.00142 -0.00061
Mn3 0.00068 0.00010 0.00254
Fe1 0.00457 -0.09145 0.00751
Fe2 0.00702 0.00534 0.00054
Zr1 -0.00339 -0.01509 0.00756
Zr2 0.00819 0.01035 -0.00241
Sn1 -0.00201 -0.00214 0.01046
Sn2 -0.00157 -0.00039 -0.00979
Sn3 -0.00039 0.00161 -0.00180

F25 moved by 0.00222 0.00245 0.01463; energy -87831.635782
F1 0.00013 -0.00019 0.00143
F2 -0.00023 -0.00016 0.00051
F3 0.00046 -0.00840 0.00561
F4 -0.00051 -0.00015 0.00005
F5 -0.00065 -0.01164 0.00544
F6 0.00020 -0.00130 0.00076
F7 0.00497 0.00297 -0.00315
F8 0.00010 -0.00089 0.00134
F9 -0.00084 0.01118 0.01699
F10 0.00021 0.00032 -0.00135
F11 0.00009 -0.00010 0.00025
F12 -0.00009 0.00040 0.00120
F13 -0.00024 -0.00019 0.00175
F14 0.00003 0.00367 -0.00044
F15 -0.00090 0.00016 0.00042
F16 0.00172 0.00040 -0.00202
F17 0.00019 0.00100 0.00047
F18 0.00040 0.00050 -0.00188
F19 0.00013 -0.00033 0.00014
F20 -0.00172 0.00600 -0.00192
F21 -0.00480 0.00121 -0.00269
F22 0.00146 0.00029 0.00019
F23 0.00038 0.00025 0.00133
F24 0.00000 -0.00058 0.00282
F25 -0.01839 -0.02644 -0.05042
F26 0.00025 -0.00009 0.00018
F27 0.00144 -0.00127 0.00096
F28 0.00002 -0.00079 0.00034
F29 0.00024 0.00026 -0.00051
F30 0.00007 -0.00063 0.00031
F31 0.00052 -0.00137 -0.00118
F32 -0.00389 0.00058 -0.00282
F33 0.00065 0.00023 0.00011
F34 0.00024 0.00021 0.00141
F35 -0.00006 -0.00013 0.00052
F36 0.00163 0.00157 0.00213
F37 0.00087 0.00014 0.00064
F38 -0.00085 0.00930 0.00989
F39 -0.00007 0.00037 0.00022
F40 -0.00020 -0.00081 -0.00165
F41 -0.00001 0.00157 0.00036
F42 0.00019 0.00014 -0.00006
F43 0.01717 0.00725 -0.00114
F44 -0.00096 0.00013 0.00048
Ti1 0.00041 0.00155 -0.00433
Ti2 -0.00052 -0.00055 -0.00897
Mn1 -0.00084 0.00010 -0.00196
Mn2 0.00025 0.00003 -0.00016
Mn3 0.00007 0.00011 -0.00133
Fe1 0.00210 -0.00417 0.01473
Fe2 -0.00147 -0.00216 0.00320
Zr1 0.00591 0.01114 0.01906
Zr2 -0.00269 -0.00140 0.00568
Sn1 -0.00054 -0.00267 -0.00806
Sn2 -0.00142 0.00281 -0.00482
Sn3 -0.00062 0.00053 -0.00016

F25 moved by -0.00222 -0.00245 -0.01463; energy -87831.635783
F1 0.00025 -0.00025 -0.00031
F2 -0.00002 -0.00001 -0.00157
F3 -0.00064 0.00797 -0.00515
F4 0.00016 0.00001 -0.00052
F5 0.00054 0.01169 -0.00571
F6 0.00011 0.00063 -0.00099
F7 -0.00438 -0.00277 0.00307
F8 0.00005 0.00042 -0.00168
F9 0.00108 -0.01005 -0.01704
F10 -0.00001 -0.00026 0.00079
F11 0.00155 0.00015 -0.00034
F12 -0.00009 0.00026 -0.00071
F13 -0.00010 0.00005 -0.00189
F14 0.00022 -0.00397 0.00047
F15 0.00153 -0.00002 -0.00115
F16 -0.00157 -0.00111 0.00210
F17 0.00019 -0.00149 -0.00071
F18 -0.00007 -0.00021 0.00143
F19 0.00020 0.00074 -0.00047
F20 0.00175 -0.00611 0.00195
F21 0.00435 -0.00131 0.00256
F22 -0.00070 0.00021 -0.00109
F23 0.00018 0.00015 -0.00105
F24 -0.00046 -0.00039 -0.00361
F25 0.01814 0.02476 0.05052
F26 -0.00056 -0.00001 -0.00055
F27 -0.00044 0.00004 -0.00065
F28 -0.00001 0.00012 -0.00013
F29 -0.00040 -0.00038 -0.00005
F30 -0.00004 -0.00025 -0.00001
F31 -0.00064 0.00164 0.00083
F32 0.00353 -0.00056 0.00292
F33 0.00004 0.00078 -0.00071
F34 0.00024 0.00031 -0.00080
F35 -0.00016 -0.00040 -0.00093
F36 -0.00180 -0.00235 -0.00239
F37 -0.00124 -0.00004 -0.00085
F38 0.00094 -0.00920 -0.01005
F39 -0.00006 0.00071 -0.00049
F40 -0.00030 0.00033 0.00108
F41 -0.00010 -0.00140 -0.00096
F42 -0.00035 -0.00026 -0.00026
F43 -0.01698 -0.00687 0.00093
F44 0.00165 -0.00008 -0.00047
Ti1 0.00014 -0.00138 0.00508
Ti2 0.00049 0.00168 0.01156
Mn1 -0.00061 0.00006 0.00130
Mn2 0.00020 0.00079 0.00160
Mn3 0.00009 -0.00022 0.00240
Fe1 -0.00311 0.00490 -0.01537
Fe2 0.00177 0.00183 -0.00224
Zr1 -0.00589 -0.01020 -0.01823
Zr2 0.00349 0.00197 -0.00599
Sn1 -0.00127 0.00097 0.00858
Sn2 -0.00138 -0.00188 0.00521
Sn3 0.00051 0.00022 0.00062

F26 moved by 0.01500 0.00000 0.00001; energy -87831.633769
F1 0.00119 -0.00093 -0.00047
F2 -0.00036 0.00111 0.00174
F3 0.00856 -0.00469 0.03267
F4 0.04486 -0.00020 0.01403
F5 0.00012 -0.00028 -0.00002
F6 0.00598 -0.03363 -0.00096
F7 0.00411 0.00024 0.00069
F8 0.00004 0.00035 0.00010
F9 0.00028 -0.00170 -0.00093
F10 0.00920 0.00025 -0.01517
F11 0.00020 0.00051 -0.00059
F12 -0.00149 0.00021 0.00147
F13 0.00910 -0.00054 -0.02599
F14 -0.00015 0.00250 0.00090
F15 0.00376 -0.00055 -0.00012
F16 0.00019 -0.00012 -0.00013
F17 0.00774 -0.03778 0.00137
F18 -0.00003 0.00036 -0.00001
F19 0.00092 -0.00040 -0.00076
F20 0.00028 -0.00115 -0.00063
F21 -0.00024 -0.00010 -0.00022
F22 0.00041 -0.00014 -0.00060
F23 -0.00167 0.00044 0.00177
F24 -0.00006 -0.00217 0.00106
F25 -0.00022 -0.00223 0.00083
F26 -0.32228 -0.00561 0.01047
F27 0.00077 -0.00094 0.00030
F28 0.00918 0.04173 -0.00206
F29 0.00004 -0.00015 -0.00118
F30 0.00011 -0.00081 0.00016
F31 0.00026 0.00133 -0.00099
F32 -0.00354 0.00003 -0.00004
F33 0.00099 -0.00049 0.00105
F34 0.00234 0.00110 -0.00067
F35 0.01357 -0.00023 0.00666
F36 0.00094 -0.00039 -0.00035
F37 -0.00276 0.00018 -0.00026
F38 -0.00008 0.00021 0.00136
F39 0.01062 0.03632 0.00227
F40 -0.00039 -0.00014 -0.00048
F41 -0.00112 0.00001 -0.00057
F42 -0.00023 0.00249 -0.00148
F43 -0.00043 0.00034 -0.00048
F44 0.00036 0.00011 0.00030
Ti1 0.15970 -0.00049 -0.02469
Ti2 -0.00128 0.03295 -0.00134
Mn1 -0.00242 0.00181 0.00119
Mn2 0.04331 -0.00223 0.00562
Mn3 0.00115 -0.02450 -0.00315
Fe1 0.00111 -0.00095 -0.01213
Fe2 -0.00237 -0.00079 0.00876
Zr1 -0.00016 0.00276 0.00158
Zr2 0.00066 -0.00275 0.00087
Sn1 0.00189 -0.00009 -0.00189
Sn2 -0.00501 -0.00016 0.00163
Sn3 0.00237 -0.00003 -0.00060

F26 moved by -0.01500 0.00000 -0.00001; energy -87831.633705
F1 -0.00082 0.00049 0.00160
F2 0.00009 -0.00131 -0.00267
F3 -0.00859 0.00448 -0.03246
F4 -0.04686 0.00007 -0.01478
F5 -0.00025 0.00009 -0.00018
F6 -0.00555 0.03312 0.00072
F7 -0.00358 -0.00009 -0.00081
F8 0.00011 -0.00087 -0.00042
F9 0.00002 0.00239 0.00027
F10 -0.00909 -0.00021 0.01429
F11 0.00147 -0.00047 0.00051
F12 0.00129 0.00049 -0.00108
F13 -0.00942 0.00040 0.02655
F14 0.00042 -0.00284 -0.00084
F15 -0.00299 0.00072 -0.00062
F16 -0.00004 -0.00058 0.00020
F17 -0.00735 0.03632 -0.00161
F18 0.00035 -0.00006 -0.00045
F19 -0.00058 0.00081 0.00044
F20 -0.00023 0.00098 0.00066
F21 -0.00026 0.00007 0.00011
F22 0.00040 0.00064 -0.00029
F23 0.00220 -0.00011 -0.00163
F24 -0.00039 0.00119 -0.00181
F25 0.00008 0.00237 -0.00083
F26 0.33582 0.00498 -0.01178
F27 0.00023 -0.00030 0.00002
F28 -0.00920 -0.04113 0.00221
F29 -0.00020 0.00003 0.00063
F30 -0.00007 -0.00004 0.00015
F31 -0.00038 -0.00104 0.00063
F32 0.00328 -0.00007 0.00014
F33 -0.00033 0.00147 -0.00161
F34 -0.00186 -0.00060 0.00133
F35 -0.01368 -0.00032 -0.00651
F36 -0.00107 -0.00040 0.00011
F37 0.00226 -0.00011 0.00003
F38 0.00014 0.00016 -0.00136
F39 -0.01064 -0.03582 -0.00261
F40 -0.00012 -0.00034 -0.00010
F41 0.00102 0.00019 -0.00003
F42 0.00009 -0.00258 0.00109
F43 0.00041 -0.00006 0.00036
F44 0.00027 -0.00006 -0.00028
Ti1 -0.18064 0.00129 0.02706
Ti2 0.00125 -0.03152 0.00401
Mn1 0.00097 -0.00169 -0.00190
Mn2 -0.03394 0.00305 -0.00482
Mn3 -0.00098 0.02419 0.00404
Fe1 -0.00201 0.00062 0.01149
Fe2 0.00270 0.00046 -0.00776
Zr1 0.00008 -0.00214 -0.00061
Zr2 0.00016 0.00330 -0.00111
Sn1 -0.00368 -0.00161 0.00243
Sn2 0.00220 0.00118 -0.00135
Sn3 -0.00247 0.00077 0.00113

F26 moved by 0.00645 0.01354 -0.00001; energy -87831.635526
F1 0.00063 -0.00054 0.00031
F2 -0.00006 0.00103 0.00044
F3 0.00058 -0.00565 0.01001
F4 0.01890 0.00143 0.00577
F5 -0.00001 -0.00013 -0.00013
F6 -0.00658 -0.00591 0.00037
F7 0.00161 0.00006 0.00018
F8 0.00003 0.00089 0.00015
F9 0.00008 0.00019 -0.00081
F10 0.00355 -0.00150 -0.00604
F11 0.00084 0.00022 -0.00042
F12 -0.00083 0.00070 -0.00110
F13 0.00406 -0.00291 -0.01136
F14 0.00014 0.00062 0.00058
F15 0.00144 0.00123 -0.00031
F16 0.00014 -0.00019 -0.00003
F17 -0.00087 -0.00877 -0.00004
F18 0.00011 0.00021 -0.00017
F19 0.00045 -0.00019 -0.00044
F20 0.00009 -0.00063 -0.00018
F21 -0.00028 0.00006 -0.00006
F22 -0.00011 0.00009 -0.00040
F23 -0.00033 0.00170 0.00427
F24 -0.00031 -0.00056 0.00008
F25 -0.00016 -0.00066 0.00027
F26 -0.14562 -0.03042 0.00533
F27 0.00037 -0.00062 0.00009
F28 0.00889 0.02380 -0.00111
F29 -0.00003 -0.00010 -0.00057
F30 0.00005 -0.00013 0.00015
F31 0.00007 0.00074 -0.00061
F32 -0.00138 -0.00012 -0.00004
F33 0.00046 -0.00008 0.00015
F34 0.00116 0.00062 -0.00045
F35 0.00601 -0.00211 0.00274
F36 0.00050 -0.00006 0.00019
F37 -0.00157 0.00134 -0.00009
F38 -0.00003 0.00015 0.00056
F39 0.02012 0.02551 0.00116
F40 -0.00029 -0.00014 -0.00052
F41 -0.00053 -0.00091 -0.00027
F42 -0.00003 0.00171 -0.00052
F43 -0.00012 0.00054 -0.00042
F44 0.00078 0.00002 0.00029
Ti1 0.06890 0.01255 -0.00992
Ti2 0.00134 0.00344 0.00089
Mn1 -0.00137 0.00066 0.00010
Mn2 0.02155 0.00195 0.00300
Mn3 -0.00032 -0.01800 -0.00134
Fe1 0.00012 0.00020 -0.00446
Fe2 -0.00089 0.00001 0.00379
Zr1 0.00006 0.00034 0.00082
Zr2 0.00017 -0.00165 0.00006
Sn1 0.00039 -0.00035 -0.00249
Sn2 -0.00282 -0.00008 0.00127
Sn3 0.00091 0.00037 0.00118

F26 moved by -0.00645 -0.01354 0.00001; energy -87831.635529
F1 -0.00025 0.00010 0.00081
F2 -0.00019 -0.00121 -0.00145
F3 -0.00061 0.00541 -0.00937
F4 -0.01924 -0.00170 -0.00620
F5 -0.00012 -0.00006 -0.00007
F6 0.00688 0.00518 -0.00060
F7 -0.00111 0.00008 -0.00029
F8 0.00012 -0.00135 -0.00046
F9 0.00022 0.00052 0.00021
F10 -0.00339 0.00152 0.00548
F11 0.00080 -0.00017 0.00033
F12 0.00065 -0.00004 0.00158
F13 -0.00434 0.00283 0.01127
F14 0.00011 -0.00099 -0.00055
F15 -0.00072 -0.00108 -0.00042
F16 -0.00001 -0.00051 0.00010
F17 0.00127 0.00826 -0.00020
F18 0.00022 0.00008 -0.00030
F19 -0.00012 0.00060 0.00011
F20 -0.00004 0.00047 0.00021
F21 -0.00022 -0.00009 -0.00005
F22 0.00088 0.00041 -0.00050
F23 0.00088 -0.00128 -0.00392
F24 -0.00014 -0.00041 -0.00089
F25 0.00001 0.00082 -0.00028
F26 0.14684 0.02985 -0.00595
F27 0.00064 -0.00062 0.00022
F28 -0.00858 -0.02405 0.00130
F29 -0.00013 -0.00003 -0.00001
F30 -0.00001 -0.00076 0.00015
F31 -0.00019 -0.00047 0.00026
F32 0.00116 0.00008 0.00012
F33 0.00023 0.00108 -0.00075
F34 -0.00069 -0.00010 0.00107
F35 -0.00622 0.00151 -0.00304
F36 -0.00064 -0.00072 -0.00041
F37 0.00109 -0.00125 -0.00011
F38 0.00008 0.00023 -0.00057
F39 -0.02108 -0.02514 -0.00147
F40 -0.00021 -0.00034 -0.00007
F41 0.00042 0.00109 -0.00032
F42 -0.00012 -0.00182 0.00018
F43 0.00009 -0.00024 0.00030
F44 -0.00010 0.00002 -0.00027
Ti1 -0.07046 -0.01104 0.01070
Ti2 -0.00134 -0.00227 0.00177
Mn1 -0.00008 -0.00050 -0.00075
Mn2 -0.02022 -0.00153 -0.00166
Mn3 0.00046 0.01787 0.00233
Fe1 -0.00095 -0.00054 0.00394
Fe2 0.00117 -0.00033 -0.00282
Zr1 -0.00014 0.00025 0.00013
Zr2 0.00064 0.00224 -0.00030
Sn1 -0.00218 -0.00136 0.00295
Sn2 0.00002 0.00104 -0.00090
Sn3 -0.00102 0.00038 -0.00068

F26 moved by 0.00222 0.00245 0.01463; energy -87831.635824
F1 0.00022 -0.00005 0.00112
F2 -0.00004 0.00020 -0.00086
F3 0.01857 -0.00477 0.02105
F4 -0.00154 0.00016 0.00084
F5 0.00006 -0.00010 0.00119
F6 -0.00140 -0.00094 -0.00231
F7 0.00147 0.00021 0.00088
F8 0.00008 0.00042 0.00040
F9 0.00021 0.00014 -0.00169
F10 -0.00697 -0.00049 0.00284
F11 0.00055 -0.00001 0.00030
F12 -0.00003 -0.00059 0.00209
F13 -0.01261 -0.00038 -0.00146
F14 0.00026 0.00162 0.00074
F15 0.00059 0.00029 -0.00068
F16 0.00014 -0.00028 0.00043
F17 0.00000 -0.00376 -0.00122
F18 0.00010 0.00018 0.00090
F19 0.00021 0.00004 0.00010
F20 -0.00005 0.00034 0.00037
F21 -0.00020 0.00006 0.00008
F22 -0.00007 0.00031 -0.00011
F23 0.00041 0.00291 0.00462
F24 -0.00034 -0.00049 -0.00103
F25 -0.00009 -0.00149 0.00069
F26 -0.03926 -0.00511 -0.04492
F27 0.00062 -0.00075 0.00057
F28 0.00104 0.00593 -0.00176
F29 -0.00007 0.00004 0.00165
F30 0.00003 -0.00057 0.00033
F31 -0.00006 -0.00043 0.00001
F32 -0.00112 -0.00011 0.00088
F33 0.00060 0.00036 0.00010
F34 0.00035 0.00001 0.00038
F35 0.01196 -0.00018 0.00202
F36 0.00004 -0.00005 -0.00022
F37 -0.00039 0.00029 -0.00051
F38 0.00005 0.00032 0.00234
F39 0.00543 0.00650 -0.00389
F40 -0.00029 -0.00021 0.00069
F41 -0.00012 -0.00019 0.00041
F42 0.00000 0.00050 -0.00133
F43 -0.00021 -0.00013 0.00002
F44 0.00063 0.00003 0.00046
Ti1 0.02120 0.00254 0.01814
Ti2 0.00019 0.00174 0.00405
Mn1 -0.00084 -0.00012 -0.00235
Mn2 0.00291 0.00040 0.01322
Mn3 0.00000 -0.00412 0.00215
Fe1 -0.00076 -0.00050 -0.00884
Fe2 0.00051 0.00022 -0.00244
Zr1 -0.00001 0.00058 -0.00003
Zr2 0.00034 -0.00071 -0.00155
Sn1 -0.00067 -0.00165 -0.00450
Sn2 -0.00155 0.00070 -0.00152
Sn3 -0.00005 0.00104 -0.00295

F26 moved by -0.00222 -0.00245 -0.01463; energy -87831.635831
F1 0.00016 -0.00039 -0.00002
F2 -0.00021 -0.00037 -0.00021
F3 -0.01944 0.00472 -0.02123
F4 0.00155 -0.00030 -0.00124
F5 -0.00019 -0.00008 -0.00140
F6 0.00176 0.00020 0.00208
F7 -0.00100 -0.00007 -0.00100
F8 0.00007 -0.00087 -0.00072
F9 0.00008 0.00057 0.00113
F10 0.00736 0.00056 -0.00353
F11 0.00108 0.00005 -0.00038
F12 -0.00015 0.00121 -0.00157
F13 0.01203 0.00023 0.00136
F14 -0.00001 -0.00204 -0.00071
F15 0.00005 -0.00015 -0.00005
F16 0.00000 -0.00043 -0.00036
F17 0.00036 0.00335 0.00099
F18 0.00023 0.00010 -0.00137
F19 0.00012 0.00036 -0.00044
F20 0.00010 -0.00052 -0.00034
F21 -0.00030 -0.00010 -0.00019
F22 0.00083 0.00020 -0.00079
F23 0.00015 -0.00240 -0.00422
F24 -0.00012 -0.00049 0.00020
F25 -0.00005 0.00169 -0.00070
F26 0.03823 0.00478 0.04457
F27 0.00040 -0.00050 -0.00026
F28 -0.00106 -0.00674 0.00198
F29 -0.00009 -0.00016 -0.00225
F30 0.00001 -0.00031 -0.00003
F31 -0.00006 0.00072 -0.00036
F32 0.00092 0.00007 -0.00081
F33 0.00010 0.00064 -0.00070
F34 0.00013 0.00050 0.00022
F35 -0.01178 -0.00035 -0.00226
F36 -0.00017 -0.00072 0.00001
F37 0.00002 -0.00019 0.00030
F38 0.00000 0.00006 -0.00237
F39 -0.00552 -0.00535 0.00371
F40 -0.00021 -0.00027 -0.00128
F41 0.00001 0.00036 -0.00100
F42 -0.00015 -0.00063 0.00107
F43 0.00019 0.00043 -0.00013
F44 0.00005 0.00001 -0.00044
Ti1 -0.01901 -0.00238 -0.01731
Ti2 -0.00021 -0.00059 -0.00138
Mn1 -0.00062 0.00028 0.00173
Mn2 -0.00346 0.00041 -0.01173
Mn3 0.00017 0.00401 -0.00109
Fe1 -0.00008 0.00016 0.00848
Fe2 -0.00023 -0.00056 0.00345
Zr1 -0.00008 0.00000 0.00093
Zr2 0.00048 0.00133 0.00125
Sn1 -0.00113 -0.00008 0.00496
Sn2 -0.00125 0.00027 0.00193
Sn3 -0.00006 -0.00028 0.00343

F27 moved by 0.01500 0.00000 0.00001; energy -87831.634984
F1 -0.00007 0.00076 0.00138
F2 0.00086 -0.00014 -0.00102
F3 0.00001 -0.00033 0.00015
F4 -0.00002 0.00013 -0.00038
F5 0.01664 0.01243 0.02548
F6 0.00005 -0.00057 -0.00015
F7 -0.00039 0.00010 -0.00006
F8 0.03137 -0.02785 -0.00642
F9 -0.00027 0.00011 0.00028
F10 0.00009 0.00024 -0.00084
F11 0.01265 0.00019 0.00074
F12 0.00456 -0.00366 0.00924
F13 0.00040 0.00006 -0.00020
F14 0.00041 -0.00231 -0.00080
F15 -0.00044 0.00028 -0.00016
F16 0.00413 -0.00086 -0.00001
F17 -0.00034 -0.00001 -0.00016
F18 0.00178 -0.00703 -0.00877
F19 -0.00033 0.00757 -0.00050
F20 -0.00019 0.00187 0.00045
F21 -0.00351 0.00008 -0.00031
F22 -0.00508 -0.00062 -0.00047
F23 0.00004 -0.00127 -0.00092
F24 -0.00173 -0.00080 -0.00192
F25 0.00006 -0.00127 0.00116
F26 0.00012 -0.00033 -0.00007
F27 -0.16267 0.01772 -0.00941
F28 0.00010 -0.00029 -0.00003
F29 0.00004 0.00141 -0.00114
F30 0.01859 0.02374 0.00717
F31 -0.00050 0.00158 -0.00140
F32 0.00067 0.00011 -0.00007
F33 -0.02517 0.00619 -0.00098
F34 0.00354 0.00348 -0.00618
F35 -0.00050 -0.00016 -0.00043
F36 0.00079 0.00036 0.00024
F37 -0.00017 -0.00012 -0.00032
F38 -0.00002 -0.00169 0.00203
F39 0.00046 0.00048 -0.00026
F40 0.01252 -0.00215 -0.01535
F41 -0.00038 -0.00407 0.00026
F42 -0.00009 0.00000 -0.00226
F43 0.00238 -0.00009 -0.00085
F44 0.00428 0.00000 0.00008
Ti1 -0.00120 0.00022 0.00072
Ti2 0.00245 0.00059 0.00215
Mn1 0.00313 -0.01663 0.00079
Mn2 0.00098 0.00024 0.00122
Mn3 -0.00111 -0.00005 0.00172
Fe1 -0.00112 0.00252 -0.00175
Fe2 0.00003 -0.00317 0.00224
Zr1 -0.00289 -0.00149 -0.00932
Zr2 -0.00047 0.00373 0.01331
Sn1 0.00097 0.01676 0.00087
Sn2 0.01961 -0.00073 -0.00531
Sn3 0.06494 -0.02533 0.00642

F27 moved by -0.01500 0.00000 -0.00001; energy -87831.634955
F1 0.00046 -0.00121 -0.00027
F2 -0.00111 -0.00003 -0.00005
F3 -0.00020 0.00007 0.00028
F4 -0.00033 -0.00027 -0.00008
F5 -0.01649 -0.01229 -0.02507
F6 0.00027 -0.00006 -0.00006
F7 0.00086 0.00005 -0.00006
F8 -0.03001 0.02649 0.00582
F9 0.00056 0.00061 -0.00085
F10 0.00011 -0.00018 0.00033
F11 -0.01099 -0.00013 -0.00084
F12 -0.00474 0.00436 -0.00897
F13 -0.00074 -0.00020 0.00007
F14 -0.00016 0.00193 0.00083
F15 0.00110 -0.00014 -0.00057
F16 -0.00399 0.00017 0.00009
F17 0.00071 -0.00052 -0.00007
F18 -0.00136 0.00740 0.00839
F19 0.00064 -0.00719 0.00016
F20 0.00023 -0.00202 -0.00042
F21 0.00301 -0.00012 0.00019
F22 0.00586 0.00131 -0.00038
F23 0.00051 0.00165 0.00118
F24 0.00127 -0.00015 0.00122
F25 -0.00022 0.00144 -0.00118
F26 -0.00042 0.00023 -0.00030
F27 0.16649 -0.02512 0.01184
F28 -0.00009 -0.00038 0.00025
F29 -0.00019 -0.00153 0.00055
F30 -0.01921 -0.02529 -0.00719
F31 0.00040 -0.00132 0.00106
F32 -0.00088 -0.00016 0.00014
F33 0.02570 -0.00603 0.00061
F34 -0.00306 -0.00292 0.00666
F35 0.00029 -0.00037 0.00004
F36 -0.00091 -0.00112 -0.00044
F37 -0.00024 0.00022 0.00012
F38 0.00006 0.00206 -0.00203
F39 -0.00058 0.00061 0.00000
F40 -0.01336 0.00167 0.01519
F41 0.00030 0.00427 -0.00085
F42 -0.00005 -0.00013 0.00197
F43 -0.00240 0.00039 0.00075
F44 -0.00358 -0.00001 -0.00007
Ti1 0.00174 -0.00008 -0.00001
Ti2 -0.00247 0.00054 0.00043
Mn1 -0.00476 0.01687 -0.00146
Mn2 -0.00053 0.00058 0.00017
Mn3 0.00127 -0.00005 -0.00067
Fe1 0.00031 -0.00287 0.00133
Fe2 0.00023 0.00284 -0.00125
Zr1 0.00283 0.00207 0.01017
Zr2 0.00120 -0.00317 -0.01364
Sn1 -0.00264 -0.01833 -0.00041
Sn2 -0.01814 0.00444 0.00439
Sn3 -0.07253 0.03107 -0.00714

F27 moved by 0.00645 0.01354 -0.00001; energy -87831.634952
F1 0.00046 0.00088 0.00154
F2 0.00030 -0.00041 -0.00027
F3 -0.00008 -0.00006 -0.00024
F4 0.00012 0.00013 -0.00038
F5 0.01431 0.00576 0.01833
F6 0.00009 0.00022 0.00003
F7 -0.00006 0.00033 -0.00046
F8 -0.00010 -0.00855 -0.00034
F9 -0.00010 0.00014 0.00085
F10 0.00011 0.00017 -0.00169
F11 0.00565 -0.00089 0.00056
F12 0.00000 -0.00259 0.00209
F13 0.00007 0.00031 -0.00034
F14 0.00009 -0.00021 0.00013
F15 0.00059 0.00002 -0.00014
F16 0.00180 -0.00063 0.00039
F17 -0.00001 -0.00136 -0.00007
F18 -0.00408 -0.00006 0.00246
F19 0.00187 0.00824 -0.00001
F20 0.00006 0.00159 0.00030
F21 -0.00143 -0.00032 0.00012
F22 -0.00036 0.01477 0.00329
F23 -0.00029 0.00041 0.00022
F24 -0.00079 -0.00042 0.00340
F25 -0.00043 -0.00114 0.00006
F26 -0.00033 -0.00003 -0.00023
F27 -0.05288 -0.16011 0.02192
F28 0.00004 0.00043 0.00007
F29 0.00099 0.00177 -0.00154
F30 0.01868 0.01672 0.00661
F31 0.00008 0.00016 -0.00102
F32 0.00025 0.00019 -0.00024
F33 -0.00652 0.06608 -0.02232
F34 0.00289 0.00020 -0.00395
F35 -0.00027 0.00003 -0.00160
F36 0.00040 0.00011 0.00020
F37 -0.00075 -0.00012 -0.00004
F38 -0.00064 0.00048 0.00005
F39 0.00017 0.00039 -0.00028
F40 0.00685 -0.00360 -0.00769
F41 -0.00183 0.00137 -0.00016
F42 -0.00004 -0.00007 -0.00052
F43 0.00083 -0.00027 -0.00034
F44 0.00324 0.00235 0.00015
Ti1 -0.00030 -0.00092 0.00110
Ti2 0.00085 0.00152 -0.00162
Mn1 -0.00584 -0.01785 -0.00024
Mn2 0.00067 0.00018 0.00261
Mn3 -0.00041 0.00021 0.00051
Fe1 0.00002 -0.00030 0.00070
Fe2 -0.00078 -0.00268 0.00342
Zr1 -0.00122 0.00034 -0.00631
Zr2 0.00077 0.00512 0.00291
Sn1 0.00603 -0.00388 -0.00098
Sn2 0.02710 0.03976 -0.01347
Sn3 -0.01582 0.03602 -0.00764

F27 moved by -0.00645 -0.01354 0.00001; energy -87831.634987
F1 -0.00008 -0.00132 -0.00044
F2 -0.00055 0.00024 -0.00079
F3 -0.00012 -0.00019 0.00066
F4 -0.00046 -0.00027 -0.00008
F5 -0.01408 -0.00583 -0.01807
F6 0.00022 -0.00087 -0.00025
F7 0.00054 -0.00019 0.00034
F8 0.00014 0.00812 0.00003
F9 0.00039 0.00057 -0.00144
F10 0.00009 -0.00011 0.00115
F11 -0.00394 0.00093 -0.00064
F12 -0.00009 0.00321 -0.00149
F13 -0.00040 -0.00045 0.00021
F14 0.00016 -0.00021 -0.00011
F15 0.00007 0.00013 -0.00059
F16 -0.00164 -0.00008 -0.00032
F17 0.00039 0.00084 -0.00016
F18 0.00441 0.00029 -0.00301
F19 -0.00153 -0.00785 -0.00031
F20 -0.00001 -0.00176 -0.00026
F21 0.00091 0.00028 -0.00024
F22 0.00119 -0.01491 -0.00438
F23 0.00085 -0.00001 0.00006
F24 0.00033 -0.00053 -0.00419
F25 0.00028 0.00132 -0.00007
F26 0.00001 -0.00007 -0.00014
F27 0.05017 0.15522 -0.01925
F28 -0.00003 -0.00108 0.00015
F29 -0.00118 -0.00192 0.00099
F30 -0.01927 -0.01782 -0.00656
F31 -0.00020 0.00014 0.00067
F32 -0.00047 -0.00023 0.00032
F33 0.00671 -0.06262 0.02074
F34 -0.00239 0.00031 0.00448
F35 0.00005 -0.00057 0.00118
F36 -0.00052 -0.00088 -0.00041
F37 0.00036 0.00022 -0.00017
F38 0.00070 -0.00011 -0.00006
F39 -0.00029 0.00069 0.00002
F40 -0.00734 0.00318 0.00707
F41 0.00171 -0.00125 -0.00042
F42 -0.00011 -0.00006 0.00021
F43 -0.00084 0.00057 0.00021
F44 -0.00259 -0.00229 -0.00013
Ti1 0.00082 0.00109 -0.00039
Ti2 -0.00086 -0.00040 0.00426
Mn1 0.00443 0.01802 -0.00040
Mn2 -0.00021 0.00065 -0.00119
Mn3 0.00057 -0.00033 0.00054
Fe1 -0.00086 -0.00002 -0.00114
Fe2 0.00107 0.00234 -0.00248
Zr1 0.00113 0.00024 0.00718
Zr2 0.00000 -0.00453 -0.00305
Sn1 -0.00785 0.00214 0.00144
Sn2 -0.02551 -0.03632 0.01243
Sn3 0.01572 -0.03568 0.00816

F27 moved by 0.00222 0.00245 0.01463; energy -87831.635822
F1 0.00019 -0.00005 0.00002
F2 -0.00007 0.00012 0.00017
F3 -0.00014 -0.00025 0.00229
F4 -0.00013 -0.00013 0.00020
F5 0.01636 0.00946 0.01045
F6 0.00015 0.00053 0.00045
F7 0.00012 -0.00008 0.00014
F8 -0.00195 -0.00019 -0.00414
F9 -0.00009 0.00028 0.00346
F10 0.00004 -0.00003 0.00157
F11 0.00186 0.00015 -0.00159
F12 0.00517 -0.00286 0.00337
F13 -0.00018 -0.00026 0.00073
F14 0.00009 0.00070 0.00067
F15 0.00114 0.00023 0.00028
F16 0.00034 0.00010 0.00065
F17 0.00015 -0.00107 0.00064
F18 -0.00513 0.00608 0.00206
F19 -0.00028 0.00160 -0.00107
F20 0.00006 0.00113 0.00037
F21 -0.00011 0.00041 0.00123
F22 -0.00014 0.00557 -0.00090
F23 0.00014 0.00025 -0.00020
F24 -0.00034 0.00198 0.00890
F25 0.00034 -0.00096 0.00094
F26 -0.00003 -0.00020 0.00023
F27 -0.03076 -0.00021 -0.04770
F28 0.00000 -0.00016 0.00051
F29 -0.00054 -0.00073 -0.00255
F30 0.00931 0.00776 0.00036
F31 -0.00040 -0.00086 0.00041
F32 0.00004 -0.00012 0.00014
F33 -0.00287 -0.01201 -0.00931
F34 -0.00197 -0.00106 0.00088
F35 -0.00013 -0.00053 0.00043
F36 0.00037 0.00035 0.00116
F37 -0.00117 0.00014 0.00059
F38 0.00024 -0.00006 -0.00159
F39 -0.00002 0.00042 0.00037
F40 -0.00619 0.00019 0.00076
F41 0.00000 -0.00026 -0.00135
F42 -0.00010 -0.00012 0.00269
F43 -0.00016 -0.00001 0.00065
F44 0.00116 0.00000 -0.00050
Ti1 0.00010 0.00029 -0.00275
Ti2 -0.00007 -0.00041 -0.00715
Mn1 0.00009 -0.00348 0.00414
Mn2 0.00025 0.00107 -0.00187
Mn3 0.00005 -0.00037 -0.00242
Fe1 -0.00089 0.00075 -0.00164
Fe2 0.00063 0.00050 -0.00032
Zr1 -0.00175 -0.00112 -0.00795
Zr2 0.00301 -0.00044 -0.00699
Sn1 -0.00076 -0.00056 0.00405
Sn2 -0.00238 -0.00254 0.02231
Sn3 0.01734 -0.00901 0.02362

F27 moved by -0.00222 -0.00245 -0.01463; energy -87831.635822
F1 0.00019 -0.00039 0.00110
F2 -0.00018 -0.00030 -0.00122
F3 -0.00005 0.00000 -0.00186
F4 -0.00023 -0.00001 -0.00066
F5 -0.01601 -0.00937 -0.01044
F6 0.00016 -0.00119 -0.00067
F7 0.00036 0.00022 -0.00026
F8 0.00199 -0.00021 0.00384
F9 0.00039 0.00043 -0.00406
F10 0.00016 0.00009 -0.00208
F11 -0.00023 -0.00010 0.00149
F12 -0.00547 0.00360 -0.00295
F13 -0.00016 0.00012 -0.00085
F14 0.00016 -0.00110 -0.00064
F15 -0.00051 -0.00008 -0.00101
F16 -0.00019 -0.00081 -0.00058
F17 0.00023 0.00057 -0.00087
F18 0.00536 -0.00566 -0.00253
F19 0.00060 -0.00121 0.00073
F20 -0.00001 -0.00128 -0.00035
F21 -0.00040 -0.00044 -0.00134
F22 0.00091 -0.00513 0.00003
F23 0.00042 0.00015 0.00050
F24 -0.00010 -0.00306 -0.01001
F25 -0.00048 0.00113 -0.00095
F26 -0.00028 0.00010 -0.00060
F27 0.03166 -0.00031 0.04719
F28 0.00000 -0.00051 -0.00029
F29 0.00037 0.00060 0.00195
F30 -0.00943 -0.00873 -0.00003
F31 0.00028 0.00113 -0.00076
F32 -0.00025 0.00007 -0.00007
F33 0.00354 0.01257 0.00898
F34 0.00248 0.00161 -0.00026
F35 -0.00009 0.00000 -0.00082
F36 -0.00050 -0.00113 -0.00137
F37 0.00080 -0.00005 -0.00079
F38 -0.00018 0.00043 0.00155
F39 -0.00010 0.00067 -0.00063
F40 0.00563 -0.00068 -0.00139
F41 -0.00010 0.00043 0.00076
F42 -0.00005 -0.00001 -0.00298
F43 0.00014 0.00031 -0.00077
F44 -0.00049 0.00003 0.00051
Ti1 0.00045 -0.00012 0.00345
Ti2 0.00005 0.00155 0.00987
Mn1 -0.00153 0.00366 -0.00476
Mn2 0.00019 -0.00026 0.00326
Mn3 0.00011 0.00026 0.00344
Fe1 0.00005 -0.00108 0.00123
Fe2 -0.00034 -0.00082 0.00130
Zr1 0.00164 0.00169 0.00885
Zr2 -0.00216 0.00103 0.00673
Sn1 -0.00107 -0.00117 -0.00357
Sn2 -0.00065 0.00318 -0.02171
Sn3 -0.01707 0.00950 -0.02275

F28 moved by 0.01500 0.00000 0.00001; energy -87831.636026
F1 0.00022 -0.00011 0.00183
F2 -0.00143 -0.00055 -0.00100
F3 0.00088 -0.00001 0.00018
F4 0.01082 -0.00589 0.00065
F5 -0.00004 -0.00014 -0.00011
F6 0.00194 -0.00004 -0.00010
F7 0.00038 -0.00003 -0.00021
F8 0.00009 -0.00076 -0.00038
F9 0.00116 0.00049 -0.00040
F10 -0.00206 0.00079 0.00014
F11 0.00080 0.00001 -0.00005
F12 -0.00014 0.00045 0.00031
F13 0.00041 -0.00009 0.00009
F14 0.00016 -0.00014 -0.00001
F15 0.01019 0.00666 0.00131
F16 0.00002 -0.00050 0.00013
F17 0.00033 -0.00035 -0.00015
F18 0.00013 0.00018 -0.00028
F19 0.00018 -0.00004 -0.00011
F20 0.00003 -0.00023 0.00007
F21 -0.00020 0.00009 -0.00016
F22 0.00129 0.00025 -0.00054
F23 0.00086 0.00019 -0.00243
F24 0.00046 -0.00053 -0.00038
F25 0.00014 0.00015 -0.00003
F26 0.00905 0.00515 -0.00138
F27 0.00060 -0.00063 0.00015
F28 -0.02373 0.00161 0.00107
F29 -0.00008 0.00000 0.00028
F30 0.00000 -0.00019 0.00021
F31 -0.00053 0.00026 -0.00061
F32 -0.00022 0.00007 0.00016
F33 0.00028 0.00047 -0.00026
F34 0.00026 0.00009 0.00031
F35 -0.00217 -0.00126 0.00045
F36 0.00006 -0.00056 0.00003
F37 0.01189 -0.00601 -0.00131
F38 0.00005 0.00019 -0.00017
F39 0.00011 0.00041 -0.00009
F40 -0.00032 -0.00017 -0.00030
F41 0.00000 0.00069 -0.00053
F42 -0.00242 0.00081 -0.00049
F43 -0.00001 -0.00041 0.00062
F44 -0.00039 0.00004 -0.00010
Ti1 -0.01349 0.00029 -0.00072
Ti2 -0.01443 0.00048 0.00203
Mn1 -0.00080 -0.00023 -0.00190
Mn2 0.00578 0.00083 0.00185
Mn3 0.00592 -0.00270 -0.00065
Fe1 -0.00120 -0.00025 -0.00016
Fe2 0.00113 0.00025 0.00037
Zr1 -0.00129 0.00059 0.00025
Zr2 0.00173 0.00017 -0.00004
Sn1 -0.00095 -0.00090 0.00211
Sn2 -0.00153 0.00106 0.00018
Sn3 0.00006 -0.00008 0.00019

F28 moved by -0.01500 0.00000 -0.00001; energy -87831.636026
F1 0.00016 -0.00033 -0.00070
F2 0.00118 0.00035 -0.00009
F3 -0.00107 -0.00024 0.00023
F4 -0.01118 0.00556 -0.00109
F5 -0.00010 -0.00005 -0.00010
F6 -0.00163 -0.00061 -0.00012
F7 0.00009 0.00017 0.00009
F8 0.00006 0.00029 0.00006
F9 -0.00086 0.00023 -0.00020
F10 0.00227 -0.00068 -0.00061
F11 0.00083 0.00003 -0.00004
F12 -0.00004 0.00021 0.00018
F13 -0.00075 -0.00005 -0.00021
F14 0.00009 -0.00026 0.00004
F15 -0.00957 -0.00630 -0.00200
F16 0.00012 -0.00021 -0.00006
F17 0.00005 -0.00023 -0.00008
F18 0.00020 0.00011 -0.00019
F19 0.00016 0.00045 -0.00022
F20 0.00001 0.00006 -0.00004
F21 -0.00030 -0.00013 0.00005
F22 -0.00053 0.00025 -0.00035
F23 -0.00031 0.00021 0.00275
F24 -0.00092 -0.00044 -0.00042
F25 -0.00029 0.00002 0.00002
F26 -0.00932 -0.00543 0.00104
F27 0.00041 -0.00061 0.00017
F28 0.02371 -0.00241 -0.00069
F29 -0.00008 -0.00012 -0.00087
F30 0.00004 -0.00070 0.00009
F31 0.00040 0.00002 0.00026
F32 0.00001 -0.00012 -0.00008
F33 0.00041 0.00053 -0.00035
F34 0.00021 0.00043 0.00030
F35 0.00194 0.00078 -0.00091
F36 -0.00019 -0.00022 -0.00025
F37 -0.01228 0.00632 0.00113
F38 0.00001 0.00019 0.00015
F39 -0.00023 0.00074 -0.00018
F40 -0.00018 -0.00031 -0.00029
F41 -0.00010 -0.00052 -0.00006
F42 0.00225 -0.00099 0.00027
F43 -0.00001 0.00072 -0.00075
F44 0.00107 0.00001 0.00012
Ti1 0.01402 -0.00009 0.00140
Ti2 0.01442 0.00061 0.00062
Mn1 -0.00065 0.00038 0.00125
Mn2 -0.00535 0.00115 -0.00059
Mn3 -0.00569 0.00150 0.00153
Fe1 0.00036 -0.00008 -0.00024
Fe2 -0.00085 -0.00058 0.00059
Zr1 0.00120 -0.00002 0.00070
Zr2 -0.00092 0.00043 -0.00025
Sn1 -0.00086 -0.00083 -0.00164
Sn2 -0.00126 -0.00010 0.00021
Sn3 -0.00018 0.00084 0.00030

F28 moved by 0.00645 0.01354 -0.00001; energy -87831.634759
F1 0.00034 -0.00124 0.00122
F2 -0.00180 0.00048 0.01324
F3 0.00001 -0.00082 0.00511
F4 -0.03226 0.00343 0.00165
F5 -0.00026 0.00008 -0.00066
F6 0.00092 -0.01339 -0.00048
F7 -0.00089 0.00010 0.00080
F8 -0.00048 -0.00071 0.00062
F9 0.00091 0.00013 -0.00557
F10 -0.00048 0.00824 0.01750
F11 0.00075 0.00055 0.00007
F12 0.00054 0.00210 0.00046
F13 0.00038 -0.00017 -0.00418
F14 0.00026 0.00342 -0.00052
F15 0.04491 0.00890 0.00192
F16 -0.00048 0.00022 -0.00036
F17 0.00010 0.00581 -0.00114
F18 0.00059 0.00069 -0.00163
F19 0.00009 -0.00012 -0.00033
F20 -0.00029 0.00289 0.00057
F21 0.00083 0.00013 -0.00126
F22 0.00032 -0.00017 -0.00026
F23 0.00043 -0.00247 -0.00095
F24 0.00050 -0.00077 0.00402
F25 -0.00008 -0.00195 -0.00007
F26 0.04078 0.00826 -0.00155
F27 0.00059 0.00011 0.00019
F28 -0.00839 -0.20900 -0.00042
F29 -0.00010 -0.00016 0.00118
F30 0.00065 -0.00160 0.00084
F31 -0.00028 -0.00431 -0.00030
F32 0.00114 -0.00027 0.00121
F33 0.00027 0.00211 -0.00205
F34 -0.00059 0.00264 0.00041
F35 -0.00168 0.00319 -0.01351
F36 -0.00060 0.00150 -0.00067
F37 -0.03321 0.00252 -0.00195
F38 0.00004 0.00011 0.00080
F39 -0.00001 0.00623 0.00120
F40 -0.00029 -0.00071 -0.00111
F41 -0.00002 0.00041 -0.00074
F42 -0.00062 0.01151 -0.01996
F43 -0.00107 -0.00060 -0.00098
F44 0.00035 -0.00052 0.00006
Ti1 -0.00534 0.00031 0.00309
Ti2 -0.00680 0.00033 0.00048
Mn1 -0.00108 0.00321 -0.00181
Mn2 0.00117 0.07936 -0.00342
Mn3 -0.00054 0.08302 0.00407
Fe1 -0.00090 -0.00076 -0.00405
Fe2 0.00198 0.00190 -0.01002
Zr1 -0.00017 -0.00243 0.00527
Zr2 0.00132 0.00063 0.01233
Sn1 -0.00057 0.00359 -0.00029
Sn2 0.00073 -0.00351 0.00076
Sn3 -0.00163 -0.00251 0.00105

F28 moved by -0.00645 -0.01354 0.00001; energy -87831.634766
F1 0.00003 0.00079 -0.00020
F2 0.00150 -0.00094 -0.01357
F3 -0.00020 0.00059 -0.00474
F4 0.03225 -0.00343 -0.00225
F5 0.00013 -0.00027 0.00048
F6 -0.00060 0.01277 0.00024
F7 0.00137 0.00006 -0.00091
F8 0.00063 0.00022 -0.00093
F9 -0.00061 0.00056 0.00492
F10 0.00070 -0.00822 -0.01854
F11 0.00089 -0.00051 -0.00014
F12 -0.00072 -0.00145 0.00006
F13 -0.00072 0.00004 0.00408
F14 -0.00001 -0.00382 0.00054
F15 -0.04333 -0.00860 -0.00262
F16 0.00062 -0.00094 0.00045
F17 0.00032 -0.00591 0.00089
F18 -0.00027 -0.00040 0.00118
F19 0.00025 0.00051 0.00001
F20 0.00034 -0.00307 -0.00054
F21 -0.00133 -0.00018 0.00116
F22 0.00048 0.00067 -0.00064
F23 0.00013 0.00286 0.00116
F24 -0.00095 -0.00021 -0.00482
F25 -0.00006 0.00213 0.00006
F26 -0.04194 -0.00850 0.00117
F27 0.00042 -0.00136 0.00013
F28 0.00837 0.20892 -0.00086
F29 -0.00005 0.00004 -0.00172
F30 -0.00061 0.00073 -0.00054
F31 0.00017 0.00459 0.00002
F32 -0.00135 0.00023 -0.00114
F33 0.00042 -0.00113 0.00148
F34 0.00106 -0.00213 0.00022
F35 0.00155 -0.00347 0.01388
F36 0.00047 -0.00229 0.00045
F37 0.03251 -0.00258 0.00161
F38 0.00001 0.00027 -0.00080
F39 -0.00015 -0.00556 -0.00141
F40 -0.00021 0.00022 0.00055
F41 -0.00009 -0.00020 0.00015
F42 0.00045 -0.01147 0.01916
F43 0.00106 0.00087 0.00089
F44 0.00030 0.00057 -0.00003
Ti1 0.00607 -0.00019 -0.00227
Ti2 0.00658 0.00084 0.00231
Mn1 -0.00039 -0.00304 0.00121
Mn2 -0.00006 -0.08780 0.00521
Mn3 -0.00009 -0.07449 -0.00237
Fe1 0.00007 0.00038 0.00361
Fe2 -0.00172 -0.00235 0.01095
Zr1 0.00005 0.00306 -0.00436
Zr2 -0.00048 0.00010 -0.01266
Sn1 -0.00121 -0.00530 0.00076
Sn2 -0.00354 0.00449 -0.00045
Sn3 0.00153 0.00328 -0.00064

F28 moved by 0.00222 0.00245 0.01463; energy -87831.635850
F1 0.00040 -0.00038 0.00256
F2 -0.00097 0.00895 0.00400
F3 0.00016 0.00001 -0.00019
F4 -0.00503 0.00059 -0.00175
F5 0.00001 0.00000 0.00109
F6 0.00043 -0.00344 -0.00075
F7 -0.00058 0.00026 0.00052
F8 -0.00010 0.00020 0.00051
F9 0.00034 0.00011 -0.00327
F10 -0.00002 0.01118 0.00550
F11 0.00096 0.00015 0.00039
F12 0.00005 0.00072 0.00069
F13 -0.00002 -0.00020 -0.00166
F14 0.00013 -0.00018 0.00026
F15 0.01546 0.00327 -0.00135
F16 0.00025 -0.00054 0.00051
F17 0.00025 0.00217 -0.00122
F18 0.00009 0.00009 0.00075
F19 0.00020 -0.00028 0.00009
F20 -0.00009 0.00092 0.00067
F21 -0.00059 -0.00014 -0.00006
F22 0.00020 0.00020 -0.00007
F23 -0.00091 -0.00035 0.00258
F24 -0.00009 -0.00042 0.00003
F25 -0.00003 -0.00028 0.00021
F26 0.00601 0.00155 -0.00201
F27 0.00040 -0.00047 0.00058
F28 -0.00226 -0.03855 -0.04150
F29 -0.00004 0.00019 0.00269
F30 0.00021 -0.00028 0.00063
F31 -0.00010 -0.00079 0.00204
F32 0.00068 0.00010 0.00080
F33 0.00025 0.00072 -0.00028
F34 0.00007 0.00078 0.00067
F35 -0.00021 -0.01197 -0.00030
F36 -0.00005 0.00007 -0.00046
F37 -0.00952 0.00014 -0.00263
F38 0.00002 0.00021 0.00160
F39 -0.00006 0.00010 -0.00053
F40 -0.00021 -0.00027 0.00113
F41 -0.00010 -0.00051 0.00016
F42 -0.00047 -0.00790 -0.00218
F43 0.00061 -0.00084 0.00061
F44 0.00029 -0.00013 0.00047
Ti1 -0.00108 0.00043 0.00419
Ti2 -0.00302 0.00059 0.00455
Mn1 -0.00114 0.00042 -0.00441
Mn2 0.00206 0.00645 0.02178
Mn3 -0.00108 0.02669 0.02138
Fe1 -0.00072 -0.00038 -0.00191
Fe2 0.00085 -0.00196 -0.00714
Zr1 -0.00102 0.00002 0.00082
Zr2 0.00060 0.00328 -0.00327
Sn1 -0.00019 0.00017 -0.00367
Sn2 -0.00087 -0.00036 -0.00172
Sn3 -0.00041 -0.00014 -0.00227

F28 moved by -0.00222 -0.00245 -0.01463; energy -87831.635847
F1 -0.00001 -0.00006 -0.00144
F2 0.00067 -0.00881 -0.00487
F3 -0.00036 -0.00027 0.00066
F4 0.00446 -0.00068 0.00131
F5 -0.00014 -0.00019 -0.00131
F6 -0.00011 0.00277 0.00052
F7 0.00107 -0.00011 -0.00064
F8 0.00025 -0.00067 -0.00083
F9 -0.00004 0.00060 0.00270
F10 0.00021 -0.01150 -0.00619
F11 0.00067 -0.00010 -0.00048
F12 -0.00022 -0.00005 -0.00020
F13 -0.00032 0.00007 0.00151
F14 0.00012 -0.00021 -0.00023
F15 -0.01484 -0.00311 0.00059
F16 -0.00012 -0.00016 -0.00045
F17 0.00013 -0.00277 0.00099
F18 0.00024 0.00020 -0.00123
F19 0.00014 0.00068 -0.00043
F20 0.00014 -0.00110 -0.00065
F21 0.00010 0.00010 -0.00005
F22 0.00058 0.00031 -0.00083
F23 0.00143 0.00074 -0.00227
F24 -0.00036 -0.00055 -0.00085
F25 -0.00012 0.00046 -0.00022
F26 -0.00611 -0.00161 0.00166
F27 0.00062 -0.00077 -0.00027
F28 0.00236 0.03725 0.04215
F29 -0.00012 -0.00031 -0.00329
F30 -0.00017 -0.00060 -0.00033
F31 -0.00001 0.00108 -0.00244
F32 -0.00090 -0.00015 -0.00073
F33 0.00044 0.00028 -0.00034
F34 0.00040 -0.00026 -0.00006
F35 -0.00001 0.01130 0.00000
F36 -0.00008 -0.00085 0.00026
F37 0.00923 -0.00008 0.00242
F38 0.00003 0.00017 -0.00163
F39 -0.00006 0.00104 0.00025
F40 -0.00029 -0.00020 -0.00173
F41 -0.00001 0.00069 -0.00075
F42 0.00035 0.00785 0.00183
F43 -0.00064 0.00115 -0.00074
F44 0.00039 0.00018 -0.00045
Ti1 0.00163 -0.00028 -0.00348
Ti2 0.00297 0.00057 -0.00189
Mn1 -0.00031 -0.00026 0.00378
Mn2 -0.00164 -0.00492 -0.02068
Mn3 0.00116 -0.02676 -0.02058
Fe1 -0.00012 0.00004 0.00147
Fe2 -0.00058 0.00166 0.00818
Zr1 0.00094 0.00056 0.00010
Zr2 0.00021 -0.00272 0.00302
Sn1 -0.00161 -0.00189 0.00415
Sn2 -0.00192 0.00131 0.00212
Sn3 0.00029 0.00089 0.00277

F29 moved by 0.01500 0.00000 0.00001; energy -87831.635825
F1 -0.00461 -0.00009 0.00070
F2 -0.00008 -0.00015 -0.00036
F3 0.00047 -0.00007 0.00030
F4 -0.00019 -0.00003 -0.00012
F5 0.00001 0.00003 0.00006
F6 0.00010 -0.00037 -0.00005
F7 0.00703 -0.00102 0.00897
F8 0.00077 -0.00052 -0.00019
F9 0.00016 0.00036 -0.00029
F10 -0.00007 0.00000 -0.00021
F11 0.00110 -0.00015 -0.00001
F12 -0.00016 0.00022 0.00018
F13 -0.00023 -0.00003 -0.00015
F14 0.00071 -0.00012 0.00004
F15 0.00018 0.00004 -0.00033
F16 0.00019 -0.00088 0.00030
F17 0.00016 -0.00015 -0.00013
F18 0.00011 0.00004 -0.00025
F19 -0.00208 -0.00133 -0.00168
F20 -0.00228 0.00368 -0.00261
F21 -0.00012 0.00019 0.00000
F22 0.00849 -0.00063 -0.01633
F23 0.00119 0.00009 0.00019
F24 -0.00030 -0.00038 -0.00087
F25 0.00069 0.00029 0.00017
F26 -0.00004 -0.00005 -0.00019
F27 0.00062 0.00053 -0.00053
F28 0.00000 -0.00036 0.00016
F29 -0.05050 -0.00249 -0.00365
F30 -0.00173 -0.00232 0.00367
F31 -0.00159 0.00112 0.00076
F32 0.00951 0.00002 -0.00814
F33 0.00010 0.00122 -0.00035
F34 0.00027 0.00026 0.00020
F35 -0.00009 -0.00023 -0.00007
F36 -0.00035 -0.00057 -0.00021
F37 -0.00010 0.00003 -0.00011
F38 0.00195 0.00011 -0.00025
F39 -0.00004 0.00052 -0.00011
F40 -0.00107 -0.00366 -0.00035
F41 0.00057 -0.00023 -0.00041
F42 -0.00011 -0.00002 0.00000
F43 -0.00012 -0.00014 -0.00001
F44 0.01190 0.00299 0.01168
Ti1 0.00016 -0.00001 0.00021
Ti2 0.00016 0.00063 0.00164
Mn1 0.02782 0.00217 0.01649
Mn2 0.00030 0.00032 0.00054
Mn3 0.00004 0.00005 0.00021
Fe1 -0.00894 -0.00081 -0.00076
Fe2 0.01012 0.00138 -0.01024
Zr1 0.00035 -0.00033 0.00029
Zr2 0.00069 0.00011 0.00028
Sn1 -0.01029 -0.00007 0.00121
Sn2 -0.00194 0.00021 0.00042
Sn3 0.00109 0.00055 0.00019

F29 moved by -0.01500 0.00000 -0.00001; energy -87831.635829
F1 0.00500 -0.00037 0.00033
F2 -0.00017 -0.00003 -0.00070
F3 -0.00067 -0.00018 0.00015
F4 -0.00017 -0.00010 -0.00034
F5 -0.00014 -0.00021 -0.00027
F6 0.00021 -0.00028 -0.00017
F7 -0.00647 0.00113 -0.00889
F8 -0.00062 0.00008 -0.00014
F9 0.00014 0.00036 -0.00030
F10 0.00027 0.00006 -0.00031
F11 0.00053 0.00019 -0.00007
F12 -0.00002 0.00043 0.00031
F13 -0.00011 -0.00010 0.00003
F14 -0.00046 -0.00030 -0.00001
F15 0.00046 0.00011 -0.00040
F16 -0.00006 0.00017 -0.00023
F17 0.00021 -0.00036 -0.00010
F18 0.00022 0.00025 -0.00022
F19 0.00240 0.00181 0.00140
F20 0.00237 -0.00378 0.00259
F21 -0.00038 -0.00022 -0.00011
F22 -0.00752 0.00113 0.01498
F23 -0.00064 0.00031 0.00007
F24 -0.00016 -0.00059 0.00004
F25 -0.00083 -0.00010 -0.00018
F26 -0.00027 -0.00005 -0.00017
F27 0.00039 -0.00176 0.00083
F28 0.00001 -0.00031 0.00006
F29 0.04988 0.00217 0.00312
F30 0.00181 0.00142 -0.00334
F31 0.00146 -0.00086 -0.00112
F32 -0.00990 -0.00006 0.00846
F33 0.00060 -0.00022 -0.00026
F34 0.00020 0.00026 0.00041
F35 -0.00012 -0.00029 -0.00033
F36 0.00022 -0.00020 0.00000
F37 -0.00029 0.00007 -0.00010
F38 -0.00187 0.00026 0.00022
F39 -0.00008 0.00057 -0.00015
F40 0.00059 0.00317 -0.00024
F41 -0.00068 0.00039 -0.00018
F42 -0.00004 -0.00011 -0.00029
F43 0.00010 0.00045 -0.00010
F44 -0.01162 -0.00308 -0.01209
Ti1 0.00039 0.00017 0.00046
Ti2 -0.00017 0.00050 0.00102
Mn1 -0.02890 -0.00181 -0.01597
Mn2 0.00014 0.00050 0.00085
Mn3 0.00012 -0.00015 0.00082
Fe1 0.00811 0.00047 0.00030
Fe2 -0.00958 -0.00162 0.01052
Zr1 -0.00043 0.00088 0.00064
Zr2 0.00013 0.00051 -0.00056
Sn1 0.00850 -0.00165 -0.00070
Sn2 -0.00087 0.00071 -0.00002
Sn3 -0.00120 0.00023 0.00030

F29 moved by 0.00645 0.01354 -0.00001; energy -87831.635741
F1 -0.00180 -0.00457 0.00149
F2 -0.00012 -0.00021 -0.00039
F3 0.00007 -0.00014 0.00082
F4 -0.00015 -0.00004 -0.00004
F5 0.00003 0.00066 -0.00001
F6 0.00004 -0.00038 0.00007
F7 0.00243 -0.00210 0.00273
F8 0.00046 -0.00067 -0.00037
F9 0.00023 0.00049 -0.00030
F10 -0.00007 -0.00023 0.00083
F11 -0.00058 0.00055 -0.00049
F12 -0.00012 0.00052 -0.00007
F13 -0.00034 0.00002 0.00044
F14 0.00044 0.00025 0.00011
F15 0.00032 -0.00003 -0.00025
F16 -0.00132 0.00032 0.00014
F17 0.00019 -0.00017 -0.00011
F18 0.00087 0.00137 -0.00031
F19 -0.00107 0.00953 0.00985
F20 0.00102 0.01252 -0.01192
F21 0.00121 0.00083 0.00015
F22 0.00373 -0.00253 -0.00775
F23 0.00080 0.00009 0.00021
F24 -0.00025 -0.00053 -0.00066
F25 0.00044 0.00067 0.00026
F26 -0.00019 -0.00004 -0.00008
F27 0.00190 0.00110 -0.00117
F28 0.00006 -0.00047 0.00038
F29 -0.02385 -0.05704 -0.01130
F30 -0.00295 -0.00007 -0.00976
F31 -0.00071 0.00431 0.00535
F32 0.00260 -0.00172 -0.00280
F33 0.00124 0.00170 -0.00047
F34 0.00033 0.00067 0.00036
F35 0.00004 -0.00011 0.00024
F36 -0.00072 -0.00025 -0.00046
F37 -0.00026 0.00006 -0.00006
F38 0.00090 -0.00013 -0.00067
F39 -0.00008 0.00072 -0.00003
F40 -0.00309 0.01026 -0.00037
F41 0.00012 0.00036 -0.00046
F42 -0.00015 0.00015 0.00096
F43 -0.00124 0.00056 0.00017
F44 0.00871 0.00011 0.00729
Ti1 0.00051 -0.00020 -0.00083
Ti2 0.00017 0.00075 0.00129
Mn1 0.01332 0.03040 0.03059
Mn2 0.00007 0.00043 -0.00037
Mn3 0.00005 0.00006 -0.00037
Fe1 -0.00363 0.00007 -0.00069
Fe2 0.00633 0.00964 -0.01569
Zr1 0.00161 -0.00479 0.00136
Zr2 0.00100 -0.00504 -0.00293
Sn1 -0.00578 0.00052 0.00127
Sn2 -0.00300 -0.00437 0.00054
Sn3 0.00022 -0.00389 0.00422

F29 moved by -0.00645 -0.01354 0.00001; energy -87831.635746
F1 0.00218 0.00415 -0.00050
F2 -0.00013 0.00003 -0.00066
F3 -0.00026 -0.00011 -0.00039
F4 -0.00020 -0.00010 -0.00042
F5 -0.00016 -0.00085 -0.00019
F6 0.00027 -0.00027 -0.00028
F7 -0.00200 0.00222 -0.00288
F8 -0.00031 0.00019 0.00004
F9 0.00007 0.00022 -0.00028
F10 0.00027 0.00030 -0.00137
F11 0.00221 -0.00051 0.00040
F12 -0.00006 0.00014 0.00055
F13 0.00000 -0.00016 -0.00057
F14 -0.00018 -0.00063 -0.00007
F15 0.00033 0.00017 -0.00048
F16 0.00145 -0.00102 -0.00007
F17 0.00018 -0.00034 -0.00012
F18 -0.00054 -0.00107 -0.00016
F19 0.00151 -0.00943 -0.01050
F20 -0.00101 -0.01299 0.01233
F21 -0.00171 -0.00087 -0.00026
F22 -0.00298 0.00297 0.00686
F23 -0.00025 0.00030 0.00006
F24 -0.00020 -0.00044 -0.00016
F25 -0.00058 -0.00051 -0.00026
F26 -0.00012 -0.00006 -0.00028
F27 -0.00086 -0.00231 0.00145
F28 -0.00005 -0.00020 -0.00015
F29 0.02354 0.05628 0.01090
F30 0.00290 -0.00079 0.00994
F31 0.00057 -0.00400 -0.00559
F32 -0.00276 0.00170 0.00287
F33 -0.00055 -0.00069 -0.00014
F34 0.00015 -0.00015 0.00024
F35 -0.00025 -0.00041 -0.00064
F36 0.00059 -0.00053 0.00025
F37 -0.00013 0.00004 -0.00015
F38 -0.00084 0.00051 0.00066
F39 -0.00004 0.00037 -0.00023
F40 0.00245 -0.01042 -0.00019
F41 -0.00023 -0.00017 -0.00013
F42 -0.00001 -0.00027 -0.00123
F43 0.00122 -0.00026 -0.00028
F44 -0.00821 -0.00002 -0.00743
Ti1 0.00004 0.00035 0.00154
Ti2 -0.00019 0.00039 0.00137
Mn1 -0.01450 -0.02976 -0.03055
Mn2 0.00037 0.00039 0.00178
Mn3 0.00011 -0.00016 0.00140
Fe1 0.00278 -0.00041 0.00025
Fe2 -0.00585 -0.00964 0.01607
Zr1 -0.00171 0.00538 -0.00045
Zr2 -0.00018 0.00561 0.00261
Sn1 0.00399 -0.00224 -0.00079
Sn2 0.00019 0.00535 -0.00014
Sn3 -0.00032 0.00463 -0.00369

F29 moved by 0.00222 0.00245 0.01463; energy -87831.634165
F1 -0.00108 0.00049 0.01070
F2 0.00046 -0.00109 0.00326
F3 -0.00026 -0.00042 0.00914
F4 0.00055 0.00042 0.00238
F5 -0.00062 -0.00017 -0.00842
F6 -0.00070 0.00004 0.00230
F7 0.02466 -0.00273 0.01197
F8 0.00033 -0.00198 -0.00141
F9 -0.00037 0.00005 0.00626
F10 -0.00136 -0.00138 0.02313
F11 -0.00017 0.00048 -0.00164
F12 -0.00036 -0.00120 0.00065
F13 -0.00143 0.00101 0.00601
F14 0.00040 -0.00297 0.00004
F15 -0.00003 -0.00061 0.00150
F16 0.00018 -0.00086 -0.00196
F17 0.00019 -0.00202 0.00175
F18 0.00086 0.00065 -0.00569
F19 -0.00009 0.01676 0.00396
F20 -0.00236 -0.02582 0.00572
F21 -0.00044 -0.00002 -0.00019
F22 -0.01724 0.00063 0.00784
F23 0.00028 0.00027 0.00168
F24 -0.00058 -0.00149 0.00468
F25 0.00015 0.00311 -0.00068
F26 -0.00103 0.00006 0.00190
F27 -0.00007 -0.00123 -0.00205
F28 0.00056 0.00094 0.00284
F29 -0.00995 -0.01940 -0.27233
F30 0.00212 -0.01370 0.00732
F31 0.00033 0.02303 0.00963
F32 -0.02127 -0.00013 0.00487
F33 0.00189 0.00189 -0.00112
F34 0.00030 0.00099 0.00114
F35 0.00224 0.00204 0.00672
F36 0.00063 -0.00177 0.00185
F37 -0.00089 -0.00011 0.00146
F38 0.00054 -0.00035 -0.01140
F39 -0.00008 0.00069 0.00141
F40 -0.00089 0.00282 -0.00925
F41 -0.00042 0.00192 -0.00188
F42 -0.00031 0.00036 0.00669
F43 -0.00024 0.00138 0.00028
F44 0.01757 0.00212 0.00486
Ti1 0.00251 -0.00204 -0.01618
Ti2 0.00203 0.00360 -0.01242
Mn1 0.01291 0.01954 0.13756
Mn2 -0.00207 -0.00148 -0.02016
Mn3 -0.00060 0.00085 -0.01023
Fe1 -0.00308 -0.00029 0.00158
Fe2 -0.00073 -0.00028 0.05029
Zr1 -0.00214 0.00905 -0.00043
Zr2 0.00283 -0.00997 0.00504
Sn1 -0.00144 -0.00092 0.00862
Sn2 -0.00330 -0.00745 0.00642
Sn3 0.00108 0.00665 0.01395

F29 moved by -0.00222 -0.00245 -0.01463; energy -87831.634127
F1 0.00131 -0.00125 -0.01134
F2 -0.00073 0.00093 -0.00435
F3 0.00008 0.00017 -0.00880
F4 -0.00091 -0.00057 -0.00286
F5 0.00048 -0.00002 0.00828
F6 0.00104 -0.00069 -0.00255
F7 -0.02376 0.00277 -0.01190
F8 -0.00018 0.00154 0.00112
F9 0.00068 0.00068 -0.00694
F10 0.00154 0.00143 -0.02361
F11 0.00183 -0.00045 0.00159
F12 0.00019 0.00190 -0.00015
F13 0.00111 -0.00117 -0.00619
F14 -0.00014 0.00257 -0.00002
F15 0.00070 0.00077 -0.00225
F16 -0.00005 0.00016 0.00200
F17 0.00019 0.00150 -0.00199
F18 -0.00055 -0.00038 0.00525
F19 0.00047 -0.01678 -0.00416
F20 0.00236 0.02563 -0.00592
F21 -0.00005 0.00000 0.00006
F22 0.01856 -0.00009 -0.00870
F23 0.00028 0.00013 -0.00140
F24 0.00014 0.00054 -0.00553
F25 -0.00030 -0.00293 0.00065
F26 0.00074 -0.00017 -0.00227
F27 0.00106 -0.00006 0.00244
F28 -0.00057 -0.00159 -0.00264
F29 0.01199 0.02286 0.28015
F30 -0.00214 0.01338 -0.00706
F31 -0.00041 -0.02239 -0.00976
F32 0.02097 0.00008 -0.00493
F33 -0.00122 -0.00091 0.00054
F34 0.00017 -0.00048 -0.00052
F35 -0.00244 -0.00257 -0.00707
F36 -0.00077 0.00099 -0.00210
F37 0.00050 0.00021 -0.00168
F38 -0.00052 0.00073 0.01147
F39 -0.00004 0.00039 -0.00168
F40 0.00041 -0.00355 0.00869
F41 0.00031 -0.00176 0.00133
F42 0.00016 -0.00047 -0.00708
F43 0.00021 -0.00107 -0.00042
F44 -0.01741 -0.00212 -0.00477
Ti1 -0.00203 0.00225 0.01704
Ti2 -0.00211 -0.00252 0.01523
Mn1 -0.01574 -0.02191 -0.15432
Mn2 0.00253 0.00233 0.02156
Mn3 0.00079 -0.00099 0.01138
Fe1 0.00219 -0.00008 -0.00187
Fe2 0.00001 -0.00087 -0.04008
Zr1 0.00205 -0.00859 0.00150
Zr2 -0.00197 0.01059 -0.00510
Sn1 -0.00032 -0.00081 -0.00836
Sn2 0.00059 0.00854 -0.00614
Sn3 -0.00126 -0.00591 -0.01377

F30 moved by 0.01500 0.00000 0.00001; energy -87831.635679
F1 -0.00304 -0.00175 0.00072
F2 0.00206 -0.00038 0.00499
F3 -0.00007 -0.00017 0.00021
F4 -0.00022 -0.00008 -0.00025
F5 0.00099 0.00000 0.00116
F6 0.00020 -0.00066 -0.00023
F7 0.00036 0.00007 0.00003
F8 0.00294 -0.00131 -0.00031
F9 0.00014 0.00031 -0.00055
F10 0.00006 0.00007 -0.00012
F11 0.00583 -0.00514 -0.00069
F12 -0.00275 0.00181 -0.00058
F13 -0.00011 -0.00016 -0.00028
F14 0.00013 -0.00042 0.00008
F15 -0.00071 0.00011 -0.00044
F16 0.00037 -0.00047 0.00002
F17 0.00015 0.00001 -0.00020
F18 -0.00031 0.00005 0.00016
F19 -0.00382 -0.00375 -0.00041
F20 -0.00003 -0.00018 0.00020
F21 -0.00055 0.00000 0.00004
F22 0.01016 -0.00996 0.00083
F23 0.00100 0.00031 0.00008
F24 0.00086 -0.00035 -0.00317
F25 0.00005 -0.00004 0.00006
F26 -0.00006 -0.00006 -0.00018
F27 0.01972 0.01159 0.00500
F28 -0.00002 0.00037 0.00019
F29 -0.00187 -0.00243 0.00257
F30 -0.06991 0.02758 -0.01652
F31 -0.00019 0.00052 -0.00021
F32 -0.00020 0.00007 -0.00011
F33 -0.00070 0.00203 -0.00074
F34 0.00081 0.00014 0.00003
F35 -0.00023 -0.00027 -0.00031
F36 0.00006 -0.00035 -0.00006
F37 0.00070 0.00004 -0.00020
F38 0.00068 0.00021 0.00015
F39 -0.00003 -0.00010 -0.00012
F40 -0.00375 -0.00230 -0.00410
F41 0.00029 -0.00041 -0.00030
F42 -0.00022 -0.00011 0.00089
F43 0.00023 0.00011 -0.00008
F44 0.00597 0.01679 -0.00350
Ti1 0.00010 0.00082 0.00066
Ti2 0.00013 0.00049 0.00376
Mn1 0.03976 -0.04422 0.00649
Mn2 0.00030 -0.00003 0.00077
Mn3 0.00069 -0.00016 -0.00160
Fe1 -0.00088 -0.00003 -0.00022
Fe2 0.00065 -0.00056 -0.00022
Zr1 -0.00058 0.00038 -0.00012
Zr2 0.00085 0.00077 0.00003
Sn1 -0.00954 -0.00216 0.00014
Sn2 -0.00790 0.00123 0.00197
Sn3 0.01144 0.01209 0.00447

F30 moved by -0.01500 0.00000 -0.00001; energy -87831.635675
F1 0.00338 0.00144 0.00037
F2 -0.00236 0.00022 -0.00617
F3 -0.00013 -0.00008 0.00021
F4 -0.00013 -0.00005 -0.00022
F5 -0.00111 -0.00018 -0.00135
F6 0.00011 0.00001 0.00000
F7 0.00011 0.00008 -0.00015
F8 -0.00287 0.00086 -0.00001
F9 0.00016 0.00041 -0.00005
F10 0.00013 -0.00001 -0.00042
F11 -0.00428 0.00531 0.00062
F12 0.00258 -0.00123 0.00112
F13 -0.00023 0.00002 0.00015
F14 0.00012 0.00001 -0.00005
F15 0.00136 0.00004 -0.00030
F16 -0.00023 -0.00024 0.00005
F17 0.00023 -0.00052 -0.00003
F18 0.00063 0.00023 -0.00063
F19 0.00417 0.00409 0.00010
F20 0.00008 0.00001 -0.00017
F21 0.00005 -0.00004 -0.00015
F22 -0.00889 0.01009 -0.00170
F23 -0.00045 0.00009 0.00020
F24 -0.00127 -0.00062 0.00231
F25 -0.00019 0.00022 -0.00007
F26 -0.00025 -0.00004 -0.00018
F27 -0.01808 -0.01243 -0.00444
F28 0.00002 -0.00105 0.00003
F29 0.00167 0.00236 -0.00316
F30 0.07050 -0.02867 0.01683
F31 0.00007 -0.00024 -0.00015
F32 0.00000 -0.00011 0.00019
F33 0.00139 -0.00102 0.00013
F34 -0.00033 0.00038 0.00058
F35 0.00002 -0.00026 -0.00010
F36 -0.00019 -0.00042 -0.00016
F37 -0.00109 0.00006 -0.00001
F38 -0.00062 0.00017 -0.00015
F39 -0.00010 0.00119 -0.00014
F40 0.00329 0.00171 0.00334
F41 -0.00039 0.00056 -0.00029
F42 0.00007 -0.00001 -0.00121
F43 -0.00024 0.00020 -0.00004
F44 -0.00544 -0.01714 0.00363
Ti1 0.00044 -0.00065 0.00004
Ti2 -0.00015 0.00064 -0.00109
Mn1 -0.04221 0.04486 -0.00721
Mn2 0.00015 0.00086 0.00064
Mn3 -0.00054 0.00005 0.00265
Fe1 0.00004 -0.00031 -0.00021
Fe2 -0.00038 0.00022 0.00121
Zr1 0.00049 0.00019 0.00105
Zr2 -0.00002 -0.00014 -0.00025
Sn1 0.00772 0.00047 0.00033
Sn2 0.00508 -0.00034 -0.00159
Sn3 -0.01188 -0.01128 -0.00405

F30 moved by 0.00645 0.01354 -0.00001; energy -87831.634505
F1 -0.00493 0.01442 0.00802
F2 0.00014 -0.00159 0.00042
F3 -0.00020 -0.00007 0.00028
F4 -0.00044 0.00024 -0.00003
F5 0.00106 0.00246 0.00099
F6 -0.00012 -0.00115 0.00026
F7 -0.00084 -0.00002 -0.00075
F8 0.00184 -0.00566 -0.00071
F9 0.00019 0.00017 -0.00024
F10 0.00019 0.00007 -0.00095
F11 -0.01497 0.00822 0.00065
F12 0.00261 0.02367 -0.01933
F13 -0.00113 0.00089 0.00124
F14 0.00011 0.00206 0.00018
F15 0.00000 -0.00063 -0.00048
F16 -0.00169 0.00103 0.00042
F17 0.00046 0.00031 -0.00047
F18 0.00083 0.00282 0.00173
F19 -0.00219 0.02834 -0.00260
F20 -0.00002 0.00203 -0.00102
F21 0.00112 0.00019 0.00045
F22 -0.00737 -0.00343 -0.00050
F23 0.00060 0.00018 0.00081
F24 0.00075 -0.00152 -0.00251
F25 -0.00008 -0.00080 0.00000
F26 -0.00045 0.00042 -0.00033
F27 0.03116 0.01134 0.00544
F28 0.00022 -0.00128 0.00048
F29 -0.00252 0.00018 -0.01144
F30 -0.00709 -0.24584 0.00222
F31 0.00036 -0.00335 0.00071
F32 0.00088 -0.00035 -0.00053
F33 0.00555 0.00581 -0.00063
F34 0.00055 0.00154 -0.00032
F35 0.00098 0.00107 0.00084
F36 -0.00024 0.00009 0.00001
F37 0.00031 -0.00015 -0.00013
F38 0.00044 0.00006 -0.00166
F39 -0.00034 0.00167 -0.00022
F40 -0.00343 0.00818 0.02702
F41 -0.00076 0.00701 -0.00050
F42 -0.00007 -0.00024 0.00164
F43 -0.00130 0.00013 0.00077
F44 0.01815 0.01892 -0.00464
Ti1 0.00223 -0.00222 -0.00121
Ti2 -0.00062 0.00306 0.00332
Mn1 -0.00832 0.15316 -0.00459
Mn2 -0.00072 -0.00093 -0.00032
Mn3 0.00047 0.00135 0.00015
Fe1 -0.00018 -0.00027 0.00122
Fe2 -0.00025 0.00199 0.00626
Zr1 0.00110 -0.00179 0.00021
Zr2 -0.00071 -0.00412 -0.01041
Sn1 -0.00578 -0.00012 -0.00006
Sn2 -0.00984 -0.01992 0.00074
Sn3 0.00428 -0.00766 0.00002

F30 moved by -0.00645 -0.01354 0.00001; energy -87831.634478
F1 0.00549 -0.01516 -0.00760
F2 -0.00034 0.00143 -0.00134
F3 0.00001 -0.00018 0.00016
F4 0.00009 -0.00038 -0.00043
F5 -0.00117 -0.00267 -0.00113
F6 0.00044 0.00053 -0.00048
F7 0.00133 0.00016 0.00064
F8 -0.00162 0.00520 0.00037
F9 0.00010 0.00055 -0.00031
F10 0.00000 -0.00001 0.00045
F11 0.01649 -0.00815 -0.00075
F12 -0.00278 -0.02250 0.01881
F13 0.00082 -0.00104 -0.00140
F14 0.00014 -0.00246 -0.00014
F15 0.00063 0.00079 -0.00024
F16 0.00183 -0.00174 -0.00034
F17 -0.00009 -0.00084 0.00024
F18 -0.00052 -0.00254 -0.00219
F19 0.00280 -0.02900 0.00241
F20 0.00007 -0.00221 0.00107
F21 -0.00162 -0.00023 -0.00055
F22 0.00840 0.00423 -0.00045
F23 -0.00005 0.00022 -0.00057
F24 -0.00122 0.00056 0.00173
F25 -0.00006 0.00098 0.00000
F26 0.00016 -0.00053 -0.00003
F27 -0.02935 -0.01244 -0.00490
F28 -0.00022 0.00065 -0.00025
F29 0.00237 -0.00009 0.01107
F30 0.00246 0.25552 -0.00506
F31 -0.00048 0.00364 -0.00105
F32 -0.00109 0.00031 0.00061
F33 -0.00496 -0.00485 0.00000
F34 -0.00007 -0.00105 0.00089
F35 -0.00124 -0.00163 -0.00124
F36 0.00011 -0.00086 -0.00021
F37 -0.00069 0.00024 -0.00007
F38 -0.00040 0.00033 0.00166
F39 0.00023 -0.00063 -0.00004
F40 0.00278 -0.00883 -0.02731
F41 0.00065 -0.00690 -0.00011
F42 -0.00009 0.00011 -0.00186
F43 0.00128 0.00017 -0.00088
F44 -0.01845 -0.01974 0.00495
Ti1 -0.00174 0.00243 0.00194
Ti2 0.00064 -0.00197 -0.00075
Mn1 0.01046 -0.16643 0.00620
Mn2 0.00119 0.00177 0.00170
Mn3 -0.00029 -0.00147 0.00075
Fe1 -0.00066 -0.00009 -0.00168
Fe2 0.00054 -0.00233 -0.00537
Zr1 -0.00120 0.00239 0.00065
Zr2 0.00153 0.00472 0.01008
Sn1 0.00401 -0.00171 0.00062
Sn2 0.00701 0.02112 -0.00026
Sn3 -0.00363 0.01255 0.00188

F30 moved by 0.00222 0.00245 0.01463; energy -87831.635570
F1 -0.00351 0.02205 0.00771
F2 0.00355 -0.00087 0.00570
F3 -0.00017 -0.00014 0.00139
F4 -0.00024 0.00004 0.00005
F5 0.00037 0.00067 0.00001
F6 0.00001 -0.00012 0.00026
F7 0.00043 0.00004 0.00010
F8 0.00070 -0.00199 -0.00081
F9 0.00001 0.00026 0.00129
F10 0.00007 -0.00005 0.00092
F11 -0.00228 0.00153 -0.00095
F12 -0.00099 -0.00570 0.00103
F13 -0.00053 0.00029 0.00057
F14 0.00015 0.00091 0.00026
F15 -0.00005 -0.00013 -0.00006
F16 -0.00101 0.00039 0.00041
F17 0.00020 -0.00071 0.00008
F18 0.00079 0.00168 -0.00019
F19 -0.00149 0.00838 -0.00538
F20 -0.00004 -0.00020 0.00021
F21 0.00061 0.00008 0.00038
F22 -0.00264 -0.00132 -0.00166
F23 0.00036 0.00033 -0.00011
F24 -0.00128 -0.00094 0.00129
F25 -0.00010 -0.00011 0.00017
F26 -0.00020 0.00003 -0.00003
F27 0.01442 0.00619 -0.00010
F28 0.00010 0.00026 0.00054
F29 0.00282 -0.01265 0.00684
F30 -0.02186 -0.03322 -0.07781
F31 0.00019 -0.00105 0.00072
F32 -0.00031 -0.00021 0.00022
F33 0.00140 0.00209 -0.00091
F34 0.00042 0.00045 -0.00047
F35 0.00026 0.00014 0.00027
F36 -0.00004 -0.00014 0.00047
F37 -0.00022 0.00001 0.00027
F38 0.00008 0.00013 -0.00101
F39 -0.00008 0.00028 0.00007
F40 -0.00210 0.01697 0.02848
F41 -0.00038 0.00196 -0.00079
F42 -0.00018 -0.00029 0.00327
F43 -0.00085 0.00020 0.00072
F44 0.00332 0.00073 -0.00317
Ti1 0.00084 -0.00048 -0.00153
Ti2 0.00074 0.00138 -0.00180
Mn1 0.01004 -0.00725 0.03351
Mn2 -0.00005 -0.00008 -0.00078
Mn3 0.00049 0.00027 -0.00324
Fe1 -0.00025 -0.00030 -0.00067
Fe2 0.00031 0.00098 -0.00169
Zr1 0.00068 -0.00001 -0.00140
Zr2 -0.00082 -0.00325 -0.00791
Sn1 -0.00159 -0.00105 0.00246
Sn2 -0.00465 -0.00478 0.00239
Sn3 0.00457 0.00827 0.01027

F30 moved by -0.00222 -0.00245 -0.01463; energy -87831.635569
F1 0.00402 -0.02325 -0.00699
F2 -0.00399 0.00072 -0.00695
F3 -0.00002 -0.00011 -0.00096
F4 -0.00011 -0.00018 -0.00051
F5 -0.00050 -0.00086 -0.00023
F6 0.00030 -0.00053 -0.00048
F7 0.00005 0.00011 -0.00022
F8 -0.00054 0.00152 0.00048
F9 0.00029 0.00045 -0.00188
F10 0.00013 0.00010 -0.00143
F11 0.00388 -0.00148 0.00086
F12 0.00082 0.00638 -0.00057
F13 0.00020 -0.00043 -0.00069
F14 0.00010 -0.00130 -0.00023
F15 0.00070 0.00028 -0.00067
F16 0.00114 -0.00109 -0.00034
F17 0.00018 0.00019 -0.00031
F18 -0.00045 -0.00138 -0.00030
F19 0.00187 -0.00805 0.00510
F20 0.00009 0.00002 -0.00018
F21 -0.00110 -0.00012 -0.00049
F22 0.00342 0.00187 0.00073
F23 0.00020 0.00007 0.00039
F24 0.00085 -0.00003 -0.00211
F25 -0.00004 0.00029 -0.00018
F26 -0.00011 -0.00014 -0.00034
F27 -0.01320 -0.00736 0.00037
F28 -0.00009 -0.00093 -0.00031
F29 -0.00287 0.01217 -0.00694
F30 0.02219 0.03042 0.07818
F31 -0.00030 0.00132 -0.00106
F32 0.00009 0.00017 -0.00015
F33 -0.00071 -0.00109 0.00031
F34 0.00005 0.00007 0.00109
F35 -0.00048 -0.00067 -0.00067
F36 -0.00009 -0.00063 -0.00068
F37 -0.00017 0.00009 -0.00048
F38 -0.00002 0.00025 0.00098
F39 -0.00005 0.00081 -0.00033
F40 0.00144 -0.01679 -0.02797
F41 0.00027 -0.00178 0.00020
F42 0.00003 0.00017 -0.00355
F43 0.00082 0.00010 -0.00084
F44 -0.00262 -0.00056 0.00318
Ti1 -0.00030 0.00064 0.00222
Ti2 -0.00076 -0.00025 0.00445
Mn1 -0.01196 0.00910 -0.03485
Mn2 0.00050 0.00090 0.00217
Mn3 -0.00034 -0.00037 0.00425
Fe1 -0.00058 -0.00005 0.00026
Fe2 -0.00002 -0.00131 0.00262
Zr1 -0.00076 0.00060 0.00234
Zr2 0.00163 0.00383 0.00760
Sn1 -0.00023 -0.00067 -0.00199
Sn2 0.00183 0.00571 -0.00201
Sn3 -0.00466 -0.00702 -0.00997

F31 moved by 0.01500 0.00000 0.00001; energy -87831.635648
F1 0.00018 -0.00020 0.00058
F2 -0.00013 -0.00008 -0.00053
F3 0.00069 -0.00043 0.00030
F4 -0.00005 -0.00025 0.00005
F5 0.00034 0.00010 -0.00034
F6 0.00031 -0.00033 -0.00001
F7 0.00873 -0.01341 -0.00131
F8 0.00019 -0.00017 -0.00020
F9 0.00120 0.00066 -0.00025
F10 -0.00130 0.00252 -0.00350
F11 0.00169 -0.00012 0.00025
F12 -0.00017 0.00032 0.00035
F13 -0.00014 -0.00010 0.00009
F14 0.00041 -0.00510 -0.00104
F15 0.00038 0.00018 -0.00025
F16 -0.00002 -0.00132 0.00002
F17 0.00021 -0.00001 -0.00018
F18 -0.00082 -0.00017 0.00018
F19 0.00016 0.00023 -0.00018
F20 0.00054 0.00119 0.00003
F21 0.00777 0.01437 -0.00030
F22 0.00029 0.00019 -0.00050
F23 0.00031 0.00018 0.00017
F24 -0.00018 -0.00047 -0.00029
F25 0.00366 0.00035 -0.00002
F26 0.00017 -0.00006 -0.00023
F27 0.00005 -0.00025 -0.00019
F28 -0.00046 -0.00036 0.00014
F29 -0.00160 -0.00002 0.00035
F30 -0.00011 0.00008 0.00034
F31 -0.07400 0.00738 -0.01455
F32 0.00938 0.00513 0.00101
F33 0.00018 0.00064 -0.00028
F34 0.00029 0.00028 0.00037
F35 -0.00014 -0.00030 -0.00034
F36 0.00025 -0.00119 -0.00032
F37 0.00012 0.00002 -0.00024
F38 0.00068 0.00000 -0.00029
F39 -0.00002 0.00036 -0.00015
F40 -0.00142 -0.00543 0.01111
F41 -0.00005 -0.00022 -0.00025
F42 -0.00200 -0.00075 -0.00204
F43 0.02572 -0.01531 -0.00201
F44 0.00034 0.00003 0.00004
Ti1 -0.00065 0.00051 -0.00022
Ti2 -0.00089 0.00011 0.00075
Mn1 -0.00035 -0.00014 -0.00016
Mn2 0.00097 0.00083 0.00144
Mn3 0.00061 -0.00020 0.00080
Fe1 -0.01119 0.00257 0.00018
Fe2 0.01760 0.02941 0.00504
Zr1 -0.01149 0.00073 -0.00065
Zr2 0.02562 -0.02240 0.00723
Sn1 -0.00132 -0.00058 0.00050
Sn2 -0.00206 0.00017 0.00060
Sn3 0.00153 0.00078 -0.00120

F31 moved by -0.01500 0.00000 -0.00001; energy -87831.635652
F1 0.00020 -0.00024 0.00055
F2 -0.00012 -0.00010 -0.00053
F3 -0.00088 0.00017 0.00014
F4 -0.00030 0.00011 -0.00051
F5 -0.00047 -0.00028 0.00011
F6 0.00001 -0.00032 -0.00020
F7 -0.00819 0.01324 0.00116
F8 -0.00004 -0.00030 -0.00012
F9 -0.00090 0.00006 -0.00033
F10 0.00153 -0.00244 0.00293
F11 -0.00005 0.00016 -0.00033
F12 -0.00001 0.00034 0.00015
F13 -0.00020 -0.00004 -0.00021
F14 -0.00018 0.00463 0.00107
F15 0.00026 -0.00003 -0.00049
F16 0.00022 0.00061 0.00006
F17 0.00016 -0.00050 -0.00006
F18 0.00113 0.00046 -0.00063
F19 0.00017 0.00019 -0.00015
F20 -0.00049 -0.00128 -0.00001
F21 -0.00821 -0.01410 0.00018
F22 0.00047 0.00031 -0.00040
F23 0.00025 0.00022 0.00012
F24 -0.00027 -0.00050 -0.00052
F25 -0.00372 -0.00018 0.00000
F26 -0.00047 -0.00005 -0.00014
F27 0.00095 -0.00099 0.00050
F28 0.00047 -0.00030 0.00008
F29 0.00145 -0.00006 -0.00086
F30 0.00015 -0.00097 -0.00003
F31 0.07351 -0.00804 0.01411
F32 -0.00974 -0.00534 -0.00098
F33 0.00051 0.00036 -0.00032
F34 0.00019 0.00023 0.00025
F35 -0.00007 -0.00023 -0.00007
F36 -0.00038 0.00043 0.00012
F37 -0.00051 0.00008 0.00003
F38 -0.00062 0.00037 0.00025
F39 -0.00010 0.00071 -0.00011
F40 0.00102 0.00497 -0.01172
F41 -0.00006 0.00040 -0.00034
F42 0.00186 0.00057 0.00167
F43 -0.02668 0.01622 0.00204
F44 0.00035 0.00001 -0.00003
Ti1 0.00118 -0.00033 0.00091
Ti2 0.00087 0.00101 0.00188
Mn1 -0.00110 0.00029 -0.00051
Mn2 -0.00052 -0.00001 -0.00001
Mn3 -0.00045 0.00009 0.00027
Fe1 0.01033 -0.00283 -0.00060
Fe2 -0.01667 -0.02936 -0.00399
Zr1 0.01140 -0.00026 0.00162
Zr2 -0.02438 0.02313 -0.00751
Sn1 -0.00049 -0.00114 -0.00002
Sn2 -0.00074 0.00078 -0.00020
Sn3 -0.00163 -0.00001 0.00164

F31 moved by 0.00645 0.01354 -0.00001; energy -87831.634747
F1 0.00032 -0.00004 0.00335
F2 -0.00021 -0.00037 0.00118
F3 -0.00009 0.00040 -0.00179
F4 -0.00146 0.00004 -0.00098
F5 -0.00027 0.00042 -0.00145
F6 0.00015 -0.00145 0.00005
F7 -0.02586 0.01071 0.00101
F8 0.00019 -0.00175 -0.00013
F9 0.00109 0.00017 0.00251
F10 0.00375 0.01132 -0.02406
F11 -0.00096 0.00039 -0.00127
F12 -0.00002 0.00028 -0.00038
F13 -0.00025 0.00012 -0.00041
F14 0.00294 0.02383 0.00294
F15 0.00102 -0.00003 0.00040
F16 -0.01427 0.00259 -0.00331
F17 0.00011 0.00266 -0.00060
F18 0.00209 0.00233 -0.00874
F19 0.00017 0.00250 0.00013
F20 0.00058 0.02345 0.00040
F21 0.02952 0.02304 0.00054
F22 -0.00118 0.00016 0.00004
F23 0.00032 0.00004 0.00011
F24 -0.00020 -0.00068 0.00023
F25 0.00107 -0.00610 -0.00028
F26 0.00105 0.00004 -0.00091
F27 0.00161 -0.00108 -0.00100
F28 -0.00008 -0.00484 -0.00004
F29 0.00016 0.00371 0.02013
F30 0.00031 -0.00385 -0.00030
F31 -0.02346 -0.20282 -0.00634
F32 0.02345 0.00516 0.00184
F33 0.00153 0.00122 -0.00148
F34 0.00013 0.00053 -0.00011
F35 -0.00019 -0.00028 -0.00237
F36 -0.00120 0.00315 0.00106
F37 -0.00074 0.00002 0.00052
F38 0.00008 0.00076 0.00228
F39 -0.00019 0.00353 0.00055
F40 -0.00632 -0.00277 -0.01519
F41 -0.00034 0.00247 -0.00114
F42 -0.00330 0.00786 0.01973
F43 -0.01028 -0.00525 0.00225
F44 0.00176 0.00012 0.00043
Ti1 0.00036 -0.00186 0.00198
Ti2 -0.00052 -0.00062 -0.00177
Mn1 -0.00181 0.00004 -0.01023
Mn2 0.00130 0.00187 0.01216
Mn3 0.00119 0.00220 -0.00916
Fe1 0.00032 -0.00424 0.00174
Fe2 0.01997 0.07994 0.00886
Zr1 -0.00255 -0.01057 -0.00014
Zr2 0.00255 0.03336 -0.00534
Sn1 -0.00105 -0.00144 -0.00111
Sn2 -0.00176 -0.00115 0.00244
Sn3 -0.00053 0.00071 0.01107

F31 moved by -0.00645 -0.01354 0.00001; energy -87831.634708
F1 0.00006 -0.00041 -0.00230
F2 -0.00005 0.00020 -0.00223
F3 -0.00012 -0.00064 0.00224
F4 0.00110 -0.00017 0.00051
F5 0.00014 -0.00063 0.00121
F6 0.00016 0.00081 -0.00027
F7 0.02666 -0.01049 -0.00113
F8 -0.00004 0.00129 -0.00019
F9 -0.00079 0.00051 -0.00309
F10 -0.00361 -0.01145 0.02403
F11 0.00263 -0.00035 0.00120
F12 -0.00016 0.00037 0.00088
F13 -0.00009 -0.00025 0.00028
F14 -0.00264 -0.02412 -0.00288
F15 -0.00039 0.00017 -0.00114
F16 0.01412 -0.00331 0.00330
F17 0.00027 -0.00320 0.00038
F18 -0.00174 -0.00207 0.00815
F19 0.00017 -0.00210 -0.00046
F20 -0.00053 -0.02384 -0.00038
F21 -0.02915 -0.02229 -0.00066
F22 0.00197 0.00035 -0.00094
F23 0.00023 0.00036 0.00017
F24 -0.00026 -0.00029 -0.00105
F25 -0.00126 0.00630 0.00027
F26 -0.00136 -0.00014 0.00055
F27 -0.00062 -0.00017 0.00133
F28 0.00010 0.00419 0.00020
F29 -0.00029 -0.00380 -0.02089
F30 -0.00027 0.00302 0.00061
F31 0.02613 0.20981 0.00840
F32 -0.02411 -0.00526 -0.00183
F33 -0.00083 -0.00024 0.00087
F34 0.00035 -0.00002 0.00073
F35 -0.00002 -0.00025 0.00199
F36 0.00108 -0.00395 -0.00126
F37 0.00036 0.00007 -0.00073
F38 -0.00004 -0.00037 -0.00232
F39 0.00006 -0.00244 -0.00081
F40 0.00583 0.00196 0.01487
F41 0.00023 -0.00229 0.00054
F42 0.00308 -0.00792 -0.01970
F43 0.01062 0.00518 -0.00233
F44 -0.00110 -0.00007 -0.00041
Ti1 0.00021 0.00200 -0.00126
Ti2 0.00051 0.00178 0.00445
Mn1 0.00036 0.00008 0.00963
Mn2 -0.00089 -0.00115 -0.01081
Mn3 -0.00103 -0.00222 0.01021
Fe1 -0.00100 0.00372 -0.00219
Fe2 -0.02179 -0.09237 -0.00992
Zr1 0.00228 0.01147 0.00095
Zr2 -0.00319 -0.02742 0.00423
Sn1 -0.00074 -0.00030 0.00159
Sn2 -0.00103 0.00216 -0.00204
Sn3 0.00044 0.00015 -0.01065

F31 moved by 0.00222 0.00245 0.01463; energy -87831.635700
F1 0.00022 0.00000 0.00268
F2 -0.00020 -0.00008 0.00127
F3 0.00007 -0.00033 -0.00132
F4 0.00069 -0.00032 0.00016
F5 -0.00019 -0.00007 -0.00150
F6 0.00023 -0.00054 0.00021
F7 -0.00479 0.00172 -0.00363
F8 0.00007 -0.00016 0.00020
F9 0.00076 0.00076 -0.00035
F10 -0.00160 -0.00604 -0.00086
F11 0.00270 -0.00041 0.00092
F12 -0.00018 0.00015 0.00123
F13 -0.00026 -0.00003 0.00118
F14 0.00003 0.00039 -0.00040
F15 0.00136 0.00022 0.00025
F16 -0.00186 0.00008 -0.00128
F17 0.00025 -0.00015 0.00014
F18 0.00005 -0.00108 -0.00329
F19 0.00018 0.00120 0.00018
F20 0.00008 0.00501 -0.00033
F21 0.00411 0.00440 -0.00376
F22 -0.00055 0.00029 0.00000
F23 0.00022 0.00015 0.00105
F24 -0.00015 -0.00052 0.00117
F25 0.00028 -0.00146 -0.00097
F26 -0.00071 -0.00013 0.00000
F27 -0.00052 -0.00102 0.00075
F28 -0.00048 -0.00112 0.00242
F29 0.00076 0.00600 0.01197
F30 0.00003 -0.00006 0.00082
F31 -0.02357 -0.03771 -0.05873
F32 0.00674 0.00204 -0.00145
F33 0.00034 0.00035 -0.00004
F34 0.00025 0.00036 0.00125
F35 0.00002 -0.00027 0.00085
F36 -0.00046 -0.00010 -0.00079
F37 -0.00110 0.00019 0.00031
F38 0.00006 0.00024 -0.00021
F39 -0.00010 0.00159 0.00041
F40 0.00820 -0.01525 0.02233
F41 -0.00014 -0.00017 -0.00008
F42 -0.00285 0.01070 0.00724
F43 -0.00476 0.00123 -0.00378
F44 0.00121 0.00011 0.00039
Ti1 -0.00025 -0.00033 -0.00128
Ti2 -0.00055 0.00028 -0.00169
Mn1 -0.00111 -0.00141 -0.00732
Mn2 0.00058 0.00300 -0.00249
Mn3 0.00091 -0.00167 -0.00641
Fe1 -0.00187 0.00077 0.00309
Fe2 0.00977 0.03903 0.01855
Zr1 -0.00040 -0.00270 0.00501
Zr2 0.00884 -0.01076 0.02290
Sn1 -0.00077 -0.00092 -0.00175
Sn2 -0.00168 0.00028 -0.00095
Sn3 0.00210 0.00421 -0.00435

F31 moved by -0.00222 -0.00245 -0.01463; energy -87831.635705
F1 0.00016 -0.00044 -0.00158
F2 -0.00005 -0.00009 -0.00232
F3 -0.00026 0.00007 0.00171
F4 -0.00104 0.00017 -0.00062
F5 0.00006 -0.00012 0.00132
F6 0.00008 -0.00010 -0.00043
F7 0.00520 -0.00149 0.00353
F8 0.00008 -0.00031 -0.00052
F9 -0.00045 -0.00004 -0.00029
F10 0.00177 0.00603 0.00028
F11 -0.00110 0.00046 -0.00101
F12 0.00000 0.00051 -0.00074
F13 -0.00007 -0.00010 -0.00131
F14 0.00019 -0.00093 0.00040
F15 -0.00070 -0.00007 -0.00098
F16 0.00205 -0.00079 0.00138
F17 0.00013 -0.00037 -0.00038
F18 0.00029 0.00137 0.00288
F19 0.00016 -0.00081 -0.00051
F20 -0.00003 -0.00517 0.00035
F21 -0.00470 -0.00450 0.00359
F22 0.00133 0.00021 -0.00089
F23 0.00033 0.00025 -0.00076
F24 -0.00031 -0.00044 -0.00199
F25 -0.00042 0.00164 0.00096
F26 0.00039 0.00003 -0.00037
F27 0.00154 -0.00022 -0.00043
F28 0.00047 0.00045 -0.00215
F29 -0.00094 -0.00633 -0.01284
F30 0.00001 -0.00083 -0.00051
F31 0.02368 0.03855 0.05831
F32 -0.00696 -0.00209 0.00155
F33 0.00035 0.00065 -0.00055
F34 0.00022 0.00015 -0.00064
F35 -0.00023 -0.00026 -0.00126
F36 0.00033 -0.00069 0.00055
F37 0.00070 -0.00009 -0.00052
F38 0.00000 0.00014 0.00022
F39 -0.00002 -0.00050 -0.00067
F40 -0.00908 0.01528 -0.02369
F41 0.00004 0.00035 -0.00051
F42 0.00261 -0.01050 -0.00741
F43 0.00493 -0.00103 0.00361
F44 -0.00055 -0.00007 -0.00037
Ti1 0.00077 0.00049 0.00202
Ti2 0.00051 0.00084 0.00438
Mn1 -0.00034 0.00156 0.00673
Mn2 -0.00013 -0.00213 0.00391
Mn3 -0.00073 0.00153 0.00742
Fe1 0.00104 -0.00107 -0.00350
Fe2 -0.00946 -0.03983 -0.01691
Zr1 0.00028 0.00329 -0.00404
Zr2 -0.00777 0.01091 -0.02279
Sn1 -0.00103 -0.00080 0.00219
Sn2 -0.00111 0.00069 0.00130
Sn3 -0.00225 -0.00348 0.00479

F32 moved by 0.01500 0.00000 0.00001; energy -87831.634415
F1 0.00011 -0.00059 -0.00217
F2 -0.00026 0.00010 -0.00059
F3 0.00573 0.00095 -0.02265
F4 0.00359 0.00005 -0.00058
F5 0.00022 -0.00205 0.00041
F6 0.00041 -0.00218 -0.00112
F7 0.03986 0.00102 0.00118
F8 0.00006 -0.00229 0.00084
F9 0.00007 -0.00095 -0.00107
F10 0.00606 -0.00353 0.02536
F11 0.00049 0.00004 -0.00015
F12 -0.00020 0.00070 0.00026
F13 0.00009 -0.00032 -0.00248
F14 0.00697 0.02628 -0.00225
F15 0.00063 0.00009 -0.00049
F16 0.00167 -0.00005 0.00025
F17 0.00026 -0.00191 0.00032
F18 0.00025 0.00170 0.00079
F19 0.00026 -0.00143 -0.00067
F20 0.00880 -0.02840 -0.00011
F21 0.00003 -0.00026 0.00002
F22 0.00466 0.00014 -0.00048
F23 0.00008 0.00023 0.00042
F24 -0.00014 -0.00062 -0.00072
F25 0.01224 -0.02706 -0.00109
F26 -0.00356 0.00017 -0.00074
F27 0.00128 -0.00059 0.00018
F28 -0.00012 0.00111 0.00070
F29 0.00968 -0.00175 -0.02337
F30 -0.00009 0.00071 -0.00022
F31 0.00957 0.02217 0.00177
F32 -0.23841 0.01080 0.00095
F33 -0.00012 0.00023 -0.00001
F34 0.00041 0.00000 0.00034
F35 -0.00017 -0.00025 0.00181
F36 0.00099 -0.00170 -0.00018
F37 -0.00039 -0.00004 -0.00017
F38 0.01012 0.00314 0.02295
F39 0.00001 0.00180 -0.00076
F40 -0.00010 0.00186 -0.00124
F41 -0.00004 0.00226 0.00054
F42 -0.00027 0.00163 -0.00063
F43 -0.00273 0.00012 -0.00016
F44 -0.00371 0.00002 0.00016
Ti1 -0.00117 -0.00100 0.01264
Ti2 -0.00034 0.00341 0.00238
Mn1 0.00059 0.00201 0.01119
Mn2 0.00003 -0.00012 -0.00913
Mn3 0.00025 -0.00217 0.00081
Fe1 0.05899 0.00338 -0.01014
Fe2 0.06809 -0.00658 0.00812
Zr1 -0.00074 0.02225 0.00010
Zr2 0.00172 -0.02195 -0.00132
Sn1 0.00033 -0.00107 -0.01016
Sn2 -0.00188 0.00351 -0.00021
Sn3 -0.00019 -0.00305 0.00045

F32 moved by -0.01500 0.00000 -0.00001; energy -87831.634417
F1 0.00025 0.00014 0.00323
F2 0.00000 -0.00027 -0.00046
F3 -0.00585 -0.00120 0.02343
F4 -0.00395 -0.00019 0.00012
F5 -0.00034 0.00186 -0.00064
F6 -0.00009 0.00155 0.00090
F7 -0.03939 -0.00089 -0.00131
F8 0.00010 0.00184 -0.00115
F9 0.00023 0.00167 0.00048
F10 -0.00598 0.00354 -0.02554
F11 0.00115 -0.00001 0.00007
F12 0.00002 -0.00004 0.00024
F13 -0.00042 0.00018 0.00238
F14 -0.00663 -0.02701 0.00233
F15 0.00001 0.00006 -0.00025
F16 -0.00153 -0.00069 -0.00017
F17 0.00011 0.00138 -0.00056
F18 0.00008 -0.00141 -0.00126
F19 0.00006 0.00182 0.00034
F20 -0.00885 0.02782 0.00009
F21 -0.00053 0.00026 -0.00013
F22 -0.00390 0.00037 -0.00042
F23 0.00048 0.00017 -0.00013
F24 -0.00032 -0.00035 -0.00010
F25 -0.01256 0.02786 0.00107
F26 0.00327 -0.00027 0.00038
F27 -0.00027 -0.00065 0.00013
F28 0.00011 -0.00176 -0.00048
F29 -0.00974 0.00160 0.02232
F30 0.00012 -0.00157 0.00054
F31 -0.00955 -0.02141 -0.00205
F32 0.23852 -0.00793 -0.00403
F33 0.00080 0.00078 -0.00059
F34 0.00007 0.00051 0.00029
F35 -0.00004 -0.00028 -0.00219
F36 -0.00111 0.00090 -0.00003
F37 0.00000 0.00014 -0.00005
F38 -0.01016 -0.00283 -0.02343
F39 -0.00013 -0.00073 0.00050
F40 -0.00044 -0.00237 0.00067
F41 -0.00006 -0.00211 -0.00113
F42 0.00011 -0.00176 0.00033
F43 0.00271 -0.00005 0.00002
F44 0.00436 0.00003 -0.00009
Ti1 0.00167 0.00118 -0.01200
Ti2 0.00031 -0.00229 0.00029
Mn1 -0.00190 -0.00184 -0.01178
Mn2 0.00044 0.00092 0.01052
Mn3 -0.00008 0.00206 0.00024
Fe1 -0.07189 -0.00506 0.01176
Fe2 -0.05597 0.00471 -0.00584
Zr1 0.00048 -0.02165 0.00080
Zr2 -0.00073 0.02256 0.00111
Sn1 -0.00224 -0.00068 0.01058
Sn2 -0.00092 -0.00253 0.00057
Sn3 0.00008 0.00382 -0.00003

F32 moved by 0.00645 0.01354 -0.00001; energy -87831.635623
F1 0.00015 -0.00041 -0.00061
F2 -0.00018 0.00000 -0.00058
F3 0.00234 -0.00134 -0.01004
F4 0.00137 -0.00007 -0.00046
F5 -0.00013 -0.00021 0.00016
F6 0.00024 -0.00130 -0.00053
F7 0.01709 0.00059 0.00052
F8 -0.00007 -0.00142 0.00011
F9 -0.00002 0.00025 -0.00034
F10 0.00076 -0.00330 0.00725
F11 0.00047 0.00020 -0.00026
F12 -0.00010 0.00056 0.00018
F13 -0.00006 -0.00020 -0.00116
F14 0.01070 0.02174 -0.00263
F15 0.00039 0.00014 -0.00040
F16 0.00059 0.00124 -0.00015
F17 0.00017 -0.00061 -0.00002
F18 0.00067 0.00194 0.00066
F19 0.00017 -0.00054 -0.00026
F20 -0.00673 0.00107 -0.00012
F21 -0.00001 0.00127 0.00012
F22 0.00234 0.00015 -0.00040
F23 0.00020 0.00015 0.00027
F24 -0.00020 -0.00054 -0.00051
F25 -0.00280 -0.00668 0.00043
F26 -0.00158 -0.00008 -0.00050
F27 0.00096 -0.00045 0.00003
F28 0.00004 -0.00001 0.00051
F29 0.00413 -0.00254 -0.00994
F30 0.00006 -0.00033 -0.00014
F31 0.00892 0.01255 0.00138
F32 -0.09303 -0.04118 0.00378
F33 0.00009 0.00057 -0.00013
F34 0.00028 0.00021 0.00025
F35 -0.00014 -0.00027 0.00044
F36 0.00005 0.00026 -0.00014
F37 -0.00034 0.00011 -0.00002
F38 0.00580 -0.00018 0.01211
F39 0.00000 0.00115 -0.00050
F40 0.00085 0.00219 -0.00175
F41 -0.00001 0.00118 0.00014
F42 0.00015 0.00136 -0.00022
F43 -0.00132 0.00994 0.00145
F44 -0.00151 -0.00022 0.00022
Ti1 -0.00039 0.00007 0.00594
Ti2 0.00009 0.00132 0.00145
Mn1 -0.00012 0.00173 0.00457
Mn2 0.00009 0.00064 -0.00251
Mn3 0.00000 -0.00130 0.00049
Fe1 0.03790 0.01407 -0.00707
Fe2 0.01312 0.00972 0.00169
Zr1 0.00391 -0.00129 0.00133
Zr2 -0.00310 -0.02043 -0.00074
Sn1 -0.00023 -0.00007 -0.00483
Sn2 -0.00122 0.00099 0.00023
Sn3 -0.00081 -0.00246 0.00114

F32 moved by -0.00645 -0.01354 0.00001; energy -87831.635621
F1 0.00023 -0.00003 0.00172
F2 -0.00008 -0.00017 -0.00048
F3 -0.00250 0.00112 0.01049
F4 -0.00172 -0.00007 -0.00001
F5 0.00000 0.00002 -0.00037
F6 0.00008 0.00066 0.00030
F7 -0.01667 -0.00044 -0.00064
F8 0.00022 0.00095 -0.00044
F9 0.00031 0.00046 -0.00026
F10 -0.00066 0.00335 -0.00791
F11 0.00116 -0.00016 0.00017
F12 -0.00008 0.00010 0.00031
F13 -0.00028 0.00006 0.00103
F14 -0.01082 -0.02265 0.00279
F15 0.00026 0.00000 -0.00033
F16 -0.00049 -0.00195 0.00020
F17 0.00021 0.00011 -0.00022
F18 -0.00033 -0.00165 -0.00115
F19 0.00016 0.00095 -0.00007
F20 0.00683 -0.00116 0.00013
F21 -0.00045 -0.00130 -0.00023
F22 -0.00158 0.00035 -0.00049
F23 0.00036 0.00025 0.00002
F24 -0.00026 -0.00043 -0.00030
F25 0.00273 0.00679 -0.00046
F26 0.00127 -0.00002 0.00013
F27 0.00006 -0.00079 0.00028
F28 -0.00004 -0.00066 -0.00029
F29 -0.00431 0.00237 0.00936
F30 -0.00002 -0.00057 0.00044
F31 -0.00876 -0.01212 -0.00166
F32 0.09506 0.04100 -0.00426
F33 0.00060 0.00044 -0.00047
F34 0.00020 0.00031 0.00036
F35 -0.00008 -0.00026 -0.00086
F36 -0.00020 -0.00103 -0.00007
F37 -0.00006 -0.00002 -0.00019
F38 -0.00579 0.00061 -0.01224
F39 -0.00013 -0.00005 0.00024
F40 -0.00134 -0.00265 0.00113
F41 -0.00010 -0.00099 -0.00073
F42 -0.00030 -0.00149 -0.00003
F43 0.00124 -0.00936 -0.00147
F44 0.00219 0.00027 -0.00019
Ti1 0.00093 0.00008 -0.00522
Ti2 -0.00012 -0.00019 0.00121
Mn1 -0.00132 -0.00157 -0.00523
Mn2 0.00036 0.00018 0.00397
Mn3 0.00017 0.00120 0.00053
Fe1 -0.04126 -0.01402 0.00707
Fe2 -0.01238 -0.01033 -0.00069
Zr1 -0.00394 0.00185 -0.00037
Zr2 0.00391 0.02107 0.00050
Sn1 -0.00159 -0.00166 0.00529
Sn2 -0.00158 -0.00002 0.00015
Sn3 0.00069 0.00322 -0.00062

F32 moved by 0.00222 0.00245 0.01463; energy -87831.635859
F1 0.00006 -0.00013 0.00155
F2 -0.00019 -0.00017 0.00041
F3 -0.00596 -0.00090 0.00466
F4 0.00014 -0.00013 0.00055
F5 -0.00013 -0.00036 -0.00121
F6 0.00010 0.00031 0.00034
F7 0.00464 0.00002 -0.00028
F8 0.00035 -0.00169 0.00064
F9 0.00013 0.00046 -0.00063
F10 0.01066 -0.00349 0.01491
F11 0.00089 -0.00007 0.00014
F12 -0.00014 0.00028 0.00103
F13 -0.00032 0.00000 0.00176
F14 0.00081 0.00158 -0.00282
F15 0.00051 0.00007 -0.00016
F16 0.00017 0.00007 -0.00099
F17 0.00027 -0.00148 0.00036
F18 0.00037 0.00073 -0.00110
F19 0.00011 0.00080 0.00009
F20 -0.00197 -0.00018 -0.00335
F21 -0.00014 0.00019 -0.00049
F22 0.00086 0.00021 0.00032
F23 0.00033 0.00029 0.00130
F24 -0.00014 -0.00055 0.00089
F25 0.00037 -0.00189 -0.00308
F26 -0.00075 -0.00009 0.00059
F27 0.00054 -0.00084 0.00030
F28 0.00012 0.00105 0.00077
F29 -0.00667 0.00018 0.00236
F30 -0.00013 -0.00088 0.00037
F31 0.00319 0.00542 -0.00168
F32 -0.03181 -0.00369 -0.04166
F33 0.00023 0.00066 0.00015
F34 0.00025 0.00014 0.00118
F35 -0.00002 -0.00006 0.00180
F36 -0.00032 -0.00096 -0.00091
F37 -0.00048 0.00012 0.00011
F38 0.01035 0.00191 0.00953
F39 -0.00012 -0.00017 0.00016
F40 -0.00075 -0.00095 -0.00128
F41 -0.00001 0.00142 0.00031
F42 -0.00006 0.00028 -0.00049
F43 -0.00030 0.00486 -0.00090
F44 -0.00070 0.00018 0.00165
Ti1 0.00107 0.00046 -0.00472
Ti2 0.00006 0.00097 -0.00074
Mn1 0.00121 -0.00039 -0.00453
Mn2 -0.00026 0.00007 -0.00692
Mn3 0.00006 -0.00062 -0.00105
Fe1 -0.00497 0.00061 0.01450
Fe2 0.02106 -0.00088 0.01664
Zr1 0.00148 0.00106 0.00436
Zr2 -0.00035 -0.00404 0.00480
Sn1 -0.00222 -0.00132 -0.00783
Sn2 -0.00170 0.00121 -0.00107
Sn3 0.00023 0.00024 -0.00073

F32 moved by -0.00222 -0.00245 -0.01463; energy -87831.635856
F1 0.00032 -0.00031 -0.00043
F2 -0.00007 -0.00001 -0.00147
F3 0.00564 0.00063 -0.00422
F4 -0.00049 -0.00001 -0.00100
F5 0.00000 0.00017 0.00102
F6 0.00022 -0.00095 -0.00057
F7 -0.00414 0.00013 0.00017
F8 -0.00020 0.00124 -0.00097
F9 0.00017 0.00025 0.00001
F10 -0.01011 0.00342 -0.01510
F11 0.00074 0.00011 -0.00022
F12 -0.00004 0.00038 -0.00053
F13 -0.00002 -0.00014 -0.00189
F14 -0.00051 -0.00185 0.00285
F15 0.00014 0.00008 -0.00058
F16 -0.00004 -0.00077 0.00106
F17 0.00011 0.00095 -0.00059
F18 -0.00005 -0.00044 0.00065
F19 0.00023 -0.00040 -0.00042
F20 0.00196 0.00014 0.00340
F21 -0.00035 -0.00023 0.00038
F22 -0.00010 0.00030 -0.00123
F23 0.00022 0.00010 -0.00103
F24 -0.00032 -0.00042 -0.00171
F25 -0.00045 0.00197 0.00307
F26 0.00043 -0.00001 -0.00096
F27 0.00047 -0.00040 0.00002
F28 -0.00011 -0.00170 -0.00055
F29 0.00663 -0.00030 -0.00292
F30 0.00017 0.00000 -0.00007
F31 -0.00329 -0.00516 0.00131
F32 0.03084 0.00360 0.04223
F33 0.00047 0.00033 -0.00075
F34 0.00023 0.00038 -0.00056
F35 -0.00020 -0.00047 -0.00219
F36 0.00019 0.00018 0.00068
F37 0.00009 -0.00002 -0.00033
F38 -0.01063 -0.00158 -0.00972
F39 -0.00001 0.00125 -0.00042
F40 0.00025 0.00047 0.00071
F41 -0.00010 -0.00125 -0.00090
F42 -0.00009 -0.00040 0.00018
F43 0.00027 -0.00450 0.00076
F44 0.00139 -0.00014 -0.00167
Ti1 -0.00052 -0.00029 0.00545
Ti2 -0.00008 0.00016 0.00344
Mn1 -0.00270 0.00055 0.00388
Mn2 0.00072 0.00075 0.00829
Mn3 0.00011 0.00051 0.00211
Fe1 0.00505 -0.00086 -0.01518
Fe2 -0.02105 0.00053 -0.01610
Zr1 -0.00155 -0.00049 -0.00340
Zr2 0.00116 0.00462 -0.00510
Sn1 0.00045 -0.00041 0.00835
Sn2 -0.00109 -0.00025 0.00143
Sn3 -0.00035 0.00053 0.00120

F33 moved by 0.01500 0.00000 0.00001; energy -87831.634781
F1 0.00018 0.00076 0.00043
F2 0.00088 -0.00042 -0.00097
F3 0.00006 -0.00026 -0.00033
F4 0.00008 0.00019 -0.00048
F5 0.00447 -0.00312 0.01450
F6 0.00026 -0.00034 -0.00017
F7 0.00074 0.00007 -0.00006
F8 -0.00013 -0.00509 0.00047
F9 -0.00017 0.00020 -0.00012
F10 0.00012 0.00014 -0.00019
F11 0.01278 -0.00021 0.00068
F12 0.01413 0.01212 0.01420
F13 0.00111 0.00022 -0.00056
F14 0.00049 -0.00183 -0.00126
F15 -0.00024 0.00044 -0.00014
F16 0.00319 -0.00030 0.00000
F17 -0.00055 -0.00014 -0.00022
F18 0.01090 0.00343 -0.03058
F19 0.03035 0.03336 0.00646
F20 -0.00019 0.00057 0.00072
F21 -0.00299 0.00025 -0.00067
F22 0.00351 0.00051 -0.00061
F23 0.00028 -0.00137 0.00109
F24 -0.00119 -0.00074 -0.00073
F25 -0.00012 -0.00133 0.00055
F26 0.00052 -0.00024 0.00000
F27 -0.02484 0.00457 -0.00020
F28 -0.00007 -0.00040 0.00003
F29 -0.00033 0.00105 0.00115
F30 -0.00102 0.00590 0.00033
F31 -0.00022 0.00152 -0.00039
F32 -0.00056 -0.00009 0.00000
F33 -0.19108 0.04712 0.00279
F34 0.00984 -0.00862 -0.01428
F35 -0.00285 -0.00001 -0.00023
F36 0.00053 0.00003 0.00004
F37 -0.00041 -0.00037 -0.00040
F38 0.00002 -0.00142 -0.00120
F39 0.00073 0.00059 -0.00041
F40 0.00103 0.00170 -0.00129
F41 0.02266 -0.01765 -0.00193
F42 -0.00013 -0.00008 -0.00210
F43 0.00170 0.00029 -0.00028
F44 -0.00520 -0.00155 -0.00017
Ti1 -0.00270 -0.00041 0.00145
Ti2 0.00269 0.00089 0.00184
Mn1 0.00460 -0.01889 0.00096
Mn2 0.00097 0.00014 0.00088
Mn3 -0.00141 0.00023 0.00187
Fe1 -0.00084 0.00214 0.00091
Fe2 0.00027 -0.00168 -0.00068
Zr1 -0.00151 -0.00035 -0.00580
Zr2 -0.00336 -0.00370 0.00949
Sn1 -0.00086 0.01651 -0.00009
Sn2 0.10655 -0.05582 0.00059
Sn3 0.00736 -0.00859 0.00499

F33 moved by -0.01500 0.00000 -0.00001; energy -87831.634800
F1 0.00019 -0.00120 0.00067
F2 -0.00114 0.00024 -0.00009
F3 -0.00026 0.00001 0.00076
F4 -0.00046 -0.00033 0.00002
F5 -0.00459 0.00289 -0.01449
F6 0.00006 -0.00029 -0.00005
F7 -0.00027 0.00008 -0.00006
F8 0.00026 0.00462 -0.00079
F9 0.00047 0.00051 -0.00047
F10 0.00008 -0.00008 -0.00028
F11 -0.01119 0.00024 -0.00077
F12 -0.01452 -0.01177 -0.01418
F13 -0.00145 -0.00035 0.00040
F14 -0.00024 0.00144 0.00130
F15 0.00090 -0.00030 -0.00060
F16 -0.00306 -0.00041 0.00008
F17 0.00093 -0.00035 -0.00002
F18 -0.01050 -0.00311 0.03064
F19 -0.02891 -0.03204 -0.00647
F20 0.00023 -0.00073 -0.00069
F21 0.00250 -0.00029 0.00056
F22 -0.00276 0.00005 -0.00029
F23 0.00029 0.00178 -0.00083
F24 0.00074 -0.00023 -0.00007
F25 -0.00002 0.00150 -0.00056
F26 -0.00080 0.00014 -0.00037
F27 0.02603 -0.00499 0.00025
F28 0.00007 -0.00030 0.00019
F29 0.00017 -0.00116 -0.00173
F30 0.00107 -0.00674 -0.00003
F31 0.00011 -0.00125 0.00004
F32 0.00036 0.00004 0.00008
F33 0.18590 -0.03853 -0.00529
F34 -0.00932 0.00899 0.01456
F35 0.00264 -0.00056 0.00002
F36 -0.00066 -0.00080 -0.00025
F37 0.00002 0.00047 0.00019
F38 0.00005 0.00182 0.00121
F39 -0.00085 0.00050 0.00014
F40 -0.00151 -0.00219 0.00070
F41 -0.02375 0.01847 0.00143
F42 -0.00002 -0.00005 0.00181
F43 -0.00173 0.00000 0.00016
F44 0.00588 0.00136 0.00015
Ti1 0.00325 0.00055 -0.00070
Ti2 -0.00272 0.00022 0.00082
Mn1 -0.00586 0.01893 -0.00157
Mn2 -0.00054 0.00067 0.00047
Mn3 0.00158 -0.00032 -0.00081
Fe1 0.00000 -0.00249 -0.00134
Fe2 0.00002 0.00136 0.00163
Zr1 0.00144 0.00092 0.00672
Zr2 0.00417 0.00434 -0.00979
Sn1 -0.00109 -0.01841 0.00055
Sn2 -0.09998 0.04994 0.00068
Sn3 -0.01118 0.00713 -0.00377

F33 moved by 0.00645 0.01354 -0.00001; energy -87831.635048
F1 0.00072 0.00095 0.00041
F2 0.00021 0.00034 -0.00042
F3 -0.00006 -0.00015 -0.00015
F4 0.00074 -0.00012 -0.00031
F5 0.00003 -0.00266 0.00192
F6 0.00019 0.00020 -0.00015
F7 0.00069 0.00018 -0.00003
F8 -0.00193 0.00169 0.00040
F9 0.00006 0.00039 -0.00023
F10 0.00003 -0.00003 -0.00239
F11 0.00546 -0.00121 -0.00004
F12 0.01276 0.00599 0.01051
F13 0.00029 -0.00036 -0.00047
F14 0.00025 -0.00136 -0.00062
F15 0.00053 0.00042 -0.00013
F16 0.00124 -0.00072 -0.00004
F17 -0.00004 -0.00162 0.00016
F18 0.00505 -0.00305 -0.01362
F19 0.02837 0.02035 0.00565
F20 0.00017 -0.00060 0.00061
F21 -0.00128 -0.00014 -0.00055
F22 0.00323 0.00229 -0.00022
F23 -0.00031 0.00042 0.00012
F24 -0.00050 -0.00006 0.00106
F25 -0.00026 0.00018 -0.00011
F26 -0.00076 -0.00029 -0.00007
F27 -0.00466 0.06191 -0.02200
F28 -0.00005 0.00129 0.00001
F29 0.00046 0.00130 0.00139
F30 0.00095 0.00697 0.00070
F31 -0.00001 0.00141 -0.00054
F32 -0.00055 0.00013 0.00018
F33 -0.04066 -0.15124 0.02982
F34 -0.00059 -0.00380 -0.00132
F35 -0.00131 -0.00014 -0.00859
F36 0.00008 -0.00060 -0.00018
F37 -0.00071 0.00007 -0.00009
F38 -0.00053 0.00032 0.00041
F39 0.00019 -0.00013 -0.00004
F40 0.00119 0.00015 -0.00230
F41 -0.00001 -0.00631 -0.00009
F42 -0.00008 0.00000 -0.00107
F43 0.00065 0.00023 -0.00030
F44 -0.00038 0.01975 0.00303
Ti1 -0.00080 0.00091 0.00083
Ti2 0.00090 0.00015 -0.00050
Mn1 -0.00602 -0.01876 0.00007
Mn2 0.00080 0.00109 0.00329
Mn3 -0.00045 -0.00113 0.00042
Fe1 -0.00015 0.00005 -0.00020
Fe2 -0.00040 -0.00171 0.00000
Zr1 -0.00025 0.00159 -0.00024
Zr2 -0.00146 -0.00048 0.00545
Sn1 0.00642 -0.00428 -0.00042
Sn2 -0.02229 0.03992 -0.00588
Sn3 0.01484 0.03024 -0.00323

F33 moved by -0.00645 -0.01354 0.00001; energy -87831.635011
F1 -0.00033 -0.00138 0.00069
F2 -0.00047 -0.00051 -0.00063
F3 -0.00014 -0.00011 0.00058
F4 -0.00108 -0.00002 -0.00015
F5 -0.00023 0.00251 -0.00230
F6 0.00012 -0.00084 -0.00007
F7 -0.00021 -0.00004 -0.00009
F8 0.00209 -0.00209 -0.00074
F9 0.00024 0.00033 -0.00038
F10 0.00016 0.00009 0.00185
F11 -0.00391 0.00126 -0.00006
F12 -0.01324 -0.00543 -0.01035
F13 -0.00063 0.00022 0.00035
F14 0.00000 0.00096 0.00065
F15 0.00012 -0.00027 -0.00061
F16 -0.00111 0.00001 0.00011
F17 0.00043 0.00110 -0.00039
F18 -0.00461 0.00346 0.01314
F19 -0.02715 -0.01977 -0.00575
F20 -0.00012 0.00040 -0.00058
F21 0.00079 0.00010 0.00043
F22 -0.00243 -0.00180 -0.00069
F23 0.00087 -0.00002 0.00015
F24 0.00006 -0.00089 -0.00187
F25 0.00012 0.00002 0.00010
F26 0.00044 0.00018 -0.00030
F27 0.00617 -0.06564 0.02332
F28 0.00006 -0.00194 0.00021
F29 -0.00062 -0.00142 -0.00195
F30 -0.00091 -0.00782 -0.00041
F31 -0.00011 -0.00112 0.00019
F32 0.00034 -0.00018 -0.00010
F33 0.04438 0.15502 -0.03243
F34 0.00092 0.00441 0.00209
F35 0.00108 -0.00046 0.00822
F36 -0.00021 -0.00019 -0.00004
F37 0.00032 0.00003 -0.00011
F38 0.00058 0.00005 -0.00042
F39 -0.00032 0.00121 -0.00022
F40 -0.00170 -0.00061 0.00172
F41 -0.00003 0.00648 -0.00050
F42 -0.00007 -0.00012 0.00077
F43 -0.00068 0.00008 0.00018
F44 0.00097 -0.01885 -0.00284
Ti1 0.00137 -0.00072 -0.00012
Ti2 -0.00095 0.00096 0.00317
Mn1 0.00452 0.01890 -0.00071
Mn2 -0.00037 -0.00027 -0.00191
Mn3 0.00064 0.00101 0.00062
Fe1 -0.00068 -0.00040 -0.00024
Fe2 0.00068 0.00139 0.00095
Zr1 0.00017 -0.00099 0.00125
Zr2 0.00227 0.00106 -0.00572
Sn1 -0.00820 0.00254 0.00090
Sn2 0.01933 -0.03834 0.00632
Sn3 -0.01869 -0.03160 0.00458

F33 moved by 0.00222 0.00245 0.01463; energy -87831.635694
F1 0.00021 -0.00016 -0.00048
F2 -0.00016 0.00039 -0.00030
F3 -0.00015 -0.00022 0.00214
F4 -0.00119 -0.00020 0.00009
F5 0.00462 -0.00308 0.00563
F6 0.00017 -0.00035 0.00012
F7 0.00011 0.00014 0.00025
F8 0.00007 0.00003 -0.00097
F9 -0.00005 0.00020 0.00206
F10 0.00019 0.00024 0.00427
F11 0.00186 -0.00016 -0.00140
F12 0.01321 0.00814 0.00550
F13 -0.00014 -0.00042 0.00003
F14 0.00002 0.00091 0.00090
F15 0.00023 0.00030 0.00001
F16 -0.00036 -0.00034 0.00066
F17 0.00013 0.00132 0.00027
F18 -0.01812 -0.00446 0.02255
F19 0.01160 0.00921 -0.00269
F20 0.00026 0.00088 0.00087
F21 0.00020 -0.00013 0.00089
F22 0.00109 0.00033 -0.00084
F23 0.00035 -0.00003 -0.00066
F24 -0.00020 -0.00003 0.00008
F25 -0.00011 -0.00074 0.00055
F26 0.00107 -0.00024 0.00008
F27 -0.00303 -0.01141 -0.00928
F28 0.00003 -0.00195 0.00044
F29 -0.00004 0.00011 -0.00069
F30 -0.00030 0.00122 -0.00026
F31 -0.00005 -0.00081 0.00021
F32 0.00006 0.00005 0.00045
F33 -0.01599 0.00682 -0.06801
F34 -0.00804 0.00438 0.00293
F35 -0.00027 -0.00609 0.01793
F36 0.00032 0.00031 0.00107
F37 -0.00022 0.00019 0.00032
F38 -0.00011 0.00031 -0.00052
F39 -0.00007 0.00070 0.00033
F40 -0.00081 -0.00128 -0.00109
F41 0.00125 -0.00171 -0.00307
F42 -0.00001 -0.00010 0.00266
F43 -0.00040 -0.00020 0.00048
F44 0.00011 0.00653 -0.00132
Ti1 0.00012 0.00098 -0.00168
Ti2 0.00008 -0.00147 -0.00164
Mn1 -0.00062 -0.00463 0.00309
Mn2 -0.00034 -0.00007 -0.00454
Mn3 0.00013 0.00003 -0.00163
Fe1 -0.00027 -0.00060 -0.00194
Fe2 0.00015 -0.00062 -0.00226
Zr1 -0.00107 0.00007 -0.00596
Zr2 0.00223 0.00302 -0.00686
Sn1 -0.00021 0.00007 0.00384
Sn2 0.01274 -0.00526 0.01755
Sn3 -0.00026 -0.00016 0.01975

F33 moved by -0.00222 -0.00245 -0.01463; energy -87831.635694
F1 0.00017 -0.00028 0.00159
F2 -0.00010 -0.00056 -0.00074
F3 -0.00005 -0.00003 -0.00172
F4 0.00086 0.00006 -0.00055
F5 -0.00463 0.00279 -0.00574
F6 0.00015 -0.00029 -0.00034
F7 0.00038 0.00001 -0.00038
F8 0.00007 -0.00048 0.00065
F9 0.00034 0.00051 -0.00265
F10 0.00000 -0.00019 -0.00487
F11 -0.00022 0.00020 0.00131
F12 -0.01375 -0.00769 -0.00516
F13 -0.00020 0.00028 -0.00014
F14 0.00023 -0.00130 -0.00087
F15 0.00042 -0.00016 -0.00074
F16 0.00049 -0.00037 -0.00060
F17 0.00025 -0.00187 -0.00049
F18 0.01784 0.00464 -0.02236
F19 -0.01114 -0.00874 0.00227
F20 -0.00021 -0.00104 -0.00084
F21 -0.00070 0.00009 -0.00100
F22 -0.00031 0.00018 -0.00005
F23 0.00020 0.00043 0.00095
F24 -0.00025 -0.00093 -0.00088
F25 -0.00003 0.00091 -0.00056
F26 -0.00141 0.00013 -0.00044
F27 0.00405 0.01059 0.00934
F28 -0.00003 0.00133 -0.00021
F29 -0.00011 -0.00023 0.00009
F30 0.00035 -0.00208 0.00056
F31 -0.00007 0.00109 -0.00056
F32 -0.00028 -0.00009 -0.00038
F33 0.01788 -0.00705 0.06848
F34 0.00868 -0.00393 -0.00236
F35 0.00008 0.00587 -0.01904
F36 -0.00045 -0.00109 -0.00128
F37 -0.00018 -0.00009 -0.00052
F38 0.00017 0.00007 0.00047
F39 -0.00006 0.00038 -0.00059
F40 0.00032 0.00078 0.00048
F41 -0.00128 0.00185 0.00248
F42 -0.00014 -0.00002 -0.00294
F43 0.00038 0.00050 -0.00060
F44 0.00055 -0.00645 0.00128
Ti1 0.00043 -0.00082 0.00236
Ti2 -0.00011 0.00261 0.00427
Mn1 -0.00084 0.00477 -0.00372
Mn2 0.00080 0.00094 0.00592
Mn3 0.00004 -0.00015 0.00265
Fe1 -0.00056 0.00025 0.00154
Fe2 0.00013 0.00028 0.00328
Zr1 0.00098 0.00052 0.00688
Zr2 -0.00141 -0.00240 0.00659
Sn1 -0.00157 -0.00179 -0.00338
Sn2 -0.01641 0.00687 -0.01748
Sn3 0.00026 0.00115 -0.01935

F34 moved by 0.01500 0.00000 0.00001; energy -87831.635885
F1 0.00017 -0.00014 0.00063
F2 0.00384 -0.00542 -0.00401
F3 0.00000 0.00015 -0.00083
F4 -0.00203 0.00012 -0.00055
F5 -0.00118 0.00002 0.00016
F6 0.00008 0.00247 -0.00005
F7 0.00006 0.00008 -0.00010
F8 -0.00174 -0.00250 0.00120
F9 0.00012 0.00060 0.00059
F10 0.00012 0.00000 0.00077
F11 0.01327 0.00013 0.00981
F12 0.00241 0.00044 0.00022
F13 0.00549 0.00709 -0.00606
F14 0.00018 -0.00028 -0.00016
F15 0.00237 0.00011 -0.00018
F16 0.00008 -0.00037 0.00034
F17 0.00108 -0.00013 0.00143
F18 0.00124 0.00031 -0.00161
F19 -0.00110 0.00173 0.00053
F20 -0.00003 -0.00006 0.00002
F21 -0.00017 -0.00002 -0.00012
F22 0.00026 0.00054 -0.00046
F23 0.00030 0.00009 0.00010
F24 0.00554 0.00780 0.00576
F25 -0.00012 0.00025 -0.00003
F26 0.00195 -0.00003 -0.00040
F27 0.00381 0.00072 -0.00283
F28 0.00003 -0.00126 0.00009
F29 -0.00004 0.00002 -0.00025
F30 0.00059 -0.00037 0.00024
F31 -0.00001 -0.00001 -0.00014
F32 0.00006 -0.00006 0.00002
F33 0.00990 -0.00484 -0.00932
F34 -0.04279 0.00271 0.02458
F35 0.00325 -0.00517 0.00340
F36 -0.00024 -0.00039 -0.00001
F37 -0.00222 0.00008 0.00007
F38 0.00002 0.00006 0.00018
F39 0.00083 0.00076 -0.00155
F40 0.00089 -0.00050 0.00042
F41 0.00131 0.00032 -0.00034
F42 -0.00001 -0.00008 -0.00142
F43 -0.00009 0.00015 -0.00003
F44 0.00034 -0.00056 0.00000
Ti1 -0.00048 -0.00317 0.00687
Ti2 -0.00013 -0.00230 -0.00522
Mn1 -0.00035 -0.00060 -0.00027
Mn2 0.00016 0.00160 -0.00277
Mn3 -0.00043 0.00147 0.00437
Fe1 -0.00040 -0.00022 0.00034
Fe2 0.00022 -0.00001 0.00023
Zr1 0.00047 0.00024 -0.00009
Zr2 -0.00036 0.00011 0.00071
Sn1 -0.00106 0.00041 0.00013
Sn2 0.00922 -0.00129 -0.02609
Sn3 -0.01462 -0.00088 0.00158

F34 moved by -0.01500 0.00000 -0.00001; energy -87831.635881
F1 0.00021 -0.00030 0.00049
F2 -0.00401 0.00510 0.00291
F3 -0.00019 -0.00040 0.00124
F4 0.00167 -0.00026 0.00009
F5 0.00105 -0.00021 -0.00036
F6 0.00024 -0.00311 -0.00017
F7 0.00041 0.00006 -0.00003
F8 0.00187 0.00213 -0.00156
F9 0.00018 0.00012 -0.00120
F10 0.00008 0.00006 -0.00130
F11 -0.01155 -0.00008 -0.00966
F12 -0.00260 0.00022 0.00029
F13 -0.00570 -0.00700 0.00585
F14 0.00007 -0.00012 0.00019
F15 -0.00172 0.00003 -0.00055
F16 0.00006 -0.00034 -0.00027
F17 -0.00073 -0.00038 -0.00170
F18 -0.00091 -0.00002 0.00114
F19 0.00143 -0.00139 -0.00088
F20 0.00008 -0.00011 0.00000
F21 -0.00033 -0.00002 0.00001
F22 0.00051 -0.00004 -0.00043
F23 0.00026 0.00031 0.00019
F24 -0.00612 -0.00902 -0.00664
F25 -0.00002 -0.00007 0.00001
F26 -0.00225 -0.00007 0.00003
F27 -0.00278 -0.00197 0.00318
F28 -0.00002 0.00059 0.00013
F29 -0.00011 -0.00015 -0.00035
F30 -0.00055 -0.00053 0.00006
F31 -0.00011 0.00028 -0.00021
F32 -0.00027 0.00001 0.00005
F33 -0.00926 0.00598 0.00892
F34 0.04269 -0.00214 -0.02137
F35 -0.00353 0.00478 -0.00385
F36 0.00011 -0.00039 -0.00021
F37 0.00183 0.00002 -0.00028
F38 0.00004 0.00033 -0.00022
F39 -0.00093 0.00032 0.00126
F40 -0.00139 0.00002 -0.00100
F41 -0.00142 -0.00013 -0.00025
F42 -0.00014 -0.00004 0.00112
F43 0.00007 0.00015 -0.00009
F44 0.00033 0.00061 0.00002
Ti1 0.00103 0.00334 -0.00614
Ti2 0.00010 0.00341 0.00791
Mn1 -0.00112 0.00081 -0.00038
Mn2 0.00028 -0.00077 0.00418
Mn3 0.00060 -0.00159 -0.00332
Fe1 -0.00043 -0.00012 -0.00073
Fe2 0.00006 -0.00032 0.00076
Zr1 -0.00056 0.00034 0.00105
Zr2 0.00117 0.00049 -0.00097
Sn1 -0.00075 -0.00220 0.00032
Sn2 -0.01145 0.00209 0.02377
Sn3 0.01449 0.00164 -0.00113

F34 moved by 0.00645 0.01354 -0.00001; energy -87831.635917
F1 0.00017 0.00051 0.00072
F2 -0.00330 0.00154 0.00136
F3 0.00006 0.00019 -0.00118
F4 -0.00132 0.00028 -0.00098
F5 -0.00048 -0.00083 0.00000
F6 0.00019 0.00361 0.00001
F7 0.00038 0.00010 -0.00013
F8 -0.00247 0.00875 -0.00698
F9 0.00017 0.00059 0.00137
F10 0.00009 -0.00006 -0.00085
F11 0.00717 -0.00217 0.00456
F12 0.00095 -0.00021 -0.00018
F13 0.00904 0.00858 -0.00849
F14 0.00013 -0.00031 -0.00004
F15 0.00229 0.00008 0.00013
F16 0.00003 -0.00048 0.00034
F17 0.00088 -0.00275 0.00102
F18 0.00028 -0.00008 0.00005
F19 -0.00008 0.00739 0.00335
F20 0.00005 -0.00038 0.00018
F21 -0.00012 -0.00007 0.00007
F22 0.00195 0.00106 -0.00060
F23 0.00027 0.00138 0.00035
F24 0.01020 0.01028 0.00860
F25 -0.00010 0.00028 -0.00009
F26 0.00153 -0.00005 -0.00062
F27 0.00483 -0.00146 -0.00255
F28 -0.00014 0.00173 0.00020
F29 -0.00007 0.00039 0.00034
F30 0.00016 0.00094 0.00016
F31 -0.00002 0.00034 -0.00011
F32 -0.00026 0.00002 -0.00005
F33 -0.00341 -0.00217 0.00085
F34 -0.01604 -0.03500 -0.00768
F35 -0.00361 0.00168 -0.00264
F36 -0.00014 -0.00054 0.00012
F37 -0.00156 0.00067 0.00097
F38 0.00016 0.00085 -0.00096
F39 0.00037 -0.00175 -0.00086
F40 0.00039 -0.00048 0.00017
F41 0.00026 0.00111 -0.00028
F42 -0.00008 -0.00021 0.00066
F43 -0.00012 0.00014 0.00008
F44 -0.00105 0.00054 -0.00004
Ti1 -0.00150 -0.00174 0.00922
Ti2 -0.00236 -0.00121 -0.00880
Mn1 -0.00005 -0.00629 -0.00043
Mn2 0.00085 0.00113 0.00296
Mn3 0.00085 0.00058 -0.00186
Fe1 -0.00038 -0.00038 0.00099
Fe2 0.00016 -0.00033 0.00033
Zr1 0.00027 0.00087 -0.00078
Zr2 0.00013 0.00042 -0.00089
Sn1 -0.00151 -0.00840 0.00080
Sn2 0.00168 0.00822 0.00796
Sn3 -0.00577 0.00308 0.00005

F34 moved by -0.00645 -0.01354 0.00001; energy -87831.635905
F1 0.00021 -0.00094 0.00041
F2 0.00307 -0.00170 -0.00240
F3 -0.00025 -0.00045 0.00158
F4 0.00095 -0.00041 0.00051
F5 0.00035 0.00064 -0.00021
F6 0.00013 -0.00426 -0.00024
F7 0.00010 0.00005 0.00001
F8 0.00269 -0.00923 0.00679
F9 0.00012 0.00012 -0.00200
F10 0.00011 0.00012 0.00032
F11 -0.00564 0.00218 -0.00465
F12 -0.00113 0.00088 0.00069
F13 -0.00898 -0.00835 0.00817
F14 0.00012 -0.00009 0.00006
F15 -0.00167 0.00007 -0.00087
F16 0.00011 -0.00022 -0.00028
F17 -0.00051 0.00226 -0.00126
F18 0.00005 0.00037 -0.00055
F19 0.00041 -0.00695 -0.00360
F20 0.00000 0.00021 -0.00015
F21 -0.00039 0.00003 -0.00019
F22 -0.00118 -0.00055 -0.00029
F23 0.00030 -0.00098 -0.00005
F24 -0.01114 -0.01173 -0.00963
F25 -0.00004 -0.00010 0.00007
F26 -0.00181 -0.00006 0.00025
F27 -0.00381 0.00024 0.00290
F28 0.00015 -0.00239 0.00002
F29 -0.00009 -0.00051 -0.00093
F30 -0.00012 -0.00181 0.00015
F31 -0.00010 -0.00006 -0.00024
F32 0.00006 -0.00006 0.00012
F33 0.00423 0.00312 -0.00152
F34 0.01640 0.03606 0.01132
F35 0.00336 -0.00221 0.00223
F36 0.00001 -0.00024 -0.00034
F37 0.00119 -0.00058 -0.00119
F38 -0.00010 -0.00048 0.00093
F39 -0.00049 0.00282 0.00060
F40 -0.00089 0.00000 -0.00078
F41 -0.00036 -0.00095 -0.00031
F42 -0.00007 0.00008 -0.00096
F43 0.00010 0.00017 -0.00021
F44 0.00172 -0.00050 0.00006
Ti1 0.00206 0.00195 -0.00844
Ti2 0.00231 0.00228 0.01156
Mn1 -0.00139 0.00643 -0.00024
Mn2 -0.00041 -0.00031 -0.00156
Mn3 -0.00068 -0.00068 0.00288
Fe1 -0.00046 0.00004 -0.00138
Fe2 0.00012 0.00000 0.00066
Zr1 -0.00036 -0.00029 0.00176
Zr2 0.00068 0.00018 0.00066
Sn1 -0.00031 0.00670 -0.00036
Sn2 -0.00434 -0.00756 -0.01042
Sn3 0.00564 -0.00236 0.00043

F34 moved by 0.00222 0.00245 0.01463; energy -87831.633350
F1 0.00037 -0.00014 -0.00184
F2 -0.00360 0.00331 -0.00110
F3 -0.00038 -0.00039 0.00369
F4 -0.00099 -0.00173 0.00130
F5 0.00000 0.00005 0.00198
F6 0.00016 0.00050 0.00017
F7 0.00025 0.00006 0.00077
F8 0.00107 -0.01435 0.00173
F9 0.00003 0.00034 0.00388
F10 0.00007 -0.00021 0.00285
F11 0.02147 -0.00038 0.00697
F12 0.00028 -0.00012 -0.00416
F13 -0.00162 -0.00152 -0.00263
F14 0.00014 0.00031 0.00108
F15 0.00185 0.00040 -0.00005
F16 -0.00013 -0.00045 0.00170
F17 0.00352 0.00045 0.00324
F18 -0.00057 0.00021 0.00299
F19 0.00047 0.01118 0.00145
F20 0.00017 0.00011 0.00115
F21 0.00021 0.00002 0.00117
F22 0.00042 0.00046 -0.00121
F23 0.00010 0.00035 -0.00290
F24 0.00565 0.00590 0.00014
F25 -0.00004 -0.00008 0.00112
F26 -0.00068 -0.00040 0.00002
F27 -0.00480 -0.00227 0.00124
F28 -0.00002 0.00008 0.00048
F29 -0.00018 0.00014 0.00064
F30 -0.00019 -0.00071 -0.00050
F31 0.00001 -0.00031 0.00086
F32 -0.00010 -0.00008 0.00090
F33 -0.01389 0.00457 0.00321
F34 0.01857 -0.02789 -0.39372
F35 0.00306 -0.00433 -0.00041
F36 0.00050 0.00051 0.00208
F37 0.00000 0.00242 0.00220
F38 -0.00012 -0.00012 0.00251
F39 -0.00268 -0.00114 0.00226
F40 0.00015 -0.00059 0.00307
F41 -0.00049 0.00276 -0.00109
F42 -0.00013 -0.00003 0.00388
F43 -0.00044 0.00000 0.00109
F44 0.00086 0.00035 -0.00037
Ti1 0.00566 0.00583 -0.00243
Ti2 -0.00702 -0.00682 -0.00590
Mn1 -0.00031 -0.00515 0.00432
Mn2 -0.00286 0.00421 -0.00362
Mn3 0.00379 -0.00359 -0.00406
Fe1 -0.00042 -0.00022 -0.00527
Fe2 0.00025 0.00010 -0.00408
Zr1 -0.00043 -0.00020 -0.00882
Zr2 0.00039 0.00013 -0.00899
Sn1 0.00054 0.00159 0.00567
Sn2 -0.02682 0.02431 0.37834
Sn3 -0.00108 0.00251 0.00285

F34 moved by -0.00222 -0.00245 -0.01463; energy -87831.633484
F1 0.00001 -0.00031 0.00293
F2 0.00334 -0.00346 0.00013
F3 0.00018 0.00014 -0.00325
F4 0.00066 0.00164 -0.00179
F5 -0.00016 -0.00023 -0.00235
F6 0.00016 -0.00117 -0.00039
F7 0.00023 0.00008 -0.00089
F8 -0.00088 0.01363 -0.00208
F9 0.00026 0.00037 -0.00447
F10 0.00012 0.00027 -0.00336
F11 -0.01930 0.00040 -0.00693
F12 -0.00045 0.00077 0.00461
F13 0.00120 0.00131 0.00264
F14 0.00012 -0.00070 -0.00104
F15 -0.00122 -0.00026 -0.00068
F16 0.00027 -0.00026 -0.00163
F17 -0.00328 -0.00099 -0.00359
F18 0.00090 0.00008 -0.00346
F19 -0.00011 -0.01052 -0.00175
F20 -0.00012 -0.00027 -0.00112
F21 -0.00071 -0.00006 -0.00128
F22 0.00035 0.00005 0.00031
F23 0.00045 0.00005 0.00317
F24 -0.00613 -0.00690 -0.00079
F25 -0.00010 0.00026 -0.00113
F26 0.00037 0.00031 -0.00038
F27 0.00569 0.00098 -0.00091
F28 0.00002 -0.00075 -0.00025
F29 0.00002 -0.00026 -0.00124
F30 0.00022 -0.00017 0.00079
F31 -0.00013 0.00059 -0.00120
F32 -0.00011 0.00004 -0.00082
F33 0.01429 -0.00344 -0.00387
F34 -0.01494 0.02726 0.36432
F35 -0.00325 0.00379 0.00009
F36 -0.00063 -0.00129 -0.00229
F37 -0.00040 -0.00241 -0.00248
F38 0.00018 0.00050 -0.00253
F39 0.00264 0.00226 -0.00257
F40 -0.00065 0.00010 -0.00363
F41 0.00038 -0.00256 0.00049
F42 -0.00002 -0.00010 -0.00415
F43 0.00042 0.00030 -0.00121
F44 -0.00018 -0.00031 0.00038
Ti1 -0.00518 -0.00573 0.00300
Ti2 0.00710 0.00808 0.00849
Mn1 -0.00112 0.00527 -0.00490
Mn2 0.00335 -0.00345 0.00498
Mn3 -0.00368 0.00353 0.00505
Fe1 -0.00042 -0.00013 0.00485
Fe2 0.00004 -0.00043 0.00506
Zr1 0.00035 0.00079 0.00975
Zr2 0.00042 0.00047 0.00870
Sn1 -0.00234 -0.00335 -0.00517
Sn2 0.02085 -0.02211 -0.34793
Sn3 0.00089 -0.00175 -0.00231

F35 moved by 0.01500 0.00000 0.00001; energy -87831.635877
F1 0.00605 0.00758 0.00738
F2 -0.00017 -0.00026 -0.00070
F3 0.00101 -0.00015 0.00055
F4 0.00876 -0.00037 -0.00961
F5 -0.00005 -0.00015 0.00017
F6 0.00086 -0.00019 -0.00012
F7 0.00016 0.00007 0.00005
F8 0.00012 -0.00157 -0.00026
F9 0.00015 0.00037 -0.00015
F10 -0.00571 0.00009 0.00257
F11 0.00211 -0.00002 0.00011
F12 0.00169 0.00329 -0.00254
F13 0.00090 0.00000 -0.00082
F14 0.00016 -0.00018 0.00006
F15 0.00018 0.00023 -0.00038
F16 0.00012 -0.00037 0.00011
F17 -0.00147 0.00084 0.00010
F18 0.00006 0.00022 -0.00019
F19 0.00013 -0.00004 0.00001
F20 0.00002 -0.00001 0.00025
F21 -0.00028 0.00000 0.00000
F22 0.00207 0.00027 -0.00051
F23 0.00481 -0.00524 -0.00339
F24 -0.00021 -0.00061 -0.00064
F25 -0.00006 0.00003 0.00005
F26 0.01321 0.00023 0.00968
F27 0.00011 -0.00061 0.00020
F28 -0.00205 -0.00127 0.00049
F29 -0.00006 0.00009 0.00213
F30 -0.00011 0.00087 0.00033
F31 -0.00010 0.00006 -0.00002
F32 -0.00016 -0.00003 0.00014
F33 -0.00241 0.00049 -0.00008
F34 0.00367 -0.00530 0.00398
F35 -0.04358 -0.00161 -0.03019
F36 -0.00014 -0.00041 -0.00009
F37 -0.00003 -0.00012 -0.00011
F38 0.00001 0.00012 -0.00002
F39 0.00082 0.00063 -0.00015
F40 -0.00023 -0.00012 -0.00017
F41 0.00009 0.00041 -0.00087
F42 -0.00006 -0.00011 0.00004
F43 0.00000 0.00011 0.00002
F44 -0.00127 -0.00004 -0.00026
Ti1 -0.01502 0.00003 0.00050
Ti2 0.00004 0.00008 0.00159
Mn1 0.00026 -0.00019 -0.00415
Mn2 0.02757 0.00032 0.02314
Mn3 0.00020 0.00043 0.00068
Fe1 -0.00057 -0.00014 -0.00042
Fe2 0.00036 -0.00002 -0.00112
Zr1 -0.00004 0.00031 0.00002
Zr2 0.00036 0.00025 -0.00051
Sn1 -0.00115 0.00071 0.00420
Sn2 -0.00128 0.00191 -0.00342
Sn3 0.00016 -0.00098 0.00229

F35 moved by -0.01500 0.00000 -0.00001; energy -87831.635882
F1 -0.00555 -0.00779 -0.00615
F2 -0.00008 0.00008 -0.00038
F3 -0.00120 -0.00009 -0.00018
F4 -0.00879 0.00023 0.00883
F5 -0.00008 -0.00004 -0.00036
F6 -0.00055 -0.00038 -0.00011
F7 0.00030 0.00008 -0.00016
F8 0.00003 0.00111 -0.00006
F9 0.00015 0.00035 -0.00044
F10 0.00591 -0.00004 -0.00306
F11 -0.00047 0.00006 -0.00019
F12 -0.00191 -0.00271 0.00307
F13 -0.00124 -0.00014 0.00070
F14 0.00009 -0.00023 -0.00003
F15 0.00044 -0.00009 -0.00036
F16 0.00002 -0.00034 -0.00003
F17 0.00185 -0.00115 -0.00030
F18 0.00026 0.00007 -0.00027
F19 0.00021 0.00042 -0.00034
F20 0.00003 -0.00015 -0.00020
F21 -0.00022 -0.00003 -0.00010
F22 -0.00128 0.00024 -0.00039
F23 -0.00437 0.00581 0.00374
F24 -0.00024 -0.00035 -0.00021
F25 -0.00009 0.00015 -0.00006
F26 -0.01403 -0.00035 -0.01043
F27 0.00090 -0.00063 0.00012
F28 0.00207 0.00037 -0.00021
F29 -0.00009 -0.00021 -0.00262
F30 0.00014 -0.00172 -0.00004
F31 -0.00002 0.00021 -0.00032
F32 -0.00003 -0.00002 -0.00006
F33 0.00309 0.00052 -0.00059
F34 -0.00312 0.00565 -0.00330
F35 0.04290 0.00084 0.02730
F36 0.00000 -0.00036 -0.00011
F37 -0.00033 0.00021 -0.00010
F38 0.00005 0.00026 0.00001
F39 -0.00094 0.00040 -0.00012
F40 -0.00027 -0.00036 -0.00040
F41 -0.00020 -0.00023 0.00029
F42 -0.00009 -0.00003 -0.00031
F43 -0.00003 0.00019 -0.00013
F44 0.00191 0.00008 0.00028
Ti1 0.01558 0.00012 0.00023
Ti2 -0.00005 0.00093 0.00112
Mn1 -0.00168 0.00037 0.00352
Mn2 -0.02657 0.00057 -0.01891
Mn3 -0.00004 -0.00043 0.00040
Fe1 -0.00027 -0.00021 0.00001
Fe2 -0.00006 -0.00030 0.00198
Zr1 -0.00005 0.00026 0.00088
Zr2 0.00046 0.00037 0.00019
Sn1 -0.00066 -0.00244 -0.00374
Sn2 -0.00152 -0.00092 0.00379
Sn3 -0.00028 0.00174 -0.00182

F35 moved by 0.00645 0.01354 -0.00001; energy -87831.635852
F1 0.00953 0.00865 0.00951
F2 -0.00020 0.00060 -0.00086
F3 0.00038 -0.00015 0.00063
F4 0.00405 -0.00194 -0.00403
F5 -0.00008 -0.00015 -0.00003
F6 0.00047 0.00073 -0.00016
F7 0.00026 0.00004 0.00014
F8 -0.00005 0.00083 -0.00017
F9 0.00010 0.00075 0.00060
F10 -0.00230 -0.00503 0.00279
F11 0.00117 -0.00006 -0.00038
F12 0.00303 0.00367 -0.00361
F13 0.00024 -0.00034 -0.00056
F14 0.00015 -0.00021 0.00008
F15 0.00162 0.00079 -0.00038
F16 -0.00002 -0.00038 0.00014
F17 0.00000 0.01063 0.00773
F18 0.00022 0.00013 -0.00033
F19 0.00008 -0.00122 -0.00018
F20 0.00006 -0.00036 0.00025
F21 -0.00007 0.00001 0.00003
F22 0.00136 0.00036 -0.00023
F23 -0.00279 0.00155 0.00137
F24 -0.00031 0.00012 -0.00130
F25 -0.00006 0.00027 0.00011
F26 0.00573 -0.00172 0.00449
F27 0.00044 -0.00036 -0.00013
F28 -0.00184 0.00317 -0.01114
F29 -0.00005 0.00015 0.00289
F30 -0.00004 0.00149 0.00038
F31 -0.00011 0.00010 -0.00011
F32 -0.00012 -0.00003 0.00028
F33 -0.00058 0.00055 -0.00577
F34 -0.00277 0.00199 -0.00189
F35 -0.02007 -0.04224 -0.01842
F36 -0.00015 -0.00025 0.00036
F37 -0.00143 0.00059 0.00002
F38 0.00000 0.00019 0.00039
F39 0.00028 0.00052 -0.00005
F40 -0.00024 -0.00002 -0.00035
F41 -0.00001 -0.00110 -0.00032
F42 -0.00004 0.00031 -0.00045
F43 -0.00018 0.00024 -0.00002
F44 -0.00086 -0.00001 0.00023
Ti1 -0.00636 0.00104 0.00045
Ti2 0.00010 -0.00725 0.00196
Mn1 0.00022 0.00027 -0.00524
Mn2 0.01187 0.02654 0.01898
Mn3 0.00019 -0.00369 0.00105
Fe1 -0.00050 -0.00022 -0.00083
Fe2 0.00036 0.00014 -0.00131
Zr1 0.00003 0.00016 -0.00073
Zr2 0.00039 0.00003 -0.00006
Sn1 0.00014 -0.00072 -0.00122
Sn2 -0.00058 0.00134 0.00219
Sn3 -0.00065 -0.00051 0.00309

F35 moved by -0.00645 -0.01354 0.00001; energy -87831.635864
F1 -0.00876 -0.00877 -0.00815
F2 -0.00006 -0.00078 -0.00021
F3 -0.00057 -0.00010 -0.00020
F4 -0.00442 0.00175 0.00355
F5 -0.00005 -0.00004 -0.00017
F6 -0.00016 -0.00140 -0.00006
F7 0.00022 0.00010 -0.00025
F8 0.00021 -0.00129 -0.00016
F9 0.00020 -0.00004 -0.00121
F10 0.00249 0.00509 -0.00330
F11 0.00045 0.00010 0.00029
F12 -0.00334 -0.00313 0.00420
F13 -0.00057 0.00021 0.00042
F14 0.00010 -0.00018 -0.00005
F15 -0.00100 -0.00065 -0.00036
F16 0.00016 -0.00033 -0.00007
F17 0.00041 -0.01143 -0.00823
F18 0.00011 0.00016 -0.00013
F19 0.00026 0.00158 -0.00016
F20 -0.00001 0.00020 -0.00021
F21 -0.00043 -0.00004 -0.00014
F22 -0.00055 0.00015 -0.00067
F23 0.00333 -0.00117 -0.00110
F24 -0.00014 -0.00109 0.00049
F25 -0.00008 -0.00010 -0.00012
F26 -0.00605 0.00168 -0.00491
F27 0.00058 -0.00088 0.00044
F28 0.00175 -0.00367 0.01109
F29 -0.00011 -0.00026 -0.00335
F30 0.00007 -0.00233 -0.00008
F31 -0.00001 0.00016 -0.00023
F32 -0.00008 -0.00001 -0.00019
F33 0.00128 0.00048 0.00519
F34 0.00329 -0.00147 0.00250
F35 0.01931 0.04124 0.01532
F36 0.00002 -0.00052 -0.00057
F37 0.00107 -0.00049 -0.00023
F38 0.00005 0.00019 -0.00040
F39 -0.00040 0.00058 -0.00022
F40 -0.00026 -0.00045 -0.00023
F41 -0.00010 0.00128 -0.00026
F42 -0.00011 -0.00043 0.00016
F43 0.00016 0.00006 -0.00009
F44 0.00148 0.00005 -0.00022
Ti1 0.00691 -0.00087 0.00027
Ti2 -0.00013 0.00844 0.00071
Mn1 -0.00159 -0.00006 0.00463
Mn2 -0.01117 -0.02546 -0.01474
Mn3 -0.00002 0.00357 0.00001
Fe1 -0.00034 -0.00013 0.00038
Fe2 -0.00007 -0.00045 0.00217
Zr1 -0.00012 0.00041 0.00165
Zr2 0.00042 0.00058 -0.00024
Sn1 -0.00194 -0.00100 0.00171
Sn2 -0.00221 -0.00036 -0.00178
Sn3 0.00052 0.00124 -0.00262

F35 moved by 0.00222 0.00245 0.01463; energy -87831.633285
F1 0.00818 0.00800 0.00606
F2 0.00019 0.00036 -0.00426
F3 0.00013 -0.00012 0.00089
F4 -0.00540 -0.00026 0.00043
F5 0.00055 -0.00013 0.00367
F6 0.00018 0.00034 -0.00090
F7 -0.00148 0.00006 0.00118
F8 0.00015 0.00003 0.00022
F9 0.00002 0.00054 0.00038
F10 -0.00053 -0.00098 0.01949
F11 0.00115 -0.00018 0.00043
F12 -0.00169 -0.00154 -0.00023
F13 0.00042 -0.00009 -0.00477
F14 0.00019 0.00029 0.00075
F15 -0.00193 0.00009 -0.00108
F16 -0.00019 -0.00043 0.00126
F17 0.00012 0.01365 0.00226
F18 -0.00049 -0.00008 0.00290
F19 0.00074 -0.00013 0.00055
F20 -0.00007 0.00175 0.00183
F21 0.00011 0.00002 0.00072
F22 0.00156 0.00053 -0.00008
F23 -0.00421 0.00423 -0.00025
F24 -0.00066 -0.00025 -0.00477
F25 -0.00001 -0.00014 0.00077
F26 0.00791 -0.00027 0.00260
F27 0.00025 -0.00193 0.00098
F28 0.00020 -0.01446 0.00056
F29 0.00005 0.00040 0.00716
F30 -0.00010 0.00119 0.00048
F31 -0.00020 -0.00210 0.00128
F32 0.00179 -0.00024 0.00178
F33 -0.00018 -0.00859 0.01899
F34 0.00341 -0.00409 0.00006
F35 -0.03368 -0.01304 -0.38567
F36 0.00002 0.00089 0.00117
F37 0.00210 -0.00002 -0.00053
F38 -0.00007 0.00044 0.00340
F39 0.00006 0.00138 -0.00080
F40 -0.00040 -0.00016 0.00220
F41 -0.00080 -0.00007 0.00073
F42 0.00001 -0.00059 0.00103
F43 -0.00022 -0.00018 0.00070
F44 -0.00036 0.00086 0.00142
Ti1 -0.00141 -0.00014 0.00870
Ti2 0.00049 -0.00562 0.00834
Mn1 -0.00285 -0.00294 -0.00911
Mn2 0.02522 0.01504 0.34679
Mn3 -0.00023 0.00388 0.00648
Fe1 -0.00085 -0.00031 -0.00422
Fe2 0.00202 0.00122 -0.01377
Zr1 -0.00037 -0.00168 -0.00497
Zr2 0.00044 0.00163 -0.00653
Sn1 0.00345 -0.00525 -0.00591
Sn2 -0.00596 0.00587 -0.00585
Sn3 0.00328 0.00329 -0.00504

F35 moved by -0.00222 -0.00245 -0.01463; energy -87831.633121
F1 -0.00770 -0.00835 -0.00513
F2 -0.00045 -0.00055 0.00332
F3 -0.00033 -0.00013 -0.00046
F4 0.00570 0.00014 -0.00067
F5 -0.00071 -0.00006 -0.00402
F6 0.00014 -0.00095 0.00071
F7 0.00206 0.00009 -0.00136
F8 -0.00001 -0.00047 -0.00057
F9 0.00027 0.00017 -0.00094
F10 0.00065 0.00101 -0.02237
F11 0.00047 0.00022 -0.00055
F12 0.00160 0.00229 0.00064
F13 -0.00077 -0.00006 0.00485
F14 0.00006 -0.00073 -0.00075
F15 0.00259 0.00005 0.00038
F16 0.00033 -0.00028 -0.00123
F17 0.00028 -0.01475 -0.00236
F18 0.00084 0.00038 -0.00350
F19 -0.00044 0.00048 -0.00091
F20 0.00013 -0.00202 -0.00188
F21 -0.00063 -0.00007 -0.00086
F22 -0.00076 -0.00003 -0.00083
F23 0.00483 -0.00390 0.00043
F24 0.00022 -0.00071 0.00410
F25 -0.00013 0.00034 -0.00080
F26 -0.00895 0.00018 -0.00281
F27 0.00078 0.00076 -0.00071
F28 -0.00018 0.01459 -0.00002
F29 -0.00021 -0.00053 -0.00791
F30 0.00014 -0.00204 -0.00019
F31 0.00009 0.00251 -0.00169
F32 -0.00210 0.00021 -0.00179
F33 0.00081 0.00940 -0.01908
F34 -0.00303 0.00469 0.00046
F35 0.03519 0.01269 0.42024
F36 -0.00015 -0.00174 -0.00142
F37 -0.00250 0.00012 0.00034
F38 0.00013 -0.00007 -0.00355
F39 -0.00019 -0.00039 0.00057
F40 -0.00010 -0.00032 -0.00288
F41 0.00072 0.00023 -0.00135
F42 -0.00016 0.00046 -0.00130
F43 0.00021 0.00049 -0.00084
F44 0.00101 -0.00082 -0.00140
Ti1 0.00201 0.00033 -0.00838
Ti2 -0.00052 0.00684 -0.00596
Mn1 0.00150 0.00322 0.00877
Mn2 -0.02650 -0.01439 -0.37966
Mn3 0.00041 -0.00409 -0.00570
Fe1 0.00003 -0.00003 0.00394
Fe2 -0.00186 -0.00165 0.01552
Zr1 0.00030 0.00238 0.00608
Zr2 0.00038 -0.00109 0.00646
Sn1 -0.00531 0.00360 0.00660
Sn2 0.00341 -0.00505 0.00654
Sn3 -0.00359 -0.00267 0.00582

F36 moved by 0.01500 0.00000 0.00001; energy -87831.635496
F1 0.00020 -0.00020 0.00097
F2 -0.00003 -0.00022 0.00050
F3 0.00038 0.00120 -0.00069
F4 0.00006 0.00109 0.00079
F5 0.00095 -0.00056 0.01053
F6 -0.00013 0.00182 -0.00082
F7 -0.00058 0.00378 -0.00246
F8 -0.00004 0.00043 0.00021
F9 0.01055 0.02068 -0.01580
F10 0.00071 -0.00359 -0.00206
F11 -0.00023 -0.00002 0.00003
F12 0.00006 0.00028 0.00055
F13 -0.00016 0.00021 0.00077
F14 0.00460 0.00256 -0.00283
F15 0.00182 -0.00015 -0.00090
F16 -0.00361 -0.00556 -0.01512
F17 0.00071 -0.00111 -0.00433
F18 0.00107 0.00011 -0.00099
F19 0.00002 -0.00051 0.00027
F20 0.00872 -0.01375 0.01746
F21 0.00808 0.00073 0.00085
F22 0.00020 0.00031 -0.00038
F23 0.00023 0.00022 0.00050
F24 -0.00055 -0.00022 -0.00138
F25 0.00106 0.01280 -0.00054
F26 0.00086 0.00010 -0.00025
F27 0.00136 -0.00052 0.00046
F28 0.00013 -0.00099 0.00022
F29 -0.00036 -0.00065 0.00057
F30 0.00015 -0.00070 0.00020
F31 0.00025 -0.00128 -0.00039
F32 0.00095 -0.00038 -0.00032
F33 0.00094 0.00038 0.00002
F34 0.00006 0.00026 0.00092
F35 -0.00018 -0.00033 -0.00010
F36 -0.09405 -0.07043 -0.06615
F37 -0.00430 -0.00236 0.00337
F38 0.00017 0.00066 -0.00026
F39 0.00106 0.00220 0.00126
F40 0.00003 -0.00075 -0.00133
F41 0.00003 0.00006 -0.00028
F42 0.00540 -0.00348 0.00112
F43 -0.00587 -0.01059 -0.00679
F44 0.00051 -0.00003 0.00015
Ti1 -0.00236 -0.00506 -0.00202
Ti2 0.00666 0.00118 0.00955
Mn1 -0.00083 0.00066 -0.00163
Mn2 0.00191 0.00097 0.00123
Mn3 -0.00301 0.00258 -0.00490
Fe1 -0.00286 -0.00959 0.00297
Fe2 0.00489 0.00688 0.00247
Zr1 0.07417 0.06071 0.06697
Zr2 -0.01691 0.01047 0.01184
Sn1 -0.00102 -0.00141 -0.00037
Sn2 -0.00078 0.00035 -0.00447
Sn3 -0.00109 0.00073 0.00070

F36 moved by -0.01500 0.00000 -0.00001; energy -87831.635494
F1 0.00018 -0.00024 0.00015
F2 -0.00022 0.00004 -0.00154
F3 -0.00057 -0.00144 0.00112
F4 -0.00043 -0.00123 -0.00125
F5 -0.00110 0.00039 -0.01072
F6 0.00045 -0.00245 0.00060
F7 0.00100 -0.00364 0.00234
F8 0.00019 -0.00090 -0.00054
F9 -0.01032 -0.02041 0.01537
F10 -0.00051 0.00369 0.00154
F11 0.00185 0.00007 -0.00012
F12 -0.00024 0.00038 -0.00006
F13 -0.00018 -0.00034 -0.00089
F14 -0.00421 -0.00287 0.00276
F15 -0.00114 0.00030 0.00017
F16 0.00352 0.00487 0.01510
F17 -0.00033 0.00062 0.00413
F18 -0.00075 0.00018 0.00051
F19 0.00032 0.00092 -0.00060
F20 -0.00873 0.01374 -0.01780
F21 -0.00847 -0.00079 -0.00098
F22 0.00056 0.00019 -0.00052
F23 0.00032 0.00018 -0.00022
F24 0.00009 -0.00074 0.00056
F25 -0.00124 -0.01259 0.00055
F26 -0.00115 -0.00020 -0.00011
F27 -0.00034 -0.00072 -0.00015
F28 -0.00013 0.00032 0.00001
F29 0.00021 0.00053 -0.00116
F30 -0.00011 -0.00019 0.00010
F31 -0.00038 0.00154 0.00004
F32 -0.00114 0.00034 0.00039
F33 -0.00025 0.00062 -0.00063
F34 0.00042 0.00025 -0.00030
F35 -0.00004 -0.00020 -0.00032
F36 0.09470 0.07251 0.06878
F37 0.00385 0.00247 -0.00360
F38 -0.00011 -0.00027 0.00023
F39 -0.00117 -0.00109 -0.00149
F40 -0.00054 0.00027 0.00074
F41 -0.00014 0.00012 -0.00031
F42 -0.00537 0.00323 -0.00133
F43 0.00566 0.01083 0.00669
F44 0.00017 0.00007 -0.00013
Ti1 0.00290 0.00516 0.00270
Ti2 -0.00674 -0.00016 -0.00679
Mn1 -0.00063 -0.00050 0.00098
Mn2 -0.00147 -0.00010 0.00023
Mn3 0.00318 -0.00265 0.00583
Fe1 0.00203 0.00914 -0.00335
Fe2 -0.00464 -0.00712 -0.00156
Zr1 -0.07457 -0.06289 -0.06891
Zr2 0.01758 -0.00963 -0.01182
Sn1 -0.00078 -0.00031 0.00084
Sn2 -0.00202 0.00062 0.00484
Sn3 0.00098 0.00003 -0.00021

F36 moved by 0.00645 0.01354 -0.00001; energy -87831.634718
F1 0.00019 -0.00016 0.00089
F2 -0.00010 -0.00022 0.00014
F3 0.00079 0.00165 -0.00107
F4 0.00188 0.00212 0.00218
F5 0.00125 -0.00059 0.01741
F6 0.00003 0.00265 -0.00103
F7 0.00385 0.00926 -0.00634
F8 -0.00003 0.00110 0.00042
F9 0.02154 0.02431 -0.02329
F10 -0.00496 0.00639 0.00011
F11 -0.00041 -0.00002 0.00064
F12 -0.00004 0.00022 0.00105
F13 -0.00011 0.00021 0.00136
F14 0.00367 -0.00100 -0.00280
F15 0.00201 -0.00058 -0.00142
F16 -0.00689 -0.00760 -0.00235
F17 -0.00148 -0.00522 0.00157
F18 0.00050 -0.00038 0.00031
F19 0.00009 -0.00127 0.00028
F20 -0.00382 -0.01354 -0.00271
F21 0.01263 -0.00062 -0.00031
F22 0.00046 0.00034 -0.00041
F23 0.00021 0.00037 0.00067
F24 -0.00037 -0.00037 -0.00159
F25 0.00134 0.01536 -0.00020
F26 0.00029 0.00034 0.00004
F27 0.00153 -0.00040 0.00084
F28 -0.00010 0.00138 0.00028
F29 -0.00037 -0.00010 -0.00122
F30 0.00010 -0.00009 0.00032
F31 -0.00066 0.00344 -0.00053
F32 -0.00081 0.00102 -0.00067
F33 0.00096 0.00007 0.00049
F34 0.00016 0.00011 0.00142
F35 -0.00016 -0.00015 0.00104
F36 -0.10219 -0.16879 -0.10601
F37 -0.00333 -0.00051 -0.00199
F38 0.00031 0.00065 -0.00079
F39 0.00123 0.00081 0.00124
F40 -0.00056 -0.00028 0.00018
F41 0.00001 -0.00044 0.00000
F42 0.00204 -0.00234 -0.00191
F43 -0.01570 0.01161 0.00578
F44 0.00027 0.00002 0.00009
Ti1 -0.00439 -0.00567 -0.00337
Ti2 0.00424 0.00814 0.01249
Mn1 -0.00082 0.00049 -0.00065
Mn2 0.00322 -0.00301 -0.00552
Mn3 -0.00177 0.00233 -0.00156
Fe1 -0.00631 -0.01148 0.00416
Fe2 0.00838 -0.00656 0.01006
Zr1 0.08842 0.12563 0.10597
Zr2 -0.00341 0.01111 0.00608
Sn1 -0.00097 -0.00167 -0.00056
Sn2 -0.00135 0.00109 -0.00749
Sn3 -0.00048 0.00076 -0.00181

F36 moved by -0.00645 -0.01354 0.00001; energy -87831.634685
F1 0.00019 -0.00028 0.00022
F2 -0.00016 0.00004 -0.00121
F3 -0.00097 -0.00190 0.00152
F4 -0.00222 -0.00222 -0.00259
F5 -0.00140 0.00040 -0.01800
F6 0.00030 -0.00327 0.00082
F7 -0.00330 -0.00884 0.00601
F8 0.00019 -0.00159 -0.00076
F9 -0.02211 -0.02448 0.02330
F10 0.00503 -0.00627 -0.00060
F11 0.00207 0.00007 -0.00073
F12 -0.00014 0.00044 -0.00057
F13 -0.00023 -0.00035 -0.00148
F14 -0.00336 0.00057 0.00280
F15 -0.00135 0.00074 0.00070
F16 0.00695 0.00699 0.00270
F17 0.00191 0.00469 -0.00192
F18 -0.00019 0.00067 -0.00077
F19 0.00025 0.00170 -0.00061
F20 0.00403 0.01329 0.00299
F21 -0.01325 0.00059 0.00023
F22 0.00030 0.00016 -0.00050
F23 0.00034 0.00003 -0.00040
F24 -0.00008 -0.00060 0.00076
F25 -0.00148 -0.01519 0.00021
F26 -0.00057 -0.00044 -0.00041
F27 -0.00054 -0.00084 -0.00053
F28 0.00010 -0.00200 -0.00005
F29 0.00021 -0.00003 0.00063
F30 -0.00007 -0.00079 -0.00001
F31 0.00053 -0.00315 0.00019
F32 0.00063 -0.00107 0.00074
F33 -0.00029 0.00094 -0.00110
F34 0.00032 0.00040 -0.00082
F35 -0.00006 -0.00038 -0.00145
F36 0.10799 0.17503 0.11405
F37 0.00297 0.00065 0.00172
F38 -0.00025 -0.00028 0.00075
F39 -0.00134 0.00024 -0.00149
F40 0.00005 -0.00019 -0.00076
F41 -0.00012 0.00062 -0.00059
F42 -0.00224 0.00222 0.00162
F43 0.01594 -0.01145 -0.00597
F44 0.00041 0.00002 -0.00008
Ti1 0.00486 0.00582 0.00402
Ti2 -0.00447 -0.00724 -0.00971
Mn1 -0.00064 -0.00034 0.00001
Mn2 -0.00274 0.00387 0.00691
Mn3 0.00201 -0.00244 0.00265
Fe1 0.00536 0.01114 -0.00456
Fe2 -0.00798 0.00630 -0.00903
Zr1 -0.09397 -0.13133 -0.11385
Zr2 0.00447 -0.01054 -0.00645
Sn1 -0.00084 -0.00005 0.00106
Sn2 -0.00145 -0.00013 0.00797
Sn3 0.00038 -0.00001 0.00229

F36 moved by 0.00222 0.00245 0.01463; energy -87831.634545
F1 0.00013 -0.00015 0.00222
F2 0.00010 -0.00025 0.00081
F3 0.00065 0.00109 -0.00481
F4 0.00230 0.00225 0.00157
F5 0.00123 -0.00003 0.01270
F6 -0.00004 -0.00112 -0.00042
F7 0.00044 0.00044 -0.00219
F8 0.00006 0.00075 0.00103
F9 -0.00312 -0.00436 -0.01815
F10 -0.00268 0.00439 -0.00518
F11 0.00021 0.00017 0.00154
F12 -0.00021 0.00038 0.00217
F13 -0.00016 0.00005 0.00199
F14 0.00118 -0.00112 -0.00262
F15 -0.00159 -0.00069 -0.00071
F16 -0.01809 0.00500 0.02166
F17 -0.00689 -0.00205 0.01054
F18 -0.00015 0.00008 0.00135
F19 0.00021 -0.00114 0.00090
F20 0.01498 -0.01860 0.01418
F21 0.01235 -0.00082 -0.00161
F22 0.00026 0.00017 0.00016
F23 0.00036 0.00009 0.00177
F24 -0.00039 -0.00076 0.00229
F25 0.00094 0.01928 -0.00057
F26 -0.00022 0.00046 -0.00030
F27 0.00108 -0.00040 0.00149
F28 0.00013 -0.00075 -0.00012
F29 -0.00025 -0.00044 0.00166
F30 0.00009 -0.00030 0.00074
F31 -0.00036 0.00198 -0.00112
F32 -0.00023 0.00014 -0.00089
F33 0.00064 0.00027 0.00104
F34 0.00030 0.00044 0.00269
F35 -0.00011 0.00026 0.00124
F36 -0.08809 -0.11981 -0.19138
F37 -0.00060 -0.00693 0.00831
F38 0.00004 0.00048 0.00107
F39 0.00152 0.00230 0.00107
F40 -0.00113 0.00056 0.00119
F41 -0.00011 -0.00058 0.00072
F42 0.00261 -0.00208 -0.00588
F43 -0.01135 0.00848 -0.00270
F44 0.00027 -0.00005 0.00058
Ti1 -0.00442 -0.00432 -0.00148
Ti2 0.01070 0.01307 -0.00319
Mn1 -0.00075 0.00093 -0.00478
Mn2 0.00349 -0.00581 -0.00267
Mn3 -0.00470 0.00288 -0.00124
Fe1 -0.00210 -0.00830 0.00627
Fe2 0.00374 0.00383 0.01061
Zr1 0.08664 0.10840 0.14487
Zr2 0.00352 0.00274 0.01256
Sn1 -0.00095 -0.00072 -0.00456
Sn2 -0.00200 0.00012 -0.01049
Sn3 0.00052 0.00004 -0.00602

F36 moved by -0.00222 -0.00245 -0.01463; energy -87831.634499
F1 0.00025 -0.00029 -0.00110
F2 -0.00035 0.00008 -0.00187
F3 -0.00084 -0.00135 0.00521
F4 -0.00263 -0.00234 -0.00200
F5 -0.00137 -0.00015 -0.01296
F6 0.00035 0.00048 0.00019
F7 -0.00002 -0.00039 0.00212
F8 0.00009 -0.00123 -0.00135
F9 0.00361 0.00531 0.01746
F10 0.00288 -0.00438 0.00457
F11 0.00143 -0.00013 -0.00163
F12 0.00003 0.00028 -0.00168
F13 -0.00017 -0.00018 -0.00211
F14 -0.00098 0.00070 0.00267
F15 0.00222 0.00082 -0.00004
F16 0.01874 -0.00585 -0.02230
F17 0.00700 0.00155 -0.01046
F18 0.00048 0.00021 -0.00181
F19 0.00013 0.00156 -0.00123
F20 -0.01536 0.01881 -0.01446
F21 -0.01307 0.00083 0.00152
F22 0.00051 0.00033 -0.00106
F23 0.00020 0.00031 -0.00149
F24 -0.00007 -0.00022 -0.00311
F25 -0.00109 -0.01952 0.00054
F26 -0.00007 -0.00056 -0.00007
F27 -0.00007 -0.00084 -0.00117
F28 -0.00012 0.00008 0.00033
F29 0.00010 0.00032 -0.00222
F30 -0.00005 -0.00059 -0.00043
F31 0.00024 -0.00172 0.00077
F32 0.00004 -0.00019 0.00098
F33 0.00005 0.00073 -0.00164
F34 0.00017 0.00008 -0.00207
F35 -0.00010 -0.00078 -0.00165
F36 0.09478 0.12789 0.19904
F37 0.00025 0.00680 -0.00830
F38 0.00001 -0.00011 -0.00108
F39 -0.00162 -0.00120 -0.00132
F40 0.00063 -0.00105 -0.00176
F41 0.00001 0.00077 -0.00131
F42 -0.00277 0.00196 0.00554
F43 0.01142 -0.00812 0.00275
F44 0.00041 0.00010 -0.00056
Ti1 0.00491 0.00443 0.00220
Ti2 -0.01061 -0.01182 0.00596
Mn1 -0.00071 -0.00078 0.00411
Mn2 -0.00300 0.00658 0.00415
Mn3 0.00483 -0.00296 0.00232
Fe1 0.00133 0.00812 -0.00671
Fe2 -0.00359 -0.00400 -0.00975
Zr1 -0.09370 -0.11675 -0.15122
Zr2 -0.00242 -0.00226 -0.01302
Sn1 -0.00085 -0.00099 0.00502
Sn2 -0.00080 0.00084 0.01089
Sn3 -0.00064 0.00072 0.00649

F37 moved by 0.01500 0.00000 0.00001; energy -87831.633948
F1 0.00100 0.00016 -0.00012
F2 0.00915 0.00065 0.00827
F3 -0.00023 0.00167 -0.00038
F4 0.00328 0.00053 -0.00026
F5 -0.00007 -0.00003 0.00065
F6 0.00696 0.03464 -0.00081
F7 0.00038 0.00007 -0.00024
F8 -0.00087 0.00019 0.00018
F9 0.01191 0.00159 0.02849
F10 0.00004 -0.00201 -0.00191
F11 0.00101 0.00020 0.00014
F12 0.00148 -0.00059 -0.00096
F13 -0.00038 0.00189 0.00149
F14 0.00027 0.00102 -0.00073
F15 0.04766 0.00143 0.00554
F16 -0.00170 -0.00014 0.00010
F17 0.00920 -0.03260 0.00232
F18 0.00059 0.00023 -0.00105
F19 0.00017 0.00040 -0.00015
F20 0.00015 -0.00141 0.00003
F21 0.00363 -0.00022 0.00107
F22 0.00029 0.00102 -0.00124
F23 -0.00173 0.00023 0.00160
F24 0.00296 0.00027 -0.02607
F25 -0.00044 0.00176 0.00086
F26 -0.00273 -0.00032 0.00002
F27 0.00055 -0.00125 -0.00074
F28 0.01212 -0.04315 -0.00437
F29 0.00001 -0.00017 -0.00098
F30 0.00092 -0.00031 -0.00003
F31 0.00025 -0.00062 -0.00102
F32 -0.00031 -0.00008 -0.00021
F33 0.00014 0.00003 -0.00020
F34 -0.00179 -0.00031 0.00087
F35 0.00004 -0.00171 0.00245
F36 -0.00407 -0.00197 0.00049
F37 -0.29866 0.00648 0.02547
F38 -0.00010 0.00029 -0.00026
F39 0.00623 0.03915 -0.00113
F40 -0.00018 -0.00051 -0.00143
F41 -0.00009 -0.00049 -0.00018
F42 0.00844 0.00115 -0.01330
F43 -0.00279 0.00075 -0.00151
F44 0.00097 -0.00006 0.00021
Ti1 0.00088 -0.03309 -0.00339
Ti2 0.14028 -0.00709 -0.03513
Mn1 -0.00314 -0.00073 0.00124
Mn2 0.00007 0.02501 -0.00329
Mn3 0.04049 0.00319 0.01591
Fe1 0.00009 -0.00233 0.00063
Fe2 -0.00004 0.00158 0.00243
Zr1 0.00736 0.00412 -0.01155
Zr2 -0.00121 -0.00022 0.01005
Sn1 0.00247 -0.00145 -0.00075
Sn2 0.00140 0.00143 0.00015
Sn3 -0.00230 0.00167 0.00257

F37 moved by -0.01500 0.00000 -0.00001; energy -87831.633892
F1 -0.00061 -0.00061 0.00124
F2 -0.00957 -0.00078 -0.00877
F3 0.00005 -0.00188 0.00072
F4 -0.00349 -0.00069 -0.00023
F5 -0.00005 -0.00016 -0.00080
F6 -0.00655 -0.03536 0.00057
F7 0.00010 0.00006 0.00012
F8 0.00102 -0.00066 -0.00050
F9 -0.01172 -0.00096 -0.02954
F10 0.00016 0.00205 0.00126
F11 0.00059 -0.00015 -0.00021
F12 -0.00165 0.00125 0.00149
F13 0.00004 -0.00201 -0.00156
F14 -0.00003 -0.00141 0.00075
F15 -0.04877 -0.00131 -0.00646
F16 0.00179 -0.00058 0.00002
F17 -0.00875 0.03258 -0.00261
F18 -0.00027 0.00006 0.00059
F19 0.00017 -0.00004 -0.00018
F20 -0.00007 0.00119 0.00002
F21 -0.00407 0.00019 -0.00118
F22 0.00051 -0.00052 0.00035
F23 0.00226 0.00020 -0.00143
F24 -0.00319 -0.00126 0.02578
F25 0.00031 -0.00153 -0.00087
F26 0.00229 0.00024 -0.00040
F27 0.00048 0.00001 0.00107
F28 -0.01205 0.04118 0.00440
F29 -0.00017 0.00005 0.00044
F30 -0.00088 -0.00057 0.00034
F31 -0.00038 0.00090 0.00066
F32 0.00009 0.00004 0.00028
F33 0.00058 0.00096 -0.00039
F34 0.00226 0.00080 -0.00035
F35 -0.00025 0.00120 -0.00272
F36 0.00407 0.00113 -0.00040
F37 0.31061 -0.00708 -0.03073
F38 0.00016 0.00009 0.00026
F39 -0.00636 -0.03706 0.00076
F40 -0.00033 0.00003 0.00086
F41 -0.00002 0.00070 -0.00041
F42 -0.00853 -0.00121 0.01250
F43 0.00269 -0.00046 0.00148
F44 -0.00033 0.00010 -0.00018
Ti1 -0.00036 0.03284 0.00412
Ti2 -0.15980 0.00883 0.04234
Mn1 0.00167 0.00092 -0.00195
Mn2 0.00038 -0.02398 0.00460
Mn3 -0.03162 -0.00304 -0.01396
Fe1 -0.00092 0.00194 -0.00104
Fe2 0.00032 -0.00186 -0.00143
Zr1 -0.00770 -0.00362 0.01212
Zr2 0.00218 0.00085 -0.01026
Sn1 -0.00426 -0.00026 0.00124
Sn2 -0.00419 -0.00046 0.00023
Sn3 0.00218 -0.00094 -0.00217

F37 moved by 0.00645 0.01354 -0.00001; energy -87831.635608
F1 0.00054 -0.00009 0.00003
F2 0.00382 -0.00155 0.00321
F3 0.00001 0.00129 0.00034
F4 0.00168 0.00159 -0.00008
F5 -0.00007 -0.00010 0.00016
F6 0.01378 0.02565 -0.00219
F7 0.00041 0.00023 -0.00017
F8 -0.00027 -0.00095 -0.00005
F9 0.00798 -0.00207 0.01471
F10 -0.00003 -0.00028 -0.00093
F11 0.00133 0.00010 0.00021
F12 0.00053 -0.00005 -0.00003
F13 -0.00015 0.00153 0.00046
F14 0.00025 0.00048 -0.00039
F15 0.01897 0.00232 0.00210
F16 -0.00046 -0.00051 -0.00009
F17 -0.00848 -0.00645 0.00143
F18 0.00032 0.00019 -0.00054
F19 0.00020 0.00076 -0.00010
F20 -0.00016 -0.00034 -0.00025
F21 0.00136 -0.00017 0.00058
F22 0.00068 0.00053 -0.00088
F23 -0.00077 0.00077 -0.00160
F24 0.00113 -0.00273 -0.01106
F25 -0.00020 0.00047 0.00050
F26 -0.00107 0.00107 -0.00010
F27 0.00037 -0.00099 -0.00011
F28 -0.00036 -0.01325 -0.00170
F29 -0.00006 -0.00009 -0.00074
F30 0.00039 -0.00058 0.00006
F31 0.00005 -0.00020 -0.00040
F32 -0.00027 0.00006 -0.00001
F33 -0.00013 0.00050 -0.00011
F34 -0.00061 0.00064 0.00271
F35 -0.00019 -0.00028 0.00077
F36 -0.00401 -0.00061 -0.00603
F37 -0.12447 -0.02853 0.01374
F38 -0.00002 0.00022 -0.00018
F39 0.00649 0.02533 -0.00028
F40 -0.00023 -0.00042 -0.00064
F41 -0.00003 0.00057 -0.00048
F42 0.00409 -0.00059 -0.00619
F43 -0.00115 -0.00026 0.00012
F44 0.00030 0.00000 -0.00005
Ti1 -0.00087 -0.02603 -0.00187
Ti2 0.05836 0.00867 -0.01370
Mn1 -0.00171 -0.00034 0.00069
Mn2 0.00100 0.00420 -0.00054
Mn3 0.01832 0.00466 0.00739
Fe1 -0.00046 -0.00160 -0.00026
Fe2 0.00027 -0.00017 0.00130
Zr1 0.00436 0.00545 -0.00413
Zr2 -0.00019 0.00097 0.00418
Sn1 0.00050 -0.00079 0.00150
Sn2 -0.00025 0.00093 -0.00141
Sn3 -0.00084 0.00076 0.00094

F37 moved by -0.00645 -0.01354 0.00001; energy -87831.635609
F1 -0.00016 -0.00035 0.00108
F2 -0.00413 0.00133 -0.00415
F3 -0.00020 -0.00153 0.00005
F4 -0.00210 -0.00173 -0.00039
F5 -0.00006 -0.00009 -0.00036
F6 -0.01402 -0.02682 0.00207
F7 0.00006 -0.00009 0.00005
F8 0.00042 0.00048 -0.00027
F9 -0.00773 0.00287 -0.01537
F10 0.00023 0.00034 0.00040
F11 0.00030 -0.00006 -0.00029
F12 -0.00070 0.00070 0.00052
F13 -0.00019 -0.00167 -0.00055
F14 0.00000 -0.00088 0.00041
F15 -0.01821 -0.00230 -0.00283
F16 0.00059 -0.00020 0.00017
F17 0.00887 0.00584 -0.00168
F18 0.00001 0.00010 0.00007
F19 0.00013 -0.00035 -0.00023
F20 0.00021 0.00016 0.00028
F21 -0.00185 0.00014 -0.00069
F22 0.00010 -0.00003 -0.00002
F23 0.00132 -0.00037 0.00188
F24 -0.00151 0.00180 0.01024
F25 0.00006 -0.00028 -0.00051
F26 0.00084 -0.00116 -0.00028
F27 0.00064 -0.00025 0.00042
F28 0.00037 0.01261 0.00191
F29 -0.00010 -0.00003 0.00016
F30 -0.00035 -0.00031 0.00024
F31 -0.00017 0.00048 0.00005
F32 0.00006 -0.00010 0.00008
F33 0.00082 0.00050 -0.00049
F34 0.00108 -0.00011 -0.00207
F35 -0.00002 -0.00025 -0.00117
F36 0.00385 -0.00018 0.00579
F37 0.12525 0.02808 -0.01436
F38 0.00008 0.00015 0.00016
F39 -0.00637 -0.02387 0.00002
F40 -0.00028 -0.00006 0.00006
F41 -0.00007 -0.00039 -0.00011
F42 -0.00422 0.00044 0.00580
F43 0.00111 0.00056 -0.00023
F44 0.00038 0.00004 0.00006
Ti1 0.00137 0.02614 0.00258
Ti2 -0.06009 -0.00633 0.01674
Mn1 0.00025 0.00049 -0.00133
Mn2 -0.00054 -0.00336 0.00195
Mn3 -0.01739 -0.00513 -0.00633
Fe1 -0.00038 0.00125 -0.00014
Fe2 0.00001 -0.00015 -0.00033
Zr1 -0.00448 -0.00486 0.00499
Zr2 0.00103 -0.00035 -0.00443
Sn1 -0.00230 -0.00094 -0.00101
Sn2 -0.00254 0.00005 0.00179
Sn3 0.00072 0.00000 -0.00047

F37 moved by 0.00222 0.00245 0.01463; energy -87831.635826
F1 0.00023 -0.00031 0.00105
F2 0.01045 -0.00028 0.00281
F3 0.00006 0.00050 -0.00122
F4 0.00038 0.00012 -0.00072
F5 0.00022 0.00004 0.00228
F6 0.00200 0.00319 -0.00318
F7 0.00026 -0.00007 0.00013
F8 0.00008 -0.00023 0.00051
F9 0.01553 0.00047 0.00898
F10 0.00012 -0.00026 -0.00176
F11 0.00128 0.00007 0.00057
F12 -0.00008 0.00052 0.00066
F13 -0.00015 0.00030 -0.00055
F14 0.00003 -0.00067 0.00013
F15 -0.00431 0.00051 0.00052
F16 -0.00072 -0.00068 0.00113
F17 -0.00098 -0.00067 -0.00310
F18 0.00006 0.00006 0.00108
F19 0.00021 0.00024 0.00019
F20 0.00052 -0.00154 0.00077
F21 0.00107 -0.00012 0.00095
F22 0.00010 0.00019 -0.00015
F23 0.00029 -0.00091 0.00218
F24 -0.01269 -0.00070 0.00187
F25 0.00009 0.00161 0.00063
F26 -0.00063 0.00021 -0.00055
F27 0.00027 -0.00056 0.00074
F28 -0.00042 -0.00693 -0.00263
F29 -0.00007 -0.00002 0.00113
F30 0.00006 -0.00045 0.00051
F31 -0.00015 0.00076 0.00004
F32 -0.00021 0.00010 0.00022
F33 -0.00005 0.00062 0.00018
F34 0.00011 0.00139 0.00294
F35 -0.00012 -0.00024 -0.00031
F36 0.00230 -0.00407 0.00716
F37 -0.01743 -0.00248 -0.04836
F38 0.00001 0.00022 0.00131
F39 0.00114 0.00881 -0.00165
F40 -0.00040 -0.00007 0.00103
F41 -0.00010 -0.00035 0.00021
F42 -0.00456 -0.00042 -0.00124
F43 -0.00123 0.00003 0.00229
F44 0.00050 -0.00004 0.00034
Ti1 0.00001 -0.00575 0.00286
Ti2 -0.01137 0.00311 0.02334
Mn1 -0.00073 0.00036 -0.00222
Mn2 0.00043 0.00175 0.00245
Mn3 0.02073 0.00176 0.01816
Fe1 -0.00035 -0.00104 -0.00083
Fe2 0.00009 0.00038 -0.00008
Zr1 -0.00221 0.00071 -0.00983
Zr2 0.00231 0.00083 -0.00344
Sn1 -0.00071 0.00002 -0.00313
Sn2 -0.00124 -0.00026 -0.00403
Sn3 0.00000 0.00018 -0.00249

F37 moved by -0.00222 -0.00245 -0.01463; energy -87831.635825
F1 0.00015 -0.00013 0.00005
F2 -0.01031 0.00008 -0.00363
F3 -0.00026 -0.00076 0.00168
F4 -0.00074 -0.00026 0.00026
F5 -0.00035 -0.00023 -0.00251
F6 -0.00163 -0.00372 0.00298
F7 0.00022 0.00021 -0.00025
F8 0.00007 -0.00024 -0.00084
F9 -0.01575 0.00021 -0.00980
F10 0.00008 0.00032 0.00126
F11 0.00036 -0.00003 -0.00066
F12 -0.00010 0.00013 -0.00018
F13 -0.00018 -0.00043 0.00041
F14 0.00022 0.00029 -0.00010
F15 0.00536 -0.00037 -0.00123
F16 0.00086 -0.00002 -0.00107
F17 0.00143 0.00002 0.00287
F18 0.00027 0.00023 -0.00156
F19 0.00013 0.00018 -0.00052
F20 -0.00047 0.00139 -0.00075
F21 -0.00158 0.00008 -0.00107
F22 0.00067 0.00031 -0.00075
F23 0.00027 0.00128 -0.00187
F24 0.01189 -0.00029 -0.00255
F25 -0.00023 -0.00145 -0.00065
F26 0.00034 -0.00031 0.00018
F27 0.00075 -0.00068 -0.00043
F28 0.00040 0.00639 0.00287
F29 -0.00008 -0.00010 -0.00173
F30 -0.00002 -0.00043 -0.00021
F31 0.00003 -0.00049 -0.00038
F32 0.00000 -0.00015 -0.00015
F33 0.00074 0.00039 -0.00079
F34 0.00036 -0.00084 -0.00228
F35 -0.00010 -0.00030 -0.00011
F36 -0.00250 0.00346 -0.00756
F37 0.01583 0.00265 0.04910
F38 0.00005 0.00016 -0.00134
F39 -0.00126 -0.00777 0.00138
F40 -0.00010 -0.00041 -0.00163
F41 0.00000 0.00053 -0.00080
F42 0.00448 0.00031 0.00090
F43 0.00122 0.00027 -0.00249
F44 0.00018 0.00008 -0.00033
Ti1 0.00053 0.00588 -0.00217
Ti2 0.01301 -0.00210 -0.02136
Mn1 -0.00072 -0.00020 0.00160
Mn2 0.00001 -0.00091 -0.00105
Mn3 -0.02108 -0.00196 -0.01738
Fe1 -0.00049 0.00070 0.00039
Fe2 0.00019 -0.00071 0.00105
Zr1 0.00216 -0.00013 0.01083
Zr2 -0.00152 -0.00024 0.00320
Sn1 -0.00109 -0.00174 0.00361
Sn2 -0.00155 0.00123 0.00443
Sn3 -0.00012 0.00058 0.00300

F38 moved by 0.01500 0.00000 0.00001; energy -87831.635888
F1 0.00115 -0.00005 0.00055
F2 -0.00011 -0.00007 -0.00070
F3 -0.00027 -0.00012 0.00036
F4 -0.00016 -0.00006 -0.00031
F5 -0.00006 -0.00007 0.00015
F6 0.00012 -0.00028 -0.00010
F7 0.00774 -0.00007 -0.00906
F8 -0.00285 0.00329 -0.00228
F9 0.00017 0.00037 -0.00036
F10 0.00073 -0.00006 -0.00009
F11 0.00100 0.00022 0.00000
F12 -0.00011 0.00044 0.00034
F13 -0.00017 -0.00003 0.00011
F14 -0.00118 -0.00120 0.00083
F15 0.00045 0.00007 -0.00036
F16 -0.00006 0.00053 -0.00050
F17 0.00020 -0.00037 -0.00011
F18 -0.00027 -0.00141 -0.00027
F19 0.00086 0.00028 -0.00004
F20 0.00079 -0.00037 0.00009
F21 -0.00011 -0.00016 -0.00001
F22 0.01306 -0.00039 0.00830
F23 -0.00048 0.00010 0.00019
F24 -0.00027 -0.00060 -0.00008
F25 -0.00196 -0.00054 -0.00055
F26 -0.00026 -0.00006 -0.00014
F27 0.00048 -0.00134 0.00050
F28 0.00003 -0.00032 0.00010
F29 0.00182 -0.00001 -0.00005
F30 0.00067 -0.00027 0.00008
F31 0.00059 -0.00010 -0.00020
F32 0.01013 0.00160 0.00912
F33 0.00032 -0.00011 -0.00034
F34 0.00023 0.00040 0.00013
F35 -0.00013 -0.00028 -0.00030
F36 0.00007 -0.00015 -0.00015
F37 -0.00032 0.00006 -0.00011
F38 -0.04204 -0.00241 0.01183
F39 -0.00008 0.00062 -0.00012
F40 -0.00017 -0.00026 -0.00025
F41 -0.00309 0.00247 0.00165
F42 -0.00005 -0.00011 -0.00013
F43 -0.00019 0.00056 -0.00015
F44 0.01843 -0.00031 -0.00974
Ti1 0.00054 -0.00002 0.00012
Ti2 0.00001 0.00065 0.00110
Mn1 -0.01572 -0.00180 -0.00039
Mn2 0.00012 0.00046 0.00080
Mn3 0.00006 -0.00010 0.00068
Fe1 0.00896 0.00031 0.00495
Fe2 -0.00898 0.00061 0.00077
Zr1 -0.00055 0.00012 0.00052
Zr2 0.00124 0.00052 -0.00035
Sn1 0.01072 -0.00009 -0.01676
Sn2 -0.00103 -0.00034 -0.00027
Sn3 0.00001 0.00019 0.00091

F38 moved by -0.01500 0.00000 -0.00001; energy -87831.635886
F1 -0.00077 -0.00039 0.00055
F2 -0.00014 -0.00011 -0.00036
F3 0.00007 -0.00013 0.00002
F4 -0.00018 -0.00008 -0.00016
F5 -0.00007 -0.00013 -0.00036
F6 0.00019 -0.00037 -0.00013
F7 -0.00734 0.00021 0.00917
F8 0.00298 -0.00384 0.00201
F9 0.00013 0.00034 -0.00024
F10 -0.00054 0.00011 -0.00043
F11 0.00063 -0.00018 -0.00009
F12 -0.00008 0.00022 0.00015
F13 -0.00017 -0.00011 -0.00024
F14 0.00142 0.00086 -0.00082
F15 0.00020 0.00008 -0.00037
F16 0.00020 -0.00124 0.00058
F17 0.00018 -0.00014 -0.00012
F18 0.00059 0.00171 -0.00020
F19 -0.00053 0.00010 -0.00029
F20 -0.00074 0.00019 -0.00005
F21 -0.00039 0.00012 -0.00010
F22 -0.01242 0.00093 -0.00945
F23 0.00104 0.00030 0.00009
F24 -0.00018 -0.00037 -0.00074
F25 0.00183 0.00064 0.00050
F26 -0.00005 -0.00004 -0.00023
F27 0.00055 0.00011 -0.00019
F28 -0.00002 -0.00034 0.00012
F29 -0.00200 -0.00011 -0.00052
F30 -0.00063 -0.00059 0.00022
F31 -0.00071 0.00039 -0.00015
F32 -0.01017 -0.00159 -0.00879
F33 0.00036 0.00111 -0.00026
F34 0.00025 0.00011 0.00049
F35 -0.00009 -0.00025 -0.00011
F36 -0.00020 -0.00063 -0.00006
F37 -0.00006 0.00004 -0.00010
F38 0.04243 0.00285 -0.01271
F39 -0.00004 0.00047 -0.00014
F40 -0.00034 -0.00021 -0.00034
F41 0.00300 -0.00221 -0.00219
F42 -0.00010 -0.00001 -0.00017
F43 0.00016 -0.00026 0.00003
F44 -0.01740 0.00032 0.00944
Ti1 -0.00001 0.00018 0.00062
Ti2 -0.00003 0.00048 0.00158
Mn1 0.01425 0.00194 -0.00025
Mn2 0.00033 0.00036 0.00061
Mn3 0.00010 -0.00001 0.00036
Fe1 -0.00995 -0.00072 -0.00581
Fe2 0.00926 -0.00094 0.00018
Zr1 0.00047 0.00050 0.00042
Zr2 -0.00043 0.00005 0.00007
Sn1 -0.01296 -0.00165 0.01863
Sn2 -0.00179 0.00138 0.00066
Sn3 -0.00010 0.00050 -0.00042

F38 moved by 0.00645 0.01354 -0.00001; energy -87831.635877
F1 0.00050 -0.00022 0.00060
F2 -0.00002 -0.00011 -0.00091
F3 -0.00018 -0.00037 0.00149
F4 -0.00013 -0.00008 -0.00017
F5 -0.00009 0.00086 -0.00002
F6 0.00015 -0.00044 0.00002
F7 0.00319 -0.00191 -0.00417
F8 0.00012 0.01238 -0.01219
F9 0.00009 0.00071 0.00022
F10 0.00043 -0.00005 0.00015
F11 0.00330 0.00139 0.00010
F12 -0.00032 0.00124 0.00077
F13 -0.00003 -0.00004 0.00075
F14 -0.00086 0.00137 -0.00387
F15 0.00022 0.00011 -0.00033
F16 0.00114 0.00111 -0.00107
F17 0.00015 -0.00015 -0.00009
F18 -0.00063 0.00429 -0.00090
F19 0.00062 0.00036 -0.00003
F20 0.00021 -0.00013 -0.00020
F21 -0.00144 0.00042 -0.00026
F22 0.00406 -0.00192 0.00240
F23 -0.00013 -0.00102 0.00041
F24 -0.00036 -0.00056 -0.00038
F25 -0.00071 0.00746 0.00710
F26 -0.00018 -0.00010 -0.00004
F27 -0.00121 0.00017 0.00015
F28 0.00001 -0.00041 0.00014
F29 0.00067 -0.00032 -0.00063
F30 0.00032 -0.00052 0.00009
F31 0.00005 0.00067 -0.00022
F32 0.00695 -0.00103 0.00541
F33 -0.00112 0.00107 -0.00013
F34 0.00011 0.00105 -0.00016
F35 -0.00018 -0.00024 -0.00001
F36 0.00041 -0.00002 0.00004
F37 -0.00016 0.00004 -0.00009
F38 -0.02041 -0.03866 -0.00208
F39 -0.00003 0.00061 -0.00013
F40 0.00032 0.00081 -0.00035
F41 -0.00076 0.01193 0.01093
F42 -0.00005 0.00018 -0.00089
F43 0.00095 0.00102 -0.00027
F44 0.00531 -0.00222 -0.00316
Ti1 0.00026 0.00036 -0.00114
Ti2 0.00016 0.00050 0.00093
Mn1 -0.00572 0.00028 -0.00037
Mn2 0.00024 0.00041 0.00027
Mn3 -0.00003 -0.00015 0.00107
Fe1 0.00383 0.00893 0.00647
Fe2 -0.00440 0.00084 0.00073
Zr1 -0.00176 -0.00447 -0.00012
Zr2 0.00037 -0.00449 0.00280
Sn1 0.00527 0.01319 -0.00913
Sn2 0.00001 -0.00680 0.00061
Sn3 0.00149 -0.00736 -0.00023

F38 moved by -0.00645 -0.01354 0.00001; energy -87831.635869
F1 -0.00012 -0.00022 0.00052
F2 -0.00023 -0.00006 -0.00014
F3 -0.00001 0.00012 -0.00108
F4 -0.00022 -0.00006 -0.00029
F5 -0.00004 -0.00105 -0.00019
F6 0.00017 -0.00021 -0.00024
F7 -0.00267 0.00209 0.00406
F8 0.00005 -0.01263 0.01152
F9 0.00021 0.00001 -0.00081
F10 -0.00023 0.00011 -0.00068
F11 -0.00167 -0.00134 -0.00018
F12 0.00014 -0.00059 -0.00029
F13 -0.00031 -0.00010 -0.00088
F14 0.00113 -0.00175 0.00394
F15 0.00042 0.00004 -0.00040
F16 -0.00101 -0.00183 0.00116
F17 0.00023 -0.00036 -0.00014
F18 0.00098 -0.00409 0.00044
F19 -0.00029 0.00006 -0.00030
F20 -0.00017 -0.00003 0.00023
F21 0.00094 -0.00045 0.00015
F22 -0.00322 0.00245 -0.00328
F23 0.00068 0.00142 -0.00013
F24 -0.00010 -0.00041 -0.00044
F25 0.00053 -0.00719 -0.00695
F26 -0.00013 0.00000 -0.00033
F27 0.00222 -0.00142 0.00016
F28 -0.00001 -0.00026 0.00009
F29 -0.00084 0.00020 0.00004
F30 -0.00028 -0.00038 0.00021
F31 -0.00017 -0.00040 -0.00013
F32 -0.00712 0.00095 -0.00527
F33 0.00182 -0.00007 -0.00048
F34 0.00037 -0.00053 0.00077
F35 -0.00003 -0.00028 -0.00040
F36 -0.00054 -0.00076 -0.00025
F37 -0.00023 0.00005 -0.00012
F38 0.02070 0.03942 0.00134
F39 -0.00010 0.00048 -0.00014
F40 -0.00082 -0.00130 -0.00024
F41 0.00067 -0.01195 -0.01185
F42 -0.00010 -0.00031 0.00060
F43 -0.00097 -0.00072 0.00015
F44 -0.00470 0.00223 0.00318
Ti1 0.00029 -0.00020 0.00186
Ti2 -0.00018 0.00064 0.00173
Mn1 0.00427 -0.00013 -0.00026
Mn2 0.00020 0.00041 0.00114
Mn3 0.00019 0.00004 -0.00003
Fe1 -0.00478 -0.00948 -0.00730
Fe2 0.00467 -0.00117 0.00025
Zr1 0.00168 0.00504 0.00104
Zr2 0.00044 0.00510 -0.00310
Sn1 -0.00729 -0.01509 0.01112
Sn2 -0.00280 0.00775 -0.00022
Sn3 -0.00161 0.00814 0.00073

F38 moved by 0.00222 0.00245 0.01463; energy -87831.634154
F1 0.00039 -0.00016 0.00130
F2 -0.00064 -0.00056 0.00314
F3 -0.00054 -0.00083 0.02110
F4 -0.00099 -0.00018 0.00179
F5 -0.00070 -0.00024 -0.00915
F6 0.00022 0.00133 0.00213
F7 -0.02258 -0.00081 0.00868
F8 -0.00077 -0.02799 0.00568
F9 -0.00011 0.00120 0.00506
F10 0.00022 -0.00018 0.00621
F11 0.00116 0.00041 -0.00128
F12 -0.00075 0.00189 0.00259
F13 -0.00010 0.00034 0.00710
F14 0.00117 -0.02031 0.00679
F15 0.00045 0.00011 0.00086
F16 -0.00040 -0.00101 -0.00255
F17 0.00024 -0.00112 0.00121
F18 -0.00005 0.00057 -0.00857
F19 0.00037 0.00200 -0.00096
F20 0.00009 -0.00224 -0.00153
F21 -0.00084 0.00011 -0.00082
F22 0.02523 -0.00108 0.00720
F23 0.00010 -0.00016 0.00298
F24 0.00035 -0.00090 0.00501
F25 -0.00010 0.02452 0.00738
F26 0.00117 -0.00008 0.00201
F27 0.00218 -0.00143 -0.00154
F28 -0.00015 0.00060 0.00160
F29 -0.00002 -0.00072 -0.01166
F30 0.00026 -0.00231 -0.00057
F31 -0.00025 0.00285 -0.00080
F32 0.02479 0.00232 0.00747
F33 -0.00110 0.00157 -0.00075
F34 0.00041 -0.00070 0.00290
F35 -0.00014 0.00018 0.00325
F36 -0.00020 -0.00103 0.00115
F37 -0.00046 -0.00001 0.00127
F38 0.00439 -0.01539 -0.27656
F39 -0.00010 -0.00059 0.00154
F40 0.00000 -0.00037 -0.00634
F41 0.00035 0.03290 0.01007
F42 -0.00018 -0.00108 0.00475
F43 0.00156 0.00165 0.00000
F44 -0.02158 -0.00005 0.00313
Ti1 0.00058 0.00066 -0.02057
Ti2 -0.00064 0.00006 -0.01081
Mn1 -0.00315 0.00068 0.00738
Mn2 0.00011 -0.00008 -0.00894
Mn3 0.00060 0.00077 -0.00813
Fe1 0.00270 0.00367 0.02501
Fe2 -0.00015 -0.00002 0.00619
Zr1 -0.00112 -0.00693 0.00244
Zr2 0.00074 0.00783 0.00923
Sn1 -0.01152 0.00242 0.17012
Sn2 -0.00544 0.00907 0.00517
Sn3 0.00494 -0.01121 0.01055

F38 moved by -0.00222 -0.00245 -0.01463; energy -87831.634099
F1 -0.00002 -0.00028 -0.00017
F2 0.00038 0.00039 -0.00416
F3 0.00034 0.00058 -0.02031
F4 0.00062 0.00003 -0.00224
F5 0.00057 0.00005 0.00888
F6 0.00009 -0.00194 -0.00233
F7 0.02257 0.00091 -0.00870
F8 0.00098 0.02774 -0.00584
F9 0.00041 -0.00047 -0.00564
F10 -0.00002 0.00023 -0.00669
F11 0.00045 -0.00037 0.00120
F12 0.00057 -0.00124 -0.00209
F13 -0.00024 -0.00047 -0.00714
F14 -0.00090 0.01949 -0.00666
F15 0.00020 0.00004 -0.00158
F16 0.00055 0.00033 0.00256
F17 0.00014 0.00059 -0.00143
F18 0.00038 -0.00018 0.00806
F19 -0.00003 -0.00159 0.00064
F20 -0.00005 0.00204 0.00152
F21 0.00033 -0.00015 0.00069
F22 -0.02492 0.00165 -0.00822
F23 0.00047 0.00058 -0.00250
F24 -0.00080 -0.00007 -0.00578
F25 -0.00007 -0.02379 -0.00730
F26 -0.00145 -0.00002 -0.00236
F27 -0.00115 0.00016 0.00186
F28 0.00016 -0.00125 -0.00137
F29 -0.00012 0.00060 0.01102
F30 -0.00023 0.00142 0.00088
F31 0.00014 -0.00254 0.00044
F32 -0.02442 -0.00230 -0.00730
F33 0.00179 -0.00057 0.00016
F34 0.00007 0.00121 -0.00226
F35 -0.00007 -0.00070 -0.00362
F36 0.00007 0.00024 -0.00137
F37 0.00006 0.00011 -0.00147
F38 -0.00656 0.01475 0.28825
F39 -0.00002 0.00164 -0.00179
F40 -0.00049 -0.00011 0.00571
F41 -0.00053 -0.03338 -0.01083
F42 0.00003 0.00094 -0.00503
F43 -0.00157 -0.00133 -0.00013
F44 0.02232 0.00009 -0.00299
Ti1 -0.00002 -0.00048 0.02103
Ti2 0.00061 0.00105 0.01339
Mn1 0.00179 -0.00050 -0.00807
Mn2 0.00033 0.00090 0.01028
Mn3 -0.00043 -0.00087 0.00911
Fe1 -0.00318 -0.00341 -0.01909
Fe2 0.00040 -0.00030 -0.00508
Zr1 0.00099 0.00741 -0.00142
Zr2 0.00010 -0.00719 -0.00929
Sn1 0.01184 -0.00371 -0.18855
Sn2 0.00266 -0.00802 -0.00482
Sn3 -0.00510 0.01198 -0.01013

F39 moved by 0.01500 0.00000 0.00001; energy -87831.635895
F1 0.00018 -0.00026 0.00049
F2 -0.00141 0.00017 -0.00044
F3 -0.00208 0.00064 -0.00041
F4 0.01052 -0.01687 0.00079
F5 -0.00004 -0.00010 -0.00004
F6 0.00190 -0.00056 -0.00015
F7 0.00017 -0.00001 0.00009
F8 0.00001 0.00027 -0.00026
F9 0.00072 0.00038 -0.00058
F10 0.00086 0.00009 -0.00038
F11 -0.00005 0.00006 -0.00013
F12 0.00025 0.00026 0.00182
F13 -0.00358 -0.00086 -0.00075
F14 -0.00017 -0.00015 -0.00019
F15 0.00749 -0.00370 0.00024
F16 -0.00019 -0.00030 0.00014
F17 0.00169 -0.00022 -0.00008
F18 0.00020 0.00015 -0.00032
F19 0.00018 -0.00021 -0.00024
F20 0.00021 -0.00027 0.00009
F21 0.00002 -0.00011 -0.00018
F22 0.00036 0.00025 -0.00045
F23 0.00022 0.00031 0.00035
F24 0.00025 -0.00044 -0.00030
F25 -0.00007 0.00035 -0.00005
F26 0.01059 0.01795 0.00085
F27 0.00103 -0.00061 0.00012
F28 0.00017 -0.00037 0.00008
F29 -0.00006 -0.00009 -0.00032
F30 0.00005 -0.00078 0.00019
F31 -0.00002 -0.00002 -0.00020
F32 -0.00004 0.00002 -0.00004
F33 0.00113 0.00041 -0.00041
F34 0.00111 0.00032 -0.00254
F35 0.00077 -0.00031 -0.00020
F36 0.00104 0.00050 0.00117
F37 0.00608 0.00410 -0.00052
F38 0.00001 0.00024 -0.00006
F39 -0.04107 0.00119 0.00010
F40 -0.00029 -0.00025 -0.00030
F41 -0.00009 0.00029 -0.00022
F42 -0.00250 -0.00186 -0.00207
F43 -0.00033 0.00027 -0.00004
F44 0.00036 0.00001 0.00002
Ti1 0.02131 0.00047 0.00054
Ti2 -0.00930 0.00086 0.00196
Mn1 -0.00086 0.00057 -0.00028
Mn2 -0.00940 0.00038 0.00110
Mn3 0.00542 -0.00127 -0.00022
Fe1 0.00028 -0.00040 0.00014
Fe2 -0.00040 0.00002 0.00051
Zr1 -0.00117 -0.00065 -0.00028
Zr2 0.00113 0.00043 0.00061
Sn1 -0.00090 -0.00125 0.00005
Sn2 -0.00152 0.00054 0.00195
Sn3 -0.00017 0.00037 -0.00088

F39 moved by -0.01500 0.00000 -0.00001; energy -87831.635896
F1 0.00021 -0.00018 0.00062
F2 0.00116 -0.00033 -0.00063
F3 0.00187 -0.00093 0.00091
F4 -0.01106 0.01720 -0.00130
F5 -0.00009 -0.00009 -0.00017
F6 -0.00158 -0.00042 -0.00008
F7 0.00032 0.00015 -0.00021
F8 0.00014 -0.00075 -0.00007
F9 -0.00042 0.00032 0.00000
F10 -0.00067 -0.00003 -0.00016
F11 0.00168 -0.00001 0.00004
F12 -0.00043 0.00040 -0.00131
F13 0.00326 0.00064 0.00050
F14 0.00042 -0.00024 0.00021
F15 -0.00681 0.00371 -0.00096
F16 0.00033 -0.00040 -0.00007
F17 -0.00131 -0.00033 -0.00014
F18 0.00013 0.00014 -0.00015
F19 0.00016 0.00063 -0.00009
F20 -0.00016 0.00010 -0.00007
F21 -0.00052 0.00007 0.00007
F22 0.00041 0.00025 -0.00045
F23 0.00033 0.00009 -0.00007
F24 -0.00071 -0.00054 -0.00052
F25 -0.00007 -0.00018 0.00005
F26 -0.01068 -0.01754 -0.00119
F27 -0.00001 -0.00063 0.00020
F28 -0.00017 -0.00037 0.00013
F29 -0.00010 -0.00003 -0.00028
F30 -0.00002 -0.00011 0.00012
F31 -0.00010 0.00030 -0.00015
F32 -0.00018 -0.00006 0.00011
F33 -0.00044 0.00059 -0.00019
F34 -0.00065 0.00021 0.00321
F35 -0.00099 -0.00022 -0.00020
F36 -0.00119 -0.00129 -0.00141
F37 -0.00650 -0.00414 0.00032
F38 0.00005 0.00014 0.00003
F39 0.04104 0.00027 -0.00015
F40 -0.00021 -0.00023 -0.00029
F41 -0.00002 -0.00010 -0.00037
F42 0.00232 0.00179 0.00183
F43 0.00031 0.00003 -0.00008
F44 0.00032 0.00003 -0.00001
Ti1 -0.02080 -0.00187 -0.00002
Ti2 0.00927 0.00045 0.00068
Mn1 -0.00060 -0.00041 -0.00035
Mn2 0.00984 0.00044 0.00031
Mn3 -0.00529 0.00196 0.00123
Fe1 -0.00112 0.00004 -0.00060
Fe2 0.00068 -0.00036 0.00049
Zr1 0.00109 0.00126 0.00123
Zr2 -0.00031 0.00018 -0.00088
Sn1 -0.00089 -0.00047 0.00042
Sn2 -0.00129 0.00042 -0.00157
Sn3 0.00006 0.00039 0.00136

F39 moved by 0.00645 0.01354 -0.00001; energy -87831.634433
F1 -0.00081 0.00096 0.00154
F2 0.00004 0.00671 -0.01179
F3 0.00030 0.00624 -0.01907
F4 -0.02688 0.00291 -0.00374
F5 -0.00001 -0.00011 0.00038
F6 -0.00009 0.04940 -0.00037
F7 -0.00107 -0.00023 -0.00086
F8 0.00051 0.00087 -0.00088
F9 0.00034 0.00235 0.00110
F10 0.00058 -0.00008 -0.00279
F11 0.00048 -0.00079 0.00002
F12 -0.00012 -0.00119 -0.00001
F13 -0.00312 0.00599 0.02474
F14 -0.00005 -0.00499 0.00042
F15 -0.03037 0.00587 -0.00090
F16 0.00060 -0.00083 0.00061
F17 0.00080 -0.00780 0.00001
F18 -0.00013 -0.00044 0.00110
F19 -0.00032 0.00003 0.00032
F20 0.00026 -0.00175 0.00024
F21 -0.00155 0.00000 0.00085
F22 0.00028 0.00080 -0.00020
F23 0.00186 0.00257 0.00098
F24 -0.00018 0.00112 -0.00258
F25 0.00005 0.00311 -0.00069
F26 0.03749 0.01763 -0.00085
F27 0.00067 -0.00073 0.00005
F28 -0.00005 0.00579 -0.00129
F29 -0.00009 0.00011 -0.00017
F30 -0.00055 0.00085 -0.00022
F31 -0.00020 0.00313 0.00029
F32 0.00106 0.00005 -0.00083
F33 0.00073 -0.00024 -0.00009
F34 0.00083 -0.00209 -0.00217
F35 0.00038 -0.00036 0.00062
F36 0.00191 -0.00040 0.00192
F37 0.03652 0.00993 0.00075
F38 0.00009 0.00024 -0.00106
F39 -0.01723 -0.25588 -0.02756
F40 -0.00018 0.00022 0.00064
F41 0.00064 -0.00057 0.00054
F42 -0.00247 0.01123 0.02128
F43 0.00139 0.00106 0.00087
F44 0.00031 0.00032 -0.00006
Ti1 0.00951 0.14325 0.01517
Ti2 -0.00440 -0.01768 0.00423
Mn1 0.00095 -0.00312 -0.00156
Mn2 -0.00410 -0.00006 0.00162
Mn3 0.00213 0.01477 0.00224
Fe1 -0.00001 0.00195 0.01002
Fe2 -0.00019 -0.00084 0.00273
Zr1 -0.00181 -0.00130 -0.00307
Zr2 0.00013 0.00040 -0.01275
Sn1 -0.00339 -0.00519 -0.00002
Sn2 -0.00112 0.00398 0.00101
Sn3 -0.00032 0.00281 -0.00080

F39 moved by -0.00645 -0.01354 0.00001; energy -87831.634470
F1 0.00119 -0.00141 -0.00042
F2 -0.00029 -0.00682 0.01128
F3 -0.00051 -0.00652 0.01933
F4 0.02642 -0.00340 0.00321
F5 -0.00012 -0.00008 -0.00058
F6 0.00045 -0.04945 0.00013
F7 0.00156 0.00037 0.00076
F8 -0.00036 -0.00131 0.00057
F9 -0.00005 -0.00162 -0.00181
F10 -0.00038 0.00013 0.00224
F11 0.00116 0.00084 -0.00010
F12 -0.00008 0.00187 0.00044
F13 0.00270 -0.00628 -0.02438
F14 0.00031 0.00462 -0.00034
F15 0.03139 -0.00568 0.00013
F16 -0.00046 0.00013 -0.00053
F17 -0.00044 0.00746 -0.00027
F18 0.00046 0.00073 -0.00157
F19 0.00066 0.00035 -0.00065
F20 -0.00021 0.00158 -0.00020
F21 0.00105 -0.00003 -0.00096
F22 0.00049 -0.00030 -0.00068
F23 -0.00131 -0.00219 -0.00067
F24 -0.00028 -0.00207 0.00184
F25 -0.00019 -0.00295 0.00068
F26 -0.03681 -0.01725 0.00048
F27 0.00034 -0.00050 0.00026
F28 0.00010 -0.00616 0.00157
F29 -0.00006 -0.00023 -0.00038
F30 0.00059 -0.00172 0.00053
F31 0.00008 -0.00286 -0.00064
F32 -0.00128 -0.00010 0.00091
F33 -0.00004 0.00123 -0.00051
F34 -0.00033 0.00262 0.00272
F35 -0.00058 -0.00018 -0.00102
F36 -0.00200 -0.00033 -0.00211
F37 -0.03768 -0.01003 -0.00104
F38 -0.00003 0.00014 0.00107
F39 0.01722 0.24558 0.02530
F40 -0.00033 -0.00070 -0.00122
F41 -0.00075 0.00072 -0.00112
F42 0.00244 -0.01140 -0.02203
F43 -0.00141 -0.00075 -0.00100
F44 0.00037 -0.00028 0.00009
Ti1 -0.01002 -0.12721 -0.01262
Ti2 0.00460 0.01851 -0.00151
Mn1 -0.00240 0.00329 0.00087
Mn2 0.00441 0.00093 -0.00015
Mn3 -0.00170 -0.01998 -0.00132
Fe1 -0.00082 -0.00221 -0.01054
Fe2 0.00047 0.00053 -0.00179
Zr1 0.00170 0.00182 0.00403
Zr2 0.00068 0.00010 0.01248
Sn1 0.00160 0.00350 0.00039
Sn2 -0.00167 -0.00303 -0.00060
Sn3 0.00019 -0.00207 0.00130

F39 moved by 0.00222 0.00245 0.01463; energy -87831.635744
F1 -0.00017 0.00019 0.00139
F2 -0.00011 -0.00635 -0.00164
F3 -0.00055 -0.00602 -0.00085
F4 -0.00384 -0.00314 -0.00494
F5 0.00007 -0.00007 0.00153
F6 0.00016 0.01290 0.00034
F7 0.00069 -0.00010 0.00023
F8 0.00018 -0.00043 0.00010
F9 0.00029 0.00086 -0.00176
F10 0.00018 -0.00011 -0.00173
F11 0.00093 -0.00021 0.00067
F12 0.00058 -0.00011 0.00179
F13 -0.00153 0.01657 0.00971
F14 0.00009 -0.00101 0.00150
F15 -0.00277 0.00073 -0.00148
F16 0.00052 -0.00042 0.00076
F17 0.00038 -0.00104 -0.00071
F18 -0.00009 0.00004 0.00160
F19 0.00001 0.00034 0.00031
F20 0.00011 -0.00061 0.00045
F21 -0.00100 0.00010 0.00047
F22 0.00038 0.00045 -0.00013
F23 0.00072 0.00072 0.00057
F24 -0.00026 -0.00009 -0.00147
F25 0.00001 0.00015 0.00030
F26 0.00967 0.00461 -0.00448
F27 0.00045 -0.00075 0.00067
F28 0.00005 0.00209 -0.00078
F29 -0.00006 0.00007 0.00125
F30 -0.00007 -0.00034 0.00030
F31 -0.00010 0.00140 0.00033
F32 -0.00050 -0.00011 0.00027
F33 0.00020 0.00058 0.00019
F34 -0.00098 -0.00030 0.00232
F35 0.00002 -0.00018 -0.00076
F36 0.00169 0.00050 0.00119
F37 0.00610 0.00243 -0.00138
F38 0.00004 0.00021 0.00145
F39 -0.00589 -0.07348 -0.04938
F40 -0.00021 0.00006 0.00125
F41 0.00022 0.00021 0.00038
F42 -0.00180 0.01397 0.01136
F43 0.00064 0.00047 0.00041
F44 0.00022 0.00006 0.00025
Ti1 0.00348 0.04115 0.02818
Ti2 -0.00177 -0.00465 0.00552
Mn1 -0.00025 -0.00087 -0.00258
Mn2 -0.00173 0.00009 0.00346
Mn3 0.00006 -0.00015 0.01547
Fe1 -0.00042 0.00184 -0.00280
Fe2 -0.00010 -0.00029 -0.00014
Zr1 -0.00131 -0.00083 -0.00165
Zr2 0.00020 -0.00160 -0.00863
Sn1 -0.00159 -0.00186 -0.00206
Sn2 -0.00062 0.00134 -0.00315
Sn3 -0.00058 0.00094 -0.00357

F39 moved by -0.00222 -0.00245 -0.01463; energy -87831.635742
F1 0.00055 -0.00063 -0.00028
F2 -0.00015 0.00610 0.00063
F3 0.00037 0.00585 0.00129
F4 0.00361 0.00289 0.00451
F5 -0.00020 -0.00012 -0.00174
F6 0.00017 -0.01365 -0.00053
F7 -0.00021 0.00025 -0.00035
F8 -0.00002 -0.00004 -0.00043
F9 0.00001 -0.00015 0.00121
F10 0.00002 0.00017 0.00122
F11 0.00070 0.00025 -0.00076
F12 -0.00075 0.00076 -0.00128
F13 0.00113 -0.01611 -0.00953
F14 0.00017 0.00063 -0.00150
F15 0.00329 -0.00056 0.00075
F16 -0.00039 -0.00028 -0.00070
F17 0.00000 0.00051 0.00048
F18 0.00042 0.00025 -0.00208
F19 0.00032 0.00007 -0.00065
F20 -0.00006 0.00045 -0.00042
F21 0.00051 -0.00014 -0.00058
F22 0.00039 0.00005 -0.00077
F23 -0.00016 -0.00032 -0.00030
F24 -0.00020 -0.00088 0.00064
F25 -0.00015 0.00002 -0.00031
F26 -0.01003 -0.00476 0.00404
F27 0.00057 -0.00050 -0.00036
F28 -0.00004 -0.00285 0.00100
F29 -0.00009 -0.00019 -0.00185
F30 0.00011 -0.00055 0.00000
F31 -0.00002 -0.00115 -0.00068
F32 0.00029 0.00007 -0.00020
F33 0.00049 0.00042 -0.00080
F34 0.00143 0.00081 -0.00168
F35 -0.00024 -0.00035 0.00035
F36 -0.00186 -0.00129 -0.00142
F37 -0.00639 -0.00232 0.00120
F38 0.00001 0.00017 -0.00148
F39 0.00584 0.07448 0.04986
F40 -0.00029 -0.00055 -0.00185
F41 -0.00033 -0.00002 -0.00097
F42 0.00174 -0.01461 -0.01201
F43 -0.00067 -0.00017 -0.00053
F44 0.00046 -0.00002 -0.00023
Ti1 -0.00307 -0.04117 -0.02818
Ti2 0.00176 0.00583 -0.00287
Mn1 -0.00120 0.00102 0.00195
Mn2 0.00216 0.00075 -0.00207
Mn3 0.00010 0.00055 -0.01453
Fe1 -0.00041 -0.00222 0.00238
Fe2 0.00038 -0.00003 0.00111
Zr1 0.00124 0.00143 0.00257
Zr2 0.00062 0.00222 0.00845
Sn1 -0.00021 0.00012 0.00255
Sn2 -0.00218 -0.00037 0.00356
Sn3 0.00047 -0.00017 0.00408

F40 moved by 0.01500 0.00000 0.00001; energy -87831.635640
F1 0.00021 -0.00027 0.00056
F2 -0.00020 -0.00004 -0.00027
F3 -0.00003 0.00002 0.00006
F4 -0.00006 -0.00010 -0.00024
F5 0.00208 -0.00017 0.00097
F6 0.00018 -0.00039 -0.00018
F7 0.00049 -0.00028 -0.00007
F8 0.00179 -0.00021 0.00017
F9 0.00059 0.00038 -0.00106
F10 -0.00002 -0.00022 -0.00031
F11 0.01213 -0.00749 0.01389
F12 -0.00113 0.00047 0.00037
F13 -0.00021 -0.00014 0.00013
F14 -0.00009 0.00117 0.00055
F15 0.00044 0.00006 -0.00038
F16 0.00487 -0.01235 -0.00829
F17 0.00025 -0.00027 -0.00021
F18 0.00824 0.03946 0.00246
F19 0.00073 -0.00069 -0.00009
F20 0.00070 -0.00078 0.00012
F21 0.00159 0.00041 0.00143
F22 0.00024 -0.00003 -0.00053
F23 0.00032 0.00030 0.00015
F24 -0.00022 -0.00054 -0.00102
F25 0.00079 0.00066 -0.00018
F26 -0.00029 -0.00003 -0.00021
F27 0.01362 0.00108 -0.00829
F28 -0.00007 -0.00034 0.00017
F29 -0.00092 -0.00273 -0.00040
F30 -0.00352 -0.00212 -0.00075
F31 -0.00132 -0.00601 0.00994
F32 0.00007 0.00110 -0.00069
F33 0.00160 0.00150 -0.00124
F34 0.00138 0.00043 0.00051
F35 -0.00009 -0.00026 -0.00036
F36 0.00022 -0.00086 -0.00097
F37 -0.00012 0.00004 -0.00027
F38 0.00011 0.00078 0.00012
F39 -0.00010 0.00064 -0.00010
F40 -0.07474 -0.04366 0.00855
F41 -0.00104 0.00062 -0.00099
F42 0.00016 -0.00045 0.00197
F43 0.00072 -0.00141 -0.00540
F44 0.00035 0.00038 0.00012
Ti1 0.00032 0.00003 0.00031
Ti2 -0.00034 0.00066 0.00244
Mn1 0.00002 0.00069 -0.00064
Mn2 0.00022 0.00052 0.00091
Mn3 0.00050 -0.00010 -0.00017
Fe1 -0.00147 -0.00212 -0.00011
Fe2 0.00229 0.00128 0.00139
Zr1 -0.00854 0.00133 0.00330
Zr2 0.02412 0.01426 0.00893
Sn1 -0.00178 -0.00245 0.00029
Sn2 -0.01399 -0.00125 -0.00010
Sn3 0.02896 0.01944 -0.02641

F40 moved by -0.01500 0.00000 -0.00001; energy -87831.635644
F1 0.00017 -0.00016 0.00056
F2 -0.00006 -0.00014 -0.00080
F3 -0.00017 -0.00027 0.00037
F4 -0.00029 -0.00004 -0.00022
F5 -0.00222 0.00000 -0.00117
F6 0.00014 -0.00025 -0.00005
F7 -0.00002 0.00043 -0.00005
F8 -0.00164 -0.00028 -0.00050
F9 -0.00029 0.00033 0.00046
F10 0.00022 0.00028 -0.00022
F11 -0.01058 0.00772 -0.01429
F12 0.00095 0.00019 0.00012
F13 -0.00013 0.00000 -0.00026
F14 0.00034 -0.00163 -0.00051
F15 0.00020 0.00008 -0.00035
F16 -0.00471 0.01187 0.00847
F17 0.00013 -0.00025 -0.00003
F18 -0.00807 -0.03847 -0.00292
F19 -0.00040 0.00112 -0.00024
F20 -0.00065 0.00061 -0.00009
F21 -0.00212 -0.00044 -0.00153
F22 0.00052 0.00052 -0.00037
F23 0.00024 0.00009 0.00013
F24 -0.00024 -0.00043 0.00020
F25 -0.00094 -0.00049 0.00018
F26 -0.00002 -0.00007 -0.00016
F27 -0.01226 -0.00229 0.00833
F28 0.00007 -0.00032 0.00005
F29 0.00074 0.00261 -0.00019
F30 0.00352 0.00136 0.00118
F31 0.00112 0.00630 -0.01024
F32 -0.00028 -0.00116 0.00077
F33 -0.00093 -0.00049 0.00064
F34 -0.00090 0.00009 0.00009
F35 -0.00013 -0.00027 -0.00005
F36 -0.00035 0.00009 0.00077
F37 -0.00027 0.00006 0.00006
F38 -0.00006 -0.00041 -0.00014
F39 -0.00002 0.00044 -0.00017
F40 0.07505 0.04200 -0.00830
F41 0.00094 -0.00045 0.00040
F42 -0.00030 0.00034 -0.00237
F43 -0.00072 0.00174 0.00539
F44 0.00033 -0.00034 -0.00011
Ti1 0.00022 0.00014 0.00040
Ti2 0.00033 0.00047 0.00023
Mn1 -0.00147 -0.00058 0.00002
Mn2 0.00023 0.00030 0.00050
Mn3 -0.00034 -0.00001 0.00125
Fe1 0.00065 0.00182 -0.00033
Fe2 -0.00204 -0.00163 -0.00043
Zr1 0.00848 -0.00078 -0.00242
Zr2 -0.02370 -0.01385 -0.00928
Sn1 -0.00001 0.00077 0.00020
Sn2 0.01117 0.00216 0.00052
Sn3 -0.02944 -0.01849 0.02638

F40 moved by 0.00645 0.01354 -0.00001; energy -87831.634775
F1 0.00011 0.00041 0.00186
F2 -0.00009 -0.00023 0.00055
F3 -0.00005 0.00020 0.00013
F4 -0.00025 0.00002 -0.00023
F5 0.00089 -0.00067 -0.00038
F6 0.00010 -0.00039 0.00001
F7 -0.00102 0.00067 -0.00036
F8 0.00115 -0.00083 0.00029
F9 0.00039 0.00008 0.00036
F10 0.00013 0.00037 -0.00133
F11 -0.00228 -0.00329 0.00014
F12 -0.00044 -0.00043 0.00079
F13 -0.00029 0.00004 0.00014
F14 0.00000 0.00405 0.00120
F15 0.00053 -0.00003 -0.00010
F16 -0.00957 0.00400 0.00462
F17 0.00018 -0.00016 -0.00006
F18 0.03686 0.06560 0.00417
F19 0.00033 0.00302 -0.00015
F20 0.00024 0.00211 -0.00013
F21 0.00349 -0.00059 0.00145
F22 -0.00147 0.00046 -0.00026
F23 0.00034 0.00050 0.00018
F24 -0.00030 -0.00064 0.00003
F25 0.00033 -0.00041 -0.00049
F26 -0.00012 0.00001 -0.00019
F27 0.00432 -0.00249 -0.00230
F28 0.00003 -0.00083 0.00018
F29 -0.00343 0.01042 0.00108
F30 -0.00327 0.00821 0.01396
F31 -0.00525 -0.00256 -0.00929
F32 0.00187 0.00196 -0.00146
F33 0.00265 0.00045 -0.00186
F34 0.00050 0.00020 0.00014
F35 0.00001 -0.00010 -0.00024
F36 -0.00040 -0.00043 0.00031
F37 -0.00040 -0.00002 0.00003
F38 0.00003 0.00151 -0.00025
F39 -0.00009 0.00105 0.00009
F40 -0.07274 -0.17706 0.00996
F41 -0.00089 0.00278 -0.00192
F42 -0.00011 -0.00142 0.00878
F43 -0.00099 -0.00356 -0.00321
F44 0.00212 0.00089 0.00020
Ti1 0.00044 -0.00065 -0.00004
Ti2 0.00005 0.00089 0.00025
Mn1 0.00084 -0.00822 -0.00465
Mn2 0.00020 0.00031 0.00111
Mn3 0.00050 0.00057 -0.00289
Fe1 -0.00163 -0.00463 0.00041
Fe2 0.00179 -0.00662 0.00631
Zr1 -0.00206 0.00358 0.00028
Zr2 0.02284 0.05288 0.02665
Sn1 -0.00198 -0.00531 0.00053
Sn2 -0.00598 0.00094 0.00011
Sn3 0.03185 0.05329 -0.05460

F40 moved by -0.00645 -0.01354 0.00001; energy -87831.634813
F1 0.00027 -0.00084 -0.00076
F2 -0.00016 0.00005 -0.00160
F3 -0.00015 -0.00046 0.00032
F4 -0.00010 -0.00016 -0.00023
F5 -0.00102 0.00048 0.00015
F6 0.00021 -0.00026 -0.00023
F7 0.00149 -0.00053 0.00024
F8 -0.00102 0.00040 -0.00062
F9 -0.00009 0.00063 -0.00095
F10 0.00006 -0.00031 0.00082
F11 0.00410 0.00326 -0.00009
F12 0.00026 0.00109 -0.00026
F13 -0.00005 -0.00018 -0.00025
F14 0.00024 -0.00452 -0.00114
F15 0.00012 0.00018 -0.00063
F16 0.00964 -0.00472 -0.00453
F17 0.00019 -0.00035 -0.00017
F18 -0.03472 -0.06223 -0.00449
F19 0.00001 -0.00265 -0.00018
F20 -0.00017 -0.00230 0.00017
F21 -0.00400 0.00054 -0.00156
F22 0.00225 0.00005 -0.00064
F23 0.00022 -0.00011 0.00010
F24 -0.00015 -0.00032 -0.00084
F25 -0.00048 0.00060 0.00048
F26 -0.00019 -0.00012 -0.00017
F27 -0.00338 0.00120 0.00266
F28 -0.00003 0.00017 0.00005
F29 0.00345 -0.01090 -0.00173
F30 0.00340 -0.00900 -0.01381
F31 0.00519 0.00299 0.00885
F32 -0.00210 -0.00204 0.00158
F33 -0.00196 0.00052 0.00124
F34 -0.00001 0.00031 0.00049
F35 -0.00022 -0.00043 -0.00016
F36 0.00027 -0.00035 -0.00052
F37 0.00001 0.00012 -0.00024
F38 0.00001 -0.00113 0.00022
F39 -0.00004 0.00003 -0.00035
F40 0.06914 0.17183 -0.00948
F41 0.00077 -0.00262 0.00132
F42 -0.00004 0.00129 -0.00901
F43 0.00097 0.00389 0.00311
F44 -0.00144 -0.00085 -0.00020
Ti1 0.00010 0.00082 0.00072
Ti2 -0.00007 0.00023 0.00240
Mn1 -0.00231 0.00835 0.00411
Mn2 0.00025 0.00051 0.00029
Mn3 -0.00033 -0.00068 0.00391
Fe1 0.00085 0.00430 -0.00087
Fe2 -0.00158 0.00630 -0.00543
Zr1 0.00195 -0.00302 0.00067
Zr2 -0.02176 -0.05126 -0.02470
Sn1 0.00021 0.00358 -0.00001
Sn2 0.00315 0.00005 0.00029
Sn3 -0.03118 -0.05151 0.05159

F40 moved by 0.00222 0.00245 0.01463; energy -87831.634886
F1 -0.00015 0.00112 0.00162
F2 -0.00019 0.00002 0.00388
F3 -0.00031 -0.00010 0.00378
F4 0.00033 -0.00015 0.00085
F5 -0.00095 -0.00094 -0.00993
F6 0.00011 -0.00046 0.00105
F7 0.00078 -0.00030 -0.00097
F8 -0.00017 0.00311 -0.00013
F9 -0.00013 0.00028 0.00449
F10 -0.00014 -0.00077 0.00350
F11 0.02860 -0.01036 0.01411
F12 -0.00130 -0.00131 0.00356
F13 -0.00036 -0.00027 0.00384
F14 0.00119 0.01324 -0.00177
F15 0.00102 0.00019 0.00110
F16 -0.01355 0.01014 -0.00091
F17 0.00013 -0.00020 0.00109
F18 0.00501 0.00970 -0.02875
F19 0.00019 0.00161 -0.00129
F20 -0.00036 0.00113 -0.00149
F21 0.00881 0.00102 -0.00030
F22 -0.00139 0.00066 -0.00065
F23 0.00024 0.00013 0.00173
F24 -0.00017 -0.00032 0.00409
F25 -0.00051 -0.00086 -0.00126
F26 -0.00035 -0.00019 0.00085
F27 -0.01279 -0.00174 0.00267
F28 0.00000 -0.00133 0.00171
F29 -0.00083 0.00168 -0.00898
F30 -0.00439 0.03165 0.02564
F31 0.01025 -0.02270 0.02423
F32 -0.00066 -0.00068 -0.00098
F33 -0.00013 -0.00115 -0.00099
F34 0.00105 0.00045 0.00351
F35 0.00003 -0.00035 0.00234
F36 -0.00112 0.00056 0.00136
F37 -0.00135 0.00019 0.00139
F38 0.00009 0.00039 -0.00608
F39 -0.00007 0.00166 0.00130
F40 -0.01145 -0.03114 -0.17304
F41 -0.00075 -0.00361 -0.00119
F42 -0.00023 -0.00255 0.02066
F43 -0.01192 0.00079 0.00794
F44 0.00218 0.00063 -0.00052
Ti1 0.00017 -0.00008 -0.00872
Ti2 0.00046 -0.00015 -0.00938
Mn1 0.00294 -0.01453 0.00650
Mn2 0.00012 0.00150 -0.00629
Mn3 0.00081 -0.00026 -0.01299
Fe1 0.00011 -0.00382 0.00325
Fe2 0.00150 0.01035 0.00717
Zr1 0.00772 -0.00120 0.00385
Zr2 0.00798 0.01970 0.04952
Sn1 -0.00113 -0.00190 0.00256
Sn2 -0.00737 0.00279 0.00331
Sn3 -0.00757 -0.01134 0.05804

F40 moved by -0.00222 -0.00245 -0.01463; energy -87831.634904
F1 0.00053 -0.00157 -0.00050
F2 -0.00007 -0.00020 -0.00488
F3 0.00012 -0.00014 -0.00335
F4 -0.00068 0.00001 -0.00131
F5 0.00081 0.00073 0.00967
F6 0.00020 -0.00019 -0.00126
F7 -0.00030 0.00044 0.00082
F8 0.00032 -0.00356 -0.00018
F9 0.00042 0.00044 -0.00507
F10 0.00033 0.00081 -0.00402
F11 -0.02741 0.01069 -0.01442
F12 0.00115 0.00199 -0.00306
F13 0.00002 0.00013 -0.00394
F14 -0.00092 -0.01328 0.00174
F15 -0.00035 -0.00005 -0.00182
F16 0.01350 -0.01079 0.00076
F17 0.00025 -0.00032 -0.00131
F18 -0.00503 -0.01007 0.02782
F19 0.00014 -0.00123 0.00098
F20 0.00040 -0.00128 0.00148
F21 -0.00911 -0.00105 0.00016
F22 0.00217 -0.00016 -0.00024
F23 0.00032 0.00027 -0.00142
F24 -0.00028 -0.00065 -0.00486
F25 0.00037 0.00102 0.00121
F26 0.00003 0.00009 -0.00121
F27 0.01378 0.00044 -0.00223
F28 0.00001 0.00064 -0.00147
F29 0.00063 -0.00164 0.00843
F30 0.00460 -0.03345 -0.02639
F31 -0.00993 0.02223 -0.02376
F32 0.00046 0.00066 0.00101
F33 0.00080 0.00214 0.00041
F34 -0.00058 0.00007 -0.00288
F35 -0.00024 -0.00018 -0.00272
F36 0.00097 -0.00133 -0.00159
F37 0.00094 -0.00009 -0.00158
F38 -0.00002 -0.00001 0.00602
F39 -0.00005 -0.00055 -0.00154
F40 0.00813 0.02528 0.17236
F41 0.00065 0.00378 0.00063
F42 0.00007 0.00235 -0.02057
F43 0.01156 -0.00050 -0.00783
F44 -0.00152 -0.00058 0.00055
Ti1 0.00038 0.00023 0.00937
Ti2 -0.00048 0.00128 0.01197
Mn1 -0.00440 0.01471 -0.00737
Mn2 0.00032 -0.00066 0.00765
Mn3 -0.00063 0.00016 0.01386
Fe1 -0.00097 0.00338 -0.00357
Fe2 -0.00115 -0.01063 -0.00597
Zr1 -0.00778 0.00176 -0.00275
Zr2 -0.00601 -0.01559 -0.04414
Sn1 -0.00068 0.00017 -0.00216
Sn2 0.00464 -0.00174 -0.00300
Sn3 0.00957 0.01554 -0.06260

F41 moved by 0.01500 0.00000 0.00001; energy -87831.635626
F1 0.00074 -0.00027 0.00062
F2 -0.00007 0.00000 -0.00054
F3 -0.00016 -0.00022 0.00104
F4 0.00073 -0.00007 -0.00005
F5 0.00096 -0.00022 0.00019
F6 0.00005 -0.00111 -0.00003
F7 0.00014 -0.00003 -0.00013
F8 0.00071 0.00115 0.00013
F9 0.00019 0.00031 -0.00024
F10 0.00009 0.00001 -0.00068
F11 0.01356 0.01685 -0.00050
F12 -0.00197 -0.00260 -0.00141
F13 0.00181 0.00021 0.00646
F14 -0.00011 0.00026 0.00027
F15 0.00034 0.00000 -0.00040
F16 -0.00037 0.00037 -0.00109
F17 0.00022 -0.00042 -0.00016
F18 0.00210 -0.00847 0.01479
F19 0.00501 0.00077 0.00004
F20 0.00025 0.00000 -0.00005
F21 0.00036 -0.00016 0.00045
F22 0.00972 -0.00891 -0.00005
F23 -0.00290 0.00249 -0.00141
F24 -0.00030 -0.00065 -0.00032
F25 -0.00005 0.00005 0.00004
F26 -0.00122 -0.00006 -0.00009
F27 0.00015 -0.00243 0.00056
F28 0.00005 -0.00032 0.00006
F29 0.00055 -0.00017 -0.00074
F30 0.00036 -0.00136 -0.00008
F31 -0.00006 -0.00017 -0.00022
F32 -0.00010 0.00002 0.00007
F33 0.02398 -0.01075 -0.00070
F34 0.00161 -0.00005 -0.00031
F35 0.00003 -0.00028 -0.00100
F36 0.00002 -0.00036 -0.00019
F37 -0.00023 0.00009 -0.00016
F38 -0.00303 0.00082 0.00076
F39 -0.00010 0.00133 0.00002
F40 -0.00124 -0.00068 -0.00079
F41 -0.07678 -0.02618 -0.01231
F42 -0.00005 0.00000 0.00026
F43 -0.00039 0.00021 -0.00017
F44 0.00856 0.00334 -0.00012
Ti1 0.00074 0.00020 -0.00363
Ti2 0.00007 0.00124 0.00140
Mn1 -0.01190 0.00133 0.00068
Mn2 0.00019 0.00049 0.00174
Mn3 0.00006 -0.00044 0.00056
Fe1 -0.00010 -0.00031 -0.00066
Fe2 -0.00030 0.00000 0.00106
Zr1 -0.00115 -0.00008 0.00082
Zr2 0.00340 0.00126 -0.00224
Sn1 0.01954 0.05632 -0.00435
Sn2 -0.01291 0.00227 -0.00097
Sn3 0.01921 -0.02468 0.00362

F41 moved by -0.01500 0.00000 -0.00001; energy -87831.635621
F1 -0.00036 -0.00017 0.00049
F2 -0.00018 -0.00018 -0.00052
F3 -0.00003 -0.00004 -0.00064
F4 -0.00108 -0.00007 -0.00041
F5 -0.00108 0.00003 -0.00037
F6 0.00027 0.00047 -0.00019
F7 0.00034 0.00017 0.00001
F8 -0.00055 -0.00166 -0.00046
F9 0.00010 0.00040 -0.00036
F10 0.00010 0.00005 0.00015
F11 -0.01209 -0.01726 0.00045
F12 0.00175 0.00333 0.00193
F13 -0.00218 -0.00035 -0.00671
F14 0.00036 -0.00066 -0.00024
F15 0.00030 0.00015 -0.00033
F16 0.00052 -0.00109 0.00117
F17 0.00016 -0.00010 -0.00007
F18 -0.00183 0.00868 -0.01510
F19 -0.00483 -0.00032 -0.00036
F20 -0.00020 -0.00017 0.00008
F21 -0.00087 0.00012 -0.00057
F22 -0.00908 0.00964 -0.00086
F23 0.00342 -0.00215 0.00171
F24 -0.00015 -0.00032 -0.00050
F25 -0.00010 0.00011 -0.00005
F26 0.00092 -0.00004 -0.00028
F27 0.00083 0.00117 -0.00024
F28 -0.00005 -0.00034 0.00016
F29 -0.00071 0.00005 0.00017
F30 -0.00032 0.00052 0.00038
F31 -0.00006 0.00046 -0.00013
F32 -0.00012 -0.00007 0.00000
F33 -0.02243 0.01134 0.00005
F34 -0.00112 0.00056 0.00090
F35 -0.00025 -0.00025 0.00059
F36 -0.00015 -0.00042 -0.00003
F37 -0.00016 0.00001 -0.00005
F38 0.00307 -0.00051 -0.00085
F39 -0.00002 -0.00025 -0.00029
F40 0.00074 0.00021 0.00020
F41 0.07786 0.02777 0.01158
F42 -0.00010 -0.00012 -0.00056
F43 0.00037 0.00009 0.00005
F44 -0.00776 -0.00320 0.00014
Ti1 -0.00022 -0.00004 0.00436
Ti2 -0.00009 -0.00011 0.00127
Mn1 0.01047 -0.00124 -0.00131
Mn2 0.00026 0.00033 -0.00033
Mn3 0.00011 0.00033 0.00048
Fe1 -0.00074 -0.00003 0.00027
Fe2 0.00059 -0.00034 -0.00010
Zr1 0.00106 0.00067 0.00010
Zr2 -0.00260 -0.00068 0.00199
Sn1 -0.02247 -0.05836 0.00484
Sn2 0.01006 -0.00122 0.00134
Sn3 -0.01969 0.02497 -0.00308

F41 moved by 0.00645 0.01354 -0.00001; energy -87831.633959
F1 0.00020 -0.00030 0.00030
F2 0.00117 0.00181 -0.00124
F3 -0.00015 -0.00043 0.00209
F4 0.00011 -0.00037 -0.00009
F5 0.00045 0.00022 -0.00301
F6 -0.00055 -0.00061 -0.00066
F7 -0.00171 -0.00012 0.00099
F8 0.00075 0.01254 0.00088
F9 0.00006 0.00078 -0.00141
F10 0.00012 -0.00008 -0.00015
F11 0.03716 0.02737 -0.00043
F12 -0.00558 0.01409 0.01421
F13 0.00067 -0.00166 0.00359
F14 0.00039 -0.00441 -0.00037
F15 -0.00006 0.00071 -0.00017
F16 0.00139 -0.00052 -0.00199
F17 -0.00013 0.00030 0.00012
F18 -0.00857 0.00130 -0.01998
F19 0.00108 -0.00488 -0.00028
F20 0.00003 -0.00169 -0.00012
F21 -0.00198 0.00033 -0.00156
F22 -0.01842 0.00654 -0.00036
F23 0.00208 0.01201 -0.01955
F24 -0.00140 0.00120 -0.00121
F25 0.00007 0.00347 0.00081
F26 -0.00070 -0.00102 -0.00022
F27 -0.00340 0.00173 0.00006
F28 0.00057 -0.00029 -0.00056
F29 -0.00008 0.00029 0.00120
F30 -0.00027 0.00633 0.00065
F31 -0.00033 0.00252 -0.00081
F32 0.00188 0.00015 0.00096
F33 -0.00611 -0.00279 0.00013
F34 0.00101 0.00107 0.00232
F35 0.00024 -0.00160 -0.00050
F36 -0.00006 -0.00089 -0.00067
F37 -0.00074 0.00080 -0.00058
F38 0.00079 0.01148 0.02916
F39 0.00010 0.00016 0.00014
F40 -0.00018 0.00203 -0.00438
F41 -0.05990 -0.30601 0.01497
F42 -0.00009 0.00001 -0.00248
F43 0.00124 0.00092 -0.00081
F44 0.01711 0.00280 0.00052
Ti1 0.00129 0.00391 -0.00222
Ti2 0.00316 -0.00321 0.00283
Mn1 0.00001 0.00167 -0.00023
Mn2 -0.00021 0.00247 0.00124
Mn3 -0.00165 -0.00257 0.00248
Fe1 -0.00129 0.00040 -0.01177
Fe2 0.00024 -0.00059 -0.00059
Zr1 -0.00081 -0.00077 0.00390
Zr2 -0.00129 -0.00138 0.01234
Sn1 0.04973 0.20227 -0.01814
Sn2 -0.00919 -0.00414 -0.00056
Sn3 0.00177 0.01658 0.00111

F41 moved by -0.00645 -0.01354 0.00001; energy -87831.634032
F1 0.00019 -0.00014 0.00080
F2 -0.00142 -0.00199 0.00017
F3 -0.00005 0.00018 -0.00163
F4 -0.00045 0.00023 -0.00036
F5 -0.00060 -0.00040 0.00283
F6 0.00086 -0.00006 0.00044
F7 0.00218 0.00026 -0.00110
F8 -0.00062 -0.01313 -0.00122
F9 0.00024 -0.00006 0.00080
F10 0.00008 0.00014 -0.00036
F11 -0.03695 -0.02858 0.00041
F12 0.00554 -0.01356 -0.01408
F13 -0.00098 0.00154 -0.00361
F14 -0.00014 0.00400 0.00040
F15 0.00070 -0.00057 -0.00057
F16 -0.00125 -0.00017 0.00205
F17 0.00050 -0.00080 -0.00036
F18 0.00891 -0.00067 0.01938
F19 -0.00072 0.00524 -0.00005
F20 0.00002 0.00152 0.00014
F21 0.00146 -0.00036 0.00144
F22 0.01895 -0.00606 -0.00054
F23 -0.00153 -0.01153 0.01928
F24 0.00094 -0.00217 0.00039
F25 -0.00021 -0.00328 -0.00081
F26 0.00038 0.00092 -0.00014
F27 0.00442 -0.00294 0.00025
F28 -0.00057 -0.00039 0.00078
F29 -0.00007 -0.00041 -0.00177
F30 0.00032 -0.00720 -0.00035
F31 0.00022 -0.00223 0.00046
F32 -0.00208 -0.00019 -0.00088
F33 0.00652 0.00397 -0.00074
F34 -0.00056 -0.00053 -0.00172
F35 -0.00046 0.00107 0.00011
F36 -0.00007 0.00011 0.00046
F37 0.00035 -0.00070 0.00037
F38 -0.00078 -0.01099 -0.02855
F39 -0.00022 0.00095 -0.00040
F40 -0.00030 -0.00252 0.00386
F41 0.05549 0.29159 -0.01467
F42 -0.00006 -0.00013 0.00217
F43 -0.00125 -0.00061 0.00069
F44 -0.01607 -0.00270 -0.00047
Ti1 -0.00075 -0.00374 0.00282
Ti2 -0.00318 0.00434 -0.00014
Mn1 -0.00160 -0.00140 -0.00039
Mn2 0.00066 -0.00164 0.00015
Mn3 0.00181 0.00245 -0.00142
Fe1 0.00045 -0.00073 0.01127
Fe2 0.00004 0.00027 0.00155
Zr1 0.00072 0.00133 -0.00297
Zr2 0.00208 0.00192 -0.01257
Sn1 -0.04737 -0.18419 0.01740
Sn2 0.00661 0.00494 0.00097
Sn3 -0.00032 -0.02023 -0.00006

F41 moved by 0.00222 0.00245 0.01463; energy -87831.635738
F1 0.00027 -0.00033 -0.00030
F2 -0.00029 -0.00019 0.00000
F3 -0.00016 -0.00029 0.00384
F4 0.00066 -0.00009 0.00041
F5 0.00002 -0.00013 -0.00165
F6 0.00031 -0.00107 0.00042
F7 -0.00086 0.00014 0.00064
F8 0.00017 0.00081 -0.00123
F9 0.00007 0.00025 0.00175
F10 0.00006 0.00000 0.00179
F11 0.00580 0.00431 -0.00385
F12 -0.00348 0.01202 0.00484
F13 0.00369 0.00016 0.00840
F14 0.00009 -0.00027 0.00106
F15 0.00024 0.00023 0.00005
F16 -0.00106 -0.00103 0.00093
F17 0.00006 -0.00005 0.00029
F18 0.01205 -0.01631 0.02088
F19 0.00013 -0.00003 -0.00089
F20 0.00013 -0.00001 0.00021
F21 0.00101 -0.00023 0.00105
F22 -0.00018 -0.00008 -0.00257
F23 -0.00190 -0.00932 0.00405
F24 -0.00022 -0.00047 0.00014
F25 -0.00003 0.00132 0.00070
F26 -0.00059 -0.00007 0.00054
F27 0.00032 -0.00044 -0.00096
F28 -0.00012 -0.00069 0.00054
F29 -0.00015 -0.00013 -0.00163
F30 -0.00001 0.00051 -0.00023
F31 -0.00007 -0.00038 0.00007
F32 0.00108 0.00010 0.00067
F33 -0.00088 0.00015 -0.00294
F34 0.00043 0.00042 -0.00015
F35 -0.00060 -0.00027 0.00077
F36 -0.00005 -0.00016 0.00075
F37 -0.00019 -0.00006 0.00034
F38 0.00186 0.01391 0.01370
F39 0.00004 0.00139 0.00045
F40 -0.00099 -0.00129 -0.00165
F41 -0.02739 -0.03393 -0.05344
F42 -0.00001 -0.00015 0.00254
F43 -0.00056 -0.00017 0.00046
F44 0.00396 0.00102 -0.00147
Ti1 -0.00069 0.00034 -0.00736
Ti2 0.00004 0.00071 -0.00155
Mn1 -0.00199 -0.00003 0.00261
Mn2 0.00064 0.00046 -0.00233
Mn3 0.00022 -0.00015 -0.00205
Fe1 -0.00078 -0.00138 -0.00794
Fe2 0.00032 -0.00015 -0.00068
Zr1 0.00018 0.00015 -0.00160
Zr2 0.00243 0.00406 -0.00663
Sn1 0.00645 0.02981 0.00990
Sn2 -0.00285 -0.00025 0.00320
Sn3 0.00339 -0.00269 0.01501

F41 moved by -0.00222 -0.00245 -0.01463; energy -87831.635745
F1 0.00011 -0.00011 0.00142
F2 0.00004 0.00001 -0.00105
F3 -0.00004 0.00004 -0.00342
F4 -0.00102 -0.00004 -0.00087
F5 -0.00015 -0.00006 0.00142
F6 0.00001 0.00043 -0.00064
F7 0.00133 0.00000 -0.00076
F8 -0.00002 -0.00128 0.00089
F9 0.00023 0.00047 -0.00235
F10 0.00014 0.00006 -0.00232
F11 -0.00413 -0.00420 0.00382
F12 0.00340 -0.01166 -0.00448
F13 -0.00421 -0.00030 -0.00878
F14 0.00016 -0.00014 -0.00103
F15 0.00041 -0.00008 -0.00078
F16 0.00119 0.00032 -0.00086
F17 0.00032 -0.00047 -0.00052
F18 -0.01127 0.01609 -0.02074
F19 0.00021 0.00042 0.00056
F20 -0.00008 -0.00016 -0.00018
F21 -0.00151 0.00019 -0.00116
F22 0.00096 0.00056 0.00168
F23 0.00252 0.00990 -0.00384
F24 -0.00023 -0.00050 -0.00095
F25 -0.00011 -0.00113 -0.00071
F26 0.00029 -0.00003 -0.00090
F27 0.00070 -0.00079 0.00126
F28 0.00013 0.00003 -0.00032
F29 -0.00001 0.00001 0.00103
F30 0.00005 -0.00139 0.00053
F31 -0.00005 0.00066 -0.00042
F32 -0.00127 -0.00014 -0.00060
F33 0.00142 0.00093 0.00234
F34 0.00004 0.00010 0.00078
F35 0.00038 -0.00026 -0.00118
F36 -0.00008 -0.00061 -0.00096
F37 -0.00020 0.00016 -0.00054
F38 -0.00174 -0.01309 -0.01338
F39 -0.00016 -0.00031 -0.00071
F40 0.00048 0.00081 0.00105
F41 0.02760 0.03503 0.05294
F42 -0.00014 0.00002 -0.00282
F43 0.00054 0.00047 -0.00058
F44 -0.00329 -0.00098 0.00148
Ti1 0.00123 -0.00018 0.00811
Ti2 -0.00007 0.00042 0.00420
Mn1 0.00053 0.00018 -0.00325
Mn2 -0.00019 0.00036 0.00373
Mn3 -0.00005 0.00005 0.00307
Fe1 -0.00006 0.00104 0.00748
Fe2 -0.00004 -0.00018 0.00167
Zr1 -0.00027 0.00043 0.00255
Zr2 -0.00160 -0.00344 0.00636
Sn1 -0.00873 -0.03289 -0.00986
Sn2 0.00008 0.00120 -0.00280
Sn3 -0.00376 0.00399 -0.01469

F42 moved by 0.01500 0.00000 0.00001; energy -87831.635827
F1 0.00014 -0.00021 0.00065
F2 -0.00522 0.00013 -0.00099
F3 -0.00008 -0.00006 0.00013
F4 -0.00018 -0.00023 -0.00024
F5 0.00042 -0.00018 -0.00025
F6 0.00064 -0.00071 -0.00008
F7 0.00038 -0.00012 -0.00005
F8 0.00013 -0.00024 -0.00017
F9 0.00245 0.00056 -0.00088
F10 0.00017 -0.00001 -0.00021
F11 0.00085 -0.00001 -0.00002
F12 -0.00017 0.00035 0.00044
F13 -0.00016 -0.00013 0.00003
F14 -0.00279 0.00052 -0.00090
F15 0.00898 -0.00089 0.00844
F16 -0.00085 -0.00054 0.00084
F17 0.00094 -0.00005 -0.00009
F18 -0.00044 -0.00071 0.00128
F19 0.00018 0.00017 -0.00017
F20 0.00071 -0.00043 0.00034
F21 0.01049 0.00033 -0.01207
F22 0.00044 0.00023 -0.00044
F23 0.00034 0.00024 0.00008
F24 0.00048 -0.00051 0.00002
F25 0.00122 0.00074 -0.00004
F26 -0.00032 0.00008 -0.00010
F27 0.00048 -0.00057 0.00013
F28 -0.00233 0.00021 -0.00006
F29 -0.00011 -0.00012 -0.00051
F30 -0.00012 -0.00036 0.00005
F31 -0.00200 -0.00243 -0.00222
F32 -0.00030 0.00031 0.00002
F33 0.00029 0.00052 -0.00023
F34 0.00030 0.00023 0.00025
F35 -0.00009 -0.00023 -0.00012
F36 0.00527 -0.00057 0.00184
F37 0.00818 0.00059 -0.00603
F38 0.00005 0.00020 -0.00012
F39 -0.00246 -0.00105 -0.00134
F40 -0.00002 -0.00037 -0.00042
F41 -0.00003 0.00006 -0.00023
F42 -0.05024 -0.00723 0.00521
F43 0.01505 0.00625 0.01423
F44 0.00026 0.00004 -0.00001
Ti1 0.00056 0.00065 0.00015
Ti2 -0.01161 0.00072 0.00068
Mn1 -0.00058 -0.00003 -0.00030
Mn2 0.00006 0.00018 0.00049
Mn3 0.02153 0.00127 -0.01713
Fe1 -0.00066 -0.00092 0.00006
Fe2 0.00057 0.00084 0.00071
Zr1 -0.01391 0.00088 -0.00197
Zr2 0.01566 0.00271 0.01075
Sn1 -0.00107 -0.00088 0.00032
Sn2 -0.00164 0.00054 0.00035
Sn3 0.00016 0.00012 -0.00021

F42 moved by -0.01500 0.00000 -0.00001; energy -87831.635831
F1 0.00024 -0.00022 0.00047
F2 0.00500 -0.00031 -0.00003
F3 -0.00012 -0.00020 0.00028
F4 -0.00017 0.00009 -0.00022
F5 -0.00055 -0.00001 0.00001
F6 -0.00032 0.00002 -0.00014
F7 0.00010 0.00026 -0.00007
F8 0.00002 -0.00023 -0.00016
F9 -0.00213 0.00015 0.00027
F10 0.00003 0.00008 -0.00033
F11 0.00079 0.00005 -0.00006
F12 -0.00002 0.00031 0.00006
F13 -0.00018 -0.00001 -0.00015
F14 0.00303 -0.00105 0.00099
F15 -0.00816 0.00101 -0.00893
F16 0.00104 -0.00017 -0.00078
F17 -0.00056 -0.00044 -0.00014
F18 0.00074 0.00097 -0.00169
F19 0.00016 0.00024 -0.00017
F20 -0.00066 0.00029 -0.00032
F21 -0.01082 -0.00036 0.01163
F22 0.00033 0.00027 -0.00046
F23 0.00022 0.00016 0.00020
F24 -0.00093 -0.00046 -0.00079
F25 -0.00137 -0.00060 0.00002
F26 0.00001 -0.00018 -0.00026
F27 0.00053 -0.00067 0.00019
F28 0.00234 -0.00081 0.00024
F29 -0.00005 0.00000 -0.00007
F30 0.00016 -0.00052 0.00025
F31 0.00186 0.00279 0.00191
F32 0.00009 -0.00036 0.00005
F33 0.00039 0.00048 -0.00037
F34 0.00018 0.00029 0.00037
F35 -0.00012 -0.00030 -0.00028
F36 -0.00550 -0.00017 -0.00210
F37 -0.00879 -0.00052 0.00602
F38 0.00001 0.00018 0.00010
F39 0.00236 0.00206 0.00103
F40 -0.00047 -0.00008 -0.00012
F41 -0.00008 0.00012 -0.00036
F42 0.04976 0.00725 -0.00505
F43 -0.01541 -0.00622 -0.01479
F44 0.00042 0.00000 0.00003
Ti1 -0.00002 -0.00045 0.00055
Ti2 0.01156 0.00041 0.00192
Mn1 -0.00087 0.00018 -0.00034
Mn2 0.00039 0.00060 0.00091
Mn3 -0.02101 -0.00123 0.01713
Fe1 -0.00018 0.00062 -0.00046
Fe2 -0.00030 -0.00122 0.00028
Zr1 0.01380 -0.00031 0.00300
Zr2 -0.01456 -0.00205 -0.01023
Sn1 -0.00074 -0.00085 0.00014
Sn2 -0.00116 0.00043 0.00004
Sn3 -0.00027 0.00064 0.00065

F42 moved by 0.00645 0.01354 -0.00001; energy -87831.635735
F1 0.00009 -0.00017 0.00050
F2 -0.00209 -0.00455 -0.00186
F3 -0.00013 0.00075 0.00053
F4 -0.00248 0.00055 -0.00025
F5 0.00012 -0.00014 -0.00046
F6 0.00028 0.00101 0.00000
F7 -0.00138 0.00069 -0.00015
F8 0.00019 -0.00022 -0.00037
F9 0.00098 -0.00001 -0.00015
F10 0.00030 0.00076 0.00009
F11 0.00073 -0.00004 -0.00016
F12 -0.00011 0.00023 0.00033
F13 -0.00022 0.00036 0.00091
F14 -0.00061 0.01289 -0.01255
F15 0.00290 -0.00185 0.00287
F16 -0.00049 -0.00112 0.00015
F17 0.00056 -0.00055 0.00011
F18 -0.00073 -0.00060 0.00132
F19 0.00013 0.00036 -0.00019
F20 0.00035 0.00032 0.00003
F21 0.00505 -0.00203 -0.00574
F22 0.00027 0.00027 -0.00050
F23 0.00048 0.00033 -0.00015
F24 0.00008 -0.00048 -0.00024
F25 0.00068 0.00128 -0.00002
F26 0.00207 0.00068 -0.00009
F27 0.00056 -0.00063 0.00009
F28 -0.00017 0.01083 -0.00908
F29 -0.00005 0.00011 -0.00005
F30 -0.00009 -0.00056 -0.00007
F31 -0.00146 0.00714 0.00738
F32 0.00135 0.00082 -0.00001
F33 0.00031 0.00057 -0.00032
F34 0.00025 0.00011 0.00034
F35 -0.00014 0.00014 -0.00071
F36 -0.00076 -0.00131 -0.00052
F37 0.00451 -0.00073 -0.00300
F38 0.00000 0.00046 -0.00104
F39 -0.00281 0.01208 0.01094
F40 -0.00051 -0.00148 -0.00237
F41 0.00001 0.00012 -0.00036
F42 -0.02813 -0.05578 0.00786
F43 0.01477 0.00234 0.01272
F44 0.00046 0.00006 -0.00010
Ti1 0.00070 -0.00670 -0.00158
Ti2 -0.00496 0.00113 0.00077
Mn1 -0.00056 -0.00014 -0.00017
Mn2 0.00002 -0.00424 0.00066
Mn3 0.01017 0.01919 -0.01792
Fe1 0.00016 -0.00637 0.00102
Fe2 -0.00031 -0.00424 -0.00038
Zr1 -0.00679 0.00390 0.00013
Zr2 0.00942 0.01478 0.00902
Sn1 -0.00128 -0.00121 0.00135
Sn2 -0.00146 0.00065 0.00058
Sn3 -0.00024 0.00021 0.00073

F42 moved by -0.00645 -0.01354 0.00001; energy -87831.635740
F1 0.00028 -0.00027 0.00062
F2 0.00184 0.00441 0.00085
F3 -0.00007 -0.00101 -0.00012
F4 0.00213 -0.00069 -0.00021
F5 -0.00025 -0.00005 0.00025
F6 0.00003 -0.00163 -0.00022
F7 0.00186 -0.00055 0.00003
F8 -0.00003 -0.00025 0.00004
F9 -0.00068 0.00073 -0.00046
F10 -0.00010 -0.00069 -0.00064
F11 0.00091 0.00009 0.00008
F12 -0.00007 0.00042 0.00017
F13 -0.00012 -0.00049 -0.00102
F14 0.00082 -0.01304 0.01222
F15 -0.00226 0.00196 -0.00361
F16 0.00067 0.00040 -0.00008
F17 -0.00018 0.00003 -0.00034
F18 0.00102 0.00086 -0.00172
F19 0.00020 0.00005 -0.00014
F20 -0.00030 -0.00050 0.00000
F21 -0.00559 0.00194 0.00560
F22 0.00050 0.00023 -0.00040
F23 0.00008 0.00007 0.00044
F24 -0.00053 -0.00049 -0.00056
F25 -0.00083 -0.00109 0.00001
F26 -0.00238 -0.00078 -0.00028
F27 0.00045 -0.00061 0.00023
F28 0.00020 -0.01183 0.00960
F29 -0.00011 -0.00022 -0.00054
F30 0.00012 -0.00031 0.00038
F31 0.00140 -0.00695 -0.00790
F32 -0.00155 -0.00086 0.00008
F33 0.00038 0.00043 -0.00028
F34 0.00023 0.00041 0.00028
F35 -0.00008 -0.00067 0.00032
F36 0.00066 0.00053 0.00031
F37 -0.00494 0.00085 0.00283
F38 0.00006 -0.00008 0.00101
F39 0.00258 -0.01077 -0.01092
F40 0.00001 0.00103 0.00182
F41 -0.00012 0.00005 -0.00022
F42 0.02799 0.05518 -0.00794
F43 -0.01513 -0.00207 -0.01318
F44 0.00021 -0.00001 0.00012
Ti1 -0.00015 0.00680 0.00226
Ti2 0.00494 0.00000 0.00188
Mn1 -0.00089 0.00028 -0.00047
Mn2 0.00042 0.00511 0.00075
Mn3 -0.00974 -0.01896 0.01804
Fe1 -0.00099 0.00600 -0.00142
Fe2 0.00059 0.00391 0.00138
Zr1 0.00669 -0.00334 0.00082
Zr2 -0.00844 -0.01395 -0.00847
Sn1 -0.00053 -0.00052 -0.00089
Sn2 -0.00134 0.00032 -0.00021
Sn3 0.00013 0.00055 -0.00029

F42 moved by 0.00222 0.00245 0.01463; energy -87831.634134
F1 0.00066 -0.00039 0.00479
F2 -0.00422 -0.00327 0.02507
F3 0.00038 0.00024 -0.01041
F4 0.00036 0.00019 -0.00184
F5 0.00029 0.00037 0.00546
F6 0.00024 -0.00035 -0.00121
F7 0.00029 0.00017 -0.00058
F8 -0.00109 0.00064 0.00315
F9 0.00146 0.00123 -0.01382
F10 0.00046 0.00015 -0.00944
F11 0.00333 0.00031 0.00349
F12 0.00078 0.00118 0.00442
F13 -0.00034 0.00060 0.00193
F14 -0.00139 -0.02539 0.00457
F15 0.01818 -0.00141 0.00647
F16 0.01209 -0.00405 0.00214
F17 0.00056 0.00295 -0.00156
F18 -0.00590 -0.00546 0.01772
F19 0.00021 -0.00113 0.00126
F20 -0.00016 -0.00257 0.00005
F21 -0.02362 -0.00085 0.00499
F22 0.00018 0.00010 0.00089
F23 -0.00108 -0.00161 0.00366
F24 0.00006 -0.00026 0.00173
F25 0.00086 0.00205 -0.00029
F26 -0.00101 0.00030 -0.00121
F27 -0.00153 -0.00003 0.00318
F28 -0.00057 -0.01917 -0.00016
F29 0.00006 0.00108 0.00644
F30 0.00102 0.00093 0.00312
F31 -0.00222 0.02320 0.00496
F32 -0.00033 0.00027 -0.00024
F33 -0.00156 0.00044 0.00279
F34 -0.00100 0.00170 0.00425
F35 0.00006 -0.00059 0.00090
F36 0.00145 -0.00303 -0.00545
F37 -0.01130 -0.00054 -0.00022
F38 0.00004 -0.00057 0.00484
F39 -0.00267 0.02701 0.00974
F40 0.00180 0.00803 0.01801
F41 0.00035 -0.00259 0.00276
F42 -0.00224 -0.00389 -0.28203
F43 0.02614 0.00855 0.00661
F44 0.00014 -0.00055 0.00175
Ti1 0.00043 -0.01338 0.00618
Ti2 -0.00423 -0.00024 0.00902
Mn1 -0.00195 0.00101 -0.01202
Mn2 0.00023 0.00724 0.00646
Mn3 -0.00548 -0.00452 0.10878
Fe1 -0.00153 0.00721 0.00419
Fe2 -0.00130 -0.00814 0.00323
Zr1 -0.00604 0.00344 0.01115
Zr2 0.00878 0.00267 0.08134
Sn1 0.00170 0.00431 -0.01376
Sn2 0.00128 -0.00203 -0.01352
Sn3 -0.00111 -0.00160 -0.02388

F42 moved by -0.00222 -0.00245 -0.01463; energy -87831.634142
F1 -0.00028 -0.00005 -0.00370
F2 0.00383 0.00302 -0.02502
F3 -0.00057 -0.00051 0.01086
F4 -0.00073 -0.00033 0.00135
F5 -0.00042 -0.00056 -0.00561
F6 0.00007 -0.00028 0.00096
F7 0.00021 -0.00003 0.00049
F8 0.00123 -0.00112 -0.00347
F9 -0.00121 -0.00052 0.01323
F10 -0.00027 -0.00009 0.00894
F11 -0.00174 -0.00026 -0.00360
F12 -0.00095 -0.00052 -0.00396
F13 0.00000 -0.00074 -0.00211
F14 0.00169 0.02527 -0.00433
F15 -0.01725 0.00151 -0.00711
F16 -0.01226 0.00342 -0.00203
F17 -0.00018 -0.00345 0.00130
F18 0.00642 0.00593 -0.01854
F19 0.00013 0.00153 -0.00160
F20 0.00020 0.00239 0.00002
F21 0.02351 0.00085 -0.00496
F22 0.00059 0.00041 -0.00180
F23 0.00162 0.00200 -0.00340
F24 -0.00051 -0.00071 -0.00262
F25 -0.00101 -0.00187 0.00030
F26 0.00072 -0.00041 0.00083
F27 0.00258 -0.00122 -0.00289
F28 0.00057 0.01856 0.00012
F29 -0.00022 -0.00121 -0.00698
F30 -0.00097 -0.00185 -0.00283
F31 0.00219 -0.02333 -0.00528
F32 0.00011 -0.00032 0.00034
F33 0.00228 0.00057 -0.00342
F34 0.00147 -0.00118 -0.00367
F35 -0.00028 0.00007 -0.00134
F36 -0.00144 0.00229 0.00538
F37 0.01094 0.00063 -0.00017
F38 0.00002 0.00095 -0.00481
F39 0.00246 -0.02554 -0.00985
F40 -0.00236 -0.00874 -0.01891
F41 -0.00047 0.00281 -0.00337
F42 0.00456 0.00539 0.28039
F43 -0.02672 -0.00851 -0.00668
F44 0.00053 0.00059 -0.00173
Ti1 0.00011 0.01359 -0.00532
Ti2 0.00416 0.00136 -0.00613
Mn1 0.00047 -0.00081 0.01139
Mn2 0.00022 -0.00650 -0.00498
Mn3 0.00406 0.00286 -0.09535
Fe1 0.00069 -0.00754 -0.00475
Fe2 0.00159 0.00785 -0.00240
Zr1 0.00600 -0.00293 -0.01060
Zr2 -0.00883 -0.00212 -0.09347
Sn1 -0.00347 -0.00602 0.01422
Sn2 -0.00406 0.00298 0.01392
Sn3 0.00097 0.00236 0.02459

F43 moved by 0.01500 0.00000 0.00001; energy -87831.634817
F1 0.00029 -0.00033 0.00026
F2 -0.00033 -0.00011 0.00085
F3 -0.00007 0.00161 -0.00093
F4 0.00000 -0.00020 -0.00054
F5 0.00118 -0.00021 0.00834
F6 0.00017 0.00138 -0.00099
F7 0.00244 -0.00055 0.00009
F8 0.00001 0.00002 0.00019
F9 0.00991 -0.00128 -0.01567
F10 0.00019 -0.00180 0.00002
F11 -0.00185 0.00029 -0.00044
F12 0.00002 0.00031 -0.00035
F13 -0.00018 0.00014 -0.00075
F14 -0.00042 0.01345 0.00135
F15 0.00397 -0.00013 -0.00078
F16 -0.02270 -0.00029 0.00088
F17 0.00049 -0.00126 -0.00099
F18 0.00181 0.00308 -0.01229
F19 0.00021 -0.00060 0.00015
F20 0.00154 -0.01822 0.00392
F21 0.03384 0.00135 0.00398
F22 0.00062 0.00030 -0.00050
F23 0.00011 0.00031 -0.00013
F24 -0.00024 -0.00031 -0.00273
F25 0.02626 0.02369 0.00922
F26 -0.00057 0.00004 -0.00034
F27 0.00290 -0.00084 -0.00033
F28 -0.00001 -0.00151 0.00093
F29 -0.00019 -0.00136 -0.00030
F30 0.00025 -0.00199 -0.00048
F31 0.02661 -0.02431 -0.00518
F32 -0.00282 -0.00005 0.00020
F33 0.00207 0.00042 -0.00096
F34 0.00016 0.00017 -0.00011
F35 -0.00009 -0.00046 -0.00040
F36 -0.00564 -0.01516 -0.00835
F37 -0.00290 0.00009 -0.00098
F38 -0.00014 0.00134 0.00142
F39 -0.00039 0.00225 0.00030
F40 0.00042 -0.00173 -0.01222
F41 -0.00044 0.00166 -0.00107
F42 0.01529 0.00940 0.02337
F43 -0.18489 0.00644 0.00513
F44 0.00019 0.00005 0.00002
Ti1 0.00067 -0.00294 0.00238
Ti2 -0.00109 0.00122 0.01323
Mn1 -0.00136 0.00178 -0.00005
Mn2 -0.00013 0.00297 0.00109
Mn3 0.00179 -0.00003 -0.00890
Fe1 0.00115 -0.01778 0.00013
Fe2 0.00224 0.01914 0.00221
Zr1 0.04484 -0.01503 0.00371
Zr2 0.04790 0.01680 -0.01224
Sn1 -0.00064 -0.00245 -0.00016
Sn2 -0.00202 0.00088 -0.00342
Sn3 -0.00041 0.00030 0.00910

F43 moved by -0.01500 0.00000 -0.00001; energy -87831.634819
F1 0.00009 -0.00011 0.00085
F2 0.00007 -0.00007 -0.00191
F3 -0.00010 -0.00183 0.00137
F4 -0.00035 0.00007 0.00008
F5 -0.00130 0.00000 -0.00864
F6 0.00016 -0.00204 0.00076
F7 -0.00195 0.00067 -0.00020
F8 0.00014 -0.00049 -0.00052
F9 -0.00983 0.00202 0.01545
F10 -0.00001 0.00187 -0.00052
F11 0.00349 -0.00024 0.00036
F12 -0.00020 0.00035 0.00083
F13 -0.00015 -0.00028 0.00062
F14 0.00064 -0.01364 -0.00128
F15 -0.00332 0.00027 0.00006
F16 0.02275 -0.00098 -0.00044
F17 -0.00010 0.00075 0.00076
F18 -0.00146 -0.00275 0.01151
F19 0.00013 0.00101 -0.00048
F20 -0.00151 0.01848 -0.00396
F21 -0.03434 -0.00144 -0.00407
F22 0.00014 0.00020 -0.00040
F23 0.00044 0.00009 0.00040
F24 -0.00021 -0.00066 0.00192
F25 -0.02725 -0.02422 -0.00963
F26 0.00027 -0.00013 -0.00003
F27 -0.00188 -0.00041 0.00063
F28 -0.00001 0.00085 -0.00074
F29 0.00003 0.00125 -0.00031
F30 -0.00022 0.00110 0.00079
F31 -0.02580 0.02383 0.00465
F32 0.00262 0.00020 -0.00009
F33 -0.00136 0.00058 0.00034
F34 0.00032 0.00034 0.00072
F35 -0.00012 -0.00007 -0.00002
F36 0.00589 0.01440 0.00829
F37 0.00257 -0.00002 0.00071
F38 0.00021 -0.00096 -0.00145
F39 0.00026 -0.00116 -0.00056
F40 -0.00103 0.00116 0.01157
F41 0.00032 -0.00146 0.00047
F42 -0.01516 -0.00925 -0.02308
F43 0.18464 -0.01214 -0.00201
F44 0.00049 0.00000 -0.00001
Ti1 -0.00015 0.00308 -0.00164
Ti2 0.00092 -0.00007 -0.01063
Mn1 -0.00009 -0.00163 -0.00057
Mn2 0.00059 -0.00219 0.00035
Mn3 -0.00153 -0.00001 0.00995
Fe1 -0.00219 0.01736 -0.00061
Fe2 -0.00177 -0.01957 -0.00129
Zr1 -0.05075 0.01936 -0.00419
Zr2 -0.04142 -0.01281 0.00981
Sn1 -0.00117 0.00071 0.00064
Sn2 -0.00082 0.00010 0.00385
Sn3 0.00036 0.00051 -0.00856

F43 moved by 0.00645 0.01354 -0.00001; energy -87831.635016
F1 0.00023 -0.00023 0.00051
F2 -0.00025 -0.00020 0.00023
F3 0.00075 0.00183 -0.00172
F4 0.00015 0.00018 -0.00040
F5 0.00000 -0.00108 0.00117
F6 0.00037 -0.00015 -0.00065
F7 0.00153 0.00162 0.00010
F8 0.00014 -0.00062 0.00010
F9 0.00432 -0.00321 -0.00349
F10 -0.00065 0.00071 -0.00100
F11 -0.00012 -0.00018 -0.00060
F12 -0.00005 0.00025 -0.00017
F13 -0.00012 0.00008 -0.00090
F14 0.00091 0.00979 0.00072
F15 0.00182 -0.00018 -0.00033
F16 -0.00809 0.02828 -0.02894
F17 0.00014 -0.00065 -0.00004
F18 0.00096 0.00174 -0.00892
F19 0.00006 0.00052 -0.00029
F20 -0.00017 -0.00240 0.00097
F21 0.01315 -0.00110 0.00280
F22 0.00045 0.00034 -0.00043
F23 0.00022 0.00027 -0.00016
F24 -0.00019 -0.00055 -0.00128
F25 0.02511 0.01218 0.00800
F26 -0.00015 0.00029 -0.00059
F27 0.00133 -0.00103 -0.00011
F28 -0.00051 -0.00133 -0.00029
F29 -0.00039 -0.00009 0.00079
F30 0.00008 -0.00111 -0.00007
F31 -0.00308 -0.00866 0.00067
F32 -0.00118 0.00938 0.00275
F33 0.00122 0.00048 -0.00093
F34 0.00021 0.00021 -0.00002
F35 -0.00014 -0.00024 -0.00061
F36 -0.01234 0.00943 0.00279
F37 -0.00082 -0.00060 -0.00056
F38 0.00032 0.00138 0.00181
F39 -0.00009 0.00213 0.00020
F40 -0.00139 -0.00393 -0.00410
F41 -0.00016 0.00151 -0.00106
F42 0.01225 0.00350 0.01719
F43 -0.07310 -0.14134 0.04433
F44 0.00025 0.00015 0.00013
Ti1 -0.00069 -0.00272 0.00334
Ti2 -0.00126 0.00263 0.00530
Mn1 -0.00068 -0.00008 -0.00078
Mn2 0.00087 -0.00017 0.00202
Mn3 0.00161 0.00187 -0.00468
Fe1 -0.00525 -0.01704 -0.00074
Fe2 0.00627 -0.00191 -0.00026
Zr1 -0.02037 0.04678 -0.00987
Zr2 0.05937 0.05192 -0.02730
Sn1 -0.00113 -0.00246 -0.00039
Sn2 -0.00146 0.00141 0.00012
Sn3 -0.00024 0.00240 0.00558

F43 moved by -0.00645 -0.01354 0.00001; energy -87831.635030
F1 0.00015 -0.00021 0.00060
F2 0.00000 0.00002 -0.00128
F3 -0.00096 -0.00209 0.00217
F4 -0.00051 -0.00032 -0.00006
F5 -0.00012 0.00090 -0.00129
F6 -0.00005 -0.00047 0.00043
F7 -0.00109 -0.00149 -0.00021
F8 0.00002 0.00017 -0.00043
F9 -0.00396 0.00397 0.00279
F10 0.00085 -0.00066 0.00047
F11 0.00173 0.00022 0.00051
F12 -0.00013 0.00040 0.00066
F13 -0.00022 -0.00021 0.00078
F14 -0.00067 -0.01012 -0.00067
F15 -0.00114 0.00032 -0.00040
F16 0.00785 -0.02836 0.02810
F17 0.00024 0.00012 -0.00020
F18 -0.00063 -0.00139 0.00828
F19 0.00028 -0.00012 -0.00004
F20 0.00024 0.00205 -0.00090
F21 -0.01315 0.00110 -0.00282
F22 0.00031 0.00016 -0.00047
F23 0.00033 0.00013 0.00044
F24 -0.00026 -0.00042 0.00045
F25 -0.02598 -0.01212 -0.00830
F26 -0.00015 -0.00039 0.00022
F27 -0.00030 -0.00021 0.00042
F28 0.00051 0.00067 0.00051
F29 0.00024 -0.00004 -0.00138
F30 -0.00004 0.00022 0.00037
F31 0.00283 0.00891 -0.00099
F32 0.00102 -0.00975 -0.00280
F33 -0.00052 0.00052 0.00032
F34 0.00027 0.00031 0.00062
F35 -0.00008 -0.00029 0.00020
F36 0.01195 -0.01011 -0.00295
F37 0.00043 0.00070 0.00033
F38 -0.00027 -0.00100 -0.00185
F39 -0.00003 -0.00104 -0.00045
F40 0.00082 0.00339 0.00351
F41 0.00005 -0.00131 0.00046
F42 -0.01207 -0.00357 -0.01704
F43 0.06925 0.13952 -0.04132
F44 0.00043 -0.00011 -0.00012
Ti1 0.00125 0.00288 -0.00266
Ti2 0.00119 -0.00151 -0.00254
Mn1 -0.00078 0.00024 0.00015
Mn2 -0.00043 0.00101 -0.00061
Mn3 -0.00139 -0.00197 0.00568
Fe1 0.00447 0.01670 0.00033
Fe2 -0.00604 0.00166 0.00124
Zr1 0.01966 -0.04653 0.01073
Zr2 -0.05352 -0.04922 0.02479
Sn1 -0.00067 0.00072 0.00088
Sn2 -0.00134 -0.00044 0.00023
Sn3 0.00014 -0.00159 -0.00504

F43 moved by 0.00222 0.00245 0.01463; energy -87831.635718
F1 0.00017 -0.00018 0.00142
F2 -0.00015 -0.00007 0.00108
F3 -0.00037 -0.00033 -0.00206
F4 0.00016 -0.00006 -0.00025
F5 0.00094 -0.00049 0.00112
F6 -0.00005 -0.00112 0.00012
F7 0.00104 0.00023 -0.00072
F8 0.00011 0.00021 0.00050
F9 -0.00427 0.00210 -0.00132
F10 0.00018 0.00006 -0.00185
F11 0.00129 -0.00006 0.00090
F12 -0.00015 0.00034 0.00122
F13 -0.00024 -0.00011 0.00091
F14 0.00020 -0.00088 -0.00137
F15 0.00037 0.00007 0.00027
F16 -0.00347 -0.02826 0.01090
F17 0.00005 0.00057 0.00006
F18 -0.00019 0.00025 -0.00230
F19 0.00026 -0.00023 0.00023
F20 -0.00016 -0.00172 0.00001
F21 -0.00070 0.00102 -0.00049
F22 0.00034 0.00022 -0.00012
F23 0.00027 0.00009 0.00108
F24 -0.00027 -0.00048 0.00131
F25 0.01335 0.00824 -0.00065
F26 -0.00060 -0.00018 -0.00010
F27 0.00005 -0.00063 0.00089
F28 0.00058 -0.00193 0.00089
F29 -0.00010 0.00007 0.00022
F30 0.00003 0.00023 0.00070
F31 -0.00080 0.00032 -0.00432
F32 -0.00058 0.00329 -0.00054
F33 0.00041 0.00033 0.00014
F34 0.00026 0.00039 0.00134
F35 -0.00004 -0.00027 0.00047
F36 -0.00927 0.00988 -0.00353
F37 -0.00198 0.00084 0.00226
F38 -0.00002 0.00030 0.00053
F39 -0.00007 0.00195 0.00026
F40 -0.00558 -0.00188 0.00692
F41 -0.00021 -0.00030 0.00018
F42 0.01762 0.00861 0.00795
F43 -0.02245 0.01972 -0.06646
F44 0.00027 0.00004 0.00031
Ti1 0.00058 -0.00013 -0.00032
Ti2 0.00305 -0.00003 -0.00290
Mn1 -0.00067 -0.00007 -0.00238
Mn2 -0.00002 0.00154 -0.00001
Mn3 -0.00140 -0.00080 -0.00659
Fe1 -0.00012 -0.00315 0.00369
Fe2 0.00053 0.00043 0.00419
Zr1 0.02119 -0.00908 0.02633
Zr2 -0.00781 -0.01072 0.03047
Sn1 -0.00082 -0.00082 -0.00257
Sn2 -0.00213 0.00066 -0.00376
Sn3 0.00141 0.00194 -0.00435

F43 moved by -0.00222 -0.00245 -0.01463; energy -87831.635725
F1 0.00021 -0.00026 -0.00030
F2 -0.00010 -0.00010 -0.00212
F3 0.00017 0.00007 0.00246
F4 -0.00051 -0.00008 -0.00022
F5 -0.00109 0.00031 -0.00132
F6 0.00036 0.00046 -0.00034
F7 -0.00057 -0.00008 0.00060
F8 0.00004 -0.00067 -0.00083
F9 0.00450 -0.00137 0.00068
F10 0.00002 -0.00001 0.00129
F11 0.00034 0.00011 -0.00098
F12 -0.00003 0.00032 -0.00072
F13 -0.00010 -0.00003 -0.00103
F14 0.00005 0.00044 0.00139
F15 0.00027 0.00008 -0.00100
F16 0.00371 0.02799 -0.01076
F17 0.00033 -0.00107 -0.00030
F18 0.00052 0.00003 0.00193
F19 0.00007 0.00064 -0.00056
F20 0.00022 0.00147 0.00003
F21 0.00020 -0.00104 0.00034
F22 0.00042 0.00028 -0.00077
F23 0.00029 0.00030 -0.00079
F24 -0.00018 -0.00048 -0.00211
F25 -0.01372 -0.00815 0.00072
F26 0.00028 0.00007 -0.00027
F27 0.00097 -0.00061 -0.00057
F28 -0.00057 0.00125 -0.00066
F29 -0.00006 -0.00019 -0.00079
F30 0.00001 -0.00112 -0.00040
F31 0.00054 0.00007 0.00400
F32 0.00038 -0.00340 0.00062
F33 0.00028 0.00067 -0.00074
F34 0.00022 0.00013 -0.00072
F35 -0.00017 -0.00026 -0.00087
F36 0.00908 -0.01054 0.00323
F37 0.00155 -0.00071 -0.00239
F38 0.00008 0.00008 -0.00055
F39 -0.00005 -0.00086 -0.00052
F40 0.00525 0.00145 -0.00770
F41 0.00010 0.00048 -0.00076
F42 -0.01723 -0.00848 -0.00807
F43 0.02223 -0.01972 0.06524
F44 0.00041 0.00000 -0.00029
Ti1 -0.00003 0.00029 0.00103
Ti2 -0.00302 0.00115 0.00555
Mn1 -0.00079 0.00023 0.00172
Mn2 0.00046 -0.00070 0.00143
Mn3 0.00154 0.00067 0.00757
Fe1 -0.00071 0.00283 -0.00410
Fe2 -0.00026 -0.00076 -0.00320
Zr1 -0.02103 0.00946 -0.02489
Zr2 0.00827 0.01109 -0.03029
Sn1 -0.00098 -0.00089 0.00301
Sn2 -0.00066 0.00030 0.00413
Sn3 -0.00154 -0.00122 0.00480

F44 moved by 0.01500 0.00000 0.00001; energy -87831.634038
F1 0.00676 0.00107 -0.00659
F2 -0.00138 -0.00040 -0.00008
F3 0.00008 -0.00007 -0.00171
F4 0.00046 -0.00025 -0.00048
F5 0.00010 -0.00183 -0.00001
F6 0.00129 -0.00059 -0.00015
F7 0.00471 -0.00001 -0.00041
F8 0.00956 -0.02215 0.00083
F9 0.00027 0.00021 -0.00089
F10 -0.00007 -0.00004 0.00060
F11 0.00115 0.00014 0.00003
F12 -0.00009 0.00343 0.00073
F13 0.00101 -0.00025 -0.00087
F14 0.00012 0.00151 -0.00085
F15 0.00058 0.00034 -0.00077
F16 0.00063 -0.00011 -0.00006
F17 0.00030 -0.00038 -0.00021
F18 0.00013 0.00239 -0.00143
F19 0.00756 -0.01371 -0.00058
F20 -0.00007 -0.00196 0.00102
F21 -0.00049 0.00000 -0.00023
F22 0.05055 0.00096 -0.00175
F23 0.01093 -0.00107 0.01294
F24 0.00096 -0.00039 -0.00151
F25 -0.00008 -0.00206 -0.00098
F26 -0.00009 0.00042 0.00003
F27 0.00445 0.00077 0.00017
F28 -0.00073 0.00003 0.00011
F29 0.01177 0.00379 0.01552
F30 0.00562 0.01733 -0.00062
F31 -0.00007 0.00173 0.00047
F32 -0.00414 -0.00016 -0.00042
F33 -0.00522 0.00257 0.00001
F34 0.00023 -0.00128 0.00109
F35 -0.00170 -0.00078 -0.00053
F36 0.00010 -0.00055 -0.00018
F37 0.00047 -0.00031 0.00002
F38 0.01780 -0.00280 -0.02437
F39 -0.00004 0.00049 -0.00025
F40 -0.00024 0.00173 0.00128
F41 0.00804 0.01438 -0.00026
F42 -0.00015 0.00011 -0.00035
F43 -0.00016 0.00012 -0.00010
F44 -0.28958 -0.01313 0.00567
Ti1 -0.00249 -0.00013 0.00205
Ti2 -0.00295 0.00118 0.00293
Mn1 0.10367 0.01445 -0.01882
Mn2 0.00142 0.00016 0.00122
Mn3 0.00152 -0.00013 0.00034
Fe1 0.00003 0.00099 0.01168
Fe2 0.00121 0.00029 -0.00832
Zr1 -0.00037 0.00291 0.00058
Zr2 0.00002 -0.00363 0.00054
Sn1 0.05773 -0.00434 0.01619
Sn2 -0.00191 0.01833 0.00094
Sn3 0.00084 -0.01940 -0.00334

F44 moved by -0.01500 0.00000 -0.00001; energy -87831.634040
F1 -0.00658 -0.00159 0.00731
F2 0.00111 0.00021 -0.00094
F3 -0.00027 -0.00018 0.00214
F4 -0.00084 0.00011 0.00002
F5 -0.00025 0.00163 -0.00018
F6 -0.00096 -0.00005 -0.00008
F7 -0.00422 0.00016 0.00032
F8 -0.00936 0.02200 -0.00115
F9 0.00003 0.00051 0.00029
F10 0.00026 0.00010 -0.00107
F11 0.00049 -0.00012 -0.00012
F12 -0.00007 -0.00275 -0.00029
F13 -0.00133 0.00011 0.00069
F14 0.00014 -0.00192 0.00089
F15 0.00005 -0.00018 0.00003
F16 -0.00048 -0.00060 0.00014
F17 0.00008 -0.00010 -0.00003
F18 0.00023 -0.00208 0.00095
F19 -0.00704 0.01361 0.00025
F20 0.00010 0.00177 -0.00099
F21 -0.00001 -0.00004 0.00012
F22 -0.04851 -0.00036 0.00081
F23 -0.01034 0.00147 -0.01304
F24 -0.00140 -0.00056 0.00066
F25 -0.00005 0.00225 0.00097
F26 -0.00018 -0.00052 -0.00039
F27 -0.00341 -0.00194 0.00013
F28 0.00073 -0.00072 0.00012
F29 -0.01174 -0.00378 -0.01553
F30 -0.00579 -0.01776 0.00090
F31 -0.00006 -0.00143 -0.00081
F32 0.00393 0.00011 0.00045
F33 0.00586 -0.00122 -0.00058
F34 0.00022 0.00179 -0.00049
F35 0.00148 0.00028 0.00021
F36 -0.00024 -0.00023 -0.00003
F37 -0.00084 0.00041 -0.00023
F38 -0.01804 0.00325 0.02507
F39 -0.00008 0.00058 -0.00001
F40 -0.00026 -0.00220 -0.00184
F41 -0.00828 -0.01459 -0.00035
F42 0.00000 -0.00024 0.00008
F43 0.00014 0.00018 -0.00002
F44 0.28801 0.00890 -0.00102
Ti1 0.00300 0.00033 -0.00128
Ti2 0.00290 -0.00009 -0.00021
Mn1 -0.09003 -0.01218 0.01586
Mn2 -0.00097 0.00067 0.00007
Mn3 -0.00134 0.00003 0.00065
Fe1 -0.00096 -0.00134 -0.01217
Fe2 -0.00081 -0.00059 0.00916
Zr1 0.00029 -0.00234 0.00034
Zr2 0.00078 0.00421 -0.00082
Sn1 -0.07329 0.00427 -0.01839
Sn2 -0.00069 -0.01729 -0.00051
Sn3 -0.00112 0.02005 0.00381

F44 moved by 0.00645 0.01354 -0.00001; energy -87831.635329
F1 0.00219 -0.00144 -0.00196
F2 -0.00064 -0.00003 -0.00131
F3 -0.00003 -0.00014 -0.00054
F4 0.00002 -0.00017 -0.00032
F5 -0.00033 -0.00026 -0.00017
F6 0.00063 -0.00058 -0.00016
F7 0.00220 -0.00002 -0.00012
F8 -0.00285 -0.00155 -0.00054
F9 0.00021 0.00033 -0.00073
F10 0.00004 -0.00004 0.00050
F11 0.00142 0.00097 -0.00002
F12 0.00033 0.00257 0.00063
F13 0.00033 -0.00019 -0.00014
F14 0.00019 0.00040 -0.00047
F15 0.00054 0.00021 -0.00060
F16 0.00035 -0.00012 -0.00011
F17 0.00023 0.00004 -0.00017
F18 0.00075 0.00202 -0.00167
F19 -0.00381 -0.00549 0.00033
F20 -0.00019 -0.00101 0.00023
F21 -0.00041 0.00008 -0.00026
F22 0.02346 -0.00229 -0.00098
F23 0.00480 -0.00199 0.00556
F24 0.00028 -0.00038 -0.00120
F25 -0.00011 -0.00076 -0.00034
F26 -0.00005 0.00011 -0.00008
F27 0.00223 0.00227 -0.00023
F28 -0.00030 -0.00072 0.00006
F29 0.00776 0.00031 0.00824
F30 0.01819 0.01962 -0.00407
F31 -0.00005 0.00091 0.00017
F32 -0.00185 -0.00032 0.00003
F33 -0.00329 0.02084 0.00261
F34 -0.00028 0.00037 0.00090
F35 -0.00085 -0.00050 0.00043
F36 -0.00003 -0.00044 -0.00021
F37 0.00002 -0.00009 -0.00010
F38 0.00747 -0.00316 -0.01029
F39 -0.00006 0.00082 -0.00019
F40 0.00007 0.00132 0.00078
F41 0.00631 0.00758 -0.00003
F42 -0.00009 0.00004 -0.00077
F43 -0.00005 0.00026 -0.00008
F44 -0.13582 -0.06488 0.00880
Ti1 -0.00088 0.00003 0.00080
Ti2 -0.00129 0.00057 0.00250
Mn1 0.06089 0.03233 -0.01235
Mn2 0.00064 0.00053 0.00011
Mn3 0.00065 -0.00005 0.00155
Fe1 -0.00019 0.00077 0.00471
Fe2 0.00070 0.00073 -0.00391
Zr1 0.00004 0.00084 0.00083
Zr2 -0.00028 -0.00235 0.00093
Sn1 0.01084 0.00640 0.00354
Sn2 0.00281 0.00074 0.00097
Sn3 -0.00284 -0.01512 -0.00122

F44 moved by -0.00645 -0.01354 0.00001; energy -87831.635334
F1 -0.00196 0.00093 0.00299
F2 0.00038 -0.00016 0.00027
F3 -0.00017 -0.00011 0.00096
F4 -0.00038 0.00003 -0.00015
F5 0.00020 0.00006 -0.00002
F6 -0.00031 -0.00007 -0.00006
F7 -0.00171 0.00016 0.00001
F8 0.00304 0.00098 0.00022
F9 0.00009 0.00039 0.00014
F10 0.00015 0.00010 -0.00101
F11 0.00018 -0.00094 -0.00007
F12 -0.00052 -0.00189 -0.00017
F13 -0.00067 0.00006 0.00000
F14 0.00006 -0.00079 0.00050
F15 0.00010 -0.00007 -0.00014
F16 -0.00022 -0.00059 0.00018
F17 0.00014 -0.00055 -0.00006
F18 -0.00043 -0.00174 0.00122
F19 0.00402 0.00580 -0.00064
F20 0.00023 0.00084 -0.00020
F21 -0.00008 -0.00011 0.00016
F22 -0.02226 0.00275 0.00006
F23 -0.00419 0.00244 -0.00532
F24 -0.00073 -0.00059 0.00038
F25 -0.00003 0.00093 0.00033
F26 -0.00025 -0.00021 -0.00028
F27 -0.00117 -0.00353 0.00056
F28 0.00030 0.00006 0.00017
F29 -0.00781 -0.00047 -0.00862
F30 -0.01737 -0.01954 0.00408
F31 -0.00007 -0.00064 -0.00051
F32 0.00163 0.00027 0.00003
F33 0.00411 -0.02064 -0.00338
F34 0.00077 0.00014 -0.00029
F35 0.00063 -0.00002 -0.00082
F36 -0.00010 -0.00034 -0.00001
F37 -0.00040 0.00018 -0.00011
F38 -0.00740 0.00362 0.01033
F39 -0.00006 0.00026 -0.00007
F40 -0.00058 -0.00180 -0.00135
F41 -0.00662 -0.00757 -0.00058
F42 -0.00006 -0.00016 0.00049
F43 0.00003 0.00004 -0.00004
F44 0.13232 0.06492 -0.00786
Ti1 0.00140 0.00013 -0.00007
Ti2 0.00126 0.00057 0.00018
Mn1 -0.05847 -0.03223 0.01119
Mn2 -0.00019 0.00028 0.00127
Mn3 -0.00047 -0.00005 -0.00053
Fe1 -0.00066 -0.00112 -0.00511
Fe2 -0.00039 -0.00105 0.00484
Zr1 -0.00013 -0.00026 0.00010
Zr2 0.00110 0.00295 -0.00124
Sn1 -0.01339 -0.00783 -0.00311
Sn2 -0.00565 0.00031 -0.00059
Sn3 0.00273 0.01583 0.00167

F44 moved by 0.00222 0.00245 0.01463; energy -87831.635792
F1 -0.01278 -0.00160 0.00379
F2 -0.00048 -0.00068 0.00068
F3 -0.00017 -0.00018 0.00186
F4 -0.00019 -0.00005 0.00006
F5 -0.00015 -0.00039 -0.00092
F6 0.00049 -0.00029 0.00037
F7 0.00073 0.00001 0.00056
F8 0.00050 -0.00297 -0.00222
F9 0.00008 0.00028 0.00093
F10 0.00013 -0.00001 0.00194
F11 0.00090 0.00019 -0.00039
F12 -0.00001 0.00090 0.00002
F13 0.00007 0.00018 0.00043
F14 0.00002 -0.00064 0.00027
F15 0.00022 0.00005 -0.00020
F16 0.00005 -0.00045 0.00007
F17 0.00021 -0.00029 0.00011
F18 -0.00006 -0.00008 -0.00105
F19 0.00111 -0.00191 -0.00168
F20 0.00033 -0.00104 0.00069
F21 -0.00024 -0.00007 0.00011
F22 0.00830 -0.00001 -0.00438
F23 0.00757 -0.00068 0.00474
F24 0.00010 -0.00076 -0.00010
F25 -0.00015 0.00056 0.00022
F26 0.00015 0.00017 0.00023
F27 0.00117 0.00011 -0.00045
F28 -0.00021 -0.00028 0.00056
F29 0.01398 0.00276 0.00509
F30 0.00010 0.00078 -0.00269
F31 -0.00002 0.00083 0.00023
F32 -0.00059 0.00008 0.00164
F33 -0.00086 0.00763 -0.00153
F34 0.00013 0.00012 0.00011
F35 -0.00062 0.00002 0.00126
F36 0.00009 -0.00038 0.00041
F37 0.00008 -0.00015 0.00024
F38 -0.00677 0.00040 0.00072
F39 -0.00005 0.00050 0.00010
F40 -0.00008 0.00035 -0.00057
F41 0.00155 0.00305 -0.00179
F42 -0.00010 -0.00014 0.00149
F43 -0.00001 0.00029 0.00021
F44 -0.04045 -0.00507 -0.04950
Ti1 -0.00049 -0.00050 -0.00193
Ti2 -0.00078 0.00124 -0.00046
Mn1 -0.00458 0.00194 0.03040
Mn2 0.00043 -0.00002 -0.00217
Mn3 0.00058 0.00045 -0.00191
Fe1 0.00082 -0.00028 -0.00263
Fe2 -0.00097 -0.00018 -0.00504
Zr1 -0.00023 0.00099 -0.00097
Zr2 0.00040 -0.00008 -0.00146
Sn1 0.03189 -0.00409 0.01918
Sn2 -0.00053 0.00267 0.00245
Sn3 -0.00058 -0.00334 0.00276

F44 moved by -0.00222 -0.00245 -0.01463; energy -87831.635795
F1 0.01341 0.00115 -0.00294
F2 0.00023 0.00052 -0.00174
F3 -0.00002 -0.00008 -0.00143
F4 -0.00015 -0.00009 -0.00052
F5 0.00001 0.00019 0.00070
F6 -0.00017 -0.00036 -0.00059
F7 -0.00024 0.00013 -0.00068
F8 -0.00031 0.00249 0.00191
F9 0.00022 0.00043 -0.00152
F10 0.00007 0.00007 -0.00247
F11 0.00073 -0.00015 0.00030
F12 -0.00017 -0.00024 0.00048
F13 -0.00041 -0.00032 -0.00055
F14 0.00023 0.00025 -0.00025
F15 0.00043 0.00010 -0.00053
F16 0.00008 -0.00026 0.00000
F17 0.00017 -0.00023 -0.00034
F18 0.00039 0.00036 0.00058
F19 -0.00081 0.00231 0.00134
F20 -0.00028 0.00087 -0.00066
F21 -0.00026 0.00003 -0.00022
F22 -0.00749 0.00053 0.00344
F23 -0.00719 0.00110 -0.00459
F24 -0.00056 -0.00020 -0.00071
F25 0.00001 -0.00038 -0.00024
F26 -0.00046 -0.00028 -0.00060
F27 -0.00015 -0.00136 0.00076
F28 0.00021 -0.00039 -0.00034
F29 -0.01368 -0.00277 -0.00544
F30 -0.00019 -0.00173 0.00300
F31 -0.00010 -0.00055 -0.00058
F32 0.00037 -0.00012 -0.00153
F33 0.00157 -0.00664 0.00098
F34 0.00034 0.00039 0.00051
F35 0.00041 -0.00056 -0.00169
F36 -0.00022 -0.00040 -0.00063
F37 -0.00047 0.00025 -0.00044
F38 0.00672 -0.00002 -0.00069
F39 -0.00008 0.00058 -0.00036
F40 -0.00043 -0.00082 -0.00002
F41 -0.00169 -0.00291 0.00121
F42 -0.00005 0.00002 -0.00178
F43 -0.00001 0.00001 -0.00033
F44 0.04207 0.00521 0.04840
Ti1 0.00104 0.00067 0.00263
Ti2 0.00076 -0.00011 0.00311
Mn1 0.00206 -0.00199 -0.03043
Mn2 0.00002 0.00085 0.00358
Mn3 -0.00041 -0.00057 0.00295
Fe1 -0.00164 -0.00006 0.00222
Fe2 0.00124 -0.00014 0.00597
Zr1 0.00014 -0.00040 0.00191
Zr2 0.00042 0.00068 0.00119
Sn1 -0.03392 0.00245 -0.01812
Sn2 -0.00226 -0.00169 -0.00206
Sn3 0.00045 0.00412 -0.00225

Ti1 moved by 0.01500 0.00000 0.00001; energy -87831.632509
F1 0.00024 0.00050 0.00552
F2 -0.00013 -0.00043 -0.00030
F3 0.01848 0.00105 -0.00078
F4 0.13472 0.00009 0.03740
F5 -0.00013 -0.00028 -0.00040
F6 0.01754 -0.00145 -0.00053
F7 0.00189 0.00036 -0.00174
F8 0.00030 -0.00387 -0.00042
F9 0.00040 0.00053 -0.00025
F10 -0.01209 -0.00053 0.00197
F11 0.00404 -0.00019 0.00038
F12 -0.00060 0.00229 -0.00521
F13 0.02211 0.00020 -0.01991
F14 0.00130 0.00150 0.00082
F15 -0.00050 0.00216 -0.00033
F16 0.00087 -0.00062 -0.00025
F17 -0.00894 0.00106 -0.00015
F18 0.00005 0.00041 -0.00045
F19 -0.00008 0.00086 0.00059
F20 -0.00076 0.00047 -0.00005
F21 -0.00095 0.00039 0.00000
F22 0.00341 0.00030 -0.00058
F23 0.00009 -0.00231 -0.00644
F24 -0.00021 -0.00048 0.00000
F25 0.00050 -0.00183 0.00037
F26 0.18109 -0.00408 -0.00540
F27 -0.00096 -0.00054 0.00019
F28 -0.01376 -0.00008 0.00076
F29 -0.00019 0.00025 0.00202
F30 -0.00015 0.00185 0.00038
F31 -0.00097 0.00063 -0.00064
F32 -0.00151 -0.00007 0.00109
F33 -0.00263 0.00072 -0.00005
F34 -0.00054 -0.00135 0.00621
F35 -0.01541 -0.00032 0.00038
F36 -0.00269 -0.00424 -0.00382
F37 0.00043 -0.00148 -0.00022
F38 0.00030 0.00004 0.00028
F39 0.02106 0.00234 -0.00009
F40 -0.00020 -0.00008 -0.00043
F41 0.00044 0.00100 -0.00149
F42 0.00021 0.00025 -0.00011
F43 0.00040 -0.00112 0.00041
F44 -0.00241 0.00007 -0.00037
Ti1 -0.49374 0.00609 0.00226
Ti2 -0.00039 -0.00340 0.00069
Mn1 -0.00046 -0.00303 -0.00738
Mn2 0.15157 0.00129 -0.00699
Mn3 -0.00045 -0.00020 0.00022
Fe1 -0.00758 -0.00014 -0.00637
Fe2 0.00653 -0.00014 0.00009
Zr1 0.00187 0.00395 0.00331
Zr2 -0.00007 -0.00130 -0.00011
Sn1 -0.00140 0.00186 0.00772
Sn2 -0.00019 0.00293 -0.00704
Sn3 0.00025 -0.00197 0.00513

Ti1 moved by -0.01500 0.00000 -0.00001; energy -87831.632517
F1 0.00010 -0.00092 -0.00443
F2 -0.00013 0.00021 -0.00072
F3 -0.01891 -0.00159 0.00269
F4 -0.15436 -0.00020 -0.04299
F5 0.00000 0.00009 0.00022
F6 -0.01714 -0.00042 0.00009
F7 -0.00143 -0.00021 0.00165
F8 -0.00015 0.00339 0.00010
F9 -0.00010 0.00023 -0.00045
F10 0.01224 0.00058 -0.00237
F11 -0.00240 0.00022 -0.00043
F12 0.00046 -0.00162 0.00564
F13 -0.02198 -0.00031 0.01665
F14 -0.00105 -0.00188 -0.00080
F15 0.00115 -0.00200 -0.00042
F16 -0.00074 -0.00008 0.00033
F17 0.00929 -0.00146 -0.00012
F18 0.00028 -0.00012 0.00000
F19 0.00039 -0.00045 -0.00090
F20 0.00080 -0.00062 0.00010
F21 0.00046 -0.00043 -0.00011
F22 -0.00263 0.00021 -0.00030
F23 0.00051 0.00267 0.00661
F24 -0.00024 -0.00045 -0.00079
F25 -0.00064 0.00199 -0.00037
F26 -0.15925 0.00352 0.00375
F27 0.00198 -0.00070 0.00013
F28 0.01375 -0.00056 -0.00056
F29 0.00004 -0.00037 -0.00255
F30 0.00019 -0.00272 -0.00007
F31 0.00085 -0.00040 0.00031
F32 0.00132 0.00003 -0.00098
F33 0.00332 0.00029 -0.00056
F34 0.00096 0.00186 -0.00566
F35 0.01520 -0.00022 -0.00079
F36 0.00257 0.00352 0.00364
F37 -0.00081 0.00159 -0.00001
F38 -0.00025 0.00034 -0.00027
F39 -0.02106 0.00071 -0.00016
F40 -0.00030 -0.00040 -0.00013
F41 -0.00051 -0.00080 0.00093
F42 -0.00036 -0.00041 -0.00026
F43 -0.00043 0.00141 -0.00052
F44 0.00308 -0.00003 0.00039
Ti1 0.49096 -0.00586 0.00710
Ti2 0.00038 0.00393 0.00207
Mn1 -0.00093 0.00313 0.00667
Mn2 -0.15102 -0.00054 0.00822
Mn3 0.00061 0.00052 0.00085
Fe1 0.00673 -0.00024 0.00589
Fe2 -0.00624 -0.00018 0.00069
Zr1 -0.00199 -0.00343 -0.00239
Zr2 0.00090 0.00194 -0.00015
Sn1 -0.00049 -0.00363 -0.00727
Sn2 -0.00251 -0.00192 0.00735
Sn3 -0.00043 0.00276 -0.00468

Ti1 moved by 0.00645 0.01354 -0.00001; energy -87831.633300
F1 0.00100 0.00010 -0.00196
F2 -0.00055 -0.00715 0.00518
F3 0.00940 0.01600 -0.00951
F4 0.05977 0.01314 0.01704
F5 0.00000 -0.00021 0.00113
F6 0.00531 0.04711 0.00380
F7 0.00200 0.00103 -0.00049
F8 -0.00014 -0.00574 -0.00017
F9 -0.00048 -0.00906 0.01322
F10 -0.00493 0.00042 0.00036
F11 0.00252 0.00007 0.00162
F12 0.00204 0.00034 0.00223
F13 0.00920 0.01581 -0.01241
F14 0.00051 0.00431 -0.00198
F15 0.03003 -0.01079 0.00087
F16 -0.00108 -0.00074 -0.00008
F17 -0.00285 -0.01788 0.00274
F18 0.00033 0.00043 -0.00078
F19 0.00017 0.00296 0.00043
F20 -0.00022 0.00042 -0.00027
F21 0.00240 -0.00046 0.00028
F22 0.00220 0.00052 -0.00160
F23 -0.00293 -0.00124 -0.00827
F24 -0.00101 -0.00894 -0.00717
F25 -0.00011 -0.00148 0.00170
F26 0.07308 0.00987 -0.00189
F27 0.00002 -0.00166 0.00052
F28 -0.00578 0.00003 0.00067
F29 -0.00021 -0.00016 -0.00121
F30 0.00061 -0.00210 0.00007
F31 -0.00007 -0.00173 -0.00045
F32 -0.00171 0.00042 0.00091
F33 -0.00136 0.00161 0.00054
F34 -0.00303 -0.00091 0.00865
F35 -0.00673 0.00069 -0.00032
F36 -0.00578 -0.00559 -0.00443
F37 -0.02967 -0.01253 0.00096
F38 0.00006 0.00045 0.00062
F39 0.01051 0.12738 0.01432
F40 -0.00028 -0.00088 -0.00035
F41 0.00028 0.00427 -0.00121
F42 0.00055 -0.00689 -0.01151
F43 -0.00256 -0.00191 0.00063
F44 -0.00107 0.00009 -0.00067
Ti1 -0.20604 -0.32981 0.00038
Ti2 -0.00118 0.10624 -0.00428
Mn1 -0.00222 -0.00066 0.00284
Mn2 0.06395 -0.00327 -0.00180
Mn3 -0.00154 0.06974 -0.00229
Fe1 -0.00334 -0.00786 -0.00987
Fe2 0.00289 -0.00078 0.00118
Zr1 0.00548 0.01013 -0.00564
Zr2 0.00101 0.00437 0.00992
Sn1 0.00146 0.00043 0.00969
Sn2 0.00173 0.00196 -0.01026
Sn3 -0.00163 0.00006 -0.00173

Ti1 moved by -0.00645 -0.01354 0.00001; energy -87831.633265
F1 -0.00063 -0.00050 0.00307
F2 0.00027 0.00703 -0.00612
F3 -0.00982 -0.01668 0.01072
F4 -0.06200 -0.01225 -0.01804
F5 -0.00013 0.00002 -0.00129
F6 -0.00571 -0.03750 -0.00362
F7 -0.00153 -0.00089 0.00036
F8 0.00029 0.00526 -0.00017
F9 0.00078 0.00966 -0.01374
F10 0.00513 -0.00037 -0.00094
F11 -0.00092 -0.00005 -0.00169
F12 -0.00219 0.00027 -0.00173
F13 -0.00932 -0.01596 0.00898
F14 -0.00027 -0.00476 0.00203
F15 -0.02934 0.01089 -0.00161
F16 0.00121 0.00002 0.00017
F17 0.00328 0.01730 -0.00299
F18 -0.00001 -0.00014 0.00034
F19 0.00015 -0.00256 -0.00074
F20 0.00028 -0.00062 0.00031
F21 -0.00289 0.00042 -0.00037
F22 -0.00140 0.00000 0.00070
F23 0.00346 0.00166 0.00837
F24 0.00058 0.00790 0.00640
F25 -0.00003 0.00170 -0.00169
F26 -0.07157 -0.01122 0.00136
F27 0.00101 0.00041 -0.00021
F28 0.00572 -0.00051 -0.00045
F29 0.00005 0.00005 0.00066
F30 -0.00057 0.00123 0.00023
F31 -0.00005 0.00204 0.00011
F32 0.00150 -0.00046 -0.00083
F33 0.00207 -0.00062 -0.00114
F34 0.00351 0.00137 -0.00820
F35 0.00651 -0.00122 -0.00006
F36 0.00570 0.00483 0.00429
F37 0.02931 0.01259 -0.00121
F38 0.00000 -0.00007 -0.00063
F39 -0.00965 -0.14281 -0.01648
F40 -0.00023 0.00041 -0.00021
F41 -0.00036 -0.00405 0.00064
F42 -0.00071 0.00682 0.01121
F43 0.00252 0.00220 -0.00071
F44 0.00171 -0.00004 0.00068
Ti1 0.20636 0.33670 0.00518
Ti2 0.00096 -0.10437 0.00701
Mn1 0.00079 0.00075 -0.00355
Mn2 -0.06348 0.00406 0.00326
Mn3 0.00183 -0.07023 0.00322
Fe1 0.00249 0.00746 0.00950
Fe2 -0.00260 0.00046 -0.00020
Zr1 -0.00560 -0.00952 0.00639
Zr2 -0.00017 -0.00377 -0.01031
Sn1 -0.00331 -0.00226 -0.00914
Sn2 -0.00446 -0.00088 0.01065
Sn3 0.00146 0.00074 0.00212

Ti1 moved by 0.00222 0.00245 0.01463; energy -87831.632023
F1 0.00397 -0.00461 -0.00871
F2 -0.00099 -0.00129 0.00762
F3 -0.00188 -0.00608 0.01111
F4 0.06420 0.00284 0.03992
F5 -0.00084 0.00049 -0.01201
F6 0.00220 -0.00112 0.02016
F7 -0.01271 -0.00072 -0.00752
F8 -0.00015 -0.00016 -0.00320
F9 -0.00015 0.00082 0.01155
F10 -0.00090 0.00007 0.00687
F11 0.00037 0.00261 -0.00545
F12 -0.00425 0.00456 -0.00396
F13 -0.01814 -0.00882 0.39302
F14 0.00021 -0.01670 -0.00793
F15 0.00867 -0.00244 0.00276
F16 -0.00078 -0.00082 -0.00421
F17 -0.00130 -0.00778 0.00404
F18 0.00049 0.00001 -0.01051
F19 0.00259 -0.00050 -0.00501
F20 -0.00006 -0.00134 -0.00280
F21 -0.00024 -0.00018 -0.00149
F22 0.00077 -0.00202 -0.00432
F23 -0.00583 -0.00566 -0.00574
F24 0.00053 -0.00290 0.00724
F25 -0.00009 0.01365 -0.00671
F26 -0.00085 0.00250 0.02075
F27 0.00067 -0.00017 -0.00303
F28 -0.00303 0.00326 0.00367
F29 -0.00022 -0.00130 -0.01669
F30 0.00042 -0.00244 -0.00145
F31 -0.00067 0.00184 -0.00217
F32 0.01151 0.00034 -0.00669
F33 0.00087 0.00073 -0.00230
F34 0.00598 0.00649 -0.00252
F35 -0.00223 -0.00005 0.00841
F36 -0.00358 -0.00449 -0.00218
F37 -0.00918 -0.00298 0.00325
F38 -0.00018 -0.00130 -0.02040
F39 0.00353 0.03993 0.02871
F40 -0.00029 -0.00075 -0.00930
F41 -0.00389 0.00004 -0.00757
F42 -0.00014 -0.00324 0.00383
F43 0.00151 0.00199 -0.00128
F44 0.00151 -0.00027 -0.00261
Ti1 -0.07101 -0.06147 -0.55534
Ti2 -0.00088 0.02862 -0.02680
Mn1 -0.00693 0.01035 0.02434
Mn2 0.03237 0.00032 -0.02410
Mn3 0.00034 0.01683 -0.01898
Fe1 0.00065 0.00195 0.07991
Fe2 0.00181 -0.00034 0.01346
Zr1 0.00208 -0.00396 0.00883
Zr2 0.00053 0.01031 0.01768
Sn1 0.00786 0.01073 0.02924
Sn2 -0.01142 -0.00910 0.02286
Sn3 0.00714 -0.00635 0.02360

Ti1 moved by -0.00222 -0.00245 -0.01463; energy -87831.632141
F1 -0.00349 0.00406 0.00973
F2 0.00072 0.00107 -0.00852
F3 0.00256 0.00730 -0.01773
F4 -0.06626 -0.00276 -0.03937
F5 0.00071 -0.00069 0.01178
F6 -0.00195 -0.00006 -0.02045
F7 0.01326 0.00086 0.00747
F8 0.00030 -0.00032 0.00289
F9 0.00046 -0.00010 -0.01235
F10 0.00113 -0.00001 -0.00759
F11 0.00127 -0.00254 0.00534
F12 0.00399 -0.00383 0.00446
F13 0.01480 0.00694 -0.36057
F14 0.00004 0.01640 0.00805
F15 -0.00798 0.00259 -0.00349
F16 0.00093 0.00013 0.00426
F17 0.00170 0.00714 -0.00429
F18 -0.00017 0.00030 0.01002
F19 -0.00222 0.00089 0.00465
F20 0.00010 0.00118 0.00280
F21 -0.00028 0.00015 0.00135
F22 0.00002 0.00249 0.00341
F23 0.00626 0.00593 0.00597
F24 -0.00097 0.00195 -0.00787
F25 -0.00007 -0.01351 0.00672
F26 -0.00051 -0.00258 -0.02083
F27 0.00034 -0.00107 0.00336
F28 0.00305 -0.00366 -0.00347
F29 0.00007 0.00117 0.01611
F30 -0.00038 0.00154 0.00176
F31 0.00056 -0.00158 0.00180
F32 -0.01175 -0.00039 0.00678
F33 -0.00019 0.00027 0.00172
F34 -0.00542 -0.00589 0.00315
F35 0.00206 -0.00047 -0.00866
F36 0.00348 0.00374 0.00193
F37 0.00876 0.00309 -0.00348
F38 0.00023 0.00167 0.02036
F39 -0.00361 -0.03880 -0.02816
F40 -0.00021 0.00026 0.00869
F41 0.00372 0.00014 0.00693
F42 -0.00002 0.00314 -0.00429
F43 -0.00154 -0.00170 0.00113
F44 -0.00085 0.00031 0.00264
Ti1 0.07665 0.06207 0.52873
Ti2 0.00083 -0.02778 0.02940
Mn1 0.00539 -0.01007 -0.02489
Mn2 -0.03226 0.00045 0.02567
Mn3 -0.00016 -0.01674 0.02003
Fe1 -0.00141 -0.00222 -0.08109
Fe2 -0.00158 0.00001 -0.01236
Zr1 -0.00220 0.00456 -0.00772
Zr2 0.00029 -0.00981 -0.01779
Sn1 -0.00955 -0.01229 -0.02870
Sn2 0.00851 0.00998 -0.02246
Sn3 -0.00716 0.00700 -0.02309

Ti2 moved by 0.01500 0.00000 0.00001; energy -87831.632526
F1 0.00031 -0.00097 0.00579
F2 -0.01615 -0.00003 -0.00039
F3 0.00038 0.00011 0.00035
F4 0.00063 -0.00169 -0.00009
F5 0.00003 -0.00045 -0.00051
F6 0.01776 0.00265 -0.00034
F7 0.00047 -0.00039 0.00002
F8 -0.00027 -0.00039 -0.00168
F9 0.01960 0.00266 0.00148
F10 0.00032 0.00021 -0.00059
F11 -0.00303 0.00012 -0.00034
F12 0.00020 0.00220 0.00706
F13 -0.00029 -0.00008 0.00029
F14 -0.00056 0.00017 -0.00027
F15 0.15286 0.00258 -0.00303
F16 -0.00052 -0.00045 0.00103
F17 0.02147 -0.00592 0.00215
F18 0.00002 0.00031 -0.00052
F19 0.00029 -0.00262 -0.00019
F20 0.00097 -0.00066 0.00068
F21 -0.00038 -0.00012 -0.00184
F22 0.00395 0.00052 -0.00099
F23 -0.00072 0.00232 -0.00592
F24 0.01861 -0.00085 0.02115
F25 0.00068 0.00026 -0.00066
F26 -0.00144 0.00204 -0.00014
F27 0.00296 -0.00084 -0.00023
F28 -0.01441 -0.00091 -0.00069
F29 0.00008 0.00006 0.00178
F30 0.00015 -0.00121 0.00103
F31 -0.00094 0.00001 -0.00055
F32 -0.00043 0.00025 0.00011
F33 0.00305 0.00024 -0.00057
F34 0.00015 -0.00228 -0.00653
F35 -0.00006 -0.00013 0.00032
F36 0.00668 0.00123 0.00957
F37 0.16008 -0.00614 -0.03664
F38 0.00005 0.00036 -0.00068
F39 -0.00935 -0.00004 -0.00045
F40 -0.00059 -0.00001 0.00021
F41 0.00003 0.00356 -0.00084
F42 -0.01163 -0.00003 -0.00264
F43 -0.00100 -0.00073 0.00337
F44 -0.00259 0.00000 -0.00033
Ti1 -0.00012 -0.00068 -0.00027
Ti2 -0.49033 0.01075 0.00045
Mn1 -0.00255 0.00217 -0.00789
Mn2 -0.00001 -0.00135 0.00053
Mn3 0.15641 0.00103 0.00760
Fe1 -0.00069 -0.00031 0.00011
Fe2 0.00035 0.00086 0.00003
Zr1 -0.01645 -0.00616 -0.00154
Zr2 0.00893 0.00059 0.00083
Sn1 -0.00057 -0.00409 0.00869
Sn2 -0.00184 0.00435 0.00842
Sn3 -0.00057 -0.00214 -0.00583

Ti2 moved by -0.01500 0.00000 -0.00001; energy -87831.632516
F1 0.00004 0.00054 -0.00473
F2 0.01590 -0.00013 -0.00064
F3 -0.00057 -0.00039 -0.00002
F4 -0.00097 0.00155 -0.00040
F5 -0.00015 0.00026 0.00033
F6 -0.01742 -0.00217 0.00000
F7 0.00000 0.00054 -0.00014
F8 0.00044 -0.00008 0.00136
F9 -0.01907 -0.00161 -0.00044
F10 -0.00013 -0.00012 -0.00001
F11 0.00467 -0.00008 0.00026
F12 -0.00044 -0.00156 -0.00664
F13 -0.00004 -0.00010 -0.00039
F14 0.00081 -0.00061 0.00032
F15 -0.17424 -0.00267 0.00198
F16 0.00067 -0.00027 -0.00094
F17 -0.02104 0.00355 -0.00225
F18 0.00030 -0.00002 0.00009
F19 0.00004 0.00302 -0.00013
F20 -0.00091 0.00047 -0.00064
F21 -0.00014 0.00007 0.00175
F22 -0.00319 -0.00004 0.00012
F23 0.00132 -0.00192 0.00612
F24 -0.01970 -0.00007 -0.02515
F25 -0.00082 -0.00005 0.00066
F26 0.00110 -0.00215 -0.00024
F27 -0.00196 -0.00038 0.00057
F28 0.01444 0.00017 0.00088
F29 -0.00025 -0.00018 -0.00235
F30 -0.00014 0.00032 -0.00072
F31 0.00082 0.00031 0.00022
F32 0.00022 -0.00029 -0.00004
F33 -0.00236 0.00077 -0.00002
F34 0.00038 0.00280 0.00706
F35 -0.00015 -0.00034 -0.00068
F36 -0.00672 -0.00205 -0.00968
F37 -0.14002 0.00552 0.03206
F38 0.00001 0.00001 0.00068
F39 0.00922 0.00107 0.00015
F40 0.00008 -0.00046 -0.00076
F41 -0.00013 -0.00338 0.00025
F42 0.01153 -0.00010 0.00245
F43 0.00100 0.00103 -0.00344
F44 0.00326 0.00004 0.00035
Ti1 0.00065 0.00136 0.00106
Ti2 0.49225 -0.00832 0.00869
Mn1 0.00118 -0.00198 0.00724
Mn2 0.00046 0.00174 0.00092
Mn3 -0.15634 -0.00107 -0.00668
Fe1 -0.00014 -0.00003 -0.00052
Fe2 -0.00008 -0.00122 0.00096
Zr1 0.01630 0.00676 0.00243
Zr2 -0.00810 0.00003 -0.00132
Sn1 -0.00133 0.00241 -0.00825
Sn2 -0.00105 -0.00344 -0.00811
Sn3 0.00053 0.00286 0.00626

Ti2 moved by 0.00645 0.01354 -0.00001; energy -87831.633392
F1 -0.00090 -0.00034 0.00794
F2 -0.00681 0.00104 -0.00003
F3 0.00100 -0.00601 -0.01166
F4 -0.02780 -0.01221 -0.00203
F5 -0.00032 -0.00010 -0.00109
F6 0.00917 0.01911 -0.00392
F7 -0.00243 -0.00089 -0.00007
F8 -0.00042 0.00374 -0.00068
F9 0.01123 0.02056 0.01596
F10 -0.00011 -0.00547 0.00875
F11 -0.00121 -0.00020 -0.00096
F12 0.00238 0.00112 -0.00249
F13 -0.00059 -0.00874 0.00724
F14 -0.00003 -0.00222 -0.00042
F15 0.07545 0.01315 -0.00249
F16 -0.00066 0.00027 0.00126
F17 0.00449 0.15132 -0.01773
F18 0.00043 0.00005 -0.00116
F19 -0.00044 -0.00341 -0.00007
F20 0.00051 -0.00029 0.00181
F21 -0.00040 0.00067 -0.00145
F22 0.00119 0.00066 0.00030
F23 0.00279 0.00095 0.00313
F24 0.00676 0.01379 -0.00359
F25 0.00041 0.00203 -0.00164
F26 0.02837 -0.01015 -0.00166
F27 0.00159 0.00025 -0.00106
F28 -0.00622 -0.00089 -0.00018
F29 0.00005 0.00014 0.00341
F30 0.00001 0.00176 0.00088
F31 -0.00084 -0.00094 -0.00036
F32 0.00232 -0.00037 0.00014
F33 0.00182 -0.00016 -0.00226
F34 -0.00238 -0.00133 -0.00914
F35 -0.00046 -0.00791 -0.00437
F36 0.00341 0.00777 0.01434
F37 0.05798 0.00797 -0.01342
F38 0.00011 0.00016 -0.00072
F39 -0.00390 -0.01782 -0.00210
F40 -0.00031 0.00014 -0.00079
F41 0.00059 -0.00248 0.00020
F42 -0.00491 0.00045 -0.00213
F43 0.00013 0.00157 0.00047
F44 -0.00034 -0.00026 0.00045
Ti1 -0.00309 0.10603 0.00876
Ti2 -0.20149 -0.32119 0.01343
Mn1 -0.00003 0.00001 -0.01098
Mn2 0.00014 0.06609 -0.00385
Mn3 0.06542 -0.00335 0.00327
Fe1 -0.00056 0.00290 0.00806
Fe2 0.00155 0.00410 -0.00729
Zr1 -0.01253 -0.01950 -0.00139
Zr2 0.00432 -0.00057 0.00145
Sn1 -0.00323 -0.00256 -0.00307
Sn2 0.00193 0.00214 0.01155
Sn3 -0.00312 -0.00065 0.00335

Ti2 moved by -0.00645 -0.01354 0.00001; energy -87831.633411
F1 0.00129 -0.00013 -0.00696
F2 0.00657 -0.00121 -0.00100
F3 -0.00121 0.00585 0.01219
F4 0.02745 0.01214 0.00155
F5 0.00019 -0.00008 0.00091
F6 -0.00855 -0.02862 0.00366
F7 0.00292 0.00103 -0.00003
F8 0.00059 -0.00420 0.00037
F9 -0.01067 -0.01920 -0.01578
F10 0.00031 0.00550 -0.00930
F11 0.00281 0.00025 0.00087
F12 -0.00258 -0.00041 0.00299
F13 0.00023 0.00870 -0.00733
F14 0.00028 0.00186 0.00047
F15 -0.07706 -0.01171 0.00166
F16 0.00080 -0.00096 -0.00117
F17 -0.00575 -0.13525 0.01503
F18 -0.00011 0.00024 0.00071
F19 0.00078 0.00380 -0.00027
F20 -0.00046 0.00013 -0.00176
F21 -0.00010 -0.00071 0.00133
F22 -0.00045 -0.00019 -0.00118
F23 -0.00223 -0.00062 -0.00286
F24 -0.00744 -0.01434 -0.00041
F25 -0.00056 -0.00186 0.00166
F26 -0.02875 0.01009 0.00129
F27 -0.00057 -0.00146 0.00141
F28 0.00631 0.00003 0.00038
F29 -0.00021 -0.00027 -0.00399
F30 0.00002 -0.00268 -0.00056
F31 0.00073 0.00119 0.00002
F32 -0.00254 0.00033 -0.00005
F33 -0.00111 0.00117 0.00166
F34 0.00286 0.00189 0.00954
F35 0.00027 0.00733 0.00406
F36 -0.00354 -0.00846 -0.01433
F37 -0.05665 -0.00888 0.01281
F38 -0.00005 0.00022 0.00074
F39 0.00372 0.01903 0.00182
F40 -0.00020 -0.00062 0.00022
F41 -0.00070 0.00266 -0.00078
F42 0.00477 -0.00057 0.00176
F43 -0.00016 -0.00126 -0.00060
F44 0.00103 0.00030 -0.00043
Ti1 0.00384 -0.10687 -0.00807
Ti2 0.20356 0.31379 -0.00525
Mn1 -0.00137 0.00026 0.01040
Mn2 0.00017 -0.06499 0.00515
Mn3 -0.06543 0.00327 -0.00214
Fe1 -0.00026 -0.00327 -0.00862
Fe2 -0.00128 -0.00441 0.00821
Zr1 0.01237 0.01998 0.00230
Zr2 -0.00349 0.00116 -0.00172
Sn1 0.00138 0.00094 0.00343
Sn2 -0.00481 -0.00130 -0.01114
Sn3 0.00307 0.00134 -0.00296

Ti2 moved by 0.00222 0.00245 0.01463; energy -87831.632020
F1 0.00275 0.00225 -0.00372
F2 -0.00307 -0.00004 0.00853
F3 -0.00009 -0.00411 0.00529
F4 -0.00145 -0.00167 0.00281
F5 -0.00306 -0.00165 -0.02109
F6 0.00270 0.01740 0.01997
F7 -0.00087 0.00025 -0.00239
F8 -0.00264 0.00018 -0.00549
F9 0.02233 0.02975 0.03555
F10 0.00014 0.00106 0.00577
F11 -0.00030 -0.00039 -0.00383
F12 0.00594 -0.00486 -0.00526
F13 -0.00076 -0.00125 0.01076
F14 0.00013 0.00123 -0.00172
F15 0.04294 0.00141 0.01901
F16 0.00741 0.00150 -0.00687
F17 0.00418 0.00183 0.02396
F18 0.00090 0.00024 -0.01136
F19 -0.00009 0.00220 -0.00259
F20 -0.00179 0.01086 -0.00469
F21 -0.01483 0.00065 -0.01042
F22 0.00299 0.00432 -0.00663
F23 -0.00553 0.00660 -0.00276
F24 0.02591 -0.00215 0.38161
F25 0.00025 -0.01213 -0.00850
F26 0.00227 -0.00096 0.00253
F27 0.00173 -0.00409 -0.00815
F28 -0.00145 -0.00186 0.00331
F29 0.00027 -0.00021 -0.01331
F30 0.00241 0.00100 -0.00333
F31 -0.00080 -0.00315 -0.00267
F32 0.00133 -0.00042 -0.00214
F33 0.00131 -0.00188 -0.00332
F34 -0.00671 -0.00825 -0.00680
F35 0.00006 -0.00104 0.00616
F36 0.00894 0.00930 -0.00399
F37 -0.01771 0.00274 0.02339
F38 -0.00019 -0.00013 -0.01221
F39 -0.00078 0.00002 0.00311
F40 0.00080 -0.00184 -0.01091
F41 0.00013 0.00144 -0.00338
F42 -0.00236 -0.00027 0.00693
F43 0.01153 -0.00098 -0.00548
F44 0.00154 0.00049 -0.00204
Ti1 -0.00103 0.01359 -0.02517
Ti2 -0.07520 -0.04251 -0.55905
Mn1 -0.01001 -0.00835 0.01931
Mn2 0.00037 0.00487 -0.01741
Mn3 0.01331 -0.00085 -0.02357
Fe1 -0.00177 0.00878 0.01099
Fe2 0.00029 -0.00436 0.01027
Zr1 -0.02208 -0.02326 0.09658
Zr2 0.00059 0.00002 0.01964
Sn1 0.00945 -0.01328 0.02448
Sn2 0.00820 0.01309 0.03256
Sn3 -0.00851 0.00881 0.02765

Ti2 moved by -0.00222 -0.00245 -0.01463; energy -87831.632097
F1 -0.00233 -0.00265 0.00486
F2 0.00277 -0.00013 -0.00943
F3 -0.00010 0.00391 -0.00506
F4 0.00118 0.00155 -0.00331
F5 0.00293 0.00146 0.02094
F6 -0.00235 -0.01734 -0.01989
F7 0.00136 -0.00011 0.00225
F8 0.00276 -0.00061 0.00517
F9 -0.02325 -0.03133 -0.04646
F10 0.00006 -0.00098 -0.00650
F11 0.00191 0.00043 0.00375
F12 -0.00601 0.00543 0.00574
F13 0.00041 0.00108 -0.01072
F14 0.00012 -0.00165 0.00173
F15 -0.04102 -0.00119 -0.01884
F16 -0.00730 -0.00221 0.00694
F17 -0.00381 -0.00346 -0.02385
F18 -0.00055 0.00004 0.01090
F19 0.00043 -0.00182 0.00227
F20 0.00184 -0.01110 0.00472
F21 0.01446 -0.00071 0.01040
F22 -0.00220 -0.00377 0.00569
F23 0.00601 -0.00612 0.00306
F24 -0.02461 -0.00050 -0.34917
F25 -0.00041 0.01240 0.00854
F26 -0.00268 0.00088 -0.00290
F27 -0.00069 0.00280 0.00843
F28 0.00148 0.00101 -0.00314
F29 -0.00042 0.00009 0.01274
F30 -0.00234 -0.00184 0.00362
F31 0.00070 0.00346 0.00231
F32 -0.00155 0.00039 0.00219
F33 -0.00060 0.00285 0.00274
F34 0.00706 0.00860 0.00732
F35 -0.00027 0.00056 -0.00643
F36 -0.00921 -0.01025 0.00378
F37 0.01590 -0.00261 -0.02269
F38 0.00024 0.00051 0.01218
F39 0.00066 0.00118 -0.00339
F40 -0.00130 0.00135 0.01032
F41 -0.00024 -0.00126 0.00281
F42 0.00224 0.00015 -0.00745
F43 -0.01166 0.00127 0.00539
F44 -0.00087 -0.00045 0.00207
Ti1 0.00159 -0.01324 0.02594
Ti2 0.07476 0.04809 0.53677
Mn1 0.00846 0.00841 -0.01998
Mn2 0.00007 -0.00447 0.01888
Mn3 -0.01324 0.00077 0.02481
Fe1 0.00096 -0.00924 -0.01130
Fe2 -0.00003 0.00404 -0.00914
Zr1 0.02226 0.02414 -0.09666
Zr2 0.00017 0.00062 -0.01977
Sn1 -0.01114 0.01144 -0.02403
Sn2 -0.01089 -0.01198 -0.03211
Sn3 0.00830 -0.00797 -0.02714

Mn1 moved by 0.01500 0.00000 0.00001; energy -87831.632607
F1 0.03706 0.00100 0.02157
F2 -0.00080 0.00101 -0.00470
F3 -0.00038 -0.00009 0.00132
F4 0.00140 -0.00019 -0.00013
F5 -0.00005 0.00143 -0.00233
F6 0.00056 0.00026 0.00026
F7 -0.00015 -0.00012 -0.00052
F8 -0.01137 0.00357 -0.00128
F9 0.00023 0.00040 0.00125
F10 0.00040 -0.00005 -0.00216
F11 -0.00326 0.00152 -0.00022
F12 0.00010 0.00385 -0.00163
F13 0.00003 0.00068 0.00515
F14 -0.00036 0.00022 0.00019
F15 0.00336 0.00014 -0.00035
F16 -0.00113 0.00076 -0.00068
F17 0.00041 -0.00233 0.00025
F18 -0.00087 -0.00080 0.00018
F19 0.03619 -0.01524 0.00702
F20 0.00124 0.00051 -0.00004
F21 0.00054 -0.00025 0.00008
F22 0.13861 0.03079 -0.01303
F23 -0.01399 0.00163 0.00006
F24 0.00021 -0.00302 0.00840
F25 -0.00065 0.00039 -0.00009
F26 -0.00185 0.00004 -0.00005
F27 0.00447 -0.00823 0.00165
F28 -0.00008 -0.00068 -0.00025
F29 0.02816 0.00176 0.00932
F30 0.04136 -0.03048 0.01033
F31 0.00032 -0.00122 -0.00038
F32 0.00113 0.00005 0.00183
F33 0.00556 -0.00777 0.00042
F34 0.00061 0.00080 0.00056
F35 0.00087 0.00029 -0.00264
F36 -0.00016 -0.00044 -0.00010
F37 -0.00260 0.00011 0.00025
F38 -0.01499 0.00180 -0.00045
F39 -0.00019 0.00246 0.00005
F40 0.00049 0.00116 0.00317
F41 -0.01129 0.00630 -0.00093
F42 0.00007 0.00005 -0.00142
F43 -0.00065 0.00051 0.00004
F44 0.08887 0.01890 -0.02015
Ti1 0.00049 -0.00171 -0.00572
Ti2 -0.00190 0.00219 -0.00816
Mn1 -0.47965 0.02350 -0.02149
Mn2 0.00053 0.00168 0.00396
Mn3 0.00034 -0.00098 0.00531
Fe1 0.00395 -0.00080 -0.00138
Fe2 -0.00516 -0.00045 0.00445
Zr1 0.00007 0.00014 0.00116
Zr2 0.00112 0.00011 -0.00256
Sn1 0.16097 -0.01636 0.01160
Sn2 -0.00585 -0.00765 -0.00268
Sn3 -0.00233 -0.01121 -0.00439

Mn1 moved by -0.01500 0.00000 -0.00001; energy -87831.632646
F1 -0.03614 -0.00108 -0.01780
F2 0.00053 -0.00121 0.00369
F3 0.00019 -0.00016 -0.00087
F4 -0.00175 0.00005 -0.00033
F5 -0.00010 -0.00166 0.00218
F6 -0.00024 -0.00090 -0.00046
F7 0.00068 0.00026 0.00041
F8 0.01161 -0.00396 0.00097
F9 0.00007 0.00031 -0.00182
F10 -0.00021 0.00010 0.00170
F11 0.00492 -0.00150 0.00013
F12 -0.00023 -0.00311 0.00207
F13 -0.00037 -0.00078 -0.00522
F14 0.00061 -0.00061 -0.00016
F15 -0.00269 0.00001 -0.00038
F16 0.00127 -0.00146 0.00075
F17 -0.00003 0.00181 -0.00047
F18 0.00121 0.00112 -0.00066
F19 -0.03636 0.01576 -0.00740
F20 -0.00121 -0.00073 0.00010
F21 -0.00104 0.00021 -0.00019
F22 -0.11811 -0.02713 0.01102
F23 0.01458 -0.00125 0.00010
F24 -0.00066 0.00200 -0.00911
F25 0.00051 -0.00023 0.00008
F26 0.00154 -0.00014 -0.00031
F27 -0.00342 0.00690 -0.00135
F28 0.00007 0.00001 0.00047
F29 -0.02857 -0.00206 -0.01091
F30 -0.04060 0.02926 -0.00982
F31 -0.00043 0.00155 0.00006
F32 -0.00137 -0.00009 -0.00177
F33 -0.00490 0.00889 -0.00102
F34 -0.00015 -0.00031 0.00002
F35 -0.00107 -0.00078 0.00232
F36 0.00004 -0.00034 -0.00010
F37 0.00221 -0.00001 -0.00045
F38 0.01498 -0.00141 0.00059
F39 0.00007 -0.00137 -0.00031
F40 -0.00100 -0.00161 -0.00368
F41 0.01108 -0.00615 0.00034
F42 -0.00022 -0.00017 0.00116
F43 0.00062 -0.00021 -0.00015
F44 -0.10485 -0.02117 0.02281
Ti1 0.00002 0.00185 0.00636
Ti2 0.00183 -0.00104 0.01073
Mn1 0.47461 -0.02420 0.01743
Mn2 -0.00007 -0.00085 -0.00262
Mn3 -0.00015 0.00087 -0.00431
Fe1 -0.00481 0.00045 0.00098
Fe2 0.00548 0.00013 -0.00362
Zr1 -0.00017 0.00047 -0.00028
Zr2 -0.00031 0.00044 0.00225
Sn1 -0.16278 0.01464 -0.01111
Sn2 0.00329 0.00888 0.00311
Sn3 0.00199 0.01166 0.00479

Mn1 moved by 0.00645 0.01354 -0.00001; energy -87831.632353
F1 0.01741 0.03945 0.05137
F2 0.00108 0.00032 0.00249
F3 0.00001 0.00011 -0.00143
F4 -0.00039 -0.00010 -0.00096
F5 -0.00069 -0.00655 0.00669
F6 0.00065 0.00302 -0.00032
F7 -0.00177 0.00066 -0.00100
F8 -0.00436 0.00119 -0.00043
F9 -0.00013 0.00035 0.00226
F10 0.00032 0.00048 -0.00414
F11 0.01878 -0.01056 -0.00002
F12 -0.00139 -0.00782 0.00303
F13 0.00169 0.00005 -0.00545
F14 -0.00004 -0.00086 0.00022
F15 0.00165 0.00064 0.00031
F16 0.00283 -0.00224 0.00160
F17 -0.00009 -0.00364 0.00038
F18 -0.00232 -0.00405 0.00079
F19 -0.01410 0.10228 -0.01621
F20 0.00093 0.00392 0.00240
F21 -0.00182 -0.00059 0.00030
F22 0.07466 0.03930 -0.00753
F23 -0.00740 0.00210 0.00019
F24 -0.00179 -0.00176 0.00931
F25 -0.00045 -0.00103 0.00021
F26 0.00070 -0.00019 -0.00052
F27 -0.01297 -0.01469 0.00158
F28 -0.00031 0.00277 -0.00023
F29 0.01381 0.02981 0.01780
F30 -0.02476 0.17275 -0.02818
F31 -0.00009 -0.00033 -0.00162
F32 0.00214 0.00083 -0.00001
F33 -0.01444 -0.01370 0.00004
F34 -0.00025 -0.00556 -0.00331
F35 0.00008 0.00026 -0.00407
F36 0.00042 -0.00025 0.00058
F37 -0.00199 0.00002 0.00043
F38 -0.00812 0.00189 0.00048
F39 0.00032 -0.00205 -0.00041
F40 0.00066 -0.00824 -0.01103
F41 -0.00372 0.00367 -0.00101
F42 -0.00011 -0.00018 0.00020
F43 0.00125 -0.00058 -0.00024
F44 0.05151 0.03522 -0.01334
Ti1 -0.00241 -0.00005 0.00749
Ti2 0.00107 0.00022 -0.01069
Mn1 -0.18421 -0.48147 -0.02577
Mn2 0.00158 0.00104 0.00672
Mn3 -0.00008 -0.00075 -0.00214
Fe1 0.00111 -0.00085 -0.00024
Fe2 -0.00328 -0.00745 0.01059
Zr1 -0.00111 0.00356 -0.00760
Zr2 0.00024 0.00821 0.00424
Sn1 0.08025 -0.01799 0.00702
Sn2 0.01126 0.07259 0.00241
Sn3 0.00813 0.06677 0.00663

Mn1 moved by -0.00645 -0.01354 0.00001; energy -87831.632378
F1 -0.01656 -0.03880 -0.04855
F2 -0.00132 -0.00048 -0.00352
F3 -0.00020 -0.00036 0.00189
F4 0.00003 -0.00005 0.00050
F5 0.00051 0.00634 -0.00686
F6 -0.00033 -0.00363 0.00009
F7 0.00229 -0.00051 0.00091
F8 0.00450 -0.00145 0.00011
F9 0.00043 0.00037 -0.00283
F10 -0.00013 -0.00043 0.00371
F11 -0.01708 0.01058 -0.00007
F12 0.00127 0.00848 -0.00259
F13 -0.00204 -0.00020 0.00534
F14 0.00029 0.00043 -0.00019
F15 -0.00098 -0.00049 -0.00103
F16 -0.00269 0.00152 -0.00154
F17 0.00047 0.00312 -0.00060
F18 0.00269 0.00433 -0.00130
F19 0.01737 -0.11294 0.01777
F20 -0.00090 -0.00415 -0.00239
F21 0.00132 0.00056 -0.00042
F22 -0.06797 -0.03881 0.00632
F23 0.00797 -0.00171 -0.00003
F24 0.00130 0.00078 -0.00998
F25 0.00030 0.00124 -0.00022
F26 -0.00100 0.00008 0.00016
F27 0.01388 0.01328 -0.00129
F28 0.00031 -0.00344 0.00045
F29 -0.01415 -0.03027 -0.01859
F30 0.02049 -0.15944 0.02617
F31 -0.00002 0.00069 0.00128
F32 -0.00239 -0.00088 0.00011
F33 0.01521 0.01486 -0.00065
F34 0.00069 0.00609 0.00389
F35 -0.00026 -0.00077 0.00378
F36 -0.00055 -0.00053 -0.00079
F37 0.00158 0.00009 -0.00063
F38 0.00815 -0.00151 -0.00033
F39 -0.00045 0.00313 0.00016
F40 -0.00114 0.00770 0.01040
F41 0.00360 -0.00366 0.00042
F42 -0.00004 0.00006 -0.00048
F43 -0.00127 0.00089 0.00012
F44 -0.05572 -0.03511 0.01410
Ti1 0.00295 0.00024 -0.00680
Ti2 -0.00109 0.00086 0.01321
Mn1 0.18263 0.47760 0.02353
Mn2 -0.00113 -0.00018 -0.00543
Mn3 0.00024 0.00062 0.00317
Fe1 -0.00196 0.00050 -0.00026
Fe2 0.00359 0.00715 -0.00984
Zr1 0.00102 -0.00298 0.00853
Zr2 0.00057 -0.00761 -0.00442
Sn1 -0.08200 0.01627 -0.00650
Sn2 -0.01365 -0.07193 -0.00195
Sn3 -0.00861 -0.06557 -0.00613

Mn1 moved by 0.00222 0.00245 0.01463; energy -87831.631258
F1 0.02480 0.04635 0.32963
F2 -0.00275 0.00326 -0.00502
F3 0.00055 0.00027 -0.01314
F4 -0.00044 -0.00138 -0.00390
F5 -0.00014 -0.00035 0.00497
F6 0.00263 -0.00007 -0.00424
F7 -0.01079 0.00059 -0.00664
F8 -0.00063 0.00009 0.00244
F9 0.00125 0.00120 -0.01115
F10 0.00095 0.00079 -0.02140
F11 0.00094 0.00025 0.00246
F12 -0.00052 -0.00038 0.00317
F13 0.00387 -0.00363 -0.00949
F14 -0.00001 0.00163 -0.00146
F15 0.00193 0.00222 -0.00369
F16 -0.00004 0.00088 -0.00058
F17 0.00033 0.00145 -0.00216
F18 -0.00063 -0.00084 0.00308
F19 0.00895 -0.00263 0.03535
F20 0.00005 0.01436 -0.00722
F21 -0.00048 0.00008 -0.00138
F22 0.02337 0.00808 0.02343
F23 -0.00190 0.00058 0.00532
F24 0.00236 0.00222 -0.00475
F25 -0.00037 -0.00239 -0.00117
F26 0.00139 -0.00032 -0.00245
F27 -0.00054 -0.00411 0.00489
F28 -0.00157 -0.00070 -0.00365
F29 0.02108 0.03278 0.15291
F30 0.00566 0.01792 0.03062
F31 0.00014 -0.01080 -0.00567
F32 0.01157 0.00009 -0.00575
F33 -0.00077 -0.00285 0.00302
F34 0.00023 -0.00087 0.00422
F35 -0.00366 -0.00361 -0.00875
F36 -0.00125 -0.00011 -0.00425
F37 0.00086 0.00039 -0.00218
F38 -0.00260 0.00060 0.00789
F39 0.00003 -0.00111 -0.00221
F40 -0.00036 -0.00619 0.00579
F41 -0.00053 0.00075 0.00237
F42 -0.00004 0.00007 -0.01184
F43 0.00043 -0.00058 -0.00205
F44 0.00014 0.00322 0.02953
Ti1 -0.00697 0.00659 0.02560
Ti2 -0.00724 -0.00731 0.02053
Mn1 -0.08614 -0.10209 -0.64294
Mn2 0.00427 0.00409 0.02372
Mn3 0.00323 -0.00371 0.01637
Fe1 0.00076 -0.00008 0.00848
Fe2 -0.00627 -0.00433 0.07398
Zr1 0.00125 -0.00859 0.01185
Zr2 0.00014 0.00872 0.00888
Sn1 0.01527 -0.00224 -0.01733
Sn2 -0.00124 0.00863 -0.01573
Sn3 -0.00055 0.00306 -0.01840

Mn1 moved by -0.00222 -0.00245 -0.01463; energy -87831.631182
F1 -0.02646 -0.05186 -0.36445
F2 0.00257 -0.00352 0.00400
F3 -0.00076 -0.00053 0.01374
F4 0.00005 0.00128 0.00350
F5 0.00001 0.00012 -0.00501
F6 -0.00239 -0.00060 0.00409
F7 0.01137 -0.00045 0.00655
F8 0.00079 -0.00040 -0.00279
F9 -0.00097 -0.00051 0.01070
F10 -0.00077 -0.00073 0.02118
F11 0.00074 -0.00023 -0.00257
F12 0.00036 0.00108 -0.00287
F13 -0.00432 0.00359 0.00946
F14 0.00026 -0.00204 0.00153
F15 -0.00133 -0.00214 0.00301
F16 0.00018 -0.00160 0.00069
F17 0.00004 -0.00198 0.00195
F18 0.00095 0.00111 -0.00350
F19 -0.00893 0.00348 -0.03633
F20 0.00000 -0.01461 0.00722
F21 -0.00002 -0.00012 0.00130
F22 -0.02302 -0.00783 -0.02473
F23 0.00249 -0.00020 -0.00528
F24 -0.00288 -0.00325 0.00390
F25 0.00022 0.00259 0.00120
F26 -0.00170 0.00023 0.00211
F27 0.00158 0.00288 -0.00456
F28 0.00162 0.00004 0.00394
F29 -0.01952 -0.02970 -0.13367
F30 -0.00524 -0.02014 -0.03031
F31 -0.00025 0.01121 0.00537
F32 -0.01184 -0.00013 0.00582
F33 0.00140 0.00383 -0.00370
F34 0.00024 0.00141 -0.00377
F35 0.00362 0.00324 0.00856
F36 0.00113 -0.00064 0.00409
F37 -0.00126 -0.00030 0.00199
F38 0.00260 -0.00021 -0.00766
F39 -0.00016 0.00224 0.00197
F40 -0.00014 0.00564 -0.00630
F41 0.00043 -0.00070 -0.00298
F42 -0.00010 -0.00020 0.01170
F43 -0.00045 0.00088 0.00197
F44 0.00093 -0.00307 -0.03001
Ti1 0.00771 -0.00659 -0.02520
Ti2 0.00740 0.00862 -0.01803
Mn1 0.08477 0.10496 0.65959
Mn2 -0.00395 -0.00339 -0.02273
Mn3 -0.00315 0.00371 -0.01552
Fe1 -0.00161 -0.00028 -0.00914
Fe2 0.00660 0.00410 -0.07303
Zr1 -0.00136 0.00918 -0.01118
Zr2 0.00070 -0.00813 -0.00934
Sn1 -0.01710 0.00056 0.01818
Sn2 -0.00138 -0.00744 0.01649
Sn3 0.00030 -0.00250 0.01883

Mn2 moved by 0.01500 0.00000 0.00001; energy -87831.634325
F1 0.00060 0.00003 -0.00202
F2 0.00000 0.00005 -0.00044
F3 -0.00956 -0.00004 -0.00090
F4 0.03847 -0.00195 -0.01910
F5 -0.00008 -0.00008 -0.00016
F6 -0.00694 -0.00096 -0.00051
F7 0.00105 0.00002 0.00078
F8 -0.00003 0.00154 -0.00007
F9 0.00009 0.00031 -0.00044
F10 0.02153 0.00191 0.00896
F11 -0.00082 0.00008 -0.00024
F12 0.00023 -0.00035 0.00292
F13 -0.00735 -0.00001 0.00041
F14 -0.00051 -0.00056 -0.00022
F15 0.00092 -0.00084 -0.00035
F16 -0.00034 -0.00018 0.00019
F17 0.00603 0.00008 0.00090
F18 0.00026 0.00006 -0.00033
F19 0.00013 -0.00013 -0.00046
F20 0.00047 -0.00149 -0.00037
F21 0.00011 -0.00030 -0.00014
F22 -0.00109 0.00026 -0.00035
F23 0.00063 0.00099 0.00349
F24 -0.00014 -0.00037 -0.00039
F25 -0.00039 0.00071 -0.00003
F26 0.03413 0.00457 -0.00321
F27 0.00126 -0.00049 0.00005
F28 0.00557 -0.00217 0.00150
F29 0.00000 -0.00027 -0.00266
F30 0.00010 -0.00154 0.00004
F31 0.00069 0.00103 -0.00009
F32 -0.00037 -0.00007 -0.00043
F33 0.00110 0.00078 -0.00103
F34 0.00019 0.00100 -0.00301
F35 0.02667 -0.00046 0.02101
F36 0.00164 0.00212 0.00255
F37 -0.00039 0.00097 -0.00003
F38 -0.00008 0.00026 -0.00011
F39 -0.00968 0.00054 -0.00065
F40 -0.00026 -0.00027 -0.00040
F41 -0.00009 -0.00037 0.00021
F42 -0.00024 -0.00016 -0.00014
F43 -0.00038 0.00104 -0.00041
F44 0.00153 -0.00008 0.00005
Ti1 0.15154 -0.00138 0.01083
Ti2 -0.00026 0.00111 0.00145
Mn1 -0.00044 0.00145 0.00365
Mn2 -0.25069 -0.00287 -0.02386
Mn3 -0.00007 -0.00037 0.00031
Fe1 0.00328 -0.00043 0.00039
Fe2 -0.00392 -0.00089 0.00429
Zr1 -0.00160 -0.00106 -0.00124
Zr2 0.00070 0.00033 0.00015
Sn1 -0.00133 -0.00163 -0.00286
Sn2 -0.00113 -0.00055 0.00393
Sn3 -0.00074 0.00104 -0.00150

Mn2 moved by -0.01500 0.00000 -0.00001; energy -87831.634314
F1 -0.00021 -0.00049 0.00308
F2 -0.00026 -0.00021 -0.00052
F3 0.00938 -0.00025 0.00159
F4 -0.03055 0.00167 0.01776
F5 -0.00005 -0.00012 -0.00005
F6 0.00725 -0.00015 0.00026
F7 -0.00048 0.00012 -0.00086
F8 0.00018 -0.00201 -0.00025
F9 0.00021 0.00035 -0.00025
F10 -0.02110 -0.00182 -0.00896
F11 0.00245 -0.00002 0.00014
F12 -0.00043 0.00104 -0.00246
F13 0.00702 -0.00014 -0.00060
F14 0.00077 0.00023 0.00028
F15 -0.00019 0.00098 -0.00038
F16 0.00048 -0.00052 -0.00012
F17 -0.00564 -0.00141 -0.00112
F18 0.00006 0.00023 -0.00014
F19 0.00022 0.00054 0.00012
F20 -0.00042 0.00127 0.00036
F21 -0.00061 0.00027 0.00003
F22 0.00187 0.00023 -0.00055
F23 -0.00010 -0.00064 -0.00326
F24 -0.00030 -0.00064 -0.00032
F25 0.00024 -0.00058 0.00003
F26 -0.04316 -0.00499 0.00358
F27 -0.00025 -0.00075 0.00027
F28 -0.00555 0.00176 -0.00129
F29 -0.00016 0.00014 0.00204
F30 -0.00006 0.00065 0.00026
F31 -0.00080 -0.00071 -0.00029
F32 0.00005 0.00003 0.00050
F33 -0.00041 0.00019 0.00047
F34 0.00032 -0.00045 0.00358
F35 -0.02748 -0.00022 -0.02423
F36 -0.00173 -0.00287 -0.00276
F37 -0.00008 -0.00088 -0.00020
F38 0.00013 0.00011 0.00011
F39 0.00956 0.00079 0.00037
F40 -0.00025 -0.00021 -0.00020
F41 -0.00003 0.00056 -0.00081
F42 0.00009 0.00011 -0.00025
F43 0.00034 -0.00074 0.00028
F44 -0.00086 0.00013 -0.00003
Ti1 -0.15104 0.00167 -0.00995
Ti2 0.00021 0.00093 0.00113
Mn1 -0.00104 -0.00127 -0.00425
Mn2 0.25197 0.00476 0.02761
Mn3 0.00025 -0.00038 0.00060
Fe1 -0.00408 0.00009 -0.00108
Fe2 0.00412 0.00054 -0.00310
Zr1 0.00149 0.00169 0.00223
Zr2 0.00013 0.00018 -0.00035
Sn1 -0.00043 -0.00006 0.00334
Sn2 -0.00173 0.00151 -0.00352
Sn3 0.00067 -0.00030 0.00201

Mn2 moved by 0.00645 0.01354 -0.00001; energy -87831.634336
F1 0.00044 0.00034 -0.00285
F2 0.00038 -0.00327 -0.00518
F3 -0.00393 0.00062 -0.00148
F4 0.01830 0.00232 -0.00876
F5 -0.00013 -0.00016 -0.00075
F6 -0.00305 -0.00864 -0.00082
F7 0.00082 0.00066 0.00012
F8 0.00057 -0.00171 -0.00049
F9 0.00021 -0.00311 -0.00482
F10 0.01097 0.02048 0.00943
F11 0.00045 -0.00009 0.00031
F12 -0.00100 -0.00012 0.00437
F13 -0.00328 0.00046 0.00104
F14 -0.00030 -0.00148 -0.00011
F15 -0.02232 -0.00767 -0.00094
F16 0.00134 -0.00084 -0.00036
F17 0.00434 0.00858 0.00257
F18 -0.00007 -0.00006 0.00027
F19 0.00018 0.00138 -0.00024
F20 -0.00002 0.00042 -0.00072
F21 -0.00251 -0.00066 -0.00028
F22 0.00007 0.00000 -0.00042
F23 0.00193 0.00057 -0.00200
F24 0.00040 -0.00355 0.00530
F25 -0.00022 -0.00063 -0.00019
F26 0.01298 0.00516 -0.00174
F27 0.00067 -0.00073 0.00078
F28 0.00176 0.08727 -0.00839
F29 -0.00012 -0.00009 -0.00307
F30 -0.00035 -0.00206 -0.00010
F31 0.00065 0.00187 0.00198
F32 -0.00068 0.00042 -0.00050
F33 0.00043 0.00139 -0.00115
F34 0.00128 0.00076 0.00224
F35 0.01121 0.02564 0.01726
F36 0.00113 -0.00299 -0.00413
F37 0.02184 -0.00631 -0.00107
F38 0.00003 0.00020 -0.00051
F39 -0.00421 -0.00014 -0.00058
F40 -0.00015 -0.00040 0.00068
F41 0.00000 0.00190 -0.00037
F42 -0.00033 -0.00473 0.00705
F43 0.00217 -0.00116 0.00077
F44 0.00063 0.00022 -0.00037
Ti1 0.06618 -0.00465 0.00531
Ti2 -0.00141 0.06641 -0.00509
Mn1 0.00053 0.00070 0.00469
Mn2 -0.11061 -0.22432 -0.01544
Mn3 -0.00048 0.04898 0.00683
Fe1 0.00107 -0.00065 0.00050
Fe2 -0.00230 -0.00570 0.00293
Zr1 -0.00101 0.00543 0.00741
Zr2 0.00005 0.00457 -0.00692
Sn1 -0.00284 -0.00144 0.00313
Sn2 -0.00241 -0.00013 -0.00160
Sn3 0.00078 0.00073 -0.00364

Mn2 moved by -0.00645 -0.01354 0.00001; energy -87831.634339
F1 -0.00008 -0.00078 0.00386
F2 -0.00062 0.00303 0.00417
F3 0.00375 -0.00084 0.00177
F4 -0.01674 -0.00310 0.00811
F5 0.00000 -0.00004 0.00056
F6 0.00333 0.00828 0.00060
F7 -0.00031 -0.00051 -0.00026
F8 -0.00042 0.00125 0.00016
F9 0.00005 0.00387 0.00430
F10 -0.01064 -0.02019 -0.00960
F11 0.00120 0.00012 -0.00039
F12 0.00084 0.00076 -0.00396
F13 0.00293 -0.00059 -0.00102
F14 0.00055 0.00103 0.00015
F15 0.02293 0.00782 0.00018
F16 -0.00121 0.00012 0.00044
F17 -0.00364 -0.01392 -0.00264
F18 0.00039 0.00034 -0.00072
F19 0.00016 -0.00095 -0.00008
F20 0.00008 -0.00068 0.00073
F21 0.00202 0.00062 0.00020
F22 0.00070 0.00050 -0.00048
F23 -0.00137 -0.00013 0.00227
F24 -0.00087 0.00263 -0.00616
F25 0.00007 0.00085 0.00019
F26 -0.01540 -0.00469 0.00143
F27 0.00033 -0.00053 -0.00047
F28 -0.00272 -0.07836 0.00793
F29 -0.00003 -0.00003 0.00243
F30 0.00039 0.00119 0.00039
F31 -0.00075 -0.00152 -0.00230
F32 0.00042 -0.00045 0.00053
F33 0.00026 -0.00044 0.00061
F34 -0.00081 -0.00029 -0.00163
F35 -0.01181 -0.02638 -0.02014
F36 -0.00129 0.00220 0.00397
F37 -0.02225 0.00642 0.00085
F38 0.00003 0.00018 0.00048
F39 0.00412 0.00094 0.00030
F40 -0.00035 -0.00008 -0.00126
F41 -0.00011 -0.00173 -0.00021
F42 0.00020 0.00454 -0.00729
F43 -0.00218 0.00147 -0.00086
F44 0.00006 -0.00016 0.00039
Ti1 -0.06568 0.00477 -0.00466
Ti2 0.00156 -0.06609 0.00788
Mn1 -0.00200 -0.00060 -0.00523
Mn2 0.11229 0.22084 0.01945
Mn3 0.00054 -0.04845 -0.00581
Fe1 -0.00188 0.00030 -0.00085
Fe2 0.00252 0.00528 -0.00171
Zr1 0.00092 -0.00482 -0.00665
Zr2 0.00076 -0.00392 0.00651
Sn1 0.00106 -0.00035 -0.00267
Sn2 -0.00041 0.00116 0.00195
Sn3 -0.00088 0.00009 0.00415

Mn2 moved by 0.00222 0.00245 0.01463; energy -87831.631809
F1 -0.00108 -0.00211 -0.00810
F2 -0.00051 -0.00144 0.00382
F3 -0.00271 -0.00085 0.00968
F4 -0.00392 0.00071 0.01330
F5 -0.00113 -0.00066 -0.00967
F6 -0.00056 -0.00288 0.00247
F7 0.01015 0.00033 -0.00450
F8 -0.00011 -0.00047 -0.00247
F9 -0.00037 -0.00070 0.00639
F10 0.01979 0.01484 0.11349
F11 0.00001 0.00029 -0.00246
F12 0.00246 0.00348 -0.00343
F13 -0.00183 -0.00002 0.00689
F14 -0.00035 -0.00262 -0.00094
F15 -0.00007 -0.00084 0.00160
F16 0.00107 -0.00074 -0.00304
F17 0.00236 0.00428 0.01452
F18 0.00107 0.00043 -0.00735
F19 -0.00078 0.00038 -0.00262
F20 0.00088 -0.00935 -0.00629
F21 -0.00160 -0.00044 -0.00104
F22 -0.00004 -0.00018 -0.00206
F23 0.00443 -0.00385 -0.00429
F24 0.00051 -0.00064 0.00606
F25 -0.00025 0.00147 -0.00116
F26 0.01052 0.00130 0.01107
F27 0.00111 0.00119 -0.00269
F28 0.00196 0.00924 0.02071
F29 -0.00022 -0.00119 -0.02160
F30 0.00002 -0.00191 -0.00120
F31 0.00083 0.01257 -0.00510
F32 -0.00981 0.00111 -0.00641
F33 0.00061 0.00344 -0.00630
F34 -0.00301 0.00451 -0.00406
F35 0.02506 0.01321 0.38057
F36 0.00074 -0.00760 -0.00297
F37 -0.00010 -0.00055 0.00198
F38 0.00012 -0.00033 -0.00966
F39 -0.00111 0.00116 0.00234
F40 -0.00003 0.00007 -0.00720
F41 0.00098 0.00049 -0.00349
F42 -0.00034 -0.00085 0.00685
F43 0.00072 0.00122 -0.00093
F44 0.00098 -0.00086 -0.00288
Ti1 0.01545 -0.00009 -0.02203
Ti2 -0.00048 0.00790 -0.01724
Mn1 0.00280 0.00543 0.02292
Mn2 -0.06259 -0.04702 -0.58735
Mn3 0.00042 0.00631 -0.01242
Fe1 0.00166 -0.00071 0.00490
Fe2 -0.00933 -0.00858 0.06938
Zr1 0.00131 0.01313 0.00899
Zr2 0.00064 -0.00546 0.00856
Sn1 -0.00631 0.00462 0.01913
Sn2 0.00441 -0.00593 0.01922
Sn3 -0.00445 -0.00436 0.01798

Mn2 moved by -0.00222 -0.00245 -0.01463; energy -87831.631872
F1 0.00125 0.00145 0.00883
F2 0.00024 0.00123 -0.00472
F3 0.00255 0.00060 -0.00938
F4 0.00305 -0.00084 -0.01350
F5 0.00098 0.00047 0.00940
F6 0.00087 0.00223 -0.00267
F7 -0.00967 -0.00019 0.00439
F8 0.00026 0.00001 0.00214
F9 0.00068 0.00143 -0.00710
F10 -0.02102 -0.01566 -0.13045
F11 0.00161 -0.00024 0.00237
F12 -0.00257 -0.00274 0.00390
F13 0.00146 -0.00012 -0.00680
F14 0.00061 0.00222 0.00096
F15 0.00080 0.00099 -0.00232
F16 -0.00094 0.00004 0.00309
F17 -0.00196 -0.00487 -0.01461
F18 -0.00073 -0.00013 0.00682
F19 0.00110 -0.00005 0.00227
F20 -0.00084 0.00914 0.00631
F21 0.00110 0.00041 0.00090
F22 0.00088 0.00068 0.00116
F23 -0.00376 0.00414 0.00452
F24 -0.00095 -0.00032 -0.00671
F25 0.00011 -0.00129 0.00113
F26 -0.01022 -0.00135 -0.01125
F27 -0.00009 -0.00239 0.00299
F28 -0.00199 -0.01005 -0.02038
F29 0.00006 0.00106 0.02104
F30 0.00002 0.00107 0.00149
F31 -0.00095 -0.01230 0.00477
F32 0.00958 -0.00116 0.00649
F33 0.00007 -0.00235 0.00556
F34 0.00340 -0.00389 0.00464
F35 -0.02355 -0.01371 -0.34679
F36 -0.00090 0.00689 0.00276
F37 -0.00038 0.00065 -0.00219
F38 -0.00006 0.00070 0.00960
F39 0.00099 -0.00018 -0.00259
F40 -0.00047 -0.00055 0.00658
F41 -0.00106 -0.00032 0.00287
F42 0.00019 0.00075 -0.00726
F43 -0.00074 -0.00092 0.00079
F44 -0.00041 0.00088 0.00287
Ti1 -0.01490 0.00028 0.02248
Ti2 0.00044 -0.00654 0.01973
Mn1 -0.00410 -0.00511 -0.02323
Mn2 0.06275 0.04893 0.57088
Mn3 -0.00024 -0.00665 0.01321
Fe1 -0.00250 0.00038 -0.00522
Fe2 0.00962 0.00828 -0.06873
Zr1 -0.00142 -0.01263 -0.00795
Zr2 0.00018 0.00605 -0.00865
Sn1 0.00439 -0.00622 -0.01850
Sn2 -0.00704 0.00676 -0.01864
Sn3 0.00420 0.00498 -0.01736

Mn3 moved by 0.01500 0.00000 0.00001; energy -87831.634266
F1 0.00021 0.00003 -0.00213
F2 0.02625 -0.00019 -0.02111
F3 -0.00026 -0.00024 -0.00026
F4 -0.00052 0.00092 -0.00036
F5 -0.00018 0.00004 -0.00002
F6 -0.00703 0.00058 0.00028
F7 0.00010 0.00033 -0.00009
F8 0.00024 -0.00005 0.00026
F9 -0.00956 0.00034 0.00205
F10 0.00000 0.00004 -0.00035
F11 0.00267 0.00005 0.00031
F12 -0.00016 -0.00051 -0.00307
F13 -0.00005 0.00009 -0.00018
F14 0.00045 -0.00149 0.00051
F15 0.04567 0.00028 0.00704
F16 0.00107 -0.00029 -0.00035
F17 -0.00910 -0.00107 0.00008
F18 -0.00003 -0.00026 0.00080
F19 0.00012 0.00140 -0.00012
F20 -0.00049 0.00048 -0.00033
F21 -0.00108 -0.00002 0.00046
F22 -0.00126 0.00026 -0.00028
F23 0.00021 -0.00062 0.00388
F24 -0.00859 -0.00042 -0.00117
F25 -0.00047 -0.00036 0.00013
F26 0.00087 -0.00099 -0.00028
F27 -0.00068 -0.00060 0.00029
F28 0.00578 -0.00354 -0.00146
F29 -0.00011 -0.00008 -0.00101
F30 0.00064 -0.00031 0.00045
F31 0.00048 0.00110 0.00041
F32 0.00006 -0.00020 0.00001
F33 -0.00115 0.00060 -0.00005
F34 -0.00029 0.00133 0.00400
F35 0.00001 -0.00022 -0.00050
F36 -0.00316 -0.00103 -0.00436
F37 0.03164 0.00261 0.01506
F38 0.00001 0.00008 0.00052
F39 0.00529 0.00054 -0.00093
F40 0.00016 0.00001 0.00030
F41 -0.00008 -0.00181 0.00017
F42 0.02108 0.00079 -0.00815
F43 0.00160 0.00102 -0.00194
F44 0.00176 -0.00004 0.00031
Ti1 -0.00026 -0.00204 0.00090
Ti2 0.15638 -0.00155 -0.00843
Mn1 -0.00050 -0.00022 0.00300
Mn2 0.00006 0.00026 0.00108
Mn3 -0.25871 0.00237 0.02277
Fe1 -0.00038 0.00076 -0.00034
Fe2 -0.00016 -0.00138 0.00055
Zr1 0.00676 0.00237 0.00334
Zr2 -0.00411 0.00013 -0.00551
Sn1 -0.00029 0.00030 -0.00449
Sn2 -0.00050 -0.00095 -0.00387
Sn3 -0.00041 0.00133 0.00205

Mn3 moved by -0.01500 0.00000 -0.00001; energy -87831.634267
F1 0.00018 -0.00044 0.00320
F2 -0.02600 0.00015 0.01734
F3 0.00007 0.00006 0.00059
F4 0.00026 -0.00105 -0.00012
F5 0.00005 -0.00023 -0.00016
F6 0.00734 -0.00071 -0.00051
F7 0.00038 -0.00019 -0.00004
F8 -0.00011 -0.00041 -0.00059
F9 0.00981 0.00038 -0.00239
F10 0.00019 -0.00005 -0.00029
F11 -0.00105 0.00000 -0.00039
F12 0.00000 0.00112 0.00350
F13 -0.00030 -0.00017 0.00017
F14 -0.00020 0.00113 -0.00051
F15 -0.03606 -0.00016 -0.00687
F16 -0.00099 -0.00042 0.00043
F17 0.00946 0.00030 -0.00030
F18 0.00037 0.00056 -0.00130
F19 0.00022 -0.00100 -0.00021
F20 0.00056 -0.00070 0.00037
F21 0.00068 -0.00002 -0.00054
F22 0.00204 0.00025 -0.00063
F23 0.00031 0.00106 -0.00364
F24 0.00814 -0.00054 0.00027
F25 0.00033 0.00060 -0.00013
F26 -0.00126 0.00089 -0.00009
F27 0.00170 -0.00065 0.00001
F28 -0.00582 0.00246 0.00157
F29 -0.00004 -0.00004 0.00041
F30 -0.00059 -0.00056 -0.00016
F31 -0.00059 -0.00084 -0.00078
F32 -0.00027 0.00016 0.00005
F33 0.00184 0.00038 -0.00055
F34 0.00074 -0.00086 -0.00344
F35 -0.00022 -0.00034 0.00021
F36 0.00304 0.00022 0.00426
F37 -0.04050 -0.00270 -0.01604
F38 0.00005 0.00030 -0.00056
F39 -0.00540 0.00138 0.00058
F40 -0.00067 -0.00051 -0.00094
F41 -0.00002 0.00199 -0.00076
F42 -0.02144 -0.00096 0.00819
F43 -0.00171 -0.00071 0.00188
F44 -0.00109 0.00008 -0.00029
Ti1 0.00080 0.00120 -0.00030
Ti2 -0.15639 0.00258 0.01121
Mn1 -0.00099 0.00036 -0.00359
Mn2 0.00038 0.00124 0.00021
Mn3 0.25809 -0.00268 -0.01944
Fe1 -0.00045 -0.00118 -0.00001
Fe2 0.00043 0.00112 0.00051
Zr1 -0.00684 -0.00176 -0.00276
Zr2 0.00500 0.00050 0.00548
Sn1 -0.00145 -0.00204 0.00499
Sn2 -0.00225 0.00195 0.00427
Sn3 0.00025 -0.00055 -0.00150

Mn3 moved by 0.00645 0.01354 -0.00001; energy -87831.634333
F1 0.00090 -0.00014 0.00191
F2 0.01115 0.02823 -0.01729
F3 -0.00066 -0.00383 0.00564
F4 0.02131 -0.00712 0.00095
F5 -0.00005 -0.00011 0.00007
F6 -0.00261 -0.01060 0.00014
F7 0.00218 -0.00027 0.00003
F8 0.00001 0.00198 0.00023
F9 -0.00379 0.00109 0.00069
F10 -0.00015 -0.00373 -0.00659
F11 0.00138 0.00027 -0.00052
F12 -0.00124 0.00005 -0.00400
F13 0.00022 -0.00408 -0.00593
F14 0.00029 -0.00047 0.00156
F15 0.01562 0.00294 0.00220
F16 0.00094 -0.00004 0.00000
F17 -0.00393 -0.00017 -0.00009
F18 -0.00021 -0.00011 0.00104
F19 0.00033 -0.00090 -0.00032
F20 -0.00003 -0.00150 -0.00013
F21 -0.00125 0.00038 0.00055
F22 -0.00044 0.00022 -0.00016
F23 -0.00103 0.00010 0.00575
F24 -0.00394 0.00009 -0.00109
F25 -0.00020 -0.00031 0.00023
F26 -0.02165 -0.00793 0.00060
F27 -0.00001 -0.00034 -0.00012
F28 0.00112 0.07360 0.01049
F29 0.00000 -0.00001 0.00025
F30 0.00020 0.00106 0.00036
F31 0.00004 0.00280 -0.00174
F32 -0.00194 -0.00044 -0.00014
F33 -0.00006 -0.00063 0.00005
F34 0.00140 0.00072 -0.00159
F35 0.00032 -0.00401 0.00394
F36 0.00096 0.00062 0.00016
F37 0.01700 0.00505 0.00717
F38 -0.00002 0.00006 0.00101
F39 0.00048 0.02104 -0.00373
F40 -0.00012 0.00051 -0.00033
F41 -0.00042 -0.00306 0.00025
F42 0.01015 0.01874 -0.01030
F43 0.00069 0.00243 -0.00187
F44 0.00087 0.00002 0.00062
Ti1 -0.00036 0.06994 0.00448
Ti2 0.06821 -0.00408 -0.00314
Mn1 -0.00147 -0.00030 -0.00218
Mn2 0.00021 0.04860 -0.00130
Mn3 -0.10896 -0.22392 0.01850
Fe1 -0.00034 0.00261 -0.00469
Fe2 -0.00073 0.00181 0.00575
Zr1 0.00254 -0.00106 0.00051
Zr2 -0.00195 -0.00576 -0.00651
Sn1 0.00085 -0.00047 -0.00641
Sn2 -0.00220 0.00004 0.00186
Sn3 0.00037 0.00036 0.00304

Mn3 moved by -0.00645 -0.01354 0.00001; energy -87831.634318
F1 -0.00053 -0.00032 -0.00080
F2 -0.01111 -0.02817 0.01396
F3 0.00047 0.00353 -0.00513
F4 -0.02163 0.00697 -0.00142
F5 -0.00008 -0.00008 -0.00029
F6 0.00296 0.00969 -0.00037
F7 -0.00170 0.00042 -0.00014
F8 0.00012 -0.00248 -0.00054
F9 0.00409 -0.00039 -0.00143
F10 0.00032 0.00385 0.00610
F11 0.00027 -0.00021 0.00043
F12 0.00103 0.00063 0.00442
F13 -0.00054 0.00389 0.00577
F14 -0.00003 0.00015 -0.00151
F15 -0.01306 -0.00346 -0.00289
F16 -0.00082 -0.00066 0.00006
F17 0.00427 -0.00006 -0.00017
F18 0.00055 0.00042 -0.00154
F19 0.00001 0.00130 -0.00001
F20 0.00007 0.00137 0.00016
F21 0.00079 -0.00041 -0.00068
F22 0.00124 0.00027 -0.00074
F23 0.00163 0.00029 -0.00559
F24 0.00350 -0.00107 0.00042
F25 0.00006 0.00044 -0.00024
F26 0.02137 0.00780 -0.00098
F27 0.00102 -0.00089 0.00043
F28 -0.00004 -0.08318 -0.01157
F29 -0.00015 -0.00012 -0.00081
F30 -0.00014 -0.00196 -0.00004
F31 -0.00016 -0.00259 0.00142
F32 0.00174 0.00040 0.00023
F33 0.00073 0.00164 -0.00066
F34 -0.00092 -0.00016 0.00220
F35 -0.00055 0.00356 -0.00429
F36 -0.00110 -0.00137 -0.00039
F37 -0.01954 -0.00434 -0.00757
F38 0.00008 0.00031 -0.00102
F39 -0.00120 -0.01473 0.00320
F40 -0.00039 -0.00102 -0.00029
F41 0.00031 0.00326 -0.00086
F42 -0.01044 -0.01909 0.01025
F43 -0.00073 -0.00217 0.00177
F44 -0.00021 0.00001 -0.00060
Ti1 0.00074 -0.06896 -0.00371
Ti2 -0.06826 0.00522 0.00580
Mn1 0.00000 0.00052 0.00152
Mn2 0.00033 -0.04839 0.00264
Mn3 0.10866 0.22735 -0.01383
Fe1 -0.00051 -0.00295 0.00416
Fe2 0.00102 -0.00215 -0.00489
Zr1 -0.00265 0.00163 0.00051
Zr2 0.00281 0.00641 0.00646
Sn1 -0.00263 -0.00115 0.00695
Sn2 -0.00058 0.00086 -0.00149
Sn3 -0.00049 0.00033 -0.00249

Mn3 moved by 0.00222 0.00245 0.01463; energy -87831.632141
F1 -0.00182 0.00139 -0.00475
F2 -0.01413 -0.00105 0.35062
F3 -0.00060 -0.00052 0.00648
F4 0.00771 -0.00172 0.00199
F5 -0.00067 -0.00079 -0.00976
F6 -0.00111 0.00174 0.00281
F7 0.00034 0.00009 -0.00138
F8 0.00223 -0.00052 -0.00502
F9 -0.00083 0.00044 0.01125
F10 0.00012 -0.00111 0.00251
F11 -0.00053 -0.00125 -0.00439
F12 -0.00339 -0.00259 -0.00541
F13 -0.00033 -0.00105 0.00602
F14 0.00043 0.01146 -0.00495
F15 -0.00449 0.00029 0.01341
F16 -0.00451 0.00179 -0.00428
F17 -0.00146 -0.00309 0.00278
F18 0.00220 0.00178 -0.01185
F19 -0.00008 0.00205 -0.00187
F20 -0.00009 0.00229 -0.00231
F21 0.00904 0.00006 -0.00471
F22 0.00041 0.00044 -0.00177
F23 0.00466 0.00567 -0.00283
F24 -0.00052 -0.00048 0.00602
F25 -0.00069 -0.00195 -0.00142
F26 -0.00749 -0.00185 0.00216
F27 0.00150 -0.00114 -0.00290
F28 -0.00050 0.01742 0.02254
F29 -0.00036 -0.00087 -0.01089
F30 -0.00201 0.00054 -0.00337
F31 0.00026 -0.00990 -0.00558
F32 -0.00015 -0.00026 -0.00160
F33 0.00148 -0.00044 -0.00243
F34 0.00421 -0.00398 -0.00418
F35 0.00011 -0.00043 0.00657
F36 -0.00531 -0.00004 -0.00140
F37 0.02000 0.00162 0.01803
F38 0.00018 0.00067 -0.00855
F39 -0.00026 0.00594 0.01390
F40 -0.00089 -0.00347 -0.01306
F41 -0.00008 0.00146 -0.00308
F42 -0.01259 -0.00709 0.09690
F43 -0.00894 -0.00061 -0.00597
F44 0.00038 0.00122 -0.00247
Ti1 -0.00017 0.00960 -0.01795
Ti2 0.03036 -0.00086 -0.02547
Mn1 0.00389 -0.00517 0.01573
Mn2 0.00007 0.01612 -0.01364
Mn3 -0.01626 -0.03343 -0.55084
Fe1 0.00039 -0.00535 0.00480
Fe2 0.00059 0.00551 0.00961
Zr1 0.00712 0.00037 0.00874
Zr2 0.00372 -0.00013 0.07653
Sn1 -0.00763 -0.01040 0.01921
Sn2 -0.00750 0.00664 0.01777
Sn3 0.00396 0.00487 0.02361

Mn3 moved by -0.00222 -0.00245 -0.01463; energy -87831.632209
F1 0.00214 -0.00178 0.00581
F2 0.01127 -0.00047 -0.32081
F3 0.00041 0.00028 -0.00615
F4 -0.00805 0.00159 -0.00246
F5 0.00053 0.00059 0.00949
F6 0.00143 -0.00243 -0.00302
F7 0.00013 0.00006 0.00124
F8 -0.00204 0.00008 0.00466
F9 0.00112 0.00028 -0.01200
F10 0.00008 0.00117 -0.00314
F11 0.00216 0.00126 0.00426
F12 0.00312 0.00318 0.00584
F13 -0.00002 0.00090 -0.00598
F14 -0.00018 -0.01186 0.00499
F15 0.00500 -0.00020 -0.01402
F16 0.00462 -0.00249 0.00432
F17 0.00184 0.00271 -0.00302
F18 -0.00185 -0.00147 0.01131
F19 0.00041 -0.00164 0.00154
F20 0.00014 -0.00246 0.00232
F21 -0.00952 -0.00010 0.00459
F22 0.00037 0.00006 0.00087
F23 -0.00402 -0.00517 0.00311
F24 0.00008 -0.00049 -0.00659
F25 0.00055 0.00213 0.00139
F26 0.00718 0.00175 -0.00252
F27 -0.00048 -0.00010 0.00320
F28 0.00062 -0.01855 -0.02218
F29 0.00020 0.00075 0.01027
F30 0.00198 -0.00136 0.00360
F31 -0.00038 0.01017 0.00526
F32 -0.00005 0.00022 0.00165
F33 -0.00078 0.00143 0.00183
F34 -0.00364 0.00441 0.00477
F35 -0.00032 -0.00007 -0.00685
F36 0.00522 -0.00076 0.00116
F37 -0.02075 -0.00144 -0.01776
F38 -0.00012 -0.00029 0.00847
F39 0.00011 -0.00499 -0.01419
F40 0.00037 0.00294 0.01238
F41 -0.00003 -0.00130 0.00248
F42 0.01433 0.00874 -0.11131
F43 0.00895 0.00088 0.00592
F44 0.00028 -0.00116 0.00248
Ti1 0.00069 -0.00965 0.01845
Ti2 -0.03030 0.00195 0.02791
Mn1 -0.00524 0.00520 -0.01625
Mn2 0.00038 -0.01515 0.01492
Mn3 0.01740 0.03347 0.53467
Fe1 -0.00123 0.00501 -0.00509
Fe2 -0.00032 -0.00587 -0.00851
Zr1 -0.00727 0.00023 -0.00766
Zr2 -0.00284 0.00084 -0.07690
Sn1 0.00571 0.00854 -0.01863
Sn2 0.00458 -0.00557 -0.01727
Sn3 -0.00398 -0.00403 -0.02295

Fe1 moved by 0.01500 0.00000 0.00001; energy -87831.634121
F1 0.00005 -0.00029 0.00018
F2 -0.00011 -0.00009 -0.00069
F3 0.01158 0.00048 0.00284
F4 0.00184 -0.00001 0.00147
F5 -0.00023 0.00054 -0.00156
F6 0.00063 -0.00094 -0.00026
F7 0.06850 0.01755 -0.00166
F8 0.00070 0.00040 -0.00028
F9 0.00032 0.00054 0.00130
F10 -0.00987 0.00060 -0.00255
F11 0.00143 -0.00027 0.00003
F12 -0.00012 0.00035 0.00014
F13 0.00030 -0.00021 -0.00087
F14 0.01303 -0.00552 0.00228
F15 -0.00009 0.00026 -0.00031
F16 0.00242 -0.00482 0.00136
F17 -0.00019 0.00018 -0.00008
F18 0.00075 0.00097 0.00109
F19 -0.00030 0.00027 -0.00037
F20 -0.01050 0.00388 -0.00086
F21 -0.00221 0.00187 -0.00009
F22 -0.00017 0.00020 -0.00087
F23 0.00045 0.00017 0.00004
F24 -0.00021 -0.00049 -0.00035
F25 0.01459 -0.01157 0.00241
F26 0.00144 -0.00021 -0.00074
F27 -0.00021 0.00021 -0.00035
F28 -0.00078 -0.00051 -0.00006
F29 -0.00859 0.00045 -0.00174
F30 -0.00044 0.00004 0.00031
F31 -0.01077 0.00595 -0.00100
F32 0.07129 0.01338 -0.01822
F33 -0.00007 0.00100 -0.00018
F34 0.00025 0.00030 0.00030
F35 -0.00025 -0.00029 -0.00064
F36 -0.00248 -0.00563 -0.00059
F37 0.00032 -0.00024 -0.00007
F38 0.00954 0.00049 0.00177
F39 0.00063 0.00064 -0.00026
F40 -0.00132 -0.00113 0.00058
F41 0.00026 -0.00105 -0.00054
F42 -0.00031 0.00067 -0.00137
F43 0.00168 -0.00607 0.00103
F44 0.00087 0.00005 0.00120
Ti1 -0.00685 0.00028 0.00232
Ti2 -0.00029 0.00050 -0.00001
Mn1 0.00366 -0.00031 0.00022
Mn2 0.00389 0.00029 0.00237
Mn3 0.00012 0.00004 0.00134
Fe1 -0.27718 0.00368 0.00338
Fe2 0.12966 -0.01094 0.00685
Zr1 -0.00057 0.00021 0.00127
Zr2 0.00061 -0.00544 -0.00142
Sn1 -0.00547 -0.00103 0.00238
Sn2 -0.00157 0.00009 0.00116
Sn3 0.00034 0.00048 -0.00176

Fe1 moved by -0.01500 0.00000 -0.00001; energy -87831.634129
F1 0.00033 -0.00015 0.00095
F2 -0.00014 -0.00008 -0.00037
F3 -0.01194 -0.00086 -0.00342
F4 -0.00231 -0.00013 -0.00195
F5 0.00010 -0.00070 0.00134
F6 -0.00032 0.00036 0.00007
F7 -0.08095 -0.01947 0.00145
F8 -0.00054 -0.00082 -0.00006
F9 -0.00001 0.00022 -0.00189
F10 0.01002 -0.00053 0.00195
F11 0.00021 0.00031 -0.00010
F12 -0.00006 0.00030 0.00036
F13 -0.00064 0.00008 0.00082
F14 -0.01309 0.00575 -0.00239
F15 0.00073 -0.00011 -0.00043
F16 -0.00234 0.00416 -0.00130
F17 0.00057 -0.00068 -0.00017
F18 -0.00042 -0.00071 -0.00159
F19 0.00064 0.00015 0.00006
F20 0.01047 -0.00399 0.00087
F21 0.00171 -0.00190 -0.00003
F22 0.00088 0.00030 -0.00003
F23 0.00011 0.00023 0.00025
F24 -0.00025 -0.00047 -0.00046
F25 -0.01435 0.01091 -0.00232
F26 -0.00166 0.00010 0.00039
F27 0.00122 -0.00145 0.00067
F28 0.00079 -0.00017 0.00026
F29 0.00846 -0.00057 0.00124
F30 0.00048 -0.00093 0.00000
F31 0.01075 -0.00578 0.00067
F32 -0.05959 -0.01206 0.01621
F33 0.00077 0.00001 -0.00043
F34 0.00022 0.00022 0.00032
F35 0.00004 -0.00024 0.00022
F36 0.00241 0.00496 0.00040
F37 -0.00070 0.00034 -0.00015
F38 -0.00937 -0.00004 -0.00132
F39 -0.00076 0.00039 0.00001
F40 0.00080 0.00061 -0.00115
F41 -0.00038 0.00119 -0.00006
F42 0.00016 -0.00083 0.00108
F43 -0.00166 0.00628 -0.00114
F44 -0.00013 0.00000 -0.00116
Ti1 0.00747 -0.00007 -0.00201
Ti2 0.00026 0.00056 0.00268
Mn1 -0.00509 0.00045 -0.00101
Mn2 -0.00346 0.00052 -0.00082
Mn3 0.00005 -0.00011 -0.00029
Fe1 0.27738 -0.00308 -0.00084
Fe2 -0.12941 0.01060 -0.00594
Zr1 0.00030 -0.00007 -0.00040
Zr2 0.00032 0.00647 0.00121
Sn1 0.00363 -0.00070 -0.00178
Sn2 -0.00121 0.00084 -0.00079
Sn3 -0.00045 0.00034 0.00220

Fe1 moved by 0.00645 0.01354 -0.00001; energy -87831.633965
F1 0.00021 -0.00027 0.00011
F2 -0.00024 -0.00015 0.00035
F3 0.00554 0.01261 0.00626
F4 0.00119 0.00074 0.00038
F5 0.00028 -0.00517 0.00675
F6 0.00029 0.00081 -0.00095
F7 0.03977 0.02032 -0.00076
F8 0.00051 0.00286 0.00079
F9 0.00080 -0.00543 -0.00797
F10 -0.00449 0.00115 -0.00097
F11 -0.00130 -0.00049 -0.00001
F12 0.00000 0.00002 0.00000
F13 -0.00001 0.00030 -0.00172
F14 -0.00830 0.05343 -0.01402
F15 0.00241 -0.00036 -0.00063
F16 -0.01093 -0.00992 0.00057
F17 0.00021 -0.00159 -0.00014
F18 0.00124 -0.00551 -0.00798
F19 -0.00015 -0.00086 -0.00019
F20 -0.00251 -0.00263 0.00078
F21 0.01582 -0.00830 -0.00049
F22 -0.00065 0.00062 -0.00095
F23 0.00025 0.00050 -0.00024
F24 -0.00026 -0.00045 -0.00196
F25 -0.01476 0.09580 -0.01685
F26 -0.00015 0.00059 -0.00072
F27 0.00263 -0.00156 0.00064
F28 -0.00041 -0.00091 -0.00005
F29 -0.00432 0.00067 -0.00106
F30 -0.00005 -0.00037 0.00011
F31 -0.00225 -0.00240 0.00081
F32 0.03317 0.01752 -0.00955
F33 0.00225 -0.00006 -0.00082
F34 0.00020 0.00008 0.00031
F35 -0.00014 -0.00034 -0.00051
F36 -0.00951 -0.00994 -0.00541
F37 -0.00190 -0.00058 -0.00052
F38 0.00460 0.00936 0.00247
F39 0.00004 0.00271 0.00136
F40 -0.00250 -0.00423 -0.00236
F41 -0.00005 0.00020 -0.00159
F42 -0.00089 -0.00557 0.00720
F43 -0.01521 -0.01189 0.00160
F44 0.00162 0.00048 0.00018
Ti1 -0.00273 -0.00747 0.00423
Ti2 -0.00026 0.00367 0.00864
Mn1 0.00060 -0.00049 0.00019
Mn2 0.00156 0.00000 0.00098
Mn3 0.00098 0.00234 -0.00441
Fe1 -0.11582 -0.27525 0.01469
Fe2 0.06606 -0.01102 0.00431
Zr1 0.01414 0.07041 0.00934
Zr2 0.00864 0.07276 0.00467
Sn1 -0.00336 -0.00637 0.00549
Sn2 -0.00182 0.00363 -0.00578
Sn3 -0.00003 0.00593 0.00534

Fe1 moved by -0.00645 -0.01354 0.00001; energy -87831.633981
F1 0.00017 -0.00017 0.00100
F2 -0.00001 -0.00003 -0.00142
F3 -0.00589 -0.01315 -0.00676
F4 -0.00162 -0.00089 -0.00082
F5 -0.00039 0.00495 -0.00688
F6 0.00003 -0.00137 0.00075
F7 -0.04273 -0.01993 0.00061
F8 -0.00036 -0.00324 -0.00111
F9 -0.00049 0.00612 0.00726
F10 0.00469 -0.00109 0.00049
F11 0.00294 0.00053 -0.00005
F12 -0.00018 0.00063 0.00051
F13 -0.00033 -0.00043 0.00168
F14 0.01015 -0.06205 0.01518
F15 -0.00175 0.00051 -0.00011
F16 0.01111 0.00932 -0.00048
F17 0.00017 0.00104 -0.00010
F18 -0.00093 0.00586 0.00762
F19 0.00049 0.00124 -0.00013
F20 0.00258 0.00230 -0.00075
F21 -0.01633 0.00827 0.00038
F22 0.00138 -0.00012 0.00004
F23 0.00031 -0.00009 0.00052
F24 -0.00019 -0.00051 0.00113
F25 0.01255 -0.08537 0.01550
F26 -0.00009 -0.00070 0.00039
F27 -0.00162 0.00033 -0.00031
F28 0.00041 0.00030 0.00027
F29 0.00417 -0.00079 0.00042
F30 0.00009 -0.00048 0.00020
F31 0.00213 0.00283 -0.00115
F32 -0.03064 -0.01789 0.00917
F33 -0.00157 0.00105 0.00024
F34 0.00028 0.00043 0.00031
F35 -0.00008 -0.00019 0.00011
F36 0.00950 0.00920 0.00521
F37 0.00151 0.00068 0.00029
F38 -0.00446 -0.00883 -0.00219
F39 -0.00017 -0.00172 -0.00163
F40 0.00197 0.00376 0.00181
F41 -0.00006 -0.00011 0.00101
F42 0.00072 0.00548 -0.00757
F43 0.01508 0.01205 -0.00173
F44 -0.00090 -0.00043 -0.00017
Ti1 0.00333 0.00773 -0.00392
Ti2 0.00023 -0.00259 -0.00585
Mn1 -0.00205 0.00065 -0.00082
Mn2 -0.00113 0.00082 0.00043
Mn3 -0.00081 -0.00245 0.00555
Fe1 0.11628 0.27313 -0.01366
Fe2 -0.06586 0.01071 -0.00335
Zr1 -0.01449 -0.06947 -0.00846
Zr2 -0.00760 -0.07265 -0.00496
Sn1 0.00153 0.00463 -0.00485
Sn2 -0.00098 -0.00266 0.00605
Sn3 -0.00010 -0.00517 -0.00499

Fe1 moved by 0.00222 0.00245 0.01463; energy -87831.634164
F1 0.00065 -0.00084 -0.00457
F2 0.00028 0.00086 -0.00499
F3 0.01096 0.01840 0.12489
F4 0.01228 0.00104 -0.00583
F5 0.00030 0.00049 0.00481
F6 0.00092 -0.01286 -0.00688
F7 0.01685 0.00540 0.01290
F8 0.00001 0.01303 -0.00648
F9 -0.00040 -0.00396 0.00378
F10 -0.00298 -0.00026 0.00680
F11 0.00042 0.00019 -0.00129
F12 -0.00019 0.00004 -0.00456
F13 0.00065 -0.00078 -0.01964
F14 0.00151 0.00394 0.01230
F15 -0.00004 -0.00022 -0.00128
F16 -0.00149 -0.00426 0.00471
F17 -0.00007 0.00160 -0.00079
F18 -0.00008 -0.00427 0.00306
F19 0.00002 -0.00148 -0.00140
F20 -0.00032 -0.00194 0.00303
F21 0.00161 -0.00022 0.00264
F22 -0.00916 0.00053 -0.00504
F23 -0.00026 -0.00025 -0.00672
F24 -0.00088 -0.00096 -0.00789
F25 0.00113 0.00637 0.01342
F26 -0.01156 0.00101 -0.00742
F27 -0.00065 0.00097 -0.00129
F28 -0.00009 -0.00462 -0.00092
F29 -0.00195 -0.00016 0.00124
F30 -0.00003 0.00117 -0.00058
F31 -0.00084 0.00206 0.00286
F32 -0.00080 0.00148 0.01412
F33 0.00175 -0.00006 -0.00222
F34 0.00076 0.00125 -0.00501
F35 -0.00033 -0.00084 -0.00423
F36 0.00112 0.00075 0.00441
F37 0.00035 -0.00054 -0.00083
F38 0.00655 0.00648 0.01765
F39 0.00037 0.01189 -0.00437
F40 -0.00062 -0.00038 0.00263
F41 -0.00049 -0.01217 -0.00612
F42 0.00001 0.00018 0.00540
F43 -0.00227 -0.00319 0.00431
F44 0.01217 -0.00013 -0.00401
Ti1 -0.00684 -0.00886 0.08411
Ti2 0.00022 0.01005 0.01212
Mn1 -0.00133 0.00053 0.00876
Mn2 0.00145 0.00072 0.00570
Mn3 0.00009 -0.00432 0.00538
Fe1 -0.03857 -0.03553 -0.26836
Fe2 0.01424 -0.00177 -0.01724
Zr1 0.00005 0.00747 -0.02044
Zr2 0.00138 0.00712 -0.02035
Sn1 -0.00449 -0.00020 0.06497
Sn2 -0.00079 -0.00660 0.00826
Sn3 -0.00058 0.00660 0.00638

Fe1 moved by -0.00222 -0.00245 -0.01463; energy -87831.634218
F1 -0.00027 0.00039 0.00563
F2 -0.00054 -0.00103 0.00397
F3 -0.01077 -0.01777 -0.10876
F4 -0.01260 -0.00116 0.00530
F5 -0.00044 -0.00067 -0.00514
F6 -0.00060 0.01219 0.00662
F7 -0.01586 -0.00511 -0.01268
F8 0.00015 -0.01357 0.00622
F9 0.00068 0.00463 -0.00425
F10 0.00314 0.00032 -0.00716
F11 0.00121 -0.00015 0.00118
F12 0.00001 0.00063 0.00504
F13 -0.00098 0.00066 0.01962
F14 -0.00140 -0.00350 -0.01233
F15 0.00069 0.00036 0.00056
F16 0.00162 0.00358 -0.00471
F17 0.00044 -0.00212 0.00058
F18 0.00041 0.00462 -0.00363
F19 0.00032 0.00189 0.00106
F20 0.00037 0.00171 -0.00303
F21 -0.00211 0.00018 -0.00275
F22 0.01002 -0.00003 0.00419
F23 0.00082 0.00065 0.00701
F24 0.00043 -0.00002 0.00711
F25 -0.00111 -0.00725 -0.01333
F26 0.01127 -0.00110 0.00699
F27 0.00168 -0.00223 0.00159
F28 0.00009 0.00394 0.00115
F29 0.00182 0.00003 -0.00199
F30 0.00007 -0.00206 0.00087
F31 0.00071 -0.00172 -0.00320
F32 -0.00021 -0.00163 -0.01384
F33 -0.00108 0.00107 0.00161
F34 -0.00028 -0.00074 0.00562
F35 0.00012 0.00031 0.00386
F36 -0.00125 -0.00153 -0.00456
F37 -0.00074 0.00063 0.00063
F38 -0.00690 -0.00678 -0.02426
F39 -0.00049 -0.01079 0.00407
F40 0.00013 -0.00010 -0.00330
F41 0.00037 0.01241 0.00557
F42 -0.00017 -0.00032 -0.00556
F43 0.00227 0.00351 -0.00438
F44 -0.01162 0.00018 0.00408
Ti1 0.00732 0.00895 -0.08303
Ti2 -0.00026 -0.00884 -0.00954
Mn1 -0.00012 -0.00035 -0.00930
Mn2 -0.00099 0.00009 -0.00439
Mn3 0.00009 0.00420 -0.00445
Fe1 0.03807 0.03520 0.25862
Fe2 -0.01401 0.00146 0.01823
Zr1 -0.00021 -0.00709 0.02123
Zr2 -0.00051 -0.00631 0.02024
Sn1 0.00274 -0.00155 -0.06542
Sn2 -0.00201 0.00764 -0.00778
Sn3 0.00047 -0.00593 -0.00580

Fe2 moved by 0.01500 0.00000 0.00001; energy -87831.634117
F1 0.00037 -0.00001 0.00194
F2 -0.00008 -0.00005 -0.00052
F3 -0.00931 -0.00083 0.00002
F4 -0.00063 0.00008 -0.00189
F5 0.00006 -0.00093 -0.00071
F6 -0.00028 -0.00054 -0.00014
F7 0.08102 -0.01869 0.00542
F8 -0.00051 -0.00035 -0.00033
F9 -0.00005 0.00036 -0.00028
F10 0.01376 0.00413 -0.01395
F11 0.00083 0.00027 -0.00002
F12 -0.00015 0.00016 0.00049
F13 -0.00051 -0.00002 0.00016
F14 -0.01045 -0.00325 -0.00004
F15 0.00034 -0.00014 -0.00039
F16 0.00071 0.00393 -0.00095
F17 0.00062 -0.00182 0.00034
F18 -0.00072 -0.00045 0.00015
F19 0.00086 0.00105 0.00004
F20 0.01570 0.01087 0.00542
F21 -0.00285 -0.00264 -0.00037
F22 0.00040 0.00028 -0.00002
F23 0.00000 0.00026 0.00031
F24 -0.00027 -0.00060 -0.00004
F25 -0.01105 -0.00226 0.00038
F26 -0.00271 0.00002 0.00057
F27 0.00042 -0.00160 0.00084
F28 0.00099 0.00126 0.00044
F29 0.00970 0.00194 -0.00218
F30 0.00053 -0.00111 0.00035
F31 0.01685 0.01491 0.00453
F32 0.05604 -0.01461 0.01417
F33 0.00047 -0.00016 -0.00020
F34 0.00032 0.00024 0.00041
F35 0.00010 -0.00013 0.00175
F36 0.00475 0.00645 0.00180
F37 -0.00038 0.00028 -0.00017
F38 -0.00910 -0.00048 0.00126
F39 -0.00060 0.00044 -0.00028
F40 0.00190 0.00061 0.00059
F41 -0.00050 0.00043 -0.00009
F42 0.00035 -0.00075 -0.00157
F43 0.00198 0.00596 -0.00094
F44 0.00131 0.00015 -0.00129
Ti1 0.00666 0.00008 0.00120
Ti2 0.00020 0.00205 0.00124
Mn1 -0.00602 -0.00117 -0.00573
Mn2 -0.00380 -0.00036 -0.00836
Mn3 -0.00021 -0.00090 0.00118
Fe1 0.12914 0.01114 -0.00731
Fe2 -0.27880 -0.02499 0.00758
Zr1 -0.00651 0.00202 -0.00451
Zr2 -0.00329 0.00830 -0.00122
Sn1 0.00412 -0.00053 -0.00013
Sn2 -0.00136 0.00044 0.00047
Sn3 -0.00033 0.00120 0.00048

Fe2 moved by -0.01500 0.00000 -0.00001; energy -87831.634120
F1 0.00001 -0.00043 -0.00086
F2 -0.00018 -0.00012 -0.00053
F3 0.00913 0.00059 0.00036
F4 0.00033 -0.00021 0.00140
F5 -0.00018 0.00070 0.00049
F6 0.00060 -0.00013 -0.00009
F7 -0.06758 0.01715 -0.00486
F8 0.00066 -0.00015 0.00003
F9 0.00035 0.00034 -0.00033
F10 -0.01317 -0.00395 0.01284
F11 0.00080 -0.00023 -0.00006
F12 -0.00003 0.00050 0.00001
F13 0.00018 -0.00012 -0.00031
F14 0.01076 0.00295 0.00007
F15 0.00032 0.00029 -0.00035
F16 -0.00056 -0.00458 0.00101
F17 -0.00024 0.00126 -0.00056
F18 0.00105 0.00077 -0.00061
F19 -0.00052 -0.00067 -0.00039
F20 -0.01525 -0.01046 -0.00520
F21 0.00235 0.00260 0.00026
F22 0.00043 0.00022 -0.00088
F23 0.00056 0.00014 -0.00001
F24 -0.00019 -0.00037 -0.00077
F25 0.01086 0.00238 -0.00041
F26 0.00234 -0.00012 -0.00094
F27 0.00061 0.00035 -0.00052
F28 -0.00099 -0.00188 -0.00020
F29 -0.01000 -0.00214 0.00216
F30 -0.00050 0.00025 -0.00006
F31 -0.01741 -0.01495 -0.00498
F32 -0.06801 0.01614 -0.01544
F33 0.00021 0.00116 -0.00040
F34 0.00016 0.00027 0.00021
F35 -0.00031 -0.00041 -0.00210
F36 -0.00477 -0.00715 -0.00201
F37 -0.00002 -0.00018 -0.00005
F38 0.00914 0.00086 -0.00119
F39 0.00047 0.00065 0.00001
F40 -0.00243 -0.00107 -0.00119
F41 0.00039 -0.00022 -0.00048
F42 -0.00051 0.00066 0.00128
F43 -0.00203 -0.00576 0.00082
F44 -0.00070 -0.00010 0.00133
Ti1 -0.00610 0.00008 -0.00036
Ti2 -0.00023 -0.00087 0.00145
Mn1 0.00460 0.00136 0.00534
Mn2 0.00422 0.00118 0.00950
Mn3 0.00038 0.00075 -0.00013
Fe1 -0.12995 -0.01149 0.00692
Fe2 0.27765 0.02439 -0.00596
Zr1 0.00620 -0.00107 0.00537
Zr2 0.00428 -0.00810 0.00099
Sn1 -0.00593 -0.00120 0.00041
Sn2 -0.00144 0.00059 -0.00010
Sn3 0.00021 -0.00050 -0.00003

Fe2 moved by 0.00645 0.01354 -0.00001; energy -87831.633820
F1 0.00025 0.00027 0.00220
F2 0.00005 -0.00020 -0.00123
F3 -0.00345 0.00039 -0.00049
F4 0.00020 0.00086 -0.00058
F5 -0.00006 -0.00548 -0.00795
F6 -0.00010 -0.00102 0.00001
F7 0.02556 0.00389 0.00198
F8 -0.00007 -0.00077 -0.00027
F9 -0.00194 -0.00280 0.00481
F10 0.00980 0.01381 -0.01863
F11 0.00443 -0.00080 0.00060
F12 -0.00031 -0.00009 0.00090
F13 -0.00031 -0.00004 0.00021
F14 -0.00588 -0.00806 -0.00137
F15 -0.00166 -0.00046 -0.00037
F16 0.01496 -0.00565 0.00027
F17 0.00024 -0.00256 0.00147
F18 -0.00283 -0.00425 0.00131
F19 0.00051 0.00285 -0.00203
F20 0.03079 0.07861 0.02999
F21 -0.02047 -0.01301 -0.00096
F22 0.00003 0.00062 -0.00005
F23 0.00017 0.00033 0.00028
F24 -0.00028 -0.00075 0.00089
F25 -0.00643 -0.00570 -0.00062
F26 -0.00183 0.00042 0.00053
F27 -0.00225 -0.00226 0.00170
F28 0.00081 0.00235 -0.00182
F29 0.00547 0.00971 -0.00247
F30 -0.00011 0.00162 0.00096
F31 0.03493 0.08618 0.02309
F32 0.02120 0.00600 0.00440
F33 -0.00098 -0.00068 -0.00030
F34 0.00041 0.00002 0.00062
F35 0.00011 0.00003 0.00194
F36 0.00825 -0.00688 0.00491
F37 0.00128 -0.00060 0.00026
F38 -0.00320 0.00056 0.00039
F39 -0.00012 -0.00030 -0.00021
F40 0.00200 -0.00700 0.01086
F41 -0.00009 -0.00029 -0.00013
F42 0.00105 -0.00491 -0.00759
F43 0.01838 -0.00746 -0.00086
F44 0.00116 0.00077 -0.00075
Ti1 0.00304 -0.00054 0.00060
Ti2 0.00103 0.00501 -0.00334
Mn1 -0.00326 -0.00761 -0.00527
Mn2 -0.00216 -0.00511 -0.01018
Mn3 -0.00118 0.00210 0.00586
Fe1 0.04561 -0.00155 -0.00224
Fe2 -0.14227 -0.28447 -0.00939
Zr1 -0.01873 0.07689 -0.01257
Zr2 -0.01411 0.07803 -0.00732
Sn1 0.00158 -0.00183 0.00009
Sn2 -0.00113 0.00452 0.00580
Sn3 0.00195 0.00723 -0.00803

Fe2 moved by -0.00645 -0.01354 0.00001; energy -87831.633827
F1 0.00013 -0.00071 -0.00114
F2 -0.00030 0.00003 0.00016
F3 0.00325 -0.00064 0.00098
F4 -0.00052 -0.00100 0.00013
F5 -0.00008 0.00532 0.00781
F6 0.00042 0.00041 -0.00023
F7 -0.02457 -0.00417 -0.00208
F8 0.00022 0.00034 -0.00005
F9 0.00222 0.00353 -0.00549
F10 -0.00936 -0.01331 0.01782
F11 -0.00278 0.00084 -0.00066
F12 0.00013 0.00075 -0.00039
F13 -0.00002 -0.00010 -0.00033
F14 0.00621 0.00749 0.00141
F15 0.00231 0.00061 -0.00038
F16 -0.01489 0.00495 -0.00020
F17 0.00014 0.00198 -0.00170
F18 0.00318 0.00453 -0.00173
F19 -0.00019 -0.00251 0.00172
F20 -0.03223 -0.09067 -0.03260
F21 0.01999 0.01299 0.00085
F22 0.00077 -0.00011 -0.00086
F23 0.00039 0.00007 0.00000
F24 -0.00018 -0.00021 -0.00172
F25 0.00621 0.00606 0.00061
F26 0.00149 -0.00053 -0.00088
F27 0.00326 0.00102 -0.00135
F28 -0.00079 -0.00292 0.00202
F29 -0.00574 -0.01005 0.00234
F30 0.00015 -0.00244 -0.00066
F31 -0.03291 -0.07371 -0.02138
F32 -0.02188 -0.00568 -0.00435
F33 0.00166 0.00167 -0.00027
F34 0.00007 0.00049 0.00000
F35 -0.00032 -0.00057 -0.00228
F36 -0.00847 0.00615 -0.00521
F37 -0.00167 0.00070 -0.00048
F38 0.00325 -0.00019 -0.00047
F39 0.00000 0.00134 -0.00006
F40 -0.00246 0.00644 -0.01128
F41 -0.00001 0.00043 -0.00044
F42 -0.00119 0.00475 0.00721
F43 -0.01829 0.00772 0.00073
F44 -0.00051 -0.00074 0.00076
Ti1 -0.00249 0.00072 0.00008
Ti2 -0.00104 -0.00387 0.00611
Mn1 0.00184 0.00784 0.00493
Mn2 0.00258 0.00593 0.01129
Mn3 0.00134 -0.00222 -0.00472
Fe1 -0.04642 0.00118 0.00179
Fe2 0.14167 0.28363 0.01077
Zr1 0.01882 -0.07693 0.01356
Zr2 0.01475 -0.07677 0.00705
Sn1 -0.00339 0.00011 0.00040
Sn2 -0.00165 -0.00355 -0.00554
Sn3 -0.00207 -0.00646 0.00833

Fe2 moved by 0.00222 0.00245 0.01463; energy -87831.634010
F1 0.00024 -0.00157 -0.01286
F2 -0.00016 0.00019 -0.00581
F3 -0.00081 -0.00019 0.00539
F4 -0.00906 0.00005 -0.00533
F5 0.00051 -0.00202 0.00316
F6 0.00029 -0.00182 -0.00161
F7 0.01130 -0.00065 0.01321
F8 -0.00029 0.00123 -0.00157
F9 -0.00065 -0.00001 0.00332
F10 -0.01885 -0.01610 0.09847
F11 0.00105 -0.00019 -0.00095
F12 0.00027 0.00175 -0.00373
F13 0.00064 -0.00050 -0.00788
F14 -0.00210 -0.00263 0.00251
F15 -0.00147 0.00025 -0.00164
F16 0.00426 -0.00273 0.00470
F17 -0.00039 0.00975 -0.00383
F18 -0.00063 -0.00038 0.00405
F19 -0.00011 -0.00793 -0.00447
F20 0.01236 0.02983 0.02566
F21 -0.00569 -0.00428 0.00213
F22 0.00910 0.00014 -0.00475
F23 0.00057 -0.00030 -0.00485
F24 -0.00039 0.00021 -0.00745
F25 -0.00263 -0.00083 0.00268
F26 0.00744 -0.00023 -0.00413
F27 0.00170 0.00138 -0.00099
F28 0.00011 -0.01106 -0.00600
F29 -0.00801 -0.00997 0.04343
F30 -0.00067 0.00651 -0.00283
F31 0.01169 0.02403 0.01967
F32 0.01502 -0.00198 0.01771
F33 -0.00100 0.00027 -0.00291
F34 0.00002 0.00016 -0.00416
F35 -0.00153 -0.00136 -0.01381
F36 0.00375 0.00834 0.00931
F37 0.00195 -0.00007 -0.00088
F38 -0.00091 0.00033 0.00565
F39 -0.00010 0.00283 -0.00118
F40 0.00119 0.00449 0.00717
F41 0.00047 -0.00138 -0.00128
F42 0.00036 -0.00204 0.00143
F43 0.00516 -0.00243 0.00346
F44 -0.00796 -0.00049 -0.00428
Ti1 0.00095 0.00086 0.01322
Ti2 -0.00027 -0.00669 0.01157
Mn1 0.00237 0.00784 0.06945
Mn2 0.00302 0.00014 0.06665
Mn3 -0.00015 0.00606 0.00958
Fe1 0.02324 0.00151 -0.01998
Fe2 -0.03740 -0.06669 -0.28386
Zr1 -0.01117 0.01703 -0.02822
Zr2 -0.00485 0.02241 -0.02434
Sn1 -0.00058 0.00008 0.00991
Sn2 0.00007 0.00622 0.00889
Sn3 -0.00128 -0.00742 0.00313

Fe2 moved by -0.00222 -0.00245 -0.01463; energy -87831.634005
F1 0.00008 0.00106 0.01371
F2 -0.00010 -0.00038 0.00478
F3 0.00061 -0.00006 -0.00479
F4 0.00862 -0.00018 0.00481
F5 -0.00065 0.00183 -0.00346
F6 0.00002 0.00117 0.00140
F7 -0.01130 0.00085 -0.01362
F8 0.00045 -0.00170 0.00124
F9 0.00093 0.00073 -0.00382
F10 0.01671 0.01399 -0.08740
F11 0.00058 0.00023 0.00085
F12 -0.00045 -0.00109 0.00420
F13 -0.00098 0.00037 0.00778
F14 0.00236 0.00217 -0.00246
F15 0.00210 -0.00011 0.00092
F16 -0.00414 0.00202 -0.00467
F17 0.00077 -0.01022 0.00358
F18 0.00097 0.00067 -0.00459
F19 0.00045 0.00836 0.00422
F20 -0.01236 -0.03100 -0.02518
F21 0.00521 0.00425 -0.00223
F22 -0.00832 0.00037 0.00390
F23 -0.00001 0.00070 0.00512
F24 -0.00007 -0.00118 0.00666
F25 0.00248 0.00109 -0.00269
F26 -0.00772 0.00013 0.00375
F27 -0.00069 -0.00264 0.00129
F28 -0.00010 0.01034 0.00615
F29 0.00894 0.01079 -0.05301
F30 0.00070 -0.00737 0.00316
F31 -0.01179 -0.02302 -0.02047
F32 -0.01502 0.00192 -0.01728
F33 0.00170 0.00075 0.00229
F34 0.00045 0.00037 0.00476
F35 0.00136 0.00086 0.01361
F36 -0.00387 -0.00903 -0.00942
F37 -0.00233 0.00017 0.00069
F38 0.00097 0.00003 -0.00582
F39 -0.00003 -0.00173 0.00093
F40 -0.00169 -0.00505 -0.00785
F41 -0.00058 0.00156 0.00068
F42 -0.00051 0.00191 -0.00161
F43 -0.00519 0.00275 -0.00355
F44 0.00866 0.00054 0.00438
Ti1 -0.00035 -0.00070 -0.01260
Ti2 0.00025 0.00779 -0.00898
Mn1 -0.00374 -0.00764 -0.07066
Mn2 -0.00268 0.00054 -0.06495
Mn3 0.00032 -0.00610 -0.00862
Fe1 -0.02414 -0.00187 0.01951
Fe2 0.03933 0.06795 0.28246
Zr1 0.01101 -0.01635 0.02906
Zr2 0.00573 -0.02201 0.02415
Sn1 -0.00125 -0.00180 -0.00937
Sn2 -0.00285 -0.00531 -0.00844
Sn3 0.00115 0.00822 -0.00257

Zr1 moved by 0.01500 0.00000 0.00001; energy -87831.633275
F1 0.00012 -0.00026 0.00023
F2 -0.00035 -0.00003 -0.00146
F3 0.00033 -0.00151 0.00209
F4 -0.00119 -0.00131 -0.00113
F5 0.01072 0.00245 0.00229
F6 0.00097 -0.00425 0.00157
F7 0.00071 -0.00479 0.00104
F8 0.00084 -0.00188 -0.00076
F9 0.02859 0.01432 -0.01084
F10 0.00196 -0.00023 0.00276
F11 0.00561 0.00043 0.00194
F12 -0.00071 0.00044 0.00029
F13 -0.00015 -0.00045 -0.00024
F14 -0.01189 -0.00538 -0.00112
F15 -0.00174 0.00030 0.00142
F16 0.01469 0.01765 -0.01862
F17 0.00294 0.00330 -0.00152
F18 -0.01167 -0.00026 -0.00146
F19 0.00126 0.00191 -0.00064
F20 0.02766 -0.00704 0.01137
F21 0.02471 -0.00178 -0.00608
F22 0.00068 -0.00012 -0.00038
F23 0.00040 -0.00003 -0.00004
F24 0.00070 -0.00108 0.00335
F25 0.01681 -0.00384 0.00410
F26 -0.00027 0.00012 -0.00016
F27 -0.00241 -0.00057 -0.00114
F28 -0.00125 0.00017 -0.00080
F29 0.00032 0.00162 -0.00281
F30 -0.00052 0.00111 0.00072
F31 -0.01145 0.00307 0.00076
F32 -0.00073 0.00465 0.00091
F33 -0.00117 0.00098 -0.00120
F34 0.00075 0.00036 -0.00019
F35 -0.00010 -0.00018 -0.00056
F36 0.07454 0.06667 0.07149
F37 0.00740 0.00135 -0.00372
F38 -0.00048 -0.00149 -0.00074
F39 -0.00119 -0.00089 -0.00104
F40 -0.00879 0.00162 0.00872
F41 -0.00116 -0.00025 0.00017
F42 -0.01391 -0.00092 -0.00418
F43 0.05080 -0.04683 0.02256
F44 0.00000 0.00028 -0.00017
Ti1 0.00219 0.00535 0.00139
Ti2 -0.01639 -0.00544 -0.01810
Mn1 -0.00059 -0.00119 0.00122
Mn2 -0.00132 0.00004 0.00239
Mn3 0.00687 -0.00042 0.00706
Fe1 -0.00089 0.01613 -0.00274
Fe2 -0.00625 -0.01828 -0.00699
Zr1 -0.39063 -0.03830 -0.06705
Zr2 0.20210 0.00209 0.00074
Sn1 -0.00026 0.00157 0.00006
Sn2 -0.00793 0.00001 0.01153
Sn3 0.01070 0.00097 -0.00639

Zr1 moved by -0.01500 0.00000 -0.00001; energy -87831.633283
F1 0.00025 -0.00018 0.00089
F2 0.00010 -0.00014 0.00036
F3 -0.00051 0.00122 -0.00166
F4 0.00085 0.00117 0.00067
F5 -0.01083 -0.00264 -0.00253
F6 -0.00064 0.00349 -0.00175
F7 -0.00019 0.00491 -0.00116
F8 -0.00069 0.00136 0.00042
F9 -0.02826 -0.01383 0.01126
F10 -0.00179 0.00035 -0.00325
F11 -0.00385 -0.00039 -0.00200
F12 0.00052 0.00023 0.00021
F13 -0.00019 0.00030 0.00012
F14 0.01219 0.00470 0.00116
F15 0.00224 -0.00014 -0.00215
F16 -0.01067 -0.01696 0.01654
F17 -0.00259 -0.00376 0.00132
F18 0.01211 0.00054 0.00120
F19 -0.00092 -0.00146 0.00029
F20 -0.02766 0.00797 -0.01158
F21 -0.03464 0.00143 0.00566
F22 0.00009 0.00062 -0.00052
F23 0.00016 0.00042 0.00033
F24 -0.00115 0.00009 -0.00404
F25 -0.01700 0.00382 -0.00416
F26 -0.00003 -0.00022 -0.00021
F27 0.00332 -0.00068 0.00149
F28 0.00125 -0.00080 0.00099
F29 -0.00047 -0.00169 0.00218
F30 0.00055 -0.00195 -0.00041
F31 0.01145 -0.00249 -0.00110
F32 0.00049 -0.00463 -0.00082
F33 0.00179 0.00003 0.00061
F34 -0.00027 0.00016 0.00081
F35 -0.00012 -0.00034 0.00016
F36 -0.07420 -0.06460 -0.06882
F37 -0.00765 -0.00126 0.00349
F38 0.00054 0.00182 0.00070
F39 0.00107 0.00193 0.00076
F40 0.00824 -0.00206 -0.00916
F41 0.00105 0.00039 -0.00072
F42 0.01380 0.00081 0.00365
F43 -0.04477 0.04312 -0.02135
F44 0.00067 -0.00023 0.00019
Ti1 -0.00168 -0.00507 -0.00067
Ti2 0.01635 0.00656 0.02025
Mn1 -0.00084 0.00129 -0.00184
Mn2 0.00178 0.00069 -0.00099
Mn3 -0.00672 0.00031 -0.00576
Fe1 -0.00003 -0.01598 0.00228
Fe2 0.00646 0.01731 0.00790
Zr1 0.38929 0.03857 0.06597
Zr2 -0.20111 -0.00161 -0.00132
Sn1 -0.00154 -0.00322 0.00037
Sn2 0.00515 0.00094 -0.01092
Sn3 -0.01079 -0.00025 0.00656

Zr1 moved by 0.00645 0.01354 -0.00001; energy -87831.633059
F1 0.00011 -0.00029 0.00223
F2 -0.00025 -0.00004 -0.00096
F3 -0.00057 -0.00750 0.01023
F4 -0.00426 -0.00240 -0.00170
F5 0.00570 0.01129 -0.00328
F6 0.00038 -0.00441 0.00278
F7 -0.02020 -0.01410 0.00104
F8 0.00040 -0.00176 -0.00207
F9 0.02485 0.03523 -0.01763
F10 0.00245 -0.00789 -0.00873
F11 0.00459 0.00114 0.00061
F12 -0.00036 0.00052 -0.00009
F13 -0.00034 -0.00055 0.00101
F14 -0.00704 -0.00908 0.00058
F15 -0.00324 0.00131 0.00234
F16 0.00388 0.03533 -0.01892
F17 0.00288 0.00866 -0.00474
F18 -0.00566 0.00269 -0.00126
F19 0.00091 0.00295 0.00151
F20 -0.01153 0.04842 -0.01843
F21 0.01329 0.01349 -0.00093
F22 -0.00193 -0.00042 -0.00016
F23 0.00056 -0.00035 0.00003
F24 0.00044 -0.00080 0.00503
F25 0.01457 0.01006 0.00747
F26 0.00200 -0.00099 -0.00008
F27 -0.00236 0.00019 -0.00160
F28 -0.00026 -0.00303 -0.00009
F29 -0.00044 -0.00417 0.00773
F30 -0.00013 -0.00193 0.00046
F31 -0.00444 -0.00999 -0.00074
F32 0.01938 -0.00902 -0.00004
F33 -0.00089 0.00228 -0.00108
F34 0.00042 0.00090 -0.00046
F35 -0.00008 -0.00036 -0.00223
F36 0.09056 0.13303 0.11312
F37 0.00657 0.00410 -0.00238
F38 -0.00037 -0.00518 -0.00608
F39 -0.00141 -0.00118 -0.00125
F40 -0.00296 0.00339 0.00153
F41 -0.00087 -0.00091 -0.00002
F42 -0.00548 0.00295 0.00051
F43 0.00532 0.03490 -0.00596
F44 0.00256 -0.00045 0.00032
Ti1 0.00445 0.01056 -0.00493
Ti2 -0.01288 -0.01900 -0.02534
Mn1 -0.00082 0.00288 -0.00848
Mn2 -0.00170 0.00600 0.01264
Mn3 0.00487 -0.00244 0.00341
Fe1 -0.00034 0.07614 -0.00627
Fe2 -0.00135 0.06865 -0.00031
Zr1 -0.20381 -0.36877 -0.05390
Zr2 0.08455 -0.03480 0.01203
Sn1 -0.00108 0.00486 0.00394
Sn2 -0.00428 -0.00780 0.01182
Sn3 0.00568 -0.00234 -0.00237

Zr1 moved by -0.00645 -0.01354 0.00001; energy -87831.633082
F1 0.00027 -0.00015 -0.00111
F2 0.00000 -0.00013 -0.00009
F3 0.00035 0.00734 -0.00996
F4 0.00391 0.00226 0.00119
F5 -0.00592 -0.01149 0.00239
F6 -0.00007 0.00366 -0.00301
F7 0.02073 0.01417 -0.00114
F8 -0.00024 0.00117 0.00175
F9 -0.02491 -0.03467 0.01873
F10 -0.00222 0.00787 0.00811
F11 -0.00286 -0.00109 -0.00072
F12 0.00018 0.00014 0.00057
F13 0.00001 0.00041 -0.00118
F14 0.00721 0.00884 -0.00054
F15 0.00382 -0.00116 -0.00305
F16 -0.00161 -0.03515 0.01758
F17 -0.00249 -0.00908 0.00448
F18 0.00600 -0.00236 0.00075
F19 -0.00056 -0.00244 -0.00183
F20 0.00972 -0.04382 0.01688
F21 -0.01580 -0.01340 0.00074
F22 0.00271 0.00092 -0.00072
F23 -0.00001 0.00074 0.00025
F24 -0.00090 -0.00019 -0.00577
F25 -0.01590 -0.01584 -0.00855
F26 -0.00233 0.00089 -0.00031
F27 0.00329 -0.00149 0.00191
F28 0.00027 0.00231 0.00030
F29 0.00031 0.00404 -0.00824
F30 0.00016 0.00102 -0.00015
F31 0.00451 0.01009 0.00039
F32 -0.01973 0.00903 0.00012
F33 0.00152 -0.00125 0.00045
F34 0.00006 -0.00038 0.00106
F35 -0.00013 -0.00016 0.00180
F36 -0.08492 -0.12724 -0.10433
F37 -0.00691 -0.00399 0.00217
F38 0.00041 0.00561 0.00620
F39 0.00128 0.00232 0.00097
F40 0.00247 -0.00388 -0.00216
F41 0.00076 0.00115 -0.00056
F42 0.00537 -0.00304 -0.00071
F43 -0.00482 -0.03450 0.00579
F44 -0.00190 0.00049 -0.00028
Ti1 -0.00388 -0.01040 0.00585
Ti2 0.01284 0.02011 0.02774
Mn1 -0.00064 -0.00274 0.00775
Mn2 0.00212 -0.00516 -0.01110
Mn3 -0.00470 0.00233 -0.00240
Fe1 -0.00024 -0.07743 0.00585
Fe2 0.00130 -0.06855 0.00116
Zr1 0.20110 0.36397 0.04888
Zr2 -0.08401 0.03497 -0.01216
Sn1 -0.00070 -0.00658 -0.00362
Sn2 0.00148 0.00877 -0.01106
Sn3 -0.00577 0.00309 0.00287

Zr1 moved by 0.00222 0.00245 0.01463; energy -87831.632790
F1 0.00055 0.00008 -0.00527
F2 0.00014 -0.00005 -0.00676
F3 -0.00062 -0.00001 0.01349
F4 -0.00338 -0.00123 -0.00195
F5 0.00871 0.00714 0.03495
F6 -0.00019 0.01393 -0.00553
F7 -0.00390 -0.00478 0.00607
F8 0.00063 -0.01144 -0.00676
F9 -0.02294 -0.02597 0.06808
F10 0.00163 -0.00578 0.00834
F11 0.01314 -0.00032 -0.00676
F12 0.00030 -0.00027 -0.00771
F13 0.00033 0.00097 -0.00837
F14 -0.00145 -0.00093 0.00688
F15 0.01327 -0.00008 -0.00659
F16 0.00704 -0.00682 0.03745
F17 0.00182 -0.00891 -0.00858
F18 -0.00255 -0.00014 0.00243
F19 0.00043 0.01372 -0.00535
F20 0.01262 -0.00580 0.02786
F21 0.00529 0.00404 0.01752
F22 0.00057 0.00060 -0.00263
F23 -0.00042 0.00043 -0.00663
F24 -0.00161 0.00065 -0.02288
F25 0.00639 -0.00684 0.02132
F26 0.00131 -0.00035 -0.00077
F27 -0.00965 -0.00322 -0.00672
F28 -0.00035 0.00454 -0.00047
F29 -0.00029 0.00037 -0.00022
F30 -0.00061 -0.00056 -0.00155
F31 -0.00278 -0.00157 0.00450
F32 0.00305 -0.00024 0.00383
F33 -0.00605 0.00295 -0.00635
F34 -0.00025 -0.00074 -0.00888
F35 -0.00052 -0.00137 -0.00585
F36 0.09094 0.11981 0.15167
F37 -0.00999 0.00146 -0.00950
F38 -0.00003 -0.00155 0.00077
F39 -0.00113 -0.00338 -0.00180
F40 0.00145 -0.00102 0.00370
F41 0.00007 0.00342 -0.00295
F42 -0.00447 0.00122 0.01093
F43 0.00797 -0.00954 0.02751
F44 0.00083 0.00029 -0.00147
Ti1 0.00395 -0.00547 0.00853
Ti2 -0.00562 -0.00452 0.09248
Mn1 -0.00004 -0.00848 0.01132
Mn2 -0.00194 0.00986 0.01024
Mn3 0.00444 -0.00193 0.00941
Fe1 0.00037 0.02418 -0.02402
Fe2 -0.00539 -0.00096 -0.02614
Zr1 -0.13030 -0.09646 -0.43245
Zr2 0.02460 0.00684 -0.05519
Sn1 0.00053 0.00328 0.01559
Sn2 0.00237 0.00035 0.07692
Sn3 0.00175 0.00050 0.01423

Zr1 moved by -0.00222 -0.00245 -0.01463; energy -87831.632810
F1 -0.00017 -0.00054 0.00632
F2 -0.00041 -0.00012 0.00576
F3 0.00042 -0.00024 -0.01286
F4 0.00300 0.00108 0.00151
F5 -0.01020 -0.00805 -0.04262
F6 0.00052 -0.01453 0.00532
F7 0.00437 0.00490 -0.00616
F8 -0.00048 0.01109 0.00648
F9 0.02070 0.02398 -0.06187
F10 -0.00143 0.00578 -0.00868
F11 -0.01165 0.00036 0.00672
F12 -0.00047 0.00092 0.00818
F13 -0.00067 -0.00110 0.00829
F14 0.00169 0.00059 -0.00681
F15 -0.01258 0.00024 0.00586
F16 -0.00617 0.00638 -0.03779
F17 -0.00141 0.00840 0.00823
F18 0.00297 0.00042 -0.00311
F19 -0.00010 -0.01348 0.00508
F20 -0.01252 0.00567 -0.02751
F21 -0.00597 -0.00399 -0.01756
F22 0.00021 -0.00009 0.00171
F23 0.00097 -0.00002 0.00690
F24 0.00116 -0.00161 0.02210
F25 -0.00672 0.00603 -0.02150
F26 -0.00160 0.00024 0.00042
F27 0.01079 0.00198 0.00709
F28 0.00035 -0.00518 0.00072
F29 0.00014 -0.00049 -0.00054
F30 0.00065 -0.00031 0.00183
F31 0.00268 0.00178 -0.00484
F32 -0.00326 0.00021 -0.00377
F33 0.00680 -0.00196 0.00575
F34 0.00072 0.00125 0.00949
F35 0.00031 0.00083 0.00550
F36 -0.08384 -0.11114 -0.14430
F37 0.00959 -0.00133 0.00917
F38 0.00009 0.00194 -0.00097
F39 0.00099 0.00444 0.00155
F40 -0.00195 0.00049 -0.00449
F41 -0.00018 -0.00326 0.00233
F42 0.00431 -0.00134 -0.01096
F43 -0.00821 0.01006 -0.02784
F44 -0.00016 -0.00025 0.00147
Ti1 -0.00337 0.00562 -0.00799
Ti2 0.00533 0.00538 -0.08939
Mn1 -0.00142 0.00875 -0.01180
Mn2 0.00236 -0.00893 -0.00894
Mn3 -0.00418 0.00180 -0.00851
Fe1 -0.00121 -0.02433 0.02355
Fe2 0.00559 0.00037 0.02703
Zr1 0.12719 0.09163 0.42763
Zr2 -0.02403 -0.00619 0.05498
Sn1 -0.00235 -0.00513 -0.01498
Sn2 -0.00525 0.00064 -0.07776
Sn3 -0.00193 0.00030 -0.01352

Zr2 moved by 0.01500 0.00000 0.00001; energy -87831.633312
F1 0.00014 -0.00019 0.00062
F2 -0.00011 -0.00013 -0.00185
F3 -0.00062 -0.00136 -0.00045
F4 -0.00021 0.00039 -0.00009
F5 -0.01242 -0.00074 -0.00244
F6 -0.00033 -0.00045 -0.00006
F7 -0.00124 0.00413 0.00063
F8 -0.00080 -0.00078 -0.00053
F9 -0.01206 0.00041 0.00063
F10 0.00010 0.00126 -0.00227
F11 -0.00013 -0.00030 -0.00359
F12 0.00083 0.00082 0.00034
F13 -0.00011 -0.00008 -0.00027
F14 0.01864 0.00858 0.00528
F15 -0.00180 0.00018 -0.00112
F16 0.05288 -0.03111 0.03441
F17 -0.00096 -0.00016 0.00039
F18 0.03294 0.02037 -0.00893
F19 -0.00120 0.00099 -0.00103
F20 -0.01252 0.00240 0.00041
F21 0.06048 -0.00041 0.00709
F22 0.00058 0.00052 -0.00051
F23 0.00033 0.00003 0.00027
F24 -0.00066 -0.00040 -0.00011
F25 -0.01304 -0.00231 -0.00078
F26 0.00010 -0.00043 -0.00023
F27 -0.00026 0.00019 0.00280
F28 0.00132 0.00001 0.00005
F29 0.00020 0.00044 0.00204
F30 0.00046 -0.00194 -0.00094
F31 0.02483 -0.00893 0.00601
F32 0.00112 -0.00446 -0.00017
F33 -0.00336 0.00023 0.00216
F34 -0.00053 0.00032 0.00039
F35 -0.00016 -0.00026 -0.00017
F36 -0.01719 0.00341 0.00485
F37 -0.00193 0.00018 0.00207
F38 0.00086 -0.00022 0.00027
F39 0.00065 -0.00007 -0.00034
F40 0.02375 0.01317 0.00108
F41 0.00292 -0.00316 0.00185
F42 0.01495 0.00263 0.00601
F43 0.04168 0.03964 -0.02079
F44 -0.00004 -0.00056 0.00016
Ti1 -0.00021 0.00091 0.00041
Ti2 0.00850 0.00082 0.00038
Mn1 -0.00003 -0.00039 -0.00063
Mn2 0.00051 -0.00009 0.00101
Mn3 -0.00445 -0.00048 0.00449
Fe1 -0.00025 0.00842 -0.00073
Fe2 -0.00359 -0.01406 -0.00197
Zr1 0.20138 -0.00244 -0.00479
Zr2 -0.38569 -0.02418 -0.02711
Sn1 -0.00173 0.00121 0.00032
Sn2 0.01070 0.00100 0.00194
Sn3 -0.02321 -0.01262 -0.00655

Zr2 moved by -0.01500 0.00000 -0.00001; energy -87831.633292
F1 0.00024 -0.00025 0.00049
F2 -0.00015 -0.00005 0.00088
F3 0.00042 0.00118 0.00091
F4 -0.00015 -0.00053 -0.00038
F5 0.01226 0.00054 0.00251
F6 0.00064 -0.00013 -0.00018
F7 0.00172 -0.00403 -0.00076
F8 0.00095 0.00035 0.00023
F9 0.01227 0.00034 -0.00149
F10 0.00009 -0.00126 0.00176
F11 0.00161 0.00036 0.00352
F12 -0.00100 -0.00016 0.00013
F13 -0.00023 -0.00005 0.00014
F14 -0.01864 -0.00900 -0.00531
F15 0.00256 -0.00003 0.00037
F16 -0.05931 0.03367 -0.03753
F17 0.00134 -0.00037 -0.00066
F18 -0.03244 -0.01963 0.00747
F19 0.00154 -0.00064 0.00073
F20 0.01247 -0.00289 -0.00036
F21 -0.04952 0.00078 -0.00583
F22 0.00019 -0.00001 -0.00039
F23 0.00022 0.00037 0.00001
F24 0.00020 -0.00056 -0.00077
F25 0.01283 0.00282 0.00075
F26 -0.00041 0.00033 -0.00014
F27 0.00140 -0.00146 -0.00247
F28 -0.00132 -0.00073 0.00018
F29 -0.00035 -0.00061 -0.00264
F30 -0.00041 0.00098 0.00122
F31 -0.02517 0.00849 -0.00636
F32 -0.00133 0.00447 0.00024
F33 0.00416 0.00076 -0.00279
F34 0.00100 0.00020 0.00022
F35 -0.00006 -0.00028 -0.00024
F36 0.01730 -0.00431 -0.00520
F37 0.00145 -0.00009 -0.00232
F38 -0.00081 0.00064 -0.00030
F39 -0.00078 0.00123 0.00011
F40 -0.02409 -0.01346 -0.00154
F41 -0.00306 0.00341 -0.00247
F42 -0.01527 -0.00276 -0.00661
F43 -0.04766 -0.04279 0.02310
F44 0.00072 0.00061 -0.00014
Ti1 0.00076 -0.00086 0.00030
Ti2 -0.00854 0.00029 0.00260
Mn1 -0.00146 0.00065 -0.00003
Mn2 -0.00007 0.00099 0.00043
Mn3 0.00467 0.00044 -0.00387
Fe1 -0.00053 -0.00942 0.00038
Fe2 0.00398 0.01433 0.00300
Zr1 -0.20185 0.00301 0.00578
Zr2 0.38817 0.02471 0.02744
Sn1 -0.00006 -0.00301 0.00014
Sn2 -0.01353 -0.00002 -0.00184
Sn3 0.02306 0.01340 0.00744

Zr2 moved by 0.00645 0.01354 -0.00001; energy -87831.633348
F1 0.00022 -0.00082 -0.00125
F2 -0.00026 0.00002 -0.00159
F3 0.00027 -0.00730 -0.00951
F4 0.00295 -0.00076 -0.00031
F5 -0.00367 0.00145 0.00135
F6 0.00016 -0.00241 -0.00057
F7 0.02175 -0.00958 0.00024
F8 -0.00051 -0.00250 -0.00010
F9 -0.00590 0.00299 -0.00097
F10 -0.00163 -0.00559 0.00644
F11 -0.00428 0.00263 -0.00325
F12 0.00066 0.00198 -0.00005
F13 0.00010 -0.00043 -0.00154
F14 0.01921 0.05782 0.02016
F15 -0.00042 0.00078 -0.00062
F16 0.00579 0.02827 -0.00867
F17 -0.00030 -0.00006 -0.00026
F18 0.03302 0.04880 -0.01501
F19 -0.00028 -0.00220 -0.00012
F20 -0.00593 -0.00708 -0.00105
F21 0.02867 0.01317 0.00175
F22 0.00365 -0.00033 -0.00040
F23 0.00013 -0.00037 0.00090
F24 -0.00033 -0.00049 -0.00049
F25 -0.00650 -0.01061 -0.00016
F26 -0.00278 -0.00086 -0.00064
F27 0.00328 0.00306 -0.00042
F28 0.00044 0.00008 0.00281
F29 -0.00014 -0.00506 -0.00783
F30 0.00062 -0.00572 -0.00288
F31 -0.00912 0.03373 -0.01075
F32 -0.01969 -0.01309 0.00087
F33 -0.00489 0.00136 0.00365
F34 -0.00026 0.00049 0.00018
F35 -0.00018 -0.00051 0.00111
F36 0.00157 0.00779 0.00193
F37 -0.00143 0.00099 0.00126
F38 0.00061 -0.00491 0.00793
F39 0.00036 0.00043 -0.00203
F40 0.02255 0.05086 0.00577
F41 0.00211 -0.00335 0.00432
F42 0.00854 0.01437 0.00225
F43 0.03015 0.06081 -0.02789
F44 -0.00337 -0.00120 0.00044
Ti1 -0.00142 0.00520 0.00921
Ti2 0.00389 -0.00030 0.00070
Mn1 -0.00056 0.00784 0.00596
Mn2 0.00043 0.00440 -0.00515
Mn3 -0.00199 -0.00620 0.00260
Fe1 -0.00586 0.07935 -0.00605
Fe2 0.00605 0.06737 0.00647
Zr1 0.08835 -0.03635 0.00984
Zr2 -0.18808 -0.33274 0.01797
Sn1 -0.00019 0.00698 -0.00746
Sn2 0.00570 -0.00248 -0.00080
Sn3 -0.02125 -0.03977 0.00164

Zr2 moved by -0.00645 -0.01354 0.00001; energy -87831.633335
F1 0.00016 0.00037 0.00238
F2 -0.00001 -0.00021 0.00065
F3 -0.00043 0.00699 0.00981
F4 -0.00329 0.00062 -0.00018
F5 0.00348 -0.00167 -0.00159
F6 0.00016 0.00172 0.00033
F7 -0.02114 0.00969 -0.00035
F8 0.00066 0.00198 -0.00020
F9 0.00621 -0.00231 0.00042
F10 0.00179 0.00569 -0.00705
F11 0.00585 -0.00260 0.00314
F12 -0.00084 -0.00132 0.00051
F13 -0.00043 0.00029 0.00137
F14 -0.01808 -0.04931 -0.01830
F15 0.00113 -0.00064 -0.00010
F16 -0.00601 -0.02936 0.00885
F17 0.00067 -0.00041 0.00002
F18 -0.03183 -0.04771 0.01246
F19 0.00061 0.00264 -0.00021
F20 0.00582 0.00704 0.00109
F21 -0.02684 -0.01355 -0.00163
F22 -0.00287 0.00083 -0.00048
F23 0.00042 0.00076 -0.00061
F24 -0.00012 -0.00049 -0.00033
F25 0.00643 0.01068 0.00015
F26 0.00247 0.00076 0.00024
F27 -0.00221 -0.00433 0.00073
F28 -0.00045 -0.00087 -0.00262
F29 -0.00003 0.00499 0.00738
F30 -0.00057 0.00475 0.00317
F31 0.01051 -0.03914 0.01126
F32 0.01944 0.01309 -0.00079
F33 0.00563 -0.00034 -0.00429
F34 0.00073 0.00004 0.00042
F35 -0.00003 -0.00002 -0.00154
F36 -0.00172 -0.00853 -0.00207
F37 0.00100 -0.00091 -0.00147
F38 -0.00052 0.00524 -0.00777
F39 -0.00048 0.00078 0.00175
F40 -0.02339 -0.05261 -0.00860
F41 -0.00222 0.00363 -0.00492
F42 -0.00874 -0.01462 -0.00235
F43 -0.03506 -0.06306 0.03015
F44 0.00403 0.00124 -0.00039
Ti1 0.00193 -0.00509 -0.00828
Ti2 -0.00394 0.00145 0.00199
Mn1 -0.00088 -0.00768 -0.00673
Mn2 0.00003 -0.00357 0.00670
Mn3 0.00226 0.00619 -0.00204
Fe1 0.00475 -0.07885 0.00558
Fe2 -0.00551 -0.06818 -0.00552
Zr1 -0.08846 0.03736 -0.00923
Zr2 0.18894 0.33318 -0.01890
Sn1 -0.00162 -0.00872 0.00775
Sn2 -0.00848 0.00347 0.00121
Sn3 0.02110 0.04055 -0.00109

Zr2 moved by 0.00222 0.00245 0.01463; energy -87831.633114
F1 0.00037 -0.00070 -0.00497
F2 0.00091 0.00007 -0.01904
F3 0.00010 -0.00233 0.00134
F4 -0.00090 -0.00030 -0.00138
F5 -0.00142 0.00001 0.01090
F6 0.00008 0.00025 -0.00198
F7 0.00484 -0.00035 0.00405
F8 0.00078 -0.00509 -0.00307
F9 -0.00310 -0.00011 0.00338
F10 -0.00069 -0.00034 0.00349
F11 -0.01543 0.00170 -0.00934
F12 -0.00028 -0.00025 -0.00980
F13 0.00025 -0.00039 -0.01036
F14 0.00900 0.02297 0.02910
F15 -0.00962 0.00055 -0.00583
F16 0.02000 -0.02151 0.04528
F17 -0.00025 -0.00312 -0.00175
F18 -0.01207 -0.01589 0.04893
F19 0.00033 0.00225 -0.00120
F20 -0.00277 -0.00191 0.00682
F21 0.01706 0.00045 0.01994
F22 0.00116 0.00036 -0.00193
F23 0.00081 0.00179 -0.00682
F24 -0.00094 -0.00080 -0.01175
F25 -0.00014 -0.00051 0.00516
F26 0.00036 -0.00050 -0.00176
F27 0.01404 -0.00295 -0.00808
F28 0.00029 0.01329 -0.00485
F29 0.00033 -0.00410 0.00395
F30 0.00029 -0.01260 -0.00638
F31 0.00700 -0.00238 0.02134
F32 -0.00475 -0.00281 0.00530
F33 0.00854 0.00218 -0.00784
F34 0.00093 -0.00094 -0.00849
F35 -0.00047 -0.00005 -0.00642
F36 0.01065 0.00270 0.01154
F37 0.00942 0.00016 -0.00453
F38 -0.00002 0.00253 0.01010
F39 0.00080 -0.01361 -0.00684
F40 0.01377 0.03165 0.03957
F41 -0.00152 0.01363 -0.00791
F42 0.01316 0.00743 0.09181
F43 -0.00182 -0.00865 0.02893
F44 0.00031 0.00061 -0.00148
Ti1 -0.00006 0.01212 0.01776
Ti2 0.00236 0.00165 0.02039
Mn1 -0.00299 0.00721 0.00937
Mn2 0.00051 -0.00630 0.00937
Mn3 -0.00607 -0.00562 0.07988
Fe1 -0.00263 0.02051 -0.02240
Fe2 -0.00010 0.00402 -0.02141
Zr1 0.03133 0.00582 -0.05562
Zr2 -0.08744 -0.02978 -0.40416
Sn1 -0.00182 -0.01087 0.01225
Sn2 -0.00448 0.00110 0.01486
Sn3 -0.00799 -0.00229 0.10248

Zr2 moved by -0.00222 -0.00245 -0.01463; energy -87831.633117
F1 0.00000 0.00026 0.00602
F2 -0.00117 -0.00024 0.01819
F3 -0.00030 0.00205 -0.00069
F4 0.00056 0.00016 0.00095
F5 0.00129 -0.00022 -0.01132
F6 0.00023 -0.00089 0.00178
F7 -0.00434 0.00046 -0.00417
F8 -0.00062 0.00466 0.00273
F9 0.00333 0.00082 -0.00370
F10 0.00087 0.00037 -0.00382
F11 0.01721 -0.00168 0.00933
F12 0.00009 0.00090 0.01026
F13 -0.00058 0.00024 0.01027
F14 -0.00866 -0.02205 -0.02931
F15 0.01015 -0.00039 0.00504
F16 -0.02133 0.02157 -0.04529
F17 0.00062 0.00258 0.00154
F18 0.01426 0.01827 -0.05373
F19 0.00001 -0.00185 0.00085
F20 0.00281 0.00181 -0.00682
F21 -0.01744 -0.00056 -0.02026
F22 -0.00039 0.00015 0.00102
F23 -0.00025 -0.00139 0.00708
F24 0.00048 -0.00016 0.01097
F25 -0.00004 0.00064 -0.00522
F26 -0.00066 0.00038 0.00141
F27 -0.01314 0.00169 0.00845
F28 -0.00027 -0.01382 0.00501
F29 -0.00050 0.00402 -0.00470
F30 -0.00027 0.01179 0.00669
F31 -0.00731 0.00278 -0.02193
F32 0.00455 0.00276 -0.00526
F33 -0.00784 -0.00119 0.00720
F34 -0.00043 0.00144 0.00908
F35 0.00025 -0.00047 0.00607
F36 -0.01059 -0.00336 -0.01154
F37 -0.00972 -0.00005 0.00429
F38 0.00008 -0.00216 -0.01027
F39 -0.00091 0.01452 0.00649
F40 -0.01568 -0.03614 -0.04630
F41 0.00139 -0.01351 0.00732
F42 -0.01248 -0.00749 -0.08009
F43 0.00160 0.00906 -0.02922
F44 0.00037 -0.00057 0.00148
Ti1 0.00059 -0.01175 -0.01721
Ti2 -0.00233 -0.00054 -0.01790
Mn1 0.00156 -0.00715 -0.00988
Mn2 -0.00007 0.00706 -0.00813
Mn3 0.00616 0.00545 -0.07810
Fe1 0.00181 -0.02099 0.02194
Fe2 0.00046 -0.00401 0.02250
Zr1 -0.03113 -0.00552 0.05636
Zr2 0.08789 0.02988 0.40366
Sn1 0.00002 0.00916 -0.01163
Sn2 0.00164 -0.00007 -0.01433
Sn3 0.00818 0.00328 -0.10324

Sn1 moved by 0.01500 0.00000 0.00001; energy -87831.633939
F1 -0.00928 -0.00111 0.00020
F2 -0.00065 -0.00190 0.00619
F3 0.00021 -0.00014 -0.00058
F4 -0.00271 -0.00011 -0.00047
F5 -0.00012 -0.00062 -0.00185
F6 0.00044 -0.00063 -0.00093
F7 -0.00048 0.00018 0.00070
F8 0.01161 0.01856 0.00310
F9 0.00017 0.00045 -0.00213
F10 -0.00001 0.00017 0.00156
F11 -0.00235 -0.00225 -0.00024
F12 0.00056 -0.00093 -0.00099
F13 -0.00062 -0.00148 -0.00677
F14 0.00061 -0.00099 0.00033
F15 -0.00310 0.00007 -0.00068
F16 0.00013 -0.00154 0.00103
F17 0.00017 0.00243 -0.00057
F18 0.00270 0.00073 0.00194
F19 -0.00780 -0.00181 0.00024
F20 -0.00091 0.00025 -0.00045
F21 -0.00034 0.00016 -0.00009
F22 0.05513 -0.02149 0.00143
F23 0.00632 0.00055 -0.00474
F24 -0.00089 0.00177 -0.00950
F25 0.00060 0.00101 0.00013
F26 0.00262 0.00004 -0.00039
F27 0.00229 0.00616 -0.00111
F28 -0.00003 0.00005 0.00078
F29 -0.00945 -0.00099 0.00071
F30 -0.00867 -0.00173 0.00099
F31 -0.00047 0.00016 0.00001
F32 0.00121 0.00012 -0.00156
F33 0.00047 0.00862 -0.00096
F34 0.00007 -0.00030 0.00189
F35 -0.00035 0.00101 0.00413
F36 -0.00018 -0.00040 -0.00014
F37 0.00316 0.00000 -0.00041
F38 0.01205 0.00149 -0.01445
F39 -0.00006 -0.00222 -0.00037
F40 -0.00114 -0.00104 -0.00026
F41 0.02138 0.04387 -0.00301
F42 -0.00024 -0.00039 0.00259
F43 0.00026 -0.00023 0.00005
F44 0.07233 -0.01850 0.02822
Ti1 -0.00016 0.00295 0.00884
Ti2 0.00039 -0.00217 0.01224
Mn1 0.16109 0.01278 -0.01034
Mn2 -0.00024 -0.00153 -0.00438
Mn3 0.00065 0.00158 -0.00668
Fe1 -0.00498 -0.00072 -0.00324
Fe2 0.00518 0.00020 0.00006
Zr1 0.00060 -0.00025 0.00193
Zr2 -0.00042 0.00151 -0.00115
Sn1 -0.30120 -0.05490 -0.00037
Sn2 -0.00105 0.00475 0.00108
Sn3 -0.00449 0.00871 -0.00166

Sn1 moved by -0.01500 0.00000 -0.00001; energy -87831.633967
F1 0.00963 0.00065 0.00077
F2 0.00042 0.00170 -0.00718
F3 -0.00041 -0.00012 0.00106
F4 0.00235 -0.00003 0.00001
F5 -0.00004 0.00047 0.00166
F6 -0.00014 -0.00001 0.00071
F7 0.00089 -0.00004 -0.00082
F8 -0.01206 -0.02004 -0.00353
F9 0.00013 0.00027 0.00156
F10 0.00021 -0.00011 -0.00208
F11 0.00398 0.00230 0.00016
F12 -0.00071 0.00154 0.00146
F13 0.00027 0.00137 0.00673
F14 -0.00035 0.00055 -0.00028
F15 0.00376 0.00007 -0.00005
F16 0.00000 0.00084 -0.00096
F17 0.00021 -0.00296 0.00034
F18 -0.00233 -0.00047 -0.00237
F19 0.00822 0.00223 -0.00056
F20 0.00095 -0.00040 0.00046
F21 -0.00016 -0.00020 -0.00001
F22 -0.06750 0.02408 -0.00235
F23 -0.00602 -0.00003 0.00801
F24 0.00042 -0.00278 0.00883
F25 -0.00074 -0.00079 -0.00011
F26 -0.00294 -0.00015 0.00002
F27 -0.00132 -0.00749 0.00141
F28 0.00005 -0.00071 -0.00056
F29 0.00934 0.00088 -0.00132
F30 0.00859 0.00089 -0.00068
F31 0.00035 0.00011 -0.00036
F32 -0.00135 -0.00016 0.00162
F33 0.00024 -0.00747 0.00037
F34 0.00038 0.00087 -0.00131
F35 0.00015 -0.00153 -0.00449
F36 0.00005 -0.00037 -0.00007
F37 -0.00357 0.00011 0.00020
F38 -0.01162 -0.00110 0.01322
F39 -0.00006 0.00330 0.00012
F40 0.00063 0.00053 -0.00033
F41 -0.02061 -0.04348 0.00245
F42 0.00009 0.00027 -0.00286
F43 -0.00027 0.00053 -0.00017
F44 -0.05869 0.01695 -0.02545
Ti1 0.00076 -0.00279 -0.00821
Ti2 -0.00037 0.00329 -0.00970
Mn1 -0.16264 -0.01263 0.00995
Mn2 0.00066 0.00237 0.00577
Mn3 -0.00051 -0.00171 0.00769
Fe1 0.00411 0.00035 0.00254
Fe2 -0.00488 -0.00052 0.00102
Zr1 -0.00068 0.00078 -0.00102
Zr2 0.00124 -0.00085 0.00087
Sn1 0.29925 0.05337 -0.00372
Sn2 -0.00150 -0.00420 -0.00070
Sn3 0.00414 -0.00759 0.00211

Sn1 moved by 0.00645 0.01354 -0.00001; energy -87831.632502
F1 -0.00350 0.00067 0.00057
F2 -0.00226 -0.00109 0.01021
F3 0.00000 0.00046 -0.00174
F4 -0.00269 -0.00018 -0.00080
F5 0.00037 -0.00649 -0.00686
F6 0.00013 0.00357 -0.00047
F7 -0.00006 0.00065 0.00025
F8 0.03742 0.17224 0.02084
F9 0.00036 0.00051 0.00086
F10 -0.00001 0.00009 -0.00117
F11 -0.02145 -0.01296 -0.00114
F12 0.00153 -0.00890 -0.00412
F13 -0.00230 -0.00124 -0.01092
F14 0.00014 0.00074 0.00115
F15 -0.00001 -0.00007 0.00001
F16 -0.00242 -0.00274 0.00256
F17 0.00068 -0.00285 0.00022
F18 0.00390 -0.00833 0.01254
F19 -0.00440 0.00023 -0.00019
F20 -0.00009 -0.00064 0.00004
F21 0.00211 -0.00059 0.00086
F22 0.01987 -0.00012 0.00006
F23 0.00261 0.00927 0.01086
F24 0.00241 0.00014 0.00469
F25 0.00015 0.00179 -0.00183
F26 0.00172 0.00016 -0.00113
F27 0.01715 -0.00827 -0.00074
F28 -0.00004 0.00431 0.00061
F29 -0.00341 0.00058 -0.00016
F30 -0.00493 0.00043 0.00029
F31 0.00001 -0.00052 -0.00007
F32 0.00030 0.00093 -0.00117
F33 0.01610 -0.00693 -0.00030
F34 0.00136 -0.00812 0.00443
F35 0.00121 -0.00027 -0.00257
F36 -0.00061 -0.00097 0.00018
F37 0.00072 0.00036 0.00060
F38 0.00593 0.01462 -0.00634
F39 -0.00042 -0.00483 -0.00039
F40 -0.00209 -0.00434 -0.00040
F41 0.05875 0.17746 -0.00794
F42 -0.00016 -0.00054 0.00590
F43 -0.00131 -0.00092 0.00038
F44 0.02486 0.00114 0.00764
Ti1 0.00255 0.00153 0.01415
Ti2 -0.00277 -0.00098 -0.00488
Mn1 0.05492 -0.00492 -0.00206
Mn2 -0.00068 -0.00063 0.00368
Mn3 0.00139 0.00045 -0.01156
Fe1 -0.00254 -0.00586 -0.00011
Fe2 0.00261 -0.00112 0.00125
Zr1 0.00238 0.00476 0.00389
Zr2 0.00197 0.00774 -0.01125
Sn1 -0.17780 -0.46034 -0.02066
Sn2 -0.01546 0.07536 0.00070
Sn3 -0.01418 0.07550 -0.00853

Sn1 moved by -0.00645 -0.01354 0.00001; energy -87831.632523
F1 0.00388 -0.00111 0.00048
F2 0.00196 0.00092 -0.01103
F3 -0.00019 -0.00073 0.00225
F4 0.00237 0.00003 0.00035
F5 -0.00049 0.00629 0.00669
F6 0.00017 -0.00425 0.00024
F7 0.00050 -0.00051 -0.00034
F8 -0.03571 -0.15503 -0.01916
F9 -0.00007 0.00021 -0.00147
F10 0.00020 -0.00003 0.00066
F11 0.02309 0.01298 0.00105
F12 -0.00173 0.00960 0.00455
F13 0.00201 0.00110 0.01099
F14 0.00011 -0.00121 -0.00110
F15 0.00063 0.00022 -0.00075
F16 0.00257 0.00205 -0.00254
F17 -0.00030 0.00234 -0.00045
F18 -0.00358 0.00871 -0.01306
F19 0.00482 0.00005 -0.00015
F20 0.00015 0.00043 -0.00001
F21 -0.00262 0.00055 -0.00098
F22 -0.01943 0.00095 -0.00094
F23 -0.00208 -0.00869 -0.00764
F24 -0.00286 -0.00107 -0.00551
F25 -0.00029 -0.00154 0.00182
F26 -0.00206 -0.00028 0.00077
F27 -0.01607 0.00698 0.00105
F28 0.00005 -0.00493 -0.00040
F29 0.00325 -0.00069 -0.00035
F30 0.00487 -0.00117 0.00002
F31 -0.00013 0.00084 -0.00028
F32 -0.00047 -0.00096 0.00127
F33 -0.01552 0.00799 -0.00031
F34 -0.00086 0.00861 -0.00387
F35 -0.00142 -0.00029 0.00215
F36 0.00048 0.00018 -0.00039
F37 -0.00109 -0.00025 -0.00082
F38 -0.00569 -0.01410 0.00503
F39 0.00029 0.00590 0.00014
F40 0.00157 0.00385 -0.00021
F41 -0.06301 -0.19725 0.00860
F42 0.00001 0.00042 -0.00615
F43 0.00130 0.00123 -0.00051
F44 -0.02361 -0.00153 -0.00751
Ti1 -0.00199 -0.00128 -0.01364
Ti2 0.00277 0.00207 0.00759
Mn1 -0.05638 0.00507 0.00147
Mn2 0.00112 0.00147 -0.00225
Mn3 -0.00124 -0.00062 0.01245
Fe1 0.00168 0.00547 -0.00063
Fe2 -0.00232 0.00079 -0.00033
Zr1 -0.00250 -0.00418 -0.00291
Zr2 -0.00113 -0.00715 0.01107
Sn1 0.17831 0.46074 0.01603
Sn2 0.01256 -0.07398 -0.00026
Sn3 0.01415 -0.07527 0.00907

Sn1 moved by 0.00222 0.00245 0.01463; energy -87831.631294
F1 -0.00079 0.00019 0.00802
F2 0.00413 0.00501 -0.00645
F3 0.00020 0.00049 -0.01994
F4 -0.00137 -0.00043 -0.00312
F5 0.00020 -0.00216 0.00225
F6 -0.00228 -0.00096 -0.00470
F7 0.00927 0.00021 -0.00606
F8 0.01142 0.05277 0.01919
F9 0.00073 0.00067 -0.01293
F10 0.00022 0.00021 -0.01344
F11 -0.00357 -0.00293 0.00223
F12 0.00024 -0.00203 0.00443
F13 -0.00349 -0.00361 -0.00987
F14 -0.00009 0.00873 -0.00532
F15 -0.00073 0.00038 -0.00215
F16 0.00117 0.00171 -0.00135
F17 0.00015 0.00181 -0.00219
F18 0.00209 0.00427 0.00530
F19 -0.00106 -0.00024 0.00251
F20 -0.00064 0.00184 -0.00145
F21 -0.00065 -0.00016 -0.00185
F22 -0.00029 -0.00166 0.00803
F23 -0.00640 0.01614 0.36488
F24 -0.00455 0.00404 -0.00899
F25 -0.00043 -0.01045 -0.00678
F26 -0.00172 -0.00193 -0.00444
F27 0.00425 -0.00312 0.00391
F28 0.00181 -0.00092 -0.00369
F29 -0.00042 0.00067 0.00816
F30 -0.00158 -0.00063 0.00253
F31 0.00018 -0.00157 -0.00187
F32 -0.01009 -0.00049 -0.00678
F33 0.00292 -0.00086 0.00340
F34 0.00033 -0.00061 0.00643
F35 0.00394 -0.00358 -0.00656
F36 -0.00075 -0.00109 -0.00465
F37 -0.00076 0.00191 -0.00351
F38 -0.01654 0.00007 0.18967
F39 -0.00030 -0.00074 -0.00245
F40 -0.00061 -0.00076 0.00205
F41 0.00814 0.02049 0.01163
F42 -0.00001 0.00099 -0.01304
F43 -0.00063 -0.00058 -0.00261
F44 0.02635 -0.00545 0.01992
Ti1 0.00788 0.00720 0.03013
Ti2 0.00771 -0.00727 0.02518
Mn1 0.03185 0.00207 -0.02107
Mn2 -0.00298 0.00466 0.01935
Mn3 -0.00425 -0.00482 0.01828
Fe1 0.00084 0.00342 0.06387
Fe2 0.00070 -0.00035 0.01022
Zr1 0.00028 0.00526 0.01573
Zr2 0.00071 -0.00653 0.01100
Sn1 -0.05251 -0.10928 -0.64286
Sn2 -0.00348 0.01660 -0.01701
Sn3 -0.00474 0.01336 -0.02115

Sn1 moved by -0.00222 -0.00245 -0.01463; energy -87831.631229
F1 0.00117 -0.00065 -0.00710
F2 -0.00447 -0.00528 0.00541
F3 -0.00039 -0.00074 0.02044
F4 0.00105 0.00030 0.00267
F5 -0.00032 0.00196 -0.00229
F6 0.00263 0.00029 0.00452
F7 -0.00876 -0.00006 0.00594
F8 -0.01140 -0.05284 -0.02025
F9 -0.00044 0.00003 0.01238
F10 -0.00004 -0.00015 0.01295
F11 0.00520 0.00297 -0.00231
F12 -0.00041 0.00269 -0.00406
F13 0.00325 0.00356 0.00982
F14 0.00035 -0.00909 0.00535
F15 0.00139 -0.00023 0.00141
F16 -0.00103 -0.00241 0.00146
F17 0.00023 -0.00233 0.00195
F18 -0.00174 -0.00392 -0.00562
F19 0.00140 0.00051 -0.00283
F20 0.00068 -0.00201 0.00151
F21 0.00016 0.00012 0.00176
F22 0.00180 0.00202 -0.00885
F23 0.00853 -0.01620 -0.39601
F24 0.00419 -0.00511 0.00820
F25 0.00029 0.01059 0.00672
F26 0.00141 0.00185 0.00410
F27 -0.00327 0.00189 -0.00356
F28 -0.00183 0.00024 0.00392
F29 0.00026 -0.00077 -0.00852
F30 0.00159 -0.00008 -0.00223
F31 -0.00030 0.00184 0.00155
F32 0.00982 0.00045 0.00679
F33 -0.00220 0.00184 -0.00402
F34 0.00015 0.00114 -0.00595
F35 -0.00425 0.00311 0.00622
F36 0.00063 0.00032 0.00446
F37 0.00038 -0.00183 0.00332
F38 0.01450 -0.00020 -0.17117
F39 0.00019 0.00186 0.00219
F40 0.00010 0.00029 -0.00254
F41 -0.00787 -0.01936 -0.01183
F42 -0.00014 -0.00111 0.01279
F43 0.00059 0.00087 0.00251
F44 -0.02524 0.00537 -0.02026
Ti1 -0.00746 -0.00714 -0.02957
Ti2 -0.00783 0.00852 -0.02260
Mn1 -0.03323 -0.00193 0.02052
Mn2 0.00348 -0.00388 -0.01803
Mn3 0.00446 0.00475 -0.01729
Fe1 -0.00174 -0.00381 -0.06404
Fe2 -0.00037 0.00002 -0.00939
Zr1 -0.00037 -0.00462 -0.01494
Zr2 0.00011 0.00709 -0.01144
Sn1 0.04984 0.10741 0.65702
Sn2 0.00076 -0.01577 0.01740
Sn3 0.00452 -0.01242 0.02155

Sn2 moved by 0.01500 0.00000 0.00001; energy -87831.633514
F1 0.00075 -0.00050 0.00151
F2 -0.00084 0.00086 0.00444
F3 -0.00024 -0.00044 0.00170
F4 0.00305 -0.00015 0.00025
F5 0.01024 -0.00175 0.00936
F6 0.00023 -0.00404 -0.00001
F7 0.00068 -0.00027 -0.00021
F8 0.01665 -0.00829 0.00247
F9 0.00041 -0.00005 -0.00168
F10 -0.00002 -0.00004 -0.00340
F11 0.08242 -0.00167 0.00582
F12 -0.01871 -0.00096 -0.00163
F13 -0.00105 -0.00157 0.00874
F14 -0.00069 0.00072 0.00085
F15 -0.00236 -0.00011 -0.00063
F16 -0.00227 0.00057 -0.00472
F17 0.00040 -0.00070 -0.00069
F18 -0.01149 0.00075 0.01197
F19 0.01789 0.00387 0.00429
F20 0.00107 -0.00034 -0.00004
F21 0.00083 0.00007 0.00112
F22 0.00184 -0.00283 -0.00110
F23 0.00010 0.00188 0.00278
F24 -0.00024 -0.00231 -0.00847
F25 0.00085 -0.00017 -0.00011
F26 -0.00377 0.00010 0.00019
F27 0.01733 0.01815 -0.00631
F28 -0.00013 0.00210 0.00026
F29 -0.00061 -0.00156 -0.00193
F30 -0.00650 -0.00657 -0.00114
F31 -0.00072 0.00007 -0.00035
F32 -0.00059 0.00041 -0.00028
F33 0.09896 -0.06846 0.01065
F34 0.01031 -0.00125 -0.02379
F35 0.00000 0.00057 -0.00512
F36 0.00057 -0.00062 -0.00077
F37 0.00260 -0.00002 -0.00036
F38 0.00041 0.00154 -0.00443
F39 -0.00017 0.00090 0.00063
F40 -0.01286 0.00069 -0.00469
F41 -0.01159 -0.00323 0.00050
F42 -0.00032 -0.00001 0.00261
F43 -0.00059 0.00037 -0.00077
F44 -0.00027 0.00497 0.00016
Ti1 0.00141 0.00295 -0.01055
Ti2 -0.00038 0.00451 0.01051
Mn1 -0.00524 0.01586 -0.00221
Mn2 0.00054 -0.00084 0.00673
Mn3 0.00094 -0.00138 -0.00559
Fe1 -0.00060 -0.00053 0.00050
Fe2 0.00018 0.00008 0.00193
Zr1 -0.00664 0.00020 0.00528
Zr2 0.01254 0.00236 -0.00535
Sn1 -0.00065 -0.01632 0.00064
Sn2 -0.35706 0.06063 0.00177
Sn3 0.16342 0.00173 -0.00141

Sn2 moved by -0.01500 0.00000 -0.00001; energy -87831.633546
F1 -0.00038 0.00007 -0.00043
F2 0.00060 -0.00101 -0.00545
F3 0.00005 0.00018 -0.00125
F4 -0.00337 0.00002 -0.00072
F5 -0.01052 0.00157 -0.01109
F6 0.00008 0.00338 -0.00021
F7 -0.00020 0.00042 0.00009
F8 -0.01668 0.00764 -0.00277
F9 -0.00013 0.00076 0.00113
F10 0.00021 0.00010 0.00287
F11 -0.06774 0.00133 -0.00477
F12 0.01859 0.00163 0.00205
F13 0.00074 0.00140 -0.00875
F14 0.00094 -0.00115 -0.00083
F15 0.00299 0.00026 -0.00010
F16 0.00247 -0.00127 0.00472
F17 -0.00003 0.00017 0.00045
F18 0.01192 -0.00045 -0.01252
F19 -0.01774 -0.00328 -0.00463
F20 -0.00102 0.00021 0.00009
F21 -0.00141 -0.00011 -0.00123
F22 -0.00104 0.00337 0.00020
F23 0.00045 -0.00152 -0.00253
F24 -0.00024 0.00137 0.00772
F25 -0.00099 0.00029 0.00013
F26 0.00345 -0.00020 -0.00054
F27 -0.02044 -0.02209 0.00794
F28 0.00014 -0.00275 -0.00004
F29 0.00045 0.00147 0.00138
F30 0.00648 0.00591 0.00143
F31 0.00060 0.00024 0.00000
F32 0.00038 -0.00045 0.00035
F33 -0.10755 0.07620 -0.01216
F34 -0.01036 0.00196 0.02712
F35 -0.00024 -0.00112 0.00482
F36 -0.00067 -0.00013 0.00057
F37 -0.00299 0.00011 0.00015
F38 -0.00036 -0.00120 0.00445
F39 0.00006 0.00019 -0.00088
F40 0.01230 -0.00119 0.00411
F41 0.01138 0.00332 -0.00108
F42 0.00017 -0.00012 -0.00291
F43 0.00061 -0.00007 0.00064
F44 0.00095 -0.00499 -0.00014
Ti1 -0.00092 -0.00277 0.01116
Ti2 0.00042 -0.00337 -0.00790
Mn1 0.00389 -0.01607 0.00162
Mn2 -0.00006 0.00166 -0.00536
Mn3 -0.00081 0.00127 0.00660
Fe1 -0.00024 0.00024 -0.00095
Fe2 0.00010 -0.00047 -0.00097
Zr1 0.00642 0.00033 -0.00463
Zr2 -0.01171 -0.00178 0.00529
Sn1 -0.00109 0.01495 -0.00017
Sn2 0.35622 -0.06342 -0.00431
Sn3 -0.16412 -0.00107 0.00210

Sn2 moved by 0.00645 0.01354 -0.00001; energy -87831.634539
F1 0.00042 -0.00505 0.00312
F2 0.00149 0.00014 -0.00325
F3 -0.00034 -0.00077 0.00338
F4 0.00134 0.00005 0.00062
F5 0.00312 0.00682 0.00233
F6 -0.00037 -0.00564 -0.00010
F7 -0.00221 -0.00068 -0.00004
F8 -0.00954 0.02321 -0.00493
F9 0.00013 0.00017 -0.00257
F10 0.00018 -0.00002 0.00003
F11 0.03390 0.00805 0.00208
F12 -0.00701 0.00262 0.00028
F13 -0.00226 -0.00077 0.01118
F14 -0.00015 -0.00069 0.00047
F15 -0.00252 -0.00016 -0.00082
F16 -0.00170 0.00188 -0.00348
F17 -0.00001 0.00374 -0.00098
F18 -0.00244 0.00429 0.00131
F19 0.02595 0.01653 0.01287
F20 0.00006 0.00138 -0.00272
F21 -0.00004 0.00080 0.00043
F22 -0.01754 -0.00845 -0.00036
F23 -0.00008 -0.00606 -0.00416
F24 -0.00287 -0.00213 -0.01326
F25 0.00066 0.00071 0.00194
F26 -0.00232 -0.00026 0.00031
F27 0.00412 0.04575 -0.01105
F28 0.00047 -0.00354 0.00004
F29 -0.00052 -0.00549 -0.00759
F30 -0.00207 -0.02397 -0.00189
F31 -0.00062 -0.00144 -0.00014
F32 0.00242 -0.00063 0.00029
F33 -0.00257 0.03082 -0.00407
F34 0.00313 0.00833 0.01071
F35 0.00121 0.00036 0.00248
F36 0.00009 0.00020 -0.00080
F37 0.00184 0.00005 -0.00103
F38 -0.00060 -0.00611 0.00726
F39 -0.00005 0.00419 0.00039
F40 -0.00720 0.00132 -0.00002
F41 -0.00347 -0.00654 0.00002
F42 -0.00013 0.00010 -0.00129
F43 0.00009 0.00100 -0.00037
F44 0.01617 -0.00530 0.00091
Ti1 0.00296 0.00164 -0.01364
Ti2 0.00333 0.00235 0.01621
Mn1 -0.01021 0.08311 -0.00522
Mn2 -0.00057 -0.00034 -0.00239
Mn3 -0.00086 -0.00040 0.00370
Fe1 -0.00083 0.00298 -0.00698
Fe2 0.00007 0.00402 0.00581
Zr1 -0.00333 -0.00787 0.00364
Zr2 0.00610 -0.00200 -0.00146
Sn1 0.00335 0.06491 0.00258
Sn2 -0.09931 -0.19840 -0.01044
Sn3 0.07114 -0.02888 0.01057

Sn2 moved by -0.00645 -0.01354 0.00001; energy -87831.634540
F1 -0.00002 0.00451 -0.00205
F2 -0.00174 -0.00034 0.00221
F3 0.00015 0.00051 -0.00293
F4 -0.00165 -0.00017 -0.00107
F5 -0.00331 -0.00699 -0.00404
F6 0.00069 0.00499 -0.00010
F7 0.00269 0.00083 -0.00010
F8 0.01128 -0.02853 0.00491
F9 0.00016 0.00053 0.00206
F10 0.00001 0.00008 -0.00058
F11 -0.03070 -0.00854 -0.00200
F12 0.00684 -0.00201 0.00011
F13 0.00189 0.00065 -0.01111
F14 0.00040 0.00032 -0.00044
F15 0.00320 0.00030 0.00010
F16 0.00187 -0.00254 0.00353
F17 0.00038 -0.00431 0.00074
F18 0.00274 -0.00399 -0.00171
F19 -0.02380 -0.00895 -0.01200
F20 -0.00001 -0.00147 0.00273
F21 -0.00050 -0.00084 -0.00051
F22 0.01841 0.00899 -0.00054
F23 0.00061 0.00648 0.00442
F24 0.00246 0.00117 0.01271
F25 -0.00081 -0.00061 -0.00194
F26 0.00198 0.00016 -0.00067
F27 -0.00749 -0.04989 0.01285
F28 -0.00046 0.00288 0.00018
F29 0.00038 0.00533 0.00698
F30 0.00210 0.02314 0.00214
F31 0.00050 0.00169 -0.00021
F32 -0.00262 0.00058 -0.00023
F33 0.00392 -0.03070 0.00364
F34 -0.00274 -0.00752 -0.00727
F35 -0.00144 -0.00086 -0.00290
F36 -0.00020 -0.00094 0.00061
F37 -0.00227 0.00003 0.00083
F38 0.00063 0.00651 -0.00728
F39 -0.00006 -0.00307 -0.00066
F40 0.00671 -0.00185 -0.00049
F41 0.00326 0.00686 -0.00062
F42 -0.00002 -0.00022 0.00102
F43 -0.00010 -0.00071 0.00025
F44 -0.01545 0.00532 -0.00087
Ti1 -0.00244 -0.00156 0.01419
Ti2 -0.00334 -0.00113 -0.01378
Mn1 0.00862 -0.08222 0.00468
Mn2 0.00104 0.00115 0.00384
Mn3 0.00100 0.00031 -0.00265
Fe1 0.00000 -0.00331 0.00660
Fe2 0.00019 -0.00435 -0.00475
Zr1 0.00315 0.00836 -0.00307
Zr2 -0.00526 0.00261 0.00114
Sn1 -0.00493 -0.06712 -0.00213
Sn2 0.09562 0.20045 0.00618
Sn3 -0.07151 0.02995 -0.01009

Sn2 moved by 0.00222 0.00245 0.01463; energy -87831.631137
F1 0.00030 0.00024 0.00729
F2 0.00363 -0.00375 -0.00566
F3 0.00047 0.00114 -0.01185
F4 0.00010 0.00145 -0.00358
F5 0.00604 -0.00405 0.21325
F6 0.00000 -0.00074 -0.00255
F7 -0.00014 -0.00025 -0.00130
F8 0.00212 -0.00330 0.01407
F9 0.00205 0.00191 -0.01936
F10 0.00029 -0.00034 -0.01262
F11 0.02504 0.00105 0.01847
F12 -0.00451 -0.00026 0.00695
F13 0.00343 0.00354 -0.00724
F14 -0.00039 -0.00233 -0.00191
F15 -0.00168 -0.00050 -0.00262
F16 -0.01062 -0.00095 -0.00664
F17 -0.00161 -0.00059 -0.00444
F18 0.00149 0.00033 0.00622
F19 0.01038 0.00805 0.01788
F20 0.00017 -0.01107 -0.00615
F21 0.00707 -0.00033 -0.00584
F22 -0.00365 -0.00136 0.00172
F23 0.00036 -0.00116 0.00374
F24 -0.00536 -0.00532 -0.01376
F25 0.00026 0.01095 -0.00652
F26 0.00066 0.00040 -0.00210
F27 -0.00177 -0.00214 0.02217
F28 0.00006 -0.00009 -0.00192
F29 0.00001 -0.00088 0.00455
F30 0.00091 -0.00540 0.00167
F31 0.00019 0.00208 -0.00172
F32 -0.00006 0.00012 -0.00116
F33 0.00727 -0.00578 0.01856
F34 -0.02147 0.02282 0.34838
F35 -0.00334 0.00367 -0.00633
F36 -0.00452 -0.00648 -0.00924
F37 0.00033 -0.00166 -0.00422
F38 -0.00051 -0.00020 0.00604
F39 0.00164 0.00126 -0.00360
F40 -0.00272 0.00016 0.00273
F41 -0.00261 -0.00159 0.00303
F42 0.00006 0.00031 -0.01395
F43 -0.00359 0.00195 -0.00384
F44 0.00387 -0.00008 0.00225
Ti1 -0.00616 -0.00733 0.02212
Ti2 0.00856 0.00954 0.03428
Mn1 -0.00554 0.01979 -0.01760
Mn2 0.00370 -0.00342 0.01951
Mn3 -0.00398 0.00349 0.01815
Fe1 0.00044 -0.00649 0.00757
Fe2 0.00041 0.00666 0.00911
Zr1 0.00982 0.00599 0.07608
Zr2 0.00415 -0.00195 0.01381
Sn1 0.00078 0.01017 -0.01662
Sn2 -0.04315 -0.04161 -0.67806
Sn3 0.02135 0.00429 -0.02731

Sn2 moved by -0.00222 -0.00245 -0.01463; energy -87831.631094
F1 0.00008 -0.00070 -0.00629
F2 -0.00395 0.00364 0.00462
F3 -0.00067 -0.00139 0.01230
F4 -0.00047 -0.00160 0.00312
F5 -0.00560 0.00310 -0.19262
F6 0.00032 0.00013 0.00233
F7 0.00062 0.00039 0.00120
F8 -0.00210 0.00310 -0.01445
F9 -0.00176 -0.00119 0.01880
F10 -0.00010 0.00039 0.01212
F11 -0.02331 -0.00107 -0.01884
F12 0.00436 0.00090 -0.00667
F13 -0.00383 -0.00373 0.00711
F14 0.00063 0.00192 0.00196
F15 0.00237 0.00065 0.00189
F16 0.01062 0.00025 0.00663
F17 0.00201 0.00007 0.00423
F18 -0.00115 -0.00001 -0.00650
F19 -0.00996 -0.00699 -0.01830
F20 -0.00012 0.01081 0.00612
F21 -0.00752 0.00029 0.00571
F22 0.00443 0.00186 -0.00264
F23 0.00018 0.00156 -0.00358
F24 0.00502 0.00450 0.01312
F25 -0.00040 -0.01070 0.00647
F26 -0.00096 -0.00050 0.00173
F27 0.00297 0.00112 -0.02190
F28 -0.00006 -0.00057 0.00214
F29 -0.00017 0.00076 -0.00501
F30 -0.00090 0.00460 -0.00140
F31 -0.00030 -0.00180 0.00140
F32 -0.00015 -0.00016 0.00125
F33 -0.00592 0.00632 -0.01889
F34 0.02520 -0.02356 -0.37775
F35 0.00320 -0.00430 0.00600
F36 0.00440 0.00573 0.00904
F37 -0.00074 0.00177 0.00403
F38 0.00056 0.00056 -0.00588
F39 -0.00178 -0.00020 0.00335
F40 0.00218 -0.00065 -0.00313
F41 0.00248 0.00187 -0.00363
F42 -0.00021 -0.00043 0.01369
F43 0.00354 -0.00164 0.00373
F44 -0.00319 0.00012 -0.00222
Ti1 0.00677 0.00754 -0.02143
Ti2 -0.00868 -0.00852 -0.03184
Mn1 0.00414 -0.01979 0.01704
Mn2 -0.00329 0.00429 -0.01819
Mn3 0.00419 -0.00363 -0.01715
Fe1 -0.00127 0.00609 -0.00812
Fe2 -0.00012 -0.00689 -0.00825
Zr1 -0.00989 -0.00548 -0.07477
Zr2 -0.00328 0.00250 -0.01426
Sn1 -0.00251 -0.01173 0.01719
Sn2 0.03535 0.04393 0.68741
Sn3 -0.02125 -0.00356 0.02772

Sn3 moved by 0.01500 0.00000 0.00001; energy -87831.633925
F1 0.00005 -0.00116 -0.00068
F2 -0.00032 -0.00060 -0.00396
F3 -0.00007 0.00009 -0.00077
F4 -0.00254 -0.00013 -0.00047
F5 -0.01591 -0.00112 -0.00388
F6 0.00009 0.00253 -0.00017
F7 0.00020 0.00039 0.00008
F8 -0.01181 -0.00155 0.00016
F9 -0.00011 0.00070 0.00085
F10 0.00017 -0.00008 0.00239
F11 0.02984 0.00092 -0.00045
F12 0.01127 -0.00091 0.01070
F13 -0.00062 0.00080 -0.00610
F14 0.00139 -0.00062 -0.00178
F15 0.00277 0.00017 -0.00022
F16 -0.00034 -0.00037 0.00682
F17 0.00030 -0.00015 0.00039
F18 0.02798 0.01878 0.01272
F19 -0.00975 -0.00308 -0.00095
F20 -0.00110 -0.00074 -0.00042
F21 -0.00036 -0.00008 -0.00234
F22 -0.00067 0.00462 0.00032
F23 0.00077 0.00189 -0.00315
F24 -0.00004 0.00112 0.00675
F25 -0.00117 0.00098 -0.00057
F26 0.00225 -0.00014 -0.00053
F27 0.07298 -0.05334 0.01643
F28 0.00012 -0.00213 0.00004
F29 0.00107 -0.00031 0.00079
F30 0.01175 -0.00166 0.00334
F31 0.00153 -0.00116 0.00204
F32 -0.00024 -0.00078 0.00048
F33 0.01141 0.01578 -0.00474
F34 -0.01432 0.00087 0.00139
F35 0.00012 -0.00102 0.00345
F36 -0.00110 -0.00038 0.00063
F37 -0.00244 0.00026 0.00027
F38 0.00008 0.00190 0.00487
F39 -0.00018 0.00032 -0.00061
F40 0.02904 0.02060 -0.01675
F41 0.01948 -0.00782 0.00177
F42 0.00014 -0.00037 -0.00116
F43 -0.00043 0.00013 0.00152
F44 0.00130 -0.00355 -0.00007
Ti1 0.00063 -0.00178 0.00792
Ti2 -0.00059 -0.00260 -0.00668
Mn1 -0.00294 0.01055 -0.00219
Mn2 -0.00049 0.00166 -0.00384
Mn3 -0.00023 0.00058 0.00451
Fe1 -0.00002 -0.00035 -0.00079
Fe2 -0.00013 0.00222 -0.00112
Zr1 0.01069 0.00152 0.00062
Zr2 -0.02265 -0.01214 -0.00299
Sn1 -0.00526 -0.01469 -0.00158
Sn2 0.16263 0.00147 -0.00311
Sn3 -0.30420 0.02388 -0.01925

Sn3 moved by -0.01500 0.00000 -0.00001; energy -87831.633937
F1 0.00033 0.00069 0.00175
F2 0.00004 0.00044 0.00296
F3 -0.00012 -0.00034 0.00122
F4 0.00220 -0.00002 0.00002
F5 0.01574 0.00091 0.00364
F6 0.00023 -0.00318 -0.00004
F7 0.00028 -0.00025 -0.00019
F8 0.01206 0.00119 -0.00048
F9 0.00042 0.00001 -0.00145
F10 0.00002 0.00014 -0.00290
F11 -0.03806 -0.00063 -0.00017
F12 -0.01130 0.00163 -0.00753
F13 0.00027 -0.00096 0.00605
F14 -0.00115 0.00028 0.00184
F15 -0.00211 -0.00003 -0.00052
F16 0.00037 -0.00032 -0.00686
F17 0.00009 -0.00038 -0.00062
F18 -0.02794 -0.01843 -0.01298
F19 0.01016 0.00324 0.00065
F20 0.00116 0.00054 0.00043
F21 -0.00005 0.00003 0.00224
F22 0.00146 -0.00406 -0.00122
F23 -0.00021 -0.00145 0.00340
F24 -0.00039 -0.00206 -0.00750
F25 0.00102 -0.00077 0.00054
F26 -0.00258 0.00004 0.00017
F27 -0.06448 0.04718 -0.01489
F28 -0.00012 0.00147 0.00019
F29 -0.00122 0.00017 -0.00135
F30 -0.01157 0.00072 -0.00299
F31 -0.00163 0.00140 -0.00236
F32 0.00003 0.00074 -0.00041
F33 -0.00715 -0.01251 0.00334
F34 0.01479 -0.00037 -0.00081
F35 -0.00032 0.00047 -0.00378
F36 0.00097 -0.00041 -0.00086
F37 0.00205 -0.00016 -0.00047
F38 -0.00003 -0.00148 -0.00486
F39 0.00005 0.00077 0.00036
F40 -0.02935 -0.02127 0.01661
F41 -0.01943 0.00835 -0.00239
F42 -0.00029 0.00024 0.00096
F43 0.00034 0.00018 -0.00163
F44 -0.00066 0.00356 0.00009
Ti1 -0.00004 0.00196 -0.00729
Ti2 0.00051 0.00373 0.00930
Mn1 0.00137 -0.01003 0.00152
Mn2 0.00091 -0.00083 0.00521
Mn3 0.00043 -0.00070 -0.00354
Fe1 -0.00080 -0.00006 0.00035
Fe2 0.00041 -0.00248 0.00207
Zr1 -0.01079 -0.00093 0.00050
Zr2 0.02362 0.01271 0.00226
Sn1 0.00338 0.01261 0.00206
Sn2 -0.16491 -0.00044 0.00335
Sn3 0.30201 -0.02091 0.01689

Sn3 moved by 0.00645 0.01354 -0.00001; energy -87831.634335
F1 0.00070 -0.00483 -0.00374
F2 -0.00152 -0.00037 -0.00506
F3 -0.00003 -0.00055 0.00018
F4 -0.00021 -0.00029 -0.00002
F5 -0.00583 0.00273 0.00044
F6 0.00076 -0.00190 -0.00028
F7 0.00308 -0.00065 0.00018
F8 -0.00249 -0.00714 -0.00108
F9 0.00000 0.00050 -0.00160
F10 0.00001 -0.00033 0.00383
F11 0.01576 0.00926 -0.00071
F12 0.00360 0.00655 0.01129
F13 0.00117 0.00006 0.00226
F14 0.00133 -0.00063 -0.00377
F15 0.00105 0.00037 -0.00111
F16 0.00217 0.00421 0.00005
F17 0.00028 0.00249 -0.00027
F18 0.03100 0.05647 0.03134
F19 -0.00476 -0.02327 0.00042
F20 -0.00110 -0.00241 -0.00008
F21 -0.00257 0.00171 -0.00349
F22 0.01751 -0.00489 -0.00025
F23 -0.00011 -0.00630 0.00528
F24 0.00106 -0.00025 -0.00354
F25 -0.00039 -0.00084 0.00009
F26 0.00053 0.00008 0.00031
F27 0.00448 0.02606 -0.00597
F28 -0.00037 -0.00380 0.00012
F29 0.00054 -0.00446 0.00664
F30 0.01516 -0.01791 0.00909
F31 0.00098 -0.00035 0.00428
F32 -0.00326 -0.00172 0.00078
F33 -0.00093 0.04217 -0.00777
F34 -0.00718 0.00380 0.00233
F35 -0.00125 -0.00087 0.00441
F36 -0.00019 -0.00014 -0.00018
F37 0.00002 -0.00004 -0.00027
F38 -0.00008 -0.00679 -0.00736
F39 -0.00012 0.00289 -0.00023
F40 0.02906 0.05248 -0.02838
F41 -0.01492 0.02789 -0.00425
F42 -0.00021 -0.00026 -0.00232
F43 -0.00030 0.00217 0.00177
F44 -0.01707 -0.00851 0.00041
Ti1 -0.00171 -0.00007 -0.00236
Ti2 -0.00251 -0.00069 0.00596
Mn1 -0.01185 0.07509 -0.00886
Mn2 0.00052 0.00096 -0.00572
Mn3 0.00079 -0.00015 0.00623
Fe1 -0.00019 0.00528 0.00444
Fe2 0.00081 0.00734 -0.00859
Zr1 0.00514 -0.00218 0.00097
Zr2 -0.02128 -0.03962 0.00345
Sn1 0.00448 0.06541 -0.00180
Sn2 0.07046 -0.02933 0.00733
Sn3 -0.11005 -0.22449 -0.00491

Sn3 moved by -0.00645 -0.01354 0.00001; energy -87831.634342
F1 -0.00035 0.00442 0.00481
F2 0.00128 0.00018 0.00410
F3 -0.00017 0.00030 0.00025
F4 -0.00016 0.00015 -0.00044
F5 0.00570 -0.00289 -0.00054
F6 -0.00045 0.00125 0.00007
F7 -0.00262 0.00079 -0.00032
F8 0.00276 0.00650 0.00074
F9 0.00030 0.00021 0.00103
F10 0.00019 0.00040 -0.00434
F11 -0.01558 -0.00885 0.00056
F12 -0.00365 -0.00573 -0.00808
F13 -0.00151 -0.00018 -0.00238
F14 -0.00108 0.00033 0.00382
F15 -0.00042 -0.00024 0.00038
F16 -0.00208 -0.00490 0.00003
F17 0.00011 -0.00300 0.00003
F18 -0.03002 -0.05490 -0.02851
F19 0.00508 0.02381 -0.00072
F20 0.00114 0.00229 0.00009
F21 0.00212 -0.00175 0.00341
F22 -0.01680 0.00541 -0.00066
F23 0.00070 0.00668 -0.00502
F24 -0.00152 -0.00075 0.00272
F25 0.00025 0.00098 -0.00010
F26 -0.00083 -0.00017 -0.00067
F27 -0.00383 -0.02665 0.00611
F28 0.00037 0.00314 0.00011
F29 -0.00072 0.00440 -0.00730
F30 -0.01598 0.01334 -0.00969
F31 -0.00109 0.00054 -0.00460
F32 0.00306 0.00167 -0.00073
F33 0.00526 -0.03862 0.00630
F34 0.00763 -0.00327 -0.00180
F35 0.00103 0.00035 -0.00470
F36 0.00006 -0.00062 -0.00002
F37 -0.00040 0.00014 0.00007
F38 0.00015 0.00713 0.00732
F39 0.00000 -0.00181 -0.00003
F40 -0.03039 -0.05406 0.03099
F41 0.01321 -0.02332 0.00312
F42 0.00006 0.00013 0.00213
F43 0.00023 -0.00189 -0.00186
F44 0.01770 0.00853 -0.00038
Ti1 0.00227 0.00019 0.00307
Ti2 0.00248 0.00187 -0.00331
Mn1 0.01063 -0.07591 0.00826
Mn2 -0.00009 -0.00017 0.00705
Mn3 -0.00061 0.00008 -0.00531
Fe1 -0.00065 -0.00564 -0.00479
Fe2 -0.00051 -0.00764 0.00966
Zr1 -0.00521 0.00273 -0.00008
Zr2 0.02213 0.04019 -0.00412
Sn1 -0.00653 -0.06662 0.00221
Sn2 -0.07299 0.02989 -0.00689
Sn3 0.11034 0.22148 -0.00117

Sn3 moved by 0.00222 0.00245 0.01463; energy -87831.631651
F1 0.00015 -0.00103 0.00204
F2 -0.00220 -0.00236 -0.00813
F3 0.00031 0.00010 -0.01186
F4 -0.00162 0.00015 -0.00283
F5 -0.00270 0.00005 0.01179
F6 0.00031 -0.00040 -0.00266
F7 0.00083 -0.00012 -0.00054
F8 -0.00240 -0.00070 0.00286
F9 0.00087 0.00106 -0.01488
F10 0.00034 0.00054 -0.01073
F11 0.00558 0.00098 0.01608
F12 0.00918 0.00483 0.32477
F13 -0.00160 0.00188 -0.00822
F14 0.00085 -0.01304 -0.00654
F15 0.00068 -0.00147 -0.00440
F16 0.01487 -0.00275 -0.00662
F17 0.00154 -0.00032 -0.00378
F18 0.03574 0.06074 0.08414
F19 0.00119 -0.01042 0.00320
F20 -0.00084 -0.00364 -0.00047
F21 -0.01279 0.00019 -0.00801
F22 0.00648 0.00091 0.00164
F23 0.00022 0.00056 0.00218
F24 0.00230 -0.00278 -0.00970
F25 0.00005 0.00208 -0.00079
F26 -0.00069 0.00136 -0.00341
F27 0.01250 -0.01092 0.02416
F28 -0.00011 -0.00014 -0.00257
F29 0.00005 0.00346 0.01430
F30 0.00778 -0.00637 0.01195
F31 -0.00113 0.01239 -0.00565
F32 -0.00045 0.00045 -0.00092
F33 0.00458 0.00247 0.01811
F34 -0.00080 0.00010 0.00318
F35 0.00167 0.00167 -0.00521
F36 0.00030 -0.00278 -0.00598
F37 0.00199 -0.00029 -0.00315
F38 0.00065 -0.00177 0.00948
F39 -0.00116 0.00032 -0.00374
F40 -0.01958 -0.03563 0.06725
F41 0.00216 0.00303 0.01373
F42 -0.00049 0.00061 -0.02494
F43 0.00855 0.00215 -0.00577
F44 -0.00631 -0.00166 0.00311
Ti1 0.00465 -0.00436 0.02373
Ti2 -0.00636 0.00630 0.02882
Mn1 -0.00741 0.02340 -0.02142
Mn2 -0.00147 -0.00275 0.01771
Mn3 0.00188 0.00213 0.02447
Fe1 -0.00229 0.00734 0.00581
Fe2 0.00049 -0.00760 0.00295
Zr1 -0.00469 0.00011 0.01530
Zr2 -0.01212 -0.00302 0.10400
Sn1 -0.00207 0.00142 -0.01986
Sn2 0.02135 0.00718 -0.02798
Sn3 -0.05877 -0.03368 -0.60595

Sn3 moved by -0.00222 -0.00245 -0.01463; energy -87831.631573
F1 0.00023 0.00059 -0.00111
F2 0.00201 0.00226 0.00713
F3 -0.00050 -0.00036 0.01232
F4 0.00129 -0.00030 0.00236
F5 0.00257 -0.00023 -0.01171
F6 0.00000 -0.00023 0.00243
F7 -0.00034 0.00026 0.00044
F8 0.00258 0.00014 -0.00321
F9 -0.00058 -0.00034 0.01431
F10 -0.00015 -0.00048 0.01023
F11 -0.00388 -0.00093 -0.01610
F12 -0.00947 -0.00409 -0.35320
F13 0.00132 -0.00207 0.00809
F14 -0.00061 0.01259 0.00659
F15 -0.00005 0.00164 0.00369
F16 -0.01458 0.00204 0.00662
F17 -0.00118 -0.00020 0.00357
F18 -0.03245 -0.05461 -0.07545
F19 -0.00079 0.01059 -0.00347
F20 0.00089 0.00344 0.00053
F21 0.01221 -0.00024 0.00785
F22 -0.00553 -0.00037 -0.00256
F23 0.00035 -0.00015 -0.00204
F24 -0.00283 0.00188 0.00892
F25 -0.00019 -0.00188 0.00081
F26 0.00040 -0.00149 0.00306
F27 -0.01180 0.00990 -0.02413
F28 0.00011 -0.00050 0.00278
F29 -0.00022 -0.00353 -0.01469
F30 -0.00780 0.00549 -0.01188
F31 0.00103 -0.01204 0.00531
F32 0.00024 -0.00050 0.00102
F33 -0.00412 -0.00168 -0.01867
F34 0.00129 0.00039 -0.00276
F35 -0.00195 -0.00226 0.00481
F36 -0.00041 0.00200 0.00578
F37 -0.00240 0.00040 0.00294
F38 -0.00059 0.00214 -0.00931
F39 0.00106 0.00073 0.00348
F40 0.01718 0.03220 -0.06324
F41 -0.00201 -0.00328 -0.01425
F42 0.00034 -0.00073 0.02461
F43 -0.00854 -0.00183 0.00566
F44 0.00683 0.00172 -0.00306
Ti1 -0.00421 0.00463 -0.02306
Ti2 0.00645 -0.00528 -0.02624
Mn1 0.00590 -0.02342 0.02082
Mn2 0.00196 0.00362 -0.01633
Mn3 -0.00176 -0.00229 -0.02349
Fe1 0.00144 -0.00764 -0.00636
Fe2 -0.00021 0.00725 -0.00214
Zr1 0.00457 0.00044 -0.01450
Zr2 0.01276 0.00355 -0.10321
Sn1 0.00020 -0.00330 0.02037
Sn2 -0.02428 -0.00613 0.02843
Sn3 0.05822 0.03241 0.62100
```

The force constants are Φ(iα, jβ) = −ΔF(jβ)/Δu(iα), with the forces at rest taken off. In the first cell the force on F1 changes by -0.05173 eV/Å along its shift, so its spring that way is 0.05173/0.015 = 3.449 eV/Å² from this one sense. The two senses are averaged, and symmetry supplies the other atoms.

An exact Φ is symmetric, and each row sums to zero over the atoms, since moving the whole crystal costs nothing. The raw one is asymmetric by 0.00077 eV/Å² in root mean square and 0.029 at most, and its sums miss zero by up to 0.0088. Both faults were taken out. That repair, weighted by the masses and applied to a mode's eigenvector, measures the mode's noise, which is taken as no less than the root-mean-square asymmetry divided by the mode's mean mass, weighted by the squared displacements. For the lowest mode its size is 7.76e-05 eV/Å²/amu, which is worth 521.47 × √7.76e-05 = 4.6 cm⁻¹. A mode whose frequency is under its own noise can't be told from zero.

Each site's own block of Φ gives the springs that hold it when all other atoms stand still, and the frequencies at which it would rattle alone:

| Site | Atoms | Principal springs (eV/Å²) | Lone frequencies (cm⁻¹) |
| --- | --- | --- | --- |
| F1 | 1 | 3.23 3.80 25.91 | 215 233 609 |
| F2 | 1 | 2.52 3.18 25.28 | 190 213 602 |
| F3 | 1 | 2.95 3.24 17.57 | 205 215 501 |
| F4 | 1 | 2.33 3.16 20.08 | 183 213 536 |
| F5 | 1 | 2.60 4.45 22.00 | 193 252 561 |
| F6 | 1 | 2.91 4.43 16.55 | 204 252 487 |
| F7 | 1 | 2.45 3.66 17.35 | 187 229 498 |
| F8 | 1 | 2.54 4.40 20.32 | 191 251 539 |
| F9 | 1 | 3.15 6.73 15.88 | 212 310 477 |
| F10 | 1 | 2.81 3.17 20.41 | 200 213 541 |
| F11 | 1 | 3.10 4.65 14.81 | 211 258 460 |
| F12 | 1 | 2.48 3.25 24.40 | 188 216 591 |
| F13 | 1 | 2.53 3.08 29.18 | 190 210 646 |
| F14 | 1 | 3.17 4.38 15.43 | 213 250 470 |
| F15 | 1 | 2.08 3.10 22.06 | 173 211 562 |
| F16 | 1 | 4.70 9.06 12.22 | 259 360 418 |
| F17 | 1 | 2.69 3.29 18.24 | 196 217 511 |
| F18 | 1 | 3.79 12.30 14.08 | 233 420 449 |
| F19 | 1 | 3.20 5.98 16.58 | 214 293 487 |
| F20 | 1 | 2.95 6.32 16.25 | 206 301 482 |
| F21 | 1 | 3.11 5.03 14.82 | 211 268 461 |
| F22 | 1 | 3.27 4.66 21.29 | 216 258 552 |
| F23 | 1 | 2.19 2.83 27.39 | 177 201 626 |
| F24 | 1 | 2.57 3.02 28.32 | 192 208 637 |
| F25 | 1 | 2.99 4.51 15.08 | 207 254 465 |
| F26 | 1 | 2.05 3.15 21.97 | 171 212 561 |
| F27 | 1 | 3.05 10.09 13.60 | 209 380 441 |
| F28 | 1 | 1.58 2.87 15.50 | 150 203 471 |
| F29 | 1 | 3.32 4.10 18.77 | 218 242 518 |
| F30 | 1 | 3.77 5.92 19.70 | 232 291 531 |
| F31 | 1 | 3.27 5.46 15.51 | 216 279 471 |
| F32 | 1 | 2.82 3.40 15.93 | 201 221 478 |
| F33 | 1 | 4.36 10.29 15.65 | 250 384 473 |
| F34 | 1 | 2.59 2.77 26.09 | 192 199 611 |
| F35 | 1 | 2.72 3.05 27.35 | 197 209 626 |
| F36 | 1 | 3.10 5.13 20.15 | 211 271 537 |
| F37 | 1 | 2.26 3.46 20.53 | 180 223 542 |
| F38 | 1 | 2.58 2.98 19.40 | 192 207 527 |
| F39 | 1 | 2.74 2.82 18.78 | 198 201 518 |
| F40 | 1 | 3.90 11.61 12.97 | 236 408 431 |
| F41 | 1 | 3.16 5.45 21.51 | 213 279 555 |
| F42 | 1 | 3.05 4.13 19.36 | 209 243 526 |
| F43 | 1 | 3.69 11.67 12.67 | 230 409 426 |
| F44 | 1 | 3.25 4.62 19.29 | 216 257 525 |
| Ti1 | 1 | 24.78 32.84 37.01 | 375 432 459 |
| Ti2 | 1 | 23.66 32.78 37.61 | 367 432 462 |
| Mn1 | 1 | 31.09 36.62 44.39 | 392 426 469 |
| Mn2 | 1 | 16.20 16.73 39.38 | 283 288 442 |
| Mn3 | 1 | 16.64 17.21 37.51 | 287 292 431 |
| Fe1 | 1 | 17.76 18.54 20.73 | 294 300 318 |
| Fe2 | 1 | 17.13 19.49 21.39 | 289 308 323 |
| Zr1 | 1 | 22.26 25.01 33.00 | 258 273 314 |
| Zr2 | 1 | 21.60 26.64 29.08 | 254 282 294 |
| Sn1 | 1 | 19.02 33.11 44.38 | 209 275 319 |
| Sn2 | 1 | 14.78 25.67 46.60 | 184 242 327 |
| Sn3 | 1 | 16.57 20.74 41.89 | 195 218 310 |

#### The modes

Dividing Φ by the square roots of the two masses gives the dynamical matrix, whose eigenvalues are the squared frequencies. Three are the crystal's rigid translations, which leaves 165 optical modes. The matrix was first split by the point group's representations, so that each mode has a label however close two frequencies lie. By symmetry the optical modes are 165A, allowed in both Raman and infrared spectra.

For the highest mode the eigenvalue is 2.2067 eV/Å²/amu, and 521.47 × √2.2067 = 774.6 cm⁻¹. These are transverse frequencies, without the field of a long polar wave. The number of atoms that take part is the inverse of the sum of the squares of their shares of the kinetic energy.

| Mode | cm⁻¹ | THz | Symmetry | Allowed in | Atoms taking part | Kinetic energy and motion |
| --- | --- | --- | --- | --- | --- | --- |
| 1 | 40.1 | 1.20 | A | Raman and infrared | 17.6 | F 89% |
| 2 | 51.4 | 1.54 | A | Raman and infrared | 17.3 | F 44%, Sn 36% |
| 3 | 52.9 | 1.59 | A | Raman and infrared | 20.4 | F 47%, Sn 30% |
| 4 | 60.2 | 1.81 | A | Raman and infrared | 18.8 | F 71%, Zr 15% |
| 5 | 62.5 | 1.88 | A | Raman and infrared | 32.0 | F 78% |
| 6 | 65.2 | 1.95 | A | Raman and infrared | 28.9 | F 72% |
| 7 | 66.0 | 1.98 | A | Raman and infrared | 31.7 | F 72% |
| 8 | 68.9 | 2.06 | A | Raman and infrared | 26.5 | F 65%, Sn 17% |
| 9 | 75.2 | 2.26 | A | Raman and infrared | 33.8 | F 72% |
| 10 | 75.8 | 2.27 | A | Raman and infrared | 22.0 | F 66% |
| 11 | 78.4 | 2.35 | A | Raman and infrared | 24.8 | F 77% |
| 12 | 83.4 | 2.50 | A | Raman and infrared | 24.4 | F 78% |
| 13 | 89.6 | 2.69 | A | Raman and infrared | 29.8 | F 76%, Sn 15% |
| 14 | 91.2 | 2.73 | A | Raman and infrared | 30.7 | F 64% |
| 15 | 93.1 | 2.79 | A | Raman and infrared | 33.7 | F 62% |
| 16 | 98.1 | 2.94 | A | Raman and infrared | 24.7 | F 58%, Sn 19% |
| 17 | 100.7 | 3.02 | A | Raman and infrared | 26.7 | F 70% |
| 18 | 106.5 | 3.19 | A | Raman and infrared | 28.7 | F 73% |
| 19 | 109.9 | 3.29 | A | Raman and infrared | 30.1 | F 84% |
| 20 | 113.2 | 3.39 | A | Raman and infrared | 29.9 | F 82% |
| 21 | 116.1 | 3.48 | A | Raman and infrared | 28.4 | F 59% |
| 22 | 117.7 | 3.53 | A | Raman and infrared | 31.2 | F 81% |
| 23 | 121.3 | 3.64 | A | Raman and infrared | 18.6 | F 68%, Sn 23% |
| 24 | 121.9 | 3.66 | A | Raman and infrared | 32.6 | F 73% |
| 25 | 124.4 | 3.73 | A | Raman and infrared | 29.1 | F 72% |
| 26 | 130.1 | 3.90 | A | Raman and infrared | 20.0 | F 55%, Sn 28% |
| 27 | 130.8 | 3.92 | A | Raman and infrared | 30.8 | F 72%, Sn 16% |
| 28 | 134.9 | 4.04 | A | Raman and infrared | 25.2 | F 90% |
| 29 | 136.6 | 4.10 | A | Raman and infrared | 26.3 | F 85% |
| 30 | 139.0 | 4.17 | A | Raman and infrared | 16.5 | F 86% |
| 31 | 141.6 | 4.25 | A | Raman and infrared | 23.3 | F 82% |
| 32 | 146.8 | 4.40 | A | Raman and infrared | 20.3 | F 81% |
| 33 | 147.3 | 4.42 | A | Raman and infrared | 30.7 | F 85% |
| 34 | 151.8 | 4.55 | A | Raman and infrared | 20.7 | F 81% |
| 35 | 153.3 | 4.60 | A | Raman and infrared | 6.2 | F 89% |
| 36 | 154.5 | 4.63 | A | Raman and infrared | 28.2 | F 83% |
| 37 | 157.2 | 4.71 | A | Raman and infrared | 29.4 | F 87% |
| 38 | 159.4 | 4.78 | A | Raman and infrared | 18.0 | F 85% |
| 39 | 162.2 | 4.86 | A | Raman and infrared | 29.6 | F 82% |
| 40 | 164.2 | 4.92 | A | Raman and infrared | 21.9 | F 77% |
| 41 | 165.3 | 4.96 | A | Raman and infrared | 18.4 | F 87% |
| 42 | 169.4 | 5.08 | A | Raman and infrared | 30.4 | F 87% |
| 43 | 173.3 | 5.20 | A | Raman and infrared | 25.2 | F 76% |
| 44 | 174.1 | 5.22 | A | Raman and infrared | 28.6 | F 84% |
| 45 | 178.1 | 5.34 | A | Raman and infrared | 27.8 | F 85% |
| 46 | 178.8 | 5.36 | A | Raman and infrared | 32.6 | F 84% |
| 47 | 182.2 | 5.46 | A | Raman and infrared | 22.0 | F 85% |
| 48 | 184.6 | 5.53 | A | Raman and infrared | 25.8 | F 78% |
| 49 | 186.0 | 5.58 | A | Raman and infrared | 27.0 | F 74% |
| 50 | 188.3 | 5.65 | A | Raman and infrared | 29.1 | F 81% |
| 51 | 190.2 | 5.70 | A | Raman and infrared | 25.7 | F 87% |
| 52 | 191.3 | 5.73 | A | Raman and infrared | 22.6 | F 80% |
| 53 | 192.0 | 5.76 | A | Raman and infrared | 33.8 | F 81% |
| 54 | 193.0 | 5.79 | A | Raman and infrared | 22.7 | F 84% |
| 55 | 194.9 | 5.84 | A | Raman and infrared | 28.2 | F 77% |
| 56 | 199.5 | 5.98 | A | Raman and infrared | 30.4 | F 78% |
| 57 | 202.5 | 6.07 | A | Raman and infrared | 20.0 | F 83% |
| 58 | 204.1 | 6.12 | A | Raman and infrared | 28.7 | F 83% |
| 59 | 204.6 | 6.13 | A | Raman and infrared | 19.1 | F 78% |
| 60 | 206.1 | 6.18 | A | Raman and infrared | 19.9 | F 84% |
| 61 | 207.6 | 6.22 | A | Raman and infrared | 29.1 | F 80% |
| 62 | 210.4 | 6.31 | A | Raman and infrared | 29.3 | F 85% |
| 63 | 213.6 | 6.40 | A | Raman and infrared | 18.8 | F 88% |
| 64 | 214.6 | 6.43 | A | Raman and infrared | 27.5 | F 83% |
| 65 | 221.0 | 6.63 | A | Raman and infrared | 27.2 | F 82% |
| 66 | 221.6 | 6.64 | A | Raman and infrared | 23.8 | F 83% |
| 67 | 223.0 | 6.69 | A | Raman and infrared | 32.3 | F 84% |
| 68 | 226.9 | 6.80 | A | Raman and infrared | 32.2 | F 83% |
| 69 | 230.0 | 6.89 | A | Raman and infrared | 38.1 | F 78% |
| 70 | 230.8 | 6.92 | A | Raman and infrared | 23.7 | F 84% |
| 71 | 233.0 | 6.98 | A | Raman and infrared | 31.1 | F 85% |
| 72 | 236.3 | 7.08 | A | Raman and infrared | 33.3 | F 80% |
| 73 | 237.0 | 7.11 | A | Raman and infrared | 29.9 | F 83% |
| 74 | 240.5 | 7.21 | A | Raman and infrared | 26.2 | F 85% |
| 75 | 243.0 | 7.29 | A | Raman and infrared | 20.5 | F 84% |
| 76 | 244.9 | 7.34 | A | Raman and infrared | 25.4 | F 74%, Sn 16% |
| 77 | 246.4 | 7.39 | A | Raman and infrared | 16.9 | F 88% |
| 78 | 248.8 | 7.46 | A | Raman and infrared | 27.9 | F 81% |
| 79 | 250.0 | 7.49 | A | Raman and infrared | 30.0 | F 75% |
| 80 | 252.1 | 7.56 | A | Raman and infrared | 25.5 | F 77% |
| 81 | 253.0 | 7.58 | A | Raman and infrared | 14.4 | F 87% |
| 82 | 256.9 | 7.70 | A | Raman and infrared | 30.8 | F 78% |
| 83 | 259.4 | 7.78 | A | Raman and infrared | 29.0 | F 90% |
| 84 | 260.7 | 7.81 | A | Raman and infrared | 15.1 | F 94% |
| 85 | 263.7 | 7.91 | A | Raman and infrared | 27.3 | F 89% |
| 86 | 264.5 | 7.93 | A | Raman and infrared | 17.2 | F 83% |
| 87 | 268.9 | 8.06 | A | Raman and infrared | 29.5 | F 81% |
| 88 | 271.1 | 8.13 | A | Raman and infrared | 29.3 | F 73% |
| 89 | 271.3 | 8.13 | A | Raman and infrared | 30.4 | F 83% |
| 90 | 275.0 | 8.24 | A | Raman and infrared | 32.6 | F 82% |
| 91 | 277.1 | 8.31 | A | Raman and infrared | 26.4 | F 86% |
| 92 | 279.6 | 8.38 | A | Raman and infrared | 27.0 | F 84% |
| 93 | 283.3 | 8.49 | A | Raman and infrared | 20.3 | F 85% |
| 94 | 286.1 | 8.58 | A | Raman and infrared | 19.7 | F 82% |
| 95 | 288.7 | 8.65 | A | Raman and infrared | 20.4 | F 86% |
| 96 | 290.0 | 8.70 | A | Raman and infrared | 29.8 | F 70% |
| 97 | 296.5 | 8.89 | A | Raman and infrared | 24.6 | F 63% |
| 98 | 299.3 | 8.97 | A | Raman and infrared | 25.5 | F 80% |
| 99 | 302.3 | 9.06 | A | Raman and infrared | 24.6 | F 65%, Mn 18% |
| 100 | 305.9 | 9.17 | A | Raman and infrared | 32.3 | F 68% |
| 101 | 311.6 | 9.34 | A | Raman and infrared | 28.1 | F 71% |
| 102 | 317.8 | 9.53 | A | Raman and infrared | 12.4 | F 75% |
| 103 | 320.7 | 9.61 | A | Raman and infrared | 19.7 | F 81% |
| 104 | 323.7 | 9.71 | A | Raman and infrared | 27.8 | F 74% |
| 105 | 330.6 | 9.91 | A | Raman and infrared | 16.7 | F 83% |
| 106 | 336.6 | 10.09 | A | Raman and infrared | 21.7 | F 75% |
| 107 | 338.6 | 10.15 | A | Raman and infrared | 15.9 | F 78% |
| 108 | 341.1 | 10.23 | A | Raman and infrared | 21.6 | F 68% |
| 109 | 343.1 | 10.28 | A | Raman and infrared | 17.0 | F 75% |
| 110 | 346.8 | 10.40 | A | Raman and infrared | 23.3 | F 71% |
| 111 | 355.7 | 10.66 | A | Raman and infrared | 24.1 | F 61%, Mn 19% |
| 112 | 364.9 | 10.94 | A | Raman and infrared | 16.7 | F 53%, Mn 25% |
| 113 | 373.6 | 11.20 | A | Raman and infrared | 25.9 | F 64% |
| 114 | 376.2 | 11.28 | A | Raman and infrared | 11.0 | F 61%, Fe 33% |
| 115 | 384.6 | 11.53 | A | Raman and infrared | 14.1 | F 72% |
| 116 | 387.6 | 11.62 | A | Raman and infrared | 12.0 | F 76% |
| 117 | 394.5 | 11.83 | A | Raman and infrared | 8.4 | F 40%, Mn 33%, Ti 17%; stretches Mn–F |
| 118 | 396.7 | 11.89 | A | Raman and infrared | 15.5 | F 59%, Mn 23% |
| 119 | 398.9 | 11.96 | A | Raman and infrared | 13.4 | F 56%, Mn 25% |
| 120 | 407.6 | 12.22 | A | Raman and infrared | 18.3 | F 83% |
| 121 | 411.8 | 12.35 | A | Raman and infrared | 12.0 | F 87% |
| 122 | 412.7 | 12.37 | A | Raman and infrared | 19.7 | F 84% |
| 123 | 416.1 | 12.47 | A | Raman and infrared | 11.0 | F 83%; stretches Mn–F and Ti–F |
| 124 | 426.3 | 12.78 | A | Raman and infrared | 10.2 | F 85% |
| 125 | 429.5 | 12.88 | A | Raman and infrared | 13.0 | F 77%, Zr 17% |
| 126 | 437.5 | 13.12 | A | Raman and infrared | 10.2 | F 93% |
| 127 | 445.9 | 13.37 | A | Raman and infrared | 14.0 | F 85% |
| 128 | 456.2 | 13.68 | A | Raman and infrared | 8.4 | F 92% |
| 129 | 464.8 | 13.93 | A | Raman and infrared | 15.0 | F 90% |
| 130 | 474.1 | 14.21 | A | Raman and infrared | 15.2 | F 93% |
| 131 | 477.7 | 14.32 | A | Raman and infrared | 14.9 | F 84% |
| 132 | 480.1 | 14.39 | A | Raman and infrared | 20.2 | F 93% |
| 133 | 487.3 | 14.61 | A | Raman and infrared | 4.5 | F 87% |
| 134 | 492.8 | 14.77 | A | Raman and infrared | 18.7 | F 88% |
| 135 | 497.4 | 14.91 | A | Raman and infrared | 16.2 | F 89% |
| 136 | 501.7 | 15.04 | A | Raman and infrared | 17.4 | F 87% |
| 137 | 506.3 | 15.18 | A | Raman and infrared | 14.3 | F 88% |
| 138 | 507.5 | 15.21 | A | Raman and infrared | 12.2 | F 92% |
| 139 | 514.5 | 15.43 | A | Raman and infrared | 12.8 | F 93% |
| 140 | 516.8 | 15.49 | A | Raman and infrared | 15.3 | F 76%, Ti 20%; stretches Ti–F |
| 141 | 530.3 | 15.90 | A | Raman and infrared | 3.2 | F 95% |
| 142 | 535.2 | 16.04 | A | Raman and infrared | 12.7 | F 88% |
| 143 | 548.9 | 16.46 | A | Raman and infrared | 7.0 | F 80%, Mn 17%; stretches Mn–F |
| 144 | 561.0 | 16.82 | A | Raman and infrared | 13.0 | F 84%; stretches Mn–F |
| 145 | 578.9 | 17.36 | A | Raman and infrared | 9.7 | F 90% |
| 146 | 593.4 | 17.79 | A | Raman and infrared | 20.0 | F 90% |
| 147 | 597.0 | 17.90 | A | Raman and infrared | 17.8 | F 92% |
| 148 | 598.7 | 17.95 | A | Raman and infrared | 15.4 | F 83% |
| 149 | 602.8 | 18.07 | A | Raman and infrared | 6.8 | F 66%, Ti 33%; stretches Ti–F |
| 150 | 605.0 | 18.14 | A | Raman and infrared | 8.9 | F 70%, Ti 26%; stretches Ti–F |
| 151 | 613.4 | 18.39 | A | Raman and infrared | 17.8 | F 95% |
| 152 | 615.6 | 18.45 | A | Raman and infrared | 24.9 | F 87% |
| 153 | 621.8 | 18.64 | A | Raman and infrared | 22.0 | F 85% |
| 154 | 637.6 | 19.12 | A | Raman and infrared | 18.7 | F 94% |
| 155 | 640.5 | 19.20 | A | Raman and infrared | 11.5 | F 94% |
| 156 | 653.5 | 19.59 | A | Raman and infrared | 3.6 | F 86% |
| 157 | 661.0 | 19.82 | A | Raman and infrared | 9.9 | F 91%; stretches Ti–F and Mn–F |
| 158 | 672.9 | 20.17 | A | Raman and infrared | 3.2 | F 83%, Sn 15% |
| 159 | 676.8 | 20.29 | A | Raman and infrared | 10.8 | F 85%; stretches Ti–F and Mn–F |
| 160 | 682.9 | 20.47 | A | Raman and infrared | 2.2 | F 84% |
| 161 | 704.1 | 21.11 | A | Raman and infrared | 2.6 | F 73%, Mn 26%; stretches Mn–F |
| 162 | 714.5 | 21.42 | A | Raman and infrared | 3.7 | F 69%, Mn 30%; stretches Mn–F |
| 163 | 734.9 | 22.03 | A | Raman and infrared | 6.0 | F 71%, Mn 26%; stretches Mn–F |
| 164 | 750.6 | 22.50 | A | Raman and infrared | 3.5 | F 74%, Ti 25%; stretches Ti–F |
| 165 | 774.6 | 23.22 | A | Raman and infrared | 4.2 | F 68%, Ti 26%; stretches Ti–F |

The eigenvectors of the lowest and highest modes follow, weighted by mass and of unit length, with one partner of any degenerate set:

| Atom | 40 cm⁻¹ (A) | 51 cm⁻¹ (A) | 53 cm⁻¹ (A) | 751 cm⁻¹ (A) | 775 cm⁻¹ (A) |
| --- | --- | --- | --- | --- | --- |
| F1 | 0.185 -0.016 -0.068 | 0.050 0.003 0.032 | -0.068 -0.089 0.034 | -0.003 0.006 -0.014 | 0.004 0.030 0.141 |
| F2 | -0.035 0.019 0.009 | 0.000 -0.024 -0.006 | 0.021 0.101 -0.006 | -0.004 -0.001 0.066 | 0.008 0.004 -0.124 |
| F3 | -0.307 -0.027 -0.009 | -0.037 -0.036 0.012 | -0.056 0.055 -0.005 | -0.001 -0.005 0.078 | 0.001 0.002 0.051 |
| F4 | -0.056 -0.011 0.315 | -0.085 -0.056 -0.032 | -0.099 0.164 0.021 | 0.062 0.000 0.004 | 0.025 -0.001 -0.015 |
| F5 | 0.019 -0.017 0.007 | 0.067 -0.018 0.005 | 0.040 -0.012 0.006 | -0.005 -0.004 -0.044 | 0.006 0.002 0.078 |
| F6 | -0.020 0.015 0.009 | -0.090 -0.069 0.013 | -0.044 0.079 0.013 | 0.002 -0.137 0.005 | 0.002 -0.034 -0.018 |
| F7 | -0.016 -0.053 -0.239 | -0.040 -0.055 0.033 | -0.022 0.035 0.055 | 0.013 0.001 0.001 | 0.005 0.001 0.006 |
| F8 | 0.019 0.011 -0.072 | 0.112 0.070 0.055 | 0.081 -0.081 0.054 | -0.005 0.004 -0.006 | 0.003 0.000 0.008 |
| F9 | -0.029 0.044 0.026 | -0.038 -0.079 -0.011 | 0.010 0.037 -0.002 | 0.015 0.011 -0.071 | -0.008 -0.009 0.003 |
| F10 | 0.223 0.010 0.050 | -0.099 -0.084 0.010 | -0.082 0.079 0.003 | 0.000 0.003 0.007 | -0.004 -0.003 -0.043 |
| F11 | 0.029 -0.002 0.011 | 0.101 0.087 -0.030 | 0.067 -0.063 -0.015 | -0.003 -0.006 0.002 | 0.008 -0.004 0.010 |
| F12 | 0.026 -0.021 0.006 | 0.094 0.049 -0.015 | 0.040 -0.093 -0.011 | 0.011 -0.012 -0.008 | 0.001 -0.002 0.027 |
| F13 | 0.227 -0.016 0.037 | -0.089 -0.081 -0.004 | -0.037 0.041 0.000 | 0.028 0.013 -0.450 | 0.041 0.014 -0.645 |
| F14 | -0.007 -0.021 -0.002 | -0.017 -0.035 0.038 | 0.021 0.042 -0.038 | 0.000 0.014 0.002 | 0.000 0.015 0.008 |
| F15 | -0.001 0.026 0.052 | -0.090 -0.077 -0.072 | -0.059 0.081 -0.085 | -0.095 -0.002 0.006 | 0.023 0.002 -0.010 |
| F16 | -0.004 -0.043 -0.002 | -0.003 0.006 0.021 | 0.013 0.047 -0.011 | 0.009 0.004 -0.007 | -0.004 -0.005 0.013 |
| F17 | -0.004 0.029 0.060 | -0.087 -0.063 0.012 | -0.063 0.086 -0.016 | 0.001 0.065 0.003 | -0.001 -0.006 -0.012 |
| F18 | -0.025 0.003 0.007 | 0.004 0.076 0.008 | 0.042 -0.038 -0.031 | 0.001 -0.001 -0.012 | -0.002 0.001 0.036 |
| F19 | 0.018 -0.012 -0.028 | 0.092 0.055 0.051 | 0.051 -0.075 0.025 | -0.006 0.009 0.002 | -0.004 0.004 0.014 |
| F20 | -0.031 -0.032 0.054 | -0.017 -0.040 -0.005 | -0.019 0.036 0.004 | -0.002 0.017 -0.005 | 0.002 0.004 0.008 |
| F21 | -0.003 -0.044 -0.021 | -0.031 -0.044 -0.015 | -0.004 0.035 0.019 | -0.017 0.000 -0.007 | 0.010 0.000 0.007 |
| F22 | 0.008 0.018 0.161 | 0.054 0.064 0.055 | 0.033 -0.101 -0.083 | 0.014 0.019 -0.015 | -0.010 -0.004 0.014 |
| F23 | -0.155 0.078 -0.079 | -0.042 0.083 -0.004 | 0.036 0.083 0.013 | -0.003 0.013 -0.008 | 0.007 0.002 0.029 |
| F24 | 0.025 0.029 0.039 | -0.125 -0.050 -0.007 | -0.101 0.043 -0.004 | 0.047 -0.010 0.674 | -0.026 0.007 -0.376 |
| F25 | 0.004 -0.018 0.015 | -0.066 -0.046 -0.001 | -0.025 0.028 -0.010 | 0.000 -0.028 -0.003 | 0.001 -0.006 0.010 |
| F26 | -0.015 0.060 -0.250 | -0.085 -0.092 0.051 | -0.092 0.043 -0.002 | -0.077 0.000 0.000 | -0.043 -0.001 -0.012 |
| F27 | 0.020 -0.016 0.016 | 0.092 0.071 -0.039 | 0.070 -0.110 0.034 | 0.006 -0.011 -0.013 | -0.007 0.001 0.013 |
| F28 | 0.001 0.056 0.017 | -0.124 -0.067 -0.021 | -0.127 0.093 0.020 | 0.000 0.013 0.004 | 0.000 -0.007 -0.011 |
| F29 | -0.227 -0.053 -0.025 | 0.006 0.039 0.030 | 0.108 -0.028 0.009 | 0.000 0.000 -0.018 | 0.002 0.008 0.089 |
| F30 | 0.021 -0.019 -0.042 | 0.082 0.051 -0.019 | 0.030 -0.082 0.027 | 0.001 0.017 -0.006 | -0.002 0.007 0.005 |
| F31 | 0.005 -0.030 -0.001 | -0.052 -0.041 0.011 | -0.011 0.040 0.025 | 0.000 -0.002 -0.002 | 0.000 -0.011 0.004 |
| F32 | -0.014 -0.023 0.187 | -0.039 -0.047 0.001 | -0.016 0.050 -0.055 | -0.010 -0.001 0.001 | -0.003 -0.001 0.009 |
| F33 | 0.017 -0.024 0.037 | 0.111 0.091 0.045 | 0.078 -0.122 -0.022 | 0.000 -0.003 -0.004 | -0.004 -0.003 0.011 |
| F34 | 0.006 0.127 -0.008 | -0.035 -0.065 0.004 | 0.019 -0.048 -0.006 | -0.015 -0.021 -0.014 | -0.005 -0.002 0.037 |
| F35 | -0.257 0.113 0.092 | -0.023 0.005 0.005 | -0.116 0.029 0.010 | 0.005 0.003 0.064 | -0.017 -0.007 -0.204 |
| F36 | 0.044 -0.024 -0.004 | -0.042 -0.069 0.029 | -0.012 0.051 -0.006 | 0.007 0.007 -0.007 | 0.002 0.005 0.010 |
| F37 | -0.019 0.019 -0.002 | -0.084 -0.067 0.038 | -0.058 0.111 0.045 | 0.077 -0.001 0.000 | -0.012 0.000 -0.011 |
| F38 | 0.189 0.023 -0.052 | 0.007 0.005 0.000 | -0.068 -0.075 0.005 | 0.000 0.001 -0.009 | -0.001 0.003 0.071 |
| F39 | 0.010 0.019 0.014 | -0.107 -0.065 -0.030 | -0.144 0.096 -0.038 | 0.000 0.068 0.005 | 0.000 0.052 -0.010 |
| F40 | 0.031 -0.028 -0.007 | 0.088 0.036 -0.046 | 0.021 -0.022 0.007 | 0.001 -0.002 -0.014 | -0.002 -0.001 0.033 |
| F41 | 0.038 0.006 -0.032 | 0.111 0.072 -0.072 | 0.095 -0.091 -0.079 | 0.008 0.011 0.005 | 0.009 -0.006 0.013 |
| F42 | 0.018 0.009 0.007 | -0.105 -0.070 -0.016 | -0.076 0.080 -0.016 | -0.002 -0.001 0.013 | 0.003 0.003 -0.029 |
| F43 | 0.008 -0.025 0.023 | -0.044 -0.062 -0.081 | -0.017 0.034 -0.032 | 0.012 -0.003 -0.005 | -0.007 -0.002 0.007 |
| F44 | -0.002 -0.039 -0.251 | 0.050 0.074 0.004 | 0.038 -0.097 0.105 | 0.001 0.002 -0.003 | -0.004 -0.001 0.008 |
| Ti1 | -0.008 0.039 0.045 | -0.142 -0.108 -0.010 | -0.150 0.147 -0.006 | -0.009 0.009 0.261 | -0.014 -0.011 0.430 |
| Ti2 | -0.011 0.051 0.060 | -0.145 -0.109 -0.004 | -0.096 0.145 -0.004 | -0.021 0.023 -0.422 | 0.011 0.000 0.269 |
| Mn1 | 0.009 -0.030 -0.083 | 0.097 0.103 0.042 | 0.065 -0.149 0.045 | -0.007 -0.024 0.021 | 0.008 -0.023 -0.133 |
| Mn2 | -0.058 0.092 0.127 | -0.145 -0.105 0.014 | -0.178 0.154 0.011 | -0.002 -0.018 -0.043 | 0.009 0.010 0.151 |
| Mn3 | -0.016 0.065 0.012 | -0.146 -0.109 -0.024 | -0.098 0.174 -0.014 | 0.005 -0.013 -0.051 | -0.005 -0.010 0.101 |
| Fe1 | -0.058 -0.052 -0.040 | -0.072 -0.071 0.012 | -0.035 0.065 -0.009 | -0.002 0.006 -0.032 | -0.001 -0.004 -0.055 |
| Fe2 | -0.023 -0.043 0.014 | -0.073 -0.069 0.038 | -0.032 0.074 0.011 | -0.001 -0.004 0.006 | 0.000 0.001 -0.020 |
| Zr1 | 0.011 -0.052 0.042 | -0.067 -0.104 0.012 | -0.014 0.094 -0.001 | -0.009 -0.008 0.045 | 0.002 0.003 -0.035 |
| Zr2 | 0.003 -0.057 0.012 | -0.056 -0.053 -0.043 | -0.008 0.081 -0.034 | 0.001 -0.004 0.010 | -0.001 0.000 -0.024 |
| Sn1 | -0.018 0.021 -0.186 | 0.149 0.228 0.001 | 0.124 -0.217 0.049 | 0.002 -0.015 0.012 | -0.006 -0.002 -0.041 |
| Sn2 | 0.064 -0.027 0.016 | 0.296 0.210 0.011 | 0.220 -0.261 0.007 | 0.010 0.013 0.020 | 0.002 0.002 -0.048 |
| Sn3 | 0.068 -0.017 0.014 | 0.307 0.236 -0.048 | 0.221 -0.266 -0.032 | -0.008 0.009 0.011 | -0.001 0.002 -0.034 |

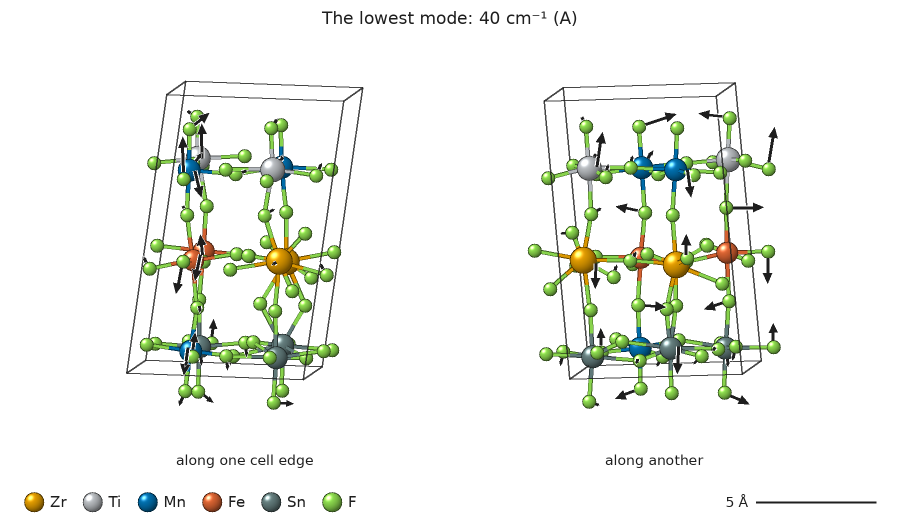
The lowest mode of ordering F1-1 (P1), at 40 cm⁻¹ (A). Its kinetic energy and motion: F 89%. The arrows give the atoms' displacements, much enlarged and seen along two edges of the cell. Those under 15% of the largest are left out.

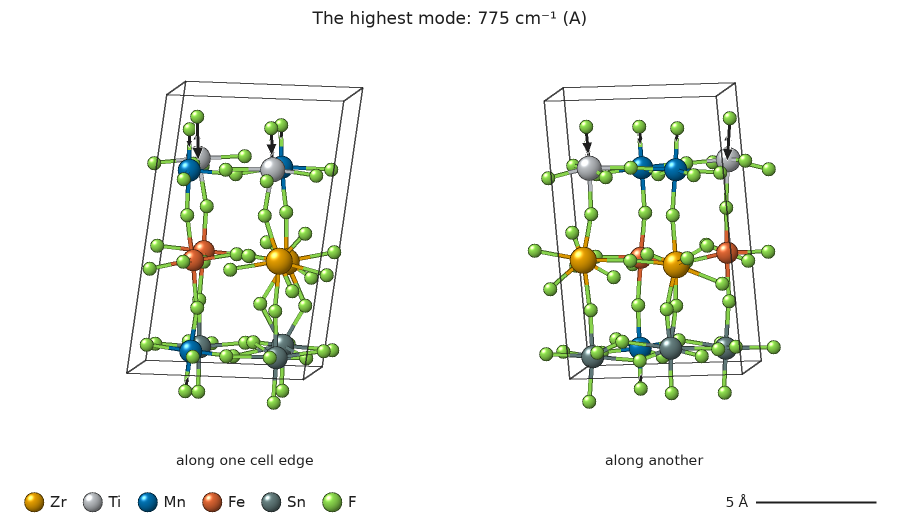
The highest mode of ordering F1-1 (P1), at 775 cm⁻¹ (A). Its kinetic energy and motion: F 68%, Ti 26%; stretches Ti–F. The arrows give the atoms' displacements, much enlarged and seen along two edges of the cell. Those under 15% of the largest are left out.

#### Convergence and error bars

To test the settings, a mode was frozen in, by 0.03 Å for the atom that moves most, in both senses. The table has its normal coordinate Q in Å √amu, and the returned forces projected on it, in eV/(Å √amu). The frequency is 521.47 times the root of (F₋ − F₊)/2Q.

| Mode | k-mesh | Cutoff (eV) | Q | F₊ | F₋ | cm⁻¹ |
| --- | --- | --- | --- | --- | --- | --- |
| 130 cm⁻¹ (A) | 4×4×3 | 500 | 0.53985 | -0.033109 | 0.034233 | 130.23 |
| 130 cm⁻¹ (A) | 6×6×4 | 500 | 0.53985 | -0.033109 | 0.034233 | 130.23 |
| 130 cm⁻¹ (A) | 4×4×3 | 650 | 0.53985 | -0.033335 | 0.034160 | 130.38 |
| 775 cm⁻¹ (A) | 4×4×3 | 500 | 0.20230 | -0.486437 | 0.409897 | 776.17 |
| 775 cm⁻¹ (A) | 6×6×4 | 500 | 0.20230 | -0.486435 | 0.409898 | 776.17 |
| 775 cm⁻¹ (A) | 4×4×3 | 650 | 0.20230 | -0.481073 | 0.413634 | 775.46 |

So the mode at 130 cm⁻¹ (A) moves by 0.00 for the finer mesh, 0.15 for the higher cutoff, 0.11 for freezing the mode in place of single atoms and 0.12 for the noise in the force constants, which add in quadrature to ±0.3 cm⁻¹.

So the mode at 775 cm⁻¹ (A) moves by 0.00 for the finer mesh, 0.70 for the higher cutoff, 1.52 for freezing the mode in place of single atoms and 0.04 for the noise in the force constants, which add in quadrature to ±1.7 cm⁻¹.

The error bars are numerical, and rounded up. They leave out the functional's own error, which is usually the larger, and all effects of temperature.

#### Against the learned potential

The search for structures calculated the same modes in its learned interatomic potential, which is neither PET-MAD nor PET-OMat, and returned the frequencies in the last column.

| Place | DFT (cm⁻¹) | Potential (cm⁻¹) |
| --- | --- | --- |
| 1 | 40 | 44 |
| 2 | 51 | 51 |
| 3 | 53 | 54 |
| 4 | 60 | 62 |
| 5 | 63 | 64 |
| 6 | 65 | 67 |
| 7 | 66 | 68 |
| 8 | 69 | 72 |
| 9 | 75 | 75 |
| 10 | 76 | 78 |
| 11 | 78 | 79 |
| 12 | 83 | 85 |
| 13 | 90 | 91 |
| 14 | 91 | 92 |
| 15 | 93 | 94 |
| 16 | 98 | 99 |
| 17 | 101 | 100 |
| 18 | 106 | 106 |
| 19 | 110 | 109 |
| 20 | 113 | 113 |
| 21 | 116 | 114 |
| 22 | 118 | 116 |
| 23 | 121 | 120 |
| 24 | 122 | 124 |
| 25 | 124 | 126 |
| 26 | 130 | 128 |
| 27 | 131 | 133 |
| 28 | 135 | 137 |
| 29 | 137 | 141 |
| 30 | 139 | 144 |
| 31 | 142 | 146 |
| 32 | 147 | 149 |
| 33 | 147 | 151 |
| 34 | 152 | 156 |
| 35 | 153 | 157 |
| 36 | 155 | 159 |
| 37 | 157 | 160 |
| 38 | 159 | 165 |
| 39 | 162 | 167 |
| 40 | 164 | 170 |
| 41 | 165 | 172 |
| 42 | 169 | 175 |
| 43 | 173 | 177 |
| 44 | 174 | 179 |
| 45 | 178 | 181 |
| 46 | 179 | 184 |
| 47 | 182 | 185 |
| 48 | 185 | 188 |
| 49 | 186 | 190 |
| 50 | 188 | 192 |
| 51 | 190 | 194 |
| 52 | 191 | 195 |
| 53 | 192 | 196 |
| 54 | 193 | 198 |
| 55 | 195 | 200 |
| 56 | 199 | 203 |
| 57 | 203 | 206 |
| 58 | 204 | 208 |
| 59 | 205 | 211 |
| 60 | 206 | 212 |
| 61 | 208 | 213 |
| 62 | 210 | 215 |
| 63 | 214 | 218 |
| 64 | 215 | 220 |
| 65 | 221 | 223 |
| 66 | 222 | 226 |
| 67 | 223 | 229 |
| 68 | 227 | 230 |
| 69 | 230 | 234 |
| 70 | 231 | 236 |
| 71 | 233 | 237 |
| 72 | 236 | 240 |
| 73 | 237 | 244 |
| 74 | 240 | 246 |
| 75 | 243 | 249 |
| 76 | 245 | 250 |
| 77 | 246 | 252 |
| 78 | 249 | 256 |
| 79 | 250 | 257 |
| 80 | 252 | 259 |
| 81 | 253 | 260 |
| 82 | 257 | 263 |
| 83 | 259 | 265 |
| 84 | 261 | 267 |
| 85 | 264 | 270 |
| 86 | 265 | 271 |
| 87 | 269 | 276 |
| 88 | 271 | 278 |
| 89 | 271 | 279 |
| 90 | 275 | 282 |
| 91 | 277 | 284 |
| 92 | 280 | 287 |
| 93 | 283 | 290 |
| 94 | 286 | 294 |
| 95 | 289 | 297 |
| 96 | 290 | 298 |
| 97 | 296 | 304 |
| 98 | 299 | 308 |
| 99 | 302 | 310 |
| 100 | 306 | 315 |
| 101 | 312 | 321 |
| 102 | 318 | 328 |
| 103 | 321 | 331 |
| 104 | 324 | 332 |
| 105 | 331 | 339 |
| 106 | 337 | 346 |
| 107 | 339 | 347 |
| 108 | 341 | 349 |
| 109 | 343 | 353 |
| 110 | 347 | 356 |
| 111 | 356 | 362 |
| 112 | 365 | 371 |
| 113 | 374 | 384 |
| 114 | 376 | 388 |
| 115 | 385 | 396 |
| 116 | 388 | 399 |
| 117 | 394 | 408 |
| 118 | 397 | 409 |
| 119 | 399 | 412 |
| 120 | 408 | 416 |
| 121 | 412 | 419 |
| 122 | 413 | 423 |
| 123 | 416 | 427 |
| 124 | 426 | 440 |
| 125 | 430 | 442 |
| 126 | 437 | 454 |
| 127 | 446 | 458 |
| 128 | 456 | 467 |
| 129 | 465 | 470 |
| 130 | 474 | 481 |
| 131 | 478 | 486 |
| 132 | 480 | 492 |
| 133 | 487 | 499 |
| 134 | 493 | 501 |
| 135 | 497 | 506 |
| 136 | 502 | 508 |
| 137 | 506 | 512 |
| 138 | 507 | 519 |
| 139 | 515 | 521 |
| 140 | 517 | 533 |
| 141 | 530 | 541 |
| 142 | 535 | 545 |
| 143 | 549 | 546 |
| 144 | 561 | 563 |
| 145 | 579 | 589 |
| 146 | 593 | 594 |
| 147 | 597 | 599 |
| 148 | 599 | 600 |
| 149 | 603 | 607 |
| 150 | 605 | 619 |
| 151 | 613 | 627 |
| 152 | 616 | 630 |
| 153 | 622 | 643 |
| 154 | 638 | 657 |
| 155 | 641 | 661 |
| 156 | 654 | 670 |
| 157 | 661 | 680 |
| 158 | 673 | 685 |
| 159 | 677 | 698 |
| 160 | 683 | 705 |
| 161 | 704 | 747 |
| 162 | 715 | 751 |
| 163 | 735 | 772 |
| 164 | 751 | 783 |
| 165 | 775 | 807 |

Paired in order of frequency, the learned potential's 165 optical modes differ from DFT's by 10 cm⁻¹ in root mean square, and by 43 at most. Above 100 cm⁻¹ the potential is 2.5% higher at the median. Its lowest is 44 cm⁻¹ and its highest 807. Each method is on its own relaxed cell.

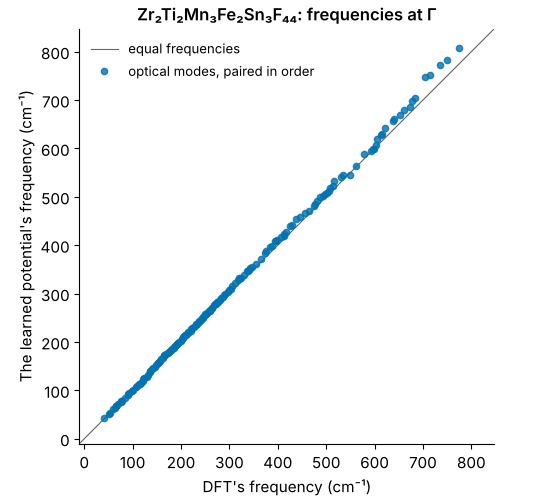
The optical frequencies at Γ of ordering F1-1 (P1), in the learned potential against DFT, paired in order of frequency and not by symmetry. An imaginary frequency is drawn as negative.

```
Our DFT code, r²SCAN+rVV10+U with spin, the search for a lower electronic state: 56 atoms (P1 at rest), 3×2×2 k-points, 500 eV, 82 s on one NVIDIA GB200 GPU
Our DFT code, r²SCAN+rVV10+U with spin, a relaxation of the cell and the atoms: 56 atoms (P1 at rest), 5×5×3 k-points, 500 eV, 5.9 min on one NVIDIA GB200 GPU
Our DFT code, r²SCAN+rVV10+U with spin, the forces and stress at rest: 56 atoms (P1 at rest), 5×5×3 k-points, 500 eV, 26 s on one NVIDIA GB200 GPU
Our DFT code, r²SCAN+rVV10+U with spin, the forces of a displaced cell: 56 atoms (P1 at rest), 5×5×3 k-points, 500 eV, 24 s (median of 336 runs) on one NVIDIA GB200 GPU
Our DFT code, r²SCAN+rVV10+U with spin, the forces of a frozen mode: 56 atoms (P1 at rest), 5×5×3 k-points, 500 eV, 24 s (median of 4 runs) on one NVIDIA GB200 GPU
Our DFT code, r²SCAN+rVV10+U with spin, the forces of a frozen mode: 56 atoms (P1 at rest), 6×6×4 k-points, 500 eV, 43 s (median of 4 runs) on one NVIDIA GB200 GPU
Our DFT code, r²SCAN+rVV10+U with spin, the forces of a frozen mode: 56 atoms (P1 at rest), 5×5×3 k-points, 650 eV, 36 s (median of 4 runs) on one NVIDIA GB200 GPU
Our DFT code, r²SCAN+rVV10+U with spin, the search for a lower electronic state: 56 atoms (P1 at rest), 3×2×2 k-points, 500 eV, 9 s on one NVIDIA GB200 GPU
Our DFT code, r²SCAN+rVV10+U with spin, a relaxation of the cell and the atoms: 56 atoms (P1 at rest), 4×4×3 k-points, 500 eV, 3.7 min on one NVIDIA GB200 GPU
Our DFT code, r²SCAN+rVV10+U with spin, the forces and stress at rest: 56 atoms (P1 at rest), 4×4×3 k-points, 500 eV, 19 s on one NVIDIA GB200 GPU
Our DFT code, r²SCAN+rVV10+U with spin, the forces of a displaced cell: 56 atoms (P1 at rest), 4×4×3 k-points, 500 eV, 18 s (median of 336 runs) on one NVIDIA GB200 GPU
Our DFT code, r²SCAN+rVV10+U with spin, the forces of a frozen mode: 56 atoms (P1 at rest), 4×4×3 k-points, 500 eV, 18 s (median of 4 runs) on one NVIDIA GB200 GPU
Our DFT code, r²SCAN+rVV10+U with spin, the forces of a frozen mode: 56 atoms (P1 at rest), 6×6×4 k-points, 500 eV, 43 s (median of 4 runs) on one NVIDIA GB200 GPU
Our DFT code, r²SCAN+rVV10+U with spin, the forces of a frozen mode: 56 atoms (P1 at rest), 4×4×3 k-points, 650 eV, 26 s (median of 4 runs) on one NVIDIA GB200 GPU
```

### Limits

Only Γ was calculated, so these modes say nothing of distortions that enlarge the cell. They are harmonic, at 0 K.

## Permittivity and Born charges: polymorph F1 of Zr2Ti2Mn3Fe2Sn3F44

Polymorph F1 of Zr2Ti2Mn3Fe2Sn3F44 has several orderings, and each that is calculated stands for those nearest to it. At 300 K, ordering F1-6 (P1) stands for 79% and ordering F1-1 (P1) stands for 21% of the polymorph.

### Ordering F1-6 (P1)

#### The electrons' response

A steady field polarises the electrons while the nuclei stay where they are. Density-functional perturbation theory gives that response, local fields included, here in HSE06 in our DFT code, starting from a mesh of 2×2×2 k-points. The cell is the one that was relaxed for the vibrations, in r²SCAN+rVV10 with a Hubbard U of 3.79 eV on Fe and 5.39 eV on Mn, and the axes are its Cartesian ones. The gap in this run is 1.78 eV.

It printed the following, with the sites numbered from 0 in the order F1, F2, F3, F4, F5, F6, F7, F8, F9, F10, F11, F12, F13, F14, F15, F16, F17, F18, F19, F20, F21, F22, F23, F24, F25, F26, F27, F28, F29, F30, F31, F32, F33, F34, F35, F36, F37, F38, F39, F40, F41, F42, F43, F44, Ti1, Ti2, Mn1, Mn2, Mn3, Fe1, Fe2, Zr1, Zr2, Sn1, Sn2, Sn3.

```
  ε∞ (high-frequency dielectric tensor):
        2.492531     0.001869     0.000789
        0.001869     2.480598     0.003955
        0.000792     0.003956     2.539376
  Born effective charges Z* (e; rows j = field, columns β = displacement):
    site 0:
        -0.37424   -0.01996   -0.03656
         0.00420   -0.38005   -0.15108
        -0.03195   -0.15411   -1.50573
    site 1:
        -0.59626   -0.00398    0.05549
         0.00523   -0.50210   -0.00736
         0.05756    0.04717   -1.44475
    site 2:
        -0.60869   -0.03306    0.05711
        -0.00745   -0.64816    0.01400
         0.09238    0.11907   -2.72868
    site 3:
        -2.66318   -0.01319   -0.26498
         0.10140   -0.63344   -0.02252
        -0.13040   -0.00274   -0.58353
    site 4:
        -0.75406   -0.02596   -0.29616
        -0.01573   -0.71283   -0.06957
        -0.23359   -0.09427   -2.24807
    site 5:
        -0.54772    0.01491    0.00809
         0.04827   -3.14345   -0.05961
         0.01518   -0.02335   -0.60808
    site 6:
        -2.62552   -0.02215   -0.04977
        -0.01323   -0.66943    0.00431
        -0.11004    0.00233   -0.66320
    site 7:
        -0.76453    0.10243   -0.01887
         0.14015   -2.06517   -0.04251
         0.00435   -0.00325   -0.67276
    site 8:
        -0.65634   -0.06936    0.22950
        -0.08295   -0.69869    0.19716
         0.19866    0.13100   -2.57659
    site 9:
        -0.61617    0.00205    0.04668
        -0.00589   -0.62312    0.00647
         0.06695    0.06530   -2.82601
    site 10:
        -2.49727    0.07033   -0.11749
         0.12355   -0.78031   -0.01502
        -0.11980    0.01369   -0.66384
    site 11:
        -0.62973    0.03865   -0.03108
         0.02400   -0.69519   -0.02289
        -0.01054   -0.00909   -1.88141
    site 12:
        -0.49642   -0.01230    0.09543
        -0.00031   -0.55107   -0.00287
         0.09302   -0.00480   -1.88201
    site 13:
        -0.70773   -0.00012   -0.00885
         0.00868   -2.33471   -0.02621
        -0.01390   -0.07352   -0.72635
    site 14:
        -2.81712    0.01390   -0.12002
        -0.13922   -0.60239    0.00791
        -0.03252   -0.00236   -0.53040
    site 15:
        -1.61053   -0.00879    0.18067
         0.01797   -0.75728    0.10146
         0.27657    0.08867   -0.87619
    site 16:
        -0.57535    0.04709    0.00758
         0.07683   -2.69061    0.20501
         0.00901    0.15742   -0.56022
    site 17:
        -0.76281   -0.07616    0.08000
        -0.08408   -0.82274   -0.16004
         0.00672   -0.16804   -1.79949
    site 18:
        -0.56852    0.05823   -0.03051
         0.02353   -2.57466    0.05170
        -0.00550    0.11574   -0.47929
    site 19:
        -0.69930    0.19718   -0.07961
         0.16872   -2.35864    0.12914
        -0.06658    0.15912   -0.75002
    site 20:
        -2.45479   -0.10067   -0.15379
        -0.12798   -0.72475   -0.00812
        -0.21570    0.00084   -0.75704
    site 21:
        -2.74472   -0.04796    0.06058
        -0.08270   -0.51867    0.01339
         0.09865    0.03239   -0.48531
    site 22:
        -0.73188    0.02351   -0.01952
        -0.01346   -0.68548    0.01014
        -0.01160    0.01518   -1.03072
    site 23:
        -0.51019   -0.00486   -0.05388
        -0.00533   -0.56457    0.02974
        -0.08730    0.05002   -1.92659
    site 24:
        -0.70134   -0.12206   -0.02336
        -0.10443   -2.54925   -0.04619
        -0.02844   -0.05852   -0.70656
    site 25:
        -2.78417    0.02866    0.14936
        -0.10993   -0.61626   -0.00743
         0.01832    0.00894   -0.54383
    site 26:
        -1.75487    0.09138    0.05004
         0.03271   -0.94326    0.05995
         0.03475    0.02049   -0.65993
    site 27:
        -0.73609    0.05866   -0.00239
         0.04772   -2.36683   -0.05104
        -0.00387   -0.05342   -0.55407
    site 28:
        -0.52906   -0.01302   -0.03391
        -0.02044   -0.55124   -0.12660
        -0.03978   -0.17299   -2.81153
    site 29:
        -0.50266    0.09232   -0.00488
         0.07113   -2.66743   -0.10278
        -0.03272   -0.00623   -0.44824
    site 30:
        -0.72635    0.05182   -0.01644
        -0.00030   -2.26259   -0.00626
        -0.03763   -0.02211   -0.74858
    site 31:
        -2.59105   -0.01830    0.07863
         0.02882   -0.66235    0.00761
         0.08951    0.02587   -0.70296
    site 32:
        -1.65943   -0.12075    0.10077
        -0.16899   -0.93376    0.04996
         0.14303    0.08918   -0.67838
    site 33:
        -0.73176   -0.01508    0.03824
        -0.02533   -0.72466   -0.03421
         0.02367   -0.03929   -1.08705
    site 34:
        -0.57025   -0.00069   -0.06041
        -0.00340   -0.52537    0.05022
        -0.10493   -0.07845   -1.49002
    site 35:
        -0.82412   -0.24664   -0.21630
        -0.26775   -1.05149   -0.38862
        -0.25287   -0.40205   -1.12712
    site 36:
        -2.69814    0.01814    0.21867
         0.11189   -0.60090    0.00502
         0.14850    0.00319   -0.56864
    site 37:
        -0.72478    0.01070    0.01107
        -0.00877   -0.67200   -0.07170
         0.00473   -0.05772   -2.16075
    site 38:
        -0.60239    0.00210   -0.01719
         0.02928   -2.77079   -0.13975
         0.00300   -0.08867   -0.53426
    site 39:
        -0.71467   -0.04391    0.20969
        -0.06287   -0.89768    0.01380
         0.16096    0.05329   -1.77972
    site 40:
        -0.72213    0.16566   -0.01650
         0.12600   -2.18853    0.14416
        -0.03685    0.11916   -0.65732
    site 41:
        -0.67639   -0.01250    0.01744
        -0.00311   -0.66793    0.13075
         0.05262    0.11612   -2.58627
    site 42:
        -1.69354    0.18051    0.06575
         0.23505   -0.86669    0.07748
         0.09170    0.06634   -0.72872
    site 43:
        -2.71864   -0.04618   -0.01446
        -0.10457   -0.52171    0.02328
         0.07568    0.01308   -0.47103
    site 44:
         4.87142    0.01799    0.13449
        -0.01225    5.04166    0.21805
        -0.06401   -0.05236    4.73657
    site 45:
         4.87841   -0.06675   -0.24735
        -0.05106    4.85686   -0.22027
        -0.03615    0.00218    4.73269
    site 46:
         4.10092    0.17904   -0.16223
        -0.25629    4.11942   -0.10559
         0.05476    0.18898    3.94815
    site 47:
         3.47593   -0.04083   -0.06820
        -0.03966    3.47712   -0.09784
         0.14548    0.06069    3.80430
    site 48:
         3.56520   -0.04386    0.08357
        -0.03042    3.43581    0.03424
        -0.11818   -0.08236    3.60681
    site 49:
         3.93864    0.27539   -0.17459
        -0.08012    3.87257   -0.15642
         0.07994    0.12183    3.79574
    site 50:
         3.93344   -0.22068    0.07223
         0.17662    3.81501    0.22561
        -0.22708   -0.19398    4.11213
    site 51:
         4.94696    0.15096    0.15865
         0.16114    4.93573   -0.00760
         0.10339   -0.03337    4.95973
    site 52:
         4.81719   -0.09566   -0.10021
        -0.00265    4.86485    0.19568
        -0.04739   -0.00738    5.05128
    site 53:
         4.94729   -0.34488    0.23582
         0.18063    4.24225    0.00552
        -0.05786   -0.12555    3.87503
    site 54:
         4.55580    0.01425   -0.06839
        -0.08237    4.46164    0.01803
         0.00250    0.09621    4.75726
    site 55:
         4.64370   -0.01555    0.06237
         0.06951    4.65534    0.12032
         0.00558    0.02649    3.87157
  Z* charge neutrality: 3.969e-4 e pre-enforcement
```

The principal values of the electronic permittivity ε∞ are 2.480, 2.493 and 2.540, with a mean of 2.504. Their square roots, 1.575, 1.579 and 1.594, are the refractive indices well below the gap and above the vibrations.

The log of the vibrations tells of the spins and the U.

With spin, this code has no perturbation theory for an electric field in r²SCAN, so that is in the hybrid HSE06, without a U, on the same structure and in the same spin order.

#### Born charges

A Born charge Z*(αβ) is the dipole along α that appears for each Å that the atom moves along β, which is also the force along β in a field along α. The charges have to sum to zero over the cell. Our DFT code's raw ones missed that by 0.0004 e, which it took off itself. The printed tensors come to the following in e, for one atom of each site:

| Site | Atoms | Mean | Principal values of the symmetric part |
| --- | --- | --- | --- |
| F1 | 1 | -0.753 | -1.53 -0.37 -0.36 |
| F2 | 1 | -0.848 | -1.45 -0.59 -0.50 |
| F3 | 1 | -1.329 | -2.73 -0.65 -0.60 |
| F4 | 1 | -1.293 | -2.68 -0.64 -0.56 |
| F5 | 1 | -1.238 | -2.30 -0.72 -0.70 |
| F6 | 1 | -1.433 | -3.14 -0.61 -0.55 |
| F7 | 1 | -1.319 | -2.63 -0.67 -0.66 |
| F8 | 1 | -1.167 | -2.08 -0.75 -0.67 |
| F9 | 1 | -1.311 | -2.62 -0.72 -0.60 |
| F10 | 1 | -1.355 | -2.83 -0.62 -0.61 |
| F11 | 1 | -1.314 | -2.51 -0.78 -0.66 |
| F12 | 1 | -1.069 | -1.88 -0.71 -0.62 |
| F13 | 1 | -0.977 | -1.89 -0.55 -0.49 |
| F14 | 1 | -1.256 | -2.34 -0.73 -0.70 |
| F15 | 1 | -1.317 | -2.82 -0.60 -0.53 |
| F16 | 1 | -1.081 | -1.68 -0.88 -0.69 |
| F17 | 1 | -1.275 | -2.71 -0.58 -0.54 |
| F18 | 1 | -1.128 | -1.83 -0.87 -0.69 |
| F19 | 1 | -1.207 | -2.58 -0.57 -0.47 |
| F20 | 1 | -1.269 | -2.39 -0.77 -0.64 |
| F21 | 1 | -1.312 | -2.48 -0.74 -0.71 |
| F22 | 1 | -1.250 | -2.75 -0.53 -0.47 |
| F23 | 1 | -0.816 | -1.03 -0.73 -0.68 |
| F24 | 1 | -1.000 | -1.93 -0.56 -0.51 |
| F25 | 1 | -1.319 | -2.56 -0.72 -0.68 |
| F26 | 1 | -1.315 | -2.79 -0.62 -0.54 |
| F27 | 1 | -1.119 | -1.76 -0.95 -0.65 |
| F28 | 1 | -1.219 | -2.37 -0.73 -0.55 |
| F29 | 1 | -1.297 | -2.82 -0.55 -0.52 |
| F30 | 1 | -1.206 | -2.67 -0.51 -0.44 |
| F31 | 1 | -1.246 | -2.26 -0.77 -0.71 |
| F32 | 1 | -1.319 | -2.59 -0.71 -0.66 |
| F33 | 1 | -1.091 | -1.70 -0.91 -0.65 |
| F34 | 1 | -0.848 | -1.09 -0.75 -0.70 |
| F35 | 1 | -0.862 | -1.50 -0.56 -0.53 |
| F36 | 1 | -1.001 | -1.63 -0.71 -0.65 |
| F37 | 1 | -1.289 | -2.72 -0.60 -0.55 |
| F38 | 1 | -1.186 | -2.16 -0.72 -0.67 |
| F39 | 1 | -1.302 | -2.78 -0.60 -0.53 |
| F40 | 1 | -1.131 | -1.81 -0.91 -0.67 |
| F41 | 1 | -1.189 | -2.21 -0.71 -0.64 |
| F42 | 1 | -1.310 | -2.59 -0.68 -0.66 |
| F43 | 1 | -1.096 | -1.75 -0.87 -0.67 |
| F44 | 1 | -1.237 | -2.72 -0.52 -0.47 |
| Ti1 | 1 | 4.883 | 4.71 4.88 5.06 |
| Ti2 | 1 | 4.823 | 4.59 4.91 4.97 |
| Mn1 | 1 | 4.056 | 3.93 4.07 4.17 |
| Mn2 | 1 | 3.586 | 3.44 3.51 3.81 |
| Mn3 | 1 | 3.536 | 3.42 3.57 3.61 |
| Fe1 | 1 | 3.869 | 3.78 3.81 4.02 |
| Fe2 | 1 | 3.954 | 3.81 3.91 4.14 |
| Zr1 | 1 | 4.947 | 4.73 4.97 5.14 |
| Zr2 | 1 | 4.911 | 4.79 4.83 5.12 |
| Sn1 | 1 | 4.355 | 3.86 4.24 4.97 |
| Sn2 | 1 | 4.592 | 4.44 4.56 4.77 |
| Sn3 | 1 | 4.390 | 3.86 4.62 4.68 |

The mean Born charges are -1.18 on F (nominally -1), +4.85 on Ti (nominally +4), +3.73 on Mn (nominally +4), +3.91 on Fe (nominally +2), +4.93 on Zr (nominally +4) and +4.45 on Sn (nominally +4). A Born charge differs from the ion's own charge because electrons shift along the bonds as their lengths change. The nominal charges are only those assumed for the formula, and needn't be the ions' own.

#### The lattice's part

In a slow field the ions move too, along the modes that were calculated for the vibrations at Γ. A mode with the mass-weighted eigenvector e has the dipole p(α) = Σ Z*(αβ) e(β)/√m, summed over the atoms, and adds 4π(e²/4πε₀) p(α) p(β)/(V ω²) to the permittivity, where e²/4πε₀ = 14.400 eV Å.

For the mode that adds most, at 206 cm⁻¹ (A), |p|² is 0.37113 e²/amu, ω² is 0.15563 eV/Å²/amu and V is 705.68 Å³. So it adds 4π × 14.400 × 0.37113/(705.68 × 0.15563) = 0.611 to the trace, or 0.204 to the mean. All the real modes that carry a dipole follow.

| cm⁻¹ | Symmetry | Dipole p (e/√amu) | Δε xx | yy | zz | yz | xz | xy | Mean |
| --- | --- | --- | --- | --- | --- | --- | --- | --- | --- |
| 41.4 | A | -0.0192 -0.0052 0.0161 | 0.015 | 0.001 | 0.011 | -0.003 | -0.013 | 0.004 | 0.009 |
| 51.6 | A | 0.0978 0.0230 0.0111 | 0.251 | 0.014 | 0.003 | 0.007 | 0.028 | 0.059 | 0.089 |
| 54.0 | A | -0.0009 0.0812 -0.0150 | 0.000 | 0.158 | 0.005 | -0.029 | 0.000 | -0.002 | 0.054 |
| 58.4 | A | -0.0667 -0.0365 -0.0012 | 0.091 | 0.027 | 0.000 | 0.001 | 0.002 | 0.050 | 0.039 |
| 62.7 | A | -0.0319 0.0268 0.0117 | 0.018 | 0.013 | 0.002 | 0.006 | -0.007 | -0.015 | 0.011 |
| 64.5 | A | 0.0029 0.0106 -0.0132 | 0.000 | 0.002 | 0.003 | -0.002 | -0.001 | 0.001 | 0.002 |
| 66.4 | A | -0.0440 -0.0020 -0.0011 | 0.031 | 0.000 | 0.000 | 0.000 | 0.001 | 0.001 | 0.010 |
| 68.7 | A | -0.0660 0.0023 -0.0023 | 0.064 | 0.000 | 0.000 | 0.000 | 0.002 | -0.002 | 0.021 |
| 75.9 | A | -0.0083 0.0725 0.0120 | 0.001 | 0.064 | 0.002 | 0.011 | -0.001 | -0.007 | 0.022 |
| 76.6 | A | -0.0008 0.0267 0.0229 | 0.000 | 0.008 | 0.006 | 0.007 | 0.000 | 0.000 | 0.005 |
| 78.1 | A | -0.0397 0.0820 -0.0127 | 0.018 | 0.077 | 0.002 | -0.012 | 0.006 | -0.037 | 0.032 |
| 82.6 | A | -0.0130 -0.0719 -0.0077 | 0.002 | 0.053 | 0.001 | 0.006 | 0.001 | 0.010 | 0.018 |
| 90.1 | A | -0.0495 0.0267 -0.0058 | 0.021 | 0.006 | 0.000 | -0.001 | 0.002 | -0.011 | 0.009 |
| 90.9 | A | -0.0569 -0.0189 -0.0225 | 0.027 | 0.003 | 0.004 | 0.004 | 0.011 | 0.009 | 0.012 |
| 93.1 | A | 0.0112 0.0197 0.0159 | 0.001 | 0.003 | 0.002 | 0.003 | 0.001 | 0.002 | 0.002 |
| 97.4 | A | 0.0360 0.0378 -0.0511 | 0.010 | 0.011 | 0.019 | -0.014 | -0.014 | 0.010 | 0.013 |
| 102.8 | A | 0.0487 -0.0901 0.0135 | 0.016 | 0.053 | 0.001 | -0.008 | 0.004 | -0.029 | 0.023 |
| 107.8 | A | -0.0741 0.1035 0.0252 | 0.033 | 0.064 | 0.004 | 0.016 | -0.011 | -0.046 | 0.034 |
| 108.7 | A | 0.0163 -0.0226 -0.0096 | 0.002 | 0.003 | 0.001 | 0.001 | -0.001 | -0.002 | 0.002 |
| 113.7 | A | -0.0310 0.0155 0.0375 | 0.005 | 0.001 | 0.008 | 0.003 | -0.006 | -0.003 | 0.005 |
| 116.5 | A | -0.0543 0.2361 -0.0857 | 0.015 | 0.287 | 0.038 | -0.104 | 0.024 | -0.066 | 0.113 |
| 118.0 | A | 0.0160 -0.0997 0.0064 | 0.001 | 0.050 | 0.000 | -0.003 | 0.001 | -0.008 | 0.017 |
| 122.0 | A | 0.0877 -0.1147 0.0172 | 0.036 | 0.062 | 0.001 | -0.009 | 0.007 | -0.047 | 0.033 |
| 123.1 | A | 0.0187 0.2243 0.0865 | 0.002 | 0.232 | 0.034 | 0.089 | 0.007 | 0.019 | 0.089 |
| 125.7 | A | -0.1343 0.0259 0.0346 | 0.080 | 0.003 | 0.005 | 0.004 | -0.020 | -0.015 | 0.029 |
| 131.9 | A | -0.2445 -0.0138 0.0436 | 0.240 | 0.001 | 0.008 | -0.002 | -0.043 | 0.014 | 0.083 |
| 134.3 | A | -0.0554 0.0202 0.0051 | 0.012 | 0.002 | 0.000 | 0.000 | -0.001 | -0.004 | 0.005 |
| 136.6 | A | -0.1054 -0.2019 0.0650 | 0.042 | 0.152 | 0.016 | -0.049 | -0.026 | 0.080 | 0.070 |
| 137.6 | A | -0.0738 -0.1874 0.0118 | 0.020 | 0.129 | 0.001 | -0.008 | -0.003 | 0.051 | 0.050 |
| 138.5 | A | 0.1502 -0.1313 0.0197 | 0.082 | 0.063 | 0.001 | -0.009 | 0.011 | -0.072 | 0.049 |
| 144.8 | A | -0.0486 -0.4022 0.0234 | 0.008 | 0.538 | 0.002 | -0.031 | -0.004 | 0.065 | 0.183 |
| 148.7 | A | -0.0325 -0.0223 -0.0177 | 0.003 | 0.002 | 0.001 | 0.001 | 0.002 | 0.002 | 0.002 |
| 149.2 | A | -0.1046 -0.4029 -0.0421 | 0.034 | 0.509 | 0.006 | 0.053 | 0.014 | 0.132 | 0.183 |
| 152.3 | A | -0.0096 0.0958 -0.0114 | 0.000 | 0.028 | 0.000 | -0.003 | 0.000 | -0.003 | 0.009 |
| 153.3 | A | 0.0932 0.0467 0.0589 | 0.026 | 0.006 | 0.010 | 0.008 | 0.016 | 0.013 | 0.014 |
| 154.5 | A | -0.0902 0.0645 0.0024 | 0.024 | 0.012 | 0.000 | 0.000 | -0.001 | -0.017 | 0.012 |
| 156.6 | A | -0.0318 -0.0114 -0.0457 | 0.003 | 0.000 | 0.006 | 0.001 | 0.004 | 0.001 | 0.003 |
| 158.9 | A | 0.1250 0.0014 0.0056 | 0.043 | 0.000 | 0.000 | 0.000 | 0.002 | 0.000 | 0.014 |
| 164.0 | A | 0.2767 0.0752 0.0996 | 0.198 | 0.015 | 0.026 | 0.019 | 0.071 | 0.054 | 0.080 |
| 165.2 | A | -0.0792 0.3932 -0.0253 | 0.016 | 0.395 | 0.002 | -0.025 | 0.005 | -0.080 | 0.138 |
| 167.0 | A | -0.1489 0.2806 0.0622 | 0.055 | 0.197 | 0.010 | 0.044 | -0.023 | -0.104 | 0.087 |
| 170.1 | A | 0.1779 0.0293 -0.1162 | 0.076 | 0.002 | 0.033 | -0.008 | -0.050 | 0.013 | 0.037 |
| 173.3 | A | -0.1241 -0.1533 0.0289 | 0.036 | 0.055 | 0.002 | -0.010 | -0.008 | 0.044 | 0.031 |
| 174.2 | A | -0.0855 0.0610 -0.1024 | 0.017 | 0.009 | 0.024 | -0.014 | 0.020 | -0.012 | 0.016 |
| 178.3 | A | 0.0011 -0.1294 -0.0004 | 0.000 | 0.037 | 0.000 | 0.000 | 0.000 | 0.000 | 0.012 |
| 179.2 | A | -0.2115 0.2777 -0.1138 | 0.097 | 0.167 | 0.028 | -0.069 | 0.052 | -0.128 | 0.098 |
| 180.0 | A | 0.1003 -0.0978 -0.0484 | 0.022 | 0.021 | 0.005 | 0.010 | -0.010 | -0.021 | 0.016 |
| 185.3 | A | -0.3108 0.1800 -0.0587 | 0.196 | 0.066 | 0.007 | -0.021 | 0.037 | -0.114 | 0.090 |
| 187.2 | A | -0.0070 -0.1142 -0.0676 | 0.000 | 0.026 | 0.009 | 0.015 | 0.001 | 0.002 | 0.012 |
| 188.7 | A | -0.0772 0.1132 -0.1130 | 0.012 | 0.025 | 0.025 | -0.025 | 0.017 | -0.017 | 0.021 |
| 191.0 | A | -0.1877 0.0861 -0.0532 | 0.067 | 0.014 | 0.005 | -0.009 | 0.019 | -0.031 | 0.029 |
| 191.9 | A | 0.2211 0.1079 0.0022 | 0.093 | 0.022 | 0.000 | 0.000 | 0.001 | 0.045 | 0.038 |
| 192.6 | A | 0.0368 -0.1981 0.0771 | 0.003 | 0.074 | 0.011 | -0.029 | 0.005 | -0.014 | 0.029 |
| 193.6 | A | 0.2946 -0.1336 -0.0518 | 0.162 | 0.033 | 0.005 | 0.013 | -0.028 | -0.073 | 0.067 |
| 195.8 | A | 0.5104 0.0871 -0.0593 | 0.474 | 0.014 | 0.006 | -0.009 | -0.055 | 0.081 | 0.165 |
| 200.5 | A | -0.2526 -0.0791 -0.0798 | 0.111 | 0.011 | 0.011 | 0.011 | 0.035 | 0.035 | 0.044 |
| 203.0 | A | 0.2509 0.0949 0.1958 | 0.107 | 0.015 | 0.065 | 0.031 | 0.083 | 0.040 | 0.062 |
| 204.1 | A | -0.0963 0.2836 0.0548 | 0.016 | 0.135 | 0.005 | 0.026 | -0.009 | -0.046 | 0.052 |
| 205.7 | A | -0.5234 0.1150 0.2897 | 0.451 | 0.022 | 0.138 | 0.055 | -0.250 | -0.099 | 0.204 |
| 206.8 | A | -0.0071 0.4056 -0.0428 | 0.000 | 0.268 | 0.003 | -0.028 | 0.000 | -0.005 | 0.090 |
| 208.3 | A | -0.0338 -0.0320 -0.0986 | 0.002 | 0.002 | 0.016 | 0.005 | 0.005 | 0.002 | 0.006 |
| 210.8 | A | 0.3070 -0.1049 0.1156 | 0.148 | 0.017 | 0.021 | -0.019 | 0.056 | -0.051 | 0.062 |
| 214.2 | A | -0.0839 0.1290 0.0402 | 0.011 | 0.025 | 0.002 | 0.008 | -0.005 | -0.016 | 0.013 |
| 216.1 | A | -0.0051 -0.2055 -0.1406 | 0.000 | 0.063 | 0.030 | 0.043 | 0.001 | 0.002 | 0.031 |
| 218.6 | A | 0.1027 -0.2458 -0.1016 | 0.015 | 0.088 | 0.015 | 0.036 | -0.015 | -0.037 | 0.040 |
| 220.3 | A | 0.2534 0.2427 0.0915 | 0.092 | 0.085 | 0.012 | 0.032 | 0.033 | 0.088 | 0.063 |
| 222.4 | A | 0.0692 0.2075 -0.1876 | 0.007 | 0.061 | 0.050 | -0.055 | -0.018 | 0.020 | 0.039 |
| 226.6 | A | -0.0051 0.1107 0.0756 | 0.000 | 0.017 | 0.008 | 0.011 | -0.001 | -0.001 | 0.008 |
| 228.9 | A | 0.3085 0.0982 -0.1190 | 0.127 | 0.013 | 0.019 | -0.016 | -0.049 | 0.040 | 0.053 |
| 232.8 | A | -0.2929 0.0335 -0.0474 | 0.110 | 0.001 | 0.003 | -0.002 | 0.018 | -0.013 | 0.038 |
| 235.5 | A | 0.1784 -0.1366 -0.0228 | 0.040 | 0.023 | 0.001 | 0.004 | -0.005 | -0.031 | 0.021 |
| 236.2 | A | -0.0771 0.1290 -0.4362 | 0.007 | 0.021 | 0.238 | -0.070 | 0.042 | -0.012 | 0.089 |
| 237.6 | A | -0.1336 0.4121 0.1792 | 0.022 | 0.210 | 0.040 | 0.091 | -0.030 | -0.068 | 0.090 |
| 240.8 | A | 0.2827 -0.0230 -0.4378 | 0.096 | 0.001 | 0.230 | 0.012 | -0.149 | -0.008 | 0.109 |
| 243.8 | A | -0.4410 0.0836 0.2432 | 0.228 | 0.008 | 0.069 | 0.024 | -0.126 | -0.043 | 0.102 |
| 245.8 | A | 0.3154 0.0758 -0.0627 | 0.115 | 0.007 | 0.005 | -0.005 | -0.023 | 0.028 | 0.042 |
| 247.5 | A | 0.1880 -0.0346 0.1039 | 0.040 | 0.001 | 0.012 | -0.004 | 0.022 | -0.007 | 0.018 |
| 248.8 | A | -0.1593 -0.0896 -0.1318 | 0.029 | 0.009 | 0.020 | 0.013 | 0.024 | 0.016 | 0.019 |
| 251.8 | A | 0.0064 0.3932 0.3216 | 0.000 | 0.170 | 0.114 | 0.139 | 0.002 | 0.003 | 0.095 |
| 252.1 | A | 0.1830 0.2191 0.3136 | 0.037 | 0.053 | 0.108 | 0.075 | 0.063 | 0.044 | 0.066 |
| 253.5 | A | 0.0108 0.0269 0.1182 | 0.000 | 0.001 | 0.015 | 0.003 | 0.001 | 0.000 | 0.005 |
| 260.1 | A | 0.0416 0.0531 0.1540 | 0.002 | 0.003 | 0.024 | 0.008 | 0.007 | 0.002 | 0.010 |
| 261.1 | A | 0.0785 0.0284 0.0981 | 0.006 | 0.001 | 0.010 | 0.003 | 0.008 | 0.002 | 0.006 |
| 262.8 | A | 0.0355 0.0490 -0.1404 | 0.001 | 0.002 | 0.020 | -0.007 | -0.005 | 0.002 | 0.008 |
| 264.1 | A | 0.1526 0.1962 -0.2752 | 0.023 | 0.038 | 0.076 | -0.054 | -0.042 | 0.030 | 0.046 |
| 265.7 | A | -0.0747 0.1779 -0.3291 | 0.006 | 0.031 | 0.107 | -0.058 | 0.024 | -0.013 | 0.048 |
| 268.1 | A | 0.1451 0.3770 -0.1495 | 0.020 | 0.138 | 0.022 | -0.055 | -0.021 | 0.053 | 0.060 |
| 270.6 | A | 0.0570 -0.0784 0.0894 | 0.003 | 0.006 | 0.008 | -0.007 | 0.005 | -0.004 | 0.006 |
| 273.1 | A | -0.1462 -0.0403 -0.1345 | 0.020 | 0.002 | 0.017 | 0.005 | 0.018 | 0.006 | 0.013 |
| 277.2 | A | -0.1657 -0.0101 0.1604 | 0.025 | 0.000 | 0.023 | -0.001 | -0.024 | 0.002 | 0.016 |
| 278.8 | A | 0.1466 0.1092 0.0518 | 0.019 | 0.011 | 0.002 | 0.005 | 0.007 | 0.014 | 0.011 |
| 281.0 | A | -0.1201 -0.0764 0.3236 | 0.013 | 0.005 | 0.093 | -0.022 | -0.034 | 0.008 | 0.037 |
| 283.9 | A | 0.0745 0.0734 -0.0985 | 0.005 | 0.005 | 0.008 | -0.006 | -0.006 | 0.005 | 0.006 |
| 287.3 | A | 0.1763 -0.1890 0.0834 | 0.026 | 0.030 | 0.006 | -0.013 | 0.012 | -0.028 | 0.021 |
| 290.1 | A | -0.2147 0.0788 0.1090 | 0.038 | 0.005 | 0.010 | 0.007 | -0.019 | -0.014 | 0.018 |
| 290.9 | A | 0.1494 -0.0299 -0.1279 | 0.018 | 0.001 | 0.013 | 0.003 | -0.016 | -0.004 | 0.011 |
| 299.7 | A | 0.2037 0.1396 0.0119 | 0.032 | 0.015 | 0.000 | 0.001 | 0.002 | 0.022 | 0.016 |
| 301.5 | A | 0.0541 -0.1604 -0.0104 | 0.002 | 0.020 | 0.000 | 0.001 | 0.000 | -0.007 | 0.007 |
| 303.2 | A | -0.1189 0.0275 -0.1626 | 0.011 | 0.001 | 0.020 | -0.003 | 0.015 | -0.002 | 0.010 |
| 307.8 | A | -0.3195 -0.0089 -0.3111 | 0.075 | 0.000 | 0.071 | 0.002 | 0.073 | 0.002 | 0.049 |
| 312.4 | A | -0.0207 0.0345 0.2339 | 0.000 | 0.001 | 0.039 | 0.006 | -0.003 | -0.001 | 0.013 |
| 314.1 | A | -0.0554 -0.3455 0.0591 | 0.002 | 0.084 | 0.002 | -0.014 | -0.002 | 0.014 | 0.030 |
| 319.3 | A | -0.0231 0.0981 0.0917 | 0.000 | 0.007 | 0.006 | 0.006 | -0.001 | -0.002 | 0.004 |
| 324.7 | A | -0.0677 -0.0950 -0.0493 | 0.003 | 0.006 | 0.002 | 0.003 | 0.002 | 0.004 | 0.004 |
| 326.6 | A | -0.0555 -0.0203 -0.0535 | 0.002 | 0.000 | 0.002 | 0.001 | 0.002 | 0.001 | 0.001 |
| 334.7 | A | -0.1377 -0.1717 0.0454 | 0.012 | 0.018 | 0.001 | -0.005 | -0.004 | 0.015 | 0.010 |
| 339.2 | A | -0.2172 -0.2242 0.0067 | 0.029 | 0.030 | 0.000 | -0.001 | -0.001 | 0.030 | 0.020 |
| 342.9 | A | -0.2404 0.0178 -0.3428 | 0.034 | 0.000 | 0.070 | -0.004 | 0.049 | -0.003 | 0.035 |
| 345.6 | A | 0.0712 -0.0146 0.1557 | 0.003 | 0.000 | 0.014 | -0.001 | 0.006 | -0.001 | 0.006 |
| 356.1 | A | -0.0260 -0.0342 -0.0487 | 0.000 | 0.001 | 0.001 | 0.001 | 0.001 | 0.000 | 0.001 |
| 358.3 | A | -0.0765 -0.2464 0.0453 | 0.003 | 0.033 | 0.001 | -0.006 | -0.002 | 0.010 | 0.012 |
| 365.3 | A | -0.1077 -0.0369 -0.1641 | 0.006 | 0.001 | 0.014 | 0.003 | 0.009 | 0.002 | 0.007 |
| 371.4 | A | -0.1960 -0.0060 -0.0809 | 0.019 | 0.000 | 0.003 | 0.000 | 0.008 | 0.001 | 0.008 |
| 375.1 | A | -0.0242 0.0741 0.0003 | 0.000 | 0.003 | 0.000 | 0.000 | 0.000 | -0.001 | 0.001 |
| 379.5 | A | 0.1231 0.2869 -0.0630 | 0.007 | 0.040 | 0.002 | -0.009 | -0.004 | 0.017 | 0.016 |
| 389.9 | A | 0.1900 -0.2259 -0.1895 | 0.017 | 0.023 | 0.016 | 0.020 | -0.017 | -0.020 | 0.019 |
| 393.2 | A | 0.0924 -0.0427 -0.0899 | 0.004 | 0.001 | 0.004 | 0.002 | -0.004 | -0.002 | 0.003 |
| 396.8 | A | 0.0862 -0.0235 0.0979 | 0.003 | 0.000 | 0.004 | -0.001 | 0.004 | -0.001 | 0.003 |
| 401.3 | A | -0.2225 -0.2465 0.0283 | 0.021 | 0.026 | 0.000 | -0.003 | -0.003 | 0.024 | 0.016 |
| 402.6 | A | -0.1374 0.2193 -0.3448 | 0.008 | 0.021 | 0.051 | -0.033 | 0.020 | -0.013 | 0.027 |
| 405.2 | A | -0.2512 -0.3668 -0.0040 | 0.027 | 0.057 | 0.000 | 0.001 | 0.000 | 0.039 | 0.028 |
| 410.7 | A | -0.1071 -0.2168 0.0819 | 0.005 | 0.019 | 0.003 | -0.007 | -0.004 | 0.010 | 0.009 |
| 414.9 | A | -0.0428 0.4551 -0.0313 | 0.001 | 0.084 | 0.000 | -0.006 | 0.001 | -0.008 | 0.028 |
| 420.9 | A | -0.0518 0.4359 0.0303 | 0.001 | 0.075 | 0.000 | 0.005 | -0.001 | -0.009 | 0.025 |
| 430.4 | A | 0.1003 0.1178 0.0443 | 0.004 | 0.005 | 0.001 | 0.002 | 0.002 | 0.004 | 0.003 |
| 440.0 | A | 0.0404 0.4678 -0.1049 | 0.001 | 0.079 | 0.004 | -0.018 | -0.002 | 0.007 | 0.028 |
| 452.1 | A | -0.5943 0.4991 0.0207 | 0.120 | 0.085 | 0.000 | 0.004 | -0.004 | -0.101 | 0.069 |
| 462.2 | A | -0.0425 0.5902 -0.1552 | 0.001 | 0.114 | 0.008 | -0.030 | 0.002 | -0.008 | 0.041 |
| 465.6 | A | -0.5841 -0.0890 -0.0773 | 0.110 | 0.003 | 0.002 | 0.002 | 0.015 | 0.017 | 0.038 |
| 470.9 | A | 0.2092 0.3338 -0.2991 | 0.014 | 0.035 | 0.028 | -0.031 | -0.020 | 0.022 | 0.026 |
| 479.9 | A | -0.1242 -0.4268 -0.1238 | 0.005 | 0.055 | 0.005 | 0.016 | 0.005 | 0.016 | 0.021 |
| 482.6 | A | -0.6369 0.4122 0.2001 | 0.121 | 0.051 | 0.012 | 0.025 | -0.038 | -0.079 | 0.061 |
| 487.9 | A | -0.5593 -0.1362 -0.1048 | 0.092 | 0.005 | 0.003 | 0.004 | 0.017 | 0.022 | 0.033 |
| 491.6 | A | 0.1517 0.1913 0.4226 | 0.007 | 0.011 | 0.052 | 0.023 | 0.019 | 0.008 | 0.023 |
| 496.9 | A | 0.3019 0.3980 -0.0091 | 0.026 | 0.045 | 0.000 | -0.001 | -0.001 | 0.034 | 0.023 |
| 502.0 | A | -0.4636 -0.1048 -0.0906 | 0.059 | 0.003 | 0.002 | 0.003 | 0.012 | 0.013 | 0.022 |
| 506.9 | A | -0.0377 -0.7263 0.1331 | 0.000 | 0.143 | 0.005 | -0.026 | -0.001 | 0.007 | 0.049 |
| 509.9 | A | 0.0022 0.9785 0.1090 | 0.000 | 0.257 | 0.003 | 0.029 | 0.000 | 0.001 | 0.087 |
| 517.9 | A | 0.1421 -0.1403 -0.0503 | 0.005 | 0.005 | 0.001 | 0.002 | -0.002 | -0.005 | 0.004 |
| 519.3 | A | 0.0222 0.0183 -0.3430 | 0.000 | 0.000 | 0.030 | -0.002 | -0.002 | 0.000 | 0.010 |
| 529.5 | A | 0.2222 -0.0664 0.2159 | 0.012 | 0.001 | 0.012 | -0.004 | 0.012 | -0.004 | 0.008 |
| 534.9 | A | 0.2500 0.0005 -1.1177 | 0.015 | 0.000 | 0.304 | 0.000 | -0.068 | 0.000 | 0.107 |
| 550.9 | A | -0.7764 -0.2217 0.6828 | 0.139 | 0.011 | 0.107 | -0.035 | -0.122 | 0.040 | 0.086 |
| 562.4 | A | 0.6152 -0.1319 1.1026 | 0.083 | 0.004 | 0.268 | -0.032 | 0.150 | -0.018 | 0.118 |
| 580.5 | A | 0.0847 0.8186 0.3420 | 0.001 | 0.139 | 0.024 | 0.058 | 0.006 | 0.014 | 0.055 |
| 591.8 | A | 0.0318 -0.7232 0.0946 | 0.000 | 0.104 | 0.002 | -0.014 | 0.001 | -0.005 | 0.035 |
| 596.1 | A | -0.2540 0.1843 -0.4469 | 0.013 | 0.007 | 0.039 | -0.016 | 0.022 | -0.009 | 0.020 |
| 599.0 | A | -0.6889 0.3159 0.2168 | 0.092 | 0.019 | 0.009 | 0.013 | -0.029 | -0.042 | 0.040 |
| 604.3 | A | 1.0743 0.1519 -0.0761 | 0.220 | 0.004 | 0.001 | -0.002 | -0.016 | 0.031 | 0.075 |
| 609.5 | A | -0.6874 0.1847 -0.2099 | 0.089 | 0.006 | 0.008 | -0.007 | 0.027 | -0.024 | 0.034 |
| 612.1 | A | -0.2646 -0.1793 -0.1565 | 0.013 | 0.006 | 0.005 | 0.005 | 0.008 | 0.009 | 0.008 |
| 616.1 | A | 0.0867 0.1248 0.3196 | 0.001 | 0.003 | 0.019 | 0.007 | 0.005 | 0.002 | 0.008 |
| 623.1 | A | 0.1839 -0.2183 -0.2562 | 0.006 | 0.009 | 0.012 | 0.010 | -0.008 | -0.007 | 0.009 |
| 637.9 | A | 0.0884 0.1677 0.0790 | 0.001 | 0.005 | 0.001 | 0.002 | 0.001 | 0.003 | 0.002 |
| 643.5 | A | -0.2385 -0.1099 0.1044 | 0.010 | 0.002 | 0.002 | -0.002 | -0.004 | 0.004 | 0.004 |
| 662.2 | A | -0.2367 -0.0594 -0.0383 | 0.009 | 0.001 | 0.000 | 0.000 | 0.001 | 0.002 | 0.003 |
| 666.2 | A | -0.0351 -0.0823 -0.1709 | 0.000 | 0.001 | 0.005 | 0.002 | 0.001 | 0.000 | 0.002 |
| 674.8 | A | -0.0681 -0.0340 0.2746 | 0.001 | 0.000 | 0.012 | -0.001 | -0.003 | 0.000 | 0.004 |
| 677.5 | A | 0.0115 0.0152 -0.1057 | 0.000 | 0.000 | 0.002 | 0.000 | 0.000 | 0.000 | 0.001 |
| 685.0 | A | -0.0448 0.0411 0.3655 | 0.000 | 0.000 | 0.020 | 0.002 | -0.002 | 0.000 | 0.007 |
| 698.1 | A | -0.0023 -0.0742 -0.2810 | 0.000 | 0.001 | 0.011 | 0.003 | 0.000 | 0.000 | 0.004 |
| 714.4 | A | 0.0506 0.0316 0.7442 | 0.000 | 0.000 | 0.076 | 0.003 | 0.005 | 0.000 | 0.025 |
| 733.9 | A | -0.0389 -0.0436 -0.3337 | 0.000 | 0.000 | 0.014 | 0.002 | 0.002 | 0.000 | 0.005 |
| 745.1 | A | 0.0093 -0.0241 0.1567 | 0.000 | 0.000 | 0.003 | 0.000 | 0.000 | 0.000 | 0.001 |
| 769.6 | A | 0.0041 0.0471 -0.6825 | 0.000 | 0.000 | 0.055 | -0.004 | 0.000 | 0.000 | 0.018 |

With ε∞, the static permittivity is:

```
 8.928  -0.197  -0.192
-0.197   9.675  -0.002
-0.192  -0.002   6.122
```

Its principal values are 6.11, 8.89 and 9.72, with a mean of 8.24, of which the lattice gives 70%. It is the value at fixed cell shape, harmonic and at 0 K.

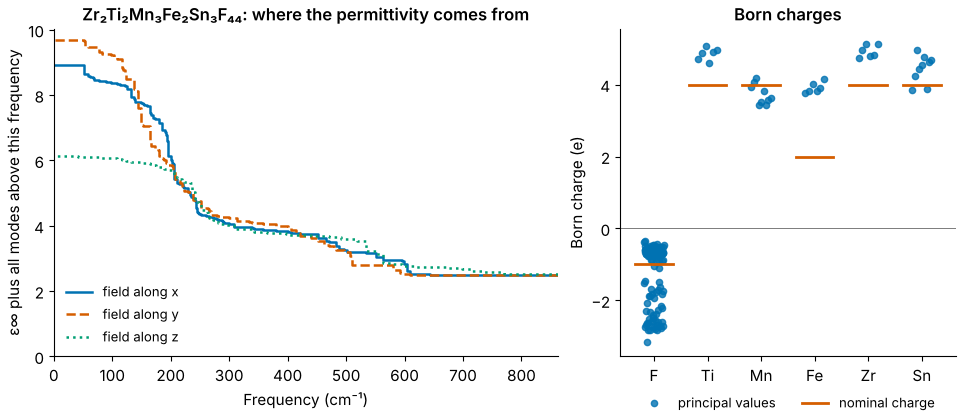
Left: the diagonal entries of the permittivity of ordering F1-6 (P1), as ε∞ plus what each real polar mode adds, summed from the highest mode down, so that they reach the static values at zero frequency. Right: the three principal values of the Born charge of each site, by element.

#### Longitudinal modes

A long longitudinal wave of polarisation carries its own field, which stiffens it. For a wave along the unit vector q, the dynamical matrix gains 4π(e²/4πε₀) (q·p)(q·p)′/(V q·ε∞·q) between any two polar modes. The table has the polar modes' frequencies in cm⁻¹, in order, without that field and for waves along each axis. A row needn't be one mode throughout, since the field mixes them.

| No field | q along x | q along y | q along z |
| --- | --- | --- | --- |
| 41.4 | 41.4 | 41.4 | 41.4 |
| 51.6 | 52.2 | 51.6 | 51.6 |
| 54.0 | 54.0 | 54.4 | 54.0 |
| 58.4 | 58.7 | 58.4 | 58.4 |
| 62.7 | 62.8 | 62.7 | 62.7 |
| 64.5 | 64.5 | 64.5 | 64.5 |
| 66.4 | 66.5 | 66.4 | 66.4 |
| 68.7 | 69.0 | 68.7 | 68.7 |
| 75.9 | 75.9 | 76.1 | 75.9 |
| 76.6 | 76.6 | 76.6 | 76.7 |
| 78.1 | 78.2 | 78.4 | 78.1 |
| 82.6 | 82.6 | 82.8 | 82.6 |
| 90.1 | 90.2 | 90.1 | 90.1 |
| 90.9 | 91.1 | 90.9 | 91.0 |
| 93.1 | 93.1 | 93.1 | 93.1 |
| 97.4 | 97.5 | 97.5 | 97.6 |
| 102.8 | 102.9 | 103.0 | 102.9 |
| 107.8 | 108.0 | 108.1 | 107.9 |
| 108.7 | 108.8 | 108.8 | 108.7 |
| 113.7 | 113.7 | 113.7 | 113.7 |
| 116.5 | 116.6 | 117.3 | 116.8 |
| 118.0 | 118.0 | 118.3 | 118.0 |
| 122.0 | 122.1 | 122.1 | 122.0 |
| 123.1 | 123.1 | 124.4 | 123.4 |
| 125.7 | 126.1 | 125.7 | 125.7 |
| 131.9 | 133.1 | 131.9 | 131.9 |
| 134.3 | 134.4 | 134.3 | 134.3 |
| 136.6 | 136.8 | 136.9 | 136.7 |
| 137.6 | 137.7 | 138.1 | 137.7 |
| 138.5 | 139.3 | 139.0 | 138.5 |
| 144.8 | 144.8 | 146.5 | 144.8 |
| 148.7 | 148.7 | 148.7 | 148.7 |
| 149.2 | 149.4 | 152.0 | 149.3 |
| 152.3 | 152.3 | 153.2 | 152.3 |
| 153.3 | 153.5 | 154.0 | 153.4 |
| 154.5 | 154.6 | 155.2 | 154.5 |
| 156.6 | 156.6 | 156.6 | 156.7 |
| 158.9 | 159.1 | 158.9 | 158.9 |
| 164.0 | 164.9 | 164.1 | 164.3 |
| 165.2 | 165.4 | 166.3 | 165.2 |
| 167.0 | 167.5 | 170.1 | 167.1 |
| 170.1 | 170.7 | 170.9 | 170.4 |
| 173.3 | 173.5 | 174.0 | 173.3 |
| 174.2 | 174.3 | 174.6 | 174.5 |
| 178.3 | 178.3 | 178.4 | 178.3 |
| 179.2 | 179.6 | 179.9 | 179.4 |
| 180.0 | 180.3 | 182.0 | 180.1 |
| 185.3 | 186.2 | 186.1 | 185.3 |
| 187.2 | 187.2 | 187.6 | 187.3 |
| 188.7 | 188.8 | 189.1 | 189.0 |
| 191.0 | 191.2 | 191.1 | 191.1 |
| 191.9 | 192.2 | 192.0 | 191.9 |
| 192.6 | 192.6 | 193.2 | 192.7 |
| 193.6 | 194.1 | 194.7 | 193.7 |
| 195.8 | 198.6 | 196.1 | 195.8 |
| 200.5 | 201.3 | 200.6 | 200.6 |
| 203.0 | 203.5 | 203.0 | 203.4 |
| 204.1 | 204.2 | 204.8 | 204.2 |
| 205.7 | 206.8 | 205.8 | 206.7 |
| 206.8 | 208.3 | 208.3 | 207.3 |
| 208.3 | 209.6 | 210.3 | 208.7 |
| 210.8 | 214.0 | 211.9 | 211.2 |
| 214.2 | 216.1 | 214.6 | 214.2 |
| 216.1 | 216.7 | 216.8 | 216.4 |
| 218.6 | 218.8 | 219.4 | 218.7 |
| 220.3 | 222.2 | 221.6 | 220.4 |
| 222.4 | 223.4 | 225.4 | 223.0 |
| 226.6 | 226.6 | 227.5 | 226.6 |
| 228.9 | 230.4 | 229.5 | 229.1 |
| 232.8 | 234.3 | 232.8 | 232.8 |
| 235.5 | 236.0 | 235.7 | 235.5 |
| 236.2 | 236.6 | 236.3 | 237.2 |
| 237.6 | 238.1 | 240.8 | 238.3 |
| 240.8 | 241.7 | 242.6 | 242.9 |
| 243.8 | 245.1 | 244.3 | 245.5 |
| 245.8 | 247.2 | 246.0 | 246.2 |
| 247.5 | 248.5 | 247.5 | 247.7 |
| 248.8 | 251.6 | 248.9 | 249.1 |
| 251.8 | 251.8 | 252.0 | 251.9 |
| 252.1 | 253.5 | 253.5 | 253.4 |
| 253.5 | 259.9 | 258.4 | 257.1 |
| 260.1 | 260.6 | 260.3 | 260.5 |
| 261.1 | 262.3 | 261.1 | 261.3 |
| 262.8 | 262.9 | 262.8 | 263.0 |
| 264.1 | 265.4 | 264.7 | 264.8 |
| 265.7 | 266.8 | 266.2 | 267.7 |
| 268.1 | 270.1 | 270.5 | 270.3 |
| 270.6 | 271.2 | 273.0 | 272.1 |
| 273.1 | 274.6 | 277.1 | 274.7 |
| 277.2 | 278.0 | 277.3 | 278.0 |
| 278.8 | 280.1 | 280.1 | 278.9 |
| 281.0 | 282.6 | 282.0 | 283.6 |
| 283.9 | 284.3 | 284.3 | 286.6 |
| 287.3 | 288.2 | 289.3 | 288.4 |
| 290.1 | 290.7 | 290.8 | 290.5 |
| 290.9 | 294.8 | 291.5 | 293.8 |
| 299.7 | 301.1 | 300.2 | 299.7 |
| 301.5 | 301.9 | 302.8 | 301.5 |
| 303.2 | 304.0 | 303.3 | 303.9 |
| 307.8 | 312.4 | 307.8 | 310.3 |
| 312.4 | 313.8 | 312.5 | 314.0 |
| 314.1 | 316.6 | 318.0 | 317.3 |
| 319.3 | 319.4 | 320.4 | 320.5 |
| 324.7 | 324.9 | 325.1 | 324.8 |
| 326.6 | 326.8 | 326.6 | 326.7 |
| 334.7 | 335.2 | 335.4 | 334.8 |
| 339.2 | 340.4 | 341.0 | 339.2 |
| 342.9 | 345.2 | 342.9 | 344.9 |
| 345.6 | 347.1 | 345.6 | 348.9 |
| 356.1 | 356.1 | 356.1 | 356.2 |
| 358.3 | 358.5 | 359.7 | 358.4 |
| 365.3 | 365.7 | 365.4 | 366.3 |
| 371.4 | 372.5 | 371.4 | 371.6 |
| 375.1 | 375.2 | 375.2 | 375.1 |
| 379.5 | 380.0 | 380.9 | 379.6 |
| 389.9 | 390.6 | 390.7 | 390.7 |
| 393.2 | 393.4 | 393.2 | 393.4 |
| 396.8 | 396.9 | 396.8 | 397.0 |
| 401.3 | 401.8 | 401.6 | 401.3 |
| 402.6 | 403.0 | 403.0 | 405.2 |
| 405.2 | 407.0 | 406.9 | 405.7 |
| 410.7 | 411.1 | 411.2 | 411.0 |
| 414.9 | 415.0 | 417.2 | 414.9 |
| 420.9 | 420.9 | 425.2 | 420.9 |
| 430.4 | 430.5 | 430.7 | 430.4 |
| 440.0 | 440.0 | 442.8 | 440.2 |
| 452.1 | 455.6 | 454.9 | 452.2 |
| 462.2 | 462.2 | 465.4 | 462.5 |
| 465.6 | 469.0 | 466.8 | 465.6 |
| 470.9 | 472.0 | 472.9 | 472.0 |
| 479.9 | 480.0 | 481.1 | 480.1 |
| 482.6 | 485.2 | 485.9 | 483.0 |
| 487.9 | 491.3 | 488.3 | 488.0 |
| 491.6 | 494.3 | 492.0 | 493.7 |
| 496.9 | 498.8 | 498.3 | 496.9 |
| 502.0 | 506.8 | 502.0 | 502.1 |
| 506.9 | 509.9 | 508.0 | 507.0 |
| 509.9 | 511.6 | 517.8 | 510.0 |
| 517.9 | 518.7 | 519.3 | 518.0 |
| 519.3 | 519.3 | 529.5 | 520.0 |
| 529.5 | 530.3 | 534.9 | 529.7 |
| 534.9 | 535.9 | 545.7 | 543.1 |
| 550.9 | 556.6 | 554.5 | 554.5 |
| 562.4 | 571.4 | 562.9 | 578.8 |
| 580.5 | 580.6 | 586.7 | 590.3 |
| 591.8 | 591.8 | 595.9 | 592.2 |
| 596.1 | 596.3 | 598.3 | 598.6 |
| 599.0 | 600.4 | 604.0 | 604.1 |
| 604.3 | 608.1 | 608.9 | 607.4 |
| 609.5 | 611.9 | 611.6 | 611.2 |
| 612.1 | 616.0 | 615.8 | 613.7 |
| 616.1 | 622.8 | 622.0 | 621.3 |
| 623.1 | 637.7 | 636.8 | 636.6 |
| 637.9 | 642.5 | 643.1 | 640.3 |
| 643.5 | 660.5 | 661.8 | 645.5 |
| 662.2 | 666.1 | 665.5 | 662.2 |
| 666.2 | 674.7 | 674.6 | 667.0 |
| 674.8 | 677.5 | 677.4 | 676.4 |
| 677.5 | 684.9 | 683.7 | 678.0 |
| 685.0 | 698.1 | 687.8 | 688.6 |
| 698.1 | 712.5 | 699.5 | 699.9 |
| 714.4 | 717.8 | 714.6 | 727.9 |
| 733.9 | 734.1 | 734.0 | 740.9 |
| 745.1 | 745.1 | 745.2 | 747.2 |
| 769.6 | 769.6 | 769.7 | 795.0 |

The Lyddane–Sachs–Teller relation checks the bookkeeping: the product of the squared frequencies with the field, over that without it, has to equal ε(0)/ε∞ along q. Along x the product is 3.582, and 8.928/2.493 = 3.582. Along y the product is 3.900, and 9.675/2.481 = 3.900. Along z the product is 2.411, and 6.122/2.539 = 2.411.

Over all directions the highest polar vibration reaches 795 cm⁻¹, against 770 without the field.

#### Error bars

The response was calculated again on the same structure on a mesh of 3×3×2, to see how much rests on the k-points. That run printed:

```
  ε∞ (high-frequency dielectric tensor):
        2.499155     0.002152     0.000733
        0.002152     2.484319     0.004041
        0.000735     0.004042     2.539600
  Born effective charges Z* (e; rows j = field, columns β = displacement):
    site 0:
        -0.37418   -0.01996   -0.03677
         0.00423   -0.38009   -0.15122
        -0.03194   -0.15410   -1.50574
    site 1:
        -0.59616   -0.00404    0.05560
         0.00523   -0.50207   -0.00773
         0.05760    0.04720   -1.44494
    site 2:
        -0.60862   -0.03306    0.05720
        -0.00742   -0.64811    0.01381
         0.09239    0.11910   -2.72888
    site 3:
        -2.66310   -0.01327   -0.26489
         0.10145   -0.63316   -0.02250
        -0.13028   -0.00279   -0.58356
    site 4:
        -0.75409   -0.02602   -0.29600
        -0.01573   -0.71279   -0.06938
        -0.23357   -0.09430   -2.24813
    site 5:
        -0.54766    0.01498    0.00808
         0.04828   -3.14254   -0.05964
         0.01516   -0.02335   -0.60804
    site 6:
        -2.62538   -0.02211   -0.04954
        -0.01327   -0.66913    0.00431
        -0.10981    0.00226   -0.66314
    site 7:
        -0.76431    0.10270   -0.01890
         0.14024   -2.06512   -0.04251
         0.00438   -0.00322   -0.67271
    site 8:
        -0.65632   -0.06934    0.22957
        -0.08296   -0.69862    0.19743
         0.19867    0.13101   -2.57665
    site 9:
        -0.61618    0.00205    0.04701
        -0.00589   -0.62319    0.00633
         0.06695    0.06529   -2.82604
    site 10:
        -2.49753    0.06974   -0.11743
         0.12369   -0.78081   -0.01504
        -0.11990    0.01360   -0.66378
    site 11:
        -0.62971    0.03865   -0.03117
         0.02394   -0.69534   -0.02307
        -0.01052   -0.00906   -1.88135
    site 12:
        -0.49638   -0.01230    0.09536
        -0.00029   -0.55103   -0.00267
         0.09301   -0.00480   -1.88205
    site 13:
        -0.70769   -0.00005   -0.00883
         0.00861   -2.33479   -0.02634
        -0.01391   -0.07354   -0.72634
    site 14:
        -2.81711    0.01403   -0.11980
        -0.13908   -0.60206    0.00778
        -0.03257   -0.00235   -0.53043
    site 15:
        -1.61042   -0.00884    0.18073
         0.01789   -0.75722    0.10152
         0.27656    0.08868   -0.87616
    site 16:
        -0.57533    0.04720    0.00759
         0.07693   -2.69093    0.20519
         0.00901    0.15728   -0.56019
    site 17:
        -0.76281   -0.07611    0.07994
        -0.08407   -0.82268   -0.16015
         0.00672   -0.16799   -1.79947
    site 18:
        -0.56855    0.05792   -0.03060
         0.02350   -2.57461    0.05165
        -0.00548    0.11569   -0.47924
    site 19:
        -0.69920    0.19701   -0.07956
         0.16882   -2.35881    0.12921
        -0.06658    0.15902   -0.75000
    site 20:
        -2.45466   -0.10062   -0.15375
        -0.12789   -0.72484   -0.00807
        -0.21568    0.00082   -0.75702
    site 21:
        -2.74370   -0.04786    0.06031
        -0.08215   -0.51829    0.01354
         0.09868    0.03240   -0.48508
    site 22:
        -0.73145    0.02350   -0.01971
        -0.01350   -0.68526    0.01018
        -0.01161    0.01522   -1.03052
    site 23:
        -0.51016   -0.00486   -0.05388
        -0.00537   -0.56451    0.02945
        -0.08732    0.05001   -1.92666
    site 24:
        -0.70127   -0.12191   -0.02336
        -0.10449   -2.54910   -0.04625
        -0.02844   -0.05855   -0.70657
    site 25:
        -2.78401    0.02874    0.14914
        -0.10997   -0.61598   -0.00731
         0.01821    0.00888   -0.54385
    site 26:
        -1.75466    0.09135    0.04997
         0.03261   -0.94315    0.05996
         0.03476    0.02050   -0.65989
    site 27:
        -0.73611    0.05839   -0.00234
         0.04775   -2.36686   -0.05109
        -0.00385   -0.05355   -0.55408
    site 28:
        -0.52902   -0.01299   -0.03377
        -0.02043   -0.55124   -0.12640
        -0.03976   -0.17296   -2.81144
    site 29:
        -0.50268    0.09269   -0.00490
         0.07144   -2.66665   -0.10312
        -0.03275   -0.00633   -0.44816
    site 30:
        -0.72633    0.05184   -0.01638
        -0.00017   -2.26246   -0.00622
        -0.03762   -0.02206   -0.74856
    site 31:
        -2.59101   -0.01827    0.07866
         0.02881   -0.66208    0.00759
         0.08925    0.02587   -0.70291
    site 32:
        -1.65929   -0.12073    0.10090
        -0.16920   -0.93364    0.05005
         0.14306    0.08916   -0.67832
    site 33:
        -0.73181   -0.01512    0.03810
        -0.02536   -0.72470   -0.03426
         0.02370   -0.03930   -1.08708
    site 34:
        -0.57020   -0.00054   -0.06028
        -0.00339   -0.52544    0.05050
        -0.10490   -0.07847   -1.49008
    site 35:
        -0.82402   -0.24664   -0.21624
        -0.26778   -1.05140   -0.38862
        -0.25285   -0.40204   -1.12712
    site 36:
        -2.69788    0.01810    0.21855
         0.11167   -0.60056    0.00492
         0.14850    0.00319   -0.56868
    site 37:
        -0.72456    0.01083    0.01115
        -0.00873   -0.67195   -0.07183
         0.00472   -0.05770   -2.16053
    site 38:
        -0.60242    0.00211   -0.01721
         0.02924   -2.77101   -0.13990
         0.00299   -0.08859   -0.53422
    site 39:
        -0.71471   -0.04390    0.20971
        -0.06282   -0.89758    0.01376
         0.16095    0.05329   -1.77971
    site 40:
        -0.72189    0.16559   -0.01662
         0.12628   -2.18880    0.14413
        -0.03684    0.11915   -0.65725
    site 41:
        -0.67645   -0.01251    0.01753
        -0.00312   -0.66800    0.13094
         0.05262    0.11613   -2.58631
    site 42:
        -1.69334    0.18054    0.06577
         0.23498   -0.86658    0.07758
         0.09168    0.06636   -0.72868
    site 43:
        -2.71862   -0.04621   -0.01422
        -0.10461   -0.52134    0.02346
         0.07554    0.01315   -0.47084
    site 44:
         4.87124    0.01799    0.13467
        -0.01223    5.04103    0.21821
        -0.06402   -0.05233    4.73672
    site 45:
         4.87828   -0.06693   -0.24755
        -0.05109    4.85617   -0.22033
        -0.03608    0.00225    4.73280
    site 46:
         4.10011    0.17921   -0.16238
        -0.25681    4.11841   -0.10575
         0.05476    0.18902    3.94770
    site 47:
         3.47559   -0.04087   -0.06863
        -0.03968    3.47695   -0.09809
         0.14548    0.06084    3.80437
    site 48:
         3.56485   -0.04374    0.08356
        -0.03042    3.43554    0.03461
        -0.11822   -0.08234    3.60700
    site 49:
         3.93812    0.27535   -0.17497
        -0.08009    3.87225   -0.15617
         0.07993    0.12190    3.79576
    site 50:
         3.93333   -0.22079    0.07202
         0.17659    3.81483    0.22557
        -0.22706   -0.19396    4.11198
    site 51:
         4.94646    0.15079    0.15846
         0.16115    4.93548   -0.00805
         0.10339   -0.03331    4.95975
    site 52:
         4.81693   -0.09559   -0.10024
        -0.00305    4.86487    0.19608
        -0.04736   -0.00737    5.05106
    site 53:
         4.94661   -0.34562    0.23654
         0.18062    4.24192    0.00548
        -0.05778   -0.12567    3.87445
    site 54:
         4.55585    0.01429   -0.06852
        -0.08241    4.46155    0.01810
         0.00251    0.09617    4.75721
    site 55:
         4.64362   -0.01485    0.06236
         0.06952    4.65554    0.12038
         0.00554    0.02658    3.87157
  Z* charge neutrality: 3.767e-4 e pre-enforcement
```

Its mean ε∞ is 2.5077, and its Born charges differ from the first run's by at most 0.002 e.

The mean of ε∞ is 2.50 ± 0.01. Worked out again, it changes by 0.004 with the field's response from the other k-mesh.

The mean static permittivity is 8.24 ± 0.02. Worked out again, it changes by 0.017 with every frequency raised by 0.09%, as the tests moved the first frozen mode, with its noise added in quadrature; by 0.003 with the field's response from the other k-mesh. In quadrature those give 0.018.

The error bars are numerical, and rounded up. They leave out the functional's own error, which is usually the larger, and all effects of temperature.

### Ordering F1-1 (P1)

#### The electrons' response

A steady field polarises the electrons while the nuclei stay where they are. Density-functional perturbation theory gives that response, local fields included, here in HSE06 in our DFT code, starting from a mesh of 2×2×2 k-points. The cell is the one that was relaxed for the vibrations, in r²SCAN+rVV10 with a Hubbard U of 3.79 eV on Fe and 5.39 eV on Mn, and the axes are its Cartesian ones. The gap in this run is 1.90 eV.

It printed the following, with the sites numbered from 0 in the order F1, F2, F3, F4, F5, F6, F7, F8, F9, F10, F11, F12, F13, F14, F15, F16, F17, F18, F19, F20, F21, F22, F23, F24, F25, F26, F27, F28, F29, F30, F31, F32, F33, F34, F35, F36, F37, F38, F39, F40, F41, F42, F43, F44, Ti1, Ti2, Mn1, Mn2, Mn3, Fe1, Fe2, Zr1, Zr2, Sn1, Sn2, Sn3.

```
  ε∞ (high-frequency dielectric tensor):
        2.496825     0.000582     0.002281
        0.000582     2.486903     0.000262
        0.002283     0.000263     2.534364
  Born effective charges Z* (e; rows j = field, columns β = displacement):
    site 0:
        -0.37682   -0.01856   -0.02851
         0.00376   -0.38129   -0.17127
        -0.02441   -0.16478   -1.50861
    site 1:
        -0.58882   -0.00465    0.05742
         0.00810   -0.49671    0.01034
         0.07128    0.06270   -1.44998
    site 2:
        -0.61072   -0.03585    0.05540
        -0.00634   -0.65400    0.01527
         0.08711    0.12631   -2.71295
    site 3:
        -2.65103   -0.01523   -0.27172
         0.09942   -0.63390   -0.02093
        -0.13365   -0.00266   -0.58621
    site 4:
        -0.75695   -0.02461   -0.28100
        -0.01212   -0.71075   -0.06143
        -0.22789   -0.08994   -2.24894
    site 5:
        -0.54948    0.00085    0.00846
         0.03945   -3.13864   -0.06658
         0.01431   -0.02393   -0.60745
    site 6:
        -2.61496   -0.04089   -0.05018
        -0.00977   -0.68394    0.00532
        -0.10455    0.00365   -0.65760
    site 7:
        -0.75488    0.08374   -0.01657
         0.12883   -2.09239   -0.04481
         0.00981   -0.01675   -0.67947
    site 8:
        -0.67447   -0.06640    0.23212
        -0.08294   -0.68847    0.19997
         0.19676    0.13420   -2.57191
    site 9:
        -0.61841    0.00544    0.03849
        -0.00764   -0.62922    0.00951
         0.06293    0.05370   -2.81797
    site 10:
        -2.27602    0.05633   -0.12165
         0.11831   -0.78756   -0.01487
        -0.15496    0.01695   -0.69486
    site 11:
        -0.73655    0.01945   -0.02601
        -0.00234   -0.82984   -0.01900
         0.00616   -0.00313   -1.07444
    site 12:
        -0.48492   -0.01325    0.10068
         0.00102   -0.54554   -0.02653
         0.10609   -0.02845   -1.87054
    site 13:
        -0.67633   -0.03957   -0.00332
        -0.05278   -2.64084   -0.08699
        -0.01420   -0.12280   -0.67258
    site 14:
        -2.82394    0.01648   -0.10475
        -0.13031   -0.60290    0.00913
        -0.03010    0.00147   -0.52754
    site 15:
        -1.83668    0.13563    0.05284
         0.16575   -0.73517    0.14091
         0.12514    0.13403   -0.86443
    site 16:
        -0.57892    0.03571    0.01036
         0.05860   -2.68567    0.22601
         0.00390    0.16808   -0.55824
    site 17:
        -0.74832   -0.08728    0.24038
        -0.09690   -0.80070    0.03547
         0.18212    0.07829   -1.76051
    site 18:
        -0.57800    0.06549   -0.03598
         0.02383   -2.61853    0.06419
        -0.00993    0.13840   -0.49508
    site 19:
        -0.71286    0.19681   -0.07776
         0.15805   -2.36501    0.13369
        -0.06961    0.16184   -0.73564
    site 20:
        -2.87428   -0.11008   -0.20280
        -0.10611   -0.67707   -0.01124
        -0.23562   -0.00738   -0.70166
    site 21:
        -2.73407   -0.03870    0.05726
        -0.05188   -0.50948    0.01070
         0.08049    0.03035   -0.48981
    site 22:
        -0.73178    0.01922   -0.01403
        -0.01426   -0.68566    0.01129
        -0.01185    0.02070   -1.04844
    site 23:
        -0.50692   -0.00589   -0.06769
        -0.00829   -0.55119    0.03601
        -0.11025    0.04867   -1.91358
    site 24:
        -0.71163   -0.13007   -0.02423
        -0.10556   -2.53324   -0.04518
        -0.02502   -0.05337   -0.69285
    site 25:
        -2.77645    0.03093    0.15515
        -0.10067   -0.61844   -0.00583
         0.02582    0.00489   -0.54080
    site 26:
        -1.57283   -0.03443    0.09391
        -0.07617   -0.94474    0.05768
         0.10731    0.01767   -0.71472
    site 27:
        -0.73639    0.06048   -0.00113
         0.04214   -2.34552   -0.06886
        -0.00299   -0.05023   -0.56360
    site 28:
        -0.53409   -0.01069   -0.02576
        -0.02037   -0.54901   -0.12025
        -0.03370   -0.15944   -2.82999
    site 29:
        -0.50633    0.10889   -0.01171
         0.11723   -2.43159   -0.07980
        -0.03588   -0.00232   -0.45993
    site 30:
        -0.69850    0.13089   -0.02183
         0.07775   -2.54710    0.04320
        -0.03084   -0.00008   -0.70200
    site 31:
        -2.57940    0.00305    0.07684
         0.02740   -0.67712    0.00760
         0.08666    0.02394   -0.69522
    site 32:
        -1.54549   -0.02149    0.07949
        -0.09373   -0.94863    0.05298
         0.12007    0.08919   -0.72287
    site 33:
        -0.72359   -0.01297    0.03318
        -0.02253   -0.72852   -0.03983
         0.02512   -0.04250   -1.10169
    site 34:
        -0.56503    0.00091   -0.06662
        -0.00534   -0.52305    0.04543
        -0.11159   -0.08411   -1.45832
    site 35:
        -0.88487   -0.25287   -0.22015
        -0.27201   -1.02925   -0.37329
        -0.25691   -0.38439   -1.09303
    site 36:
        -2.69331    0.02355    0.20715
         0.11794   -0.60051    0.00548
         0.14847    0.00271   -0.57164
    site 37:
        -0.72190    0.00685    0.00494
        -0.00814   -0.67684   -0.07321
         0.00500   -0.07186   -2.16518
    site 38:
        -0.60281   -0.00481   -0.01795
         0.01867   -2.76063   -0.11486
         0.00677   -0.08745   -0.53740
    site 39:
        -0.69070   -0.03795    0.10430
        -0.06741   -0.89177   -0.19152
         0.03170   -0.20276   -1.72283
    site 40:
        -0.74246    0.10003   -0.00795
         0.06811   -2.01682    0.13920
        -0.03893    0.14169   -0.69402
    site 41:
        -0.63743   -0.00046   -0.01041
         0.00363   -0.61995    0.11594
         0.00606    0.11575   -2.94743
    site 42:
        -1.89458    0.05533    0.16596
         0.09949   -0.88711    0.10395
         0.18959    0.09240   -0.67776
    site 43:
        -2.71713   -0.05064   -0.01276
        -0.12068   -0.51577    0.02207
         0.08126    0.01447   -0.47997
    site 44:
         4.85377    0.02873    0.13238
        -0.01973    5.02974    0.21299
        -0.07612   -0.02857    4.71896
    site 45:
         4.88513   -0.06888   -0.24675
        -0.04052    4.84946   -0.23586
        -0.00712   -0.02380    4.70689
    site 46:
         4.08592    0.15988   -0.15291
        -0.26806    4.04994   -0.11233
         0.05568    0.17825    3.95337
    site 47:
         3.46652   -0.03844   -0.06271
        -0.02840    3.47249   -0.09605
         0.14967    0.06606    3.77033
    site 48:
         3.57115   -0.03156    0.09783
        -0.02840    3.41671    0.02724
        -0.11171   -0.08748    3.66572
    site 49:
         3.93068    0.29143   -0.16626
        -0.09261    3.92355   -0.14947
         0.07400    0.12974    3.77790
    site 50:
         3.92500   -0.24590    0.06608
         0.18851    3.86936    0.21071
        -0.21903   -0.20306    4.09785
    site 51:
         5.13188    0.14847    0.15419
         0.15980    4.88103    0.00173
         0.11795   -0.00987    4.90547
    site 52:
         5.18069    0.03387   -0.03686
        -0.06694    4.91026   -0.03150
         0.02704    0.04612    5.20418
    site 53:
         4.93856   -0.32246    0.22279
         0.17110    4.20893    0.01019
        -0.05916   -0.14142    3.90438
    site 54:
         4.56247   -0.01679    0.06733
         0.08886    4.69562    0.10268
         0.00530   -0.00345    3.88958
    site 55:
         4.49927   -0.03707   -0.12696
         0.03315    4.68297    0.19464
        -0.07353   -0.00624    4.02507
  Z* charge neutrality: 3.645e-4 e pre-enforcement
```

The principal values of the electronic permittivity ε∞ are 2.487, 2.497 and 2.535, with a mean of 2.506. Their square roots, 1.577, 1.580 and 1.592, are the refractive indices well below the gap and above the vibrations.

The log of the vibrations tells of the spins and the U.

With spin, this code has no perturbation theory for an electric field in r²SCAN, so that is in the hybrid HSE06, without a U, on the same structure and in the same spin order.

#### Born charges

A Born charge Z*(αβ) is the dipole along α that appears for each Å that the atom moves along β, which is also the force along β in a field along α. The charges have to sum to zero over the cell. Our DFT code's raw ones missed that by 0.00036 e, which it took off itself. The printed tensors come to the following in e, for one atom of each site:

| Site | Atoms | Mean | Principal values of the symmetric part |
| --- | --- | --- | --- |
| F1 | 1 | -0.756 | -1.53 -0.38 -0.36 |
| F2 | 1 | -0.845 | -1.46 -0.58 -0.50 |
| F3 | 1 | -1.326 | -2.72 -0.66 -0.60 |
| F4 | 1 | -1.290 | -2.67 -0.64 -0.56 |
| F5 | 1 | -1.239 | -2.29 -0.72 -0.70 |
| F6 | 1 | -1.432 | -3.14 -0.61 -0.55 |
| F7 | 1 | -1.319 | -2.62 -0.68 -0.65 |
| F8 | 1 | -1.176 | -2.10 -0.75 -0.68 |
| F9 | 1 | -1.312 | -2.61 -0.72 -0.61 |
| F10 | 1 | -1.355 | -2.82 -0.63 -0.62 |
| F11 | 1 | -1.253 | -2.29 -0.78 -0.68 |
| F12 | 1 | -0.880 | -1.08 -0.83 -0.74 |
| F13 | 1 | -0.967 | -1.88 -0.55 -0.48 |
| F14 | 1 | -1.330 | -2.65 -0.68 -0.66 |
| F15 | 1 | -1.318 | -2.83 -0.60 -0.52 |
| F16 | 1 | -1.145 | -1.86 -0.95 -0.62 |
| F17 | 1 | -1.274 | -2.70 -0.58 -0.54 |
| F18 | 1 | -1.103 | -1.81 -0.84 -0.66 |
| F19 | 1 | -1.231 | -2.62 -0.58 -0.49 |
| F20 | 1 | -1.271 | -2.40 -0.77 -0.65 |
| F21 | 1 | -1.418 | -2.90 -0.68 -0.67 |
| F22 | 1 | -1.244 | -2.74 -0.52 -0.48 |
| F23 | 1 | -0.822 | -1.05 -0.73 -0.68 |
| F24 | 1 | -0.991 | -1.92 -0.55 -0.50 |
| F25 | 1 | -1.313 | -2.54 -0.72 -0.68 |
| F26 | 1 | -1.312 | -2.78 -0.62 -0.54 |
| F27 | 1 | -1.077 | -1.59 -0.94 -0.70 |
| F28 | 1 | -1.215 | -2.35 -0.73 -0.56 |
| F29 | 1 | -1.304 | -2.84 -0.55 -0.52 |
| F30 | 1 | -1.133 | -2.44 -0.51 -0.45 |
| F31 | 1 | -1.316 | -2.55 -0.72 -0.67 |
| F32 | 1 | -1.317 | -2.58 -0.70 -0.67 |
| F33 | 1 | -1.072 | -1.56 -0.96 -0.69 |
| F34 | 1 | -0.851 | -1.11 -0.74 -0.70 |
| F35 | 1 | -0.849 | -1.47 -0.56 -0.52 |
| F36 | 1 | -1.002 | -1.61 -0.73 -0.66 |
| F37 | 1 | -1.288 | -2.71 -0.60 -0.55 |
| F38 | 1 | -1.188 | -2.17 -0.72 -0.67 |
| F39 | 1 | -1.300 | -2.77 -0.60 -0.53 |
| F40 | 1 | -1.102 | -1.77 -0.87 -0.66 |
| F41 | 1 | -1.151 | -2.04 -0.74 -0.68 |
| F42 | 1 | -1.402 | -2.95 -0.64 -0.61 |
| F43 | 1 | -1.153 | -1.92 -0.93 -0.61 |
| F44 | 1 | -1.238 | -2.72 -0.52 -0.47 |
| Ti1 | 1 | 4.867 | 4.69 4.86 5.06 |
| Ti2 | 1 | 4.814 | 4.57 4.92 4.95 |
| Mn1 | 1 | 4.030 | 3.94 4.01 4.14 |
| Mn2 | 1 | 3.570 | 3.43 3.50 3.78 |
| Mn3 | 1 | 3.551 | 3.41 3.58 3.67 |
| Fe1 | 1 | 3.877 | 3.76 3.84 4.03 |
| Fe2 | 1 | 3.964 | 3.85 3.91 4.13 |
| Zr1 | 1 | 4.973 | 4.77 4.90 5.25 |
| Zr2 | 1 | 5.098 | 4.91 5.18 5.21 |
| Sn1 | 1 | 4.351 | 3.89 4.21 4.95 |
| Sn2 | 1 | 4.383 | 3.88 4.55 4.71 |
| Sn3 | 1 | 4.402 | 3.99 4.52 4.70 |

The mean Born charges are -1.18 on F (nominally -1), +4.84 on Ti (nominally +4), +3.72 on Mn (nominally +4), +3.92 on Fe (nominally +2), +5.04 on Zr (nominally +4) and +4.38 on Sn (nominally +4). A Born charge differs from the ion's own charge because electrons shift along the bonds as their lengths change. The nominal charges are only those assumed for the formula, and needn't be the ions' own.

#### The lattice's part

In a slow field the ions move too, along the modes that were calculated for the vibrations at Γ. A mode with the mass-weighted eigenvector e has the dipole p(α) = Σ Z*(αβ) e(β)/√m, summed over the atoms, and adds 4π(e²/4πε₀) p(α) p(β)/(V ω²) to the permittivity, where e²/4πε₀ = 14.400 eV Å.

For the mode that adds most, at 130 cm⁻¹ (A), |p|² is 0.19257 e²/amu, ω² is 0.06227 eV/Å²/amu and V is 707.16 Å³. So it adds 4π × 14.400 × 0.19257/(707.16 × 0.06227) = 0.791 to the trace, or 0.264 to the mean. All the real modes that carry a dipole follow.

| cm⁻¹ | Symmetry | Dipole p (e/√amu) | Δε xx | yy | zz | yz | xz | xy | Mean |
| --- | --- | --- | --- | --- | --- | --- | --- | --- | --- |
| 40.1 | A | -0.0096 0.0071 0.0175 | 0.004 | 0.002 | 0.013 | 0.005 | -0.007 | -0.003 | 0.006 |
| 51.4 | A | 0.0692 0.1084 -0.0051 | 0.126 | 0.310 | 0.001 | -0.015 | -0.009 | 0.198 | 0.146 |
| 52.9 | A | 0.0624 -0.0380 0.0204 | 0.097 | 0.036 | 0.010 | -0.019 | 0.032 | -0.059 | 0.048 |
| 60.2 | A | -0.0735 -0.0163 0.0009 | 0.104 | 0.005 | 0.000 | 0.000 | -0.001 | 0.023 | 0.036 |
| 62.5 | A | -0.0243 0.0377 0.0136 | 0.011 | 0.025 | 0.003 | 0.009 | -0.006 | -0.016 | 0.013 |
| 65.2 | A | 0.0391 -0.0207 -0.0205 | 0.025 | 0.007 | 0.007 | 0.007 | -0.013 | -0.013 | 0.013 |
| 66.0 | A | -0.0552 0.0175 -0.0117 | 0.049 | 0.005 | 0.002 | -0.003 | 0.010 | -0.015 | 0.019 |
| 68.9 | A | 0.0342 -0.0263 0.0125 | 0.017 | 0.010 | 0.002 | -0.005 | 0.006 | -0.013 | 0.010 |
| 75.2 | A | 0.0039 -0.0012 0.0153 | 0.000 | 0.000 | 0.003 | 0.000 | 0.001 | 0.000 | 0.001 |
| 75.8 | A | -0.0003 -0.0706 -0.0131 | 0.000 | 0.060 | 0.002 | 0.011 | 0.000 | 0.000 | 0.021 |
| 78.4 | A | -0.0473 0.0697 0.0001 | 0.025 | 0.055 | 0.000 | 0.000 | 0.000 | -0.037 | 0.027 |
| 83.4 | A | 0.0252 0.0942 -0.0031 | 0.006 | 0.089 | 0.000 | -0.003 | -0.001 | 0.024 | 0.032 |
| 89.6 | A | -0.0205 0.0256 -0.0051 | 0.004 | 0.006 | 0.000 | -0.001 | 0.001 | -0.005 | 0.003 |
| 91.2 | A | -0.0313 -0.0562 -0.0303 | 0.008 | 0.026 | 0.008 | 0.014 | 0.008 | 0.015 | 0.014 |
| 93.1 | A | 0.0194 -0.0398 0.0085 | 0.003 | 0.013 | 0.001 | -0.003 | 0.001 | -0.006 | 0.005 |
| 98.1 | A | 0.0148 -0.0022 -0.0500 | 0.002 | 0.000 | 0.018 | 0.001 | -0.005 | 0.000 | 0.007 |
| 100.7 | A | 0.0657 -0.0793 0.0130 | 0.030 | 0.043 | 0.001 | -0.007 | 0.006 | -0.036 | 0.025 |
| 106.5 | A | -0.0794 0.0618 0.0164 | 0.039 | 0.023 | 0.002 | 0.006 | -0.008 | -0.030 | 0.021 |
| 109.9 | A | -0.0416 0.0392 0.0355 | 0.010 | 0.009 | 0.007 | 0.008 | -0.009 | -0.009 | 0.009 |
| 113.2 | A | 0.0071 0.0107 -0.0432 | 0.000 | 0.001 | 0.010 | -0.003 | -0.002 | 0.000 | 0.004 |
| 116.1 | A | 0.0187 -0.1502 0.0910 | 0.002 | 0.116 | 0.043 | -0.071 | 0.009 | -0.014 | 0.054 |
| 117.7 | A | -0.0177 -0.0547 0.0280 | 0.002 | 0.015 | 0.004 | -0.008 | -0.002 | 0.005 | 0.007 |
| 121.3 | A | -0.1747 -0.3383 -0.0130 | 0.144 | 0.542 | 0.001 | 0.021 | 0.011 | 0.280 | 0.229 |
| 121.9 | A | 0.0229 -0.1433 0.0497 | 0.002 | 0.096 | 0.012 | -0.033 | 0.005 | -0.015 | 0.037 |
| 124.4 | A | 0.1194 -0.1773 -0.0862 | 0.064 | 0.141 | 0.033 | 0.069 | -0.046 | -0.095 | 0.080 |
| 130.1 | A | 0.0036 0.4367 -0.0425 | 0.000 | 0.784 | 0.007 | -0.076 | -0.001 | 0.006 | 0.264 |
| 130.8 | A | -0.0459 0.0203 -0.0341 | 0.009 | 0.002 | 0.005 | -0.003 | 0.006 | -0.004 | 0.005 |
| 134.9 | A | -0.0781 -0.0480 -0.0160 | 0.023 | 0.009 | 0.001 | 0.003 | 0.005 | 0.014 | 0.011 |
| 136.6 | A | -0.1186 0.1573 0.0339 | 0.052 | 0.092 | 0.004 | 0.020 | -0.015 | -0.070 | 0.050 |
| 139.0 | A | -0.2224 0.0745 0.0103 | 0.178 | 0.020 | 0.000 | 0.003 | -0.008 | -0.060 | 0.066 |
| 141.6 | A | 0.1786 -0.0193 -0.0253 | 0.111 | 0.001 | 0.002 | 0.002 | -0.016 | -0.012 | 0.038 |
| 146.8 | A | -0.0065 -0.2249 0.0241 | 0.000 | 0.163 | 0.002 | -0.017 | -0.001 | 0.005 | 0.055 |
| 147.3 | A | -0.0735 -0.0500 -0.0595 | 0.017 | 0.008 | 0.011 | 0.010 | 0.014 | 0.012 | 0.012 |
| 151.8 | A | 0.1275 0.2800 0.0220 | 0.049 | 0.237 | 0.001 | 0.019 | 0.008 | 0.108 | 0.096 |
| 153.3 | A | -0.0705 -0.0506 -0.0485 | 0.015 | 0.008 | 0.007 | 0.007 | 0.010 | 0.011 | 0.010 |
| 154.5 | A | 0.1027 0.0091 -0.0250 | 0.031 | 0.000 | 0.002 | -0.001 | -0.007 | 0.003 | 0.011 |
| 157.2 | A | 0.0560 -0.0676 0.0151 | 0.009 | 0.013 | 0.001 | -0.003 | 0.002 | -0.011 | 0.007 |
| 159.4 | A | 0.2688 -0.2054 0.0356 | 0.198 | 0.116 | 0.003 | -0.020 | 0.026 | -0.151 | 0.106 |
| 162.2 | A | 0.0308 -0.1656 0.0541 | 0.003 | 0.073 | 0.008 | -0.024 | 0.004 | -0.013 | 0.028 |
| 164.2 | A | -0.1248 -0.4172 -0.0791 | 0.040 | 0.449 | 0.016 | 0.085 | 0.025 | 0.134 | 0.169 |
| 165.3 | A | -0.2186 -0.0115 -0.0344 | 0.122 | 0.000 | 0.003 | 0.001 | 0.019 | 0.006 | 0.042 |
| 169.4 | A | -0.0660 -0.0766 0.1098 | 0.011 | 0.014 | 0.029 | -0.020 | -0.018 | 0.012 | 0.018 |
| 173.3 | A | -0.1904 -0.1161 0.0400 | 0.084 | 0.031 | 0.004 | -0.011 | -0.018 | 0.051 | 0.040 |
| 174.1 | A | 0.0102 -0.1580 0.0544 | 0.000 | 0.057 | 0.007 | -0.020 | 0.001 | -0.004 | 0.021 |
| 178.1 | A | -0.1677 0.0967 -0.0027 | 0.062 | 0.021 | 0.000 | -0.001 | 0.001 | -0.036 | 0.027 |
| 178.8 | A | -0.2203 0.3202 -0.0209 | 0.106 | 0.223 | 0.001 | -0.015 | 0.010 | -0.153 | 0.110 |
| 182.2 | A | 0.0727 0.0206 0.1073 | 0.011 | 0.001 | 0.024 | 0.005 | 0.016 | 0.003 | 0.012 |
| 184.6 | A | 0.1896 -0.1342 0.0307 | 0.073 | 0.037 | 0.002 | -0.008 | 0.012 | -0.052 | 0.037 |
| 186.0 | A | -0.1457 0.0684 0.0017 | 0.043 | 0.009 | 0.000 | 0.000 | -0.001 | -0.020 | 0.017 |
| 188.3 | A | 0.0448 -0.1464 0.1167 | 0.004 | 0.042 | 0.027 | -0.034 | 0.010 | -0.013 | 0.024 |
| 190.2 | A | -0.1446 -0.0929 -0.0091 | 0.040 | 0.017 | 0.000 | 0.002 | 0.003 | 0.026 | 0.019 |
| 191.3 | A | -0.3412 0.0589 0.0967 | 0.221 | 0.007 | 0.018 | 0.011 | -0.063 | -0.038 | 0.082 |
| 192.0 | A | 0.2232 0.0454 0.1403 | 0.094 | 0.004 | 0.037 | 0.012 | 0.059 | 0.019 | 0.045 |
| 193.0 | A | 0.2250 -0.2792 -0.0840 | 0.095 | 0.146 | 0.013 | 0.044 | -0.035 | -0.117 | 0.084 |
| 194.9 | A | -0.4326 -0.1668 0.1281 | 0.343 | 0.051 | 0.030 | -0.039 | -0.102 | 0.132 | 0.141 |
| 199.5 | A | -0.3949 -0.1837 -0.1608 | 0.273 | 0.059 | 0.045 | 0.052 | 0.111 | 0.127 | 0.126 |
| 202.5 | A | 0.0359 0.2165 0.0849 | 0.002 | 0.080 | 0.012 | 0.031 | 0.005 | 0.013 | 0.031 |
| 204.1 | A | 0.3522 -0.1165 0.0859 | 0.207 | 0.023 | 0.012 | -0.017 | 0.050 | -0.069 | 0.081 |
| 204.6 | A | -0.2901 -0.1223 0.1253 | 0.140 | 0.025 | 0.026 | -0.025 | -0.060 | 0.059 | 0.064 |
| 206.1 | A | 0.4270 -0.2686 -0.1619 | 0.299 | 0.118 | 0.043 | 0.071 | -0.113 | -0.188 | 0.153 |
| 207.6 | A | -0.2193 -0.1624 0.0345 | 0.078 | 0.043 | 0.002 | -0.009 | -0.012 | 0.058 | 0.041 |
| 210.4 | A | 0.0707 -0.0991 0.1961 | 0.008 | 0.015 | 0.060 | -0.031 | 0.022 | -0.011 | 0.028 |
| 213.6 | A | 0.0352 -0.0316 0.0806 | 0.002 | 0.002 | 0.010 | -0.004 | 0.004 | -0.002 | 0.004 |
| 214.6 | A | 0.1544 -0.4012 -0.0840 | 0.036 | 0.243 | 0.011 | 0.051 | -0.020 | -0.094 | 0.097 |
| 221.0 | A | 0.2463 0.0081 0.0942 | 0.086 | 0.000 | 0.013 | 0.001 | 0.033 | 0.003 | 0.033 |
| 221.6 | A | 0.0256 -0.3149 -0.0901 | 0.001 | 0.140 | 0.011 | 0.040 | -0.003 | -0.011 | 0.051 |
| 223.0 | A | -0.2599 -0.2624 0.2455 | 0.095 | 0.096 | 0.084 | -0.090 | -0.089 | 0.095 | 0.092 |
| 226.9 | A | -0.0485 -0.0112 0.0885 | 0.003 | 0.000 | 0.011 | -0.001 | -0.006 | 0.001 | 0.005 |
| 230.0 | A | 0.2677 -0.0437 -0.0611 | 0.094 | 0.003 | 0.005 | 0.004 | -0.022 | -0.015 | 0.034 |
| 230.8 | A | -0.0006 0.1501 -0.1153 | 0.000 | 0.029 | 0.017 | -0.023 | 0.000 | 0.000 | 0.016 |
| 233.0 | A | -0.0574 0.1179 -0.2723 | 0.004 | 0.018 | 0.095 | -0.041 | 0.020 | -0.009 | 0.039 |
| 236.3 | A | -0.2710 0.2571 -0.0838 | 0.092 | 0.082 | 0.009 | -0.027 | 0.028 | -0.087 | 0.061 |
| 237.0 | A | -0.1116 -0.3848 -0.2015 | 0.015 | 0.183 | 0.050 | 0.096 | 0.028 | 0.053 | 0.083 |
| 240.5 | A | -0.1477 0.0687 0.3085 | 0.026 | 0.006 | 0.115 | 0.026 | -0.055 | -0.012 | 0.049 |
| 243.0 | A | 0.6158 -0.0150 -0.3249 | 0.447 | 0.000 | 0.124 | 0.006 | -0.236 | -0.011 | 0.190 |
| 244.9 | A | -0.1312 -0.2368 -0.2622 | 0.020 | 0.065 | 0.080 | 0.072 | 0.040 | 0.036 | 0.055 |
| 246.4 | A | -0.1897 -0.0955 -0.3742 | 0.041 | 0.010 | 0.161 | 0.041 | 0.081 | 0.021 | 0.071 |
| 248.8 | A | 0.0552 0.1487 0.1949 | 0.003 | 0.025 | 0.043 | 0.033 | 0.012 | 0.009 | 0.024 |
| 250.0 | A | -0.1118 -0.1718 0.1027 | 0.014 | 0.033 | 0.012 | -0.020 | -0.013 | 0.021 | 0.020 |
| 252.1 | A | -0.0051 -0.1712 -0.2052 | 0.000 | 0.032 | 0.046 | 0.038 | 0.001 | 0.001 | 0.026 |
| 253.0 | A | -0.0825 0.0806 0.1417 | 0.007 | 0.007 | 0.022 | 0.012 | -0.013 | -0.007 | 0.012 |
| 256.9 | A | 0.1431 -0.1706 -0.3063 | 0.022 | 0.031 | 0.099 | 0.055 | -0.046 | -0.026 | 0.050 |
| 259.4 | A | -0.0426 0.2061 -0.3020 | 0.002 | 0.044 | 0.094 | -0.064 | 0.013 | -0.009 | 0.047 |
| 260.7 | A | 0.0817 0.0263 -0.1043 | 0.007 | 0.001 | 0.011 | -0.003 | -0.009 | 0.002 | 0.006 |
| 263.7 | A | 0.2855 0.0188 0.0325 | 0.082 | 0.000 | 0.001 | 0.001 | 0.009 | 0.005 | 0.028 |
| 264.5 | A | -0.0108 0.2597 -0.1989 | 0.000 | 0.067 | 0.039 | -0.051 | 0.002 | -0.003 | 0.036 |
| 268.9 | A | -0.0784 -0.0726 0.1669 | 0.006 | 0.005 | 0.027 | -0.012 | -0.013 | 0.005 | 0.013 |
| 271.1 | A | -0.0221 -0.1928 0.0256 | 0.000 | 0.035 | 0.001 | -0.005 | -0.001 | 0.004 | 0.012 |
| 271.3 | A | 0.0315 0.2809 -0.0138 | 0.001 | 0.075 | 0.000 | -0.004 | 0.000 | 0.008 | 0.025 |
| 275.0 | A | 0.0351 0.0620 0.2200 | 0.001 | 0.004 | 0.045 | 0.013 | 0.007 | 0.002 | 0.016 |
| 277.1 | A | 0.1459 0.2248 -0.2127 | 0.019 | 0.046 | 0.041 | -0.043 | -0.028 | 0.030 | 0.035 |
| 279.6 | A | -0.0356 -0.0559 0.2949 | 0.001 | 0.003 | 0.077 | -0.015 | -0.009 | 0.002 | 0.027 |
| 283.3 | A | -0.0374 0.1234 -0.1009 | 0.001 | 0.013 | 0.009 | -0.011 | 0.003 | -0.004 | 0.008 |
| 286.1 | A | -0.0773 0.0835 -0.0894 | 0.005 | 0.006 | 0.007 | -0.006 | 0.006 | -0.005 | 0.006 |
| 288.7 | A | -0.1469 -0.0080 0.0784 | 0.018 | 0.000 | 0.005 | -0.001 | -0.010 | 0.001 | 0.008 |
| 290.0 | A | 0.3053 -0.1406 -0.0665 | 0.077 | 0.016 | 0.004 | 0.008 | -0.017 | -0.036 | 0.032 |
| 296.5 | A | -0.1065 -0.2443 0.0474 | 0.009 | 0.047 | 0.002 | -0.009 | -0.004 | 0.021 | 0.019 |
| 299.3 | A | 0.0215 -0.0955 0.0199 | 0.000 | 0.007 | 0.000 | -0.001 | 0.000 | -0.002 | 0.003 |
| 302.3 | A | 0.1498 -0.0366 0.1678 | 0.017 | 0.001 | 0.021 | -0.005 | 0.019 | -0.004 | 0.013 |
| 305.9 | A | 0.2392 0.0055 0.1332 | 0.043 | 0.000 | 0.013 | 0.001 | 0.024 | 0.001 | 0.019 |
| 311.6 | A | -0.0701 -0.2157 0.1588 | 0.004 | 0.033 | 0.018 | -0.025 | -0.008 | 0.011 | 0.018 |
| 317.8 | A | 0.1333 0.1256 0.1973 | 0.012 | 0.011 | 0.027 | 0.017 | 0.018 | 0.012 | 0.017 |
| 320.7 | A | -0.0109 -0.0531 -0.0319 | 0.000 | 0.002 | 0.001 | 0.001 | 0.000 | 0.000 | 0.001 |
| 323.7 | A | -0.1403 -0.1813 -0.1661 | 0.013 | 0.022 | 0.018 | 0.020 | 0.015 | 0.017 | 0.018 |
| 330.6 | A | -0.1630 -0.1586 -0.0606 | 0.017 | 0.016 | 0.002 | 0.006 | 0.006 | 0.016 | 0.012 |
| 336.6 | A | 0.0702 -0.0951 0.2131 | 0.003 | 0.006 | 0.028 | -0.012 | 0.009 | -0.004 | 0.012 |
| 338.6 | A | 0.2333 -0.0669 0.2753 | 0.033 | 0.003 | 0.046 | -0.011 | 0.039 | -0.009 | 0.027 |
| 341.1 | A | 0.2639 0.2655 0.0600 | 0.042 | 0.042 | 0.002 | 0.010 | 0.009 | 0.042 | 0.029 |
| 343.1 | A | 0.0412 0.1555 0.0337 | 0.001 | 0.014 | 0.001 | 0.003 | 0.001 | 0.004 | 0.005 |
| 346.8 | A | 0.0073 0.0784 0.0928 | 0.000 | 0.004 | 0.005 | 0.004 | 0.000 | 0.000 | 0.003 |
| 355.7 | A | -0.1118 -0.1305 0.0525 | 0.007 | 0.009 | 0.002 | -0.004 | -0.003 | 0.008 | 0.006 |
| 364.9 | A | 0.0998 0.0218 0.1344 | 0.005 | 0.000 | 0.009 | 0.002 | 0.007 | 0.001 | 0.005 |
| 373.6 | A | 0.1460 -0.1462 0.0475 | 0.011 | 0.011 | 0.001 | -0.003 | 0.003 | -0.011 | 0.007 |
| 376.2 | A | 0.0946 -0.0229 0.0302 | 0.004 | 0.000 | 0.000 | 0.000 | 0.001 | -0.001 | 0.002 |
| 384.6 | A | 0.1746 0.2327 -0.0591 | 0.014 | 0.025 | 0.002 | -0.006 | -0.005 | 0.019 | 0.014 |
| 387.6 | A | 0.0511 0.0725 -0.0586 | 0.001 | 0.002 | 0.002 | -0.002 | -0.001 | 0.002 | 0.002 |
| 394.5 | A | -0.2291 0.0525 0.0300 | 0.023 | 0.001 | 0.000 | 0.001 | -0.003 | -0.005 | 0.008 |
| 396.7 | A | 0.0663 -0.0302 -0.1124 | 0.002 | 0.000 | 0.006 | 0.002 | -0.003 | -0.001 | 0.003 |
| 398.9 | A | 0.1976 -0.0199 0.0157 | 0.017 | 0.000 | 0.000 | 0.000 | 0.001 | -0.002 | 0.006 |
| 407.6 | A | 0.0390 0.1509 0.2931 | 0.001 | 0.010 | 0.036 | 0.019 | 0.005 | 0.002 | 0.015 |
| 411.8 | A | -0.1912 -0.0195 -0.0006 | 0.015 | 0.000 | 0.000 | 0.000 | 0.000 | 0.002 | 0.005 |
| 412.7 | A | 0.0778 0.1267 -0.0528 | 0.002 | 0.007 | 0.001 | -0.003 | -0.002 | 0.004 | 0.003 |
| 416.1 | A | 0.0367 -0.3436 -0.0446 | 0.001 | 0.047 | 0.001 | 0.006 | -0.001 | -0.005 | 0.016 |
| 426.3 | A | 0.2078 0.6995 -0.0465 | 0.017 | 0.187 | 0.001 | -0.012 | -0.004 | 0.056 | 0.068 |
| 429.5 | A | 0.4508 -0.3896 0.1346 | 0.077 | 0.057 | 0.007 | -0.020 | 0.023 | -0.066 | 0.047 |
| 437.5 | A | -0.6447 0.3492 -0.0341 | 0.151 | 0.044 | 0.000 | -0.004 | 0.008 | -0.082 | 0.065 |
| 445.9 | A | 0.0984 0.4619 -0.0272 | 0.003 | 0.075 | 0.000 | -0.004 | -0.001 | 0.016 | 0.026 |
| 456.2 | A | 0.2167 0.3255 -0.2179 | 0.016 | 0.035 | 0.016 | -0.024 | -0.016 | 0.024 | 0.022 |
| 464.8 | A | -0.0369 -0.2909 -0.2239 | 0.000 | 0.027 | 0.016 | 0.021 | 0.003 | 0.003 | 0.015 |
| 474.1 | A | 0.2031 0.3965 -0.1856 | 0.013 | 0.049 | 0.011 | -0.023 | -0.012 | 0.025 | 0.024 |
| 477.7 | A | 0.6354 -0.7145 -0.0259 | 0.123 | 0.156 | 0.000 | 0.006 | -0.005 | -0.138 | 0.093 |
| 480.1 | A | 0.0542 -0.2727 -0.3335 | 0.001 | 0.022 | 0.034 | 0.027 | -0.005 | -0.004 | 0.019 |
| 487.3 | A | 0.2927 0.1503 0.1671 | 0.025 | 0.007 | 0.008 | 0.007 | 0.014 | 0.013 | 0.013 |
| 492.8 | A | 0.7049 0.5323 0.0522 | 0.142 | 0.081 | 0.001 | 0.008 | 0.011 | 0.108 | 0.075 |
| 497.4 | A | 0.3737 0.2388 -0.1399 | 0.039 | 0.016 | 0.006 | -0.009 | -0.015 | 0.025 | 0.020 |
| 501.7 | A | 0.1458 -0.5546 0.3442 | 0.006 | 0.085 | 0.033 | -0.053 | 0.014 | -0.022 | 0.041 |
| 506.3 | A | -0.0060 -0.7918 -0.2516 | 0.000 | 0.170 | 0.017 | 0.054 | 0.000 | 0.001 | 0.062 |
| 507.5 | A | -0.0213 -0.6563 -0.0135 | 0.000 | 0.116 | 0.000 | 0.002 | 0.000 | 0.004 | 0.039 |
| 514.5 | A | 0.1198 -0.3546 -0.0580 | 0.004 | 0.033 | 0.001 | 0.005 | -0.002 | -0.011 | 0.013 |
| 516.8 | A | 0.0031 0.1053 -0.2539 | 0.000 | 0.003 | 0.017 | -0.007 | 0.000 | 0.000 | 0.007 |
| 530.3 | A | -0.1536 0.2387 -0.3835 | 0.006 | 0.014 | 0.036 | -0.023 | 0.015 | -0.009 | 0.019 |
| 535.2 | A | 0.2126 0.0101 -1.0270 | 0.011 | 0.000 | 0.256 | -0.003 | -0.053 | 0.001 | 0.089 |
| 548.9 | A | 0.7747 0.2245 -0.8140 | 0.139 | 0.012 | 0.153 | -0.042 | -0.146 | 0.040 | 0.101 |
| 561.0 | A | 0.6496 -0.0466 1.1366 | 0.093 | 0.000 | 0.286 | -0.012 | 0.163 | -0.007 | 0.126 |
| 578.9 | A | -0.0084 -0.8233 -0.3236 | 0.000 | 0.141 | 0.022 | 0.055 | 0.001 | 0.001 | 0.054 |
| 593.4 | A | -0.1319 -0.1943 -0.0331 | 0.003 | 0.007 | 0.000 | 0.001 | 0.001 | 0.005 | 0.004 |
| 597.0 | A | 0.0785 -0.3177 0.5738 | 0.001 | 0.020 | 0.064 | -0.036 | 0.009 | -0.005 | 0.028 |
| 598.7 | A | 0.1380 -0.5054 -0.1190 | 0.004 | 0.050 | 0.003 | 0.012 | -0.003 | -0.014 | 0.019 |
| 602.8 | A | 1.3887 -0.0090 -0.0440 | 0.369 | 0.000 | 0.000 | 0.000 | -0.012 | -0.002 | 0.123 |
| 605.0 | A | 0.4324 -0.1638 0.2392 | 0.036 | 0.005 | 0.011 | -0.007 | 0.020 | -0.013 | 0.017 |
| 613.4 | A | -0.2457 -0.1440 -0.1095 | 0.011 | 0.004 | 0.002 | 0.003 | 0.005 | 0.007 | 0.006 |
| 615.6 | A | -0.0155 -0.2998 -0.2956 | 0.000 | 0.017 | 0.016 | 0.016 | 0.001 | 0.001 | 0.011 |
| 621.8 | A | 0.2159 -0.2222 -0.1220 | 0.008 | 0.009 | 0.003 | 0.005 | -0.005 | -0.009 | 0.007 |
| 637.6 | A | 0.0858 0.1312 0.0496 | 0.001 | 0.003 | 0.000 | 0.001 | 0.001 | 0.002 | 0.002 |
| 640.5 | A | -0.2295 -0.0650 0.1114 | 0.009 | 0.001 | 0.002 | -0.001 | -0.004 | 0.003 | 0.004 |
| 653.5 | A | -0.0340 0.1096 0.1132 | 0.000 | 0.002 | 0.002 | 0.002 | -0.001 | -0.001 | 0.001 |
| 661.0 | A | -0.2441 -0.0766 -0.0312 | 0.009 | 0.001 | 0.000 | 0.000 | 0.001 | 0.003 | 0.004 |
| 672.9 | A | -0.0641 -0.0389 0.2049 | 0.001 | 0.000 | 0.006 | -0.001 | -0.002 | 0.000 | 0.002 |
| 676.8 | A | 0.0078 -0.0011 -0.0716 | 0.000 | 0.000 | 0.001 | 0.000 | 0.000 | 0.000 | 0.000 |
| 682.9 | A | 0.0455 -0.0273 -0.2921 | 0.000 | 0.000 | 0.013 | 0.001 | -0.002 | 0.000 | 0.004 |
| 704.1 | A | -0.0092 0.0674 0.3331 | 0.000 | 0.001 | 0.016 | 0.003 | 0.000 | 0.000 | 0.005 |
| 714.5 | A | 0.0537 0.0496 0.7280 | 0.000 | 0.000 | 0.072 | 0.005 | 0.005 | 0.000 | 0.024 |
| 734.9 | A | -0.0292 -0.0454 -0.1503 | 0.000 | 0.000 | 0.003 | 0.001 | 0.001 | 0.000 | 0.001 |
| 750.6 | A | -0.0208 0.0232 -0.2069 | 0.000 | 0.000 | 0.005 | -0.001 | 0.001 | 0.000 | 0.002 |
| 774.6 | A | -0.0029 -0.0385 0.7296 | 0.000 | 0.000 | 0.062 | -0.003 | 0.000 | 0.000 | 0.021 |

With ε∞, the static permittivity is:

```
 9.166  -0.005  -0.226
-0.005  10.212   0.021
-0.226   0.021   6.008
```

Its principal values are 5.99, 9.18 and 10.21, with a mean of 8.46, of which the lattice gives 70%. It is the value at fixed cell shape, harmonic and at 0 K.

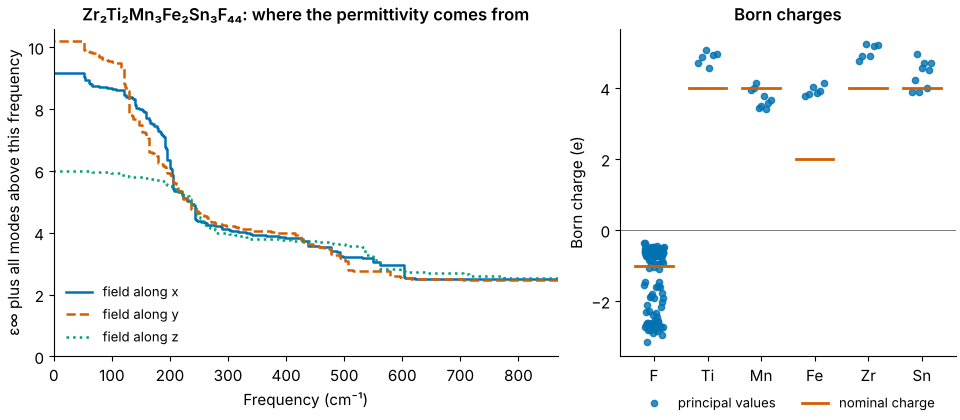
Left: the diagonal entries of the permittivity of ordering F1-1 (P1), as ε∞ plus what each real polar mode adds, summed from the highest mode down, so that they reach the static values at zero frequency. Right: the three principal values of the Born charge of each site, by element.

#### Longitudinal modes

A long longitudinal wave of polarisation carries its own field, which stiffens it. For a wave along the unit vector q, the dynamical matrix gains 4π(e²/4πε₀) (q·p)(q·p)′/(V q·ε∞·q) between any two polar modes. The table has the polar modes' frequencies in cm⁻¹, in order, without that field and for waves along each axis. A row needn't be one mode throughout, since the field mixes them.

| No field | q along x | q along y | q along z |
| --- | --- | --- | --- |
| 40.1 | 40.1 | 40.1 | 40.2 |
| 51.4 | 51.7 | 52.1 | 51.4 |
| 52.9 | 53.2 | 53.1 | 53.0 |
| 60.2 | 60.5 | 60.2 | 60.2 |
| 62.5 | 62.6 | 62.6 | 62.6 |
| 65.2 | 65.3 | 65.2 | 65.2 |
| 66.0 | 66.2 | 66.0 | 66.0 |
| 68.9 | 68.9 | 68.9 | 68.9 |
| 75.2 | 75.2 | 75.2 | 75.3 |
| 75.8 | 75.8 | 76.0 | 75.8 |
| 78.4 | 78.5 | 78.6 | 78.4 |
| 83.4 | 83.4 | 83.7 | 83.4 |
| 89.6 | 89.6 | 89.6 | 89.6 |
| 91.2 | 91.2 | 91.3 | 91.2 |
| 93.1 | 93.1 | 93.1 | 93.1 |
| 98.1 | 98.1 | 98.1 | 98.2 |
| 100.7 | 100.8 | 100.9 | 100.7 |
| 106.5 | 106.7 | 106.5 | 106.5 |
| 109.9 | 109.9 | 109.9 | 109.9 |
| 113.2 | 113.2 | 113.2 | 113.2 |
| 116.1 | 116.1 | 116.4 | 116.5 |
| 117.7 | 117.7 | 117.8 | 117.8 |
| 121.3 | 121.8 | 121.8 | 121.3 |
| 121.9 | 122.0 | 123.0 | 122.0 |
| 124.4 | 124.8 | 125.2 | 124.7 |
| 130.1 | 130.1 | 130.8 | 130.2 |
| 130.8 | 130.8 | 134.3 | 130.8 |
| 134.9 | 135.0 | 135.1 | 134.9 |
| 136.6 | 136.8 | 137.9 | 136.7 |
| 139.0 | 139.9 | 139.4 | 139.0 |
| 141.6 | 142.6 | 141.7 | 141.7 |
| 146.8 | 146.8 | 147.3 | 146.8 |
| 147.3 | 147.4 | 147.8 | 147.4 |
| 151.8 | 152.0 | 153.1 | 151.8 |
| 153.3 | 153.4 | 153.7 | 153.4 |
| 154.5 | 154.7 | 154.6 | 154.6 |
| 157.2 | 157.2 | 157.3 | 157.2 |
| 159.4 | 160.5 | 160.0 | 159.4 |
| 162.2 | 162.2 | 162.4 | 162.3 |
| 164.2 | 164.3 | 165.3 | 164.3 |
| 165.3 | 166.3 | 168.4 | 165.4 |
| 169.4 | 169.5 | 169.9 | 169.8 |
| 173.3 | 173.8 | 173.5 | 173.3 |
| 174.1 | 174.1 | 174.8 | 174.2 |
| 178.1 | 178.3 | 178.2 | 178.1 |
| 178.8 | 179.6 | 181.7 | 178.8 |
| 182.2 | 182.2 | 182.2 | 182.4 |
| 184.6 | 184.9 | 185.1 | 184.6 |
| 186.0 | 186.3 | 186.2 | 186.0 |
| 188.3 | 188.4 | 188.8 | 188.6 |
| 190.2 | 190.3 | 190.3 | 190.2 |
| 191.3 | 191.7 | 191.3 | 191.4 |
| 192.0 | 192.4 | 192.0 | 192.4 |
| 193.0 | 193.4 | 194.1 | 193.2 |
| 194.9 | 196.9 | 196.1 | 195.2 |
| 199.5 | 201.2 | 200.1 | 200.0 |
| 202.5 | 202.6 | 203.2 | 202.7 |
| 204.1 | 204.4 | 204.3 | 204.2 |
| 204.6 | 205.3 | 204.9 | 204.9 |
| 206.1 | 207.4 | 207.1 | 206.7 |
| 207.6 | 210.3 | 208.9 | 207.6 |
| 210.4 | 213.5 | 210.7 | 211.2 |
| 213.6 | 213.9 | 213.6 | 213.7 |
| 214.6 | 217.3 | 217.8 | 214.8 |
| 221.0 | 221.6 | 221.0 | 221.1 |
| 221.6 | 221.9 | 222.4 | 221.7 |
| 223.0 | 226.0 | 226.9 | 224.0 |
| 226.9 | 227.0 | 227.2 | 227.0 |
| 230.0 | 230.8 | 230.0 | 230.0 |
| 230.8 | 231.8 | 231.3 | 230.9 |
| 233.0 | 233.1 | 233.2 | 233.8 |
| 236.3 | 236.9 | 236.5 | 236.4 |
| 237.0 | 237.7 | 240.3 | 237.5 |
| 240.5 | 240.6 | 242.3 | 241.2 |
| 243.0 | 244.8 | 243.0 | 243.8 |
| 244.9 | 246.1 | 246.1 | 245.4 |
| 246.4 | 248.8 | 247.4 | 248.2 |
| 248.8 | 249.8 | 249.3 | 249.8 |
| 250.0 | 252.1 | 251.1 | 250.9 |
| 252.1 | 252.8 | 252.8 | 252.7 |
| 253.0 | 256.2 | 254.6 | 254.3 |
| 256.9 | 259.3 | 257.9 | 258.2 |
| 259.4 | 260.1 | 260.6 | 260.6 |
| 260.7 | 261.4 | 261.4 | 263.2 |
| 263.7 | 264.5 | 263.7 | 263.7 |
| 264.5 | 268.6 | 266.9 | 267.3 |
| 268.9 | 271.0 | 269.0 | 270.8 |
| 271.1 | 271.2 | 271.2 | 271.2 |
| 271.3 | 274.0 | 274.7 | 271.3 |
| 275.0 | 275.2 | 275.5 | 275.9 |
| 277.1 | 279.3 | 279.5 | 278.1 |
| 279.6 | 280.2 | 281.8 | 283.0 |
| 283.3 | 283.4 | 285.0 | 285.6 |
| 286.1 | 286.3 | 287.1 | 288.0 |
| 288.7 | 288.9 | 288.7 | 289.6 |
| 290.0 | 295.1 | 291.4 | 292.3 |
| 296.5 | 298.0 | 298.7 | 296.6 |
| 299.3 | 299.4 | 301.3 | 299.3 |
| 302.3 | 303.2 | 302.6 | 303.5 |
| 305.9 | 310.0 | 305.9 | 306.9 |
| 311.6 | 312.4 | 313.6 | 312.7 |
| 317.8 | 318.8 | 318.5 | 319.3 |
| 320.7 | 320.7 | 320.8 | 320.7 |
| 323.7 | 324.6 | 325.0 | 325.0 |
| 330.6 | 331.5 | 331.4 | 330.7 |
| 336.6 | 336.6 | 336.8 | 337.2 |
| 338.6 | 339.5 | 338.7 | 340.9 |
| 341.1 | 343.0 | 342.3 | 342.7 |
| 343.1 | 345.7 | 345.0 | 343.5 |
| 346.8 | 346.8 | 347.3 | 347.5 |
| 355.7 | 356.3 | 356.3 | 355.9 |
| 364.9 | 365.2 | 364.9 | 365.6 |
| 373.6 | 374.1 | 374.0 | 373.7 |
| 376.2 | 376.5 | 376.2 | 376.2 |
| 384.6 | 385.2 | 385.5 | 384.7 |
| 387.6 | 387.7 | 387.7 | 387.7 |
| 394.5 | 395.3 | 394.5 | 394.5 |
| 396.7 | 396.8 | 396.7 | 396.9 |
| 398.9 | 399.9 | 398.9 | 398.9 |
| 407.6 | 407.6 | 407.8 | 409.4 |
| 411.8 | 412.3 | 411.8 | 411.8 |
| 412.7 | 412.9 | 412.8 | 412.8 |
| 416.1 | 416.1 | 417.1 | 416.1 |
| 426.3 | 426.6 | 428.5 | 426.3 |
| 429.5 | 431.4 | 433.5 | 429.9 |
| 437.5 | 444.9 | 439.8 | 437.5 |
| 445.9 | 447.0 | 449.6 | 445.9 |
| 456.2 | 457.2 | 457.8 | 456.8 |
| 464.8 | 464.8 | 465.7 | 465.5 |
| 474.1 | 474.3 | 474.7 | 474.4 |
| 477.7 | 480.1 | 479.7 | 477.7 |
| 480.1 | 482.0 | 484.2 | 481.4 |
| 487.3 | 488.1 | 487.6 | 487.7 |
| 492.8 | 496.3 | 495.0 | 492.8 |
| 497.4 | 501.4 | 497.9 | 497.6 |
| 501.7 | 506.3 | 503.0 | 502.8 |
| 506.3 | 507.4 | 507.0 | 507.0 |
| 507.5 | 510.1 | 513.9 | 507.5 |
| 514.5 | 515.3 | 516.8 | 514.5 |
| 516.8 | 516.8 | 529.4 | 517.3 |
| 530.3 | 530.7 | 535.2 | 530.8 |
| 535.2 | 535.7 | 546.2 | 541.3 |
| 548.9 | 554.6 | 556.3 | 553.5 |
| 561.0 | 570.7 | 561.2 | 577.5 |
| 578.9 | 578.9 | 590.7 | 590.0 |
| 593.4 | 593.4 | 594.2 | 593.4 |
| 597.0 | 597.0 | 597.5 | 598.6 |
| 598.7 | 598.7 | 602.8 | 602.8 |
| 602.8 | 604.8 | 604.7 | 604.2 |
| 605.0 | 613.1 | 612.4 | 612.5 |
| 613.4 | 615.6 | 614.2 | 614.0 |
| 615.6 | 621.4 | 620.9 | 621.4 |
| 621.8 | 637.4 | 636.9 | 636.9 |
| 637.6 | 639.6 | 640.4 | 638.7 |
| 640.5 | 653.5 | 652.7 | 644.7 |
| 653.5 | 659.2 | 660.5 | 654.6 |
| 661.0 | 672.7 | 672.6 | 661.0 |
| 672.9 | 676.8 | 676.8 | 674.1 |
| 676.8 | 682.7 | 681.9 | 677.0 |
| 682.9 | 704.1 | 684.7 | 685.5 |
| 704.1 | 712.1 | 704.8 | 705.6 |
| 714.5 | 717.6 | 714.8 | 731.1 |
| 734.9 | 735.0 | 735.0 | 737.5 |
| 750.6 | 750.6 | 750.6 | 752.2 |
| 774.6 | 774.6 | 774.7 | 799.7 |

The Lyddane–Sachs–Teller relation checks the bookkeeping: the product of the squared frequencies with the field, over that without it, has to equal ε(0)/ε∞ along q. Along x the product is 3.671, and 9.166/2.497 = 3.671. Along y the product is 4.106, and 10.212/2.487 = 4.106. Along z the product is 2.371, and 6.008/2.534 = 2.371.

Over all directions the highest polar vibration reaches 800 cm⁻¹, against 775 without the field.

#### Error bars

The response was calculated again on the same structure on a mesh of 3×3×2, to see how much rests on the k-points. That run printed:

```
  ε∞ (high-frequency dielectric tensor):
        2.503232     0.000855     0.002258
        0.000855     2.490581     0.000307
        0.002260     0.000308     2.534581
  Born effective charges Z* (e; rows j = field, columns β = displacement):
    site 0:
        -0.37676   -0.01854   -0.02867
         0.00379   -0.38133   -0.17138
        -0.02439   -0.16477   -1.50860
    site 1:
        -0.58869   -0.00471    0.05752
         0.00812   -0.49667    0.01003
         0.07131    0.06272   -1.45015
    site 2:
        -0.61067   -0.03585    0.05546
        -0.00630   -0.65397    0.01497
         0.08712    0.12634   -2.71314
    site 3:
        -2.65097   -0.01531   -0.27165
         0.09944   -0.63362   -0.02091
        -0.13354   -0.00271   -0.58624
    site 4:
        -0.75692   -0.02465   -0.28097
        -0.01212   -0.71073   -0.06113
        -0.22787   -0.08996   -2.24898
    site 5:
        -0.54943    0.00093    0.00846
         0.03945   -3.13777   -0.06658
         0.01430   -0.02395   -0.60740
    site 6:
        -2.61480   -0.04082   -0.04997
        -0.00952   -0.68370    0.00530
        -0.10433    0.00358   -0.65753
    site 7:
        -0.75455    0.08392   -0.01663
         0.12892   -2.09237   -0.04480
         0.00985   -0.01673   -0.67940
    site 8:
        -0.67447   -0.06635    0.23216
        -0.08295   -0.68842    0.20024
         0.19677    0.13421   -2.57197
    site 9:
        -0.61841    0.00544    0.03874
        -0.00767   -0.62930    0.00955
         0.06292    0.05370   -2.81802
    site 10:
        -2.27642    0.05566   -0.12164
         0.11860   -0.78789   -0.01490
        -0.15505    0.01692   -0.69482
    site 11:
        -0.73652    0.01944   -0.02605
        -0.00239   -0.82994   -0.01922
         0.00616   -0.00312   -1.07445
    site 12:
        -0.48489   -0.01325    0.10060
         0.00104   -0.54550   -0.02638
         0.10608   -0.02845   -1.87060
    site 13:
        -0.67627   -0.03949   -0.00330
        -0.05282   -2.64076   -0.08706
        -0.01420   -0.12277   -0.67255
    site 14:
        -2.82393    0.01661   -0.10451
        -0.13011   -0.60258    0.00902
        -0.03014    0.00149   -0.52757
    site 15:
        -1.83677    0.13570    0.05284
         0.16572   -0.73508    0.14101
         0.12512    0.13403   -0.86440
    site 16:
        -0.57890    0.03582    0.01037
         0.05867   -2.68593    0.22624
         0.00389    0.16795   -0.55822
    site 17:
        -0.74830   -0.08728    0.24045
        -0.09689   -0.80071    0.03551
         0.18211    0.07830   -1.76047
    site 18:
        -0.57800    0.06538   -0.03606
         0.02364   -2.61817    0.06408
        -0.00988    0.13833   -0.49503
    site 19:
        -0.71284    0.19674   -0.07769
         0.15816   -2.36524    0.13374
        -0.06961    0.16175   -0.73563
    site 20:
        -2.87411   -0.11001   -0.20277
        -0.10601   -0.67717   -0.01110
        -0.23556   -0.00742   -0.70164
    site 21:
        -2.73329   -0.03872    0.05701
        -0.05165   -0.50900    0.01085
         0.08052    0.03035   -0.48959
    site 22:
        -0.73140    0.01920   -0.01417
        -0.01427   -0.68543    0.01129
        -0.01186    0.02073   -1.04823
    site 23:
        -0.50691   -0.00589   -0.06771
        -0.00834   -0.55112    0.03574
        -0.11027    0.04867   -1.91365
    site 24:
        -0.71157   -0.12995   -0.02423
        -0.10562   -2.53327   -0.04520
        -0.02502   -0.05340   -0.69285
    site 25:
        -2.77629    0.03100    0.15493
        -0.10065   -0.61819   -0.00571
         0.02571    0.00484   -0.54083
    site 26:
        -1.57273   -0.03436    0.09392
        -0.07623   -0.94476    0.05767
         0.10734    0.01767   -0.71468
    site 27:
        -0.73641    0.06022   -0.00109
         0.04217   -2.34555   -0.06889
        -0.00298   -0.05031   -0.56361
    site 28:
        -0.53405   -0.01067   -0.02565
        -0.02036   -0.54902   -0.12025
        -0.03368   -0.15941   -2.82989
    site 29:
        -0.50636    0.10901   -0.01181
         0.11740   -2.43066   -0.08035
        -0.03592   -0.00247   -0.45985
    site 30:
        -0.69850    0.13095   -0.02179
         0.07785   -2.54698    0.04325
        -0.03083   -0.00004   -0.70199
    site 31:
        -2.57933    0.00303    0.07684
         0.02713   -0.67689    0.00760
         0.08642    0.02394   -0.69516
    site 32:
        -1.54541   -0.02143    0.07953
        -0.09392   -0.94863    0.05299
         0.12010    0.08920   -0.72282
    site 33:
        -0.72355   -0.01297    0.03314
        -0.02257   -0.72857   -0.03994
         0.02515   -0.04250   -1.10169
    site 34:
        -0.56496    0.00102   -0.06655
        -0.00538   -0.52314    0.04573
        -0.11156   -0.08412   -1.45839
    site 35:
        -0.88478   -0.25291   -0.22013
        -0.27201   -1.02918   -0.37328
        -0.25687   -0.38438   -1.09304
    site 36:
        -2.69304    0.02351    0.20700
         0.11767   -0.60016    0.00540
         0.14846    0.00272   -0.57168
    site 37:
        -0.72170    0.00697    0.00499
        -0.00809   -0.67677   -0.07317
         0.00499   -0.07184   -2.16501
    site 38:
        -0.60284   -0.00477   -0.01798
         0.01863   -2.76076   -0.11501
         0.00677   -0.08740   -0.53736
    site 39:
        -0.69071   -0.03794    0.10428
        -0.06738   -0.89165   -0.19163
         0.03171   -0.20272   -1.72281
    site 40:
        -0.74220    0.10012   -0.00811
         0.06823   -2.01695    0.13916
        -0.03894    0.14171   -0.69396
    site 41:
        -0.63742   -0.00045   -0.01042
         0.00363   -0.62000    0.11612
         0.00606    0.11576   -2.94745
    site 42:
        -1.89462    0.05535    0.16613
         0.09942   -0.88700    0.10407
         0.18957    0.09240   -0.67774
    site 43:
        -2.71696   -0.05065   -0.01247
        -0.12060   -0.51541    0.02228
         0.08111    0.01452   -0.47979
    site 44:
         4.85360    0.02870    0.13261
        -0.01975    5.02909    0.21323
        -0.07612   -0.02854    4.71913
    site 45:
         4.88501   -0.06906   -0.24692
        -0.04049    4.84873   -0.23602
        -0.00706   -0.02374    4.70702
    site 46:
         4.08519    0.15999   -0.15304
        -0.26822    4.04873   -0.11223
         0.05565    0.17833    3.95291
    site 47:
         3.46619   -0.03845   -0.06305
        -0.02841    3.47233   -0.09645
         0.14967    0.06618    3.77043
    site 48:
         3.57078   -0.03146    0.09788
        -0.02842    3.41643    0.02755
        -0.11173   -0.08746    3.66591
    site 49:
         3.93016    0.29134   -0.16659
        -0.09261    3.92335   -0.14929
         0.07400    0.12978    3.77792
    site 50:
         3.92490   -0.24599    0.06590
         0.18851    3.86938    0.21073
        -0.21900   -0.20302    4.09768
    site 51:
         5.13179    0.14829    0.15399
         0.15975    4.88085    0.00129
         0.11790   -0.00979    4.90551
    site 52:
         5.18065    0.03381   -0.03705
        -0.06702    4.90995   -0.03173
         0.02704    0.04605    5.20407
    site 53:
         4.93794   -0.32309    0.22345
         0.17106    4.20826    0.01007
        -0.05909   -0.14152    3.90384
    site 54:
         4.56223   -0.01630    0.06740
         0.08887    4.69577    0.10266
         0.00522   -0.00338    3.88952
    site 55:
         4.49923   -0.03683   -0.12695
         0.03293    4.68306    0.19527
        -0.07350   -0.00624    4.02495
  Z* charge neutrality: 2.882e-4 e pre-enforcement
```

Its mean ε∞ is 2.5095, and its Born charges differ from the first run's by at most 0.002 e.

The mean of ε∞ is 2.51 ± 0.01. Worked out again, it changes by 0.003 with the field's response from the other k-mesh.

The mean static permittivity is 8.46 ± 0.03. Worked out again, it changes by 0.024 with every frequency raised by 0.14%, as the tests moved the first frozen mode, with its noise added in quadrature; by 0.003 with the field's response from the other k-mesh. In quadrature those give 0.024.

The error bars are numerical, and rounded up. They leave out the functional's own error, which is usually the larger, and all effects of temperature.

Weighted over these orderings, which stand for 100% of the polymorph, the mean of ε∞ is 2.50 ± 0.01, with a spread among them of 0.00, and that of the static permittivity is 8.3 ± 0.1, with a spread among them of 0.1.

```
Our DFT code, HSE06 with spin, ε∞ and the Born charges: 56 atoms (P1 at rest), 2×2×2 k-points, 500 eV, 172 s on one NVIDIA GB200 GPU
Our DFT code, HSE06 with spin, ε∞ and the Born charges on the finer mesh: 56 atoms (P1 at rest), 3×3×2 k-points, 500 eV, 5.1 min on one NVIDIA GB200 GPU
Our DFT code, HSE06 with spin, ε∞ and the Born charges: 56 atoms (P1 at rest), 2×2×2 k-points, 500 eV, 169 s on one NVIDIA GB200 GPU
Our DFT code, HSE06 with spin, ε∞ and the Born charges on the finer mesh: 56 atoms (P1 at rest), 3×3×2 k-points, 500 eV, 4.8 min on one NVIDIA GB200 GPU
```

### Limits

The static value is harmonic, at 0 K and fixed cell shape, and leaves out any conduction by ions or electrons.

## Piezoelectricity, polarisation and second harmonics: polymorph F1 of Zr2Ti2Mn3Fe2Sn3F44

Polymorph F1 of Zr2Ti2Mn3Fe2Sn3F44 has several orderings, and each that is calculated stands for those nearest to it. At 300 K, ordering F1-6 (P1) stands for 79% and ordering F1-1 (P1) stands for 21% of the polymorph.

### Ordering F1-6 (P1)

#### Strained cells

The point group 1 has no inversion centre, so a strain can polarise the crystal. The relaxed cell was strained in each of the six ways, in both senses, with the atoms held at their fractional places. Each cell gave its polarisation as a Berry phase, its stress and its forces, in r²SCAN+rVV10 with a Hubbard U of 3.79 eV on Fe and 5.39 eV on Mn in our DFT code, on a mesh of 5×5×3 k-points. Shears are engineering strains, and a positive stress is a tension. The phases are along the cell's three vectors, in cycles, and only their changes mean anything. For each cell our DFT code printed the axis, the mesh, and the electronic, ionic and total phases, and returned the stress in GPa, as xx, yy, zz, yz, xz and xy, and the forces in eV/Å:

```
strain xx +1%
b1 5×5×3 -0.25717731 235.93931181 235.68213449
b2 5×5×3 0.07091373 234.49809330 234.56900703
b3 5×5×3 -0.18857530 214.12761813 213.93904282
stress 2.9753 0.4953 0.3710 -0.0142 0.0295 0.0042
F1 0.00936 -0.01170 -0.00240
F2 0.00145 -0.00316 -0.00701
F3 -0.01487 -0.00906 0.01158
F4 0.19943 0.00304 0.08403
F5 0.01437 0.00327 -0.00875
F6 0.00322 -0.00148 0.00318
F7 0.00723 0.05029 -0.00854
F8 -0.04365 0.01937 -0.00066
F9 0.03372 0.03326 -0.01473
F10 0.01519 0.00205 -0.02244
F11 -0.04610 -0.00454 -0.00866
F12 0.00253 0.00649 0.03909
F13 0.00541 0.00011 -0.03197
F14 -0.02773 -0.00088 -0.01763
F15 0.22165 0.00741 0.00215
F16 0.04022 -0.05293 0.05539
F17 0.00320 0.00480 0.00298
F18 -0.05732 -0.04165 0.00953
F19 -0.04455 -0.02903 -0.01597
F20 0.03933 -0.01929 0.02850
F21 -0.03239 0.00218 -0.01089
F22 -0.06891 -0.07438 0.01633
F23 -0.00473 0.00745 0.01213
F24 -0.00344 0.00968 -0.04098
F25 0.03959 0.00368 0.01540
F26 -0.21937 0.00821 0.01203
F27 -0.02698 0.08210 -0.03028
F28 -0.00111 0.00690 0.01481
F29 -0.01399 -0.00166 0.01813
F30 0.03648 0.01829 0.00754
F31 -0.04530 0.01439 -0.00960
F32 -0.00514 -0.04156 0.04297
F33 0.06412 -0.09976 0.02162
F34 -0.00132 0.00408 0.01683
F35 -0.00412 0.00599 -0.00638
F36 -0.08820 -0.06920 -0.07186
F37 -0.21571 0.00644 0.07512
F38 0.01488 0.00122 -0.00911
F39 -0.00038 -0.00800 0.00623
F40 0.03527 0.04733 -0.00488
F41 0.03510 -0.01950 0.00077
F42 -0.01600 -0.00897 -0.03232
F43 -0.00628 0.07852 -0.04147
F44 0.03556 0.06558 -0.05895
Ti1 0.02908 -0.00202 -0.09739
Ti2 -0.01660 -0.01574 -0.07681
Mn1 0.02567 0.00295 0.02009
Mn2 -0.00765 0.00646 -0.00273
Mn3 0.00616 -0.01799 -0.00631
Fe1 -0.01759 -0.00337 -0.02652
Fe2 0.01258 -0.00104 -0.01011
Zr1 0.11847 0.01592 0.04817
Zr2 0.07119 -0.01716 -0.00009
Sn1 -0.00346 -0.00476 0.06018
Sn2 -0.04207 -0.00108 0.00273
Sn3 -0.04550 0.04244 0.04793

strain xx -1%
b1 5×5×3 -0.25745828 235.93931181 235.68185352
b2 5×5×3 0.07123580 234.49809330 234.56932910
b3 5×5×3 -0.19008419 214.12761813 213.93753393
stress -3.2649 -0.5388 -0.3967 0.0171 -0.0319 -0.0014
F1 -0.01016 0.01161 0.00157
F2 -0.00160 0.00325 0.00655
F3 0.01473 0.00995 -0.01212
F4 -0.21793 -0.00369 -0.09477
F5 -0.01493 -0.00366 0.00885
F6 -0.00352 0.00098 -0.00329
F7 -0.00779 -0.05645 0.00901
F8 0.04658 -0.02016 0.00064
F9 -0.03481 -0.03440 0.01449
F10 -0.01538 -0.00150 0.02174
F11 0.05056 0.00512 0.01002
F12 -0.00243 -0.00678 -0.03920
F13 -0.00528 -0.00044 0.03163
F14 0.02902 0.00168 0.01806
F15 -0.24520 -0.00891 -0.00280
F16 -0.04260 0.05881 -0.06194
F17 -0.00348 -0.00560 -0.00337
F18 0.05915 0.04325 -0.01064
F19 0.04732 0.02911 0.01682
F20 -0.04026 0.02043 -0.02906
F21 0.03680 -0.00216 0.01319
F22 0.07622 0.08386 -0.01948
F23 0.00503 -0.00760 -0.01192
F24 0.00368 -0.01027 0.04050
F25 -0.04114 -0.00325 -0.01636
F26 0.24241 -0.00919 -0.01523
F27 0.03129 -0.09194 0.03443
F28 0.00119 -0.00747 -0.01610
F29 0.01472 0.00174 -0.01768
F30 -0.03903 -0.01809 -0.00792
F31 0.04696 -0.01449 0.00936
F32 0.00374 0.04672 -0.04921
F33 -0.06916 0.11159 -0.02448
F34 0.00115 -0.00395 -0.01676
F35 0.00461 -0.00644 0.00605
F36 0.08775 0.07100 0.07295
F37 0.23766 -0.00779 -0.08466
F38 -0.01596 -0.00130 0.00935
F39 0.00021 0.00868 -0.00679
F40 -0.03713 -0.04814 0.00598
F41 -0.03708 0.01956 -0.00003
F42 0.01696 0.00930 0.03441
F43 0.00745 -0.08790 0.04648
F44 -0.04190 -0.07359 0.06804
Ti1 -0.03488 0.00420 0.11311
Ti2 0.01923 0.01767 0.08998
Mn1 -0.02864 -0.00311 -0.02136
Mn2 0.00877 -0.00667 0.00434
Mn3 -0.00681 0.01983 0.00697
Fe1 0.02096 0.00344 0.03137
Fe2 -0.01392 -0.00007 0.01182
Zr1 -0.11681 -0.01209 -0.04630
Zr2 -0.06897 0.01825 0.00018
Sn1 0.00630 0.00420 -0.06708
Sn2 0.03771 -0.00116 -0.00621
Sn3 0.03860 -0.04601 -0.05320

strain yy +1%
b1 5×5×3 -0.25769160 235.93931181 235.68162020
b2 5×5×3 0.07103494 234.49809330 234.56912824
b3 5×5×3 -0.18878574 214.12761813 213.93883239
stress 0.4955 2.9074 0.4088 -0.0257 0.0325 0.0204
F1 -0.00456 0.01316 0.00815
F2 -0.01164 -0.00265 -0.01960
F3 -0.00401 -0.01560 -0.00660
F4 -0.01290 -0.00380 0.01059
F5 0.00217 0.01110 0.01157
F6 0.00359 -0.04114 -0.00486
F7 -0.00277 0.01307 0.00277
F8 -0.06234 -0.16394 -0.03147
F9 0.03499 0.04482 -0.01086
F10 0.01438 0.00714 -0.01141
F11 -0.00389 0.00580 -0.00005
F12 0.00144 -0.01372 0.04633
F13 -0.00739 0.00832 -0.04226
F14 -0.02691 0.03425 -0.03900
F15 -0.01586 0.00555 0.00082
F16 0.01905 -0.10391 0.05702
F17 0.00477 -0.25719 0.04512
F18 -0.06729 -0.12520 0.00287
F19 -0.05610 0.15336 -0.04520
F20 0.05239 0.03153 0.06481
F21 0.00336 -0.00602 -0.00662
F22 0.01090 0.00399 -0.00040
F23 0.00810 0.00783 0.01700
F24 0.00657 -0.00413 -0.03344
F25 0.03337 -0.08951 0.03229
F26 0.01746 -0.00019 0.00489
F27 -0.01432 0.16171 -0.05154
F28 -0.00052 -0.00595 0.02776
F29 -0.01131 -0.00717 0.01833
F30 0.06878 -0.19193 0.03976
F31 -0.05177 -0.05170 -0.04109
F32 -0.00228 -0.00944 0.00866
F33 0.03520 -0.15800 0.03654
F34 -0.00425 -0.00184 0.01481
F35 0.00513 -0.00304 -0.00307
F36 -0.08308 -0.16304 -0.10304
F37 0.02055 0.00446 0.00594
F38 0.00383 0.00142 -0.01791
F39 0.00574 0.23350 0.03724
F40 0.05557 0.13527 -0.00137
F41 0.09507 0.14645 -0.00605
F42 -0.00467 0.00417 -0.02962
F43 -0.02538 0.13169 -0.05595
F44 -0.00414 -0.00710 -0.01281
Ti1 -0.00812 -0.08117 -0.02866
Ti2 -0.01524 0.12540 -0.04781
Mn1 -0.01113 0.03338 0.01084
Mn2 -0.00221 0.08597 -0.01611
Mn3 0.00015 -0.06464 -0.01022
Fe1 0.00128 0.03112 0.00698
Fe2 0.01191 -0.00418 -0.00778
Zr1 0.04352 0.11490 0.06146
Zr2 0.00229 0.05464 0.01240
Sn1 -0.02568 -0.00547 0.06610
Sn2 0.00667 -0.00019 0.00297
Sn3 -0.02848 -0.02210 0.03076

strain yy -1%
b1 5×5×3 -0.25699514 235.93931181 235.68231667
b2 5×5×3 0.07116778 234.49809330 234.56926108
b3 5×5×3 -0.18989328 214.12761813 213.93772485
stress -0.5384 -3.1898 -0.4380 0.0260 -0.0373 -0.0185
F1 0.00461 -0.01459 -0.00969
F2 0.01255 0.00281 0.02059
F3 0.00348 0.01637 0.00700
F4 0.01361 0.00361 -0.01147
F5 -0.00203 -0.01167 -0.01240
F6 -0.00439 0.04401 0.00606
F7 0.00297 -0.01271 -0.00321
F8 0.07179 0.18056 0.03585
F9 -0.03657 -0.04597 0.01072
F10 -0.01511 -0.00629 0.01038
F11 0.00549 -0.00594 0.00090
F12 -0.00139 0.01412 -0.04683
F13 0.00802 -0.00910 0.04251
F14 0.03141 -0.03566 0.04503
F15 0.01742 -0.00616 -0.00134
F16 -0.02023 0.10480 -0.05854
F17 -0.00623 0.28338 -0.05034
F18 0.07086 0.12933 -0.00229
F19 0.06597 -0.17027 0.05215
F20 -0.05994 -0.03610 -0.07433
F21 -0.00140 0.00683 0.00720
F22 -0.01056 -0.00557 -0.00082
F23 -0.00850 -0.00817 -0.01724
F24 -0.00703 0.00396 0.03282
F25 -0.03842 0.09844 -0.03776
F26 -0.01844 0.00037 -0.00670
F27 0.01513 -0.16624 0.05514
F28 0.00059 0.00677 -0.03094
F29 0.01223 0.00625 -0.01797
F30 -0.08045 0.21129 -0.04718
F31 0.05918 0.05629 0.04714
F32 0.00131 0.00910 -0.00915
F33 -0.03654 0.16271 -0.03981
F34 0.00444 0.00238 -0.01431
F35 -0.00524 0.00354 0.00316
F36 0.08662 0.16692 0.10780
F37 -0.02120 -0.00482 -0.00696
F38 -0.00461 -0.00096 0.01879
F39 -0.00658 -0.25851 -0.04184
F40 -0.05997 -0.13822 0.00064
F41 -0.10840 -0.16093 0.00678
F42 0.00475 -0.00436 0.03117
F43 0.02756 -0.13397 0.05738
F44 0.00260 0.00969 0.01404
Ti1 0.00931 0.08953 0.03487
Ti2 0.01618 -0.13609 0.05622
Mn1 0.01314 -0.03689 -0.01034
Mn2 0.00267 -0.09433 0.01876
Mn3 -0.00053 0.07114 0.01223
Fe1 -0.00040 -0.03492 -0.00674
Fe2 -0.01341 0.00277 0.00872
Zr1 -0.04064 -0.11613 -0.05727
Zr2 0.00507 -0.05773 -0.00867
Sn1 0.02931 0.00502 -0.07380
Sn2 -0.01195 -0.00276 -0.01011
Sn3 0.02183 0.02306 -0.03606

strain zz +1%
b1 5×5×3 -0.25726210 235.93931181 235.68204970
b2 5×5×3 0.07120235 234.49809330 234.56929565
b3 5×5×3 -0.19022099 214.12761813 213.93739713
stress 0.3660 0.4037 3.6192 0.0224 0.0096 0.0468
F1 0.01774 0.04349 0.41731
F2 0.02709 0.00695 -0.42291
F3 -0.02151 -0.04616 -0.05509
F4 0.03829 0.00058 0.01821
F5 0.00529 0.00795 -0.17884
F6 0.00108 0.00089 -0.01944
F7 -0.00005 0.00312 -0.01120
F8 -0.00163 -0.01078 -0.01110
F9 0.04661 0.08215 0.03039
F10 0.04267 0.04601 0.01628
F11 0.00213 -0.00446 0.01108
F12 0.00532 0.00300 0.47595
F13 0.02676 0.00965 -0.50693
F14 -0.00359 -0.02709 -0.03438
F15 0.03505 -0.00310 -0.01079
F16 -0.01161 -0.05112 0.10773
F17 0.01182 -0.01763 -0.00115
F18 -0.04761 -0.07524 -0.01077
F19 -0.00564 -0.01138 -0.01647
F20 0.03397 -0.00186 0.04551
F21 -0.00914 0.00542 -0.01083
F22 0.01649 0.00693 0.00145
F23 -0.01198 0.01027 0.49361
F24 -0.03063 0.00830 -0.48859
F25 0.00731 0.01376 0.02361
F26 -0.03866 0.00650 -0.01064
F27 -0.00477 0.02838 -0.02009
F28 -0.00061 -0.00460 0.01383
F29 -0.02784 -0.05188 -0.09328
F30 -0.00101 0.03412 0.02944
F31 -0.02716 0.01549 -0.04303
F32 0.00434 -0.00580 0.01974
F33 -0.02402 -0.01014 0.00072
F34 -0.02152 0.02348 0.48288
F35 -0.02115 -0.01328 -0.42970
F36 -0.07852 -0.10236 -0.16892
F37 -0.03771 0.00470 0.00764
F38 0.02848 0.01708 -0.18890
F39 -0.00083 0.01748 0.01015
F40 0.04841 0.07268 -0.01618
F41 0.01692 -0.00093 0.01548
F42 -0.02953 -0.02154 0.02151
F43 0.01489 0.05516 -0.05461
F44 -0.02132 0.00224 -0.01736
Ti1 -0.01191 0.01082 0.31513
Ti2 0.01471 -0.04720 0.27868
Mn1 0.00196 -0.01666 -0.12708
Mn2 0.01030 0.00447 0.18507
Mn3 0.00006 0.00829 0.17367
Fe1 0.00550 0.00783 0.11430
Fe2 -0.02429 -0.03201 0.04440
Zr1 0.01214 0.04040 0.12063
Zr2 0.00427 -0.01502 -0.18320
Sn1 -0.01921 -0.01331 -0.17295
Sn2 0.01531 0.00909 -0.04320
Sn3 0.03852 -0.02311 -0.12679

strain zz -1%
b1 5×5×3 -0.25740650 235.93931181 235.68190531
b2 5×5×3 0.07088539 234.49809330 234.56897869
b3 5×5×3 -0.18835060 214.12761813 213.93926753
stress -0.4019 -0.4432 -3.9865 -0.0279 -0.0085 -0.0524
F1 -0.02383 -0.05350 -0.47560
F2 -0.03006 -0.00796 0.47285
F3 0.02423 0.05326 0.06011
F4 -0.03803 -0.00087 -0.01840
F5 -0.00651 -0.00957 0.19556
F6 -0.00130 -0.00170 0.02148
F7 -0.00009 -0.00328 0.01118
F8 0.00183 0.01233 0.01164
F9 -0.05399 -0.09443 -0.03799
F10 -0.04914 -0.05117 -0.02448
F11 -0.00086 0.00442 -0.01175
F12 -0.00602 -0.00340 -0.52268
F13 -0.02989 -0.01073 0.55620
F14 0.00344 0.02921 0.03596
F15 -0.03475 0.00269 0.01179
F16 0.01352 0.05095 -0.10937
F17 -0.01292 0.01923 0.00237
F18 0.05439 0.08610 0.01129
F19 0.00636 0.00794 0.01661
F20 -0.03499 0.00225 -0.04650
F21 0.01146 -0.00538 0.01189
F22 -0.01418 -0.00700 -0.00288
F23 0.01402 -0.01202 -0.54463
F24 0.03415 -0.01063 0.53567
F25 -0.00721 -0.01340 -0.02470
F26 0.03896 -0.00657 0.01037
F27 0.00508 -0.02822 0.02086
F28 0.00079 0.00402 -0.01314
F29 0.03294 0.05890 0.10798
F30 0.00048 -0.03202 -0.03287
F31 0.02815 -0.01533 0.04483
F32 -0.00553 0.00635 -0.02015
F33 0.02395 0.00985 -0.00031
F34 0.02424 -0.02600 -0.53196
F35 0.02605 0.01697 0.48116
F36 0.08207 0.10823 0.17300
F37 0.03807 -0.00537 -0.00717
F38 -0.03300 -0.01901 0.20713
F39 0.00068 -0.01846 -0.00974
F40 -0.05614 -0.08214 0.01860
F41 -0.01796 -0.00109 -0.01613
F42 0.03475 0.02505 -0.02416
F43 -0.01583 -0.05628 0.05493
F44 0.01817 -0.00260 0.01746
Ti1 0.01196 -0.01320 -0.34323
Ti2 -0.01588 0.05519 -0.30370
Mn1 -0.00043 0.01971 0.15312
Mn2 -0.01100 -0.00494 -0.20907
Mn3 -0.00122 -0.00916 -0.19711
Fe1 -0.00460 -0.00947 -0.12549
Fe2 0.02659 0.03312 -0.04732
Zr1 -0.00799 -0.03715 -0.11961
Zr2 -0.00386 0.01455 0.20971
Sn1 0.02221 0.01585 0.19065
Sn2 -0.01861 -0.01039 0.03571
Sn3 -0.04275 0.02628 0.14002

strain yz +2%
b1 5×5×3 -0.25932471 235.93931181 235.67998710
b2 5×5×3 0.07239658 234.49809330 234.57048988
b3 5×5×3 -0.18865223 214.12761813 213.93896589
stress -0.0375 -0.0707 0.0324 0.7928 0.0126 0.0258
F1 -0.00484 0.08255 0.09983
F2 0.00185 -0.03717 0.01911
F3 -0.00058 0.00491 -0.02965
F4 0.00318 0.01313 0.00272
F5 -0.00467 0.01183 0.00126
F6 0.00173 -0.01144 0.00290
F7 -0.01913 0.01499 -0.00363
F8 -0.01104 -0.04243 -0.01851
F9 -0.02942 -0.01447 0.05425
F10 -0.00648 0.00201 0.05063
F11 -0.02272 0.00832 -0.01576
F12 -0.00259 0.04436 0.01145
F13 -0.00193 -0.07089 0.04190
F14 -0.00766 -0.01876 -0.05431
F15 -0.00011 -0.00264 -0.00992
F16 0.00823 0.12336 -0.11255
F17 -0.00009 0.06041 -0.01643
F18 -0.00642 -0.00156 -0.04980
F19 0.00563 -0.07607 0.04399
F20 -0.02291 0.06568 -0.01799
F21 0.00897 -0.02056 0.01645
F22 0.01387 0.00619 0.00670
F23 0.00145 0.02934 0.03170
F24 0.00250 -0.04315 -0.02544
F25 0.00649 0.03883 0.01847
F26 -0.00461 0.00469 0.01541
F27 0.00483 -0.10076 0.05115
F28 -0.00371 0.02849 -0.00679
F29 0.00304 -0.02385 -0.06267
F30 -0.00064 0.06499 -0.02505
F31 0.00831 -0.02630 0.02712
F32 0.01968 0.01599 -0.01089
F33 -0.00606 0.08836 -0.02681
F34 -0.01793 0.02739 0.05010
F35 0.00634 -0.03190 -0.04009
F36 -0.06318 -0.15946 -0.17254
F37 -0.00413 -0.00426 0.01417
F38 -0.00338 -0.03258 0.00416
F39 0.00919 0.04686 0.01587
F40 -0.03372 0.00347 0.01777
F41 -0.02159 -0.03290 0.01126
F42 -0.01463 -0.02482 -0.02703
F43 0.01399 -0.12662 0.11863
F44 -0.01557 -0.03524 0.01512
Ti1 -0.00444 -0.04624 -0.02495
Ti2 0.02969 -0.06926 0.00087
Mn1 -0.00171 0.00012 -0.04419
Mn2 0.00530 0.01747 0.02829
Mn3 -0.01337 -0.01227 0.00398
Fe1 -0.01108 -0.02360 0.00324
Fe2 0.02240 -0.01431 -0.04319
Zr1 0.04178 0.12286 0.11036
Zr2 0.00570 0.01242 -0.00113
Sn1 0.01714 0.12700 -0.02731
Sn2 0.06379 0.01878 0.02721
Sn3 0.05520 0.01869 -0.04948

strain yz -2%
b1 5×5×3 -0.25531619 235.93931181 235.68399562
b2 5×5×3 0.06975226 234.49809330 234.56784556
b3 5×5×3 -0.18989514 214.12761813 213.93772299
stress 0.0248 0.0326 -0.0677 -0.7984 -0.0178 -0.0318
F1 0.00463 -0.08240 -0.10689
F2 -0.00187 0.03716 -0.01948
F3 0.00065 -0.00360 0.02658
F4 -0.00371 -0.01333 -0.00305
F5 0.00474 -0.01182 -0.00561
F6 -0.00192 0.01018 -0.00259
F7 0.01954 -0.01286 0.00275
F8 0.01277 0.04291 0.01767
F9 0.02668 0.01268 -0.05297
F10 0.00605 -0.00194 -0.04919
F11 0.02080 -0.00839 0.01617
F12 0.00264 -0.04392 -0.01213
F13 0.00236 0.07126 -0.04153
F14 0.00869 0.02131 0.05418
F15 0.00047 0.00188 0.00857
F16 -0.00945 -0.11554 0.10747
F17 -0.00018 -0.05998 0.01607
F18 0.01246 0.01083 0.04680
F19 -0.00309 0.07333 -0.04431
F20 0.02000 -0.06348 0.01744
F21 -0.00831 0.02066 -0.01543
F22 -0.01314 -0.00764 -0.00440
F23 -0.00151 -0.02787 -0.03035
F24 -0.00177 0.04474 0.02363
F25 -0.00669 -0.04086 -0.01816
F26 0.00470 -0.00481 -0.01809
F27 -0.00459 0.09848 -0.05163
F28 0.00371 -0.02903 0.00553
F29 -0.00178 0.02567 0.06676
F30 -0.00195 -0.06405 0.02469
F31 -0.00669 0.02668 -0.02752
F32 -0.02043 -0.01655 0.01117
F33 0.00611 -0.08673 0.03099
F34 0.01785 -0.02511 -0.04995
F35 -0.00664 0.03119 0.03848
F36 0.07476 0.17706 0.18988
F37 0.00529 0.00290 -0.01323
F38 0.00289 0.03182 -0.00457
F39 -0.00995 -0.04576 -0.01626
F40 0.02872 -0.01615 -0.02142
F41 0.01952 0.03250 -0.01166
F42 0.01535 0.02330 0.02712
F43 -0.01420 0.11930 -0.11518
F44 0.01355 0.03533 -0.01556
Ti1 0.00450 0.04684 0.03100
Ti2 -0.02827 0.07134 0.00332
Mn1 0.00195 -0.00030 0.04565
Mn2 -0.00522 -0.01649 -0.02408
Mn3 0.01223 0.01382 -0.00072
Fe1 0.01128 0.02375 -0.00264
Fe2 -0.02111 0.01244 0.04280
Zr1 -0.05690 -0.14271 -0.13276
Zr2 -0.00655 -0.01065 -0.01996
Sn1 -0.01683 -0.12862 0.02853
Sn2 -0.05873 -0.01702 -0.00054
Sn3 -0.05346 -0.02172 0.04860

strain xz +2%
b1 5×5×3 -0.25448616 235.93931181 235.68482565
b2 5×5×3 0.06946541 234.49809330 234.56755872
b3 5×5×3 -0.18913203 214.12761813 213.93848610
stress 0.0461 0.0647 0.0048 0.0166 0.7633 0.0277
F1 0.06003 -0.00738 0.05007
F2 -0.04790 0.00107 0.06125
F3 0.04992 0.00083 -0.01302
F4 0.09154 -0.00523 0.04827
F5 -0.02106 -0.00395 -0.01570
F6 0.00163 -0.00443 -0.00041
F7 -0.00586 0.00534 0.00133
F8 0.00531 -0.02322 -0.01513
F9 0.00297 -0.03713 0.02663
F10 -0.01329 0.00150 0.06368
F11 0.00009 -0.01259 -0.01001
F12 0.04697 -0.00432 0.02011
F13 -0.04444 -0.00203 0.05610
F14 -0.05052 -0.01618 -0.00773
F15 -0.00650 0.00172 0.02502
F16 0.05002 -0.00688 -0.02964
F17 -0.00263 -0.01008 0.02533
F18 0.02176 -0.00535 -0.02013
F19 -0.03922 0.00020 -0.02267
F20 0.04693 -0.01352 0.07165
F21 -0.00860 0.00244 -0.01836
F22 0.04837 0.00312 -0.03707
F23 0.01893 0.00120 -0.02800
F24 -0.06389 0.00598 -0.07998
F25 0.04168 0.02054 0.01149
F26 -0.00511 0.00490 -0.03432
F27 -0.03873 0.00350 0.00702
F28 0.00196 0.02498 -0.00166
F29 -0.02770 0.00425 -0.03716
F30 0.03036 0.00648 0.01310
F31 -0.01991 0.02398 -0.06782
F32 0.03946 0.00183 0.00685
F33 0.02016 0.00919 -0.03726
F34 0.03545 -0.01009 -0.04726
F35 -0.04340 0.00744 -0.05219
F36 -0.10518 -0.07503 -0.12882
F37 0.08351 -0.00646 -0.05275
F38 -0.01120 -0.00464 0.03231
F39 0.00621 -0.00012 0.00295
F40 -0.00699 -0.02388 0.04233
F41 0.00729 -0.02493 0.04649
F42 -0.04259 -0.01601 -0.03025
F43 -0.02215 -0.00804 0.03256
F44 -0.07960 -0.00343 0.02353
Ti1 -0.13545 -0.00142 -0.05703
Ti2 -0.10508 0.03094 0.10808
Mn1 -0.01738 -0.00401 -0.01315
Mn2 0.04822 -0.01152 0.03014
Mn3 0.03978 -0.01108 -0.02235
Fe1 -0.04178 -0.00935 0.00962
Fe2 0.01154 -0.00985 -0.03626
Zr1 0.01256 0.13293 -0.01186
Zr2 -0.02433 0.02012 -0.04965
Sn1 0.07525 0.03183 -0.02363
Sn2 0.04561 0.01057 0.06972
Sn3 0.08695 0.01526 0.11558

strain xz -2%
b1 5×5×3 -0.26008832 235.93931181 235.67922349
b2 5×5×3 0.07272098 234.49809330 234.57081428
b3 5×5×3 -0.18948444 214.12761813 213.93813368
stress -0.0765 -0.0747 -0.0315 -0.0136 -0.7641 -0.0331
F1 -0.05978 0.00737 -0.05361
F2 0.04880 -0.00118 -0.06204
F3 -0.04986 0.00116 0.00810
F4 -0.09651 0.00417 -0.04974
F5 0.02007 0.00399 0.01272
F6 -0.00245 0.00396 -0.00111
F7 0.00505 -0.00564 -0.00057
F8 -0.00545 0.02360 0.01660
F9 -0.00410 0.03273 -0.02423
F10 0.01464 -0.00184 -0.06243
F11 0.00107 0.01386 0.01005
F12 -0.04694 0.00327 -0.02001
F13 0.04442 0.00149 -0.05729
F14 0.05267 0.01858 0.00824
F15 0.00981 -0.00170 -0.02502
F16 -0.05230 0.01041 0.02074
F17 0.00139 0.01097 -0.02454
F18 -0.01885 0.00943 0.01765
F19 0.03890 -0.00175 0.02281
F20 -0.04830 0.01772 -0.07391
F21 0.01005 -0.00216 0.01796
F22 -0.04598 -0.00188 0.03588
F23 -0.01845 -0.00092 0.03056
F24 0.06336 -0.00654 0.08145
F25 -0.04241 -0.02172 -0.01119
F26 0.00329 -0.00550 0.03378
F27 0.03799 -0.00509 -0.00703
F28 -0.00150 -0.02531 0.00136
F29 0.02717 -0.00362 0.03940
F30 -0.03111 -0.00609 -0.01138
F31 0.01961 -0.02448 0.06986
F32 -0.03892 -0.00042 -0.00718
F33 -0.01890 -0.00727 0.03596
F34 -0.03698 0.00979 0.04784
F35 0.04190 -0.00742 0.05341
F36 0.11361 0.08286 0.14060
F37 -0.07887 0.00666 0.05138
F38 0.01097 0.00396 -0.03394
F39 -0.00601 -0.00097 -0.00345
F40 0.00448 0.02127 -0.04237
F41 -0.00693 0.02632 -0.04673
F42 0.04093 0.01758 0.03229
F43 0.01749 0.00562 -0.03231
F44 0.07888 0.00192 -0.02260
Ti1 0.14221 0.00304 0.06088
Ti2 0.10188 -0.02976 -0.10649
Mn1 0.01973 0.00524 0.01251
Mn2 -0.04720 0.01036 -0.02593
Mn3 -0.04183 0.01226 0.02536
Fe1 0.04020 0.00878 -0.00789
Fe2 -0.01134 0.00805 0.03529
Zr1 -0.02866 -0.14512 0.00273
Zr2 0.02258 -0.01986 0.03930
Sn1 -0.07943 -0.03182 0.02105
Sn2 -0.03240 -0.01442 -0.05732
Sn3 -0.08171 -0.01397 -0.11536

strain xy +2%
b1 5×5×3 -0.25585527 235.93931181 235.68345653
b2 5×5×3 0.07090550 234.49809330 234.56899880
b3 5×5×3 -0.18993934 214.12761813 213.93767879
stress -0.0218 0.0104 0.0930 0.0300 0.0288 0.8257
F1 -0.00997 -0.00268 0.00054
F2 -0.00559 -0.02220 -0.00103
F3 -0.01925 -0.00792 -0.00288
F4 0.00433 0.05246 -0.00544
F5 0.01554 -0.00391 0.01029
F6 0.00142 -0.00601 0.00432
F7 0.04267 -0.00788 -0.00329
F8 0.03731 -0.06042 -0.00477
F9 0.06605 0.07561 -0.02654
F10 -0.00046 0.03462 -0.01344
F11 -0.01353 -0.02026 -0.01411
F12 0.01708 0.00477 0.00684
F13 0.00359 -0.01309 -0.00809
F14 -0.01522 -0.01120 -0.00686
F15 0.00164 0.05065 0.00293
F16 -0.04782 0.05362 -0.00184
F17 -0.06084 0.00965 0.00600
F18 -0.08727 -0.13591 -0.01163
F19 0.00052 -0.06782 0.00756
F20 -0.02841 0.05398 -0.02592
F21 0.00236 -0.01381 0.00377
F22 -0.09715 -0.02871 0.00176
F23 0.01287 0.01021 0.01689
F24 0.01466 0.01028 0.00872
F25 0.00637 0.02015 0.00001
F26 0.01620 -0.04418 0.00365
F27 0.05982 -0.02799 0.01419
F28 0.00386 -0.00118 -0.00457
F29 -0.01126 -0.02809 0.01713
F30 -0.04059 0.11198 -0.00796
F31 0.03772 -0.03673 0.01549
F32 -0.03264 -0.00165 0.00043
F33 -0.11517 0.06911 0.00156
F34 0.01090 -0.01422 -0.01327
F35 0.00794 0.00863 0.00517
F36 -0.10294 -0.12903 -0.07700
F37 -0.00174 -0.04594 0.00251
F38 0.00338 0.00783 -0.02589
F39 0.06591 -0.00040 0.00607
F40 0.09813 0.11056 -0.02850
F41 -0.02599 0.12293 -0.02030
F42 -0.03675 -0.01809 -0.03433
F43 0.04743 -0.04073 -0.00211
F44 0.08525 0.03721 -0.00258
Ti1 -0.01729 -0.00154 0.00428
Ti2 -0.00252 -0.01127 -0.01222
Mn1 0.01476 -0.02742 -0.00810
Mn2 -0.00311 -0.00730 -0.00287
Mn3 -0.00668 0.00891 0.00131
Fe1 -0.00688 0.00460 0.00964
Fe2 0.00597 0.01078 0.01184
Zr1 -0.00187 0.03473 0.14836
Zr2 -0.03426 -0.00780 0.07732
Sn1 -0.01262 -0.05060 0.01303
Sn2 0.05732 0.02061 -0.02685
Sn3 0.09682 -0.02790 -0.00924

strain xy -2%
b1 5×5×3 -0.25851341 235.93931181 235.68079839
b2 5×5×3 0.07125825 234.49809330 234.56935155
b3 5×5×3 -0.18869799 214.12761813 213.93892014
stress -0.0329 -0.0677 -0.1051 -0.0275 -0.0319 -0.8257
F1 0.00956 0.00396 0.00062
F2 0.00751 0.02290 -0.00124
F3 0.01852 0.00803 0.00251
F4 -0.00571 -0.05228 0.00502
F5 -0.01544 0.00450 -0.00975
F6 -0.00153 0.00454 -0.00227
F7 -0.04326 0.00682 0.00283
F8 -0.03777 0.05607 0.00475
F9 -0.06789 -0.07925 0.03023
F10 0.00010 -0.03229 0.01321
F11 0.01108 0.01931 0.01413
F12 -0.01858 -0.00511 -0.00835
F13 -0.00200 0.01298 0.00550
F14 0.01537 0.01223 0.00876
F15 -0.00183 -0.05134 -0.00204
F16 0.04138 -0.04844 -0.00076
F17 0.06172 -0.00728 -0.00580
F18 0.08990 0.14442 0.01212
F19 0.00122 0.06361 -0.00525
F20 0.02832 -0.04895 0.02279
F21 -0.00284 0.01430 -0.00274
F22 0.09932 0.03088 -0.00283
F23 -0.01364 -0.01141 -0.01570
F24 -0.01604 -0.01182 -0.01083
F25 -0.00706 -0.02159 -0.00143
F26 -0.01501 0.04564 -0.00440
F27 -0.06033 0.01449 -0.01049
F28 -0.00401 0.00062 0.00450
F29 0.01127 0.02680 -0.01641
F30 0.03944 -0.10630 0.00501
F31 -0.03755 0.03650 -0.01387
F32 0.03273 0.00273 -0.00091
F33 0.10065 -0.05323 -0.00266
F34 -0.01054 0.01514 0.01382
F35 -0.00854 -0.00910 -0.00801
F36 0.11137 0.14090 0.08457
F37 0.00252 0.04556 -0.00256
F38 -0.00377 -0.00743 0.02600
F39 -0.06614 -0.00261 -0.00543
F40 -0.10069 -0.11989 0.02874
F41 0.02697 -0.12222 0.02005
F42 0.03848 0.01791 0.03642
F43 -0.04842 0.02884 0.00592
F44 -0.08935 -0.03918 0.00337
Ti1 0.01823 0.00241 -0.00298
Ti2 0.00055 0.01161 0.01246
Mn1 -0.01506 0.02851 0.00877
Mn2 0.00290 0.00716 0.00356
Mn3 0.00684 -0.00836 -0.00097
Fe1 0.00800 -0.00516 -0.00937
Fe2 -0.00592 -0.01514 -0.01140
Zr1 -0.01872 -0.04171 -0.15884
Zr2 0.01162 0.00659 -0.08014
Sn1 0.01359 0.05400 -0.01402
Sn2 -0.03357 -0.01482 0.02939
Sn3 -0.05792 0.02498 0.00637
```

A change of one cycle is a polarisation of one electron's charge times that vector over the volume. For the strain zz the phases change by 0.00014, 0.00032, -0.00187 over 2%. Multiplying by the unstrained vectors, dividing by 705.68 Å³ and by the strain, and taking 1 e/Å² as 16.022 C/m² gives -0.001, -0.001, -0.025 C/m² along x, y and z. Here and below a 3×6 matrix has the polarisation along x, y and z as rows and the strains xx, yy, zz, yz, xz and xy as columns. With the atoms held, and averaged over the symmetry, the piezoelectric tensor e in C/m² is:

```
 0.004  -0.004  -0.001  -0.011   0.018   0.010
 0.001   0.001  -0.001   0.013  -0.014  -0.003
 0.020   0.015  -0.025   0.008   0.002  -0.008
```

Real atoms don't stay put. The strain's forces on them, Λ, shift them by Φ⁻¹Λ, where Φ is the force constants, and the Born charges turn those shifts into a polarisation. The shifts, in Å for a strain of 1, are the following for one atom of each site, along x, y and z:

| Site | xx | yy | zz | yz | xz | xy |
| --- | --- | --- | --- | --- | --- | --- |
| F1 | 8.98 -1.50 -3.02 | 1.18 2.26 -0.90 | -4.12 -1.77 5.96 | -0.78 1.49 0.60 | 1.07 -0.62 -0.01 | -0.20 0.56 -0.20 |
| F2 | 1.40 -0.09 0.29 | -0.37 0.61 -0.20 | 1.05 0.38 -5.32 | 0.56 -1.28 -0.04 | -1.20 0.08 0.33 | 0.24 -0.36 -0.01 |
| F3 | -13.40 -1.66 -0.26 | -1.13 -1.66 -0.12 | 2.60 -0.74 -1.03 | 2.21 -0.76 -0.02 | -0.20 -0.14 -0.02 | 0.13 -0.15 0.12 |
| F4 | -0.94 -1.02 15.35 | -0.28 -0.64 2.28 | 1.03 0.33 -4.31 | 0.54 -0.18 -2.24 | -0.04 -0.54 1.05 | 0.33 0.37 -0.27 |
| F5 | 0.89 -0.53 0.31 | -0.70 0.85 -0.04 | -0.81 -0.26 1.02 | -0.15 0.47 -0.05 | -0.18 -0.05 -0.10 | 0.45 -0.12 -0.08 |
| F6 | 0.16 0.04 0.28 | 0.39 -0.34 -1.73 | 0.94 -0.09 -2.48 | 0.01 -0.76 0.13 | -0.71 -0.03 0.24 | -0.47 0.05 0.33 |
| F7 | -0.46 0.48 -10.41 | -0.10 0.54 -0.96 | 0.09 0.16 2.20 | 0.05 0.40 1.29 | -0.20 0.38 -0.09 | 0.07 -0.64 0.06 |
| F8 | -1.35 0.72 -1.70 | -1.31 -0.46 -0.62 | -0.13 0.31 2.10 | -0.18 0.44 0.41 | 0.52 -0.17 -0.27 | 0.73 -0.25 -0.23 |
| F9 | 1.45 0.24 0.14 | -0.25 0.50 -0.29 | 0.93 0.16 -1.45 | 0.28 -0.61 0.11 | -0.35 -0.37 0.14 | 0.39 0.04 0.18 |
| F10 | 11.21 0.59 2.22 | 2.57 0.37 1.04 | -0.89 0.56 -1.43 | -1.45 -0.55 -0.20 | 0.44 0.69 0.23 | 0.04 0.63 0.11 |
| F11 | 0.37 0.01 -0.31 | -0.48 0.68 0.24 | -0.44 0.33 2.57 | -0.36 0.54 -0.76 | 0.51 -0.21 -0.61 | 0.16 -0.20 -0.35 |
| F12 | 0.62 0.46 -0.16 | -0.41 -1.19 0.18 | -0.80 0.08 3.88 | 0.08 1.65 0.01 | 1.16 0.08 0.02 | 0.60 0.41 -0.05 |
| F13 | 9.90 -1.58 1.35 | 0.83 1.24 -0.10 | -1.75 0.08 -4.18 | -2.10 -1.68 0.06 | 0.00 -0.33 0.42 | -0.21 -0.35 0.04 |
| F14 | -1.91 -0.91 0.17 | -1.18 0.00 -1.64 | 0.15 -0.11 -1.27 | 0.21 -0.08 -1.08 | -1.21 -0.13 -0.17 | -0.04 -0.14 -0.06 |
| F15 | 1.12 0.31 -1.84 | -0.13 -0.05 0.02 | 0.39 0.19 -4.02 | -0.06 -0.10 -0.79 | -0.60 0.64 0.43 | -0.11 1.63 -0.49 |
| F16 | 0.20 -1.62 -0.03 | -0.53 -1.28 -0.36 | -0.08 0.05 0.33 | 0.14 0.56 -0.64 | 0.08 -0.27 -0.48 | -0.39 0.54 0.40 |
| F17 | -0.33 1.29 1.88 | 0.43 -1.72 1.19 | 0.91 -0.16 -2.52 | 0.37 -0.41 -0.47 | -0.20 0.26 0.40 | -0.07 0.21 0.20 |
| F18 | -1.49 0.14 0.26 | -0.51 -0.74 -0.05 | 0.76 -0.19 0.45 | 0.78 -0.50 -0.23 | 1.13 -0.79 0.16 | -0.54 -0.20 -0.08 |
| F19 | -1.00 -0.45 -0.59 | -1.32 0.74 -2.38 | -0.16 0.25 3.63 | -0.23 0.51 0.50 | 0.21 -0.15 0.10 | -0.24 -0.26 -0.57 |
| F20 | 0.42 -1.31 1.65 | 0.33 -0.01 2.73 | 0.33 0.11 0.08 | -0.15 0.41 -0.28 | 0.15 0.18 -0.06 | -0.62 0.08 0.28 |
| F21 | -0.39 -1.46 -0.51 | -0.35 -1.16 -0.68 | 0.00 0.22 -0.08 | 0.08 -0.03 0.60 | -0.12 0.38 0.55 | -0.25 -0.11 0.23 |
| F22 | 0.16 -1.41 8.33 | -0.23 0.22 2.09 | -0.87 0.76 -0.85 | -0.05 0.51 -0.23 | 0.67 -0.33 -0.32 | -0.38 -0.18 -0.10 |
| F23 | -7.20 4.65 -2.58 | -0.56 0.84 -0.31 | 3.04 -0.61 6.06 | 0.53 -0.28 0.66 | 0.00 -0.42 -0.12 | 0.19 0.01 0.04 |
| F24 | -2.23 0.83 0.93 | 0.50 -1.49 -0.51 | -1.02 -0.59 -4.37 | -0.89 -1.34 -0.32 | -1.00 -0.10 -0.25 | -0.08 0.11 0.14 |
| F25 | 1.88 -0.87 -0.08 | 1.22 -0.78 0.62 | -0.31 -0.05 0.75 | 0.00 0.21 0.21 | 0.43 0.12 -0.01 | -0.60 -0.05 0.31 |
| F26 | -0.94 2.41 -10.60 | 1.15 0.89 -0.49 | 0.57 0.25 0.01 | 0.19 -0.03 2.39 | -0.26 0.75 -0.77 | 0.29 -0.07 0.42 |
| F27 | 0.24 0.32 0.33 | -0.38 0.91 -0.69 | -0.43 0.57 0.43 | -0.19 0.44 0.40 | 0.36 -0.15 0.03 | 0.71 0.03 -0.21 |
| F28 | -0.28 1.71 1.52 | 0.66 0.71 0.97 | 0.17 -0.55 -1.82 | 0.04 -0.52 -0.74 | 0.63 0.28 0.27 | 0.86 0.05 0.15 |
| F29 | -11.04 -1.50 -1.06 | -2.73 -1.82 0.29 | 2.49 0.65 1.76 | 1.06 0.57 0.04 | -0.16 0.13 -0.28 | -0.23 -0.61 0.02 |
| F30 | 3.09 -0.18 -3.01 | 0.59 -0.65 1.60 | -1.20 0.12 2.71 | -0.12 0.98 0.17 | 0.90 -0.18 -0.40 | 0.00 0.50 0.18 |
| F31 | -1.33 -0.85 -0.77 | -1.71 -0.48 -0.87 | -0.06 0.15 -1.18 | 0.10 0.00 0.17 | -0.10 0.26 -1.21 | 0.62 -0.27 -0.12 |
| F32 | -0.41 -3.20 10.11 | 0.00 -0.86 2.04 | -0.01 -0.26 -0.97 | 0.17 0.58 -1.18 | 0.04 -0.24 0.46 | -0.25 0.03 0.08 |
| F33 | 0.88 -0.88 1.90 | -0.05 -1.19 0.33 | -0.65 0.99 0.07 | -0.18 0.99 -0.44 | 0.72 -0.18 -0.41 | -0.45 0.34 0.33 |
| F34 | -0.66 3.91 -0.04 | 0.03 0.03 -0.03 | 0.26 -1.27 4.85 | -1.18 -1.28 0.12 | 0.36 -0.33 -0.19 | 0.04 -0.45 -0.14 |
| F35 | -10.76 4.42 4.09 | -0.37 0.40 1.15 | 2.83 -2.25 -4.72 | 2.47 -0.52 -0.75 | -1.13 0.46 0.16 | 0.73 0.10 0.12 |
| F36 | 0.82 -1.06 -0.33 | 0.51 -1.99 0.07 | 0.07 -0.07 -1.69 | 0.22 -0.70 -0.78 | -1.42 0.36 -0.52 | -0.73 -0.83 0.30 |
| F37 | -1.35 1.55 3.10 | 0.58 0.01 -0.21 | 0.40 0.05 -1.91 | 0.13 -0.40 0.51 | -0.39 -0.03 -0.67 | -0.11 -0.97 0.39 |
| F38 | 9.31 -0.10 -1.53 | 1.36 0.18 -0.17 | -2.86 0.95 1.91 | -0.83 -0.08 0.47 | 0.22 0.29 0.09 | -0.04 0.33 -0.05 |
| F39 | 1.36 -0.48 0.60 | 1.40 1.76 0.68 | 0.57 -0.03 -2.64 | 0.45 -0.50 0.09 | 0.37 0.08 0.14 | 1.08 0.00 0.03 |
| F40 | 0.97 -0.48 -1.23 | 0.22 1.02 -0.36 | 0.12 0.42 0.58 | -0.92 0.45 0.15 | -0.54 0.06 -0.23 | 0.85 0.26 -0.14 |
| F41 | 2.53 0.11 -1.48 | 1.99 0.73 -0.60 | -1.50 0.34 3.13 | -0.54 0.61 0.94 | 0.66 -0.15 1.23 | -0.76 0.42 0.02 |
| F42 | -1.05 -0.73 -0.19 | 0.21 0.80 -0.26 | -0.82 -0.32 -2.26 | -0.61 0.04 -0.17 | -0.69 -0.23 0.06 | -1.52 -0.34 -0.25 |
| F43 | 0.41 -0.49 -0.37 | -0.02 1.00 -0.06 | -0.05 -0.19 -1.70 | 0.00 -0.35 0.27 | -0.31 0.36 0.51 | 0.00 -0.81 -1.21 |
| F44 | 0.00 1.10 -12.77 | -0.48 -0.56 -2.64 | -0.58 0.52 6.74 | -0.02 0.56 1.35 | 0.33 -0.06 0.05 | 0.17 0.49 -0.07 |
| Ti1 | 0.56 0.24 1.02 | 0.63 0.45 -0.12 | 0.52 -0.19 -2.29 | 0.11 -0.73 0.10 | -0.31 0.12 0.31 | 0.23 0.03 0.08 |
| Ti2 | -0.35 0.79 0.69 | 0.16 -0.10 -0.44 | 0.38 -0.34 -2.55 | -0.01 -0.71 -0.30 | -0.67 0.23 -0.09 | -0.16 0.12 0.15 |
| Mn1 | 0.27 -0.46 -2.31 | -0.50 0.08 -0.46 | -0.80 0.28 3.71 | -0.07 0.81 0.39 | 0.58 -0.16 -0.13 | -0.14 0.11 -0.15 |
| Mn2 | -0.84 1.56 3.34 | 0.53 0.97 1.07 | 0.83 -0.61 -2.91 | 0.40 -0.51 -0.50 | -0.19 0.29 0.21 | 0.29 0.08 0.13 |
| Mn3 | -0.02 0.84 0.07 | 0.14 0.37 -0.10 | 0.44 -0.23 -3.49 | 0.03 -0.69 -0.08 | -0.55 0.14 0.22 | -0.19 -0.03 0.01 |
| Fe1 | -1.29 -1.28 -0.79 | -0.10 -0.18 -0.24 | 0.12 0.08 0.80 | 0.25 0.09 0.10 | -0.24 0.07 0.07 | -0.12 -0.07 0.10 |
| Fe2 | -0.23 -1.10 0.24 | -0.02 -0.10 0.46 | 0.06 -0.03 0.13 | 0.04 0.11 -0.11 | -0.10 0.03 -0.16 | -0.05 0.00 0.05 |
| Zr1 | 0.87 -1.12 0.23 | -0.08 -0.09 -0.05 | -0.03 -0.10 -0.27 | 0.03 0.00 -0.25 | -0.33 0.11 -0.24 | -0.30 -0.23 0.11 |
| Zr2 | 1.06 -0.20 -0.25 | -0.27 0.39 0.03 | -0.60 0.52 1.83 | -0.19 0.65 0.01 | 0.59 -0.15 -0.02 | 0.12 0.20 -0.04 |
| Sn1 | -0.49 0.50 -2.35 | -0.59 0.34 -0.31 | -0.61 0.30 4.12 | 0.00 0.71 0.56 | 0.74 -0.15 -0.07 | -0.12 0.01 0.03 |
| Sn2 | 0.00 -0.83 -0.26 | -0.20 -0.01 -0.04 | 0.08 0.05 -0.79 | -0.01 -0.04 -0.11 | -0.16 -0.03 0.04 | -0.15 -0.05 -0.13 |
| Sn3 | 0.63 0.10 0.42 | -0.25 -0.30 -0.06 | -0.54 0.80 2.73 | -0.25 0.81 -0.06 | 0.71 -0.14 -0.05 | 0.16 -0.03 -0.14 |

They add this to e, in C/m²:

```
 0.140  -0.029  -0.062   0.031   0.008  -0.040
-0.034   0.244   0.028   0.044   0.043   0.012
-0.007  -0.025   0.286  -0.015   0.008   0.031
```

So the whole tensor is:

```
 0.144  -0.033  -0.064   0.020   0.026  -0.030
-0.034   0.245   0.026   0.058   0.029   0.009
 0.013  -0.010   0.261  -0.007   0.010   0.022
```

Its largest entry has a size of 0.26 ± 0.01 C/m². None of the tests changes it in these digits.

The same shifts lower the elastic constants by ΛᵀΦ⁻¹Λ/V, from a mean of 332.4 GPa for C₁₁, C₂₂ and C₃₃ with the atoms held to 151.8. At zero field, in GPa, they are:

```
180.4   24.0   25.9    8.8   -2.0   -0.6
 24.0  207.3   13.1    2.9   -1.5    1.8
 25.9   13.1   67.8   -5.6    1.2   -0.9
  8.8    2.9   -5.6   23.1   -0.9   -1.1
 -2.0   -1.5    1.2   -0.9   23.6    2.6
 -0.6    1.8   -0.9   -1.1    2.6   26.5
```

The response to a stress is d = e C⁻¹, in pC/N:

```
 1.02  -0.18  -1.32   0.16   1.37  -1.28
-0.55   1.18   0.58   2.76   1.28   0.28
-0.54  -0.27   4.20   1.02   0.09   1.03
```

Over all directions, the largest longitudinal coefficient, the charge on two faces for a force across them, is 4.4 ± 0.1 pC/N, along (-0.05, 0.19, 0.98). Worked out again, it changes by 0.08 with every frequency raised by 0.09%, as the tests moved the first frozen mode, with its noise added in quadrature. The strained cells' mesh, cutoff and step weren't tested, and aren't in these error bars. In Kelvin's form, which doubles the shear constants, the lowest eigenvalue of the elastic constants is 39.7 GPa.

The log of the vibrations tells of the spins and the U.

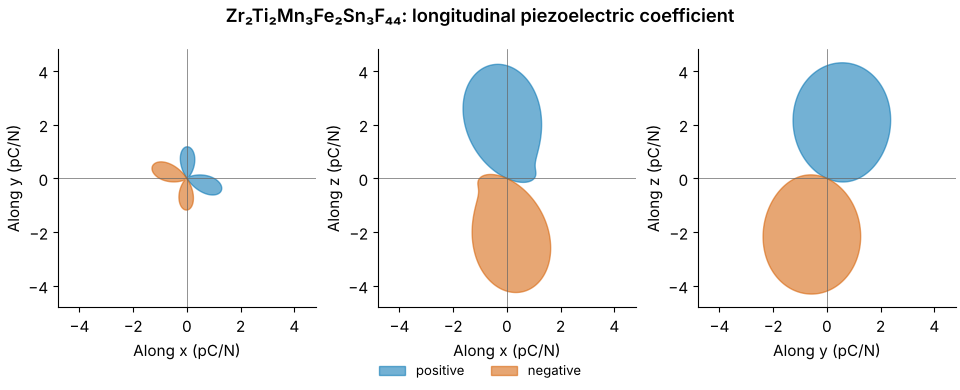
The longitudinal piezoelectric coefficient of ordering F1-6 (P1) in the three Cartesian planes. The distance from the centre is its size along that direction, and the colour its sign. A plane that looks empty has almost none.

#### Polarisation

The point group 1 is polar. A polarisation has a meaning only against a non-polar reference, and the nearest centrosymmetric arrangement that was found in this cell needs an atom to move by 2.37 Å, so none is given.

#### Second harmonics

The second-harmonic coefficients weren't calculated, since third-order perturbation theory was used only without spin.

### Ordering F1-1 (P1)

#### Strained cells

The point group 1 has no inversion centre, so a strain can polarise the crystal. The relaxed cell was strained in each of the six ways, in both senses, with the atoms held at their fractional places. Each cell gave its polarisation as a Berry phase, its stress and its forces, in r²SCAN+rVV10 with a Hubbard U of 3.79 eV on Fe and 5.39 eV on Mn in our DFT code, on a mesh of 5×5×3 k-points. Shears are engineering strains, and a positive stress is a tension. The phases are along the cell's three vectors, in cycles, and only their changes mean anything. For each cell our DFT code printed the axis, the mesh, and the electronic, ionic and total phases, and returned the stress in GPa, as xx, yy, zz, yz, xz and xy, and the forces in eV/Å:

```
strain xx +1%
b1 5×5×3 -0.45178083 236.10775461 235.65597377
b2 5×5×3 -0.01023881 234.58794113 234.57770232
b3 5×5×3 0.56790014 213.41833268 213.98623282
stress 2.9600 0.4981 0.3721 -0.0172 0.0395 -0.0064
F1 0.00913 -0.01221 -0.00225
F2 0.00113 -0.00320 -0.00710
F3 -0.01479 -0.00945 0.01232
F4 0.19934 0.00369 0.08600
F5 0.01526 0.00320 -0.00809
F6 0.00408 -0.00073 0.00341
F7 0.00574 0.05261 -0.00795
F8 -0.04000 0.01802 -0.00103
F9 0.03744 0.03278 -0.01580
F10 0.01481 0.00244 -0.02211
F11 -0.05045 -0.00093 -0.01081
F12 0.00261 0.00809 0.02829
F13 0.00528 0.00053 -0.03039
F14 -0.02802 -0.00585 -0.01735
F15 0.21820 0.00422 -0.00027
F16 0.06037 -0.06806 0.07010
F17 0.00283 0.00340 0.00359
F18 -0.05519 -0.04234 0.00202
F19 -0.04431 -0.03161 -0.01653
F20 0.04174 -0.02098 0.02805
F21 -0.03969 0.00142 -0.01124
F22 -0.06578 -0.07441 0.01335
F23 -0.00361 0.00863 0.01208
F24 -0.00409 0.00886 -0.04005
F25 0.04326 0.00405 0.01663
F26 -0.22094 0.00708 0.01434
F27 -0.04037 0.06832 -0.02352
F28 -0.00191 0.00617 0.01525
F29 -0.01380 -0.00163 0.01960
F30 0.03520 0.01220 0.00584
F31 -0.04712 0.01765 -0.00852
F32 -0.00879 -0.04380 0.04142
F33 0.10305 -0.08892 0.01932
F34 -0.00197 0.00375 0.01609
F35 -0.00427 0.00534 -0.00535
F36 -0.09818 -0.07272 -0.07324
F37 -0.21176 0.00792 0.07572
F38 0.01481 0.00146 -0.00802
F39 -0.00062 -0.00583 0.00657
F40 0.03601 0.05112 -0.01276
F41 0.03377 -0.01322 0.00210
F42 -0.01806 -0.00721 -0.03188
F43 0.00728 0.09516 -0.05221
F44 0.02677 0.06473 -0.05779
Ti1 0.03022 -0.00274 -0.10247
Ti2 -0.01792 -0.01335 -0.07599
Mn1 0.02693 0.00584 0.01926
Mn2 -0.00673 0.00720 -0.00326
Mn3 0.00954 -0.01684 -0.00629
Fe1 -0.01465 -0.00360 -0.02700
Fe2 0.01749 -0.00089 -0.01002
Zr1 0.09764 0.01682 0.05089
Zr2 -0.04877 -0.00016 -0.00221
Sn1 -0.00021 -0.00768 0.06217
Sn2 -0.06243 0.06322 0.04427
Sn3 0.06449 -0.03761 0.02267

strain xx -1%
b1 5×5×3 -0.45187372 236.10775461 235.65588089
b2 5×5×3 -0.01001274 234.58794113 234.57792839
b3 5×5×3 0.56624350 213.41833268 213.98457618
stress -3.2413 -0.5360 -0.3957 0.0211 -0.0411 0.0094
F1 -0.00934 0.01207 0.00260
F2 -0.00171 0.00330 0.00621
F3 0.01509 0.00954 -0.01216
F4 -0.21797 -0.00411 -0.09718
F5 -0.01624 -0.00396 0.00885
F6 -0.00393 0.00012 -0.00412
F7 -0.00500 -0.05898 0.00863
F8 0.04272 -0.01970 0.00055
F9 -0.03822 -0.03275 0.01530
F10 -0.01502 -0.00246 0.02195
F11 0.05652 0.00082 0.01179
F12 -0.00268 -0.00758 -0.02852
F13 -0.00563 -0.00076 0.03024
F14 0.02947 0.00537 0.01789
F15 -0.24125 -0.00465 -0.00068
F16 -0.06347 0.07486 -0.07760
F17 -0.00260 -0.00539 -0.00414
F18 0.05699 0.04319 -0.00342
F19 0.04690 0.03292 0.01709
F20 -0.04294 0.02106 -0.02850
F21 0.04261 -0.00164 0.01292
F22 0.07419 0.08448 -0.01637
F23 0.00444 -0.00852 -0.01169
F24 0.00374 -0.01024 0.03948
F25 -0.04531 -0.00404 -0.01762
F26 0.24369 -0.00828 -0.01685
F27 0.04487 -0.07849 0.02733
F28 0.00198 -0.00687 -0.01644
F29 0.01429 0.00179 -0.01947
F30 -0.03708 -0.01282 -0.00576
F31 0.04914 -0.01811 0.00806
F32 0.00846 0.04886 -0.04737
F33 -0.10863 0.10029 -0.02282
F34 0.00243 -0.00348 -0.01550
F35 0.00438 -0.00654 0.00519
F36 0.09780 0.07334 0.07416
F37 0.23245 -0.00919 -0.08515
F38 -0.01543 -0.00116 0.00860
F39 0.00057 0.00841 -0.00744
F40 -0.03732 -0.05217 0.01327
F41 -0.03549 0.01447 -0.00248
F42 0.01899 0.00739 0.03209
F43 -0.00744 -0.10484 0.05832
F44 -0.03076 -0.07245 0.06681
Ti1 -0.03585 0.00357 0.11747
Ti2 0.02147 0.01645 0.08957
Mn1 -0.03219 -0.00686 -0.02199
Mn2 0.00814 -0.00613 0.00465
Mn3 -0.01005 0.01719 0.00787
Fe1 0.01571 0.00458 0.03090
Fe2 -0.01912 0.00081 0.01190
Zr1 -0.09122 -0.01184 -0.04800
Zr2 0.04270 -0.00064 -0.00027
Sn1 -0.00017 0.00499 -0.06824
Sn2 0.05466 -0.06594 -0.04863
Sn3 -0.06230 0.04065 -0.02139

strain yy +1%
b1 5×5×3 -0.45211380 236.10775461 235.65564081
b2 5×5×3 -0.00992662 234.58794113 234.57801451
b3 5×5×3 0.56792074 213.41833268 213.98625342
stress 0.4983 2.8917 0.4024 -0.0341 0.0354 0.0205
F1 -0.00384 0.01428 0.00832
F2 -0.01267 -0.00243 -0.01848
F3 -0.00374 -0.01470 -0.00652
F4 -0.01331 -0.00353 0.01094
F5 0.00212 0.01001 0.01337
F6 0.00484 -0.02814 -0.00178
F7 -0.00246 0.01446 0.00339
F8 -0.05729 -0.15555 -0.02997
F9 0.03389 0.04088 -0.01038
F10 0.01357 0.00687 -0.01071
F11 -0.00410 0.01157 -0.00056
F12 -0.00084 -0.01571 0.03103
F13 -0.00748 0.00756 -0.04205
F14 -0.03559 0.00133 -0.04447
F15 -0.01509 0.00412 0.00059
F16 0.02621 -0.10330 0.06011
F17 0.00285 -0.25503 0.04710
F18 -0.07239 -0.13891 -0.00747
F19 -0.05558 0.13414 -0.04376
F20 0.05566 0.03121 0.06802
F21 0.00260 -0.00209 -0.00842
F22 0.01274 0.00229 -0.00101
F23 0.00807 0.00852 0.01615
F24 0.00583 -0.00485 -0.03336
F25 0.03667 -0.09556 0.03288
F26 0.01716 -0.00053 0.00560
F27 -0.01491 0.15559 -0.05343
F28 -0.00174 -0.00731 0.02803
F29 -0.01027 -0.00647 0.01842
F30 0.06331 -0.24991 0.03509
F31 -0.06279 -0.03008 -0.04722
F32 -0.00221 -0.00935 0.00985
F33 0.04376 -0.15203 0.03760
F34 -0.00322 -0.00235 0.01547
F35 0.00489 -0.00293 -0.00312
F36 -0.08154 -0.15731 -0.09824
F37 0.01840 0.00463 0.00658
F38 0.00373 0.00144 -0.01696
F39 0.00547 0.23752 0.03242
F40 0.05891 0.14121 -0.00938
F41 0.08998 0.17447 -0.00859
F42 -0.00545 0.00077 -0.02983
F43 -0.02129 0.14265 -0.05702
F44 -0.00405 -0.00882 -0.01292
Ti1 -0.00826 -0.08964 -0.02734
Ti2 -0.01267 0.11813 -0.05047
Mn1 -0.01714 0.05439 0.00375
Mn2 -0.00116 0.08750 -0.01641
Mn3 0.00234 -0.06539 -0.01233
Fe1 -0.00322 0.03318 0.00289
Fe2 0.00768 -0.00121 -0.00948
Zr1 0.04644 0.10905 0.05136
Zr2 0.01327 0.00575 0.02286
Sn1 -0.03806 -0.00745 0.06605
Sn2 -0.02472 -0.01104 0.02866
Sn3 0.01670 0.06801 0.05506

strain yy -1%
b1 5×5×3 -0.45158074 236.10775461 235.65617387
b2 5×5×3 -0.01026368 234.58794113 234.57767746
b3 5×5×3 0.56621832 213.41833268 213.98455100
stress -0.5358 -3.1672 -0.4288 0.0362 -0.0389 -0.0194
F1 0.00440 -0.01580 -0.00889
F2 0.01324 0.00251 0.01870
F3 0.00362 0.01464 0.00756
F4 0.01370 0.00359 -0.01204
F5 -0.00232 -0.01092 -0.01350
F6 -0.00533 0.02994 0.00174
F7 0.00353 -0.01400 -0.00359
F8 0.06594 0.17032 0.03378
F9 -0.03496 -0.04074 0.00978
F10 -0.01426 -0.00659 0.01014
F11 0.00626 -0.01222 0.00078
F12 0.00087 0.01717 -0.03177
F13 0.00765 -0.00811 0.04249
F14 0.04164 -0.00138 0.05139
F15 0.01679 -0.00412 -0.00164
F16 -0.02738 0.10395 -0.06194
F17 -0.00353 0.27958 -0.05290
F18 0.07637 0.14302 0.00799
F19 0.06526 -0.14858 0.05025
F20 -0.06387 -0.03702 -0.07755
F21 -0.00317 0.00226 0.00864
F22 -0.01114 -0.00323 -0.00052
F23 -0.00787 -0.00857 -0.01618
F24 -0.00691 0.00396 0.03268
F25 -0.04268 0.10475 -0.03830
F26 -0.01847 0.00042 -0.00646
F27 0.01610 -0.16177 0.05736
F28 0.00191 0.00794 -0.03121
F29 0.01091 0.00558 -0.01814
F30 -0.07326 0.27510 -0.04146
F31 0.07200 0.03244 0.05366
F32 0.00169 0.00853 -0.01032
F33 -0.04378 0.15719 -0.04182
F34 0.00392 0.00298 -0.01456
F35 -0.00536 0.00265 0.00349
F36 0.08474 0.15945 0.10247
F37 -0.01988 -0.00472 -0.00741
F38 -0.00404 -0.00048 0.01823
F39 -0.00616 -0.26078 -0.03687
F40 -0.06286 -0.14467 0.00798
F41 -0.10222 -0.19001 0.00843
F42 0.00544 -0.00077 0.02939
F43 0.02319 -0.14458 0.05909
F44 0.00382 0.01170 0.01420
Ti1 0.00992 0.09736 0.03221
Ti2 0.01408 -0.12659 0.06053
Mn1 0.01769 -0.06146 -0.00367
Mn2 0.00182 -0.09456 0.01868
Mn3 -0.00242 0.07054 0.01567
Fe1 0.00278 -0.03647 -0.00342
Fe2 -0.00861 0.00085 0.01066
Zr1 -0.04136 -0.10898 -0.04566
Zr2 -0.02113 -0.00760 -0.03109
Sn1 0.04013 0.00458 -0.07248
Sn2 0.01500 0.01420 -0.03308
Sn3 -0.01138 -0.07252 -0.05156

strain zz +1%
b1 5×5×3 -0.45181929 236.10775461 235.65593531
b2 5×5×3 -0.00953855 234.58794113 234.57840258
b3 5×5×3 0.56540610 213.41833268 213.98373878
stress 0.3688 0.3988 3.6109 0.0258 0.0097 0.0456
F1 0.01653 0.04657 0.41418
F2 0.03077 0.01119 -0.43079
F3 -0.02047 -0.04321 -0.06086
F4 0.04025 0.00072 0.01856
F5 0.00536 0.01042 -0.17002
F6 0.00130 0.00124 -0.01773
F7 0.00088 0.00285 -0.01006
F8 -0.00164 -0.01023 -0.01167
F9 0.04825 0.07805 0.02084
F10 0.04172 0.04383 0.01354
F11 0.00475 -0.00510 0.00987
F12 0.00750 0.00864 0.44832
F13 0.02935 0.00430 -0.51501
F14 -0.00590 -0.02586 -0.03128
F15 0.03360 -0.00200 -0.01004
F16 -0.00502 -0.05389 0.11608
F17 0.00998 -0.01830 0.00129
F18 -0.04603 -0.06942 -0.01937
F19 -0.00564 -0.01263 -0.01717
F20 0.03278 -0.00164 0.04324
F21 -0.00387 0.00215 -0.00714
F22 0.01807 0.00665 0.00059
F23 -0.01068 0.01036 0.48961
F24 -0.03549 0.00565 -0.49689
F25 0.00836 0.01336 0.02184
F26 -0.03928 0.00583 -0.00961
F27 -0.00124 0.02309 -0.01979
F28 -0.00070 -0.00634 0.01539
F29 -0.02600 -0.05094 -0.07941
F30 -0.00220 0.03401 0.02862
F31 -0.02442 0.01324 -0.04035
F32 0.00403 -0.00587 0.01931
F33 -0.01954 -0.00693 -0.00172
F34 -0.02664 0.02639 0.47712
F35 -0.02317 -0.01551 -0.43009
F36 -0.07634 -0.09855 -0.16527
F37 -0.03706 0.00542 0.00982
F38 0.02624 0.01710 -0.17909
F39 -0.00077 0.01979 0.01072
F40 0.04038 0.07203 -0.01902
F41 0.01752 -0.00039 0.01539
F42 -0.02942 -0.02001 0.00239
F43 0.01756 0.05722 -0.04901
F44 -0.02100 0.00248 -0.01679
Ti1 -0.01863 0.01522 0.32585
Ti2 0.02269 -0.04156 0.28671
Mn1 -0.00042 -0.01980 -0.12898
Mn2 0.01318 0.00719 0.18832
Mn3 -0.00688 0.00179 0.17274
Fe1 0.00498 0.00466 0.11147
Fe2 -0.02298 -0.02848 0.03773
Zr1 0.01098 0.03535 0.11084
Zr2 0.00737 0.00956 -0.03751
Sn1 -0.01885 -0.01413 -0.17375
Sn2 0.03964 -0.02584 -0.12191
Sn3 -0.00369 -0.01979 -0.14014

strain zz -1%
b1 5×5×3 -0.45186953 236.10775461 235.65588507
b2 5×5×3 -0.01078526 234.58794113 234.57715588
b3 5×5×3 0.56887671 213.41833268 213.98720939
stress -0.3991 -0.4326 -3.9769 -0.0309 -0.0072 -0.0512
F1 -0.02157 -0.05693 -0.47050
F2 -0.03449 -0.01268 0.48091
F3 0.02351 0.04911 0.06713
F4 -0.04023 -0.00072 -0.01894
F5 -0.00702 -0.01287 0.18696
F6 -0.00106 -0.00202 0.01905
F7 -0.00020 -0.00289 0.01025
F8 0.00177 0.01065 0.01171
F9 -0.05553 -0.08861 -0.02795
F10 -0.04807 -0.04946 -0.02092
F11 -0.00301 0.00505 -0.01123
F12 -0.00880 -0.00886 -0.49577
F13 -0.03324 -0.00461 0.56512
F14 0.00602 0.02640 0.03291
F15 -0.03327 0.00207 0.01040
F16 0.00708 0.05386 -0.11814
F17 -0.01043 0.01852 -0.00040
F18 0.05281 0.07916 0.01889
F19 0.00629 0.01052 0.01703
F20 -0.03390 0.00080 -0.04403
F21 0.00373 -0.00235 0.00757
F22 -0.01493 -0.00641 -0.00227
F23 0.01311 -0.01184 -0.54026
F24 0.03885 -0.00824 0.54452
F25 -0.00862 -0.01327 -0.02272
F26 0.03911 -0.00615 0.01024
F27 0.00234 -0.02451 0.02078
F28 0.00084 0.00540 -0.01463
F29 0.03046 0.05785 0.09261
F30 0.00232 -0.03322 -0.03176
F31 0.02554 -0.01320 0.04188
F32 -0.00475 0.00613 -0.01963
F33 0.02114 0.00747 0.00150
F34 0.03066 -0.02917 -0.52538
F35 0.02775 0.01840 0.48202
F36 0.07943 0.10259 0.16893
F37 0.03668 -0.00584 -0.00923
F38 -0.02996 -0.01855 0.19716
F39 0.00070 -0.01872 -0.01072
F40 -0.04663 -0.08183 0.01934
F41 -0.01861 0.00004 -0.01714
F42 0.03447 0.02331 -0.00525
F43 -0.01857 -0.05800 0.04955
F44 0.01963 -0.00271 0.01689
Ti1 0.01967 -0.01972 -0.35630
Ti2 -0.02377 0.05013 -0.31156
Mn1 -0.00023 0.02270 0.15354
Mn2 -0.01388 -0.00632 -0.21320
Mn3 0.00696 -0.00333 -0.19502
Fe1 -0.00586 -0.00538 -0.12360
Fe2 0.02552 0.03056 -0.03980
Zr1 -0.00464 -0.03018 -0.10869
Zr2 -0.01154 -0.00872 0.03032
Sn1 0.01923 0.01470 0.19286
Sn2 -0.04758 0.03137 0.13585
Sn3 0.00477 0.02044 0.16897

strain yz +2%
b1 5×5×3 -0.45413571 236.10775461 235.65361889
b2 5×5×3 -0.00806737 234.58794113 234.57987376
b3 5×5×3 0.56776270 213.41833268 213.98609539
stress -0.0420 -0.0859 0.0400 0.7940 0.0153 0.0291
F1 -0.00371 0.08528 0.10547
F2 0.00048 -0.03349 0.02588
F3 0.00007 0.00380 -0.02692
F4 0.00136 0.01374 0.00258
F5 -0.00300 0.01256 0.00559
F6 0.00211 -0.00899 0.00031
F7 -0.01565 0.01492 -0.00336
F8 -0.01015 -0.04064 -0.01661
F9 -0.03043 -0.00924 0.05409
F10 -0.00614 0.00102 0.04917
F11 -0.03629 0.00786 -0.02001
F12 0.00947 0.06909 0.02270
F13 -0.00232 -0.07034 0.03177
F14 -0.00711 -0.02874 -0.03507
F15 -0.00235 -0.00318 -0.00989
F16 -0.00846 0.12318 -0.11529
F17 0.00100 0.05932 -0.01960
F18 0.00684 -0.01527 -0.05711
F19 0.00318 -0.07492 0.04274
F20 -0.02115 0.07107 -0.01596
F21 0.00767 -0.02273 0.00787
F22 0.01710 0.00444 0.00570
F23 0.00178 0.02983 0.03215
F24 0.00115 -0.04281 -0.02780
F25 0.00542 0.03851 0.01962
F26 -0.00359 0.00473 0.01581
F27 0.00944 -0.10654 0.05474
F28 -0.00363 0.03073 -0.00662
F29 0.00289 -0.02333 -0.06055
F30 -0.00140 0.04553 -0.01995
F31 0.00468 -0.03460 0.01791
F32 0.01796 0.01828 -0.01142
F33 -0.02043 0.09350 -0.03089
F34 -0.02002 0.03020 0.05659
F35 0.00585 -0.03359 -0.04068
F36 -0.06597 -0.15523 -0.16884
F37 -0.00374 -0.00284 0.01485
F38 -0.00259 -0.03330 0.00020
F39 0.00868 0.03962 0.01626
F40 -0.02313 -0.00835 0.03914
F41 -0.02424 -0.04328 0.00317
F42 -0.00879 -0.00405 -0.02989
F43 -0.00235 -0.12849 0.11309
F44 -0.01641 -0.03584 0.01493
Ti1 -0.00364 -0.04219 -0.01295
Ti2 0.03035 -0.07587 0.00915
Mn1 -0.00488 -0.00902 -0.05228
Mn2 0.00501 0.02117 0.02776
Mn3 -0.01222 -0.01853 -0.00424
Fe1 -0.01280 -0.02694 -0.00148
Fe2 0.02341 -0.01581 -0.03708
Zr1 0.04365 0.11292 0.10319
Zr2 0.08404 0.02828 0.02613
Sn1 0.01576 0.12862 -0.02136
Sn2 0.05465 0.01241 -0.05795
Sn3 0.01260 0.04756 -0.01485

strain yz -2%
b1 5×5×3 -0.44949364 236.10775461 235.65826096
b2 5×5×3 -0.01216016 234.58794113 234.57578097
b3 5×5×3 0.56628080 213.41833268 213.98461348
stress 0.0342 0.0544 -0.0727 -0.7983 -0.0189 -0.0350
F1 0.00397 -0.08524 -0.11178
F2 -0.00095 0.03374 -0.02645
F3 0.00038 -0.00335 0.02506
F4 -0.00216 -0.01367 -0.00301
F5 0.00275 -0.01268 -0.01004
F6 -0.00183 0.00794 -0.00055
F7 0.01676 -0.01262 0.00271
F8 0.01176 0.04023 0.01524
F9 0.02819 0.00901 -0.05273
F10 0.00573 -0.00144 -0.04694
F11 0.03627 -0.00791 0.01939
F12 -0.00957 -0.06787 -0.02119
F13 0.00233 0.07062 -0.03087
F14 0.00818 0.03057 0.03472
F15 0.00304 0.00303 0.00813
F16 0.00736 -0.11565 0.11010
F17 -0.00078 -0.05960 0.01923
F18 -0.00116 0.02472 0.06384
F19 -0.00064 0.07308 -0.04340
F20 0.01810 -0.06957 0.01550
F21 -0.00759 0.02231 -0.00741
F22 -0.01536 -0.00562 -0.00388
F23 -0.00119 -0.02815 -0.03049
F24 -0.00099 0.04357 0.02622
F25 -0.00609 -0.04107 -0.01918
F26 0.00333 -0.00525 -0.01739
F27 -0.00876 0.10208 -0.05510
F28 0.00361 -0.03244 0.00558
F29 -0.00205 0.02513 0.06337
F30 -0.00054 -0.04390 0.01868
F31 -0.00277 0.03426 -0.01849
F32 -0.01813 -0.01915 0.01170
F33 0.02064 -0.09054 0.03417
F34 0.02054 -0.02757 -0.05617
F35 -0.00659 0.03201 0.03963
F36 0.07736 0.16990 0.18405
F37 0.00364 0.00196 -0.01361
F38 0.00260 0.03269 -0.00100
F39 -0.00917 -0.03588 -0.01685
F40 0.01821 -0.00377 -0.03278
F41 0.02205 0.04378 -0.00519
F42 0.00924 0.00245 0.03039
F43 0.00069 0.12177 -0.10974
F44 0.01592 0.03603 -0.01538
Ti1 0.00401 0.04119 0.01743
Ti2 -0.02838 0.07817 -0.00539
Mn1 0.00326 0.00758 0.05356
Mn2 -0.00458 -0.01865 -0.02428
Mn3 0.01163 0.01910 0.00633
Fe1 0.01137 0.02650 0.00171
Fe2 -0.02171 0.01574 0.03743
Zr1 -0.05716 -0.13033 -0.12159
Zr2 -0.07850 -0.02571 -0.00803
Sn1 -0.01786 -0.13121 0.02404
Sn2 -0.05590 -0.01434 0.05839
Sn3 -0.01252 -0.04606 -0.01779

strain xz +2%
b1 5×5×3 -0.44855707 236.10775461 235.65919754
b2 5×5×3 -0.01186237 234.58794113 234.57607876
b3 5×5×3 0.56732129 213.41833268 213.98565397
stress 0.0677 0.0715 0.0050 0.0188 0.7638 0.0200
F1 0.05861 -0.00658 0.04639
F2 -0.04429 -0.00005 0.06603
F3 0.05005 0.00057 -0.01107
F4 0.09342 -0.00603 0.05029
F5 -0.02250 -0.00153 -0.01590
F6 0.00278 -0.00555 -0.00051
F7 -0.00650 0.00653 0.00128
F8 0.00613 -0.02424 -0.01463
F9 -0.00154 -0.03535 0.03049
F10 -0.01286 0.00123 0.06293
F11 -0.00708 -0.01627 0.00074
F12 0.05982 0.00739 0.02297
F13 -0.04250 -0.00225 0.06085
F14 -0.04341 -0.01395 -0.00971
F15 -0.01116 0.00127 0.02447
F16 0.05703 -0.02093 -0.02762
F17 -0.00170 -0.01022 0.02150
F18 -0.00176 0.00281 -0.02963
F19 -0.04126 -0.00238 -0.02372
F20 0.04631 -0.01289 0.07021
F21 -0.02174 -0.00633 0.00043
F22 0.04398 0.00297 -0.03551
F23 0.02002 0.00096 -0.02633
F24 -0.06453 0.00473 -0.08777
F25 0.04197 0.02004 0.01290
F26 -0.00406 0.00532 -0.03345
F27 -0.02726 0.00661 -0.00214
F28 0.00166 0.02671 -0.00101
F29 -0.02643 0.00522 -0.03461
F30 0.03047 -0.00201 0.01400
F31 -0.01464 0.02800 -0.06032
F32 0.03933 0.00231 0.00602
F33 0.01366 0.00432 -0.03873
F34 0.03686 -0.01150 -0.05874
F35 -0.04303 0.00679 -0.05375
F36 -0.09953 -0.07473 -0.12435
F37 0.08345 -0.00658 -0.05107
F38 -0.01106 -0.00358 0.02868
F39 0.00548 -0.00070 0.00212
F40 -0.02774 -0.01566 0.04965
F41 0.01267 -0.03077 0.05188
F42 -0.02525 -0.01175 -0.03181
F43 -0.04590 -0.02372 0.02572
F44 -0.07592 -0.00354 0.02178
Ti1 -0.13972 -0.00003 -0.06760
Ti2 -0.09816 0.03148 0.11950
Mn1 -0.01938 -0.00231 -0.01505
Mn2 0.04824 -0.01175 0.03335
Mn3 0.03705 -0.01139 -0.03257
Fe1 -0.04161 -0.01124 0.00940
Fe2 0.01178 -0.01151 -0.03394
Zr1 0.02592 0.12618 -0.01713
Zr2 0.04371 0.03697 0.06076
Sn1 0.07688 0.03070 -0.01928
Sn2 0.07850 0.00913 0.12934
Sn3 -0.00330 0.02899 -0.06584

strain xz -2%
b1 5×5×3 -0.45513341 236.10775461 235.65262120
b2 5×5×3 -0.00832020 234.58794113 234.57962093
b3 5×5×3 0.56678023 213.41833268 213.98511291
stress -0.0933 -0.0768 -0.0289 -0.0152 -0.7636 -0.0257
F1 -0.05782 0.00655 -0.04859
F2 0.04480 -0.00013 -0.06738
F3 -0.04952 0.00068 0.00699
F4 -0.09906 0.00523 -0.05197
F5 0.02141 0.00118 0.01299
F6 -0.00312 0.00511 -0.00157
F7 0.00646 -0.00681 -0.00032
F8 -0.00616 0.02373 0.01572
F9 0.00075 0.03233 -0.02770
F10 0.01414 -0.00223 -0.06109
F11 0.00919 0.01782 -0.00181
F12 -0.05939 -0.00742 -0.02240
F13 0.04216 0.00189 -0.06169
F14 0.04551 0.01606 0.01019
F15 0.01457 -0.00070 -0.02507
F16 -0.05822 0.02520 0.01804
F17 0.00094 0.00993 -0.02094
F18 0.00364 0.00015 0.03188
F19 0.04099 0.00209 0.02342
F20 -0.04781 0.01591 -0.07228
F21 0.02178 0.00654 -0.00140
F22 -0.04071 -0.00140 0.03397
F23 -0.01897 -0.00041 0.02901
F24 0.06313 -0.00609 0.08926
F25 -0.04290 -0.02152 -0.01249
F26 0.00198 -0.00626 0.03399
F27 0.02769 -0.00988 0.00234
F28 -0.00127 -0.02758 0.00091
F29 0.02578 -0.00459 0.03618
F30 -0.03053 0.00187 -0.01169
F31 0.01453 -0.02996 0.06165
F32 -0.03837 -0.00118 -0.00616
F33 -0.01077 -0.00164 0.03568
F34 -0.03802 0.01121 0.05961
F35 0.04106 -0.00759 0.05532
F36 0.10999 0.08150 0.13615
F37 -0.07988 0.00693 0.04983
F38 0.01116 0.00327 -0.03039
F39 -0.00515 0.00187 -0.00289
F40 0.02597 0.01258 -0.04684
F41 -0.01230 0.03313 -0.05347
F42 0.02375 0.01318 0.03320
F43 0.04195 0.02119 -0.02624
F44 0.07680 0.00220 -0.02099
Ti1 0.14697 0.00013 0.06989
Ti2 0.09580 -0.02900 -0.11703
Mn1 0.01972 0.00282 0.01340
Mn2 -0.04689 0.01212 -0.02969
Mn3 -0.03851 0.01133 0.03502
Fe1 0.03857 0.01059 -0.00853
Fe2 -0.01136 0.01170 0.03340
Zr1 -0.04276 -0.13801 0.00870
Zr2 -0.03253 -0.03832 -0.05036
Sn1 -0.08344 -0.03220 0.01827
Sn2 -0.07685 -0.00632 -0.12807
Sn3 0.00114 -0.02881 0.05395

strain xy +2%
b1 5×5×3 -0.45061495 236.10775461 235.65713966
b2 5×5×3 -0.01043281 234.58794113 234.57750833
b3 5×5×3 0.56633364 213.41833268 213.98466632
stress -0.0405 0.0145 0.0917 0.0337 0.0211 0.8162
F1 -0.01001 -0.00200 0.00317
F2 -0.00601 -0.02409 -0.00088
F3 -0.01892 -0.00766 -0.00229
F4 0.00318 0.05238 -0.00626
F5 0.01578 -0.00480 0.01228
F6 0.00366 -0.00458 0.00382
F7 0.04652 -0.00597 -0.00324
F8 0.03189 -0.05205 -0.00336
F9 0.06523 0.07328 -0.03054
F10 0.00052 0.03198 -0.01221
F11 -0.00451 -0.00536 -0.01848
F12 0.01961 0.00502 0.00263
F13 0.00457 -0.01306 -0.00869
F14 -0.00756 -0.01599 -0.00695
F15 -0.00261 0.04941 0.00221
F16 -0.06611 0.05349 -0.02288
F17 -0.06056 0.00575 0.00617
F18 -0.08127 -0.14632 0.00202
F19 -0.00519 -0.06116 0.00581
F20 -0.03150 0.05968 -0.02351
F21 0.00162 0.00275 -0.00499
F22 -0.09527 -0.02698 0.00175
F23 0.01454 0.00860 0.01772
F24 0.01323 0.00962 0.00769
F25 0.01004 0.02584 0.00008
F26 0.01616 -0.04399 0.00454
F27 0.04963 -0.03465 0.01678
F28 0.00278 -0.00212 -0.00416
F29 -0.01168 -0.02432 0.01611
F30 -0.04246 0.10045 -0.00560
F31 0.02678 -0.05218 0.01114
F32 -0.03554 0.00023 -0.00037
F33 -0.09482 0.08612 -0.00347
F34 0.01156 -0.01207 -0.01489
F35 0.00841 0.00859 0.00585
F36 -0.10289 -0.12751 -0.07742
F37 0.00100 -0.04683 0.00156
F38 0.00343 0.00663 -0.02650
F39 0.06611 -0.00008 0.00603
F40 0.10555 0.11872 -0.01702
F41 -0.02491 0.10610 -0.02162
F42 -0.02792 -0.01885 -0.02310
F43 0.07038 -0.04094 -0.01412
F44 0.08628 0.03737 -0.00300
Ti1 -0.01770 -0.00427 0.00440
Ti2 -0.00211 -0.00522 -0.00812
Mn1 0.01685 -0.03939 -0.01021
Mn2 -0.00284 -0.00691 -0.00368
Mn3 -0.00223 0.01121 -0.00190
Fe1 -0.01260 -0.00553 0.01111
Fe2 0.01138 0.00419 0.01402
Zr1 -0.00637 0.04182 0.14529
Zr2 0.04074 0.01968 -0.00709
Sn1 -0.01257 -0.06607 0.01220
Sn2 0.12854 -0.01605 -0.01494
Sn3 -0.08979 -0.00194 0.08700

strain xy -2%
b1 5×5×3 -0.45301406 236.10775461 235.65474054
b2 5×5×3 -0.00982775 234.58794113 234.57811338
b3 5×5×3 0.56782320 213.41833268 213.98615588
stress -0.0090 -0.0656 -0.1017 -0.0305 -0.0244 -0.8145
F1 0.01009 0.00332 -0.00099
F2 0.00771 0.02487 -0.00174
F3 0.01863 0.00707 0.00266
F4 -0.00483 -0.05197 0.00559
F5 -0.01566 0.00503 -0.01111
F6 -0.00335 0.00315 -0.00245
F7 -0.04688 0.00495 0.00297
F8 -0.03247 0.04702 0.00269
F9 -0.06670 -0.07568 0.03398
F10 -0.00085 -0.03040 0.01246
F11 0.00561 0.00424 0.01806
F12 -0.02203 -0.00472 -0.00363
F13 -0.00342 0.01295 0.00623
F14 0.00766 0.01668 0.00913
F15 0.00254 -0.04966 -0.00173
F16 0.06180 -0.04894 0.01906
F17 0.06181 -0.00461 -0.00618
F18 0.08347 0.15465 -0.00155
F19 0.00717 0.05859 -0.00397
F20 0.03160 -0.05562 0.02048
F21 -0.00251 -0.00308 0.00591
F22 0.09827 0.02919 -0.00306
F23 -0.01477 -0.00973 -0.01643
F24 -0.01534 -0.01174 -0.00994
F25 -0.01068 -0.02791 -0.00149
F26 -0.01539 0.04521 -0.00437
F27 -0.04210 0.02055 -0.01349
F28 -0.00299 0.00109 0.00425
F29 0.01142 0.02331 -0.01564
F30 0.04169 -0.09425 0.00290
F31 -0.02669 0.05187 -0.01013
F32 0.03553 0.00074 -0.00005
F33 0.08009 -0.06991 0.00181
F34 -0.01044 0.01315 0.01598
F35 -0.00948 -0.00994 -0.00852
F36 0.11296 0.13807 0.08484
F37 -0.00087 0.04686 -0.00141
F38 -0.00337 -0.00581 0.02689
F39 -0.06639 -0.00075 -0.00557
F40 -0.10696 -0.12825 0.01618
F41 0.02546 -0.10600 0.01995
F42 0.02945 0.01841 0.02475
F43 -0.06861 0.02824 0.01905
F44 -0.08912 -0.03910 0.00378
Ti1 0.01903 0.00342 -0.00435
Ti2 0.00066 0.00682 0.00916
Mn1 -0.01960 0.03896 0.00986
Mn2 0.00297 0.00834 0.00413
Mn3 0.00306 -0.01175 0.00240
Fe1 0.01251 0.00420 -0.01169
Fe2 -0.01058 -0.00643 -0.01311
Zr1 -0.01747 -0.04625 -0.15533
Zr2 -0.02061 -0.01237 0.00981
Sn1 0.01203 0.06984 -0.01196
Sn2 -0.09719 0.01083 0.01422
Sn3 0.06412 0.00325 -0.08941
```

A change of one cycle is a polarisation of one electron's charge times that vector over the volume. For the strain zz the phases change by 0.00005, 0.00125, -0.00347 over 2%. Multiplying by the unstrained vectors, dividing by 707.16 Å³ and by the strain, and taking 1 e/Å² as 16.022 C/m² gives -0.001, 0.003, -0.046 C/m² along x, y and z. Here and below a 3×6 matrix has the polarisation along x, y and z as rows and the strains xx, yy, zz, yz, xz and xy as columns. With the atoms held, and averaged over the symmetry, the piezoelectric tensor e in C/m² is:

```
 0.003   0.000  -0.001  -0.010   0.022   0.008
 0.002   0.007   0.003   0.020  -0.015  -0.004
 0.022   0.023  -0.046   0.010   0.004  -0.010
```

Real atoms don't stay put. The strain's forces on them, Λ, shift them by Φ⁻¹Λ, where Φ is the force constants, and the Born charges turn those shifts into a polarisation. The shifts, in Å for a strain of 1, are the following for one atom of each site, along x, y and z:

| Site | xx | yy | zz | yz | xz | xy |
| --- | --- | --- | --- | --- | --- | --- |
| F1 | 9.14 -1.74 -2.82 | 1.35 1.30 -0.98 | -4.33 -1.98 6.00 | -0.74 1.65 0.59 | 1.21 -0.55 -0.08 | -0.21 0.57 -0.16 |
| F2 | 1.54 -0.03 0.20 | -0.34 0.89 -0.06 | 1.27 0.57 -5.32 | 0.45 -1.22 -0.03 | -1.06 0.05 0.29 | 0.16 -0.40 0.01 |
| F3 | -13.74 -1.89 -0.20 | -1.91 -1.73 -0.20 | 2.66 -0.65 -1.08 | 2.43 -0.80 0.01 | -0.43 -0.04 -0.01 | 0.23 -0.19 0.12 |
| F4 | -1.14 -0.85 15.79 | -0.53 -0.48 2.98 | 1.05 0.35 -4.39 | 0.56 -0.07 -2.42 | -0.09 -0.57 1.28 | 0.38 0.44 -0.30 |
| F5 | 1.42 -0.78 0.20 | -0.61 0.62 0.09 | -1.03 -0.14 1.07 | -0.14 0.47 -0.07 | -0.25 0.08 -0.06 | 0.33 -0.18 -0.13 |
| F6 | 0.44 -0.05 0.42 | 0.49 -0.27 -1.68 | 0.92 -0.06 -2.51 | 0.11 -0.76 0.01 | -0.75 -0.04 0.31 | -0.24 0.04 0.24 |
| F7 | -0.45 0.32 -10.56 | -0.39 0.54 -1.33 | 0.09 0.23 2.33 | 0.10 0.39 1.41 | -0.23 0.36 -0.23 | 0.11 -0.55 0.08 |
| F8 | -1.27 0.91 -1.66 | -0.63 -0.05 -0.39 | -0.28 0.25 2.04 | -0.25 0.38 0.49 | 0.59 -0.22 -0.21 | 0.54 -0.23 -0.28 |
| F9 | 1.61 -0.09 0.17 | -0.31 0.67 -0.27 | 1.03 0.03 -1.58 | 0.15 -0.45 0.06 | -0.39 -0.34 0.20 | 0.31 0.21 0.12 |
| F10 | 11.32 0.52 2.13 | 2.94 0.59 1.03 | -0.93 0.69 -1.44 | -1.59 -0.57 -0.19 | 0.59 0.64 0.27 | 0.07 0.57 0.11 |
| F11 | 0.50 0.27 -0.97 | 0.14 1.16 0.49 | -0.57 0.19 2.99 | -0.50 0.47 -0.92 | 0.51 -0.26 -0.57 | 0.10 -0.14 -0.35 |
| F12 | 1.18 0.50 -0.14 | -0.64 -1.61 0.51 | -1.10 0.09 3.97 | 0.15 1.96 0.01 | 1.37 0.22 -0.01 | 0.59 0.42 -0.01 |
| F13 | 10.14 -1.80 1.54 | 1.40 1.03 -0.16 | -1.70 0.28 -4.24 | -2.33 -1.60 0.04 | 0.22 -0.44 0.43 | -0.18 -0.29 0.02 |
| F14 | -1.66 -1.03 0.05 | -1.68 -0.27 -1.42 | 0.03 -0.06 -1.20 | 0.20 -0.14 -0.82 | -1.14 0.00 -0.16 | -0.17 -0.18 0.00 |
| F15 | 0.96 -0.35 -2.19 | -0.15 -0.30 0.19 | 0.49 0.23 -4.13 | -0.08 -0.26 -0.68 | -0.64 0.61 0.41 | -0.06 1.35 -0.26 |
| F16 | 0.52 -1.44 0.30 | -0.37 -1.58 -0.53 | -0.12 -0.04 0.29 | 0.15 0.56 -0.70 | 0.07 -0.32 -0.46 | -0.56 0.50 0.15 |
| F17 | -1.00 1.23 2.08 | 0.23 -1.76 1.13 | 1.02 -0.17 -2.82 | 0.33 -0.43 -0.48 | -0.23 0.24 0.40 | -0.10 0.14 0.16 |
| F18 | -1.26 -0.08 0.18 | -0.73 0.03 0.07 | 0.66 -0.07 0.42 | 0.89 -0.43 -0.19 | 0.99 -0.61 0.10 | -0.69 -0.17 0.01 |
| F19 | -0.64 -0.37 -0.26 | -1.08 0.32 -1.98 | -0.19 0.19 3.72 | -0.26 0.56 0.43 | 0.27 -0.16 -0.01 | -0.25 -0.20 -0.52 |
| F20 | 0.40 -1.36 1.10 | 0.49 -0.06 3.07 | 0.33 0.15 0.16 | -0.15 0.37 -0.24 | 0.07 0.15 0.18 | -0.68 0.15 0.23 |
| F21 | -0.20 -1.55 -0.41 | -0.22 -1.00 -0.90 | 0.00 0.31 0.00 | 0.08 -0.16 0.40 | -0.28 0.30 0.64 | -0.26 0.02 0.06 |
| F22 | 0.29 -1.43 8.52 | -0.38 0.12 2.23 | -0.92 0.72 -1.08 | -0.03 0.54 -0.22 | 0.70 -0.35 -0.21 | -0.36 -0.15 -0.13 |
| F23 | -7.09 4.94 -2.43 | -0.84 1.63 -0.50 | 3.21 -0.59 6.03 | 0.53 -0.40 0.71 | -0.04 -0.35 -0.14 | 0.31 -0.16 0.07 |
| F24 | -2.66 0.73 0.97 | 0.42 -1.30 -0.41 | -0.90 -0.52 -4.55 | -0.87 -1.41 -0.33 | -1.05 -0.11 -0.18 | 0.12 0.12 0.12 |
| F25 | 1.96 -0.95 -0.01 | 1.16 -0.88 0.77 | -0.24 0.00 0.65 | 0.06 0.16 0.25 | 0.26 0.14 -0.05 | -0.44 0.01 0.37 |
| F26 | -1.06 2.35 -10.83 | 0.98 0.88 -1.18 | 0.57 0.32 -0.03 | 0.20 -0.22 2.64 | -0.27 0.81 -0.97 | 0.34 -0.28 0.45 |
| F27 | 0.17 0.29 0.70 | 0.00 0.93 -0.96 | -0.50 0.65 0.44 | -0.20 0.48 0.35 | 0.45 -0.21 -0.03 | 0.55 0.07 -0.29 |
| F28 | -0.79 1.72 1.38 | 0.42 0.69 1.29 | 0.33 -0.57 -1.61 | -0.09 -0.51 -0.78 | 0.61 0.32 0.21 | 0.73 -0.02 0.18 |
| F29 | -11.10 -1.16 -1.04 | -3.25 -2.01 0.21 | 2.64 0.62 1.80 | 1.12 0.52 0.07 | -0.30 0.03 -0.29 | -0.15 -0.51 0.03 |
| F30 | 3.29 -0.24 -3.17 | 0.41 -1.57 1.30 | -1.36 -0.04 2.74 | -0.08 1.08 0.23 | 0.96 -0.18 -0.37 | -0.15 0.51 0.22 |
| F31 | -1.34 -0.96 -1.06 | -1.85 -0.34 -1.19 | -0.02 0.19 -1.07 | 0.06 -0.05 0.13 | -0.19 0.24 -1.18 | 0.53 -0.29 -0.09 |
| F32 | -0.42 -3.34 10.37 | -0.31 -1.14 2.38 | -0.01 -0.26 -1.10 | 0.19 0.54 -1.27 | 0.00 -0.18 0.54 | -0.27 -0.01 0.08 |
| F33 | 1.35 -0.67 1.97 | 0.19 -1.09 0.38 | -0.65 1.02 -0.02 | -0.18 1.10 -0.45 | 0.84 -0.24 -0.38 | -0.45 0.46 0.43 |
| F34 | -0.81 3.68 -0.21 | 0.23 0.26 0.06 | 0.48 -1.17 4.92 | -1.31 -1.30 0.08 | 0.39 -0.33 -0.22 | 0.08 -0.32 -0.17 |
| F35 | -11.29 4.54 4.07 | -1.34 0.21 1.26 | 2.84 -2.59 -4.70 | 2.72 -0.50 -0.79 | -1.30 0.55 0.22 | 0.84 0.02 0.11 |
| F36 | -0.20 -0.70 -0.32 | 1.07 -2.22 -0.07 | 0.18 -0.14 -1.73 | 0.28 -0.72 -0.85 | -1.15 0.21 -0.53 | -0.64 -0.77 0.15 |
| F37 | -1.46 2.05 3.19 | 0.56 0.14 -0.10 | 0.52 -0.06 -1.98 | 0.10 -0.40 0.43 | -0.43 -0.07 -0.54 | -0.06 -0.95 0.24 |
| F38 | 9.51 0.07 -1.46 | 1.35 0.51 -0.28 | -3.05 0.90 1.90 | -0.84 -0.23 0.52 | 0.32 0.23 0.06 | -0.05 0.29 -0.03 |
| F39 | 1.39 -0.47 0.64 | 1.24 1.81 0.30 | 0.54 -0.02 -2.64 | 0.29 -0.54 0.14 | 0.37 0.08 0.06 | 1.01 -0.05 0.02 |
| F40 | 0.60 -0.46 -1.46 | 1.04 1.07 -0.63 | 0.23 0.37 0.74 | -0.93 0.53 0.13 | -0.57 0.16 -0.24 | 0.78 0.24 0.00 |
| F41 | 2.78 0.21 -1.33 | 2.22 1.35 -1.10 | -1.62 0.30 3.09 | -0.67 0.57 1.00 | 0.70 -0.21 1.16 | -0.80 0.38 0.06 |
| F42 | -1.40 -0.46 -0.27 | 0.41 0.33 -0.10 | -0.68 -0.43 -2.29 | -0.44 0.10 -0.16 | -0.73 -0.15 0.00 | -1.13 -0.42 -0.14 |
| F43 | 0.44 -0.22 -0.44 | 0.01 0.81 -0.23 | 0.06 -0.16 -1.64 | 0.03 -0.33 0.31 | -0.44 0.18 0.39 | 0.12 -0.62 -1.18 |
| F44 | 0.11 1.21 -12.79 | -0.69 -1.02 -2.96 | -0.67 0.47 6.99 | 0.00 0.63 1.38 | 0.37 -0.13 -0.14 | 0.18 0.56 0.02 |
| Ti1 | 0.51 0.23 1.14 | 0.52 0.42 -0.19 | 0.51 -0.14 -2.35 | 0.10 -0.75 0.11 | -0.31 0.13 0.30 | 0.28 -0.03 0.07 |
| Ti2 | -0.49 0.73 0.71 | 0.15 -0.17 -0.35 | 0.49 -0.32 -2.74 | -0.02 -0.74 -0.32 | -0.71 0.22 0.00 | -0.09 0.07 0.13 |
| Mn1 | 0.45 -0.45 -2.18 | -0.67 -0.30 -0.57 | -0.88 0.19 3.71 | -0.05 0.86 0.39 | 0.61 -0.18 -0.17 | -0.13 0.14 -0.12 |
| Mn2 | -1.05 1.56 3.29 | 0.29 0.94 1.13 | 0.85 -0.65 -2.91 | 0.42 -0.51 -0.52 | -0.23 0.32 0.26 | 0.34 0.03 0.13 |
| Mn3 | -0.11 0.90 -0.02 | 0.15 0.35 0.03 | 0.55 -0.21 -3.50 | 0.01 -0.71 -0.09 | -0.58 0.16 0.16 | -0.12 -0.08 0.02 |
| Fe1 | -1.26 -1.37 -0.72 | -0.47 -0.34 -0.33 | 0.13 0.11 0.76 | 0.31 0.03 0.13 | -0.28 0.11 0.06 | -0.11 -0.07 0.11 |
| Fe2 | -0.20 -1.28 0.17 | -0.29 0.00 0.34 | 0.08 0.04 0.12 | 0.07 0.07 -0.07 | -0.13 0.07 -0.13 | -0.02 0.01 0.06 |
| Zr1 | 0.58 -1.12 0.22 | 0.02 -0.19 -0.02 | -0.04 -0.08 -0.34 | 0.08 -0.03 -0.30 | -0.37 0.07 -0.18 | -0.34 -0.14 0.03 |
| Zr2 | 0.03 -0.94 -0.40 | -0.15 -0.01 0.07 | 0.04 0.06 -0.71 | 0.05 0.01 -0.09 | -0.25 0.05 0.03 | -0.24 -0.01 -0.09 |
| Sn1 | -0.35 0.65 -2.21 | -0.72 0.99 -0.48 | -0.64 0.23 4.09 | 0.01 0.67 0.61 | 0.77 -0.18 -0.09 | -0.09 -0.07 0.05 |
| Sn2 | 0.72 0.24 0.32 | 0.27 -0.11 0.05 | -0.65 0.79 2.76 | -0.29 0.82 -0.11 | 0.83 -0.19 -0.04 | 0.08 0.03 -0.18 |
| Sn3 | 1.10 -0.25 -0.26 | 0.38 1.21 0.20 | -0.71 0.56 1.99 | -0.21 0.71 0.02 | 0.73 -0.12 -0.05 | -0.07 0.14 0.00 |

They add this to e, in C/m²:

```
 0.083  -0.028  -0.084   0.052   0.015  -0.054
-0.034   0.390   0.029   0.042   0.051   0.002
 0.002  -0.026   0.297  -0.016   0.014   0.021
```

So the whole tensor is:

```
 0.086  -0.027  -0.085   0.042   0.037  -0.047
-0.032   0.396   0.033   0.062   0.036  -0.002
 0.024  -0.003   0.251  -0.006   0.018   0.011
```

Its largest entry has a size of 0.40 ± 0.01 C/m². Worked out again, it changes by 0.002 with every frequency raised by 0.14%, as the tests moved the first frozen mode, with its noise added in quadrature.

The same shifts lower the elastic constants by ΛᵀΦ⁻¹Λ/V, from a mean of 330.8 GPa for C₁₁, C₂₂ and C₃₃ with the atoms held to 146.9. At zero field, in GPa, they are:

```
176.3   22.2   25.6    9.1   -2.2   -0.6
 22.2  198.2   11.8    3.1   -1.8    2.3
 25.6   11.8   66.3   -5.5    1.9   -0.6
  9.1    3.1   -5.5   22.4   -0.8   -1.0
 -2.2   -1.8    1.9   -0.8   24.0    2.4
 -0.6    2.3   -0.6   -1.0    2.4   26.5
```

The response to a stress is d = e C⁻¹, in pC/N:

```
 0.68  -0.10  -1.50   1.24   1.95  -1.90
-0.65   2.01   0.58   2.94   1.67  -0.29
-0.47  -0.22   4.09   1.01   0.34   0.53
```

Over all directions, the largest longitudinal coefficient, the charge on two faces for a force across them, is 4.3 ± 0.2 pC/N, along (-0.02, 0.23, 0.97). Worked out again, it changes by 0.11 with every frequency raised by 0.14%, as the tests moved the first frozen mode, with its noise added in quadrature. The strained cells' mesh, cutoff and step weren't tested, and aren't in these error bars. In Kelvin's form, which doubles the shear constants, the lowest eigenvalue of the elastic constants is 38.4 GPa.

The log of the vibrations tells of the spins and the U.

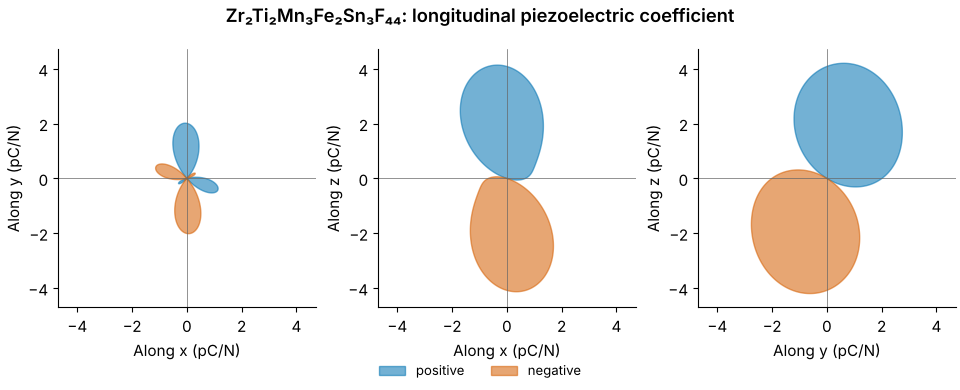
The longitudinal piezoelectric coefficient of ordering F1-1 (P1) in the three Cartesian planes. The distance from the centre is its size along that direction, and the colour its sign. A plane that looks empty has almost none.

#### Polarisation

The point group 1 is polar. A polarisation has a meaning only against a non-polar reference, and the nearest centrosymmetric arrangement that was found in this cell needs an atom to move by 2.43 Å, so none is given.

#### Second harmonics

The second-harmonic coefficients weren't calculated, since third-order perturbation theory was used only without spin.

These values belong to single orderings and aren't averaged. A disordered crystal that holds each ordering and its inverse equally has no net piezoelectricity, polarisation or second harmonic.

The error bars are numerical, and rounded up. They leave out the functional's own error, which is usually the larger, and all effects of temperature.

```
Our DFT code, r²SCAN+rVV10+U with spin, the stress and forces of a strained cell: 56 atoms (P1 at rest), 5×5×3 k-points, 500 eV, 78 s (median of 12 runs) on one NVIDIA GB200 GPU
Our DFT code, r²SCAN+rVV10+U with spin, the stress and forces of a strained cell: 56 atoms (P1 at rest), 5×5×3 k-points, 500 eV, 78 s (median of 12 runs) on one NVIDIA GB200 GPU
```

### Limits

All values are at 0 K, for a single domain.

Further known sources of error: a numerical error that none of the above covers.

## Infrared spectrum and reflectivity: polymorph F1 of Zr2Ti2Mn3Fe2Sn3F44

Polymorph F1 of Zr2Ti2Mn3Fe2Sn3F44 has several orderings, and each that is calculated stands for those nearest to it. At 300 K, ordering F1-6 (P1) stands for 79% and ordering F1-1 (P1) stands for 21% of the polymorph.

### Ordering F1-6 (P1)

#### The lines

A vibration absorbs infrared light if it moves charge. Its dipole p is the sum over the atoms of the Born charge times the mass-weighted eigenvector over the root of the mass. The modes are from r²SCAN+rVV10 with a Hubbard U of 3.79 eV on Fe and 5.39 eV on Mn and the Born charges from HSE06, both in our DFT code. A line's strength, averaged over directions, is 974.88 |p|² in km/mol of cells, with p in e/√amu. For the strongest, at 562 cm⁻¹ (A), that is 974.88 × 1.61169 = 1571.2 km/mol, and the cell holds one formula unit.

The log of the vibrations tells of the spins and the U.

| cm⁻¹ | µm | Symmetry | Strength (km/mol per formula unit) | Share of all (%) | Share along x, y, z (%) | Kinetic energy and motion |
| --- | --- | --- | --- | --- | --- | --- |
| 41.4 | 241.8 | A | 0.639 | 0.0 | 56 4 39 | F 89% |
| 51.6 | 193.9 | A | 9.95 | 0.0 | 94 5 1 | F 50%, Sn 21% |
| 54.0 | 185.3 | A | 6.65 | 0.0 | 0 97 3 | F 46%, Sn 25% |
| 58.4 | 171.3 | A | 5.63 | 0.0 | 77 23 0 | F 69% |
| 62.7 | 159.5 | A | 1.83 | 0.0 | 54 38 7 | F 83% |
| 64.5 | 155.1 | A | 0.288 | 0.0 | 3 38 59 | F 52%, Sn 17% |
| 66.4 | 150.6 | A | 1.89 | 0.0 | 100 0 0 | F 84% |
| 68.7 | 145.5 | A | 4.26 | 0.0 | 100 0 0 | F 74% |
| 75.9 | 131.7 | A | 5.33 | 0.0 | 1 96 3 | F 66% |
| 76.6 | 130.5 | A | 1.20 | 0.0 | 0 58 42 | F 66% |
| 78.1 | 128.0 | A | 8.25 | 0.0 | 19 80 2 | F 81% |
| 82.6 | 121.1 | A | 5.26 | 0.0 | 3 96 1 | F 77% |
| 90.1 | 111.0 | A | 3.12 | 0.0 | 77 22 1 | F 74%, Sn 16% |
| 90.9 | 110.0 | A | 3.99 | 0.0 | 79 9 12 | F 61%, Sn 15% |
| 93.1 | 107.5 | A | 0.749 | 0.0 | 16 51 33 | F 62% |
| 97.4 | 102.6 | A | 5.20 | 0.0 | 24 27 49 | F 57%, Sn 18% |
| 102.8 | 97.2 | A | 10.4 | 0.0 | 22 76 2 | F 72%, Fe 15% |
| 107.8 | 92.7 | A | 16.4 | 0.1 | 33 64 4 | F 74% |
| 108.7 | 92.0 | A | 0.848 | 0.0 | 31 59 11 | F 81% |
| 113.7 | 88.0 | A | 2.54 | 0.0 | 37 9 54 | F 80% |
| 116.5 | 85.8 | A | 64.4 | 0.3 | 4 84 11 | F 69% |
| 118.0 | 84.8 | A | 9.98 | 0.0 | 3 97 0 | F 83% |
| 122.0 | 82.0 | A | 20.6 | 0.1 | 36 62 1 | F 74% |
| 123.1 | 81.3 | A | 56.7 | 0.2 | 1 87 13 | F 77% |
| 125.7 | 79.6 | A | 19.4 | 0.1 | 91 3 6 | F 70%, Sn 16% |
| 131.9 | 75.8 | A | 60.3 | 0.3 | 97 0 3 | F 77% |
| 134.3 | 74.4 | A | 3.42 | 0.0 | 88 12 1 | F 76% |
| 136.6 | 73.2 | A | 54.7 | 0.2 | 20 73 8 | F 84% |
| 137.6 | 72.7 | A | 39.7 | 0.2 | 13 86 0 | F 82% |
| 138.5 | 72.2 | A | 39.2 | 0.2 | 56 43 1 | F 85% |
| 144.8 | 69.1 | A | 161 | 0.7 | 1 98 0 | F 84% |
| 148.7 | 67.2 | A | 1.82 | 0.0 | 57 27 17 | F 86% |
| 149.2 | 67.0 | A | 171 | 0.7 | 6 93 1 | F 85% |
| 152.3 | 65.6 | A | 9.16 | 0.0 | 1 98 1 | F 78% |
| 153.3 | 65.2 | A | 14.0 | 0.1 | 61 15 24 | F 88% |
| 154.5 | 64.7 | A | 12.0 | 0.1 | 66 34 0 | F 82% |
| 156.6 | 63.8 | A | 3.14 | 0.0 | 31 4 65 | F 77% |
| 158.9 | 62.9 | A | 15.3 | 0.1 | 100 0 0 | F 89% |
| 164.0 | 61.0 | A | 89.8 | 0.4 | 83 6 11 | F 81% |
| 165.2 | 60.5 | A | 157 | 0.7 | 4 96 0 | F 79% |
| 167.0 | 59.9 | A | 102 | 0.4 | 21 75 4 | F 84% |
| 170.1 | 58.8 | A | 44.8 | 0.2 | 69 2 29 | F 82% |
| 173.3 | 57.7 | A | 38.8 | 0.2 | 39 59 2 | F 64%, Zr 15% |
| 174.2 | 57.4 | A | 21.0 | 0.1 | 34 17 49 | F 89% |
| 178.3 | 56.1 | A | 16.3 | 0.1 | 0 100 0 | F 80% |
| 179.2 | 55.8 | A | 131 | 0.6 | 33 57 10 | F 83% |
| 180.0 | 55.5 | A | 21.4 | 0.1 | 46 44 11 | F 90% |
| 185.3 | 54.0 | A | 129 | 0.5 | 73 24 3 | F 76% |
| 187.2 | 53.4 | A | 17.2 | 0.1 | 0 74 26 | F 75% |
| 188.7 | 53.0 | A | 30.8 | 0.1 | 19 41 40 | F 80% |
| 191.0 | 52.4 | A | 44.3 | 0.2 | 77 16 6 | F 87% |
| 191.9 | 52.1 | A | 59.0 | 0.2 | 81 19 0 | F 80% |
| 192.6 | 51.9 | A | 45.4 | 0.2 | 3 84 13 | F 87% |
| 193.6 | 51.7 | A | 105 | 0.4 | 81 17 3 | F 83% |
| 195.8 | 51.1 | A | 265 | 1.1 | 96 3 1 | F 80% |
| 200.5 | 49.9 | A | 74.5 | 0.3 | 83 8 8 | F 76% |
| 203.0 | 49.3 | A | 108 | 0.5 | 57 8 35 | F 85% |
| 204.1 | 49.0 | A | 90.4 | 0.4 | 10 87 3 | F 82% |
| 205.7 | 48.6 | A | 362 | 1.5 | 74 4 23 | F 83% |
| 206.8 | 48.4 | A | 162 | 0.7 | 0 99 1 | F 82% |
| 208.3 | 48.0 | A | 11.6 | 0.0 | 10 9 82 | F 77% |
| 210.8 | 47.4 | A | 116 | 0.5 | 79 9 11 | F 83% |
| 214.2 | 46.7 | A | 24.7 | 0.1 | 28 66 6 | F 85% |
| 216.1 | 46.3 | A | 60.5 | 0.3 | 0 68 32 | F 77% |
| 218.6 | 45.8 | A | 79.2 | 0.3 | 13 74 13 | F 83% |
| 220.3 | 45.4 | A | 128 | 0.5 | 49 45 6 | F 81% |
| 222.4 | 45.0 | A | 81.0 | 0.3 | 6 52 42 | F 85% |
| 226.6 | 44.1 | A | 17.6 | 0.1 | 0 68 32 | F 82% |
| 228.9 | 43.7 | A | 116 | 0.5 | 80 8 12 | F 77% |
| 232.8 | 43.0 | A | 86.9 | 0.4 | 96 1 3 | F 83% |
| 235.5 | 42.5 | A | 49.7 | 0.2 | 62 37 1 | F 80% |
| 236.2 | 42.3 | A | 207 | 0.9 | 3 8 89 | F 85% |
| 237.6 | 42.1 | A | 214 | 0.9 | 8 77 15 | F 85% |
| 240.8 | 41.5 | A | 265 | 1.1 | 29 0 70 | F 79% |
| 243.8 | 41.0 | A | 254 | 1.1 | 75 3 23 | F 80% |
| 245.8 | 40.7 | A | 106 | 0.4 | 91 5 4 | F 89% |
| 247.5 | 40.4 | A | 46.2 | 0.2 | 75 3 23 | F 80% |
| 248.8 | 40.2 | A | 49.5 | 0.2 | 50 16 34 | F 83% |
| 251.8 | 39.7 | A | 252 | 1.1 | 0 60 40 | F 78% |
| 252.1 | 39.7 | A | 175 | 0.7 | 19 27 55 | F 77% |
| 253.5 | 39.4 | A | 14.4 | 0.1 | 1 5 94 | F 90% |
| 260.1 | 38.4 | A | 27.5 | 0.1 | 6 10 84 | F 85% |
| 261.1 | 38.3 | A | 16.2 | 0.1 | 37 5 58 | F 91% |
| 262.8 | 38.1 | A | 22.8 | 0.1 | 5 10 84 | F 93% |
| 264.1 | 37.9 | A | 134 | 0.6 | 17 28 55 | F 89% |
| 265.7 | 37.6 | A | 142 | 0.6 | 4 22 74 | F 77% |
| 268.1 | 37.3 | A | 181 | 0.8 | 11 77 12 | F 84% |
| 270.6 | 36.9 | A | 16.9 | 0.1 | 19 35 46 | F 68% |
| 273.1 | 36.6 | A | 40.1 | 0.2 | 52 4 44 | F 70% |
| 277.2 | 36.1 | A | 51.9 | 0.2 | 52 0 48 | F 85% |
| 278.8 | 35.9 | A | 35.2 | 0.1 | 60 33 7 | F 81% |
| 281.0 | 35.6 | A | 122 | 0.5 | 12 5 84 | F 87% |
| 283.9 | 35.2 | A | 20.1 | 0.1 | 27 26 47 | F 85% |
| 287.3 | 34.8 | A | 71.9 | 0.3 | 42 48 9 | F 82% |
| 290.1 | 34.5 | A | 62.6 | 0.3 | 72 10 19 | F 66% |
| 290.9 | 34.4 | A | 38.6 | 0.2 | 56 2 41 | F 79% |
| 299.7 | 33.4 | A | 59.6 | 0.3 | 68 32 0 | F 63% |
| 301.5 | 33.2 | A | 28.1 | 0.1 | 10 89 0 | F 74% |
| 303.2 | 33.0 | A | 40.3 | 0.2 | 34 2 64 | F 66%, Mn 19% |
| 307.8 | 32.5 | A | 194 | 0.8 | 51 0 49 | F 68% |
| 312.4 | 32.0 | A | 54.9 | 0.2 | 1 2 97 | F 78% |
| 314.1 | 31.8 | A | 123 | 0.5 | 2 95 3 | F 69% |
| 319.3 | 31.3 | A | 18.1 | 0.1 | 3 52 45 | F 82% |
| 324.7 | 30.8 | A | 15.6 | 0.1 | 29 56 15 | F 81% |
| 326.6 | 30.6 | A | 6.20 | 0.0 | 48 6 45 | F 79% |
| 334.7 | 29.9 | A | 49.2 | 0.2 | 38 58 4 | F 84% |
| 339.2 | 29.5 | A | 95.0 | 0.4 | 48 52 0 | F 61%, Fe 24% |
| 342.9 | 29.2 | A | 171 | 0.7 | 33 0 67 | F 73% |
| 345.6 | 28.9 | A | 28.8 | 0.1 | 17 1 82 | F 76% |
| 356.1 | 28.1 | A | 4.11 | 0.0 | 16 28 56 | F 67%, Mn 19% |
| 358.3 | 27.9 | A | 66.9 | 0.3 | 9 88 3 | F 65%, Mn 16% |
| 365.3 | 27.4 | A | 38.9 | 0.2 | 29 3 67 | F 58%, Mn 22% |
| 371.4 | 26.9 | A | 43.9 | 0.2 | 85 0 15 | F 83% |
| 375.1 | 26.7 | A | 5.92 | 0.0 | 10 90 0 | F 71%, Fe 23% |
| 379.5 | 26.3 | A | 98.9 | 0.4 | 15 81 4 | F 51%, Fe 25% |
| 389.9 | 25.6 | A | 120 | 0.5 | 29 41 29 | F 74% |
| 393.2 | 25.4 | A | 18.0 | 0.1 | 46 10 44 | F 48%, Mn 30%, Ti 18%; stretches Mn–F |
| 396.8 | 25.2 | A | 17.1 | 0.1 | 42 3 55 | F 58%, Mn 16% |
| 401.3 | 24.9 | A | 108 | 0.5 | 45 55 1 | F 53%, Mn 20% |
| 402.6 | 24.8 | A | 181 | 0.8 | 10 26 64 | F 74% |
| 405.2 | 24.7 | A | 193 | 0.8 | 32 68 0 | F 74% |
| 410.7 | 24.3 | A | 63.5 | 0.3 | 18 72 10 | F 85% |
| 414.9 | 24.1 | A | 205 | 0.9 | 1 99 0 | F 78% |
| 420.9 | 23.8 | A | 189 | 0.8 | 1 98 0 | F 87%; stretches Ti–F |
| 430.4 | 23.2 | A | 25.3 | 0.1 | 39 54 8 | F 88% |
| 440.0 | 22.7 | A | 226 | 0.9 | 1 95 5 | F 89% |
| 452.1 | 22.1 | A | 588 | 2.5 | 59 41 0 | F 92% |
| 462.2 | 21.6 | A | 365 | 1.5 | 0 93 6 | F 93% |
| 465.6 | 21.5 | A | 346 | 1.5 | 96 2 2 | F 92% |
| 470.9 | 21.2 | A | 239 | 1.0 | 18 46 37 | F 92% |
| 479.9 | 20.8 | A | 208 | 0.9 | 7 86 7 | F 93% |
| 482.6 | 20.7 | A | 600 | 2.5 | 66 28 7 | F 88% |
| 487.9 | 20.5 | A | 334 | 1.4 | 91 5 3 | F 91% |
| 491.6 | 20.3 | A | 232 | 1.0 | 10 15 75 | F 93% |
| 496.9 | 20.1 | A | 243 | 1.0 | 37 63 0 | F 89% |
| 502.0 | 19.9 | A | 228 | 1.0 | 92 5 4 | F 86% |
| 506.9 | 19.7 | A | 533 | 2.2 | 0 97 3 | F 89% |
| 509.9 | 19.6 | A | 945 | 4.0 | 0 99 1 | F 83%; stretches Ti–F and Mn–F |
| 517.9 | 19.3 | A | 41.3 | 0.2 | 48 46 6 | F 91% |
| 519.3 | 19.3 | A | 115 | 0.5 | 0 0 99 | F 81% |
| 529.5 | 18.9 | A | 97.9 | 0.4 | 49 4 46 | F 94% |
| 534.9 | 18.7 | A | 1279 | 5.4 | 5 0 95 | F 89% |
| 550.9 | 18.2 | A | 1090 | 4.6 | 54 4 42 | F 78%, Mn 19%; stretches Mn–F |
| 562.4 | 17.8 | A | 1571 | 6.6 | 23 1 75 | F 84% |
| 580.5 | 17.2 | A | 774 | 3.3 | 1 84 15 | F 92% |
| 591.8 | 16.9 | A | 520 | 2.2 | 0 98 2 | F 81%; stretches Mn–F |
| 596.1 | 16.8 | A | 291 | 1.2 | 22 11 67 | F 95% |
| 599.0 | 16.7 | A | 606 | 2.5 | 76 16 8 | F 73%, Ti 23%; stretches Ti–F |
| 604.3 | 16.5 | A | 1153 | 4.9 | 98 2 0 | F 76%, Ti 21%; stretches Ti–F |
| 609.5 | 16.4 | A | 537 | 2.3 | 86 6 8 | F 73%, Ti 23%; stretches Ti–F |
| 612.1 | 16.3 | A | 123 | 0.5 | 55 25 19 | F 95% |
| 616.1 | 16.2 | A | 122 | 0.5 | 6 12 82 | F 92% |
| 623.1 | 16.0 | A | 143 | 0.6 | 23 32 45 | F 82% |
| 637.9 | 15.7 | A | 41.1 | 0.2 | 19 67 15 | F 93% |
| 643.5 | 15.5 | A | 77.9 | 0.3 | 71 15 14 | F 95% |
| 662.2 | 15.1 | A | 59.5 | 0.3 | 92 6 2 | F 90%; stretches Ti–F and Mn–F |
| 666.2 | 15.0 | A | 36.3 | 0.2 | 3 18 78 | F 87% |
| 674.8 | 14.8 | A | 79.2 | 0.3 | 6 1 93 | F 83% |
| 677.5 | 14.8 | A | 11.2 | 0.0 | 1 2 97 | F 82%; stretches Ti–F and Mn–F |
| 685.0 | 14.6 | A | 134 | 0.6 | 1 1 97 | F 84% |
| 698.1 | 14.3 | A | 82.4 | 0.3 | 0 7 93 | F 75%, Mn 23%; stretches Mn–F |
| 714.4 | 14.0 | A | 543 | 2.3 | 0 0 99 | F 70%, Mn 29%; stretches Mn–F |
| 733.9 | 13.6 | A | 112 | 0.5 | 1 2 97 | F 71%, Mn 24%; stretches Mn–F |
| 745.1 | 13.4 | A | 24.6 | 0.1 | 0 2 97 | F 75%, Ti 24%; stretches Ti–F |
| 769.6 | 13.0 | A | 456 | 1.9 | 0 0 100 | F 67%, Ti 25%; stretches Ti–F |

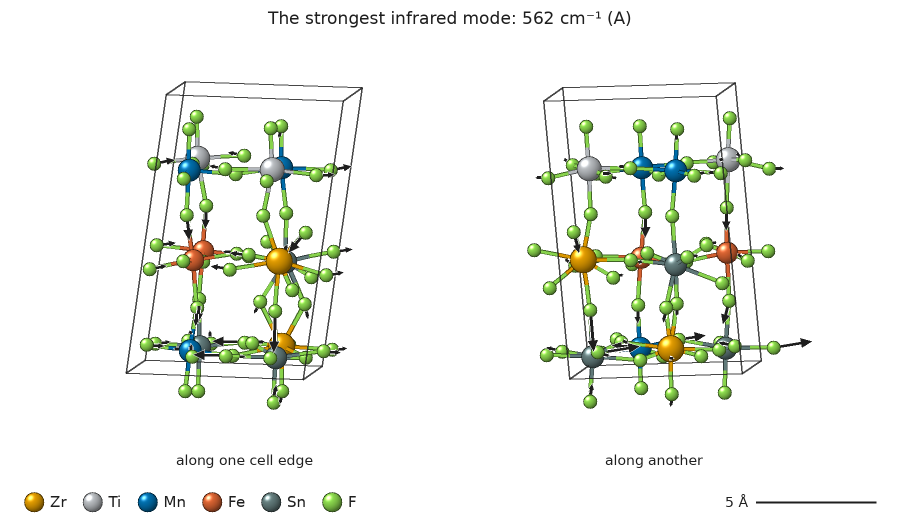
The strongest infrared mode of ordering F1-6 (P1), at 562 cm⁻¹ (A). Its kinetic energy and motion: F 84%. The arrows give the atoms' displacements, much enlarged and seen along two edges of the cell. Those under 15% of the largest are left out.

#### The spectrum

A line's oscillator tensor is S(αβ) = 4π(e²/4πε₀) p(α) p(β)/V, with e²/4πε₀ = 14.400 eV Å and V = 705.68 Å³, times 521.47² to put it in cm⁻². With ε∞, from the permittivity's run, in the last row:

| cm⁻¹ | S xx | yy | zz | yz | xz | xy |
| --- | --- | --- | --- | --- | --- | --- |
| 41.4 | 26 | 2 | 18 | -6 | -22 | 7 |
| 51.6 | 666 | 37 | 9 | 18 | 76 | 157 |
| 54.0 | 0 | 460 | 16 | -85 | 1 | -5 |
| 58.4 | 310 | 93 | 0 | 3 | 6 | 170 |
| 62.7 | 71 | 50 | 10 | 22 | -26 | -60 |
| 64.5 | 1 | 8 | 12 | -10 | -3 | 2 |
| 66.4 | 135 | 0 | 0 | 0 | 3 | 6 |
| 68.7 | 304 | 0 | 0 | 0 | 11 | -10 |
| 75.9 | 5 | 367 | 10 | 61 | -7 | -42 |
| 76.6 | 0 | 50 | 36 | 42 | -1 | -1 |
| 78.1 | 110 | 469 | 11 | -73 | 35 | -227 |
| 82.6 | 12 | 361 | 4 | 39 | 7 | 65 |
| 90.1 | 171 | 50 | 2 | -11 | 20 | -92 |
| 90.9 | 225 | 25 | 35 | 30 | 89 | 75 |
| 93.1 | 9 | 27 | 18 | 22 | 12 | 15 |
| 97.4 | 90 | 100 | 182 | -135 | -128 | 95 |
| 102.8 | 165 | 566 | 13 | -85 | 46 | -306 |
| 107.8 | 382 | 748 | 44 | 182 | -130 | -535 |
| 108.7 | 19 | 36 | 6 | 15 | -11 | -26 |
| 113.7 | 67 | 17 | 98 | 41 | -81 | -34 |
| 116.5 | 206 | 3888 | 512 | -1411 | 325 | -895 |
| 118.0 | 18 | 693 | 3 | -45 | 7 | -111 |
| 122.0 | 536 | 917 | 21 | -137 | 105 | -701 |
| 123.1 | 24 | 3507 | 522 | 1353 | 113 | 292 |
| 125.7 | 1257 | 47 | 83 | 62 | -324 | -242 |
| 131.9 | 4169 | 13 | 133 | -42 | -744 | 236 |
| 134.3 | 214 | 28 | 2 | 7 | -20 | -78 |
| 136.6 | 774 | 2841 | 295 | -916 | -478 | 1483 |
| 137.6 | 379 | 2448 | 10 | -154 | -61 | 964 |
| 138.5 | 1572 | 1201 | 27 | -180 | 206 | -1374 |
| 144.8 | 165 | 11281 | 38 | -657 | -79 | 1364 |
| 148.7 | 74 | 35 | 22 | 28 | 40 | 51 |
| 149.2 | 763 | 11321 | 123 | 1182 | 307 | 2940 |
| 152.3 | 6 | 639 | 9 | -76 | 8 | -64 |
| 153.3 | 605 | 152 | 242 | 192 | 383 | 303 |
| 154.5 | 567 | 290 | 0 | 11 | -15 | -406 |
| 156.6 | 70 | 9 | 145 | 36 | 101 | 25 |
| 158.9 | 1090 | 0 | 2 | 1 | 49 | 12 |
| 164.0 | 5338 | 394 | 692 | 522 | 1922 | 1451 |
| 165.2 | 437 | 10779 | 45 | -694 | 140 | -2171 |
| 167.0 | 1545 | 5490 | 270 | 1217 | -646 | -2913 |
| 170.1 | 2206 | 60 | 942 | -237 | -1441 | 363 |
| 173.3 | 1074 | 1640 | 58 | -309 | -250 | 1327 |
| 174.2 | 510 | 260 | 731 | -436 | 610 | -364 |
| 178.3 | 0 | 1168 | 0 | 4 | 0 | -10 |
| 179.2 | 3118 | 5376 | 903 | -2203 | 1678 | -4094 |
| 180.0 | 701 | 667 | 164 | 330 | -339 | -684 |
| 185.3 | 6738 | 2259 | 240 | -736 | 1271 | -3901 |
| 187.2 | 3 | 909 | 318 | 538 | 33 | 56 |
| 188.7 | 416 | 894 | 891 | -892 | 609 | -610 |
| 191.0 | 2456 | 516 | 197 | -319 | 696 | -1126 |
| 191.9 | 3409 | 811 | 0 | 16 | 34 | 1663 |
| 192.6 | 94 | 2735 | 415 | -1065 | 198 | -508 |
| 193.6 | 6054 | 1244 | 187 | 483 | -1065 | -2744 |
| 195.8 | 18167 | 529 | 245 | -360 | -2109 | 3101 |
| 200.5 | 4450 | 436 | 444 | 440 | 1405 | 1394 |
| 203.0 | 4388 | 629 | 2675 | 1297 | 3426 | 1661 |
| 204.1 | 647 | 5607 | 209 | 1084 | -368 | -1904 |
| 205.7 | 19103 | 923 | 5853 | 2324 | -10574 | -4199 |
| 206.8 | 3 | 11474 | 128 | -1212 | 21 | -200 |
| 208.3 | 80 | 71 | 678 | 220 | 233 | 75 |
| 210.8 | 6572 | 767 | 932 | -846 | 2475 | -2246 |
| 214.2 | 490 | 1161 | 113 | 362 | -235 | -755 |
| 216.1 | 2 | 2944 | 1379 | 2015 | 50 | 73 |
| 218.6 | 735 | 4212 | 719 | 1740 | -727 | -1759 |
| 220.3 | 4478 | 4108 | 583 | 1548 | 1616 | 4289 |
| 222.4 | 334 | 3001 | 2455 | -2714 | -906 | 1001 |
| 226.6 | 2 | 855 | 399 | 584 | -27 | -40 |
| 228.9 | 6635 | 672 | 988 | -815 | -2560 | 2112 |
| 232.8 | 5980 | 78 | 157 | -111 | 968 | -684 |
| 235.5 | 2219 | 1302 | 36 | 217 | -284 | -1699 |
| 236.2 | 415 | 1161 | 13266 | -3924 | 2346 | -694 |
| 237.6 | 1245 | 11842 | 2239 | 5149 | -1669 | -3839 |
| 240.8 | 5575 | 37 | 13363 | 702 | -8631 | -454 |
| 243.8 | 13563 | 488 | 4124 | 1418 | -7479 | -2572 |
| 245.8 | 6934 | 400 | 274 | -331 | -1378 | 1666 |
| 247.5 | 2465 | 83 | 752 | -251 | 1362 | -453 |
| 248.8 | 1770 | 560 | 1212 | 824 | 1465 | 996 |
| 251.8 | 3 | 10782 | 7211 | 8818 | 143 | 175 |
| 252.1 | 2335 | 3348 | 6858 | 4791 | 4001 | 2796 |
| 253.5 | 8 | 51 | 974 | 222 | 89 | 20 |
| 260.1 | 120 | 196 | 1653 | 570 | 446 | 154 |
| 261.1 | 429 | 56 | 671 | 194 | 537 | 155 |
| 262.8 | 88 | 168 | 1374 | -480 | -348 | 121 |
| 264.1 | 1625 | 2683 | 5282 | -3765 | -2929 | 2088 |
| 265.7 | 389 | 2206 | 7552 | -4081 | 1715 | -927 |
| 268.1 | 1468 | 9913 | 1559 | -3932 | -1513 | 3815 |
| 270.6 | 227 | 428 | 557 | -488 | 355 | -312 |
| 273.1 | 1491 | 113 | 1262 | 378 | 1372 | 411 |
| 277.2 | 1915 | 7 | 1793 | -112 | -1853 | 116 |
| 278.8 | 1500 | 831 | 187 | 394 | 530 | 1116 |
| 281.0 | 1005 | 407 | 7304 | -1723 | -2709 | 639 |
| 283.9 | 387 | 376 | 677 | -505 | -512 | 382 |
| 287.3 | 2167 | 2491 | 484 | -1099 | 1025 | -2323 |
| 290.1 | 3215 | 433 | 829 | 599 | -1633 | -1179 |
| 290.9 | 1556 | 62 | 1140 | 267 | -1332 | -312 |
| 299.7 | 2894 | 1358 | 10 | 116 | 169 | 1983 |
| 301.5 | 204 | 1795 | 8 | 116 | -39 | -606 |
| 303.2 | 987 | 53 | 1844 | -312 | 1349 | -228 |
| 307.8 | 7116 | 5 | 6747 | 192 | 6929 | 197 |
| 312.4 | 30 | 83 | 3815 | 562 | -338 | -50 |
| 314.1 | 214 | 8325 | 243 | -1423 | -228 | 1334 |
| 319.3 | 37 | 672 | 586 | 628 | -147 | -158 |
| 324.7 | 319 | 630 | 170 | 327 | 233 | 449 |
| 326.6 | 215 | 29 | 200 | 76 | 207 | 78 |
| 334.7 | 1323 | 2055 | 144 | -544 | -436 | 1649 |
| 339.2 | 3289 | 3504 | 3 | -105 | -102 | 3395 |
| 342.9 | 4031 | 22 | 8194 | -426 | 5747 | -299 |
| 345.6 | 354 | 15 | 1689 | -159 | 773 | -73 |
| 356.1 | 47 | 82 | 165 | 116 | 88 | 62 |
| 358.3 | 408 | 4235 | 143 | -779 | -242 | 1314 |
| 365.3 | 809 | 95 | 1877 | 423 | 1232 | 277 |
| 371.4 | 2677 | 2 | 457 | 34 | 1106 | 81 |
| 375.1 | 41 | 382 | 0 | 2 | 0 | -125 |
| 379.5 | 1057 | 5741 | 277 | -1260 | -541 | 2463 |
| 389.9 | 2518 | 3559 | 2504 | 2986 | -2511 | -2994 |
| 393.2 | 595 | 127 | 563 | 268 | -579 | -275 |
| 396.8 | 518 | 39 | 668 | -160 | 588 | -141 |
| 401.3 | 3453 | 4238 | 56 | -487 | -439 | 3826 |
| 402.6 | 1316 | 3353 | 8289 | -5272 | 3302 | -2100 |
| 405.2 | 4401 | 9381 | 1 | 102 | 70 | 6426 |
| 410.7 | 800 | 3276 | 468 | -1238 | -612 | 1619 |
| 414.9 | 128 | 14444 | 68 | -992 | 93 | -1359 |
| 420.9 | 187 | 13247 | 64 | 922 | -110 | -1575 |
| 430.4 | 702 | 968 | 137 | 364 | 310 | 824 |
| 440.0 | 114 | 15260 | 767 | -3421 | -296 | 1318 |
| 452.1 | 24624 | 17368 | 30 | 722 | -860 | -20680 |
| 462.2 | 126 | 24288 | 1679 | -6385 | 460 | -1751 |
| 465.6 | 23787 | 552 | 417 | 480 | 3148 | 3624 |
| 470.9 | 3050 | 7771 | 6239 | -6963 | -4362 | 4869 |
| 479.9 | 1075 | 12703 | 1068 | 3683 | 1071 | 3695 |
| 482.6 | 28289 | 11846 | 2791 | 5750 | -8886 | -18306 |
| 487.9 | 21811 | 1293 | 766 | 995 | 4087 | 5311 |
| 491.6 | 1605 | 2552 | 12452 | 5638 | 4471 | 2024 |
| 496.9 | 6355 | 11044 | 6 | -251 | -191 | 8378 |
| 502.0 | 14989 | 766 | 573 | 663 | 2930 | 3389 |
| 506.9 | 99 | 36781 | 1234 | -6738 | -350 | 1908 |
| 509.9 | 0 | 66761 | 828 | 7436 | 17 | 153 |
| 517.9 | 1408 | 1373 | 177 | 492 | -499 | -1390 |
| 519.3 | 34 | 23 | 8201 | -438 | -530 | 28 |
| 529.5 | 3443 | 307 | 3251 | -999 | 3346 | -1028 |
| 534.9 | 4357 | 0 | 87105 | -40 | -19480 | 9 |
| 550.9 | 42037 | 3429 | 32510 | -10558 | -36968 | 12005 |
| 562.4 | 26390 | 1214 | 84776 | -10144 | 47300 | -5660 |
| 580.5 | 500 | 46725 | 8154 | 19519 | 2020 | 4835 |
| 591.8 | 70 | 36466 | 624 | -4770 | 209 | -1601 |
| 596.1 | 4500 | 2369 | 13926 | -5744 | 7916 | -3265 |
| 599.0 | 33096 | 6959 | 3278 | 4776 | -10415 | -15176 |
| 604.3 | 80480 | 1610 | 403 | -806 | -5697 | 11383 |
| 609.5 | 32951 | 2379 | 3073 | -2704 | 10063 | -8855 |
| 612.1 | 4882 | 2240 | 1708 | 1956 | 2887 | 3307 |
| 616.1 | 524 | 1086 | 7121 | 2781 | 1931 | 754 |
| 623.1 | 2357 | 3322 | 4576 | 3899 | -3284 | -2798 |
| 637.9 | 545 | 1960 | 435 | 923 | 487 | 1033 |
| 643.5 | 3968 | 843 | 759 | -800 | -1736 | 1829 |
| 662.2 | 3906 | 246 | 102 | 159 | 632 | 980 |
| 666.2 | 86 | 473 | 2035 | 981 | 418 | 202 |
| 674.8 | 323 | 81 | 5258 | -652 | -1304 | 162 |
| 677.5 | 9 | 16 | 779 | -112 | -85 | 12 |
| 685.0 | 140 | 118 | 9314 | 1048 | -1142 | -128 |
| 698.1 | 0 | 384 | 5506 | 1454 | 45 | 12 |
| 714.4 | 178 | 69 | 38615 | 1638 | 2623 | 111 |
| 733.9 | 105 | 133 | 7765 | 1015 | 905 | 118 |
| 745.1 | 6 | 41 | 1713 | -263 | 102 | -16 |
| 769.6 | 1 | 155 | 32476 | -2242 | -196 | 14 |
| ε∞ | 2.493 | 2.481 | 2.539 | 0.004 | 0.001 | 0.002 |

Each line is a damped oscillator, which adds S/(ω₀² − ω² − iγω) to ε∞. A harmonic calculation gives no γ, so for drawing and tabulating the curves it is set to 3 cm⁻¹ plus 2% of ω₀, which is a setting and not a result. The peaks' heights rest on that, and their areas don't. With the complex index N = √ε, the reflectivity at normal incidence is |(N − 1)/(N + 1)|² and the absorption coefficient is 4πω Im N, with ω in cm⁻¹. Where a line is strong enough for its longitudinal frequency to lie well above it compared with the damping, the real part of the permittivity along its polarisation is negative over much of the range between the two, so light of that polarisation is strongly reflected there (a reststrahlen band), with a peak reflectivity that depends on the assumed damping. The permittivity has off-diagonal entries, which mix the polarisations, so these curves from its diagonal are approximate.

| cm⁻¹ | ε xx (real, imaginary) | ε yy (real, imaginary) | ε zz (real, imaginary) | Reflectivity along x, y, z (%) | Mean absorption (cm⁻¹) |
| --- | --- | --- | --- | --- | --- |
| 10 | 8.96, 0.02 | 9.71, 0.02 | 6.13, 0.00 | 24.9 26.4 18.0 | 0.276 |
| 20 | 9.06, 0.04 | 9.81, 0.04 | 6.15, 0.01 | 25.1 26.6 18.1 | 1.20 |
| 30 | 9.27, 0.07 | 9.99, 0.07 | 6.19, 0.02 | 25.5 27.0 18.2 | 3.28 |
| 40 | 9.75, 0.28 | 10.35, 0.13 | 6.28, 0.10 | 26.5 27.6 18.4 | 14.2 |
| 50 | 11.02, 2.21 | 11.30, 0.69 | 6.30, 0.07 | 29.4 29.4 18.5 | 94.1 |
| 60 | 8.35, 1.24 | 9.94, 0.70 | 6.33, 0.07 | 23.9 26.9 18.6 | 85.1 |
| 70 | 8.22, 1.10 | 11.20, 0.50 | 6.42, 0.07 | 23.6 29.2 18.8 | 82.2 |
| 80 | 9.07, 0.45 | 10.39, 1.74 | 6.47, 0.12 | 25.2 28.1 19.0 | 123 |
| 90 | 9.86, 1.10 | 11.44, 0.75 | 6.75, 0.20 | 26.9 29.6 19.7 | 122 |
| 100 | 10.24, 0.62 | 13.39, 1.32 | 6.63, 0.31 | 27.5 32.7 19.4 | 141 |
| 110 | 10.69, 0.98 | 14.61, 2.71 | 7.14, 0.36 | 28.4 34.8 20.8 | 263 |
| 120 | 12.60, 1.73 | 12.80, 7.06 | 6.88, 0.83 | 31.7 35.7 20.3 | 681 |
| 130 | 13.43, 5.43 | 13.46, 3.42 | 6.79, 0.49 | 34.9 33.6 19.9 | 698 |
| 140 | 8.27, 3.63 | 14.83, 10.16 | 6.93, 0.43 | 26.1 40.2 20.3 | 1145 |
| 150 | 11.68, 2.69 | 1.21, 17.06 | 7.61, 0.57 | 30.7 49.9 22.0 | 2082 |
| 160 | 14.23, 4.73 | 9.28, 6.20 | 8.20, 0.78 | 35.3 31.1 23.4 | 1155 |
| 170 | 11.23, 6.34 | 0.60, 8.53 | 8.16, 1.83 | 33.3 38.1 23.9 | 2297 |
| 180 | 14.45, 7.46 | 3.09, 8.48 | 8.04, 1.73 | 37.6 34.1 23.6 | 2245 |
| 190 | 17.58, 13.80 | 5.18, 6.37 | 8.82, 2.10 | 44.6 28.1 25.5 | 2489 |
| 200 | 4.89, 17.15 | 8.03, 6.21 | 10.95, 3.51 | 47.3 29.8 30.2 | 3433 |
| 210 | -4.57, 12.97 | 0.57, 8.69 | 6.69, 4.19 | 55.0 38.5 24.4 | 5119 |
| 220 | 0.75, 6.97 | 1.07, 9.03 | 8.91, 3.89 | 34.1 38.2 27.4 | 4064 |
| 230 | 3.55, 8.93 | 2.81, 4.37 | 11.91, 5.13 | 34.8 21.5 32.9 | 3430 |
| 240 | 3.69, 11.18 | -0.11, 7.17 | 6.13, 14.06 | 39.3 37.0 42.8 | 6096 |
| 250 | -6.36, 7.84 | 3.12, 7.81 | 3.52, 10.18 | 60.5 32.4 37.5 | 6701 |
| 260 | -1.94, 2.80 | 1.10, 4.14 | 2.35, 6.77 | 44.0 23.4 30.4 | 4843 |
| 270 | -0.19, 2.78 | -2.02, 5.67 | -1.26, 5.43 | 24.9 42.6 38.2 | 5740 |
| 280 | 0.42, 3.08 | 0.15, 2.08 | 0.41, 5.10 | 21.5 18.6 29.6 | 4311 |
| 290 | 0.57, 3.60 | 0.96, 1.87 | 0.21, 2.46 | 23.0 11.2 19.9 | 3709 |
| 300 | 1.11, 2.88 | 2.27, 1.97 | 2.33, 1.97 | 17.0 10.4 10.5 | 2765 |
| 310 | -0.36, 2.88 | 3.29, 2.33 | 1.06, 3.72 | 26.8 13.6 21.6 | 3986 |
| 320 | 0.97, 0.96 | 1.46, 1.92 | 0.94, 1.37 | 4.5 10.2 7.7 | 2327 |
| 330 | 2.28, 1.09 | 2.86, 1.26 | 2.33, 0.91 | 6.4 8.8 5.9 | 1390 |
| 340 | 2.23, 2.43 | 2.68, 1.82 | 3.42, 2.39 | 12.8 10.4 14.0 | 2668 |
| 350 | 1.62, 1.02 | 3.59, 0.97 | 1.38, 1.39 | 4.6 10.5 6.7 | 1718 |
| 360 | 2.67, 0.79 | 3.74, 1.62 | 2.47, 0.80 | 6.8 12.4 6.1 | 1356 |
| 370 | 3.16, 1.24 | 4.78, 1.10 | 2.71, 0.77 | 9.6 14.6 6.9 | 1277 |
| 380 | 3.36, 1.02 | 5.19, 2.34 | 3.38, 0.64 | 9.8 17.8 9.2 | 1509 |
| 390 | 3.96, 1.45 | 5.79, 2.33 | 3.84, 1.29 | 12.7 19.2 12.0 | 1891 |
| 400 | 4.14, 2.16 | 7.11, 4.04 | 3.75, 2.07 | 14.9 24.8 13.7 | 2950 |
| 410 | 3.10, 1.52 | 5.42, 5.36 | 2.60, 1.05 | 10.3 25.6 7.3 | 3069 |
| 420 | 4.10, 0.84 | 2.93, 5.75 | 3.31, 0.47 | 12.0 26.5 8.7 | 2925 |
| 430 | 5.20, 0.98 | 3.68, 3.02 | 3.92, 0.41 | 15.8 16.7 10.9 | 1895 |
| 440 | 6.69, 1.60 | 4.75, 4.83 | 4.38, 0.51 | 20.4 23.6 12.7 | 2644 |
| 450 | 7.53, 5.16 | 5.18, 5.34 | 4.94, 0.52 | 27.4 25.4 14.5 | 3909 |
| 460 | 5.61, 4.91 | 4.23, 6.55 | 5.66, 0.99 | 24.7 28.4 17.1 | 4825 |
| 470 | 3.72, 5.43 | 2.80, 5.21 | 5.77, 1.87 | 25.1 24.7 18.4 | 5568 |
| 480 | 5.23, 7.14 | 3.53, 6.21 | 5.97, 1.90 | 30.0 27.6 19.0 | 6180 |
| 490 | 0.12, 7.04 | 3.71, 5.14 | 5.97, 2.96 | 36.0 24.1 20.8 | 7378 |
| 500 | 0.05, 4.89 | 5.83, 8.27 | 5.80, 1.96 | 30.4 32.6 18.7 | 7162 |
| 510 | 0.17, 2.32 | -2.87, 15.44 | 7.49, 2.28 | 19.7 53.5 22.9 | 9615 |
| 520 | 2.01, 1.69 | -6.39, 4.85 | 9.21, 4.23 | 8.7 66.6 28.3 | 8541 |
| 530 | 3.41, 2.23 | -3.29, 1.98 | 10.83, 9.84 | 13.5 64.3 37.3 | 8529 |
| 540 | 4.59, 2.97 | -1.25, 1.32 | 1.30, 10.24 | 18.1 45.0 40.3 | 9102 |
| 550 | 4.10, 6.89 | 0.11, 1.49 | 3.07, 9.11 | 29.4 16.4 35.6 | 9310 |
| 560 | 1.35, 5.70 | 1.29, 1.58 | 1.04, 12.24 | 28.7 8.2 44.0 | 10520 |
| 570 | 0.69, 3.19 | 3.03, 2.75 | -5.47, 6.48 | 20.5 14.9 58.9 | 10753 |
| 580 | 3.23, 2.58 | 2.02, 7.15 | -2.94, 3.46 | 14.5 32.0 51.2 | 10328 |
| 590 | 6.19, 4.82 | -1.33, 6.78 | -1.35, 2.73 | 25.1 40.6 37.4 | 10927 |
| 600 | 4.72, 12.67 | -3.80, 4.03 | -1.58, 2.81 | 41.3 55.6 40.0 | 14600 |
| 610 | -6.20, 11.22 | -2.97, 2.11 | -0.97, 2.13 | 58.3 60.0 33.7 | 15811 |
| 620 | -6.30, 4.05 | -2.27, 1.34 | -1.04, 1.82 | 69.3 62.0 36.2 | 14141 |
| 630 | -4.18, 1.86 | -1.74, 0.84 | -0.69, 1.00 | 72.5 65.2 36.8 | 11670 |
| 640 | -2.81, 1.33 | -1.29, 0.66 | 0.03, 0.69 | 68.3 62.7 17.1 | 9289 |
| 650 | -2.19, 0.94 | -0.95, 0.40 | 0.60, 0.58 | 69.0 67.2 3.9 | 7756 |
| 660 | -1.59, 0.83 | -0.59, 0.30 | 1.21, 0.69 | 62.7 63.0 2.4 | 6615 |
| 670 | -1.35, 0.55 | -0.35, 0.24 | 1.59, 1.10 | 68.2 57.5 5.0 | 6239 |
| 680 | -0.94, 0.35 | -0.12, 0.18 | 1.59, 1.51 | 70.2 47.4 7.4 | 5550 |
| 690 | -0.61, 0.25 | 0.07, 0.15 | 1.43, 1.51 | 68.5 25.7 7.5 | 4584 |
| 700 | -0.33, 0.19 | 0.22, 0.14 | 1.82, 1.71 | 62.5 12.8 8.7 | 3874 |
| 710 | -0.10, 0.16 | 0.35, 0.11 | 1.97, 2.98 | 47.6 6.5 15.7 | 4064 |
| 720 | 0.08, 0.14 | 0.48, 0.09 | -0.30, 2.67 | 25.7 3.4 25.5 | 4480 |
| 730 | 0.24, 0.12 | 0.59, 0.08 | 0.06, 1.53 | 11.5 1.7 17.2 | 3135 |
| 740 | 0.37, 0.10 | 0.69, 0.07 | 0.24, 1.13 | 5.8 0.9 12.6 | 2478 |
| 750 | 0.50, 0.08 | 0.78, 0.06 | 0.75, 0.91 | 3.0 0.4 5.2 | 1755 |
| 760 | 0.61, 0.07 | 0.86, 0.06 | 1.34, 1.39 | 1.5 0.2 6.8 | 1975 |
| 770 | 0.71, 0.07 | 0.93, 0.06 | 0.31, 2.47 | 0.8 0.1 19.2 | 3586 |
| 780 | 0.80, 0.06 | 0.99, 0.05 | -0.51, 1.13 | 0.3 0.0 29.9 | 3243 |
| 790 | 0.88, 0.05 | 1.06, 0.04 | -0.08, 0.49 | 0.1 0.0 24.2 | 1940 |
| 800 | 0.96, 0.05 | 1.12, 0.04 | 0.26, 0.28 | 0.0 0.1 9.7 | 962 |
| 810 | 1.02, 0.04 | 1.17, 0.03 | 0.51, 0.19 | 0.0 0.2 3.1 | 564 |
| 820 | 1.09, 0.04 | 1.22, 0.03 | 0.69, 0.14 | 0.1 0.3 1.0 | 398 |
| 830 | 1.14, 0.04 | 1.27, 0.03 | 0.83, 0.11 | 0.1 0.4 0.3 | 310 |
| 840 | 1.20, 0.03 | 1.31, 0.03 | 0.95, 0.09 | 0.2 0.5 0.1 | 255 |
| 850 | 1.25, 0.03 | 1.35, 0.02 | 1.05, 0.07 | 0.3 0.6 0.0 | 218 |
| 860 | 1.29, 0.03 | 1.39, 0.02 | 1.13, 0.06 | 0.4 0.7 0.1 | 190 |
| 870 | 1.34, 0.03 | 1.43, 0.02 | 1.21, 0.06 | 0.5 0.8 0.2 | 169 |
| 880 | 1.38, 0.03 | 1.46, 0.02 | 1.27, 0.05 | 0.6 0.9 0.4 | 152 |
| 890 | 1.41, 0.02 | 1.50, 0.02 | 1.33, 0.04 | 0.7 1.0 0.5 | 138 |
| 900 | 1.45, 0.02 | 1.53, 0.02 | 1.38, 0.04 | 0.9 1.1 0.7 | 127 |
| 910 | 1.48, 0.02 | 1.56, 0.02 | 1.43, 0.04 | 1.0 1.2 0.8 | 117 |
| 920 | 1.52, 0.02 | 1.58, 0.02 | 1.48, 0.03 | 1.1 1.3 1.0 | 109 |

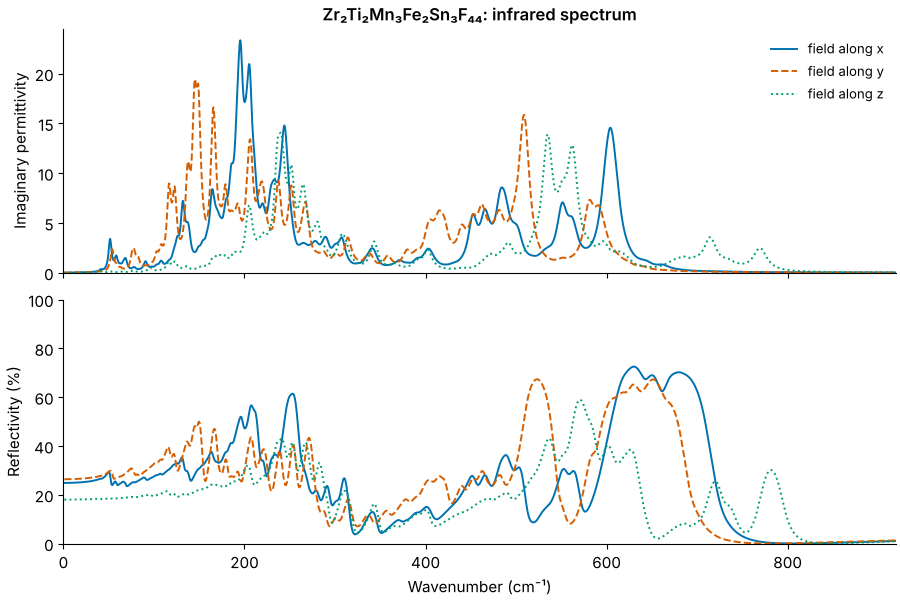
The imaginary permittivity (top) and the reflectivity at normal incidence (bottom) of ordering F1-6 (P1), for light polarised along each Cartesian axis. Each line has an assumed width of 3 cm⁻¹ plus 2% of its frequency.

Without damping, the widest bands of negative permittivity are 675–712 cm⁻¹ along x; 510–545 cm⁻¹ along y; 770–795 cm⁻¹ along z.

#### Error bars

The whole strength is 23771 ± 3 km/mol per formula unit. Worked out again, it changes by 2.3 with the field's response from the other k-mesh.

The error bars are numerical, and rounded up. They leave out the functional's own error, which is usually the larger, and all effects of temperature.

### Ordering F1-1 (P1)

#### The lines

A vibration absorbs infrared light if it moves charge. Its dipole p is the sum over the atoms of the Born charge times the mass-weighted eigenvector over the root of the mass. The modes are from r²SCAN+rVV10 with a Hubbard U of 3.79 eV on Fe and 5.39 eV on Mn and the Born charges from HSE06, both in our DFT code. A line's strength, averaged over directions, is 974.88 |p|² in km/mol of cells, with p in e/√amu. For the strongest, at 603 cm⁻¹ (A), that is 974.88 × 1.93049 = 1882.0 km/mol, and the cell holds one formula unit.

The log of the vibrations tells of the spins and the U.

| cm⁻¹ | µm | Symmetry | Strength (km/mol per formula unit) | Share of all (%) | Share along x, y, z (%) | Kinetic energy and motion |
| --- | --- | --- | --- | --- | --- | --- |
| 40.1 | 249.3 | A | 0.438 | 0.0 | 21 11 68 | F 89% |
| 51.4 | 194.6 | A | 16.2 | 0.1 | 29 71 0 | F 44%, Sn 36% |
| 52.9 | 188.9 | A | 5.61 | 0.0 | 68 25 7 | F 47%, Sn 30% |
| 60.2 | 166.1 | A | 5.53 | 0.0 | 95 5 0 | F 71%, Zr 15% |
| 62.5 | 159.9 | A | 2.14 | 0.0 | 27 65 8 | F 78% |
| 65.2 | 153.4 | A | 2.32 | 0.0 | 64 18 18 | F 72% |
| 66.0 | 151.5 | A | 3.41 | 0.0 | 87 9 4 | F 72% |
| 68.9 | 145.2 | A | 1.97 | 0.0 | 58 34 8 | F 65%, Sn 17% |
| 75.2 | 132.9 | A | 0.243 | 0.0 | 6 1 93 | F 72% |
| 75.8 | 132.0 | A | 5.03 | 0.0 | 0 97 3 | F 66% |
| 78.4 | 127.5 | A | 6.93 | 0.0 | 32 68 0 | F 77% |
| 83.4 | 119.9 | A | 9.29 | 0.0 | 7 93 0 | F 78% |
| 89.6 | 111.6 | A | 1.07 | 0.0 | 38 59 2 | F 76%, Sn 15% |
| 91.2 | 109.7 | A | 4.93 | 0.0 | 19 62 18 | F 64% |
| 93.1 | 107.5 | A | 1.98 | 0.0 | 19 78 4 | F 62% |
| 98.1 | 102.0 | A | 2.66 | 0.0 | 8 0 92 | F 58%, Sn 19% |
| 100.7 | 99.3 | A | 10.5 | 0.0 | 40 58 2 | F 70% |
| 106.5 | 93.9 | A | 10.1 | 0.0 | 61 37 3 | F 73% |
| 109.9 | 91.0 | A | 4.41 | 0.0 | 38 34 28 | F 84% |
| 113.2 | 88.4 | A | 1.98 | 0.0 | 2 6 92 | F 82% |
| 116.1 | 86.1 | A | 30.4 | 0.1 | 1 72 27 | F 59% |
| 117.7 | 84.9 | A | 3.98 | 0.0 | 8 73 19 | F 81% |
| 121.3 | 82.5 | A | 142 | 0.6 | 21 79 0 | F 68%, Sn 23% |
| 121.9 | 82.0 | A | 22.9 | 0.1 | 2 87 10 | F 73% |
| 124.4 | 80.4 | A | 51.8 | 0.2 | 27 59 14 | F 72% |
| 130.1 | 76.9 | A | 188 | 0.8 | 0 99 1 | F 55%, Sn 28% |
| 130.8 | 76.5 | A | 3.59 | 0.0 | 57 11 32 | F 72%, Sn 16% |
| 134.9 | 74.1 | A | 8.44 | 0.0 | 70 27 3 | F 90% |
| 136.6 | 73.2 | A | 39.0 | 0.2 | 35 62 3 | F 85% |
| 139.0 | 71.9 | A | 53.7 | 0.2 | 90 10 0 | F 86% |
| 141.6 | 70.6 | A | 32.1 | 0.1 | 97 1 2 | F 82% |
| 146.8 | 68.1 | A | 49.9 | 0.2 | 0 99 1 | F 81% |
| 147.3 | 67.9 | A | 11.2 | 0.0 | 47 22 31 | F 85% |
| 151.8 | 65.9 | A | 92.7 | 0.4 | 17 82 1 | F 81% |
| 153.3 | 65.2 | A | 9.62 | 0.0 | 50 26 24 | F 89% |
| 154.5 | 64.7 | A | 11.0 | 0.0 | 94 1 6 | F 83% |
| 157.2 | 63.6 | A | 7.73 | 0.0 | 40 58 3 | F 87% |
| 159.4 | 62.7 | A | 113 | 0.5 | 62 36 1 | F 85% |
| 162.2 | 61.7 | A | 30.5 | 0.1 | 3 88 9 | F 82% |
| 164.2 | 60.9 | A | 191 | 0.8 | 8 89 3 | F 77% |
| 165.3 | 60.5 | A | 47.9 | 0.2 | 97 0 2 | F 87% |
| 169.4 | 59.0 | A | 21.7 | 0.1 | 20 26 54 | F 87% |
| 173.3 | 57.7 | A | 50.1 | 0.2 | 71 26 3 | F 76% |
| 174.1 | 57.4 | A | 27.3 | 0.1 | 0 89 11 | F 84% |
| 178.1 | 56.1 | A | 36.5 | 0.2 | 75 25 0 | F 85% |
| 178.8 | 55.9 | A | 148 | 0.6 | 32 68 0 | F 84% |
| 182.2 | 54.9 | A | 16.8 | 0.1 | 31 2 67 | F 85% |
| 184.6 | 54.2 | A | 53.5 | 0.2 | 65 33 2 | F 78% |
| 186.0 | 53.8 | A | 25.3 | 0.1 | 82 18 0 | F 74% |
| 188.3 | 53.1 | A | 36.1 | 0.2 | 5 58 37 | F 81% |
| 190.2 | 52.6 | A | 28.9 | 0.1 | 71 29 0 | F 87% |
| 191.3 | 52.3 | A | 126 | 0.5 | 90 3 7 | F 80% |
| 192.0 | 52.1 | A | 69.8 | 0.3 | 70 3 27 | F 81% |
| 193.0 | 51.8 | A | 132 | 0.6 | 37 57 5 | F 84% |
| 194.9 | 51.3 | A | 226 | 0.9 | 81 12 7 | F 77% |
| 199.5 | 50.1 | A | 210 | 0.9 | 72 16 12 | F 78% |
| 202.5 | 49.4 | A | 54.0 | 0.2 | 2 85 13 | F 83% |
| 204.1 | 49.0 | A | 141 | 0.6 | 86 9 5 | F 83% |
| 204.6 | 48.9 | A | 112 | 0.5 | 73 13 14 | F 78% |
| 206.1 | 48.5 | A | 274 | 1.1 | 65 26 9 | F 84% |
| 207.6 | 48.2 | A | 73.8 | 0.3 | 64 35 2 | F 80% |
| 210.4 | 47.5 | A | 51.9 | 0.2 | 9 18 72 | F 85% |
| 213.6 | 46.8 | A | 8.51 | 0.0 | 14 11 74 | F 88% |
| 214.6 | 46.6 | A | 187 | 0.8 | 12 84 4 | F 83% |
| 221.0 | 45.2 | A | 67.8 | 0.3 | 87 0 13 | F 82% |
| 221.6 | 45.1 | A | 105 | 0.4 | 1 92 8 | F 83% |
| 223.0 | 44.8 | A | 192 | 0.8 | 34 35 31 | F 84% |
| 226.9 | 44.1 | A | 10.0 | 0.0 | 23 1 76 | F 83% |
| 230.0 | 43.5 | A | 75.4 | 0.3 | 93 2 5 | F 78% |
| 230.8 | 43.3 | A | 34.9 | 0.1 | 0 63 37 | F 84% |
| 233.0 | 42.9 | A | 89.1 | 0.4 | 4 15 81 | F 85% |
| 236.3 | 42.3 | A | 143 | 0.6 | 50 45 5 | F 80% |
| 237.0 | 42.2 | A | 196 | 0.8 | 6 74 20 | F 83% |
| 240.5 | 41.6 | A | 119 | 0.5 | 18 4 78 | F 85% |
| 243.0 | 41.1 | A | 473 | 2.0 | 78 0 22 | F 84% |
| 244.9 | 40.8 | A | 138 | 0.6 | 12 39 48 | F 74%, Sn 16% |
| 246.4 | 40.6 | A | 180 | 0.8 | 19 5 76 | F 88% |
| 248.8 | 40.2 | A | 61.5 | 0.3 | 5 35 60 | F 81% |
| 250.0 | 40.0 | A | 51.2 | 0.2 | 24 56 20 | F 75% |
| 252.1 | 39.7 | A | 69.7 | 0.3 | 0 41 59 | F 77% |
| 253.0 | 39.5 | A | 32.6 | 0.1 | 20 19 60 | F 87% |
| 256.9 | 38.9 | A | 140 | 0.6 | 14 20 65 | F 78% |
| 259.4 | 38.5 | A | 132 | 0.6 | 1 31 67 | F 90% |
| 260.7 | 38.4 | A | 17.8 | 0.1 | 37 4 60 | F 94% |
| 263.7 | 37.9 | A | 80.8 | 0.3 | 98 0 1 | F 89% |
| 264.5 | 37.8 | A | 104 | 0.4 | 0 63 37 | F 83% |
| 268.9 | 37.2 | A | 38.3 | 0.2 | 16 13 71 | F 81% |
| 271.1 | 36.9 | A | 37.4 | 0.2 | 1 97 2 | F 73% |
| 271.3 | 36.9 | A | 78.1 | 0.3 | 1 99 0 | F 83% |
| 275.0 | 36.4 | A | 52.1 | 0.2 | 2 7 91 | F 82% |
| 277.1 | 36.1 | A | 114 | 0.5 | 18 43 39 | F 86% |
| 279.6 | 35.8 | A | 89.0 | 0.4 | 1 3 95 | F 84% |
| 283.3 | 35.3 | A | 26.1 | 0.1 | 5 57 38 | F 85% |
| 286.1 | 35.0 | A | 20.4 | 0.1 | 29 33 38 | F 82% |
| 288.7 | 34.6 | A | 27.1 | 0.1 | 78 0 22 | F 86% |
| 290.0 | 34.5 | A | 114 | 0.5 | 79 17 4 | F 70% |
| 296.5 | 33.7 | A | 71.4 | 0.3 | 15 81 3 | F 63% |
| 299.3 | 33.4 | A | 9.72 | 0.0 | 5 91 4 | F 80% |
| 302.3 | 33.1 | A | 50.6 | 0.2 | 43 3 54 | F 65%, Mn 18% |
| 305.9 | 32.7 | A | 73.1 | 0.3 | 76 0 24 | F 68% |
| 311.6 | 32.1 | A | 74.7 | 0.3 | 6 61 33 | F 71% |
| 317.8 | 31.5 | A | 70.6 | 0.3 | 25 22 54 | F 75% |
| 320.7 | 31.2 | A | 3.86 | 0.0 | 3 71 26 | F 81% |
| 323.7 | 30.9 | A | 78.2 | 0.3 | 25 41 34 | F 74% |
| 330.6 | 30.3 | A | 54.0 | 0.2 | 48 45 7 | F 83% |
| 336.6 | 29.7 | A | 57.9 | 0.2 | 8 15 76 | F 75% |
| 338.6 | 29.5 | A | 131 | 0.6 | 40 3 56 | F 78% |
| 341.1 | 29.3 | A | 140 | 0.6 | 48 49 3 | F 68% |
| 343.1 | 29.1 | A | 26.3 | 0.1 | 6 90 4 | F 75% |
| 346.8 | 28.8 | A | 14.4 | 0.1 | 0 41 58 | F 71% |
| 355.7 | 28.1 | A | 31.5 | 0.1 | 39 53 9 | F 61%, Mn 19% |
| 364.9 | 27.4 | A | 27.8 | 0.1 | 35 2 63 | F 53%, Mn 25% |
| 373.6 | 26.8 | A | 43.8 | 0.2 | 47 48 5 | F 64% |
| 376.2 | 26.6 | A | 10.1 | 0.0 | 86 5 9 | F 61%, Fe 33% |
| 384.6 | 26.0 | A | 85.9 | 0.4 | 35 61 4 | F 72% |
| 387.6 | 25.8 | A | 11.0 | 0.0 | 23 47 30 | F 76% |
| 394.5 | 25.4 | A | 54.7 | 0.2 | 93 5 2 | F 40%, Mn 33%, Ti 17%; stretches Mn–F |
| 396.7 | 25.2 | A | 17.5 | 0.1 | 24 5 70 | F 59%, Mn 23% |
| 398.9 | 25.1 | A | 38.7 | 0.2 | 98 1 1 | F 56%, Mn 25% |
| 407.6 | 24.5 | A | 107 | 0.5 | 1 21 78 | F 83% |
| 411.8 | 24.3 | A | 36.0 | 0.2 | 99 1 0 | F 87% |
| 412.7 | 24.2 | A | 24.3 | 0.1 | 24 64 11 | F 84% |
| 416.1 | 24.0 | A | 118 | 0.5 | 1 97 2 | F 83%; stretches Mn–F and Ti–F |
| 426.3 | 23.5 | A | 521 | 2.2 | 8 92 0 | F 85% |
| 429.5 | 23.3 | A | 364 | 1.5 | 54 41 5 | F 77%, Zr 17% |
| 437.5 | 22.9 | A | 525 | 2.2 | 77 23 0 | F 93% |
| 445.9 | 22.4 | A | 218 | 0.9 | 4 95 0 | F 85% |
| 456.2 | 21.9 | A | 195 | 0.8 | 23 53 24 | F 92% |
| 464.8 | 21.5 | A | 133 | 0.6 | 1 62 37 | F 90% |
| 474.1 | 21.1 | A | 227 | 1.0 | 18 68 15 | F 93% |
| 477.7 | 20.9 | A | 892 | 3.7 | 44 56 0 | F 84% |
| 480.1 | 20.8 | A | 184 | 0.8 | 2 39 59 | F 93% |
| 487.3 | 20.5 | A | 133 | 0.6 | 63 17 21 | F 87% |
| 492.8 | 20.3 | A | 763 | 3.2 | 63 36 0 | F 88% |
| 497.4 | 20.1 | A | 211 | 0.9 | 65 26 9 | F 89% |
| 501.7 | 19.9 | A | 436 | 1.8 | 5 69 26 | F 87% |
| 506.3 | 19.8 | A | 673 | 2.8 | 0 91 9 | F 88% |
| 507.5 | 19.7 | A | 421 | 1.8 | 0 100 0 | F 92% |
| 514.5 | 19.4 | A | 140 | 0.6 | 10 88 2 | F 93% |
| 516.8 | 19.3 | A | 73.7 | 0.3 | 0 15 85 | F 76%, Ti 20%; stretches Ti–F |
| 530.3 | 18.9 | A | 222 | 0.9 | 10 25 65 | F 95% |
| 535.2 | 18.7 | A | 1072 | 4.5 | 4 0 96 | F 88% |
| 548.9 | 18.2 | A | 1280 | 5.4 | 46 4 50 | F 80%, Mn 17%; stretches Mn–F |
| 561.0 | 17.8 | A | 1673 | 7.0 | 25 0 75 | F 84%; stretches Mn–F |
| 578.9 | 17.3 | A | 763 | 3.2 | 0 87 13 | F 90% |
| 593.4 | 16.9 | A | 54.9 | 0.2 | 31 67 2 | F 90% |
| 597.0 | 16.8 | A | 425 | 1.8 | 1 23 75 | F 92% |
| 598.7 | 16.7 | A | 281 | 1.2 | 7 88 5 | F 83% |
| 602.8 | 16.6 | A | 1882 | 7.9 | 100 0 0 | F 66%, Ti 33%; stretches Ti–F |
| 605.0 | 16.5 | A | 264 | 1.1 | 69 10 21 | F 70%, Ti 26%; stretches Ti–F |
| 613.4 | 16.3 | A | 90.7 | 0.4 | 65 22 13 | F 95% |
| 615.6 | 16.2 | A | 173 | 0.7 | 0 51 49 | F 87% |
| 621.8 | 16.1 | A | 108 | 0.5 | 42 45 13 | F 85% |
| 637.6 | 15.7 | A | 26.4 | 0.1 | 27 64 9 | F 94% |
| 640.5 | 15.6 | A | 67.6 | 0.3 | 76 6 18 | F 94% |
| 653.5 | 15.3 | A | 25.3 | 0.1 | 4 46 49 | F 86% |
| 661.0 | 15.1 | A | 64.8 | 0.3 | 90 9 1 | F 91%; stretches Ti–F and Mn–F |
| 672.9 | 14.9 | A | 46.4 | 0.2 | 9 3 88 | F 83%, Sn 15% |
| 676.8 | 14.8 | A | 5.06 | 0.0 | 1 0 99 | F 85%; stretches Ti–F and Mn–F |
| 682.9 | 14.6 | A | 85.9 | 0.4 | 2 1 97 | F 84% |
| 704.1 | 14.2 | A | 113 | 0.5 | 0 4 96 | F 73%, Mn 26%; stretches Mn–F |
| 714.5 | 14.0 | A | 522 | 2.2 | 1 0 99 | F 69%, Mn 30%; stretches Mn–F |
| 734.9 | 13.6 | A | 24.9 | 0.1 | 3 8 89 | F 71%, Mn 26%; stretches Mn–F |
| 750.6 | 13.3 | A | 42.7 | 0.2 | 1 1 98 | F 74%, Ti 25%; stretches Ti–F |
| 774.6 | 12.9 | A | 520 | 2.2 | 0 0 100 | F 68%, Ti 26%; stretches Ti–F |

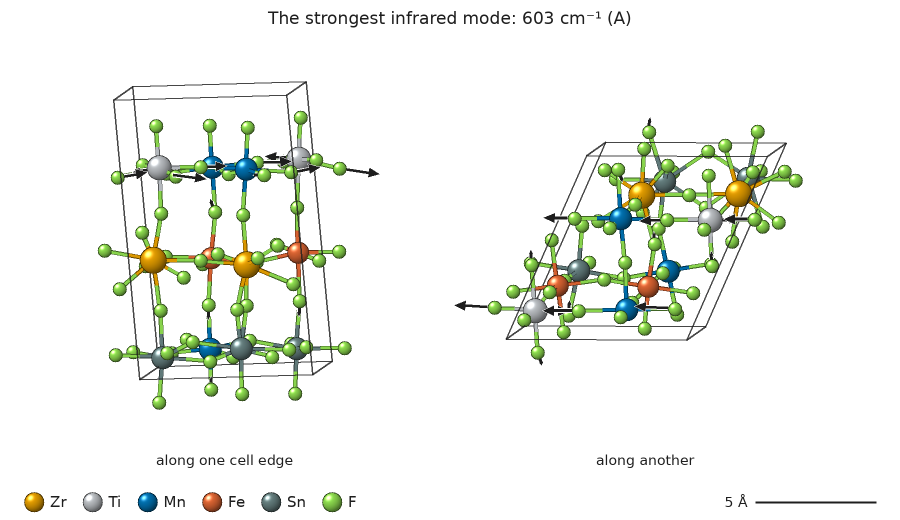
The strongest infrared mode of ordering F1-1 (P1), at 603 cm⁻¹ (A). Its kinetic energy and motion: F 66%, Ti 33%; stretches Ti–F. The arrows give the atoms' displacements, much enlarged and seen along two edges of the cell. Those under 15% of the largest are left out.

#### The spectrum

A line's oscillator tensor is S(αβ) = 4π(e²/4πε₀) p(α) p(β)/V, with e²/4πε₀ = 14.400 eV Å and V = 707.16 Å³, times 521.47² to put it in cm⁻². With ε∞, from the permittivity's run, in the last row:

| cm⁻¹ | S xx | yy | zz | yz | xz | xy |
| --- | --- | --- | --- | --- | --- | --- |
| 40.1 | 6 | 3 | 21 | 9 | -12 | -5 |
| 51.4 | 333 | 818 | 2 | -39 | -25 | 522 |
| 52.9 | 271 | 100 | 29 | -54 | 89 | -165 |
| 60.2 | 376 | 18 | 0 | -1 | -5 | 83 |
| 62.5 | 41 | 99 | 13 | 36 | -23 | -64 |
| 65.2 | 106 | 30 | 29 | 30 | -56 | -56 |
| 66.0 | 212 | 21 | 10 | -14 | 45 | -67 |
| 68.9 | 81 | 48 | 11 | -23 | 30 | -63 |
| 75.2 | 1 | 0 | 16 | -1 | 4 | 0 |
| 75.8 | 0 | 347 | 12 | 64 | 0 | 1 |
| 78.4 | 156 | 338 | 0 | 1 | 0 | -230 |
| 83.4 | 44 | 618 | 1 | -20 | -5 | 165 |
| 89.6 | 29 | 45 | 2 | -9 | 7 | -36 |
| 91.2 | 68 | 220 | 64 | 118 | 66 | 122 |
| 93.1 | 26 | 110 | 5 | -23 | 11 | -54 |
| 98.1 | 15 | 0 | 174 | 8 | -51 | -2 |
| 100.7 | 300 | 437 | 12 | -72 | 59 | -362 |
| 106.5 | 439 | 266 | 19 | 71 | -91 | -342 |
| 109.9 | 120 | 107 | 88 | 97 | -103 | -114 |
| 113.2 | 3 | 8 | 130 | -32 | -21 | 5 |
| 116.1 | 24 | 1569 | 577 | -951 | 118 | -195 |
| 117.7 | 22 | 208 | 54 | -106 | -35 | 67 |
| 121.3 | 2124 | 7965 | 12 | 307 | 159 | 4113 |
| 121.9 | 36 | 1428 | 172 | -495 | 79 | -228 |
| 124.4 | 992 | 2188 | 517 | 1064 | -716 | -1473 |
| 130.1 | 1 | 13273 | 126 | -1292 | -11 | 108 |
| 130.8 | 147 | 29 | 81 | -48 | 109 | -65 |
| 134.9 | 424 | 161 | 18 | 53 | 87 | 261 |
| 136.6 | 979 | 1722 | 80 | 371 | -280 | -1298 |
| 139.0 | 3442 | 386 | 7 | 53 | -159 | -1153 |
| 141.6 | 2221 | 26 | 45 | 34 | -315 | -240 |
| 146.8 | 3 | 3520 | 40 | -376 | -11 | 102 |
| 147.3 | 376 | 174 | 246 | 207 | 304 | 256 |
| 151.8 | 1131 | 5455 | 34 | 428 | 195 | 2483 |
| 153.3 | 346 | 178 | 164 | 171 | 238 | 248 |
| 154.5 | 734 | 6 | 43 | -16 | -179 | 65 |
| 157.2 | 218 | 318 | 16 | -71 | 59 | -263 |
| 159.4 | 5027 | 2936 | 88 | -509 | 666 | -3842 |
| 162.2 | 66 | 1909 | 204 | -624 | 116 | -355 |
| 164.2 | 1083 | 12109 | 435 | 2296 | 687 | 3621 |
| 165.3 | 3325 | 9 | 82 | 28 | 522 | 175 |
| 169.4 | 303 | 408 | 839 | -585 | -505 | 352 |
| 173.3 | 2524 | 938 | 111 | -323 | -530 | 1539 |
| 174.1 | 7 | 1736 | 206 | -598 | 38 | -112 |
| 178.1 | 1956 | 651 | 1 | -18 | 32 | -1129 |
| 178.8 | 3376 | 7133 | 30 | -464 | 320 | -4907 |
| 182.2 | 368 | 30 | 802 | 154 | 543 | 104 |
| 184.6 | 2501 | 1254 | 66 | -287 | 405 | -1771 |
| 186.0 | 1477 | 325 | 0 | 8 | -17 | -693 |
| 188.3 | 140 | 1491 | 948 | -1189 | 364 | -457 |
| 190.2 | 1454 | 601 | 6 | 59 | 92 | 934 |
| 191.3 | 8100 | 241 | 651 | 397 | -2297 | -1399 |
| 192.0 | 3467 | 144 | 1369 | 443 | 2178 | 706 |
| 193.0 | 3523 | 5425 | 490 | 1631 | -1314 | -4372 |
| 194.9 | 13023 | 1935 | 1143 | -1487 | -3858 | 5020 |
| 199.5 | 10853 | 2349 | 1799 | 2056 | 4419 | 5049 |
| 202.5 | 90 | 3262 | 501 | 1278 | 212 | 541 |
| 204.1 | 8631 | 945 | 513 | -696 | 2104 | -2856 |
| 204.6 | 5855 | 1040 | 1093 | -1066 | -2530 | 2468 |
| 206.1 | 12686 | 5022 | 1824 | 3026 | -4810 | -7982 |
| 207.6 | 3346 | 1836 | 83 | -390 | -526 | 2478 |
| 210.4 | 348 | 683 | 2675 | -1352 | 964 | -487 |
| 213.6 | 86 | 69 | 452 | -177 | 198 | -77 |
| 214.6 | 1659 | 11198 | 491 | 2346 | -903 | -4310 |
| 221.0 | 4220 | 5 | 618 | 53 | 1614 | 138 |
| 221.6 | 46 | 6898 | 565 | 1973 | -161 | -561 |
| 223.0 | 4701 | 4791 | 4193 | -4482 | -4440 | 4746 |
| 226.9 | 164 | 9 | 544 | -69 | -298 | 38 |
| 230.0 | 4987 | 133 | 260 | 186 | -1139 | -814 |
| 230.8 | 0 | 1567 | 925 | -1204 | 5 | -7 |
| 233.0 | 230 | 967 | 5161 | -2234 | 1089 | -471 |
| 236.3 | 5111 | 4600 | 488 | -1498 | 1580 | -4849 |
| 237.0 | 866 | 10304 | 2824 | 5395 | 1564 | 2988 |
| 240.5 | 1518 | 328 | 6621 | 1475 | -3170 | -706 |
| 243.0 | 26384 | 16 | 7345 | 338 | -13921 | -641 |
| 244.9 | 1197 | 3903 | 4783 | 4321 | 2393 | 2162 |
| 246.4 | 2504 | 635 | 9742 | 2487 | 4939 | 1261 |
| 248.8 | 212 | 1538 | 2642 | 2016 | 748 | 571 |
| 250.0 | 870 | 2054 | 734 | -1228 | -799 | 1337 |
| 252.1 | 2 | 2040 | 2929 | 2445 | 73 | 61 |
| 253.0 | 474 | 452 | 1398 | 795 | -814 | -463 |
| 256.9 | 1425 | 2024 | 6530 | 3635 | -3050 | -1698 |
| 259.4 | 126 | 2955 | 6347 | -4330 | 895 | -610 |
| 260.7 | 464 | 48 | 757 | -191 | -593 | 149 |
| 263.7 | 5671 | 25 | 74 | 43 | 646 | 374 |
| 264.5 | 8 | 4693 | 2754 | -3595 | 149 | -195 |
| 268.9 | 428 | 367 | 1937 | -843 | -911 | 396 |
| 271.1 | 34 | 2587 | 46 | -343 | -39 | 297 |
| 271.3 | 69 | 5492 | 13 | -271 | -30 | 616 |
| 275.0 | 86 | 268 | 3367 | 949 | 537 | 151 |
| 277.1 | 1482 | 3516 | 3147 | -3326 | -2160 | 2283 |
| 279.6 | 88 | 217 | 6050 | -1146 | -730 | 138 |
| 283.3 | 97 | 1059 | 708 | -866 | 263 | -321 |
| 286.1 | 415 | 485 | 556 | -519 | 481 | -449 |
| 288.7 | 1501 | 4 | 428 | -43 | -802 | 81 |
| 290.0 | 6487 | 1375 | 307 | 650 | -1412 | -2987 |
| 296.5 | 789 | 4154 | 157 | -807 | -351 | 1810 |
| 299.3 | 32 | 634 | 27 | -132 | 30 | -143 |
| 302.3 | 1562 | 93 | 1958 | -427 | 1749 | -381 |
| 305.9 | 3983 | 2 | 1234 | 51 | 2217 | 92 |
| 311.6 | 342 | 3238 | 1754 | -2383 | -774 | 1052 |
| 317.8 | 1236 | 1097 | 2708 | 1724 | 1829 | 1164 |
| 320.7 | 8 | 196 | 71 | 118 | 24 | 40 |
| 323.7 | 1370 | 2288 | 1920 | 2096 | 1622 | 1771 |
| 330.6 | 1850 | 1751 | 256 | 669 | 688 | 1800 |
| 336.6 | 342 | 629 | 3161 | -1410 | 1040 | -464 |
| 338.6 | 3789 | 311 | 5272 | -1281 | 4469 | -1086 |
| 341.1 | 4848 | 4903 | 250 | 1108 | 1101 | 4875 |
| 343.1 | 118 | 1682 | 79 | 365 | 97 | 446 |
| 346.8 | 4 | 428 | 600 | 507 | 47 | 40 |
| 355.7 | 869 | 1185 | 192 | -477 | -409 | 1015 |
| 364.9 | 694 | 33 | 1258 | 204 | 934 | 151 |
| 373.6 | 1484 | 1487 | 157 | -483 | 483 | -1485 |
| 376.2 | 623 | 37 | 64 | -48 | 199 | -151 |
| 384.6 | 2121 | 3768 | 243 | -957 | -718 | 2827 |
| 387.6 | 182 | 366 | 239 | -296 | -208 | 258 |
| 394.5 | 3651 | 191 | 63 | 109 | -478 | -836 |
| 396.7 | 305 | 64 | 880 | 236 | -518 | -139 |
| 398.9 | 2716 | 27 | 17 | -22 | 216 | -273 |
| 407.6 | 106 | 1584 | 5977 | 3077 | 796 | 410 |
| 411.8 | 2544 | 27 | 0 | 1 | 8 | 260 |
| 412.7 | 421 | 1117 | 194 | -465 | -286 | 686 |
| 416.1 | 94 | 8214 | 138 | 1066 | -114 | -877 |
| 426.3 | 3004 | 34047 | 151 | -2265 | -673 | 10113 |
| 429.5 | 14144 | 10563 | 1261 | -3650 | 4223 | -12223 |
| 437.5 | 28920 | 8486 | 81 | -828 | 1529 | -15666 |
| 445.9 | 673 | 14848 | 52 | -876 | -186 | 3161 |
| 456.2 | 3266 | 7373 | 3304 | -4936 | -3285 | 4908 |
| 464.8 | 95 | 5887 | 3487 | 4531 | 575 | 747 |
| 474.1 | 2869 | 10939 | 2397 | -5121 | -2622 | 5602 |
| 477.7 | 28095 | 35521 | 47 | 1286 | -1144 | -31591 |
| 480.1 | 204 | 5175 | 7738 | 6328 | -1257 | -1028 |
| 487.3 | 5963 | 1571 | 1944 | 1748 | 3404 | 3061 |
| 492.8 | 34578 | 19717 | 190 | 1934 | 2561 | 26111 |
| 497.4 | 9716 | 3969 | 1362 | -2325 | -3637 | 6210 |
| 501.7 | 1480 | 21406 | 8243 | -13283 | 3492 | -5628 |
| 506.3 | 2 | 43621 | 4406 | 13863 | 104 | 328 |
| 507.5 | 32 | 29972 | 13 | 616 | 20 | 974 |
| 514.5 | 999 | 8747 | 234 | 1431 | -484 | -2957 |
| 516.8 | 1 | 771 | 4486 | -1860 | -54 | 22 |
| 530.3 | 1641 | 3964 | 10236 | -6370 | 4099 | -2551 |
| 535.2 | 3146 | 7 | 73396 | -720 | -15196 | 149 |
| 548.9 | 41763 | 3507 | 46107 | -12716 | -43881 | 12102 |
| 561.0 | 29361 | 151 | 89887 | -3686 | 51373 | -2106 |
| 578.9 | 5 | 47166 | 7287 | 18539 | 190 | 484 |
| 593.4 | 1211 | 2628 | 76 | 447 | 303 | 1784 |
| 597.0 | 429 | 7023 | 22914 | -12685 | 3135 | -1736 |
| 598.7 | 1325 | 17776 | 985 | 4184 | -1143 | -4854 |
| 602.8 | 134190 | 6 | 135 | 27 | -4251 | -865 |
| 605.0 | 13009 | 1866 | 3982 | -2726 | 7197 | -4927 |
| 613.4 | 4199 | 1443 | 834 | 1097 | 1872 | 2462 |
| 615.6 | 17 | 6255 | 6081 | 6167 | 320 | 324 |
| 621.8 | 3244 | 3436 | 1036 | 1887 | -1833 | -3339 |
| 637.6 | 512 | 1198 | 171 | 453 | 296 | 783 |
| 640.5 | 3665 | 294 | 863 | -504 | -1778 | 1039 |
| 653.5 | 80 | 835 | 892 | 863 | -268 | -259 |
| 661.0 | 4146 | 408 | 68 | 166 | 530 | 1301 |
| 672.9 | 286 | 105 | 2920 | -554 | -914 | 174 |
| 676.8 | 4 | 0 | 357 | 6 | -39 | -1 |
| 682.9 | 144 | 52 | 5936 | 555 | -924 | -86 |
| 704.1 | 6 | 316 | 7719 | 1561 | -213 | -43 |
| 714.5 | 201 | 171 | 36878 | 2511 | 2721 | 185 |
| 734.9 | 59 | 143 | 1572 | 475 | 306 | 92 |
| 750.6 | 30 | 38 | 2980 | -334 | 300 | -34 |
| 774.6 | 1 | 103 | 37037 | -1956 | -145 | 8 |
| ε∞ | 2.497 | 2.487 | 2.534 | 0.000 | 0.002 | 0.001 |

Each line is a damped oscillator, which adds S/(ω₀² − ω² − iγω) to ε∞. A harmonic calculation gives no γ, so for drawing and tabulating the curves it is set to 3 cm⁻¹ plus 2% of ω₀, which is a setting and not a result. The peaks' heights rest on that, and their areas don't. With the complex index N = √ε, the reflectivity at normal incidence is |(N − 1)/(N + 1)|² and the absorption coefficient is 4πω Im N, with ω in cm⁻¹. Where a line is strong enough for its longitudinal frequency to lie well above it compared with the damping, the real part of the permittivity along its polarisation is negative over much of the range between the two, so light of that polarisation is strongly reflected there (a reststrahlen band), with a peak reflectivity that depends on the assumed damping. The permittivity has off-diagonal entries, which mix the polarisations, so these curves from its diagonal are approximate.

| cm⁻¹ | ε xx (real, imaginary) | ε yy (real, imaginary) | ε zz (real, imaginary) | Reflectivity along x, y, z (%) | Mean absorption (cm⁻¹) |
| --- | --- | --- | --- | --- | --- |
| 10 | 9.20, 0.02 | 10.25, 0.02 | 6.02, 0.00 | 25.4 27.5 17.7 | 0.300 |
| 20 | 9.29, 0.04 | 10.39, 0.05 | 6.04, 0.01 | 25.6 27.7 17.8 | 1.31 |
| 30 | 9.48, 0.07 | 10.66, 0.09 | 6.08, 0.02 | 26.0 28.2 17.9 | 3.66 |
| 40 | 9.88, 0.19 | 11.22, 0.24 | 6.12, 0.16 | 26.8 29.2 18.0 | 16.6 |
| 50 | 11.11, 1.68 | 12.87, 3.01 | 6.20, 0.08 | 29.3 32.6 18.2 | 143 |
| 60 | 9.45, 1.96 | 10.49, 0.68 | 6.24, 0.09 | 26.6 28.0 18.3 | 110 |
| 70 | 8.62, 0.69 | 11.41, 0.67 | 6.22, 0.11 | 24.3 29.6 18.3 | 70.3 |
| 80 | 9.36, 0.55 | 11.51, 1.69 | 6.36, 0.08 | 25.8 30.0 18.7 | 119 |
| 90 | 10.18, 0.50 | 12.14, 1.28 | 6.64, 0.23 | 27.4 30.9 19.5 | 116 |
| 100 | 11.01, 1.00 | 13.90, 1.68 | 6.54, 0.37 | 28.9 33.5 19.2 | 188 |
| 110 | 11.24, 1.06 | 16.96, 2.37 | 7.10, 0.55 | 29.4 37.4 20.7 | 252 |
| 120 | 13.46, 3.69 | 21.21, 15.18 | 6.59, 0.90 | 33.8 47.2 19.6 | 1123 |
| 130 | 12.39, 2.05 | 7.58, 21.24 | 6.35, 0.63 | 31.5 50.4 18.8 | 1717 |
| 140 | 11.02, 7.39 | 5.54, 4.81 | 6.83, 0.36 | 34.4 24.3 20.0 | 1218 |
| 150 | 12.51, 3.48 | 9.46, 8.54 | 7.20, 0.54 | 32.4 34.7 21.0 | 1175 |
| 160 | 12.02, 7.77 | 10.72, 10.52 | 7.83, 0.78 | 35.7 38.1 22.6 | 1793 |
| 170 | 12.30, 4.92 | 3.29, 6.25 | 7.71, 1.38 | 33.2 27.8 22.6 | 1645 |
| 180 | 13.98, 8.17 | 3.16, 8.55 | 8.75, 1.27 | 37.8 34.2 24.8 | 2256 |
| 190 | 19.48, 17.46 | 6.87, 6.91 | 9.40, 3.10 | 48.0 30.2 27.4 | 2806 |
| 200 | 5.69, 20.12 | 6.40, 7.59 | 8.54, 3.54 | 50.1 31.3 26.4 | 3921 |
| 210 | -7.76, 11.73 | 4.38, 8.12 | 7.60, 4.04 | 61.8 32.4 25.6 | 4899 |
| 220 | 1.38, 7.55 | 2.82, 9.22 | 9.68, 3.92 | 34.2 36.1 28.7 | 3905 |
| 230 | 2.63, 7.26 | 2.92, 5.85 | 10.59, 5.54 | 31.4 26.8 31.7 | 3628 |
| 240 | 4.92, 13.29 | -1.25, 7.54 | 10.10, 11.39 | 42.1 41.5 39.0 | 5890 |
| 250 | -6.64, 6.35 | 0.16, 5.60 | 0.41, 10.28 | 63.7 32.1 41.9 | 7000 |
| 260 | -1.90, 3.79 | 0.92, 4.82 | -1.17, 8.13 | 41.5 26.7 42.1 | 5803 |
| 270 | -1.63, 2.21 | 0.77, 5.63 | 0.41, 4.16 | 42.9 30.1 26.2 | 4997 |
| 280 | 0.51, 1.87 | -0.73, 3.00 | -0.92, 5.18 | 14.1 30.6 36.0 | 4674 |
| 290 | 0.68, 4.00 | 0.99, 2.14 | -0.06, 1.73 | 24.3 12.9 19.7 | 3729 |
| 300 | 0.92, 2.14 | 0.81, 2.01 | 1.82, 1.54 | 13.3 13.0 7.7 | 2761 |
| 310 | 0.57, 1.73 | 2.24, 1.83 | 2.08, 1.70 | 12.7 9.7 8.9 | 2488 |
| 320 | 1.73, 1.39 | 2.40, 1.66 | 2.09, 1.83 | 6.8 9.1 9.5 | 2128 |
| 330 | 2.49, 1.70 | 2.77, 1.65 | 2.73, 1.46 | 9.5 9.9 9.1 | 1956 |
| 340 | 1.88, 3.01 | 3.01, 2.55 | 1.43, 2.58 | 16.0 14.0 14.3 | 3514 |
| 350 | 1.67, 1.00 | 2.42, 1.15 | 1.77, 0.78 | 4.6 7.1 3.8 | 1497 |
| 360 | 2.59, 0.77 | 3.25, 0.77 | 2.58, 0.55 | 6.4 8.9 6.0 | 934 |
| 370 | 3.37, 0.90 | 4.29, 0.84 | 2.83, 0.48 | 9.6 12.7 6.8 | 912 |
| 380 | 3.79, 1.09 | 4.94, 1.21 | 3.34, 0.38 | 11.4 15.2 8.7 | 1036 |
| 390 | 4.28, 1.46 | 5.00, 1.22 | 3.79, 0.49 | 13.7 15.4 10.5 | 1218 |
| 400 | 3.95, 1.75 | 6.46, 1.25 | 4.20, 0.84 | 13.3 19.5 12.4 | 1472 |
| 410 | 4.99, 1.63 | 8.19, 2.75 | 3.47, 1.41 | 16.0 24.8 11.1 | 2067 |
| 420 | 6.28, 2.21 | 8.84, 5.79 | 3.82, 0.57 | 20.2 30.0 10.7 | 2653 |
| 430 | 5.95, 5.85 | 2.70, 8.72 | 4.25, 0.63 | 27.2 35.1 12.3 | 5476 |
| 440 | 1.01, 6.05 | 2.97, 5.20 | 4.72, 0.49 | 30.7 24.6 13.8 | 5421 |
| 450 | 2.22, 2.24 | 2.95, 4.41 | 5.43, 0.77 | 11.8 21.6 16.2 | 3641 |
| 460 | 3.87, 1.99 | 4.62, 4.00 | 5.58, 1.33 | 13.8 21.1 17.2 | 3149 |
| 470 | 6.19, 3.36 | 6.92, 6.00 | 5.85, 1.55 | 22.0 28.4 18.2 | 3995 |
| 480 | 3.70, 6.53 | 2.43, 9.36 | 5.81, 2.34 | 28.5 36.9 19.3 | 7556 |
| 490 | 3.22, 7.55 | 4.09, 7.54 | 6.11, 1.81 | 31.6 31.1 19.2 | 7057 |
| 500 | -1.50, 4.90 | 3.93, 11.60 | 7.04, 2.82 | 38.9 39.9 22.7 | 9176 |
| 510 | 0.33, 1.92 | -6.60, 12.14 | 7.16, 2.79 | 16.1 59.2 22.9 | 9845 |
| 520 | 2.11, 1.43 | -6.13, 4.22 | 9.19, 3.77 | 7.5 67.8 27.7 | 8022 |
| 530 | 3.74, 1.93 | -3.50, 2.30 | 11.20, 9.52 | 13.3 63.1 37.1 | 8366 |
| 540 | 5.19, 3.32 | -1.87, 1.44 | 3.29, 10.82 | 20.1 54.4 39.0 | 9395 |
| 550 | 3.09, 7.03 | -0.66, 1.47 | 2.68, 11.35 | 30.3 30.9 40.5 | 10829 |
| 560 | 1.17, 5.86 | 0.63, 1.42 | -0.95, 13.87 | 29.7 10.0 49.1 | 11622 |
| 570 | 0.78, 2.95 | 2.32, 2.85 | -5.84, 5.99 | 18.8 14.9 61.3 | 10872 |
| 580 | 3.39, 2.51 | -0.41, 6.26 | -3.18, 3.36 | 14.4 36.0 53.6 | 10798 |
| 590 | 6.51, 4.84 | -1.30, 3.54 | -1.20, 2.91 | 25.5 36.4 35.5 | 9791 |
| 600 | 5.24, 14.77 | -2.28, 3.87 | -2.10, 3.54 | 44.1 44.6 43.6 | 14798 |
| 610 | -7.83, 9.46 | -2.23, 2.10 | -1.83, 2.04 | 63.3 51.8 47.1 | 16126 |
| 620 | -5.88, 3.49 | -2.11, 1.59 | -1.49, 1.40 | 70.0 55.8 48.7 | 14005 |
| 630 | -3.94, 1.73 | -1.68, 0.80 | -0.76, 0.76 | 72.3 65.0 44.8 | 11393 |
| 640 | -2.78, 1.30 | -1.18, 0.56 | -0.11, 0.61 | 68.4 64.4 23.2 | 9181 |
| 650 | -2.07, 0.85 | -0.79, 0.39 | 0.40, 0.53 | 69.6 62.9 6.6 | 7478 |
| 660 | -1.55, 0.83 | -0.53, 0.30 | 0.86, 0.54 | 62.0 60.2 2.0 | 6419 |
| 670 | -1.30, 0.51 | -0.28, 0.21 | 1.32, 0.77 | 68.9 57.2 2.9 | 5752 |
| 680 | -0.90, 0.33 | -0.06, 0.16 | 1.45, 1.07 | 70.5 43.2 4.7 | 4914 |
| 690 | -0.57, 0.23 | 0.13, 0.13 | 1.60, 1.02 | 68.5 20.1 4.6 | 3826 |
| 700 | -0.30, 0.18 | 0.29, 0.13 | 2.24, 1.59 | 61.8 9.0 8.5 | 3487 |
| 710 | -0.08, 0.16 | 0.40, 0.11 | 1.88, 3.01 | 45.7 5.1 16.0 | 4056 |
| 720 | 0.09, 0.13 | 0.51, 0.09 | -0.41, 2.50 | 24.1 2.8 26.3 | 4421 |
| 730 | 0.25, 0.11 | 0.62, 0.08 | -0.01, 1.10 | 10.9 1.4 17.3 | 2758 |
| 740 | 0.39, 0.10 | 0.71, 0.07 | 0.57, 0.77 | 5.5 0.8 5.7 | 1735 |
| 750 | 0.51, 0.08 | 0.80, 0.06 | 1.03, 0.82 | 2.9 0.3 3.4 | 1483 |
| 760 | 0.62, 0.07 | 0.88, 0.05 | 1.49, 1.03 | 1.5 0.1 4.5 | 1519 |
| 770 | 0.72, 0.06 | 0.95, 0.05 | 1.57, 2.25 | 0.7 0.0 12.1 | 2680 |
| 780 | 0.80, 0.06 | 1.01, 0.05 | -0.41, 2.05 | 0.3 0.0 25.6 | 3840 |
| 790 | 0.88, 0.05 | 1.08, 0.04 | -0.29, 0.78 | 0.1 0.0 27.4 | 2636 |
| 800 | 0.96, 0.05 | 1.13, 0.04 | 0.13, 0.38 | 0.0 0.1 14.9 | 1373 |
| 810 | 1.02, 0.04 | 1.19, 0.03 | 0.43, 0.23 | 0.0 0.2 4.7 | 708 |
| 820 | 1.09, 0.04 | 1.24, 0.03 | 0.64, 0.16 | 0.1 0.3 1.4 | 458 |
| 830 | 1.14, 0.04 | 1.28, 0.03 | 0.80, 0.12 | 0.1 0.4 0.4 | 339 |
| 840 | 1.20, 0.03 | 1.33, 0.03 | 0.93, 0.10 | 0.2 0.5 0.1 | 271 |
| 850 | 1.25, 0.03 | 1.37, 0.02 | 1.03, 0.08 | 0.3 0.6 0.0 | 227 |
| 860 | 1.29, 0.03 | 1.40, 0.02 | 1.12, 0.07 | 0.4 0.7 0.1 | 196 |
| 870 | 1.34, 0.03 | 1.44, 0.02 | 1.20, 0.06 | 0.5 0.8 0.2 | 172 |
| 880 | 1.38, 0.03 | 1.47, 0.02 | 1.27, 0.05 | 0.6 0.9 0.4 | 154 |
| 890 | 1.41, 0.02 | 1.51, 0.02 | 1.33, 0.05 | 0.7 1.0 0.5 | 140 |
| 900 | 1.45, 0.02 | 1.54, 0.02 | 1.38, 0.04 | 0.9 1.1 0.7 | 128 |
| 910 | 1.48, 0.02 | 1.56, 0.02 | 1.43, 0.04 | 1.0 1.2 0.8 | 117 |
| 920 | 1.52, 0.02 | 1.59, 0.02 | 1.48, 0.03 | 1.1 1.3 1.0 | 109 |

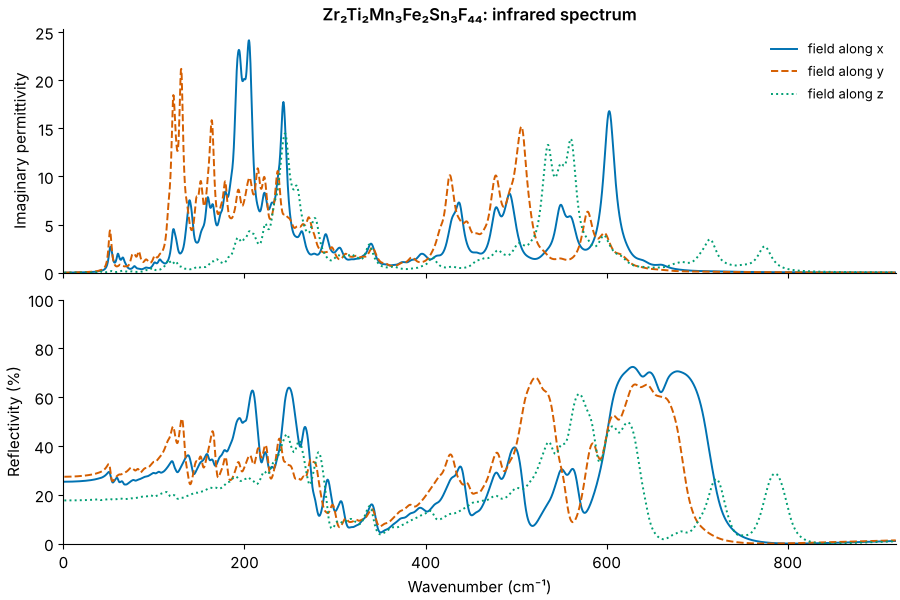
The imaginary permittivity (top) and the reflectivity at normal incidence (bottom) of ordering F1-1 (P1), for light polarised along each Cartesian axis. Each line has an assumed width of 3 cm⁻¹ plus 2% of its frequency.

Without damping, the widest bands of negative permittivity are 683–712 cm⁻¹ along x; 531–546 cm⁻¹ along y; 775–799 cm⁻¹ along z.

#### Error bars

The whole strength is 23863 ± 3 km/mol per formula unit. Worked out again, it changes by 2.2 with the field's response from the other k-mesh.

The error bars are numerical, and rounded up. They leave out the functional's own error, which is usually the larger, and all effects of temperature.

### The polymorph's average

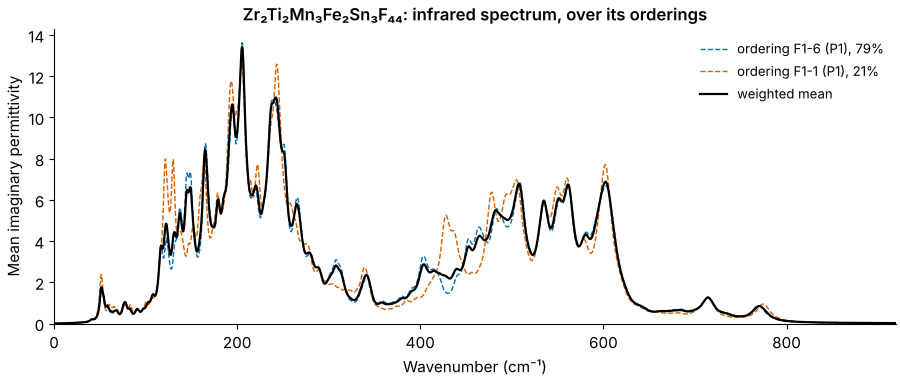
The infrared spectrum of each ordering that was calculated, with the share of the polymorph that it stands for at 300 K, and their mean, weighted by those shares alone. Real disorder would also widen the lines.

### Limits

Widths are assumed. Overtones, combinations, free carriers and the shifts that a powder's grains cause are left out.

## Raman spectrum: polymorph F1 of Zr2Ti2Mn3Fe2Sn3F44

Polymorph F1 of Zr2Ti2Mn3Fe2Sn3F44 has several orderings, and each that is calculated stands for those nearest to it. At 300 K, ordering F1-6 (P1) stands for 79% and ordering F1-1 (P1) stands for 21% of the polymorph.

### Ordering F1-6 (P1)

#### The Raman tensors

A vibration scatters light if it changes the polarisability. The modes are from r²SCAN+rVV10 with a Hubbard U of 3.79 eV on Fe and 5.39 eV on Mn. Each allowed mode was frozen in, by 0.03 Å for the atom that moves most and in both senses, and ε∞ was calculated for both in HSE06, in our DFT code, on a mesh of 2×2×2 k-points. The slope of the polarisability is V/4π times that of ε∞, and was averaged over the symmetry. This took the place of third-order perturbation theory, which was used only without spin.

The log of the vibrations tells of the spins and the U.

Our DFT code returned these values of ε∞, as xx, yy, zz, yz, xz and xy, with the normal coordinate Q in Å √amu:

| cm⁻¹ | Symmetry | Q | At +Q | At −Q |
| --- | --- | --- | --- | --- |
| 41.4 | A | 0.4060 | 2.492077 2.480526 2.539968 0.003911 -0.000203 0.001807 | 2.493198 2.480833 2.539014 0.004013 0.001798 0.001933 |
| 51.6 | A | 0.6539 | 2.492588 2.480886 2.539289 0.004416 0.000873 0.001507 | 2.492608 2.480446 2.539643 0.003488 0.000687 0.002227 |
| 54.0 | A | 0.7658 | 2.491949 2.480700 2.539620 0.003574 0.001049 0.001612 | 2.493309 2.480650 2.539365 0.004336 0.000521 0.002149 |
| 58.4 | A | 0.3805 | 2.492430 2.480700 2.539328 0.004245 0.001106 0.001698 | 2.492720 2.480552 2.539498 0.003664 0.000475 0.002044 |
| 62.7 | A | 0.4631 | 2.492654 2.480311 2.539373 0.003217 0.001330 0.001825 | 2.492614 2.481073 2.539614 0.004680 0.000224 0.001893 |
| 64.5 | A | 0.5629 | 2.492379 2.480962 2.539776 0.003580 0.000632 0.001810 | 2.492800 2.480351 2.539112 0.004332 0.000939 0.001922 |
| 66.4 | A | 0.4494 | 2.493009 2.480813 2.539192 0.003947 0.000546 0.002058 | 2.492290 2.480605 2.539858 0.003972 0.001018 0.001715 |
| 68.7 | A | 0.4570 | 2.492811 2.480809 2.539347 0.004183 0.000859 0.002059 | 2.492430 2.480508 2.539576 0.003743 0.000718 0.001693 |
| 75.9 | A | 0.4428 | 2.492151 2.480435 2.539323 0.003908 0.001172 0.001895 | 2.493055 2.480871 2.539577 0.003998 0.000402 0.001848 |
| 76.6 | A | 0.6193 | 2.492371 2.480579 2.539010 0.004187 0.000200 0.001661 | 2.492937 2.480906 2.540072 0.003731 0.001401 0.002045 |
| 78.1 | A | 0.4764 | 2.492459 2.481191 2.539266 0.003688 0.000387 0.001706 | 2.492745 2.480198 2.539776 0.004217 0.001209 0.002033 |
| 82.6 | A | 0.3687 | 2.492873 2.480827 2.539629 0.003763 0.001001 0.001760 | 2.492309 2.480512 2.539255 0.004141 0.000565 0.001981 |
| 90.1 | A | 0.4805 | 2.492870 2.481197 2.539871 0.003824 0.000203 0.001505 | 2.492368 2.480192 2.539118 0.004116 0.001356 0.002216 |
| 90.9 | A | 0.5737 | 2.492582 2.480857 2.539510 0.003716 0.001410 0.001661 | 2.492682 2.480583 2.539539 0.004214 0.000151 0.002072 |
| 93.1 | A | 0.5043 | 2.492877 2.480881 2.539276 0.004006 0.001106 0.001205 | 2.492389 2.480535 2.539645 0.003912 0.000476 0.002524 |
| 97.4 | A | 0.5133 | 2.492638 2.480966 2.539756 0.004123 0.001092 0.001864 | 2.492624 2.480414 2.539219 0.003791 0.000468 0.001878 |
| 102.8 | A | 0.4231 | 2.492474 2.480466 2.539631 0.004062 0.000533 0.001698 | 2.492734 2.480884 2.539321 0.003836 0.001027 0.002034 |
| 107.8 | A | 0.5405 | 2.493889 2.481063 2.540250 0.003498 0.001215 0.001580 | 2.491390 2.480412 2.538769 0.004411 0.000347 0.002121 |
| 108.7 | A | 0.4136 | 2.492786 2.481512 2.540352 0.003413 0.000425 0.002156 | 2.492400 2.479815 2.538586 0.004500 0.001154 0.001564 |
| 113.7 | A | 0.4498 | 2.492641 2.480625 2.539787 0.003871 0.000631 0.001703 | 2.492627 2.480777 2.539204 0.004047 0.000928 0.002047 |
| 116.5 | A | 0.4989 | 2.491823 2.480302 2.538847 0.003683 0.000796 0.001296 | 2.493376 2.481028 2.540067 0.004238 0.000774 0.002403 |
| 118.0 | A | 0.5204 | 2.492248 2.481871 2.539956 0.003665 0.001481 0.001498 | 2.493047 2.479599 2.539146 0.004252 0.000087 0.002238 |
| 122.0 | A | 0.4355 | 2.491984 2.480945 2.539142 0.004125 0.000811 0.001802 | 2.493257 2.480429 2.539823 0.003787 0.000772 0.001923 |
| 123.1 | A | 0.4226 | 2.492306 2.480512 2.539109 0.003807 0.000444 0.002003 | 2.492945 2.480840 2.539824 0.004095 0.001135 0.001745 |
| 125.7 | A | 0.4136 | 2.492808 2.480650 2.539949 0.004400 0.001012 0.001794 | 2.492429 2.480705 2.538979 0.003496 0.000562 0.001923 |
| 131.9 | A | 0.5194 | 2.492095 2.480127 2.537536 0.004466 0.001398 0.001322 | 2.493217 2.481327 2.541506 0.003463 0.000152 0.002406 |
| 134.3 | A | 0.4828 | 2.493303 2.482066 2.541150 0.004555 0.001296 0.001211 | 2.492010 2.479330 2.537855 0.003336 0.000264 0.002514 |
| 136.6 | A | 0.4765 | 2.492760 2.480312 2.539497 0.002930 0.000592 0.002307 | 2.492508 2.481096 2.539529 0.004994 0.000974 0.001424 |
| 137.6 | A | 0.3946 | 2.493135 2.480596 2.539671 0.003979 0.000251 0.001768 | 2.492113 2.480758 2.539240 0.003936 0.001326 0.001947 |
| 138.5 | A | 0.4141 | 2.492692 2.480929 2.539529 0.003907 0.000713 0.002119 | 2.492548 2.480479 2.539435 0.004015 0.000854 0.001623 |
| 144.8 | A | 0.3782 | 2.492438 2.480334 2.539129 0.004397 0.000852 0.001980 | 2.492769 2.481051 2.539802 0.003510 0.000724 0.001762 |
| 148.7 | A | 0.4341 | 2.491896 2.480529 2.539039 0.003889 0.000597 0.001768 | 2.493427 2.480933 2.539975 0.004012 0.000965 0.001995 |
| 149.2 | A | 0.4763 | 2.492985 2.481341 2.540338 0.004496 0.001012 0.001194 | 2.492381 2.480033 2.538656 0.003427 0.000562 0.002467 |
| 152.3 | A | 0.4692 | 2.493663 2.480652 2.539183 0.004107 0.000901 0.001589 | 2.491603 2.480826 2.539815 0.003801 0.000681 0.002129 |
| 153.3 | A | 0.2321 | 2.492495 2.480424 2.539126 0.004128 0.000494 0.001906 | 2.492663 2.480761 2.539704 0.003777 0.001089 0.001838 |
| 154.5 | A | 0.3421 | 2.492303 2.480307 2.538965 0.003336 0.000472 0.001854 | 2.492929 2.480998 2.539945 0.004593 0.001125 0.001876 |
| 156.6 | A | 0.4601 | 2.492499 2.482545 2.540557 0.004100 0.000858 0.001887 | 2.492822 2.478935 2.538461 0.003831 0.000720 0.001863 |
| 158.9 | A | 0.3058 | 2.492918 2.480869 2.539519 0.003994 0.000684 0.001794 | 2.492254 2.480469 2.539378 0.003921 0.000896 0.001940 |
| 164.0 | A | 0.4032 | 2.491868 2.481103 2.539500 0.003948 0.000405 0.001578 | 2.493421 2.480285 2.539498 0.003960 0.001149 0.002182 |
| 165.2 | A | 0.4238 | 2.492810 2.480199 2.540085 0.004210 0.000964 0.001461 | 2.492516 2.481169 2.538879 0.003719 0.000602 0.002275 |
| 167.0 | A | 0.4373 | 2.493545 2.480795 2.539032 0.003762 0.000585 0.001082 | 2.491803 2.480713 2.539967 0.004146 0.000979 0.002670 |
| 170.1 | A | 0.4447 | 2.493478 2.480115 2.539864 0.004308 0.000979 0.001853 | 2.491881 2.481328 2.539227 0.003612 0.000584 0.001888 |
| 173.3 | A | 0.5624 | 2.491676 2.481392 2.538252 0.003743 0.000129 0.001518 | 2.493746 2.480081 2.540924 0.004116 0.001461 0.002232 |
| 174.2 | A | 0.4010 | 2.492457 2.479633 2.540225 0.004398 0.001494 0.001885 | 2.492820 2.481784 2.538739 0.003523 0.000090 0.001871 |
| 178.3 | A | 0.4159 | 2.491778 2.480623 2.539524 0.003070 0.000788 0.002123 | 2.493506 2.480777 2.539462 0.004845 0.000777 0.001635 |
| 179.2 | A | 0.4751 | 2.492210 2.479915 2.539241 0.003693 0.001722 0.002005 | 2.493213 2.481587 2.539864 0.004217 -0.000177 0.001724 |
| 180.0 | A | 0.3170 | 2.492844 2.480595 2.539516 0.005139 0.000417 0.001398 | 2.492373 2.480761 2.539380 0.002767 0.001172 0.002337 |
| 185.3 | A | 0.4217 | 2.492208 2.480910 2.538949 0.004121 0.000311 0.002041 | 2.493124 2.480423 2.540025 0.003773 0.001285 0.001719 |
| 187.2 | A | 0.5148 | 2.492710 2.480973 2.538367 0.003602 0.001042 0.001047 | 2.492795 2.480577 2.540773 0.004315 0.000448 0.002675 |
| 188.7 | A | 0.5150 | 2.493482 2.481355 2.540016 0.004332 0.002764 0.001912 | 2.491923 2.480171 2.539138 0.003572 -0.001162 0.001847 |
| 191.0 | A | 0.4981 | 2.493804 2.481844 2.540649 0.004659 -0.000823 0.002568 | 2.491763 2.479731 2.538517 0.003269 0.002445 0.001152 |
| 191.9 | A | 0.4041 | 2.493005 2.481959 2.539689 0.004006 0.000540 0.001695 | 2.492294 2.479441 2.539307 0.003898 0.001033 0.002016 |
| 192.6 | A | 0.4115 | 2.492035 2.481681 2.538815 0.003987 0.001163 0.001871 | 2.493284 2.479634 2.540216 0.003910 0.000420 0.001878 |
| 193.6 | A | 0.4268 | 2.491287 2.480583 2.539488 0.003163 0.000553 0.001568 | 2.493987 2.480819 2.539516 0.004772 0.001027 0.002169 |
| 195.8 | A | 0.4343 | 2.492996 2.481893 2.539690 0.003562 0.001742 0.001710 | 2.492344 2.479536 2.539395 0.004386 -0.000158 0.002003 |
| 200.5 | A | 0.2950 | 2.492532 2.480468 2.538838 0.003886 0.000881 0.001809 | 2.492650 2.480783 2.539971 0.004024 0.000714 0.001939 |
| 203.0 | A | 0.4870 | 2.491879 2.480751 2.538050 0.003786 0.002037 0.002573 | 2.493547 2.480811 2.541012 0.004120 -0.000483 0.001135 |
| 204.1 | A | 0.3726 | 2.492283 2.481454 2.538907 0.004741 -0.000218 0.001897 | 2.493007 2.480019 2.540077 0.003155 0.001813 0.001805 |
| 205.7 | A | 0.4296 | 2.493879 2.481421 2.540058 0.002807 0.002162 0.002668 | 2.491467 2.480048 2.539013 0.005090 -0.000602 0.001119 |
| 206.8 | A | 0.3968 | 2.492478 2.480278 2.540027 0.003171 -0.000173 0.001950 | 2.492819 2.481092 2.538913 0.004740 0.001768 0.001734 |
| 208.3 | A | 0.3885 | 2.492279 2.480384 2.539663 0.004581 0.000972 0.002508 | 2.492986 2.481023 2.539330 0.003308 0.000638 0.001174 |
| 210.8 | A | 0.4112 | 2.493264 2.480569 2.539275 0.003803 0.001558 0.002163 | 2.492144 2.480886 2.539902 0.004133 0.000013 0.001577 |
| 214.2 | A | 0.4728 | 2.493263 2.481459 2.540553 0.003530 0.000594 0.002524 | 2.492219 2.480200 2.538718 0.004362 0.000978 0.001221 |
| 216.1 | A | 0.4068 | 2.493356 2.480896 2.540092 0.004465 0.001601 0.003140 | 2.491954 2.480568 2.538956 0.003434 -0.000002 0.000599 |
| 218.6 | A | 0.3893 | 2.492420 2.479558 2.539983 0.004462 0.000136 0.001833 | 2.492843 2.481964 2.539011 0.003388 0.001469 0.001924 |
| 220.3 | A | 0.5024 | 2.492607 2.480878 2.539141 0.003262 0.001548 0.000124 | 2.492910 2.480757 2.540205 0.004595 -0.000070 0.003541 |
| 222.4 | A | 0.4175 | 2.491562 2.480929 2.539304 0.003462 0.001502 0.000717 | 2.493781 2.480645 2.539790 0.004433 0.000044 0.003009 |
| 226.6 | A | 0.4728 | 2.492151 2.479435 2.537840 0.001897 0.000915 0.001498 | 2.493338 2.482181 2.541543 0.006043 0.000669 0.002300 |
| 228.9 | A | 0.4481 | 2.492590 2.479893 2.540148 0.003606 -0.000440 0.001890 | 2.492795 2.481625 2.539030 0.004298 0.002012 0.001849 |
| 232.8 | A | 0.4412 | 2.492648 2.481013 2.540390 0.000946 0.001906 0.002195 | 2.492707 2.480481 2.538730 0.006935 -0.000327 0.001501 |
| 235.5 | A | 0.4520 | 2.492747 2.481161 2.540195 0.003823 0.000153 0.001333 | 2.492650 2.480401 2.538923 0.004016 0.001425 0.002433 |
| 236.2 | A | 0.4651 | 2.493728 2.481387 2.540208 0.001828 0.001866 0.003110 | 2.491722 2.480255 2.539122 0.006063 -0.000280 0.000626 |
| 237.6 | A | 0.4598 | 2.492610 2.480182 2.540627 0.004471 0.001915 0.002179 | 2.492876 2.481467 2.538522 0.003355 -0.000328 0.001589 |
| 240.8 | A | 0.4599 | 2.492672 2.480945 2.540995 0.004527 0.001123 0.000876 | 2.492758 2.480601 2.538277 0.003359 0.000481 0.002839 |
| 243.8 | A | 0.4537 | 2.492296 2.479695 2.539470 0.004635 0.004581 0.001188 | 2.493162 2.481893 2.539788 0.003255 -0.002967 0.002600 |
| 245.8 | A | 0.4074 | 2.491946 2.479665 2.541013 0.001696 0.000985 0.001499 | 2.493345 2.481843 2.538069 0.006183 0.000599 0.002285 |
| 247.5 | A | 0.3484 | 2.493306 2.480903 2.539968 0.004461 -0.000084 0.001968 | 2.492053 2.480508 2.539081 0.003429 0.001648 0.001761 |
| 248.8 | A | 0.3681 | 2.492749 2.481536 2.539724 0.004541 0.003943 0.002670 | 2.492632 2.479914 2.539567 0.003418 -0.002314 0.001092 |
| 251.8 | A | 0.4164 | 2.493422 2.481112 2.539926 0.001479 -0.000197 0.002871 | 2.491921 2.480418 2.539252 0.006431 0.001795 0.000945 |
| 252.1 | A | 0.4748 | 2.493901 2.480817 2.539671 0.003299 0.000265 0.002811 | 2.491569 2.480871 2.539394 0.004589 0.001295 0.000897 |
| 253.5 | A | 0.2873 | 2.493020 2.480311 2.539341 0.003012 0.000926 0.000132 | 2.492254 2.481141 2.539515 0.004899 0.000661 0.003609 |
| 260.1 | A | 0.3208 | 2.492880 2.480959 2.539835 0.004141 0.001900 0.001577 | 2.492440 2.480512 2.539100 0.003780 -0.000295 0.002175 |
| 261.1 | A | 0.3490 | 2.492126 2.480807 2.539610 0.004736 0.001532 0.001750 | 2.493220 2.480707 2.539427 0.003166 0.000049 0.002001 |
| 262.8 | A | 0.4445 | 2.493183 2.480442 2.540918 0.004372 0.002189 0.002302 | 2.492249 2.481230 2.538455 0.003512 -0.000606 0.001488 |
| 264.1 | A | 0.4482 | 2.493051 2.481038 2.539833 0.004855 0.000141 0.001340 | 2.492396 2.480589 2.539419 0.003078 0.001458 0.002390 |
| 265.7 | A | 0.4513 | 2.492916 2.480595 2.537640 0.001522 -0.000207 0.001828 | 2.492510 2.481010 2.541574 0.006380 0.001820 0.001928 |
| 268.1 | A | 0.3605 | 2.493299 2.480455 2.540169 0.004596 0.000865 0.002373 | 2.492020 2.481001 2.538877 0.003302 0.000734 0.001346 |
| 270.6 | A | 0.5068 | 2.492384 2.480543 2.538466 0.001577 0.000819 0.001794 | 2.493086 2.481273 2.540866 0.006332 0.000760 0.001974 |
| 273.1 | A | 0.4875 | 2.491126 2.479789 2.540091 0.003818 0.002574 0.001995 | 2.494453 2.482135 2.539400 0.004134 -0.000972 0.001753 |
| 277.2 | A | 0.3527 | 2.493743 2.480360 2.542295 0.002043 -0.001434 0.000896 | 2.491789 2.481106 2.537024 0.005947 0.003066 0.002882 |
| 278.8 | A | 0.4980 | 2.493216 2.480199 2.540895 0.002120 0.003047 0.001748 | 2.492430 2.481624 2.538519 0.005765 -0.001510 0.002007 |
| 281.0 | A | 0.4198 | 2.492417 2.481415 2.539024 0.003062 0.000984 0.002459 | 2.493075 2.480233 2.540297 0.004832 0.000637 0.001326 |
| 283.9 | A | 0.4369 | 2.491586 2.479133 2.534928 0.005729 0.000858 0.002085 | 2.493948 2.482551 2.544568 0.002149 0.000737 0.001688 |
| 287.3 | A | 0.4853 | 2.494018 2.479500 2.539761 0.006319 0.000700 0.002048 | 2.491533 2.482463 2.539672 0.001506 0.000881 0.001721 |
| 290.1 | A | 0.5771 | 2.489532 2.481656 2.536059 0.003817 -0.000332 0.000718 | 2.496430 2.480378 2.543870 0.004031 0.001928 0.003010 |
| 290.9 | A | 0.3597 | 2.492872 2.481327 2.541210 0.003717 0.000435 0.002766 | 2.492512 2.480292 2.537936 0.004179 0.001138 0.000996 |
| 299.7 | A | 0.5619 | 2.492613 2.480686 2.538235 0.003566 -0.001022 0.003292 | 2.493226 2.481658 2.541414 0.004324 0.002609 0.000462 |
| 301.5 | A | 0.4012 | 2.492118 2.480488 2.538581 0.004720 0.001032 0.003317 | 2.493386 2.481255 2.540521 0.003206 0.000556 0.000416 |
| 303.2 | A | 0.4757 | 2.492978 2.481252 2.539235 0.003641 -0.000187 0.002239 | 2.492631 2.480801 2.540446 0.004275 0.001773 0.001496 |
| 307.8 | A | 0.4051 | 2.495695 2.483180 2.543381 0.004362 0.001674 0.002114 | 2.489711 2.478570 2.535837 0.003542 -0.000069 0.001644 |
| 312.4 | A | 0.3119 | 2.493376 2.481348 2.539483 0.004222 0.000898 0.001614 | 2.491892 2.480023 2.539535 0.003677 0.000691 0.002136 |
| 314.1 | A | 0.5064 | 2.492307 2.480613 2.543872 0.005027 0.001600 0.001421 | 2.493255 2.481249 2.535467 0.002905 0.000034 0.002333 |
| 319.3 | A | 0.3266 | 2.491592 2.478528 2.539505 0.004486 -0.000025 0.003057 | 2.493757 2.483032 2.539465 0.003395 0.001629 0.000665 |
| 324.7 | A | 0.3690 | 2.492801 2.480830 2.540107 0.004197 0.000668 0.001961 | 2.492546 2.480770 2.538943 0.003730 0.000927 0.001797 |
| 326.6 | A | 0.3911 | 2.492611 2.480962 2.541850 0.005132 0.000292 0.002731 | 2.492772 2.480788 2.537353 0.002761 0.001313 0.000977 |
| 334.7 | A | 0.3445 | 2.490808 2.479711 2.536718 0.004179 0.000259 0.002185 | 2.494493 2.481781 2.542252 0.003731 0.001357 0.001566 |
| 339.2 | A | 0.4200 | 2.493691 2.479643 2.537011 0.004064 0.001071 0.002191 | 2.491649 2.481880 2.542158 0.003854 0.000539 0.001519 |
| 342.9 | A | 0.4177 | 2.492799 2.481414 2.540930 0.005341 0.000875 0.001821 | 2.492593 2.480219 2.538282 0.002575 0.000737 0.001965 |
| 345.6 | A | 0.4010 | 2.491792 2.481414 2.539076 0.003400 0.000869 0.001226 | 2.493582 2.480087 2.540031 0.004502 0.000711 0.002494 |
| 356.1 | A | 0.3823 | 2.492609 2.480990 2.539003 0.002197 0.000631 0.001268 | 2.492761 2.480476 2.540076 0.005672 0.000985 0.002470 |
| 358.3 | A | 0.3959 | 2.491168 2.481463 2.538829 0.004801 0.000674 0.001546 | 2.494147 2.479866 2.540180 0.003125 0.000891 0.002224 |
| 365.3 | A | 0.4841 | 2.491369 2.474717 2.536651 0.002589 0.000386 0.002348 | 2.493968 2.486443 2.542389 0.005277 0.001239 0.001421 |
| 371.4 | A | 0.3117 | 2.493612 2.479561 2.540344 0.003701 0.001690 0.000580 | 2.491219 2.481472 2.538380 0.004200 -0.000083 0.003173 |
| 375.1 | A | 0.3937 | 2.490607 2.481684 2.539204 0.004002 0.001230 0.001598 | 2.494399 2.479446 2.539366 0.003911 0.000328 0.002247 |
| 379.5 | A | 0.4802 | 2.493123 2.480299 2.537187 0.004002 0.000563 0.002030 | 2.492619 2.481441 2.542053 0.003906 0.001002 0.001767 |
| 389.9 | A | 0.3469 | 2.494427 2.480608 2.538704 0.004753 0.000982 0.001520 | 2.490293 2.480276 2.539697 0.003169 0.000583 0.002196 |
| 393.2 | A | 0.4117 | 2.492459 2.480953 2.540486 0.003466 -0.000400 0.001470 | 2.492819 2.480421 2.538385 0.004463 0.001949 0.002269 |
| 396.8 | A | 0.4652 | 2.493681 2.481035 2.538937 0.004870 0.001494 0.001505 | 2.491598 2.480394 2.539974 0.002966 0.000101 0.002230 |
| 401.3 | A | 0.5935 | 2.494290 2.483198 2.539258 0.003475 0.000834 0.002456 | 2.491802 2.478940 2.540192 0.004399 0.000748 0.001372 |
| 402.6 | A | 0.4002 | 2.493914 2.484105 2.540814 0.004191 0.001257 0.001808 | 2.491007 2.477153 2.537995 0.003711 0.000338 0.001976 |
| 405.2 | A | 0.3184 | 2.492551 2.479771 2.539822 0.003535 0.001039 0.002091 | 2.492502 2.481506 2.538935 0.004327 0.000532 0.001701 |
| 410.7 | A | 0.2434 | 2.492733 2.480261 2.539790 0.003841 0.001091 0.002419 | 2.492226 2.480892 2.538906 0.004079 0.000500 0.001317 |
| 414.9 | A | 0.3538 | 2.492147 2.479709 2.539892 0.003153 0.001345 0.001562 | 2.492398 2.480252 2.538220 0.004783 0.000237 0.002162 |
| 420.9 | A | 0.2765 | 2.492014 2.478289 2.539884 0.005419 0.000570 0.002108 | 2.492575 2.481592 2.538223 0.002478 0.001017 0.001631 |
| 430.4 | A | 0.3675 | 2.491342 2.477409 2.538701 0.003604 0.000906 0.000678 | 2.493258 2.483092 2.540037 0.004364 0.000709 0.003085 |
| 440.0 | A | 0.2664 | 2.492688 2.479974 2.539055 0.004195 0.001643 0.001465 | 2.491960 2.480376 2.539117 0.003782 -0.000020 0.002272 |
| 452.1 | A | 0.2300 | 2.492547 2.480464 2.538525 0.003482 0.001171 0.001869 | 2.492260 2.480518 2.540112 0.004422 0.000432 0.001841 |
| 462.2 | A | 0.3328 | 2.491267 2.479369 2.538805 0.004010 0.001829 0.001462 | 2.493357 2.481295 2.539368 0.003950 -0.000246 0.002303 |
| 465.6 | A | 0.2090 | 2.494233 2.481526 2.540930 0.003982 0.000984 0.002043 | 2.490526 2.479534 2.537676 0.003919 0.000595 0.001715 |
| 470.9 | A | 0.3172 | 2.492794 2.479136 2.542947 0.002893 0.000109 0.001742 | 2.491878 2.481368 2.535138 0.005025 0.001491 0.001971 |
| 479.9 | A | 0.4076 | 2.494259 2.481556 2.544248 0.003929 0.000859 0.002106 | 2.489880 2.478571 2.533581 0.003943 0.000650 0.001652 |
| 482.6 | A | 0.2930 | 2.491740 2.480119 2.538405 0.003559 0.001669 0.002002 | 2.492009 2.480392 2.539912 0.004331 -0.000047 0.001915 |
| 487.9 | A | 0.2546 | 2.492648 2.478538 2.538513 0.004810 0.001496 0.002229 | 2.492020 2.482550 2.540156 0.003064 0.000060 0.001527 |
| 491.6 | A | 0.2312 | 2.490610 2.479012 2.536875 0.003545 0.000819 0.001382 | 2.494374 2.482172 2.541846 0.004353 0.000747 0.002377 |
| 496.9 | A | 0.4801 | 2.499788 2.482461 2.541665 0.003637 -0.000059 0.001850 | 2.484300 2.477645 2.535972 0.004381 0.001598 0.001804 |
| 502.0 | A | 0.3320 | 2.493429 2.481427 2.541071 0.003276 0.001033 0.002062 | 2.490583 2.478669 2.537175 0.004682 0.000579 0.001415 |
| 506.9 | A | 0.3643 | 2.490798 2.483656 2.539877 0.006287 0.001356 0.002115 | 2.493701 2.476701 2.538195 0.001694 0.000201 0.001629 |
| 509.9 | A | 0.2883 | 2.490430 2.479798 2.540339 0.002887 0.000536 0.002120 | 2.494249 2.480361 2.537838 0.004918 0.001029 0.001607 |
| 517.9 | A | 0.2878 | 2.491841 2.478099 2.539601 0.004393 0.001028 0.001246 | 2.492814 2.482736 2.538996 0.003543 0.000573 0.002528 |
| 519.3 | A | 0.3859 | 2.487599 2.484347 2.538820 0.003214 0.000567 0.001881 | 2.496942 2.475716 2.538828 0.004748 0.001078 0.001877 |
| 529.5 | A | 0.1853 | 2.493940 2.481659 2.539332 0.003720 0.000473 0.002014 | 2.491142 2.479611 2.539456 0.004173 0.001105 0.001704 |
| 534.9 | A | 0.3102 | 2.491452 2.475088 2.542106 0.004900 0.001150 0.001975 | 2.493215 2.485803 2.536084 0.002964 0.000491 0.001778 |
| 550.9 | A | 0.2703 | 2.489812 2.475946 2.533726 0.003784 0.000622 0.001634 | 2.493516 2.485003 2.544806 0.004157 0.001075 0.002017 |
| 562.4 | A | 0.3394 | 2.487476 2.474524 2.530463 0.003861 0.000225 0.001835 | 2.496113 2.486395 2.547862 0.004087 0.001461 0.001899 |
| 580.5 | A | 0.3387 | 2.490676 2.482733 2.532181 0.002314 0.000334 0.001176 | 2.494288 2.479407 2.546835 0.005579 0.001254 0.002525 |
| 591.8 | A | 0.3226 | 2.489263 2.478905 2.533037 0.004155 0.001050 0.002213 | 2.495892 2.482194 2.546481 0.003854 0.000572 0.001629 |
| 596.1 | A | 0.2920 | 2.490006 2.477346 2.529114 0.003620 0.001127 0.002055 | 2.495415 2.484063 2.551643 0.004365 0.000401 0.001688 |
| 599.0 | A | 0.2861 | 2.490373 2.474488 2.539120 0.003877 0.001833 0.002036 | 2.493996 2.487075 2.539410 0.004044 -0.000259 0.001708 |
| 604.3 | A | 0.3894 | 2.489343 2.472126 2.529462 0.003878 -0.001141 0.001832 | 2.494538 2.490049 2.550187 0.004063 0.002891 0.001865 |
| 609.5 | A | 0.2779 | 2.492502 2.476918 2.537984 0.004061 0.001744 0.002178 | 2.491997 2.484697 2.540699 0.003819 -0.000061 0.001545 |
| 612.1 | A | 0.3296 | 2.496381 2.484328 2.534024 0.003531 0.000870 0.001613 | 2.492470 2.478649 2.545810 0.004347 0.000596 0.002068 |
| 616.1 | A | 0.3299 | 2.493189 2.482536 2.547961 0.003897 0.000821 0.001700 | 2.492251 2.480587 2.532805 0.004100 0.000748 0.002001 |
| 623.1 | A | 0.3438 | 2.494399 2.485322 2.546630 0.003979 0.001273 0.001890 | 2.490983 2.476623 2.532536 0.003963 0.000377 0.001882 |
| 637.9 | A | 0.3155 | 2.490636 2.478277 2.538196 0.003691 0.000965 0.001739 | 2.495507 2.483620 2.541977 0.004325 0.000674 0.002014 |
| 643.5 | A | 0.3039 | 2.499263 2.483238 2.542947 0.004164 0.000984 0.001953 | 2.487617 2.478740 2.537175 0.003782 0.000470 0.001921 |
| 662.2 | A | 0.2950 | 2.494180 2.482285 2.537831 0.004972 0.001319 0.001979 | 2.493073 2.482222 2.540981 0.003022 0.000276 0.001678 |
| 666.2 | A | 0.2367 | 2.494567 2.484157 2.541960 0.004296 0.000876 0.001784 | 2.490700 2.477101 2.537050 0.003642 0.000695 0.001954 |
| 674.8 | A | 0.2021 | 2.491345 2.478535 2.538021 0.004303 0.000519 0.002047 | 2.493834 2.482761 2.540975 0.003614 0.001051 0.001697 |
| 677.5 | A | 0.3778 | 2.479660 2.471272 2.533496 0.004154 0.000853 0.001794 | 2.508413 2.491062 2.545373 0.003723 0.000768 0.001929 |
| 685.0 | A | 0.1601 | 2.493679 2.481646 2.539720 0.003953 0.000839 0.001943 | 2.491486 2.479607 2.539279 0.003963 0.000731 0.001795 |
| 698.1 | A | 0.1862 | 2.490269 2.480390 2.542338 0.003485 0.000209 0.001784 | 2.495026 2.481425 2.537148 0.004447 0.001354 0.001932 |
| 714.4 | A | 0.2146 | 2.494426 2.481223 2.540476 0.004742 0.000652 0.001904 | 2.490606 2.480117 2.539550 0.003158 0.000982 0.001834 |
| 733.9 | A | 0.2727 | 2.494151 2.479137 2.530446 0.002750 -0.000173 0.001594 | 2.491288 2.482244 2.549465 0.005305 0.001922 0.002217 |
| 745.1 | A | 0.2014 | 2.492085 2.480333 2.537347 0.003483 0.000557 0.001921 | 2.493084 2.480913 2.541638 0.004422 0.001016 0.001823 |
| 769.6 | A | 0.2146 | 2.496488 2.485410 2.549422 0.004063 0.000843 0.001888 | 2.488534 2.475765 2.529949 0.003859 0.000735 0.001857 |

So the Raman tensors, in Å²/√amu, are as follows, with one for each partner of a degenerate mode.

| cm⁻¹ | Symmetry | xx | yy | zz | yz | xz | xy |
| --- | --- | --- | --- | --- | --- | --- | --- |
| 41.4 | A | -0.078 | -0.021 | 0.066 | -0.007 | -0.138 | -0.009 |
| 51.6 | A | -0.001 | 0.019 | -0.015 | 0.040 | 0.008 | -0.031 |
| 54.0 | A | -0.050 | 0.002 | 0.009 | -0.028 | 0.019 | -0.020 |
| 58.4 | A | -0.021 | 0.011 | -0.013 | 0.043 | 0.047 | -0.025 |
| 62.7 | A | 0.002 | -0.046 | -0.015 | -0.089 | 0.067 | -0.004 |
| 64.5 | A | -0.021 | 0.030 | 0.033 | -0.038 | -0.015 | -0.006 |
| 66.4 | A | 0.045 | 0.013 | -0.042 | -0.002 | -0.029 | 0.021 |
| 68.7 | A | 0.023 | 0.018 | -0.014 | 0.027 | 0.009 | 0.022 |
| 75.9 | A | -0.057 | -0.028 | -0.016 | -0.006 | 0.049 | 0.003 |
| 76.6 | A | -0.026 | -0.015 | -0.048 | 0.021 | -0.054 | -0.017 |
| 78.1 | A | -0.017 | 0.059 | -0.030 | -0.031 | -0.048 | -0.019 |
| 82.6 | A | 0.043 | 0.024 | 0.028 | -0.029 | 0.033 | -0.017 |
| 90.1 | A | 0.029 | 0.059 | 0.044 | -0.017 | -0.067 | -0.042 |
| 90.9 | A | -0.005 | 0.013 | -0.001 | -0.024 | 0.062 | -0.020 |
| 93.1 | A | 0.027 | 0.019 | -0.021 | 0.005 | 0.035 | -0.073 |
| 97.4 | A | 0.001 | 0.030 | 0.029 | 0.018 | 0.034 | -0.001 |
| 102.8 | A | -0.017 | -0.028 | 0.021 | 0.015 | -0.033 | -0.022 |
| 107.8 | A | 0.130 | 0.034 | 0.077 | -0.047 | 0.045 | -0.028 |
| 108.7 | A | 0.026 | 0.115 | 0.120 | -0.074 | -0.049 | 0.040 |
| 113.7 | A | 0.001 | -0.009 | 0.036 | -0.011 | -0.019 | -0.021 |
| 116.5 | A | -0.087 | -0.041 | -0.069 | -0.031 | 0.001 | -0.062 |
| 118.0 | A | -0.043 | 0.123 | 0.044 | -0.032 | 0.075 | -0.040 |
| 122.0 | A | -0.082 | 0.033 | -0.044 | 0.022 | 0.003 | -0.008 |
| 123.1 | A | -0.042 | -0.022 | -0.048 | -0.019 | -0.046 | 0.017 |
| 125.7 | A | 0.026 | -0.004 | 0.066 | 0.061 | 0.031 | -0.009 |
| 131.9 | A | -0.061 | -0.065 | -0.215 | 0.054 | 0.067 | -0.059 |
| 134.3 | A | 0.075 | 0.159 | 0.192 | 0.071 | 0.060 | -0.076 |
| 136.6 | A | 0.015 | -0.046 | -0.002 | -0.122 | -0.023 | 0.052 |
| 137.6 | A | 0.073 | -0.012 | 0.031 | 0.003 | -0.076 | -0.013 |
| 138.5 | A | 0.010 | 0.031 | 0.006 | -0.007 | -0.010 | 0.034 |
| 144.8 | A | -0.025 | -0.053 | -0.050 | 0.066 | 0.010 | 0.016 |
| 148.7 | A | -0.099 | -0.026 | -0.061 | -0.008 | -0.024 | -0.015 |
| 149.2 | A | 0.036 | 0.077 | 0.099 | 0.063 | 0.027 | -0.075 |
| 152.3 | A | 0.123 | -0.010 | -0.038 | 0.018 | 0.013 | -0.032 |
| 153.3 | A | -0.020 | -0.041 | -0.070 | 0.042 | -0.072 | 0.008 |
| 154.5 | A | -0.051 | -0.057 | -0.080 | -0.103 | -0.054 | -0.002 |
| 156.6 | A | -0.020 | 0.220 | 0.128 | 0.016 | 0.008 | 0.001 |
| 158.9 | A | 0.061 | 0.037 | 0.013 | 0.007 | -0.019 | -0.013 |
| 164.0 | A | -0.108 | 0.057 | 0.000 | -0.001 | -0.052 | -0.042 |
| 165.2 | A | 0.019 | -0.064 | 0.080 | 0.033 | 0.024 | -0.054 |
| 167.0 | A | 0.112 | 0.005 | -0.060 | -0.025 | -0.025 | -0.102 |
| 170.1 | A | 0.101 | -0.077 | 0.040 | 0.044 | 0.025 | -0.002 |
| 173.3 | A | -0.103 | 0.065 | -0.133 | -0.019 | -0.067 | -0.036 |
| 174.2 | A | -0.025 | -0.151 | 0.104 | 0.061 | 0.098 | 0.001 |
| 178.3 | A | -0.117 | -0.010 | 0.004 | -0.120 | 0.001 | 0.033 |
| 179.2 | A | -0.059 | -0.099 | -0.037 | -0.031 | 0.112 | 0.017 |
| 180.0 | A | 0.042 | -0.015 | 0.012 | 0.210 | -0.067 | -0.083 |
| 185.3 | A | -0.061 | 0.032 | -0.072 | 0.023 | -0.065 | 0.022 |
| 187.2 | A | -0.005 | 0.022 | -0.131 | -0.039 | 0.032 | -0.089 |
| 188.7 | A | 0.085 | 0.065 | 0.048 | 0.041 | 0.214 | 0.004 |
| 191.0 | A | 0.115 | 0.119 | 0.120 | 0.078 | -0.184 | 0.080 |
| 191.9 | A | 0.049 | 0.175 | 0.027 | 0.008 | -0.034 | -0.022 |
| 192.6 | A | -0.085 | 0.140 | -0.096 | 0.005 | 0.051 | 0.000 |
| 193.6 | A | -0.178 | -0.016 | -0.002 | -0.106 | -0.031 | -0.040 |
| 195.8 | A | 0.042 | 0.152 | 0.019 | -0.053 | 0.123 | -0.019 |
| 200.5 | A | -0.011 | -0.030 | -0.108 | -0.013 | 0.016 | -0.012 |
| 203.0 | A | -0.096 | -0.003 | -0.171 | -0.019 | 0.145 | 0.083 |
| 204.1 | A | -0.055 | 0.108 | -0.088 | 0.120 | -0.153 | 0.007 |
| 205.7 | A | 0.158 | 0.090 | 0.068 | -0.149 | 0.181 | 0.101 |
| 206.8 | A | -0.024 | -0.058 | 0.079 | -0.111 | -0.137 | 0.015 |
| 208.3 | A | -0.051 | -0.046 | 0.024 | 0.092 | 0.024 | 0.096 |
| 210.8 | A | 0.076 | -0.022 | -0.043 | -0.023 | 0.106 | 0.040 |
| 214.2 | A | 0.062 | 0.075 | 0.109 | -0.049 | -0.023 | 0.077 |
| 216.1 | A | 0.097 | 0.023 | 0.078 | 0.071 | 0.111 | 0.175 |
| 218.6 | A | -0.031 | -0.174 | 0.070 | 0.077 | -0.096 | -0.007 |
| 220.3 | A | -0.017 | 0.007 | -0.059 | -0.074 | 0.090 | -0.191 |
| 222.4 | A | -0.149 | 0.019 | -0.033 | -0.065 | 0.098 | -0.154 |
| 226.6 | A | -0.070 | -0.163 | -0.220 | -0.246 | 0.015 | -0.048 |
| 228.9 | A | -0.013 | -0.109 | 0.070 | -0.043 | -0.154 | 0.003 |
| 232.8 | A | -0.004 | 0.034 | 0.106 | -0.381 | 0.142 | 0.044 |
| 235.5 | A | 0.006 | 0.047 | 0.079 | -0.012 | -0.079 | -0.068 |
| 236.2 | A | 0.121 | 0.068 | 0.066 | -0.256 | 0.130 | 0.150 |
| 237.6 | A | -0.016 | -0.078 | 0.129 | 0.068 | 0.137 | 0.036 |
| 240.8 | A | -0.005 | 0.021 | 0.166 | 0.071 | 0.039 | -0.120 |
| 243.8 | A | -0.054 | -0.136 | -0.020 | 0.085 | 0.467 | -0.087 |
| 245.8 | A | -0.096 | -0.150 | 0.203 | -0.309 | 0.027 | -0.054 |
| 247.5 | A | 0.101 | 0.032 | 0.071 | 0.083 | -0.140 | 0.017 |
| 248.8 | A | 0.009 | 0.124 | 0.012 | 0.086 | 0.477 | 0.120 |
| 251.8 | A | 0.101 | 0.047 | 0.045 | -0.334 | -0.134 | 0.130 |
| 252.1 | A | 0.138 | -0.003 | 0.016 | -0.076 | -0.061 | 0.113 |
| 253.5 | A | 0.075 | -0.081 | -0.017 | -0.184 | 0.026 | -0.340 |
| 260.1 | A | 0.039 | 0.039 | 0.064 | 0.032 | 0.192 | -0.052 |
| 261.1 | A | -0.088 | 0.008 | 0.015 | 0.126 | 0.119 | -0.020 |
| 262.8 | A | 0.059 | -0.050 | 0.156 | 0.054 | 0.177 | 0.051 |
| 264.1 | A | 0.041 | 0.028 | 0.026 | 0.111 | -0.083 | -0.066 |
| 265.7 | A | 0.025 | -0.026 | -0.245 | -0.302 | -0.126 | -0.006 |
| 268.1 | A | 0.100 | -0.043 | 0.101 | 0.101 | 0.010 | 0.080 |
| 270.6 | A | -0.039 | -0.040 | -0.133 | -0.263 | 0.003 | -0.010 |
| 273.1 | A | -0.192 | -0.135 | 0.040 | -0.018 | 0.204 | 0.014 |
| 277.2 | A | 0.156 | -0.059 | 0.420 | -0.311 | -0.358 | -0.158 |
| 278.8 | A | 0.044 | -0.080 | 0.134 | -0.205 | 0.257 | -0.015 |
| 281.0 | A | -0.044 | 0.079 | -0.085 | -0.118 | 0.023 | 0.076 |
| 283.9 | A | -0.152 | -0.220 | -0.620 | 0.230 | 0.008 | 0.026 |
| 287.3 | A | 0.144 | -0.171 | 0.005 | 0.278 | -0.011 | 0.019 |
| 290.1 | A | -0.336 | 0.062 | -0.380 | -0.010 | -0.110 | -0.112 |
| 290.9 | A | 0.028 | 0.081 | 0.256 | -0.036 | -0.055 | 0.138 |
| 299.7 | A | -0.031 | -0.049 | -0.159 | -0.038 | -0.181 | 0.141 |
| 301.5 | A | -0.089 | -0.054 | -0.136 | 0.106 | 0.033 | 0.203 |
| 303.2 | A | 0.020 | 0.027 | -0.071 | -0.037 | -0.116 | 0.044 |
| 307.8 | A | 0.415 | 0.320 | 0.523 | 0.057 | 0.121 | 0.033 |
| 312.4 | A | 0.134 | 0.119 | -0.005 | 0.049 | 0.019 | -0.047 |
| 314.1 | A | -0.053 | -0.035 | 0.466 | 0.118 | 0.087 | -0.051 |
| 319.3 | A | -0.186 | -0.387 | 0.003 | 0.094 | -0.142 | 0.206 |
| 324.7 | A | 0.019 | 0.005 | 0.089 | 0.036 | -0.020 | 0.012 |
| 326.6 | A | -0.012 | 0.012 | 0.323 | 0.170 | -0.073 | 0.126 |
| 334.7 | A | -0.300 | -0.169 | -0.451 | 0.036 | -0.089 | 0.050 |
| 339.2 | A | 0.137 | -0.150 | -0.344 | 0.014 | 0.036 | 0.045 |
| 342.9 | A | 0.014 | 0.080 | 0.178 | 0.186 | 0.009 | -0.010 |
| 345.6 | A | -0.125 | 0.093 | -0.067 | -0.077 | 0.011 | -0.089 |
| 356.1 | A | -0.011 | 0.038 | -0.079 | -0.255 | -0.026 | -0.088 |
| 358.3 | A | -0.211 | 0.113 | -0.096 | 0.119 | -0.015 | -0.048 |
| 365.3 | A | -0.151 | -0.680 | -0.333 | -0.156 | -0.049 | 0.054 |
| 371.4 | A | 0.216 | -0.172 | 0.177 | -0.045 | 0.160 | -0.233 |
| 375.1 | A | -0.270 | 0.160 | -0.012 | 0.006 | 0.064 | -0.046 |
| 379.5 | A | 0.029 | -0.067 | -0.285 | 0.006 | -0.026 | 0.015 |
| 389.9 | A | 0.335 | 0.027 | -0.080 | 0.128 | 0.032 | -0.055 |
| 393.2 | A | -0.025 | 0.036 | 0.143 | -0.068 | -0.160 | -0.054 |
| 396.8 | A | 0.126 | 0.039 | -0.063 | 0.115 | 0.084 | -0.044 |
| 401.3 | A | 0.118 | 0.201 | -0.044 | -0.044 | 0.004 | 0.051 |
| 402.6 | A | 0.204 | 0.488 | 0.198 | 0.034 | 0.065 | -0.012 |
| 405.2 | A | 0.004 | -0.153 | 0.078 | -0.070 | 0.045 | 0.034 |
| 410.7 | A | 0.058 | -0.073 | 0.102 | -0.027 | 0.068 | 0.127 |
| 414.9 | A | -0.020 | -0.043 | 0.133 | -0.129 | 0.088 | -0.048 |
| 420.9 | A | -0.057 | -0.335 | 0.169 | 0.299 | -0.045 | 0.048 |
| 430.4 | A | -0.146 | -0.434 | -0.102 | -0.058 | 0.015 | -0.184 |
| 440.0 | A | 0.077 | -0.042 | -0.007 | 0.044 | 0.175 | -0.085 |
| 452.1 | A | 0.035 | -0.007 | -0.194 | -0.115 | 0.090 | 0.003 |
| 462.2 | A | -0.176 | -0.163 | -0.048 | 0.005 | 0.175 | -0.071 |
| 465.6 | A | 0.498 | 0.268 | 0.437 | 0.008 | 0.052 | 0.044 |
| 470.9 | A | 0.081 | -0.198 | 0.691 | -0.189 | -0.122 | -0.020 |
| 479.9 | A | 0.302 | 0.206 | 0.735 | -0.001 | 0.014 | 0.031 |
| 482.6 | A | -0.026 | -0.026 | -0.144 | -0.074 | 0.164 | 0.008 |
| 487.9 | A | 0.069 | -0.442 | -0.181 | 0.193 | 0.158 | 0.077 |
| 491.6 | A | -0.457 | -0.384 | -0.604 | -0.098 | 0.009 | -0.121 |
| 496.9 | A | 0.906 | 0.282 | 0.333 | -0.043 | -0.097 | 0.003 |
| 502.0 | A | 0.241 | 0.233 | 0.330 | -0.119 | 0.038 | 0.055 |
| 506.9 | A | -0.224 | 0.536 | 0.130 | 0.354 | 0.089 | 0.037 |
| 509.9 | A | -0.372 | -0.055 | 0.244 | -0.198 | -0.048 | 0.050 |
| 517.9 | A | -0.095 | -0.452 | 0.059 | 0.083 | 0.044 | -0.125 |
| 519.3 | A | -0.680 | 0.628 | -0.001 | -0.112 | -0.037 | 0.000 |
| 529.5 | A | 0.424 | 0.310 | -0.019 | -0.069 | -0.096 | 0.047 |
| 534.9 | A | -0.160 | -0.970 | 0.545 | 0.175 | 0.060 | 0.018 |
| 550.9 | A | -0.385 | -0.941 | -1.151 | -0.039 | -0.047 | -0.040 |
| 562.4 | A | -0.715 | -0.982 | -1.439 | -0.019 | -0.102 | -0.005 |
| 580.5 | A | -0.299 | 0.276 | -1.215 | -0.271 | -0.076 | -0.112 |
| 591.8 | A | -0.577 | -0.286 | -1.170 | 0.026 | 0.042 | 0.051 |
| 596.1 | A | -0.520 | -0.646 | -2.166 | -0.072 | 0.070 | 0.035 |
| 599.0 | A | -0.356 | -1.235 | -0.028 | -0.016 | 0.205 | 0.032 |
| 604.3 | A | -0.375 | -1.292 | -1.494 | -0.013 | -0.291 | -0.003 |
| 609.5 | A | 0.051 | -0.786 | -0.274 | 0.024 | 0.182 | 0.064 |
| 612.1 | A | 0.333 | 0.484 | -1.004 | -0.070 | 0.023 | -0.039 |
| 616.1 | A | 0.080 | 0.166 | 1.290 | -0.017 | 0.006 | -0.025 |
| 623.1 | A | 0.279 | 0.711 | 1.151 | 0.001 | 0.073 | 0.001 |
| 637.9 | A | -0.433 | -0.475 | -0.336 | -0.056 | 0.026 | -0.025 |
| 643.5 | A | 1.076 | 0.416 | 0.533 | 0.035 | 0.048 | 0.003 |
| 662.2 | A | 0.105 | 0.006 | -0.300 | 0.186 | 0.099 | 0.029 |
| 666.2 | A | 0.459 | 0.837 | 0.582 | 0.078 | 0.021 | -0.020 |
| 674.8 | A | -0.346 | -0.587 | -0.410 | 0.096 | -0.074 | 0.049 |
| 677.5 | A | -2.137 | -1.471 | -0.883 | 0.032 | 0.006 | -0.010 |
| 685.0 | A | 0.385 | 0.358 | 0.077 | -0.002 | 0.019 | 0.026 |
| 698.1 | A | -0.717 | -0.156 | 0.783 | -0.145 | -0.173 | -0.022 |
| 714.4 | A | 0.500 | 0.145 | 0.121 | 0.207 | -0.043 | 0.009 |
| 733.9 | A | 0.295 | -0.320 | -1.958 | -0.263 | -0.216 | -0.064 |
| 745.1 | A | -0.139 | -0.081 | -0.598 | -0.131 | -0.064 | 0.014 |
| 769.6 | A | 1.041 | 1.262 | 2.548 | 0.027 | 0.014 | 0.004 |

#### The lines of a powder

A powder sees only a tensor's mean a and its anisotropy γ, summed in squares over any partners. The activity, here for each primitive cell, is 45a² + 7γ², and the depolarisation ratio is 3γ²/(45a² + 4γ²), which is 0.75 unless the mode keeps the whole symmetry. For the strongest line, at 770 cm⁻¹ (A), a² = 2.6149 and γ² = 1.9903 Å⁴/amu, so 45a² + 7γ² = 131.60. A line's area is the activity times (ν₀ − ν)⁴ (n + 1)/ν, where ν₀ is the laser's 18,797 cm⁻¹ and n is the mode's occupation, here 0.026 at 300 K. These modes include polar ones. Light that is sent straight back makes a wave along its own path, whose field mixes those modes and moves some of their scattering to other frequencies. So the waves were found for 300 directions, and each one's scattering was shared among the modes that it is made of, with a weight of 1/(1 + (Δ/15 cm⁻¹)⁴) for its distance Δ from each. That usually lowers a polar line's activity, and mixing can raise it. The depolarisation ratios are those of the plain tensors. For this line the activity that is seen becomes 96.03. As the share of the light that is sent straight back, this line's is 11.2 × 10⁻⁹ per cm and steradian.

| cm⁻¹ | Symmetry | a² | γ² | Activity (Å⁴/amu) | Activity seen | Depolarisation | Area (strongest = 100) | Kinetic energy and motion |
| --- | --- | --- | --- | --- | --- | --- | --- | --- |
| 41.4 | A | 0.0001 | 0.0735 | 0.520 | 0.519 | 0.74 | 63.8 | F 89% |
| 51.6 | A | 0 | 0.0087 | 0.0610 | 0.0650 | 0.75 | 5.3 | F 50%, Sn 21% |
| 54.0 | A | 0.0002 | 0.0077 | 0.0617 | 0.0604 | 0.60 | 4.5 | F 46%, Sn 25% |
| 58.4 | A | 0.0001 | 0.0148 | 0.106 | 0.104 | 0.72 | 6.7 | F 69% |
| 62.7 | A | 0.0004 | 0.0390 | 0.290 | 0.290 | 0.68 | 16.2 | F 83% |
| 64.5 | A | 0.0002 | 0.0078 | 0.0638 | 0.0634 | 0.58 | 3.4 | F 52%, Sn 17% |
| 66.4 | A | 0 | 0.0097 | 0.0695 | 0.0680 | 0.73 | 3.4 | F 84% |
| 68.7 | A | 0.0001 | 0.0052 | 0.0401 | 0.0413 | 0.63 | 1.9 | F 74% |
| 75.9 | A | 0.0011 | 0.0086 | 0.111 | 0.119 | 0.30 | 4.7 | F 66% |
| 76.6 | A | 0.0009 | 0.0120 | 0.123 | 0.115 | 0.41 | 4.4 | F 66% |
| 78.1 | A | 0 | 0.0179 | 0.126 | 0.122 | 0.74 | 4.5 | F 81% |
| 82.6 | A | 0.0010 | 0.0069 | 0.0941 | 0.0960 | 0.28 | 3.2 | F 77% |
| 90.1 | A | 0.0019 | 0.0203 | 0.229 | 0.233 | 0.36 | 6.7 | F 74%, Sn 16% |
| 90.9 | A | 0 | 0.0147 | 0.103 | 0.103 | 0.75 | 2.9 | F 61%, Sn 15% |
| 93.1 | A | 0.0001 | 0.0219 | 0.156 | 0.153 | 0.72 | 4.1 | F 62% |
| 97.4 | A | 0.0004 | 0.0053 | 0.0555 | 0.0557 | 0.40 | 1.4 | F 57%, Sn 18% |
| 102.8 | A | 0.0001 | 0.0073 | 0.0543 | 0.0540 | 0.68 | 1.2 | F 72%, Fe 15% |
| 107.8 | A | 0.0064 | 0.0222 | 0.444 | 0.499 | 0.18 | 10.3 | F 74% |
| 108.7 | A | 0.0076 | 0.0369 | 0.600 | 0.557 | 0.23 | 11.4 | F 81% |
| 113.7 | A | 0.0001 | 0.0045 | 0.0354 | 0.0374 | 0.62 | 0.7 | F 80% |
| 116.5 | A | 0.0043 | 0.0162 | 0.307 | 0.276 | 0.19 | 5.0 | F 69% |
| 118.0 | A | 0.0017 | 0.0454 | 0.393 | 0.399 | 0.53 | 7.0 | F 83% |
| 122.0 | A | 0.0010 | 0.0120 | 0.127 | 0.143 | 0.40 | 2.4 | F 74% |
| 123.1 | A | 0.0014 | 0.0089 | 0.124 | 0.145 | 0.27 | 2.4 | F 77% |
| 125.7 | A | 0.0009 | 0.0180 | 0.165 | 0.163 | 0.49 | 2.6 | F 70%, Sn 16% |
| 131.9 | A | 0.0129 | 0.0558 | 0.969 | 0.993 | 0.21 | 14.4 | F 77% |
| 134.3 | A | 0.0202 | 0.0539 | 1.28 | 1.22 | 0.14 | 17.2 | F 76% |
| 136.6 | A | 0.0001 | 0.0570 | 0.405 | 0.370 | 0.73 | 5.1 | F 84% |
| 137.6 | A | 0.0009 | 0.0234 | 0.206 | 0.193 | 0.52 | 2.6 | F 82% |
| 138.5 | A | 0.0002 | 0.0043 | 0.0413 | 0.136 | 0.46 | 1.8 | F 85% |
| 144.8 | A | 0.0018 | 0.0148 | 0.185 | 0.225 | 0.32 | 2.8 | F 84% |
| 148.7 | A | 0.0038 | 0.0065 | 0.218 | 0.240 | 0.10 | 2.8 | F 86% |
| 149.2 | A | 0.0050 | 0.0341 | 0.463 | 0.391 | 0.28 | 4.6 | F 85% |
| 152.3 | A | 0.0006 | 0.0270 | 0.217 | 0.217 | 0.59 | 2.5 | F 78% |
| 153.3 | A | 0.0019 | 0.0230 | 0.247 | 0.234 | 0.39 | 2.6 | F 88% |
| 154.5 | A | 0.0039 | 0.0413 | 0.467 | 0.472 | 0.36 | 5.2 | F 82% |
| 156.6 | A | 0.0120 | 0.0450 | 0.854 | 0.870 | 0.19 | 9.4 | F 77% |
| 158.9 | A | 0.0014 | 0.0035 | 0.0860 | 0.0778 | 0.14 | 0.8 | F 89% |
| 164.0 | A | 0.0003 | 0.0345 | 0.254 | 0.299 | 0.69 | 3.0 | F 81% |
| 165.2 | A | 0.0001 | 0.0293 | 0.212 | 0.232 | 0.71 | 2.3 | F 79% |
| 167.0 | A | 0.0004 | 0.0575 | 0.419 | 0.367 | 0.70 | 3.5 | F 84% |
| 170.1 | A | 0.0005 | 0.0321 | 0.245 | 0.221 | 0.65 | 2.1 | F 82% |
| 173.3 | A | 0.0033 | 0.0526 | 0.515 | 0.485 | 0.44 | 4.4 | F 64%, Zr 15% |
| 174.2 | A | 0.0006 | 0.0889 | 0.648 | 0.602 | 0.70 | 5.4 | F 89% |
| 178.3 | A | 0.0017 | 0.0594 | 0.491 | 0.571 | 0.57 | 5.0 | F 80% |
| 179.2 | A | 0.0042 | 0.0444 | 0.501 | 0.662 | 0.36 | 5.7 | F 83% |
| 180.0 | A | 0.0002 | 0.169 | 1.19 | 1.03 | 0.74 | 8.8 | F 90% |
| 185.3 | A | 0.0011 | 0.0254 | 0.228 | 0.374 | 0.50 | 3.0 | F 76% |
| 187.2 | A | 0.0015 | 0.0514 | 0.425 | 0.418 | 0.57 | 3.3 | F 75% |
| 188.7 | A | 0.0043 | 0.144 | 1.20 | 1.24 | 0.56 | 9.8 | F 80% |
| 191.0 | A | 0.0139 | 0.139 | 1.60 | 1.34 | 0.35 | 10.4 | F 87% |
| 191.9 | A | 0.0070 | 0.0243 | 0.485 | 0.400 | 0.18 | 3.1 | F 80% |
| 192.6 | A | 0.0002 | 0.0608 | 0.434 | 0.489 | 0.72 | 3.7 | F 87% |
| 193.6 | A | 0.0042 | 0.0699 | 0.680 | 0.612 | 0.45 | 4.6 | F 83% |
| 195.8 | A | 0.0051 | 0.0701 | 0.719 | 0.850 | 0.41 | 6.3 | F 80% |
| 200.5 | A | 0.0025 | 0.0096 | 0.178 | 0.493 | 0.19 | 3.5 | F 76% |
| 203.0 | A | 0.0081 | 0.106 | 1.11 | 0.998 | 0.40 | 7.0 | F 85% |
| 204.1 | A | 0.0001 | 0.146 | 1.03 | 1.18 | 0.74 | 8.2 | F 82% |
| 205.7 | A | 0.0111 | 0.202 | 1.91 | 1.12 | 0.46 | 7.7 | F 83% |
| 206.8 | A | 0 | 0.109 | 0.766 | 0.818 | 0.75 | 5.6 | F 82% |
| 208.3 | A | 0.0006 | 0.0603 | 0.449 | 0.530 | 0.68 | 3.6 | F 77% |
| 210.8 | A | 0 | 0.0519 | 0.364 | 0.559 | 0.75 | 3.7 | F 83% |
| 214.2 | A | 0.0067 | 0.0286 | 0.502 | 0.635 | 0.21 | 4.1 | F 85% |
| 216.1 | A | 0.0043 | 0.149 | 1.24 | 1.13 | 0.56 | 7.1 | F 77% |
| 218.6 | A | 0.0020 | 0.0908 | 0.726 | 0.804 | 0.60 | 5.0 | F 83% |
| 220.3 | A | 0.0005 | 0.154 | 1.10 | 1.10 | 0.72 | 6.7 | F 81% |
| 222.4 | A | 0.0029 | 0.135 | 1.08 | 0.987 | 0.60 | 6.0 | F 85% |
| 226.6 | A | 0.0229 | 0.206 | 2.47 | 2.69 | 0.33 | 15.8 | F 82% |
| 228.9 | A | 0.0003 | 0.100 | 0.716 | 1.04 | 0.73 | 6.0 | F 77% |
| 232.8 | A | 0.0020 | 0.511 | 3.67 | 2.66 | 0.72 | 14.9 | F 83% |
| 235.5 | A | 0.0019 | 0.0372 | 0.348 | 0.645 | 0.47 | 3.6 | F 80% |
| 236.2 | A | 0.0072 | 0.317 | 2.54 | 1.98 | 0.60 | 10.8 | F 85% |
| 237.6 | A | 0.0001 | 0.108 | 0.762 | 1.48 | 0.74 | 8.0 | F 85% |
| 240.8 | A | 0.0037 | 0.0884 | 0.784 | 1.76 | 0.51 | 9.3 | F 79% |
| 243.8 | A | 0.0049 | 0.710 | 5.19 | 3.50 | 0.70 | 18.2 | F 80% |
| 245.8 | A | 0.0002 | 0.406 | 2.85 | 2.53 | 0.75 | 13.0 | F 89% |
| 247.5 | A | 0.0046 | 0.0836 | 0.794 | 1.40 | 0.46 | 7.1 | F 80% |
| 248.8 | A | 0.0023 | 0.762 | 5.44 | 4.12 | 0.73 | 20.8 | F 83% |
| 251.8 | A | 0.0042 | 0.442 | 3.28 | 2.70 | 0.68 | 13.4 | F 78% |
| 252.1 | A | 0.0025 | 0.0846 | 0.706 | 1.35 | 0.56 | 6.7 | F 77% |
| 253.5 | A | 0.0001 | 0.469 | 3.29 | 3.29 | 0.75 | 16.1 | F 90% |
| 260.1 | A | 0.0022 | 0.123 | 0.959 | 1.26 | 0.62 | 6.0 | F 85% |
| 261.1 | A | 0.0005 | 0.102 | 0.733 | 0.847 | 0.71 | 4.0 | F 91% |
| 262.8 | A | 0.0030 | 0.142 | 1.13 | 1.27 | 0.61 | 5.9 | F 93% |
| 264.1 | A | 0.0010 | 0.0708 | 0.541 | 1.14 | 0.65 | 5.2 | F 89% |
| 265.7 | A | 0.0067 | 0.384 | 2.99 | 1.96 | 0.63 | 8.9 | F 77% |
| 268.1 | A | 0.0028 | 0.0703 | 0.617 | 1.76 | 0.52 | 7.9 | F 84% |
| 270.6 | A | 0.0050 | 0.217 | 1.75 | 1.68 | 0.60 | 7.4 | F 68% |
| 273.1 | A | 0.0091 | 0.170 | 1.60 | 2.11 | 0.47 | 9.2 | F 70% |
| 277.2 | A | 0.0296 | 0.922 | 7.79 | 5.19 | 0.55 | 22.1 | F 85% |
| 278.8 | A | 0.0011 | 0.360 | 2.57 | 3.12 | 0.73 | 13.2 | F 81% |
| 281.0 | A | 0.0003 | 0.0828 | 0.592 | 2.36 | 0.72 | 9.9 | F 87% |
| 283.9 | A | 0.109 | 0.353 | 7.38 | 5.37 | 0.17 | 22.1 | F 85% |
| 287.3 | A | 0.0001 | 0.309 | 2.16 | 3.16 | 0.75 | 12.8 | F 82% |
| 290.1 | A | 0.0474 | 0.252 | 3.90 | 2.60 | 0.24 | 10.3 | F 66% |
| 290.9 | A | 0.0148 | 0.113 | 1.45 | 1.85 | 0.30 | 7.3 | F 79% |
| 299.7 | A | 0.0063 | 0.178 | 1.53 | 1.80 | 0.54 | 6.8 | F 63% |
| 301.5 | A | 0.0086 | 0.166 | 1.55 | 1.64 | 0.47 | 6.1 | F 74% |
| 303.2 | A | 0.0001 | 0.0592 | 0.417 | 1.24 | 0.74 | 4.6 | F 66%, Mn 19% |
| 307.8 | A | 0.176 | 0.0877 | 8.52 | 5.25 | 0.03 | 19.1 | F 68% |
| 312.4 | A | 0.0068 | 0.0323 | 0.534 | 1.71 | 0.22 | 6.1 | F 78% |
| 314.1 | A | 0.0159 | 0.332 | 3.04 | 2.83 | 0.49 | 10.0 | F 69% |
| 319.3 | A | 0.0361 | 0.328 | 3.92 | 3.52 | 0.34 | 12.1 | F 82% |
| 324.7 | A | 0.0014 | 0.0115 | 0.144 | 0.498 | 0.31 | 1.7 | F 81% |
| 326.6 | A | 0.0117 | 0.255 | 2.31 | 2.43 | 0.50 | 8.1 | F 79% |
| 334.7 | A | 0.0941 | 0.0955 | 4.90 | 3.66 | 0.06 | 11.8 | F 84% |
| 339.2 | A | 0.0142 | 0.186 | 1.94 | 1.93 | 0.40 | 6.1 | F 61%, Fe 24% |
| 342.9 | A | 0.0082 | 0.125 | 1.24 | 1.26 | 0.43 | 3.9 | F 73% |
| 345.6 | A | 0.0011 | 0.0802 | 0.610 | 0.882 | 0.65 | 2.7 | F 76% |
| 356.1 | A | 0.0003 | 0.231 | 1.63 | 1.59 | 0.74 | 4.7 | F 67%, Mn 19% |
| 358.3 | A | 0.0042 | 0.131 | 1.11 | 1.25 | 0.55 | 3.6 | F 65%, Mn 16% |
| 365.3 | A | 0.150 | 0.306 | 8.91 | 8.98 | 0.11 | 25.4 | F 58%, Mn 22% |
| 371.4 | A | 0.0054 | 0.383 | 2.92 | 3.01 | 0.65 | 8.3 | F 83% |
| 375.1 | A | 0.0017 | 0.160 | 1.19 | 1.15 | 0.67 | 3.1 | F 71%, Fe 23% |
| 379.5 | A | 0.0115 | 0.0804 | 1.08 | 1.06 | 0.29 | 2.8 | F 51%, Fe 25% |
| 389.9 | A | 0.0088 | 0.201 | 1.80 | 1.84 | 0.50 | 4.7 | F 74% |
| 393.2 | A | 0.0027 | 0.121 | 0.969 | 0.862 | 0.60 | 2.2 | F 48%, Mn 30%, Ti 18%; stretches Mn–F |
| 396.8 | A | 0.0012 | 0.0932 | 0.704 | 0.770 | 0.66 | 1.9 | F 58%, Mn 16% |
| 401.3 | A | 0.0084 | 0.0605 | 0.801 | 1.24 | 0.29 | 3.1 | F 53%, Mn 20% |
| 402.6 | A | 0.0879 | 0.0987 | 4.65 | 3.02 | 0.07 | 7.4 | F 74% |
| 405.2 | A | 0.0006 | 0.0660 | 0.487 | 0.987 | 0.69 | 2.4 | F 74% |
| 410.7 | A | 0.0009 | 0.0895 | 0.665 | 0.874 | 0.68 | 2.1 | F 85% |
| 414.9 | A | 0.0005 | 0.108 | 0.777 | 1.03 | 0.71 | 2.4 | F 78% |
| 420.9 | A | 0.0056 | 0.472 | 3.56 | 3.04 | 0.66 | 7.0 | F 87%; stretches Ti–F |
| 430.4 | A | 0.0518 | 0.210 | 3.80 | 3.69 | 0.20 | 8.3 | F 88% |
| 440.0 | A | 0.0001 | 0.131 | 0.919 | 0.820 | 0.74 | 1.8 | F 89% |
| 452.1 | A | 0.0030 | 0.109 | 0.896 | 1.07 | 0.57 | 2.2 | F 92% |
| 462.2 | A | 0.0166 | 0.122 | 1.60 | 2.69 | 0.30 | 5.5 | F 93% |
| 465.6 | A | 0.161 | 0.0570 | 7.63 | 6.77 | 0.02 | 13.6 | F 92% |
| 470.9 | A | 0.0367 | 0.773 | 7.06 | 6.27 | 0.49 | 12.4 | F 92% |
| 479.9 | A | 0.171 | 0.242 | 9.41 | 7.70 | 0.08 | 14.9 | F 93% |
| 482.6 | A | 0.0043 | 0.112 | 0.975 | 3.11 | 0.52 | 6.0 | F 88% |
| 487.9 | A | 0.0342 | 0.401 | 4.34 | 4.64 | 0.38 | 8.7 | F 91% |
| 491.6 | A | 0.232 | 0.111 | 11.2 | 10.6 | 0.03 | 19.8 | F 93% |
| 496.9 | A | 0.257 | 0.394 | 14.3 | 12.3 | 0.09 | 22.6 | F 89% |
| 502.0 | A | 0.0717 | 0.0645 | 3.68 | 4.12 | 0.06 | 7.5 | F 86% |
| 506.9 | A | 0.0217 | 0.838 | 6.84 | 5.49 | 0.58 | 9.8 | F 89% |
| 509.9 | A | 0.0037 | 0.416 | 3.08 | 3.80 | 0.68 | 6.8 | F 83%; stretches Ti–F and Mn–F |
| 517.9 | A | 0.0265 | 0.280 | 3.15 | 3.97 | 0.36 | 6.9 | F 91% |
| 519.3 | A | 0.0003 | 1.32 | 9.29 | 8.75 | 0.75 | 15.2 | F 81% |
| 529.5 | A | 0.0569 | 0.207 | 4.01 | 4.37 | 0.18 | 7.4 | F 94% |
| 534.9 | A | 0.0379 | 1.83 | 14.5 | 18.4 | 0.61 | 30.6 | F 89% |
| 550.9 | A | 0.682 | 0.486 | 34.1 | 27.2 | 0.04 | 43.6 | F 78%, Mn 19%; stretches Mn–F |
| 562.4 | A | 1.09 | 0.436 | 52.2 | 26.8 | 0.03 | 41.8 | F 84% |
| 580.5 | A | 0.170 | 1.97 | 21.5 | 24.5 | 0.38 | 36.6 | F 92% |
| 591.8 | A | 0.459 | 0.624 | 25.0 | 31.0 | 0.08 | 45.2 | F 81%; stretches Mn–F |
| 596.1 | A | 1.23 | 2.55 | 73.4 | 62.3 | 0.12 | 89.9 | F 95% |
| 599.0 | A | 0.291 | 1.30 | 22.2 | 35.2 | 0.21 | 50.6 | F 73%, Ti 23%; stretches Ti–F |
| 604.3 | A | 1.11 | 1.32 | 59.2 | 35.4 | 0.07 | 50.2 | F 76%, Ti 21%; stretches Ti–F |
| 609.5 | A | 0.113 | 0.648 | 9.63 | 18.4 | 0.25 | 25.8 | F 73%, Ti 23%; stretches Ti–F |
| 612.1 | A | 0.0039 | 2.03 | 14.4 | 16.8 | 0.73 | 23.5 | F 95% |
| 616.1 | A | 0.262 | 1.37 | 21.4 | 18.5 | 0.24 | 25.6 | F 92% |
| 623.1 | A | 0.509 | 0.587 | 27.0 | 28.0 | 0.07 | 38.1 | F 82% |
| 637.9 | A | 0.172 | 0.0286 | 7.96 | 8.38 | 0.01 | 11.1 | F 93% |
| 643.5 | A | 0.455 | 0.383 | 23.2 | 18.0 | 0.05 | 23.6 | F 95% |
| 662.2 | A | 0.0039 | 0.269 | 2.06 | 3.65 | 0.64 | 4.6 | F 90%; stretches Ti–F and Mn–F |
| 666.2 | A | 0.392 | 0.132 | 18.6 | 16.5 | 0.02 | 20.7 | F 87% |
| 674.8 | A | 0.201 | 0.0978 | 9.71 | 33.1 | 0.03 | 40.7 | F 83% |
| 677.5 | A | 2.24 | 1.18 | 109 | 79.7 | 0.03 | 97.6 | F 82%; stretches Ti–F and Mn–F |
| 685.0 | A | 0.0746 | 0.0900 | 3.99 | 6.46 | 0.07 | 7.8 | F 84% |
| 698.1 | A | 0.0009 | 1.88 | 13.2 | 10.2 | 0.75 | 12.1 | F 75%, Mn 23%; stretches Mn–F |
| 714.4 | A | 0.0651 | 0.270 | 4.82 | 5.63 | 0.20 | 6.4 | F 70%, Mn 29%; stretches Mn–F |
| 733.9 | A | 0.437 | 4.43 | 50.7 | 56.2 | 0.36 | 62.2 | F 71%, Mn 24%; stretches Mn–F |
| 745.1 | A | 0.0744 | 0.305 | 5.48 | 6.03 | 0.20 | 6.5 | F 75%, Ti 24%; stretches Ti–F |
| 769.6 | A | 2.61 | 1.99 | 132 | 96.0 | 0.05 | 100.0 | F 67%, Ti 25%; stretches Ti–F |

The Raman tensors are static ones, which hold for a laser well below the crystal's electronic transitions. On its k-mesh, r²SCAN+rVV10+U gives a gap of 1.23 eV and a smallest direct gap of 1.24 eV. The HSE06 run for the field gives a gap of 1.78 eV on its own mesh. The laser's 2.33 eV is above every gap calculated here, so the crystal is likely to absorb the light and scatter it resonantly.

These gaps are only a guide to where absorption starts, since semilocal functionals tend to make gaps too small, a k-mesh can miss the band edges, and excitons are left out. The modes' frequencies and symmetries don't depend on the laser, but the strengths are those of scattering far from resonance, and a spectrum measured with this laser may have different ones.

A band gap doesn't give the energies of any transitions within the d shell of Fe and the d shell of Mn, which can lie below it. One near the laser's energy could change the lines' strengths.

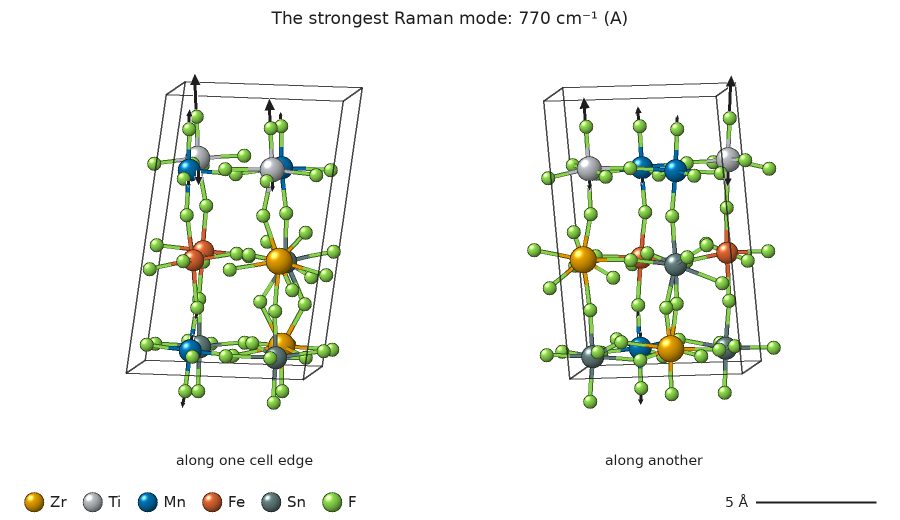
The strongest Raman mode of ordering F1-6 (P1), at 770 cm⁻¹ (A). Its kinetic energy and motion: F 67%, Ti 25%; stretches Ti–F. The arrows give the atoms' displacements, much enlarged and seen along two edges of the cell. Those under 15% of the largest are left out.

With each line a Lorentzian of 6 cm⁻¹, an assumed width, the spectrum's peaks are as follows, in % of the tallest.

| cm⁻¹ | Height |
| --- | --- |
| 41 | 45.7 |
| 52 | 11.5 |
| 63 | 18.1 |
| 77 | 11.7 |
| 91 | 10.6 |
| 108 | 17.6 |
| 118 | 12.5 |
| 134 | 24.0 |
| 155 | 14.8 |
| 166 | 10.0 |
| 179 | 18.7 |
| 191 | 23.7 |
| 205 | 23.2 |
| 221 | 19.0 |
| 227 | 23.5 |
| 236 | 29.0 |
| 248 | 41.7 |
| 265 | 24.6 |
| 278 | 36.8 |
| 283 | 33.3 |
| 302 | 16.9 |
| 308 | 20.9 |
| 313 | 17.9 |
| 319 | 14.9 |
| 326 | 11.2 |
| 335 | 12.5 |
| 358 | 9.0 |
| 366 | 20.8 |
| 390 | 6.1 |
| 402 | 9.8 |
| 410 | 4.6 |
| 415 | 4.7 |
| 421 | 6.9 |
| 430 | 7.3 |
| 440 | 3.0 |
| 453 | 3.7 |
| 466 | 15.0 |
| 470 | 14.1 |
| 480 | 17.3 |
| 492 | 23.1 |
| 497 | 23.7 |
| 507 | 14.8 |
| 519 | 18.5 |
| 535 | 25.7 |
| 551 | 34.7 |
| 562 | 33.9 |
| 581 | 33.5 |
| 596 | 100.0 |
| 604 | 63.1 |
| 610 | 48.2 |
| 623 | 35.4 |
| 638 | 15.5 |
| 644 | 21.4 |
| 666 | 24.8 |
| 677 | 88.0 |
| 698 | 11.7 |
| 714 | 7.1 |
| 734 | 44.8 |
| 745 | 9.1 |
| 770 | 70.4 |

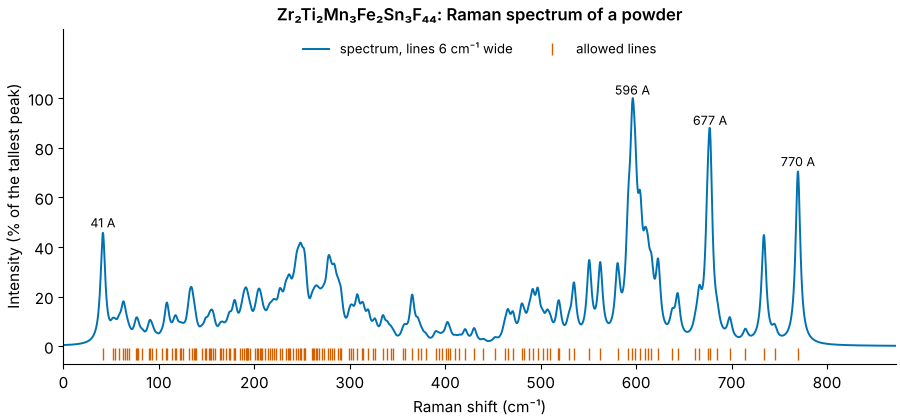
The Stokes Raman spectrum of a powder of ordering F1-6 (P1), for a laser at 532 nm and 300 K, with resonance left out, with an assumed width of 6 cm⁻¹. The ticks mark every real line that symmetry allows.

#### Error bars

Strong modes were repeated from a mesh of 3×3×2, which returned:

| cm⁻¹ | Symmetry | Q | At +Q | At −Q |
| --- | --- | --- | --- | --- |
| 769.6 | A | 0.2146 | 2.503256 2.489198 2.549643 0.004149 0.000790 0.002173 | 2.495030 2.479427 2.530183 0.003946 0.000674 0.002140 |
| 612.1 | A | 0.3296 | 2.503287 2.488169 2.534270 0.003612 0.000793 0.001924 | 2.498998 2.482320 2.546018 0.004440 0.000555 0.002333 |

For the mode at 770 cm⁻¹ (A), the tensor above, which is averaged over the symmetry, has a summed square of 9.172 Å⁴/amu. Times (8πQ/V)², with V = 705.68 Å³, that is 0.0005356 for the change in ε∞. The repeat gives 0.0005419, which differs by 2%, rounded up. For the mode at 612 cm⁻¹ (A), the tensor above, which is averaged over the symmetry, has a summed square of 1.367 Å⁴/amu. Times (8πQ/V)², with V = 705.68 Å³, that is 0.0001884 for the change in ε∞. The repeat gives 0.0001924, which differs by 3%, rounded up. The areas are uncertain by about as much.

The error bars are numerical, and rounded up. They leave out the functional's own error, which is usually the larger, and all effects of temperature.

### Ordering F1-1 (P1)

#### The Raman tensors

A vibration scatters light if it changes the polarisability. The modes are from r²SCAN+rVV10 with a Hubbard U of 3.79 eV on Fe and 5.39 eV on Mn. Each allowed mode was frozen in, by 0.03 Å for the atom that moves most and in both senses, and ε∞ was calculated for both in HSE06, in our DFT code, on a mesh of 2×2×2 k-points. The slope of the polarisability is V/4π times that of ε∞, and was averaged over the symmetry. This took the place of third-order perturbation theory, which was used only without spin.

The log of the vibrations tells of the spins and the U.

Our DFT code returned these values of ε∞, as xx, yy, zz, yz, xz and xy, with the normal coordinate Q in Å √amu:

| cm⁻¹ | Symmetry | Q | At +Q | At −Q |
| --- | --- | --- | --- | --- |
| 40.1 | A | 0.4085 | 2.496408 2.486786 2.534876 0.000224 0.001266 0.000515 | 2.497454 2.487185 2.534080 0.000315 0.003310 0.000651 |
| 51.4 | A | 0.8378 | 2.496593 2.486997 2.534370 0.000232 0.002462 0.000209 | 2.497222 2.486967 2.534600 0.000300 0.002077 0.000977 |
| 52.9 | A | 0.6785 | 2.497410 2.487189 2.534351 0.000973 0.002119 0.000457 | 2.496398 2.486733 2.534550 -0.000450 0.002436 0.000709 |
| 60.2 | A | 0.3935 | 2.496777 2.486982 2.534351 0.000595 0.002632 0.000370 | 2.496974 2.486896 2.534466 -0.000070 0.001930 0.000798 |
| 62.5 | A | 0.5531 | 2.496822 2.486678 2.534590 -0.000544 0.002722 0.000500 | 2.497092 2.487364 2.534428 0.001068 0.001801 0.000646 |
| 65.2 | A | 0.4562 | 2.496674 2.487294 2.534922 0.000306 0.002151 0.000399 | 2.497180 2.486680 2.534054 0.000216 0.002395 0.000783 |
| 66.0 | A | 0.5243 | 2.497042 2.487351 2.534206 0.000160 0.002056 0.000759 | 2.496830 2.486700 2.534802 0.000356 0.002488 0.000426 |
| 68.9 | A | 0.5006 | 2.496698 2.487006 2.534441 0.000120 0.002093 0.000401 | 2.497111 2.486927 2.534433 0.000422 0.002471 0.000771 |
| 75.2 | A | 0.5491 | 2.496742 2.486821 2.534274 0.000583 0.002124 0.000546 | 2.497106 2.487221 2.534765 -0.000038 0.002444 0.000604 |
| 75.8 | A | 0.4485 | 2.497254 2.487273 2.534580 0.000316 0.001796 0.000594 | 2.496557 2.486653 2.534306 0.000206 0.002763 0.000575 |
| 78.4 | A | 0.4175 | 2.496736 2.487400 2.534191 0.000014 0.001990 0.000418 | 2.497031 2.486554 2.534704 0.000508 0.002586 0.000740 |
| 83.4 | A | 0.4089 | 2.496588 2.486892 2.534167 0.000428 0.001956 0.000630 | 2.497203 2.487080 2.534739 0.000088 0.002591 0.000537 |
| 89.6 | A | 0.5106 | 2.497068 2.487700 2.534863 0.000012 0.001743 0.000109 | 2.496794 2.486337 2.534144 0.000545 0.002797 0.001024 |
| 91.2 | A | 0.4673 | 2.496387 2.487177 2.534668 0.000133 0.002507 0.000870 | 2.497429 2.486771 2.534225 0.000399 0.002037 0.000276 |
| 93.1 | A | 0.6219 | 2.496882 2.487000 2.534746 0.000374 0.001551 0.001223 | 2.497048 2.487177 2.534332 0.000167 0.002998 -0.000054 |
| 98.1 | A | 0.5193 | 2.497018 2.487386 2.535038 0.000372 0.002581 0.000485 | 2.496842 2.486616 2.533928 0.000153 0.001964 0.000681 |
| 100.7 | A | 0.4079 | 2.496569 2.486990 2.534703 0.000406 0.002011 0.000327 | 2.497211 2.486955 2.534185 0.000118 0.002529 0.000825 |
| 106.5 | A | 0.5086 | 2.498204 2.487711 2.535576 -0.000330 0.002451 0.000436 | 2.495604 2.486312 2.533349 0.000851 0.002104 0.000701 |
| 109.9 | A | 0.4276 | 2.497138 2.486062 2.533991 0.000502 0.002699 0.000264 | 2.496690 2.487906 2.534992 0.000022 0.001862 0.000877 |
| 113.2 | A | 0.4292 | 2.497182 2.486767 2.534503 0.000573 0.002451 0.000621 | 2.496622 2.487209 2.534428 -0.000037 0.002087 0.000548 |
| 116.1 | A | 0.5840 | 2.498056 2.486698 2.535056 0.000652 0.001985 0.001110 | 2.495761 2.487293 2.533847 -0.000116 0.002570 0.000012 |
| 117.7 | A | 0.4611 | 2.496362 2.487873 2.534628 0.000008 0.002818 0.000437 | 2.497471 2.486126 2.534376 0.000526 0.001746 0.000725 |
| 121.3 | A | 0.5018 | 2.497532 2.487120 2.534842 0.000741 0.002883 0.000271 | 2.496360 2.486811 2.534111 -0.000198 0.001680 0.000922 |
| 121.9 | A | 0.5462 | 2.496572 2.487270 2.534595 0.001088 0.002424 0.000425 | 2.497325 2.486822 2.534466 -0.000557 0.002118 0.000717 |
| 124.4 | A | 0.5112 | 2.497271 2.487807 2.535453 0.000336 0.002368 0.000471 | 2.496594 2.486176 2.533497 0.000161 0.002185 0.000663 |
| 130.1 | A | 0.5398 | 2.496414 2.486090 2.534436 0.000478 0.002641 0.000539 | 2.497384 2.487669 2.534485 0.000059 0.001916 0.000623 |
| 130.8 | A | 0.5573 | 2.496141 2.485744 2.531778 0.000246 0.002537 0.000383 | 2.497707 2.488299 2.537176 0.000306 0.001990 0.000734 |
| 134.9 | A | 0.4299 | 2.496949 2.487725 2.534878 0.001506 0.002884 0.000011 | 2.496904 2.486320 2.534125 -0.000963 0.001660 0.001166 |
| 136.6 | A | 0.4282 | 2.496824 2.486975 2.534148 -0.000062 0.002834 0.000438 | 2.497049 2.487030 2.534771 0.000599 0.001716 0.000712 |
| 139.0 | A | 0.3164 | 2.496992 2.486466 2.534262 0.000489 0.002480 0.000251 | 2.496776 2.487459 2.534592 0.000041 0.002075 0.000915 |
| 141.6 | A | 0.3665 | 2.496827 2.487341 2.534362 0.000456 0.002146 0.000822 | 2.496994 2.486609 2.534531 0.000062 0.002421 0.000331 |
| 146.8 | A | 0.3236 | 2.496065 2.486447 2.533798 0.000205 0.002022 0.000874 | 2.497691 2.487513 2.535064 0.000308 0.002539 0.000303 |
| 147.3 | A | 0.4836 | 2.497001 2.487211 2.535053 0.000591 0.002310 -0.000188 | 2.496933 2.486887 2.533952 -0.000067 0.002231 0.001340 |
| 151.8 | A | 0.4520 | 2.497234 2.486427 2.533797 0.000490 0.002181 0.000481 | 2.496648 2.487574 2.535148 0.000021 0.002388 0.000681 |
| 153.3 | A | 0.2144 | 2.496865 2.487215 2.534615 0.000079 0.002547 0.000597 | 2.496869 2.486573 2.534178 0.000441 0.002017 0.000568 |
| 154.5 | A | 0.4217 | 2.496839 2.487670 2.535283 0.000692 0.002556 0.000712 | 2.497055 2.486428 2.533714 -0.000126 0.002019 0.000423 |
| 157.2 | A | 0.4972 | 2.496278 2.485753 2.533399 -0.000229 0.002194 0.000982 | 2.497696 2.488418 2.535759 0.000793 0.002384 0.000189 |
| 159.4 | A | 0.3382 | 2.497036 2.486580 2.534173 0.000485 0.002082 0.000735 | 2.496774 2.487376 2.534734 0.000046 0.002482 0.000418 |
| 162.2 | A | 0.4323 | 2.497249 2.488021 2.534188 -0.000477 0.002041 0.000887 | 2.496661 2.485958 2.534762 0.001038 0.002498 0.000277 |
| 164.2 | A | 0.4490 | 2.496853 2.487710 2.534830 0.000533 0.002841 0.001344 | 2.497050 2.486439 2.534158 0.000002 0.001699 -0.000178 |
| 165.3 | A | 0.3171 | 2.497884 2.486618 2.534389 0.000317 0.002294 0.000382 | 2.495898 2.487333 2.534488 0.000205 0.002258 0.000790 |
| 169.4 | A | 0.4900 | 2.496122 2.487533 2.534177 -0.000250 0.001915 0.000782 | 2.497904 2.486585 2.534931 0.000787 0.002627 0.000389 |
| 173.3 | A | 0.3656 | 2.496368 2.487388 2.533773 0.000398 0.001987 0.000093 | 2.497477 2.486542 2.535129 0.000106 0.002584 0.001063 |
| 174.1 | A | 0.4773 | 2.497038 2.488320 2.533504 -0.000324 0.001503 0.000423 | 2.496885 2.485760 2.535539 0.000856 0.003074 0.000754 |
| 178.1 | A | 0.4378 | 2.495775 2.486947 2.534212 -0.001458 0.002633 0.000873 | 2.498147 2.487193 2.534793 0.001967 0.001903 0.000287 |
| 178.8 | A | 0.4677 | 2.496890 2.486643 2.534386 -0.000232 0.003213 0.000715 | 2.497044 2.487462 2.534675 0.000745 0.001364 0.000437 |
| 182.2 | A | 0.4025 | 2.497321 2.487493 2.535317 -0.000170 0.001957 0.000967 | 2.496572 2.486527 2.533693 0.000694 0.002588 0.000195 |
| 184.6 | A | 0.4020 | 2.497589 2.486494 2.534783 0.000379 0.002669 0.000228 | 2.496292 2.487482 2.534128 0.000140 0.001906 0.000909 |
| 186.0 | A | 0.4628 | 2.497236 2.487256 2.534127 0.000086 0.001425 0.000403 | 2.496743 2.486793 2.534859 0.000417 0.003128 0.000774 |
| 188.3 | A | 0.5059 | 2.496338 2.486169 2.534334 0.000066 0.000547 0.000515 | 2.497661 2.487925 2.534785 0.000445 0.004017 0.000677 |
| 190.2 | A | 0.4030 | 2.497186 2.488243 2.534379 0.000614 0.002431 0.000905 | 2.496691 2.485679 2.534624 -0.000083 0.002151 0.000246 |
| 191.3 | A | 0.4022 | 2.496734 2.486141 2.534478 0.000963 0.001913 0.001068 | 2.497159 2.487852 2.534513 -0.000400 0.002646 0.000080 |
| 192.0 | A | 0.5308 | 2.496412 2.488374 2.534136 0.000625 0.002094 0.000192 | 2.497631 2.485661 2.535025 -0.000076 0.002416 0.000972 |
| 193.0 | A | 0.4036 | 2.495832 2.487040 2.533976 -0.000286 0.002617 0.000316 | 2.498050 2.486949 2.534986 0.000812 0.001925 0.000842 |
| 194.9 | A | 0.4968 | 2.496214 2.485912 2.533148 0.000527 0.002931 0.000210 | 2.497743 2.488205 2.535876 0.000030 0.001629 0.000890 |
| 199.5 | A | 0.4083 | 2.497138 2.486668 2.535051 0.000317 0.001454 0.000780 | 2.496766 2.487363 2.533890 0.000210 0.003102 0.000400 |
| 202.5 | A | 0.3493 | 2.496565 2.486932 2.533131 0.000466 0.002382 0.000857 | 2.497291 2.487018 2.535756 0.000046 0.002202 0.000321 |
| 204.1 | A | 0.4155 | 2.497297 2.486647 2.534145 -0.000438 0.004090 0.000809 | 2.496676 2.487422 2.534883 0.000953 0.000499 0.000302 |
| 204.6 | A | 0.3259 | 2.497247 2.487094 2.534616 -0.000046 0.003673 0.000717 | 2.496550 2.486852 2.534260 0.000564 0.000890 0.000409 |
| 206.1 | A | 0.3418 | 2.496513 2.486508 2.534299 0.001285 0.002156 0.000004 | 2.497319 2.487405 2.534596 -0.000767 0.002422 0.001150 |
| 207.6 | A | 0.5023 | 2.497908 2.488717 2.534578 0.000511 0.002576 0.000973 | 2.496082 2.485445 2.534389 0.000049 0.001991 0.000224 |
| 210.4 | A | 0.4289 | 2.497035 2.486925 2.534079 -0.000822 0.002910 -0.000507 | 2.496931 2.487159 2.535058 0.001332 0.001687 0.001659 |
| 213.6 | A | 0.3256 | 2.497928 2.487391 2.535093 -0.000102 0.002818 0.001700 | 2.495912 2.486613 2.533833 0.000613 0.001720 -0.000522 |
| 214.6 | A | 0.4830 | 2.497563 2.487172 2.534334 0.001389 0.003080 0.001112 | 2.496428 2.487035 2.534810 -0.000908 0.001498 0.000042 |
| 221.0 | A | 0.4835 | 2.496840 2.486636 2.534530 -0.000088 0.002196 -0.000510 | 2.497278 2.487609 2.534710 0.000594 0.002255 0.001640 |
| 221.6 | A | 0.4162 | 2.496961 2.485787 2.535619 0.000132 0.001398 0.000744 | 2.496980 2.488353 2.533453 0.000337 0.003187 0.000423 |
| 223.0 | A | 0.4812 | 2.497781 2.487030 2.534190 0.001373 0.002104 0.001627 | 2.496233 2.487240 2.535023 -0.000858 0.002452 -0.000497 |
| 226.9 | A | 0.4664 | 2.496472 2.486162 2.533356 -0.001552 0.001981 0.000527 | 2.497607 2.488034 2.535961 0.002124 0.002586 0.000700 |
| 230.0 | A | 0.5673 | 2.497771 2.487136 2.534813 0.002182 0.000176 0.000984 | 2.496398 2.487269 2.534589 -0.001673 0.004441 0.000159 |
| 230.8 | A | 0.3858 | 2.496903 2.486722 2.534920 -0.001352 0.002324 0.000956 | 2.496975 2.487339 2.534107 0.001862 0.002212 0.000194 |
| 233.0 | A | 0.4924 | 2.498312 2.487662 2.536006 -0.002700 0.002691 0.001224 | 2.495852 2.486617 2.533348 0.003188 0.001866 -0.000063 |
| 236.3 | A | 0.5724 | 2.497945 2.487265 2.534860 0.000149 0.004210 0.001780 | 2.496246 2.487214 2.534530 0.000313 0.000316 -0.000535 |
| 237.0 | A | 0.4150 | 2.497155 2.487245 2.533188 -0.000680 0.002026 0.000439 | 2.496810 2.486996 2.535842 0.001108 0.002530 0.000707 |
| 240.5 | A | 0.3992 | 2.497135 2.487756 2.533799 -0.000710 0.001512 0.001764 | 2.496809 2.486365 2.535312 0.001227 0.003057 -0.000589 |
| 243.0 | A | 0.3668 | 2.497560 2.487957 2.535571 -0.000371 -0.000044 0.000913 | 2.496315 2.486105 2.533428 0.000875 0.004635 0.000267 |
| 244.9 | A | 0.4492 | 2.497116 2.487572 2.534535 0.001932 0.001303 0.000408 | 2.496860 2.486529 2.534668 -0.001452 0.003214 0.000746 |
| 246.4 | A | 0.3177 | 2.496759 2.487782 2.534504 0.000792 0.004556 0.000862 | 2.497154 2.486252 2.534547 -0.000252 0.000030 0.000308 |
| 248.8 | A | 0.4591 | 2.498191 2.488185 2.533725 -0.000707 -0.000931 0.001318 | 2.495866 2.486109 2.535585 0.001285 0.005552 -0.000095 |
| 250.0 | A | 0.5003 | 2.498636 2.488400 2.534197 0.002743 0.003534 0.001747 | 2.495467 2.485874 2.535070 -0.002182 0.001073 -0.000570 |
| 252.1 | A | 0.3764 | 2.496682 2.487307 2.534519 0.000522 0.002260 -0.000481 | 2.497285 2.486886 2.534431 -0.000006 0.002282 0.001626 |
| 253.0 | A | 0.3103 | 2.497258 2.486471 2.534241 -0.000627 0.002474 -0.001200 | 2.496626 2.487613 2.534627 0.001150 0.002100 0.002362 |
| 256.9 | A | 0.4739 | 2.496238 2.486235 2.533332 0.001514 0.000095 0.000153 | 2.497814 2.488067 2.535921 -0.001005 0.004541 0.001058 |
| 259.4 | A | 0.4699 | 2.497480 2.486689 2.535634 0.000447 0.002582 0.001037 | 2.496629 2.487559 2.533700 0.000074 0.002009 0.000192 |
| 260.7 | A | 0.3001 | 2.496708 2.487056 2.534466 0.000929 0.002679 0.000841 | 2.497156 2.486968 2.534432 -0.000424 0.001882 0.000338 |
| 263.7 | A | 0.4375 | 2.497382 2.487861 2.534558 0.003148 0.002489 0.000290 | 2.496688 2.486420 2.534701 -0.002604 0.002090 0.000885 |
| 264.5 | A | 0.2960 | 2.497031 2.487099 2.534539 0.000477 0.001284 0.000415 | 2.496748 2.486905 2.534354 0.000039 0.003279 0.000768 |
| 268.9 | A | 0.4234 | 2.496946 2.486638 2.536764 0.001969 0.002949 0.000793 | 2.497026 2.487613 2.532391 -0.001465 0.001627 0.000378 |
| 271.1 | A | 0.4926 | 2.496875 2.487534 2.531734 0.001072 0.000768 0.000486 | 2.497175 2.486880 2.537613 -0.000550 0.003792 0.000637 |
| 271.3 | A | 0.4460 | 2.498151 2.487286 2.534646 0.001028 0.001161 0.000972 | 2.495949 2.486906 2.534676 -0.000471 0.003464 0.000168 |
| 275.0 | A | 0.5258 | 2.498839 2.487549 2.537780 -0.002975 0.001309 -0.000177 | 2.495507 2.487241 2.532064 0.003575 0.003311 0.001471 |
| 277.1 | A | 0.4516 | 2.496548 2.487160 2.532639 0.000611 0.005198 0.001114 | 2.497788 2.487080 2.536816 -0.000056 -0.000625 0.000093 |
| 279.6 | A | 0.3753 | 2.496306 2.487316 2.533187 0.000111 0.003289 0.001073 | 2.497696 2.486847 2.536008 0.000425 0.001284 0.000122 |
| 283.3 | A | 0.3677 | 2.496559 2.486032 2.532356 0.000054 0.001984 0.000892 | 2.497416 2.488055 2.536825 0.000448 0.002588 0.000289 |
| 286.1 | A | 0.3630 | 2.497250 2.488258 2.536729 -0.001922 0.002289 0.001343 | 2.496752 2.486016 2.532483 0.002425 0.002274 -0.000178 |
| 288.7 | A | 0.3457 | 2.496170 2.486856 2.532292 0.000776 0.002255 0.000223 | 2.497769 2.487315 2.536810 -0.000279 0.002290 0.000950 |
| 290.0 | A | 0.5594 | 2.500905 2.485827 2.538144 0.001410 0.003811 0.001305 | 2.493474 2.488830 2.531545 -0.000993 0.000791 -0.000129 |
| 296.5 | A | 0.5114 | 2.496419 2.487279 2.535837 0.001001 0.004053 0.000166 | 2.497859 2.487429 2.533778 -0.000480 0.000514 0.001001 |
| 299.3 | A | 0.4002 | 2.496098 2.486387 2.532842 0.001042 0.002421 0.002090 | 2.497972 2.487874 2.536216 -0.000517 0.002160 -0.000921 |
| 302.3 | A | 0.5108 | 2.496036 2.486455 2.534526 0.000261 0.002984 0.000710 | 2.498210 2.488316 2.535140 0.000258 0.001584 0.000436 |
| 305.9 | A | 0.5446 | 2.493891 2.485036 2.530710 -0.000752 0.001316 0.000412 | 2.500517 2.489760 2.538965 0.001268 0.003288 0.000792 |
| 311.6 | A | 0.3839 | 2.497289 2.487042 2.536044 0.000606 0.003204 -0.000673 | 2.496671 2.487205 2.532994 -0.000098 0.001395 0.001843 |
| 317.8 | A | 0.3217 | 2.496352 2.486394 2.533420 0.000718 0.001831 0.000943 | 2.497485 2.487650 2.535508 -0.000174 0.002728 0.000222 |
| 320.7 | A | 0.3831 | 2.495999 2.484963 2.536862 0.001608 0.001302 0.002125 | 2.498086 2.489445 2.532223 -0.001126 0.003320 -0.000998 |
| 323.7 | A | 0.4751 | 2.496501 2.486441 2.535647 0.001365 0.002217 0.001021 | 2.497553 2.488013 2.533761 -0.000828 0.002360 0.000151 |
| 330.6 | A | 0.3354 | 2.495870 2.487408 2.534550 0.001391 0.001917 0.000932 | 2.498004 2.486772 2.534531 -0.000882 0.002669 0.000220 |
| 336.6 | A | 0.4321 | 2.495857 2.484608 2.529844 -0.000876 0.001808 0.000893 | 2.498167 2.489580 2.539332 0.001413 0.002788 0.000282 |
| 338.6 | A | 0.3308 | 2.496931 2.487264 2.534640 0.000264 0.002459 0.000479 | 2.496896 2.486690 2.534243 0.000269 0.002118 0.000723 |
| 341.1 | A | 0.4147 | 2.496857 2.486818 2.535935 -0.000747 0.002220 0.000432 | 2.497176 2.487055 2.533224 0.001293 0.002357 0.000725 |
| 343.1 | A | 0.3693 | 2.496187 2.487036 2.533873 -0.000122 0.002489 -0.000369 | 2.497672 2.487106 2.535173 0.000646 0.002097 0.001530 |
| 346.8 | A | 0.3540 | 2.497948 2.486271 2.534910 -0.000461 0.002485 0.000543 | 2.495976 2.487730 2.534063 0.000996 0.002066 0.000610 |
| 355.7 | A | 0.4138 | 2.495506 2.486387 2.533029 -0.001217 0.002138 0.000097 | 2.498531 2.487834 2.536053 0.001716 0.002423 0.001078 |
| 364.9 | A | 0.4366 | 2.497727 2.492487 2.537144 0.001482 0.002594 -0.000091 | 2.496178 2.481332 2.531820 -0.000986 0.002005 0.001279 |
| 373.6 | A | 0.4905 | 2.495792 2.489990 2.534502 0.000383 0.001290 0.002533 | 2.498005 2.484145 2.534592 0.000161 0.003325 -0.001336 |
| 376.2 | A | 0.3756 | 2.497941 2.486883 2.535041 0.000281 0.001502 0.000925 | 2.495931 2.487166 2.533727 0.000230 0.003044 0.000304 |
| 384.6 | A | 0.3043 | 2.496843 2.486796 2.533066 0.000676 0.001553 0.001453 | 2.496808 2.487069 2.535720 -0.000162 0.003008 -0.000246 |
| 387.6 | A | 0.2792 | 2.496760 2.486868 2.535013 -0.000446 0.001782 0.000526 | 2.496782 2.486978 2.533621 0.000978 0.002793 0.000653 |
| 394.5 | A | 0.3820 | 2.496548 2.486509 2.534163 -0.000161 0.002813 0.001396 | 2.497474 2.487591 2.534785 0.000716 0.001738 -0.000222 |
| 396.7 | A | 0.4053 | 2.497777 2.489261 2.535180 0.000011 0.001901 0.000013 | 2.496097 2.485155 2.533747 0.000430 0.002667 0.001166 |
| 398.9 | A | 0.4540 | 2.496097 2.483258 2.533850 0.000934 0.002028 0.000547 | 2.497555 2.490543 2.534796 -0.000472 0.002490 0.000677 |
| 407.6 | A | 0.3272 | 2.495270 2.484274 2.532525 0.000324 0.001638 0.001987 | 2.497984 2.489383 2.536095 0.000190 0.002960 -0.000767 |
| 411.8 | A | 0.3257 | 2.497399 2.486811 2.534625 0.001109 0.002537 0.001515 | 2.495727 2.486339 2.533783 -0.000588 0.002014 -0.000341 |
| 412.7 | A | 0.3431 | 2.495807 2.485135 2.533966 0.000688 0.001966 -0.000058 | 2.497555 2.488439 2.534613 -0.000170 0.002614 0.001217 |
| 416.1 | A | 0.2968 | 2.496753 2.486630 2.533641 -0.001337 0.002687 0.000163 | 2.496207 2.485518 2.534238 0.001876 0.001886 0.001001 |
| 426.3 | A | 0.2969 | 2.496053 2.485518 2.533921 0.001136 0.003193 0.000365 | 2.497298 2.487967 2.534490 -0.000642 0.001385 0.000823 |
| 429.5 | A | 0.3352 | 2.496919 2.484756 2.534181 0.000215 0.002320 -0.000168 | 2.496294 2.488745 2.534438 0.000288 0.002251 0.001336 |
| 437.5 | A | 0.2707 | 2.496524 2.486338 2.533850 -0.000001 0.002897 0.000308 | 2.496600 2.487102 2.534642 0.000513 0.001674 0.000839 |
| 445.9 | A | 0.3611 | 2.496987 2.486529 2.534162 0.000468 0.003039 0.000446 | 2.495922 2.485866 2.533656 0.000192 0.001571 0.000706 |
| 456.2 | A | 0.2476 | 2.496866 2.487366 2.534686 -0.000055 0.002599 0.000364 | 2.496428 2.486149 2.533815 0.000619 0.001954 0.000815 |
| 464.8 | A | 0.3397 | 2.498973 2.487305 2.538444 0.000442 0.002246 0.000812 | 2.494091 2.485766 2.529353 0.000022 0.002377 0.000413 |
| 474.1 | A | 0.3768 | 2.494348 2.484613 2.534478 -0.001617 0.001199 -0.000116 | 2.498554 2.488054 2.533159 0.002100 0.003404 0.001219 |
| 477.7 | A | 0.3816 | 2.495126 2.487972 2.533770 0.000359 0.000772 0.000525 | 2.496804 2.484312 2.534327 0.000198 0.003806 0.001007 |
| 480.1 | A | 0.4030 | 2.498246 2.486162 2.540026 0.000375 0.001877 0.000881 | 2.494442 2.486379 2.527604 0.000166 0.002630 0.000345 |
| 487.3 | A | 0.2141 | 2.496872 2.488259 2.534890 -0.000316 0.002034 0.000474 | 2.496701 2.485563 2.533839 0.000814 0.002520 0.000689 |
| 492.8 | A | 0.3590 | 2.498756 2.487516 2.534326 -0.000014 0.001510 0.000224 | 2.493504 2.485290 2.533623 0.000571 0.003027 0.000709 |
| 497.4 | A | 0.3639 | 2.495340 2.482778 2.533267 0.000465 0.001970 0.000063 | 2.496971 2.490280 2.535092 0.000064 0.002584 0.000870 |
| 501.7 | A | 0.3695 | 2.492770 2.487307 2.532439 0.002258 0.002775 0.000644 | 2.499923 2.485505 2.535058 -0.001618 0.001784 0.000479 |
| 506.3 | A | 0.3691 | 2.496936 2.488709 2.532911 0.001450 0.002583 0.000304 | 2.496244 2.483825 2.535027 -0.001058 0.001977 0.000871 |
| 507.5 | A | 0.3009 | 2.500729 2.487535 2.535644 0.001250 0.002292 0.000750 | 2.492737 2.485874 2.532924 -0.000776 0.002261 0.000452 |
| 514.5 | A | 0.3670 | 2.493232 2.480155 2.531567 0.001317 0.002884 -0.000144 | 2.500271 2.493617 2.537218 -0.000782 0.001678 0.001351 |
| 516.8 | A | 0.3547 | 2.494342 2.492660 2.536130 -0.000298 0.001975 0.000652 | 2.498802 2.480160 2.531665 0.000867 0.002644 0.000530 |
| 530.3 | A | 0.1829 | 2.495281 2.486002 2.534629 0.000550 0.002548 0.000551 | 2.498388 2.487846 2.534138 -0.000033 0.002022 0.000586 |
| 535.2 | A | 0.3305 | 2.496560 2.482165 2.535968 0.001380 0.002421 0.000876 | 2.496693 2.491394 2.532031 -0.000965 0.002178 0.000284 |
| 548.9 | A | 0.2448 | 2.498346 2.491593 2.540481 0.000380 0.002537 0.000406 | 2.493983 2.482019 2.528147 0.000200 0.002134 0.000697 |
| 561.0 | A | 0.3182 | 2.491626 2.479398 2.524526 0.000236 0.001948 0.000348 | 2.500615 2.494196 2.543869 0.000306 0.002712 0.000817 |
| 578.9 | A | 0.2530 | 2.497201 2.484328 2.537669 0.001690 0.002502 0.000976 | 2.496407 2.489943 2.531052 -0.001225 0.002054 0.000189 |
| 593.4 | A | 0.4233 | 2.492231 2.484108 2.523700 0.000468 0.002954 0.000788 | 2.502185 2.491922 2.548117 0.000253 0.001675 0.000532 |
| 597.0 | A | 0.3275 | 2.499684 2.493876 2.547592 0.000375 0.002412 0.000011 | 2.494127 2.480269 2.523099 0.000154 0.002130 0.001135 |
| 598.7 | A | 0.3254 | 2.497104 2.496075 2.532694 0.000139 0.002067 0.000232 | 2.496442 2.479194 2.536172 0.000301 0.002571 0.000901 |
| 602.8 | A | 0.2813 | 2.495874 2.485405 2.530289 0.000335 0.000252 0.000421 | 2.496589 2.488111 2.538260 0.000212 0.004307 0.000733 |
| 605.0 | A | 0.2980 | 2.494721 2.488946 2.532999 -0.000051 0.001755 0.000196 | 2.498037 2.484894 2.535420 0.000533 0.002897 0.000946 |
| 613.4 | A | 0.3518 | 2.499549 2.489189 2.527002 -0.000496 0.002208 -0.000091 | 2.497914 2.486579 2.542732 0.000999 0.002267 0.001196 |
| 615.6 | A | 0.4018 | 2.498665 2.491231 2.530118 -0.000089 0.002648 0.000418 | 2.495875 2.483197 2.540783 0.000624 0.001902 0.000754 |
| 621.8 | A | 0.4152 | 2.498316 2.494675 2.545254 0.000086 0.002835 0.000413 | 2.495901 2.481503 2.525659 0.000464 0.001779 0.000702 |
| 637.6 | A | 0.4001 | 2.493911 2.483926 2.532643 0.000070 0.002316 0.000459 | 2.502028 2.490880 2.538613 0.000617 0.002293 0.000759 |
| 640.5 | A | 0.3235 | 2.502973 2.491139 2.538375 0.000027 0.002557 0.000357 | 2.492483 2.483798 2.531725 0.000459 0.001907 0.000947 |
| 653.5 | A | 0.1855 | 2.496486 2.484617 2.533640 0.000254 0.002267 0.000624 | 2.497290 2.489216 2.535369 0.000287 0.002296 0.000534 |
| 661.0 | A | 0.2964 | 2.498657 2.488847 2.533365 0.001265 0.002853 0.000654 | 2.497240 2.488260 2.535431 -0.000646 0.001727 0.000429 |
| 672.9 | A | 0.1806 | 2.497745 2.487031 2.534623 0.000562 0.002037 0.000691 | 2.495964 2.486855 2.534302 -0.000024 0.002520 0.000478 |
| 676.8 | A | 0.3427 | 2.484503 2.477392 2.529472 0.000518 0.002178 0.000613 | 2.512146 2.497478 2.539229 -0.000017 0.002406 0.000527 |
| 682.9 | A | 0.1603 | 2.496762 2.486470 2.534122 0.000275 0.002285 0.000457 | 2.497000 2.487382 2.534831 0.000257 0.002271 0.000711 |
| 704.1 | A | 0.1727 | 2.498530 2.487409 2.532320 0.000765 0.002755 0.000679 | 2.495233 2.486846 2.537072 -0.000229 0.001794 0.000466 |
| 714.5 | A | 0.2153 | 2.498427 2.487816 2.536661 0.001176 0.002159 0.000638 | 2.495155 2.486065 2.533261 -0.000624 0.002463 0.000530 |
| 734.9 | A | 0.2324 | 2.497998 2.485140 2.525916 -0.000602 0.001454 0.000416 | 2.495928 2.488840 2.543866 0.001211 0.003248 0.000799 |
| 750.6 | A | 0.1934 | 2.497489 2.487437 2.536714 0.000615 0.002529 0.000530 | 2.496238 2.486398 2.532232 -0.000091 0.002029 0.000640 |
| 774.6 | A | 0.2023 | 2.493164 2.482491 2.525700 0.000232 0.002278 0.000571 | 2.500448 2.491290 2.543571 0.000302 0.002278 0.000596 |

So the Raman tensors, in Å²/√amu, are as follows, with one for each partner of a degenerate mode.

| cm⁻¹ | Symmetry | xx | yy | zz | yz | xz | xy |
| --- | --- | --- | --- | --- | --- | --- | --- |
| 40.1 | A | -0.072 | -0.027 | 0.055 | -0.006 | -0.141 | -0.009 |
| 51.4 | A | -0.021 | 0.001 | -0.008 | -0.002 | 0.013 | -0.026 |
| 52.9 | A | 0.042 | 0.019 | -0.008 | 0.059 | -0.013 | -0.010 |
| 60.2 | A | -0.014 | 0.006 | -0.008 | 0.048 | 0.050 | -0.031 |
| 62.5 | A | -0.014 | -0.035 | 0.008 | -0.082 | 0.047 | -0.007 |
| 65.2 | A | -0.031 | 0.038 | 0.054 | 0.006 | -0.015 | -0.024 |
| 66.0 | A | 0.011 | 0.035 | -0.032 | -0.011 | -0.023 | 0.018 |
| 68.9 | A | -0.023 | 0.004 | 0.000 | -0.017 | -0.021 | -0.021 |
| 75.2 | A | -0.019 | -0.020 | -0.025 | 0.032 | -0.016 | -0.003 |
| 75.8 | A | 0.044 | 0.039 | 0.017 | 0.007 | -0.061 | 0.001 |
| 78.4 | A | -0.020 | 0.057 | -0.035 | -0.033 | -0.040 | -0.022 |
| 83.4 | A | -0.042 | -0.013 | -0.039 | 0.023 | -0.044 | 0.006 |
| 89.6 | A | 0.015 | 0.075 | 0.040 | -0.029 | -0.058 | -0.050 |
| 91.2 | A | -0.063 | 0.024 | 0.027 | -0.016 | 0.028 | 0.036 |
| 93.1 | A | -0.008 | -0.008 | 0.019 | 0.009 | -0.065 | 0.058 |
| 98.1 | A | 0.010 | 0.042 | 0.060 | 0.012 | 0.033 | -0.011 |
| 100.7 | A | -0.044 | 0.002 | 0.036 | 0.020 | -0.036 | -0.034 |
| 106.5 | A | 0.144 | 0.077 | 0.123 | -0.065 | 0.019 | -0.015 |
| 109.9 | A | 0.029 | -0.121 | -0.066 | 0.032 | 0.055 | -0.040 |
| 113.2 | A | 0.037 | -0.029 | 0.005 | 0.040 | 0.024 | 0.005 |
| 116.1 | A | 0.111 | -0.029 | 0.058 | 0.037 | -0.028 | 0.053 |
| 117.7 | A | -0.068 | 0.107 | 0.015 | -0.032 | 0.065 | -0.018 |
| 121.3 | A | 0.066 | 0.017 | 0.041 | 0.053 | 0.067 | -0.037 |
| 121.9 | A | -0.039 | 0.023 | 0.007 | 0.085 | 0.016 | -0.015 |
| 124.4 | A | 0.037 | 0.090 | 0.108 | 0.010 | 0.010 | -0.011 |
| 130.1 | A | -0.051 | -0.082 | -0.003 | 0.022 | 0.038 | -0.004 |
| 130.8 | A | -0.079 | -0.129 | -0.273 | -0.003 | 0.028 | -0.018 |
| 134.9 | A | 0.003 | 0.092 | 0.049 | 0.162 | 0.080 | -0.076 |
| 136.6 | A | -0.015 | -0.004 | -0.041 | -0.043 | 0.073 | -0.018 |
| 139.0 | A | 0.019 | -0.088 | -0.029 | 0.040 | 0.036 | -0.059 |
| 141.6 | A | -0.013 | 0.056 | -0.013 | 0.030 | -0.021 | 0.038 |
| 146.8 | A | -0.141 | -0.093 | -0.110 | -0.009 | -0.045 | 0.050 |
| 147.3 | A | 0.004 | 0.019 | 0.064 | 0.038 | 0.005 | -0.089 |
| 151.8 | A | 0.036 | -0.071 | -0.084 | 0.029 | -0.013 | -0.012 |
| 153.3 | A | -0.001 | 0.084 | 0.057 | -0.048 | 0.069 | 0.004 |
| 154.5 | A | -0.014 | 0.083 | 0.105 | 0.055 | 0.036 | 0.019 |
| 157.2 | A | -0.080 | -0.151 | -0.134 | -0.058 | -0.011 | 0.045 |
| 159.4 | A | 0.022 | -0.066 | -0.047 | 0.036 | -0.033 | 0.026 |
| 162.2 | A | 0.038 | 0.134 | -0.037 | -0.099 | -0.030 | 0.040 |
| 164.2 | A | -0.012 | 0.080 | 0.042 | 0.033 | 0.072 | 0.095 |
| 165.3 | A | 0.176 | -0.063 | -0.009 | 0.010 | 0.003 | -0.036 |
| 169.4 | A | -0.102 | 0.054 | -0.043 | -0.060 | -0.041 | 0.023 |
| 173.3 | A | -0.085 | 0.065 | -0.104 | 0.022 | -0.046 | -0.075 |
| 174.1 | A | 0.009 | 0.151 | -0.120 | -0.070 | -0.093 | -0.020 |
| 178.1 | A | -0.152 | -0.016 | -0.037 | -0.220 | 0.047 | 0.038 |
| 178.8 | A | -0.009 | -0.049 | -0.017 | -0.059 | 0.111 | 0.017 |
| 182.2 | A | 0.052 | 0.068 | 0.114 | -0.060 | -0.044 | 0.054 |
| 184.6 | A | 0.091 | -0.069 | 0.046 | 0.017 | 0.053 | -0.048 |
| 186.0 | A | 0.030 | 0.028 | -0.044 | -0.020 | -0.103 | -0.023 |
| 188.3 | A | -0.074 | -0.098 | -0.025 | -0.021 | -0.193 | -0.009 |
| 190.2 | A | 0.035 | 0.179 | -0.017 | 0.049 | 0.020 | 0.046 |
| 191.3 | A | -0.030 | -0.120 | -0.002 | 0.095 | -0.051 | 0.069 |
| 192.0 | A | -0.065 | 0.144 | -0.047 | 0.037 | -0.017 | -0.041 |
| 193.0 | A | -0.155 | 0.006 | -0.070 | -0.077 | 0.048 | -0.037 |
| 194.9 | A | -0.087 | -0.130 | -0.155 | 0.028 | 0.074 | -0.039 |
| 199.5 | A | 0.026 | -0.048 | 0.080 | 0.007 | -0.114 | 0.026 |
| 202.5 | A | -0.058 | -0.007 | -0.211 | 0.034 | 0.014 | 0.043 |
| 204.1 | A | 0.042 | -0.052 | -0.050 | -0.094 | 0.243 | 0.034 |
| 204.6 | A | 0.060 | 0.021 | 0.031 | -0.053 | 0.240 | 0.027 |
| 206.1 | A | -0.066 | -0.074 | -0.024 | 0.169 | -0.022 | -0.094 |
| 207.6 | A | 0.102 | 0.183 | 0.011 | 0.026 | 0.033 | 0.042 |
| 210.4 | A | 0.007 | -0.015 | -0.064 | -0.141 | 0.080 | -0.142 |
| 213.6 | A | 0.174 | 0.067 | 0.109 | -0.062 | 0.095 | 0.192 |
| 214.6 | A | 0.066 | 0.008 | -0.028 | 0.134 | 0.092 | 0.062 |
| 221.0 | A | -0.025 | -0.057 | -0.010 | -0.040 | -0.003 | -0.125 |
| 221.6 | A | -0.001 | -0.173 | 0.146 | -0.014 | -0.121 | 0.022 |
| 223.0 | A | 0.091 | -0.012 | -0.049 | 0.130 | -0.020 | 0.124 |
| 226.9 | A | -0.068 | -0.113 | -0.157 | -0.222 | -0.036 | -0.010 |
| 230.0 | A | 0.068 | -0.007 | 0.011 | 0.191 | -0.212 | 0.041 |
| 230.8 | A | -0.005 | -0.045 | 0.059 | -0.234 | 0.008 | 0.056 |
| 233.0 | A | 0.141 | 0.060 | 0.152 | -0.336 | 0.047 | 0.074 |
| 236.3 | A | 0.084 | 0.003 | 0.016 | -0.008 | 0.191 | 0.114 |
| 237.0 | A | 0.023 | 0.017 | -0.180 | -0.121 | -0.034 | -0.018 |
| 240.5 | A | 0.023 | 0.098 | -0.107 | -0.137 | -0.109 | 0.166 |
| 243.0 | A | 0.096 | 0.142 | 0.164 | -0.096 | -0.359 | 0.050 |
| 244.9 | A | 0.016 | 0.065 | -0.008 | 0.212 | -0.120 | -0.021 |
| 246.4 | A | -0.035 | 0.135 | -0.004 | 0.092 | 0.401 | 0.049 |
| 248.8 | A | 0.142 | 0.127 | -0.114 | -0.122 | -0.397 | 0.087 |
| 250.0 | A | 0.178 | 0.142 | -0.049 | 0.277 | 0.138 | 0.130 |
| 252.1 | A | -0.045 | 0.031 | 0.007 | 0.039 | -0.002 | -0.158 |
| 253.0 | A | 0.057 | -0.104 | -0.035 | -0.161 | 0.034 | -0.323 |
| 256.9 | A | -0.094 | -0.109 | -0.154 | 0.150 | -0.264 | -0.054 |
| 259.4 | A | 0.051 | -0.052 | 0.116 | 0.022 | 0.034 | 0.051 |
| 260.7 | A | -0.042 | 0.008 | 0.003 | 0.127 | 0.075 | 0.047 |
| 263.7 | A | 0.045 | 0.093 | -0.009 | 0.370 | 0.026 | -0.038 |
| 264.5 | A | 0.027 | 0.018 | 0.018 | 0.042 | -0.190 | -0.034 |
| 268.9 | A | -0.005 | -0.065 | 0.291 | 0.228 | 0.088 | 0.028 |
| 271.1 | A | -0.017 | 0.037 | -0.336 | 0.093 | -0.173 | -0.009 |
| 271.3 | A | 0.139 | 0.024 | -0.002 | 0.095 | -0.145 | 0.051 |
| 275.0 | A | 0.178 | 0.016 | 0.306 | -0.351 | -0.107 | -0.088 |
| 277.1 | A | -0.077 | 0.005 | -0.260 | 0.042 | 0.363 | 0.064 |
| 279.6 | A | -0.104 | 0.035 | -0.211 | -0.024 | 0.150 | 0.071 |
| 283.3 | A | -0.066 | -0.155 | -0.342 | -0.030 | -0.046 | 0.046 |
| 286.1 | A | 0.039 | 0.174 | 0.329 | -0.337 | 0.001 | 0.118 |
| 288.7 | A | -0.130 | -0.037 | -0.368 | 0.086 | -0.003 | -0.059 |
| 290.0 | A | 0.374 | -0.151 | 0.332 | 0.121 | 0.152 | 0.072 |
| 296.5 | A | -0.079 | -0.008 | 0.113 | 0.081 | 0.195 | -0.046 |
| 299.3 | A | -0.132 | -0.105 | -0.237 | 0.110 | 0.018 | 0.212 |
| 302.3 | A | -0.120 | -0.103 | -0.034 | 0.000 | 0.077 | 0.015 |
| 305.9 | A | -0.342 | -0.244 | -0.427 | -0.104 | -0.102 | -0.020 |
| 311.6 | A | 0.045 | -0.012 | 0.224 | 0.052 | 0.133 | -0.184 |
| 317.8 | A | -0.099 | -0.110 | -0.183 | 0.078 | -0.078 | 0.063 |
| 320.7 | A | -0.153 | -0.329 | 0.341 | 0.201 | -0.148 | 0.229 |
| 323.7 | A | -0.062 | -0.093 | 0.112 | 0.130 | -0.008 | 0.052 |
| 330.6 | A | -0.179 | 0.053 | 0.002 | 0.191 | -0.063 | 0.060 |
| 336.6 | A | -0.150 | -0.324 | -0.618 | -0.149 | -0.064 | 0.040 |
| 338.6 | A | 0.003 | 0.049 | 0.034 | 0.000 | 0.029 | -0.021 |
| 341.1 | A | -0.022 | -0.016 | 0.184 | -0.138 | -0.009 | -0.020 |
| 343.1 | A | -0.113 | -0.005 | -0.099 | -0.059 | 0.030 | -0.145 |
| 346.8 | A | 0.157 | -0.116 | 0.067 | -0.116 | 0.033 | -0.005 |
| 355.7 | A | -0.206 | -0.098 | -0.206 | -0.199 | -0.019 | -0.067 |
| 364.9 | A | 0.100 | 0.719 | 0.343 | 0.159 | 0.038 | -0.088 |
| 373.6 | A | -0.127 | 0.335 | -0.005 | 0.013 | -0.117 | 0.222 |
| 376.2 | A | 0.151 | -0.021 | 0.098 | 0.004 | -0.115 | 0.047 |
| 384.6 | A | 0.003 | -0.025 | -0.245 | 0.077 | -0.135 | 0.157 |
| 387.6 | A | -0.002 | -0.011 | 0.140 | -0.144 | -0.102 | -0.013 |
| 394.5 | A | -0.068 | -0.080 | -0.046 | -0.065 | 0.079 | 0.119 |
| 396.7 | A | 0.117 | 0.285 | 0.099 | -0.029 | -0.053 | -0.080 |
| 398.9 | A | -0.090 | -0.452 | -0.059 | 0.087 | -0.029 | -0.008 |
| 407.6 | A | -0.233 | -0.439 | -0.307 | 0.012 | -0.114 | 0.237 |
| 411.8 | A | 0.144 | 0.041 | 0.073 | 0.147 | 0.045 | 0.160 |
| 412.7 | A | -0.143 | -0.271 | -0.053 | 0.070 | -0.053 | -0.105 |
| 416.1 | A | 0.052 | 0.105 | -0.057 | -0.305 | 0.076 | -0.079 |
| 426.3 | A | -0.118 | -0.232 | -0.054 | 0.169 | 0.171 | -0.043 |
| 429.5 | A | 0.052 | -0.335 | -0.022 | -0.006 | 0.006 | -0.126 |
| 437.5 | A | -0.008 | -0.079 | -0.082 | -0.053 | 0.127 | -0.055 |
| 445.9 | A | 0.083 | 0.052 | 0.039 | 0.021 | 0.114 | -0.020 |
| 456.2 | A | 0.050 | 0.138 | 0.099 | -0.077 | 0.073 | -0.051 |
| 464.8 | A | 0.404 | 0.127 | 0.753 | 0.035 | -0.011 | 0.033 |
| 474.1 | A | -0.314 | -0.257 | 0.098 | -0.278 | -0.165 | -0.100 |
| 477.7 | A | -0.124 | 0.270 | -0.041 | 0.012 | -0.224 | -0.036 |
| 480.1 | A | 0.266 | -0.015 | 0.867 | 0.015 | -0.053 | 0.037 |
| 487.3 | A | 0.022 | 0.354 | 0.138 | -0.149 | -0.064 | -0.028 |
| 492.8 | A | 0.412 | 0.174 | 0.055 | -0.046 | -0.119 | -0.038 |
| 497.4 | A | -0.126 | -0.580 | -0.141 | 0.031 | -0.047 | -0.062 |
| 501.7 | A | -0.545 | 0.137 | -0.199 | 0.295 | 0.075 | 0.013 |
| 506.3 | A | 0.053 | 0.372 | -0.161 | 0.191 | 0.046 | -0.043 |
| 507.5 | A | 0.747 | 0.155 | 0.254 | 0.189 | 0.003 | 0.028 |
| 514.5 | A | -0.540 | -1.032 | -0.433 | 0.161 | 0.092 | -0.115 |
| 516.8 | A | -0.354 | 0.992 | 0.354 | -0.092 | -0.053 | 0.010 |
| 530.3 | A | -0.478 | -0.284 | 0.076 | 0.090 | 0.081 | -0.005 |
| 535.2 | A | -0.011 | -0.786 | 0.335 | 0.200 | 0.021 | 0.050 |
| 548.9 | A | 0.501 | 1.100 | 1.417 | 0.021 | 0.046 | -0.033 |
| 561.0 | A | -0.795 | -1.308 | -1.710 | -0.006 | -0.068 | -0.041 |
| 578.9 | A | 0.088 | -0.624 | 0.736 | 0.324 | 0.050 | 0.087 |
| 593.4 | A | -0.662 | -0.519 | -1.623 | 0.014 | 0.085 | 0.017 |
| 597.0 | A | 0.477 | 1.169 | 2.105 | 0.019 | 0.024 | -0.096 |
| 598.7 | A | 0.057 | 1.460 | -0.301 | -0.014 | -0.044 | -0.058 |
| 602.8 | A | -0.072 | -0.271 | -0.797 | 0.012 | -0.406 | -0.031 |
| 605.0 | A | -0.313 | 0.383 | -0.229 | -0.055 | -0.108 | -0.071 |
| 613.4 | A | 0.131 | 0.209 | -1.258 | -0.120 | -0.005 | -0.103 |
| 615.6 | A | 0.195 | 0.563 | -0.747 | -0.050 | 0.052 | -0.024 |
| 621.8 | A | 0.164 | 0.893 | 1.328 | -0.026 | 0.072 | -0.020 |
| 637.6 | A | -0.571 | -0.489 | -0.420 | -0.038 | 0.002 | -0.021 |
| 640.5 | A | 0.912 | 0.639 | 0.578 | -0.038 | 0.057 | -0.051 |
| 653.5 | A | -0.122 | -0.697 | -0.262 | -0.005 | -0.004 | 0.014 |
| 661.0 | A | 0.135 | 0.056 | -0.196 | 0.181 | 0.107 | 0.021 |
| 672.9 | A | 0.277 | 0.027 | 0.050 | 0.091 | -0.075 | 0.033 |
| 676.8 | A | -2.270 | -1.649 | -0.801 | 0.044 | -0.019 | 0.007 |
| 682.9 | A | -0.042 | -0.160 | -0.124 | 0.003 | 0.002 | -0.045 |
| 704.1 | A | 0.537 | 0.092 | -0.774 | 0.162 | 0.157 | 0.035 |
| 714.5 | A | 0.428 | 0.229 | 0.444 | 0.235 | -0.040 | 0.014 |
| 734.9 | A | 0.251 | -0.448 | -2.174 | -0.220 | -0.217 | -0.047 |
| 750.6 | A | 0.182 | 0.151 | 0.652 | 0.103 | 0.073 | -0.016 |
| 774.6 | A | -1.013 | -1.224 | -2.486 | -0.010 | 0.000 | -0.003 |

#### The lines of a powder

A powder sees only a tensor's mean a and its anisotropy γ, summed in squares over any partners. The activity, here for each primitive cell, is 45a² + 7γ², and the depolarisation ratio is 3γ²/(45a² + 4γ²), which is 0.75 unless the mode keeps the whole symmetry. For the strongest line, at 677 cm⁻¹ (A), a² = 2.4754 and γ² = 1.6375 Å⁴/amu, so 45a² + 7γ² = 122.85. A line's area is the activity times (ν₀ − ν)⁴ (n + 1)/ν, where ν₀ is the laser's 18,797 cm⁻¹ and n is the mode's occupation, here 0.041 at 300 K. These modes include polar ones. Light that is sent straight back makes a wave along its own path, whose field mixes those modes and moves some of their scattering to other frequencies. So the waves were found for 300 directions, and each one's scattering was shared among the modes that it is made of, with a weight of 1/(1 + (Δ/15 cm⁻¹)⁴) for its distance Δ from each. That usually lowers a polar line's activity, and mixing can raise it. The depolarisation ratios are those of the plain tensors. For this line the activity that is seen becomes 105.78. As the share of the light that is sent straight back, this line's is 14.5 × 10⁻⁹ per cm and steradian.

| cm⁻¹ | Symmetry | a² | γ² | Activity (Å⁴/amu) | Activity seen | Depolarisation | Area (strongest = 100) | Kinetic energy and motion |
| --- | --- | --- | --- | --- | --- | --- | --- | --- |
| 40.1 | A | 0.0002 | 0.0723 | 0.516 | 0.515 | 0.72 | 51.8 | F 89% |
| 51.4 | A | 0.0001 | 0.0029 | 0.0241 | 0.0273 | 0.56 | 1.7 | F 44%, Sn 36% |
| 52.9 | A | 0.0003 | 0.0132 | 0.106 | 0.103 | 0.59 | 6.1 | F 47%, Sn 30% |
| 60.2 | A | 0 | 0.0175 | 0.124 | 0.125 | 0.74 | 5.8 | F 71%, Zr 15% |
| 62.5 | A | 0.0002 | 0.0283 | 0.206 | 0.205 | 0.70 | 8.9 | F 78% |
| 65.2 | A | 0.0004 | 0.0086 | 0.0780 | 0.0751 | 0.49 | 3.0 | F 72% |
| 66.0 | A | 0 | 0.0064 | 0.0455 | 0.0446 | 0.72 | 1.7 | F 72% |
| 68.9 | A | 0 | 0.0042 | 0.0309 | 0.0319 | 0.68 | 1.2 | F 65%, Sn 17% |
| 75.2 | A | 0.0005 | 0.0039 | 0.0480 | 0.0475 | 0.32 | 1.5 | F 72% |
| 75.8 | A | 0.0011 | 0.0118 | 0.132 | 0.135 | 0.36 | 4.1 | F 66% |
| 78.4 | A | 0 | 0.0168 | 0.118 | 0.112 | 0.75 | 3.2 | F 77% |
| 83.4 | A | 0.0010 | 0.0083 | 0.103 | 0.100 | 0.32 | 2.6 | F 78% |
| 89.6 | A | 0.0019 | 0.0231 | 0.246 | 0.247 | 0.39 | 5.5 | F 76%, Sn 15% |
| 91.2 | A | 0 | 0.0148 | 0.104 | 0.105 | 0.74 | 2.3 | F 64% |
| 93.1 | A | 0 | 0.0238 | 0.167 | 0.164 | 0.75 | 3.4 | F 62% |
| 98.1 | A | 0.0014 | 0.0061 | 0.105 | 0.106 | 0.21 | 2.0 | F 58%, Sn 19% |
| 100.7 | A | 0 | 0.0134 | 0.0940 | 0.0921 | 0.75 | 1.7 | F 70% |
| 106.5 | A | 0.0132 | 0.0180 | 0.719 | 0.748 | 0.08 | 12.2 | F 73% |
| 109.9 | A | 0.0028 | 0.0344 | 0.365 | 0.350 | 0.39 | 5.4 | F 84% |
| 113.2 | A | 0 | 0.0098 | 0.0695 | 0.0722 | 0.74 | 1.1 | F 82% |
| 116.1 | A | 0.0022 | 0.0297 | 0.306 | 0.289 | 0.41 | 4.1 | F 59% |
| 117.7 | A | 0.0003 | 0.0396 | 0.292 | 0.273 | 0.69 | 3.7 | F 81% |
| 121.3 | A | 0.0017 | 0.0277 | 0.271 | 0.237 | 0.44 | 3.1 | F 68%, Sn 23% |
| 121.9 | A | 0 | 0.0260 | 0.183 | 0.203 | 0.75 | 2.6 | F 73% |
| 124.4 | A | 0.0061 | 0.0049 | 0.310 | 0.289 | 0.05 | 3.6 | F 72% |
| 130.1 | A | 0.0020 | 0.0106 | 0.166 | 0.305 | 0.24 | 3.5 | F 55%, Sn 28% |
| 130.8 | A | 0.0257 | 0.0335 | 1.39 | 1.26 | 0.08 | 14.3 | F 72%, Sn 16% |
| 134.9 | A | 0.0023 | 0.121 | 0.949 | 0.961 | 0.62 | 10.4 | F 90% |
| 136.6 | A | 0.0004 | 0.0239 | 0.185 | 0.200 | 0.63 | 2.1 | F 85% |
| 139.0 | A | 0.0011 | 0.0278 | 0.243 | 0.259 | 0.52 | 2.6 | F 86% |
| 141.6 | A | 0.0001 | 0.0131 | 0.0964 | 0.162 | 0.69 | 1.6 | F 82% |
| 146.8 | A | 0.0132 | 0.0155 | 0.701 | 0.564 | 0.07 | 5.2 | F 81% |
| 147.3 | A | 0.0008 | 0.0311 | 0.256 | 0.330 | 0.58 | 3.1 | F 85% |
| 151.8 | A | 0.0016 | 0.0167 | 0.188 | 0.188 | 0.36 | 1.7 | F 81% |
| 153.3 | A | 0.0022 | 0.0269 | 0.288 | 0.291 | 0.39 | 2.5 | F 89% |
| 154.5 | A | 0.0033 | 0.0260 | 0.332 | 0.312 | 0.31 | 2.7 | F 83% |
| 157.2 | A | 0.0148 | 0.0205 | 0.808 | 0.773 | 0.08 | 6.4 | F 87% |
| 159.4 | A | 0.0009 | 0.0158 | 0.152 | 0.201 | 0.45 | 1.6 | F 85% |
| 162.2 | A | 0.0020 | 0.0588 | 0.503 | 0.502 | 0.54 | 3.9 | F 82% |
| 164.2 | A | 0.0013 | 0.0524 | 0.427 | 0.453 | 0.58 | 3.5 | F 77% |
| 165.3 | A | 0.0012 | 0.0516 | 0.415 | 0.478 | 0.59 | 3.6 | F 87% |
| 169.4 | A | 0.0009 | 0.0360 | 0.294 | 0.269 | 0.58 | 2.0 | F 87% |
| 173.3 | A | 0.0017 | 0.0504 | 0.431 | 0.396 | 0.54 | 2.8 | F 76% |
| 174.1 | A | 0.0002 | 0.0964 | 0.683 | 0.670 | 0.73 | 4.7 | F 84% |
| 178.1 | A | 0.0047 | 0.172 | 1.42 | 1.16 | 0.57 | 7.8 | F 85% |
| 178.8 | A | 0.0006 | 0.0497 | 0.377 | 0.608 | 0.66 | 4.0 | F 84% |
| 182.2 | A | 0.0061 | 0.0285 | 0.472 | 0.507 | 0.22 | 3.3 | F 85% |
| 184.6 | A | 0.0005 | 0.0366 | 0.279 | 0.298 | 0.65 | 1.9 | F 78% |
| 186.0 | A | 0 | 0.0403 | 0.283 | 0.344 | 0.75 | 2.1 | F 74% |
| 188.3 | A | 0.0043 | 0.117 | 1.01 | 0.976 | 0.53 | 6.0 | F 81% |
| 190.2 | A | 0.0043 | 0.0456 | 0.512 | 0.608 | 0.36 | 3.7 | F 87% |
| 191.3 | A | 0.0026 | 0.0608 | 0.541 | 0.444 | 0.51 | 2.6 | F 80% |
| 192.0 | A | 0.0001 | 0.0503 | 0.357 | 0.378 | 0.73 | 2.2 | F 81% |
| 193.0 | A | 0.0053 | 0.0481 | 0.576 | 0.531 | 0.33 | 3.1 | F 84% |
| 194.9 | A | 0.0153 | 0.0267 | 0.875 | 0.891 | 0.10 | 5.1 | F 77% |
| 199.5 | A | 0.0004 | 0.0533 | 0.390 | 0.521 | 0.70 | 2.9 | F 78% |
| 202.5 | A | 0.0085 | 0.0436 | 0.688 | 0.727 | 0.23 | 3.9 | F 83% |
| 204.1 | A | 0.0004 | 0.216 | 1.53 | 1.54 | 0.73 | 8.2 | F 83% |
| 204.6 | A | 0.0014 | 0.185 | 1.36 | 1.19 | 0.69 | 6.3 | F 78% |
| 206.1 | A | 0.0030 | 0.116 | 0.946 | 0.755 | 0.58 | 4.0 | F 84% |
| 207.6 | A | 0.0097 | 0.0329 | 0.669 | 0.686 | 0.17 | 3.6 | F 80% |
| 210.4 | A | 0.0006 | 0.144 | 1.03 | 0.966 | 0.72 | 4.9 | F 85% |
| 213.6 | A | 0.0136 | 0.158 | 1.72 | 1.55 | 0.38 | 7.7 | F 88% |
| 214.6 | A | 0.0002 | 0.0976 | 0.694 | 0.838 | 0.73 | 4.1 | F 83% |
| 221.0 | A | 0.0010 | 0.0534 | 0.416 | 0.562 | 0.62 | 2.6 | F 82% |
| 221.6 | A | 0.0001 | 0.123 | 0.864 | 0.824 | 0.74 | 3.9 | F 83% |
| 223.0 | A | 0.0001 | 0.114 | 0.804 | 1.07 | 0.74 | 5.0 | F 84% |
| 226.9 | A | 0.0127 | 0.158 | 1.68 | 1.50 | 0.39 | 6.8 | F 83% |
| 230.0 | A | 0.0006 | 0.254 | 1.80 | 1.59 | 0.73 | 7.0 | F 78% |
| 230.8 | A | 0 | 0.183 | 1.28 | 1.22 | 0.75 | 5.3 | F 84% |
| 233.0 | A | 0.0138 | 0.370 | 3.21 | 3.06 | 0.53 | 13.2 | F 85% |
| 236.3 | A | 0.0012 | 0.155 | 1.14 | 1.26 | 0.69 | 5.3 | F 80% |
| 237.0 | A | 0.0022 | 0.0887 | 0.718 | 1.07 | 0.59 | 4.5 | F 83% |
| 240.5 | A | 0 | 0.206 | 1.44 | 1.63 | 0.75 | 6.7 | F 85% |
| 243.0 | A | 0.0180 | 0.425 | 3.78 | 2.51 | 0.51 | 10.1 | F 84% |
| 244.9 | A | 0.0006 | 0.183 | 1.31 | 2.11 | 0.72 | 8.4 | F 74%, Sn 16% |
| 246.4 | A | 0.0010 | 0.540 | 3.82 | 3.23 | 0.73 | 12.8 | F 88% |
| 248.8 | A | 0.0027 | 0.603 | 4.34 | 3.03 | 0.71 | 11.8 | F 81% |
| 250.0 | A | 0.0082 | 0.383 | 3.05 | 2.74 | 0.60 | 10.6 | F 75% |
| 252.1 | A | 0 | 0.0837 | 0.586 | 1.69 | 0.75 | 6.4 | F 77% |
| 253.0 | A | 0.0007 | 0.414 | 2.93 | 2.89 | 0.74 | 11.0 | F 87% |
| 256.9 | A | 0.0141 | 0.288 | 2.65 | 2.05 | 0.48 | 7.6 | F 78% |
| 259.4 | A | 0.0015 | 0.0342 | 0.305 | 1.14 | 0.51 | 4.1 | F 90% |
| 260.7 | A | 0.0001 | 0.0740 | 0.523 | 0.736 | 0.74 | 2.7 | F 94% |
| 263.7 | A | 0.0018 | 0.425 | 3.06 | 1.83 | 0.72 | 6.5 | F 89% |
| 264.5 | A | 0.0004 | 0.117 | 0.836 | 1.09 | 0.72 | 3.8 | F 83% |
| 268.9 | A | 0.0054 | 0.290 | 2.28 | 2.14 | 0.62 | 7.4 | F 81% |
| 271.1 | A | 0.0111 | 0.237 | 2.16 | 2.11 | 0.49 | 7.2 | F 73% |
| 271.3 | A | 0.0029 | 0.115 | 0.933 | 1.88 | 0.58 | 6.4 | F 83% |
| 275.0 | A | 0.0279 | 0.490 | 4.68 | 3.43 | 0.46 | 11.4 | F 82% |
| 277.1 | A | 0.0123 | 0.467 | 3.82 | 4.02 | 0.58 | 13.3 | F 86% |
| 279.6 | A | 0.0087 | 0.131 | 1.31 | 2.54 | 0.43 | 8.3 | F 84% |
| 283.3 | A | 0.0351 | 0.0752 | 2.11 | 2.10 | 0.12 | 6.7 | F 85% |
| 286.1 | A | 0.0326 | 0.446 | 4.59 | 4.66 | 0.41 | 14.6 | F 82% |
| 288.7 | A | 0.0318 | 0.120 | 2.27 | 2.02 | 0.19 | 6.2 | F 86% |
| 290.0 | A | 0.0342 | 0.384 | 4.23 | 2.90 | 0.37 | 8.9 | F 70% |
| 296.5 | A | 0.0001 | 0.168 | 1.18 | 2.02 | 0.75 | 6.0 | F 63% |
| 299.3 | A | 0.0249 | 0.186 | 2.42 | 2.43 | 0.30 | 7.1 | F 80% |
| 302.3 | A | 0.0073 | 0.0247 | 0.501 | 1.10 | 0.17 | 3.2 | F 65%, Mn 18% |
| 305.9 | A | 0.114 | 0.0900 | 5.76 | 3.54 | 0.05 | 10.0 | F 68% |
| 311.6 | A | 0.0073 | 0.208 | 1.79 | 1.98 | 0.54 | 5.5 | F 71% |
| 317.8 | A | 0.0170 | 0.0548 | 1.15 | 1.77 | 0.17 | 4.7 | F 75% |
| 320.7 | A | 0.0022 | 0.707 | 5.05 | 4.50 | 0.72 | 11.9 | F 81% |
| 323.7 | A | 0.0002 | 0.0954 | 0.677 | 0.857 | 0.73 | 2.2 | F 74% |
| 330.6 | A | 0.0017 | 0.176 | 1.31 | 1.35 | 0.68 | 3.4 | F 83% |
| 336.6 | A | 0.132 | 0.251 | 7.72 | 6.59 | 0.11 | 16.2 | F 75% |
| 338.6 | A | 0.0008 | 0.0055 | 0.0748 | 0.800 | 0.28 | 1.9 | F 78% |
| 341.1 | A | 0.0024 | 0.100 | 0.807 | 0.912 | 0.59 | 2.2 | F 68% |
| 343.1 | A | 0.0053 | 0.0861 | 0.840 | 0.836 | 0.44 | 2.0 | F 75% |
| 346.8 | A | 0.0013 | 0.102 | 0.770 | 0.931 | 0.66 | 2.2 | F 71% |
| 355.7 | A | 0.0289 | 0.145 | 2.32 | 2.26 | 0.23 | 5.1 | F 61%, Mn 19% |
| 364.9 | A | 0.150 | 0.395 | 9.52 | 9.67 | 0.14 | 21.1 | F 53%, Mn 25% |
| 373.6 | A | 0.0046 | 0.361 | 2.74 | 2.88 | 0.66 | 6.1 | F 64% |
| 376.2 | A | 0.0058 | 0.0698 | 0.748 | 0.910 | 0.39 | 1.9 | F 61%, Fe 33% |
| 384.6 | A | 0.0079 | 0.202 | 1.77 | 1.60 | 0.52 | 3.2 | F 72% |
| 387.6 | A | 0.0018 | 0.115 | 0.886 | 0.922 | 0.64 | 1.8 | F 76% |
| 394.5 | A | 0.0042 | 0.0747 | 0.710 | 0.862 | 0.46 | 1.7 | F 40%, Mn 33%, Ti 17%; stretches Mn–F |
| 396.7 | A | 0.0279 | 0.0619 | 1.69 | 1.69 | 0.12 | 3.3 | F 59%, Mn 23% |
| 398.9 | A | 0.0401 | 0.168 | 2.98 | 2.50 | 0.20 | 4.8 | F 56%, Mn 25% |
| 407.6 | A | 0.107 | 0.240 | 6.48 | 5.58 | 0.13 | 10.4 | F 83% |
| 411.8 | A | 0.0074 | 0.156 | 1.43 | 1.45 | 0.49 | 2.7 | F 87% |
| 412.7 | A | 0.0243 | 0.0920 | 1.74 | 1.69 | 0.19 | 3.1 | F 84% |
| 416.1 | A | 0.0011 | 0.335 | 2.40 | 2.40 | 0.72 | 4.3 | F 83%; stretches Mn–F and Ti–F |
| 426.3 | A | 0.0181 | 0.203 | 2.24 | 1.86 | 0.37 | 3.3 | F 85% |
| 429.5 | A | 0.0103 | 0.175 | 1.69 | 1.78 | 0.45 | 3.1 | F 77%, Zr 17% |
| 437.5 | A | 0.0032 | 0.0715 | 0.644 | 0.839 | 0.50 | 1.4 | F 93% |
| 445.9 | A | 0.0034 | 0.0434 | 0.455 | 0.540 | 0.40 | 0.9 | F 85% |
| 456.2 | A | 0.0092 | 0.0475 | 0.744 | 0.955 | 0.24 | 1.5 | F 92% |
| 464.8 | A | 0.183 | 0.302 | 10.4 | 9.18 | 0.10 | 14.3 | F 90% |
| 474.1 | A | 0.0248 | 0.492 | 4.56 | 4.84 | 0.48 | 7.3 | F 93% |
| 477.7 | A | 0.0012 | 0.284 | 2.04 | 3.39 | 0.72 | 5.1 | F 84% |
| 480.1 | A | 0.139 | 0.623 | 10.6 | 9.10 | 0.21 | 13.5 | F 93% |
| 487.3 | A | 0.0295 | 0.166 | 2.49 | 2.28 | 0.25 | 3.3 | F 87% |
| 492.8 | A | 0.0457 | 0.152 | 3.12 | 4.22 | 0.17 | 6.1 | F 88% |
| 497.4 | A | 0.0797 | 0.221 | 5.13 | 5.12 | 0.15 | 7.3 | F 89% |
| 501.7 | A | 0.0409 | 0.628 | 6.23 | 6.28 | 0.43 | 8.8 | F 87% |
| 506.3 | A | 0.0077 | 0.338 | 2.71 | 5.42 | 0.60 | 7.5 | F 88% |
| 507.5 | A | 0.149 | 0.412 | 9.57 | 7.35 | 0.15 | 10.1 | F 92% |
| 514.5 | A | 0.447 | 0.449 | 23.2 | 21.1 | 0.06 | 28.6 | F 93% |
| 516.8 | A | 0.109 | 1.39 | 14.7 | 13.5 | 0.40 | 18.2 | F 76%, Ti 20%; stretches Ti–F |
| 530.3 | A | 0.0523 | 0.280 | 4.32 | 4.90 | 0.24 | 6.4 | F 95% |
| 535.2 | A | 0.0237 | 1.12 | 8.88 | 18.7 | 0.61 | 24.0 | F 88% |
| 548.9 | A | 1.01 | 0.660 | 50.2 | 35.7 | 0.04 | 44.3 | F 80%, Mn 17%; stretches Mn–F |
| 561.0 | A | 1.62 | 0.651 | 77.3 | 36.6 | 0.03 | 44.2 | F 84%; stretches Mn–F |
| 578.9 | A | 0.0044 | 1.73 | 12.3 | 27.3 | 0.73 | 31.6 | F 90% |
| 593.4 | A | 0.874 | 1.10 | 47.1 | 49.1 | 0.08 | 55.0 | F 90% |
| 597.0 | A | 1.56 | 2.03 | 84.6 | 64.3 | 0.08 | 71.5 | F 92% |
| 598.7 | A | 0.164 | 2.61 | 25.7 | 32.5 | 0.44 | 36.0 | F 83% |
| 602.8 | A | 0.144 | 0.919 | 12.9 | 10.3 | 0.27 | 11.3 | F 66%, Ti 33%; stretches Ti–F |
| 605.0 | A | 0.0028 | 0.492 | 3.57 | 3.98 | 0.70 | 4.3 | F 70%, Ti 26%; stretches Ti–F |
| 613.4 | A | 0.0937 | 2.12 | 19.0 | 20.8 | 0.50 | 22.4 | F 95% |
| 615.6 | A | 0 | 1.39 | 9.70 | 8.63 | 0.75 | 9.2 | F 87% |
| 621.8 | A | 0.632 | 1.06 | 35.8 | 34.8 | 0.10 | 36.7 | F 85% |
| 637.6 | A | 0.243 | 0.0229 | 11.1 | 12.3 | 0.01 | 12.6 | F 94% |
| 640.5 | A | 0.504 | 0.117 | 23.5 | 19.5 | 0.02 | 19.8 | F 94% |
| 653.5 | A | 0.130 | 0.271 | 7.75 | 7.18 | 0.12 | 7.1 | F 86% |
| 661.0 | A | 0 | 0.224 | 1.57 | 3.61 | 0.75 | 3.5 | F 91%; stretches Ti–F and Mn–F |
| 672.9 | A | 0.0140 | 0.103 | 1.35 | 7.49 | 0.30 | 7.1 | F 83%, Sn 15% |
| 676.8 | A | 2.48 | 1.64 | 123 | 106 | 0.04 | 100.0 | F 85%; stretches Ti–F and Mn–F |
| 682.9 | A | 0.0118 | 0.0171 | 0.652 | 5.29 | 0.09 | 4.9 | F 84% |
| 704.1 | A | 0.0023 | 1.49 | 10.5 | 8.83 | 0.74 | 7.9 | F 73%, Mn 26%; stretches Mn–F |
| 714.5 | A | 0.135 | 0.215 | 7.56 | 7.30 | 0.09 | 6.4 | F 69%, Mn 30%; stretches Mn–F |
| 734.9 | A | 0.625 | 4.96 | 62.9 | 69.0 | 0.31 | 58.8 | F 71%, Mn 26%; stretches Mn–F |
| 750.6 | A | 0.108 | 0.285 | 6.85 | 4.07 | 0.14 | 3.4 | F 74%, Ti 25%; stretches Ti–F |
| 774.6 | A | 2.48 | 1.90 | 125 | 94.9 | 0.05 | 75.6 | F 68%, Ti 26%; stretches Ti–F |

The Raman tensors are static ones, which hold for a laser well below the crystal's electronic transitions. On its k-mesh, r²SCAN+rVV10+U gives a gap of 1.29 eV and a smallest direct gap of 1.30 eV. The HSE06 run for the field gives a gap of 1.90 eV on its own mesh. The laser's 2.33 eV is above every gap calculated here, so the crystal is likely to absorb the light and scatter it resonantly.

These gaps are only a guide to where absorption starts, since semilocal functionals tend to make gaps too small, a k-mesh can miss the band edges, and excitons are left out. The modes' frequencies and symmetries don't depend on the laser, but the strengths are those of scattering far from resonance, and a spectrum measured with this laser may have different ones.

A band gap doesn't give the energies of any transitions within the d shell of Fe and the d shell of Mn, which can lie below it. One near the laser's energy could change the lines' strengths.

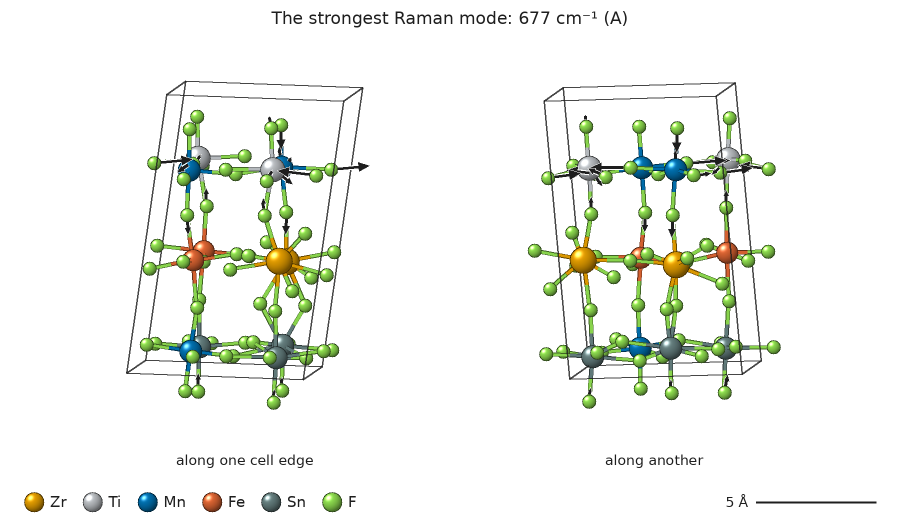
The strongest Raman mode of ordering F1-1 (P1), at 677 cm⁻¹ (A). Its kinetic energy and motion: F 85%; stretches Ti–F and Mn–F. The arrows give the atoms' displacements, much enlarged and seen along two edges of the cell. Those under 15% of the largest are left out.

With each line a Lorentzian of 6 cm⁻¹, an assumed width, the spectrum's peaks are as follows, in % of the tallest.

| cm⁻¹ | Height |
| --- | --- |
| 40 | 41.5 |
| 53 | 10.0 |
| 62 | 13.9 |
| 76 | 8.2 |
| 83 | 5.8 |
| 90 | 9.5 |
| 107 | 14.2 |
| 117 | 10.9 |
| 122 | 11.2 |
| 131 | 19.8 |
| 147 | 10.8 |
| 157 | 11.9 |
| 164 | 11.7 |
| 178 | 15.3 |
| 191 | 16.3 |
| 204 | 22.3 |
| 214 | 16.6 |
| 223 | 16.0 |
| 232 | 25.5 |
| 249 | 36.5 |
| 264 | 19.0 |
| 272 | 25.5 |
| 276 | 28.6 |
| 286 | 25.3 |
| 299 | 14.5 |
| 306 | 13.9 |
| 311 | 10.0 |
| 320 | 14.9 |
| 337 | 16.9 |
| 356 | 7.2 |
| 365 | 18.5 |
| 374 | 8.6 |
| 385 | 5.4 |
| 398 | 8.2 |
| 408 | 11.3 |
| 427 | 5.3 |
| 437 | 2.7 |
| 446 | 2.2 |
| 465 | 13.4 |
| 480 | 16.8 |
| 487 | 8.2 |
| 507 | 21.3 |
| 515 | 36.2 |
| 535 | 24.1 |
| 549 | 39.4 |
| 561 | 39.3 |
| 579 | 31.1 |
| 597 | 100.0 |
| 614 | 31.9 |
| 622 | 35.7 |
| 640 | 24.2 |
| 654 | 9.7 |
| 661 | 8.1 |
| 677 | 82.4 |
| 704 | 8.6 |
| 714 | 7.5 |
| 735 | 47.1 |
| 750 | 5.6 |
| 775 | 59.8 |

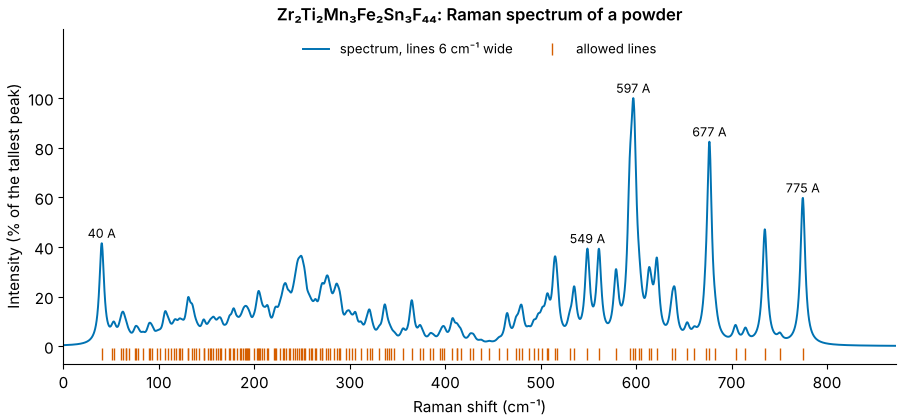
The Stokes Raman spectrum of a powder of ordering F1-1 (P1), for a laser at 532 nm and 300 K, with resonance left out, with an assumed width of 6 cm⁻¹. The ticks mark every real line that symmetry allows.

#### Error bars

Strong modes were repeated from a mesh of 3×3×2, which returned:

| cm⁻¹ | Symmetry | Q | At +Q | At −Q |
| --- | --- | --- | --- | --- |
| 676.8 | A | 0.3427 | 2.490626 2.480834 2.529683 0.000565 0.002165 0.000889 | 2.518980 2.501534 2.539455 0.000025 0.002371 0.000797 |
| 578.9 | A | 0.2530 | 2.503523 2.487955 2.537887 0.001742 0.002485 0.001227 | 2.502916 2.493692 2.531271 -0.001188 0.002023 0.000490 |

For the mode at 677 cm⁻¹ (A), the tensor above, which is averaged over the symmetry, has a summed square of 8.518 Å⁴/amu. Times (8πQ/V)², with V = 707.16 Å³, that is 0.001263 for the change in ε∞. The repeat gives 0.001329, which differs by 6%, rounded up. For the mode at 579 cm⁻¹ (A), the tensor above, which is averaged over the symmetry, has a summed square of 1.17 Å⁴/amu. Times (8πQ/V)², with V = 707.16 Å³, that is 9.458e-05 for the change in ε∞. The repeat gives 9.573e-05, which differs by 2%, rounded up. The areas are uncertain by about as much.

The error bars are numerical, and rounded up. They leave out the functional's own error, which is usually the larger, and all effects of temperature.

### The polymorph's average

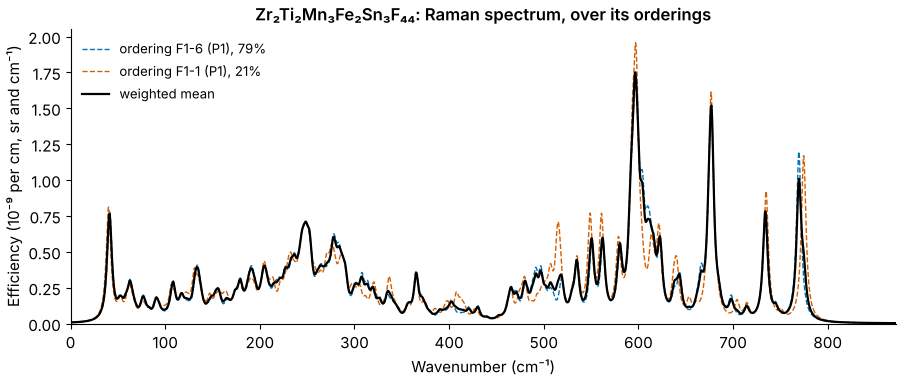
The Raman spectrum of each ordering that was calculated, with the share of the polymorph that it stands for at 300 K, and their mean, weighted by those shares alone. Real disorder would also widen the lines.

```
Our DFT code, HSE06 with spin, ε∞ of a frozen mode: 56 atoms (P1 at rest), 2×2×2 k-points, 500 eV, 172 s (median of 330 runs) on one NVIDIA GB200 GPU
Our DFT code, HSE06 with spin, ε∞ of a frozen mode, from a finer mesh: 56 atoms (P1 at rest), 3×3×2 k-points, 500 eV, 7.5 min (median of 4 runs) on one NVIDIA GB200 GPU
Our DFT code, HSE06 with spin, ε∞ of a frozen mode: 56 atoms (P1 at rest), 2×2×2 k-points, 500 eV, 3.0 min (median of 140 runs) on one NVIDIA GB200 GPU
Our DFT code, HSE06 with spin, ε∞ of a frozen mode, from a finer mesh: 56 atoms (P1 at rest), 3×3×2 k-points, 500 eV, 4.8 min (median of 4 runs) on one NVIDIA GB200 GPU
```

### Limits

The polarisability is the static one. Widths are assumed, and overtones and longitudinal lines are left out.
